# Simulated properties of Mg3Ga2B4O12, polymorph F2 (part 2 of 4)

The nominal charges in Mg3Ga2B4O12 are Mg +2, Ga +3, B +3 and O -2. A structure search gave the polymorphs and their orderings their names. “The learned potential” is the interatomic potential of that search. Our DFT code, like VASP, is a plane-wave DFT code. These logs supplement a report on the compound, whose other calculations supply the inputs that aren't derived here.

F2-1, one ordering of polymorph F2, as relaxed in r²SCAN+rVV10 with no U, in fractional coordinates:
P1; a 8.087, b 8.088, c 10.815, α 68.1, β 68.1, γ 60.0
Mg 0.488 0.824 0.528
Mg 0.588 0.924 0.230
Mg 0.841 0.511 0.469
Mg 0.824 0.156 0.528
Mg 0.922 0.256 0.229
Mg 0.175 0.843 0.472
Mg 0.075 0.742 0.772
Mg 0.155 0.490 0.531
Mg 0.510 0.175 0.469
Ga 0.740 0.409 0.773
Ga 0.996 0.997 0.003
Ga 0.328 0.330 0.004
Ga 0.257 0.590 0.228
Ga 0.408 0.075 0.773
Ga 0.669 0.669 0.003
B 0.371 0.709 0.881
B 0.958 0.630 0.118
B 0.787 0.787 0.636
B 0.877 0.876 0.369
B 0.703 0.039 0.879
B 0.296 0.957 0.119
B 0.118 0.122 0.636
B 0.207 0.211 0.369
B 0.041 0.370 0.882
B 0.624 0.293 0.115
B 0.455 0.454 0.636
B 0.543 0.542 0.369
O 0.857 0.536 0.118
O 0.654 0.374 0.631
O 0.176 0.810 0.884
O 0.321 0.013 0.379
O 0.869 0.825 0.119
O 0.707 0.672 0.630
O 0.468 0.513 0.877
O 0.618 0.655 0.379
O 0.156 0.522 0.125
O 0.005 0.322 0.631
O 0.478 0.803 0.877
O 0.679 0.950 0.381
O 0.188 0.862 0.125
O 0.984 0.711 0.624
O 0.507 0.146 0.875
O 0.653 0.344 0.379
O 0.202 0.152 0.118
O 0.043 0.011 0.625
O 0.795 0.845 0.881
O 0.954 0.988 0.378
O 0.490 0.853 0.119
O 0.343 0.652 0.624
O 0.807 0.137 0.875
O 0.010 0.290 0.378
O 0.519 0.204 0.115
O 0.319 0.045 0.629
O 0.844 0.475 0.877
O 0.993 0.676 0.372
O 0.530 0.491 0.122
O 0.376 0.338 0.630
O 0.135 0.174 0.877
O 0.288 0.327 0.373
O 0.820 0.192 0.115
O 0.670 0.986 0.631
O 0.143 0.461 0.884
O 0.342 0.622 0.373
Mg has 6 O at 1.98–2.20 Å; Ga has 6 O at 1.94–2.09 Å; B has 3 O at 1.36–1.41 Å.
By those neighbours, the Mg polyhedra share corners, edges and faces with one another and form sheets; the Ga polyhedra share corners with one another and form sheets; no two B share an anion. All the bonds between cations and anions together form a three-dimensional network.

A calculation below may use another cell or other axes, or relax the structure again.

## The vibrations under pressure: polymorph F2 of Mg3Ga2B4O12

The state of this polymorph that was run is F2-1.

The modes are from r²SCAN+rVV10, in our DFT code.

Pressure shortens bonds and usually raises their frequencies, and a mode that falls instead may point to a coming distortion. The elastic constants and the atoms' shifts under strain, from strained cells, gave the cell and the atoms for a small pressure of each sign. Each of those cells then had its force constants calculated as the relaxed one had, by displacements of 0.015 Å in r²SCAN+rVV10, in our DFT code.

### The squeezed cell

Its vectors, as rows in Å, are:

```
8.0654  0.0001  0.0005
4.0322  6.9860  0.0001
4.0237  2.3223  9.6952
```

It returned this stress in GPa, positive in tension:

```
-2.0739  -0.0002   0.0005
-0.0002  -2.0740   0.0001
 0.0005   0.0001  -2.0847
```

So its pressure is +2.0774 GPa from the relaxed cell's 0.0001, at a volume -1.20% from it. The largest force left on an atom is 2.8 meV/Å. Its displaced cells returned these forces in eV/Å, with the shifts in Å:

```
at rest
B1 0.00004 -0.00004 -0.00007
B2 0.00003 0.00011 0.00026
B3 0.00008 0.00023 0.00000
B4 -0.00014 -0.00022 -0.00029
B5 -0.00015 -0.00012 0.00019
B6 -0.00006 -0.00014 0.00051
B7 0.00014 0.00017 0.00003
B8 0.00007 -0.00022 -0.00022
B9 -0.00004 -0.00025 0.00020
B10 -0.00008 0.00004 0.00055
B11 -0.00002 0.00006 0.00006
B12 0.00020 0.00009 -0.00028
O1 0.00113 0.00115 -0.00065
O2 -0.00138 0.00013 -0.00041
O3 0.00114 -0.00038 0.00047
O4 -0.00076 0.00134 0.00086
O5 0.00055 -0.00126 -0.00076
O6 0.00071 0.00110 -0.00029
O7 0.00140 0.00214 -0.00111
O8 -0.00071 -0.00139 0.00087
O9 -0.00134 0.00120 -0.00011
O10 0.00067 -0.00140 -0.00050
O11 -0.00138 -0.00004 -0.00022
O12 0.00150 0.00016 0.00099
O13 0.00169 0.00036 0.00009
O14 -0.00143 -0.00030 -0.00066
O15 0.00102 -0.00094 -0.00028
O16 -0.00109 0.00135 0.00097
O17 0.00030 -0.00108 -0.00070
O18 0.00063 0.00128 -0.00047
O19 -0.00028 0.00137 0.00045
O20 -0.00056 -0.00145 0.00083
O21 -0.00091 0.00003 -0.00090
O22 0.00083 -0.00130 -0.00066
O23 -0.00194 -0.00034 -0.00060
O24 0.00151 0.00036 0.00093
O25 0.00050 0.00095 -0.00100
O26 -0.00130 0.00020 -0.00035
O27 0.00135 -0.00151 -0.00057
O28 -0.00072 0.00157 0.00084
O29 -0.00082 -0.00194 0.00028
O30 0.00092 0.00116 -0.00040
O31 0.00038 0.00170 -0.00033
O32 -0.00086 -0.00138 0.00071
O33 -0.00127 0.00041 -0.00083
O34 0.00035 -0.00133 -0.00028
O35 -0.00101 -0.00107 0.00063
O36 0.00152 -0.00019 0.00060
Mg1 -0.00008 -0.00009 0.00056
Mg2 -0.00022 -0.00030 -0.00088
Mg3 -0.00021 -0.00022 -0.00083
Mg4 0.00032 0.00003 0.00062
Mg5 0.00030 -0.00015 -0.00067
Mg6 -0.00012 0.00018 -0.00040
Mg7 0.00000 0.00032 0.00057
Mg8 -0.00007 0.00032 0.00094
Mg9 0.00012 -0.00022 -0.00056
Ga1 -0.00044 -0.00001 0.00101
Ga2 -0.00040 -0.00083 0.00046
Ga3 -0.00098 -0.00142 0.00061
Ga4 0.00001 0.00036 -0.00135
Ga5 0.00018 -0.00028 0.00113
Ga6 0.00122 0.00191 0.00043

B1 moved by 0.01500 0.00000 0.00000
B1 -0.78668 0.02101 0.02023
B2 0.01349 0.00779 -0.00801
B3 0.01197 -0.00652 -0.01008
B4 -0.00001 -0.00200 -0.00248
B5 0.01796 0.00254 0.00019
B6 -0.01082 0.00654 0.00961
B7 -0.00706 -0.00786 0.01122
B8 -0.00133 0.00062 -0.00083
B9 0.01566 -0.00194 0.00030
B10 0.00119 -0.01122 -0.00087
B11 0.00038 0.00973 -0.00057
B12 0.00124 0.00116 0.00172
O1 -0.00711 -0.00137 -0.00189
O2 -0.00141 -0.00132 -0.00163
O3 0.32637 -0.13847 0.00330
O4 -0.00009 0.00092 -0.00041
O5 -0.01002 -0.00106 0.01167
O6 0.00095 0.00883 0.00759
O7 0.09114 0.01167 -0.01535
O8 -0.00106 -0.00155 0.00053
O9 -0.00147 -0.00495 0.00899
O10 0.00152 0.00229 -0.00093
O11 0.30804 0.11444 -0.00297
O12 0.00175 0.00094 0.00361
O13 0.01843 0.00096 0.00433
O14 -0.00858 0.00177 -0.00041
O15 -0.01018 -0.00711 -0.00254
O16 -0.00190 0.00048 0.00088
O17 0.00204 -0.00464 -0.00104
O18 -0.00212 0.00508 -0.00936
O19 -0.01720 -0.00124 0.00231
O20 -0.00151 -0.00110 0.00183
O21 -0.00302 -0.00707 -0.01231
O22 0.00095 -0.00923 -0.00751
O23 -0.01401 0.00252 -0.00303
O24 0.00130 0.00018 0.00116
O25 0.00096 0.00289 -0.00126
O26 0.01357 -0.00016 -0.00003
O27 -0.00660 0.00862 0.00053
O28 -0.00076 0.00293 0.00345
O29 0.00209 0.00766 -0.00917
O30 -0.00007 -0.00334 0.00052
O31 0.01124 0.00536 -0.00513
O32 0.00072 -0.00145 0.00115
O33 -0.00313 0.00534 0.00038
O34 -0.00741 -0.00263 0.01290
O35 -0.00762 -0.00819 0.00145
O36 0.00147 -0.00092 -0.00116
Mg1 -0.00672 -0.00021 0.00052
Mg2 0.00429 -0.00170 -0.00125
Mg3 -0.00056 -0.00267 -0.00306
Mg4 0.00501 0.00136 0.00004
Mg5 0.00143 0.00058 -0.00106
Mg6 0.00210 0.00104 0.00214
Mg7 0.03777 0.00754 0.01895
Mg8 0.00056 -0.00044 0.00052
Mg9 -0.00210 0.00133 -0.00252
Ga1 -0.00597 -0.02434 0.00212
Ga2 -0.00021 -0.05150 -0.03094
Ga3 -0.00505 0.02015 0.00244
Ga4 -0.01128 0.00192 -0.00302
Ga5 -0.00708 0.05073 -0.02679
Ga6 0.05456 -0.01077 0.03101

B1 moved by -0.01500 0.00000 0.00000
B1 0.78590 -0.06387 -0.02028
B2 -0.01346 -0.00756 0.00862
B3 -0.01181 0.00695 0.01001
B4 -0.00028 0.00155 0.00189
B5 -0.01824 -0.00263 0.00018
B6 0.01068 -0.00680 -0.00862
B7 0.00736 0.00822 -0.01113
B8 0.00148 -0.00107 0.00038
B9 -0.01574 0.00147 0.00011
B10 -0.00147 0.01126 0.00191
B11 -0.00028 -0.00964 0.00075
B12 -0.00084 -0.00098 -0.00226
O1 0.00936 0.00366 0.00056
O2 -0.00140 0.00152 0.00064
O3 -0.35265 0.15921 -0.00151
O4 -0.00144 0.00176 0.00214
O5 0.01110 -0.00151 -0.01315
O6 0.00056 -0.00655 -0.00816
O7 -0.08810 -0.00426 0.01325
O8 -0.00036 -0.00123 0.00119
O9 -0.00128 0.00743 -0.00927
O10 -0.00018 -0.00509 -0.00008
O11 -0.28176 -0.09698 0.00143
O12 0.00125 -0.00061 -0.00162
O13 -0.01506 -0.00025 -0.00421
O14 0.00574 -0.00236 -0.00087
O15 0.01220 0.00519 0.00199
O16 -0.00029 0.00221 0.00105
O17 -0.00146 0.00250 -0.00037
O18 0.00335 -0.00256 0.00842
O19 0.01675 0.00385 -0.00142
O20 0.00039 -0.00180 -0.00017
O21 0.00120 0.00711 0.01053
O22 0.00063 0.00671 0.00620
O23 0.01010 -0.00324 0.00183
O24 0.00171 0.00053 0.00069
O25 0.00010 -0.00106 -0.00060
O26 -0.01614 0.00057 -0.00062
O27 0.00929 -0.01156 -0.00167
O28 -0.00069 0.00021 -0.00177
O29 -0.00365 -0.01145 0.00970
O30 0.00187 0.00566 -0.00131
O31 -0.01048 -0.00209 0.00447
O32 -0.00244 -0.00131 0.00027
O33 0.00063 -0.00453 -0.00206
O34 0.00812 -0.00006 -0.01346
O35 0.00561 0.00613 -0.00023
O36 0.00157 0.00054 0.00235
Mg1 0.00655 0.00001 0.00069
Mg2 -0.00472 0.00114 -0.00052
Mg3 0.00012 0.00221 0.00142
Mg4 -0.00438 -0.00126 0.00122
Mg5 -0.00085 -0.00089 -0.00027
Mg6 -0.00233 -0.00067 -0.00295
Mg7 -0.03829 -0.00689 -0.01819
Mg8 -0.00070 0.00107 0.00134
Mg9 0.00235 -0.00177 0.00139
Ga1 0.00464 0.02425 -0.00009
Ga2 -0.00077 0.05016 0.03210
Ga3 0.00351 -0.02305 -0.00127
Ga4 0.01132 -0.00120 0.00022
Ga5 0.00758 -0.05100 0.02887
Ga6 -0.05148 0.01464 -0.02970

B1 moved by 0.00750 0.01299 0.00000
B1 -0.37313 -0.60918 0.00383
B2 0.00933 -0.00497 0.00197
B3 0.00240 -0.01223 -0.01065
B4 -0.00150 -0.00123 0.00017
B5 0.00891 0.01552 -0.00022
B6 0.00037 0.01380 0.00837
B7 -0.01006 0.00594 0.00034
B8 -0.00034 0.00127 -0.00225
B9 0.00929 0.01507 0.00071
B10 -0.01114 -0.00326 -0.00885
B11 0.01191 0.00886 0.00924
B12 0.00159 -0.00039 0.00167
O1 -0.00329 0.00229 -0.00174
O2 -0.00419 -0.00772 -0.01262
O3 0.04057 0.07693 0.00981
O4 -0.00069 0.00105 0.00148
O5 -0.00059 -0.00001 -0.00113
O6 0.00918 0.01458 -0.00173
O7 0.05077 0.28341 -0.00106
O8 -0.00104 -0.00083 -0.00165
O9 -0.00789 0.00830 0.00840
O10 0.00440 -0.00501 -0.00135
O11 0.24789 0.18342 -0.01517
O12 0.00213 0.00076 0.00245
O13 0.00636 -0.00208 -0.00815
O14 -0.00368 0.00285 0.00005
O15 -0.00845 -0.01696 -0.00400
O16 -0.00183 0.00045 0.00049
O17 -0.00155 -0.00902 0.00041
O18 0.00307 0.00147 -0.00015
O19 -0.01164 -0.00789 0.00244
O20 -0.00054 -0.00159 0.00095
O21 -0.00582 -0.00704 -0.01202
O22 -0.00481 0.00015 -0.01022
O23 -0.00401 -0.01401 0.00140
O24 0.00181 -0.00077 0.00111
O25 0.00488 -0.00526 0.01015
O26 0.00776 -0.00440 0.00867
O27 0.00626 0.00515 0.00221
O28 0.00006 0.00299 0.00054
O29 0.00659 0.01031 -0.00031
O30 -0.00459 -0.00515 0.00022
O31 0.00480 -0.01160 -0.00236
O32 -0.00039 -0.00202 0.00298
O33 0.00306 -0.00075 -0.00068
O34 -0.00639 -0.00115 0.01158
O35 -0.01505 -0.00661 0.00072
O36 0.00024 0.00041 -0.00169
Mg1 -0.00328 -0.00664 0.00088
Mg2 0.00289 0.00281 -0.00073
Mg3 -0.00262 -0.00118 0.00096
Mg4 0.00202 0.00495 0.00066
Mg5 0.00003 0.00133 -0.00067
Mg6 0.00204 -0.00165 0.00163
Mg7 0.01489 -0.01062 0.00247
Mg8 0.00078 0.00080 0.00104
Mg9 0.00050 0.00221 -0.00411
Ga1 -0.04583 0.02150 0.02942
Ga2 -0.02117 0.00868 0.00163
Ga3 0.03531 0.03769 -0.02798
Ga4 -0.00556 -0.00874 -0.00129
Ga5 0.01982 0.05938 -0.02858
Ga6 0.03916 -0.02441 0.03033

B1 moved by -0.00750 -0.01299 0.00000
B1 0.33947 0.63198 -0.00165
B2 -0.00925 0.00534 -0.00150
B3 -0.00223 0.01268 0.01067
B4 0.00121 0.00078 -0.00077
B5 -0.00909 -0.01582 0.00060
B6 -0.00049 -0.01407 -0.00729
B7 0.01027 -0.00570 -0.00020
B8 0.00047 -0.00172 0.00181
B9 -0.00937 -0.01560 -0.00031
B10 0.01101 0.00337 0.00994
B11 -0.01196 -0.00875 -0.00918
B12 -0.00119 0.00058 -0.00223
O1 0.00553 -0.00004 0.00042
O2 0.00140 0.00800 0.01177
O3 -0.03466 -0.07991 -0.00904
O4 -0.00082 0.00163 0.00024
O5 0.00159 -0.00254 -0.00022
O6 -0.00778 -0.01240 0.00121
O7 -0.04649 -0.31167 -0.00215
O8 -0.00039 -0.00196 0.00340
O9 0.00524 -0.00603 -0.00865
O10 -0.00305 0.00224 0.00035
O11 -0.22264 -0.17127 0.01365
O12 0.00087 -0.00042 -0.00046
O13 -0.00285 0.00283 0.00831
O14 0.00083 -0.00346 -0.00136
O15 0.01039 0.01512 0.00345
O16 -0.00036 0.00225 0.00146
O17 0.00215 0.00689 -0.00184
O18 -0.00184 0.00112 -0.00090
O19 0.01112 0.01064 -0.00154
O20 -0.00059 -0.00131 0.00071
O21 0.00397 0.00711 0.01024
O22 0.00649 -0.00283 0.00895
O23 0.00009 0.01335 -0.00261
O24 0.00120 0.00148 0.00074
O25 -0.00390 0.00716 -0.01214
O26 -0.01024 0.00484 -0.00936
O27 -0.00365 -0.00811 -0.00336
O28 -0.00150 0.00015 0.00115
O29 -0.00824 -0.01420 0.00083
O30 0.00643 0.00747 -0.00100
O31 -0.00398 0.01498 0.00169
O32 -0.00131 -0.00074 -0.00155
O33 -0.00559 0.00157 -0.00099
O34 0.00709 -0.00150 -0.01217
O35 0.01313 0.00449 0.00051
O36 0.00280 -0.00079 0.00289
Mg1 0.00311 0.00648 0.00033
Mg2 -0.00329 -0.00343 -0.00104
Mg3 0.00221 0.00073 -0.00262
Mg4 -0.00136 -0.00491 0.00059
Mg5 0.00055 -0.00162 -0.00066
Mg6 -0.00228 0.00204 -0.00242
Mg7 -0.01482 0.01154 -0.00135
Mg8 -0.00094 -0.00015 0.00082
Mg9 -0.00026 -0.00266 0.00298
Ga1 0.04514 -0.02183 -0.02759
Ga2 0.02012 -0.01073 -0.00073
Ga3 -0.03755 -0.04112 0.02968
Ga4 0.00557 0.00947 -0.00153
Ga5 -0.01899 -0.05929 0.03032
Ga6 -0.03646 0.02821 -0.02928

B1 moved by 0.00561 0.00324 0.01353
B1 -0.26997 -0.15250 -0.21755
B2 -0.00098 0.00567 -0.00105
B3 -0.00193 -0.00861 -0.00454
B4 -0.00201 -0.00012 0.00108
B5 0.00615 0.00430 -0.00054
B6 0.00569 0.00872 0.00502
B7 0.00157 -0.00282 0.00287
B8 -0.00034 -0.00135 0.00081
B9 0.00582 0.00342 -0.00029
B10 -0.00396 -0.01272 -0.00228
B11 0.00223 0.01164 0.00247
B12 0.00231 0.00124 0.00256
O1 -0.00034 0.00045 -0.00057
O2 -0.00068 -0.00314 -0.00184
O3 0.09325 -0.00381 0.07411
O4 -0.00097 0.00219 -0.00105
O5 -0.00245 -0.00324 0.00481
O6 0.00708 0.00524 -0.00039
O7 0.02225 0.08307 0.06583
O8 -0.00153 -0.00217 -0.00168
O9 0.00177 0.00175 0.00335
O10 0.00104 -0.00064 -0.00080
O11 0.13399 0.05715 0.06439
O12 0.00284 0.00038 0.00024
O13 0.00521 -0.00482 -0.00246
O14 -0.00228 0.00136 -0.00074
O15 -0.00437 -0.00729 -0.00171
O16 -0.00179 0.00087 -0.00083
O17 -0.00108 -0.00556 0.00021
O18 -0.00106 0.00234 -0.00190
O19 -0.00597 -0.00136 0.00153
O20 -0.00064 -0.00166 -0.00061
O21 -0.00497 -0.00239 -0.00403
O22 -0.00290 -0.00717 -0.00754
O23 -0.00535 -0.00290 -0.00055
O24 0.00167 0.00030 -0.00061
O25 0.00406 0.00107 0.00450
O26 0.00316 0.00293 0.00079
O27 0.00125 0.00242 0.00229
O28 0.00061 0.00148 -0.00146
O29 -0.00143 0.00831 -0.00376
O30 -0.00105 -0.00278 -0.00002
O31 0.00377 -0.00075 -0.00010
O32 -0.00016 -0.00019 -0.00144
O33 -0.00126 0.00319 0.00027
O34 -0.00309 -0.00015 0.00783
O35 -0.00638 -0.00428 0.00271
O36 -0.00017 -0.00079 -0.00341
Mg1 -0.00246 -0.00184 0.01254
Mg2 0.00168 0.00015 0.00063
Mg3 -0.00109 0.00032 0.00206
Mg4 0.00201 0.00157 0.00215
Mg5 0.00061 0.00046 0.00083
Mg6 0.00226 -0.00057 0.00379
Mg7 0.02058 -0.00280 0.00285
Mg8 0.00035 0.00030 0.00317
Mg9 -0.00141 -0.00003 0.00102
Ga1 -0.01476 0.01013 0.00462
Ga2 -0.01473 -0.00480 -0.01184
Ga3 0.00828 0.00516 -0.01344
Ga4 -0.00453 -0.00178 0.01672
Ga5 -0.00493 0.01986 -0.01701
Ga6 0.03154 -0.00244 0.00799

B1 moved by -0.00561 -0.00324 -0.01353
B1 0.26319 0.15096 0.21758
B2 0.00101 -0.00532 0.00148
B3 0.00210 0.00920 0.00465
B4 0.00170 -0.00030 -0.00164
B5 -0.00643 -0.00451 0.00090
B6 -0.00552 -0.00878 -0.00404
B7 -0.00136 0.00320 -0.00272
B8 0.00047 0.00090 -0.00125
B9 -0.00591 -0.00392 0.00068
B10 0.00369 0.01244 0.00328
B11 -0.00221 -0.01185 -0.00230
B12 -0.00187 -0.00109 -0.00311
O1 0.00258 0.00182 -0.00069
O2 -0.00218 0.00347 0.00091
O3 -0.08895 0.00245 -0.07187
O4 -0.00055 0.00048 0.00278
O5 0.00352 0.00069 -0.00617
O6 -0.00574 -0.00303 -0.00027
O7 -0.01910 -0.07916 -0.06674
O8 0.00007 -0.00061 0.00344
O9 -0.00434 0.00067 -0.00347
O10 0.00032 -0.00216 -0.00027
O11 -0.13233 -0.05476 -0.06742
O12 0.00016 -0.00006 0.00174
O13 -0.00185 0.00529 0.00257
O14 -0.00055 -0.00199 -0.00063
O15 0.00639 0.00542 0.00116
O16 -0.00041 0.00185 0.00274
O17 0.00161 0.00329 -0.00154
O18 0.00234 0.00018 0.00090
O19 0.00546 0.00407 -0.00061
O20 -0.00047 -0.00126 0.00223
O21 0.00301 0.00243 0.00227
O22 0.00464 0.00477 0.00628
O23 0.00147 0.00220 -0.00066
O24 0.00135 0.00041 0.00246
O25 -0.00294 0.00085 -0.00636
O26 -0.00575 -0.00261 -0.00156
O27 0.00151 -0.00544 -0.00340
O28 -0.00203 0.00166 0.00312
O29 -0.00032 -0.01191 0.00426
O30 0.00291 0.00521 -0.00086
O31 -0.00301 0.00424 -0.00053
O32 -0.00153 -0.00256 0.00284
O33 -0.00129 -0.00229 -0.00185
O34 0.00384 -0.00255 -0.00855
O35 0.00430 0.00213 -0.00148
O36 0.00320 0.00042 0.00458
Mg1 0.00237 0.00170 -0.01161
Mg2 -0.00207 -0.00074 -0.00243
Mg3 0.00068 -0.00079 -0.00369
Mg4 -0.00139 -0.00151 -0.00085
Mg5 0.00000 -0.00074 -0.00218
Mg6 -0.00254 0.00100 -0.00460
Mg7 -0.02085 0.00355 -0.00149
Mg8 -0.00052 0.00033 -0.00126
Mg9 0.00168 -0.00043 -0.00210
Ga1 0.01376 -0.01011 -0.00219
Ga2 0.01365 0.00303 0.01228
Ga3 -0.00997 -0.00786 0.01425
Ga4 0.00438 0.00242 -0.01907
Ga5 0.00535 -0.02072 0.01961
Ga6 -0.02870 0.00630 -0.00750

B2 moved by 0.01500 0.00000 0.00000
B1 0.01353 0.00290 -0.00750
B2 -0.73797 -0.02593 -0.01733
B3 0.00099 0.00132 0.00256
B4 -0.00051 0.01067 -0.00029
B5 -0.00082 -0.01474 -0.00120
B6 0.01876 -0.00380 0.00032
B7 -0.00120 0.00111 -0.00027
B8 -0.00669 -0.00882 0.00922
B9 -0.00707 0.00833 0.00962
B10 0.01630 0.00272 0.00058
B11 -0.00008 -0.00066 -0.00140
B12 0.01368 -0.00327 -0.01020
O1 0.30769 0.12865 0.00035
O2 -0.00052 0.00069 0.00172
O3 -0.00127 -0.00579 0.00862
O4 0.00027 0.00555 0.00010
O5 0.08888 0.01113 -0.00901
O6 0.00014 0.00102 -0.00093
O7 -0.00743 0.00489 0.00863
O8 -0.00237 0.00373 0.01089
O9 0.25819 -0.10662 0.01872
O10 0.00157 -0.00243 -0.00309
O11 -0.00933 -0.00187 -0.00160
O12 0.00318 -0.00158 0.00038
O13 -0.00829 -0.00900 0.00167
O14 -0.00171 -0.00106 -0.00329
O15 -0.00096 0.00411 0.00103
O16 -0.00644 -0.00150 0.00955
O17 0.00487 0.00401 -0.00088
O18 0.00195 0.00141 -0.00080
O19 0.00202 0.01648 -0.01066
O20 -0.00177 -0.00595 0.00123
O21 -0.01592 0.01342 0.00011
O22 0.00062 -0.00024 0.00121
O23 -0.00007 0.00239 0.00004
O24 0.01274 0.00024 -0.00134
O25 -0.01242 0.00654 -0.00240
O26 -0.00177 -0.00004 -0.00072
O27 -0.00369 -0.00934 -0.01200
O28 0.00010 -0.00794 -0.00829
O29 -0.02077 -0.00311 0.00504
O30 -0.00020 0.00102 -0.00051
O31 0.00107 -0.00264 -0.00008
O32 -0.00461 0.00385 -0.01050
O33 -0.01043 -0.00142 -0.00107
O34 -0.00065 -0.00188 -0.00100
O35 0.01492 -0.00229 0.00007
O36 -0.00620 0.00083 0.00016
Mg1 -0.00058 -0.00307 -0.00101
Mg2 -0.00268 -0.02000 -0.00383
Mg3 -0.00779 -0.00001 -0.00081
Mg4 -0.00190 0.00141 0.00005
Mg5 -0.00322 0.02834 -0.01683
Mg6 0.00085 -0.00069 -0.00001
Mg7 -0.00756 0.00042 0.00165
Mg8 0.00226 0.00125 0.00473
Mg9 0.00468 0.00044 0.00005
Ga1 0.00682 -0.00195 0.00161
Ga2 -0.00199 0.02328 -0.00242
Ga3 -0.00722 -0.04729 -0.03106
Ga4 0.05979 0.01243 0.02645
Ga5 0.00259 0.00089 0.00173
Ga6 0.06567 -0.01056 0.03422

B2 moved by -0.01500 0.00000 0.00000
B1 -0.01343 -0.00299 0.00730
B2 0.74574 0.06733 0.01641
B3 -0.00084 -0.00087 -0.00258
B4 0.00012 -0.01110 -0.00037
B5 0.00063 0.01458 0.00162
B6 -0.01891 0.00354 0.00069
B7 0.00148 -0.00076 0.00034
B8 0.00683 0.00838 -0.00969
B9 0.00700 -0.00884 -0.00920
B10 -0.01646 -0.00275 0.00051
B11 0.00004 0.00078 0.00152
B12 -0.01332 0.00345 0.00969
O1 -0.33622 -0.14604 -0.00180
O2 -0.00226 -0.00042 -0.00257
O3 0.00364 0.00493 -0.00766
O4 -0.00180 -0.00288 0.00162
O5 -0.08807 -0.01771 0.00759
O6 0.00128 0.00119 0.00035
O7 0.01023 -0.00058 -0.01085
O8 0.00089 -0.00657 -0.00921
O9 -0.23741 0.09226 -0.01730
O10 -0.00023 -0.00037 0.00208
O11 0.00659 0.00178 0.00119
O12 -0.00017 0.00194 0.00170
O13 0.01169 0.00967 -0.00149
O14 -0.00114 0.00046 0.00198
O15 0.00296 -0.00600 -0.00157
O16 0.00427 0.00421 -0.00763
O17 -0.00429 -0.00611 -0.00050
O18 -0.00070 0.00114 -0.00015
O19 -0.00267 -0.01387 0.01160
O20 0.00067 0.00306 0.00042
O21 0.01421 -0.01346 -0.00189
O22 0.00104 -0.00236 -0.00254
O23 -0.00386 -0.00301 -0.00136
O24 -0.00975 0.00046 0.00317
O25 0.01345 -0.00470 0.00039
O26 -0.00082 0.00044 0.00004
O27 0.00637 0.00634 0.01081
O28 -0.00147 0.01102 0.00997
O29 0.01914 -0.00067 -0.00448
O30 0.00203 0.00131 -0.00030
O31 -0.00030 0.00602 -0.00057
O32 0.00291 -0.00660 0.01198
O33 0.00793 0.00234 -0.00056
O34 0.00136 -0.00078 0.00046
O35 -0.01695 0.00015 0.00125
O36 0.00925 -0.00121 0.00101
Mg1 0.00044 0.00290 0.00212
Mg2 0.00251 0.01949 0.00210
Mg3 0.00739 -0.00043 -0.00092
Mg4 0.00254 -0.00136 0.00121
Mg5 0.00377 -0.02881 0.01560
Mg6 -0.00109 0.00107 -0.00078
Mg7 0.00756 0.00023 -0.00041
Mg8 -0.00241 -0.00061 -0.00285
Mg9 -0.00444 -0.00091 -0.00117
Ga1 -0.00771 0.00188 0.00042
Ga2 0.00075 -0.02490 0.00335
Ga3 0.00536 0.04423 0.03210
Ga4 -0.05904 -0.01183 -0.02869
Ga5 -0.00222 -0.00145 0.00051
Ga6 -0.06411 0.01428 -0.03398

B2 moved by 0.00750 0.01299 0.00000
B1 0.01343 -0.00762 0.00093
B2 -0.39385 -0.72613 -0.00357
B3 0.00080 -0.00044 0.00173
B4 0.00946 0.00795 0.01060
B5 -0.01109 -0.00450 -0.00900
B6 0.01237 0.01179 -0.00011
B7 -0.00025 0.00168 -0.00249
B8 -0.00767 0.00444 0.00012
B9 0.00383 0.01434 0.00811
B10 0.00348 0.01709 0.00107
B11 -0.00156 -0.00050 0.00049
B12 0.00531 -0.00805 -0.01031
O1 0.26177 0.20455 -0.00976
O2 0.00000 0.00025 0.00196
O3 -0.01134 0.00941 0.01269
O4 0.00224 -0.00166 0.00029
O5 0.05161 0.38129 0.00090
O6 0.00048 0.00223 -0.00256
O7 -0.00048 0.00542 -0.00118
O8 0.00426 0.00779 0.00405
O9 0.03152 0.08832 0.01309
O10 0.00044 -0.00213 -0.00019
O11 -0.00749 0.00059 -0.00172
O12 0.00137 -0.00538 -0.00863
O13 -0.01612 -0.00186 -0.00231
O14 -0.00229 0.00015 -0.00278
O15 0.00467 -0.00165 -0.00036
O16 -0.00558 0.00015 0.00929
O17 0.00203 -0.01059 -0.00113
O18 0.00113 0.00073 0.00172
O19 0.00877 0.01744 -0.00219
O20 -0.00513 -0.00660 0.00050
O21 -0.00587 0.01069 0.00081
O22 0.00136 -0.00011 -0.00041
O23 0.00280 -0.00779 0.01080
O24 0.00818 -0.00308 0.00802
O25 -0.00078 -0.00718 -0.00040
O26 -0.00133 -0.00098 0.00027
O27 -0.00630 -0.00968 -0.01185
O28 -0.00696 0.00530 -0.00768
O29 -0.00931 -0.01013 0.00218
O30 0.00091 0.00054 -0.00040
O31 -0.00217 -0.00648 0.00114
O32 0.00037 -0.00175 0.00219
O33 -0.00675 -0.01753 -0.00343
O34 -0.00013 -0.00219 -0.00070
O35 0.00312 -0.00662 -0.00831
O36 -0.00215 0.00230 0.00092
Mg1 -0.00242 -0.00152 0.00131
Mg2 -0.02818 0.00924 0.01502
Mg3 -0.00419 -0.00603 -0.00110
Mg4 0.00067 0.00246 -0.00220
Mg5 0.01291 0.03513 -0.01791
Mg6 0.00125 0.00030 -0.00050
Mg7 -0.00470 -0.00617 0.00055
Mg8 0.00200 -0.00140 0.00272
Mg9 0.00130 0.00393 -0.00058
Ga1 0.00560 0.00532 0.00078
Ga2 0.04372 0.04902 -0.03495
Ga3 -0.02315 0.00714 0.00056
Ga4 0.01955 -0.01845 -0.00086
Ga5 0.00063 0.00223 0.00112
Ga6 0.04389 -0.02506 0.03364

B2 moved by -0.00750 -0.01299 0.00000
B1 -0.01334 0.00742 -0.00102
B2 0.42859 0.69973 0.00436
B3 -0.00066 0.00089 -0.00173
B4 -0.00972 -0.00840 -0.01114
B5 0.01078 0.00426 0.00941
B6 -0.01249 -0.01205 0.00111
B7 0.00054 -0.00133 0.00254
B8 0.00790 -0.00480 -0.00062
B9 -0.00395 -0.01487 -0.00778
B10 -0.00376 -0.01692 0.00004
B11 0.00153 0.00063 -0.00037
B12 -0.00492 0.00825 0.00972
O1 -0.29099 -0.21630 0.00844
O2 -0.00277 0.00001 -0.00280
O3 0.01356 -0.01005 -0.01171
O4 -0.00377 0.00431 0.00142
O5 -0.05112 -0.34532 -0.00233
O6 0.00095 -0.00001 0.00196
O7 0.00335 -0.00113 -0.00115
O8 -0.00569 -0.01057 -0.00233
O9 -0.03647 -0.08421 -0.01346
O10 0.00089 -0.00067 -0.00081
O11 0.00475 -0.00066 0.00130
O12 0.00162 0.00569 0.01058
O13 0.01940 0.00260 0.00247
O14 -0.00056 -0.00074 0.00147
O15 -0.00266 -0.00023 -0.00018
O16 0.00342 0.00252 -0.00734
O17 -0.00151 0.00849 -0.00024
O18 0.00012 0.00182 -0.00266
O19 -0.00933 -0.01472 0.00316
O20 0.00401 0.00371 0.00114
O21 0.00415 -0.01065 -0.00258
O22 0.00030 -0.00249 -0.00091
O23 -0.00666 0.00711 -0.01203
O24 -0.00528 0.00376 -0.00618
O25 0.00185 0.00897 -0.00159
O26 -0.00126 0.00139 -0.00095
O27 0.00902 0.00663 0.01068
O28 0.00548 -0.00205 0.00934
O29 0.00767 0.00624 -0.00163
O30 0.00093 0.00178 -0.00039
O31 0.00292 0.00988 -0.00177
O32 -0.00205 -0.00108 -0.00062
O33 0.00435 0.01838 0.00179
O34 0.00084 -0.00047 0.00014
O35 -0.00524 0.00447 0.00962
O36 0.00519 -0.00267 0.00027
Mg1 0.00225 0.00133 -0.00017
Mg2 0.02762 -0.00975 -0.01667
Mg3 0.00378 0.00557 -0.00064
Mg4 -0.00003 -0.00239 0.00346
Mg5 -0.01258 -0.03582 0.01691
Mg6 -0.00148 0.00007 -0.00029
Mg7 0.00471 0.00682 0.00069
Mg8 -0.00215 0.00202 -0.00086
Mg9 -0.00108 -0.00435 -0.00054
Ga1 -0.00653 -0.00530 0.00124
Ga2 -0.04418 -0.04993 0.03530
Ga3 0.02149 -0.00965 0.00067
Ga4 -0.01968 0.01875 -0.00183
Ga5 -0.00025 -0.00281 0.00112
Ga6 -0.04180 0.02889 -0.03300

B2 moved by 0.00561 0.00324 0.01353
B1 -0.00074 0.00490 -0.00125
B2 -0.29943 -0.18242 -0.22935
B3 0.00128 0.00150 0.00294
B4 0.00154 0.01096 0.00252
B5 -0.00418 -0.01365 -0.00184
B6 0.00816 0.00168 -0.00026
B7 0.00041 -0.00058 0.00133
B8 0.00300 -0.00423 0.00253
B9 0.00747 0.00858 0.00491
B10 0.00545 0.00512 0.00011
B11 -0.00186 -0.00016 0.00172
B12 -0.00049 -0.00668 -0.00553
O1 0.15483 0.07762 0.06987
O2 -0.00007 0.00021 -0.00120
O3 0.00377 0.00153 0.00476
O4 -0.00079 0.00285 0.00033
O5 0.02485 0.09211 0.06782
O6 0.00005 0.00072 -0.00285
O7 -0.00111 0.00104 0.00285
O8 0.00507 0.00246 0.00175
O9 0.08432 0.00454 0.07843
O10 0.00049 -0.00112 -0.00298
O11 -0.00267 -0.00066 -0.00064
O12 0.00260 -0.00319 -0.00098
O13 -0.00527 -0.00300 0.00199
O14 -0.00235 -0.00098 -0.00440
O15 0.00071 0.00202 0.00030
O16 -0.00260 0.00194 0.00582
O17 0.00191 -0.00186 0.00117
O18 0.00088 0.00211 -0.00271
O19 -0.00068 0.01367 -0.00336
O20 -0.00245 -0.00516 0.00070
O21 -0.00614 0.00637 0.00177
O22 0.00177 -0.00106 -0.00279
O23 0.00169 -0.00023 0.00395
O24 0.00357 0.00380 -0.00085
O25 -0.00412 0.00150 -0.00124
O26 -0.00154 0.00007 -0.00214
O27 -0.00376 -0.00417 -0.00443
O28 -0.00503 -0.00319 -0.00499
O29 -0.00779 -0.00435 0.00191
O30 0.00090 0.00098 -0.00222
O31 -0.00127 -0.00281 0.00036
O32 -0.00310 -0.00078 0.00014
O33 -0.00544 -0.00509 -0.00157
O34 -0.00014 -0.00188 -0.00243
O35 0.00120 -0.00804 -0.00196
O36 -0.00023 0.00093 0.00074
Mg1 -0.00084 0.00022 0.00342
Mg2 -0.01012 0.00471 -0.00048
Mg3 -0.00319 -0.00151 0.01160
Mg4 -0.00140 0.00016 0.00288
Mg5 -0.00296 0.01054 -0.01190
Mg6 0.00042 -0.00005 0.00174
Mg7 -0.00290 -0.00112 0.01461
Mg8 0.00231 -0.00056 0.00533
Mg9 0.00146 0.00101 0.00134
Ga1 0.00283 0.00083 0.00391
Ga2 0.00916 0.00522 -0.01428
Ga3 -0.01733 -0.00642 -0.01498
Ga4 0.03023 -0.00478 0.00167
Ga5 0.00079 0.00054 0.00414
Ga6 0.03889 -0.00271 0.01226

B2 moved by -0.00561 -0.00324 -0.01353
B1 0.00084 -0.00508 0.00121
B2 0.30582 0.18681 0.22926
B3 -0.00117 -0.00103 -0.00296
B4 -0.00185 -0.01113 -0.00314
B5 0.00400 0.01377 0.00230
B6 -0.00829 -0.00198 0.00129
B7 -0.00011 0.00092 -0.00128
B8 -0.00276 0.00376 -0.00307
B9 -0.00788 -0.00928 -0.00447
B10 -0.00562 -0.00503 0.00100
B11 0.00185 0.00027 -0.00162
B12 0.00085 0.00674 0.00484
O1 -0.15842 -0.07858 -0.06818
O2 -0.00270 0.00006 0.00036
O3 -0.00160 -0.00235 -0.00392
O4 -0.00075 -0.00015 0.00144
O5 -0.02412 -0.09506 -0.07103
O6 0.00140 0.00148 0.00224
O7 0.00394 0.00325 -0.00518
O8 -0.00640 -0.00520 0.00005
O9 -0.08704 -0.00260 -0.07968
O10 0.00085 -0.00166 0.00197
O11 -0.00008 0.00060 0.00015
O12 0.00045 0.00345 0.00300
O13 0.00875 0.00376 -0.00177
O14 -0.00049 0.00037 0.00310
O15 0.00132 -0.00399 -0.00091
O16 0.00040 0.00077 -0.00376
O17 -0.00133 -0.00033 -0.00261
O18 0.00035 0.00044 0.00178
O19 0.00023 -0.01120 0.00426
O20 0.00130 0.00217 0.00101
O21 0.00429 -0.00626 -0.00360
O22 -0.00012 -0.00153 0.00148
O23 -0.00567 -0.00046 -0.00528
O24 -0.00059 -0.00301 0.00276
O25 0.00515 0.00033 -0.00077
O26 -0.00105 0.00034 0.00146
O27 0.00659 0.00116 0.00326
O28 0.00347 0.00622 0.00666
O29 0.00613 0.00049 -0.00137
O30 0.00092 0.00136 0.00146
O31 0.00211 0.00633 -0.00108
O32 0.00135 -0.00197 0.00137
O33 0.00295 0.00598 -0.00009
O34 0.00086 -0.00081 0.00190
O35 -0.00312 0.00618 0.00325
O36 0.00325 -0.00127 0.00052
Mg1 0.00067 -0.00039 -0.00231
Mg2 0.00970 -0.00534 -0.00151
Mg3 0.00270 0.00102 -0.01306
Mg4 0.00202 -0.00008 -0.00165
Mg5 0.00353 -0.01067 0.01039
Mg6 -0.00063 0.00043 -0.00258
Mg7 0.00299 0.00182 -0.01374
Mg8 -0.00241 0.00116 -0.00346
Mg9 -0.00121 -0.00143 -0.00250
Ga1 -0.00378 -0.00086 -0.00183
Ga2 -0.01026 -0.00705 0.01561
Ga3 0.01565 0.00368 0.01666
Ga4 -0.02988 0.00528 -0.00478
Ga5 -0.00045 -0.00113 -0.00186
Ga6 -0.03693 0.00648 -0.01098

B3 moved by 0.01500 0.00000 0.00000
B1 0.01193 -0.00423 -0.00621
B2 0.00094 0.00043 0.00117
B3 -0.75163 0.05516 0.02813
B4 -0.02878 0.00098 -0.00307
B5 -0.00024 0.01233 -0.00070
B6 0.00032 -0.00147 -0.00141
B7 0.01588 0.00749 0.00028
B8 0.00029 -0.00013 -0.00039
B9 -0.00651 -0.00589 0.00751
B10 -0.00150 0.00023 0.00059
B11 0.01682 -0.00683 0.00024
B12 0.01117 -0.00007 0.00003
O1 0.00125 0.00113 -0.00185
O2 -0.01578 -0.00547 -0.00248
O3 -0.00561 0.00211 -0.00025
O4 -0.00444 0.00156 0.00132
O5 0.00012 -0.00204 -0.00150
O6 0.23439 0.09195 0.01127
O7 -0.00760 0.00060 0.00866
O8 -0.00929 -0.00478 -0.00448
O9 -0.00254 0.00161 0.00081
O10 0.00907 -0.01333 -0.00229
O11 -0.00283 0.00409 0.00942
O12 0.00944 0.00233 -0.01124
O13 0.00164 0.00117 0.00236
O14 0.36350 -0.12718 -0.02465
O15 0.00238 -0.00252 0.00137
O16 -0.00268 0.00169 -0.00063
O17 -0.00029 -0.00031 -0.00063
O18 -0.01517 -0.01391 -0.00132
O19 0.00244 -0.00907 -0.00947
O20 0.00856 -0.00769 0.01496
O21 -0.00038 0.00037 -0.00051
O22 -0.01711 0.00299 -0.00082
O23 -0.00346 -0.00468 0.00042
O24 0.00144 -0.00217 0.00051
O25 0.00062 0.00051 -0.00039
O26 -0.00805 0.00555 -0.00007
O27 0.01595 -0.00097 0.00117
O28 0.01239 0.00289 0.00469
O29 -0.00053 -0.00186 0.00215
O30 -0.00750 0.00555 -0.00095
O31 0.00119 0.00478 0.00010
O32 -0.00046 0.00082 0.00082
O33 0.00013 0.00020 -0.00097
O34 0.09126 -0.02894 -0.00753
O35 -0.00386 0.00361 -0.00717
O36 -0.00668 0.00475 0.00794
Mg1 0.03547 -0.00711 0.01721
Mg2 0.00187 -0.00010 0.00172
Mg3 -0.00249 0.01778 0.01697
Mg4 -0.00315 0.02157 -0.00161
Mg5 -0.00002 0.00245 -0.00223
Mg6 0.02933 0.00707 -0.02158
Mg7 0.03443 0.00704 0.02443
Mg8 -0.00440 -0.03061 -0.01309
Mg9 0.00193 -0.01056 0.00277
Ga1 -0.00213 0.04128 -0.03142
Ga2 -0.00002 -0.00153 -0.00061
Ga3 0.00616 0.00027 -0.00078
Ga4 -0.00075 -0.00173 -0.00560
Ga5 0.00165 -0.02004 -0.00126
Ga6 -0.00807 0.00087 0.00013

B3 moved by -0.01500 0.00000 0.00000
B1 -0.01185 0.00415 0.00613
B2 -0.00089 -0.00021 -0.00064
B3 0.73600 -0.01689 -0.02289
B4 0.02847 -0.00142 0.00285
B5 -0.00015 -0.01250 0.00104
B6 -0.00042 0.00121 0.00241
B7 -0.01552 -0.00713 -0.00020
B8 -0.00014 -0.00030 -0.00007
B9 0.00638 0.00538 -0.00713
B10 0.00133 -0.00014 0.00052
B11 -0.01685 0.00681 -0.00012
B12 -0.01078 0.00018 -0.00059
O1 0.00102 0.00117 0.00055
O2 0.01295 0.00563 0.00164
O3 0.00787 -0.00288 0.00116
O4 0.00291 0.00111 0.00044
O5 0.00099 -0.00048 -0.00001
O6 -0.25303 -0.10659 -0.01304
O7 0.01039 0.00371 -0.01087
O8 0.00788 0.00203 0.00622
O9 -0.00015 0.00079 -0.00104
O10 -0.00773 0.01062 0.00126
O11 -0.00001 -0.00427 -0.00990
O12 -0.00654 -0.00206 0.01322
O13 0.00174 -0.00046 -0.00219
O14 -0.33128 0.10844 0.01930
O15 -0.00029 0.00070 -0.00181
O16 0.00050 0.00108 0.00251
O17 0.00087 -0.00184 -0.00076
O18 0.01627 0.01630 0.00038
O19 -0.00292 0.01171 0.01030
O20 -0.00958 0.00473 -0.01324
O21 -0.00144 -0.00032 -0.00128
O22 0.01887 -0.00545 -0.00049
O23 -0.00038 0.00399 -0.00163
O24 0.00159 0.00286 0.00137
O25 0.00039 0.00139 -0.00161
O26 0.00539 -0.00521 -0.00065
O27 -0.01323 -0.00206 -0.00234
O28 -0.01379 0.00023 -0.00295
O29 -0.00112 -0.00201 -0.00159
O30 0.00925 -0.00305 0.00012
O31 -0.00044 -0.00139 -0.00075
O32 -0.00127 -0.00359 0.00062
O33 -0.00268 0.00061 -0.00069
O34 -0.09008 0.02411 0.00706
O35 0.00184 -0.00571 0.00840
O36 0.00971 -0.00510 -0.00676
Mg1 -0.03608 0.00690 -0.01642
Mg2 -0.00230 -0.00050 -0.00350
Mg3 0.00201 -0.01831 -0.01870
Mg4 0.00352 -0.02140 0.00283
Mg5 0.00060 -0.00273 0.00089
Mg6 -0.02926 -0.00675 0.02046
Mg7 -0.03402 -0.00642 -0.02292
Mg8 0.00430 0.03107 0.01484
Mg9 -0.00149 0.01010 -0.00382
Ga1 0.00117 -0.04147 0.03361
Ga2 -0.00078 -0.00012 0.00155
Ga3 -0.00810 -0.00316 0.00198
Ga4 0.00078 0.00246 0.00289
Ga5 -0.00087 0.01947 0.00342
Ga6 0.01049 0.00293 0.00066

B3 moved by 0.00750 0.01299 0.00000
B1 0.00017 -0.01119 -0.00711
B2 0.00144 -0.00095 0.00182
B3 -0.32188 -0.58672 0.00675
B4 -0.01280 -0.02016 -0.00047
B5 0.01030 0.01001 0.00613
B6 -0.00131 -0.00086 0.00022
B7 0.00144 0.01887 0.00051
B8 -0.00001 0.00053 -0.00032
B9 -0.01135 0.00694 0.00099
B10 0.00014 0.00097 -0.00093
B11 0.01537 0.01074 -0.00014
B12 0.00578 0.00958 -0.00015
O1 0.00119 0.00202 -0.00091
O2 -0.01624 -0.01417 -0.00248
O3 -0.00062 0.00264 0.00036
O4 -0.00203 0.00254 0.00108
O5 -0.00045 -0.00070 -0.00237
O6 0.20102 0.17840 0.00767
O7 -0.00704 0.00308 0.01038
O8 -0.00900 -0.00646 -0.00588
O9 -0.00240 0.00135 0.00024
O10 0.00741 -0.02438 -0.00115
O11 0.00619 0.01374 -0.00324
O12 0.00789 0.01255 0.00076
O13 0.00289 0.00179 0.00014
O14 0.07170 0.06297 -0.00209
O15 -0.00202 -0.01031 -0.00969
O16 -0.00252 -0.00806 0.00620
O17 0.00061 -0.00145 -0.00081
O18 -0.00823 -0.00389 -0.00030
O19 -0.00375 0.00059 -0.01062
O20 0.00056 0.00500 0.01184
O21 -0.00010 0.00021 -0.00252
O22 -0.00797 -0.00645 -0.00069
O23 -0.00759 -0.00602 0.00090
O24 -0.00025 -0.00281 0.00041
O25 -0.00035 -0.00039 -0.00118
O26 0.01495 -0.00079 0.00060
O27 0.01387 -0.00485 0.01143
O28 0.00741 0.00530 -0.00920
O29 -0.00082 -0.00160 0.00171
O30 -0.00235 -0.01446 0.00147
O31 0.00354 -0.00215 -0.00140
O32 0.00097 -0.00292 0.00142
O33 -0.00095 -0.00046 0.00053
O34 0.02833 0.27115 -0.01563
O35 0.00205 -0.00130 -0.00051
O36 0.00067 -0.00118 0.00206
Mg1 0.02050 -0.02001 0.01462
Mg2 0.00030 -0.00132 0.00113
Mg3 0.00662 0.02466 0.02032
Mg4 0.02433 0.02847 -0.01614
Mg5 0.00110 0.00190 -0.00360
Mg6 0.00976 -0.00383 -0.00293
Mg7 0.01296 -0.00598 0.00418
Mg8 -0.01847 0.00826 0.00420
Mg9 -0.01639 0.00854 -0.01863
Ga1 0.01547 0.05294 -0.03584
Ga2 0.00022 -0.00067 0.00042
Ga3 0.00163 0.00664 0.00060
Ga4 -0.00314 0.00159 0.00010
Ga5 -0.03614 0.02048 0.03472
Ga6 -0.00263 -0.00796 0.00101

B3 moved by -0.00750 -0.01299 0.00000
B1 -0.00005 0.01118 0.00696
B2 -0.00137 0.00116 -0.00130
B3 0.35936 0.57952 -0.00432
B4 0.01254 0.01969 0.00025
B5 -0.01060 -0.01021 -0.00569
B6 0.00119 0.00059 0.00079
B7 -0.00114 -0.01858 -0.00044
B8 0.00019 -0.00099 -0.00015
B9 0.01136 -0.00740 -0.00064
B10 -0.00031 -0.00088 0.00204
B11 -0.01553 -0.01056 0.00025
B12 -0.00546 -0.00937 -0.00040
O1 0.00107 0.00027 -0.00039
O2 0.01348 0.01422 0.00163
O3 0.00289 -0.00340 0.00056
O4 0.00051 0.00016 0.00066
O5 0.00155 -0.00181 0.00084
O6 -0.22786 -0.19466 -0.00976
O7 0.00985 0.00119 -0.01260
O8 0.00762 0.00368 0.00762
O9 -0.00028 0.00105 -0.00045
O10 -0.00613 0.02175 0.00012
O11 -0.00898 -0.01385 0.00278
O12 -0.00496 -0.01223 0.00128
O13 0.00049 -0.00106 0.00003
O14 -0.07773 -0.06278 0.00104
O15 0.00410 0.00842 0.00914
O16 0.00036 0.01074 -0.00426
O17 -0.00001 -0.00071 -0.00059
O18 0.00942 0.00649 -0.00063
O19 0.00317 0.00222 0.01144
O20 -0.00169 -0.00777 -0.01019
O21 -0.00171 -0.00015 0.00072
O22 0.00979 0.00386 -0.00063
O23 0.00372 0.00535 -0.00213
O24 0.00325 0.00353 0.00149
O25 0.00135 0.00228 -0.00083
O26 -0.01747 0.00114 -0.00132
O27 -0.01129 0.00183 -0.01263
O28 -0.00896 -0.00221 0.01089
O29 -0.00082 -0.00229 -0.00116
O30 0.00414 0.01690 -0.00228
O31 -0.00280 0.00554 0.00074
O32 -0.00271 0.00014 0.00001
O33 -0.00160 0.00126 -0.00220
O34 -0.03268 -0.24846 0.01386
O35 -0.00406 -0.00089 0.00183
O36 0.00244 0.00075 -0.00095
Mg1 -0.02080 0.01989 -0.01360
Mg2 -0.00073 0.00072 -0.00289
Mg3 -0.00721 -0.02533 -0.02225
Mg4 -0.02349 -0.02799 0.01704
Mg5 -0.00052 -0.00220 0.00226
Mg6 -0.01013 0.00401 0.00216
Mg7 -0.01308 0.00640 -0.00309
Mg8 0.01854 -0.00740 -0.00235
Mg9 0.01659 -0.00888 0.01743
Ga1 -0.01671 -0.05348 0.03837
Ga2 -0.00100 -0.00100 0.00053
Ga3 -0.00362 -0.00947 0.00062
Ga4 0.00318 -0.00084 -0.00278
Ga5 0.03638 -0.02087 -0.03227
Ga6 0.00504 0.01177 -0.00021

B3 moved by 0.00561 0.00324 0.01353
B1 -0.00606 -0.00983 -0.00285
B2 0.00294 0.00035 0.00277
B3 -0.24336 -0.14073 -0.22993
B4 -0.01139 -0.00250 0.02706
B5 0.00223 0.01773 0.00140
B6 -0.00243 0.00079 0.00189
B7 0.00406 0.00654 -0.00091
B8 0.00011 -0.00030 0.00009
B9 0.00441 -0.00438 0.00249
B10 -0.00073 -0.00137 0.00198
B11 0.00754 0.00129 -0.00107
B12 0.00404 0.00240 0.00087
O1 -0.00059 0.00171 -0.00354
O2 -0.00926 -0.00561 -0.00166
O3 0.00199 0.00085 0.00048
O4 -0.00276 0.00192 0.00093
O5 -0.00067 -0.00207 -0.00466
O6 0.11978 0.06835 0.08242
O7 -0.00243 0.00474 0.00600
O8 -0.00543 -0.00423 -0.00187
O9 -0.00293 0.00074 -0.00190
O10 0.00435 -0.01091 0.00120
O11 0.00767 0.00302 -0.00159
O12 0.00038 0.00493 -0.00567
O13 0.00327 0.00098 -0.00276
O14 0.08066 -0.00056 0.06685
O15 0.00307 -0.00608 -0.00045
O16 -0.00203 0.00000 0.00222
O17 0.00108 -0.00123 -0.00263
O18 -0.00455 -0.00286 0.00177
O19 -0.00424 -0.00961 -0.00937
O20 0.00544 0.00132 0.00416
O21 0.00035 -0.00150 -0.00397
O22 -0.00474 -0.00184 -0.00040
O23 -0.00536 -0.00521 0.00072
O24 0.00140 -0.00036 0.00059
O25 0.00021 0.00114 -0.00267
O26 0.00053 0.00147 0.00230
O27 0.00535 0.00462 0.00053
O28 0.00661 -0.00227 -0.00390
O29 0.00049 -0.00097 -0.00140
O30 -0.00183 -0.00118 -0.00025
O31 0.00041 0.00341 0.00005
O32 0.00001 -0.00169 0.00059
O33 -0.00098 0.00110 -0.00385
O34 0.02394 0.04854 0.07004
O35 -0.00403 -0.00008 -0.00125
O36 0.00047 0.00041 0.00260
Mg1 0.02155 -0.00464 0.00545
Mg2 0.00330 0.00104 0.00493
Mg3 0.00617 0.01482 0.00774
Mg4 0.00347 0.00433 -0.00687
Mg5 0.00018 -0.00205 0.00257
Mg6 0.00253 0.00293 -0.00651
Mg7 0.01948 -0.00269 0.00238
Mg8 -0.01084 0.00171 -0.00281
Mg9 -0.00244 -0.00773 -0.00598
Ga1 -0.00659 0.01809 -0.02448
Ga2 0.00014 -0.00078 0.00430
Ga3 0.00174 0.00126 0.00340
Ga4 -0.00457 0.00263 0.00455
Ga5 -0.00884 0.01153 0.00039
Ga6 -0.00228 -0.00142 0.01748

B3 moved by -0.00561 -0.00324 -0.01353
B1 0.00606 0.00958 0.00260
B2 -0.00285 -0.00021 -0.00222
B3 0.25139 0.14690 0.23055
B4 0.01154 0.00213 -0.02799
B5 -0.00257 -0.01734 -0.00111
B6 0.00231 -0.00103 -0.00087
B7 -0.00375 -0.00621 0.00093
B8 0.00002 -0.00013 -0.00050
B9 -0.00429 0.00378 -0.00218
B10 0.00054 0.00151 -0.00088
B11 -0.00761 -0.00119 0.00116
B12 -0.00371 -0.00228 -0.00137
O1 0.00284 0.00062 0.00219
O2 0.00644 0.00575 0.00082
O3 0.00030 -0.00157 0.00052
O4 0.00130 0.00077 0.00072
O5 0.00174 -0.00042 0.00314
O6 -0.12420 -0.07058 -0.08094
O7 0.00518 -0.00042 -0.00807
O8 0.00409 0.00151 0.00355
O9 0.00022 0.00170 0.00170
O10 -0.00301 0.00803 -0.00221
O11 -0.01023 -0.00315 0.00122
O12 0.00264 -0.00467 0.00769
O13 0.00010 -0.00027 0.00294
O14 -0.08523 0.00025 -0.06953
O15 -0.00089 0.00408 0.00000
O16 -0.00015 0.00274 -0.00040
O17 -0.00049 -0.00095 0.00124
O18 0.00586 0.00547 -0.00266
O19 0.00350 0.01188 0.01000
O20 -0.00669 -0.00428 -0.00271
O21 -0.00213 0.00154 0.00213
O22 0.00652 -0.00074 -0.00091
O23 0.00140 0.00438 -0.00182
O24 0.00163 0.00106 0.00120
O25 0.00082 0.00073 0.00069
O26 -0.00326 -0.00105 -0.00302
O27 -0.00269 -0.00739 -0.00166
O28 -0.00819 0.00547 0.00550
O29 -0.00212 -0.00292 0.00193
O30 0.00362 0.00365 -0.00053
O31 0.00030 0.00004 -0.00063
O32 -0.00174 -0.00106 0.00075
O33 -0.00157 -0.00031 0.00219
O34 -0.02346 -0.05252 -0.07131
O35 0.00195 -0.00205 0.00257
O36 0.00257 -0.00081 -0.00155
Mg1 -0.02196 0.00443 -0.00406
Mg2 -0.00385 -0.00167 -0.00672
Mg3 -0.00671 -0.01547 -0.00923
Mg4 -0.00304 -0.00441 0.00833
Mg5 0.00042 0.00180 -0.00386
Mg6 -0.00291 -0.00267 0.00600
Mg7 -0.01922 0.00319 -0.00152
Mg8 0.01080 -0.00090 0.00499
Mg9 0.00281 0.00743 0.00518
Ga1 0.00559 -0.01787 0.02600
Ga2 -0.00088 -0.00087 -0.00344
Ga3 -0.00367 -0.00407 -0.00226
Ga4 0.00471 -0.00197 -0.00724
Ga5 0.00933 -0.01215 0.00125
Ga6 0.00455 0.00514 -0.01629

B4 moved by 0.01500 0.00000 0.00000
B1 0.00017 -0.00168 -0.00179
B2 -0.00024 0.01134 -0.00040
B3 -0.02854 0.00211 -0.00148
B4 -0.76923 -0.03625 0.00808
B5 0.00075 0.00047 0.00128
B6 0.01200 -0.00228 -0.00596
B7 0.01154 0.00097 0.00032
B8 0.01590 -0.00601 -0.00043
B9 -0.00162 -0.00013 0.00082
B10 -0.00452 -0.00651 0.00670
B11 0.00051 -0.00014 -0.00008
B12 0.01631 0.00585 0.00026
O1 -0.00055 -0.00270 0.00015
O2 -0.00193 -0.00224 -0.00109
O3 0.00172 -0.00007 0.00063
O4 -0.01943 0.00490 0.00106
O5 0.00338 -0.01060 -0.01045
O6 0.00837 -0.00563 0.01306
O7 0.00067 0.00299 -0.00095
O8 -0.01672 -0.01611 0.00018
O9 -0.00009 -0.00004 0.00141
O10 -0.00039 -0.00168 -0.00213
O11 -0.00127 0.00097 0.00148
O12 0.31675 -0.09707 -0.01457
O13 0.00017 0.00422 0.01012
O14 0.00632 0.00300 -0.01483
O15 -0.00015 -0.00085 0.00018
O16 0.00491 -0.00828 0.00125
O17 -0.00633 -0.00357 0.00620
O18 -0.00888 -0.00287 -0.00639
O19 -0.00064 0.00049 -0.00072
O20 0.30139 0.14842 0.01435
O21 -0.00719 0.00187 -0.00162
O22 -0.00312 -0.00078 -0.00031
O23 -0.00201 -0.00049 -0.00208
O24 -0.01025 -0.00345 0.00062
O25 -0.00283 0.00517 -0.00810
O26 -0.00951 0.00484 0.00688
O27 0.00338 -0.00153 -0.00082
O28 0.09081 -0.01659 -0.00625
O29 -0.00041 0.00164 0.00082
O30 0.00124 0.00322 -0.00039
O31 0.00085 0.00166 0.00104
O32 -0.00841 0.00274 0.00058
O33 0.00832 0.00100 -0.00216
O34 0.01498 -0.00107 0.00173
O35 -0.00088 -0.00129 0.00070
O36 -0.00638 0.00679 0.00150
Mg1 0.02889 0.00659 -0.02028
Mg2 0.03252 0.00619 0.02183
Mg3 -0.00309 0.02218 -0.00384
Mg4 -0.00089 0.02172 0.01918
Mg5 -0.00118 0.02394 -0.01999
Mg6 0.04033 -0.00721 0.01722
Mg7 0.00249 0.00047 0.00404
Mg8 0.00162 -0.01169 0.00427
Mg9 -0.00580 -0.02983 -0.01416
Ga1 -0.00075 0.00412 -0.00086
Ga2 -0.01012 -0.00067 0.00059
Ga3 0.00556 -0.00007 0.00005
Ga4 0.00063 -0.01964 -0.00464
Ga5 -0.00111 -0.00167 -0.00199
Ga6 0.00197 0.00080 0.00020

B4 moved by -0.01500 0.00000 0.00000
B1 -0.00010 0.00160 0.00165
B2 0.00039 -0.01118 0.00096
B3 0.02872 -0.00168 0.00108
B4 0.78164 -0.00343 -0.01476
B5 -0.00104 -0.00070 -0.00090
B6 -0.01211 0.00201 0.00691
B7 -0.01126 -0.00058 -0.00026
B8 -0.01576 0.00570 -0.00001
B9 0.00154 -0.00037 -0.00043
B10 0.00441 0.00659 -0.00560
B11 -0.00055 0.00024 0.00022
B12 -0.01598 -0.00568 -0.00084
O1 0.00277 0.00499 -0.00144
O2 -0.00085 0.00252 0.00024
O3 0.00057 -0.00070 0.00031
O4 0.01779 -0.00234 0.00064
O5 -0.00236 0.00817 0.00900
O6 -0.00704 0.00789 -0.01369
O7 0.00213 0.00129 -0.00128
O8 0.01544 0.01348 0.00156
O9 -0.00264 0.00238 -0.00174
O10 0.00171 -0.00118 0.00118
O11 -0.00150 -0.00105 -0.00191
O12 -0.34826 0.11428 0.02023
O13 0.00329 -0.00342 -0.00991
O14 -0.00908 -0.00354 0.01352
O15 0.00218 -0.00103 -0.00073
O16 -0.00708 0.01090 0.00069
O17 0.00691 0.00140 -0.00757
O18 0.01013 0.00540 0.00546
O19 0.00007 0.00225 0.00163
O20 -0.27997 -0.13169 -0.01041
O21 0.00539 -0.00181 -0.00014
O22 0.00480 -0.00180 -0.00105
O23 -0.00187 -0.00019 0.00089
O24 0.01329 0.00422 0.00123
O25 0.00383 -0.00332 0.00612
O26 0.00693 -0.00445 -0.00756
O27 -0.00069 -0.00148 -0.00033
O28 -0.09265 0.02189 0.00791
O29 -0.00123 -0.00550 -0.00026
O30 0.00061 -0.00089 -0.00044
O31 -0.00009 0.00174 -0.00169
O32 0.00679 -0.00568 0.00086
O33 -0.01090 -0.00016 0.00049
O34 -0.01432 -0.00156 -0.00235
O35 -0.00115 -0.00086 0.00054
O36 0.00948 -0.00710 -0.00028
Mg1 -0.02937 -0.00671 0.02170
Mg2 -0.03335 -0.00677 -0.02394
Mg3 0.00294 -0.02275 0.00223
Mg4 0.00161 -0.02156 -0.01783
Mg5 0.00178 -0.02415 0.01855
Mg6 -0.04010 0.00762 -0.01767
Mg7 -0.00250 0.00017 -0.00289
Mg8 -0.00197 0.01235 -0.00244
Mg9 0.00600 0.02955 0.01316
Ga1 -0.00012 -0.00415 0.00289
Ga2 0.00932 -0.00098 0.00041
Ga3 -0.00753 -0.00271 0.00116
Ga4 -0.00101 0.02037 0.00204
Ga5 0.00147 0.00110 0.00426
Ga6 0.00046 0.00300 0.00064

B4 moved by 0.00750 0.01299 0.00000
B1 -0.00143 -0.00097 -0.00018
B2 0.00930 0.00847 0.00593
B3 -0.01321 -0.01934 0.00142
B4 -0.42219 -0.61137 -0.01564
B5 0.00132 -0.00082 0.00200
B6 0.00104 -0.00871 -0.00676
B7 0.00633 0.00975 0.00036
B8 0.01411 0.01152 -0.00073
B9 0.00005 0.00078 -0.00072
B10 -0.00949 0.00549 0.00126
B11 0.00033 0.00041 0.00026
B12 0.00210 0.01748 -0.00036
O1 -0.00424 -0.00335 0.00018
O2 -0.00365 -0.00272 -0.00121
O3 0.00204 -0.00024 -0.00138
O4 -0.01006 -0.00459 0.00131
O5 -0.00219 -0.00113 -0.01147
O6 0.00208 0.00617 0.01014
O7 0.00162 0.00187 -0.00128
O8 -0.00964 -0.00614 0.00155
O9 -0.00413 -0.00736 -0.00946
O10 -0.00077 -0.00989 0.00484
O11 -0.00007 0.00161 -0.00073
O12 0.08078 0.06307 0.00033
O13 0.00867 0.01324 -0.00191
O14 0.00494 0.01345 -0.00401
O15 -0.00006 -0.00117 -0.00051
O16 0.00444 -0.02048 0.00148
O17 -0.00513 -0.00103 0.00746
O18 -0.00858 -0.00448 -0.00772
O19 -0.00124 0.00183 -0.00168
O20 0.28391 0.24370 0.01647
O21 -0.00257 0.00238 -0.00104
O22 -0.00079 0.00022 -0.00065
O23 -0.00209 0.00005 -0.00088
O24 -0.01094 -0.01350 0.00095
O25 0.00281 0.00074 -0.00227
O26 -0.00241 -0.00084 0.00129
O27 0.00213 -0.00214 0.00040
O28 0.03748 0.24265 -0.00856
O29 0.00184 -0.00486 -0.00074
O30 0.00271 -0.00032 0.00007
O31 0.00051 0.00179 0.00071
O32 -0.00288 -0.01727 0.00303
O33 0.00795 -0.00187 0.00860
O34 0.00980 0.00122 -0.01188
O35 -0.00188 -0.00220 -0.00014
O36 0.01630 0.00086 0.00234
Mg1 0.00998 -0.00371 -0.00254
Mg2 0.01239 -0.00588 0.00217
Mg3 0.02441 0.02791 -0.01755
Mg4 0.00872 0.02942 0.02265
Mg5 0.01104 0.03285 -0.02487
Mg6 0.02452 -0.01963 0.01388
Mg7 0.00093 -0.00075 0.00363
Mg8 -0.01702 0.00755 -0.01700
Mg9 -0.02029 0.00879 0.00248
Ga1 0.00093 0.00288 -0.00261
Ga2 -0.00463 -0.00961 0.00152
Ga3 0.00116 0.00602 0.00179
Ga4 -0.03607 0.01899 0.03082
Ga5 -0.00340 0.00163 0.00378
Ga6 0.00237 0.00156 0.00138

B4 moved by -0.00750 -0.01299 0.00000
B1 0.00151 0.00090 0.00004
B2 -0.00923 -0.00826 -0.00546
B3 0.01334 0.01981 -0.00182
B4 0.38151 0.61629 0.01151
B5 -0.00162 0.00059 -0.00162
B6 -0.00117 0.00839 0.00778
B7 -0.00597 -0.00944 -0.00030
B8 -0.01383 -0.01203 0.00029
B9 -0.00013 -0.00129 0.00111
B10 0.00926 -0.00545 -0.00012
B11 -0.00040 -0.00027 -0.00012
B12 -0.00172 -0.01724 -0.00022
O1 0.00650 0.00562 -0.00145
O2 0.00089 0.00297 0.00034
O3 0.00024 -0.00053 0.00232
O4 0.00837 0.00727 0.00040
O5 0.00331 -0.00147 0.01001
O6 -0.00066 -0.00408 -0.01070
O7 0.00118 0.00242 -0.00094
O8 0.00827 0.00330 0.00018
O9 0.00140 0.00976 0.00923
O10 0.00208 0.00712 -0.00584
O11 -0.00269 -0.00170 0.00029
O12 -0.07505 -0.06336 0.00145
O13 -0.00526 -0.01251 0.00210
O14 -0.00773 -0.01403 0.00264
O15 0.00209 -0.00071 -0.00004
O16 -0.00655 0.02297 0.00046
O17 0.00568 -0.00110 -0.00883
O18 0.00980 0.00704 0.00678
O19 0.00067 0.00091 0.00259
O20 -0.25242 -0.22570 -0.01187
O21 0.00076 -0.00233 -0.00074
O22 0.00246 -0.00284 -0.00069
O23 -0.00179 -0.00073 -0.00031
O24 0.01388 0.01435 0.00089
O25 -0.00182 0.00120 0.00019
O26 -0.00024 0.00130 -0.00192
O27 0.00057 -0.00087 -0.00154
O28 -0.03452 -0.26496 0.01090
O29 -0.00347 0.00100 0.00131
O30 -0.00085 0.00266 -0.00090
O31 0.00025 0.00162 -0.00135
O32 0.00122 0.01439 -0.00160
O33 -0.01039 0.00270 -0.01022
O34 -0.00899 -0.00382 0.01132
O35 -0.00015 0.00005 0.00140
O36 -0.01332 -0.00118 -0.00112
Mg1 -0.01002 0.00371 0.00363
Mg2 -0.01270 0.00549 -0.00388
Mg3 -0.02504 -0.02878 0.01624
Mg4 -0.00789 -0.02910 -0.02107
Mg5 -0.01024 -0.03281 0.02316
Mg6 -0.02460 0.01994 -0.01455
Mg7 -0.00093 0.00140 -0.00249
Mg8 0.01692 -0.00700 0.01895
Mg9 0.02031 -0.00945 -0.00357
Ga1 -0.00180 -0.00288 0.00464
Ga2 0.00384 0.00795 -0.00052
Ga3 -0.00307 -0.00887 -0.00059
Ga4 0.03620 -0.01843 -0.03369
Ga5 0.00375 -0.00221 -0.00153
Ga6 0.00004 0.00226 -0.00055

B4 moved by 0.00561 0.00324 0.01353
B1 -0.00226 0.00093 0.00126
B2 0.00231 0.01603 0.00166
B3 -0.01327 -0.00306 0.02861
B4 -0.28789 -0.18062 -0.24425
B5 0.00233 0.00029 0.00276
B6 -0.00501 -0.00793 -0.00255
B7 0.00452 0.00298 0.00117
B8 0.00725 0.00202 -0.00139
B9 -0.00056 -0.00193 0.00210
B10 0.00505 -0.00506 0.00208
B11 0.00039 -0.00016 0.00040
B12 0.00450 0.00620 -0.00115
O1 -0.00247 -0.00337 -0.00001
O2 -0.00190 -0.00052 -0.00107
O3 0.00245 -0.00197 -0.00258
O4 -0.00697 0.00029 0.00117
O5 -0.00291 -0.01072 -0.01050
O6 0.00649 0.00451 0.00275
O7 0.00239 0.00190 -0.00328
O8 -0.00636 -0.00556 0.00295
O9 0.00036 -0.00329 -0.00041
O10 -0.00019 -0.00279 0.00079
O11 0.00020 0.00074 -0.00315
O12 0.08628 0.00015 0.07271
O13 0.00988 0.00336 -0.00075
O14 -0.00202 0.00483 -0.00806
O15 -0.00037 -0.00168 -0.00237
O16 0.00179 -0.00767 0.00325
O17 -0.00132 0.00086 0.00340
O18 -0.00470 -0.00202 -0.00356
O19 -0.00138 0.00054 -0.00360
O20 0.15708 0.10297 0.08052
O21 -0.00020 0.00085 -0.00090
O22 -0.00147 -0.00055 -0.00061
O23 -0.00346 0.00030 -0.00358
O24 -0.00490 -0.00483 0.00104
O25 -0.00291 0.00186 -0.00275
O26 -0.00260 0.00085 0.00185
O27 0.00154 -0.00065 -0.00384
O28 0.02440 0.05937 0.07453
O29 -0.00090 0.00014 0.00065
O30 0.00170 0.00081 -0.00055
O31 0.00171 0.00260 -0.00216
O32 -0.00301 -0.00429 0.00084
O33 -0.00094 0.00619 -0.00291
O34 0.00866 -0.00511 -0.00540
O35 -0.00145 -0.00067 -0.00144
O36 0.00300 0.00209 0.00361
Mg1 0.00314 0.00241 -0.00545
Mg2 0.01849 -0.00311 0.00084
Mg3 0.00357 0.00508 -0.00866
Mg4 0.00744 0.01815 0.01049
Mg5 -0.00357 0.00851 -0.01543
Mg6 0.02475 -0.00519 0.00546
Mg7 0.00377 0.00159 0.00666
Mg8 -0.00311 -0.00821 -0.00468
Mg9 -0.01171 0.00153 -0.00456
Ga1 -0.00053 -0.00282 0.00587
Ga2 -0.00423 -0.00330 0.01735
Ga3 0.00123 0.00064 0.00417
Ga4 -0.00935 0.01154 -0.00138
Ga5 -0.00472 0.00230 0.00732
Ga6 0.00195 0.00169 0.00476

B4 moved by -0.00561 -0.00324 -0.01353
B1 0.00235 -0.00104 -0.00141
B2 -0.00221 -0.01637 -0.00106
B3 0.01299 0.00343 -0.02826
B4 0.27852 0.17356 0.24343
B5 -0.00264 -0.00045 -0.00240
B6 0.00497 0.00781 0.00366
B7 -0.00417 -0.00261 -0.00116
B8 -0.00709 -0.00245 0.00097
B9 0.00050 0.00138 -0.00170
B10 -0.00540 0.00526 -0.00089
B11 -0.00041 0.00028 -0.00033
B12 -0.00413 -0.00601 0.00063
O1 0.00481 0.00580 -0.00137
O2 -0.00087 0.00080 0.00031
O3 -0.00020 0.00123 0.00357
O4 0.00535 0.00238 0.00054
O5 0.00417 0.00860 0.00925
O6 -0.00497 -0.00226 -0.00313
O7 0.00041 0.00240 0.00107
O8 0.00488 0.00272 -0.00126
O9 -0.00318 0.00580 0.00009
O10 0.00150 -0.00003 -0.00167
O11 -0.00296 -0.00081 0.00270
O12 -0.08195 0.00002 -0.06936
O13 -0.00668 -0.00261 0.00085
O14 -0.00088 -0.00538 0.00673
O15 0.00242 -0.00024 0.00179
O16 -0.00397 0.01043 -0.00130
O17 0.00194 -0.00304 -0.00491
O18 0.00588 0.00452 0.00268
O19 0.00085 0.00216 0.00451
O20 -0.15073 -0.10028 -0.08133
O21 -0.00163 -0.00082 -0.00095
O22 0.00308 -0.00205 -0.00064
O23 -0.00042 -0.00102 0.00244
O24 0.00795 0.00564 0.00084
O25 0.00398 0.00002 0.00068
O26 0.00000 -0.00042 -0.00241
O27 0.00116 -0.00235 0.00270
O28 -0.02558 -0.05531 -0.07201
O29 -0.00070 -0.00407 -0.00016
O30 0.00015 0.00150 -0.00018
O31 -0.00097 0.00082 0.00154
O32 0.00136 0.00139 0.00056
O33 -0.00154 -0.00557 0.00125
O34 -0.00782 0.00239 0.00494
O35 -0.00060 -0.00145 0.00267
O36 0.00016 -0.00249 -0.00240
Mg1 -0.00317 -0.00250 0.00629
Mg2 -0.01920 0.00265 -0.00234
Mg3 -0.00379 -0.00538 0.00683
Mg4 -0.00668 -0.01790 -0.00943
Mg5 0.00421 -0.00896 0.01440
Mg6 -0.02476 0.00561 -0.00655
Mg7 -0.00365 -0.00092 -0.00550
Mg8 0.00284 0.00872 0.00625
Mg9 0.01187 -0.00213 0.00315
Ga1 -0.00036 0.00277 -0.00394
Ga2 0.00359 0.00173 -0.01674
Ga3 -0.00320 -0.00350 -0.00290
Ga4 0.00926 -0.01078 -0.00072
Ga5 0.00496 -0.00280 -0.00507
Ga6 0.00042 0.00212 -0.00384

B5 moved by 0.01500 0.00000 0.00000
B1 0.01815 -0.00009 -0.00059
B2 -0.00076 -0.01214 -0.00107
B3 0.00009 0.01231 -0.00018
B4 0.00076 0.00096 0.00181
B5 -0.71742 -0.02105 -0.00185
B6 0.01281 0.00500 -0.00692
B7 0.01418 -0.00565 -0.00946
B8 0.00052 -0.00142 -0.00215
B9 0.01798 -0.00003 0.00062
B10 -0.00910 0.00777 0.00921
B11 -0.00973 -0.00827 0.01094
B12 -0.00127 0.00066 -0.00082
O1 0.00263 0.00321 -0.00009
O2 0.01515 -0.00042 0.00103
O3 -0.01060 0.00875 0.00037
O4 -0.00101 0.00244 0.00308
O5 0.00230 0.01038 -0.00927
O6 -0.00060 -0.00399 0.00050
O7 0.00917 0.00045 -0.00358
O8 0.00064 -0.00138 0.00123
O9 -0.00263 0.00568 0.00098
O10 -0.00763 -0.00296 0.01182
O11 -0.01107 -0.01053 0.00156
O12 0.00121 -0.00057 -0.00128
O13 -0.00615 -0.00184 -0.00106
O14 0.00003 -0.00243 -0.00107
O15 0.25989 -0.10629 0.01408
O16 -0.00021 0.00108 -0.00058
O17 -0.00803 -0.00006 0.00986
O18 -0.00082 0.00711 0.00933
O19 0.08588 0.00841 -0.00882
O20 -0.00073 -0.00164 0.00041
O21 -0.00276 -0.00587 0.00689
O22 0.00243 0.00235 -0.00133
O23 0.29055 0.11484 -0.00199
O24 0.00187 0.00092 0.00335
O25 0.01610 0.00101 0.00010
O26 -0.00970 0.00186 -0.00093
O27 -0.01133 -0.00656 -0.00291
O28 -0.00173 0.00086 0.00072
O29 0.00024 -0.00609 0.00014
O30 -0.00231 0.00719 -0.01254
O31 -0.01850 0.00163 0.00357
O32 -0.00210 -0.00140 0.00112
O33 -0.00368 -0.00675 -0.01167
O34 0.00103 -0.01180 -0.00939
O35 -0.01495 0.00448 -0.00120
O36 0.00103 -0.00040 0.00046
Mg1 0.00077 -0.00062 0.00045
Mg2 -0.00714 -0.00013 -0.00103
Mg3 -0.00228 0.00144 -0.00252
Mg4 -0.00715 -0.00048 0.00038
Mg5 0.00436 -0.00139 -0.00081
Mg6 -0.00068 -0.00274 -0.00248
Mg7 -0.00215 -0.01816 -0.00139
Mg8 0.00507 0.00133 0.00092
Mg9 0.00250 0.00063 0.00295
Ga1 -0.00431 0.05051 -0.02734
Ga2 0.05394 -0.01253 0.03114
Ga3 -0.00519 -0.04804 -0.03066
Ga4 0.00204 0.00185 -0.00134
Ga5 0.06154 0.01270 0.03020
Ga6 -0.00115 0.02585 -0.00088

B5 moved by -0.01500 0.00000 0.00000
B1 -0.01804 0.00002 0.00045
B2 0.00069 0.01228 0.00155
B3 0.00018 -0.01188 0.00026
B4 -0.00103 -0.00141 -0.00239
B5 0.71459 -0.01989 0.00464
B6 -0.01293 -0.00528 0.00800
B7 -0.01386 0.00599 0.00946
B8 -0.00038 0.00098 0.00170
B9 -0.01806 -0.00034 -0.00023
B10 0.00889 -0.00766 -0.00812
B11 0.00968 0.00841 -0.01079
B12 0.00167 -0.00049 0.00026
O1 -0.00029 -0.00098 -0.00105
O2 -0.01787 0.00067 -0.00179
O3 0.01281 -0.00945 0.00055
O4 -0.00051 0.00024 -0.00135
O5 -0.00110 -0.01279 0.00772
O6 0.00199 0.00619 -0.00108
O7 -0.00638 0.00374 0.00136
O8 -0.00207 -0.00140 0.00051
O9 -0.00002 -0.00328 -0.00121
O10 0.00896 0.00013 -0.01284
O11 0.00830 0.01051 -0.00202
O12 0.00178 0.00090 0.00326
O13 0.00951 0.00257 0.00120
O14 -0.00290 0.00179 -0.00035
O15 -0.28261 0.12252 -0.01582
O16 -0.00198 0.00161 0.00254
O17 0.00862 -0.00213 -0.01125
O18 0.00213 -0.00450 -0.01022
O19 -0.08639 -0.00138 0.00958
O20 -0.00039 -0.00126 0.00124
O21 0.00084 0.00602 -0.00869
O22 -0.00076 -0.00494 0.00001
O23 -0.26727 -0.09800 -0.00028
O24 0.00114 -0.00022 -0.00148
O25 -0.01509 0.00090 -0.00216
O26 0.00711 -0.00145 0.00026
O27 0.01403 0.00350 0.00175
O28 0.00028 0.00227 0.00095
O29 -0.00189 0.00223 0.00041
O30 0.00413 -0.00488 0.01169
O31 0.01926 0.00167 -0.00421
O32 0.00039 -0.00136 0.00031
O33 0.00114 0.00754 0.01002
O34 -0.00041 0.00922 0.00884
O35 0.01289 -0.00660 0.00245
O36 0.00202 0.00002 0.00072
Mg1 -0.00093 0.00042 0.00066
Mg2 0.00671 -0.00048 -0.00083
Mg3 0.00186 -0.00189 0.00086
Mg4 0.00777 0.00054 0.00095
Mg5 -0.00376 0.00114 -0.00053
Mg6 0.00042 0.00309 0.00169
Mg7 0.00188 0.01872 0.00250
Mg8 -0.00521 -0.00066 0.00096
Mg9 -0.00225 -0.00107 -0.00407
Ga1 0.00360 -0.05020 0.02918
Ga2 -0.05406 0.01091 -0.02969
Ga3 0.00313 0.04546 0.03207
Ga4 -0.00202 -0.00114 -0.00134
Ga5 -0.06199 -0.01318 -0.02845
Ga6 0.00405 -0.02204 0.00170

B5 moved by 0.00750 0.01299 0.00000
B1 0.01132 0.01431 -0.00047
B2 -0.01302 -0.00304 -0.00900
B3 0.01080 0.01017 0.01130
B4 0.00082 -0.00063 0.00114
B5 -0.37514 -0.69374 0.01644
B6 0.01288 -0.00794 0.00132
B7 0.00525 -0.01042 -0.01003
B8 -0.00097 -0.00111 -0.00010
B9 0.00662 0.01417 0.00061
B10 0.00209 0.01448 0.00833
B11 -0.01009 0.00558 0.00067
B12 -0.00017 0.00168 -0.00298
O1 0.00718 -0.00597 0.01169
O2 0.00820 -0.00412 0.00899
O3 -0.00082 0.00627 0.00096
O4 -0.00032 0.00262 0.00125
O5 0.00931 0.01194 -0.00060
O6 -0.00430 -0.00518 0.00012
O7 0.00468 -0.01111 -0.00250
O8 -0.00023 -0.00197 0.00369
O9 0.00349 -0.00034 -0.00021
O10 -0.00637 -0.00211 0.01068
O11 -0.01882 -0.00302 -0.00282
O12 0.00056 0.00059 -0.00084
O13 -0.00400 0.00120 -0.00128
O14 -0.00193 -0.00671 -0.01006
O15 0.03531 0.08481 0.01188
O16 -0.00103 0.00099 0.00188
O17 -0.00113 0.00250 -0.00099
O18 0.00624 0.01155 0.00232
O19 0.04446 0.35866 -0.00418
O20 -0.00074 -0.00078 -0.00095
O21 -0.01286 0.00885 0.01139
O22 0.00431 -0.00502 -0.00111
O23 0.24084 0.18662 -0.01653
O24 0.00218 0.00074 0.00318
O25 0.00491 -0.00374 -0.00944
O26 -0.00520 0.00325 -0.00008
O27 -0.00796 -0.01874 -0.00514
O28 -0.00122 0.00052 0.00096
O29 -0.00318 -0.01029 0.00141
O30 0.00273 0.00109 0.00079
O31 -0.00768 -0.00483 0.00100
O32 -0.00098 -0.00196 0.00112
O33 -0.00661 -0.00676 -0.01194
O34 -0.00648 0.00177 -0.00925
O35 -0.00401 -0.00898 0.00072
O36 0.00147 -0.00140 0.00139
Mg1 0.00113 0.00035 0.00007
Mg2 -0.00426 -0.00698 -0.00207
Mg3 0.00016 0.00236 -0.00479
Mg4 -0.00364 -0.00632 0.00034
Mg5 0.00364 0.00308 -0.00117
Mg6 -0.00256 -0.00115 0.00004
Mg7 -0.02738 0.01149 0.01695
Mg8 0.00155 0.00475 0.00033
Mg9 0.00226 -0.00212 0.00116
Ga1 0.01973 0.05849 -0.02644
Ga2 0.03598 -0.02844 0.03262
Ga3 -0.02183 0.00476 0.00103
Ga4 -0.00003 0.00307 -0.00195
Ga5 0.02148 -0.01900 0.00277
Ga6 0.04340 0.05124 -0.03363

B5 moved by -0.00750 -0.01299 0.00000
B1 -0.01124 -0.01439 0.00033
B2 0.01310 0.00327 0.00951
B3 -0.01066 -0.00973 -0.01136
B4 -0.00109 0.00018 -0.00173
B5 0.34168 0.72099 -0.01571
B6 -0.01300 0.00782 -0.00035
B7 -0.00496 0.01075 0.01011
B8 0.00110 0.00066 -0.00035
B9 -0.00659 -0.01474 -0.00021
B10 -0.00223 -0.01436 -0.00717
B11 0.00995 -0.00555 -0.00049
B12 0.00055 -0.00150 0.00244
O1 -0.00493 0.00825 -0.01294
O2 -0.01085 0.00441 -0.00980
O3 0.00304 -0.00703 -0.00005
O4 -0.00119 0.00007 0.00047
O5 -0.00821 -0.01446 -0.00098
O6 0.00572 0.00738 -0.00068
O7 -0.00184 0.01534 0.00028
O8 -0.00119 -0.00081 -0.00195
O9 -0.00616 0.00274 -0.00002
O10 0.00770 -0.00066 -0.01174
O11 0.01617 0.00292 0.00239
O12 0.00243 -0.00026 0.00282
O13 0.00736 -0.00051 0.00144
O14 -0.00092 0.00613 0.00877
O15 -0.03054 -0.08860 -0.01233
O16 -0.00115 0.00171 0.00006
O17 0.00166 -0.00468 -0.00028
O18 -0.00499 -0.00901 -0.00323
O19 -0.04330 -0.39471 0.00576
O20 -0.00040 -0.00213 0.00262
O21 0.01110 -0.00892 -0.01323
O22 -0.00263 0.00245 -0.00020
O23 -0.21665 -0.17389 0.01412
O24 0.00083 -0.00002 -0.00132
O25 -0.00380 0.00565 0.00738
O26 0.00262 -0.00286 -0.00061
O27 0.01059 0.01580 0.00399
O28 -0.00023 0.00263 0.00072
O29 0.00155 0.00642 -0.00088
O30 -0.00093 0.00130 -0.00175
O31 0.00842 0.00824 -0.00164
O32 -0.00073 -0.00080 0.00029
O33 0.00403 0.00759 0.01029
O34 0.00722 -0.00453 0.00872
O35 0.00192 0.00693 0.00051
O36 0.00157 0.00103 -0.00021
Mg1 -0.00130 -0.00053 0.00105
Mg2 0.00381 0.00638 0.00023
Mg3 -0.00058 -0.00282 0.00313
Mg4 0.00427 0.00640 0.00099
Mg5 -0.00302 -0.00340 -0.00018
Mg6 0.00233 0.00152 -0.00085
Mg7 0.02751 -0.01095 -0.01593
Mg8 -0.00166 -0.00413 0.00155
Mg9 -0.00202 0.00171 -0.00225
Ga1 -0.02012 -0.05789 0.02800
Ga2 -0.03651 0.02674 -0.03151
Ga3 0.01963 -0.00793 0.00014
Ga4 0.00004 -0.00233 -0.00073
Ga5 -0.02099 0.01886 -0.00053
Ga6 -0.04129 -0.04816 0.03510

B5 moved by 0.00561 0.00324 0.01353
B1 0.00738 0.00311 -0.00093
B2 -0.00475 -0.01276 -0.00184
B3 0.00198 0.01218 0.00278
B4 0.00133 0.00128 0.00245
B5 -0.27351 -0.16007 -0.21436
B6 -0.00116 0.00506 -0.00059
B7 -0.00118 -0.00835 -0.00448
B8 -0.00184 -0.00061 0.00134
B9 0.00645 0.00309 -0.00034
B10 0.00770 0.00903 0.00492
B11 0.00162 -0.00353 0.00358
B12 0.00043 -0.00089 0.00085
O1 0.00531 0.00133 0.00494
O2 0.00390 0.00332 0.00069
O3 -0.00217 0.00347 0.00271
O4 0.00023 0.00161 -0.00128
O5 -0.00042 0.00994 -0.00363
O6 -0.00111 -0.00277 0.00007
O7 0.00395 -0.00096 0.00013
O8 -0.00045 -0.00062 -0.00100
O9 -0.00103 0.00364 0.00043
O10 -0.00296 -0.00010 0.00722
O11 -0.00797 -0.00382 0.00174
O12 0.00050 -0.00049 -0.00267
O13 0.00039 -0.00031 -0.00022
O14 -0.00042 -0.00395 -0.00244
O15 0.08937 0.00048 0.07659
O16 -0.00137 0.00215 -0.00106
O17 -0.00176 -0.00273 0.00411
O18 0.00682 0.00544 -0.00005
O19 0.02139 0.08898 0.06714
O20 -0.00127 -0.00221 -0.00159
O21 0.00184 0.00198 0.00295
O22 0.00102 -0.00023 -0.00124
O23 0.12918 0.05749 0.06302
O24 0.00283 0.00057 0.00013
O25 0.00271 -0.00681 -0.00412
O26 -0.00301 0.00171 -0.00040
O27 -0.00434 -0.00716 -0.00206
O28 -0.00122 0.00085 -0.00103
O29 -0.00250 -0.00671 0.00089
O30 -0.00087 0.00201 -0.00122
O31 -0.00550 0.00025 0.00116
O32 -0.00086 -0.00149 -0.00095
O33 -0.00588 -0.00178 -0.00379
O34 -0.00392 -0.00663 -0.00577
O35 -0.00615 -0.00052 0.00042
O36 0.00122 -0.00033 -0.00113
Mg1 0.00035 -0.00009 0.00258
Mg2 -0.00285 -0.00204 0.01225
Mg3 -0.00190 -0.00002 0.00086
Mg4 -0.00243 -0.00159 0.01280
Mg5 0.00216 0.00034 0.00099
Mg6 -0.00095 0.00066 0.00234
Mg7 -0.00931 0.00610 0.00121
Mg8 0.00157 0.00177 0.00257
Mg9 0.00253 -0.00116 0.00378
Ga1 -0.00485 0.02007 -0.01700
Ga2 0.03098 -0.00500 0.00826
Ga3 -0.01686 -0.00667 -0.01516
Ga4 0.00040 0.00150 0.00149
Ga5 0.03121 -0.00504 0.00475
Ga6 0.01005 0.00795 -0.01378

B5 moved by -0.00561 -0.00324 -0.01353
B1 -0.00728 -0.00317 0.00077
B2 0.00466 0.01261 0.00228
B3 -0.00179 -0.01204 -0.00275
B4 -0.00156 -0.00175 -0.00303
B5 0.26799 0.15592 0.21487
B6 0.00104 -0.00522 0.00151
B7 0.00151 0.00884 0.00466
B8 0.00195 0.00018 -0.00175
B9 -0.00651 -0.00358 0.00071
B10 -0.00752 -0.00873 -0.00386
B11 -0.00175 0.00367 -0.00336
B12 -0.00005 0.00108 -0.00140
O1 -0.00291 0.00098 -0.00607
O2 -0.00665 -0.00315 -0.00160
O3 0.00449 -0.00426 -0.00173
O4 -0.00172 0.00107 0.00298
O5 0.00142 -0.01218 0.00210
O6 0.00256 0.00507 -0.00072
O7 -0.00116 0.00529 -0.00231
O8 -0.00096 -0.00215 0.00273
O9 -0.00164 -0.00116 -0.00059
O10 0.00434 -0.00273 -0.00840
O11 0.00511 0.00368 -0.00222
O12 0.00249 0.00083 0.00463
O13 0.00298 0.00100 0.00044
O14 -0.00250 0.00342 0.00108
O15 -0.08686 -0.00207 -0.07597
O16 -0.00081 0.00053 0.00301
O17 0.00233 0.00055 -0.00538
O18 -0.00569 -0.00292 -0.00095
O19 -0.02159 -0.08515 -0.06469
O20 0.00011 -0.00069 0.00326
O21 -0.00356 -0.00187 -0.00463
O22 0.00067 -0.00238 -0.00013
O23 -0.12878 -0.05562 -0.06679
O24 0.00018 0.00013 0.00172
O25 -0.00179 0.00838 0.00203
O26 0.00044 -0.00135 -0.00036
O27 0.00703 0.00413 0.00092
O28 -0.00025 0.00231 0.00268
O29 0.00078 0.00270 -0.00027
O30 0.00273 0.00030 0.00032
O31 0.00624 0.00313 -0.00178
O32 -0.00084 -0.00129 0.00233
O33 0.00318 0.00258 0.00216
O34 0.00474 0.00410 0.00522
O35 0.00409 -0.00158 0.00084
O36 0.00183 -0.00005 0.00232
Mg1 -0.00053 -0.00010 -0.00142
Mg2 0.00232 0.00138 -0.01376
Mg3 0.00151 -0.00044 -0.00248
Mg4 0.00313 0.00170 -0.01174
Mg5 -0.00152 -0.00062 -0.00237
Mg6 0.00072 -0.00031 -0.00314
Mg7 0.00928 -0.00541 0.00017
Mg8 -0.00172 -0.00115 -0.00064
Mg9 -0.00232 0.00078 -0.00489
Ga1 0.00404 -0.02037 0.01934
Ga2 -0.03134 0.00337 -0.00772
Ga3 0.01461 0.00374 0.01588
Ga4 -0.00037 -0.00075 -0.00420
Ga5 -0.03118 0.00470 -0.00206
Ga6 -0.00731 -0.00396 0.01419

B6 moved by 0.01500 0.00000 0.00000
B1 -0.01069 0.00666 0.00900
B2 0.01886 0.00352 0.00074
B3 0.00045 -0.00143 -0.00239
B4 0.01191 -0.00590 -0.00944
B5 0.01273 0.00740 -0.00822
B6 -0.75434 0.06737 0.01361
B7 0.00111 0.00108 0.00196
B8 -0.00011 0.00943 -0.00041
B9 0.00029 -0.01079 -0.00130
B10 0.01648 -0.00249 0.00007
B11 -0.00125 0.00088 -0.00065
B12 -0.00728 -0.00729 0.01063
O1 -0.01416 0.00595 -0.00300
O2 -0.00193 -0.00014 -0.00021
O3 -0.00068 -0.00757 -0.01083
O4 -0.00061 -0.00645 -0.00608
O5 -0.01687 -0.00410 0.00108
O6 -0.00027 0.00126 0.00062
O7 0.00303 -0.00125 -0.00139
O8 -0.00332 0.00225 -0.00817
O9 -0.01312 -0.00523 -0.00280
O10 -0.00028 -0.00198 -0.00027
O11 0.01530 0.00059 0.00416
O12 -0.00578 0.00208 0.00115
O13 0.26415 0.08897 -0.00297
O14 -0.00119 0.00038 0.00211
O15 0.00125 -0.00683 0.00816
O16 0.00005 0.00456 0.00024
O17 0.08706 0.00017 -0.01065
O18 0.00032 0.00113 -0.00061
O19 -0.01044 0.00151 0.01241
O20 -0.00141 0.00413 0.01030
O21 0.33994 -0.15694 0.00703
O22 0.00155 -0.00175 -0.00186
O23 -0.00928 -0.00292 -0.00172
O24 0.00247 -0.00115 0.00074
O25 -0.00653 -0.00648 0.00006
O26 -0.00140 -0.00047 -0.00206
O27 0.00007 0.00264 0.00056
O28 -0.00825 -0.00002 0.01344
O29 0.00965 0.00178 -0.00399
O30 0.00246 0.00106 0.00019
O31 0.00350 0.01084 -0.00883
O32 -0.00160 -0.00564 0.00154
O33 -0.01253 0.01026 -0.00129
O34 0.00021 0.00008 0.00243
O35 -0.00052 0.00076 0.00081
O36 0.01642 -0.00072 0.00130
Mg1 0.00213 0.00078 0.00304
Mg2 0.03835 0.00720 0.01822
Mg3 0.00449 0.00092 -0.00144
Mg4 0.00000 -0.00265 -0.00171
Mg5 -0.00150 -0.01801 -0.00194
Mg6 -0.00699 0.00012 -0.00078
Mg7 0.00435 -0.00100 0.00007
Mg8 -0.00225 0.00194 -0.00115
Mg9 0.00083 -0.00103 -0.00106
Ga1 0.00097 0.00120 0.00042
Ga2 0.05291 -0.01347 0.03111
Ga3 -0.00302 0.02319 0.00034
Ga4 -0.00702 0.05030 -0.02834
Ga5 -0.01071 0.00098 -0.00053
Ga6 0.00204 -0.04969 -0.03143

B6 moved by -0.01500 0.00000 0.00000
B1 0.01081 -0.00675 -0.00913
B2 -0.01880 -0.00344 -0.00021
B3 -0.00029 0.00188 0.00238
B4 -0.01220 0.00546 0.00891
B5 -0.01301 -0.00762 0.00851
B6 0.75517 -0.02512 -0.01383
B7 -0.00082 -0.00074 -0.00191
B8 0.00014 -0.00987 -0.00011
B9 -0.00022 0.01035 0.00175
B10 -0.01666 0.00256 0.00103
B11 0.00119 -0.00074 0.00078
B12 0.00766 0.00746 -0.01122
O1 0.01648 -0.00369 0.00171
O2 -0.00083 0.00040 -0.00061
O3 0.00296 0.00683 0.01175
O4 -0.00083 0.00906 0.00780
O5 0.01784 0.00170 -0.00259
O6 0.00169 0.00095 -0.00121
O7 -0.00022 0.00552 -0.00081
O8 0.00190 -0.00500 0.00990
O9 0.01044 0.00767 0.00258
O10 0.00162 -0.00081 -0.00073
O11 -0.01806 -0.00068 -0.00455
O12 0.00876 -0.00175 0.00080
O13 -0.28838 -0.10502 0.00456
O14 -0.00168 -0.00097 -0.00343
O15 0.00087 0.00486 -0.00869
O16 -0.00225 -0.00186 0.00171
O17 -0.08656 -0.00629 0.00933
O18 0.00093 0.00143 -0.00032
O19 0.00989 0.00126 -0.01153
O20 0.00022 -0.00708 -0.00867
O21 -0.31465 0.13586 -0.00895
O22 0.00013 -0.00085 0.00053
O23 0.00542 0.00224 0.00056
O24 0.00055 0.00190 0.00122
O25 0.00755 0.00828 -0.00204
O26 -0.00119 0.00088 0.00137
O27 0.00258 -0.00565 -0.00169
O28 0.00680 0.00319 -0.01174
O29 -0.01129 -0.00552 0.00455
O30 -0.00062 0.00126 -0.00100
O31 -0.00283 -0.00753 0.00819
O32 -0.00008 0.00289 -0.00012
O33 0.01004 -0.00951 -0.00036
O34 0.00050 -0.00275 -0.00298
O35 -0.00158 -0.00283 0.00028
O36 -0.01341 0.00034 -0.00015
Mg1 -0.00230 -0.00097 -0.00190
Mg2 -0.03828 -0.00780 -0.01960
Mg3 -0.00491 -0.00140 -0.00021
Mg4 0.00066 0.00272 0.00295
Mg5 0.00237 0.01778 0.00061
Mg6 0.00676 0.00026 -0.00011
Mg7 -0.00435 0.00160 0.00107
Mg8 0.00210 -0.00130 0.00303
Mg9 -0.00059 0.00060 -0.00004
Ga1 -0.00184 -0.00119 0.00159
Ga2 -0.05439 0.01173 -0.03065
Ga3 0.00059 -0.02598 0.00090
Ga4 0.00688 -0.04984 0.02581
Ga5 0.01107 -0.00154 0.00291
Ga6 0.00057 0.05318 0.03205

B6 moved by 0.00750 0.01299 0.00000
B1 0.00045 0.01392 0.00790
B2 0.00622 0.01563 0.00028
B3 -0.00089 -0.00065 0.00017
B4 0.00403 -0.01054 -0.00989
B5 0.01073 -0.00689 0.00162
B6 -0.32094 -0.69158 0.01721
B7 0.00117 -0.00024 0.00166
B8 0.00981 0.00980 0.00980
B9 -0.01320 -0.00295 -0.00990
B10 0.01267 0.01433 0.00075
B11 -0.00004 0.00164 -0.00254
B12 -0.00952 0.00524 -0.00028
O1 -0.00183 -0.00780 -0.00051
O2 -0.00153 -0.00097 0.00018
O3 -0.00363 -0.00764 -0.01062
O4 -0.00616 0.00243 -0.00929
O5 -0.01049 -0.00941 0.00061
O6 0.00060 0.00056 0.00017
O7 -0.00028 -0.00548 0.00006
O8 0.00161 -0.00089 0.00153
O9 -0.01034 -0.01639 -0.00466
O10 0.00022 -0.00237 -0.00039
O11 0.00305 -0.00223 -0.00833
O12 -0.00165 0.00320 0.00178
O13 0.20621 0.16368 -0.01614
O14 -0.00079 0.00006 0.00144
O15 -0.00739 0.00804 0.01118
O16 0.00221 -0.00205 0.00053
O17 0.04167 0.37457 -0.00346
O18 0.00055 0.00186 -0.00253
O19 -0.00136 0.00381 -0.00060
O20 0.00509 0.00829 0.00307
O21 0.02897 0.08558 0.00766
O22 0.00085 -0.00172 0.00028
O23 -0.00653 0.00067 -0.00181
O24 0.00121 -0.00595 -0.00777
O25 -0.01897 -0.00538 -0.00176
O26 -0.00247 0.00085 -0.00229
O27 0.00614 -0.00291 -0.00062
O28 -0.00737 0.00079 0.01213
O29 0.00253 -0.01508 -0.00168
O30 0.00131 0.00047 0.00244
O31 0.00864 0.01399 0.00029
O32 -0.00565 -0.00759 0.00118
O33 -0.00342 0.00734 -0.00051
O34 0.00089 0.00030 0.00005
O35 0.00478 -0.00862 0.01326
O36 0.01015 -0.00444 0.00989
Mg1 0.00218 -0.00203 0.00218
Mg2 0.01596 -0.01261 0.00218
Mg3 0.00149 0.00411 -0.00142
Mg4 -0.00205 -0.00120 0.00130
Mg5 -0.02648 0.01101 0.01562
Mg6 -0.00408 -0.00618 -0.00052
Mg7 0.00303 0.00378 0.00024
Mg8 0.00020 0.00290 -0.00300
Mg9 0.00141 0.00020 -0.00095
Ga1 -0.00075 0.00208 0.00042
Ga2 0.03613 -0.02789 0.03152
Ga3 0.04115 0.04839 -0.03281
Ga4 0.01904 0.05841 -0.02889
Ga5 -0.00565 -0.01037 -0.00043
Ga6 -0.01890 0.01210 0.00303

B6 moved by -0.00750 -0.01299 0.00000
B1 -0.00036 -0.01400 -0.00810
B2 -0.00626 -0.01535 0.00025
B3 0.00106 0.00111 -0.00017
B4 -0.00430 0.01009 0.00928
B5 -0.01104 0.00650 -0.00120
B6 0.35354 0.66384 -0.01727
B7 -0.00088 0.00058 -0.00160
B8 -0.00965 -0.01022 -0.01021
B9 0.01310 0.00244 0.01031
B10 -0.01281 -0.01421 0.00035
B11 0.00000 -0.00151 0.00265
B12 0.00998 -0.00497 -0.00035
O1 0.00417 0.01000 -0.00077
O2 -0.00122 0.00123 -0.00100
O3 0.00594 0.00686 0.01155
O4 0.00463 0.00033 0.01096
O5 0.01154 0.00689 -0.00213
O6 0.00081 0.00165 -0.00074
O7 0.00306 0.00974 -0.00224
O8 -0.00301 -0.00193 0.00031
O9 0.00772 0.01872 0.00444
O10 0.00112 -0.00043 -0.00063
O11 -0.00593 0.00211 0.00789
O12 0.00463 -0.00286 0.00019
O13 -0.22968 -0.17520 0.01778
O14 -0.00207 -0.00066 -0.00276
O15 0.00937 -0.00981 -0.01169
O16 -0.00440 0.00472 0.00141
O17 -0.04288 -0.33969 0.00167
O18 0.00071 0.00071 0.00157
O19 0.00089 -0.00105 0.00136
O20 -0.00622 -0.01117 -0.00143
O21 -0.03427 -0.08319 -0.00934
O22 0.00081 -0.00088 -0.00160
O23 0.00267 -0.00132 0.00063
O24 0.00180 0.00664 0.00961
O25 0.01984 0.00723 -0.00023
O26 -0.00013 -0.00044 0.00159
O27 -0.00347 -0.00010 -0.00052
O28 0.00591 0.00234 -0.01039
O29 -0.00423 0.01122 0.00226
O30 0.00053 0.00185 -0.00325
O31 -0.00788 -0.01057 -0.00089
O32 0.00394 0.00483 0.00021
O33 0.00093 -0.00654 -0.00113
O34 -0.00019 -0.00296 -0.00061
O35 -0.00679 0.00648 -0.01206
O36 -0.00720 0.00403 -0.00870
Mg1 -0.00234 0.00182 -0.00107
Mg2 -0.01645 0.01173 -0.00391
Mg3 -0.00193 -0.00454 -0.00023
Mg4 0.00268 0.00126 -0.00004
Mg5 0.02695 -0.01120 -0.01685
Mg6 0.00384 0.00653 -0.00037
Mg7 -0.00306 -0.00311 0.00090
Mg8 -0.00034 -0.00225 0.00489
Mg9 -0.00116 -0.00065 -0.00015
Ga1 -0.00012 -0.00210 0.00159
Ga2 -0.03719 0.02624 -0.03076
Ga3 -0.04280 -0.05045 0.03343
Ga4 -0.01950 -0.05827 0.02666
Ga5 0.00602 0.00979 0.00280
Ga6 0.02157 -0.00792 -0.00215

B6 moved by 0.00561 0.00324 0.01353
B1 0.00554 0.00842 0.00450
B2 0.00611 0.00429 -0.00018
B3 -0.00178 0.00028 0.00136
B4 -0.00191 -0.00851 -0.00472
B5 -0.00094 0.00478 -0.00089
B6 -0.25679 -0.14536 -0.21911
B7 0.00208 0.00139 0.00274
B8 0.00172 0.01132 0.00193
B9 -0.00428 -0.01158 -0.00234
B10 0.00678 0.00273 -0.00001
B11 -0.00016 -0.00109 0.00101
B12 0.00168 -0.00303 0.00245
O1 -0.00356 0.00061 -0.00114
O2 -0.00152 0.00004 -0.00198
O3 -0.00268 -0.00267 -0.00257
O4 -0.00435 -0.00472 -0.00589
O5 -0.00523 -0.00363 0.00007
O6 0.00066 0.00087 -0.00170
O7 0.00033 -0.00200 -0.00061
O8 -0.00237 -0.00022 -0.00047
O9 -0.00653 -0.00476 -0.00183
O10 0.00008 -0.00194 -0.00211
O11 0.00212 -0.00483 -0.00244
O12 0.00047 0.00174 0.00100
O13 0.12109 0.04922 0.06695
O14 -0.00009 -0.00013 -0.00127
O15 0.00305 0.00030 0.00374
O16 -0.00089 0.00231 0.00049
O17 0.02163 0.08514 0.06616
O18 -0.00014 0.00051 -0.00284
O19 -0.00311 -0.00038 0.00556
O20 0.00557 0.00231 0.00079
O21 0.09125 -0.00543 0.07322
O22 0.00060 -0.00045 -0.00247
O23 -0.00325 -0.00094 -0.00091
O24 0.00259 -0.00319 -0.00054
O25 -0.00566 -0.00238 0.00086
O26 -0.00289 -0.00036 -0.00411
O27 0.00166 0.00056 -0.00004
O28 -0.00411 0.00265 0.00883
O29 0.00231 -0.00407 0.00055
O30 0.00150 0.00228 -0.00228
O31 0.00078 0.01091 -0.00308
O32 -0.00260 -0.00515 0.00120
O33 -0.00436 0.00435 0.00092
O34 0.00161 -0.00137 -0.00241
O35 0.00273 -0.00154 0.00639
O36 0.00610 0.00273 0.00177
Mg1 0.00233 -0.00093 0.00460
Mg2 0.02127 -0.00342 0.00168
Mg3 0.00146 0.00123 0.00052
Mg4 -0.00058 0.00052 0.00327
Mg5 -0.00865 0.00576 0.00012
Mg6 -0.00273 -0.00147 0.01155
Mg7 0.00181 0.00084 0.00192
Mg8 -0.00167 0.00054 0.00236
Mg9 0.00062 -0.00022 0.00140
Ga1 -0.00019 0.00092 0.00309
Ga2 0.02948 -0.00532 0.00896
Ga3 0.00796 0.00585 -0.01194
Ga4 -0.00526 0.02029 -0.01909
Ga5 -0.00387 -0.00274 0.01821
Ga6 -0.01277 -0.00190 -0.01120

B6 moved by -0.00561 -0.00324 -0.01353
B1 -0.00574 -0.00870 -0.00462
B2 -0.00606 -0.00410 0.00072
B3 0.00197 0.00015 -0.00138
B4 0.00160 0.00791 0.00402
B5 0.00065 -0.00513 0.00137
B6 0.26293 0.14772 0.22045
B7 -0.00184 -0.00103 -0.00268
B8 -0.00161 -0.01145 -0.00243
B9 0.00433 0.01141 0.00283
B10 -0.00696 -0.00264 0.00112
B11 0.00013 0.00122 -0.00089
B12 -0.00121 0.00318 -0.00309
O1 0.00587 0.00163 -0.00015
O2 -0.00124 0.00023 0.00115
O3 0.00510 0.00191 0.00347
O4 0.00276 0.00721 0.00754
O5 0.00627 0.00114 -0.00161
O6 0.00075 0.00136 0.00115
O7 0.00254 0.00638 -0.00167
O8 0.00092 -0.00253 0.00226
O9 0.00386 0.00717 0.00161
O10 0.00127 -0.00088 0.00113
O11 -0.00485 0.00498 0.00206
O12 0.00250 -0.00138 0.00103
O13 -0.12168 -0.05074 -0.06444
O14 -0.00278 -0.00045 -0.00005
O15 -0.00111 -0.00222 -0.00441
O16 -0.00131 0.00040 0.00150
O17 -0.02141 -0.08814 -0.06906
O18 0.00142 0.00205 0.00187
O19 0.00257 0.00314 -0.00480
O20 -0.00659 -0.00517 0.00092
O21 -0.09483 0.00589 -0.07640
O22 0.00107 -0.00214 0.00113
O23 -0.00061 0.00029 -0.00033
O24 0.00049 0.00382 0.00245
O25 0.00675 0.00429 -0.00283
O26 0.00031 0.00076 0.00343
O27 0.00103 -0.00365 -0.00117
O28 0.00262 0.00052 -0.00699
O29 -0.00396 0.00011 -0.00001
O30 0.00032 0.00003 0.00148
O31 0.00004 -0.00775 0.00244
O32 0.00086 0.00229 0.00030
O33 0.00178 -0.00352 -0.00262
O34 -0.00093 -0.00130 0.00188
O35 -0.00488 -0.00063 -0.00532
O36 -0.00306 -0.00302 -0.00051
Mg1 -0.00245 0.00069 -0.00347
Mg2 -0.02143 0.00271 -0.00367
Mg3 -0.00187 -0.00166 -0.00222
Mg4 0.00120 -0.00043 -0.00202
Mg5 0.00926 -0.00608 -0.00169
Mg6 0.00243 0.00179 -0.01216
Mg7 -0.00185 -0.00021 -0.00073
Mg8 0.00151 0.00013 -0.00051
Mg9 -0.00035 -0.00020 -0.00255
Ga1 -0.00070 -0.00095 -0.00102
Ga2 -0.03068 0.00362 -0.00766
Ga3 -0.01020 -0.00884 0.01354
Ga4 0.00523 -0.01929 0.01605
Ga5 0.00438 0.00227 -0.01627
Ga6 0.01547 0.00582 0.01254

B7 moved by 0.01500 0.00000 0.00000
B1 -0.00721 -0.00761 0.00636
B2 -0.00131 0.00042 0.00104
B3 0.01578 -0.00740 -0.00038
B4 0.01127 0.00026 -0.00033
B5 0.01386 -0.00232 -0.00657
B6 0.00090 0.00049 0.00213
B7 -0.73635 -0.03187 -0.01185
B8 -0.02603 -0.00040 0.00174
B9 -0.00006 0.01330 -0.00059
B10 -0.00042 -0.00170 -0.00092
B11 0.01709 0.00701 0.00026
B12 0.00101 0.00032 -0.00025
O1 0.00104 0.00092 -0.00092
O2 -0.00992 0.00691 0.00081
O3 0.01217 0.00016 -0.00031
O4 0.01449 0.00141 -0.00107
O5 0.00129 -0.00166 0.00018
O6 -0.00634 0.00564 -0.00015
O7 0.00226 0.00632 -0.00057
O8 -0.00054 0.00026 0.00072
O9 0.00047 0.00107 -0.00070
O10 0.09146 -0.02002 -0.00485
O11 -0.00562 0.00741 -0.01087
O12 -0.00713 0.00470 0.00764
O13 0.00170 0.00041 -0.00178
O14 -0.01381 -0.00327 -0.00059
O15 -0.00637 0.00055 -0.00173
O16 -0.00510 0.00163 0.00146
O17 -0.00019 -0.00196 -0.00256
O18 0.28609 0.14096 0.01707
O19 -0.00772 -0.00137 0.00734
O20 -0.01024 -0.00555 -0.00500
O21 -0.00232 -0.00011 -0.00106
O22 0.00588 -0.01286 0.00022
O23 -0.00453 0.00357 0.00975
O24 0.00784 0.00373 -0.01298
O25 0.00056 0.00213 0.00033
O26 0.28412 -0.09408 -0.01050
O27 0.00310 -0.00320 0.00108
O28 -0.00180 0.00167 -0.00076
O29 -0.00117 -0.00089 -0.00022
O30 -0.01606 -0.01566 0.00019
O31 0.00421 -0.01077 -0.01283
O32 0.00706 -0.00606 0.01191
O33 -0.00039 0.00061 -0.00095
O34 -0.01955 0.00431 0.00213
O35 -0.00305 -0.00560 0.00129
O36 0.00094 -0.00258 -0.00010
Mg1 -0.00805 -0.02682 -0.01361
Mg2 -0.00115 -0.00092 -0.00216
Mg3 0.00144 -0.01187 0.00207
Mg4 0.04051 -0.00699 0.01788
Mg5 0.00292 0.00015 0.00315
Mg6 0.00006 0.02233 0.01831
Mg7 -0.00053 0.02517 -0.01936
Mg8 -0.00356 0.02033 -0.00223
Mg9 0.02527 0.00567 -0.02176
Ga1 0.00053 -0.02118 -0.00325
Ga2 -0.01088 -0.00135 0.00095
Ga3 -0.00009 -0.00198 0.00150
Ga4 -0.00052 0.00365 -0.00220
Ga5 0.05388 0.01165 0.03714
Ga6 0.00886 0.00291 0.00130

B7 moved by -0.01500 0.00000 0.00000
B1 0.00721 0.00754 -0.00650
B2 0.00137 -0.00020 -0.00050
B3 -0.01562 0.00774 0.00037
B4 -0.01153 -0.00077 -0.00025
B5 -0.01418 0.00208 0.00700
B6 -0.00103 -0.00076 -0.00112
B7 0.72754 0.07025 0.01655
B8 0.02617 -0.00003 -0.00181
B9 -0.00010 -0.01374 0.00094
B10 0.00027 0.00180 0.00202
B11 -0.01709 -0.00687 -0.00012
B12 -0.00062 -0.00010 -0.00033
O1 0.00123 0.00138 -0.00037
O2 0.00712 -0.00672 -0.00167
O3 -0.00985 -0.00096 0.00125
O4 -0.01596 0.00123 0.00286
O5 -0.00019 -0.00086 -0.00170
O6 0.00766 -0.00327 -0.00045
O7 0.00054 -0.00206 -0.00165
O8 -0.00090 -0.00306 0.00104
O9 -0.00316 0.00132 0.00049
O10 -0.08968 0.01482 0.00390
O11 0.00288 -0.00748 0.01043
O12 0.01009 -0.00434 -0.00566
O13 0.00169 0.00031 0.00194
O14 0.01092 0.00262 -0.00071
O15 0.00839 -0.00244 0.00114
O16 0.00291 0.00106 0.00052
O17 0.00079 -0.00019 0.00115
O18 -0.30754 -0.15876 -0.02089
O19 0.00717 0.00413 -0.00647
O20 0.00911 0.00268 0.00665
O21 0.00050 0.00017 -0.00073
O22 -0.00422 0.01034 -0.00154
O23 0.00060 -0.00434 -0.01101
O24 -0.00492 -0.00308 0.01484
O25 0.00044 -0.00024 -0.00235
O26 -0.25602 0.07982 0.00803
O27 -0.00036 0.00025 -0.00211
O28 0.00037 0.00153 0.00237
O29 -0.00048 -0.00299 0.00079
O30 0.01777 0.01786 -0.00102
O31 -0.00338 0.01408 0.01211
O32 -0.00869 0.00324 -0.01046
O33 -0.00216 0.00020 -0.00072
O34 0.02046 -0.00688 -0.00269
O35 0.00106 0.00345 -0.00006
O36 0.00213 0.00219 0.00131
Mg1 0.00791 0.02649 0.01463
Mg2 0.00071 0.00032 0.00039
Mg3 -0.00165 0.01141 -0.00367
Mg4 -0.04034 0.00701 -0.01700
Mg5 -0.00232 -0.00045 -0.00450
Mg6 -0.00038 -0.02205 -0.01923
Mg7 0.00052 -0.02463 0.02061
Mg8 0.00316 -0.01958 0.00406
Mg9 -0.02474 -0.00615 0.02039
Ga1 -0.00100 0.02118 0.00518
Ga2 0.01009 -0.00034 -0.00010
Ga3 -0.00186 -0.00083 -0.00027
Ga4 0.00051 -0.00290 -0.00049
Ga5 -0.05288 -0.01227 -0.03438
Ga6 -0.00642 0.00085 -0.00044

B7 moved by 0.00750 0.01299 0.00000
B1 -0.01047 0.00605 0.00077
B2 0.00017 0.00131 -0.00065
B3 0.01419 0.01155 -0.00031
B4 0.00619 0.00926 -0.00011
B5 0.00183 -0.00886 -0.00754
B6 0.00122 -0.00069 0.00236
B7 -0.38953 -0.63991 -0.01820
B8 -0.01275 -0.02297 0.00192
B9 0.00949 0.00790 0.00650
B10 -0.00130 -0.00089 0.00054
B11 0.00160 0.01730 -0.00047
B12 0.00053 0.00038 -0.00001
O1 0.00019 0.00004 -0.00149
O2 0.01300 0.00141 0.00129
O3 0.01117 -0.00308 0.01041
O4 0.00871 0.00601 -0.01281
O5 0.00059 -0.00129 0.00045
O6 -0.00149 -0.01429 0.00181
O7 0.00432 -0.00126 -0.00213
O8 0.00132 -0.00279 0.00112
O9 -0.00052 0.00054 0.00092
O10 0.03547 0.27558 -0.01406
O11 0.00067 0.00025 -0.00173
O12 0.00005 -0.00110 0.00256
O13 0.00166 0.00072 -0.00002
O14 -0.01388 -0.01384 -0.00054
O15 -0.00134 0.00141 -0.00068
O16 -0.00283 0.00284 0.00093
O17 -0.00062 -0.00065 -0.00304
O18 0.26508 0.23753 0.01791
O19 -0.00608 0.00127 0.00863
O20 -0.00987 -0.00718 -0.00640
O21 -0.00188 -0.00004 -0.00087
O22 0.00598 -0.02278 0.00007
O23 0.00503 0.01295 -0.00215
O24 0.00730 0.01418 -0.00182
O25 0.00150 0.00207 -0.00103
O26 0.06535 0.06591 0.00566
O27 -0.00162 -0.01011 -0.01032
O28 -0.00220 -0.00685 0.00627
O29 -0.00053 -0.00225 -0.00004
O30 -0.00754 -0.00211 -0.00057
O31 -0.00383 0.00275 -0.01006
O32 0.00070 0.00440 0.01191
O33 -0.00055 0.00072 -0.00251
O34 -0.00757 -0.00651 0.00043
O35 -0.00648 -0.00560 0.00135
O36 -0.00083 -0.00305 -0.00017
Mg1 -0.02034 0.00799 0.00271
Mg2 -0.00248 0.00083 0.00086
Mg3 -0.01719 0.00709 -0.01891
Mg4 0.02507 -0.01927 0.01505
Mg5 0.00129 -0.00127 0.00235
Mg6 0.00838 0.02912 0.02105
Mg7 0.01118 0.03351 -0.02306
Mg8 0.02441 0.02828 -0.01625
Mg9 0.00943 -0.00402 -0.00398
Ga1 -0.03765 0.01916 0.03368
Ga2 -0.00437 -0.00940 0.00080
Ga3 -0.00001 -0.00162 0.00159
Ga4 0.00135 0.00327 -0.00499
Ga5 0.01789 -0.00906 0.00344
Ga6 0.00345 0.00918 0.00158

B7 moved by -0.00750 -0.01299 0.00000
B1 0.01066 -0.00607 -0.00094
B2 -0.00011 -0.00108 0.00119
B3 -0.01417 -0.01102 0.00030
B4 -0.00654 -0.00968 -0.00048
B5 -0.00211 0.00868 0.00790
B6 -0.00133 0.00041 -0.00135
B7 0.43072 0.63506 0.02327
B8 0.01292 0.02252 -0.00199
B9 -0.00957 -0.00840 -0.00604
B10 0.00113 0.00098 0.00056
B11 -0.00166 -0.01724 0.00060
B12 -0.00012 -0.00021 -0.00056
O1 0.00207 0.00225 0.00018
O2 -0.01568 -0.00120 -0.00215
O3 -0.00902 0.00229 -0.00955
O4 -0.01034 -0.00339 0.01458
O5 0.00051 -0.00124 -0.00197
O6 0.00286 0.01661 -0.00240
O7 -0.00154 0.00552 -0.00010
O8 -0.00277 0.00000 0.00064
O9 -0.00217 0.00186 -0.00115
O10 -0.03852 -0.25200 0.01181
O11 -0.00341 -0.00041 0.00141
O12 0.00300 0.00139 -0.00065
O13 0.00173 0.00000 0.00019
O14 0.01110 0.01310 -0.00075
O15 0.00336 -0.00328 0.00012
O16 0.00064 -0.00012 0.00102
O17 0.00121 -0.00150 0.00163
O18 -0.29761 -0.25684 -0.02258
O19 0.00555 0.00144 -0.00776
O20 0.00877 0.00428 0.00806
O21 0.00006 0.00010 -0.00091
O22 -0.00438 0.02040 -0.00138
O23 -0.00893 -0.01365 0.00093
O24 -0.00434 -0.01348 0.00375
O25 -0.00050 -0.00017 -0.00097
O26 -0.06992 -0.06487 -0.00627
O27 0.00435 0.00709 0.00917
O28 0.00077 0.00997 -0.00459
O29 -0.00111 -0.00163 0.00061
O30 0.00935 0.00453 -0.00026
O31 0.00455 0.00077 0.00938
O32 -0.00242 -0.00707 -0.01049
O33 -0.00199 0.00010 0.00085
O34 0.00848 0.00382 -0.00100
O35 0.00446 0.00348 -0.00013
O36 0.00387 0.00268 0.00140
Mg1 0.02040 -0.00800 -0.00162
Mg2 0.00205 -0.00142 -0.00262
Mg3 0.01673 -0.00744 0.01717
Mg4 -0.02462 0.01939 -0.01393
Mg5 -0.00070 0.00098 -0.00370
Mg6 -0.00881 -0.02900 -0.02219
Mg7 -0.01140 -0.03322 0.02458
Mg8 -0.02435 -0.02723 0.01779
Mg9 -0.00930 0.00341 0.00293
Ga1 0.03664 -0.01902 -0.03148
Ga2 0.00356 0.00774 0.00005
Ga3 -0.00193 -0.00123 -0.00037
Ga4 -0.00134 -0.00254 0.00227
Ga5 -0.01774 0.00815 -0.00129
Ga6 -0.00107 -0.00534 -0.00073

B7 moved by 0.00561 0.00324 0.01353
B1 0.00579 -0.00600 0.00163
B2 -0.00055 -0.00196 0.00224
B3 0.00774 0.00152 -0.00129
B4 0.00452 0.00244 0.00078
B5 -0.00472 -0.00850 -0.00318
B6 0.00225 0.00053 0.00320
B7 -0.29306 -0.18166 -0.24665
B8 -0.01118 -0.00710 0.02871
B9 0.00180 0.01614 0.00216
B10 -0.00202 0.00111 0.00192
B11 0.00482 0.00649 -0.00115
B12 0.00066 0.00024 0.00018
O1 0.00076 0.00169 -0.00279
O2 -0.00066 0.00261 0.00284
O3 0.00155 0.00612 -0.00171
O4 0.00666 -0.00167 -0.00600
O5 0.00182 0.00001 -0.00277
O6 -0.00183 -0.00078 0.00002
O7 0.00117 0.00471 -0.00059
O8 0.00008 -0.00198 0.00079
O9 -0.00132 0.00210 -0.00354
O10 0.02625 0.05349 0.07123
O11 -0.00506 0.00100 -0.00149
O12 -0.00018 0.00080 0.00330
O13 0.00021 0.00102 -0.00310
O14 -0.00821 -0.00511 -0.00032
O15 0.00085 -0.00008 -0.00013
O16 -0.00334 0.00187 0.00102
O17 -0.00086 -0.00189 -0.00506
O18 0.16216 0.10904 0.08372
O19 -0.00213 0.00347 0.00463
O20 -0.00616 -0.00472 -0.00236
O21 -0.00203 -0.00050 -0.00277
O22 0.00359 -0.01082 0.00204
O23 0.00655 0.00296 -0.00069
O24 0.00034 0.00599 -0.00615
O25 0.00177 0.00120 -0.00384
O26 0.07837 0.00385 0.07528
O27 0.00315 -0.00595 -0.00087
O28 -0.00166 0.00047 0.00191
O29 0.00014 -0.00229 -0.00200
O30 -0.00508 -0.00345 0.00190
O31 -0.00474 -0.00706 -0.00892
O32 0.00519 0.00325 0.00275
O33 -0.00016 -0.00117 -0.00376
O34 -0.00587 -0.00165 0.00029
O35 -0.00456 -0.00583 0.00118
O36 0.00103 -0.00094 -0.00012
Mg1 -0.01300 0.00101 -0.00500
Mg2 -0.00358 0.00147 0.00364
Mg3 -0.00313 -0.00831 -0.00604
Mg4 0.02544 -0.00519 0.00699
Mg5 0.00394 0.00097 0.00544
Mg6 0.00751 0.01829 0.00921
Mg7 -0.00365 0.00957 -0.01500
Mg8 0.00299 0.00489 -0.00649
Mg9 0.00260 0.00251 -0.00787
Ga1 -0.00935 0.01075 -0.00028
Ga2 -0.00436 -0.00291 0.01762
Ga3 -0.00048 -0.00161 0.00517
Ga4 -0.00005 -0.00272 0.00424
Ga5 0.02785 -0.00540 0.00186
Ga6 0.00347 0.00364 0.00405

B7 moved by -0.00561 -0.00324 -0.01353
B1 -0.00549 0.00583 -0.00187
B2 0.00059 0.00221 -0.00171
B3 -0.00760 -0.00107 0.00125
B4 -0.00487 -0.00292 -0.00131
B5 0.00436 0.00810 0.00345
B6 -0.00235 -0.00089 -0.00218
B7 0.30194 0.18985 0.24676
B8 0.01170 0.00688 -0.02953
B9 -0.00194 -0.01611 -0.00182
B10 0.00185 -0.00099 -0.00081
B11 -0.00485 -0.00638 0.00124
B12 -0.00028 -0.00006 -0.00069
O1 0.00153 0.00059 0.00152
O2 -0.00223 -0.00233 -0.00368
O3 0.00065 -0.00667 0.00264
O4 -0.00828 0.00442 0.00771
O5 -0.00070 -0.00253 0.00123
O6 0.00319 0.00312 -0.00058
O7 0.00158 -0.00038 -0.00155
O8 -0.00152 -0.00079 0.00088
O9 -0.00137 0.00028 0.00331
O10 -0.02515 -0.05750 -0.07305
O11 0.00223 -0.00109 0.00115
O12 0.00319 -0.00049 -0.00145
O13 0.00318 -0.00026 0.00322
O14 0.00531 0.00442 -0.00101
O15 0.00118 -0.00177 -0.00035
O16 0.00120 0.00084 0.00086
O17 0.00143 -0.00024 0.00367
O18 -0.16911 -0.11267 -0.08207
O19 0.00154 -0.00071 -0.00362
O20 0.00511 0.00187 0.00395
O21 0.00018 0.00061 0.00101
O22 -0.00193 0.00818 -0.00338
O23 -0.01023 -0.00366 -0.00043
O24 0.00271 -0.00535 0.00800
O25 -0.00078 0.00068 0.00184
O26 -0.08112 -0.00371 -0.07730
O27 -0.00032 0.00284 -0.00018
O28 0.00024 0.00269 -0.00036
O29 -0.00179 -0.00161 0.00256
O30 0.00698 0.00584 -0.00264
O31 0.00524 0.01013 0.00807
O32 -0.00700 -0.00609 -0.00152
O33 -0.00236 0.00196 0.00205
O34 0.00671 -0.00101 -0.00082
O35 0.00247 0.00354 0.00014
O36 0.00203 0.00056 0.00124
Mg1 0.01296 -0.00106 0.00645
Mg2 0.00324 -0.00212 -0.00542
Mg3 0.00284 0.00799 0.00470
Mg4 -0.02503 0.00521 -0.00545
Mg5 -0.00345 -0.00129 -0.00679
Mg6 -0.00790 -0.01811 -0.00982
Mg7 0.00359 -0.00877 0.01584
Mg8 -0.00333 -0.00439 0.00856
Mg9 -0.00247 -0.00304 0.00706
Ga1 0.00859 -0.01081 0.00171
Ga2 0.00341 0.00117 -0.01639
Ga3 -0.00141 -0.00121 -0.00402
Ga4 0.00008 0.00350 -0.00687
Ga5 -0.02710 0.00457 -0.00009
Ga6 -0.00103 0.00020 -0.00326

B8 moved by 0.01500 0.00000 0.00000
B1 -0.00136 0.00031 -0.00002
B2 -0.00671 -0.00497 0.00749
B3 0.00029 -0.00002 0.00003
B4 0.01566 0.00676 -0.00060
B5 0.00030 -0.00158 -0.00175
B6 -0.00014 0.01115 -0.00028
B7 -0.02595 0.00040 -0.00207
B8 -0.71595 0.03270 0.01065
B9 0.00092 0.00030 0.00110
B10 0.01131 -0.00371 -0.00486
B11 0.01067 -0.00039 0.00008
B12 0.01752 -0.00612 0.00012
O1 -0.00166 0.00572 -0.00873
O2 -0.00953 0.00508 0.00709
O3 0.00261 -0.00064 0.00043
O4 0.09272 -0.03410 0.00082
O5 0.00176 0.00132 -0.00066
O6 0.00128 0.00336 -0.00018
O7 0.00167 0.00201 0.00090
O8 -0.01050 0.00371 0.00048
O9 0.01318 0.00146 0.00172
O10 0.01369 -0.00008 0.00270
O11 -0.00152 -0.00033 0.00001
O12 -0.00692 0.00547 0.00033
O13 0.00040 -0.00358 0.00108
O14 -0.00152 -0.00272 -0.00101
O15 0.00119 -0.00061 -0.00003
O16 -0.01938 0.00512 0.00090
O17 0.00286 -0.01061 -0.01020
O18 0.00951 -0.00485 0.01203
O19 -0.00086 0.00221 0.00039
O20 -0.01614 -0.01675 0.00027
O21 0.00019 -0.00215 0.00039
O22 -0.00095 -0.00072 -0.00216
O23 -0.00208 0.00058 0.00165
O24 0.32125 -0.10750 -0.01149
O25 -0.00061 0.00325 0.00949
O26 0.00452 0.00210 -0.01132
O27 0.00015 -0.00120 0.00029
O28 0.00763 -0.01031 -0.00065
O29 -0.00923 -0.00373 0.00929
O30 -0.00688 -0.00172 -0.00567
O31 0.00030 0.00063 -0.00136
O32 0.23976 0.09812 0.01155
O33 -0.00759 0.00276 -0.00162
O34 -0.00318 -0.00081 0.00034
O35 -0.00093 -0.00115 -0.00056
O36 -0.01329 -0.00629 -0.00156
Mg1 0.00171 -0.01065 0.00386
Mg2 0.00125 -0.01420 -0.00415
Mg3 -0.00507 -0.03117 -0.01463
Mg4 0.03003 0.00758 -0.02081
Mg5 0.03367 0.00696 0.02288
Mg6 -0.00261 0.02176 -0.00305
Mg7 -0.00018 0.00282 -0.00093
Mg8 -0.00220 0.01846 0.01853
Mg9 0.03693 -0.00746 0.01626
Ga1 -0.00132 -0.00209 -0.00340
Ga2 -0.00026 -0.00178 -0.00041
Ga3 -0.01055 -0.00223 0.00020
Ga4 -0.00160 0.04061 -0.03364
Ga5 0.00330 -0.00010 0.00493
Ga6 0.00843 0.00359 -0.00049

B8 moved by -0.01500 0.00000 0.00000
B1 0.00144 -0.00038 -0.00013
B2 0.00682 0.00520 -0.00695
B3 -0.00014 0.00045 -0.00001
B4 -0.01599 -0.00724 -0.00001
B5 -0.00060 0.00134 0.00213
B6 0.00011 -0.01146 0.00134
B7 0.02625 -0.00009 0.00174
B8 0.73169 -0.07079 -0.01477
B9 -0.00099 -0.00080 -0.00071
B10 -0.01146 0.00381 0.00591
B11 -0.01072 0.00059 0.00003
B12 -0.01715 0.00645 -0.00067
O1 0.00391 -0.00347 0.00745
O2 0.00678 -0.00484 -0.00791
O3 -0.00032 -0.00012 0.00050
O4 -0.09510 0.03953 0.00071
O5 -0.00065 -0.00382 -0.00085
O6 0.00016 -0.00115 -0.00042
O7 0.00114 0.00227 -0.00311
O8 0.00916 -0.00664 0.00126
O9 -0.01590 0.00096 -0.00193
O10 -0.01240 -0.00267 -0.00376
O11 -0.00124 0.00024 -0.00045
O12 0.00994 -0.00507 0.00164
O13 0.00297 0.00430 -0.00089
O14 -0.00136 0.00214 -0.00033
O15 0.00084 -0.00128 -0.00052
O16 0.01711 -0.00255 0.00102
O17 -0.00234 0.00854 0.00886
O18 -0.00838 0.00747 -0.01299
O19 0.00029 0.00053 0.00050
O20 0.01515 0.01402 0.00138
O21 -0.00203 0.00217 -0.00225
O22 0.00262 -0.00197 0.00090
O23 -0.00180 -0.00126 -0.00284
O24 -0.35220 0.12632 0.01623
O25 0.00168 -0.00131 -0.01144
O26 -0.00702 -0.00164 0.01064
O27 0.00254 -0.00181 -0.00144
O28 -0.00909 0.01336 0.00236
O29 0.00760 -0.00018 -0.00875
O30 0.00871 0.00401 0.00486
O31 0.00045 0.00277 0.00072
O32 -0.22207 -0.08474 -0.00926
O33 0.00506 -0.00195 -0.00001
O34 0.00390 -0.00185 -0.00093
O35 -0.00111 -0.00100 0.00182
O36 0.01641 0.00602 0.00276
Mg1 -0.00209 0.01047 -0.00278
Mg2 -0.00193 0.01360 0.00242
Mg3 0.00461 0.03088 0.01310
Mg4 -0.02972 -0.00748 0.02240
Mg5 -0.03347 -0.00724 -0.02458
Mg6 0.00266 -0.02147 0.00227
Mg7 0.00019 -0.00218 0.00206
Mg8 0.00213 -0.01774 -0.01658
Mg9 -0.03622 0.00706 -0.01705
Ga1 0.00043 0.00207 0.00542
Ga2 -0.00054 0.00009 0.00131
Ga3 0.00858 -0.00060 0.00108
Ga4 0.00170 -0.03972 0.03078
Ga5 -0.00296 -0.00046 -0.00266
Ga6 -0.00601 0.00027 0.00135

B8 moved by 0.00750 0.01299 0.00000
B1 0.00007 0.00120 -0.00169
B2 -0.01083 0.00647 0.00101
B3 0.00025 0.00083 -0.00027
B4 0.00270 0.01799 0.00028
B5 -0.00096 -0.00113 -0.00066
B6 0.00824 0.01069 0.00630
B7 -0.01308 -0.02235 -0.00233
B8 -0.33558 -0.61881 0.01817
B9 0.00144 -0.00140 0.00168
B10 0.00194 -0.00945 -0.00547
B11 0.00467 0.00962 -0.00014
B12 0.01455 0.01040 -0.00001
O1 0.00385 0.00128 -0.00189
O2 -0.00196 -0.00079 0.00109
O3 0.00165 -0.00121 0.00228
O4 0.02038 0.29882 -0.01385
O5 0.00328 -0.00501 -0.00142
O6 0.00250 -0.00054 0.00050
O7 0.00139 0.00211 0.00076
O8 -0.00428 -0.01406 0.00070
O9 0.01066 -0.00163 0.01178
O10 0.00903 0.00318 -0.01071
O11 -0.00193 -0.00140 0.00008
O12 0.01413 -0.00131 -0.00020
O13 -0.00302 -0.00503 0.00161
O14 -0.00347 -0.00356 -0.00102
O15 0.00144 -0.00064 -0.00150
O16 -0.00987 -0.00312 0.00053
O17 -0.00274 -0.00229 -0.01172
O18 0.00057 0.00872 0.01312
O19 -0.00019 0.00115 0.00081
O20 -0.01112 -0.00696 0.00048
O21 -0.00201 -0.00744 -0.00711
O22 -0.00043 -0.01143 0.00490
O23 -0.00096 0.00118 0.00012
O24 0.07172 0.06752 -0.00013
O25 0.00573 0.01026 -0.00028
O26 0.00637 0.01161 0.00170
O27 0.00022 -0.00125 0.00000
O28 0.00552 -0.02111 0.00008
O29 -0.00882 -0.00207 0.01082
O30 -0.00632 -0.00283 -0.00728
O31 -0.00068 0.00254 -0.00136
O32 0.21407 0.18748 0.00574
O33 -0.00365 0.00323 -0.00087
O34 -0.00084 -0.00020 -0.00013
O35 -0.00089 -0.00024 0.00064
O36 -0.01312 -0.01500 -0.00188
Mg1 -0.01857 0.01134 -0.01759
Mg2 -0.02107 0.01122 0.01884
Mg3 -0.01889 0.00770 0.00282
Mg4 0.01194 -0.00454 -0.00225
Mg5 0.01365 -0.00641 0.00373
Mg6 0.02599 0.03163 -0.01706
Mg7 0.00109 0.00270 -0.00327
Mg8 0.00721 0.02572 0.02215
Mg9 0.01874 -0.02131 0.01318
Ga1 -0.00350 0.00116 0.00163
Ga2 0.00057 -0.00057 -0.00057
Ga3 -0.00597 -0.01095 0.00019
Ga4 0.01536 0.05158 -0.03708
Ga5 -0.00015 -0.00220 0.00277
Ga6 0.00398 0.00891 -0.00075

B8 moved by -0.00750 -0.01299 0.00000
B1 0.00001 -0.00128 0.00154
B2 0.01082 -0.00629 -0.00044
B3 -0.00012 -0.00037 0.00028
B4 -0.00299 -0.01841 -0.00089
B5 0.00067 0.00090 0.00103
B6 -0.00835 -0.01099 -0.00533
B7 0.01334 0.02270 0.00201
B8 0.29839 0.62909 -0.02203
B9 -0.00152 0.00090 -0.00128
B10 -0.00216 0.00948 0.00657
B11 -0.00464 -0.00951 0.00026
B12 -0.01405 -0.01026 -0.00054
O1 -0.00161 0.00105 0.00052
O2 -0.00086 0.00110 -0.00185
O3 0.00064 0.00044 -0.00134
O4 -0.01571 -0.32413 0.01813
O5 -0.00217 0.00251 -0.00008
O6 -0.00106 0.00277 -0.00110
O7 0.00141 0.00219 -0.00297
O8 0.00288 0.01121 0.00102
O9 -0.01324 0.00405 -0.01196
O10 -0.00760 -0.00592 0.00970
O11 -0.00083 0.00131 -0.00052
O12 -0.01122 0.00168 0.00217
O13 0.00640 0.00574 -0.00141
O14 0.00062 0.00295 -0.00033
O15 0.00058 -0.00125 0.00095
O16 0.00754 0.00580 0.00141
O17 0.00335 0.00007 0.01040
O18 0.00068 -0.00628 -0.01406
O19 -0.00038 0.00159 0.00009
O20 0.01005 0.00402 0.00117
O21 0.00018 0.00752 0.00534
O22 0.00207 0.00884 -0.00620
O23 -0.00291 -0.00187 -0.00132
O24 -0.06554 -0.06771 0.00180
O25 -0.00468 -0.00835 -0.00173
O26 -0.00890 -0.01119 -0.00245
O27 0.00247 -0.00176 -0.00116
O28 -0.00693 0.02410 0.00162
O29 0.00717 -0.00179 -0.01026
O30 0.00812 0.00514 0.00647
O31 0.00144 0.00087 0.00073
O32 -0.18856 -0.17219 -0.00331
O33 0.00113 -0.00243 -0.00079
O34 0.00155 -0.00248 -0.00044
O35 -0.00113 -0.00191 0.00061
O36 0.01618 0.01485 0.00308
Mg1 0.01845 -0.01166 0.01882
Mg2 0.02071 -0.01188 -0.02071
Mg3 0.01826 -0.00835 -0.00444
Mg4 -0.01118 0.00480 0.00347
Mg5 -0.01294 0.00634 -0.00504
Mg6 -0.02642 -0.03170 0.01662
Mg7 -0.00107 -0.00204 0.00442
Mg8 -0.00718 -0.02484 -0.02001
Mg9 -0.01838 0.02082 -0.01420
Ga1 0.00259 -0.00118 0.00038
Ga2 -0.00140 -0.00109 0.00147
Ga3 0.00404 0.00812 0.00109
Ga4 -0.01500 -0.05038 0.03392
Ga5 0.00051 0.00163 -0.00051
Ga6 -0.00151 -0.00511 0.00161

B8 moved by 0.00561 0.00324 0.01353
B1 -0.00084 -0.00146 0.00122
B2 0.00408 -0.00406 0.00263
B3 0.00004 0.00031 0.00027
B4 0.00433 0.00564 -0.00121
B5 -0.00198 0.00038 0.00148
B6 0.00186 0.01562 0.00151
B7 -0.00821 -0.00436 0.02737
B8 -0.25145 -0.13177 -0.23598
B9 0.00292 0.00036 0.00268
B10 -0.00604 -0.00860 -0.00216
B11 0.00360 0.00215 0.00100
B12 0.00778 0.00070 -0.00109
O1 -0.00170 0.00222 -0.00259
O2 -0.00249 0.00088 0.00191
O3 0.00144 0.00029 -0.00216
O4 0.02684 0.05073 0.07205
O5 0.00044 0.00083 -0.00069
O6 0.00168 0.00065 -0.00034
O7 0.00266 0.00315 -0.00267
O8 -0.00404 -0.00266 0.00089
O9 0.00284 0.00701 0.00064
O10 0.00788 -0.00478 -0.00524
O11 -0.00177 0.00055 -0.00220
O12 0.00173 0.00135 0.00255
O13 -0.00114 -0.00383 0.00129
O14 -0.00147 -0.00110 -0.00088
O15 0.00144 -0.00229 -0.00312
O16 -0.00712 0.00114 0.00094
O17 -0.00310 -0.01081 -0.00987
O18 0.00536 0.00440 0.00364
O19 0.00040 0.00140 -0.00139
O20 -0.00606 -0.00598 0.00284
O21 0.00082 -0.00519 -0.00173
O22 -0.00020 -0.00275 0.00053
O23 -0.00048 0.00027 -0.00328
O24 0.08935 -0.00276 0.07218
O25 0.00924 0.00437 -0.00296
O26 -0.00312 0.00409 -0.00560
O27 -0.00017 -0.00209 -0.00235
O28 0.00285 -0.00737 0.00245
O29 -0.00419 0.00033 0.00677
O30 -0.00334 -0.00123 -0.00314
O31 -0.00046 0.00057 -0.00418
O32 0.11432 0.06386 0.08172
O33 -0.00056 0.00135 -0.00087
O34 -0.00143 -0.00094 -0.00038
O35 -0.00274 -0.00069 -0.00210
O36 -0.00622 -0.00556 -0.00099
Mg1 -0.00233 -0.00678 -0.00332
Mg2 -0.00652 0.00724 -0.00111
Mg3 -0.01108 0.00056 -0.00504
Mg4 0.00326 0.00309 -0.00601
Mg5 0.01958 -0.00267 0.00219
Mg6 0.00271 0.00513 -0.00701
Mg7 0.00004 -0.00147 0.00341
Mg8 0.00648 0.01521 0.00923
Mg9 0.02126 -0.00517 0.00436
Ga1 -0.00525 0.00236 0.00645
Ga2 -0.00012 -0.00097 0.00409
Ga3 -0.00426 -0.00420 0.01705
Ga4 -0.00627 0.01750 -0.02588
Ga5 0.00502 0.00143 0.00888
Ga6 0.00389 0.00441 0.00329

B8 moved by -0.00561 -0.00324 -0.01353
B1 0.00094 0.00135 -0.00137
B2 -0.00421 0.00437 -0.00202
B3 0.00013 0.00014 -0.00032
B4 -0.00462 -0.00608 0.00065
B5 0.00168 -0.00064 -0.00112
B6 -0.00195 -0.01643 -0.00042
B7 0.00822 0.00453 -0.02697
B8 0.24463 0.12479 0.23477
B9 -0.00302 -0.00081 -0.00231
B10 0.00600 0.00885 0.00337
B11 -0.00358 -0.00195 -0.00094
B12 -0.00735 -0.00049 0.00057
O1 0.00401 0.00006 0.00122
O2 -0.00027 -0.00060 -0.00260
O3 0.00085 -0.00104 0.00310
O4 -0.02832 -0.04561 -0.06971
O5 0.00071 -0.00340 -0.00089
O6 -0.00024 0.00154 -0.00016
O7 0.00013 0.00114 0.00050
O8 0.00265 -0.00022 0.00083
O9 -0.00550 -0.00484 -0.00087
O10 -0.00643 0.00194 0.00429
O11 -0.00102 -0.00062 0.00174
O12 0.00137 -0.00105 -0.00055
O13 0.00460 0.00468 -0.00121
O14 -0.00141 0.00051 -0.00036
O15 0.00057 0.00043 0.00262
O16 0.00482 0.00154 0.00099
O17 0.00384 0.00905 0.00872
O18 -0.00403 -0.00176 -0.00437
O19 -0.00097 0.00135 0.00229
O20 0.00487 0.00302 -0.00123
O21 -0.00274 0.00538 -0.00011
O22 0.00185 0.00009 -0.00172
O23 -0.00338 -0.00094 0.00209
O24 -0.08502 0.00341 -0.06884
O25 -0.00845 -0.00251 0.00093
O26 0.00050 -0.00363 0.00496
O27 0.00289 -0.00096 0.00118
O28 -0.00431 0.01059 -0.00077
O29 0.00259 -0.00425 -0.00635
O30 0.00509 0.00348 0.00241
O31 0.00124 0.00282 0.00355
O32 -0.11068 -0.06261 -0.08220
O33 -0.00201 -0.00057 -0.00086
O34 0.00209 -0.00173 -0.00010
O35 0.00073 -0.00150 0.00340
O36 0.00933 0.00532 0.00219
Mg1 0.00202 0.00650 0.00414
Mg2 0.00607 -0.00782 -0.00030
Mg3 0.01056 -0.00117 0.00309
Mg4 -0.00250 -0.00292 0.00696
Mg5 -0.01926 0.00251 -0.00326
Mg6 -0.00274 -0.00461 0.00602
Mg7 -0.00003 0.00207 -0.00232
Mg8 -0.00650 -0.01438 -0.00753
Mg9 -0.02081 0.00473 -0.00573
Ga1 0.00424 -0.00230 -0.00445
Ga2 -0.00072 -0.00071 -0.00312
Ga3 0.00244 0.00145 -0.01617
Ga4 0.00640 -0.01697 0.02368
Ga5 -0.00452 -0.00196 -0.00663
Ga6 -0.00147 -0.00063 -0.00238

B9 moved by 0.01500 0.00000 0.00000
B1 0.01574 0.00174 -0.00049
B2 -0.00701 0.00867 0.00963
B3 -0.00637 -0.00916 0.00976
B4 -0.00172 0.00079 -0.00047
B5 0.01788 -0.00289 0.00057
B6 0.00015 -0.01550 -0.00073
B7 0.00023 0.01114 -0.00051
B8 0.00103 0.00094 0.00240
B9 -0.77910 -0.06242 -0.01590
B10 0.01417 0.00319 -0.00678
B11 0.01343 -0.00423 -0.01086
B12 0.00000 -0.00075 -0.00155
O1 0.01708 -0.00014 -0.00148
O2 -0.00910 0.00128 -0.00078
O3 -0.00746 -0.00197 0.00046
O4 -0.00165 0.00061 -0.00014
O5 0.00139 -0.00592 -0.00051
O6 -0.00327 0.00654 -0.01127
O7 -0.01814 0.00148 0.00349
O8 -0.00182 -0.00140 0.00085
O9 -0.00665 -0.00666 -0.01182
O10 0.00164 -0.01119 -0.00963
O11 -0.01114 0.00356 -0.00177
O12 0.00150 0.00004 0.00063
O13 0.00353 0.00333 0.00022
O14 0.00969 -0.00009 -0.00338
O15 -0.01036 0.01296 0.00256
O16 -0.00121 0.00235 0.00274
O17 0.00234 0.01464 -0.01284
O18 -0.00085 -0.00345 -0.00003
O19 0.00451 0.00669 -0.00013
O20 0.00081 -0.00126 0.00032
O21 -0.00332 0.00598 0.00068
O22 -0.00465 -0.00396 0.00855
O23 -0.01160 -0.00952 0.00071
O24 0.00123 -0.00042 -0.00174
O25 -0.00847 -0.00089 -0.00232
O26 -0.00051 -0.00146 -0.00181
O27 0.25118 -0.09754 0.01491
O28 0.00016 0.00054 -0.00183
O29 -0.01023 0.00085 0.01071
O30 0.00035 0.00836 0.00831
O31 0.09206 0.01862 -0.01243
O32 -0.00142 -0.00143 -0.00014
O33 -0.00413 -0.00522 0.00802
O34 0.00104 0.00346 -0.00056
O35 0.35507 0.15311 0.00550
O36 0.00234 0.00047 0.00261
Mg1 0.00451 0.00073 0.00120
Mg2 0.00164 0.00048 -0.00048
Mg3 0.00209 0.00069 0.00302
Mg4 0.00125 -0.00079 0.00111
Mg5 -0.00747 0.00012 0.00037
Mg6 -0.00240 0.00154 -0.00085
Mg7 -0.00408 0.02952 -0.01608
Mg8 -0.00742 0.00051 0.00129
Mg9 -0.00041 -0.00300 -0.00207
Ga1 0.05823 0.01159 0.02802
Ga2 -0.00442 0.02054 -0.00024
Ga3 0.06358 -0.01396 0.03492
Ga4 0.00756 -0.00178 -0.00051
Ga5 -0.00636 -0.02729 -0.00033
Ga6 -0.00468 -0.04278 -0.03105

B9 moved by -0.01500 0.00000 0.00000
B1 -0.01565 -0.00169 0.00035
B2 0.00706 -0.00844 -0.00912
B3 0.00653 0.00961 -0.00974
B4 0.00144 -0.00124 -0.00012
B5 -0.01816 0.00266 -0.00018
B6 -0.00036 0.01516 0.00169
B7 0.00019 -0.01084 0.00063
B8 -0.00088 -0.00139 -0.00283
B9 0.77122 0.02043 0.01683
B10 -0.01437 -0.00308 0.00794
B11 -0.01345 0.00434 0.01092
B12 0.00038 0.00094 0.00099
O1 -0.01482 0.00242 0.00011
O2 0.00635 -0.00101 -0.00003
O3 0.00970 0.00110 0.00045
O4 0.00013 0.00207 0.00185
O5 -0.00029 0.00342 -0.00101
O6 0.00468 -0.00434 0.01064
O7 0.02092 0.00271 -0.00570
O8 0.00039 -0.00138 0.00090
O9 0.00398 0.00906 0.01165
O10 -0.00039 0.00847 0.00864
O11 0.00838 -0.00365 0.00134
O12 0.00149 0.00030 0.00134
O13 -0.00010 -0.00267 0.00006
O14 -0.01254 -0.00050 0.00210
O15 0.01234 -0.01474 -0.00310
O16 -0.00098 0.00034 -0.00079
O17 -0.00167 -0.01668 0.01140
O18 0.00206 0.00600 -0.00091
O19 -0.00506 -0.00402 0.00101
O20 -0.00194 -0.00163 0.00134
O21 0.00153 -0.00592 -0.00249
O22 0.00630 0.00136 -0.00985
O23 0.00775 0.00890 -0.00191
O24 0.00178 0.00113 0.00360
O25 0.00947 0.00278 0.00030
O26 -0.00212 0.00181 0.00097
O27 -0.27338 0.11182 -0.01736
O28 -0.00161 0.00261 0.00353
O29 0.00859 -0.00476 -0.01015
O30 0.00156 -0.00596 -0.00908
O31 -0.09098 -0.01201 0.01189
O32 -0.00029 -0.00133 0.00156
O33 0.00152 0.00612 -0.00974
O34 -0.00032 -0.00611 0.00001
O35 -0.32462 -0.13491 -0.00361
O36 0.00072 -0.00086 -0.00140
Mg1 -0.00466 -0.00088 -0.00007
Mg2 -0.00208 -0.00109 -0.00128
Mg3 -0.00250 -0.00113 -0.00468
Mg4 -0.00061 0.00084 0.00012
Mg5 0.00807 -0.00042 -0.00180
Mg6 0.00215 -0.00117 0.00003
Mg7 0.00411 -0.02871 0.01711
Mg8 0.00727 0.00012 0.00066
Mg9 0.00063 0.00254 0.00097
Ga1 -0.05987 -0.01147 -0.02646
Ga2 0.00402 -0.02228 0.00114
Ga3 -0.06472 0.01121 -0.03310
Ga4 -0.00755 0.00256 -0.00219
Ga5 0.00629 0.02662 0.00258
Ga6 0.00700 0.04684 0.03209

B9 moved by 0.00750 0.01299 0.00000
B1 0.00647 0.01696 -0.00002
B2 0.00397 0.01472 0.00801
B3 -0.00807 0.00547 0.00061
B4 -0.00083 0.00126 -0.00224
B5 0.00901 0.01287 0.00009
B6 -0.00907 -0.00521 -0.00797
B7 0.01186 0.00706 0.01000
B8 0.00103 -0.00106 0.00179
B9 -0.44130 -0.63887 -0.01906
B10 0.01182 -0.00591 0.00180
B11 0.00328 -0.00996 -0.01100
B12 -0.00155 -0.00075 0.00046
O1 0.00543 -0.00466 -0.00983
O2 -0.00417 0.00268 -0.00001
O3 -0.00510 -0.01679 -0.00158
O4 -0.00151 0.00065 -0.00021
O5 -0.00213 -0.00982 0.00070
O6 0.00200 0.00044 0.00086
O7 -0.00729 -0.00707 0.00135
O8 -0.00059 -0.00164 0.00054
O9 -0.00906 -0.00680 -0.01155
O10 -0.00574 0.00269 -0.00832
O11 -0.00163 -0.01276 0.00219
O12 0.00195 -0.00105 0.00118
O13 0.00542 -0.00572 0.01013
O14 0.00559 -0.00401 0.00611
O15 0.00337 0.00971 0.00419
O16 -0.00036 0.00248 0.00061
O17 0.00843 0.01512 -0.00446
O18 -0.00469 -0.00389 -0.00070
O19 0.00240 -0.00823 -0.00006
O20 -0.00005 -0.00202 0.00249
O21 0.00246 -0.00029 -0.00064
O22 -0.00358 -0.00165 0.00812
O23 -0.01439 -0.00221 -0.00177
O24 0.00058 0.00082 -0.00147
O25 -0.00548 0.00177 -0.00237
O26 -0.00396 -0.00689 -0.01358
O27 0.04062 0.07861 0.01414
O28 -0.00088 0.00089 0.00079
O29 -0.00269 0.00028 0.00074
O30 0.00863 0.01386 -0.00056
O31 0.05610 0.28496 0.00281
O32 -0.00124 -0.00022 -0.00204
O33 -0.01160 0.00823 0.00846
O34 0.00374 -0.00441 -0.00111
O35 0.30658 0.22090 -0.00402
O36 0.00268 0.00011 0.00230
Mg1 0.00110 0.00461 0.00116
Mg2 0.00003 0.00147 -0.00047
Mg3 0.00175 -0.00183 0.00134
Mg4 0.00130 0.00016 0.00102
Mg5 -0.00421 -0.00601 0.00030
Mg6 0.00034 0.00253 -0.00278
Mg7 0.01288 0.03668 -0.01810
Mg8 -0.00330 -0.00556 0.00106
Mg9 -0.00225 -0.00138 0.00130
Ga1 0.01738 -0.01666 -0.00022
Ga2 0.03782 0.03953 -0.03058
Ga3 0.04310 -0.02783 0.03308
Ga4 0.00606 0.00517 -0.00071
Ga5 -0.04718 0.01864 0.02885
Ga6 -0.02124 0.00982 -0.00112

B9 moved by -0.00750 -0.01299 0.00000
B1 -0.00627 -0.01712 -0.00012
B2 -0.00386 -0.01447 -0.00741
B3 0.00813 -0.00512 -0.00056
B4 0.00054 -0.00171 0.00166
B5 -0.00927 -0.01312 0.00030
B6 0.00898 0.00495 0.00895
B7 -0.01158 -0.00672 -0.01000
B8 -0.00088 0.00062 -0.00223
B9 0.40540 0.66031 0.02012
B10 -0.01198 0.00611 -0.00075
B11 -0.00331 0.01007 0.01116
B12 0.00193 0.00093 -0.00102
O1 -0.00306 0.00696 0.00846
O2 0.00140 -0.00243 -0.00082
O3 0.00723 0.01598 0.00250
O4 -0.00001 0.00204 0.00194
O5 0.00323 0.00730 -0.00224
O6 -0.00061 0.00184 -0.00159
O7 0.01007 0.01139 -0.00357
O8 -0.00084 -0.00115 0.00119
O9 0.00634 0.00924 0.01136
O10 0.00711 -0.00560 0.00733
O11 -0.00117 0.01271 -0.00263
O12 0.00105 0.00139 0.00078
O13 -0.00206 0.00645 -0.00995
O14 -0.00833 0.00344 -0.00741
O15 -0.00145 -0.01153 -0.00475
O16 -0.00182 0.00022 0.00134
O17 -0.00784 -0.01726 0.00300
O18 0.00593 0.00643 -0.00022
O19 -0.00290 0.01091 0.00093
O20 -0.00108 -0.00088 -0.00082
O21 -0.00427 0.00034 -0.00116
O22 0.00522 -0.00092 -0.00944
O23 0.01058 0.00150 0.00058
O24 0.00243 -0.00011 0.00333
O25 0.00648 0.00010 0.00035
O26 0.00135 0.00731 0.01288
O27 -0.03546 -0.08332 -0.01517
O28 -0.00057 0.00225 0.00088
O29 0.00097 -0.00416 -0.00006
O30 -0.00681 -0.01156 -0.00020
O31 -0.05477 -0.31499 -0.00481
O32 -0.00048 -0.00255 0.00347
O33 0.00910 -0.00755 -0.01015
O34 -0.00302 0.00177 0.00057
O35 -0.27624 -0.20932 0.00577
O36 0.00036 -0.00049 -0.00110
Mg1 -0.00123 -0.00482 -0.00003
Mg2 -0.00047 -0.00206 -0.00128
Mg3 -0.00217 0.00140 -0.00297
Mg4 -0.00067 -0.00010 0.00022
Mg5 0.00479 0.00571 -0.00173
Mg6 -0.00058 -0.00217 0.00196
Mg7 -0.01261 -0.03560 0.01886
Mg8 0.00314 0.00622 0.00090
Mg9 0.00250 0.00094 -0.00242
Ga1 -0.01810 0.01707 0.00226
Ga2 -0.03893 -0.04181 0.03199
Ga3 -0.04469 0.02497 -0.03163
Ga4 -0.00599 -0.00447 -0.00199
Ga5 0.04774 -0.01949 -0.02677
Ga6 0.02338 -0.00632 0.00195

B9 moved by 0.00561 0.00324 0.01353
B1 0.00564 0.00512 -0.00081
B2 0.00791 0.00937 0.00486
B3 0.00300 -0.00374 0.00293
B4 -0.00015 -0.00088 0.00115
B5 0.00701 0.00265 -0.00049
B6 -0.00367 -0.01515 -0.00163
B7 0.00241 0.01141 0.00302
B8 0.00139 0.00092 0.00284
B9 -0.31704 -0.18589 -0.22722
B10 -0.00114 0.00583 -0.00101
B11 -0.00098 -0.00721 -0.00532
B12 -0.00158 -0.00012 0.00142
O1 0.00319 -0.00635 -0.00366
O2 -0.00294 0.00131 -0.00036
O3 -0.00319 -0.00634 0.00004
O4 -0.00136 0.00093 -0.00147
O5 -0.00143 -0.00616 0.00040
O6 -0.00160 0.00159 -0.00096
O7 -0.00542 -0.00054 0.00076
O8 -0.00077 -0.00159 -0.00100
O9 -0.00671 -0.00161 -0.00416
O10 -0.00378 -0.00599 -0.00648
O11 -0.00447 -0.00157 -0.00001
O12 0.00160 0.00005 -0.00079
O13 0.00517 0.00112 0.00421
O14 0.00044 0.00310 -0.00253
O15 -0.00095 0.00556 0.00375
O16 -0.00011 0.00154 -0.00132
O17 -0.00122 0.01235 -0.00572
O18 -0.00150 -0.00259 -0.00070
O19 0.00159 0.00050 0.00234
O20 -0.00019 -0.00057 -0.00168
O21 -0.00147 0.00387 0.00035
O22 -0.00066 -0.00063 0.00431
O23 -0.00796 -0.00360 0.00159
O24 0.00050 -0.00032 -0.00302
O25 -0.00091 0.00014 -0.00085
O26 -0.00062 -0.00293 -0.00226
O27 0.08803 0.00263 0.07760
O28 -0.00085 0.00178 -0.00181
O29 -0.00363 -0.00325 0.00484
O30 0.00701 0.00544 0.00046
O31 0.02380 0.08685 0.06863
O32 -0.00155 -0.00173 -0.00205
O33 0.00276 0.00140 0.00278
O34 0.00048 0.00005 -0.00052
O35 0.17225 0.08434 0.06900
O36 0.00274 -0.00005 -0.00036
Mg1 0.00128 0.00120 0.00264
Mg2 0.00032 0.00025 0.00130
Mg3 0.00212 -0.00104 0.00374
Mg4 0.00080 -0.00021 0.00303
Mg5 -0.00288 -0.00139 0.01395
Mg6 -0.00177 0.00033 0.00204
Mg7 -0.00338 0.01103 -0.01097
Mg8 -0.00281 -0.00106 0.01331
Mg9 -0.00061 0.00016 0.00255
Ga1 0.02858 -0.00502 0.00372
Ga2 0.00928 0.00446 -0.01585
Ga3 0.03732 -0.00580 0.01158
Ga4 0.00344 0.00101 0.00193
Ga5 -0.01562 0.00833 0.00397
Ga6 -0.01510 -0.00328 -0.01600

B9 moved by -0.00561 -0.00324 -0.01353
B1 -0.00554 -0.00521 0.00065
B2 -0.00751 -0.00894 -0.00438
B3 -0.00294 0.00422 -0.00284
B4 -0.00015 0.00043 -0.00173
B5 -0.00731 -0.00286 0.00085
B6 0.00345 0.01449 0.00256
B7 -0.00206 -0.01138 -0.00292
B8 -0.00120 -0.00138 -0.00327
B9 0.30994 0.18221 0.22869
B10 0.00094 -0.00562 0.00200
B11 0.00094 0.00746 0.00557
B12 0.00193 0.00032 -0.00195
O1 -0.00104 0.00834 0.00230
O2 0.00021 -0.00108 -0.00054
O3 0.00541 0.00551 0.00091
O4 -0.00018 0.00177 0.00316
O5 0.00245 0.00352 -0.00184
O6 0.00306 0.00061 0.00028
O7 0.00823 0.00482 -0.00296
O8 -0.00064 -0.00121 0.00269
O9 0.00387 0.00400 0.00397
O10 0.00522 0.00332 0.00549
O11 0.00172 0.00148 -0.00043
O12 0.00140 0.00028 0.00275
O13 -0.00169 -0.00038 -0.00392
O14 -0.00326 -0.00377 0.00115
O15 0.00306 -0.00748 -0.00427
O16 -0.00206 0.00116 0.00324
O17 0.00166 -0.01421 0.00427
O18 0.00277 0.00524 -0.00030
O19 -0.00214 0.00227 -0.00139
O20 -0.00092 -0.00232 0.00332
O21 -0.00036 -0.00371 -0.00207
O22 0.00234 -0.00197 -0.00576
O23 0.00403 0.00288 -0.00281
O24 0.00250 0.00104 0.00486
O25 0.00191 0.00173 -0.00110
O26 -0.00206 0.00339 0.00147
O27 -0.08510 -0.00532 -0.07767
O28 -0.00060 0.00134 0.00350
O29 0.00196 -0.00063 -0.00417
O30 -0.00525 -0.00312 -0.00137
O31 -0.02274 -0.08414 -0.06786
O32 -0.00020 -0.00103 0.00349
O33 -0.00517 -0.00056 -0.00436
O34 0.00026 -0.00273 -0.00009
O35 -0.16780 -0.08297 -0.07096
O36 0.00031 -0.00033 0.00156
Mg1 -0.00145 -0.00139 -0.00146
Mg2 -0.00074 -0.00083 -0.00306
Mg3 -0.00258 0.00064 -0.00539
Mg4 -0.00020 0.00027 -0.00174
Mg5 0.00337 0.00104 -0.01503
Mg6 0.00156 0.00002 -0.00281
Mg7 0.00340 -0.01057 0.01228
Mg8 0.00274 0.00175 -0.01162
Mg9 0.00086 -0.00062 -0.00364
Ga1 -0.02980 0.00524 -0.00129
Ga2 -0.00980 -0.00599 0.01635
Ga3 -0.03878 0.00302 -0.01079
Ga4 -0.00336 -0.00026 -0.00467
Ga5 0.01587 -0.00884 -0.00130
Ga6 0.01725 0.00701 0.01638

B10 moved by 0.01500 0.00000 0.00000
B1 0.00142 -0.01357 -0.00159
B2 0.01641 -0.00517 0.00086
B3 -0.00134 0.00131 -0.00038
B4 -0.00461 -0.00848 0.00931
B5 -0.00914 0.00756 0.01053
B6 0.01651 0.00494 0.00002
B7 -0.00019 -0.00104 -0.00168
B8 0.01146 -0.00442 -0.01060
B9 0.01425 0.00524 -0.00823
B10 -0.81157 0.02234 0.00417
B11 0.00114 0.00098 0.00252
B12 0.00027 0.00872 -0.00071
O1 -0.00586 -0.00513 0.00007
O2 -0.00156 -0.00065 -0.00259
O3 -0.00134 0.00514 0.00205
O4 -0.00554 -0.00121 0.01020
O5 0.00765 0.00924 -0.00282
O6 0.00243 0.00132 -0.00065
O7 0.00519 0.01480 -0.01323
O8 -0.00172 -0.00534 0.00144
O9 -0.01233 0.01588 0.00248
O10 0.00069 -0.00013 0.00169
O11 -0.00052 0.00261 -0.00027
O12 0.01118 0.00044 -0.00203
O13 -0.00934 0.00335 -0.00207
O14 -0.00151 -0.00053 -0.00064
O15 -0.00404 -0.00894 -0.01256
O16 -0.00078 -0.00582 -0.00597
O17 -0.01786 -0.00493 0.00190
O18 -0.00019 0.00145 0.00001
O19 0.00120 -0.00244 0.00042
O20 -0.00383 0.00181 -0.00733
O21 -0.00875 -0.00289 -0.00119
O22 -0.00001 -0.00193 -0.00135
O23 0.01558 -0.00065 0.00176
O24 -0.00503 0.00173 0.00122
O25 0.32247 0.12560 -0.00114
O26 -0.00053 0.00096 0.00205
O27 0.00074 -0.00734 0.00894
O28 -0.00039 0.00588 0.00049
O29 0.09093 0.01170 -0.01304
O30 0.00011 0.00107 -0.00096
O31 -0.01098 0.00388 0.01153
O32 -0.00091 0.00546 0.00896
O33 0.32885 -0.14354 0.00726
O34 0.00105 -0.00248 -0.00258
O35 -0.00937 -0.00324 -0.00075
O36 0.00175 -0.00134 -0.00078
Mg1 -0.00238 0.00115 -0.00027
Mg2 -0.00623 0.02829 -0.01691
Mg3 0.00053 -0.00130 -0.00071
Mg4 0.00247 0.00099 0.00346
Mg5 0.03720 0.00662 0.01722
Mg6 0.00399 0.00114 -0.00036
Mg7 0.00135 0.00083 0.00055
Mg8 -0.00041 -0.00218 -0.00077
Mg9 -0.00658 0.00034 -0.00037
Ga1 -0.01281 0.00147 0.00113
Ga2 -0.00093 -0.05064 -0.03150
Ga3 0.06227 -0.01474 0.03346
Ga4 -0.00632 -0.02543 -0.00185
Ga5 0.00826 -0.00249 0.00138
Ga6 -0.00237 0.02372 0.00076

B10 moved by -0.01500 0.00000 0.00000
B1 -0.00124 0.01355 0.00151
B2 -0.01636 0.00538 -0.00034
B3 0.00149 -0.00084 0.00037
B4 0.00431 0.00802 -0.00993
B5 0.00885 -0.00781 -0.01013
B6 -0.01663 -0.00535 0.00100
B7 0.00050 0.00137 0.00174
B8 -0.01131 0.00399 0.01020
B9 -0.01429 -0.00577 0.00856
B10 0.81757 0.02078 -0.00251
B11 -0.00118 -0.00085 -0.00242
B12 -0.00001 -0.00851 0.00010
O1 0.00811 0.00733 -0.00135
O2 -0.00120 0.00091 0.00176
O3 0.00359 -0.00591 -0.00110
O4 0.00405 0.00389 -0.00851
O5 -0.00658 -0.01166 0.00133
O6 -0.00100 0.00088 0.00007
O7 -0.00246 -0.01062 0.01105
O8 0.00033 0.00256 0.00029
O9 0.00968 -0.01358 -0.00272
O10 0.00064 -0.00266 -0.00269
O11 -0.00228 -0.00263 -0.00029
O12 -0.00820 -0.00012 0.00400
O13 0.01275 -0.00262 0.00225
O14 -0.00134 -0.00007 -0.00066
O15 0.00606 0.00706 0.01198
O16 -0.00133 0.00845 0.00790
O17 0.01835 0.00289 -0.00327
O18 0.00143 0.00111 -0.00096
O19 -0.00176 0.00515 0.00048
O20 0.00272 -0.00467 0.00899
O21 0.00700 0.00306 -0.00057
O22 0.00169 -0.00066 0.00004
O23 -0.01944 -0.00001 -0.00288
O24 0.00803 -0.00102 0.00061
O25 -0.35451 -0.14323 -0.00099
O26 -0.00208 -0.00055 -0.00275
O27 0.00201 0.00425 -0.01003
O28 -0.00107 -0.00275 0.00118
O29 -0.09294 -0.01840 0.01344
O30 0.00172 0.00126 0.00016
O31 0.01175 -0.00044 -0.01221
O32 -0.00088 -0.00829 -0.00755
O33 -0.30396 0.12419 -0.00910
O34 -0.00033 -0.00019 0.00202
O35 0.00735 0.00110 0.00202
O36 0.00133 0.00101 0.00211
Mg1 0.00222 -0.00134 0.00140
Mg2 0.00578 -0.02903 0.01526
Mg3 -0.00095 0.00086 -0.00093
Mg4 -0.00184 -0.00093 -0.00220
Mg5 -0.03613 -0.00694 -0.01820
Mg6 -0.00423 -0.00081 -0.00045
Mg7 -0.00134 -0.00018 0.00058
Mg8 0.00029 0.00284 0.00262
Mg9 0.00683 -0.00076 -0.00082
Ga1 0.01191 -0.00147 0.00100
Ga2 0.00031 0.04866 0.03222
Ga3 -0.06504 0.01181 -0.03278
Ga4 0.00678 0.02624 -0.00085
Ga5 -0.00790 0.00187 0.00088
Ga6 0.00440 -0.01981 0.00011

B10 moved by 0.00750 0.01299 0.00000
B1 -0.00904 -0.00452 -0.00942
B2 0.01059 0.01313 0.00071
B3 -0.00046 0.00160 -0.00184
B4 -0.00801 0.00444 -0.00021
B5 0.00203 0.01428 0.00854
B6 0.00598 0.01800 0.00003
B7 -0.00154 -0.00050 0.00083
B8 0.00251 -0.00991 -0.01065
B9 0.00980 -0.00514 0.00222
B10 -0.38907 -0.62690 -0.01446
B11 0.00110 -0.00086 0.00230
B12 0.01100 0.00719 0.00859
O1 -0.01335 -0.00372 -0.00037
O2 -0.00269 0.00072 -0.00307
O3 0.00445 -0.00072 0.00077
O4 -0.00483 0.00099 0.00953
O5 0.00324 -0.01098 -0.00167
O6 0.00128 0.00060 0.00123
O7 0.00955 0.01686 -0.00459
O8 -0.00584 -0.00651 0.00065
O9 0.00060 0.01218 0.00433
O10 0.00157 -0.00010 -0.00101
O11 0.00208 -0.00664 0.01013
O12 0.00774 -0.00346 0.00764
O13 0.00140 -0.01320 0.00256
O14 -0.00103 -0.00139 -0.00067
O15 -0.00632 -0.00915 -0.01183
O16 -0.00608 0.00349 -0.00823
O17 -0.01138 -0.01217 0.00195
O18 0.00074 0.00100 -0.00079
O19 -0.00225 -0.00652 0.00185
O20 0.00119 -0.00143 0.00118
O21 -0.00694 -0.01655 -0.00283
O22 0.00011 -0.00185 -0.00174
O23 0.00275 -0.00360 -0.00953
O24 -0.00060 0.00288 0.00165
O25 0.26536 0.19789 -0.00973
O26 -0.00015 0.00041 0.00114
O27 -0.00563 0.00639 0.00770
O28 0.00251 -0.00111 0.00004
O29 0.05389 0.29340 0.00599
O30 0.00061 0.00228 -0.00346
O31 -0.00113 0.00276 -0.00055
O32 0.00671 0.01058 -0.00007
O33 0.03590 0.07907 0.00948
O34 0.00017 -0.00202 -0.00032
O35 -0.00584 -0.00020 -0.00052
O36 -0.00077 -0.00720 -0.01184
Mg1 0.00032 0.00219 -0.00170
Mg2 0.01206 0.03554 -0.01976
Mg3 0.00082 -0.00005 -0.00029
Mg4 0.00241 -0.00154 0.00283
Mg5 0.01427 -0.01103 0.00055
Mg6 0.00114 0.00476 0.00025
Mg7 0.00002 0.00167 0.00095
Mg8 -0.00241 -0.00075 0.00306
Mg9 -0.00312 -0.00609 -0.00027
Ga1 -0.00708 -0.00887 0.00274
Ga2 -0.02210 0.01074 0.00075
Ga3 0.04306 -0.02674 0.03090
Ga4 -0.04644 0.01941 0.02608
Ga5 0.00580 0.00494 0.00201
Ga6 0.03937 0.04203 -0.02971

B10 moved by -0.00750 -0.01299 0.00000
B1 0.00910 0.00443 0.00930
B2 -0.01053 -0.01288 -0.00019
B3 0.00062 -0.00114 0.00183
B4 0.00779 -0.00480 -0.00044
B5 -0.00234 -0.01453 -0.00824
B6 -0.00622 -0.01821 0.00098
B7 0.00184 0.00083 -0.00076
B8 -0.00237 0.00947 0.01017
B9 -0.00989 0.00451 -0.00176
B10 0.42394 0.60484 0.01397
B11 -0.00116 0.00098 -0.00218
B12 -0.01060 -0.00700 -0.00909
O1 0.01552 0.00599 -0.00091
O2 -0.00007 -0.00045 0.00224
O3 -0.00219 -0.00005 0.00017
O4 0.00334 0.00167 -0.00782
O5 -0.00222 0.00849 0.00019
O6 0.00014 0.00160 -0.00182
O7 -0.00675 -0.01259 0.00243
O8 0.00442 0.00374 0.00106
O9 -0.00318 -0.00985 -0.00455
O10 -0.00024 -0.00269 0.00000
O11 -0.00482 0.00654 -0.01057
O12 -0.00484 0.00375 -0.00566
O13 0.00203 0.01389 -0.00237
O14 -0.00183 0.00079 -0.00063
O15 0.00838 0.00724 0.01126
O16 0.00388 -0.00071 0.01013
O17 0.01192 0.00998 -0.00333
O18 0.00051 0.00156 -0.00015
O19 0.00168 0.00923 -0.00092
O20 -0.00229 -0.00151 0.00057
O21 0.00529 0.01667 0.00106
O22 0.00156 -0.00075 0.00041
O23 -0.00675 0.00290 0.00837
O24 0.00362 -0.00216 0.00020
O25 -0.29536 -0.20837 0.00769
O26 -0.00245 -0.00001 -0.00185
O27 0.00828 -0.00928 -0.00884
O28 -0.00396 0.00423 0.00163
O29 -0.05597 -0.26542 -0.00381
O30 0.00124 0.00006 0.00264
O31 0.00199 0.00064 -0.00025
O32 -0.00841 -0.01332 0.00144
O33 -0.04165 -0.07623 -0.01106
O34 0.00054 -0.00064 -0.00023
O35 0.00383 -0.00192 0.00179
O36 0.00384 0.00681 0.01304
Mg1 -0.00047 -0.00237 0.00284
Mg2 -0.01274 -0.03656 0.01838
Mg3 -0.00122 -0.00040 -0.00134
Mg4 -0.00178 0.00158 -0.00159
Mg5 -0.01376 0.01047 -0.00188
Mg6 -0.00141 -0.00438 -0.00106
Mg7 -0.00001 -0.00103 0.00018
Mg8 0.00227 0.00139 -0.00118
Mg9 0.00338 0.00563 -0.00093
Ga1 0.00621 0.00886 -0.00059
Ga2 0.02159 -0.01204 0.00019
Ga3 -0.04539 0.02391 -0.02993
Ga4 0.04628 -0.01840 -0.02860
Ga5 -0.00548 -0.00547 0.00027
Ga6 -0.03665 -0.03758 0.03012

B10 moved by 0.00561 0.00324 0.01353
B1 -0.00310 -0.01341 -0.00284
B2 0.00679 0.00255 -0.00005
B3 -0.00037 -0.00073 0.00123
B4 0.00236 -0.00364 0.00187
B5 0.00582 0.00885 0.00517
B6 0.00516 0.00612 -0.00023
B7 -0.00167 0.00044 0.00152
B8 -0.00133 -0.00721 -0.00540
B9 -0.00064 0.00502 -0.00133
B10 -0.29755 -0.16890 -0.23165
B11 0.00188 0.00096 0.00312
B12 0.00228 0.01090 0.00213
O1 -0.00467 -0.00179 0.00141
O2 -0.00308 -0.00051 -0.00453
O3 0.00066 0.00289 0.00164
O4 -0.00207 0.00188 0.00598
O5 0.00284 -0.00144 0.00026
O6 0.00149 0.00244 -0.00285
O7 0.00152 0.01319 -0.00600
O8 -0.00279 -0.00513 0.00075
O9 -0.00321 0.00777 0.00344
O10 0.00198 -0.00154 -0.00282
O11 0.00170 0.00001 0.00426
O12 0.00304 0.00328 -0.00069
O13 -0.00109 -0.00223 0.00011
O14 -0.00117 -0.00036 -0.00230
O15 -0.00380 -0.00379 -0.00430
O16 -0.00471 -0.00398 -0.00622
O17 -0.00660 -0.00501 0.00053
O18 0.00054 0.00094 -0.00213
O19 -0.00169 -0.00305 0.00144
O20 -0.00267 -0.00056 -0.00051
O21 -0.00480 -0.00631 -0.00160
O22 0.00013 -0.00156 -0.00279
O23 0.00162 -0.00508 -0.00278
O24 0.00061 0.00157 0.00100
O25 0.15849 0.07525 0.06961
O26 0.00004 0.00028 -0.00104
O27 0.00432 -0.00111 0.00344
O28 -0.00054 0.00279 0.00067
O29 0.02224 0.08203 0.06948
O30 0.00013 0.00074 -0.00307
O31 -0.00319 0.00041 0.00463
O32 0.00510 0.00244 0.00103
O33 0.08923 -0.00215 0.07473
O34 0.00021 -0.00100 -0.00261
O35 -0.00252 -0.00176 0.00065
O36 0.00229 -0.00324 -0.00104
Mg1 -0.00158 0.00003 0.00274
Mg2 -0.00412 0.01012 -0.01220
Mg3 0.00032 -0.00047 0.00153
Mg4 0.00268 -0.00064 0.00491
Mg5 0.02068 -0.00341 0.00145
Mg6 0.00126 0.00148 0.00143
Mg7 0.00042 0.00075 0.00221
Mg8 -0.00092 0.00073 0.00394
Mg9 -0.00249 -0.00170 0.01138
Ga1 -0.00545 -0.00177 0.02037
Ga2 -0.01484 -0.00477 -0.01204
Ga3 0.03517 -0.00614 0.01166
Ga4 -0.01535 0.00934 0.00185
Ga5 0.00359 0.00047 0.00382
Ga6 0.01143 0.00870 -0.01438

B10 moved by -0.00561 -0.00324 -0.01353
B1 0.00327 0.01370 0.00279
B2 -0.00671 -0.00234 0.00059
B3 0.00055 0.00118 -0.00124
B4 -0.00256 0.00315 -0.00254
B5 -0.00641 -0.00929 -0.00476
B6 -0.00529 -0.00639 0.00125
B7 0.00200 -0.00013 -0.00149
B8 0.00147 0.00665 0.00483
B9 0.00060 -0.00564 0.00184
B10 0.30518 0.17068 0.23205
B11 -0.00197 -0.00082 -0.00301
B12 -0.00194 -0.01041 -0.00274
O1 0.00697 0.00409 -0.00269
O2 0.00033 0.00077 0.00372
O3 0.00165 -0.00375 -0.00078
O4 0.00054 0.00081 -0.00414
O5 -0.00176 -0.00114 -0.00181
O6 -0.00009 -0.00025 0.00228
O7 0.00140 -0.00917 0.00383
O8 0.00135 0.00226 0.00104
O9 0.00045 -0.00533 -0.00369
O10 -0.00068 -0.00125 0.00184
O11 -0.00455 -0.00012 -0.00482
O12 -0.00008 -0.00288 0.00272
O13 0.00447 0.00295 0.00008
O14 -0.00170 -0.00023 0.00100
O15 0.00596 0.00192 0.00372
O16 0.00246 0.00652 0.00810
O17 0.00711 0.00286 -0.00195
O18 0.00070 0.00164 0.00122
O19 0.00119 0.00589 -0.00061
O20 0.00152 -0.00232 0.00223
O21 0.00304 0.00643 -0.00019
O22 0.00156 -0.00106 0.00150
O23 -0.00544 0.00462 0.00162
O24 0.00238 -0.00083 0.00091
O25 -0.16345 -0.07642 -0.06859
O26 -0.00264 0.00013 0.00033
O27 -0.00175 -0.00191 -0.00468
O28 -0.00093 0.00037 0.00107
O29 -0.02416 -0.08487 -0.07023
O30 0.00174 0.00158 0.00224
O31 0.00400 0.00300 -0.00542
O32 -0.00674 -0.00520 0.00048
O33 -0.09325 0.00327 -0.07769
O34 0.00050 -0.00165 0.00205
O35 0.00050 -0.00036 0.00055
O36 0.00085 0.00280 0.00233
Mg1 0.00140 -0.00019 -0.00164
Mg2 0.00368 -0.01054 0.01025
Mg3 -0.00070 0.00003 -0.00322
Mg4 -0.00200 0.00065 -0.00365
Mg5 -0.01982 0.00301 -0.00300
Mg6 -0.00149 -0.00110 -0.00228
Mg7 -0.00044 -0.00013 -0.00105
Mg8 0.00077 -0.00007 -0.00208
Mg9 0.00266 0.00122 -0.01231
Ga1 0.00472 0.00184 -0.01871
Ga2 0.01430 0.00321 0.01343
Ga3 -0.03755 0.00325 -0.01003
Ga4 0.01546 -0.00864 -0.00494
Ga5 -0.00329 -0.00105 -0.00150
Ga6 -0.00927 -0.00501 0.01561

B11 moved by 0.01500 0.00000 0.00000
B1 0.00033 0.01359 -0.00102
B2 -0.00003 -0.00164 -0.00135
B3 0.01693 0.00836 -0.00053
B4 0.00039 -0.00009 -0.00011
B5 -0.00989 -0.00609 0.00751
B6 -0.00127 0.00055 0.00069
B7 0.01725 -0.00788 0.00020
B8 0.01078 -0.00106 -0.00049
B9 0.01339 -0.00422 -0.00547
B10 0.00107 0.00068 0.00206
B11 -0.68832 0.03266 -0.00840
B12 -0.02360 -0.00148 0.00045
O1 0.00102 0.00235 0.00111
O2 0.29072 -0.10408 -0.00847
O3 0.00265 -0.00317 0.00172
O4 -0.00254 0.00222 -0.00066
O5 0.00023 -0.00009 -0.00137
O6 -0.01598 -0.01633 0.00034
O7 0.00483 -0.01071 -0.01335
O8 0.00826 -0.00589 0.01154
O9 -0.00097 0.00150 -0.00012
O10 -0.01886 0.00437 0.00158
O11 -0.00311 -0.00478 0.00079
O12 0.00131 -0.00237 0.00068
O13 0.00132 0.00006 -0.00006
O14 -0.01055 0.00483 -0.00091
O15 0.01706 -0.00075 0.00239
O16 0.01251 0.00252 0.00040
O17 0.00089 -0.00170 0.00090
O18 -0.00855 0.00678 -0.00057
O19 0.00148 0.00445 0.00051
O20 -0.00012 0.00038 0.00071
O21 0.00050 -0.00039 -0.00121
O22 0.09361 -0.03775 0.00202
O23 -0.00561 0.00771 -0.01239
O24 -0.00701 0.00522 0.00778
O25 0.00063 0.00102 -0.00258
O26 -0.01683 -0.00511 -0.00211
O27 -0.00618 0.00048 -0.00215
O28 -0.00429 0.00189 0.00150
O29 -0.00103 -0.00305 -0.00143
O30 0.22755 0.09316 0.01401
O31 -0.00891 -0.00028 0.00879
O32 -0.00883 -0.00419 -0.00456
O33 -0.00285 0.00042 -0.00068
O34 0.00765 -0.01513 -0.00102
O35 -0.00323 0.00127 0.01142
O36 0.00618 0.00167 -0.01026
Mg1 -0.00318 0.01966 -0.00230
Mg2 -0.00053 0.00177 -0.00181
Mg3 0.02560 0.00654 -0.02228
Mg4 -0.00637 -0.02821 -0.01374
Mg5 -0.00038 -0.00118 -0.00276
Mg6 0.00167 -0.01014 0.00268
Mg7 0.00166 -0.01420 -0.00339
Mg8 0.03654 -0.00647 0.01746
Mg9 -0.00061 0.01838 0.01722
Ga1 0.05434 0.01286 0.03849
Ga2 0.00797 0.00062 0.00098
Ga3 -0.01123 -0.00287 0.00022
Ga4 0.00331 0.00074 0.00299
Ga5 -0.00022 0.04112 -0.03224
Ga6 0.00144 0.00147 0.00065

B11 moved by -0.01500 0.00000 0.00000
B1 -0.00032 -0.01360 0.00083
B2 0.00009 0.00187 0.00188
B3 -0.01674 -0.00788 0.00054
B4 -0.00067 -0.00033 -0.00050
B5 0.00952 0.00585 -0.00714
B6 0.00117 -0.00082 0.00032
B7 -0.01694 0.00809 -0.00015
B8 -0.01061 0.00053 0.00005
B9 -0.01349 0.00370 0.00592
B10 -0.00125 -0.00059 -0.00095
B11 0.67569 0.00364 0.01084
B12 0.02399 0.00169 -0.00063
O1 0.00124 -0.00007 -0.00243
O2 -0.26287 0.08870 0.00637
O3 -0.00033 0.00244 -0.00070
O4 0.00102 0.00055 0.00231
O5 0.00087 -0.00243 -0.00014
O6 0.01728 0.01841 -0.00094
O7 -0.00196 0.01489 0.01108
O8 -0.00956 0.00303 -0.00980
O9 -0.00172 0.00090 -0.00010
O10 0.02036 -0.00705 -0.00260
O11 0.00037 0.00469 -0.00125
O12 0.00171 0.00269 0.00132
O13 0.00207 0.00066 0.00024
O14 0.00768 -0.00549 -0.00039
O15 -0.01499 -0.00116 -0.00297
O16 -0.01467 0.00014 0.00161
O17 -0.00030 -0.00045 -0.00230
O18 0.00971 -0.00409 -0.00037
O19 -0.00204 -0.00173 0.00038
O20 -0.00102 -0.00329 0.00097
O21 -0.00233 0.00044 -0.00058
O22 -0.09102 0.03216 -0.00308
O23 0.00175 -0.00837 0.01119
O24 0.00999 -0.00448 -0.00592
O25 0.00038 0.00087 0.00057
O26 0.01415 0.00541 0.00141
O27 0.00886 -0.00350 0.00097
O28 0.00284 0.00124 0.00021
O29 -0.00061 -0.00083 0.00197
O30 -0.24513 -0.10765 -0.01615
O31 0.00965 0.00372 -0.00943
O32 0.00712 0.00147 0.00597
O33 0.00031 0.00039 -0.00099
O34 -0.00692 0.01256 0.00044
O35 0.00115 -0.00346 -0.01024
O36 -0.00323 -0.00211 0.01145
Mg1 0.00273 -0.01978 0.00340
Mg2 0.00008 -0.00237 0.00006
Mg3 -0.02574 -0.00700 0.02034
Mg4 0.00702 0.02812 0.01487
Mg5 0.00097 0.00089 0.00143
Mg6 -0.00169 0.01049 -0.00344
Mg7 -0.00141 0.01485 0.00449
Mg8 -0.03714 0.00708 -0.01593
Mg9 0.00078 -0.01891 -0.01842
Ga1 -0.05457 -0.01291 -0.03595
Ga2 -0.00876 -0.00233 -0.00005
Ga3 0.00929 0.00002 0.00092
Ga4 -0.00328 -0.00002 -0.00570
Ga5 0.00051 -0.04187 0.03467
Ga6 0.00099 0.00237 0.00023

B11 moved by 0.00750 0.01299 0.00000
B1 0.00859 0.01073 0.00634
B2 -0.00062 -0.00097 -0.00044
B3 0.00258 0.01832 0.00001
B4 -0.00003 0.00027 -0.00045
B5 -0.01217 0.00666 0.00104
B6 0.00004 0.00138 -0.00108
B7 0.01465 0.01000 0.00050
B8 0.00496 0.00919 -0.00056
B9 0.00299 -0.01007 -0.00626
B10 0.00129 -0.00102 0.00216
B11 -0.30949 -0.65352 0.01971
B12 -0.01294 -0.02539 -0.00213
O1 0.00187 0.00227 0.00041
O2 0.05928 0.06945 0.00406
O3 -0.00014 -0.00789 -0.00612
O4 -0.00206 -0.00874 0.00645
O5 0.00068 -0.00145 -0.00054
O6 -0.00922 -0.00276 -0.00156
O7 -0.00314 0.00179 -0.01136
O8 -0.00062 0.00669 0.01551
O9 -0.00107 0.00166 -0.00118
O10 -0.00699 -0.00519 -0.00064
O11 -0.00622 -0.00561 0.00128
O12 -0.00069 -0.00313 0.00064
O13 0.00104 -0.00098 0.00031
O14 0.01091 -0.00145 -0.00173
O15 0.01385 -0.00415 0.01211
O16 0.00739 0.00790 -0.01126
O17 0.00028 -0.00137 0.00130
O18 -0.00309 -0.01089 -0.00069
O19 0.00273 -0.00281 -0.00021
O20 0.00155 -0.00297 0.00130
O21 -0.00033 -0.00085 0.00093
O22 0.01636 0.33578 -0.02241
O23 0.00048 0.00041 -0.00229
O24 0.00057 -0.00072 0.00227
O25 0.00073 0.00177 -0.00087
O26 -0.01617 -0.01434 -0.00266
O27 -0.00184 0.00130 -0.00107
O28 -0.00202 0.00271 0.00092
O29 -0.00183 -0.00113 -0.00100
O30 0.20041 0.18355 0.00678
O31 -0.00811 0.00152 0.01028
O32 -0.00825 -0.00532 -0.00623
O33 -0.00249 0.00080 -0.00011
O34 0.00630 -0.02380 -0.00077
O35 0.00402 0.00861 0.00169
O36 0.00873 0.01127 0.00298
Mg1 0.02613 0.03139 -0.01660
Mg2 0.00085 0.00212 -0.00475
Mg3 0.01074 -0.00469 -0.00394
Mg4 -0.01827 0.00661 0.00339
Mg5 -0.00165 0.00051 -0.00025
Mg6 -0.01876 0.01162 -0.01876
Mg7 -0.02150 0.01219 0.02059
Mg8 0.01896 -0.02017 0.01489
Mg9 0.00747 0.02486 0.02017
Ga1 0.01851 -0.00975 0.00554
Ga2 0.00256 0.00604 -0.00068
Ga3 -0.00566 -0.01052 -0.00055
Ga4 -0.00023 -0.00165 0.00023
Ga5 0.01612 0.05154 -0.03410
Ga6 0.00199 0.00236 -0.00051

B11 moved by -0.00750 -0.01299 0.00000
B1 -0.00851 -0.01078 -0.00643
B2 0.00068 0.00119 0.00097
B3 -0.00243 -0.01792 -0.00001
B4 -0.00023 -0.00073 -0.00016
B5 0.01198 -0.00684 -0.00070
B6 -0.00015 -0.00164 0.00210
B7 -0.01446 -0.00961 -0.00045
B8 -0.00489 -0.00963 0.00012
B9 -0.00302 0.00962 0.00666
B10 -0.00145 0.00110 -0.00106
B11 0.34717 0.64324 -0.01488
B12 0.01335 0.02559 0.00195
O1 0.00039 0.00002 -0.00171
O2 -0.06436 -0.06839 -0.00484
O3 0.00244 0.00710 0.00703
O4 0.00057 0.01142 -0.00474
O5 0.00043 -0.00108 -0.00096
O6 0.01060 0.00505 0.00095
O7 0.00589 0.00258 0.00909
O8 -0.00082 -0.00938 -0.01376
O9 -0.00161 0.00075 0.00095
O10 0.00850 0.00239 -0.00038
O11 0.00346 0.00554 -0.00174
O12 0.00368 0.00347 0.00137
O13 0.00234 0.00170 -0.00014
O14 -0.01369 0.00082 0.00042
O15 -0.01194 0.00224 -0.01273
O16 -0.00968 -0.00527 0.01325
O17 0.00031 -0.00080 -0.00270
O18 0.00431 0.01352 -0.00024
O19 -0.00331 0.00552 0.00109
O20 -0.00270 0.00005 0.00038
O21 -0.00150 0.00090 -0.00273
O22 -0.02090 -0.30940 0.01793
O23 -0.00432 -0.00117 0.00122
O24 0.00250 0.00139 -0.00048
O25 0.00027 0.00013 -0.00113
O26 0.01356 0.01453 0.00196
O27 0.00451 -0.00430 -0.00009
O28 0.00058 0.00045 0.00077
O29 0.00018 -0.00274 0.00155
O30 -0.22690 -0.20030 -0.00919
O31 0.00887 0.00186 -0.01093
O32 0.00657 0.00257 0.00765
O33 -0.00005 0.00002 -0.00154
O34 -0.00563 0.02131 0.00020
O35 -0.00609 -0.01078 -0.00044
O36 -0.00573 -0.01166 -0.00173
Mg1 -0.02610 -0.03115 0.01737
Mg2 -0.00130 -0.00272 0.00298
Mg3 -0.01126 0.00407 0.00234
Mg4 0.01912 -0.00638 -0.00218
Mg5 0.00226 -0.00080 -0.00108
Mg6 0.01849 -0.01113 0.01786
Mg7 0.02142 -0.01149 -0.01935
Mg8 -0.01924 0.02087 -0.01312
Mg9 -0.00740 -0.02554 -0.02155
Ga1 -0.01959 0.00939 -0.00360
Ga2 -0.00341 -0.00769 0.00160
Ga3 0.00368 0.00769 0.00169
Ga4 0.00025 0.00238 -0.00294
Ga5 -0.01612 -0.05262 0.03685
Ga6 0.00047 0.00145 0.00139

B11 moved by 0.00561 0.00324 0.01353
B1 0.00164 0.01623 0.00152
B2 -0.00146 0.00063 0.00162
B3 0.00508 0.00647 -0.00126
B4 -0.00012 0.00021 0.00010
B5 0.00433 -0.00502 0.00280
B6 -0.00099 -0.00191 0.00194
B7 0.00819 -0.00005 -0.00093
B8 0.00396 0.00167 0.00066
B9 -0.00582 -0.00965 -0.00286
B10 0.00279 0.00095 0.00322
B11 -0.25745 -0.13108 -0.23587
B12 -0.00670 -0.00781 0.02750
O1 0.00228 0.00132 -0.00337
O2 0.08141 0.00102 0.07393
O3 0.00290 -0.00563 -0.00052
O4 -0.00187 0.00020 0.00183
O5 0.00118 -0.00130 -0.00268
O6 -0.00513 -0.00392 0.00206
O7 -0.00347 -0.00703 -0.00929
O8 0.00438 0.00292 0.00416
O9 -0.00113 -0.00012 -0.00291
O10 -0.00546 -0.00096 -0.00021
O11 -0.00421 -0.00450 0.00098
O12 0.00147 -0.00079 0.00077
O13 0.00133 0.00111 -0.00205
O14 -0.00186 0.00106 0.00119
O15 0.00570 0.00566 0.00049
O16 0.00513 -0.00146 -0.00563
O17 0.00153 0.00029 -0.00248
O18 -0.00301 0.00083 -0.00019
O19 -0.00049 0.00389 0.00058
O20 0.00045 -0.00214 0.00081
O21 -0.00071 0.00079 -0.00368
O22 0.02922 0.04264 0.06897
O23 -0.00498 0.00095 -0.00219
O24 0.00009 0.00112 0.00331
O25 -0.00119 0.00132 -0.00390
O26 -0.00954 -0.00490 -0.00164
O27 0.00123 -0.00052 -0.00049
O28 -0.00249 0.00177 0.00068
O29 -0.00172 -0.00307 -0.00395
O30 0.11996 0.06986 0.08314
O31 -0.00328 0.00427 0.00633
O32 -0.00539 -0.00370 -0.00217
O33 -0.00261 -0.00001 -0.00245
O34 0.00383 -0.01091 0.00183
O35 0.00826 0.00271 -0.00079
O36 -0.00090 0.00409 -0.00475
Mg1 0.00213 0.00417 -0.00585
Mg2 -0.00019 -0.00221 0.00242
Mg3 0.00196 0.00304 -0.00853
Mg4 -0.01174 0.00019 -0.00518
Mg5 -0.00306 0.00153 0.00347
Mg6 -0.00223 -0.00635 -0.00405
Mg7 -0.00618 0.00771 -0.00036
Mg8 0.02149 -0.00442 0.00625
Mg9 0.00721 0.01469 0.00737
Ga1 0.02824 -0.00463 0.00360
Ga2 0.00237 0.00140 0.00345
Ga3 -0.00442 -0.00385 0.01709
Ga4 0.00478 0.00189 0.00664
Ga5 -0.00596 0.01756 -0.02486
Ga6 0.00122 0.00177 0.00437

B11 moved by -0.00561 -0.00324 -0.01353
B1 -0.00160 -0.01579 -0.00171
B2 0.00153 -0.00038 -0.00108
B3 -0.00490 -0.00603 0.00122
B4 -0.00016 -0.00065 -0.00064
B5 -0.00441 0.00471 -0.00252
B6 0.00086 0.00166 -0.00092
B7 -0.00794 0.00036 0.00096
B8 -0.00388 -0.00219 -0.00106
B9 0.00561 0.00897 0.00314
B10 -0.00293 -0.00093 -0.00211
B11 0.26365 0.13883 0.23644
B12 0.00732 0.00829 -0.02841
O1 -0.00003 0.00095 0.00208
O2 -0.08432 -0.00113 -0.07619
O3 -0.00052 0.00474 0.00151
O4 0.00037 0.00255 -0.00025
O5 -0.00008 -0.00124 0.00116
O6 0.00662 0.00620 -0.00258
O7 0.00602 0.01099 0.00689
O8 -0.00590 -0.00582 -0.00263
O9 -0.00154 0.00250 0.00264
O10 0.00693 -0.00181 -0.00077
O11 0.00138 0.00428 -0.00133
O12 0.00154 0.00112 0.00114
O13 0.00208 -0.00041 0.00224
O14 -0.00111 -0.00163 -0.00252
O15 -0.00371 -0.00729 -0.00105
O16 -0.00742 0.00422 0.00760
O17 -0.00093 -0.00245 0.00106
O18 0.00423 0.00183 -0.00074
O19 -0.00013 -0.00111 0.00039
O20 -0.00161 -0.00074 0.00078
O21 -0.00111 -0.00074 0.00189
O22 -0.02756 -0.04791 -0.07084
O23 0.00105 -0.00164 0.00110
O24 0.00293 -0.00042 -0.00158
O25 0.00219 0.00061 0.00185
O26 0.00688 0.00517 0.00092
O27 0.00147 -0.00245 -0.00058
O28 0.00108 0.00137 0.00093
O29 0.00007 -0.00079 0.00449
O30 -0.12400 -0.07203 -0.08189
O31 0.00398 -0.00082 -0.00683
O32 0.00376 0.00101 0.00352
O33 0.00004 0.00086 0.00082
O34 -0.00311 0.00818 -0.00239
O35 -0.01005 -0.00483 0.00207
O36 0.00397 -0.00454 0.00587
Mg1 -0.00251 -0.00450 0.00718
Mg2 -0.00025 0.00166 -0.00414
Mg3 -0.00249 -0.00359 0.00720
Mg4 0.01251 0.00001 0.00676
Mg5 0.00375 -0.00188 -0.00482
Mg6 0.00215 0.00680 0.00354
Mg7 0.00621 -0.00710 0.00114
Mg8 -0.02184 0.00506 -0.00413
Mg9 -0.00712 -0.01533 -0.00831
Ga1 -0.02875 0.00434 -0.00208
Ga2 -0.00316 -0.00303 -0.00259
Ga3 0.00234 0.00094 -0.01558
Ga4 -0.00490 -0.00118 -0.00932
Ga5 0.00620 -0.01791 0.02663
Ga6 0.00125 0.00206 -0.00357

B12 moved by 0.01500 0.00000 0.00000
B1 0.00108 0.00097 0.00158
B2 0.01354 -0.00177 -0.00565
B3 0.01104 0.00042 -0.00030
B4 0.01600 -0.00728 -0.00050
B5 -0.00162 0.00031 0.00095
B6 -0.00749 -0.00709 0.00687
B7 0.00096 0.00006 0.00025
B8 0.01740 0.00627 -0.00059
B9 -0.00023 -0.00215 -0.00122
B10 0.00009 0.01241 -0.00011
B11 -0.02382 -0.00139 0.00232
B12 -0.70729 -0.05532 -0.02389
O1 -0.00122 0.00317 0.01051
O2 0.00281 0.00306 -0.01333
O3 -0.00024 -0.00067 0.00021
O4 0.00429 -0.01020 0.00197
O5 -0.00652 -0.00410 0.00552
O6 -0.00809 -0.00242 -0.00611
O7 0.00130 0.00083 -0.00329
O8 0.29210 0.14934 0.01721
O9 -0.00830 0.00262 -0.00160
O10 -0.00319 -0.00082 0.00004
O11 -0.00145 -0.00009 -0.00207
O12 -0.01148 -0.00328 0.00105
O13 -0.00256 0.00771 -0.01093
O14 -0.00979 0.00419 0.00605
O15 0.00291 -0.00112 -0.00077
O16 0.09146 -0.02232 0.00293
O17 0.00162 0.00253 -0.00064
O18 0.00098 0.00299 -0.00068
O19 0.00046 0.00075 0.00154
O20 -0.00882 0.00380 0.00112
O21 0.01026 0.00024 -0.00166
O22 0.01581 -0.00102 -0.00329
O23 -0.00227 -0.00028 -0.00135
O24 -0.00892 0.00711 0.00115
O25 -0.00133 -0.00315 -0.00038
O26 -0.00192 -0.00212 -0.00096
O27 0.00172 -0.00129 -0.00088
O28 -0.02106 0.00671 0.00340
O29 0.00278 -0.01344 -0.01181
O30 0.00847 -0.00341 0.00945
O31 0.00003 0.00281 -0.00097
O32 -0.01766 -0.01830 0.00170
O33 0.00015 -0.00196 0.00024
O34 -0.00093 -0.00107 -0.00172
O35 -0.00106 0.00024 0.00192
O36 0.24929 -0.07982 -0.00267
Mg1 0.00028 0.02210 0.01911
Mg2 -0.00066 0.02390 -0.02075
Mg3 0.04122 -0.00721 0.01647
Mg4 0.00183 -0.01194 0.00371
Mg5 0.00138 -0.01496 -0.00514
Mg6 -0.00850 -0.02659 -0.01446
Mg7 -0.00096 -0.00030 -0.00084
Mg8 0.02533 0.00676 -0.02036
Mg9 -0.00214 0.01980 -0.00405
Ga1 0.00354 0.00035 0.00670
Ga2 0.00738 0.00017 0.00191
Ga3 -0.00039 -0.00234 0.00167
Ga4 0.05210 0.01301 0.03440
Ga5 -0.00014 0.00286 0.00027
Ga6 -0.00956 0.00168 0.00074

B12 moved by -0.01500 0.00000 0.00000
B1 -0.00099 -0.00104 -0.00173
B2 -0.01346 0.00200 0.00613
B3 -0.01091 0.00011 0.00029
B4 -0.01629 0.00695 -0.00008
B5 0.00132 -0.00054 -0.00058
B6 0.00745 0.00680 -0.00586
B7 -0.00066 0.00025 -0.00017
B8 -0.01728 -0.00674 0.00013
B9 0.00015 0.00164 0.00161
B10 -0.00019 -0.01237 0.00126
B11 0.02377 0.00149 -0.00259
B12 0.71704 0.01762 0.02021
O1 0.00353 -0.00084 -0.01174
O2 -0.00547 -0.00275 0.01251
O3 0.00252 -0.00009 0.00073
O4 -0.00580 0.01280 -0.00025
O5 0.00761 0.00155 -0.00702
O6 0.00951 0.00459 0.00554
O7 0.00149 0.00345 0.00109
O8 -0.27175 -0.13260 -0.01302
O9 0.00563 -0.00021 0.00140
O10 0.00453 -0.00196 -0.00109
O11 -0.00132 -0.00001 0.00164
O12 0.01452 0.00367 0.00091
O13 0.00594 -0.00701 0.01110
O14 0.00697 -0.00482 -0.00736
O15 -0.00088 -0.00075 0.00021
O16 -0.09442 0.02806 -0.00120
O17 -0.00103 -0.00466 -0.00075
O18 0.00028 -0.00043 -0.00028
O19 -0.00102 0.00198 -0.00063
O20 0.00778 -0.00683 0.00054
O21 -0.01212 -0.00015 -0.00013
O22 -0.01418 -0.00153 0.00191
O23 -0.00160 -0.00041 0.00015
O24 0.01193 -0.00633 0.00070
O25 0.00232 0.00504 -0.00162
O26 -0.00070 0.00254 0.00025
O27 0.00098 -0.00172 -0.00026
O28 0.01941 -0.00366 -0.00171
O29 -0.00450 0.00965 0.01241
O30 -0.00674 0.00579 -0.01025
O31 0.00073 0.00060 0.00031
O32 0.01606 0.01566 -0.00026
O33 -0.00272 0.00274 -0.00198
O34 0.00163 -0.00167 0.00124
O35 -0.00097 -0.00238 -0.00065
O36 -0.27610 0.09413 0.00469
Mg1 -0.00035 -0.02219 -0.01788
Mg2 0.00024 -0.02440 0.01888
Mg3 -0.04115 0.00682 -0.01776
Mg4 -0.00143 0.01201 -0.00248
Mg5 -0.00104 0.01466 0.00383
Mg6 0.00825 0.02709 0.01376
Mg7 0.00097 0.00094 0.00198
Mg8 -0.02576 -0.00609 0.02251
Mg9 0.00267 -0.02032 0.00297
Ga1 -0.00444 -0.00036 -0.00467
Ga2 -0.00818 -0.00180 -0.00100
Ga3 -0.00157 -0.00052 -0.00049
Ga4 -0.05269 -0.01223 -0.03758
Ga5 0.00053 -0.00343 0.00198
Ga6 0.01196 0.00217 0.00020

B12 moved by 0.00750 0.01299 0.00000
B1 0.00149 -0.00055 0.00173
B2 0.00385 -0.00733 -0.00637
B3 0.00549 0.00984 -0.00014
B4 0.01298 0.01066 -0.00007
B5 -0.00038 0.00139 -0.00090
B6 -0.01023 0.00516 0.00127
B7 0.00073 0.00032 0.00017
B8 0.00330 0.01653 -0.00081
B9 -0.00086 -0.00162 -0.00032
B10 0.00745 0.00903 0.00665
B11 -0.01330 -0.02536 -0.00015
B12 -0.40771 -0.67360 -0.00707
O1 0.00565 0.01012 0.00116
O2 0.00541 0.01291 -0.00123
O3 0.00006 -0.00037 0.00070
O4 0.00399 -0.01999 0.00140
O5 -0.00519 -0.00213 0.00684
O6 -0.00751 -0.00350 -0.00769
O7 0.00048 0.00269 -0.00298
O8 0.28203 0.24920 0.01658
O9 -0.00429 0.00343 -0.00057
O10 -0.00100 0.00004 -0.00060
O11 -0.00144 0.00019 -0.00002
O12 -0.01093 -0.01399 0.00078
O13 0.00340 0.00100 -0.00163
O14 -0.00254 -0.00149 0.00082
O15 0.00218 -0.00158 0.00130
O16 0.02747 0.30202 -0.01210
O17 0.00285 -0.00442 -0.00142
O18 0.00267 -0.00017 -0.00022
O19 -0.00019 0.00093 0.00210
O20 -0.00303 -0.01395 0.00104
O21 0.00883 -0.00221 0.00905
O22 0.01048 0.00426 -0.01455
O23 -0.00257 -0.00135 -0.00102
O24 0.01224 0.00120 0.00051
O25 -0.00404 -0.00339 -0.00020
O26 -0.00399 -0.00277 -0.00094
O27 0.00162 -0.00107 -0.00191
O28 -0.00861 -0.00295 0.00112
O29 -0.00454 -0.00142 -0.00962
O30 0.00111 0.00759 0.01360
O31 0.00033 0.00162 -0.00010
O32 -0.01106 -0.00495 -0.00006
O33 -0.00231 -0.00627 -0.00738
O34 -0.00101 -0.01054 0.00565
O35 -0.00021 0.00022 0.00122
O36 0.06503 0.06896 0.00666
Mg1 0.00886 0.02924 0.02219
Mg2 0.01064 0.03192 -0.02381
Mg3 0.02295 -0.02020 0.01324
Mg4 -0.01904 0.00972 -0.01759
Mg5 -0.02122 0.01049 0.01865
Mg6 -0.02067 0.00808 0.00218
Mg7 -0.00217 0.00140 0.00172
Mg8 0.01094 -0.00402 -0.00282
Mg9 0.02676 0.03065 -0.01750
Ga1 0.00010 -0.00202 0.00425
Ga2 0.00210 0.00538 0.00044
Ga3 0.00025 -0.00153 0.00060
Ga4 0.01830 -0.00837 0.00245
Ga5 0.00196 0.00317 -0.00402
Ga6 -0.00390 -0.00625 -0.00023

B12 moved by -0.00750 -0.01299 0.00000
B1 -0.00141 0.00049 -0.00187
B2 -0.00383 0.00750 0.00690
B3 -0.00527 -0.00940 0.00013
B4 -0.01314 -0.01118 -0.00051
B5 0.00009 -0.00164 0.00127
B6 0.01002 -0.00549 -0.00023
B7 -0.00045 0.00003 -0.00008
B8 -0.00315 -0.01691 0.00035
B9 0.00079 0.00112 0.00071
B10 -0.00761 -0.00894 -0.00560
B11 0.01324 0.02548 -0.00012
B12 0.36746 0.68214 0.00060
O1 -0.00334 -0.00781 -0.00246
O2 -0.00812 -0.01263 0.00034
O3 0.00222 -0.00040 0.00023
O4 -0.00544 0.02246 0.00031
O5 0.00627 -0.00036 -0.00833
O6 0.00890 0.00570 0.00712
O7 0.00232 0.00159 0.00078
O8 -0.25085 -0.23046 -0.01171
O9 0.00162 -0.00104 0.00035
O10 0.00233 -0.00285 -0.00042
O11 -0.00133 -0.00028 -0.00042
O12 0.01387 0.01448 0.00118
O13 -0.00005 -0.00020 0.00169
O14 -0.00037 0.00093 -0.00207
O15 -0.00015 -0.00030 -0.00185
O16 -0.02430 -0.32855 0.01670
O17 -0.00223 0.00229 0.00003
O18 -0.00140 0.00274 -0.00075
O19 -0.00038 0.00182 -0.00120
O20 0.00194 0.01098 0.00061
O21 -0.01053 0.00230 -0.01078
O22 -0.00870 -0.00679 0.01318
O23 -0.00130 0.00067 -0.00017
O24 -0.00931 -0.00046 0.00135
O25 0.00504 0.00526 -0.00178
O26 0.00140 0.00316 0.00021
O27 0.00107 -0.00195 0.00077
O28 0.00696 0.00611 0.00058
O29 0.00293 -0.00256 0.01021
O30 0.00073 -0.00536 -0.01441
O31 0.00042 0.00179 -0.00056
O32 0.00938 0.00210 0.00151
O33 -0.00025 0.00710 0.00574
O34 0.00170 0.00788 -0.00618
O35 -0.00181 -0.00237 0.00002
O36 -0.06000 -0.07006 -0.00549
Mg1 -0.00881 -0.02916 -0.02074
Mg2 -0.01086 -0.03219 0.02169
Mg3 -0.02321 0.01969 -0.01478
Mg4 0.01970 -0.00978 0.01893
Mg5 0.02189 -0.01084 -0.02009
Mg6 0.02020 -0.00788 -0.00294
Mg7 0.00216 -0.00076 -0.00059
Mg8 -0.01098 0.00484 0.00465
Mg9 -0.02670 -0.03152 0.01672
Ga1 -0.00098 0.00201 -0.00222
Ga2 -0.00285 -0.00707 0.00050
Ga3 -0.00223 -0.00129 0.00059
Ga4 -0.01807 0.00944 -0.00505
Ga5 -0.00158 -0.00373 0.00630
Ga6 0.00634 0.01006 0.00117

B12 moved by 0.00561 0.00324 0.01353
B1 0.00245 0.00112 0.00264
B2 -0.00456 -0.00738 -0.00301
B3 0.00447 0.00266 0.00087
B4 0.00765 0.00037 -0.00129
B5 -0.00105 -0.00218 0.00204
B6 0.00530 -0.00614 0.00236
B7 0.00053 0.00044 0.00045
B8 0.00556 0.00565 -0.00144
B9 -0.00144 0.00035 0.00153
B10 0.00148 0.01457 0.00226
B11 -0.00891 -0.00920 0.02919
B12 -0.29759 -0.17473 -0.25008
O1 0.00952 0.00462 -0.00148
O2 -0.00347 0.00489 -0.00660
O3 0.00010 -0.00110 -0.00146
O4 0.00191 -0.00770 0.00351
O5 -0.00103 0.00073 0.00304
O6 -0.00440 -0.00166 -0.00356
O7 0.00057 0.00092 -0.00547
O8 0.15666 0.10453 0.08126
O9 -0.00152 0.00183 -0.00004
O10 -0.00139 -0.00102 -0.00066
O11 -0.00292 0.00041 -0.00324
O12 -0.00529 -0.00423 0.00107
O13 -0.00182 0.00151 -0.00138
O14 -0.00308 0.00047 0.00186
O15 0.00107 -0.00007 -0.00333
O16 0.02855 0.05621 0.07342
O17 0.00000 0.00185 -0.00059
O18 0.00153 0.00058 -0.00054
O19 0.00098 0.00268 -0.00151
O20 -0.00370 -0.00223 0.00111
O21 -0.00020 0.00616 -0.00343
O22 0.00796 -0.00385 -0.00772
O23 -0.00239 0.00066 -0.00310
O24 0.00045 0.00274 0.00304
O25 -0.00250 -0.00316 -0.00053
O26 -0.00174 -0.00064 -0.00092
O27 0.00159 -0.00285 -0.00337
O28 -0.00758 0.00160 0.00117
O29 -0.00513 -0.00988 -0.00792
O30 0.00584 0.00607 0.00262
O31 0.00122 0.00156 -0.00250
O32 -0.00722 -0.00647 0.00285
O33 0.00026 -0.00416 -0.00184
O34 -0.00070 -0.00256 0.00084
O35 0.00008 -0.00077 -0.00212
O36 0.08404 0.00198 0.07959
Mg1 0.00776 0.01797 0.00993
Mg2 -0.00395 0.00837 -0.01592
Mg3 0.02455 -0.00565 0.00532
Mg4 -0.00232 -0.00759 -0.00312
Mg5 -0.00598 0.00686 -0.00135
Mg6 -0.01326 0.00067 -0.00652
Mg7 -0.00353 0.00217 0.00487
Mg8 0.00266 0.00336 -0.00691
Mg9 0.00290 0.00502 -0.00703
Ga1 0.00477 0.00141 0.00945
Ga2 0.00189 0.00074 0.00422
Ga3 -0.00083 -0.00184 0.00500
Ga4 0.02753 -0.00379 0.00134
Ga5 0.00032 -0.00320 0.00611
Ga6 -0.00264 0.00035 0.01700

B12 moved by -0.00561 -0.00324 -0.01353
B1 -0.00238 -0.00112 -0.00279
B2 0.00473 0.00776 0.00365
B3 -0.00425 -0.00215 -0.00094
B4 -0.00791 -0.00081 0.00073
B5 0.00077 0.00193 -0.00167
B6 -0.00562 0.00596 -0.00126
B7 -0.00024 -0.00011 -0.00043
B8 -0.00543 -0.00608 0.00102
B9 0.00136 -0.00088 -0.00115
B10 -0.00161 -0.01494 -0.00112
B11 0.00862 0.00902 -0.02869
B12 0.29047 0.16633 0.24943
O1 -0.00748 -0.00236 0.00015
O2 0.00068 -0.00457 0.00586
O3 0.00220 0.00029 0.00236
O4 -0.00342 0.01042 -0.00177
O5 0.00215 -0.00328 -0.00467
O6 0.00574 0.00380 0.00304
O7 0.00224 0.00334 0.00327
O8 -0.15053 -0.10163 -0.08195
O9 -0.00117 0.00054 -0.00026
O10 0.00268 -0.00178 -0.00028
O11 0.00015 -0.00054 0.00286
O12 0.00833 0.00466 0.00093
O13 0.00526 -0.00078 0.00145
O14 0.00021 -0.00105 -0.00305
O15 0.00097 -0.00180 0.00279
O16 -0.03066 -0.05118 -0.07074
O17 0.00064 -0.00406 -0.00087
O18 -0.00025 0.00196 -0.00033
O19 -0.00156 0.00006 0.00244
O20 0.00262 -0.00076 0.00054
O21 -0.00154 -0.00631 0.00166
O22 -0.00620 0.00120 0.00639
O23 -0.00151 -0.00132 0.00189
O24 0.00266 -0.00205 -0.00117
O25 0.00357 0.00518 -0.00155
O26 -0.00087 0.00105 0.00029
O27 0.00109 -0.00014 0.00227
O28 0.00599 0.00153 0.00049
O29 0.00371 0.00628 0.00866
O30 -0.00394 -0.00365 -0.00322
O31 -0.00046 0.00187 0.00185
O32 0.00544 0.00364 -0.00149
O33 -0.00290 0.00508 0.00013
O34 0.00138 -0.00014 -0.00125
O35 -0.00209 -0.00136 0.00336
O36 -0.08121 -0.00188 -0.07703
Mg1 -0.00777 -0.01796 -0.00901
Mg2 0.00358 -0.00910 0.01446
Mg3 -0.02477 0.00523 -0.00725
Mg4 0.00281 0.00757 0.00408
Mg5 0.00656 -0.00714 0.00035
Mg6 0.01290 -0.00044 0.00539
Mg7 0.00343 -0.00147 -0.00372
Mg8 -0.00269 -0.00263 0.00848
Mg9 -0.00245 -0.00532 0.00576
Ga1 -0.00552 -0.00139 -0.00744
Ga2 -0.00269 -0.00243 -0.00324
Ga3 -0.00117 -0.00100 -0.00374
Ga4 -0.02790 0.00477 -0.00357
Ga5 0.00005 0.00259 -0.00393
Ga6 0.00520 0.00354 -0.01645

O1 moved by 0.01500 0.00000 0.00000
B1 -0.00821 -0.00040 0.00185
B2 0.33714 0.14336 0.00865
B3 0.00018 0.00023 -0.00196
B4 -0.00181 -0.00550 -0.00240
B5 0.00133 0.00610 0.00270
B6 -0.01541 0.00518 0.00035
B7 0.00006 -0.00086 -0.00011
B8 -0.00263 0.00455 -0.00341
B9 0.01583 -0.00461 -0.00310
B10 -0.00711 -0.01249 0.00003
B11 -0.00012 0.00098 0.00116
B12 -0.00226 0.00665 0.00850
O1 -0.56161 -0.17362 -0.04385
O2 -0.00207 -0.00008 -0.00130
O3 0.00493 -0.00086 -0.00441
O4 -0.00039 -0.00166 0.00082
O5 0.01932 0.06246 -0.00709
O6 0.00115 0.00068 0.00142
O7 0.00641 0.00091 -0.00413
O8 -0.00515 -0.00561 -0.00326
O9 0.11334 -0.00299 0.00737
O10 0.00051 0.00022 0.00197
O11 0.00334 -0.00020 0.00182
O12 0.00102 0.00238 0.00323
O13 0.01170 0.00396 0.00004
O14 -0.00186 -0.00013 0.00084
O15 0.00167 -0.00336 -0.00034
O16 0.00201 0.00339 -0.00986
O17 0.00234 -0.01378 -0.00114
O18 0.00025 0.00115 0.00028
O19 -0.00584 -0.00890 0.00732
O20 -0.00012 0.00058 0.00080
O21 0.01809 -0.02324 -0.00309
O22 0.00096 -0.00186 -0.00148
O23 -0.00344 0.00113 -0.00360
O24 0.00200 -0.00268 0.00712
O25 0.00769 0.00357 -0.00060
O26 -0.00085 0.00044 0.00022
O27 0.00540 0.01100 0.01730
O28 0.00021 0.00474 0.00572
O29 0.03530 0.00396 -0.00689
O30 0.00154 0.00064 -0.00140
O31 -0.00177 0.00401 -0.00021
O32 0.00321 -0.00284 0.00474
O33 0.00570 0.01637 0.00069
O34 0.00059 -0.00101 0.00025
O35 -0.00824 -0.00749 -0.00927
O36 0.00437 -0.00168 -0.00089
Mg1 -0.00005 0.00114 0.00020
Mg2 0.00922 -0.00018 -0.00269
Mg3 0.00238 -0.00116 -0.00481
Mg4 0.00296 -0.00072 0.00041
Mg5 0.01511 0.00112 -0.00038
Mg6 -0.00024 0.00138 -0.00063
Mg7 0.00303 -0.00053 0.00251
Mg8 -0.00145 -0.00008 -0.00088
Mg9 -0.00271 -0.00159 -0.00037
Ga1 -0.00720 -0.00186 -0.00170
Ga2 -0.01043 -0.01585 0.00944
Ga3 -0.00556 0.01823 0.01306
Ga4 -0.02760 -0.00328 -0.00999
Ga5 -0.00069 0.00054 0.00016
Ga6 0.04455 -0.00997 0.02429

O1 moved by -0.01500 0.00000 0.00000
B1 0.00826 0.00028 -0.00192
B2 -0.30680 -0.12329 -0.00806
B3 -0.00004 0.00021 0.00194
B4 0.00151 0.00499 0.00179
B5 -0.00159 -0.00620 -0.00227
B6 0.01522 -0.00557 0.00067
B7 0.00025 0.00120 0.00017
B8 0.00293 -0.00496 0.00290
B9 -0.01607 0.00400 0.00337
B10 0.00687 0.01277 0.00109
B11 0.00009 -0.00086 -0.00105
B12 0.00250 -0.00647 -0.00917
O1 0.53613 0.15283 0.04698
O2 -0.00070 0.00034 0.00045
O3 -0.00266 0.00011 0.00531
O4 -0.00115 0.00433 0.00092
O5 -0.01861 -0.06446 0.00564
O6 0.00027 0.00153 -0.00201
O7 -0.00358 0.00335 0.00183
O8 0.00383 0.00275 0.00488
O9 -0.11245 0.00532 -0.00740
O10 0.00081 -0.00302 -0.00298
O11 -0.00604 0.00012 -0.00224
O12 0.00197 -0.00204 -0.00123
O13 -0.00826 -0.00311 0.00011
O14 -0.00099 -0.00046 -0.00213
O15 0.00036 0.00146 -0.00023
O16 -0.00411 -0.00075 0.01188
O17 -0.00183 0.01177 -0.00026
O18 0.00099 0.00141 -0.00123
O19 0.00530 0.01143 -0.00630
O20 -0.00098 -0.00344 0.00086
O21 -0.01998 0.02370 0.00136
O22 0.00070 -0.00075 0.00015
O23 -0.00048 -0.00183 0.00237
O24 0.00085 0.00343 -0.00532
O25 -0.00668 -0.00177 -0.00141
O26 -0.00175 -0.00004 -0.00091
O27 -0.00265 -0.01416 -0.01867
O28 -0.00169 -0.00155 -0.00398
O29 -0.03765 -0.00805 0.00753
O30 0.00031 0.00170 0.00061
O31 0.00256 -0.00057 -0.00045
O32 -0.00495 0.00001 -0.00318
O33 -0.00819 -0.01572 -0.00236
O34 0.00013 -0.00165 -0.00079
O35 0.00605 0.00544 0.01069
O36 -0.00127 0.00131 0.00212
Mg1 -0.00009 -0.00130 0.00093
Mg2 -0.00963 -0.00033 0.00090
Mg3 -0.00274 0.00073 0.00319
Mg4 -0.00233 0.00077 0.00086
Mg5 -0.01452 -0.00117 -0.00116
Mg6 -0.00001 -0.00102 -0.00018
Mg7 -0.00299 0.00121 -0.00139
Mg8 0.00130 0.00071 0.00272
Mg9 0.00292 0.00115 -0.00077
Ga1 0.00630 0.00187 0.00375
Ga2 0.00961 0.01412 -0.00849
Ga3 0.00381 -0.02086 -0.01168
Ga4 0.02749 0.00382 0.00706
Ga5 0.00104 -0.00114 0.00211
Ga6 -0.04690 0.01635 -0.02793

O1 moved by 0.00750 0.01299 0.00000
B1 -0.00630 0.00221 0.00054
B2 0.29545 0.21516 -0.00360
B3 0.00011 0.00111 -0.00068
B4 -0.00432 -0.00542 -0.00379
B5 0.00244 -0.00509 0.00284
B6 -0.00367 -0.00875 0.00092
B7 -0.00010 -0.00134 0.00081
B8 0.00269 -0.00003 -0.00190
B9 0.00680 -0.00761 -0.00671
B10 -0.00890 -0.00809 0.00012
B11 0.00097 0.00104 0.00023
B12 0.00069 0.01130 0.00491
O1 -0.43115 -0.37651 0.02763
O2 -0.00218 -0.00024 -0.00164
O3 0.00581 -0.00322 -0.00480
O4 -0.00183 0.00203 0.00092
O5 0.06673 0.09598 -0.01037
O6 0.00126 0.00032 0.00144
O7 0.00440 0.00036 -0.00259
O8 -0.00559 -0.00451 0.00490
O9 0.04866 -0.01887 0.00290
O10 0.00078 -0.00001 0.00055
O11 0.00083 -0.00067 0.00030
O12 0.00210 0.00300 0.00402
O13 0.01003 0.00374 0.00076
O14 -0.00143 -0.00081 0.00013
O15 -0.00163 0.00108 0.00002
O16 0.00349 0.00032 -0.01049
O17 -0.00543 0.01047 -0.00025
O18 0.00075 0.00175 -0.00148
O19 -0.00384 0.00466 -0.00753
O20 0.00119 0.00212 -0.00033
O21 -0.00931 0.00398 -0.00131
O22 0.00029 -0.00204 -0.00030
O23 -0.00124 0.00503 -0.00443
O24 -0.00290 0.00011 -0.00072
O25 0.00590 0.00463 -0.00056
O26 -0.00109 0.00084 -0.00022
O27 0.00818 0.00746 0.01618
O28 0.00108 0.00266 0.00517
O29 0.02452 0.00001 -0.00421
O30 0.00102 0.00115 -0.00107
O31 -0.00032 0.00575 -0.00005
O32 0.00053 -0.00244 0.00284
O33 0.01141 0.02214 0.00222
O34 0.00026 -0.00095 -0.00101
O35 -0.01006 -0.00235 0.00644
O36 0.00297 -0.00251 0.00014
Mg1 0.00021 -0.00006 -0.00019
Mg2 0.00903 -0.00880 -0.00806
Mg3 0.00094 0.00165 -0.00314
Mg4 0.00158 -0.00114 0.00293
Mg5 0.01026 0.03720 -0.01934
Mg6 0.00016 0.00016 -0.00028
Mg7 0.00096 0.00347 0.00315
Mg8 -0.00108 0.00066 -0.00046
Mg9 -0.00210 -0.00224 0.00026
Ga1 -0.00690 -0.00329 -0.00055
Ga2 -0.01739 -0.02071 0.01389
Ga3 0.00426 0.00797 0.00541
Ga4 -0.01684 0.00231 -0.00566
Ga5 0.00122 -0.00163 0.00134
Ga6 0.00564 0.02549 -0.00620

O1 moved by -0.00750 -0.01299 0.00000
B1 0.00629 -0.00229 -0.00067
B2 -0.26427 -0.20169 0.00445
B3 0.00003 -0.00066 0.00064
B4 0.00400 0.00496 0.00311
B5 -0.00265 0.00507 -0.00238
B6 0.00329 0.00850 0.00010
B7 0.00040 0.00168 -0.00074
B8 -0.00249 -0.00041 0.00143
B9 -0.00693 0.00703 0.00725
B10 0.00887 0.00802 0.00098
B11 -0.00101 -0.00092 -0.00012
B12 -0.00041 -0.01118 -0.00537
O1 0.40026 0.36735 -0.03213
O2 -0.00059 0.00051 0.00079
O3 -0.00347 0.00240 0.00565
O4 0.00030 0.00064 0.00080
O5 -0.06344 -0.09539 0.00873
O6 0.00016 0.00188 -0.00202
O7 -0.00158 0.00391 0.00034
O8 0.00415 0.00163 -0.00331
O9 -0.05108 0.02074 -0.00323
O10 0.00055 -0.00279 -0.00156
O11 -0.00353 0.00059 -0.00073
O12 0.00087 -0.00265 -0.00197
O13 -0.00644 -0.00302 -0.00055
O14 -0.00142 0.00022 -0.00142
O15 0.00366 -0.00301 -0.00058
O16 -0.00567 0.00243 0.01252
O17 0.00615 -0.01276 -0.00113
O18 0.00049 0.00080 0.00054
O19 0.00316 -0.00225 0.00858
O20 -0.00229 -0.00502 0.00203
O21 0.00773 -0.00424 -0.00053
O22 0.00138 -0.00056 -0.00104
O23 -0.00273 -0.00571 0.00312
O24 0.00585 0.00064 0.00253
O25 -0.00495 -0.00271 -0.00146
O26 -0.00151 -0.00043 -0.00048
O27 -0.00554 -0.01040 -0.01749
O28 -0.00251 0.00045 -0.00344
O29 -0.02639 -0.00373 0.00476
O30 0.00081 0.00118 0.00028
O31 0.00111 -0.00229 -0.00064
O32 -0.00225 -0.00033 -0.00138
O33 -0.01422 -0.02149 -0.00387
O34 0.00046 -0.00171 0.00048
O35 0.00803 0.00038 -0.00508
O36 0.00012 0.00214 0.00106
Mg1 -0.00035 -0.00009 0.00132
Mg2 -0.00926 0.00826 0.00624
Mg3 -0.00131 -0.00208 0.00149
Mg4 -0.00095 0.00119 -0.00169
Mg5 -0.00972 -0.04101 0.02062
Mg6 -0.00042 0.00022 -0.00053
Mg7 -0.00089 -0.00282 -0.00202
Mg8 0.00092 -0.00002 0.00232
Mg9 0.00234 0.00178 -0.00139
Ga1 0.00599 0.00326 0.00258
Ga2 0.01635 0.01895 -0.01269
Ga3 -0.00612 -0.01074 -0.00412
Ga4 0.01675 -0.00157 0.00292
Ga5 -0.00089 0.00106 0.00091
Ga6 -0.00316 -0.02192 0.00720

O1 moved by 0.00561 0.00324 0.01353
B1 -0.00468 -0.00006 0.00118
B2 0.15346 0.07660 0.07105
B3 -0.00097 0.00080 -0.00315
B4 -0.00087 -0.00239 -0.00139
B5 0.00129 0.01271 0.00375
B6 -0.00690 0.00040 0.00063
B7 -0.00019 -0.00118 -0.00170
B8 -0.00731 0.00398 -0.00099
B9 0.00487 -0.01222 -0.00286
B10 -0.00340 -0.00520 0.00211
B11 0.00180 0.00072 -0.00305
B12 0.00979 0.00065 -0.00080
O1 -0.28017 -0.07994 -0.14661
O2 -0.00152 0.00011 0.00243
O3 0.00308 -0.00148 -0.00335
O4 0.00018 -0.00053 0.00085
O5 0.02281 0.03930 -0.02696
O6 0.00231 0.00064 0.00341
O7 0.00399 0.00101 -0.00287
O8 -0.00617 0.00491 0.01325
O9 0.05093 -0.00648 -0.01605
O10 0.00078 0.00066 0.00390
O11 0.00199 -0.00035 0.00084
O12 0.00194 0.00164 0.00250
O13 0.00685 0.00284 -0.00108
O14 -0.00156 -0.00042 0.00292
O15 0.00230 -0.00375 -0.00072
O16 -0.00657 -0.00115 0.00613
O17 0.00078 -0.00345 -0.00456
O18 0.00032 0.00085 0.00240
O19 -0.00330 -0.02091 0.01497
O20 -0.00055 -0.00206 0.00163
O21 0.00382 -0.00736 -0.00725
O22 -0.00066 -0.00180 0.00267
O23 -0.00474 -0.00104 -0.00315
O24 0.00925 -0.00551 0.01041
O25 0.00377 0.00231 -0.00204
O26 -0.00101 0.00084 0.00156
O27 0.01233 0.01303 0.02055
O28 0.00027 0.00311 0.00314
O29 0.01599 0.00021 -0.00784
O30 0.00023 0.00131 0.00303
O31 -0.00007 0.00785 -0.00098
O32 0.00252 -0.00117 0.00211
O33 0.00325 0.00929 -0.00336
O34 0.00082 -0.00197 0.00243
O35 -0.01383 0.00813 0.01483
O36 -0.00124 0.00033 -0.00033
Mg1 -0.00094 -0.00180 -0.00353
Mg2 0.00403 -0.00667 0.00088
Mg3 -0.00276 -0.00156 -0.00917
Mg4 0.00126 0.00179 -0.00442
Mg5 0.00580 -0.00955 0.01805
Mg6 0.00096 0.00053 -0.00303
Mg7 0.00463 0.00187 -0.00420
Mg8 -0.00020 -0.00015 -0.00314
Mg9 0.00054 0.00036 -0.00328
Ga1 -0.00925 -0.00236 -0.00590
Ga2 -0.00751 -0.01074 0.01080
Ga3 0.00331 0.00666 0.01369
Ga4 -0.01205 -0.00052 -0.00220
Ga5 -0.00058 -0.00100 -0.00300
Ga6 0.03675 -0.01067 0.04489

O1 moved by -0.00561 -0.00324 -0.01353
B1 0.00478 -0.00004 -0.00133
B2 -0.14839 -0.07363 -0.07319
B3 0.00112 -0.00036 0.00316
B4 0.00059 0.00195 0.00083
B5 -0.00156 -0.01298 -0.00342
B6 0.00673 -0.00071 0.00038
B7 0.00047 0.00154 0.00175
B8 0.00738 -0.00441 0.00058
B9 -0.00508 0.01180 0.00324
B10 0.00324 0.00530 -0.00102
B11 -0.00184 -0.00059 0.00317
B12 -0.00937 -0.00042 0.00031
O1 0.28262 0.07738 0.15286
O2 -0.00125 0.00015 -0.00326
O3 -0.00080 0.00072 0.00431
O4 -0.00169 0.00320 0.00084
O5 -0.02184 -0.04183 0.02501
O6 -0.00090 0.00159 -0.00403
O7 -0.00120 0.00328 0.00068
O8 0.00463 -0.00755 -0.01128
O9 -0.05362 0.00867 0.01520
O10 0.00056 -0.00348 -0.00494
O11 -0.00472 0.00025 -0.00123
O12 0.00106 -0.00131 -0.00055
O13 -0.00347 -0.00212 0.00126
O14 -0.00129 -0.00017 -0.00425
O15 -0.00028 0.00188 0.00019
O16 0.00434 0.00382 -0.00419
O17 -0.00021 0.00140 0.00318
O18 0.00093 0.00170 -0.00334
O19 0.00278 0.02397 -0.01432
O20 -0.00058 -0.00084 0.00001
O21 -0.00554 0.00740 0.00551
O22 0.00232 -0.00080 -0.00399
O23 0.00087 0.00036 0.00198
O24 -0.00611 0.00609 -0.00839
O25 -0.00278 -0.00042 0.00004
O26 -0.00157 -0.00044 -0.00225
O27 -0.00998 -0.01645 -0.02233
O28 -0.00172 0.00003 -0.00150
O29 -0.01779 -0.00411 0.00849
O30 0.00160 0.00101 -0.00384
O31 0.00084 -0.00449 0.00035
O32 -0.00422 -0.00156 -0.00072
O33 -0.00582 -0.00854 0.00175
O34 -0.00011 -0.00068 -0.00298
O35 0.01215 -0.01047 -0.01387
O36 0.00426 -0.00071 0.00150
Mg1 0.00077 0.00160 0.00466
Mg2 -0.00448 0.00609 -0.00257
Mg3 0.00232 0.00110 0.00748
Mg4 -0.00061 -0.00171 0.00568
Mg5 -0.00539 0.00912 -0.01951
Mg6 -0.00119 -0.00016 0.00224
Mg7 -0.00465 -0.00124 0.00534
Mg8 0.00005 0.00079 0.00505
Mg9 -0.00030 -0.00080 0.00219
Ga1 0.00847 0.00237 0.00795
Ga2 0.00674 0.00914 -0.01003
Ga3 -0.00518 -0.00953 -0.01264
Ga4 0.01214 0.00127 -0.00039
Ga5 0.00095 0.00045 0.00525
Ga6 -0.03918 0.01712 -0.04705

O2 moved by 0.01500 0.00000 0.00000
B1 0.00003 -0.00319 0.00150
B2 0.00090 0.00121 0.00109
B3 -0.01426 -0.00866 -0.00063
B4 -0.00069 -0.00254 -0.00009
B5 0.01636 0.00130 -0.00111
B6 -0.00062 0.00001 0.00054
B7 -0.00830 0.02173 -0.00071
B8 -0.00803 0.00384 0.00096
B9 -0.00774 0.00097 0.00132
B10 -0.00026 -0.00137 -0.00092
B11 0.26190 -0.08059 -0.00106
B12 0.00422 0.00555 -0.00555
O1 0.00044 0.00063 -0.00038
O2 -0.48841 0.11890 -0.01290
O3 0.00108 -0.00134 -0.00138
O4 0.00065 -0.00290 0.00217
O5 0.00024 -0.00274 0.00046
O6 0.02396 0.03290 -0.00183
O7 -0.00469 0.00723 0.00328
O8 -0.00835 -0.00205 0.00069
O9 -0.00152 0.00109 -0.00065
O10 0.05130 -0.01667 -0.00402
O11 -0.00088 0.00190 0.00028
O12 0.00113 0.00188 0.00031
O13 0.00244 0.00036 0.00032
O14 0.00817 -0.00184 -0.00096
O15 -0.00420 0.00508 -0.01137
O16 -0.00230 0.00347 0.01247
O17 0.00053 -0.00140 -0.00190
O18 0.00548 -0.01464 -0.00118
O19 -0.00286 -0.00007 0.00068
O20 -0.00084 -0.00123 0.00093
O21 -0.00100 0.00031 -0.00074
O22 0.02599 -0.06466 0.00162
O23 -0.00044 -0.01162 0.01606
O24 0.00763 -0.00542 -0.00782
O25 -0.00015 0.00109 -0.00052
O26 0.00910 -0.00300 -0.00002
O27 0.00564 -0.00108 0.00206
O28 0.00189 0.00314 -0.00126
O29 -0.00060 -0.00113 0.00170
O30 0.10315 0.01643 0.00178
O31 0.00570 0.00221 -0.00280
O32 0.00465 -0.00031 0.00114
O33 -0.00069 0.00145 0.00066
O34 0.00160 0.01374 -0.00033
O35 0.00173 -0.00119 -0.00346
O36 0.00322 -0.00103 0.00599
Mg1 0.01065 0.00101 -0.00112
Mg2 0.00060 0.00037 -0.00164
Mg3 0.00692 -0.00526 0.00623
Mg4 0.01724 0.00196 0.00175
Mg5 0.00310 -0.00073 -0.00082
Mg6 -0.00541 0.00821 -0.00525
Mg7 -0.00543 0.00854 0.00632
Mg8 -0.01784 0.00158 -0.00235
Mg9 -0.00360 -0.00997 -0.00717
Ga1 0.01416 -0.00506 -0.00116
Ga2 -0.00673 0.00040 -0.00258
Ga3 0.00204 0.00138 0.00400
Ga4 -0.00363 -0.00023 -0.00273
Ga5 -0.00601 -0.01861 0.01359
Ga6 0.00162 0.00063 -0.00147

O2 moved by -0.01500 0.00000 0.00000
B1 0.00004 0.00327 -0.00171
B2 -0.00083 -0.00100 -0.00057
B3 0.01447 0.00907 0.00061
B4 0.00040 0.00206 -0.00049
B5 -0.01666 -0.00163 0.00160
B6 0.00048 -0.00027 0.00047
B7 0.00875 -0.02122 0.00075
B8 0.00828 -0.00429 -0.00138
B9 0.00771 -0.00153 -0.00100
B10 0.00010 0.00145 0.00203
B11 -0.29171 0.09623 0.00233
B12 -0.00406 -0.00530 0.00507
O1 0.00181 0.00167 -0.00090
O2 0.51374 -0.13638 0.00922
O3 0.00123 0.00054 0.00236
O4 -0.00218 0.00559 -0.00049
O5 0.00085 0.00022 -0.00197
O6 -0.02243 -0.03022 0.00118
O7 0.00750 -0.00320 -0.00567
O8 0.00704 -0.00092 0.00132
O9 -0.00117 0.00131 0.00042
O10 -0.04865 0.01351 0.00292
O11 -0.00189 -0.00202 -0.00070
O12 0.00186 -0.00156 0.00165
O13 0.00096 0.00036 -0.00014
O14 -0.01106 0.00130 -0.00036
O15 0.00640 -0.00696 0.01078
O16 0.00033 -0.00080 -0.01045
O17 0.00007 -0.00077 0.00050
O18 -0.00434 0.01715 0.00023
O19 0.00229 0.00284 0.00023
O20 -0.00028 -0.00163 0.00074
O21 -0.00080 -0.00026 -0.00104
O22 -0.02421 0.06309 -0.00298
O23 -0.00352 0.01090 -0.01720
O24 -0.00473 0.00615 0.00966
O25 0.00115 0.00081 -0.00151
O26 -0.01172 0.00328 -0.00069
O27 -0.00302 -0.00193 -0.00321
O28 -0.00335 0.00003 0.00291
O29 -0.00104 -0.00275 -0.00114
O30 -0.10483 -0.01466 -0.00262
O31 -0.00501 0.00118 0.00226
O32 -0.00641 -0.00247 0.00020
O33 -0.00187 -0.00063 -0.00231
O34 -0.00079 -0.01635 -0.00023
O35 -0.00374 -0.00094 0.00477
O36 -0.00008 0.00062 -0.00487
Mg1 -0.01088 -0.00109 0.00231
Mg2 -0.00103 -0.00092 -0.00014
Mg3 -0.00623 0.00526 -0.00893
Mg4 -0.01663 -0.00166 -0.00029
Mg5 -0.00249 0.00040 -0.00056
Mg6 0.00522 -0.00789 0.00451
Mg7 0.00549 -0.00798 -0.00524
Mg8 0.01778 -0.00104 0.00435
Mg9 0.00375 0.00964 0.00621
Ga1 -0.01267 0.00613 0.00568
Ga2 0.00600 -0.00206 0.00349
Ga3 -0.00407 -0.00421 -0.00279
Ga4 0.00364 0.00095 0.00008
Ga5 0.00626 0.01833 -0.01157
Ga6 0.00080 0.00317 0.00230

O2 moved by 0.00750 0.01299 0.00000
B1 -0.00117 -0.00878 -0.00022
B2 0.00095 0.00051 0.00059
B3 -0.01200 -0.01560 -0.00105
B4 -0.00248 -0.00303 0.00044
B5 0.00764 -0.00340 0.00376
B6 -0.00057 -0.00103 0.00076
B7 0.00179 0.00886 0.00008
B8 0.00028 -0.00160 0.00012
B9 -0.00293 0.00236 0.00104
B10 -0.00085 0.00031 -0.00076
B11 0.05602 0.07252 0.00680
B12 0.00476 0.01410 -0.00218
O1 0.00061 0.00061 -0.00040
O2 -0.14357 -0.18937 -0.03998
O3 -0.00051 0.00271 0.00073
O4 -0.00121 0.00299 0.00058
O5 0.00031 -0.00126 -0.00084
O6 0.03735 0.03936 -0.00062
O7 -0.00184 0.01167 0.01267
O8 -0.00713 -0.00260 -0.00950
O9 -0.00203 0.00127 0.00080
O10 0.01524 -0.01101 -0.00217
O11 0.00099 0.00355 -0.00009
O12 0.00263 0.00248 0.00004
O13 0.00223 0.00090 0.00037
O14 0.00152 0.00154 -0.00069
O15 0.00218 0.00220 -0.01329
O16 0.00283 -0.00185 0.01530
O17 0.00057 -0.00098 -0.00125
O18 -0.00550 0.00452 -0.00074
O19 -0.00138 0.00300 0.00008
O20 0.00024 0.00131 0.00186
O21 -0.00104 0.00075 -0.00172
O22 -0.04180 0.01749 -0.00452
O23 -0.00500 -0.00385 0.00031
O24 -0.00077 -0.00045 0.00136
O25 0.00029 0.00027 -0.00075
O26 0.00192 0.00108 -0.00035
O27 0.00409 -0.00211 0.00125
O28 0.00112 0.00233 -0.00095
O29 -0.00010 -0.00214 0.00206
O30 0.06619 -0.00795 0.00076
O31 0.00275 0.00140 -0.00194
O32 0.00074 -0.00112 0.00144
O33 -0.00086 0.00055 -0.00027
O34 0.00696 0.02091 -0.00090
O35 -0.00099 -0.00277 0.00000
O36 0.00132 -0.00324 0.00099
Mg1 0.00190 -0.01013 0.00546
Mg2 -0.00006 -0.00132 0.00010
Mg3 0.00441 0.01131 -0.00007
Mg4 0.00777 0.03711 0.01780
Mg5 0.00171 -0.00091 -0.00280
Mg6 0.00178 -0.00188 0.00217
Mg7 0.00215 -0.00142 -0.00125
Mg8 -0.00692 0.00441 -0.00091
Mg9 -0.00450 -0.00621 -0.00471
Ga1 0.00989 0.01931 0.00859
Ga2 -0.00117 -0.00258 -0.00021
Ga3 0.00196 0.00452 0.00058
Ga4 -0.00136 0.00090 -0.00229
Ga5 -0.00745 -0.01101 0.00923
Ga6 0.00010 0.00048 -0.00070

O2 moved by -0.00750 -0.01299 0.00000
B1 0.00130 0.00873 0.00008
B2 -0.00088 -0.00029 -0.00006
B3 0.01198 0.01610 0.00102
B4 0.00219 0.00259 -0.00100
B5 -0.00792 0.00312 -0.00340
B6 0.00045 0.00076 0.00025
B7 -0.00150 -0.00841 -0.00003
B8 -0.00015 0.00118 -0.00055
B9 0.00281 -0.00286 -0.00065
B10 0.00069 -0.00023 0.00186
B11 -0.05381 -0.07330 -0.00664
B12 -0.00441 -0.01396 0.00156
O1 0.00165 0.00168 -0.00090
O2 0.13630 0.19222 0.04014
O3 0.00277 -0.00349 0.00018
O4 -0.00031 -0.00034 0.00116
O5 0.00079 -0.00126 -0.00068
O6 -0.03490 -0.03602 0.00000
O7 0.00453 -0.00737 -0.01474
O8 0.00564 -0.00025 0.01126
O9 -0.00066 0.00113 -0.00102
O10 -0.01362 0.00810 0.00114
O11 -0.00378 -0.00363 -0.00032
O12 0.00034 -0.00214 0.00190
O13 0.00116 -0.00018 -0.00020
O14 -0.00422 -0.00216 -0.00063
O15 -0.00020 -0.00403 0.01285
O16 -0.00504 0.00461 -0.01347
O17 0.00002 -0.00118 -0.00015
O18 0.00677 -0.00202 -0.00020
O19 0.00081 -0.00024 0.00083
O20 -0.00136 -0.00422 -0.00022
O21 -0.00077 -0.00069 -0.00006
O22 0.04322 -0.02041 0.00311
O23 0.00110 0.00315 -0.00149
O24 0.00379 0.00115 0.00047
O25 0.00071 0.00163 -0.00125
O26 -0.00452 -0.00068 -0.00035
O27 -0.00139 -0.00092 -0.00239
O28 -0.00255 0.00080 0.00260
O29 -0.00154 -0.00174 -0.00150
O30 -0.06527 0.01071 -0.00150
O31 -0.00198 0.00200 0.00129
O32 -0.00244 -0.00164 -0.00002
O33 -0.00169 0.00026 -0.00139
O34 -0.00637 -0.02377 0.00035
O35 -0.00100 0.00064 0.00123
O36 0.00175 0.00287 0.00023
Mg1 -0.00188 0.00991 -0.00431
Mg2 -0.00036 0.00074 -0.00188
Mg3 -0.00426 -0.01167 -0.00216
Mg4 -0.00661 -0.03989 -0.01854
Mg5 -0.00112 0.00060 0.00146
Mg6 -0.00212 0.00231 -0.00303
Mg7 -0.00225 0.00212 0.00245
Mg8 0.00668 -0.00374 0.00277
Mg9 0.00478 0.00571 0.00362
Ga1 -0.00934 -0.01919 -0.00506
Ga2 0.00037 0.00092 0.00114
Ga3 -0.00391 -0.00735 0.00066
Ga4 0.00135 -0.00017 -0.00041
Ga5 0.00785 0.01032 -0.00698
Ga6 0.00233 0.00334 0.00153

O2 moved by 0.00561 0.00324 0.01353
B1 -0.00131 -0.01521 0.00228
B2 0.00241 0.00185 -0.00135
B3 -0.00837 -0.00701 -0.00064
B4 -0.00146 -0.00196 -0.00040
B5 0.00725 0.00851 -0.00078
B6 -0.00014 0.00018 -0.00118
B7 -0.00045 0.00884 0.00239
B8 0.00485 -0.00192 0.00016
B9 -0.00303 0.00132 0.00079
B10 -0.00228 -0.00187 -0.00307
B11 0.07672 0.00473 0.07782
B12 -0.00927 0.01078 -0.00490
O1 0.00004 0.00007 0.00284
O2 -0.17450 -0.05121 -0.16234
O3 -0.00124 0.00319 -0.00008
O4 -0.00141 0.00120 0.00080
O5 -0.00071 -0.00343 0.00300
O6 0.01702 0.02097 -0.00932
O7 -0.00245 0.02501 0.01999
O8 0.00066 -0.01317 0.01493
O9 -0.00251 0.00185 0.00296
O10 0.01683 -0.00885 -0.01017
O11 0.00132 0.00368 -0.00056
O12 0.00120 0.00091 0.00030
O13 0.00242 0.00001 0.00228
O14 0.00265 -0.00043 -0.00213
O15 -0.00794 -0.00669 0.00678
O16 0.01057 0.00439 0.02398
O17 -0.00062 -0.00099 0.00160
O18 -0.00082 -0.00190 -0.00463
O19 -0.00180 -0.00341 0.00045
O20 -0.00012 0.00145 0.00165
O21 -0.00036 -0.00038 0.00264
O22 -0.00177 -0.01379 -0.02368
O23 0.00564 -0.01390 0.01745
O24 -0.00661 0.00394 0.00476
O25 0.00132 0.00085 0.00263
O26 0.00213 -0.00059 -0.00179
O27 0.00460 -0.00108 0.00093
O28 -0.00049 0.00172 0.00061
O29 0.00036 -0.00106 0.00477
O30 0.04784 0.00376 -0.02093
O31 0.00281 0.00210 -0.00223
O32 -0.00045 -0.00155 0.00098
O33 0.00007 0.00215 0.00289
O34 0.00324 0.00949 -0.00429
O35 -0.00166 -0.00124 -0.00090
O36 0.00738 -0.00350 0.00163
Mg1 0.00352 0.00276 0.00623
Mg2 0.00102 0.00294 -0.00652
Mg3 0.01149 0.00462 0.00893
Mg4 0.00631 0.02371 0.02823
Mg5 0.00241 -0.00326 -0.00758
Mg6 -0.00144 0.00161 0.00143
Mg7 -0.00072 0.00266 0.00525
Mg8 -0.00708 0.00163 0.00174
Mg9 -0.00608 -0.00653 -0.00020
Ga1 0.00514 0.00741 0.02848
Ga2 -0.00709 -0.00027 -0.00725
Ga3 0.00553 -0.00023 -0.00782
Ga4 -0.00246 0.00007 -0.00779
Ga5 0.00146 -0.00711 0.01352
Ga6 0.00041 0.00213 -0.00561

O2 moved by -0.00561 -0.00324 -0.01353
B1 0.00136 0.01497 -0.00235
B2 -0.00235 -0.00162 0.00188
B3 0.00850 0.00745 0.00061
B4 0.00117 0.00152 -0.00020
B5 -0.00741 -0.00869 0.00120
B6 0.00003 -0.00046 0.00219
B7 0.00075 -0.00848 -0.00231
B8 -0.00472 0.00149 -0.00063
B9 0.00294 -0.00183 -0.00038
B10 0.00212 0.00196 0.00416
B11 -0.07525 -0.00463 -0.07631
B12 0.00969 -0.01074 0.00430
O1 0.00222 0.00222 -0.00415
O2 0.16521 0.05231 0.15701
O3 0.00349 -0.00392 0.00097
O4 -0.00011 0.00147 0.00096
O5 0.00181 0.00089 -0.00449
O6 -0.01556 -0.01858 0.00849
O7 0.00512 -0.02018 -0.02160
O8 -0.00206 0.01063 -0.01338
O9 -0.00018 0.00056 -0.00315
O10 -0.01538 0.00599 0.00904
O11 -0.00405 -0.00372 0.00009
O12 0.00179 -0.00058 0.00170
O13 0.00098 0.00070 -0.00209
O14 -0.00544 -0.00019 0.00082
O15 0.00983 0.00470 -0.00728
O16 -0.01310 -0.00187 -0.02270
O17 0.00121 -0.00116 -0.00300
O18 0.00203 0.00444 0.00368
O19 0.00121 0.00611 0.00043
O20 -0.00100 -0.00437 0.00003
O21 -0.00147 0.00044 -0.00442
O22 0.00395 0.01073 0.02237
O23 -0.00931 0.01286 -0.01822
O24 0.00967 -0.00326 -0.00291
O25 -0.00033 0.00104 -0.00462
O26 -0.00473 0.00100 0.00109
O27 -0.00193 -0.00195 -0.00213
O28 -0.00095 0.00141 0.00109
O29 -0.00200 -0.00281 -0.00421
O30 -0.04594 -0.00148 0.02068
O31 -0.00204 0.00131 0.00155
O32 -0.00126 -0.00121 0.00048
O33 -0.00261 -0.00134 -0.00455
O34 -0.00252 -0.01209 0.00376
O35 -0.00037 -0.00090 0.00211
O36 -0.00435 0.00315 -0.00036
Mg1 -0.00361 -0.00287 -0.00520
Mg2 -0.00144 -0.00355 0.00473
Mg3 -0.01164 -0.00500 -0.01079
Mg4 -0.00531 -0.02590 -0.02792
Mg5 -0.00185 0.00299 0.00624
Mg6 0.00116 -0.00120 -0.00234
Mg7 0.00069 -0.00197 -0.00397
Mg8 0.00688 -0.00097 0.00005
Mg9 0.00637 0.00607 -0.00102
Ga1 -0.00201 -0.00576 -0.02258
Ga2 0.00621 -0.00139 0.00814
Ga3 -0.00741 -0.00256 0.00900
Ga4 0.00248 0.00064 0.00503
Ga5 -0.00114 0.00647 -0.01109
Ga6 0.00201 0.00168 0.00648

O3 moved by 0.01500 0.00000 0.00000
B1 0.35349 -0.16351 -0.00390
B2 -0.00247 -0.01286 0.00730
B3 -0.00668 0.00211 0.00333
B4 0.00043 0.00049 0.00078
B5 -0.01188 0.00432 0.00027
B6 -0.00177 -0.00460 -0.00202
B7 0.01111 0.00550 -0.00536
B8 0.00154 -0.00049 -0.00044
B9 -0.00867 -0.00231 -0.00049
B10 -0.00257 0.00532 -0.00024
B11 0.00149 -0.00230 0.00191
B12 -0.00117 -0.00037 -0.00077
O1 0.00495 0.00432 -0.00082
O2 -0.00146 -0.00172 -0.00258
O3 -0.56206 0.20254 -0.01419
O4 -0.00149 0.00156 0.00173
O5 0.01189 -0.00091 -0.02136
O6 0.00261 0.00000 -0.00457
O7 0.01028 -0.05293 -0.00461
O8 0.00025 -0.00105 0.00004
O9 -0.00745 0.00742 -0.00493
O10 -0.00081 -0.00375 -0.00004
O11 0.11319 -0.00421 0.00267
O12 0.00148 -0.00055 -0.00084
O13 0.00202 0.00415 0.00789
O14 0.00276 -0.00029 0.00053
O15 0.00778 -0.00243 0.00011
O16 -0.00054 0.00157 0.00067
O17 0.00047 0.00199 -0.00098
O18 0.00217 -0.00369 0.01183
O19 0.02399 0.00059 -0.00187
O20 -0.00019 -0.00128 0.00136
O21 0.00308 0.00196 0.00292
O22 -0.00144 0.00265 0.00096
O23 0.01250 -0.02034 0.00402
O24 0.00131 0.00015 0.00153
O25 0.00127 -0.00206 0.00103
O26 -0.00686 0.00330 -0.00559
O27 0.00769 -0.00562 -0.00059
O28 -0.00148 0.00131 -0.00007
O29 -0.00110 -0.00532 0.00451
O30 0.00107 0.00265 -0.00049
O31 -0.00140 0.01261 0.00084
O32 -0.00192 -0.00123 0.00023
O33 -0.00063 -0.00224 -0.00147
O34 0.00410 -0.00083 -0.00448
O35 0.00553 0.00989 0.00014
O36 0.00196 -0.00006 0.00167
Mg1 0.00209 0.00002 0.00282
Mg2 -0.00411 0.00219 0.00039
Mg3 -0.00049 0.00078 0.00083
Mg4 -0.00284 0.00087 0.00002
Mg5 0.00001 -0.00132 -0.00056
Mg6 -0.00052 -0.00159 -0.00266
Mg7 0.03657 0.01061 0.01882
Mg8 0.00016 -0.00002 0.00097
Mg9 0.00028 -0.00054 0.00060
Ga1 -0.00780 0.01532 0.00528
Ga2 0.02183 0.00810 0.00595
Ga3 0.00912 -0.00152 -0.00430
Ga4 0.00493 0.00164 -0.00439
Ga5 -0.00331 -0.02048 0.01247
Ga6 -0.02231 0.00648 -0.01176

O3 moved by -0.01500 0.00000 0.00000
B1 -0.32555 0.14189 0.00258
B2 0.00244 0.01305 -0.00690
B3 0.00680 -0.00161 -0.00324
B4 -0.00072 -0.00093 -0.00134
B5 0.01152 -0.00474 0.00011
B6 0.00187 0.00434 0.00295
B7 -0.01091 -0.00510 0.00531
B8 -0.00140 0.00003 0.00000
B9 0.00848 0.00202 0.00089
B10 0.00235 -0.00518 0.00133
B11 -0.00149 0.00239 -0.00176
B12 0.00158 0.00054 0.00020
O1 -0.00264 -0.00201 -0.00045
O2 -0.00132 0.00198 0.00171
O3 0.53686 -0.17930 0.01908
O4 -0.00002 0.00113 0.00000
O5 -0.01073 -0.00149 0.02006
O6 -0.00121 0.00218 0.00394
O7 -0.00780 0.05666 0.00250
O8 -0.00168 -0.00173 0.00170
O9 0.00488 -0.00492 0.00460
O10 0.00217 0.00093 -0.00096
O11 -0.11210 0.00386 -0.00313
O12 0.00152 0.00088 0.00281
O13 0.00107 -0.00345 -0.00787
O14 -0.00560 -0.00033 -0.00187
O15 -0.00575 0.00062 -0.00065
O16 -0.00165 0.00113 0.00127
O17 0.00008 -0.00415 -0.00041
O18 -0.00088 0.00627 -0.01286
O19 -0.02482 0.00228 0.00275
O20 -0.00093 -0.00163 0.00028
O21 -0.00496 -0.00181 -0.00459
O22 0.00310 -0.00518 -0.00224
O23 -0.01638 0.01993 -0.00522
O24 0.00170 0.00057 0.00032
O25 -0.00026 0.00393 -0.00300
O26 0.00415 -0.00292 0.00503
O27 -0.00491 0.00246 -0.00058
O28 0.00004 0.00182 0.00172
O29 -0.00058 0.00141 -0.00389
O30 0.00074 -0.00033 -0.00031
O31 0.00195 -0.00951 -0.00140
O32 0.00020 -0.00153 0.00120
O33 -0.00188 0.00301 -0.00020
O34 -0.00337 -0.00181 0.00383
O35 -0.00760 -0.01221 0.00109
O36 0.00106 -0.00031 -0.00048
Mg1 -0.00222 -0.00024 -0.00170
Mg2 0.00365 -0.00278 -0.00216
Mg3 0.00007 -0.00122 -0.00246
Mg4 0.00345 -0.00081 0.00125
Mg5 0.00057 0.00104 -0.00078
Mg6 0.00027 0.00195 0.00187
Mg7 -0.03955 -0.01171 -0.02026
Mg8 -0.00030 0.00068 0.00091
Mg9 0.00000 0.00010 -0.00171
Ga1 0.00687 -0.01523 -0.00322
Ga2 -0.02283 -0.00973 -0.00506
Ga3 -0.01098 -0.00136 0.00542
Ga4 -0.00485 -0.00099 0.00174
Ga5 0.00390 0.01963 -0.01010
Ga6 0.02455 -0.00250 0.01234

O3 moved by 0.00750 0.01299 0.00000
B1 0.03925 0.07746 0.01220
B2 -0.00586 0.00605 0.00462
B3 -0.00111 0.00292 0.00147
B4 0.00042 0.00012 -0.00141
B5 0.00192 0.00426 0.00017
B6 -0.00722 -0.00601 0.00053
B7 0.00613 -0.00014 0.00404
B8 0.00058 -0.00105 0.00056
B9 -0.00558 -0.01700 -0.00156
B10 0.00349 -0.00044 0.00210
B11 -0.00172 -0.00720 -0.00154
B12 -0.00075 0.00002 -0.00112
O1 0.00261 0.00016 -0.00100
O2 -0.00222 0.00278 0.00142
O3 -0.10530 -0.20881 -0.06533
O4 -0.00100 0.00127 0.00101
O5 -0.00190 -0.00669 0.00041
O6 -0.00075 -0.00092 0.00039
O7 -0.04443 0.04876 0.00321
O8 -0.00069 -0.00144 0.00214
O9 -0.00003 0.00386 -0.01373
O10 -0.00084 -0.00053 -0.00147
O11 0.05099 -0.02257 0.00017
O12 0.00136 -0.00013 0.00100
O13 0.01219 0.00243 0.01504
O14 0.00057 -0.00077 0.00049
O15 0.00214 0.00074 0.00001
O16 -0.00075 0.00161 0.00125
O17 0.00234 0.00343 -0.00109
O18 -0.00152 -0.00187 0.00012
O19 0.00772 -0.00114 -0.00097
O20 -0.00061 -0.00122 0.00191
O21 0.00271 0.00002 -0.00028
O22 0.00105 0.00462 0.00682
O23 -0.01038 0.00681 -0.00314
O24 0.00152 0.00086 0.00058
O25 -0.00116 0.00248 -0.00286
O26 0.00006 0.00153 -0.00950
O27 0.00003 0.00000 -0.00091
O28 -0.00124 0.00084 0.00154
O29 -0.00233 -0.00377 0.00025
O30 0.00376 0.00477 -0.00121
O31 0.01266 0.03930 -0.00394
O32 -0.00139 -0.00087 -0.00062
O33 -0.00317 0.00190 -0.00007
O34 0.00182 -0.00209 -0.00152
O35 0.01549 0.01774 0.00001
O36 0.00271 -0.00047 0.00251
Mg1 0.00158 0.00255 -0.00100
Mg2 -0.00069 -0.00094 -0.00154
Mg3 0.00064 -0.00016 -0.00124
Mg4 -0.00008 -0.00086 0.00012
Mg5 -0.00019 -0.00174 -0.00127
Mg6 -0.00112 0.00107 -0.00282
Mg7 0.02890 0.02366 0.01991
Mg8 -0.00075 -0.00071 0.00065
Mg9 -0.00072 -0.00095 0.00019
Ga1 0.00958 -0.00692 -0.00400
Ga2 0.00897 0.04105 0.02673
Ga3 -0.00495 -0.01424 0.00806
Ga4 0.00380 0.00664 -0.00220
Ga5 -0.01054 -0.00576 0.00930
Ga6 -0.00600 0.00567 -0.00356

O3 moved by -0.00750 -0.01299 0.00000
B1 -0.04266 -0.07552 -0.01216
B2 0.00588 -0.00582 -0.00411
B3 0.00131 -0.00249 -0.00150
B4 -0.00070 -0.00057 0.00082
B5 -0.00214 -0.00448 0.00021
B6 0.00707 0.00577 0.00049
B7 -0.00586 0.00050 -0.00392
B8 -0.00044 0.00060 -0.00101
B9 0.00565 0.01639 0.00193
B10 -0.00362 0.00050 -0.00100
B11 0.00164 0.00733 0.00165
B12 0.00113 0.00016 0.00057
O1 -0.00035 0.00213 -0.00028
O2 -0.00053 -0.00251 -0.00223
O3 0.11355 0.20427 0.06543
O4 -0.00051 0.00141 0.00071
O5 0.00298 0.00414 -0.00186
O6 0.00214 0.00314 -0.00096
O7 0.04789 -0.04467 -0.00538
O8 -0.00073 -0.00134 -0.00040
O9 -0.00257 -0.00149 0.01366
O10 0.00217 -0.00227 0.00045
O11 -0.05358 0.02197 -0.00074
O12 0.00164 0.00046 0.00099
O13 -0.00868 -0.00177 -0.01465
O14 -0.00346 0.00018 -0.00181
O15 -0.00011 -0.00264 -0.00057
O16 -0.00144 0.00109 0.00070
O17 -0.00173 -0.00560 -0.00029
O18 0.00278 0.00441 -0.00107
O19 -0.00836 0.00387 0.00187
O20 -0.00052 -0.00168 -0.00024
O21 -0.00452 0.00001 -0.00155
O22 0.00065 -0.00725 -0.00820
O23 0.00637 -0.00736 0.00191
O24 0.00149 -0.00015 0.00128
O25 0.00215 -0.00056 0.00083
O26 -0.00259 -0.00118 0.00871
O27 0.00259 -0.00295 -0.00023
O28 -0.00021 0.00230 0.00015
O29 0.00067 -0.00008 0.00028
O30 -0.00191 -0.00246 0.00038
O31 -0.01153 -0.03495 0.00318
O32 -0.00032 -0.00189 0.00204
O33 0.00060 -0.00110 -0.00159
O34 -0.00114 -0.00058 0.00100
O35 -0.01773 -0.02016 0.00125
O36 0.00033 0.00008 -0.00132
Mg1 -0.00175 -0.00274 0.00209
Mg2 0.00026 0.00034 -0.00022
Mg3 -0.00105 -0.00029 -0.00042
Mg4 0.00072 0.00092 0.00113
Mg5 0.00079 0.00144 -0.00009
Mg6 0.00088 -0.00070 0.00202
Mg7 -0.03138 -0.02366 -0.02073
Mg8 0.00061 0.00136 0.00124
Mg9 0.00096 0.00051 -0.00131
Ga1 -0.01033 0.00679 0.00599
Ga2 -0.01091 -0.04017 -0.02326
Ga3 0.00282 0.01138 -0.00685
Ga4 -0.00379 -0.00590 -0.00045
Ga5 0.01082 0.00543 -0.00704
Ga6 0.00859 -0.00194 0.00449

O3 moved by 0.00561 0.00324 0.01353
B1 0.09565 -0.00989 0.07144
B2 0.00528 0.00684 0.00241
B3 -0.00251 0.00163 0.00136
B4 0.00030 -0.00198 -0.00297
B5 -0.00264 0.00266 0.00232
B6 -0.01256 -0.00843 0.00250
B7 0.00364 0.01214 -0.00476
B8 0.00052 0.00140 -0.00315
B9 -0.00357 -0.00707 -0.00034
B10 0.00162 0.00073 0.00149
B11 0.00100 -0.00974 0.00041
B12 -0.00063 0.00035 -0.00250
O1 -0.00194 -0.00123 -0.00211
O2 -0.00327 0.00159 -0.00059
O3 -0.17401 -0.06539 -0.16126
O4 -0.00115 0.00098 0.00431
O5 -0.01163 -0.00169 0.01064
O6 0.00031 0.00039 -0.00100
O7 -0.01287 0.01099 -0.01920
O8 -0.00128 -0.00132 0.00406
O9 -0.00523 -0.00839 0.00917
O10 0.00042 -0.00579 -0.00090
O11 0.03606 -0.00485 -0.02168
O12 0.00046 0.00120 0.00317
O13 0.02146 0.00932 0.02199
O14 0.00200 0.00016 0.00112
O15 0.00285 -0.00096 -0.00152
O16 -0.00095 0.00104 0.00256
O17 0.00253 0.00361 -0.00191
O18 0.00675 -0.00624 0.01435
O19 0.00847 0.00042 -0.00439
O20 0.00027 -0.00023 0.00398
O21 0.00421 -0.00075 -0.00141
O22 0.00045 0.01059 0.00915
O23 -0.00137 -0.00258 -0.00521
O24 0.00122 -0.00063 0.00457
O25 0.00019 0.00097 -0.00210
O26 -0.00962 -0.00603 0.00810
O27 0.00145 -0.00199 -0.00215
O28 -0.00120 0.00177 0.00437
O29 -0.00069 -0.00386 0.00011
O30 0.00213 0.00378 -0.00107
O31 0.00516 0.01616 -0.00754
O32 -0.00084 -0.00289 0.00371
O33 -0.00215 0.00168 -0.00104
O34 0.00110 -0.00100 -0.00161
O35 0.00584 0.00844 -0.00338
O36 0.00335 -0.00041 0.00455
Mg1 0.00369 -0.00145 -0.00562
Mg2 0.00135 -0.00254 -0.00444
Mg3 0.00033 0.00080 -0.00387
Mg4 -0.00275 0.00077 -0.00267
Mg5 0.00056 -0.00099 -0.00326
Mg6 -0.00229 -0.00146 -0.00704
Mg7 0.03176 0.01744 0.03293
Mg8 -0.00073 0.00077 -0.00195
Mg9 0.00185 -0.00019 -0.00382
Ga1 0.00129 0.00130 0.00268
Ga2 0.00703 0.03473 0.04615
Ga3 -0.00203 -0.00172 0.00970
Ga4 -0.00222 0.00695 -0.01167
Ga5 0.00172 -0.00377 0.01216
Ga6 -0.00411 0.00381 0.00268

O3 moved by -0.00561 -0.00324 -0.01353
B1 -0.09840 0.01089 -0.07312
B2 -0.00524 -0.00658 -0.00184
B3 0.00273 -0.00118 -0.00139
B4 -0.00056 0.00153 0.00237
B5 0.00234 -0.00293 -0.00194
B6 0.01228 0.00808 -0.00140
B7 -0.00344 -0.01194 0.00485
B8 -0.00040 -0.00186 0.00271
B9 0.00350 0.00659 0.00073
B10 -0.00177 -0.00064 -0.00037
B11 -0.00109 0.01001 -0.00035
B12 0.00100 -0.00015 0.00196
O1 0.00419 0.00351 0.00079
O2 0.00056 -0.00133 -0.00018
O3 0.18465 0.06137 0.16411
O4 -0.00035 0.00171 -0.00261
O5 0.01253 -0.00081 -0.01199
O6 0.00109 0.00180 0.00046
O7 0.01530 -0.00617 0.01726
O8 -0.00014 -0.00148 -0.00233
O9 0.00246 0.01061 -0.00930
O10 0.00091 0.00305 -0.00008
O11 -0.03899 0.00475 0.02068
O12 0.00253 -0.00087 -0.00119
O13 -0.01754 -0.00833 -0.02112
O14 -0.00491 -0.00076 -0.00243
O15 -0.00080 -0.00093 0.00097
O16 -0.00123 0.00166 -0.00062
O17 -0.00190 -0.00571 0.00048
O18 -0.00568 0.00897 -0.01563
O19 -0.00907 0.00231 0.00531
O20 -0.00141 -0.00267 -0.00232
O21 -0.00597 0.00077 -0.00044
O22 0.00121 -0.01345 -0.01068
O23 -0.00250 0.00195 0.00404
O24 0.00179 0.00136 -0.00273
O25 0.00082 0.00094 0.00006
O26 0.00717 0.00654 -0.00888
O27 0.00119 -0.00101 0.00101
O28 -0.00026 0.00136 -0.00268
O29 -0.00095 -0.00003 0.00039
O30 -0.00030 -0.00150 0.00030
O31 -0.00439 -0.01279 0.00680
O32 -0.00087 0.00013 -0.00230
O33 -0.00040 -0.00089 -0.00066
O34 -0.00041 -0.00167 0.00109
O35 -0.00786 -0.01062 0.00468
O36 -0.00030 0.00001 -0.00336
Mg1 -0.00391 0.00127 0.00678
Mg2 -0.00179 0.00193 0.00269
Mg3 -0.00075 -0.00126 0.00220
Mg4 0.00342 -0.00072 0.00391
Mg5 0.00005 0.00068 0.00194
Mg6 0.00206 0.00184 0.00627
Mg7 -0.03590 -0.01872 -0.03423
Mg8 0.00060 -0.00012 0.00381
Mg9 -0.00161 -0.00025 0.00271
Ga1 -0.00206 -0.00139 -0.00084
Ga2 -0.00878 -0.03287 -0.04325
Ga3 -0.00002 -0.00120 -0.00836
Ga4 0.00225 -0.00613 0.00897
Ga5 -0.00132 0.00331 -0.01005
Ga6 0.00664 -0.00001 -0.00168

O4 moved by 0.01500 0.00000 0.00000
B1 0.00072 -0.00035 -0.00051
B2 0.00106 0.00300 -0.00087
B3 -0.00360 0.00088 -0.00090
B4 -0.01875 -0.00005 0.00059
B5 -0.00040 0.00053 0.00122
B6 0.00004 -0.00644 -0.00197
B7 0.01537 0.00238 0.00151
B8 0.09448 -0.03472 -0.00061
B9 -0.00093 -0.00060 -0.00001
B10 -0.00485 -0.00192 0.00157
B11 -0.00180 -0.00041 -0.00033
B12 0.00528 0.00265 -0.00002
O1 0.00151 -0.00031 0.00057
O2 0.00004 -0.00121 -0.00140
O3 0.00041 -0.00025 0.00029
O4 -0.24369 0.05313 0.03165
O5 0.00125 -0.00327 -0.00240
O6 0.00233 -0.00042 0.00162
O7 0.00116 0.00249 -0.00176
O8 -0.00072 -0.01585 0.00097
O9 -0.00356 0.00053 -0.00009
O10 -0.00241 -0.00264 -0.00136
O11 -0.00116 -0.00008 0.00043
O12 0.04811 -0.01225 0.00043
O13 0.00283 0.00191 0.00026
O14 0.00124 0.00037 -0.00173
O15 0.00066 -0.00098 -0.00008
O16 0.00153 -0.00035 0.00105
O17 0.00165 0.00003 0.00866
O18 -0.00055 -0.00373 -0.01600
O19 0.00004 0.00122 0.00002
O20 0.02149 0.00477 0.00115
O21 -0.00310 0.00157 -0.00074
O22 -0.00089 -0.00028 -0.00065
O23 -0.00180 -0.00104 -0.00219
O24 0.02427 -0.06571 -0.00102
O25 0.00271 0.00440 -0.00930
O26 -0.00324 0.00585 0.01299
O27 0.00191 -0.00156 -0.00082
O28 0.00126 0.00103 0.00078
O29 0.00056 -0.00010 -0.00038
O30 0.00241 0.00252 0.00000
O31 0.00063 0.00265 0.00097
O32 -0.00194 0.05067 -0.00310
O33 0.00143 0.00006 -0.00124
O34 0.00289 -0.00135 0.00042
O35 -0.00076 -0.00123 0.00118
O36 0.00334 0.00628 0.00141
Mg1 0.01668 -0.00149 0.00509
Mg2 0.01647 -0.00230 -0.00594
Mg3 -0.00005 0.00830 0.00159
Mg4 -0.00810 0.00090 0.00546
Mg5 -0.00759 0.00059 -0.00607
Mg6 0.04663 0.01931 -0.02153
Mg7 0.00017 -0.00141 0.00248
Mg8 -0.00027 -0.00257 -0.00164
Mg9 -0.01098 -0.00815 -0.00586
Ga1 -0.00054 0.00167 0.00175
Ga2 -0.00167 -0.00048 0.00137
Ga3 0.00409 -0.00053 0.00028
Ga4 -0.00091 -0.00538 0.00358
Ga5 -0.00217 -0.00142 -0.00132
Ga6 -0.00021 0.00110 0.00052

O4 moved by -0.01500 0.00000 0.00000
B1 -0.00063 0.00028 0.00037
B2 -0.00101 -0.00274 0.00140
B3 0.00375 -0.00043 0.00086
B4 0.01846 -0.00025 -0.00115
B5 0.00010 -0.00077 -0.00084
B6 -0.00018 0.00613 0.00300
B7 -0.01508 -0.00204 -0.00137
B8 -0.09335 0.03162 0.00027
B9 0.00085 0.00010 0.00040
B10 0.00474 0.00199 -0.00046
B11 0.00176 0.00057 0.00044
B12 -0.00482 -0.00241 -0.00053
O1 0.00075 0.00259 -0.00187
O2 -0.00279 0.00146 0.00057
O3 0.00188 -0.00052 0.00064
O4 0.24230 -0.04473 -0.03223
O5 -0.00014 0.00072 0.00086
O6 -0.00091 0.00261 -0.00218
O7 0.00164 0.00179 -0.00045
O8 -0.00067 0.01285 0.00075
O9 0.00089 0.00185 -0.00011
O10 0.00375 -0.00017 0.00032
O11 -0.00161 -0.00001 -0.00086
O12 -0.04392 0.01223 0.00153
O13 0.00057 -0.00119 -0.00010
O14 -0.00409 -0.00098 0.00044
O15 0.00138 -0.00090 -0.00046
O16 -0.00372 0.00305 0.00089
O17 -0.00103 -0.00213 -0.01012
O18 0.00186 0.00634 0.01517
O19 -0.00061 0.00151 0.00088
O20 -0.02284 -0.00770 0.00053
O21 0.00127 -0.00150 -0.00105
O22 0.00254 -0.00235 -0.00064
O23 -0.00207 0.00036 0.00099
O24 -0.02128 0.06748 0.00282
O25 -0.00175 -0.00248 0.00726
O26 0.00056 -0.00539 -0.01363
O27 0.00078 -0.00145 -0.00033
O28 -0.00266 0.00198 0.00089
O29 -0.00223 -0.00378 0.00096
O30 -0.00060 -0.00021 -0.00081
O31 0.00013 0.00075 -0.00163
O32 -0.00014 -0.05331 0.00452
O33 -0.00399 0.00077 -0.00045
O34 -0.00219 -0.00129 -0.00094
O35 -0.00126 -0.00092 0.00007
O36 -0.00033 -0.00672 -0.00023
Mg1 -0.01638 0.00061 -0.00306
Mg2 -0.01640 0.00097 0.00324
Mg3 -0.00039 -0.00863 -0.00322
Mg4 0.00870 -0.00091 -0.00423
Mg5 0.00814 -0.00095 0.00475
Mg6 -0.04948 -0.02133 0.02287
Mg7 -0.00017 0.00204 -0.00134
Mg8 0.00012 0.00331 0.00356
Mg9 0.01122 0.00752 0.00472
Ga1 -0.00035 -0.00166 0.00027
Ga2 0.00087 -0.00119 -0.00043
Ga3 -0.00605 -0.00230 0.00089
Ga4 0.00092 0.00628 -0.00635
Ga5 0.00256 0.00084 0.00359
Ga6 0.00265 0.00273 0.00033

O4 moved by 0.00750 0.01299 0.00000
B1 0.00002 -0.00028 0.00071
B2 0.00421 -0.00357 0.00084
B3 -0.00154 0.00162 -0.00023
B4 -0.00623 -0.00800 -0.00032
B5 0.00067 0.00093 0.00039
B6 -0.00673 0.00160 -0.00482
B7 0.00783 0.00601 -0.00332
B8 0.01167 0.32687 -0.02110
B9 -0.00111 -0.00074 0.00003
B10 -0.00466 0.00006 0.00228
B11 -0.00020 -0.01066 0.00095
B12 -0.00732 -0.01409 -0.00101
O1 -0.00128 0.00262 -0.00128
O2 -0.00434 0.00325 -0.00041
O3 0.00096 -0.00048 -0.00001
O4 -0.07479 -0.51856 0.05370
O5 -0.00094 0.00004 -0.00021
O6 -0.00038 0.00148 -0.00067
O7 0.00124 0.00255 -0.00284
O8 -0.01172 0.02972 0.00083
O9 -0.00508 0.00269 -0.00489
O10 -0.00155 -0.00213 0.00421
O11 -0.00043 0.00023 0.00080
O12 0.01261 -0.00649 0.00129
O13 0.00440 0.00135 0.00049
O14 0.00161 0.00020 -0.00177
O15 0.00059 -0.00144 -0.00016
O16 -0.00009 0.00870 0.00105
O17 0.00088 -0.00622 0.00279
O18 -0.00067 -0.00797 -0.00610
O19 -0.00075 0.00120 0.00073
O20 0.01062 -0.00096 0.00121
O21 0.00118 0.00473 0.00801
O22 0.00081 0.01027 -0.01036
O23 -0.00246 -0.00120 -0.00138
O24 -0.04161 0.02173 0.00343
O25 0.00326 0.00039 -0.00770
O26 -0.00002 -0.00107 0.00972
O27 0.00178 -0.00129 -0.00101
O28 -0.00144 0.01104 0.00131
O29 0.00278 0.00065 -0.00285
O30 0.00487 0.00562 0.00115
O31 0.00082 0.00217 0.00059
O32 0.04049 0.10395 -0.00635
O33 0.00082 -0.00082 -0.00080
O34 0.00170 -0.00237 -0.00026
O35 -0.00061 -0.00097 -0.00014
O36 0.01501 0.01819 0.00306
Mg1 0.01381 0.01009 0.00568
Mg2 0.01072 0.01046 -0.00657
Mg3 0.00700 -0.00877 -0.00319
Mg4 0.00306 0.00407 -0.00237
Mg5 0.00324 0.00408 0.00162
Mg6 0.03353 0.03000 -0.02031
Mg7 -0.00106 0.00113 0.00352
Mg8 -0.00447 -0.00984 -0.00640
Mg9 -0.01387 0.00153 -0.00754
Ga1 0.00145 -0.00108 0.00123
Ga2 -0.00120 0.00011 0.00057
Ga3 0.00214 0.00119 0.00408
Ga4 -0.00754 -0.01947 0.01126
Ga5 -0.00246 -0.00092 -0.00068
Ga6 0.00080 -0.00313 -0.00046

O4 moved by -0.00750 -0.01299 0.00000
B1 0.00007 0.00020 -0.00084
B2 -0.00412 0.00374 -0.00031
B3 0.00174 -0.00119 0.00023
B4 0.00610 0.00738 -0.00028
B5 -0.00098 -0.00117 -0.00001
B6 0.00659 -0.00197 0.00590
B7 -0.00754 -0.00550 0.00338
B8 -0.01812 -0.29975 0.01826
B9 0.00104 0.00027 0.00036
B10 0.00455 0.00014 -0.00115
B11 0.00013 0.01082 -0.00084
B12 0.00754 0.01434 0.00046
O1 0.00353 -0.00032 -0.00003
O2 0.00161 -0.00300 -0.00041
O3 0.00132 -0.00027 0.00093
O4 0.08311 0.49379 -0.05203
O5 0.00202 -0.00252 -0.00129
O6 0.00178 0.00075 0.00007
O7 0.00156 0.00172 0.00063
O8 0.01066 -0.03287 0.00089
O9 0.00233 -0.00029 0.00460
O10 0.00286 -0.00074 -0.00517
O11 -0.00234 -0.00030 -0.00126
O12 -0.00999 0.00686 0.00070
O13 -0.00101 -0.00059 -0.00035
O14 -0.00450 -0.00077 0.00049
O15 0.00145 -0.00044 -0.00039
O16 -0.00206 -0.00605 0.00090
O17 -0.00021 0.00411 -0.00410
O18 0.00203 0.01046 0.00496
O19 0.00020 0.00154 0.00015
O20 -0.01189 -0.00190 0.00047
O21 -0.00296 -0.00468 -0.00990
O22 0.00088 -0.01294 0.00919
O23 -0.00141 0.00051 0.00017
O24 0.04423 -0.02147 -0.00159
O25 -0.00233 0.00139 0.00574
O26 -0.00266 0.00133 -0.01052
O27 0.00092 -0.00174 -0.00015
O28 -0.00012 -0.00772 0.00041
O29 -0.00437 -0.00457 0.00331
O30 -0.00303 -0.00333 -0.00190
O31 -0.00006 0.00122 -0.00125
O32 -0.04093 -0.10318 0.00753
O33 -0.00338 0.00161 -0.00087
O34 -0.00101 -0.00029 -0.00029
O35 -0.00143 -0.00119 0.00139
O36 -0.01194 -0.01873 -0.00184
Mg1 -0.01405 -0.01045 -0.00447
Mg2 -0.01118 -0.01118 0.00473
Mg3 -0.00738 0.00830 0.00153
Mg4 -0.00246 -0.00397 0.00358
Mg5 -0.00266 -0.00434 -0.00295
Mg6 -0.03775 -0.03181 0.02218
Mg7 0.00106 -0.00053 -0.00237
Mg8 0.00436 0.01043 0.00813
Mg9 0.01408 -0.00178 0.00636
Ga1 -0.00234 0.00108 0.00080
Ga2 0.00042 -0.00180 0.00038
Ga3 -0.00411 -0.00396 -0.00289
Ga4 0.00760 0.02000 -0.01368
Ga5 0.00288 0.00039 0.00297
Ga6 0.00161 0.00693 0.00136

O4 moved by 0.00561 0.00324 0.01353
B1 -0.00093 0.00115 -0.00175
B2 0.00064 -0.00027 -0.00012
B3 -0.00086 0.00074 -0.00033
B4 -0.00613 -0.00176 0.00005
B5 0.00199 -0.00045 -0.00228
B6 -0.00791 -0.00817 -0.00390
B7 0.00416 -0.01113 -0.00339
B8 0.02745 0.05115 0.06934
B9 -0.00142 -0.00108 -0.00168
B10 0.00600 0.00370 0.00178
B11 -0.00186 0.00387 0.00021
B12 0.00057 -0.00283 0.00182
O1 0.00059 0.00123 -0.00048
O2 -0.00056 -0.00042 -0.00102
O3 0.00169 -0.00067 0.00352
O4 -0.05365 -0.07149 -0.12032
O5 -0.00071 -0.00072 0.00011
O6 0.00174 0.00018 0.00055
O7 0.00107 0.00101 0.00097
O8 -0.00369 0.00212 -0.00535
O9 -0.00249 0.00011 -0.00142
O10 -0.00099 0.00359 -0.00096
O11 0.00049 -0.00087 0.00363
O12 0.01578 -0.00460 -0.00546
O13 0.00583 0.00305 0.00010
O14 -0.00173 -0.00092 -0.00121
O15 0.00060 -0.00003 0.00296
O16 -0.00032 0.00283 -0.00028
O17 0.00811 -0.00195 0.01444
O18 -0.01037 0.00695 0.01370
O19 -0.00184 0.00134 0.00334
O20 0.00786 0.00026 -0.00250
O21 0.00029 0.00859 0.00866
O22 0.00040 -0.00838 0.00210
O23 -0.00289 -0.00010 0.00228
O24 -0.00158 -0.01377 -0.02218
O25 -0.00815 -0.00489 0.00702
O26 0.00954 0.01079 0.02418
O27 0.00188 -0.00098 0.00098
O28 -0.00007 0.00318 -0.00036
O29 -0.00057 -0.00311 -0.00075
O30 0.00233 0.00194 -0.00048
O31 0.00052 0.00386 0.00447
O32 0.00579 0.03121 -0.02469
O33 -0.00264 0.00076 -0.00065
O34 0.00211 -0.00195 -0.00032
O35 -0.00029 -0.00198 0.00331
O36 0.00483 0.00586 -0.00194
Mg1 0.00907 0.00028 0.02119
Mg2 0.00363 0.00243 0.01306
Mg3 0.00134 0.00009 0.00169
Mg4 0.00218 -0.00134 0.00541
Mg5 -0.00390 0.00347 0.00105
Mg6 0.00317 0.00117 0.01530
Mg7 0.00155 0.00276 -0.00401
Mg8 -0.00094 -0.00238 0.00227
Mg9 -0.00933 -0.00481 0.00213
Ga1 0.00059 -0.00065 -0.00336
Ga2 -0.00115 -0.00145 -0.00451
Ga3 0.00068 0.00412 -0.00830
Ga4 -0.00236 -0.00565 0.00597
Ga5 -0.00679 -0.00260 -0.00820
Ga6 0.00166 -0.00240 -0.00539

O4 moved by -0.00561 -0.00324 -0.01353
B1 0.00103 -0.00119 0.00159
B2 -0.00059 0.00051 0.00061
B3 0.00100 -0.00026 0.00034
B4 0.00585 0.00130 -0.00067
B5 -0.00230 0.00021 0.00266
B6 0.00788 0.00795 0.00492
B7 -0.00372 0.01137 0.00346
B8 -0.02703 -0.05509 -0.07035
B9 0.00136 0.00054 0.00209
B10 -0.00618 -0.00362 -0.00071
B11 0.00179 -0.00372 -0.00007
B12 -0.00024 0.00301 -0.00239
O1 0.00169 0.00105 -0.00078
O2 -0.00218 0.00068 0.00015
O3 0.00059 -0.00010 -0.00257
O4 0.04951 0.07963 0.12182
O5 0.00181 -0.00181 -0.00161
O6 -0.00030 0.00201 -0.00115
O7 0.00173 0.00325 -0.00318
O8 0.00227 -0.00482 0.00709
O9 -0.00019 0.00230 0.00125
O10 0.00231 -0.00635 -0.00011
O11 -0.00326 0.00076 -0.00406
O12 -0.01281 0.00492 0.00734
O13 -0.00247 -0.00236 0.00010
O14 -0.00112 0.00031 -0.00014
O15 0.00145 -0.00186 -0.00353
O16 -0.00183 -0.00011 0.00221
O17 -0.00774 -0.00012 -0.01621
O18 0.01130 -0.00432 -0.01439
O19 0.00128 0.00139 -0.00244
O20 -0.00901 -0.00313 0.00421
O21 -0.00213 -0.00871 -0.01063
O22 0.00126 0.00571 -0.00340
O23 -0.00098 -0.00057 -0.00347
O24 0.00490 0.01385 0.02411
O25 0.00925 0.00684 -0.00908
O26 -0.01177 -0.01008 -0.02408
O27 0.00080 -0.00203 -0.00213
O28 -0.00139 -0.00009 0.00206
O29 -0.00108 -0.00078 0.00134
O30 -0.00047 0.00040 -0.00037
O31 0.00022 -0.00041 -0.00510
O32 -0.00762 -0.03411 0.02573
O33 0.00010 0.00006 -0.00099
O34 -0.00137 -0.00073 -0.00026
O35 -0.00173 -0.00015 -0.00207
O36 -0.00181 -0.00629 0.00316
Mg1 -0.00804 -0.00163 -0.01863
Mg2 -0.00334 -0.00355 -0.01552
Mg3 -0.00176 -0.00045 -0.00323
Mg4 -0.00160 0.00137 -0.00404
Mg5 0.00447 -0.00382 -0.00251
Mg6 -0.00299 -0.00060 -0.01629
Mg7 -0.00153 -0.00210 0.00515
Mg8 0.00082 0.00305 -0.00030
Mg9 0.00953 0.00428 -0.00313
Ga1 -0.00148 0.00065 0.00541
Ga2 0.00037 -0.00022 0.00541
Ga3 -0.00267 -0.00701 0.00952
Ga4 0.00241 0.00646 -0.00883
Ga5 0.00706 0.00200 0.01043
Ga6 0.00074 0.00628 0.00624

O5 moved by 0.01500 0.00000 0.00000
B1 -0.01052 0.00481 -0.00016
B2 0.08862 0.01035 -0.01130
B3 -0.00036 -0.00067 -0.00094
B4 0.00273 -0.00504 -0.00428
B5 0.00155 0.00904 -0.00371
B6 -0.01742 -0.00294 0.00199
B7 0.00089 -0.00022 0.00121
B8 0.00128 0.00220 -0.00145
B9 0.00079 -0.00385 -0.00144
B10 0.00706 -0.00094 0.00038
B11 -0.00034 0.00040 0.00081
B12 -0.00688 -0.00243 0.00150
O1 0.02018 0.06493 0.00081
O2 -0.00169 0.00003 -0.00166
O3 0.01248 -0.00981 -0.01551
O4 -0.00007 -0.00076 -0.00031
O5 -0.25270 -0.03585 0.07803
O6 0.00065 0.00127 -0.00057
O7 0.00356 -0.00192 -0.00173
O8 0.00438 0.00136 -0.00655
O9 0.00406 -0.05321 -0.00062
O10 0.00029 -0.00128 -0.00028
O11 0.00425 0.00062 0.00021
O12 -0.00226 0.00018 0.00017
O13 0.03926 0.00798 0.00305
O14 -0.00132 0.00036 0.00063
O15 0.00184 -0.00301 -0.00012
O16 0.00042 0.00366 -0.00040
O17 0.00210 -0.00060 -0.00097
O18 -0.00016 0.00124 -0.00106
O19 0.00424 0.00026 0.01449
O20 -0.00070 0.00006 0.00195
O21 0.02407 -0.00517 -0.00038
O22 0.00113 -0.00204 -0.00230
O23 -0.00641 -0.00110 -0.00170
O24 -0.00011 0.00049 0.00085
O25 0.00178 -0.00763 0.00046
O26 -0.00108 0.00045 -0.00152
O27 0.00240 0.00080 0.00127
O28 0.00070 0.00073 0.00985
O29 0.00116 -0.00108 -0.00006
O30 0.00139 0.00117 -0.00060
O31 0.00132 0.00413 -0.00162
O32 -0.00069 -0.00289 0.00180
O33 -0.00208 0.01325 0.00069
O34 0.00101 -0.00119 0.00011
O35 -0.00337 -0.00035 0.00113
O36 0.00583 -0.00070 0.00141
Mg1 0.00018 0.00129 0.00303
Mg2 0.03564 -0.01401 -0.02082
Mg3 0.00297 -0.00053 0.00089
Mg4 0.00080 -0.00065 0.00085
Mg5 -0.00030 -0.00736 0.00176
Mg6 -0.00138 0.00033 -0.00021
Mg7 0.00460 0.00035 0.00089
Mg8 -0.00113 0.00065 0.00020
Mg9 -0.00073 -0.00023 -0.00016
Ga1 -0.00195 0.00037 0.00199
Ga2 0.05555 0.02338 -0.03919
Ga3 -0.00083 0.00604 0.00469
Ga4 -0.00955 0.00710 -0.00919
Ga5 -0.00262 -0.00092 0.00204
Ga6 -0.01451 -0.00094 -0.00832

O5 moved by -0.01500 0.00000 0.00000
B1 0.01060 -0.00485 0.00001
B2 -0.08833 -0.00636 0.01180
B3 0.00051 0.00113 0.00093
B4 -0.00300 0.00462 0.00364
B5 -0.00185 -0.00922 0.00410
B6 0.01728 0.00247 -0.00095
B7 -0.00060 0.00055 -0.00115
B8 -0.00113 -0.00270 0.00101
B9 -0.00089 0.00330 0.00184
B10 -0.00717 0.00096 0.00072
B11 0.00030 -0.00027 -0.00070
B12 0.00725 0.00265 -0.00205
O1 -0.01775 -0.06343 -0.00221
O2 -0.00107 0.00023 0.00082
O3 -0.01015 0.00888 0.01618
O4 -0.00146 0.00347 0.00205
O5 0.25279 0.02585 -0.07801
O6 0.00077 0.00094 -0.00001
O7 -0.00078 0.00618 -0.00045
O8 -0.00582 -0.00418 0.00835
O9 -0.00709 0.05524 0.00054
O10 0.00105 -0.00151 -0.00073
O11 -0.00701 -0.00072 -0.00067
O12 0.00525 0.00013 0.00182
O13 -0.03488 -0.00712 -0.00279
O14 -0.00154 -0.00096 -0.00194
O15 0.00020 0.00112 -0.00044
O16 -0.00260 -0.00097 0.00232
O17 -0.00149 -0.00145 -0.00044
O18 0.00141 0.00133 0.00011
O19 -0.00480 0.00238 -0.01374
O20 -0.00043 -0.00296 -0.00027
O21 -0.02624 0.00526 -0.00142
O22 0.00054 -0.00056 0.00098
O23 0.00249 0.00044 0.00044
O24 0.00311 0.00024 0.00099
O25 -0.00081 0.00958 -0.00247
O26 -0.00152 -0.00003 0.00082
O27 0.00031 -0.00380 -0.00240
O28 -0.00217 0.00234 -0.00808
O29 -0.00281 -0.00280 0.00061
O30 0.00044 0.00115 -0.00020
O31 -0.00058 -0.00071 0.00098
O32 -0.00103 0.00014 -0.00041
O33 -0.00041 -0.01220 -0.00232
O34 -0.00031 -0.00147 -0.00066
O35 0.00136 -0.00177 0.00014
O36 -0.00278 0.00030 -0.00019
Mg1 -0.00034 -0.00147 -0.00191
Mg2 -0.03796 0.01528 0.02110
Mg3 -0.00340 0.00009 -0.00251
Mg4 -0.00017 0.00071 0.00040
Mg5 0.00088 0.00695 -0.00307
Mg6 0.00115 0.00004 -0.00061
Mg7 -0.00459 0.00030 0.00022
Mg8 0.00099 -0.00001 0.00167
Mg9 0.00098 -0.00021 -0.00096
Ga1 0.00105 -0.00040 0.00003
Ga2 -0.05412 -0.02214 0.03678
Ga3 -0.00113 -0.00906 -0.00354
Ga4 0.00971 -0.00618 0.00649
Ga5 0.00298 0.00035 0.00024
Ga6 0.01679 0.00490 0.00916

O5 moved by 0.00750 0.01299 0.00000
B1 -0.00499 0.00348 -0.00233
B2 0.05720 0.34140 -0.00602
B3 -0.00082 0.00072 -0.00121
B4 -0.00680 0.00227 -0.00938
B5 0.01073 0.01193 0.00285
B6 -0.01127 -0.00814 0.00160
B7 0.00017 0.00016 0.00194
B8 0.00289 -0.00401 0.00146
B9 -0.00368 -0.00823 -0.00206
B10 0.01264 -0.01539 0.00015
B11 0.00083 -0.00055 0.00017
B12 -0.00580 -0.00071 0.00338
O1 0.06458 0.09559 0.00092
O2 -0.00281 0.00083 -0.00276
O3 0.00695 -0.01058 -0.00659
O4 -0.00213 0.00255 0.00096
O5 -0.15511 -0.56858 0.05037
O6 0.00067 0.00035 0.00057
O7 -0.00002 0.00162 0.00129
O8 0.00246 -0.00227 -0.00533
O9 -0.04612 0.04498 0.00331
O10 0.00123 -0.00111 -0.00206
O11 0.00128 -0.00049 -0.00001
O12 0.00094 0.00322 0.01265
O13 0.02915 0.00087 0.00371
O14 -0.00096 -0.00054 0.00018
O15 -0.00179 -0.00195 -0.00043
O16 0.00135 0.00448 -0.00194
O17 0.00204 0.00595 -0.00084
O18 0.00029 0.00098 -0.00178
O19 0.00115 -0.00795 0.01016
O20 0.00195 -0.00032 0.00241
O21 0.01199 -0.00581 -0.00110
O22 0.00078 -0.00167 -0.00144
O23 -0.01048 0.00828 -0.01756
O24 0.00004 0.00250 -0.00288
O25 -0.01152 0.01406 -0.00249
O26 -0.00147 0.00056 -0.00084
O27 0.00533 0.00317 0.00292
O28 0.00043 -0.00531 0.00375
O29 -0.00103 0.00681 0.00050
O30 0.00093 0.00168 -0.00085
O31 0.00303 0.00542 -0.00244
O32 -0.00276 -0.00005 -0.00197
O33 0.00664 0.04152 0.00295
O34 0.00111 -0.00115 0.00085
O35 0.00004 0.00209 0.00543
O36 0.00448 -0.00109 0.00131
Mg1 0.00187 0.00185 0.00078
Mg2 0.00682 0.01318 -0.00155
Mg3 0.00170 0.00111 0.00325
Mg4 -0.00001 -0.00133 0.00207
Mg5 -0.00656 -0.01576 0.00405
Mg6 -0.00120 0.00073 -0.00024
Mg7 0.00255 0.00238 -0.00157
Mg8 -0.00083 0.00079 0.00132
Mg9 0.00014 -0.00326 -0.00103
Ga1 -0.00250 -0.00642 0.00371
Ga2 0.04093 0.04040 -0.03503
Ga3 0.00693 -0.01575 -0.00662
Ga4 0.00934 0.01274 0.00172
Ga5 -0.00101 -0.00042 0.00187
Ga6 -0.02189 0.00816 -0.01424

O5 moved by -0.00750 -0.01299 0.00000
B1 0.00518 -0.00365 0.00224
B2 -0.05605 -0.37917 0.00642
B3 0.00097 -0.00028 0.00120
B4 0.00659 -0.00262 0.00869
B5 -0.01104 -0.01201 -0.00260
B6 0.01109 0.00796 -0.00058
B7 0.00012 0.00019 -0.00189
B8 -0.00276 0.00362 -0.00193
B9 0.00357 0.00780 0.00255
B10 -0.01257 0.01548 0.00096
B11 -0.00087 0.00066 -0.00005
B12 0.00616 0.00077 -0.00402
O1 -0.06434 -0.09650 -0.00226
O2 0.00005 -0.00055 0.00193
O3 -0.00487 0.00988 0.00765
O4 0.00064 0.00010 0.00075
O5 0.15091 0.60335 -0.04659
O6 0.00076 0.00187 -0.00118
O7 0.00281 0.00270 -0.00354
O8 -0.00379 -0.00041 0.00702
O9 0.04406 -0.04253 -0.00349
O10 0.00010 -0.00169 0.00105
O11 -0.00406 0.00042 -0.00044
O12 0.00195 -0.00295 -0.01062
O13 -0.02540 -0.00029 -0.00347
O14 -0.00190 -0.00006 -0.00150
O15 0.00384 0.00002 -0.00013
O16 -0.00356 -0.00175 0.00397
O17 -0.00140 -0.00816 -0.00056
O18 0.00096 0.00157 0.00085
O19 -0.00157 0.01080 -0.00911
O20 -0.00310 -0.00263 -0.00071
O21 -0.01367 0.00591 -0.00068
O22 0.00089 -0.00092 0.00010
O23 0.00647 -0.00894 0.01617
O24 0.00300 -0.00180 0.00477
O25 0.01236 -0.01217 0.00049
O26 -0.00113 -0.00016 0.00015
O27 -0.00269 -0.00622 -0.00418
O28 -0.00202 0.00844 -0.00219
O29 -0.00070 -0.01064 0.00007
O30 0.00090 0.00064 0.00005
O31 -0.00230 -0.00209 0.00181
O32 0.00106 -0.00272 0.00343
O33 -0.00900 -0.03973 -0.00454
O34 -0.00040 -0.00152 -0.00139
O35 -0.00203 -0.00424 -0.00423
O36 -0.00143 0.00074 -0.00010
Mg1 -0.00204 -0.00202 0.00036
Mg2 -0.00699 -0.01393 -0.00044
Mg3 -0.00212 -0.00161 -0.00488
Mg4 0.00065 0.00140 -0.00085
Mg5 0.00711 0.01558 -0.00552
Mg6 0.00096 -0.00035 -0.00057
Mg7 -0.00255 -0.00179 0.00270
Mg8 0.00070 -0.00017 0.00056
Mg9 0.00012 0.00285 -0.00010
Ga1 0.00166 0.00643 -0.00166
Ga2 -0.03688 -0.03900 0.03100
Ga3 -0.00893 0.01297 0.00785
Ga4 -0.00924 -0.01211 -0.00450
Ga5 0.00135 -0.00011 0.00041
Ga6 0.02446 -0.00466 0.01530

O5 moved by 0.00561 0.00324 0.01353
B1 0.00733 -0.00486 0.00182
B2 0.02911 0.09847 0.06787
B3 -0.00092 -0.00115 -0.00386
B4 -0.00992 -0.00698 -0.00836
B5 -0.00468 0.00973 -0.00095
B6 -0.00552 -0.00234 0.00117
B7 0.00119 0.00084 -0.00173
B8 0.00117 -0.00132 0.00015
B9 -0.00051 -0.00175 -0.00011
B10 0.00297 -0.00392 0.00219
B11 -0.00044 0.00053 -0.00155
B12 0.00260 0.00391 0.00150
O1 0.01620 0.03447 -0.02171
O2 -0.00072 -0.00044 0.00215
O3 -0.01313 0.00665 0.01085
O4 -0.00240 0.00254 0.00172
O5 -0.03023 -0.14600 -0.11742
O6 0.00069 0.00060 0.00318
O7 0.00069 0.00474 -0.00159
O8 -0.00679 -0.00557 0.00479
O9 -0.01083 -0.00503 -0.02095
O10 -0.00012 -0.00239 0.00201
O11 -0.00295 -0.00022 -0.00065
O12 0.00181 0.00910 0.01601
O13 0.01539 0.00301 -0.00453
O14 -0.00081 0.00099 0.00313
O15 0.00423 -0.00400 -0.00093
O16 -0.00059 0.00060 0.00020
O17 0.00121 0.00042 -0.00204
O18 0.00036 0.00123 0.00211
O19 0.01356 0.00117 0.01931
O20 0.00339 0.00163 0.00170
O21 0.00617 -0.00288 -0.00466
O22 0.00060 -0.00113 0.00167
O23 -0.00136 -0.00971 0.00720
O24 0.00087 0.00039 0.00030
O25 -0.00178 0.00260 -0.00470
O26 -0.00224 0.00040 0.00206
O27 0.00188 -0.00018 0.00003
O28 0.01023 -0.00370 0.01660
O29 0.00006 -0.00014 -0.00109
O30 0.00134 0.00103 0.00114
O31 0.00031 0.00183 -0.00075
O32 -0.00126 -0.00210 0.00029
O33 0.00088 0.01111 -0.00549
O34 0.00137 -0.00065 0.00399
O35 -0.00131 0.00011 0.00060
O36 0.00221 -0.00090 0.00048
Mg1 0.00253 -0.00016 -0.00434
Mg2 -0.00690 0.00962 0.01764
Mg3 0.00160 0.00370 -0.00601
Mg4 -0.00031 -0.00076 -0.00227
Mg5 -0.00121 -0.00519 0.00294
Mg6 -0.00119 -0.00039 -0.00292
Mg7 0.00056 -0.00277 -0.00568
Mg8 -0.00184 0.00223 -0.00295
Mg9 0.00035 -0.00330 -0.00354
Ga1 0.00055 0.00370 -0.00385
Ga2 -0.00796 -0.00365 0.02797
Ga3 0.00019 -0.00167 0.00513
Ga4 -0.00524 0.00843 0.00411
Ga5 -0.00077 0.00049 -0.00242
Ga6 -0.00962 -0.00100 0.00301

O5 moved by -0.00561 -0.00324 -0.01353
B1 -0.00724 0.00481 -0.00200
B2 -0.02836 -0.09709 -0.06547
B3 0.00109 0.00161 0.00384
B4 0.00953 0.00645 0.00766
B5 0.00436 -0.01003 0.00122
B6 0.00540 0.00208 -0.00018
B7 -0.00090 -0.00050 0.00179
B8 -0.00102 0.00085 -0.00056
B9 0.00042 0.00124 0.00048
B10 -0.00312 0.00402 -0.00109
B11 0.00040 -0.00041 0.00166
B12 -0.00220 -0.00371 -0.00203
O1 -0.01393 -0.03221 0.02077
O2 -0.00205 0.00070 -0.00298
O3 0.01563 -0.00750 -0.01008
O4 0.00087 0.00016 -0.00002
O5 0.03161 0.14166 0.11345
O6 0.00072 0.00159 -0.00373
O7 0.00209 -0.00047 -0.00058
O8 0.00530 0.00276 -0.00303
O9 0.00793 0.00802 0.02079
O10 0.00146 -0.00042 -0.00301
O11 0.00018 0.00013 0.00024
O12 0.00114 -0.00852 -0.01366
O13 -0.01192 -0.00232 0.00461
O14 -0.00203 -0.00158 -0.00442
O15 -0.00221 0.00215 0.00041
O16 -0.00159 0.00210 0.00172
O17 -0.00061 -0.00254 0.00064
O18 0.00090 0.00134 -0.00306
O19 -0.01461 0.00148 -0.01905
O20 -0.00448 -0.00450 -0.00005
O21 -0.00797 0.00293 0.00289
O22 0.00107 -0.00147 -0.00299
O23 -0.00254 0.00919 -0.00852
O24 0.00214 0.00032 0.00152
O25 0.00276 -0.00073 0.00268
O26 -0.00036 0.00001 -0.00274
O27 0.00082 -0.00284 -0.00115
O28 -0.01135 0.00664 -0.01442
O29 -0.00171 -0.00375 0.00164
O30 0.00049 0.00130 -0.00194
O31 0.00044 0.00158 0.00012
O32 -0.00046 -0.00067 0.00109
O33 -0.00341 -0.01023 0.00378
O34 -0.00067 -0.00200 -0.00453
O35 -0.00070 -0.00225 0.00070
O36 0.00085 0.00051 0.00069
Mg1 -0.00266 -0.00001 0.00545
Mg2 0.00600 -0.01003 -0.01933
Mg3 -0.00198 -0.00410 0.00433
Mg4 0.00093 0.00081 0.00353
Mg5 0.00179 0.00484 -0.00419
Mg6 0.00093 0.00076 0.00213
Mg7 -0.00058 0.00344 0.00682
Mg8 0.00167 -0.00155 0.00481
Mg9 -0.00010 0.00282 0.00243
Ga1 -0.00144 -0.00373 0.00584
Ga2 0.00698 0.00192 -0.02655
Ga3 -0.00215 -0.00126 -0.00407
Ga4 0.00527 -0.00760 -0.00663
Ga5 0.00115 -0.00108 0.00465
Ga6 0.01200 0.00486 -0.00231

O6 moved by 0.01500 0.00000 0.00000
B1 0.00021 0.00966 0.00461
B2 -0.00054 0.00017 -0.00027
B3 0.25333 0.11550 0.00914
B4 0.00763 -0.00305 0.00358
B5 -0.00146 -0.00518 -0.00011
B6 -0.00103 0.00031 0.00077
B7 -0.00690 0.00156 -0.00021
B8 0.00064 0.00148 0.00019
B9 -0.00394 0.00353 -0.00168
B10 0.00163 -0.00028 0.00080
B11 -0.01669 -0.00168 0.00088
B12 -0.00861 -0.00429 -0.00119
O1 0.00156 0.00152 0.00085
O2 0.02177 0.02817 0.00126
O3 0.00307 -0.00316 -0.00008
O4 0.00086 -0.00082 0.00183
O5 0.00050 -0.00128 -0.00074
O6 -0.45981 -0.15820 -0.03383
O7 0.00996 0.00201 -0.01611
O8 0.00784 0.00342 0.00990
O9 -0.00045 0.00029 -0.00157
O10 -0.00062 -0.01600 0.00074
O11 -0.00678 -0.00411 -0.00214
O12 -0.00626 -0.00195 0.00386
O13 0.00217 0.00025 -0.00101
O14 0.10867 0.01691 -0.00553
O15 0.00182 0.00214 0.00067
O16 0.00053 0.00519 0.00111
O17 0.00075 -0.00122 -0.00047
O18 0.00685 0.00545 -0.00022
O19 -0.00027 0.00465 0.00406
O20 -0.00252 0.00049 -0.00437
O21 -0.00056 -0.00020 -0.00022
O22 0.02279 -0.00165 -0.00009
O23 -0.00200 0.00168 -0.00145
O24 0.00092 0.00148 0.00111
O25 -0.00015 0.00157 -0.00194
O26 0.00213 -0.00798 -0.00091
O27 0.00330 -0.00593 0.00835
O28 -0.00135 -0.00020 -0.00761
O29 -0.00159 -0.00198 -0.00006
O30 0.00814 0.00513 -0.00078
O31 0.00078 -0.00068 -0.00063
O32 -0.00114 -0.00294 0.00048
O33 -0.00233 0.00039 -0.00030
O34 -0.00257 0.04403 -0.00102
O35 0.00323 -0.00178 0.00288
O36 0.00732 -0.00158 -0.00100
Mg1 0.03589 -0.00956 0.01696
Mg2 0.00032 0.00101 -0.00289
Mg3 0.01534 -0.00629 -0.00690
Mg4 -0.00270 -0.01088 0.00208
Mg5 0.00025 -0.00170 -0.00054
Mg6 -0.01272 -0.00126 0.00720
Mg7 -0.01266 -0.00146 -0.00726
Mg8 -0.00529 0.01392 0.00776
Mg9 0.00389 -0.00136 0.00205
Ga1 0.02288 -0.00930 0.01143
Ga2 0.00024 0.00047 0.00116
Ga3 -0.00622 -0.00457 0.00275
Ga4 -0.00171 0.00250 0.00118
Ga5 0.00771 -0.00284 -0.00341
Ga6 0.00395 0.00047 -0.00306

O6 moved by -0.01500 0.00000 0.00000
B1 -0.00018 -0.00970 -0.00481
B2 0.00060 0.00005 0.00079
B3 -0.23412 -0.09812 -0.00824
B4 -0.00778 0.00267 -0.00410
B5 0.00112 0.00490 0.00047
B6 0.00093 -0.00058 0.00026
B7 0.00711 -0.00150 0.00028
B8 -0.00049 -0.00198 -0.00064
B9 0.00401 -0.00407 0.00201
B10 -0.00180 0.00037 0.00031
B11 0.01656 0.00200 -0.00078
B12 0.00899 0.00450 0.00065
O1 0.00069 0.00076 -0.00217
O2 -0.02462 -0.02845 -0.00205
O3 -0.00075 0.00238 0.00104
O4 -0.00237 0.00354 -0.00014
O5 0.00061 -0.00124 -0.00077
O6 0.44310 0.14121 0.03453
O7 -0.00713 0.00220 0.01403
O8 -0.00928 -0.00625 -0.00828
O9 -0.00224 0.00211 0.00136
O10 0.00173 0.01359 -0.00169
O11 0.00406 0.00394 0.00163
O12 0.00921 0.00217 -0.00175
O13 0.00120 0.00046 0.00117
O14 -0.10777 -0.01686 0.00408
O15 0.00022 -0.00400 -0.00120
O16 -0.00271 -0.00251 0.00082
O17 -0.00016 -0.00093 -0.00093
O18 -0.00550 -0.00273 -0.00071
O19 -0.00030 -0.00189 -0.00312
O20 0.00133 -0.00340 0.00596
O21 -0.00127 0.00026 -0.00158
O22 -0.02132 -0.00109 -0.00125
O23 -0.00184 -0.00232 0.00024
O24 0.00209 -0.00073 0.00077
O25 0.00117 0.00033 -0.00006
O26 -0.00479 0.00855 0.00021
O27 -0.00085 0.00292 -0.00959
O28 -0.00022 0.00331 0.00935
O29 -0.00004 -0.00190 0.00060
O30 -0.00631 -0.00285 -0.00002
O31 -0.00005 0.00411 -0.00002
O32 -0.00059 0.00019 0.00094
O33 -0.00022 0.00042 -0.00137
O34 0.00282 -0.04638 0.00055
O35 -0.00529 -0.00040 -0.00157
O36 -0.00427 0.00117 0.00212
Mg1 -0.03903 0.01129 -0.01815
Mg2 -0.00078 -0.00162 0.00113
Mg3 -0.01592 0.00581 0.00514
Mg4 0.00330 0.01085 -0.00082
Mg5 0.00034 0.00140 -0.00079
Mg6 0.01239 0.00155 -0.00785
Mg7 0.01257 0.00204 0.00824
Mg8 0.00528 -0.01308 -0.00582
Mg9 -0.00362 0.00093 -0.00312
Ga1 -0.02400 0.00908 -0.00921
Ga2 -0.00104 -0.00216 -0.00023
Ga3 0.00424 0.00171 -0.00154
Ga4 0.00177 -0.00177 -0.00387
Ga5 -0.00727 0.00229 0.00559
Ga6 -0.00150 0.00342 0.00395

O6 moved by 0.00750 0.01299 0.00000
B1 0.00676 0.01448 0.00123
B2 -0.00034 0.00130 -0.00062
B3 0.22185 0.19941 0.00337
B4 -0.00204 0.00691 0.00530
B5 -0.00524 -0.00638 -0.00104
B6 -0.00040 -0.00053 0.00049
B7 0.00047 -0.01676 0.00067
B8 0.00229 -0.00213 -0.00058
B9 0.00275 -0.00180 -0.00142
B10 0.00096 -0.00073 0.00203
B11 -0.02333 0.00381 0.00071
B12 -0.00726 -0.00500 -0.00141
O1 0.00098 0.00077 -0.00007
O2 0.03706 0.03571 0.00278
O3 0.00117 -0.00326 0.00026
O4 -0.00124 0.00136 0.00075
O5 0.00067 -0.00211 -0.00108
O6 -0.36913 -0.37397 0.00570
O7 0.01127 -0.00211 -0.01691
O8 0.00741 0.00114 0.00948
O9 -0.00058 0.00018 -0.00132
O10 -0.01501 0.03426 0.00092
O11 -0.00889 -0.00187 0.01030
O12 -0.00170 0.00033 -0.01150
O13 0.00138 0.00019 0.00000
O14 0.06813 -0.01130 -0.00221
O15 0.00332 0.00410 0.00237
O16 0.00102 0.00705 0.00051
O17 0.00051 -0.00056 -0.00080
O18 0.00672 0.00876 -0.00014
O19 0.00125 0.00377 0.00469
O20 0.00048 -0.00130 -0.00445
O21 -0.00051 0.00007 0.00035
O22 0.01704 -0.00510 0.00014
O23 -0.00009 0.00371 -0.00325
O24 0.00089 0.00372 0.00302
O25 -0.00006 0.00200 -0.00245
O26 -0.01386 0.00884 -0.00042
O27 -0.00613 -0.00415 -0.00505
O28 -0.00378 -0.00462 0.00161
O29 -0.00123 -0.00247 -0.00018
O30 0.00889 0.00837 -0.00075
O31 -0.00106 0.00305 -0.00080
O32 -0.00243 -0.00097 0.00120
O33 -0.00173 0.00093 -0.00214
O34 0.03907 0.09793 -0.00187
O35 -0.00015 -0.00162 0.00256
O36 0.00558 -0.00115 -0.00072
Mg1 0.00686 0.01542 -0.00037
Mg2 0.00180 0.00186 -0.00070
Mg3 0.00783 0.00371 -0.00753
Mg4 -0.00973 -0.01487 0.00399
Mg5 -0.00054 -0.00238 0.00022
Mg6 -0.01001 -0.00051 0.00443
Mg7 -0.00998 -0.00040 -0.00525
Mg8 0.00463 0.01032 0.00285
Mg9 0.00682 -0.00844 0.00628
Ga1 0.01113 0.00734 0.00615
Ga2 0.00080 -0.00117 0.00232
Ga3 -0.00506 -0.00617 0.00331
Ga4 -0.00004 0.00184 -0.00038
Ga5 0.01336 -0.01475 -0.01165
Ga6 0.00042 0.00593 -0.00292

O6 moved by -0.00750 -0.01299 0.00000
B1 -0.00675 -0.01450 -0.00127
B2 0.00038 -0.00108 0.00113
B3 -0.19400 -0.18120 -0.00202
B4 0.00196 -0.00723 -0.00581
B5 0.00486 0.00613 0.00134
B6 0.00031 0.00027 0.00053
B7 -0.00024 0.01707 -0.00062
B8 -0.00217 0.00170 0.00015
B9 -0.00269 0.00123 0.00175
B10 -0.00113 0.00082 -0.00092
B11 0.02337 -0.00391 -0.00061
B12 0.00760 0.00508 0.00088
O1 0.00128 0.00152 -0.00124
O2 -0.04081 -0.03643 -0.00369
O3 0.00114 0.00248 0.00068
O4 -0.00024 0.00130 0.00098
O5 0.00044 -0.00040 -0.00042
O6 0.34174 0.36107 -0.00925
O7 -0.00845 0.00649 0.01474
O8 -0.00876 -0.00383 -0.00775
O9 -0.00209 0.00223 0.00111
O10 0.01669 -0.03738 -0.00199
O11 0.00604 0.00164 -0.01077
O12 0.00453 -0.00020 0.01357
O13 0.00199 0.00051 0.00018
O14 -0.07015 0.01008 0.00087
O15 -0.00127 -0.00592 -0.00281
O16 -0.00320 -0.00428 0.00135
O17 0.00007 -0.00161 -0.00058
O18 -0.00541 -0.00620 -0.00080
O19 -0.00181 -0.00105 -0.00373
O20 -0.00169 -0.00167 0.00604
O21 -0.00133 -0.00002 -0.00213
O22 -0.01536 0.00263 -0.00147
O23 -0.00373 -0.00433 0.00206
O24 0.00215 -0.00301 -0.00119
O25 0.00108 -0.00009 0.00046
O26 0.01125 -0.00855 -0.00029
O27 0.00861 0.00125 0.00374
O28 0.00214 0.00779 0.00030
O29 -0.00041 -0.00141 0.00072
O30 -0.00715 -0.00595 -0.00006
O31 0.00179 0.00037 0.00018
O32 0.00071 -0.00178 0.00020
O33 -0.00081 -0.00012 0.00048
O34 -0.03709 -0.09729 0.00131
O35 -0.00190 -0.00054 -0.00127
O36 -0.00254 0.00077 0.00188
Mg1 -0.00680 -0.01571 0.00171
Mg2 -0.00226 -0.00245 -0.00110
Mg3 -0.00842 -0.00537 0.00475
Mg4 0.01023 0.01491 -0.00261
Mg5 0.00113 0.00209 -0.00153
Mg6 0.00970 0.00087 -0.00517
Mg7 0.00989 0.00103 0.00634
Mg8 -0.00465 -0.00967 -0.00092
Mg9 -0.00643 0.00802 -0.00724
Ga1 -0.01228 -0.00990 -0.00166
Ga2 -0.00162 -0.00049 -0.00142
Ga3 0.00307 0.00326 -0.00212
Ga4 0.00012 -0.00115 -0.00234
Ga5 -0.01270 0.01415 0.01367
Ga6 0.00205 -0.00205 0.00378

O6 moved by 0.00561 0.00324 0.01353
B1 0.00889 0.00039 -0.00021
B2 -0.00078 -0.00160 -0.00190
B3 0.12600 0.07867 0.07823
B4 0.01331 0.00470 -0.00094
B5 -0.00102 -0.00294 -0.00007
B6 0.00044 -0.00013 -0.00120
B7 -0.00140 -0.00159 -0.00013
B8 0.00087 0.00049 -0.00054
B9 -0.01026 0.00732 0.00117
B10 0.00029 0.00154 -0.00187
B11 -0.00943 -0.00106 0.00290
B12 -0.00906 -0.00690 -0.00081
O1 0.00275 0.00206 0.00273
O2 0.01275 0.01659 -0.00757
O3 -0.00222 0.00112 0.00042
O4 0.00123 -0.00056 0.00156
O5 0.00032 -0.00042 0.00246
O6 -0.23223 -0.10347 -0.14860
O7 -0.00582 -0.00072 0.00421
O8 0.01230 0.00562 0.01094
O9 -0.00108 0.00272 0.00305
O10 -0.00217 0.00153 -0.00836
O11 -0.00752 0.00886 0.01462
O12 -0.00420 -0.01264 0.01758
O13 0.00048 -0.00059 0.00388
O14 0.04113 0.00029 -0.02578
O15 0.00184 0.00053 -0.00027
O16 0.00021 0.00520 0.00033
O17 0.00003 -0.00148 0.00114
O18 0.00306 0.00348 -0.00177
O19 0.00097 0.00375 0.00201
O20 -0.00553 -0.00352 -0.00304
O21 -0.00012 0.00073 0.00238
O22 0.01085 -0.00133 -0.00415
O23 -0.00181 -0.00031 -0.00114
O24 0.00102 0.00256 0.00180
O25 0.00089 -0.00017 0.00159
O26 -0.00277 -0.00118 -0.00429
O27 0.01721 -0.01140 0.01689
O28 -0.01286 0.00338 0.01378
O29 -0.00190 -0.00241 0.00353
O30 0.00448 0.00405 -0.00209
O31 0.00109 -0.00137 -0.00097
O32 -0.00146 -0.00115 0.00080
O33 -0.00191 -0.00062 0.00256
O34 0.00824 0.03069 -0.02281
O35 0.00375 -0.00121 0.00154
O36 0.00464 -0.00026 -0.00012
Mg1 0.02311 -0.00552 0.02776
Mg2 -0.00260 0.00090 -0.00773
Mg3 0.00457 -0.00911 0.00387
Mg4 -0.00268 -0.00562 0.00417
Mg5 0.00036 -0.00037 -0.00410
Mg6 -0.00573 -0.00015 0.00508
Mg7 -0.00501 -0.00070 0.00082
Mg8 0.00389 0.00350 0.00761
Mg9 0.00271 0.00236 0.00509
Ga1 0.01191 0.00046 0.02901
Ga2 0.00098 -0.00032 -0.00415
Ga3 -0.00043 0.00022 -0.00487
Ga4 0.00346 -0.00266 -0.00928
Ga5 0.00347 -0.00892 0.00375
Ga6 -0.00146 -0.00134 -0.01050

O6 moved by -0.00561 -0.00324 -0.01353
B1 -0.00878 -0.00040 0.00014
B2 0.00083 0.00182 0.00245
B3 -0.12096 -0.07481 -0.08041
B4 -0.01366 -0.00517 0.00036
B5 0.00072 0.00269 0.00047
B6 -0.00055 -0.00015 0.00221
B7 0.00164 0.00185 0.00020
B8 -0.00074 -0.00095 0.00007
B9 0.01012 -0.00777 -0.00073
B10 -0.00044 -0.00145 0.00299
B11 0.00936 0.00122 -0.00279
B12 0.00955 0.00717 0.00022
O1 -0.00048 0.00023 -0.00404
O2 -0.01553 -0.01645 0.00689
O3 0.00449 -0.00190 0.00048
O4 -0.00276 0.00326 0.00018
O5 0.00079 -0.00210 -0.00400
O6 0.23169 0.10322 0.15322
O7 0.00860 0.00498 -0.00647
O8 -0.01398 -0.00852 -0.00941
O9 -0.00160 -0.00033 -0.00329
O10 0.00344 -0.00402 0.00737
O11 0.00461 -0.00871 -0.01476
O12 0.00723 0.01326 -0.01592
O13 0.00290 0.00132 -0.00372
O14 -0.04400 -0.00105 0.02397
O15 0.00020 -0.00242 -0.00031
O16 -0.00241 -0.00255 0.00164
O17 0.00056 -0.00067 -0.00255
O18 -0.00181 -0.00091 0.00085
O19 -0.00153 -0.00100 -0.00114
O20 0.00443 0.00063 0.00474
O21 -0.00170 -0.00067 -0.00418
O22 -0.00921 -0.00126 0.00289
O23 -0.00206 -0.00035 -0.00009
O24 0.00200 -0.00187 0.00007
O25 0.00010 0.00207 -0.00362
O26 0.00022 0.00156 0.00361
O27 -0.01421 0.00817 -0.01762
O28 0.01160 -0.00030 -0.01228
O29 0.00025 -0.00147 -0.00298
O30 -0.00263 -0.00174 0.00129
O31 -0.00033 0.00475 0.00028
O32 -0.00025 -0.00162 0.00065
O33 -0.00064 0.00142 -0.00423
O34 -0.00783 -0.03345 0.02192
O35 -0.00574 -0.00093 -0.00031
O36 -0.00163 -0.00013 0.00134
Mg1 -0.02546 0.00667 -0.02779
Mg2 0.00218 -0.00152 0.00601
Mg3 -0.00524 0.00717 -0.00718
Mg4 0.00333 0.00570 -0.00302
Mg5 0.00023 0.00008 0.00276
Mg6 0.00551 0.00050 -0.00597
Mg7 0.00501 0.00134 0.00038
Mg8 -0.00399 -0.00285 -0.00584
Mg9 -0.00246 -0.00281 -0.00629
Ga1 -0.01301 -0.00130 -0.02655
Ga2 -0.00177 -0.00134 0.00512
Ga3 -0.00154 -0.00305 0.00612
Ga4 -0.00345 0.00342 0.00660
Ga5 -0.00311 0.00837 -0.00137
Ga6 0.00389 0.00514 0.01135

O7 moved by 0.01500 0.00000 0.00000
B1 0.08954 0.00301 -0.01541
B2 -0.00881 0.00297 0.00045
B3 -0.00892 -0.00436 0.00059
B4 -0.00087 0.00045 0.00095
B5 0.00762 -0.00081 -0.00003
B6 0.00158 -0.00297 -0.00071
B7 0.00100 0.00308 -0.00126
B8 0.00034 -0.00039 0.00111
B9 -0.01957 0.00110 0.00043
B10 0.00375 0.00723 -0.00272
B11 0.00338 -0.00713 -0.00486
B12 0.00010 -0.00092 -0.00092
O1 0.00612 0.00173 0.00003
O2 -0.00749 -0.00003 -0.00207
O3 0.01034 -0.05870 -0.00494
O4 -0.00100 0.00129 0.00061
O5 0.00274 -0.00413 -0.00177
O6 0.00929 0.00763 -0.01350
O7 -0.23542 0.02088 0.06127
O8 -0.00126 -0.00118 0.00050
O9 0.00559 -0.00584 -0.01262
O10 0.00154 -0.00386 -0.00180
O11 0.01228 0.05919 -0.00216
O12 0.00140 0.00041 -0.00093
O13 -0.00074 0.00055 -0.00073
O14 0.00364 -0.00079 -0.00085
O15 0.00252 0.01148 0.00285
O16 -0.00088 0.00170 0.00088
O17 0.00108 0.00135 -0.00191
O18 0.00094 -0.00031 0.00027
O19 0.00046 0.00209 0.00091
O20 -0.00010 -0.00153 0.00017
O21 -0.00089 0.00208 0.00066
O22 0.00331 -0.00127 0.00975
O23 -0.00102 -0.01098 0.00207
O24 0.00185 0.00037 -0.00038
O25 -0.00614 0.00155 -0.00362
O26 -0.00328 0.00018 -0.00054
O27 0.03435 -0.00925 0.00258
O28 -0.00015 0.00038 -0.00157
O29 0.00065 -0.00175 0.01260
O30 0.00054 0.00295 0.00053
O31 0.00120 0.00147 0.00070
O32 -0.00157 -0.00137 -0.00027
O33 -0.00207 -0.00108 -0.00007
O34 0.00190 0.00195 -0.00155
O35 0.03469 0.00732 0.00234
O36 0.00172 0.00052 0.00166
Mg1 0.00406 -0.00044 0.00184
Mg2 -0.00084 -0.00056 0.00031
Mg3 0.00008 0.00156 0.00238
Mg4 -0.00071 0.00011 0.00159
Mg5 -0.00129 -0.00035 0.00024
Mg6 -0.00168 0.00070 -0.00073
Mg7 -0.00854 0.00429 -0.00459
Mg8 -0.00167 0.00081 0.00175
Mg9 0.00082 -0.00108 0.00010
Ga1 0.05431 -0.01906 -0.02913
Ga2 -0.00226 0.00899 0.00407
Ga3 0.01452 -0.00890 -0.00201
Ga4 0.00645 0.00046 0.00104
Ga5 -0.00024 -0.01065 0.00425
Ga6 -0.00830 -0.00215 -0.00781

O7 moved by -0.01500 0.00000 0.00000
B1 -0.08971 -0.00606 0.01527
B2 0.00885 -0.00281 0.00010
B3 0.00906 0.00475 -0.00062
B4 0.00059 -0.00090 -0.00153
B5 -0.00792 0.00064 0.00040
B6 -0.00167 0.00276 0.00172
B7 -0.00072 -0.00270 0.00130
B8 -0.00019 -0.00006 -0.00156
B9 0.01949 -0.00140 -0.00004
B10 -0.00390 -0.00718 0.00377
B11 -0.00341 0.00722 0.00504
B12 0.00029 0.00110 0.00037
O1 -0.00386 0.00059 -0.00131
O2 0.00471 0.00029 0.00117
O3 -0.00775 0.05833 0.00578
O4 -0.00052 0.00139 0.00112
O5 -0.00161 0.00163 0.00021
O6 -0.00780 -0.00528 0.01268
O7 0.23678 -0.01043 -0.06193
O8 -0.00017 -0.00160 0.00123
O9 -0.00831 0.00837 0.01260
O10 -0.00022 0.00105 0.00080
O11 -0.01525 -0.05866 0.00179
O12 0.00159 -0.00008 0.00290
O13 0.00411 0.00015 0.00087
O14 -0.00649 0.00021 -0.00048
O15 -0.00051 -0.01349 -0.00343
O16 -0.00131 0.00100 0.00106
O17 -0.00047 -0.00353 0.00052
O18 0.00032 0.00286 -0.00119
O19 -0.00103 0.00065 -0.00001
O20 -0.00102 -0.00137 0.00148
O21 -0.00095 -0.00204 -0.00247
O22 -0.00163 -0.00125 -0.01120
O23 -0.00280 0.01014 -0.00323
O24 0.00116 0.00034 0.00224
O25 0.00716 0.00036 0.00164
O26 0.00070 0.00020 -0.00013
O27 -0.03095 0.00616 -0.00365
O28 -0.00130 0.00277 0.00324
O29 -0.00234 -0.00203 -0.01193
O30 0.00130 -0.00063 -0.00135
O31 -0.00046 0.00181 -0.00135
O32 -0.00014 -0.00140 0.00170
O33 -0.00050 0.00189 -0.00157
O34 -0.00121 -0.00460 0.00103
O35 -0.03750 -0.00961 -0.00110
O36 0.00132 -0.00089 -0.00047
Mg1 -0.00421 0.00024 -0.00076
Mg2 0.00040 -0.00003 -0.00206
Mg3 -0.00049 -0.00200 -0.00403
Mg4 0.00134 -0.00004 -0.00034
Mg5 0.00188 0.00005 -0.00160
Mg6 0.00144 -0.00034 -0.00008
Mg7 0.00848 -0.00377 0.00573
Mg8 0.00152 -0.00015 0.00014
Mg9 -0.00057 0.00064 -0.00121
Ga1 -0.05232 0.01602 0.02802
Ga2 0.00144 -0.01044 -0.00306
Ga3 -0.01771 0.00480 0.00481
Ga4 -0.00645 0.00026 -0.00369
Ga5 0.00063 0.01027 -0.00203
Ga6 0.01086 0.00582 0.00867

O7 moved by 0.00750 0.01299 0.00000
B1 0.05073 0.31168 -0.00231
B2 -0.00203 0.00349 -0.00218
B3 -0.00571 -0.00022 0.00297
B4 0.00024 -0.00058 -0.00006
B5 0.00218 -0.01288 0.00064
B6 -0.00216 -0.00752 -0.00153
B7 0.00423 -0.00391 0.00165
B8 0.00009 -0.00029 0.00145
B9 -0.01027 -0.00864 0.00010
B10 0.01283 0.01195 0.00315
B11 -0.00947 0.00245 -0.00783
B12 -0.00099 0.00080 -0.00158
O1 0.00256 0.00025 -0.00068
O2 0.00018 0.00700 0.01691
O3 -0.04215 0.04457 0.00795
O4 -0.00057 0.00156 -0.00052
O5 -0.00188 -0.00123 0.00237
O6 0.00480 -0.00004 -0.00845
O7 -0.10128 -0.51396 0.00436
O8 -0.00076 -0.00207 0.00198
O9 0.00112 -0.00582 -0.00425
O10 -0.00126 -0.00034 -0.00007
O11 0.05585 0.09637 -0.00518
O12 0.00077 0.00081 -0.00084
O13 0.00300 0.00226 0.00448
O14 0.00159 -0.00138 -0.00061
O15 0.01447 0.03001 0.00573
O16 -0.00017 0.00154 0.00244
O17 0.00275 0.00315 -0.00245
O18 -0.00158 0.00236 -0.00217
O19 0.00169 0.00986 -0.00026
O20 -0.00049 -0.00104 0.00044
O21 0.00170 0.00384 0.00256
O22 0.00307 -0.00778 0.00369
O23 -0.01229 0.02005 -0.00414
O24 0.00107 0.00078 0.00094
O25 -0.00942 0.00855 -0.02060
O26 -0.00376 0.00271 -0.00487
O27 0.01277 -0.00727 0.00000
O28 -0.00072 0.00089 0.00036
O29 0.00016 -0.00971 0.00933
O30 0.00434 0.00287 0.00080
O31 0.00143 0.01127 -0.00028
O32 -0.00115 -0.00186 -0.00040
O33 -0.00551 0.00005 -0.00090
O34 0.00365 0.00173 -0.00422
O35 0.02271 0.00257 0.00193
O36 0.00235 -0.00047 0.00171
Mg1 0.00221 0.00166 0.00393
Mg2 -0.00097 -0.00439 0.00067
Mg3 0.00226 0.00209 -0.00140
Mg4 0.00003 -0.00397 -0.00014
Mg5 -0.00004 -0.00020 -0.00034
Mg6 -0.00127 0.00074 -0.00036
Mg7 0.00447 0.00691 0.00294
Mg8 -0.00111 0.00100 0.00098
Mg9 -0.00022 -0.00177 0.00109
Ga1 0.01278 0.02159 -0.00198
Ga2 0.00863 -0.01686 -0.00649
Ga3 -0.00274 0.00963 0.00378
Ga4 0.00284 0.00331 -0.00423
Ga5 -0.00948 -0.02496 0.01058
Ga6 -0.01608 0.00681 -0.01062

O7 moved by -0.00750 -0.01299 0.00000
B1 -0.05250 -0.27998 0.00329
B2 0.00207 -0.00321 0.00265
B3 0.00597 0.00088 -0.00289
B4 -0.00051 0.00015 -0.00054
B5 -0.00274 0.01265 -0.00027
B6 0.00208 0.00719 0.00247
B7 -0.00389 0.00417 -0.00157
B8 0.00006 -0.00018 -0.00190
B9 0.01033 0.00794 0.00029
B10 -0.01300 -0.01199 -0.00192
B11 0.00931 -0.00237 0.00809
B12 0.00138 -0.00060 0.00102
O1 -0.00032 0.00202 -0.00061
O2 -0.00275 -0.00667 -0.01781
O3 0.04372 -0.04514 -0.00706
O4 -0.00094 0.00113 0.00225
O5 0.00296 -0.00131 -0.00384
O6 -0.00357 0.00202 0.00801
O7 0.10752 0.48564 -0.01014
O8 -0.00066 -0.00072 -0.00021
O9 -0.00373 0.00818 0.00399
O10 0.00256 -0.00239 -0.00092
O11 -0.05677 -0.09336 0.00465
O12 0.00223 -0.00050 0.00284
O13 0.00037 -0.00156 -0.00426
O14 -0.00448 0.00074 -0.00071
O15 -0.01260 -0.03260 -0.00637
O16 -0.00202 0.00117 -0.00050
O17 -0.00214 -0.00525 0.00105
O18 0.00281 0.00022 0.00120
O19 -0.00217 -0.00716 0.00115
O20 -0.00064 -0.00187 0.00122
O21 -0.00349 -0.00376 -0.00426
O22 -0.00129 0.00522 -0.00493
O23 0.00862 -0.02074 0.00291
O24 0.00194 -0.00006 0.00093
O25 0.01061 -0.00667 0.01884
O26 0.00112 -0.00228 0.00411
O27 -0.01040 0.00426 -0.00122
O28 -0.00074 0.00224 0.00135
O29 -0.00189 0.00574 -0.00890
O30 -0.00246 -0.00049 -0.00165
O31 -0.00075 -0.00773 -0.00036
O32 -0.00055 -0.00088 0.00182
O33 0.00295 0.00080 -0.00077
O34 -0.00289 -0.00448 0.00353
O35 -0.02508 -0.00461 -0.00073
O36 0.00070 0.00008 -0.00051
Mg1 -0.00239 -0.00177 -0.00284
Mg2 0.00052 0.00378 -0.00246
Mg3 -0.00266 -0.00257 -0.00031
Mg4 0.00060 0.00399 0.00139
Mg5 0.00065 -0.00011 -0.00101
Mg6 0.00103 -0.00035 -0.00046
Mg7 -0.00446 -0.00619 -0.00174
Mg8 0.00098 -0.00038 0.00088
Mg9 0.00046 0.00132 -0.00218
Ga1 -0.01378 -0.02164 0.00411
Ga2 -0.00936 0.01507 0.00737
Ga3 -0.00140 -0.01399 -0.00036
Ga4 -0.00284 -0.00252 0.00151
Ga5 0.00993 0.02417 -0.00806
Ga6 0.01839 -0.00272 0.01137

O7 moved by 0.00561 0.00324 0.01353
B1 0.02205 0.08257 0.06445
B2 0.00611 -0.00344 0.00131
B3 0.00518 0.00583 0.00259
B4 -0.00008 -0.00041 -0.00209
B5 0.00016 -0.00364 0.00242
B6 -0.00043 -0.00133 0.00003
B7 0.00185 -0.00146 0.00069
B8 0.00195 0.00062 -0.00202
B9 -0.00333 -0.00186 0.00033
B10 -0.00685 0.00752 -0.00060
B11 -0.01246 -0.00537 -0.00561
B12 -0.00210 -0.00081 -0.00411
O1 0.00004 0.00110 -0.00117
O2 0.00150 0.01354 0.01950
O3 -0.01041 0.00223 -0.01754
O4 -0.00137 -0.00008 0.00312
O5 -0.00007 0.00089 -0.00121
O6 -0.00964 -0.00615 0.00740
O7 -0.02818 -0.14227 -0.12297
O8 -0.00024 -0.00148 0.00465
O9 -0.01065 0.00660 0.00797
O10 -0.00127 0.00008 -0.00022
O11 0.01222 0.03393 -0.02112
O12 0.00160 -0.00056 0.00355
O13 0.00156 0.00153 0.00052
O14 -0.00230 -0.00100 -0.00092
O15 0.00461 0.00781 -0.00358
O16 0.00046 0.00180 0.00530
O17 -0.00025 -0.00082 -0.00095
O18 -0.00028 0.00096 -0.00089
O19 0.00067 0.00382 -0.00109
O20 -0.00019 -0.00130 0.00235
O21 -0.00033 0.00124 -0.00026
O22 0.01126 -0.00525 0.01503
O23 -0.00496 0.00503 -0.00609
O24 -0.00004 0.00081 0.00340
O25 0.00244 -0.00938 0.00941
O26 -0.00219 0.00056 -0.00199
O27 0.00666 -0.00426 -0.00485
O28 -0.00138 0.00235 0.00358
O29 0.01111 -0.00045 0.02072
O30 0.00580 0.00467 -0.00062
O31 0.00097 0.00389 -0.00165
O32 -0.00151 -0.00176 0.00370
O33 0.00218 -0.00243 -0.00195
O34 0.00137 -0.00280 -0.00238
O35 0.00714 0.00093 -0.00391
O36 0.00318 0.00109 0.00487
Mg1 0.00101 0.00426 -0.00429
Mg2 0.00020 0.00229 -0.00440
Mg3 0.00291 -0.00046 -0.00630
Mg4 0.00067 -0.00405 -0.00262
Mg5 -0.00030 0.00005 -0.00328
Mg6 -0.00185 0.00208 -0.00425
Mg7 -0.00267 0.00487 0.00503
Mg8 -0.00100 -0.00055 -0.00166
Mg9 -0.00090 -0.00079 -0.00322
Ga1 -0.00560 0.01139 0.02626
Ga2 0.00137 -0.00223 0.00376
Ga3 0.00389 0.00433 0.01750
Ga4 0.00143 -0.00467 -0.01111
Ga5 -0.00268 -0.00874 0.00842
Ga6 -0.00805 -0.00092 0.00306

O7 moved by -0.00561 -0.00324 -0.01353
B1 -0.02268 -0.08298 -0.06595
B2 -0.00603 0.00361 -0.00074
B3 -0.00502 -0.00539 -0.00264
B4 -0.00020 -0.00004 0.00152
B5 -0.00049 0.00342 -0.00205
B6 0.00033 0.00107 0.00100
B7 -0.00158 0.00180 -0.00067
B8 -0.00180 -0.00107 0.00157
B9 0.00327 0.00132 0.00007
B10 0.00669 -0.00737 0.00178
B11 0.01255 0.00559 0.00581
B12 0.00249 0.00098 0.00357
O1 0.00222 0.00120 -0.00016
O2 -0.00425 -0.01368 -0.02087
O3 0.01291 -0.00358 0.01822
O4 -0.00015 0.00278 -0.00141
O5 0.00120 -0.00339 -0.00036
O6 0.01119 0.00842 -0.00806
O7 0.03074 0.14795 0.12264
O8 -0.00117 -0.00130 -0.00294
O9 0.00780 -0.00412 -0.00806
O10 0.00261 -0.00287 -0.00075
O11 -0.01504 -0.03402 0.02037
O12 0.00140 0.00089 -0.00158
O13 0.00180 -0.00080 -0.00041
O14 -0.00058 0.00041 -0.00036
O15 -0.00259 -0.00978 0.00308
O16 -0.00265 0.00089 -0.00336
O17 0.00084 -0.00133 -0.00047
O18 0.00154 0.00161 -0.00002
O19 -0.00123 -0.00108 0.00198
O20 -0.00094 -0.00161 -0.00070
O21 -0.00150 -0.00117 -0.00156
O22 -0.00993 0.00282 -0.01688
O23 0.00112 -0.00572 0.00493
O24 0.00306 -0.00011 -0.00155
O25 -0.00141 0.01108 -0.01127
O26 -0.00040 -0.00015 0.00133
O27 -0.00399 0.00127 0.00366
O28 -0.00007 0.00079 -0.00190
O29 -0.01234 -0.00335 -0.01951
O30 -0.00402 -0.00239 -0.00015
O31 -0.00024 -0.00052 0.00101
O32 -0.00021 -0.00100 -0.00227
O33 -0.00471 0.00321 0.00026
O34 -0.00067 0.00013 0.00185
O35 -0.00917 -0.00304 0.00522
O36 -0.00017 -0.00147 -0.00370
Mg1 -0.00122 -0.00449 0.00543
Mg2 -0.00064 -0.00288 0.00266
Mg3 -0.00338 0.00000 0.00467
Mg4 -0.00004 0.00417 0.00387
Mg5 0.00088 -0.00033 0.00197
Mg6 0.00164 -0.00175 0.00347
Mg7 0.00265 -0.00427 -0.00400
Mg8 0.00088 0.00120 0.00353
Mg9 0.00116 0.00037 0.00209
Ga1 0.00534 -0.01170 -0.02426
Ga2 -0.00218 0.00068 -0.00267
Ga3 -0.00581 -0.00720 -0.01633
Ga4 -0.00136 0.00534 0.00842
Ga5 0.00308 0.00826 -0.00630
Ga6 0.01049 0.00470 -0.00206

O8 moved by 0.01500 0.00000 0.00000
B1 -0.00030 -0.00020 -0.00077
B2 -0.00154 0.00681 0.00573
B3 -0.00850 -0.00443 -0.00061
B4 -0.01620 -0.00137 0.00040
B5 0.00121 -0.00035 -0.00004
B6 -0.00273 0.00403 -0.00121
B7 0.00033 0.00245 0.00030
B8 -0.00972 0.00142 -0.00022
B9 -0.00115 0.00053 0.00039
B10 -0.00109 -0.00526 -0.00004
B11 0.00883 -0.00503 0.00327
B12 0.27156 0.13502 0.01739
O1 -0.00339 -0.00186 -0.00400
O2 -0.00909 -0.00274 0.00490
O3 0.00211 -0.00093 -0.00045
O4 -0.00071 -0.01173 0.00066
O5 0.00565 -0.00057 -0.00978
O6 0.00928 0.00552 0.00974
O7 0.00085 0.00239 -0.00044
O8 -0.48014 -0.17077 -0.05095
O9 0.00079 -0.00067 -0.00058
O10 0.00258 -0.00384 0.00065
O11 -0.00101 0.00036 0.00151
O12 0.02345 0.02659 0.00122
O13 0.00589 -0.00147 0.00317
O14 0.00427 -0.00148 -0.00225
O15 -0.00005 -0.00091 0.00039
O16 -0.00310 0.05058 -0.00186
O17 0.00035 -0.00363 -0.00077
O18 0.00045 -0.00050 -0.00054
O19 -0.00106 0.00155 0.00034
O20 0.00634 0.00163 0.00076
O21 0.00043 -0.00299 0.00638
O22 -0.00002 -0.00248 -0.01303
O23 -0.00228 -0.00010 -0.00070
O24 0.00771 -0.00949 0.00058
O25 0.00084 0.00275 -0.00150
O26 -0.00142 0.00124 -0.00010
O27 0.00202 -0.00179 0.00052
O28 0.02211 -0.00062 -0.00154
O29 -0.00137 0.00190 0.00501
O30 -0.00023 0.00296 -0.00507
O31 0.00085 0.00141 0.00007
O32 0.00701 0.00376 0.00021
O33 -0.00121 0.00318 -0.00016
O34 0.00151 0.00253 -0.00025
O35 -0.00036 -0.00132 -0.00023
O36 0.10713 0.01558 0.00704
Mg1 0.01599 -0.00770 -0.00538
Mg2 0.01469 -0.00450 0.00480
Mg3 0.05456 -0.02108 0.02575
Mg4 0.00537 -0.00045 0.00361
Mg5 0.00549 -0.00068 -0.00304
Mg6 -0.00556 0.01268 0.00623
Mg7 -0.00128 0.00169 0.00200
Mg8 -0.01106 -0.00083 0.00794
Mg9 -0.00384 -0.01079 0.00166
Ga1 -0.00003 0.00213 -0.00343
Ga2 -0.00508 -0.00297 0.00128
Ga3 -0.00047 -0.00006 0.00048
Ga4 -0.02076 -0.00286 -0.01351
Ga5 0.00010 -0.00252 0.00124
Ga6 0.00501 0.00028 -0.00318

O8 moved by -0.01500 0.00000 0.00000
B1 0.00039 0.00014 0.00064
B2 0.00171 -0.00656 -0.00513
B3 0.00866 0.00485 0.00059
B4 0.01595 0.00074 -0.00099
B5 -0.00150 0.00011 0.00042
B6 0.00249 -0.00431 0.00226
B7 -0.00003 -0.00207 -0.00024
B8 0.00994 -0.00166 -0.00023
B9 0.00106 -0.00104 0.00000
B10 0.00096 0.00540 0.00115
B11 -0.00899 0.00502 -0.00315
B12 -0.29232 -0.15448 -0.02022
O1 0.00558 0.00420 0.00279
O2 0.00631 0.00312 -0.00591
O3 0.00017 0.00015 0.00136
O4 -0.00066 0.01408 0.00107
O5 -0.00455 -0.00191 0.00817
O6 -0.00784 -0.00328 -0.01019
O7 0.00194 0.00187 -0.00180
O8 0.49756 0.19064 0.05224
O9 -0.00352 0.00306 0.00032
O10 -0.00126 0.00101 -0.00162
O11 -0.00175 -0.00044 -0.00195
O12 -0.02033 -0.02575 0.00074
O13 -0.00249 0.00226 -0.00309
O14 -0.00712 0.00091 0.00099
O15 0.00209 -0.00097 -0.00094
O16 0.00150 -0.04802 0.00380
O17 0.00027 0.00148 -0.00063
O18 0.00081 0.00304 -0.00041
O19 0.00049 0.00118 0.00057
O20 -0.00745 -0.00447 0.00090
O21 -0.00212 0.00304 -0.00812
O22 0.00187 -0.00007 0.01159
O23 -0.00161 -0.00057 -0.00051
O24 -0.00466 0.01006 0.00129
O25 0.00014 -0.00090 -0.00050
O26 -0.00118 -0.00086 -0.00061
O27 0.00069 -0.00122 -0.00166
O28 -0.02342 0.00387 0.00325
O29 -0.00024 -0.00582 -0.00452
O30 0.00213 -0.00060 0.00430
O31 -0.00008 0.00200 -0.00074
O32 -0.00883 -0.00671 0.00124
O33 -0.00134 -0.00238 -0.00152
O34 -0.00081 -0.00517 -0.00029
O35 -0.00165 -0.00082 0.00148
O36 -0.10768 -0.01660 -0.00608
Mg1 -0.01594 0.00757 0.00659
Mg2 -0.01502 0.00396 -0.00665
Mg3 -0.05067 0.01800 -0.02448
Mg4 -0.00475 0.00047 -0.00239
Mg5 -0.00492 0.00035 0.00172
Mg6 0.00517 -0.01243 -0.00711
Mg7 0.00125 -0.00102 -0.00084
Mg8 0.01094 0.00154 -0.00621
Mg9 0.00409 0.01039 -0.00279
Ga1 -0.00079 -0.00210 0.00546
Ga2 0.00431 0.00129 -0.00031
Ga3 -0.00148 -0.00275 0.00075
Ga4 0.02093 0.00372 0.01108
Ga5 0.00027 0.00194 0.00102
Ga6 -0.00263 0.00350 0.00402

O8 moved by 0.00750 0.01299 0.00000
B1 -0.00026 0.00052 -0.00126
B2 0.00373 0.01006 0.00319
B3 -0.00715 -0.00542 -0.00105
B4 -0.02102 0.00201 0.00076
B5 0.00054 -0.00081 0.00095
B6 0.00173 0.00067 -0.00023
B7 0.00169 -0.00094 -0.00047
B8 -0.00032 -0.01466 0.00039
B9 -0.00061 -0.00011 0.00017
B10 -0.00399 -0.00576 -0.00108
B11 0.00047 0.00771 0.00498
B12 0.24726 0.23136 0.01553
O1 -0.00472 -0.00129 0.00543
O2 -0.00567 -0.00213 -0.00881
O3 0.00191 -0.00088 0.00002
O4 -0.01332 0.03349 0.00003
O5 0.00548 -0.00326 -0.00969
O6 0.00916 0.00333 0.00975
O7 0.00130 0.00149 -0.00076
O8 -0.38482 -0.40707 -0.01600
O9 -0.00108 -0.00046 -0.00037
O10 0.00076 -0.00201 -0.00037
O11 -0.00125 -0.00006 0.00081
O12 0.03640 0.03386 0.00141
O13 0.00346 -0.00121 0.00251
O14 0.00238 -0.00087 -0.00181
O15 0.00055 -0.00055 -0.00103
O16 0.04304 0.10282 -0.00404
O17 -0.00078 -0.00094 -0.00116
O18 -0.00093 0.00179 0.00015
O19 -0.00069 0.00118 0.00042
O20 0.00658 0.00472 0.00082
O21 -0.00420 -0.00250 -0.00250
O22 -0.00391 -0.00886 0.00172
O23 -0.00232 0.00044 -0.00138
O24 -0.00893 0.00683 0.00091
O25 0.00216 0.00434 -0.00313
O26 -0.00105 0.00331 0.00175
O27 0.00209 -0.00158 0.00095
O28 0.01550 -0.00255 -0.00072
O29 0.00026 0.00035 0.00497
O30 0.00159 0.00032 -0.00611
O31 0.00057 0.00196 -0.00010
O32 0.00623 0.00565 0.00022
O33 -0.00019 0.00415 0.00096
O34 0.00197 0.00424 -0.00114
O35 -0.00116 -0.00115 0.00081
O36 0.06487 -0.01011 0.00346
Mg1 0.00807 0.00622 -0.00186
Mg2 0.00778 0.01061 -0.00007
Mg3 0.00330 0.01484 -0.00135
Mg4 0.00854 -0.00793 0.00866
Mg5 0.00858 -0.00790 -0.00850
Mg6 0.00608 0.00732 0.00114
Mg7 0.00003 0.00078 0.00040
Mg8 -0.00821 0.00039 0.00551
Mg9 -0.01109 -0.01475 0.00413
Ga1 0.00202 0.00373 -0.00061
Ga2 -0.00356 -0.00375 0.00154
Ga3 -0.00011 -0.00151 0.00136
Ga4 -0.01523 -0.00071 -0.00873
Ga5 -0.00114 -0.00320 0.00174
Ga6 0.00164 0.00443 -0.00321

O8 moved by -0.00750 -0.01299 0.00000
B1 0.00036 -0.00058 0.00113
B2 -0.00355 -0.00984 -0.00273
B3 0.00733 0.00595 0.00102
B4 0.02067 -0.00229 -0.00133
B5 -0.00083 0.00058 -0.00057
B6 -0.00194 -0.00091 0.00128
B7 -0.00137 0.00125 0.00052
B8 0.00055 0.01425 -0.00084
B9 0.00051 -0.00041 0.00022
B10 0.00388 0.00587 0.00226
B11 -0.00071 -0.00779 -0.00491
B12 -0.27910 -0.25210 -0.01908
O1 0.00701 0.00369 -0.00661
O2 0.00300 0.00258 0.00781
O3 0.00036 0.00010 0.00091
O4 0.01156 -0.03055 0.00169
O5 -0.00442 0.00069 0.00817
O6 -0.00777 -0.00120 -0.01028
O7 0.00148 0.00279 -0.00149
O8 0.41721 0.42347 0.02132
O9 -0.00165 0.00287 0.00013
O10 0.00054 -0.00076 -0.00064
O11 -0.00152 -0.00003 -0.00125
O12 -0.03268 -0.03279 0.00057
O13 -0.00005 0.00195 -0.00239
O14 -0.00522 0.00026 0.00053
O15 0.00150 -0.00133 0.00047
O16 -0.04673 -0.10363 0.00603
O17 0.00140 -0.00123 -0.00026
O18 0.00219 0.00076 -0.00107
O19 0.00012 0.00155 0.00049
O20 -0.00761 -0.00771 0.00085
O21 0.00253 0.00249 0.00084
O22 0.00581 0.00625 -0.00338
O23 -0.00157 -0.00112 0.00016
O24 0.01190 -0.00599 0.00095
O25 -0.00120 -0.00245 0.00110
O26 -0.00158 -0.00289 -0.00242
O27 0.00062 -0.00143 -0.00210
O28 -0.01696 0.00559 0.00240
O29 -0.00190 -0.00421 -0.00447
O30 0.00032 0.00210 0.00539
O31 0.00019 0.00146 -0.00056
O32 -0.00803 -0.00843 0.00120
O33 -0.00236 -0.00338 -0.00271
O34 -0.00126 -0.00696 0.00068
O35 -0.00085 -0.00097 0.00044
O36 -0.06254 0.01025 -0.00227
Mg1 -0.00798 -0.00476 0.00456
Mg2 -0.00802 -0.00958 -0.00330
Mg3 -0.00412 -0.01506 -0.00055
Mg4 -0.00809 0.00796 -0.00756
Mg5 -0.00818 0.00760 0.00730
Mg6 -0.00646 -0.00692 -0.00200
Mg7 -0.00007 -0.00010 0.00076
Mg8 0.00812 0.00025 -0.00370
Mg9 0.01149 0.01434 -0.00537
Ga1 -0.00284 -0.00372 0.00269
Ga2 0.00278 0.00213 -0.00058
Ga3 -0.00182 -0.00134 -0.00012
Ga4 0.01537 0.00145 0.00612
Ga5 0.00151 0.00262 0.00048
Ga6 0.00072 -0.00065 0.00406

O8 moved by 0.00561 0.00324 0.01353
B1 -0.00041 -0.00241 -0.00241
B2 0.00959 0.00234 -0.00013
B3 -0.00874 -0.00663 -0.00009
B4 -0.00997 0.00111 0.00225
B5 0.00068 0.00241 -0.00234
B6 -0.00836 0.00641 0.00061
B7 0.00044 0.00080 -0.00009
B8 -0.00282 -0.00338 0.00009
B9 -0.00048 -0.00034 -0.00152
B10 -0.00080 -0.00325 -0.00026
B11 0.01201 0.01043 -0.00082
B12 0.14634 0.10077 0.08425
O1 -0.00507 0.00610 0.01216
O2 -0.00468 -0.01197 0.01584
O3 0.00083 0.00112 0.00322
O4 -0.00375 0.00589 -0.00565
O5 -0.00366 -0.00413 0.00210
O6 0.01328 0.00706 0.01056
O7 0.00091 0.00338 0.00278
O8 -0.26726 -0.14059 -0.16118
O9 -0.00406 0.00204 -0.00043
O10 0.00284 -0.00323 0.00004
O11 -0.00009 0.00066 0.00318
O12 0.01665 0.01554 -0.00522
O13 0.00582 -0.00018 0.00133
O14 0.00161 -0.00039 -0.00215
O15 0.00049 -0.00191 0.00297
O16 0.01017 0.04078 -0.02461
O17 0.00077 -0.00440 -0.00069
O18 0.00006 0.00173 -0.00074
O19 -0.00122 -0.00002 0.00360
O20 0.00307 0.00065 -0.00045
O21 0.00984 -0.00703 0.01268
O22 -0.01547 -0.00114 0.01798
O23 -0.00160 -0.00210 0.00241
O24 0.00034 -0.00043 -0.00268
O25 0.00088 0.00100 -0.00046
O26 -0.00115 0.00232 0.00065
O27 0.00293 -0.00083 0.00292
O28 0.00944 -0.00038 -0.00354
O29 0.00028 0.00061 0.00255
O30 -0.00337 -0.00234 -0.00438
O31 0.00017 0.00170 0.00155
O32 0.00317 0.00226 -0.00084
O33 -0.00103 0.00190 -0.00017
O34 0.00137 0.00246 -0.00088
O35 -0.00188 -0.00126 0.00422
O36 0.05142 0.00164 -0.01850
Mg1 0.00582 -0.00028 0.01552
Mg2 0.00684 -0.00126 0.01699
Mg3 0.03811 -0.01331 0.03322
Mg4 0.00429 0.00169 0.00713
Mg5 0.00289 -0.00591 -0.00057
Mg6 0.00427 0.00370 0.00766
Mg7 0.00247 -0.00169 -0.00438
Mg8 -0.00518 0.00008 0.00766
Mg9 -0.00372 -0.00682 0.00340
Ga1 -0.00457 0.00201 -0.00934
Ga2 -0.00050 0.00032 -0.00469
Ga3 0.00063 -0.00074 -0.00441
Ga4 -0.00928 -0.00129 -0.00330
Ga5 0.00006 -0.00061 -0.00331
Ga6 -0.00163 -0.00070 -0.01126

O8 moved by -0.00561 -0.00324 -0.01353
B1 0.00051 0.00232 0.00225
B2 -0.00954 -0.00215 0.00059
B3 0.00880 0.00700 0.00011
B4 0.00970 -0.00158 -0.00283
B5 -0.00098 -0.00264 0.00271
B6 0.00832 -0.00673 0.00037
B7 -0.00013 -0.00045 0.00017
B8 0.00301 0.00298 -0.00055
B9 0.00040 -0.00015 0.00191
B10 0.00063 0.00334 0.00135
B11 -0.01198 -0.01028 0.00095
B12 -0.15255 -0.10548 -0.08240
O1 0.00744 -0.00394 -0.01366
O2 0.00190 0.01197 -0.01636
O3 0.00145 -0.00187 -0.00228
O4 0.00228 -0.00347 0.00735
O5 0.00477 0.00162 -0.00359
O6 -0.01162 -0.00475 -0.01092
O7 0.00188 0.00091 -0.00497
O8 0.26939 0.14163 0.15661
O9 0.00139 0.00036 0.00024
O10 -0.00149 0.00041 -0.00106
O11 -0.00268 -0.00075 -0.00361
O12 -0.01362 -0.01509 0.00707
O13 -0.00246 0.00088 -0.00113
O14 -0.00443 -0.00020 0.00082
O15 0.00154 0.00003 -0.00351
O16 -0.01205 -0.03797 0.02702
O17 -0.00019 0.00228 -0.00068
O18 0.00119 0.00083 -0.00024
O19 0.00066 0.00276 -0.00270
O20 -0.00420 -0.00353 0.00210
O21 -0.01184 0.00724 -0.01474
O22 0.01686 -0.00139 -0.01906
O23 -0.00226 0.00141 -0.00358
O24 0.00261 0.00118 0.00452
O25 0.00012 0.00088 -0.00152
O26 -0.00145 -0.00189 -0.00136
O27 -0.00023 -0.00219 -0.00405
O28 -0.01087 0.00351 0.00518
O29 -0.00194 -0.00450 -0.00195
O30 0.00517 0.00465 0.00355
O31 0.00058 0.00170 -0.00219
O32 -0.00488 -0.00504 0.00226
O33 -0.00151 -0.00109 -0.00147
O34 -0.00066 -0.00509 0.00030
O35 -0.00015 -0.00089 -0.00296
O36 -0.04853 -0.00191 0.02027
Mg1 -0.00566 0.00217 -0.01241
Mg2 -0.00710 0.00116 -0.01905
Mg3 -0.03598 0.01134 -0.03390
Mg4 -0.00366 -0.00164 -0.00578
Mg5 -0.00228 0.00560 -0.00085
Mg6 -0.00458 -0.00333 -0.00837
Mg7 -0.00247 0.00232 0.00551
Mg8 0.00501 0.00058 -0.00572
Mg9 0.00393 0.00635 -0.00442
Ga1 0.00366 -0.00198 0.01130
Ga2 -0.00029 -0.00199 0.00558
Ga3 -0.00259 -0.00210 0.00557
Ga4 0.00927 0.00203 0.00050
Ga5 0.00032 0.00004 0.00557
Ga6 0.00407 0.00455 0.01213

O9 moved by 0.01500 0.00000 0.00000
B1 -0.00001 -0.00755 0.00522
B2 0.23660 -0.09530 0.01672
B3 -0.00112 -0.00030 -0.00112
B4 0.00112 -0.00414 0.00206
B5 -0.00144 0.00617 -0.00044
B6 -0.01180 -0.00387 0.00050
B7 0.00196 0.00007 -0.00068
B8 0.01468 0.00516 -0.00285
B9 -0.00546 -0.00608 -0.00203
B10 -0.01103 0.00872 0.00104
B11 0.00036 0.00016 0.00010
B12 -0.00676 0.00068 0.00223
O1 0.11225 -0.00628 0.01215
O2 -0.00155 -0.00056 -0.00147
O3 -0.00508 0.00458 -0.00239
O4 -0.00299 -0.00165 0.00122
O5 0.00634 -0.05636 -0.00027
O6 0.00160 0.00146 -0.00046
O7 0.00831 0.00088 -0.01396
O8 0.00145 -0.00230 -0.00281
O9 -0.48097 0.13113 -0.06254
O10 -0.00044 -0.00101 0.00126
O11 0.00049 0.00208 -0.00097
O12 0.00102 -0.00059 -0.00075
O13 0.01255 0.01755 -0.00281
O14 -0.00087 -0.00005 0.00098
O15 0.00145 -0.00275 -0.00080
O16 0.00219 0.00206 -0.00107
O17 0.00235 0.01288 -0.00132
O18 -0.00034 0.00137 -0.00049
O19 0.00014 -0.00357 0.00549
O20 0.00006 0.00040 0.00103
O21 0.00682 -0.00391 -0.00157
O22 0.00052 -0.00153 -0.00073
O23 -0.00183 -0.00401 0.00097
O24 -0.00355 0.00391 -0.00586
O25 0.01525 -0.02059 -0.00029
O26 -0.00152 -0.00015 0.00133
O27 0.00713 0.00031 0.00278
O28 -0.00472 0.00818 0.00498
O29 0.03282 -0.00592 -0.00685
O30 0.00153 0.00165 0.00107
O31 0.00125 0.00550 -0.00085
O32 0.00087 -0.01062 0.02006
O33 0.00590 -0.00505 -0.00195
O34 0.00102 -0.00125 0.00006
O35 0.00352 0.00453 0.01019
O36 0.00545 0.00050 0.00222
Mg1 -0.00012 0.00117 0.00110
Mg2 -0.00457 0.00918 0.00267
Mg3 0.00231 0.00047 0.00135
Mg4 -0.00001 -0.00037 0.00096
Mg5 -0.00441 -0.01193 0.00654
Mg6 -0.00015 -0.00037 -0.00118
Mg7 0.00239 0.00141 -0.00322
Mg8 -0.00064 -0.00181 -0.00280
Mg9 -0.00364 0.00110 -0.00249
Ga1 -0.00516 0.00310 0.00133
Ga2 0.01260 0.00340 -0.00343
Ga3 0.02517 0.00038 0.00558
Ga4 0.05683 0.01679 0.02648
Ga5 -0.00051 -0.00197 -0.00007
Ga6 -0.02559 0.00489 -0.00916

O9 moved by -0.01500 0.00000 0.00000
B1 0.00018 0.00751 -0.00525
B2 -0.25902 0.11253 -0.01756
B3 0.00127 0.00076 0.00112
B4 -0.00143 0.00372 -0.00268
B5 0.00118 -0.00648 0.00082
B6 0.01176 0.00337 0.00051
B7 -0.00167 0.00027 0.00073
B8 -0.01440 -0.00565 0.00255
B9 0.00518 0.00556 0.00250
B10 0.01099 -0.00835 0.00006
B11 -0.00039 -0.00004 0.00000
B12 0.00717 -0.00053 -0.00287
O1 -0.11354 0.00883 -0.01373
O2 -0.00121 0.00082 0.00064
O3 0.00725 -0.00546 0.00342
O4 0.00145 0.00434 0.00049
O5 -0.00480 0.05419 -0.00132
O6 -0.00018 0.00075 -0.00012
O7 -0.00560 0.00331 0.01168
O8 -0.00286 -0.00046 0.00459
O9 0.49779 -0.14880 0.05967
O10 0.00177 -0.00179 -0.00228
O11 -0.00331 -0.00218 0.00050
O12 0.00198 0.00092 0.00274
O13 -0.00909 -0.01647 0.00293
O14 -0.00198 -0.00055 -0.00229
O15 0.00055 0.00092 0.00027
O16 -0.00438 0.00061 0.00309
O17 -0.00162 -0.01475 -0.00011
O18 0.00159 0.00119 -0.00046
O19 -0.00068 0.00638 -0.00465
O20 -0.00117 -0.00331 0.00064
O21 -0.00872 0.00414 -0.00020
O22 0.00114 -0.00106 -0.00058
O23 -0.00205 0.00336 -0.00219
O24 0.00665 -0.00318 0.00759
O25 -0.01435 0.02217 -0.00179
O26 -0.00108 0.00055 -0.00201
O27 -0.00439 -0.00341 -0.00406
O28 0.00325 -0.00509 -0.00331
O29 -0.03377 0.00179 0.00730
O30 0.00031 0.00068 -0.00186
O31 -0.00045 -0.00209 0.00019
O32 -0.00267 0.00769 -0.01836
O33 -0.00846 0.00579 0.00028
O34 -0.00032 -0.00142 -0.00061
O35 -0.00525 -0.00664 -0.00884
O36 -0.00246 -0.00088 -0.00104
Mg1 -0.00004 -0.00137 0.00001
Mg2 0.00414 -0.00985 -0.00444
Mg3 -0.00275 -0.00089 -0.00301
Mg4 0.00061 0.00043 0.00029
Mg5 0.00489 0.01177 -0.00794
Mg6 -0.00008 0.00072 0.00037
Mg7 -0.00242 -0.00072 0.00435
Mg8 0.00051 0.00245 0.00466
Mg9 0.00389 -0.00153 0.00136
Ga1 0.00432 -0.00313 0.00069
Ga2 -0.01345 -0.00505 0.00444
Ga3 -0.02700 -0.00334 -0.00445
Ga4 -0.05182 -0.01322 -0.02507
Ga5 0.00088 0.00138 0.00233
Ga6 0.02815 -0.00125 0.01026

O9 moved by 0.00750 0.01299 0.00000
B1 -0.00534 0.00645 0.00285
B2 0.03895 0.08330 0.01541
B3 -0.00016 -0.00010 -0.00116
B4 -0.00053 -0.01017 -0.00112
B5 0.00306 -0.00071 0.00147
B6 -0.01162 -0.01622 0.00052
B7 0.00095 -0.00048 0.00074
B8 0.00757 -0.00049 0.00471
B9 -0.00948 -0.00726 0.00017
B10 0.00714 0.00798 0.00092
B11 0.00042 0.00042 -0.00135
B12 -0.00209 0.00193 0.00075
O1 0.05386 -0.02014 0.00434
O2 -0.00156 -0.00009 -0.00032
O3 0.00335 0.00173 -0.01229
O4 -0.00244 0.00167 -0.00020
O5 -0.04400 0.04206 -0.00431
O6 0.00036 0.00071 0.00155
O7 -0.00127 -0.00191 0.00099
O8 -0.00124 -0.00259 0.00066
O9 -0.12782 -0.22088 -0.07294
O10 0.00026 -0.00157 0.00007
O11 0.00030 -0.00066 -0.00069
O12 -0.00079 0.00315 0.00211
O13 0.02522 0.02553 -0.00314
O14 -0.00060 -0.00024 0.00156
O15 -0.00036 0.00132 0.00148
O16 0.00036 0.00094 0.00037
O17 0.01079 0.03310 -0.00201
O18 0.00017 0.00179 -0.00150
O19 -0.00179 -0.00058 0.00067
O20 0.00211 0.00248 0.00105
O21 0.00135 0.00110 -0.00131
O22 0.00062 -0.00196 0.00021
O23 -0.00349 0.00122 -0.00203
O24 0.00276 0.00187 -0.00918
O25 -0.01326 0.00743 -0.00314
O26 -0.00127 0.00071 -0.00025
O27 0.00597 -0.00137 0.00035
O28 -0.00205 0.01170 0.01357
O29 0.00912 -0.00712 -0.00266
O30 0.00100 0.00151 0.00104
O31 0.00263 0.00693 -0.00096
O32 -0.00341 -0.00691 0.00286
O33 -0.00262 0.00193 -0.00124
O34 0.00051 -0.00078 0.00036
O35 0.01216 0.00428 0.01447
O36 0.00412 -0.00071 0.00185
Mg1 0.00097 0.00011 0.00001
Mg2 0.00499 -0.00372 -0.00206
Mg3 0.00231 0.00311 -0.00227
Mg4 -0.00085 -0.00111 0.00089
Mg5 -0.00715 -0.00507 0.00432
Mg6 -0.00138 -0.00091 -0.00114
Mg7 0.00187 0.00402 -0.00084
Mg8 -0.00154 0.00149 -0.00236
Mg9 -0.00050 -0.00097 -0.00146
Ga1 -0.00096 -0.00109 -0.00078
Ga2 -0.00279 -0.01295 0.00977
Ga3 0.01195 0.02547 0.01534
Ga4 0.04344 0.03891 0.02869
Ga5 -0.00085 -0.00292 -0.00031
Ga6 -0.00744 0.00528 -0.00309

O9 moved by -0.00750 -0.01299 0.00000
B1 0.00548 -0.00654 -0.00296
B2 -0.03678 -0.08475 -0.01476
B3 0.00032 0.00055 0.00114
B4 0.00029 0.00968 0.00056
B5 -0.00339 0.00052 -0.00110
B6 0.01132 0.01605 0.00049
B7 -0.00065 0.00082 -0.00069
B8 -0.00740 0.00003 -0.00520
B9 0.00945 0.00674 0.00021
B10 -0.00738 -0.00786 0.00018
B11 -0.00047 -0.00029 0.00148
B12 0.00243 -0.00174 -0.00129
O1 -0.05178 0.02287 -0.00553
O2 -0.00120 0.00035 -0.00051
O3 -0.00117 -0.00248 0.01310
O4 0.00093 0.00102 0.00194
O5 0.04437 -0.04440 0.00267
O6 0.00105 0.00149 -0.00213
O7 0.00409 0.00621 -0.00324
O8 -0.00016 -0.00021 0.00105
O9 0.11916 0.22585 0.07197
O10 0.00106 -0.00122 -0.00106
O11 -0.00308 0.00057 0.00023
O12 0.00376 -0.00281 -0.00016
O13 -0.02142 -0.02422 0.00324
O14 -0.00226 -0.00035 -0.00286
O15 0.00241 -0.00320 -0.00204
O16 -0.00253 0.00177 0.00155
O17 -0.01046 -0.03600 0.00061
O18 0.00108 0.00077 0.00056
O19 0.00124 0.00328 0.00026
O20 -0.00325 -0.00537 0.00063
O21 -0.00306 -0.00112 -0.00048
O22 0.00105 -0.00064 -0.00153
O23 -0.00038 -0.00193 0.00085
O24 0.00020 -0.00110 0.01114
O25 0.01440 -0.00567 0.00115
O26 -0.00132 -0.00030 -0.00044
O27 -0.00328 -0.00161 -0.00146
O28 0.00051 -0.00843 -0.01166
O29 -0.01062 0.00320 0.00319
O30 0.00084 0.00081 -0.00185
O31 -0.00189 -0.00352 0.00029
O32 0.00169 0.00412 -0.00137
O33 0.00006 -0.00113 -0.00043
O34 0.00020 -0.00188 -0.00091
O35 -0.01434 -0.00640 -0.01346
O36 -0.00106 0.00032 -0.00067
Mg1 -0.00113 -0.00029 0.00112
Mg2 -0.00552 0.00319 0.00034
Mg3 -0.00271 -0.00355 0.00066
Mg4 0.00148 0.00116 0.00036
Mg5 0.00782 0.00465 -0.00566
Mg6 0.00113 0.00128 0.00032
Mg7 -0.00187 -0.00340 0.00194
Mg8 0.00139 -0.00084 0.00422
Mg9 0.00073 0.00053 0.00035
Ga1 0.00008 0.00109 0.00279
Ga2 0.00221 0.01135 -0.00886
Ga3 -0.01319 -0.03091 -0.01656
Ga4 -0.03932 -0.03711 -0.02817
Ga5 0.00121 0.00236 0.00259
Ga6 0.00968 -0.00136 0.00387

O9 moved by 0.00561 0.00324 0.01353
B1 0.00692 0.00382 0.00095
B2 0.08783 -0.00041 0.08013
B3 0.00056 -0.00012 -0.00270
B4 0.00151 -0.01433 0.00182
B5 0.00131 0.00065 0.00059
B6 -0.00829 -0.00843 0.00060
B7 0.00027 0.00137 -0.00351
B8 0.00729 0.01253 -0.00231
B9 -0.01423 -0.00924 0.00131
B10 0.00134 0.00747 0.00258
B11 0.00016 -0.00093 -0.00278
B12 -0.00347 0.00100 0.00122
O1 0.04915 -0.00673 -0.01409
O2 -0.00195 0.00113 0.00231
O3 -0.00410 -0.01029 0.01037
O4 -0.00173 -0.00430 0.00052
O5 -0.00938 -0.00076 -0.02312
O6 -0.00048 0.00059 0.00397
O7 -0.00885 0.00309 0.00837
O8 -0.00071 -0.00195 -0.00028
O9 -0.21335 -0.06296 -0.17997
O10 -0.00020 -0.00128 0.00388
O11 -0.00438 -0.00178 -0.00106
O12 -0.00148 0.00279 0.00074
O13 0.01370 0.01596 -0.00692
O14 -0.00051 0.00007 0.00361
O15 0.00022 0.00086 0.00108
O16 0.00009 0.00181 0.00019
O17 0.00568 0.01677 -0.00621
O18 0.00097 0.00035 0.00273
O19 -0.00036 -0.00055 0.00115
O20 0.00123 0.00236 0.00069
O21 0.00211 -0.00061 -0.00248
O22 0.00084 -0.00157 0.00256
O23 -0.00242 -0.00032 -0.00075
O24 -0.00680 -0.00497 0.00926
O25 -0.00312 -0.00125 -0.00776
O26 -0.00123 -0.00078 0.00439
O27 0.00728 -0.00193 0.00002
O28 -0.00284 0.02124 0.01762
O29 0.01276 -0.00566 -0.00757
O30 0.00189 0.00218 0.00330
O31 0.00249 0.00678 -0.00085
O32 0.00728 -0.01440 0.02325
O33 -0.00052 -0.00095 -0.00252
O34 0.00018 -0.00113 0.00195
O35 0.01988 0.00974 0.01939
O36 0.00551 0.00037 0.00164
Mg1 0.00043 0.00122 -0.00279
Mg2 0.00012 0.00105 0.00293
Mg3 0.00482 -0.00101 -0.00686
Mg4 0.00212 -0.00026 -0.00309
Mg5 -0.00011 -0.00386 0.00781
Mg6 -0.00114 0.00060 -0.00344
Mg7 -0.00151 0.00391 -0.00672
Mg8 -0.00290 -0.00135 -0.00714
Mg9 -0.00404 0.00090 -0.00457
Ga1 0.00208 -0.00347 -0.00586
Ga2 0.00100 0.00087 0.00919
Ga3 0.01224 0.01492 0.03041
Ga4 0.04682 0.02922 0.04655
Ga5 0.00027 -0.00177 -0.00418
Ga6 -0.00825 0.00366 0.00050

O9 moved by -0.00561 -0.00324 -0.01353
B1 -0.00681 -0.00391 -0.00112
B2 -0.08702 0.00047 -0.07846
B3 -0.00039 0.00055 0.00267
B4 -0.00176 0.01369 -0.00232
B5 -0.00162 -0.00086 -0.00025
B6 0.00816 0.00811 0.00042
B7 0.00004 -0.00103 0.00355
B8 -0.00699 -0.01286 0.00188
B9 0.01431 0.00880 -0.00099
B10 -0.00148 -0.00729 -0.00147
B11 -0.00023 0.00105 0.00291
B12 0.00383 -0.00082 -0.00176
O1 -0.04686 0.00906 0.01345
O2 -0.00081 -0.00087 -0.00313
O3 0.00645 0.00971 -0.00953
O4 0.00020 0.00693 0.00118
O5 0.01092 -0.00241 0.02150
O6 0.00189 0.00162 -0.00454
O7 0.01177 0.00117 -0.01067
O8 -0.00071 -0.00084 0.00198
O9 0.20252 0.06609 0.17636
O10 0.00151 -0.00151 -0.00485
O11 0.00163 0.00169 0.00064
O12 0.00442 -0.00243 0.00120
O13 -0.01028 -0.01505 0.00696
O14 -0.00235 -0.00065 -0.00489
O15 0.00183 -0.00274 -0.00159
O16 -0.00226 0.00089 0.00174
O17 -0.00510 -0.01890 0.00489
O18 0.00028 0.00221 -0.00365
O19 -0.00021 0.00327 -0.00018
O20 -0.00233 -0.00520 0.00094
O21 -0.00387 0.00066 0.00068
O22 0.00083 -0.00102 -0.00389
O23 -0.00146 -0.00039 -0.00040
O24 0.00966 0.00559 -0.00734
O25 0.00401 0.00316 0.00570
O26 -0.00136 0.00117 -0.00506
O27 -0.00464 -0.00105 -0.00111
O28 0.00133 -0.01760 -0.01543
O29 -0.01424 0.00172 0.00804
O30 -0.00004 0.00014 -0.00410
O31 -0.00176 -0.00343 0.00024
O32 -0.00875 0.01128 -0.02122
O33 -0.00206 0.00174 0.00086
O34 0.00052 -0.00153 -0.00249
O35 -0.02242 -0.01216 -0.01873
O36 -0.00247 -0.00076 -0.00051
Mg1 -0.00059 -0.00140 0.00391
Mg2 -0.00062 -0.00161 -0.00455
Mg3 -0.00518 0.00057 0.00518
Mg4 -0.00148 0.00032 0.00433
Mg5 0.00065 0.00349 -0.00905
Mg6 0.00088 -0.00023 0.00263
Mg7 0.00151 -0.00332 0.00786
Mg8 0.00273 0.00197 0.00897
Mg9 0.00424 -0.00133 0.00345
Ga1 -0.00296 0.00348 0.00783
Ga2 -0.00166 -0.00245 -0.00841
Ga3 -0.01371 -0.02100 -0.03114
Ga4 -0.04030 -0.02542 -0.04570
Ga5 0.00007 0.00122 0.00640
Ga6 0.01055 0.00018 0.00022

O10 moved by 0.01500 0.00000 0.00000
B1 0.00090 0.00375 -0.00095
B2 0.00093 -0.00067 -0.00012
B3 0.00843 0.00316 -0.00012
B4 -0.00120 -0.00128 -0.00054
B5 -0.00846 -0.00344 0.00039
B6 -0.00100 -0.00011 0.00023
B7 0.09056 -0.00804 -0.00678
B8 0.01315 0.00185 0.00177
B9 0.00099 -0.00824 -0.00331
B10 -0.00006 0.00108 0.00177
B11 -0.01961 0.00235 0.00075
B12 -0.00366 0.00039 -0.00099
O1 0.00098 0.00137 -0.00052
O2 0.04786 -0.01190 -0.00038
O3 -0.00036 -0.00125 0.00101
O4 -0.00385 0.00058 0.00051
O5 0.00017 -0.00039 -0.00169
O6 -0.00049 -0.01637 0.00129
O7 0.00228 -0.00056 -0.00297
O8 0.00120 -0.00236 0.00270
O9 -0.00245 0.00138 -0.00064
O10 -0.23801 0.01519 0.04083
O11 -0.00048 -0.00228 0.00142
O12 0.00270 -0.00109 0.00050
O13 0.00182 0.00018 0.00048
O14 -0.00173 0.00676 -0.00038
O15 0.00534 -0.00124 -0.00039
O16 0.00144 0.00154 0.00170
O17 0.00089 -0.00060 0.00019
O18 -0.00343 0.04814 0.00250
O19 0.00162 0.00435 0.00014
O20 0.00071 -0.00014 0.00115
O21 -0.00019 -0.00009 -0.00120
O22 0.00382 -0.00250 -0.00054
O23 0.00497 0.00729 -0.01434
O24 -0.00232 0.00539 0.01150
O25 0.00061 0.00017 -0.00272
O26 0.02433 -0.06323 -0.00088
O27 -0.00298 -0.00070 -0.00154
O28 -0.00251 0.00325 0.00034
O29 -0.00028 -0.00235 -0.00053
O30 0.02389 0.00660 0.00018
O31 0.00309 0.00212 0.01212
O32 -0.00117 -0.00451 -0.01270
O33 -0.00196 0.00021 -0.00106
O34 0.00277 -0.00367 -0.00026
O35 -0.00018 0.00058 0.00101
O36 0.00428 0.00051 -0.00040
Mg1 0.00000 0.00780 0.00257
Mg2 -0.00036 0.00056 -0.00027
Mg3 0.01134 0.00228 -0.00243
Mg4 -0.00751 -0.00643 -0.00422
Mg5 -0.00060 -0.00083 -0.00172
Mg6 -0.00095 -0.00267 -0.00307
Mg7 -0.00041 -0.00266 0.00251
Mg8 0.04332 0.01791 -0.02096
Mg9 -0.00712 0.00091 0.00394
Ga1 0.01902 0.00302 -0.00327
Ga2 0.00627 -0.00053 0.00083
Ga3 -0.00280 -0.00105 0.00173
Ga4 0.00008 -0.00218 0.00189
Ga5 -0.01283 0.00101 -0.00725
Ga6 -0.00080 0.00164 0.00120

O10 moved by -0.01500 0.00000 0.00000
B1 -0.00080 -0.00387 0.00079
B2 -0.00087 0.00090 0.00065
B3 -0.00837 -0.00277 0.00011
B4 0.00090 0.00080 -0.00004
B5 0.00812 0.00323 -0.00001
B6 0.00089 -0.00017 0.00078
B7 -0.09058 0.01075 0.00687
B8 -0.01294 -0.00229 -0.00228
B9 -0.00104 0.00777 0.00369
B10 -0.00010 -0.00098 -0.00067
B11 0.01961 -0.00240 -0.00065
B12 0.00405 -0.00021 0.00047
O1 0.00128 0.00092 -0.00078
O2 -0.05209 0.01247 -0.00046
O3 0.00262 0.00050 -0.00010
O4 0.00231 0.00211 0.00124
O5 0.00093 -0.00213 0.00017
O6 0.00186 0.01888 -0.00190
O7 0.00053 0.00486 0.00077
O8 -0.00263 -0.00041 -0.00099
O9 -0.00024 0.00102 0.00042
O10 0.23901 -0.02328 -0.04064
O11 -0.00229 0.00221 -0.00186
O12 0.00029 0.00143 0.00148
O13 0.00156 0.00054 -0.00031
O14 -0.00109 -0.00731 -0.00093
O15 -0.00330 -0.00067 -0.00013
O16 -0.00362 0.00114 0.00020
O17 -0.00030 -0.00155 -0.00158
O18 0.00508 -0.04565 -0.00352
O19 -0.00217 -0.00162 0.00074
O20 -0.00180 -0.00274 0.00053
O21 -0.00163 0.00015 -0.00059
O22 -0.00221 0.00004 -0.00079
O23 -0.00881 -0.00807 0.01330
O24 0.00543 -0.00471 -0.00962
O25 0.00040 0.00172 0.00071
O26 -0.02685 0.06260 0.00026
O27 0.00570 -0.00232 0.00042
O28 0.00107 -0.00010 0.00131
O29 -0.00136 -0.00153 0.00108
O30 -0.02183 -0.00428 -0.00099
O31 -0.00236 0.00122 -0.01267
O32 -0.00058 0.00170 0.01401
O33 -0.00058 0.00060 -0.00060
O34 -0.00205 0.00100 -0.00029
O35 -0.00186 -0.00273 0.00025
O36 -0.00125 -0.00088 0.00157
Mg1 -0.00014 -0.00809 -0.00146
Mg2 -0.00007 -0.00117 -0.00150
Mg3 -0.01211 -0.00229 0.00022
Mg4 0.00807 0.00666 0.00549
Mg5 0.00116 0.00053 0.00036
Mg6 0.00071 0.00293 0.00221
Mg7 0.00041 0.00319 -0.00131
Mg8 -0.04101 -0.01517 0.02068
Mg9 0.00739 -0.00129 -0.00504
Ga1 -0.02070 -0.00191 0.00671
Ga2 -0.00708 -0.00113 0.00013
Ga3 0.00085 -0.00179 -0.00055
Ga4 -0.00005 0.00291 -0.00458
Ga5 0.01328 -0.00149 0.00950
Ga6 0.00322 0.00218 -0.00033

O10 moved by 0.00750 0.01299 0.00000
B1 0.00365 -0.00357 0.00020
B2 -0.00041 -0.00049 0.00075
B3 -0.00599 -0.01537 -0.00077
B4 -0.00086 -0.00912 0.00036
B5 -0.00568 -0.00179 0.00206
B6 -0.00104 -0.00081 0.00024
B7 0.03268 0.25521 -0.00854
B8 0.00773 0.00464 -0.00381
B9 -0.00801 0.00482 -0.00468
B10 0.00102 0.00123 0.00041
B11 -0.00497 -0.00529 0.00036
B12 -0.00126 0.00141 -0.00076
O1 0.00246 0.00184 0.00068
O2 0.01075 -0.00797 -0.00160
O3 -0.00161 0.00122 -0.00313
O4 -0.00336 0.00091 0.00588
O5 0.00047 -0.00059 -0.00227
O6 -0.01291 0.03568 -0.00184
O7 -0.00028 0.00301 -0.00029
O8 -0.00184 -0.00131 0.00078
O9 -0.00156 0.00091 -0.00031
O10 -0.10565 -0.45968 0.03534
O11 -0.00362 0.00220 -0.00121
O12 -0.00076 0.00327 0.00079
O13 0.00220 0.00085 -0.00092
O14 0.00969 0.01919 -0.00117
O15 0.00341 -0.00178 0.00007
O16 0.00023 0.00030 0.00123
O17 0.00070 -0.00075 0.00030
O18 0.03874 0.09946 0.00390
O19 0.00254 0.00478 -0.00182
O20 0.00353 0.00287 0.00244
O21 -0.00053 0.00034 -0.00116
O22 0.00053 0.00614 -0.00084
O23 0.00337 -0.00055 -0.00995
O24 0.00200 -0.00116 0.01119
O25 0.00001 0.00004 -0.00151
O26 -0.04256 0.02158 0.00056
O27 0.00528 0.00579 0.01422
O28 -0.00009 0.00972 -0.00845
O29 -0.00160 -0.00213 0.00101
O30 0.01019 -0.00003 0.00021
O31 0.00092 -0.00518 0.00141
O32 -0.00280 -0.00835 -0.00222
O33 -0.00177 -0.00038 -0.00057
O34 0.00027 0.00701 0.00008
O35 0.00221 -0.00086 0.00123
O36 0.00425 0.00009 -0.00036
Mg1 0.00774 -0.00827 -0.00080
Mg2 0.00107 -0.00116 -0.00117
Mg3 0.01332 0.00996 0.00582
Mg4 -0.01370 0.00213 -0.00601
Mg5 -0.00153 -0.00042 -0.00249
Mg6 -0.00518 -0.01132 -0.00780
Mg7 -0.00481 -0.01146 0.00810
Mg8 0.03426 0.03134 -0.02044
Mg9 0.00302 0.00262 -0.00322
Ga1 0.01948 0.01576 -0.00953
Ga2 0.00236 0.00070 0.00414
Ga3 -0.00186 -0.00008 0.00000
Ga4 -0.00138 0.00211 0.00177
Ga5 0.00633 0.00494 0.00567
Ga6 0.00126 -0.00422 -0.00157

O10 moved by -0.00750 -0.01299 0.00000
B1 -0.00359 0.00356 -0.00036
B2 0.00047 0.00071 -0.00023
B3 0.00636 0.01581 0.00075
B4 0.00062 0.00868 -0.00093
B5 0.00528 0.00145 -0.00175
B6 0.00092 0.00052 0.00079
B7 -0.02741 -0.28041 0.00955
B8 -0.00755 -0.00523 0.00342
B9 0.00800 -0.00529 0.00502
B10 -0.00118 -0.00113 0.00070
B11 0.00474 0.00562 -0.00023
B12 0.00161 -0.00121 0.00020
O1 -0.00020 0.00045 -0.00198
O2 -0.01308 0.00824 0.00081
O3 0.00393 -0.00199 0.00411
O4 0.00186 0.00184 -0.00423
O5 0.00064 -0.00192 0.00074
O6 0.01390 -0.03314 0.00130
O7 0.00310 0.00122 -0.00194
O8 0.00044 -0.00150 0.00097
O9 -0.00113 0.00148 0.00010
O10 0.09925 0.48252 -0.03494
O11 0.00087 -0.00231 0.00079
O12 0.00374 -0.00294 0.00118
O13 0.00119 -0.00012 0.00108
O14 -0.01255 -0.01954 -0.00016
O15 -0.00134 -0.00009 -0.00062
O16 -0.00240 0.00241 0.00073
O17 -0.00011 -0.00139 -0.00171
O18 -0.03877 -0.10040 -0.00495
O19 -0.00311 -0.00199 0.00278
O20 -0.00469 -0.00577 -0.00084
O21 -0.00129 -0.00028 -0.00063
O22 0.00122 -0.00891 -0.00048
O23 -0.00712 0.00009 0.00867
O24 0.00104 0.00203 -0.00927
O25 0.00100 0.00185 -0.00051
O26 0.04048 -0.02093 -0.00118
O27 -0.00267 -0.00879 -0.01525
O28 -0.00137 -0.00656 0.01002
O29 -0.00005 -0.00176 -0.00045
O30 -0.00819 0.00233 -0.00102
O31 -0.00027 0.00859 -0.00214
O32 0.00103 0.00565 0.00374
O33 -0.00078 0.00119 -0.00111
O34 0.00039 -0.00965 -0.00063
O35 -0.00426 -0.00132 0.00005
O36 -0.00118 -0.00049 0.00152
Mg1 -0.00796 0.00816 0.00194
Mg2 -0.00151 0.00057 -0.00058
Mg3 -0.01370 -0.01022 -0.00760
Mg4 0.01444 -0.00227 0.00733
Mg5 0.00211 0.00010 0.00115
Mg6 0.00492 0.01179 0.00714
Mg7 0.00480 0.01222 -0.00713
Mg8 -0.03098 -0.02895 0.01982
Mg9 -0.00278 -0.00309 0.00214
Ga1 -0.02044 -0.01546 0.01176
Ga2 -0.00312 -0.00243 -0.00318
Ga3 -0.00011 -0.00275 0.00122
Ga4 0.00140 -0.00134 -0.00446
Ga5 -0.00599 -0.00558 -0.00349
Ga6 0.00116 0.00807 0.00243

O10 moved by 0.00561 0.00324 0.01353
B1 0.00078 -0.00065 -0.00015
B2 -0.00219 0.00141 -0.00161
B3 -0.00094 -0.00266 0.00209
B4 -0.00206 0.00369 0.00010
B5 0.00754 0.00390 0.00266
B6 -0.00034 -0.00028 -0.00134
B7 0.02629 0.05454 0.07283
B8 0.00807 -0.01072 -0.00366
B9 -0.01005 -0.00438 -0.00363
B10 0.00218 -0.00107 -0.00193
B11 -0.00424 -0.00191 0.00012
B12 -0.00061 0.00010 -0.00090
O1 0.00366 0.00120 0.00326
O2 0.01094 -0.00486 -0.00898
O3 0.00050 -0.00145 -0.00061
O4 -0.00293 0.00633 0.00068
O5 0.00064 -0.00261 0.00147
O6 -0.00183 0.00614 -0.00884
O7 0.00004 0.00281 -0.00091
O8 0.00050 -0.00206 0.00155
O9 -0.00007 0.00085 0.00348
O10 -0.04661 -0.10061 -0.12408
O11 -0.00227 0.00024 -0.00094
O12 0.00228 -0.00038 0.00019
O13 0.00176 -0.00100 0.00288
O14 0.00187 0.00531 -0.00457
O15 -0.00036 -0.00068 -0.00073
O16 0.00042 0.00099 0.00091
O17 0.00077 -0.00010 0.00349
O18 0.00900 0.03875 -0.02100
O19 -0.00076 -0.00030 -0.00037
O20 0.00093 -0.00078 0.00094
O21 -0.00096 0.00050 0.00074
O22 0.00122 0.00116 -0.00211
O23 -0.01500 -0.00959 0.01002
O24 0.00835 0.01118 0.02358
O25 -0.00051 0.00143 0.00183
O26 -0.00881 -0.00632 -0.02265
O27 0.00541 0.01167 0.01591
O28 -0.00148 -0.00521 0.00470
O29 -0.00305 -0.00134 0.00379
O30 0.00722 0.00230 -0.00393
O31 0.01153 -0.00280 0.01611
O32 -0.00960 0.00102 0.01290
O33 -0.00218 0.00121 0.00258
O34 0.00103 0.00032 -0.00167
O35 0.00435 0.00123 0.00103
O36 0.00092 -0.00076 0.00083
Mg1 0.00249 -0.00086 0.00287
Mg2 0.00063 -0.00080 -0.00442
Mg3 -0.00184 0.00968 0.00732
Mg4 -0.00962 -0.00326 0.00272
Mg5 -0.00382 -0.00133 -0.00702
Mg6 -0.00147 -0.00372 -0.00039
Mg7 -0.00200 -0.00357 0.00645
Mg8 0.00293 0.00244 0.01509
Mg9 0.00282 -0.00157 0.00269
Ga1 0.00928 -0.00012 0.01984
Ga2 0.00005 0.00449 -0.00790
Ga3 -0.00193 -0.00225 -0.00454
Ga4 0.00261 0.00370 -0.00943
Ga5 -0.00412 0.00528 0.00725
Ga6 0.00268 -0.00392 -0.00662

O10 moved by -0.00561 -0.00324 -0.01353
B1 -0.00069 0.00056 0.00004
B2 0.00224 -0.00122 0.00215
B3 0.00115 0.00311 -0.00209
B4 0.00181 -0.00418 -0.00071
B5 -0.00782 -0.00414 -0.00226
B6 0.00021 0.00003 0.00234
B7 -0.02608 -0.05182 -0.07218
B8 -0.00808 0.01039 0.00319
B9 0.00990 0.00388 0.00405
B10 -0.00233 0.00116 0.00303
B11 0.00419 0.00207 0.00004
B12 0.00101 0.00007 0.00032
O1 -0.00139 0.00111 -0.00455
O2 -0.01369 0.00511 0.00824
O3 0.00179 0.00067 0.00150
O4 0.00143 -0.00370 0.00112
O5 0.00046 0.00010 -0.00299
O6 0.00325 -0.00399 0.00821
O7 0.00278 0.00147 -0.00134
O8 -0.00194 -0.00071 0.00021
O9 -0.00260 0.00156 -0.00372
O10 0.05016 0.09385 0.12206
O11 -0.00051 -0.00031 0.00045
O12 0.00069 0.00072 0.00183
O13 0.00162 0.00170 -0.00270
O14 -0.00471 -0.00587 0.00325
O15 0.00239 -0.00121 0.00015
O16 -0.00263 0.00171 0.00106
O17 -0.00016 -0.00208 -0.00489
O18 -0.00769 -0.03623 0.02053
O19 0.00020 0.00305 0.00123
O20 -0.00207 -0.00212 0.00075
O21 -0.00086 -0.00045 -0.00253
O22 0.00045 -0.00372 0.00078
O23 0.01098 0.00881 -0.01111
O24 -0.00562 -0.01079 -0.02246
O25 0.00151 0.00046 -0.00384
O26 0.00591 0.00741 0.02199
O27 -0.00263 -0.01433 -0.01665
O28 0.00004 0.00843 -0.00305
O29 0.00140 -0.00253 -0.00323
O30 -0.00539 -0.00001 0.00308
O31 -0.01044 0.00603 -0.01628
O32 0.00812 -0.00383 -0.01168
O33 -0.00037 -0.00040 -0.00423
O34 -0.00036 -0.00300 0.00111
O35 -0.00634 -0.00336 0.00019
O36 0.00212 0.00039 0.00040
Mg1 -0.00266 0.00060 -0.00185
Mg2 -0.00107 0.00020 0.00264
Mg3 0.00061 -0.00948 -0.01007
Mg4 0.01030 0.00340 -0.00158
Mg5 0.00446 0.00105 0.00569
Mg6 0.00122 0.00406 -0.00051
Mg7 0.00197 0.00417 -0.00521
Mg8 -0.00345 -0.00196 -0.01305
Mg9 -0.00253 0.00116 -0.00391
Ga1 -0.01109 0.00074 -0.01700
Ga2 -0.00082 -0.00611 0.00883
Ga3 -0.00005 -0.00059 0.00579
Ga4 -0.00261 -0.00300 0.00672
Ga5 0.00454 -0.00579 -0.00477
Ga6 -0.00022 0.00766 0.00747

O11 moved by 0.01500 0.00000 0.00000
B1 0.28092 0.09271 0.00168
B2 -0.00790 -0.00233 0.00268
B3 -0.00129 0.00975 0.00829
B4 -0.00003 0.00122 0.00106
B5 -0.00975 -0.01485 0.00046
B6 0.01666 -0.00455 -0.00142
B7 -0.00420 0.00497 -0.00335
B8 -0.00007 -0.00078 -0.00045
B9 -0.00976 0.00521 -0.00047
B10 0.00078 0.00350 0.00280
B11 -0.00173 -0.00448 -0.00121
B12 0.00013 0.00007 -0.00195
O1 0.00579 0.00095 0.00116
O2 -0.00089 0.00259 0.00175
O3 0.11189 -0.00495 -0.00348
O4 -0.00053 0.00232 0.00263
O5 0.00615 -0.00142 -0.00473
O6 -0.00474 -0.00433 -0.00341
O7 0.01527 0.05886 -0.00540
O8 -0.00034 -0.00145 0.00217
O9 0.00056 0.00205 -0.00441
O10 0.00159 -0.00452 -0.00112
O11 -0.50237 -0.14650 -0.01263
O12 0.00089 -0.00027 -0.00008
O13 -0.00468 -0.00373 -0.00884
O14 0.00109 -0.00254 -0.00207
O15 0.01139 0.01912 0.00301
O16 -0.00095 0.00193 0.00096
O17 -0.00225 0.00204 -0.00063
O18 0.00494 0.00087 0.00243
O19 0.03695 0.01274 -0.00280
O20 -0.00005 -0.00216 -0.00067
O21 -0.00017 0.01180 0.01797
O22 0.00195 0.00119 0.00279
O23 0.00659 0.00425 -0.00054
O24 0.00188 0.00051 0.00122
O25 -0.00019 0.00271 -0.00352
O26 0.00032 -0.00393 0.00766
O27 0.01230 -0.02026 -0.00292
O28 -0.00064 0.00078 -0.00028
O29 -0.00594 -0.00742 0.00459
O30 0.00072 0.00306 -0.00087
O31 0.00068 -0.01292 -0.00032
O32 -0.00141 -0.00172 0.00124
O33 -0.00089 -0.00145 -0.00094
O34 0.00609 0.00089 -0.01838
O35 0.00475 0.00116 0.00064
O36 0.00090 -0.00019 0.00156
Mg1 0.00207 -0.00129 -0.00288
Mg2 -0.00411 -0.00148 -0.00245
Mg3 -0.00033 0.00072 -0.00092
Mg4 -0.00305 -0.00180 0.00156
Mg5 0.00017 0.00020 -0.00086
Mg6 -0.00158 -0.00031 -0.00171
Mg7 -0.01598 -0.00171 -0.00456
Mg8 0.00005 0.00159 0.00093
Mg9 0.00337 -0.00114 -0.00005
Ga1 0.01248 -0.00274 -0.00286
Ga2 -0.00626 0.01989 0.01377
Ga3 -0.00858 -0.01589 0.00585
Ga4 0.00405 -0.00109 0.00171
Ga5 0.02612 -0.00128 0.00423
Ga6 0.02117 0.00582 0.00642

O11 moved by -0.01500 0.00000 0.00000
B1 -0.30890 -0.11027 -0.00064
B2 0.00801 0.00262 -0.00224
B3 0.00152 -0.00939 -0.00815
B4 -0.00026 -0.00168 -0.00166
B5 0.00961 0.01437 -0.00008
B6 -0.01670 0.00433 0.00256
B7 0.00430 -0.00464 0.00351
B8 0.00020 0.00034 -0.00001
B9 0.00976 -0.00552 0.00087
B10 -0.00098 -0.00345 -0.00175
B11 0.00174 0.00467 0.00135
B12 0.00027 0.00012 0.00139
O1 -0.00360 0.00133 -0.00248
O2 -0.00189 -0.00235 -0.00261
O3 -0.11340 0.00431 0.00455
O4 -0.00098 0.00037 -0.00089
O5 -0.00510 -0.00109 0.00333
O6 0.00609 0.00665 0.00290
O7 -0.01227 -0.05526 0.00313
O8 -0.00109 -0.00134 -0.00042
O9 -0.00323 0.00033 0.00424
O10 -0.00022 0.00171 0.00009
O11 0.52733 0.16585 0.00786
O12 0.00210 0.00061 0.00209
O13 0.00820 0.00443 0.00892
O14 -0.00400 0.00196 0.00073
O15 -0.00948 -0.02085 -0.00360
O16 -0.00125 0.00076 0.00099
O17 0.00282 -0.00421 -0.00078
O18 -0.00366 0.00173 -0.00346
O19 -0.03658 -0.00967 0.00362
O20 -0.00108 -0.00074 0.00234
O21 -0.00174 -0.01160 -0.01956
O22 -0.00028 -0.00382 -0.00415
O23 -0.01048 -0.00483 -0.00068
O24 0.00113 0.00019 0.00064
O25 0.00121 -0.00082 0.00155
O26 -0.00265 0.00429 -0.00823
O27 -0.00953 0.01691 0.00172
O28 -0.00080 0.00237 0.00198
O29 0.00428 0.00363 -0.00407
O30 0.00108 -0.00079 0.00008
O31 0.00026 0.01610 -0.00041
O32 -0.00029 -0.00105 0.00021
O33 -0.00164 0.00227 -0.00071
O34 -0.00556 -0.00341 0.01778
O35 -0.00683 -0.00339 0.00061
O36 0.00213 -0.00019 -0.00037
Mg1 -0.00228 0.00106 0.00399
Mg2 0.00370 0.00087 0.00065
Mg3 -0.00010 -0.00118 -0.00075
Mg4 0.00372 0.00189 -0.00031
Mg5 0.00043 -0.00047 -0.00050
Mg6 0.00135 0.00068 0.00092
Mg7 0.01607 0.00245 0.00584
Mg8 -0.00019 -0.00093 0.00093
Mg9 -0.00311 0.00072 -0.00112
Ga1 -0.01347 0.00271 0.00500
Ga2 0.00529 -0.02187 -0.01298
Ga3 0.00669 0.01317 -0.00466
Ga4 -0.00408 0.00178 -0.00444
Ga5 -0.02568 0.00056 -0.00181
Ga6 -0.01598 -0.00334 -0.00287

O11 moved by 0.00750 0.01299 0.00000
B1 0.22510 0.16949 -0.01306
B2 -0.00549 0.00042 0.00117
B3 0.00305 0.01675 0.00268
B4 0.00079 0.00166 0.00049
B5 -0.01417 -0.00501 -0.00005
B6 0.00881 -0.00478 -0.00488
B7 0.00445 -0.00083 -0.00253
B8 -0.00025 -0.00171 0.00061
B9 -0.00169 -0.01212 0.00059
B10 0.00258 -0.00620 0.00266
B11 -0.00496 -0.00543 -0.00229
B12 0.00014 0.00033 -0.00069
O1 0.00331 0.00050 0.00015
O2 0.00057 0.00396 0.00285
O3 0.05387 -0.02266 0.00019
O4 -0.00068 0.00211 0.00090
O5 0.00393 -0.00213 -0.00298
O6 -0.00546 -0.00133 0.00800
O7 0.05834 0.09455 -0.00738
O8 -0.00018 -0.00163 0.00210
O9 0.00144 -0.00003 -0.00427
O10 -0.00082 0.00043 -0.00054
O11 -0.37952 -0.36276 0.05414
O12 0.00092 -0.00084 -0.00046
O13 -0.00515 -0.00298 0.00197
O14 -0.00007 -0.00393 -0.00101
O15 0.02171 0.02535 0.00583
O16 -0.00111 0.00227 -0.00030
O17 -0.00061 0.00211 0.00009
O18 0.00121 0.00055 0.00140
O19 0.02510 0.00401 -0.00060
O20 -0.00040 -0.00217 -0.00076
O21 0.00278 0.00588 0.01550
O22 0.00286 0.00006 0.00297
O23 0.00556 0.00468 -0.00043
O24 0.00172 0.00099 0.00078
O25 0.00163 0.00605 -0.00416
O26 -0.00933 0.00050 -0.00454
O27 -0.01095 0.00740 -0.00034
O28 -0.00129 0.00055 0.00083
O29 -0.00269 0.00322 -0.00906
O30 0.00260 0.00516 -0.00223
O31 -0.00981 0.01942 0.00271
O32 -0.00066 -0.00060 -0.00107
O33 -0.00404 0.00276 -0.00017
O34 0.01005 -0.00479 -0.02067
O35 0.00475 0.00348 0.00080
O36 0.00128 -0.00082 0.00065
Mg1 0.00044 0.00256 -0.00160
Mg2 -0.00351 -0.00187 -0.00135
Mg3 0.00000 -0.00074 -0.00159
Mg4 -0.00279 -0.00292 0.00237
Mg5 0.00119 -0.00107 -0.00010
Mg6 -0.00124 0.00079 -0.00118
Mg7 -0.01043 0.00090 -0.00299
Mg8 0.00054 0.00006 0.00162
Mg9 0.00177 -0.00187 0.00316
Ga1 0.01319 -0.01537 -0.01049
Ga2 0.00262 0.01214 0.00460
Ga3 -0.01565 -0.02124 0.00881
Ga4 0.00023 0.00438 0.00378
Ga5 0.01332 0.05710 -0.02679
Ga6 0.01108 0.02524 -0.00384

O11 moved by -0.00750 -0.01299 0.00000
B1 -0.25275 -0.18100 0.01375
B2 0.00563 -0.00018 -0.00066
B3 -0.00279 -0.01623 -0.00286
B4 -0.00107 -0.00209 -0.00107
B5 0.01372 0.00502 0.00042
B6 -0.00896 0.00463 0.00579
B7 -0.00420 0.00115 0.00263
B8 0.00038 0.00127 -0.00107
B9 0.00183 0.01158 -0.00018
B10 -0.00284 0.00612 -0.00164
B11 0.00497 0.00556 0.00249
B12 0.00027 -0.00015 0.00016
O1 -0.00110 0.00179 -0.00147
O2 -0.00332 -0.00373 -0.00378
O3 -0.05173 0.02248 0.00082
O4 -0.00084 0.00057 0.00082
O5 -0.00286 -0.00039 0.00149
O6 0.00693 0.00366 -0.00847
O7 -0.05752 -0.09332 0.00531
O8 -0.00124 -0.00115 -0.00037
O9 -0.00414 0.00247 0.00411
O10 0.00216 -0.00320 -0.00047
O11 0.40563 0.37020 -0.05142
O12 0.00208 0.00116 0.00245
O13 0.00860 0.00358 -0.00189
O14 -0.00281 0.00332 -0.00029
O15 -0.01912 -0.02675 -0.00630
O16 -0.00109 0.00043 0.00222
O17 0.00120 -0.00433 -0.00144
O18 0.00005 0.00201 -0.00236
O19 -0.02542 -0.00151 0.00155
O20 -0.00073 -0.00075 0.00241
O21 -0.00455 -0.00600 -0.01719
O22 -0.00121 -0.00264 -0.00434
O23 -0.00938 -0.00542 -0.00076
O24 0.00130 -0.00028 0.00107
O25 -0.00053 -0.00416 0.00229
O26 0.00678 -0.00015 0.00386
O27 0.01353 -0.01014 -0.00075
O28 -0.00016 0.00259 0.00086
O29 0.00117 -0.00688 0.00952
O30 -0.00080 -0.00288 0.00143
O31 0.01031 -0.01579 -0.00332
O32 -0.00104 -0.00215 0.00249
O33 0.00151 -0.00191 -0.00149
O34 -0.00925 0.00196 0.01986
O35 -0.00693 -0.00562 0.00044
O36 0.00176 0.00044 0.00052
Mg1 -0.00064 -0.00275 0.00273
Mg2 0.00311 0.00129 -0.00042
Mg3 -0.00044 0.00027 -0.00006
Mg4 0.00342 0.00300 -0.00110
Mg5 -0.00059 0.00077 -0.00123
Mg6 0.00101 -0.00042 0.00039
Mg7 0.01050 -0.00027 0.00414
Mg8 -0.00067 0.00058 0.00027
Mg9 -0.00152 0.00143 -0.00426
Ga1 -0.01438 0.01532 0.01262
Ga2 -0.00347 -0.01385 -0.00376
Ga3 0.01391 0.01844 -0.00786
Ga4 -0.00030 -0.00367 -0.00645
Ga5 -0.01302 -0.05193 0.02494
Ga6 -0.00832 -0.02144 0.00488

O11 moved by 0.00561 0.00324 0.01353
B1 0.12934 0.05409 0.06817
B2 -0.00461 -0.00127 0.00144
B3 0.00915 -0.00147 -0.00036
B4 0.00165 -0.00082 -0.00298
B5 -0.00443 -0.00867 0.00239
B6 0.01033 -0.01319 -0.00262
B7 -0.00940 0.00502 0.00023
B8 0.00017 -0.00055 -0.00216
B9 -0.00428 0.00150 0.00013
B10 0.00081 0.01018 0.00363
B11 -0.00077 -0.00140 -0.00035
B12 -0.00151 0.00134 -0.00345
O1 0.00467 0.00042 0.00038
O2 -0.00033 0.00157 0.00049
O3 0.04514 -0.00809 -0.02233
O4 -0.00010 0.00253 0.00475
O5 0.00320 -0.00153 -0.00293
O6 -0.00382 0.01093 0.01334
O7 0.01755 0.03568 -0.02263
O8 0.00108 -0.00130 0.00421
O9 -0.00084 0.00100 -0.00281
O10 0.00199 -0.00361 -0.00150
O11 -0.23707 -0.06864 -0.13366
O12 0.00095 0.00043 0.00393
O13 -0.00984 0.00519 0.01096
O14 -0.00466 0.00086 -0.00114
O15 0.00602 0.00891 -0.00338
O16 -0.00059 0.00016 0.00353
O17 -0.00104 0.00566 -0.00165
O18 0.00460 0.00190 0.00053
O19 0.01799 0.00756 -0.00701
O20 -0.00126 -0.00087 0.00406
O21 0.00749 0.01588 0.02420
O22 0.00177 -0.00004 0.00109
O23 0.00199 0.00298 -0.00210
O24 0.00139 0.00071 0.00272
O25 -0.00182 0.00058 -0.00366
O26 0.01016 -0.00767 0.01198
O27 0.00385 -0.00924 -0.00698
O28 -0.00243 0.00176 0.00408
O29 -0.00492 -0.01789 0.01243
O30 0.00058 0.00029 -0.00047
O31 0.00044 -0.00282 -0.00487
O32 -0.00164 -0.00257 0.00387
O33 -0.00030 -0.00211 -0.00152
O34 -0.00872 -0.00408 0.00831
O35 0.00182 0.00031 -0.00079
O36 0.00170 -0.00053 0.00446
Mg1 -0.00255 -0.00196 -0.00667
Mg2 -0.00565 -0.00216 -0.00556
Mg3 -0.00093 -0.00182 -0.00478
Mg4 0.00117 0.00115 -0.00203
Mg5 0.00029 -0.00041 -0.00349
Mg6 -0.00007 -0.00076 -0.00427
Mg7 -0.00684 -0.00006 0.00127
Mg8 0.00106 0.00076 -0.00173
Mg9 0.00094 0.00190 -0.00567
Ga1 0.00529 -0.00807 0.00557
Ga2 0.00245 0.00673 0.01196
Ga3 -0.00712 -0.01041 0.00887
Ga4 0.00677 0.00270 -0.00878
Ga5 0.01269 -0.01153 0.02843
Ga6 0.01104 0.00484 0.02292

O11 moved by -0.00561 -0.00324 -0.01353
B1 -0.13272 -0.05609 -0.06584
B2 0.00465 0.00150 -0.00089
B3 -0.00902 0.00185 0.00029
B4 -0.00193 0.00036 0.00239
B5 0.00414 0.00840 -0.00200
B6 -0.01028 0.01280 0.00365
B7 0.00977 -0.00470 -0.00023
B8 -0.00001 0.00008 0.00173
B9 0.00427 -0.00191 0.00028
B10 -0.00100 -0.01003 -0.00250
B11 0.00074 0.00154 0.00044
B12 0.00190 -0.00113 0.00287
O1 -0.00243 0.00188 -0.00173
O2 -0.00244 -0.00131 -0.00130
O3 -0.04264 0.00755 0.02386
O4 -0.00142 0.00018 -0.00301
O5 -0.00209 -0.00100 0.00140
O6 0.00538 -0.00899 -0.01426
O7 -0.01465 -0.03146 0.02072
O8 -0.00250 -0.00150 -0.00245
O9 -0.00185 0.00139 0.00255
O10 -0.00067 0.00083 0.00053
O11 0.23384 0.07143 0.12708
O12 0.00205 -0.00010 -0.00195
O13 0.01297 -0.00436 -0.01054
O14 0.00182 -0.00144 -0.00015
O15 -0.00399 -0.01073 0.00275
O16 -0.00160 0.00253 -0.00158
O17 0.00161 -0.00774 0.00021
O18 -0.00338 0.00064 -0.00145
O19 -0.01838 -0.00478 0.00779
O20 0.00014 -0.00203 -0.00238
O21 -0.00897 -0.01538 -0.02522
O22 -0.00011 -0.00256 -0.00238
O23 -0.00587 -0.00366 0.00090
O24 0.00161 0.00001 -0.00086
O25 0.00282 0.00130 0.00163
O26 -0.01297 0.00827 -0.01294
O27 -0.00121 0.00620 0.00576
O28 0.00098 0.00138 -0.00240
O29 0.00322 0.01376 -0.01167
O30 0.00125 0.00202 -0.00030
O31 0.00035 0.00603 0.00420
O32 -0.00007 -0.00019 -0.00245
O33 -0.00223 0.00290 -0.00017
O34 0.00950 0.00148 -0.00887
O35 -0.00385 -0.00246 0.00202
O36 0.00133 0.00014 -0.00324
Mg1 0.00241 0.00178 0.00782
Mg2 0.00515 0.00155 0.00379
Mg3 0.00052 0.00139 0.00312
Mg4 -0.00052 -0.00109 0.00325
Mg5 0.00031 0.00011 0.00216
Mg6 -0.00016 0.00113 0.00343
Mg7 0.00681 0.00069 -0.00020
Mg8 -0.00121 -0.00012 0.00358
Mg9 -0.00072 -0.00235 0.00454
Ga1 -0.00615 0.00805 -0.00365
Ga2 -0.00330 -0.00837 -0.01085
Ga3 0.00515 0.00754 -0.00753
Ga4 -0.00671 -0.00194 0.00607
Ga5 -0.01206 0.01121 -0.02600
Ga6 -0.00558 -0.00253 -0.01982

O12 moved by 0.01500 0.00000 0.00000
B1 0.00028 0.00055 0.00118
B2 0.00172 -0.00106 0.00104
B3 0.00819 0.00298 -0.00526
B4 0.34925 -0.11064 -0.02224
B5 -0.00044 -0.00103 -0.00057
B6 -0.00734 0.00045 0.00230
B7 -0.00850 0.00341 0.00094
B8 -0.00842 0.01920 -0.00118
B9 -0.00001 0.00026 0.00018
B10 0.00958 0.00176 -0.00217
B11 -0.00022 -0.00232 0.00068
B12 -0.01284 -0.00669 -0.00081
O1 0.00066 0.00214 -0.00021
O2 -0.00174 0.00167 -0.00095
O3 0.00112 -0.00054 -0.00064
O4 0.04476 -0.01203 0.00085
O5 -0.00321 0.00040 0.00085
O6 -0.00705 0.00208 -0.00378
O7 0.00132 0.00135 -0.00078
O8 0.02113 0.02567 0.00204
O9 -0.00184 -0.00114 -0.00265
O10 0.00187 -0.00467 0.00068
O11 -0.00198 -0.00036 -0.00051
O12 -0.56988 0.14413 0.02825
O13 0.00433 0.00055 -0.00478
O14 -0.00297 -0.00119 0.00509
O15 0.00153 -0.00022 0.00046
O16 -0.00072 0.01366 0.00100
O17 0.00429 -0.00010 -0.00269
O18 0.00675 0.00270 0.00059
O19 -0.00019 0.00187 0.00112
O20 0.11288 0.01229 0.00429
O21 0.00304 0.00024 0.00125
O22 0.00370 0.00066 -0.00265
O23 -0.00230 -0.00006 -0.00063
O24 0.01024 -0.00275 0.00095
O25 0.00111 -0.00390 0.00716
O26 0.00512 -0.00605 -0.01023
O27 0.00085 -0.00148 -0.00090
O28 0.02300 -0.06058 -0.00299
O29 -0.00197 -0.00303 0.00046
O30 0.00050 0.00095 -0.00055
O31 0.00069 0.00103 -0.00190
O32 0.00367 -0.01745 0.00223
O33 -0.00613 0.00376 -0.00617
O34 -0.00423 0.00202 0.00873
O35 -0.00096 -0.00113 0.00031
O36 0.01122 -0.00284 0.00103
Mg1 0.00917 -0.00417 0.00332
Mg2 0.01136 -0.00264 -0.00392
Mg3 0.00951 -0.00248 -0.00255
Mg4 -0.00240 -0.01126 -0.00769
Mg5 -0.00202 -0.01150 0.00736
Mg6 -0.01852 0.00274 -0.00540
Mg7 -0.00208 0.00011 0.00013
Mg8 -0.00437 0.00761 -0.00368
Mg9 0.01493 0.00382 -0.00031
Ga1 0.00017 -0.00015 0.00160
Ga2 0.00200 -0.00013 0.00416
Ga3 -0.00497 -0.00025 -0.00012
Ga4 -0.00884 0.01314 0.00621
Ga5 0.00472 -0.00065 0.00276
Ga6 0.00151 0.00123 -0.00028

O12 moved by -0.01500 0.00000 0.00000
B1 -0.00022 -0.00061 -0.00131
B2 -0.00164 0.00117 -0.00047
B3 -0.00779 -0.00264 0.00522
B4 -0.31578 0.09331 0.01817
B5 0.00014 0.00080 0.00095
B6 0.00719 -0.00068 -0.00121
B7 0.00871 -0.00311 -0.00090
B8 0.00845 -0.01980 0.00075
B9 -0.00002 -0.00077 0.00021
B10 -0.00980 -0.00158 0.00321
B11 0.00018 0.00249 -0.00057
B12 0.01316 0.00693 0.00024
O1 0.00161 0.00017 -0.00111
O2 -0.00101 -0.00140 0.00014
O3 0.00116 -0.00024 0.00158
O4 -0.04727 0.01498 0.00086
O5 0.00430 -0.00276 -0.00225
O6 0.00842 0.00034 0.00289
O7 0.00151 0.00293 -0.00145
O8 -0.02266 -0.02881 -0.00030
O9 -0.00087 0.00355 0.00238
O10 -0.00054 0.00191 -0.00165
O11 -0.00077 0.00027 0.00005
O12 0.53987 -0.12465 -0.02225
O13 -0.00096 0.00016 0.00489
O14 0.00000 0.00061 -0.00631
O15 0.00051 -0.00168 -0.00104
O16 -0.00156 -0.01105 0.00095
O17 -0.00365 -0.00203 0.00120
O18 -0.00544 -0.00010 -0.00144
O19 -0.00039 0.00087 -0.00024
O20 -0.11025 -0.01471 -0.00266
O21 -0.00484 -0.00021 -0.00307
O22 -0.00202 -0.00330 0.00136
O23 -0.00157 -0.00062 -0.00055
O24 -0.00720 0.00358 0.00092
O25 -0.00005 0.00578 -0.00917
O26 -0.00764 0.00648 0.00960
O27 0.00181 -0.00153 -0.00026
O28 -0.02455 0.06284 0.00467
O29 0.00034 -0.00089 0.00008
O30 0.00133 0.00133 -0.00026
O31 0.00006 0.00239 0.00125
O32 -0.00529 0.01473 -0.00080
O33 0.00348 -0.00298 0.00461
O34 0.00472 -0.00470 -0.00947
O35 -0.00108 -0.00102 0.00093
O36 -0.00812 0.00240 0.00016
Mg1 -0.01097 0.00337 -0.00054
Mg2 -0.01325 0.00144 0.00058
Mg3 -0.00987 0.00190 0.00085
Mg4 0.00316 0.01118 0.00879
Mg5 0.00272 0.01104 -0.00856
Mg6 0.01818 -0.00225 0.00447
Mg7 0.00208 0.00054 0.00098
Mg8 0.00420 -0.00692 0.00550
Mg9 -0.01467 -0.00474 -0.00106
Ga1 -0.00107 0.00005 0.00046
Ga2 -0.00273 -0.00158 -0.00325
Ga3 0.00295 -0.00259 0.00137
Ga4 0.00879 -0.01232 -0.00883
Ga5 -0.00441 0.00013 -0.00044
Ga6 0.00092 0.00261 0.00117

O12 moved by 0.00750 0.01299 0.00000
B1 0.00084 0.00046 0.00043
B2 -0.00068 -0.00512 -0.00080
B3 0.00597 0.01293 -0.00147
B4 0.07321 0.06507 -0.00013
B5 -0.00093 0.00022 -0.00075
B6 -0.00200 0.00222 0.00170
B7 -0.00023 -0.00172 0.00032
B8 0.00043 0.00536 -0.00046
B9 -0.00014 -0.00115 0.00040
B10 0.00499 -0.00284 0.00297
B11 -0.00231 -0.00317 0.00084
B12 -0.00925 -0.01584 -0.00055
O1 0.00282 0.00337 -0.00023
O2 -0.00006 0.00235 -0.00092
O3 0.00051 -0.00040 0.00115
O4 0.01154 -0.00594 0.00081
O5 -0.00128 0.00262 0.00772
O6 -0.00490 0.00286 -0.01394
O7 0.00156 0.00228 -0.00185
O8 0.03245 0.03204 0.00189
O9 -0.00223 0.00340 0.00062
O10 0.00017 0.00071 -0.00089
O11 -0.00207 -0.00098 0.00024
O12 -0.15702 -0.19565 -0.03453
O13 0.00113 -0.00194 0.00012
O14 -0.00260 -0.00362 0.00022
O15 0.00149 -0.00060 0.00039
O16 0.00463 0.02380 0.00064
O17 0.00175 -0.00148 -0.00196
O18 0.00261 0.00205 0.00039
O19 0.00034 0.00103 0.00198
O20 0.07071 -0.01519 0.00216
O21 0.00114 -0.00039 0.00074
O22 0.00291 -0.00022 -0.00256
O23 -0.00207 -0.00067 -0.00081
O24 0.00425 0.00186 0.00085
O25 -0.00173 -0.00007 -0.00112
O26 -0.00317 -0.00071 -0.00038
O27 0.00065 -0.00076 -0.00187
O28 -0.04611 0.02724 0.00555
O29 -0.00152 -0.00028 0.00008
O30 0.00163 0.00380 0.00064
O31 0.00057 0.00178 -0.00075
O32 -0.00565 0.00344 -0.00014
O33 -0.00161 0.00167 -0.00944
O34 0.00282 -0.00333 0.01460
O35 -0.00078 -0.00058 0.00089
O36 0.00265 0.00134 0.00048
Mg1 0.00781 0.01338 -0.00241
Mg2 0.00804 0.01266 0.00241
Mg3 0.00094 -0.01376 0.00432
Mg4 -0.00461 -0.00665 -0.00453
Mg5 -0.00430 -0.00665 0.00495
Mg6 -0.00733 0.00460 -0.00307
Mg7 -0.00087 0.00078 0.00006
Mg8 0.00240 -0.00140 0.00354
Mg9 0.00497 0.06172 0.02572
Ga1 -0.00065 -0.00285 0.00356
Ga2 0.00147 0.00388 0.00048
Ga3 -0.00100 -0.00323 0.00043
Ga4 0.00482 -0.00338 -0.00635
Ga5 0.00275 -0.00145 -0.00184
Ga6 0.00016 0.00109 -0.00053

O12 moved by -0.00750 -0.01299 0.00000
B1 -0.00075 -0.00053 -0.00058
B2 0.00069 0.00531 0.00133
B3 -0.00582 -0.01246 0.00154
B4 -0.07621 -0.06507 -0.00034
B5 0.00063 -0.00045 0.00113
B6 0.00194 -0.00250 -0.00068
B7 0.00054 0.00203 -0.00027
B8 -0.00027 -0.00589 0.00002
B9 0.00007 0.00065 -0.00001
B10 -0.00518 0.00297 -0.00185
B11 0.00227 0.00331 -0.00075
B12 0.00977 0.01596 0.00002
O1 -0.00053 -0.00107 -0.00110
O2 -0.00267 -0.00209 0.00013
O3 0.00177 -0.00037 -0.00021
O4 -0.01327 0.00869 0.00089
O5 0.00243 -0.00511 -0.00926
O6 0.00641 -0.00060 0.01342
O7 0.00124 0.00200 -0.00036
O8 -0.03478 -0.03569 -0.00019
O9 -0.00044 -0.00097 -0.00082
O10 0.00116 -0.00348 -0.00013
O11 -0.00070 0.00089 -0.00068
O12 0.16490 0.19263 0.03401
O13 0.00222 0.00265 0.00007
O14 -0.00026 0.00301 -0.00156
O15 0.00054 -0.00129 -0.00094
O16 -0.00673 -0.02089 0.00132
O17 -0.00117 -0.00067 0.00056
O18 -0.00138 0.00051 -0.00133
O19 -0.00091 0.00170 -0.00109
O20 -0.07087 0.01175 -0.00057
O21 -0.00299 0.00045 -0.00255
O22 -0.00126 -0.00238 0.00127
O23 -0.00181 -0.00001 -0.00038
O24 -0.00123 -0.00115 0.00101
O25 0.00275 0.00196 -0.00089
O26 0.00056 0.00114 -0.00027
O27 0.00204 -0.00225 0.00072
O28 0.04495 -0.02385 -0.00387
O29 -0.00013 -0.00361 0.00047
O30 0.00020 -0.00148 -0.00142
O31 0.00019 0.00163 0.00011
O32 0.00390 -0.00614 0.00155
O33 -0.00091 -0.00090 0.00773
O34 -0.00209 0.00060 -0.01505
O35 -0.00124 -0.00157 0.00037
O36 0.00025 -0.00169 0.00070
Mg1 -0.00881 -0.01362 0.00442
Mg2 -0.00932 -0.01332 -0.00506
Mg3 -0.00152 0.01341 -0.00600
Mg4 0.00520 0.00678 0.00577
Mg5 0.00486 0.00643 -0.00628
Mg6 0.00720 -0.00427 0.00229
Mg7 0.00089 -0.00014 0.00108
Mg8 -0.00247 0.00199 -0.00162
Mg9 -0.00561 -0.05830 -0.02453
Ga1 -0.00025 0.00282 -0.00153
Ga2 -0.00227 -0.00554 0.00040
Ga3 -0.00095 0.00039 0.00077
Ga4 -0.00465 0.00403 0.00358
Ga5 -0.00240 0.00090 0.00409
Ga6 0.00227 0.00274 0.00141

O12 moved by 0.00561 0.00324 0.01353
B1 0.00266 0.00039 -0.00141
B2 -0.00032 -0.01106 0.00074
B3 -0.00751 0.01026 -0.00525
B4 0.08449 -0.00072 0.06953
B5 -0.00247 -0.00098 -0.00286
B6 -0.00218 0.00132 0.00098
B7 0.00391 -0.00128 0.00066
B8 -0.00254 0.00516 0.00148
B9 -0.00039 0.00005 -0.00148
B10 0.00085 0.00819 -0.00213
B11 -0.00093 -0.00157 0.00041
B12 -0.00536 -0.00581 -0.00038
O1 0.00343 0.00388 -0.00020
O2 -0.00175 0.00045 -0.00099
O3 -0.00066 0.00053 0.00298
O4 0.01330 -0.00326 -0.00546
O5 -0.00157 0.01250 0.01372
O6 -0.00013 -0.01290 0.01475
O7 -0.00031 0.00106 0.00229
O8 0.01335 0.01413 -0.00482
O9 -0.00324 0.00325 -0.00061
O10 0.00041 -0.00164 -0.00097
O11 -0.00269 -0.00131 0.00341
O12 -0.15123 -0.06462 -0.13792
O13 0.00094 0.00014 -0.00117
O14 0.00243 -0.00345 -0.00120
O15 0.00262 0.00076 0.00332
O16 0.00042 0.00978 -0.00261
O17 0.00172 -0.00095 -0.00144
O18 0.00109 0.00137 -0.00086
O19 0.00105 0.00151 0.00429
O20 0.04147 -0.00163 -0.02228
O21 0.00174 0.00052 0.00125
O22 0.00107 -0.00118 -0.00167
O23 -0.00091 -0.00069 0.00242
O24 0.00450 0.00009 -0.00032
O25 0.00523 -0.00471 0.00791
O26 -0.00794 0.00330 0.00263
O27 0.00256 -0.00215 0.00320
O28 -0.01047 -0.00062 -0.02103
O29 -0.00114 -0.00537 0.00030
O30 0.00106 0.00378 -0.00007
O31 -0.00071 0.00218 0.00205
O32 -0.00081 -0.00372 -0.00245
O33 -0.00585 -0.00414 0.00703
O34 0.01037 0.00501 0.02536
O35 -0.00051 -0.00098 0.00215
O36 0.00354 -0.00048 -0.00064
Mg1 0.00370 0.00232 0.01696
Mg2 0.00482 0.00405 0.01384
Mg3 0.00142 0.00004 0.00588
Mg4 -0.00527 -0.00571 0.00141
Mg5 0.00214 -0.00326 0.00499
Mg6 -0.00609 0.00184 0.00029
Mg7 -0.00132 0.00025 -0.00253
Mg8 -0.00008 0.00133 0.00435
Mg9 0.00301 0.04222 0.03342
Ga1 0.00077 0.00534 -0.00632
Ga2 0.00500 -0.00122 -0.00832
Ga3 -0.00464 -0.00121 -0.00524
Ga4 -0.00038 0.00263 0.00193
Ga5 0.00426 -0.00516 -0.00805
Ga6 0.00004 0.00217 -0.00522

O12 moved by -0.00561 -0.00324 -0.01353
B1 -0.00257 -0.00046 0.00126
B2 0.00037 0.01141 -0.00026
B3 0.00762 -0.00966 0.00524
B4 -0.08721 0.00067 -0.07148
B5 0.00216 0.00074 0.00324
B6 0.00211 -0.00160 0.00002
B7 -0.00359 0.00160 -0.00058
B8 0.00268 -0.00561 -0.00194
B9 0.00031 -0.00055 0.00188
B10 -0.00108 -0.00818 0.00323
B11 0.00089 0.00167 -0.00027
B12 0.00575 0.00600 -0.00017
O1 -0.00119 -0.00163 -0.00108
O2 -0.00101 -0.00018 0.00013
O3 0.00295 -0.00130 -0.00206
O4 -0.01485 0.00594 0.00723
O5 0.00271 -0.01531 -0.01556
O6 0.00150 0.01483 -0.01511
O7 0.00311 0.00323 -0.00451
O8 -0.01478 -0.01697 0.00669
O9 0.00059 -0.00085 0.00044
O10 0.00093 -0.00115 -0.00007
O11 -0.00009 0.00122 -0.00383
O12 0.16036 0.06286 0.14280
O13 0.00244 0.00055 0.00140
O14 -0.00526 0.00283 -0.00019
O15 -0.00059 -0.00262 -0.00386
O16 -0.00261 -0.00713 0.00453
O17 -0.00115 -0.00121 0.00007
O18 0.00014 0.00118 -0.00012
O19 -0.00161 0.00122 -0.00338
O20 -0.04265 -0.00126 0.02342
O21 -0.00360 -0.00047 -0.00304
O22 0.00059 -0.00141 0.00032
O23 -0.00295 0.00002 -0.00364
O24 -0.00149 0.00061 0.00218
O25 -0.00431 0.00671 -0.01007
O26 0.00528 -0.00286 -0.00332
O27 0.00015 -0.00087 -0.00434
O28 0.00856 0.00427 0.02290
O29 -0.00050 0.00153 0.00029
O30 0.00077 -0.00143 -0.00076
O31 0.00147 0.00122 -0.00271
O32 -0.00091 0.00100 0.00387
O33 0.00339 0.00503 -0.00877
O34 -0.00932 -0.00741 -0.02513
O35 -0.00152 -0.00117 -0.00091
O36 -0.00056 0.00012 0.00183
Mg1 -0.00413 -0.00256 -0.01569
Mg2 -0.00785 -0.00557 -0.01816
Mg3 -0.00189 -0.00056 -0.00745
Mg4 0.00587 0.00580 -0.00005
Mg5 -0.00154 0.00301 -0.00644
Mg6 0.00590 -0.00150 -0.00101
Mg7 0.00131 0.00041 0.00370
Mg8 -0.00003 -0.00072 -0.00237
Mg9 -0.00329 -0.04033 -0.03394
Ga1 -0.00166 -0.00532 0.00837
Ga2 -0.00587 -0.00047 0.00927
Ga3 0.00274 -0.00165 0.00644
Ga4 0.00048 -0.00197 -0.00483
Ga5 -0.00382 0.00455 0.01030
Ga6 0.00240 0.00166 0.00607

O13 moved by 0.01500 0.00000 0.00000
B1 0.01675 -0.00441 -0.00212
B2 -0.01003 -0.01451 0.00017
B3 0.00003 0.00165 0.00144
B4 -0.00174 0.00876 0.00732
B5 -0.00800 -0.00219 0.00253
B6 0.28951 0.10041 -0.00221
B7 0.00014 0.00012 -0.00161
B8 -0.00123 -0.00495 -0.00176
B9 0.00180 0.00304 0.00249
B10 -0.01117 0.00596 0.00061
B11 -0.00039 -0.00047 -0.00006
B12 -0.00396 0.00454 -0.00355
O1 0.01112 0.00484 0.00004
O2 -0.00064 0.00032 0.00003
O3 0.00166 0.01132 0.01897
O4 0.00037 0.00383 0.00442
O5 0.03714 0.00870 -0.00339
O6 0.00120 0.00047 -0.00169
O7 -0.00102 0.00507 -0.00093
O8 0.00346 -0.00180 0.00385
O9 0.00953 0.02180 0.00376
O10 0.00080 -0.00088 -0.00061
O11 -0.00788 -0.00426 -0.00913
O12 0.00417 -0.00200 -0.00041
O13 -0.51720 -0.15423 -0.01155
O14 -0.00205 -0.00068 -0.00183
O15 0.00330 -0.00067 -0.00495
O16 -0.00036 -0.00150 0.00099
O17 0.01774 0.05813 -0.00817
O18 0.00095 0.00123 0.00069
O19 0.00518 0.00103 -0.00330
O20 -0.00524 -0.00614 -0.00291
O21 0.11250 -0.00515 -0.00497
O22 0.00108 -0.00033 0.00105
O23 0.00265 -0.00065 0.00164
O24 0.00149 0.00257 0.00246
O25 0.00784 0.00346 -0.00090
O26 -0.00190 0.00020 0.00060
O27 0.00122 -0.00314 -0.00069
O28 0.00502 0.00363 -0.01634
O29 -0.00048 -0.01677 -0.00010
O30 0.00042 0.00089 0.00000
O31 -0.00448 -0.00380 0.00380
O32 -0.00119 0.00046 0.00027
O33 0.01265 -0.01775 -0.00145
O34 0.00050 -0.00219 -0.00150
O35 -0.00219 0.00101 -0.00232
O36 0.00288 -0.00422 0.00901
Mg1 -0.00158 -0.00056 -0.00070
Mg2 -0.01628 -0.00237 -0.00594
Mg3 -0.00361 -0.00195 0.00017
Mg4 0.00013 0.00113 0.00061
Mg5 0.00790 -0.00098 -0.00302
Mg6 0.00225 -0.00111 -0.00383
Mg7 -0.00377 -0.00089 -0.00091
Mg8 0.00326 -0.00060 0.00147
Mg9 0.00024 0.00111 -0.00050
Ga1 -0.00055 0.00049 0.00057
Ga2 0.02501 0.00065 0.00795
Ga3 -0.01029 -0.01786 0.00695
Ga4 0.02613 0.00019 0.00117
Ga5 0.00421 -0.00142 0.00447
Ga6 -0.00502 0.02344 0.01383

O13 moved by -0.01500 0.00000 0.00000
B1 -0.01674 0.00428 0.00185
B2 0.00994 0.01497 0.00036
B3 0.00013 -0.00118 -0.00144
B4 0.00138 -0.00912 -0.00805
B5 0.00766 0.00189 -0.00208
B6 -0.26304 -0.08406 0.00171
B7 0.00013 0.00021 0.00167
B8 0.00133 0.00444 0.00129
B9 -0.00184 -0.00350 -0.00204
B10 0.01093 -0.00606 0.00049
B11 0.00036 0.00059 0.00020
B12 0.00453 -0.00435 0.00290
O1 -0.00884 -0.00265 -0.00133
O2 -0.00212 -0.00006 -0.00086
O3 0.00071 -0.01223 -0.01823
O4 -0.00189 -0.00112 -0.00266
O5 -0.03699 -0.01151 0.00193
O6 0.00023 0.00174 0.00110
O7 0.00384 -0.00077 -0.00128
O8 -0.00492 -0.00102 -0.00203
O9 -0.01210 -0.01955 -0.00394
O10 0.00054 -0.00190 -0.00041
O11 0.00500 0.00418 0.00878
O12 -0.00112 0.00231 0.00242
O13 0.49479 0.13598 0.01676
O14 -0.00081 0.00007 0.00049
O15 -0.00129 -0.00119 0.00434
O16 -0.00187 0.00422 0.00096
O17 -0.01733 -0.05959 0.00681
O18 0.00030 0.00133 -0.00164
O19 -0.00570 0.00170 0.00409
O20 0.00419 0.00315 0.00449
O21 -0.11056 0.00507 0.00306
O22 0.00058 -0.00228 -0.00239
O23 -0.00647 -0.00002 -0.00283
O24 0.00153 -0.00184 -0.00057
O25 -0.00678 -0.00148 -0.00111
O26 -0.00068 0.00021 -0.00129
O27 0.00145 0.00013 -0.00047
O28 -0.00631 -0.00061 0.01806
O29 -0.00134 0.01312 0.00073
O30 0.00141 0.00145 -0.00083
O31 0.00524 0.00712 -0.00443
O32 -0.00049 -0.00317 0.00114
O33 -0.01529 0.01890 -0.00017
O34 0.00020 -0.00048 0.00093
O35 0.00014 -0.00315 0.00352
O36 -0.00009 0.00388 -0.00793
Mg1 0.00141 0.00038 0.00181
Mg2 0.01576 0.00168 0.00404
Mg3 0.00316 0.00148 -0.00182
Mg4 0.00052 -0.00105 0.00066
Mg5 -0.00725 0.00071 0.00161
Mg6 -0.00245 0.00152 0.00305
Mg7 0.00374 0.00154 0.00208
Mg8 -0.00342 0.00123 0.00046
Mg9 0.00000 -0.00157 -0.00060
Ga1 -0.00034 -0.00053 0.00148
Ga2 -0.02896 -0.00070 -0.01006
Ga3 0.00826 0.01490 -0.00572
Ga4 -0.02615 0.00073 -0.00404
Ga5 -0.00381 0.00090 -0.00217
Ga6 0.00762 -0.01931 -0.01283

O13 moved by 0.00750 0.01299 0.00000
B1 0.00895 -0.00503 -0.00542
B2 -0.01296 -0.00494 -0.00025
B3 0.00076 0.00195 0.00078
B4 0.00233 0.01516 0.00249
B5 -0.00600 0.00082 0.00104
B6 0.23531 0.17256 -0.01683
B7 0.00018 0.00048 -0.00028
B8 -0.00400 -0.00599 -0.00288
B9 0.00352 -0.00612 0.00282
B10 -0.00314 -0.01196 0.00062
B11 -0.00046 -0.00139 0.00112
B12 0.00447 -0.00076 -0.00272
O1 0.00915 0.00465 0.00041
O2 -0.00101 0.00077 -0.00065
O3 0.00465 0.00579 0.01678
O4 0.00116 0.00276 0.00464
O5 0.02550 0.00071 -0.00150
O6 0.00086 0.00068 -0.00184
O7 0.00036 0.00544 -0.00043
O8 -0.00023 -0.00224 0.00266
O9 0.01852 0.02766 0.00662
O10 0.00058 -0.00057 -0.00191
O11 -0.00816 -0.00333 0.00169
O12 0.00300 -0.00329 0.00058
O13 -0.39077 -0.36467 0.05657
O14 -0.00195 -0.00124 -0.00219
O15 0.00433 -0.00300 -0.00535
O16 -0.00242 0.00288 0.00078
O17 0.06506 0.09565 -0.01341
O18 0.00106 0.00103 0.00055
O19 0.00303 0.00008 -0.00146
O20 -0.00610 -0.00411 0.00743
O21 0.05047 -0.02288 -0.00134
O22 0.00091 -0.00049 -0.00074
O23 0.00015 -0.00077 -0.00001
O24 0.00257 0.00368 0.00313
O25 0.00820 0.00579 -0.00043
O26 -0.00154 -0.00041 -0.00036
O27 -0.00161 0.00060 -0.00018
O28 0.00841 -0.00129 -0.01827
O29 -0.01019 0.01580 0.00333
O30 0.00112 0.00194 -0.00230
O31 -0.00162 0.00599 -0.00895
O32 0.00056 0.00248 -0.00100
O33 -0.01218 0.00888 -0.00044
O34 -0.00014 -0.00232 -0.00043
O35 -0.00066 0.00439 -0.00325
O36 -0.00643 -0.00010 -0.00376
Mg1 -0.00117 0.00052 -0.00008
Mg2 -0.01074 0.00064 -0.00457
Mg3 -0.00324 -0.00284 0.00107
Mg4 0.00052 -0.00042 0.00027
Mg5 0.00855 -0.01016 -0.00805
Mg6 0.00060 0.00273 -0.00249
Mg7 -0.00322 -0.00135 0.00018
Mg8 0.00154 -0.00130 0.00469
Mg9 0.00057 -0.00055 0.00025
Ga1 0.00079 -0.00135 0.00195
Ga2 0.01124 0.02244 -0.00355
Ga3 -0.01745 -0.02385 0.01057
Ga4 0.01402 0.05448 -0.02663
Ga5 0.00071 0.00385 0.00656
Ga6 0.00369 0.01542 0.00441

O13 moved by -0.00750 -0.01299 0.00000
B1 -0.00884 0.00484 0.00538
B2 0.01319 0.00492 0.00079
B3 -0.00060 -0.00150 -0.00079
B4 -0.00272 -0.01570 -0.00293
B5 0.00564 -0.00106 -0.00065
B6 -0.20883 -0.16158 0.01663
B7 0.00009 -0.00014 0.00032
B8 0.00410 0.00554 0.00235
B9 -0.00349 0.00578 -0.00236
B10 0.00274 0.01210 0.00048
B11 0.00043 0.00152 -0.00099
B12 -0.00404 0.00096 0.00213
O1 -0.00695 -0.00231 -0.00172
O2 -0.00175 -0.00050 -0.00018
O3 -0.00241 -0.00638 -0.01594
O4 -0.00266 -0.00010 -0.00288
O5 -0.02463 -0.00299 -0.00007
O6 0.00056 0.00153 0.00127
O7 0.00245 -0.00110 -0.00182
O8 -0.00120 -0.00055 -0.00091
O9 -0.02177 -0.02575 -0.00694
O10 0.00076 -0.00222 0.00093
O11 0.00534 0.00336 -0.00204
O12 0.00002 0.00364 0.00138
O13 0.36637 0.35825 -0.05922
O14 -0.00091 0.00065 0.00088
O15 -0.00228 0.00106 0.00473
O16 0.00023 -0.00019 0.00118
O17 -0.06243 -0.09482 0.01175
O18 0.00018 0.00153 -0.00148
O19 -0.00357 0.00265 0.00234
O20 0.00495 0.00112 -0.00589
O21 -0.05222 0.02238 -0.00053
O22 0.00076 -0.00211 -0.00058
O23 -0.00397 0.00009 -0.00116
O24 0.00043 -0.00296 -0.00120
O25 -0.00701 -0.00392 -0.00155
O26 -0.00105 0.00082 -0.00032
O27 0.00428 -0.00365 -0.00098
O28 -0.00996 0.00459 0.02022
O29 0.00882 -0.01993 -0.00282
O30 0.00070 0.00038 0.00150
O31 0.00226 -0.00280 0.00840
O32 -0.00224 -0.00520 0.00242
O33 0.00982 -0.00834 -0.00125
O34 0.00085 -0.00035 -0.00013
O35 -0.00147 -0.00652 0.00436
O36 0.00945 -0.00023 0.00495
Mg1 0.00100 -0.00071 0.00119
Mg2 0.01023 -0.00122 0.00281
Mg3 0.00283 0.00238 -0.00275
Mg4 0.00014 0.00051 0.00098
Mg5 -0.00778 0.00990 0.00665
Mg6 -0.00081 -0.00236 0.00168
Mg7 0.00319 0.00197 0.00096
Mg8 -0.00170 0.00194 -0.00283
Mg9 -0.00035 0.00011 -0.00137
Ga1 -0.00169 0.00135 0.00007
Ga2 -0.01227 -0.02412 0.00436
Ga3 0.01528 0.02099 -0.00911
Ga4 -0.01399 -0.05962 0.02813
Ga5 -0.00026 -0.00439 -0.00432
Ga6 -0.00122 -0.01158 -0.00347

O13 moved by 0.00561 0.00324 0.01353
B1 0.01020 -0.01308 -0.00345
B2 -0.00430 -0.00810 0.00219
B3 0.00229 -0.00011 -0.00288
B4 0.00915 -0.00140 -0.00047
B5 -0.00457 -0.00123 0.00126
B6 0.12226 0.04963 0.06558
B7 -0.00152 0.00108 -0.00311
B8 -0.00037 -0.00178 -0.00062
B9 0.00137 0.00946 0.00293
B10 -0.00555 0.00220 0.00052
B11 -0.00036 -0.00011 -0.00188
B12 -0.00978 0.00500 0.00009
O1 0.00560 0.00365 -0.00153
O2 -0.00089 0.00052 0.00169
O3 0.00908 0.01521 0.02469
O4 0.00016 0.00266 0.00252
O5 0.01859 0.00393 -0.00774
O6 -0.00011 0.00131 0.00306
O7 -0.00018 0.00862 -0.00130
O8 0.00329 -0.00077 0.00187
O9 0.00379 0.01116 -0.00285
O10 0.00103 -0.00230 0.00205
O11 -0.01256 0.00464 0.01038
O12 -0.00184 0.00130 0.00044
O13 -0.23100 -0.05974 -0.12915
O14 -0.00212 -0.00008 0.00239
O15 0.00180 -0.00153 -0.00312
O16 0.00036 -0.00110 0.00072
O17 0.01667 0.03161 -0.02430
O18 0.00245 0.00149 0.00278
O19 0.00228 0.00098 -0.00150
O20 -0.00532 0.00642 0.01422
O21 0.04261 -0.00807 -0.02412
O22 0.00158 -0.00020 0.00323
O23 0.00139 -0.00114 0.00118
O24 0.00211 0.00149 0.00164
O25 0.00420 0.00238 -0.00213
O26 -0.00117 -0.00012 0.00339
O27 0.00204 -0.00357 -0.00074
O28 -0.00946 -0.00133 0.00882
O29 -0.00061 -0.00641 -0.00446
O30 0.00028 0.00004 0.00265
O31 -0.00342 -0.01327 0.01093
O32 -0.00132 -0.00233 0.00059
O33 0.00387 -0.00740 -0.00587
O34 -0.00144 -0.00124 0.00307
O35 -0.00360 -0.00126 -0.00205
O36 0.01365 -0.00844 0.01428
Mg1 -0.00013 -0.00098 -0.00330
Mg2 -0.00699 -0.00072 0.00008
Mg3 0.00059 0.00088 -0.00341
Mg4 -0.00054 -0.00171 -0.00336
Mg5 0.00339 -0.00540 0.00231
Mg6 -0.00271 -0.00189 -0.00782
Mg7 -0.00526 -0.00150 -0.00398
Mg8 0.00099 0.00256 -0.00426
Mg9 0.00138 0.00025 -0.00315
Ga1 -0.00023 -0.00034 -0.00340
Ga2 0.01350 -0.00003 0.02491
Ga3 -0.00724 -0.01084 0.00813
Ga4 0.01216 -0.01098 0.02603
Ga5 0.00677 0.00225 -0.00603
Ga6 0.00375 0.00973 0.01134

O13 moved by -0.00561 -0.00324 -0.01353
B1 -0.01029 0.01313 0.00329
B2 0.00436 0.00835 -0.00167
B3 -0.00213 0.00058 0.00288
B4 -0.00939 0.00103 -0.00005
B5 0.00429 0.00098 -0.00090
B6 -0.11930 -0.04817 -0.06685
B7 0.00181 -0.00077 0.00319
B8 0.00051 0.00133 0.00020
B9 -0.00143 -0.01003 -0.00257
B10 0.00533 -0.00219 0.00058
B11 0.00031 0.00026 0.00199
B12 0.01009 -0.00480 -0.00059
O1 -0.00334 -0.00136 0.00024
O2 -0.00186 -0.00026 -0.00252
O3 -0.00714 -0.01642 -0.02452
O4 -0.00167 0.00003 -0.00083
O5 -0.01767 -0.00649 0.00633
O6 0.00153 0.00088 -0.00366
O7 0.00300 -0.00440 -0.00089
O8 -0.00469 -0.00200 -0.00016
O9 -0.00648 -0.00882 0.00271
O10 0.00030 -0.00048 -0.00306
O11 0.01005 -0.00485 -0.01106
O12 0.00482 -0.00098 0.00152
O13 0.23558 0.05762 0.13542
O14 -0.00075 -0.00053 -0.00370
O15 0.00024 -0.00035 0.00260
O16 -0.00253 0.00378 0.00119
O17 -0.01621 -0.03379 0.02264
O18 -0.00120 0.00109 -0.00374
O19 -0.00285 0.00176 0.00241
O20 0.00406 -0.00913 -0.01225
O21 -0.04463 0.00790 0.02175
O22 0.00009 -0.00242 -0.00457
O23 -0.00524 0.00045 -0.00233
O24 0.00091 -0.00077 0.00019
O25 -0.00321 -0.00049 0.00013
O26 -0.00142 0.00053 -0.00411
O27 0.00064 0.00057 -0.00038
O28 0.00795 0.00441 -0.00715
O29 -0.00108 0.00272 0.00504
O30 0.00156 0.00227 -0.00345
O31 0.00423 0.01692 -0.01179
O32 -0.00039 -0.00042 0.00080
O33 -0.00638 0.00826 0.00428
O34 0.00215 -0.00142 -0.00363
O35 0.00158 -0.00088 0.00332
O36 -0.01039 0.00786 -0.01279
Mg1 -0.00004 0.00079 0.00445
Mg2 0.00659 0.00014 -0.00178
Mg3 -0.00101 -0.00133 0.00178
Mg4 0.00117 0.00175 0.00461
Mg5 -0.00281 0.00511 -0.00359
Mg6 0.00246 0.00225 0.00698
Mg7 0.00532 0.00216 0.00514
Mg8 -0.00111 -0.00191 0.00615
Mg9 -0.00112 -0.00069 0.00206
Ga1 -0.00066 0.00034 0.00541
Ga2 -0.01766 0.00011 -0.02630
Ga3 0.00531 0.00806 -0.00707
Ga4 -0.01240 0.01150 -0.02893
Ga5 -0.00645 -0.00285 0.00830
Ga6 -0.00127 -0.00595 -0.01066

O14 moved by 0.01500 0.00000 0.00000
B1 -0.00710 0.00146 0.00154
B2 -0.00025 -0.00072 -0.00045
B3 0.33027 -0.10499 -0.02280
B4 0.00742 0.00269 -0.00479
B5 0.00131 -0.00149 0.00106
B6 0.00020 0.00046 0.00175
B7 -0.01218 -0.00714 -0.00059
B8 -0.00001 -0.00256 0.00034
B9 0.01110 0.00132 -0.00271
B10 -0.00018 0.00056 0.00076
B11 -0.00908 0.01960 -0.00125
B12 -0.00815 0.00369 0.00053
O1 0.00069 0.00139 -0.00069
O2 0.00822 -0.00217 0.00061
O3 0.00531 -0.00045 0.00259
O4 0.00190 0.00335 -0.00107
O5 0.00066 -0.00078 -0.00023
O6 0.10708 0.01822 -0.00209
O7 0.00644 0.00271 -0.00425
O8 0.00496 -0.00031 0.00155
O9 -0.00079 0.00185 0.00054
O10 0.00041 0.01166 0.00015
O11 0.00118 0.00007 -0.00487
O12 0.00007 -0.00034 0.00595
O13 0.00106 0.00012 -0.00034
O14 -0.54177 0.13772 0.02278
O15 0.00066 -0.00328 -0.00277
O16 0.00028 -0.00223 0.00225
O17 0.00030 -0.00199 -0.00036
O18 0.02115 0.02758 0.00073
O19 -0.00408 0.00328 0.00219
O20 -0.00946 -0.00058 -0.00242
O21 -0.00091 -0.00016 -0.00209
O22 0.04575 -0.01483 -0.00059
O23 -0.00214 0.00094 -0.00014
O24 0.00108 0.00203 0.00040
O25 0.00061 0.00099 -0.00153
O26 0.00784 -0.00187 0.00029
O27 -0.00414 0.00309 -0.00825
O28 -0.00489 0.00449 0.00937
O29 -0.00048 -0.00265 -0.00148
O30 0.00577 -0.01499 0.00122
O31 -0.00109 0.00070 -0.00010
O32 -0.00136 -0.00167 0.00051
O33 -0.00150 0.00055 -0.00120
O34 0.02424 -0.06269 -0.00354
O35 -0.00033 -0.00655 0.00984
O36 0.00766 -0.00647 -0.00949
Mg1 -0.01678 0.00201 -0.00413
Mg2 -0.00216 -0.00057 -0.00102
Mg3 -0.00275 -0.00950 -0.00845
Mg4 0.00950 -0.00196 -0.00119
Mg5 0.00074 -0.00009 -0.00031
Mg6 0.00483 -0.00525 0.00597
Mg7 0.01310 -0.00126 -0.00056
Mg8 0.01464 0.00509 0.00148
Mg9 -0.00403 0.00667 -0.00511
Ga1 -0.00470 -0.01847 0.01320
Ga2 0.00006 -0.00165 -0.00002
Ga3 -0.00547 -0.00046 0.00013
Ga4 0.00444 0.00020 0.00061
Ga5 -0.00870 0.01249 0.00823
Ga6 0.00356 0.00312 0.00429

O14 moved by -0.01500 0.00000 0.00000
B1 0.00722 -0.00159 -0.00175
B2 0.00032 0.00094 0.00098
B3 -0.36454 0.12356 0.02669
B4 -0.00797 -0.00306 0.00424
B5 -0.00163 0.00138 -0.00072
B6 -0.00029 -0.00074 -0.00075
B7 0.01254 0.00743 0.00065
B8 0.00015 0.00207 -0.00078
B9 -0.01113 -0.00192 0.00319
B10 -0.00002 -0.00046 0.00034
B11 0.00914 -0.01932 0.00135
B12 0.00861 -0.00348 -0.00106
O1 0.00156 0.00089 -0.00063
O2 -0.01101 0.00231 -0.00145
O3 -0.00305 -0.00028 -0.00163
O4 -0.00343 -0.00062 0.00276
O5 0.00045 -0.00174 -0.00127
O6 -0.10935 -0.01656 0.00165
O7 -0.00370 0.00155 0.00215
O8 -0.00643 -0.00251 0.00011
O9 -0.00191 0.00057 -0.00073
O10 0.00104 -0.01438 -0.00117
O11 -0.00392 -0.00015 0.00449
O12 0.00304 0.00064 -0.00404
O13 0.00231 0.00060 0.00055
O14 0.57271 -0.15851 -0.02893
O15 0.00141 0.00138 0.00227
O16 -0.00247 0.00491 -0.00033
O17 0.00028 -0.00016 -0.00103
O18 -0.01982 -0.02470 -0.00167
O19 0.00353 -0.00072 -0.00142
O20 0.00842 -0.00254 0.00441
O21 -0.00091 0.00022 0.00029
O22 -0.04313 0.01199 -0.00073
O23 -0.00173 -0.00165 -0.00104
O24 0.00193 -0.00132 0.00144
O25 0.00041 0.00090 -0.00047
O26 -0.01048 0.00234 -0.00099
O27 0.00699 -0.00606 0.00700
O28 0.00365 -0.00133 -0.00750
O29 -0.00115 -0.00124 0.00204
O30 -0.00403 0.01727 -0.00204
O31 0.00183 0.00274 -0.00054
O32 -0.00036 -0.00104 0.00091
O33 -0.00103 0.00025 -0.00045
O34 -0.02345 0.06092 0.00299
O35 -0.00175 0.00441 -0.00858
O36 -0.00469 0.00607 0.01061
Mg1 0.01670 -0.00230 0.00538
Mg2 0.00171 -0.00003 -0.00073
Mg3 0.00221 0.00916 0.00695
Mg4 -0.00891 0.00216 0.00249
Mg5 -0.00014 -0.00015 -0.00106
Mg6 -0.00369 0.00612 -0.00812
Mg7 -0.01156 0.00256 0.00333
Mg8 -0.01477 -0.00404 0.00062
Mg9 0.00430 -0.00715 0.00405
Ga1 0.00366 0.01874 -0.01141
Ga2 -0.00086 -0.00004 0.00090
Ga3 0.00357 -0.00237 0.00104
Ga4 -0.00437 0.00049 -0.00337
Ga5 0.00914 -0.01315 -0.00604
Ga6 -0.00120 0.00073 -0.00342

O14 moved by 0.00750 0.01299 0.00000
B1 -0.00177 0.00286 0.00111
B2 -0.00076 0.00052 -0.00066
B3 0.07329 0.06452 0.00027
B4 0.00654 0.01331 -0.00176
B5 -0.00122 -0.00619 -0.00086
B6 0.00065 0.00018 0.00104
B7 -0.00865 -0.01544 -0.00093
B8 -0.00207 -0.00342 0.00065
B9 0.00571 -0.00329 0.00286
B10 -0.00032 -0.00067 0.00091
B11 -0.00012 0.00612 -0.00027
B12 -0.00010 -0.00157 0.00006
O1 0.00105 0.00067 -0.00070
O2 0.00206 0.00165 -0.00008
O3 0.00327 -0.00092 0.00208
O4 0.00117 0.00248 -0.00098
O5 0.00117 -0.00159 0.00064
O6 0.06894 -0.00908 -0.00202
O7 0.00351 0.00162 -0.00301
O8 0.00111 -0.00081 0.00156
O9 -0.00085 0.00145 0.00048
O10 0.00654 0.02084 -0.00112
O11 -0.00204 -0.00249 -0.00005
O12 -0.00002 -0.00294 0.00150
O13 0.00106 -0.00052 0.00039
O14 -0.15423 -0.18913 -0.03202
O15 0.00010 0.00148 0.00043
O16 -0.00148 0.00336 0.00054
O17 0.00028 -0.00088 -0.00124
O18 0.03194 0.03376 0.00070
O19 -0.00193 0.00645 0.00947
O20 -0.00770 -0.00090 -0.01399
O21 -0.00153 0.00003 -0.00024
O22 0.01335 -0.00871 -0.00069
O23 0.00009 0.00260 -0.00060
O24 0.00269 0.00275 0.00027
O25 0.00079 0.00146 -0.00089
O26 -0.00042 0.00206 -0.00023
O27 0.00166 0.00088 -0.01098
O28 0.00147 -0.00075 0.01522
O29 -0.00064 -0.00198 -0.00020
O30 -0.00366 0.00567 -0.00117
O31 -0.00052 0.00348 -0.00051
O32 -0.00019 0.00125 0.00168
O33 -0.00156 0.00114 -0.00199
O34 -0.04455 0.02382 0.00367
O35 -0.00340 -0.00234 0.00061
O36 -0.00028 -0.00121 0.00049
Mg1 -0.00660 0.00428 -0.00212
Mg2 -0.00097 0.00011 -0.00115
Mg3 -0.00490 -0.00595 -0.00571
Mg4 0.00139 -0.01252 0.00559
Mg5 0.00020 -0.00181 0.00100
Mg6 0.00443 0.01229 -0.00066
Mg7 0.00927 0.01344 0.00510
Mg8 0.00569 0.05427 0.02438
Mg9 0.00254 -0.00223 0.00205
Ga1 -0.00758 -0.01032 0.00945
Ga2 -0.00119 -0.00184 -0.00022
Ga3 -0.00123 -0.00333 0.00058
Ga4 0.00251 -0.00061 -0.00402
Ga5 0.00487 -0.00418 -0.00407
Ga6 0.00318 0.00675 0.00041

O14 moved by -0.00750 -0.01299 0.00000
B1 0.00181 -0.00292 -0.00126
B2 0.00083 -0.00030 0.00119
B3 -0.07002 -0.06477 -0.00047
B4 -0.00682 -0.01378 0.00109
B5 0.00097 0.00598 0.00123
B6 -0.00077 -0.00046 -0.00002
B7 0.00881 0.01584 0.00098
B8 0.00221 0.00297 -0.00107
B9 -0.00576 0.00275 -0.00248
B10 0.00015 0.00077 0.00019
B11 0.00006 -0.00591 0.00038
B12 0.00047 0.00178 -0.00061
O1 0.00120 0.00162 -0.00061
O2 -0.00482 -0.00139 -0.00074
O3 -0.00096 0.00014 -0.00113
O4 -0.00267 0.00020 0.00268
O5 -0.00007 -0.00093 -0.00215
O6 -0.06846 0.01179 0.00153
O7 -0.00069 0.00266 0.00079
O8 -0.00251 -0.00198 0.00018
O9 -0.00184 0.00095 -0.00070
O10 -0.00533 -0.02388 0.00013
O11 -0.00069 0.00241 -0.00041
O12 0.00302 0.00328 0.00052
O13 0.00233 0.00124 -0.00022
O14 0.14631 0.19188 0.03293
O15 0.00192 -0.00339 -0.00101
O16 -0.00070 -0.00069 0.00142
O17 0.00031 -0.00128 -0.00016
O18 -0.02987 -0.03039 -0.00162
O19 0.00132 -0.00375 -0.00852
O20 0.00647 -0.00207 0.01559
O21 -0.00029 0.00003 -0.00156
O22 -0.01148 0.00604 -0.00061
O23 -0.00399 -0.00328 -0.00057
O24 0.00030 -0.00204 0.00156
O25 0.00022 0.00043 -0.00112
O26 -0.00203 -0.00168 -0.00046
O27 0.00100 -0.00384 0.00991
O28 -0.00294 0.00395 -0.01365
O29 -0.00100 -0.00190 0.00075
O30 0.00552 -0.00342 0.00038
O31 0.00128 -0.00006 -0.00013
O32 -0.00151 -0.00401 -0.00028
O33 -0.00099 -0.00033 0.00033
O34 0.04497 -0.02673 -0.00423
O35 0.00136 0.00019 0.00064
O36 0.00335 0.00081 0.00065
Mg1 0.00634 -0.00443 0.00323
Mg2 0.00052 -0.00071 -0.00061
Mg3 0.00453 0.00544 0.00407
Mg4 -0.00060 0.01250 -0.00432
Mg5 0.00041 0.00153 -0.00234
Mg6 -0.00397 -0.01185 -0.00088
Mg7 -0.00835 -0.01271 -0.00302
Mg8 -0.00497 -0.05713 -0.02476
Mg9 -0.00237 0.00184 -0.00321
Ga1 0.00673 0.01018 -0.00745
Ga2 0.00039 0.00017 0.00113
Ga3 -0.00073 0.00051 0.00064
Ga4 -0.00248 0.00133 0.00134
Ga5 -0.00466 0.00370 0.00641
Ga6 -0.00076 -0.00293 0.00050

O14 moved by 0.00561 0.00324 0.01353
B1 -0.00201 0.00169 0.00036
B2 -0.00261 -0.00083 -0.00271
B3 0.08619 -0.00262 0.06864
B4 -0.00932 0.00772 -0.00481
B5 -0.00037 -0.01167 0.00085
B6 0.00268 0.00084 -0.00088
B7 -0.00506 -0.00548 -0.00006
B8 -0.00079 -0.00178 0.00003
B9 0.00174 0.00790 -0.00271
B10 -0.00015 -0.00003 -0.00096
B11 -0.00255 0.00544 0.00185
B12 0.00406 -0.00141 0.00041
O1 0.00233 0.00112 0.00236
O2 0.00161 0.00009 -0.00147
O3 0.00382 0.00004 0.00258
O4 -0.00059 0.00150 -0.00004
O5 0.00189 -0.00101 0.00296
O6 0.04057 0.00373 -0.02426
O7 0.00303 0.00230 -0.00264
O8 -0.00030 -0.00134 0.00045
O9 0.00039 0.00287 0.00348
O10 0.00232 0.00679 -0.00434
O11 -0.00218 -0.00026 -0.00143
O12 0.00588 -0.00276 0.00024
O13 0.00034 -0.00091 0.00376
O14 -0.15793 -0.05705 -0.14479
O15 -0.00108 0.00125 -0.00092
O16 -0.00143 0.00128 0.00031
O17 -0.00093 -0.00269 0.00238
O18 0.01348 0.01597 -0.00601
O19 -0.00221 0.01628 0.01520
O20 0.00015 -0.01469 0.01648
O21 -0.00258 0.00072 0.00160
O22 0.01405 -0.00581 -0.00687
O23 0.00012 0.00243 -0.00070
O24 0.00124 0.00084 0.00018
O25 0.00090 0.00110 0.00043
O26 0.00069 0.00006 -0.00159
O27 -0.00569 -0.00733 0.00735
O28 0.00807 0.00751 0.02463
O29 -0.00189 -0.00139 0.00254
O30 0.00093 -0.00116 -0.00356
O31 -0.00007 -0.00177 -0.00037
O32 -0.00074 0.00126 0.00114
O33 -0.00081 -0.00013 0.00246
O34 -0.00842 -0.00443 -0.02209
O35 0.00401 -0.00746 0.01061
O36 -0.00505 0.00293 0.00376
Mg1 -0.00545 0.00132 0.00167
Mg2 -0.00153 -0.00042 -0.00412
Mg3 -0.00575 -0.00541 0.00002
Mg4 0.00202 0.00080 0.00747
Mg5 0.00107 0.00307 -0.00543
Mg6 0.00609 0.00309 0.01433
Mg7 0.00866 0.00624 0.01853
Mg8 0.00338 0.03848 0.03427
Mg9 -0.00011 0.00079 0.00287
Ga1 0.00239 -0.00516 0.01072
Ga2 -0.00149 -0.00050 -0.00493
Ga3 -0.00501 -0.00136 -0.00510
Ga4 0.00386 -0.00441 -0.01060
Ga5 -0.00025 0.00195 0.00460
Ga6 0.00642 0.00189 -0.00814

O14 moved by -0.00561 -0.00324 -0.01353
B1 0.00204 -0.00175 -0.00048
B2 0.00268 0.00106 0.00324
B3 -0.08319 0.00247 -0.06734
B4 0.00907 -0.00831 0.00421
B5 0.00008 0.01131 -0.00042
B6 -0.00280 -0.00111 0.00189
B7 0.00536 0.00581 0.00012
B8 0.00093 0.00134 -0.00050
B9 -0.00173 -0.00833 0.00311
B10 -0.00001 0.00012 0.00205
B11 0.00251 -0.00531 -0.00172
B12 -0.00370 0.00161 -0.00099
O1 -0.00009 0.00116 -0.00364
O2 -0.00437 0.00019 0.00063
O3 -0.00149 -0.00080 -0.00165
O4 -0.00092 0.00117 0.00179
O5 -0.00079 -0.00150 -0.00448
O6 -0.03903 -0.00154 0.02415
O7 -0.00021 0.00198 0.00039
O8 -0.00112 -0.00144 0.00132
O9 -0.00308 -0.00048 -0.00371
O10 -0.00098 -0.00953 0.00335
O11 -0.00058 0.00019 0.00093
O12 -0.00291 0.00312 0.00180
O13 0.00306 0.00164 -0.00360
O14 0.14843 0.05869 0.14076
O15 0.00308 -0.00312 0.00031
O16 -0.00075 0.00141 0.00167
O17 0.00152 0.00053 -0.00376
O18 -0.01222 -0.01336 0.00495
O19 0.00161 -0.01323 -0.01397
O20 -0.00123 0.01210 -0.01507
O21 0.00075 -0.00066 -0.00338
O22 -0.01237 0.00321 0.00550
O23 -0.00397 -0.00307 -0.00053
O24 0.00177 -0.00013 0.00170
O25 0.00011 0.00080 -0.00244
O26 -0.00321 0.00033 0.00090
O27 0.00825 0.00423 -0.00843
O28 -0.00982 -0.00461 -0.02369
O29 0.00025 -0.00249 -0.00198
O30 0.00090 0.00345 0.00275
O31 0.00083 0.00514 -0.00031
O32 -0.00096 -0.00404 0.00031
O33 -0.00175 0.00094 -0.00412
O34 0.00957 0.00127 0.02137
O35 -0.00594 0.00518 -0.00919
O36 0.00816 -0.00335 -0.00258
Mg1 0.00524 -0.00147 -0.00062
Mg2 0.00110 -0.00019 0.00233
Mg3 0.00538 0.00494 -0.00178
Mg4 -0.00133 -0.00067 -0.00631
Mg5 -0.00047 -0.00337 0.00407
Mg6 -0.00609 -0.00268 -0.01530
Mg7 -0.00601 -0.00460 -0.01485
Mg8 -0.00299 -0.04021 -0.03311
Mg9 0.00032 -0.00119 -0.00408
Ga1 -0.00329 0.00509 -0.00854
Ga2 0.00068 -0.00118 0.00588
Ga3 0.00299 -0.00146 0.00631
Ga4 -0.00391 0.00519 0.00793
Ga5 0.00054 -0.00243 -0.00214
Ga6 -0.00393 0.00195 0.00898

O15 moved by 0.01500 0.00000 0.00000
B1 -0.01119 -0.00436 -0.00033
B2 -0.00195 0.00551 -0.00055
B3 0.00143 -0.00409 0.00269
B4 -0.00131 -0.00079 -0.00122
B5 0.28307 -0.12794 0.01429
B6 0.00009 -0.00995 0.00504
B7 -0.00725 0.00174 0.00258
B8 0.00024 0.00018 0.00010
B9 -0.01145 0.00896 0.00045
B10 -0.00502 -0.00551 -0.00147
B11 0.01595 0.00573 -0.00281
B12 0.00209 0.00034 -0.00106
O1 0.00179 -0.00230 0.00135
O2 -0.00675 0.00456 -0.00907
O3 0.00794 -0.00306 0.00030
O4 -0.00111 0.00105 0.00060
O5 0.00136 -0.00500 0.00339
O6 0.00150 0.00330 -0.00024
O7 0.00283 0.01678 -0.00125
O8 -0.00178 -0.00133 0.00072
O9 -0.00088 -0.00069 -0.00075
O10 0.00499 -0.00113 -0.00392
O11 0.00903 0.01733 -0.00318
O12 0.00200 0.00042 0.00250
O13 0.00402 0.00286 -0.00058
O14 -0.00181 -0.00113 -0.00262
O15 -0.52721 0.16254 -0.05416
O16 -0.00224 0.00141 0.00252
O17 0.00703 -0.00063 -0.01615
O18 0.00283 0.00014 -0.00423
O19 0.00662 -0.05618 0.00076
O20 0.00007 -0.00113 0.00070
O21 -0.00688 0.00497 -0.00288
O22 -0.00163 -0.00439 -0.00037
O23 0.10953 -0.00319 0.00613
O24 0.00157 -0.00026 -0.00019
O25 0.00465 0.00660 0.00882
O26 0.00305 0.00065 0.00136
O27 0.00928 -0.00540 -0.00062
O28 -0.00002 0.00170 0.00092
O29 -0.00017 0.00191 -0.00014
O30 0.00294 -0.00907 0.02037
O31 0.03269 -0.00261 -0.00689
O32 -0.00014 -0.00093 0.00207
O33 0.00383 0.00191 0.00226
O34 -0.00370 0.00606 0.00400
O35 0.01428 -0.02169 0.00141
O36 0.00133 -0.00053 0.00217
Mg1 0.00000 -0.00075 -0.00005
Mg2 0.00215 0.00072 -0.00431
Mg3 -0.00052 -0.00074 -0.00004
Mg4 0.00294 0.00092 0.00287
Mg5 -0.00259 0.00190 -0.00025
Mg6 -0.00020 0.00146 0.00041
Mg7 -0.00484 0.00975 0.00404
Mg8 -0.00424 0.00155 -0.00080
Mg9 -0.00052 -0.00243 -0.00423
Ga1 -0.00671 -0.01984 0.01238
Ga2 -0.02485 0.00217 -0.00823
Ga3 0.02431 0.00149 0.00500
Ga4 -0.00058 -0.00157 -0.00230
Ga5 0.05573 0.01629 0.02702
Ga6 0.01439 0.00576 -0.00431

O15 moved by -0.01500 0.00000 0.00000
B1 0.01119 0.00448 0.00020
B2 0.00197 -0.00522 0.00107
B3 -0.00124 0.00451 -0.00265
B4 0.00103 0.00034 0.00063
B5 -0.25946 0.10944 -0.01300
B6 -0.00029 0.00961 -0.00411
B7 0.00751 -0.00136 -0.00243
B8 -0.00011 -0.00062 -0.00053
B9 0.01125 -0.00971 -0.00006
B10 0.00507 0.00562 0.00250
B11 -0.01610 -0.00555 0.00276
B12 -0.00170 -0.00016 0.00052
O1 0.00048 0.00456 -0.00262
O2 0.00385 -0.00431 0.00836
O3 -0.00559 0.00215 0.00062
O4 -0.00040 0.00163 0.00110
O5 -0.00027 0.00243 -0.00485
O6 -0.00010 -0.00109 -0.00035
O7 -0.00020 -0.01272 -0.00091
O8 0.00035 -0.00146 0.00103
O9 -0.00178 0.00304 0.00051
O10 -0.00364 -0.00164 0.00283
O11 -0.01185 -0.01776 0.00278
O12 0.00098 -0.00008 -0.00052
O13 -0.00057 -0.00212 0.00078
O14 -0.00106 0.00054 0.00129
O15 0.50847 -0.14296 0.05688
O16 0.00006 0.00130 -0.00057
O17 -0.00633 -0.00142 0.01485
O18 -0.00159 0.00240 0.00325
O19 -0.00762 0.05847 0.00022
O20 -0.00120 -0.00177 0.00095
O21 0.00514 -0.00479 0.00101
O22 0.00332 0.00178 -0.00094
O23 -0.10978 0.00234 -0.00718
O24 0.00144 0.00097 0.00204
O25 -0.00394 -0.00473 -0.01093
O26 -0.00559 -0.00025 -0.00204
O27 -0.00657 0.00246 -0.00052
O28 -0.00143 0.00144 0.00076
O29 -0.00152 -0.00580 0.00071
O30 -0.00101 0.01156 -0.02145
O31 -0.03263 0.00625 0.00635
O32 -0.00156 -0.00183 -0.00067
O33 -0.00644 -0.00101 -0.00379
O34 0.00442 -0.00865 -0.00453
O35 -0.01621 0.01988 -0.00010
O36 0.00171 0.00016 -0.00100
Mg1 -0.00016 0.00058 0.00118
Mg2 -0.00255 -0.00136 0.00255
Mg3 0.00014 0.00029 -0.00162
Mg4 -0.00228 -0.00088 -0.00161
Mg5 0.00315 -0.00218 -0.00109
Mg6 -0.00004 -0.00108 -0.00119
Mg7 0.00482 -0.00903 -0.00289
Mg8 0.00408 -0.00091 0.00269
Mg9 0.00076 0.00200 0.00313
Ga1 0.00600 0.01958 -0.01025
Ga2 0.02391 -0.00367 0.00888
Ga3 -0.02641 -0.00409 -0.00367
Ga4 0.00059 0.00232 -0.00039
Ga5 -0.06058 -0.01995 -0.02903
Ga6 -0.01189 -0.00196 0.00507

O15 moved by 0.00750 0.01299 0.00000
B1 -0.01078 -0.01525 -0.00099
B2 0.00345 -0.00046 0.00170
B3 -0.00068 -0.01046 -0.00093
B4 -0.00065 -0.00078 -0.00141
B5 0.03526 0.08539 0.01476
B6 -0.00505 0.00682 0.00325
B7 -0.00222 0.00253 0.00117
B8 0.00045 0.00011 -0.00152
B9 0.00632 0.00809 0.00072
B10 -0.00956 -0.00693 0.00071
B11 0.00815 -0.00040 0.00562
B12 0.00098 -0.00033 0.00036
O1 -0.00064 0.00269 -0.00229
O2 0.00123 0.00243 -0.01250
O3 0.00315 0.00079 0.00034
O4 -0.00097 0.00071 0.00174
O5 -0.00084 -0.00306 -0.00093
O6 0.00377 0.00567 -0.00080
O7 0.01312 0.03493 -0.00326
O8 -0.00122 -0.00099 -0.00024
O9 -0.00272 0.00345 0.00120
O10 0.00257 -0.00198 -0.00165
O11 0.02095 0.02449 -0.00327
O12 0.00238 0.00027 0.00310
O13 0.00307 -0.00055 -0.00039
O14 -0.00362 0.00288 0.00046
O15 -0.12241 -0.21895 -0.06931
O16 -0.00153 0.00102 0.00145
O17 -0.00274 -0.00627 0.00126
O18 0.00000 -0.00018 -0.00066
O19 -0.04496 0.04357 -0.00287
O20 -0.00082 -0.00146 0.00248
O21 0.00124 0.00145 -0.01203
O22 -0.00098 -0.00096 -0.00170
O23 0.05176 -0.01997 0.00142
O24 0.00141 0.00007 0.00096
O25 0.01370 0.00621 0.01361
O26 0.00143 -0.00046 0.00096
O27 0.00108 -0.00017 -0.00069
O28 -0.00052 0.00222 0.00135
O29 0.00140 0.00329 -0.00043
O30 -0.00196 -0.00489 0.00176
O31 0.01045 -0.00377 -0.00322
O32 -0.00073 -0.00101 0.00207
O33 0.00327 0.00022 -0.00025
O34 -0.00075 0.00969 0.01230
O35 -0.01444 0.00496 -0.00142
O36 0.00155 0.00027 0.00072
Mg1 -0.00119 -0.00128 -0.00009
Mg2 0.00145 0.00348 -0.00221
Mg3 -0.00136 -0.00131 -0.00014
Mg4 0.00286 0.00348 -0.00070
Mg5 0.00007 -0.00081 -0.00177
Mg6 0.00099 0.00039 -0.00091
Mg7 0.00506 -0.00325 -0.00096
Mg8 -0.00087 -0.00051 0.00011
Mg9 -0.00138 0.00093 -0.00381
Ga1 -0.01085 -0.00715 0.00847
Ga2 -0.00838 0.00307 -0.00264
Ga3 0.01035 0.02031 0.01455
Ga4 -0.00089 -0.00215 -0.00261
Ga5 0.04380 0.03977 0.03045
Ga6 -0.00104 -0.00994 0.00959

O15 moved by -0.00750 -0.01299 0.00000
B1 0.01106 0.01509 0.00084
B2 -0.00335 0.00065 -0.00117
B3 0.00078 0.01096 0.00090
B4 0.00037 0.00034 0.00083
B5 -0.03802 -0.08373 -0.01446
B6 0.00489 -0.00709 -0.00227
B7 0.00256 -0.00221 -0.00112
B8 -0.00030 -0.00056 0.00107
B9 -0.00632 -0.00863 -0.00033
B10 0.00935 0.00704 0.00041
B11 -0.00822 0.00055 -0.00545
B12 -0.00059 0.00052 -0.00091
O1 0.00289 -0.00038 0.00096
O2 -0.00391 -0.00222 0.01153
O3 -0.00097 -0.00150 0.00060
O4 -0.00055 0.00197 -0.00002
O5 0.00192 0.00056 -0.00060
O6 -0.00234 -0.00348 0.00019
O7 -0.01002 -0.02995 0.00100
O8 -0.00021 -0.00180 0.00197
O9 0.00001 -0.00105 -0.00142
O10 -0.00125 -0.00082 0.00067
O11 -0.02412 -0.02518 0.00291
O12 0.00061 0.00006 -0.00114
O13 0.00033 0.00128 0.00057
O14 0.00079 -0.00348 -0.00174
O15 0.13091 0.21509 0.07021
O16 -0.00066 0.00168 0.00049
O17 0.00334 0.00409 -0.00263
O18 0.00122 0.00275 -0.00026
O19 0.04511 -0.04096 0.00391
O20 -0.00030 -0.00144 -0.00082
O21 -0.00296 -0.00141 0.01035
O22 0.00264 -0.00165 0.00036
O23 -0.05535 0.01882 -0.00274
O24 0.00160 0.00064 0.00090
O25 -0.01254 -0.00435 -0.01537
O26 -0.00403 0.00088 -0.00165
O27 0.00162 -0.00285 -0.00045
O28 -0.00093 0.00092 0.00033
O29 -0.00303 -0.00718 0.00101
O30 0.00382 0.00724 -0.00263
O31 -0.00983 0.00722 0.00260
O32 -0.00099 -0.00175 -0.00065
O33 -0.00580 0.00057 -0.00145
O34 0.00154 -0.01250 -0.01310
O35 0.01228 -0.00698 0.00266
O36 0.00149 -0.00064 0.00048
Mg1 0.00104 0.00109 0.00123
Mg2 -0.00188 -0.00406 0.00048
Mg3 0.00094 0.00087 -0.00151
Mg4 -0.00224 -0.00342 0.00191
Mg5 0.00053 0.00051 0.00044
Mg6 -0.00123 -0.00003 0.00010
Mg7 -0.00496 0.00383 0.00206
Mg8 0.00073 0.00115 0.00176
Mg9 0.00163 -0.00138 0.00271
Ga1 0.00990 0.00736 -0.00646
Ga2 0.00773 -0.00481 0.00362
Ga3 -0.01299 -0.02122 -0.01131
Ga4 0.00091 0.00287 -0.00010
Ga5 -0.04786 -0.04157 -0.03161
Ga6 0.00325 0.01368 -0.00870

O15 moved by 0.00561 0.00324 0.01353
B1 -0.00751 -0.00760 -0.00031
B2 0.00157 0.00054 0.00074
B3 0.00165 -0.01406 0.00211
B4 -0.00016 -0.00097 -0.00292
B5 0.08944 -0.00353 0.07615
B6 0.00633 0.00669 0.00148
B7 -0.00357 0.00147 0.00150
B8 0.00044 -0.00144 -0.00310
B9 0.00124 0.00730 0.00258
B10 -0.01484 -0.00875 0.00207
B11 0.00835 0.01283 -0.00226
B12 0.00041 0.00194 -0.00364
O1 0.00080 0.00102 -0.00110
O2 -0.01197 -0.00597 0.00745
O3 0.00367 -0.00064 -0.00101
O4 -0.00073 0.00114 0.00419
O5 0.00055 -0.00288 -0.00047
O6 0.00250 0.00497 -0.00124
O7 0.00750 0.01857 -0.00735
O8 -0.00050 -0.00241 0.00381
O9 -0.00207 0.00341 0.00107
O10 0.00209 -0.00105 -0.00211
O11 0.00981 0.01504 -0.00708
O12 0.00252 0.00054 0.00512
O13 -0.00159 -0.00208 -0.00066
O14 -0.00432 0.00233 -0.00101
O15 -0.20523 -0.06109 -0.17896
O16 -0.00180 0.00081 0.00510
O17 -0.01136 -0.00197 0.01064
O18 0.00062 0.00059 -0.00160
O19 -0.01036 0.00120 -0.02205
O20 -0.00145 -0.00125 0.00460
O21 -0.00499 -0.00944 0.00763
O22 -0.00034 -0.00691 -0.00094
O23 0.04316 -0.00541 -0.01739
O24 0.00050 0.00127 0.00329
O25 0.02211 0.01221 0.01928
O26 0.00282 0.00066 0.00081
O27 0.00233 -0.00255 -0.00220
O28 -0.00084 0.00198 0.00299
O29 0.00140 0.00321 -0.00037
O30 0.00935 -0.01285 0.02347
O31 0.01346 -0.00228 -0.00800
O32 0.00010 -0.00036 0.00444
O33 0.00494 -0.00059 -0.00107
O34 -0.00157 0.01879 0.01565
O35 -0.00458 -0.00331 -0.00606
O36 0.00172 -0.00120 0.00523
Mg1 -0.00098 0.00021 -0.00238
Mg2 -0.00184 0.00347 -0.00810
Mg3 0.00150 -0.00043 -0.00420
Mg4 0.00510 -0.00051 -0.00500
Mg5 0.00206 -0.00231 -0.00505
Mg6 0.00052 0.00148 -0.00366
Mg7 0.00017 0.00148 0.00402
Mg8 -0.00446 0.00137 -0.00303
Mg9 -0.00271 -0.00199 -0.00842
Ga1 -0.00097 -0.00583 0.01437
Ga2 -0.00815 0.00103 0.00224
Ga3 0.01014 0.01259 0.03064
Ga4 0.00004 -0.00104 -0.00680
Ga5 0.04537 0.02871 0.04785
Ga6 0.00260 0.00384 0.00900

O15 moved by -0.00561 -0.00324 -0.01353
B1 0.00760 0.00757 0.00017
B2 -0.00148 -0.00033 -0.00017
B3 -0.00153 0.01470 -0.00221
B4 -0.00013 0.00055 0.00236
B5 -0.09098 0.00370 -0.07703
B6 -0.00647 -0.00694 -0.00043
B7 0.00389 -0.00114 -0.00146
B8 -0.00028 0.00100 0.00264
B9 -0.00135 -0.00789 -0.00219
B10 0.01452 0.00878 -0.00089
B11 -0.00856 -0.01282 0.00236
B12 -0.00004 -0.00177 0.00310
O1 0.00146 0.00129 -0.00025
O2 0.00938 0.00634 -0.00832
O3 -0.00143 -0.00012 0.00195
O4 -0.00079 0.00155 -0.00246
O5 0.00054 0.00036 -0.00110
O6 -0.00111 -0.00283 0.00069
O7 -0.00469 -0.01431 0.00505
O8 -0.00092 -0.00038 -0.00208
O9 -0.00064 -0.00101 -0.00133
O10 -0.00078 -0.00174 0.00114
O11 -0.01260 -0.01530 0.00676
O12 0.00047 -0.00023 -0.00316
O13 0.00496 0.00279 0.00081
O14 0.00151 -0.00296 -0.00025
O15 0.21634 0.05864 0.18196
O16 -0.00037 0.00190 -0.00319
O17 0.01178 -0.00017 -0.01191
O18 0.00062 0.00197 0.00069
O19 0.00933 0.00218 0.02304
O20 0.00034 -0.00166 -0.00296
O21 0.00312 0.00934 -0.00934
O22 0.00202 0.00436 -0.00036
O23 -0.04710 0.00469 0.01558
O24 0.00250 -0.00056 -0.00143
O25 -0.02059 -0.01004 -0.02065
O26 -0.00541 -0.00024 -0.00144
O27 0.00040 -0.00045 0.00106
O28 -0.00061 0.00115 -0.00132
O29 -0.00301 -0.00704 0.00089
O30 -0.00779 0.01557 -0.02495
O31 -0.01286 0.00574 0.00742
O32 -0.00184 -0.00240 -0.00303
O33 -0.00743 0.00136 -0.00065
O34 0.00234 -0.02198 -0.01670
O35 0.00266 0.00115 0.00735
O36 0.00132 0.00084 -0.00407
Mg1 0.00083 -0.00039 0.00350
Mg2 0.00141 -0.00402 0.00633
Mg3 -0.00192 -0.00002 0.00255
Mg4 -0.00452 0.00056 0.00627
Mg5 -0.00147 0.00200 0.00373
Mg6 -0.00077 -0.00112 0.00285
Mg7 -0.00010 -0.00088 -0.00301
Mg8 0.00436 -0.00074 0.00491
Mg9 0.00299 0.00157 0.00735
Ga1 0.00014 0.00593 -0.01249
Ga2 0.00747 -0.00271 -0.00118
Ga3 -0.01264 -0.01248 -0.02744
Ga4 0.00000 0.00175 0.00414
Ga5 -0.05177 -0.03259 -0.04919
Ga6 -0.00031 -0.00011 -0.00799

O16 moved by 0.01500 0.00000 0.00000
B1 -0.00076 -0.00042 -0.00041
B2 -0.00530 -0.00200 0.00133
B3 -0.00151 -0.00050 -0.00022
B4 0.00589 0.00269 -0.00027
B5 0.00074 -0.00056 -0.00039
B6 0.00108 0.00304 -0.00049
B7 -0.00386 0.00047 -0.00092
B8 -0.01817 0.00033 0.00062
B9 -0.00015 0.00065 0.00111
B10 0.00018 -0.00588 -0.00212
B11 0.01356 0.00207 0.00094
B12 0.09352 -0.02493 -0.00031
O1 0.00416 0.00468 -0.00882
O2 -0.00273 0.00546 0.01200
O3 0.00170 -0.00031 0.00038
O4 0.00189 0.00090 0.00070
O5 0.00205 0.00070 -0.00129
O6 0.00232 0.00259 0.00012
O7 0.00162 0.00308 0.00030
O8 -0.00322 0.05182 0.00142
O9 0.00193 0.00099 -0.00013
O10 0.00320 -0.00133 0.00014
O11 -0.00123 -0.00014 0.00030
O12 0.00190 0.00644 0.00098
O13 0.00245 -0.00161 0.00184
O14 -0.00005 -0.00155 -0.00130
O15 -0.00014 -0.00078 -0.00063
O16 -0.24857 0.02927 0.03304
O17 0.00097 -0.00325 -0.00236
O18 0.00267 0.00018 0.00146
O19 -0.00065 0.00189 -0.00009
O20 -0.00066 -0.01664 0.00099
O21 -0.00257 -0.00063 -0.00049
O22 -0.00250 -0.00212 -0.00058
O23 -0.00180 -0.00043 0.00018
O24 0.04703 -0.01074 -0.00014
O25 0.00162 0.00234 -0.00060
O26 0.00149 0.00097 -0.00133
O27 0.00103 -0.00160 -0.00039
O28 0.00223 -0.00040 0.00052
O29 0.00086 -0.00129 0.00988
O30 0.00043 -0.00226 -0.01529
O31 0.00086 0.00140 -0.00088
O32 0.02157 0.00432 0.00107
O33 -0.00351 0.00174 -0.00079
O34 -0.00144 -0.00016 -0.00026
O35 -0.00094 -0.00181 -0.00077
O36 0.02579 -0.06351 0.00223
Mg1 -0.00090 -0.00370 -0.00250
Mg2 -0.00081 -0.00378 0.00205
Mg3 -0.01108 -0.00754 -0.00578
Mg4 0.01621 -0.00025 0.00366
Mg5 0.01578 -0.00115 -0.00432
Mg6 0.00065 0.00783 0.00203
Mg7 0.00000 0.00121 0.00081
Mg8 -0.00751 0.00165 0.00577
Mg9 0.05526 0.02557 -0.02647
Ga1 -0.00281 -0.00119 -0.00161
Ga2 -0.00215 -0.00152 0.00034
Ga3 -0.00231 -0.00108 0.00121
Ga4 -0.01202 0.00144 -0.00966
Ga5 0.00041 -0.00305 0.00386
Ga6 0.00629 0.00236 0.00033

O16 moved by -0.01500 0.00000 0.00000
B1 0.00085 0.00035 0.00027
B2 0.00541 0.00220 -0.00080
B3 0.00167 0.00099 0.00020
B4 -0.00611 -0.00308 -0.00031
B5 -0.00103 0.00033 0.00076
B6 -0.00122 -0.00327 0.00151
B7 0.00414 -0.00014 0.00094
B8 0.01830 -0.00063 -0.00105
B9 0.00008 -0.00116 -0.00071
B10 -0.00037 0.00593 0.00324
B11 -0.01362 -0.00195 -0.00074
B12 -0.09236 0.02220 -0.00014
O1 -0.00195 -0.00237 0.00749
O2 -0.00010 -0.00515 -0.01279
O3 0.00059 -0.00046 0.00056
O4 -0.00336 0.00165 0.00103
O5 -0.00097 -0.00323 -0.00020
O6 -0.00093 -0.00040 -0.00072
O7 0.00118 0.00120 -0.00252
O8 0.00138 -0.05445 0.00034
O9 -0.00463 0.00143 -0.00012
O10 -0.00187 -0.00144 -0.00111
O11 -0.00153 0.00005 -0.00074
O12 0.00105 -0.00618 0.00099
O13 0.00094 0.00232 -0.00167
O14 -0.00280 0.00094 -0.00001
O15 0.00217 -0.00111 0.00008
O16 0.24711 -0.02027 -0.03363
O17 -0.00037 0.00106 0.00094
O18 -0.00141 0.00236 -0.00237
O19 0.00008 0.00084 0.00100
O20 -0.00041 0.01353 0.00066
O21 0.00077 0.00066 -0.00127
O22 0.00418 -0.00049 -0.00078
O23 -0.00208 -0.00025 -0.00137
O24 -0.04285 0.01116 0.00197
O25 -0.00060 -0.00044 -0.00143
O26 -0.00408 -0.00057 0.00066
O27 0.00166 -0.00141 -0.00075
O28 -0.00368 0.00355 0.00115
O29 -0.00247 -0.00254 -0.00938
O30 0.00145 0.00463 0.01459
O31 -0.00011 0.00201 0.00024
O32 -0.02355 -0.00709 0.00034
O33 0.00096 -0.00091 -0.00087
O34 0.00213 -0.00254 -0.00024
O35 -0.00109 -0.00034 0.00201
O36 -0.02279 0.06419 -0.00113
Mg1 0.00074 0.00363 0.00368
Mg2 0.00038 0.00329 -0.00387
Mg3 0.01069 0.00691 0.00412
Mg4 -0.01508 -0.00037 -0.00153
Mg5 -0.01467 0.00014 0.00206
Mg6 -0.00091 -0.00735 -0.00282
Mg7 -0.00001 -0.00055 0.00033
Mg8 0.00734 -0.00107 -0.00392
Mg9 -0.05794 -0.02878 0.02778
Ga1 0.00196 0.00117 0.00364
Ga2 0.00135 -0.00015 0.00057
Ga3 0.00035 -0.00176 0.00002
Ga4 0.01195 -0.00081 0.00698
Ga5 -0.00005 0.00247 -0.00162
Ga6 -0.00386 0.00147 0.00049

O16 moved by 0.00750 0.01299 0.00000
B1 -0.00111 -0.00069 -0.00029
B2 -0.00510 -0.00065 0.00235
B3 -0.00047 -0.00969 0.00075
B4 -0.00554 -0.01568 -0.00147
B5 0.00007 -0.00057 0.00084
B6 0.00330 -0.00357 0.00097
B7 -0.00159 0.00165 -0.00036
B8 -0.00565 -0.00644 0.00015
B9 0.00077 0.00083 0.00033
B10 -0.00614 0.00272 -0.00459
B11 0.00780 0.00715 -0.00412
B12 0.02176 0.33054 -0.01939
O1 0.00441 0.00076 -0.00734
O2 -0.00023 -0.00159 0.00899
O3 0.00161 -0.00020 0.00001
O4 -0.00096 0.00946 0.00083
O5 0.00332 0.00167 -0.00308
O6 0.00487 0.00558 0.00139
O7 0.00182 0.00261 -0.00010
O8 0.04150 0.10557 0.00241
O9 0.00092 0.00031 0.00025
O10 0.00209 -0.00253 -0.00033
O11 -0.00080 0.00053 -0.00145
O12 0.01242 0.01938 0.00081
O13 -0.00041 0.00234 -0.00107
O14 -0.00383 0.00289 -0.00067
O15 0.00048 -0.00121 -0.00091
O16 -0.09857 -0.53406 0.05716
O17 -0.00102 0.00023 -0.00013
O18 -0.00055 0.00142 -0.00058
O19 -0.00050 0.00197 -0.00126
O20 -0.01242 0.02866 0.00079
O21 -0.00362 0.00143 -0.00475
O22 -0.00193 -0.00280 0.00473
O23 -0.00106 -0.00014 0.00055
O24 0.01339 -0.00674 0.00075
O25 0.00300 0.00142 -0.00049
O26 0.00188 0.00061 -0.00151
O27 0.00101 -0.00211 -0.00043
O28 -0.00073 0.00921 0.00152
O29 -0.00008 -0.00764 0.00244
O30 -0.00057 -0.00761 -0.00604
O31 -0.00004 0.00153 -0.00014
O32 0.01004 -0.00246 0.00174
O33 0.00061 0.00452 0.00802
O34 0.00087 0.00838 -0.01026
O35 -0.00142 -0.00196 -0.00017
O36 -0.04139 0.01927 0.00001
Mg1 -0.00526 -0.01239 -0.00755
Mg2 -0.00500 -0.01252 0.00692
Mg3 -0.01534 0.00209 -0.00808
Mg4 0.01481 0.01042 0.00611
Mg5 0.01136 0.01079 -0.00641
Mg6 0.00757 -0.00796 -0.00239
Mg7 0.00128 -0.00045 0.00055
Mg8 0.00199 0.00402 -0.00179
Mg9 0.04371 0.03668 -0.02586
Ga1 -0.00308 -0.00051 -0.00116
Ga2 -0.00060 -0.00561 -0.00036
Ga3 -0.00188 -0.00034 0.00063
Ga4 0.00578 0.00674 0.00271
Ga5 -0.00161 0.00109 0.00557
Ga6 0.00407 0.00366 0.00427

O16 moved by -0.00750 -0.01299 0.00000
B1 0.00119 0.00064 0.00014
B2 0.00520 0.00096 -0.00177
B3 0.00059 0.01016 -0.00077
B4 0.00508 0.01529 0.00089
B5 -0.00036 0.00033 -0.00045
B6 -0.00340 0.00325 0.00005
B7 0.00192 -0.00133 0.00043
B8 0.00594 0.00583 -0.00059
B9 -0.00086 -0.00133 0.00007
B10 0.00595 -0.00271 0.00575
B11 -0.00785 -0.00684 0.00423
B12 -0.02720 -0.30168 0.01639
O1 -0.00223 0.00142 0.00608
O2 -0.00261 0.00171 -0.00994
O3 0.00068 -0.00057 0.00092
O4 -0.00064 -0.00662 0.00089
O5 -0.00219 -0.00422 0.00150
O6 -0.00343 -0.00340 -0.00191
O7 0.00099 0.00166 -0.00212
O8 -0.04162 -0.10472 -0.00069
O9 -0.00362 0.00207 -0.00048
O10 -0.00078 -0.00027 -0.00067
O11 -0.00197 -0.00062 0.00102
O12 -0.00941 -0.01926 0.00120
O13 0.00379 -0.00162 0.00123
O14 0.00099 -0.00350 -0.00063
O15 0.00154 -0.00066 0.00035
O16 0.10605 0.50831 -0.05569
O17 0.00160 -0.00234 -0.00125
O18 0.00177 0.00116 -0.00038
O19 -0.00007 0.00077 0.00216
O20 0.01166 -0.03188 0.00085
O21 0.00177 -0.00137 0.00292
O22 0.00357 0.00012 -0.00600
O23 -0.00283 -0.00052 -0.00176
O24 -0.01071 0.00746 0.00111
O25 -0.00199 0.00050 -0.00155
O26 -0.00450 -0.00017 0.00085
O27 0.00169 -0.00090 -0.00070
O28 -0.00067 -0.00612 0.00016
O29 -0.00148 0.00378 -0.00180
O30 0.00251 0.00989 0.00503
O31 0.00081 0.00188 -0.00053
O32 -0.01189 -0.00025 -0.00031
O33 -0.00312 -0.00371 -0.00977
O34 -0.00014 -0.01109 0.00985
O35 -0.00061 -0.00019 0.00141
O36 0.04407 -0.02009 0.00116
Mg1 0.00514 0.01212 0.00852
Mg2 0.00459 0.01182 -0.00853
Mg3 0.01486 -0.00233 0.00635
Mg4 -0.01424 -0.01053 -0.00479
Mg5 -0.01080 -0.01119 0.00500
Mg6 -0.00776 0.00830 0.00158
Mg7 -0.00128 0.00109 0.00058
Mg8 -0.00217 -0.00334 0.00363
Mg9 -0.04806 -0.03963 0.02778
Ga1 0.00225 0.00054 0.00321
Ga2 -0.00021 0.00393 0.00131
Ga3 -0.00006 -0.00250 0.00059
Ga4 -0.00579 -0.00597 -0.00537
Ga5 0.00197 -0.00173 -0.00330
Ga6 -0.00165 0.00021 -0.00343

O16 moved by 0.00561 0.00324 0.01353
B1 -0.00052 -0.00078 -0.00185
B2 0.00515 0.00357 0.00161
B3 -0.00188 0.00385 0.00054
B4 0.00026 -0.00298 0.00149
B5 -0.00127 0.00143 -0.00168
B6 0.00041 -0.00026 0.00014
B7 -0.00088 0.00033 -0.00032
B8 -0.00598 -0.00207 0.00017
B9 0.00172 -0.00106 -0.00217
B10 -0.00774 -0.00669 -0.00454
B11 0.00484 -0.01019 -0.00418
B12 0.03145 0.05525 0.07009
O1 -0.00704 -0.00436 0.00636
O2 0.00911 0.01020 0.02230
O3 0.00113 0.00013 0.00193
O4 -0.00007 0.00326 -0.00047
O5 0.00038 -0.00241 -0.00113
O6 0.00229 0.00210 -0.00038
O7 0.00147 0.00409 0.00350
O8 0.00648 0.03429 -0.02270
O9 -0.00183 0.00140 -0.00012
O10 0.00235 -0.00180 -0.00064
O11 -0.00121 -0.00122 0.00247
O12 0.00434 0.00617 -0.00254
O13 0.00138 0.00014 0.00007
O14 -0.00051 -0.00095 -0.00173
O15 0.00198 -0.00128 0.00313
O16 -0.05970 -0.07850 -0.11351
O17 -0.00090 -0.00066 0.00021
O18 0.00189 0.00053 0.00005
O19 -0.00040 -0.00006 0.00247
O20 -0.00355 0.00170 -0.00537
O21 -0.00158 -0.00113 -0.00146
O22 -0.00087 0.00302 -0.00144
O23 0.00001 -0.00128 0.00338
O24 0.01523 -0.00416 -0.00559
O25 0.00478 0.00328 -0.00024
O26 -0.00172 -0.00044 -0.00072
O27 0.00099 -0.00065 0.00250
O28 0.00027 0.00266 -0.00035
O29 0.00816 -0.00469 0.01497
O30 -0.00997 0.00429 0.01453
O31 -0.00156 0.00202 0.00289
O32 0.00814 0.00038 -0.00276
O33 -0.00003 0.00854 0.00918
O34 -0.00034 -0.00794 0.00297
O35 -0.00172 -0.00057 0.00334
O36 -0.00093 -0.01632 -0.02199
Mg1 -0.00136 -0.00355 0.00116
Mg2 -0.00179 -0.00385 0.00374
Mg3 -0.00971 -0.00410 0.00163
Mg4 0.00815 0.00186 0.01954
Mg5 0.00492 0.00198 0.01205
Mg6 0.00201 0.00070 0.00259
Mg7 0.00069 -0.00008 -0.00225
Mg8 0.00168 -0.00101 0.00571
Mg9 0.00329 0.00067 0.01404
Ga1 -0.00720 -0.00230 -0.00804
Ga2 0.00019 -0.00476 -0.00555
Ga3 -0.00175 -0.00203 -0.00450
Ga4 -0.00640 0.00595 0.00170
Ga5 0.00259 0.00355 -0.00607
Ga6 0.00268 0.00678 -0.00813

O16 moved by -0.00561 -0.00324 -0.01353
B1 0.00061 0.00067 0.00172
B2 -0.00510 -0.00335 -0.00111
B3 0.00200 -0.00336 -0.00053
B4 -0.00059 0.00254 -0.00209
B5 0.00099 -0.00164 0.00204
B6 -0.00052 0.00002 0.00083
B7 0.00115 0.00002 0.00040
B8 0.00613 0.00161 -0.00064
B9 -0.00181 0.00055 0.00257
B10 0.00764 0.00681 0.00566
B11 -0.00475 0.01020 0.00429
B12 -0.03095 -0.05838 -0.07127
O1 0.00939 0.00670 -0.00771
O2 -0.01151 -0.00965 -0.02240
O3 0.00115 -0.00089 -0.00099
O4 -0.00145 -0.00062 0.00219
O5 0.00071 -0.00012 -0.00035
O6 -0.00085 0.00013 -0.00024
O7 0.00131 0.00023 -0.00569
O8 -0.00799 -0.03713 0.02397
O9 -0.00085 0.00101 -0.00008
O10 -0.00099 -0.00101 -0.00040
O11 -0.00155 0.00115 -0.00292
O12 -0.00136 -0.00589 0.00454
O13 0.00202 0.00056 0.00015
O14 -0.00232 0.00034 0.00038
O15 0.00004 -0.00061 -0.00366
O16 0.05501 0.08619 0.11551
O17 0.00149 -0.00151 -0.00159
O18 -0.00062 0.00201 -0.00102
O19 -0.00017 0.00278 -0.00156
O20 0.00243 -0.00452 0.00703
O21 -0.00024 0.00119 -0.00029
O22 0.00252 -0.00558 0.00004
O23 -0.00389 0.00057 -0.00456
O24 -0.01226 0.00487 0.00735
O25 -0.00380 -0.00141 -0.00174
O26 -0.00087 0.00083 -0.00001
O27 0.00171 -0.00236 -0.00366
O28 -0.00168 0.00049 0.00203
O29 -0.01006 0.00094 -0.01478
O30 0.01151 -0.00191 -0.01508
O31 0.00232 0.00138 -0.00354
O32 -0.00987 -0.00310 0.00423
O33 -0.00253 -0.00789 -0.01103
O34 0.00104 0.00520 -0.00349
O35 -0.00030 -0.00157 -0.00208
O36 0.00432 0.01534 0.02332
Mg1 0.00121 0.00340 0.00007
Mg2 0.00138 0.00331 -0.00561
Mg3 0.00927 0.00358 -0.00317
Mg4 -0.00636 -0.00286 -0.01692
Mg5 -0.00365 -0.00275 -0.01405
Mg6 -0.00224 -0.00025 -0.00328
Mg7 -0.00069 0.00073 0.00340
Mg8 -0.00188 0.00163 -0.00372
Mg9 -0.00253 -0.00084 -0.01538
Ga1 0.00621 0.00225 0.01004
Ga2 -0.00102 0.00316 0.00646
Ga3 -0.00018 -0.00081 0.00568
Ga4 0.00637 -0.00531 -0.00460
Ga5 -0.00221 -0.00408 0.00833
Ga6 -0.00029 -0.00300 0.00900

O17 moved by 0.01500 0.00000 0.00000
B1 0.00178 -0.00321 -0.00153
B2 0.00464 -0.00053 0.00031
B3 -0.00050 0.00092 0.00093
B4 -0.00677 -0.00263 0.00123
B5 -0.00847 0.00311 0.00060
B6 0.08671 0.00061 -0.01142
B7 -0.00035 -0.00060 -0.00085
B8 0.00268 -0.00523 -0.00398
B9 0.00197 0.00800 -0.00418
B10 -0.01820 -0.00305 0.00119
B11 0.00057 -0.00030 0.00126
B12 0.00152 0.00223 -0.00169
O1 0.00319 -0.00671 0.00092
O2 -0.00115 0.00032 -0.00157
O3 0.00134 0.00186 0.00231
O4 0.00058 0.00116 0.00917
O5 0.00234 -0.00031 -0.00072
O6 0.00117 0.00109 -0.00077
O7 0.00217 0.00452 -0.00261
O8 -0.00068 -0.00267 0.00168
O9 0.00066 0.01241 0.00239
O10 0.00126 -0.00127 -0.00027
O11 -0.00391 0.00039 -0.00072
O12 0.00546 -0.00045 0.00109
O13 0.01930 0.06347 -0.00418
O14 -0.00142 -0.00033 -0.00201
O15 0.00771 -0.00837 -0.01422
O16 -0.00043 -0.00054 -0.00017
O17 -0.24177 -0.01421 0.07380
O18 0.00040 0.00142 -0.00064
O19 0.00165 -0.00161 -0.00031
O20 0.00437 0.00137 -0.00708
O21 0.00430 -0.05773 -0.00433
O22 0.00052 -0.00128 -0.00075
O23 0.00255 0.00017 -0.00041
O24 -0.00206 0.00064 0.00036
O25 0.03931 0.01121 0.00047
O26 -0.00107 0.00089 0.00095
O27 0.00154 -0.00313 -0.00031
O28 0.00098 0.00370 -0.00105
O29 -0.00022 -0.00038 0.00106
O30 0.00006 0.00125 -0.00117
O31 0.00332 0.00176 0.01338
O32 -0.00087 0.00026 0.00171
O33 0.02407 -0.00509 0.00028
O34 0.00071 -0.00243 -0.00219
O35 -0.00687 -0.00183 -0.00038
O36 -0.00070 0.00011 0.00002
Mg1 -0.00122 0.00029 0.00012
Mg2 -0.00777 0.00434 -0.00630
Mg3 -0.00106 -0.00044 -0.00020
Mg4 0.00063 0.00141 0.00312
Mg5 0.03563 -0.01450 -0.02064
Mg6 0.00302 0.00004 0.00120
Mg7 -0.00078 0.00044 0.00126
Mg8 0.00039 -0.00044 0.00143
Mg9 -0.00118 0.00003 -0.00020
Ga1 -0.00279 -0.00042 0.00220
Ga2 -0.01351 -0.00391 -0.00734
Ga3 0.04822 0.01635 -0.03012
Ga4 -0.00044 -0.01184 0.00303
Ga5 0.00721 -0.00056 0.00213
Ga6 0.00024 0.01018 0.00474

O17 moved by -0.01500 0.00000 0.00000
B1 -0.00172 0.00308 0.00139
B2 -0.00453 0.00068 0.00023
B3 0.00066 -0.00046 -0.00095
B4 0.00647 0.00221 -0.00181
B5 0.00818 -0.00328 -0.00024
B6 -0.08692 0.00293 0.01233
B7 0.00064 0.00094 0.00091
B8 -0.00252 0.00481 0.00347
B9 -0.00204 -0.00847 0.00461
B10 0.01800 0.00296 -0.00008
B11 -0.00061 0.00042 -0.00114
B12 -0.00112 -0.00210 0.00115
O1 -0.00098 0.00907 -0.00223
O2 -0.00161 -0.00005 0.00073
O3 0.00096 -0.00261 -0.00136
O4 -0.00211 0.00146 -0.00736
O5 -0.00124 -0.00222 -0.00080
O6 0.00025 0.00112 0.00019
O7 0.00062 -0.00022 0.00039
O8 -0.00076 -0.00010 0.00004
O9 -0.00331 -0.00984 -0.00258
O10 0.00007 -0.00152 -0.00074
O11 0.00116 -0.00045 0.00031
O12 -0.00247 0.00077 0.00091
O13 -0.01577 -0.06345 0.00432
O14 -0.00144 -0.00027 0.00070
O15 -0.00565 0.00636 0.01346
O16 -0.00177 0.00327 0.00213
O17 0.24193 0.00472 -0.07399
O18 0.00085 0.00114 -0.00030
O19 -0.00225 0.00433 0.00125
O20 -0.00551 -0.00431 0.00882
O21 -0.00648 0.05745 0.00266
O22 0.00115 -0.00131 -0.00058
O23 -0.00643 -0.00087 -0.00081
O24 0.00505 0.00006 0.00151
O25 -0.03733 -0.00912 -0.00246
O26 -0.00152 -0.00049 -0.00164
O27 0.00116 0.00012 -0.00085
O28 -0.00242 -0.00056 0.00272
O29 -0.00139 -0.00339 -0.00051
O30 0.00177 0.00108 0.00036
O31 -0.00254 0.00156 -0.01418
O32 -0.00084 -0.00302 -0.00027
O33 -0.02699 0.00595 -0.00195
O34 0.00000 -0.00024 0.00164
O35 0.00480 -0.00030 0.00156
O36 0.00375 -0.00046 0.00115
Mg1 0.00107 -0.00047 0.00100
Mg2 0.00740 -0.00480 0.00453
Mg3 0.00064 -0.00001 -0.00145
Mg4 0.00000 -0.00135 -0.00187
Mg5 -0.03682 0.01607 0.02126
Mg6 -0.00326 0.00033 -0.00197
Mg7 0.00079 0.00019 -0.00013
Mg8 -0.00054 0.00108 0.00045
Mg9 0.00143 -0.00047 -0.00093
Ga1 0.00190 0.00040 -0.00015
Ga2 0.01259 0.00238 0.00826
Ga3 -0.04816 -0.01655 0.02846
Ga4 0.00042 0.01238 -0.00570
Ga5 -0.00684 0.00001 0.00009
Ga6 0.00220 -0.00658 -0.00396

O17 moved by 0.00750 0.01299 0.00000
B1 -0.00220 -0.00775 -0.00225
B2 0.00681 -0.01227 0.00063
B3 0.00045 -0.00019 0.00023
B4 -0.00562 -0.00023 0.00289
B5 -0.00337 0.00451 -0.00226
B6 0.04714 0.33647 -0.00825
B7 -0.00087 0.00065 -0.00109
B8 -0.00689 0.00093 -0.00910
B9 0.01451 0.01231 0.00304
B10 -0.01255 -0.01052 0.00068
B11 -0.00026 -0.00008 0.00219
B12 0.00395 -0.00395 0.00178
O1 -0.00898 0.01522 -0.00191
O2 -0.00154 0.00048 -0.00085
O3 0.00389 0.00371 0.00400
O4 0.00079 -0.00446 0.00504
O5 0.00178 0.00608 -0.00111
O6 0.00081 0.00169 -0.00101
O7 0.00389 0.00628 -0.00320
O8 -0.00290 -0.00061 -0.00134
O9 0.01170 0.03475 0.00672
O10 0.00138 -0.00126 0.00039
O11 0.00007 0.00184 0.00442
O12 0.00432 -0.00101 0.00103
O13 0.06053 0.09633 -0.00745
O14 -0.00222 0.00035 -0.00271
O15 0.00462 -0.00997 -0.00686
O16 -0.00261 0.00274 0.00101
O17 -0.13177 -0.55371 0.05100
O18 0.00054 0.00071 0.00033
O19 -0.00262 0.00055 0.00394
O20 0.00235 -0.00255 -0.00540
O21 -0.04617 0.04775 0.00490
O22 0.00111 -0.00101 -0.00233
O23 -0.00022 -0.00146 -0.00057
O24 0.00121 0.00437 0.01207
O25 0.03134 0.00571 0.00110
O26 -0.00061 -0.00006 0.00062
O27 -0.00309 -0.00166 -0.00063
O28 0.00263 0.00443 -0.00313
O29 0.00099 0.00869 0.00048
O30 0.00064 0.00071 -0.00194
O31 0.00126 -0.00662 0.00879
O32 0.00188 0.00032 0.00217
O33 0.01112 -0.00441 -0.00027
O34 0.00037 -0.00206 -0.00096
O35 -0.01295 0.00782 -0.02102
O36 -0.00077 0.00226 -0.00432
Mg1 -0.00107 0.00056 0.00090
Mg2 0.00431 0.00805 0.00091
Mg3 -0.00042 -0.00340 -0.00102
Mg4 0.00233 0.00199 0.00077
Mg5 0.00686 0.01306 -0.00126
Mg6 0.00200 0.00193 0.00338
Mg7 -0.00090 -0.00409 0.00240
Mg8 -0.00037 -0.00116 0.00290
Mg9 -0.00100 0.00029 -0.00033
Ga1 -0.00107 0.00007 0.00223
Ga2 -0.01917 0.00475 -0.01189
Ga3 0.03212 0.03297 -0.02580
Ga4 -0.01046 -0.02542 0.00741
Ga5 0.00362 0.00324 -0.00139
Ga6 0.00939 -0.01473 -0.00869

O17 moved by -0.00750 -0.01299 0.00000
B1 0.00224 0.00773 0.00219
B2 -0.00654 0.01246 -0.00008
B3 -0.00030 0.00063 -0.00024
B4 0.00530 -0.00037 -0.00354
B5 0.00316 -0.00482 0.00268
B6 -0.04504 -0.37343 0.00956
B7 0.00115 -0.00032 0.00115
B8 0.00710 -0.00126 0.00853
B9 -0.01461 -0.01264 -0.00280
B10 0.01232 0.01073 0.00042
B11 0.00023 0.00022 -0.00208
B12 -0.00360 0.00419 -0.00235
O1 0.01106 -0.01289 0.00061
O2 -0.00122 -0.00022 0.00003
O3 -0.00162 -0.00449 -0.00316
O4 -0.00242 0.00709 -0.00342
O5 -0.00076 -0.00856 -0.00041
O6 0.00061 0.00051 0.00043
O7 -0.00111 -0.00206 0.00099
O8 0.00149 -0.00217 0.00310
O9 -0.01422 -0.03166 -0.00686
O10 -0.00004 -0.00154 -0.00137
O11 -0.00281 -0.00190 -0.00490
O12 -0.00132 0.00137 0.00096
O13 -0.05898 -0.09873 0.00782
O14 -0.00064 -0.00094 0.00140
O15 -0.00275 0.00815 0.00642
O16 0.00045 -0.00008 0.00093
O17 0.12628 0.58758 -0.04818
O18 0.00071 0.00185 -0.00129
O19 0.00205 0.00223 -0.00308
O20 -0.00336 -0.00023 0.00700
O21 0.04496 -0.04758 -0.00661
O22 0.00056 -0.00160 0.00101
O23 -0.00367 0.00079 -0.00064
O24 0.00170 -0.00370 -0.01013
O25 -0.02994 -0.00396 -0.00306
O26 -0.00198 0.00048 -0.00132
O27 0.00580 -0.00138 -0.00051
O28 -0.00413 -0.00122 0.00495
O29 -0.00254 -0.01267 0.00005
O30 0.00119 0.00160 0.00115
O31 -0.00038 0.01011 -0.00928
O32 -0.00361 -0.00314 -0.00071
O33 -0.01349 0.00522 -0.00139
O34 0.00034 -0.00060 0.00040
O35 0.01073 -0.00997 0.02201
O36 0.00387 -0.00265 0.00558
Mg1 0.00092 -0.00076 0.00023
Mg2 -0.00468 -0.00871 -0.00270
Mg3 0.00002 0.00297 -0.00065
Mg4 -0.00170 -0.00191 0.00050
Mg5 -0.00603 -0.01349 -0.00029
Mg6 -0.00224 -0.00162 -0.00416
Mg7 0.00092 0.00474 -0.00124
Mg8 0.00023 0.00182 -0.00106
Mg9 0.00124 -0.00072 -0.00080
Ga1 0.00017 -0.00006 -0.00020
Ga2 0.01844 -0.00669 0.01297
Ga3 -0.02960 -0.03276 0.02259
Ga4 0.01037 0.02635 -0.01034
Ga5 -0.00325 -0.00389 0.00361
Ga6 -0.00699 0.01858 0.00959

O17 moved by 0.00561 0.00324 0.01353
B1 -0.00038 -0.00142 -0.00032
B2 0.00269 -0.00349 0.00241
B3 0.00009 0.00015 -0.00164
B4 0.00305 0.00410 0.00131
B5 0.00647 -0.00399 0.00185
B6 0.02440 0.09125 0.06690
B7 -0.00190 -0.00137 -0.00379
B8 -0.00968 -0.00782 -0.00756
B9 -0.00684 0.00731 -0.00126
B10 -0.00537 -0.00195 0.00067
B11 0.00151 0.00119 -0.00177
B12 0.00153 -0.00117 0.00021
O1 -0.00126 0.00337 -0.00445
O2 -0.00245 0.00033 0.00193
O3 0.00162 0.00093 0.00081
O4 0.00858 -0.00150 0.01634
O5 0.00107 0.00079 -0.00207
O6 0.00106 0.00101 0.00123
O7 0.00112 0.00259 -0.00149
O8 -0.00132 -0.00196 0.00063
O9 0.00184 0.01126 -0.00289
O10 0.00178 -0.00073 0.00350
O11 -0.00158 0.00128 -0.00030
O12 0.00144 -0.00059 0.00105
O13 0.01425 0.03134 -0.02121
O14 -0.00132 -0.00088 0.00162
O15 -0.01027 0.00501 0.00919
O16 -0.00280 0.00267 0.00186
O17 -0.02542 -0.13370 -0.11403
O18 0.00097 0.00136 0.00302
O19 -0.00089 0.00376 -0.00026
O20 -0.00735 -0.00596 0.00565
O21 -0.01120 -0.00370 -0.02251
O22 0.00026 -0.00283 0.00152
O23 -0.00313 -0.00058 -0.00103
O24 0.00193 0.00964 0.01471
O25 0.01373 0.00405 -0.00595
O26 0.00020 0.00164 0.00387
O27 0.00492 -0.00401 -0.00114
O28 0.00027 0.00072 -0.00078
O29 0.00012 0.00003 -0.00082
O30 0.00034 0.00076 0.00251
O31 0.01259 0.00310 0.01921
O32 0.00314 0.00206 0.00091
O33 0.00581 -0.00227 -0.00417
O34 -0.00013 -0.00062 0.00218
O35 0.00089 -0.01168 0.01081
O36 0.00065 0.00001 -0.00077
Mg1 -0.00194 0.00185 -0.00331
Mg2 -0.00460 0.00538 0.00219
Mg3 -0.00006 -0.00332 -0.00372
Mg4 0.00307 -0.00019 -0.00427
Mg5 -0.00621 0.00989 0.01818
Mg6 0.00153 0.00434 -0.00561
Mg7 0.00057 0.00282 -0.00244
Mg8 -0.00082 -0.00025 -0.00180
Mg9 -0.00097 -0.00101 -0.00317
Ga1 -0.00142 0.00035 -0.00224
Ga2 -0.00967 -0.00390 0.00344
Ga3 -0.00511 -0.00311 0.02716
Ga4 -0.00278 -0.00796 0.00427
Ga5 0.00129 -0.00550 -0.00848
Ga6 0.00208 0.00110 0.00413

O17 moved by -0.00561 -0.00324 -0.01353
B1 0.00045 0.00133 0.00016
B2 -0.00259 0.00371 -0.00188
B3 0.00007 0.00031 0.00162
B4 -0.00333 -0.00452 -0.00187
B5 -0.00678 0.00381 -0.00153
B6 -0.02395 -0.08999 -0.06424
B7 0.00219 0.00171 0.00384
B8 0.00970 0.00726 0.00701
B9 0.00676 -0.00788 0.00156
B10 0.00520 0.00205 0.00042
B11 -0.00155 -0.00106 0.00190
B12 -0.00112 0.00134 -0.00073
O1 0.00349 -0.00109 0.00314
O2 -0.00032 -0.00005 -0.00275
O3 0.00067 -0.00170 0.00015
O4 -0.00982 0.00406 -0.01415
O5 0.00003 -0.00332 0.00056
O6 0.00036 0.00120 -0.00180
O7 0.00168 0.00170 -0.00070
O8 -0.00012 -0.00084 0.00108
O9 -0.00452 -0.00876 0.00263
O10 -0.00046 -0.00204 -0.00450
O11 -0.00116 -0.00137 -0.00009
O12 0.00157 0.00091 0.00090
O13 -0.01079 -0.03058 0.02165
O14 -0.00154 0.00029 -0.00293
O15 0.01251 -0.00698 -0.00990
O16 0.00060 0.00004 0.00007
O17 0.02648 0.12907 0.11061
O18 0.00027 0.00119 -0.00393
O19 0.00030 -0.00104 0.00121
O20 0.00615 0.00302 -0.00396
O21 0.00914 0.00440 0.02088
O22 0.00141 0.00021 -0.00284
O23 -0.00075 -0.00011 -0.00014
O24 0.00103 -0.00868 -0.01252
O25 -0.01266 -0.00218 0.00384
O26 -0.00277 -0.00124 -0.00455
O27 -0.00224 0.00103 0.00003
O28 -0.00171 0.00242 0.00243
O29 -0.00174 -0.00385 0.00137
O30 0.00150 0.00157 -0.00332
O31 -0.01228 0.00022 -0.02053
O32 -0.00480 -0.00478 0.00048
O33 -0.00835 0.00307 0.00254
O34 0.00084 -0.00205 -0.00272
O35 -0.00294 0.00974 -0.00974
O36 0.00239 -0.00039 0.00193
Mg1 0.00174 -0.00200 0.00441
Mg2 0.00415 -0.00591 -0.00385
Mg3 -0.00035 0.00283 0.00207
Mg4 -0.00239 0.00026 0.00550
Mg5 0.00633 -0.00998 -0.01943
Mg6 -0.00173 -0.00392 0.00478
Mg7 -0.00057 -0.00219 0.00356
Mg8 0.00067 0.00088 0.00369
Mg9 0.00119 0.00056 0.00207
Ga1 0.00055 -0.00038 0.00422
Ga2 0.00884 0.00227 -0.00267
Ga3 0.00295 0.00021 -0.02554
Ga4 0.00276 0.00860 -0.00683
Ga5 -0.00098 0.00499 0.01076
Ga6 0.00036 0.00259 -0.00345

O18 moved by 0.01500 0.00000 0.00000
B1 -0.00262 0.00438 -0.00190
B2 0.00135 -0.00007 0.00005
B3 -0.01566 -0.00080 0.00102
B4 -0.00965 -0.00533 -0.00098
B5 -0.00168 0.00721 0.00595
B6 -0.00037 -0.00006 -0.00026
B7 0.30803 0.16377 0.02532
B8 0.00909 -0.00539 0.00252
B9 -0.00151 -0.00557 -0.00030
B10 -0.00088 0.00065 0.00066
B11 -0.00919 0.00095 -0.00040
B12 0.00054 0.00222 0.00005
O1 0.00076 0.00151 -0.00091
O2 0.00351 -0.00971 -0.00166
O3 0.00260 -0.00374 0.00750
O4 -0.00206 0.00046 -0.01038
O5 -0.00023 -0.00119 -0.00075
O6 0.00688 0.00451 -0.00098
O7 0.00170 -0.00057 -0.00159
O8 -0.00090 -0.00308 0.00073
O9 -0.00231 0.00123 0.00067
O10 -0.00387 0.04586 -0.00078
O11 0.00291 -0.00189 0.00290
O12 0.00758 -0.00106 -0.00075
O13 0.00202 0.00068 0.00189
O14 0.01900 0.02333 -0.00061
O15 0.00324 -0.00292 -0.00070
O16 0.00095 -0.00115 0.00210
O17 0.00007 -0.00104 -0.00022
O18 -0.50238 -0.20056 -0.05226
O19 0.00532 0.00192 -0.00939
O20 0.00929 0.00425 0.01069
O21 0.00008 -0.00052 -0.00173
O22 0.00065 -0.01289 -0.00083
O23 -0.00685 -0.00459 -0.00372
O24 -0.00692 -0.00278 0.00675
O25 0.00094 0.00073 -0.00176
O26 0.10982 0.01678 0.00528
O27 0.00183 0.00154 0.00065
O28 0.00050 0.00548 0.00097
O29 -0.00049 -0.00216 0.00077
O30 0.00856 0.00653 -0.00085
O31 -0.00024 0.00574 0.00443
O32 -0.00254 0.00056 -0.00368
O33 -0.00106 0.00017 0.00006
O34 0.02288 -0.00353 -0.00274
O35 -0.00037 0.00094 0.00009
O36 0.00134 0.00090 0.00097
Mg1 -0.00495 0.01223 0.00742
Mg2 -0.00139 0.00097 0.00031
Mg3 0.00390 -0.00013 0.00190
Mg4 0.04031 -0.01278 0.02037
Mg5 0.00046 0.00117 -0.00368
Mg6 0.01532 -0.00847 -0.00715
Mg7 0.01464 -0.00386 0.00629
Mg8 -0.00323 -0.00962 0.00317
Mg9 -0.01084 -0.00135 0.00679
Ga1 0.00819 -0.00145 -0.00276
Ga2 0.00303 -0.00213 -0.00326
Ga3 -0.00066 -0.00033 0.00054
Ga4 0.00003 -0.00182 -0.00165
Ga5 -0.02104 -0.00357 -0.01134
Ga6 -0.00343 -0.00058 0.00117

O18 moved by -0.01500 0.00000 0.00000
B1 0.00284 -0.00445 0.00172
B2 -0.00130 0.00030 0.00047
B3 0.01578 0.00144 -0.00103
B4 0.00937 0.00492 0.00040
B5 0.00128 -0.00747 -0.00564
B6 0.00025 -0.00023 0.00126
B7 -0.28563 -0.14295 -0.02254
B8 -0.00880 0.00506 -0.00297
B9 0.00140 0.00501 0.00069
B10 0.00074 -0.00055 0.00045
B11 0.00907 -0.00104 0.00052
B12 -0.00016 -0.00208 -0.00061
O1 0.00151 0.00077 -0.00038
O2 -0.00631 0.01012 0.00082
O3 -0.00046 0.00299 -0.00662
O4 0.00035 0.00219 0.01222
O5 0.00134 -0.00133 -0.00077
O6 -0.00547 -0.00237 0.00039
O7 0.00108 0.00485 -0.00062
O8 -0.00054 0.00031 0.00102
O9 -0.00038 0.00117 -0.00088
O10 0.00465 -0.04852 -0.00022
O11 -0.00569 0.00173 -0.00325
O12 -0.00460 0.00137 0.00268
O13 0.00137 0.00004 -0.00173
O14 -0.02196 -0.02439 -0.00068
O15 -0.00117 0.00104 0.00018
O16 -0.00313 0.00389 -0.00020
O17 0.00053 -0.00111 -0.00116
O18 0.48310 0.18003 0.05115
O19 -0.00588 0.00077 0.01040
O20 -0.01045 -0.00720 -0.00918
O21 -0.00190 0.00059 -0.00004
O22 0.00087 0.01063 -0.00050
O23 0.00305 0.00383 0.00243
O24 0.00993 0.00335 -0.00469
O25 0.00006 0.00115 -0.00024
O26 -0.10876 -0.01571 -0.00579
O27 0.00086 -0.00454 -0.00178
O28 -0.00194 -0.00237 0.00070
O29 -0.00116 -0.00172 -0.00021
O30 -0.00661 -0.00402 0.00001
O31 0.00097 -0.00228 -0.00502
O32 0.00075 -0.00335 0.00506
O33 -0.00150 0.00064 -0.00173
O34 -0.02231 0.00074 0.00216
O35 -0.00162 -0.00305 0.00115
O36 0.00171 -0.00124 0.00024
Mg1 0.00495 -0.01230 -0.00623
Mg2 0.00099 -0.00159 -0.00210
Mg3 -0.00430 -0.00026 -0.00352
Mg4 -0.04339 0.01505 -0.02182
Mg5 0.00009 -0.00149 0.00233
Mg6 -0.01579 0.00876 0.00623
Mg7 -0.01475 0.00447 -0.00507
Mg8 0.00309 0.01022 -0.00129
Mg9 0.01105 0.00085 -0.00775
Ga1 -0.00903 0.00149 0.00474
Ga2 -0.00379 0.00050 0.00420
Ga3 -0.00130 -0.00253 0.00065
Ga4 -0.00001 0.00256 -0.00105
Ga5 0.02124 0.00287 0.01332
Ga6 0.00583 0.00440 -0.00034

O18 moved by 0.00750 0.01299 0.00000
B1 0.00204 0.00042 -0.00092
B2 0.00080 -0.00059 0.00106
B3 -0.02083 0.00194 0.00136
B4 -0.00848 -0.00651 -0.00140
B5 0.00409 0.01093 0.00329
B6 -0.00035 0.00055 -0.00072
B7 0.29517 0.25978 0.02529
B8 -0.00069 0.00782 0.00381
B9 -0.00489 -0.00569 -0.00148
B10 -0.00033 -0.00001 0.00030
B11 0.00009 -0.01438 0.00097
B12 0.00183 -0.00113 -0.00083
O1 0.00084 0.00187 -0.00126
O2 -0.01269 0.00632 -0.00106
O3 -0.00249 -0.00268 -0.00143
O4 -0.00583 -0.00577 0.00420
O5 0.00012 -0.00150 -0.00073
O6 0.00729 0.00830 -0.00131
O7 0.00017 0.00265 -0.00153
O8 -0.00234 -0.00084 0.00152
O9 -0.00175 0.00167 -0.00075
O10 0.03984 0.10038 0.00024
O11 0.00039 -0.00148 0.00222
O12 0.00575 -0.00037 -0.00031
O13 0.00181 0.00030 0.00125
O14 0.03112 0.03030 -0.00050
O15 0.00116 -0.00284 -0.00053
O16 -0.00100 0.00075 0.00107
O17 0.00031 -0.00170 -0.00026
O18 -0.42808 -0.42426 -0.02330
O19 0.00524 -0.00092 -0.00936
O20 0.00940 0.00231 0.01076
O21 -0.00012 -0.00042 -0.00127
O22 -0.01145 0.02996 -0.00161
O23 -0.00913 -0.00277 0.00747
O24 -0.00186 -0.00167 -0.00850
O25 0.00018 0.00082 -0.00061
O26 0.06471 -0.01013 0.00217
O27 0.00329 0.00312 0.00254
O28 0.00101 0.00719 0.00010
O29 -0.00076 -0.00157 0.00070
O30 0.00753 0.00824 -0.00109
O31 0.00152 0.00392 0.00432
O32 -0.00033 -0.00180 -0.00409
O33 -0.00097 0.00040 0.00067
O34 0.01673 -0.00506 -0.00200
O35 0.00113 0.00251 -0.00148
O36 0.00168 0.00292 0.00277
Mg1 0.00643 0.00680 0.00235
Mg2 -0.00010 0.00009 -0.00130
Mg3 0.00669 -0.00718 0.00651
Mg4 0.00308 0.01601 -0.00032
Mg5 0.00174 0.00221 -0.00196
Mg6 0.00709 0.00141 -0.00731
Mg7 0.00782 0.01065 0.00205
Mg8 -0.01033 -0.01305 0.00569
Mg9 -0.00789 -0.00020 0.00412
Ga1 0.01351 -0.01285 -0.01107
Ga2 -0.00026 0.00198 -0.00346
Ga3 -0.00009 -0.00143 0.00117
Ga4 -0.00119 -0.00255 -0.00125
Ga5 -0.01537 -0.00152 -0.00607
Ga6 -0.00201 -0.00169 0.00110

O18 moved by -0.00750 -0.01299 0.00000
B1 -0.00185 -0.00053 0.00073
B2 -0.00075 0.00081 -0.00053
B3 0.02105 -0.00165 -0.00138
B4 0.00818 0.00600 0.00083
B5 -0.00449 -0.01116 -0.00283
B6 0.00022 -0.00083 0.00172
B7 -0.26146 -0.23812 -0.02160
B8 0.00104 -0.00810 -0.00421
B9 0.00475 0.00518 0.00180
B10 0.00019 0.00013 0.00081
B11 -0.00020 0.01447 -0.00085
B12 -0.00148 0.00134 0.00029
O1 0.00144 0.00042 -0.00002
O2 0.00993 -0.00619 0.00021
O3 0.00461 0.00198 0.00223
O4 0.00409 0.00849 -0.00215
O5 0.00098 -0.00102 -0.00080
O6 -0.00596 -0.00601 0.00071
O7 0.00260 0.00164 -0.00066
O8 0.00091 -0.00195 0.00021
O9 -0.00094 0.00072 0.00054
O10 -0.03716 -0.09977 -0.00115
O11 -0.00317 0.00137 -0.00262
O12 -0.00277 0.00071 0.00226
O13 0.00158 0.00042 -0.00109
O14 -0.03464 -0.03157 -0.00081
O15 0.00091 0.00095 -0.00001
O16 -0.00115 0.00193 0.00088
O17 0.00029 -0.00045 -0.00110
O18 0.39446 0.40722 0.01783
O19 -0.00577 0.00370 0.01027
O20 -0.01052 -0.00515 -0.00917
O21 -0.00169 0.00049 -0.00051
O22 0.01335 -0.03278 0.00028
O23 0.00521 0.00192 -0.00876
O24 0.00474 0.00218 0.01052
O25 0.00081 0.00105 -0.00139
O26 -0.06653 0.01001 -0.00288
O27 -0.00058 -0.00607 -0.00358
O28 -0.00246 -0.00402 0.00150
O29 -0.00089 -0.00231 -0.00013
O30 -0.00561 -0.00590 0.00027
O31 -0.00077 -0.00054 -0.00491
O32 -0.00146 -0.00104 0.00544
O33 -0.00159 0.00040 -0.00233
O34 -0.01601 0.00249 0.00144
O35 -0.00312 -0.00465 0.00276
O36 0.00139 -0.00331 -0.00160
Mg1 -0.00645 -0.00701 -0.00118
Mg2 -0.00030 -0.00072 -0.00049
Mg3 -0.00695 0.00678 -0.00802
Mg4 -0.00219 -0.01614 0.00177
Mg5 -0.00119 -0.00252 0.00057
Mg6 -0.00757 -0.00249 0.00511
Mg7 -0.00801 -0.01174 0.00081
Mg8 0.01005 0.01367 -0.00369
Mg9 0.00809 -0.00025 -0.00517
Ga1 -0.01408 0.01284 0.01286
Ga2 -0.00047 -0.00360 0.00439
Ga3 -0.00189 -0.00139 0.00001
Ga4 0.00121 0.00329 -0.00142
Ga5 0.01561 0.00093 0.00825
Ga6 0.00441 0.00546 -0.00027

O18 moved by 0.00561 0.00324 0.01353
B1 -0.00821 0.00622 0.00002
B2 0.00027 0.00234 -0.00229
B3 -0.00984 0.00102 0.00297
B4 -0.00988 -0.00748 -0.00059
B5 0.00937 0.00229 -0.00025
B6 -0.00034 -0.00200 -0.00179
B7 0.16415 0.11424 0.08369
B8 0.01335 0.00809 -0.00105
B9 -0.00120 -0.00341 -0.00058
B10 0.00009 -0.00041 -0.00120
B11 -0.00238 -0.00349 0.00053
B12 0.00051 0.00070 -0.00047
O1 0.00164 -0.00002 0.00205
O2 -0.00358 -0.00073 -0.00479
O3 0.01186 -0.00769 0.01366
O4 -0.01622 0.00167 0.01803
O5 -0.00028 -0.00237 0.00232
O6 0.00413 0.00396 -0.00217
O7 0.00183 -0.00056 -0.00155
O8 -0.00122 -0.00101 0.00063
O9 -0.00170 0.00026 0.00337
O10 0.01179 0.03835 -0.02326
O11 0.00281 -0.00042 0.00093
O12 0.00497 0.00009 -0.00058
O13 0.00286 0.00087 0.00354
O14 0.01294 0.01390 -0.00662
O15 -0.00178 -0.00017 -0.00063
O16 0.00116 -0.00052 0.00137
O17 0.00009 -0.00029 0.00283
O18 -0.27342 -0.14656 -0.16027
O19 -0.00469 -0.00147 0.00349
O20 0.01324 0.00599 0.01116
O21 -0.00116 0.00139 0.00185
O22 -0.00231 0.00394 -0.00705
O23 -0.00915 0.00744 0.01373
O24 -0.00368 -0.01353 0.01826
O25 -0.00052 0.00073 0.00256
O26 0.04885 0.00180 -0.02083
O27 0.00216 0.00046 0.00022
O28 0.00031 0.00537 0.00041
O29 -0.00124 -0.00179 0.00228
O30 0.00468 0.00475 -0.00208
O31 0.00150 0.00418 0.00186
O32 -0.00592 -0.00456 -0.00279
O33 -0.00055 0.00121 0.00241
O34 0.01062 -0.00305 -0.00471
O35 -0.00036 -0.00089 0.00107
O36 0.00162 0.00188 0.00175
Mg1 0.00451 0.00318 0.00866
Mg2 0.00214 -0.00228 -0.00600
Mg3 0.00304 0.00232 0.00587
Mg4 0.02899 -0.00799 0.03190
Mg5 -0.00246 0.00104 -0.00767
Mg6 0.00491 -0.00564 0.00929
Mg7 0.00659 -0.00262 0.01974
Mg8 -0.00368 -0.00585 0.00552
Mg9 -0.00496 -0.00037 0.00623
Ga1 0.00419 -0.00963 0.00191
Ga2 -0.00305 -0.00304 -0.01090
Ga3 0.00039 -0.00094 -0.00434
Ga4 0.00013 0.00011 -0.00643
Ga5 -0.00918 -0.00181 -0.00048
Ga6 0.00128 0.00278 -0.00473

O18 moved by -0.00561 -0.00324 -0.01353
B1 0.00823 -0.00625 -0.00013
B2 -0.00019 -0.00211 0.00283
B3 0.00999 -0.00055 -0.00299
B4 0.00970 0.00712 -0.00003
B5 -0.00966 -0.00249 0.00070
B6 0.00021 0.00173 0.00282
B7 -0.15668 -0.10857 -0.08619
B8 -0.01325 -0.00855 0.00059
B9 0.00114 0.00290 0.00099
B10 -0.00025 0.00049 0.00231
B11 0.00228 0.00357 -0.00041
B12 -0.00014 -0.00052 -0.00010
O1 0.00061 0.00232 -0.00337
O2 0.00088 0.00094 0.00396
O3 -0.00940 0.00677 -0.01247
O4 0.01497 0.00095 -0.01654
O5 0.00138 -0.00015 -0.00384
O6 -0.00271 -0.00176 0.00159
O7 0.00098 0.00481 -0.00070
O8 -0.00020 -0.00178 0.00114
O9 -0.00099 0.00214 -0.00360
O10 -0.01070 -0.04119 0.02177
O11 -0.00555 0.00035 -0.00139
O12 -0.00203 0.00023 0.00258
O13 0.00054 -0.00016 -0.00338
O14 -0.01584 -0.01461 0.00542
O15 0.00380 -0.00172 0.00005
O16 -0.00336 0.00324 0.00059
O17 0.00051 -0.00186 -0.00425
O18 0.27047 0.14453 0.16582
O19 0.00411 0.00420 -0.00261
O20 -0.01463 -0.00902 -0.00973
O21 -0.00065 -0.00134 -0.00365
O22 0.00393 -0.00629 0.00575
O23 0.00515 -0.00793 -0.01469
O24 0.00672 0.01454 -0.01671
O25 0.00153 0.00117 -0.00458
O26 -0.05132 -0.00151 0.01956
O27 0.00053 -0.00348 -0.00139
O28 -0.00177 -0.00227 0.00129
O29 -0.00040 -0.00208 -0.00173
O30 -0.00284 -0.00242 0.00128
O31 -0.00073 -0.00077 -0.00255
O32 0.00423 0.00181 0.00424
O33 -0.00201 -0.00039 -0.00409
O34 -0.00994 0.00040 0.00419
O35 -0.00167 -0.00125 0.00015
O36 0.00143 -0.00228 -0.00055
Mg1 -0.00461 -0.00338 -0.00763
Mg2 -0.00257 0.00169 0.00425
Mg3 -0.00344 -0.00276 -0.00761
Mg4 -0.03084 0.00948 -0.03179
Mg5 0.00307 -0.00136 0.00637
Mg6 -0.00544 0.00419 -0.01192
Mg7 -0.00677 0.00276 -0.01834
Mg8 0.00356 0.00652 -0.00374
Mg9 0.00522 -0.00009 -0.00741
Ga1 -0.00508 0.00964 0.00023
Ga2 0.00225 0.00134 0.01181
Ga3 -0.00234 -0.00189 0.00559
Ga4 -0.00013 0.00063 0.00374
Ga5 0.00957 0.00125 0.00284
Ga6 0.00114 0.00104 0.00563

O19 moved by 0.01500 0.00000 0.00000
B1 -0.01692 -0.00329 0.00142
B2 0.00238 0.00918 -0.00340
B3 0.00276 -0.00533 -0.00405
B4 -0.00050 -0.00112 -0.00117
B5 0.08600 -0.00109 -0.01189
B6 -0.01022 0.00441 0.00049
B7 -0.00729 -0.00227 0.00166
B8 -0.00050 0.00021 0.00067
B9 0.00473 0.00008 0.00021
B10 0.00141 -0.00306 -0.00091
B11 0.00173 0.00256 -0.00147
B12 0.00094 -0.00023 0.00090
O1 -0.00442 0.00031 -0.00148
O2 -0.00396 0.00034 -0.00106
O3 0.02573 -0.00521 0.00122
O4 -0.00043 0.00061 -0.00083
O5 0.00507 -0.00225 0.01331
O6 0.00073 0.00286 0.00066
O7 0.00213 0.00389 -0.00079
O8 -0.00149 -0.00141 0.00016
O9 -0.00094 -0.00078 0.00011
O10 0.00255 0.00077 -0.00233
O11 0.03490 0.00783 0.00274
O12 0.00160 0.00083 0.00226
O13 0.00714 0.00104 0.00052
O14 -0.00523 0.00003 -0.00127
O15 0.00831 -0.05684 -0.00078
O16 -0.00146 0.00131 0.00101
O17 0.00226 -0.00489 -0.00127
O18 0.00624 0.00443 -0.00846
O19 -0.23959 -0.00069 0.07083
O20 -0.00076 -0.00130 0.00059
O21 0.00950 -0.00824 -0.01603
O22 0.00143 -0.00340 -0.00186
O23 0.01516 0.06269 -0.00482
O24 0.00145 0.00033 -0.00033
O25 -0.00188 0.00128 -0.00103
O26 0.00333 -0.00042 0.00039
O27 0.00325 0.00942 0.00192
O28 -0.00007 0.00173 0.00115
O29 -0.00002 0.00043 -0.00077
O30 0.00101 -0.00054 0.00092
O31 0.00245 0.00178 -0.00061
O32 -0.00031 -0.00137 0.00041
O33 -0.00089 0.00265 0.00090
O34 0.00250 -0.00197 0.00953
O35 0.00091 -0.00922 0.00218
O36 0.00178 0.00004 -0.00058
Mg1 -0.00135 0.00001 0.00088
Mg2 0.00425 -0.00031 -0.00029
Mg3 0.00026 -0.00095 -0.00045
Mg4 0.00359 -0.00009 0.00218
Mg5 -0.00053 0.00008 0.00001
Mg6 0.00020 0.00161 0.00213
Mg7 0.03911 -0.01698 -0.02246
Mg8 -0.00106 0.00022 0.00146
Mg9 -0.00102 0.00017 -0.00132
Ga1 -0.00145 -0.01185 0.00578
Ga2 -0.01365 -0.00448 -0.00701
Ga3 -0.00103 0.00696 0.00473
Ga4 -0.00265 -0.00026 -0.00039
Ga5 -0.01033 0.00586 -0.00695
Ga6 0.04321 0.01385 -0.02725

O19 moved by -0.01500 0.00000 0.00000
B1 0.01702 0.00340 -0.00159
B2 -0.00231 -0.00900 0.00392
B3 -0.00261 0.00575 0.00410
B4 0.00022 0.00067 0.00058
B5 -0.08628 -0.00325 0.01242
B6 0.01011 -0.00473 0.00054
B7 0.00760 0.00256 -0.00161
B8 0.00065 -0.00067 -0.00111
B9 -0.00484 -0.00052 0.00019
B10 -0.00156 0.00319 0.00202
B11 -0.00178 -0.00238 0.00157
B12 -0.00055 0.00042 -0.00146
O1 0.00672 0.00197 0.00025
O2 0.00120 -0.00010 0.00024
O3 -0.02309 0.00439 -0.00027
O4 -0.00109 0.00208 0.00255
O5 -0.00397 -0.00018 -0.01466
O6 0.00070 -0.00065 -0.00126
O7 0.00065 0.00030 -0.00142
O8 0.00006 -0.00138 0.00158
O9 -0.00176 0.00318 -0.00033
O10 -0.00123 -0.00356 0.00134
O11 -0.03864 -0.00806 -0.00327
O12 0.00140 -0.00050 -0.00028
O13 -0.00375 -0.00031 -0.00033
O14 0.00239 -0.00062 -0.00005
O15 -0.00593 0.05538 0.00009
O16 -0.00073 0.00139 0.00094
O17 -0.00165 0.00275 -0.00016
O18 -0.00497 -0.00183 0.00744
O19 0.23919 0.01072 -0.07089
O20 -0.00036 -0.00161 0.00107
O21 -0.01136 0.00844 0.01449
O22 0.00024 0.00077 0.00052
O23 -0.01919 -0.06271 0.00368
O24 0.00156 0.00039 0.00219
O25 0.00287 0.00058 -0.00100
O26 -0.00592 0.00084 -0.00111
O27 -0.00060 -0.01260 -0.00310
O28 -0.00138 0.00141 0.00054
O29 -0.00161 -0.00432 0.00132
O30 0.00084 0.00285 -0.00170
O31 -0.00169 0.00164 -0.00004
O32 -0.00140 -0.00139 0.00101
O33 -0.00167 -0.00186 -0.00258
O34 -0.00178 -0.00061 -0.01020
O35 -0.00290 0.00701 -0.00092
O36 0.00127 -0.00042 0.00178
Mg1 0.00119 -0.00020 0.00026
Mg2 -0.00470 -0.00029 -0.00144
Mg3 -0.00068 0.00050 -0.00120
Mg4 -0.00295 0.00014 -0.00097
Mg5 0.00112 -0.00037 -0.00135
Mg6 -0.00043 -0.00124 -0.00293
Mg7 -0.03720 0.01567 0.02155
Mg8 0.00091 0.00043 0.00041
Mg9 0.00126 -0.00061 0.00021
Ga1 0.00060 0.01202 -0.00379
Ga2 0.01297 0.00268 0.00793
Ga3 -0.00094 -0.00962 -0.00346
Ga4 0.00267 0.00100 -0.00232
Ga5 0.01055 -0.00661 0.00921
Ga6 -0.04244 -0.01233 0.03084

O19 moved by 0.00750 0.01299 0.00000
B1 -0.01061 -0.00977 0.00090
B2 0.01435 0.01306 0.00295
B3 -0.00761 0.00178 -0.00960
B4 -0.00108 0.00023 -0.00140
B5 0.04596 0.39391 -0.01384
B6 -0.00508 0.00457 -0.00183
B7 -0.00594 0.00033 0.00357
B8 0.00052 -0.00064 0.00010
B9 0.00688 -0.01234 0.00035
B10 -0.00261 -0.00752 -0.00171
B11 0.00356 -0.00444 0.00196
B12 0.00003 -0.00022 0.00183
O1 -0.01037 0.00927 -0.02090
O2 -0.00396 0.00260 -0.00538
O3 0.01252 -0.00487 0.00074
O4 -0.00072 0.00087 0.00007
O5 0.00182 -0.01066 0.00850
O6 0.00357 0.00278 0.00109
O7 0.00235 0.01125 -0.00079
O8 -0.00094 -0.00168 -0.00083
O9 -0.00546 0.00079 -0.00018
O10 0.00423 0.00155 -0.00463
O11 0.02651 0.00116 0.00383
O12 0.00198 -0.00009 0.00173
O13 0.00413 -0.00043 0.00032
O14 -0.00154 0.00398 0.01145
O15 -0.04538 0.04187 0.00262
O16 -0.00082 0.00167 -0.00065
O17 -0.00130 -0.00237 0.00226
O18 0.00386 0.00018 -0.00672
O19 -0.12209 -0.59890 0.04870
O20 -0.00060 -0.00209 0.00154
O21 0.00508 -0.00999 -0.00813
O22 -0.00074 0.00037 -0.00064
O23 0.05925 0.09932 -0.00824
O24 0.00069 0.00092 -0.00121
O25 0.00157 0.00365 0.00324
O26 0.00194 -0.00106 0.00031
O27 0.01355 0.03219 0.00622
O28 -0.00001 0.00182 0.00175
O29 0.00171 0.00205 -0.00137
O30 -0.00132 0.00250 -0.00337
O31 0.00045 0.00827 -0.00012
O32 -0.00076 -0.00084 0.00001
O33 0.00163 0.00455 0.00278
O34 0.00246 -0.00867 0.00389
O35 -0.01064 0.01206 -0.00054
O36 0.00137 0.00027 0.00005
Mg1 -0.00115 0.00038 0.00091
Mg2 0.00205 0.00209 -0.00244
Mg3 -0.00050 -0.00172 0.00120
Mg4 0.00234 0.00178 0.00449
Mg5 -0.00086 -0.00433 0.00121
Mg6 0.00194 0.00213 -0.00016
Mg7 0.00624 0.01351 0.00012
Mg8 -0.00019 -0.00300 0.00084
Mg9 -0.00076 0.00048 -0.00018
Ga1 -0.01100 -0.02614 0.01000
Ga2 -0.01883 0.00504 -0.01240
Ga3 0.00678 -0.01534 -0.00753
Ga4 -0.00076 0.00020 -0.00028
Ga5 0.00906 0.01298 0.00425
Ga6 0.02325 0.02866 -0.02070

O19 moved by -0.00750 -0.01299 0.00000
B1 0.01076 0.00957 -0.00105
B2 -0.01427 -0.01302 -0.00229
B3 0.00770 -0.00144 0.00973
B4 0.00080 -0.00067 0.00082
B5 -0.04842 -0.35567 0.01359
B6 0.00486 -0.00474 0.00279
B7 0.00627 0.00016 -0.00344
B8 -0.00036 0.00021 -0.00055
B9 -0.00717 0.01186 0.00002
B10 0.00248 0.00756 0.00274
B11 -0.00355 0.00451 -0.00183
B12 0.00036 0.00038 -0.00237
O1 0.01281 -0.00697 0.01984
O2 0.00114 -0.00232 0.00449
O3 -0.01041 0.00410 0.00020
O4 -0.00080 0.00180 0.00166
O5 -0.00086 0.00806 -0.01018
O6 -0.00212 -0.00053 -0.00171
O7 0.00036 -0.00685 -0.00140
O8 -0.00049 -0.00110 0.00255
O9 0.00275 0.00166 -0.00004
O10 -0.00284 -0.00440 0.00348
O11 -0.02965 -0.00110 -0.00433
O12 0.00101 0.00042 0.00026
O13 -0.00073 0.00113 -0.00013
O14 -0.00120 -0.00454 -0.01287
O15 0.04680 -0.04387 -0.00324
O16 -0.00137 0.00104 0.00259
O17 0.00190 0.00016 -0.00362
O18 -0.00274 0.00225 0.00584
O19 0.12696 0.56342 -0.05149
O20 -0.00052 -0.00081 0.00013
O21 -0.00670 0.00998 0.00621
O22 0.00238 -0.00292 -0.00067
O23 -0.06129 -0.09688 0.00686
O24 0.00232 -0.00022 0.00306
O25 -0.00060 -0.00176 -0.00521
O26 -0.00453 0.00143 -0.00102
O27 -0.01098 -0.03592 -0.00745
O28 -0.00145 0.00134 -0.00009
O29 -0.00332 -0.00586 0.00192
O30 0.00314 -0.00017 0.00253
O31 0.00038 -0.00491 -0.00053
O32 -0.00095 -0.00192 0.00140
O33 -0.00415 -0.00372 -0.00435
O34 -0.00160 0.00605 -0.00433
O35 0.00879 -0.01424 0.00180
O36 0.00168 -0.00063 0.00114
Mg1 0.00099 -0.00058 0.00023
Mg2 -0.00249 -0.00264 0.00070
Mg3 0.00009 0.00125 -0.00281
Mg4 -0.00170 -0.00166 -0.00327
Mg5 0.00143 0.00402 -0.00257
Mg6 -0.00217 -0.00178 -0.00066
Mg7 -0.00650 -0.01273 0.00123
Mg8 0.00003 0.00362 0.00106
Mg9 0.00099 -0.00090 -0.00094
Ga1 0.01022 0.02591 -0.00774
Ga2 0.01795 -0.00643 0.01315
Ga3 -0.00869 0.01247 0.00870
Ga4 0.00079 0.00050 -0.00241
Ga5 -0.00878 -0.01346 -0.00192
Ga6 -0.02472 -0.02750 0.02579

O19 moved by 0.00561 0.00324 0.01353
B1 -0.00518 -0.00219 0.00067
B2 -0.00584 0.00866 -0.00030
B3 -0.01001 -0.00705 -0.00783
B4 -0.00153 -0.00194 -0.00401
B5 0.02454 0.09216 0.06233
B6 0.00696 -0.00511 0.00238
B7 0.00299 0.00451 0.00165
B8 -0.00001 0.00018 -0.00183
B9 0.00238 -0.00341 0.00237
B10 -0.00037 -0.00115 0.00033
B11 0.00136 -0.00113 0.00037
B12 0.00132 0.00109 -0.00212
O1 0.00301 -0.00907 0.00909
O2 -0.00246 0.00029 -0.00174
O3 0.00800 -0.00297 -0.00321
O4 -0.00105 0.00157 0.00316
O5 0.01498 -0.00113 0.01864
O6 0.00464 0.00445 -0.00006
O7 0.00224 0.00385 -0.00243
O8 -0.00107 -0.00145 0.00346
O9 0.00232 -0.00185 -0.00074
O10 0.00175 -0.00235 -0.00211
O11 0.01186 0.00279 -0.00474
O12 0.00225 0.00151 0.00476
O13 0.00033 0.00028 -0.00033
O14 -0.00078 0.00914 0.01393
O15 -0.00833 -0.00822 -0.02146
O16 -0.00161 -0.00007 0.00315
O17 -0.00031 0.00172 -0.00154
O18 -0.00604 -0.00325 0.00393
O19 -0.02729 -0.12818 -0.11828
O20 -0.00030 -0.00146 0.00421
O21 -0.01468 0.00653 0.00936
O22 -0.00086 0.00001 0.00019
O23 0.01048 0.03059 -0.02190
O24 0.00171 -0.00028 0.00319
O25 0.00024 0.00201 -0.00122
O26 -0.00076 -0.00059 -0.00047
O27 0.00435 0.00803 -0.00353
O28 0.00028 0.00238 0.00498
O29 -0.00127 -0.00191 0.00003
O30 0.00034 0.00039 -0.00084
O31 0.00102 0.00312 -0.00179
O32 -0.00054 -0.00162 0.00226
O33 -0.00080 0.00185 -0.00054
O34 0.01207 -0.00618 0.01583
O35 -0.00303 0.00065 -0.00315
O36 0.00064 -0.00003 0.00304
Mg1 -0.00107 -0.00084 -0.00189
Mg2 0.00040 -0.00347 -0.00708
Mg3 -0.00084 -0.00084 -0.00357
Mg4 0.00199 0.00393 -0.00442
Mg5 0.00092 0.00229 -0.00382
Mg6 0.00250 -0.00002 -0.00519
Mg7 -0.00686 0.01045 0.01919
Mg8 0.00008 -0.00276 -0.00200
Mg9 -0.00169 0.00173 -0.00441
Ga1 -0.00305 -0.00820 0.00660
Ga2 -0.00992 -0.00443 0.00425
Ga3 -0.00022 -0.00121 0.00567
Ga4 -0.00099 0.00100 -0.00509
Ga5 -0.00515 0.00759 0.00648
Ga6 -0.00402 -0.00042 0.02814

O19 moved by -0.00561 -0.00324 -0.01353
B1 0.00527 0.00210 -0.00079
B2 0.00592 -0.00839 0.00094
B3 0.01029 0.00760 0.00794
B4 0.00124 0.00149 0.00343
B5 -0.02545 -0.09425 -0.06368
B6 -0.00708 0.00480 -0.00133
B7 -0.00270 -0.00420 -0.00163
B8 0.00015 -0.00063 0.00140
B9 -0.00249 0.00292 -0.00198
B10 0.00022 0.00126 0.00080
B11 -0.00141 0.00128 -0.00030
B12 -0.00093 -0.00091 0.00156
O1 -0.00071 0.01116 -0.01023
O2 -0.00031 -0.00003 0.00095
O3 -0.00573 0.00221 0.00412
O4 -0.00047 0.00112 -0.00144
O5 -0.01340 -0.00133 -0.01951
O6 -0.00326 -0.00229 -0.00050
O7 0.00054 0.00039 0.00022
O8 -0.00036 -0.00134 -0.00171
O9 -0.00499 0.00421 0.00048
O10 -0.00042 -0.00044 0.00113
O11 -0.01470 -0.00285 0.00439
O12 0.00073 -0.00118 -0.00280
O13 0.00306 0.00045 0.00047
O14 -0.00204 -0.01001 -0.01562
O15 0.01061 0.00574 0.02083
O16 -0.00058 0.00279 -0.00121
O17 0.00092 -0.00386 0.00010
O18 0.00737 0.00585 -0.00490
O19 0.02661 0.13374 0.12123
O20 -0.00081 -0.00143 -0.00257
O21 0.01264 -0.00640 -0.01098
O22 0.00254 -0.00261 -0.00149
O23 -0.01442 -0.03131 0.02044
O24 0.00131 0.00099 -0.00133
O25 0.00075 -0.00012 -0.00083
O26 -0.00185 0.00101 -0.00020
O27 -0.00167 -0.01113 0.00243
O28 -0.00172 0.00074 -0.00331
O29 -0.00037 -0.00198 0.00051
O30 0.00150 0.00194 0.00007
O31 -0.00026 0.00029 0.00115
O32 -0.00118 -0.00115 -0.00084
O33 -0.00175 -0.00103 -0.00115
O34 -0.01173 0.00371 -0.01692
O35 0.00104 -0.00279 0.00441
O36 0.00241 -0.00035 -0.00185
Mg1 0.00093 0.00066 0.00300
Mg2 -0.00081 0.00285 0.00532
Mg3 0.00044 0.00041 0.00190
Mg4 -0.00139 -0.00392 0.00569
Mg5 -0.00033 -0.00257 0.00250
Mg6 -0.00278 0.00038 0.00440
Mg7 0.00731 -0.00999 -0.01809
Mg8 -0.00023 0.00345 0.00387
Mg9 0.00197 -0.00220 0.00332
Ga1 0.00220 0.00828 -0.00471
Ga2 0.00915 0.00272 -0.00318
Ga3 -0.00174 -0.00152 -0.00431
Ga4 0.00099 -0.00025 0.00242
Ga5 0.00549 -0.00826 -0.00440
Ga6 0.00648 0.00417 -0.02763

O20 moved by 0.01500 0.00000 0.00000
B1 -0.00092 0.00054 0.00008
B2 -0.00118 -0.00445 -0.00021
B3 0.00906 -0.00374 0.00389
B4 0.27961 0.13160 0.01490
B5 -0.00031 -0.00021 -0.00048
B6 -0.00083 0.00688 0.00594
B7 -0.00953 -0.00503 -0.00097
B8 -0.01555 -0.00351 0.00098
B9 0.00134 -0.00045 0.00008
B10 -0.00341 0.00394 -0.00133
B11 0.00043 0.00228 0.00049
B12 -0.00807 0.00212 -0.00080
O1 0.00155 0.00289 -0.00122
O2 -0.00166 0.00120 -0.00008
O3 0.00152 -0.00065 0.00131
O4 0.02150 0.00161 0.00098
O5 0.00042 0.00172 0.00292
O6 -0.00118 0.00347 -0.00555
O7 0.00186 0.00196 -0.00084
O8 0.00613 0.00275 0.00103
O9 -0.00073 0.00394 0.00094
O10 0.00192 0.00264 -0.00032
O11 -0.00086 -0.00014 -0.00119
O12 0.11116 0.01716 -0.00278
O13 -0.00305 -0.00326 -0.00224
O14 -0.01036 -0.00325 0.00444
O15 0.00165 -0.00161 -0.00139
O16 -0.00114 -0.01263 0.00102
O17 0.00523 -0.00061 -0.01039
O18 0.01051 0.00711 0.00956
O19 -0.00049 0.00143 0.00079
O20 -0.48947 -0.17039 -0.04844
O21 0.00082 -0.00202 -0.00147
O22 0.00282 -0.00391 0.00053
O23 -0.00167 0.00005 0.00107
O24 0.02119 0.02549 0.00108
O25 0.00434 0.00016 0.00107
O26 0.00496 -0.00108 -0.00192
O27 0.00032 -0.00151 0.00008
O28 -0.00489 0.04723 0.00095
O29 -0.00043 -0.00428 -0.00011
O30 0.00069 -0.00055 -0.00061
O31 -0.00032 0.00174 -0.00043
O32 0.00565 0.00250 0.00007
O33 0.00011 -0.00256 0.00578
O34 -0.00055 -0.00274 -0.00947
O35 -0.00147 -0.00068 0.00020
O36 0.00606 -0.01016 -0.00038
Mg1 -0.01319 -0.00149 0.00848
Mg2 -0.01296 -0.00201 -0.00855
Mg3 -0.00333 -0.01092 0.00128
Mg4 0.01680 -0.00722 -0.00465
Mg5 0.01534 -0.00391 0.00462
Mg6 0.05080 -0.01809 0.02518
Mg7 0.00027 0.00176 -0.00225
Mg8 0.00401 0.00030 0.00349
Mg9 -0.00559 0.01378 0.00660
Ga1 -0.00047 -0.00244 0.00101
Ga2 0.00259 -0.00233 -0.00316
Ga3 -0.00523 -0.00389 0.00182
Ga4 0.00821 -0.00139 -0.00524
Ga5 -0.00160 0.00167 0.00317
Ga6 0.00156 0.00320 0.00060

O20 moved by -0.01500 0.00000 0.00000
B1 0.00098 -0.00062 -0.00024
B2 0.00127 0.00470 0.00074
B3 -0.00908 0.00412 -0.00391
B4 -0.30177 -0.15180 -0.01760
B5 0.00003 -0.00001 0.00086
B6 0.00080 -0.00712 -0.00486
B7 0.00982 0.00533 0.00102
B8 0.01574 0.00287 -0.00142
B9 -0.00141 -0.00006 0.00032
B10 0.00314 -0.00385 0.00247
B11 -0.00047 -0.00210 -0.00036
B12 0.00853 -0.00173 0.00024
O1 0.00069 -0.00063 -0.00006
O2 -0.00111 -0.00096 -0.00076
O3 0.00078 -0.00012 -0.00037
O4 -0.02284 0.00120 0.00076
O5 0.00070 -0.00427 -0.00448
O6 0.00267 -0.00126 0.00503
O7 0.00094 0.00232 -0.00138
O8 -0.00765 -0.00569 0.00071
O9 -0.00196 -0.00154 -0.00118
O10 -0.00059 -0.00540 -0.00067
O11 -0.00189 0.00007 0.00074
O12 -0.11197 -0.01755 0.00482
O13 0.00638 0.00405 0.00249
O14 0.00752 0.00279 -0.00596
O15 0.00038 -0.00028 0.00081
O16 -0.00089 0.01503 0.00093
O17 -0.00464 -0.00150 0.00889
O18 -0.00923 -0.00450 -0.01036
O19 -0.00009 0.00129 0.00009
O20 0.50857 0.19021 0.04937
O21 -0.00267 0.00207 -0.00035
O22 -0.00116 0.00127 -0.00182
O23 -0.00221 -0.00073 -0.00226
O24 -0.01809 -0.02431 0.00076
O25 -0.00331 0.00177 -0.00314
O26 -0.00753 0.00152 0.00129
O27 0.00238 -0.00150 -0.00123
O28 0.00399 -0.04419 0.00071
O29 -0.00119 0.00040 0.00066
O30 0.00116 0.00286 -0.00020
O31 0.00107 0.00167 -0.00021
O32 -0.00735 -0.00520 0.00134
O33 -0.00254 0.00336 -0.00739
O34 0.00142 0.00007 0.00881
O35 -0.00057 -0.00146 0.00104
O36 -0.00298 0.00964 0.00158
Mg1 0.01309 0.00138 -0.00751
Mg2 0.01260 0.00148 0.00695
Mg3 0.00291 0.01054 -0.00294
Mg4 -0.01598 0.00731 0.00597
Mg5 -0.01464 0.00362 -0.00601
Mg6 -0.04701 0.01599 -0.02312
Mg7 -0.00022 -0.00110 0.00340
Mg8 -0.00416 0.00029 -0.00166
Mg9 0.00569 -0.01438 -0.00779
Ga1 -0.00041 0.00243 0.00101
Ga2 -0.00342 0.00063 0.00406
Ga3 0.00329 0.00106 -0.00059
Ga4 -0.00823 0.00207 0.00259
Ga5 0.00190 -0.00221 -0.00089
Ga6 0.00087 0.00064 0.00028

O20 moved by 0.00750 0.01299 0.00000
B1 -0.00014 -0.00007 -0.00024
B2 -0.00445 -0.00507 -0.00114
B3 -0.00088 0.00770 0.00457
B4 0.25048 0.22514 0.01436
B5 -0.00038 0.00060 -0.00099
B6 0.00443 0.01028 0.00308
B7 -0.00825 -0.00606 -0.00128
B8 -0.02110 0.00047 0.00106
B9 0.00081 -0.00101 0.00107
B10 0.00104 0.00043 -0.00032
B11 0.00181 -0.00128 -0.00048
B12 0.00068 -0.01405 0.00047
O1 0.00307 0.00458 -0.00288
O2 -0.00136 0.00334 0.00185
O3 0.00149 -0.00037 0.00196
O4 0.01572 -0.00125 0.00094
O5 0.00179 0.00065 0.00336
O6 0.00147 0.00153 -0.00541
O7 0.00157 0.00251 -0.00091
O8 0.00534 0.00540 0.00074
O9 0.00056 0.00554 0.00261
O10 0.00242 0.00426 -0.00108
O11 -0.00173 -0.00044 0.00019
O12 0.06854 -0.01108 -0.00108
O13 -0.00466 -0.00169 0.00814
O14 -0.00498 -0.00161 -0.01137
O15 0.00161 -0.00145 -0.00071
O16 -0.01434 0.03235 0.00035
O17 0.00520 -0.00346 -0.01023
O18 0.01051 0.00502 0.00948
O19 -0.00025 0.00068 0.00071
O20 -0.38936 -0.39963 -0.01373
O21 -0.00105 -0.00176 -0.00105
O22 0.00075 -0.00182 -0.00056
O23 -0.00185 -0.00039 0.00054
O24 0.03453 0.03309 0.00133
O25 0.00193 0.00044 0.00059
O26 0.00299 -0.00044 -0.00153
O27 0.00091 -0.00100 -0.00135
O28 0.03664 0.09733 0.00180
O29 -0.00188 -0.00136 -0.00009
O30 -0.00060 0.00160 0.00016
O31 -0.00009 0.00149 -0.00027
O32 0.00598 0.00593 -0.00023
O33 -0.00429 -0.00181 -0.00226
O34 -0.00407 -0.00695 0.00241
O35 -0.00140 -0.00032 -0.00012
O36 -0.01004 0.00654 -0.00002
Mg1 -0.00965 -0.00044 0.00548
Mg2 -0.00971 -0.00089 -0.00569
Mg3 -0.01027 -0.01401 0.00342
Mg4 0.00902 0.00758 -0.00104
Mg5 0.00844 0.01165 -0.00046
Mg6 0.00323 0.01602 -0.00138
Mg7 0.00165 0.00274 -0.00046
Mg8 0.00662 -0.00691 0.00802
Mg9 0.00613 0.00815 0.00157
Ga1 -0.00174 -0.00317 0.00133
Ga2 -0.00048 0.00181 -0.00350
Ga3 -0.00388 -0.00494 0.00162
Ga4 0.01302 -0.01233 -0.01320
Ga5 0.00044 0.00031 0.00067
Ga6 0.00205 0.00191 0.00115

O20 moved by -0.00750 -0.01299 0.00000
B1 0.00020 -0.00002 0.00009
B2 0.00458 0.00530 0.00174
B3 0.00081 -0.00735 -0.00461
B4 -0.28300 -0.24593 -0.01779
B5 0.00011 -0.00083 0.00138
B6 -0.00446 -0.01057 -0.00216
B7 0.00855 0.00646 0.00132
B8 0.02118 -0.00075 -0.00150
B9 -0.00088 0.00051 -0.00067
B10 -0.00130 -0.00030 0.00146
B11 -0.00182 0.00138 0.00059
B12 -0.00022 0.01427 -0.00102
O1 -0.00085 -0.00230 0.00155
O2 -0.00143 -0.00307 -0.00266
O3 0.00081 -0.00039 -0.00103
O4 -0.01724 0.00383 0.00079
O5 -0.00069 -0.00314 -0.00494
O6 0.00003 0.00074 0.00489
O7 0.00124 0.00178 -0.00131
O8 -0.00684 -0.00819 0.00100
O9 -0.00326 -0.00320 -0.00294
O10 -0.00109 -0.00709 0.00015
O11 -0.00101 0.00037 -0.00064
O12 -0.06635 0.01201 0.00310
O13 0.00810 0.00255 -0.00791
O14 0.00226 0.00122 0.00990
O15 0.00041 -0.00045 0.00014
O16 0.01192 -0.02944 0.00160
O17 -0.00465 0.00125 0.00884
O18 -0.00928 -0.00252 -0.01036
O19 -0.00032 0.00205 0.00016
O20 0.42211 0.41510 0.01882
O21 -0.00080 0.00184 -0.00075
O22 0.00088 -0.00076 -0.00077
O23 -0.00203 -0.00029 -0.00173
O24 -0.03084 -0.03167 0.00052
O25 -0.00090 0.00146 -0.00263
O26 -0.00557 0.00084 0.00087
O27 0.00179 -0.00201 0.00019
O28 -0.03941 -0.09752 -0.00023
O29 0.00025 -0.00252 0.00063
O30 0.00244 0.00071 -0.00095
O31 0.00085 0.00192 -0.00037
O32 -0.00760 -0.00878 0.00167
O33 0.00188 0.00256 0.00070
O34 0.00498 0.00422 -0.00321
O35 -0.00064 -0.00184 0.00135
O36 0.01309 -0.00680 0.00123
Mg1 0.00955 0.00027 -0.00441
Mg2 0.00935 0.00031 0.00397
Mg3 0.00998 0.01359 -0.00519
Mg4 -0.00816 -0.00589 0.00388
Mg5 -0.00770 -0.01031 -0.00252
Mg6 -0.00383 -0.01544 0.00033
Mg7 -0.00161 -0.00208 0.00164
Mg8 -0.00692 0.00751 -0.00629
Mg9 -0.00603 -0.00858 -0.00273
Ga1 0.00086 0.00314 0.00066
Ga2 -0.00038 -0.00352 0.00443
Ga3 0.00195 0.00217 -0.00038
Ga4 -0.01331 0.01308 0.01073
Ga5 -0.00013 -0.00082 0.00162
Ga6 0.00040 0.00190 -0.00025

O20 moved by 0.00561 0.00324 0.01353
B1 0.00066 -0.00029 -0.00177
B2 -0.00104 -0.00286 -0.00040
B3 0.01488 0.00526 -0.00071
B4 0.14667 0.09966 0.08330
B5 -0.00062 -0.00160 -0.00216
B6 0.00939 0.00160 -0.00052
B7 -0.00967 -0.00722 -0.00043
B8 -0.00961 -0.00095 0.00267
B9 0.00005 0.00150 -0.00241
B10 -0.00793 0.00565 0.00043
B11 0.00044 0.00082 -0.00002
B12 -0.00147 -0.00286 -0.00007
O1 0.00170 0.00123 -0.00022
O2 -0.00136 0.00225 0.00076
O3 0.00181 0.00038 0.00380
O4 0.00918 0.00097 -0.00264
O5 0.00182 0.00100 0.00143
O6 -0.00427 -0.00099 -0.00420
O7 0.00096 0.00212 0.00080
O8 0.00246 0.00137 -0.00038
O9 -0.00054 0.00309 0.00063
O10 0.00170 0.00259 -0.00101
O11 -0.00270 -0.00105 0.00364
O12 0.04929 0.00130 -0.02426
O13 -0.00435 0.00769 0.01388
O14 -0.00767 -0.01520 0.01847
O15 0.00121 0.00056 0.00275
O16 -0.00422 0.00536 -0.00541
O17 -0.00441 -0.00387 0.00286
O18 0.01465 0.00894 0.01008
O19 -0.00054 0.00207 0.00389
O20 -0.26859 -0.13749 -0.15996
O21 -0.00397 0.00113 -0.00069
O22 0.00304 -0.00329 -0.00026
O23 -0.00075 0.00017 0.00275
O24 0.01518 0.01520 -0.00513
O25 0.00435 0.00072 0.00025
O26 0.00206 0.00010 -0.00154
O27 0.00088 -0.00239 0.00286
O28 0.01070 0.04118 -0.02087
O29 -0.00049 -0.00414 0.00001
O30 0.00041 0.00149 -0.00056
O31 -0.00062 0.00108 0.00273
O32 0.00261 0.00185 -0.00102
O33 0.00819 -0.00596 0.01100
O34 -0.01356 0.00102 0.01394
O35 -0.00042 -0.00214 0.00333
O36 -0.00101 -0.00077 -0.00369
Mg1 -0.00635 -0.00043 0.00695
Mg2 -0.00590 -0.00119 -0.00180
Mg3 -0.00392 -0.00669 0.00354
Mg4 0.00730 0.00131 0.01637
Mg5 0.00726 -0.00143 0.01748
Mg6 0.03625 -0.01157 0.03385
Mg7 -0.00272 0.00152 -0.00633
Mg8 0.00316 0.00284 0.00779
Mg9 0.00393 0.00396 0.00711
Ga1 -0.00034 -0.00055 -0.00356
Ga2 -0.00327 -0.00293 -0.01091
Ga3 -0.00068 -0.00058 -0.00460
Ga4 0.00460 -0.00943 -0.00081
Ga5 0.00386 -0.00342 -0.00640
Ga6 0.00234 0.00225 -0.00462

O20 moved by -0.00561 -0.00324 -0.01353
B1 -0.00058 0.00023 0.00163
B2 0.00110 0.00310 0.00091
B3 -0.01466 -0.00479 0.00072
B4 -0.15342 -0.10489 -0.08145
B5 0.00034 0.00137 0.00252
B6 -0.00952 -0.00191 0.00147
B7 0.00986 0.00747 0.00051
B8 0.00976 0.00048 -0.00310
B9 -0.00014 -0.00200 0.00279
B10 0.00783 -0.00560 0.00064
B11 -0.00046 -0.00069 0.00016
B12 0.00192 0.00310 -0.00049
O1 0.00056 0.00106 -0.00106
O2 -0.00141 -0.00196 -0.00160
O3 0.00048 -0.00116 -0.00285
O4 -0.01067 0.00169 0.00432
O5 -0.00072 -0.00354 -0.00291
O6 0.00566 0.00318 0.00359
O7 0.00183 0.00216 -0.00301
O8 -0.00389 -0.00416 0.00211
O9 -0.00215 -0.00069 -0.00083
O10 -0.00036 -0.00534 -0.00001
O11 -0.00006 0.00095 -0.00407
O12 -0.04630 -0.00083 0.02679
O13 0.00786 -0.00716 -0.01394
O14 0.00477 0.01427 -0.01945
O15 0.00082 -0.00243 -0.00329
O16 0.00208 -0.00291 0.00734
O17 0.00501 0.00172 -0.00424
O18 -0.01314 -0.00625 -0.01080
O19 -0.00003 0.00066 -0.00297
O20 0.27063 0.13843 0.15511
O21 0.00216 -0.00106 -0.00107
O22 -0.00137 0.00068 -0.00109
O23 -0.00313 -0.00084 -0.00394
O24 -0.01214 -0.01439 0.00687
O25 -0.00336 0.00117 -0.00224
O26 -0.00461 0.00031 0.00082
O27 0.00181 -0.00062 -0.00400
O28 -0.01191 -0.03800 0.02304
O29 -0.00116 0.00029 0.00058
O30 0.00143 0.00084 -0.00028
O31 0.00139 0.00233 -0.00338
O32 -0.00432 -0.00460 0.00243
O33 -0.01089 0.00690 -0.01289
O34 0.01406 -0.00362 -0.01430
O35 -0.00159 -0.00001 -0.00207
O36 0.00400 0.00045 0.00488
Mg1 0.00615 0.00026 -0.00574
Mg2 0.00545 0.00060 -0.00004
Mg3 0.00348 0.00622 -0.00510
Mg4 -0.00635 0.00086 -0.01311
Mg5 -0.00651 0.00165 -0.01912
Mg6 -0.03390 0.01042 -0.03355
Mg7 0.00271 -0.00085 0.00743
Mg8 -0.00332 -0.00221 -0.00583
Mg9 -0.00375 -0.00439 -0.00813
Ga1 -0.00054 0.00052 0.00558
Ga2 0.00248 0.00128 0.01185
Ga3 -0.00126 -0.00226 0.00577
Ga4 -0.00457 0.01014 -0.00201
Ga5 -0.00349 0.00282 0.00865
Ga6 0.00009 0.00156 0.00543

O21 moved by 0.01500 0.00000 0.00000
B1 -0.00217 -0.00448 -0.00252
B2 -0.01499 0.00312 0.00004
B3 0.00062 0.00085 0.00098
B4 -0.00641 0.00147 0.00265
B5 -0.00191 -0.01289 0.00705
B6 0.31403 -0.14210 0.00469
B7 -0.00127 -0.00014 -0.00053
B8 0.00116 -0.00211 0.00173
B9 -0.00244 0.00501 -0.00067
B10 -0.00790 -0.00257 0.00007
B11 0.00140 -0.00007 -0.00027
B12 0.01142 0.00478 -0.00525
O1 0.02017 -0.01985 0.00162
O2 -0.00148 0.00003 0.00027
O3 0.00519 0.00143 0.00394
O4 -0.00294 0.00496 0.00222
O5 0.02584 -0.00103 -0.00343
O6 0.00106 0.00138 0.00038
O7 0.00145 0.00512 -0.00119
O8 0.00054 -0.00602 0.01351
O9 0.00642 -0.00077 0.00044
O10 0.00138 -0.00137 -0.00086
O11 -0.00045 0.00375 0.00774
O12 0.00542 0.00028 0.00230
O13 0.11129 -0.00458 0.00339
O14 -0.00143 -0.00102 -0.00232
O15 -0.00503 0.00490 -0.00365
O16 -0.00277 -0.00078 0.00143
O17 0.00588 -0.05653 -0.00093
O18 0.00162 0.00161 -0.00124
O19 0.01012 0.00209 -0.01931
O20 0.00119 -0.00259 -0.00299
O21 -0.52939 0.18810 -0.02549
O22 0.00003 -0.00110 0.00026
O23 0.00128 0.00291 -0.00092
O24 0.00173 -0.00096 -0.00069
O25 0.00608 0.01225 -0.00184
O26 -0.00077 0.00030 0.00075
O27 0.00179 -0.00382 -0.00142
O28 0.00290 0.00196 -0.00296
O29 -0.00199 0.01014 0.00117
O30 -0.00012 0.00129 -0.00079
O31 0.00032 -0.00143 0.00386
O32 -0.00053 0.00002 0.00062
O33 0.00468 -0.00285 -0.00056
O34 -0.00040 -0.00154 -0.00099
O35 0.00001 -0.00455 0.00263
O36 -0.00354 0.00298 -0.00540
Mg1 -0.00041 -0.00190 -0.00175
Mg2 0.04127 0.01292 0.02126
Mg3 -0.00329 0.00057 -0.00169
Mg4 0.00010 0.00107 0.00196
Mg5 -0.00404 0.00951 0.00181
Mg6 0.00193 0.00044 0.00187
Mg7 -0.00364 0.00272 0.00182
Mg8 -0.00010 -0.00003 0.00207
Mg9 0.00037 -0.00061 -0.00060
Ga1 -0.00066 -0.00180 0.00108
Ga2 -0.02369 0.00324 -0.01094
Ga3 0.01065 0.00099 -0.00529
Ga4 -0.00443 -0.01912 0.00967
Ga5 0.00465 0.00093 -0.00226
Ga6 0.02424 0.00550 0.00348

O21 moved by -0.01500 0.00000 0.00000
B1 0.00204 0.00439 0.00245
B2 0.01514 -0.00270 0.00049
B3 -0.00045 -0.00040 -0.00102
B4 0.00617 -0.00195 -0.00333
B5 0.00169 0.01270 -0.00657
B6 -0.34058 0.16305 -0.00321
B7 0.00155 0.00048 0.00060
B8 -0.00106 0.00170 -0.00221
B9 0.00241 -0.00556 0.00108
B10 0.00785 0.00245 0.00102
B11 -0.00144 0.00021 0.00039
B12 -0.01095 -0.00465 0.00481
O1 -0.01790 0.02179 -0.00294
O2 -0.00128 0.00023 -0.00109
O3 -0.00285 -0.00228 -0.00313
O4 0.00143 -0.00234 -0.00053
O5 -0.02447 -0.00162 0.00192
O6 0.00035 0.00084 -0.00095
O7 0.00139 -0.00083 -0.00103
O8 -0.00201 0.00321 -0.01168
O9 -0.00911 0.00310 -0.00067
O10 -0.00005 -0.00143 -0.00014
O11 -0.00202 -0.00382 -0.00803
O12 -0.00245 0.00006 -0.00029
O13 -0.11177 0.00557 -0.00322
O14 -0.00143 0.00042 0.00102
O15 0.00698 -0.00688 0.00318
O16 0.00057 0.00351 0.00051
O17 -0.00490 0.05491 -0.00059
O18 -0.00036 0.00095 0.00030
O19 -0.01074 0.00053 0.02001
O20 -0.00230 -0.00029 0.00470
O21 0.55371 -0.21193 0.02040
O22 0.00163 -0.00151 -0.00159
O23 -0.00520 -0.00360 -0.00030
O24 0.00129 0.00167 0.00257
O25 -0.00503 -0.01018 -0.00015
O26 -0.00180 0.00010 -0.00144
O27 0.00087 0.00085 0.00029
O28 -0.00437 0.00115 0.00474
O29 0.00056 -0.01374 -0.00069
O30 0.00196 0.00104 -0.00002
O31 0.00047 0.00486 -0.00458
O32 -0.00116 -0.00278 0.00081
O33 -0.00732 0.00381 -0.00109
O34 0.00110 -0.00112 0.00047
O35 -0.00204 0.00243 -0.00142
O36 0.00671 -0.00334 0.00647
Mg1 0.00026 0.00172 0.00287
Mg2 -0.03874 -0.01168 -0.02041
Mg3 0.00289 -0.00101 0.00002
Mg4 0.00055 -0.00102 -0.00073
Mg5 0.00466 -0.00988 -0.00317
Mg6 -0.00220 -0.00004 -0.00268
Mg7 0.00366 -0.00208 -0.00068
Mg8 -0.00008 0.00068 -0.00019
Mg9 -0.00012 0.00015 -0.00052
Ga1 -0.00022 0.00177 0.00093
Ga2 0.02307 -0.00507 0.01215
Ga3 -0.01270 -0.00379 0.00659
Ga4 0.00423 0.02012 -0.01248
Ga5 -0.00433 -0.00142 0.00449
Ga6 -0.02175 -0.00154 -0.00250

O21 moved by 0.00750 0.01299 0.00000
B1 -0.00713 -0.00580 -0.00024
B2 0.00410 0.00551 0.00044
B3 0.00064 0.00055 -0.00109
B4 -0.00172 0.00208 0.00100
B5 -0.00618 0.00534 0.00475
B6 0.03854 0.08011 0.01180
B7 -0.00068 0.00001 -0.00074
B8 -0.00122 -0.00758 -0.00200
B9 0.00389 -0.00089 0.00205
B10 -0.00667 -0.01627 -0.00110
B11 0.00033 -0.00067 0.00094
B12 0.00597 0.00008 0.00366
O1 -0.00960 0.00650 -0.00195
O2 -0.00118 0.00065 -0.00071
O3 0.00478 -0.00038 0.00107
O4 -0.00054 0.00713 0.00839
O5 0.00864 -0.00437 -0.00223
O6 0.00069 0.00140 0.00076
O7 0.00320 0.00640 -0.00141
O8 -0.00269 -0.00468 0.00164
O9 -0.00095 0.00336 0.00026
O10 0.00092 -0.00101 -0.00027
O11 0.00908 0.00197 0.01440
O12 0.00367 -0.00032 0.00217
O13 0.05292 -0.02200 0.00078
O14 -0.00159 -0.00056 -0.00079
O15 0.00220 0.00101 -0.01258
O16 -0.00249 0.00201 -0.00008
O17 -0.04728 0.04764 -0.00234
O18 0.00063 0.00127 0.00070
O19 -0.00228 -0.00404 0.00119
O20 -0.00145 -0.00281 0.00087
O21 -0.10158 -0.22696 -0.07700
O22 0.00061 -0.00138 -0.00055
O23 -0.00040 -0.00091 -0.00084
O24 0.00029 0.00282 0.00232
O25 0.01803 0.02060 -0.00172
O26 -0.00017 -0.00005 0.00144
O27 -0.00027 0.00029 0.00061
O28 0.00074 0.00099 -0.00033
O29 0.01120 0.03416 -0.00236
O30 0.00045 0.00165 -0.00180
O31 -0.00131 -0.00021 -0.00072
O32 0.00176 0.00213 -0.00007
O33 -0.00074 0.00203 -0.00058
O34 -0.00013 -0.00205 0.00036
O35 -0.00285 0.00077 -0.00154
O36 0.00296 0.00088 -0.00846
Mg1 -0.00112 0.00081 -0.00186
Mg2 0.03291 0.02506 0.02165
Mg3 -0.00061 -0.00097 -0.00123
Mg4 0.00120 0.00010 0.00034
Mg5 0.00624 -0.00410 -0.00316
Mg6 0.00172 0.00278 -0.00195
Mg7 -0.00052 -0.00036 0.00000
Mg8 -0.00087 -0.00042 0.00173
Mg9 -0.00066 -0.00127 -0.00078
Ga1 -0.00117 -0.00222 0.00017
Ga2 -0.00706 0.00295 -0.00369
Ga3 -0.00614 -0.01572 0.00940
Ga4 -0.01067 -0.00502 0.00655
Ga5 0.00367 0.00596 0.00054
Ga6 0.00796 0.05596 0.03418

O21 moved by -0.00750 -0.01299 0.00000
B1 0.00725 0.00570 0.00008
B2 -0.00412 -0.00530 0.00009
B3 -0.00049 -0.00009 0.00108
B4 0.00139 -0.00251 -0.00158
B5 0.00592 -0.00559 -0.00434
B6 -0.03541 -0.08249 -0.01085
B7 0.00097 0.00032 0.00079
B8 0.00141 0.00713 0.00156
B9 -0.00400 0.00042 -0.00165
B10 0.00635 0.01648 0.00223
B11 -0.00037 0.00080 -0.00082
B12 -0.00556 0.00008 -0.00427
O1 0.01203 -0.00437 0.00067
O2 -0.00158 -0.00039 -0.00012
O3 -0.00250 -0.00036 -0.00010
O4 -0.00100 -0.00441 -0.00661
O5 -0.00748 0.00185 0.00071
O6 0.00074 0.00080 -0.00134
O7 -0.00041 -0.00211 -0.00083
O8 0.00125 0.00191 0.00011
O9 -0.00174 -0.00095 -0.00048
O10 0.00042 -0.00178 -0.00073
O11 -0.01197 -0.00200 -0.01506
O12 -0.00065 0.00064 -0.00017
O13 -0.04970 0.02322 -0.00048
O14 -0.00126 -0.00004 -0.00053
O15 -0.00025 -0.00286 0.01190
O16 0.00030 0.00070 0.00204
O17 0.04709 -0.04956 0.00084
O18 0.00061 0.00129 -0.00164
O19 0.00174 0.00681 -0.00036
O20 0.00035 -0.00011 0.00077
O21 0.09361 0.23127 0.07641
O22 0.00106 -0.00122 -0.00077
O23 -0.00347 0.00023 -0.00037
O24 0.00271 -0.00212 -0.00048
O25 -0.01681 -0.01840 -0.00030
O26 -0.00243 0.00046 -0.00213
O27 0.00298 -0.00329 -0.00176
O28 -0.00217 0.00216 0.00198
O29 -0.01322 -0.03899 0.00301
O30 0.00138 0.00068 0.00099
O31 0.00208 0.00359 0.00009
O32 -0.00348 -0.00488 0.00152
O33 -0.00172 -0.00129 -0.00109
O34 0.00084 -0.00062 -0.00092
O35 0.00084 -0.00294 0.00281
O36 0.00003 -0.00121 0.00974
Mg1 0.00096 -0.00099 0.00297
Mg2 -0.03073 -0.02493 -0.02133
Mg3 0.00019 0.00052 -0.00042
Mg4 -0.00057 -0.00003 0.00092
Mg5 -0.00574 0.00388 0.00185
Mg6 -0.00195 -0.00241 0.00118
Mg7 0.00052 0.00101 0.00114
Mg8 0.00073 0.00106 0.00014
Mg9 0.00090 0.00083 -0.00035
Ga1 0.00028 0.00222 0.00188
Ga2 0.00610 -0.00453 0.00455
Ga3 0.00438 0.01294 -0.00821
Ga4 0.01078 0.00552 -0.00925
Ga5 -0.00330 -0.00654 0.00168
Ga6 -0.00407 -0.05519 -0.03637

O21 moved by 0.00561 0.00324 0.01353
B1 -0.01249 -0.00818 0.00170
B2 -0.00179 0.00346 0.00226
B3 0.00069 -0.00142 -0.00276
B4 -0.00279 0.00101 0.00104
B5 0.00493 0.00680 0.00177
B6 0.09924 -0.01364 0.07585
B7 -0.00056 0.00015 -0.00216
B8 0.00123 -0.00976 0.00027
B9 0.00176 0.00035 0.00118
B10 -0.00395 -0.00654 -0.00012
B11 0.00014 0.00192 -0.00297
B12 0.00378 0.01205 -0.00538
O1 0.00115 -0.00196 -0.00616
O2 -0.00122 -0.00071 0.00339
O3 0.00641 -0.00120 -0.00005
O4 -0.00110 0.01306 0.01055
O5 0.00933 -0.00246 -0.00566
O6 0.00141 0.00218 0.00294
O7 0.00325 0.00665 -0.00177
O8 0.00575 -0.00896 0.01670
O9 0.00006 0.00118 -0.00119
O10 0.00064 -0.00141 0.00124
O11 0.01810 0.00852 0.02102
O12 0.00499 0.00066 0.00280
O13 0.03878 -0.00488 -0.02048
O14 -0.00254 0.00076 0.00152
O15 -0.00190 -0.00955 0.00754
O16 -0.00151 -0.00324 0.00108
O17 -0.01309 0.00466 -0.02350
O18 0.00010 0.00141 0.00269
O19 -0.01184 0.00068 0.01142
O20 -0.00086 -0.00194 0.00024
O21 -0.18525 -0.07336 -0.17172
O22 0.00042 -0.00172 0.00287
O23 -0.00465 -0.00268 -0.00127
O24 -0.00027 0.00207 0.00112
O25 0.00731 0.01061 -0.00516
O26 0.00040 0.00005 0.00349
O27 0.00060 -0.00013 -0.00008
O28 0.00000 0.00187 -0.00046
O29 0.00398 0.01263 -0.00643
O30 0.00101 -0.00031 0.00257
O31 0.00041 -0.00015 -0.00055
O32 0.00020 0.00105 0.00001
O33 -0.00014 0.00023 -0.00195
O34 -0.00010 -0.00119 0.00324
O35 -0.00136 -0.00098 -0.00050
O36 -0.00727 -0.00638 0.00931
Mg1 -0.00230 -0.00183 -0.00618
Mg2 0.03766 0.02024 0.03520
Mg3 -0.00335 0.00058 -0.00414
Mg4 0.00079 0.00108 -0.00250
Mg5 0.00118 0.00072 0.00108
Mg6 0.00375 -0.00130 -0.00662
Mg7 0.00152 -0.00191 -0.00284
Mg8 0.00173 0.00044 -0.00239
Mg9 -0.00047 0.00021 -0.00339
Ga1 -0.00026 -0.00110 -0.00301
Ga2 -0.00588 0.00104 0.00207
Ga3 -0.00179 -0.00169 0.00902
Ga4 0.00157 -0.00290 0.00994
Ga5 -0.00203 0.00624 -0.00889
Ga6 0.00651 0.04888 0.05318

O21 moved by -0.00561 -0.00324 -0.01353
B1 0.01275 0.00819 -0.00194
B2 0.00187 -0.00318 -0.00173
B3 -0.00055 0.00188 0.00276
B4 0.00246 -0.00145 -0.00160
B5 -0.00521 -0.00707 -0.00144
B6 -0.09678 0.01239 -0.07317
B7 0.00086 0.00016 0.00220
B8 -0.00105 0.00919 -0.00065
B9 -0.00186 -0.00085 -0.00081
B10 0.00379 0.00660 0.00123
B11 -0.00017 -0.00178 0.00308
B12 -0.00330 -0.01175 0.00480
O1 0.00106 0.00422 0.00482
O2 -0.00154 0.00097 -0.00420
O3 -0.00419 0.00047 0.00105
O4 -0.00041 -0.01013 -0.00862
O5 -0.00819 -0.00007 0.00412
O6 0.00003 0.00002 -0.00352
O7 -0.00048 -0.00243 -0.00041
O8 -0.00699 0.00601 -0.01460
O9 -0.00277 0.00121 0.00096
O10 0.00070 -0.00138 -0.00224
O11 -0.02140 -0.00887 -0.02216
O12 -0.00195 -0.00033 -0.00082
O13 -0.03524 0.00560 0.02121
O14 -0.00031 -0.00136 -0.00282
O15 0.00400 0.00783 -0.00818
O16 -0.00068 0.00589 0.00084
O17 0.01406 -0.00739 0.02189
O18 0.00114 0.00115 -0.00362
O19 0.01148 0.00204 -0.01069
O20 -0.00026 -0.00096 0.00139
O21 0.17492 0.07717 0.16802
O22 0.00123 -0.00089 -0.00417
O23 0.00079 0.00200 0.00010
O24 0.00325 -0.00134 0.00069
O25 -0.00633 -0.00869 0.00310
O26 -0.00300 0.00037 -0.00418
O27 0.00212 -0.00287 -0.00103
O28 -0.00143 0.00127 0.00212
O29 -0.00564 -0.01648 0.00707
O30 0.00082 0.00263 -0.00336
O31 0.00034 0.00357 -0.00004
O32 -0.00190 -0.00377 0.00137
O33 -0.00237 0.00056 0.00029
O34 0.00082 -0.00147 -0.00381
O35 -0.00066 -0.00118 0.00179
O36 0.01016 0.00590 -0.00803
Mg1 0.00212 0.00163 0.00727
Mg2 -0.03383 -0.01877 -0.03444
Mg3 0.00290 -0.00101 0.00249
Mg4 -0.00015 -0.00101 0.00375
Mg5 -0.00065 -0.00098 -0.00230
Mg6 -0.00393 0.00166 0.00578
Mg7 -0.00151 0.00258 0.00396
Mg8 -0.00187 0.00021 0.00426
Mg9 0.00071 -0.00066 0.00228
Ga1 -0.00065 0.00111 0.00499
Ga2 0.00498 -0.00269 -0.00129
Ga3 -0.00004 -0.00105 -0.00797
Ga4 -0.00159 0.00353 -0.01249
Ga5 0.00240 -0.00690 0.01117
Ga6 -0.00286 -0.04926 -0.05452

O22 moved by 0.01500 0.00000 0.00000
B1 0.00022 -0.00664 -0.00274
B2 -0.00018 0.00085 0.00122
B3 -0.01790 0.00028 0.00118
B4 -0.00410 0.00019 -0.00125
B5 0.00146 0.00295 -0.00103
B6 0.00065 -0.00052 0.00004
B7 0.00517 0.00320 0.00025
B8 -0.00172 -0.00065 -0.00051
B9 -0.00553 -0.00216 0.00127
B10 -0.00093 -0.00030 0.00020
B11 0.09182 -0.03006 0.00071
B12 0.01519 0.00251 0.00073
O1 0.00126 0.00044 -0.00219
O2 0.02374 -0.06397 0.00127
O3 -0.00112 0.00115 0.00062
O4 -0.00247 0.00231 0.00085
O5 0.00085 -0.00150 -0.00108
O6 0.02289 0.00709 0.00025
O7 0.00386 0.00320 0.00940
O8 -0.00169 -0.00648 -0.01550
O9 -0.00165 0.00113 0.00004
O10 0.00368 -0.00354 -0.00081
O11 -0.00027 0.00166 -0.00005
O12 0.00436 0.00093 -0.00012
O13 0.00194 0.00030 0.00082
O14 0.04243 -0.01146 -0.00173
O15 -0.00147 -0.00159 -0.00041
O16 -0.00444 0.00010 0.00079
O17 -0.00002 -0.00058 -0.00133
O18 0.00049 -0.01287 -0.00046
O19 0.00031 -0.00076 -0.00116
O20 0.00142 -0.00267 0.00273
O21 -0.00171 0.00023 -0.00106
O22 -0.23725 0.03909 0.03318
O23 -0.00130 -0.00247 0.00134
O24 0.00305 -0.00100 0.00017
O25 0.00066 0.00079 -0.00040
O26 0.00050 0.00638 0.00039
O27 0.00475 -0.00179 -0.00058
O28 0.00180 0.00163 0.00148
O29 -0.00061 -0.00099 0.00169
O30 0.00040 0.05334 -0.00443
O31 0.00197 0.00359 -0.00104
O32 0.00069 0.00000 0.00110
O33 -0.00071 0.00043 -0.00098
O34 0.00237 -0.00136 -0.00045
O35 0.00210 0.00261 -0.00788
O36 0.00003 0.00532 0.01368
Mg1 0.04734 0.02045 -0.02249
Mg2 -0.00003 -0.00205 0.00097
Mg3 -0.00782 0.00095 0.00376
Mg4 0.00077 0.00795 0.00315
Mg5 0.00021 0.00087 -0.00025
Mg6 0.01377 0.00131 0.00075
Mg7 0.01620 -0.00108 -0.00372
Mg8 -0.01087 -0.00721 -0.00422
Mg9 -0.00029 -0.00324 -0.00330
Ga1 -0.01292 0.00101 -0.00732
Ga2 -0.00216 -0.00151 0.00030
Ga3 0.00401 -0.00069 0.00047
Ga4 -0.00239 -0.00085 -0.00389
Ga5 -0.00090 -0.00633 0.00647
Ga6 0.00008 0.00206 0.00114

O22 moved by -0.01500 0.00000 0.00000
B1 -0.00011 0.00660 0.00258
B2 0.00024 -0.00062 -0.00069
B3 0.01807 0.00002 -0.00120
B4 0.00383 -0.00063 0.00069
B5 -0.00173 -0.00323 0.00140
B6 -0.00077 0.00025 0.00098
B7 -0.00494 -0.00292 -0.00020
B8 0.00185 0.00017 0.00008
B9 0.00541 0.00168 -0.00087
B10 0.00077 0.00039 0.00091
B11 -0.09282 0.03309 -0.00078
B12 -0.01480 -0.00232 -0.00137
O1 0.00100 0.00184 0.00089
O2 -0.02645 0.06317 -0.00200
O3 0.00341 -0.00193 0.00031
O4 0.00096 0.00041 0.00083
O5 0.00026 -0.00103 -0.00043
O6 -0.02122 -0.00487 -0.00082
O7 -0.00108 0.00102 -0.01153
O8 0.00020 0.00365 0.01713
O9 -0.00104 0.00127 -0.00027
O10 -0.00235 0.00074 -0.00019
O11 -0.00251 -0.00175 -0.00038
O12 -0.00136 -0.00059 0.00208
O13 0.00145 0.00042 -0.00065
O14 -0.04645 0.01118 0.00044
O15 0.00348 -0.00027 -0.00016
O16 0.00224 0.00260 0.00118
O17 0.00061 -0.00158 -0.00008
O18 0.00071 0.01564 -0.00046
O19 -0.00088 0.00352 0.00208
O20 -0.00256 -0.00022 -0.00110
O21 -0.00011 -0.00017 -0.00073
O22 0.23879 -0.04746 -0.03237
O23 -0.00258 0.00181 -0.00253
O24 -0.00005 0.00172 0.00168
O25 0.00034 0.00111 -0.00161
O26 -0.00305 -0.00591 -0.00108
O27 -0.00205 -0.00125 -0.00054
O28 -0.00325 0.00148 0.00017
O29 -0.00104 -0.00289 -0.00113
O30 0.00181 -0.05113 0.00361
O31 -0.00119 -0.00019 0.00036
O32 -0.00238 -0.00275 0.00034
O33 -0.00184 0.00038 -0.00069
O34 -0.00171 -0.00118 -0.00010
O35 -0.00407 -0.00477 0.00916
O36 0.00309 -0.00576 -0.01255
Mg1 -0.04506 -0.01835 0.02151
Mg2 -0.00040 0.00147 -0.00272
Mg3 0.00743 -0.00133 -0.00539
Mg4 -0.00011 -0.00799 -0.00191
Mg5 0.00039 -0.00118 -0.00109
Mg6 -0.01442 -0.00034 -0.00234
Mg7 -0.01672 0.00248 0.00581
Mg8 0.01073 0.00804 0.00612
Mg9 0.00053 0.00271 0.00214
Ga1 0.01213 -0.00093 0.00933
Ga2 0.00135 -0.00017 0.00064
Ga3 -0.00597 -0.00215 0.00079
Ga4 0.00239 0.00159 0.00119
Ga5 0.00127 0.00560 -0.00413
Ga6 0.00235 0.00176 -0.00029

O22 moved by 0.00750 0.01299 0.00000
B1 -0.00677 0.00218 -0.00562
B2 0.00085 0.00114 0.00043
B3 -0.00533 -0.00688 0.00029
B4 -0.00170 0.00127 -0.00055
B5 0.00379 -0.00410 0.00063
B6 -0.00009 -0.00052 0.00129
B7 -0.00729 -0.01412 -0.00103
B8 -0.00027 -0.01089 0.00055
B9 -0.00511 -0.00031 0.00208
B10 -0.00106 -0.00038 0.00042
B11 0.01900 0.31009 -0.02344
B12 0.00791 0.00660 -0.00356
O1 0.00071 0.00034 -0.00158
O2 -0.04398 0.01946 -0.00059
O3 0.00338 0.00437 0.00978
O4 -0.00073 0.01294 -0.00900
O5 0.00005 -0.00139 -0.00048
O6 0.01157 0.00034 0.00094
O7 0.00258 -0.00382 0.00177
O8 -0.00229 -0.01084 -0.00496
O9 -0.00170 0.00062 -0.00009
O10 0.00105 0.00571 0.00019
O11 0.00134 0.00089 0.00017
O12 0.00466 0.00062 -0.00020
O13 0.00267 0.00065 0.00111
O14 0.00935 -0.00664 -0.00055
O15 -0.00286 0.00061 -0.00506
O16 -0.00346 -0.00028 0.00552
O17 0.00015 -0.00054 -0.00255
O18 -0.00980 0.03157 -0.00024
O19 -0.00178 0.00296 0.00100
O20 -0.00180 -0.00131 0.00064
O21 -0.00113 -0.00005 -0.00139
O22 -0.08537 -0.50132 0.05790
O23 -0.00439 0.00165 -0.00180
O24 -0.00114 0.00371 0.00098
O25 0.00083 0.00106 -0.00193
O26 0.01201 0.01858 0.00202
O27 0.00377 -0.00259 -0.00015
O28 0.00062 0.00052 0.00090
O29 -0.00042 -0.00157 0.00113
O30 0.04203 0.10478 -0.00777
O31 0.00410 0.00449 -0.00347
O32 0.00314 0.00308 0.00228
O33 -0.00083 0.00048 -0.00146
O34 -0.00043 0.00766 0.00018
O35 0.00242 -0.00144 -0.00622
O36 0.00278 -0.00151 0.01002
Mg1 0.03543 0.03068 -0.02178
Mg2 -0.00130 0.00052 0.00217
Mg3 0.00172 0.00330 -0.00355
Mg4 0.00736 -0.00754 -0.00156
Mg5 0.00150 -0.00077 -0.00032
Mg6 0.01457 0.00966 0.00557
Mg7 0.01104 0.01100 -0.00526
Mg8 -0.01362 0.00206 -0.00610
Mg9 -0.00433 -0.01041 -0.00782
Ga1 0.00510 0.00664 0.00474
Ga2 -0.00068 -0.00589 -0.00012
Ga3 0.00180 0.00078 0.00439
Ga4 -0.00259 -0.00025 -0.00301
Ga5 -0.00747 -0.02040 0.01357
Ga6 0.00049 0.00275 0.00058

O22 moved by -0.00750 -0.01299 0.00000
B1 0.00687 -0.00215 0.00541
B2 -0.00077 -0.00091 0.00010
B3 0.00534 0.00751 -0.00030
B4 0.00138 -0.00169 -0.00004
B5 -0.00412 0.00393 -0.00026
B6 -0.00002 0.00026 -0.00029
B7 0.00775 0.01438 0.00108
B8 0.00044 0.01041 -0.00099
B9 0.00497 -0.00032 -0.00172
B10 0.00089 0.00044 0.00069
B11 -0.01240 -0.33850 0.02653
B12 -0.00753 -0.00661 0.00301
O1 0.00155 0.00196 0.00029
O2 0.04157 -0.01875 -0.00022
O3 -0.00113 -0.00513 -0.00874
O4 -0.00081 -0.01019 0.01057
O5 0.00104 -0.00115 -0.00102
O6 -0.01000 0.00182 -0.00153
O7 0.00012 0.00807 -0.00407
O8 0.00074 0.00813 0.00692
O9 -0.00099 0.00178 -0.00014
O10 0.00024 -0.00846 -0.00119
O11 -0.00411 -0.00101 -0.00057
O12 -0.00163 -0.00032 0.00214
O13 0.00073 0.00006 -0.00091
O14 -0.01184 0.00601 -0.00077
O15 0.00496 -0.00249 0.00457
O16 0.00129 0.00307 -0.00363
O17 0.00044 -0.00162 0.00115
O18 0.01069 -0.02867 -0.00068
O19 0.00123 -0.00027 -0.00011
O20 0.00070 -0.00161 0.00104
O21 -0.00068 0.00010 -0.00038
O22 0.07735 0.52722 -0.05975
O23 0.00052 -0.00234 0.00062
O24 0.00412 -0.00298 0.00087
O25 0.00018 0.00085 -0.00008
O26 -0.01464 -0.01800 -0.00274
O27 -0.00107 -0.00039 -0.00099
O28 -0.00205 0.00262 0.00078
O29 -0.00122 -0.00229 -0.00056
O30 -0.04147 -0.10603 0.00721
O31 -0.00339 -0.00103 0.00291
O32 -0.00486 -0.00580 -0.00091
O33 -0.00172 0.00035 -0.00020
O34 0.00125 -0.01052 -0.00076
O35 -0.00436 -0.00059 0.00741
O36 0.00034 0.00127 -0.00871
Mg1 -0.03175 -0.02871 0.02023
Mg2 0.00087 -0.00107 -0.00395
Mg3 -0.00210 -0.00378 0.00194
Mg4 -0.00676 0.00762 0.00282
Mg5 -0.00090 0.00047 -0.00102
Mg6 -0.01475 -0.00907 -0.00647
Mg7 -0.01101 -0.01023 0.00648
Mg8 0.01351 -0.00161 0.00804
Mg9 0.00454 0.01002 0.00685
Ga1 -0.00595 -0.00670 -0.00275
Ga2 -0.00011 0.00424 0.00100
Ga3 -0.00374 -0.00367 -0.00317
Ga4 0.00255 0.00094 0.00028
Ga5 0.00780 0.02004 -0.01158
Ga6 0.00192 0.00108 0.00026

O22 moved by 0.00561 0.00324 0.01353
B1 -0.00783 -0.00758 -0.00492
B2 0.00188 -0.00016 -0.00212
B3 -0.00589 -0.00147 0.00068
B4 -0.00117 0.00007 -0.00069
B5 0.00063 -0.00049 -0.00026
B6 -0.00097 0.00126 -0.00114
B7 0.00035 -0.00233 0.00214
B8 -0.00182 0.00358 0.00001
B9 0.00564 0.00363 0.00151
B10 -0.00117 -0.00088 -0.00128
B11 0.02914 0.05255 0.06854
B12 0.00345 -0.01070 -0.00378
O1 0.00032 0.00157 0.00217
O2 -0.00388 -0.01584 -0.02277
O3 0.00259 0.00826 0.01055
O4 -0.00118 -0.00567 0.00360
O5 -0.00098 -0.00129 0.00216
O6 0.00943 0.00293 -0.00373
O7 0.01191 -0.00010 0.01470
O8 -0.01226 0.00401 0.01613
O9 -0.00158 0.00198 0.00297
O10 0.00161 -0.00042 -0.00184
O11 0.00272 0.00263 -0.00014
O12 0.00118 -0.00047 0.00042
O13 0.00355 -0.00054 0.00400
O14 0.01238 -0.00477 -0.00704
O15 -0.00032 -0.00194 -0.00163
O16 -0.00242 0.00613 -0.00001
O17 0.00011 -0.00251 0.00130
O18 -0.00211 0.00430 -0.00654
O19 -0.00159 0.00188 0.00131
O20 0.00067 -0.00222 0.00136
O21 -0.00033 -0.00030 0.00219
O22 -0.04817 -0.07727 -0.12070
O23 -0.00239 -0.00062 -0.00067
O24 0.00236 -0.00025 -0.00001
O25 0.00104 0.00007 0.00161
O26 0.00203 0.00600 -0.00294
O27 0.00070 -0.00131 -0.00058
O28 0.00093 0.00112 0.00079
O29 -0.00071 0.00010 0.00496
O30 0.00783 0.03456 -0.02577
O31 0.00077 0.00042 -0.00146
O32 0.00057 -0.00059 0.00062
O33 -0.00107 0.00088 0.00055
O34 0.00097 0.00048 -0.00165
O35 -0.00987 -0.00700 0.00843
O36 0.01196 0.00959 0.02347
Mg1 0.00224 0.00040 0.01680
Mg2 0.00131 0.00222 -0.00565
Mg3 0.00192 -0.00168 0.00417
Mg4 0.00211 0.00067 0.00389
Mg5 0.00095 -0.00063 -0.00364
Mg6 0.00514 0.00386 0.01561
Mg7 0.00262 0.00390 0.01532
Mg8 -0.00936 -0.00408 0.00360
Mg9 -0.00090 -0.00294 0.00079
Ga1 -0.00708 0.00566 0.00426
Ga2 -0.00003 -0.00497 -0.00528
Ga3 0.00041 0.00348 -0.00783
Ga4 -0.00675 -0.00194 -0.01066
Ga5 -0.00224 -0.00647 0.00866
Ga6 0.00064 0.00125 -0.00450

O22 moved by -0.00561 -0.00324 -0.01353
B1 0.00785 0.00747 0.00477
B2 -0.00180 0.00039 0.00265
B3 0.00604 0.00194 -0.00067
B4 0.00091 -0.00053 0.00009
B5 -0.00093 0.00022 0.00067
B6 0.00085 -0.00156 0.00217
B7 -0.00001 0.00266 -0.00207
B8 0.00200 -0.00405 -0.00047
B9 -0.00570 -0.00412 -0.00108
B10 0.00099 0.00100 0.00237
B11 -0.02946 -0.04868 -0.06799
B12 -0.00320 0.01097 0.00323
O1 0.00194 0.00071 -0.00348
O2 0.00078 0.01669 0.02180
O3 -0.00029 -0.00885 -0.00943
O4 -0.00033 0.00843 -0.00190
O5 0.00208 -0.00122 -0.00368
O6 -0.00799 -0.00076 0.00311
O7 -0.00882 0.00425 -0.01651
O8 0.01118 -0.00686 -0.01467
O9 -0.00112 0.00042 -0.00318
O10 -0.00032 -0.00238 0.00084
O11 -0.00545 -0.00269 -0.00033
O12 0.00180 0.00081 0.00159
O13 -0.00016 0.00129 -0.00384
O14 -0.01521 0.00418 0.00583
O15 0.00235 0.00006 0.00103
O16 0.00025 -0.00347 0.00202
O17 0.00049 0.00036 -0.00270
O18 0.00335 -0.00182 0.00560
O19 0.00102 0.00087 -0.00043
O20 -0.00182 -0.00067 0.00032
O21 -0.00148 0.00037 -0.00400
O22 0.05220 0.06916 0.11954
O23 -0.00150 -0.00005 -0.00058
O24 0.00063 0.00098 0.00191
O25 -0.00003 0.00181 -0.00361
O26 -0.00461 -0.00555 0.00223
O27 0.00199 -0.00171 -0.00060
O28 -0.00241 0.00203 0.00092
O29 -0.00091 -0.00401 -0.00443
O30 -0.00588 -0.03210 0.02535
O31 -0.00001 0.00299 0.00077
O32 -0.00230 -0.00219 0.00084
O33 -0.00147 -0.00008 -0.00222
O34 -0.00026 -0.00310 0.00109
O35 0.00775 0.00480 -0.00712
O36 -0.00927 -0.01025 -0.02303
Mg1 -0.00280 -0.00077 -0.01548
Mg2 -0.00175 -0.00284 0.00388
Mg3 -0.00229 0.00126 -0.00594
Mg4 -0.00149 -0.00069 -0.00276
Mg5 -0.00036 0.00034 0.00229
Mg6 -0.00643 -0.00250 -0.01772
Mg7 -0.00334 -0.00275 -0.01351
Mg8 0.00926 0.00481 -0.00184
Mg9 0.00113 0.00247 -0.00200
Ga1 0.00625 -0.00558 -0.00205
Ga2 -0.00074 0.00324 0.00623
Ga3 -0.00234 -0.00626 0.00904
Ga4 0.00687 0.00271 0.00800
Ga5 0.00257 0.00582 -0.00625
Ga6 0.00176 0.00257 0.00540

O23 moved by 0.01500 0.00000 0.00000
B1 -0.01196 0.00466 0.00004
B2 0.00190 0.00445 0.00249
B3 -0.00144 -0.00538 -0.00174
B4 -0.00020 -0.00035 -0.00192
B5 0.26562 0.09432 0.00353
B6 -0.00738 -0.00119 0.00232
B7 -0.00237 0.00966 0.00819
B8 -0.00007 0.00098 0.00115
B9 -0.00965 -0.00920 -0.00033
B10 0.01748 -0.00455 -0.00163
B11 -0.00381 0.00495 -0.00288
B12 -0.00015 -0.00044 -0.00050
O1 -0.00033 0.00286 -0.00353
O2 0.00031 -0.00430 0.00836
O3 0.01562 -0.01856 -0.00060
O4 -0.00062 0.00066 -0.00009
O5 -0.00390 -0.00842 0.00344
O6 0.00061 0.00322 -0.00063
O7 0.00237 -0.01059 -0.00186
O8 -0.00104 -0.00164 0.00144
O9 -0.00123 -0.00065 -0.00024
O10 0.00748 0.00075 -0.01830
O11 0.00711 0.00359 -0.00028
O12 0.00112 0.00022 0.00226
O13 0.00622 0.00010 0.00193
O14 -0.00163 0.00216 0.00109
O15 0.10888 -0.00236 0.00456
O16 -0.00094 0.00229 0.00286
O17 0.00477 -0.00167 -0.00369
O18 -0.00437 -0.00410 -0.00500
O19 0.01699 0.06066 -0.00719
O20 -0.00029 -0.00150 0.00206
O21 0.00233 -0.00008 -0.00521
O22 0.00149 -0.00450 -0.00066
O23 -0.47506 -0.14697 -0.01463
O24 0.00083 0.00006 -0.00015
O25 -0.00614 -0.00507 -0.01087
O26 0.00187 -0.00194 -0.00156
O27 0.01347 0.01784 0.00334
O28 -0.00051 0.00211 0.00084
O29 -0.00331 0.00087 0.00049
O30 0.00531 -0.00008 0.00348
O31 0.03532 0.00600 -0.00621
O32 -0.00018 -0.00196 -0.00071
O33 -0.00052 0.01264 0.01808
O34 0.00129 0.00204 0.00423
O35 0.00738 0.00152 0.00124
O36 0.00223 -0.00002 0.00111
Mg1 0.00002 0.00120 0.00047
Mg2 0.00238 -0.00082 0.00108
Mg3 0.00313 -0.00119 -0.00040
Mg4 0.00300 -0.00118 -0.00287
Mg5 -0.00341 -0.00132 -0.00222
Mg6 -0.00020 0.00150 -0.00047
Mg7 0.00781 -0.00039 -0.00169
Mg8 -0.00369 -0.00144 0.00168
Mg9 -0.00141 -0.00068 -0.00215
Ga1 0.02483 -0.00040 0.00408
Ga2 0.01646 0.00252 0.00456
Ga3 -0.00586 0.01593 0.01185
Ga4 -0.00042 0.00083 -0.00186
Ga5 -0.02589 -0.00397 -0.00767
Ga6 -0.00766 -0.01377 0.00749

O23 moved by -0.01500 0.00000 0.00000
B1 0.01215 -0.00452 -0.00019
B2 -0.00189 -0.00429 -0.00201
B3 0.00164 0.00591 0.00177
B4 -0.00007 -0.00009 0.00133
B5 -0.29221 -0.11199 -0.00198
B6 0.00731 0.00096 -0.00137
B7 0.00276 -0.00940 -0.00797
B8 0.00021 -0.00144 -0.00160
B9 0.00970 0.00847 0.00071
B10 -0.01753 0.00470 0.00285
B11 0.00354 -0.00483 0.00309
B12 0.00052 0.00063 -0.00007
O1 0.00262 -0.00057 0.00228
O2 -0.00277 0.00452 -0.00905
O3 -0.01326 0.01745 0.00150
O4 -0.00090 0.00203 0.00182
O5 0.00500 0.00602 -0.00501
O6 0.00077 -0.00107 0.00005
O7 0.00059 0.01458 -0.00041
O8 -0.00037 -0.00116 0.00032
O9 -0.00144 0.00305 0.00003
O10 -0.00630 -0.00341 0.01722
O11 -0.00996 -0.00382 -0.00015
O12 0.00186 0.00010 -0.00029
O13 -0.00289 0.00061 -0.00177
O14 -0.00122 -0.00278 -0.00243
O15 -0.11044 0.00052 -0.00521
O16 -0.00123 0.00041 -0.00090
O17 -0.00421 -0.00047 0.00238
O18 0.00553 0.00674 0.00414
O19 -0.01737 -0.05866 0.00804
O20 -0.00084 -0.00140 -0.00039
O21 -0.00415 0.00012 0.00347
O22 0.00022 0.00190 -0.00067
O23 0.49722 0.16571 0.00949
O24 0.00218 0.00065 0.00203
O25 0.00728 0.00694 0.00874
O26 -0.00453 0.00236 0.00082
O27 -0.01088 -0.02068 -0.00451
O28 -0.00095 0.00102 0.00085
O29 0.00164 -0.00478 0.00006
O30 -0.00343 0.00249 -0.00443
O31 -0.03385 -0.00239 0.00549
O32 -0.00154 -0.00081 0.00213
O33 -0.00211 -0.01168 -0.01951
O34 -0.00058 -0.00476 -0.00485
O35 -0.00943 -0.00357 0.00000
O36 0.00082 -0.00036 0.00008
Mg1 -0.00017 -0.00137 0.00065
Mg2 -0.00284 0.00019 -0.00287
Mg3 -0.00353 0.00077 -0.00131
Mg4 -0.00241 0.00119 0.00409
Mg5 0.00402 0.00102 0.00085
Mg6 -0.00006 -0.00115 -0.00035
Mg7 -0.00787 0.00100 0.00289
Mg8 0.00358 0.00210 0.00019
Mg9 0.00167 0.00024 0.00106
Ga1 -0.02564 0.00028 -0.00193
Ga2 -0.01471 -0.00549 -0.00110
Ga3 0.00372 -0.01902 -0.01078
Ga4 0.00044 -0.00006 -0.00085
Ga5 0.02641 0.00359 0.01019
Ga6 0.01016 0.01772 -0.00668

O23 moved by 0.00750 0.01299 0.00000
B1 -0.00337 -0.01288 0.00012
B2 0.00326 -0.00660 0.00260
B3 -0.00442 -0.00611 -0.00304
B4 -0.00030 0.00018 -0.00052
B5 0.21753 0.17231 -0.01225
B6 -0.00592 0.00162 0.00121
B7 0.00236 0.01631 0.00304
B8 0.00079 0.00145 0.00046
B9 -0.01293 -0.00181 -0.00053
B10 0.00839 -0.00529 -0.00442
B11 0.00508 -0.00073 -0.00229
B12 0.00008 -0.00122 0.00079
O1 0.00173 0.00663 -0.00434
O2 -0.01034 0.00002 -0.00536
O3 -0.00918 0.00790 0.00092
O4 -0.00130 0.00050 0.00099
O5 -0.00228 0.00425 -0.00965
O6 0.00238 0.00517 -0.00188
O7 -0.00744 0.02165 0.00137
O8 -0.00067 -0.00084 -0.00078
O9 -0.00447 0.00371 0.00037
O10 0.01082 -0.00460 -0.02013
O11 0.00673 0.00460 0.00062
O12 0.00155 -0.00027 0.00128
O13 0.00366 -0.00004 0.00041
O14 -0.00040 0.00322 0.00182
O15 0.05336 -0.01942 0.00266
O16 -0.00110 0.00205 0.00100
O17 0.00298 -0.00276 -0.00229
O18 -0.00548 -0.00162 0.00627
O19 0.06161 0.09644 -0.01203
O20 -0.00009 -0.00172 0.00184
O21 0.00351 -0.00219 -0.00592
O22 -0.00070 0.00017 -0.00090
O23 -0.36595 -0.37266 0.05628
O24 0.00094 -0.00051 -0.00062
O25 -0.00687 -0.00209 0.00196
O26 0.00052 -0.00319 -0.00058
O27 0.02240 0.02405 0.00619
O28 -0.00077 0.00238 -0.00059
O29 -0.00172 0.00154 0.00104
O30 0.00157 -0.00043 0.00225
O31 0.02317 0.00075 -0.00304
O32 -0.00060 -0.00169 -0.00085
O33 0.00248 0.00683 0.01579
O34 0.00236 0.00026 0.00407
O35 0.00623 0.00168 0.00172
O36 0.00175 0.00045 0.00039
Mg1 0.00038 -0.00049 0.00127
Mg2 0.00021 0.00255 0.00266
Mg3 0.00128 -0.00186 0.00291
Mg4 0.00115 0.00272 -0.00151
Mg5 -0.00298 -0.00180 -0.00102
Mg6 0.00017 -0.00020 -0.00081
Mg7 0.00867 -0.00963 -0.00675
Mg8 -0.00324 -0.00238 0.00269
Mg9 -0.00099 0.00034 -0.00153
Ga1 0.01374 0.06101 -0.02816
Ga2 0.00860 0.02312 -0.00480
Ga3 0.00281 0.00984 0.00379
Ga4 0.00123 -0.00128 -0.00035
Ga5 -0.01670 0.00063 -0.00485
Ga6 -0.01529 -0.02004 0.01103

O23 moved by -0.00750 -0.01299 0.00000
B1 0.00369 0.01276 -0.00027
B2 -0.00331 0.00663 -0.00214
B3 0.00463 0.00657 0.00313
B4 0.00003 -0.00063 -0.00004
B5 -0.24561 -0.18496 0.01355
B6 0.00590 -0.00189 -0.00021
B7 -0.00193 -0.01587 -0.00313
B8 -0.00065 -0.00189 -0.00090
B9 0.01269 0.00152 0.00092
B10 -0.00856 0.00550 0.00542
B11 -0.00518 0.00085 0.00245
B12 0.00030 0.00141 -0.00135
O1 0.00065 -0.00434 0.00318
O2 0.00763 0.00018 0.00455
O3 0.01126 -0.00839 0.00006
O4 -0.00023 0.00219 0.00075
O5 0.00349 -0.00651 0.00803
O6 -0.00100 -0.00301 0.00131
O7 0.00996 -0.01711 -0.00353
O8 -0.00074 -0.00194 0.00252
O9 0.00180 -0.00127 -0.00058
O10 -0.00937 0.00165 0.01883
O11 -0.00967 -0.00467 -0.00109
O12 0.00143 0.00060 0.00068
O13 -0.00034 0.00076 -0.00026
O14 -0.00244 -0.00383 -0.00321
O15 -0.05145 0.01805 -0.00313
O16 -0.00109 0.00064 0.00094
O17 -0.00241 0.00061 0.00092
O18 0.00675 0.00428 -0.00706
O19 -0.06419 -0.09672 0.01318
O20 -0.00104 -0.00118 -0.00019
O21 -0.00538 0.00231 0.00420
O22 0.00238 -0.00276 -0.00043
O23 0.39083 0.38002 -0.05428
O24 0.00207 0.00121 0.00248
O25 0.00792 0.00383 -0.00408
O26 -0.00314 0.00358 -0.00010
O27 -0.01916 -0.02661 -0.00724
O28 -0.00069 0.00076 0.00225
O29 0.00006 -0.00549 -0.00045
O30 0.00028 0.00277 -0.00308
O31 -0.02224 0.00245 0.00243
O32 -0.00110 -0.00108 0.00225
O33 -0.00498 -0.00619 -0.01733
O34 -0.00167 -0.00290 -0.00467
O35 -0.00819 -0.00386 -0.00045
O36 0.00129 -0.00083 0.00080
Mg1 -0.00052 0.00029 -0.00014
Mg2 -0.00070 -0.00316 -0.00441
Mg3 -0.00169 0.00142 -0.00455
Mg4 -0.00056 -0.00267 0.00276
Mg5 0.00360 0.00153 -0.00033
Mg6 -0.00043 0.00054 0.00000
Mg7 -0.00885 0.01024 0.00796
Mg8 0.00309 0.00304 -0.00079
Mg9 0.00124 -0.00078 0.00044
Ga1 -0.01448 -0.05487 0.02588
Ga2 -0.00904 -0.02479 0.00590
Ga3 -0.00483 -0.01271 -0.00268
Ga4 -0.00119 0.00200 -0.00234
Ga5 0.01716 -0.00123 0.00713
Ga6 0.01794 0.02391 -0.01043

O23 moved by 0.00561 0.00324 0.01353
B1 -0.00602 0.00131 0.00017
B2 0.00195 0.01110 0.00303
B3 -0.00050 -0.00172 -0.00058
B4 -0.00154 0.00033 -0.00334
B5 0.12459 0.05357 0.06783
B6 -0.00440 -0.00064 0.00144
B7 0.00939 -0.00049 0.00044
B8 0.00224 0.00007 -0.00314
B9 -0.00446 -0.00480 0.00206
B10 0.00858 -0.01303 -0.00176
B11 -0.01025 0.00539 0.00043
B12 -0.00059 -0.00043 -0.00226
O1 -0.00180 0.00056 -0.00321
O2 0.01164 -0.00860 0.01383
O3 0.00635 -0.00791 -0.00487
O4 -0.00229 0.00098 0.00412
O5 -0.00226 -0.01885 0.01053
O6 0.00035 0.00033 -0.00041
O7 0.00186 -0.00131 -0.00598
O8 -0.00088 -0.00206 0.00381
O9 -0.00067 -0.00097 -0.00025
O10 -0.00753 -0.00414 0.00655
O11 0.00286 0.00217 -0.00158
O12 0.00138 -0.00013 0.00449
O13 0.00534 -0.00037 0.00167
O14 -0.00083 0.00095 0.00022
O15 0.04749 -0.00716 -0.01670
O16 -0.00036 0.00257 0.00494
O17 0.00227 -0.00172 -0.00237
O18 -0.00484 0.00915 0.01285
O19 0.01591 0.03470 -0.02269
O20 0.00113 -0.00122 0.00404
O21 0.00073 -0.00064 -0.00381
O22 0.00235 -0.00399 -0.00093
O23 -0.22842 -0.06786 -0.14084
O24 0.00087 0.00048 0.00394
O25 -0.01173 0.00844 0.01151
O26 -0.00445 0.00106 -0.00152
O27 0.00747 0.00787 -0.00317
O28 -0.00036 0.00089 0.00346
O29 -0.00189 0.00495 -0.00005
O30 0.00501 0.00183 0.00046
O31 0.01709 0.00349 -0.00826
O32 -0.00170 -0.00128 0.00417
O33 0.00716 0.01641 0.02357
O34 0.00122 0.00028 0.00137
O35 0.00274 0.00046 -0.00042
O36 0.00216 0.00024 0.00271
Mg1 0.00122 0.00047 -0.00190
Mg2 0.00393 0.00156 -0.00560
Mg3 0.00107 0.00187 -0.00591
Mg4 -0.00206 -0.00201 -0.00681
Mg5 -0.00494 -0.00185 -0.00542
Mg6 -0.00107 -0.00152 -0.00434
Mg7 0.00323 -0.00462 0.00354
Mg8 0.00056 0.00131 -0.00178
Mg9 -0.00005 -0.00099 -0.00445
Ga1 0.01135 -0.01194 0.02858
Ga2 0.00694 0.00155 0.02205
Ga3 0.00319 0.00503 0.01206
Ga4 -0.00017 -0.00029 -0.00614
Ga5 -0.01075 -0.00132 0.00175
Ga6 -0.00479 -0.00752 0.00888

O23 moved by -0.00561 -0.00324 -0.01353
B1 0.00615 -0.00129 -0.00031
B2 -0.00190 -0.01083 -0.00247
B3 0.00067 0.00218 0.00055
B4 0.00126 -0.00076 0.00273
B5 -0.12826 -0.05581 -0.06501
B6 0.00427 0.00038 -0.00042
B7 -0.00912 0.00074 -0.00046
B8 -0.00210 -0.00053 0.00269
B9 0.00440 0.00426 -0.00165
B10 -0.00857 0.01302 0.00290
B11 0.01029 -0.00528 -0.00037
B12 0.00099 0.00060 0.00171
O1 0.00405 0.00172 0.00188
O2 -0.01464 0.00908 -0.01497
O3 -0.00410 0.00709 0.00574
O4 0.00077 0.00170 -0.00240
O5 0.00333 0.01608 -0.01184
O6 0.00107 0.00186 -0.00014
O7 0.00098 0.00540 0.00374
O8 -0.00055 -0.00072 -0.00207
O9 -0.00201 0.00336 0.00000
O10 0.00892 0.00140 -0.00754
O11 -0.00561 -0.00226 0.00114
O12 0.00161 0.00045 -0.00249
O13 -0.00197 0.00109 -0.00153
O14 -0.00204 -0.00155 -0.00151
O15 -0.04538 0.00551 0.01675
O16 -0.00183 0.00015 -0.00298
O17 -0.00167 -0.00045 0.00096
O18 0.00624 -0.00679 -0.01410
O19 -0.01636 -0.03195 0.02385
O20 -0.00225 -0.00170 -0.00236
O21 -0.00255 0.00069 0.00199
O22 -0.00070 0.00141 -0.00037
O23 0.22439 0.07012 0.13354
O24 0.00215 0.00024 -0.00208
O25 0.01244 -0.00640 -0.01325
O26 0.00187 -0.00064 0.00085
O27 -0.00477 -0.01080 0.00195
O28 -0.00108 0.00224 -0.00177
O29 0.00023 -0.00877 0.00058
O30 -0.00320 0.00047 -0.00123
O31 -0.01617 -0.00006 0.00752
O32 -0.00001 -0.00147 -0.00273
O33 -0.00938 -0.01515 -0.02449
O34 -0.00052 -0.00294 -0.00188
O35 -0.00477 -0.00260 0.00166
O36 0.00087 -0.00062 -0.00151
Mg1 -0.00140 -0.00066 0.00300
Mg2 -0.00435 -0.00214 0.00383
Mg3 -0.00150 -0.00233 0.00424
Mg4 0.00271 0.00208 0.00809
Mg5 0.00548 0.00154 0.00407
Mg6 0.00084 0.00191 0.00353
Mg7 -0.00322 0.00525 -0.00246
Mg8 -0.00070 -0.00066 0.00363
Mg9 0.00031 0.00055 0.00331
Ga1 -0.01195 0.01207 -0.02630
Ga2 -0.00490 -0.00474 -0.01899
Ga3 -0.00519 -0.00785 -0.01070
Ga4 0.00019 0.00101 0.00345
Ga5 0.01105 0.00074 0.00041
Ga6 0.00720 0.01129 -0.00788

O24 moved by 0.01500 0.00000 0.00000
B1 -0.00015 0.00043 0.00008
B2 0.01126 0.00144 -0.00245
B3 0.00001 -0.00173 0.00036
B4 -0.01194 -0.00773 -0.00073
B5 0.00021 0.00046 0.00138
B6 0.00091 -0.00109 0.00151
B7 0.00665 0.00316 -0.00468
B8 0.35348 -0.12440 -0.01701
B9 -0.00031 -0.00116 -0.00058
B10 -0.00663 0.00140 0.00199
B11 -0.00855 0.00385 0.00109
B12 -0.01029 0.01848 -0.00159
O1 0.00173 -0.00424 0.00892
O2 0.00484 -0.00606 -0.01049
O3 0.00094 -0.00025 0.00020
O4 0.02195 -0.06184 0.00285
O5 -0.00106 -0.00205 -0.00061
O6 0.00012 0.00069 -0.00050
O7 0.00174 0.00144 -0.00280
O8 0.00552 -0.01696 0.00078
O9 -0.00652 0.00561 -0.00814
O10 -0.00331 0.00139 0.00810
O11 -0.00101 -0.00001 -0.00051
O12 0.01024 -0.00174 0.00114
O13 0.00167 0.00161 0.00045
O14 -0.00186 0.00133 -0.00116
O15 0.00109 -0.00110 -0.00137
O16 0.04336 -0.01055 0.00044
O17 -0.00326 0.00077 0.00091
O18 -0.00785 0.00243 -0.00314
O19 -0.00033 0.00046 0.00090
O20 0.01904 0.02479 0.00151
O21 -0.00069 -0.00149 -0.00259
O22 0.00239 -0.00523 0.00061
O23 -0.00260 -0.00061 -0.00098
O24 -0.56540 0.16218 0.02012
O25 0.00265 0.00081 -0.00514
O26 -0.00131 -0.00008 0.00496
O27 0.00190 -0.00080 0.00019
O28 -0.00092 0.01483 0.00142
O29 0.00386 -0.00144 -0.00258
O30 0.00628 0.00231 0.00021
O31 0.00049 0.00229 0.00036
O32 0.10701 0.01460 -0.00049
O33 0.00255 0.00039 0.00131
O34 0.00300 0.00014 -0.00233
O35 -0.00145 -0.00082 0.00066
O36 0.01154 -0.00221 0.00159
Mg1 -0.00511 0.00791 -0.00442
Mg2 -0.00550 0.00770 0.00389
Mg3 0.01468 0.00328 -0.00061
Mg4 0.00759 -0.00504 0.00571
Mg5 0.01182 -0.00251 -0.00357
Mg6 0.00992 -0.00080 -0.00255
Mg7 0.00045 0.00041 0.00071
Mg8 -0.00265 -0.00908 -0.00661
Mg9 -0.01689 0.00182 -0.00501
Ga1 0.00402 -0.00016 0.00280
Ga2 0.00010 -0.00163 -0.00012
Ga3 0.00133 -0.00003 0.00449
Ga4 -0.00446 -0.01766 0.01098
Ga5 -0.00297 -0.00066 0.00070
Ga6 -0.00330 0.00270 -0.00057

O24 moved by -0.01500 0.00000 0.00000
B1 0.00026 -0.00051 -0.00023
B2 -0.01123 -0.00113 0.00289
B3 0.00016 0.00222 -0.00038
B4 0.01160 0.00733 0.00014
B5 -0.00052 -0.00068 -0.00099
B6 -0.00101 0.00071 -0.00045
B7 -0.00611 -0.00291 0.00470
B8 -0.32000 0.10591 0.01378
B9 0.00024 0.00066 0.00098
B10 0.00643 -0.00126 -0.00083
B11 0.00844 -0.00373 -0.00100
B12 0.01056 -0.01844 0.00105
O1 0.00059 0.00652 -0.01022
O2 -0.00753 0.00634 0.00972
O3 0.00133 -0.00051 0.00073
O4 -0.02359 0.06357 -0.00110
O5 0.00217 -0.00050 -0.00091
O6 0.00130 0.00147 -0.00009
O7 0.00105 0.00285 0.00058
O8 -0.00685 0.01423 0.00096
O9 0.00368 -0.00323 0.00799
O10 0.00444 -0.00419 -0.00927
O11 -0.00176 -0.00007 0.00006
O12 -0.00720 0.00201 0.00084
O13 0.00171 -0.00088 -0.00030
O14 -0.00100 -0.00192 -0.00014
O15 0.00095 -0.00079 0.00082
O16 -0.04652 0.01348 0.00150
O17 0.00384 -0.00277 -0.00219
O18 0.00901 0.00033 0.00190
O19 -0.00022 0.00227 -0.00001
O20 -0.02024 -0.02800 0.00016
O21 -0.00114 0.00157 0.00077
O22 -0.00072 0.00264 -0.00190
O23 -0.00126 -0.00008 -0.00024
O24 0.53575 -0.14107 -0.01476
O25 -0.00167 0.00107 0.00307
O26 -0.00138 0.00051 -0.00559
O27 0.00080 -0.00223 -0.00136
O28 -0.00064 -0.01175 0.00027
O29 -0.00545 -0.00243 0.00303
O30 -0.00441 0.00003 -0.00093
O31 0.00026 0.00112 -0.00102
O32 -0.10508 -0.01685 0.00182
O33 -0.00507 0.00040 -0.00300
O34 -0.00229 -0.00283 0.00181
O35 -0.00057 -0.00133 0.00061
O36 -0.00847 0.00195 -0.00039
Mg1 0.00490 -0.00805 0.00549
Mg2 0.00502 -0.00824 -0.00561
Mg3 -0.01508 -0.00423 -0.00131
Mg4 -0.00842 0.00450 -0.00298
Mg5 -0.01269 0.00155 0.00066
Mg6 -0.01009 0.00105 0.00169
Mg7 -0.00045 0.00018 0.00045
Mg8 0.00262 0.00962 0.00834
Mg9 0.01705 -0.00216 0.00378
Ga1 -0.00496 0.00019 -0.00071
Ga2 -0.00090 -0.00001 0.00108
Ga3 -0.00322 -0.00284 -0.00328
Ga4 0.00462 0.01812 -0.01345
Ga5 0.00335 0.00011 0.00153
Ga6 0.00567 0.00111 0.00146

O24 moved by 0.00750 0.01299 0.00000
B1 -0.00021 -0.00084 0.00027
B2 0.00554 -0.00259 0.00305
B3 -0.00213 -0.00267 0.00085
B4 -0.00928 -0.01603 -0.00128
B5 0.00053 0.00026 0.00076
B6 -0.00092 -0.00613 -0.00049
B7 0.00629 0.01383 -0.00096
B8 0.06566 0.06870 0.00093
B9 -0.00085 0.00015 -0.00077
B10 -0.00213 0.00254 0.00148
B11 -0.00006 -0.00153 0.00040
B12 0.00081 0.00675 -0.00044
O1 -0.00122 -0.00029 -0.00064
O2 -0.00331 -0.00086 -0.00041
O3 0.00086 0.00029 -0.00069
O4 -0.04689 0.02503 -0.00062
O5 -0.00015 0.00043 -0.00120
O6 0.00137 0.00372 0.00068
O7 0.00158 0.00221 -0.00161
O8 -0.00611 0.00215 0.00086
O9 -0.00081 0.00310 -0.01045
O10 0.00311 -0.00415 0.01361
O11 -0.00106 0.00053 -0.00021
O12 0.00305 0.00233 0.00121
O13 0.00361 0.00320 0.00002
O14 -0.00018 0.00207 -0.00140
O15 0.00051 -0.00099 0.00027
O16 0.01179 -0.00626 0.00069
O17 -0.00121 0.00371 0.00782
O18 -0.00620 0.00144 -0.01399
O19 -0.00034 0.00150 -0.00006
O20 0.03041 0.03125 0.00164
O21 -0.00193 0.00240 -0.00037
O22 0.00043 0.00078 -0.00111
O23 -0.00253 -0.00119 -0.00039
O24 -0.13981 -0.20317 -0.03244
O25 0.00021 -0.00077 -0.00138
O26 -0.00261 -0.00270 -0.00030
O27 0.00184 -0.00127 0.00000
O28 0.00570 0.02406 0.00040
O29 0.00115 -0.00224 -0.00139
O30 0.00246 0.00149 0.00034
O31 0.00106 0.00135 0.00095
O32 0.06663 -0.01291 -0.00042
O33 0.00088 -0.00005 0.00078
O34 0.00219 -0.00051 -0.00208
O35 -0.00110 -0.00157 0.00058
O36 0.00476 0.00131 0.00095
Mg1 0.00273 -0.00282 0.00355
Mg2 0.00254 -0.00257 -0.00379
Mg3 0.00413 0.06413 0.02790
Mg4 0.00650 0.01336 -0.00065
Mg5 0.00806 0.01277 0.00225
Mg6 0.00054 -0.01231 0.00453
Mg7 -0.00014 -0.00122 0.00223
Mg8 -0.00492 -0.00530 -0.00390
Mg9 -0.00580 0.00426 -0.00291
Ga1 0.00195 -0.00098 -0.00159
Ga2 -0.00135 -0.00197 -0.00003
Ga3 0.00122 0.00344 0.00069
Ga4 -0.00711 -0.00924 0.00683
Ga5 -0.00078 0.00044 0.00101
Ga6 0.00103 0.00011 0.00045

O24 moved by -0.00750 -0.01299 0.00000
B1 0.00030 0.00076 -0.00041
B2 -0.00550 0.00285 -0.00251
B3 0.00230 0.00313 -0.00089
B4 0.00913 0.01551 0.00070
B5 -0.00083 -0.00050 -0.00038
B6 0.00076 0.00583 0.00151
B7 -0.00599 -0.01346 0.00110
B8 -0.06856 -0.06829 -0.00129
B9 0.00077 -0.00064 0.00116
B10 0.00201 -0.00245 -0.00037
B11 0.00004 0.00163 -0.00029
B12 -0.00040 -0.00665 -0.00011
O1 0.00350 0.00257 -0.00066
O2 0.00053 0.00115 -0.00038
O3 0.00142 -0.00106 0.00162
O4 0.04570 -0.02207 0.00236
O5 0.00125 -0.00297 -0.00033
O6 0.00004 -0.00151 -0.00124
O7 0.00121 0.00208 -0.00059
O8 0.00465 -0.00487 0.00087
O9 -0.00185 -0.00076 0.01016
O10 -0.00176 0.00130 -0.01451
O11 -0.00171 -0.00062 -0.00022
O12 -0.00020 -0.00197 0.00077
O13 -0.00020 -0.00248 0.00012
O14 -0.00266 -0.00267 0.00012
O15 0.00152 -0.00089 -0.00082
O16 -0.01418 0.00902 0.00124
O17 0.00184 -0.00584 -0.00926
O18 0.00754 0.00118 0.01309
O19 -0.00023 0.00123 0.00096
O20 -0.03237 -0.03501 0.00000
O21 0.00012 -0.00233 -0.00140
O22 0.00123 -0.00334 -0.00023
O23 -0.00135 0.00051 -0.00081
O24 0.14800 0.20006 0.03182
O25 0.00077 0.00265 -0.00061
O26 0.00000 0.00310 -0.00043
O27 0.00085 -0.00174 -0.00114
O28 -0.00702 -0.02068 0.00128
O29 -0.00281 -0.00164 0.00195
O30 -0.00064 0.00083 -0.00114
O31 -0.00030 0.00205 -0.00160
O32 -0.06743 0.00965 0.00175
O33 -0.00345 0.00087 -0.00246
O34 -0.00150 -0.00215 0.00156
O35 -0.00092 -0.00058 0.00067
O36 -0.00171 -0.00169 0.00024
Mg1 -0.00279 0.00257 -0.00237
Mg2 -0.00289 0.00191 0.00197
Mg3 -0.00546 -0.06069 -0.02710
Mg4 -0.00667 -0.01339 0.00275
Mg5 -0.00838 -0.01318 -0.00454
Mg6 -0.00095 0.01274 -0.00535
Mg7 0.00012 0.00185 -0.00108
Mg8 0.00473 0.00600 0.00576
Mg9 0.00615 -0.00474 0.00181
Ga1 -0.00285 0.00098 0.00360
Ga2 0.00056 0.00030 0.00098
Ga3 -0.00317 -0.00628 0.00047
Ga4 0.00709 0.01009 -0.00951
Ga5 0.00117 -0.00101 0.00125
Ga6 0.00140 0.00370 0.00040

O24 moved by 0.00561 0.00324 0.01353
B1 0.00014 -0.00005 -0.00159
B2 0.00214 0.00829 -0.00273
B3 -0.00088 -0.00134 0.00025
B4 -0.00565 -0.00584 -0.00048
B5 0.00229 0.00120 -0.00133
B6 -0.00024 -0.01072 0.00121
B7 -0.00929 0.00874 -0.00430
B8 0.08704 -0.00538 0.06968
B9 -0.00272 -0.00149 -0.00291
B10 -0.00194 0.00158 0.00091
B11 0.00404 -0.00153 0.00081
B12 -0.00206 0.00582 0.00149
O1 0.00624 -0.00542 0.00989
O2 -0.00823 0.00336 0.00297
O3 0.00157 -0.00087 0.00369
O4 -0.00858 -0.00459 -0.02229
O5 -0.00008 -0.00497 -0.00045
O6 0.00088 0.00378 0.00018
O7 0.00035 0.00267 0.00114
O8 -0.00083 -0.00423 -0.00266
O9 -0.00849 -0.00425 0.00778
O10 0.00998 0.00389 0.02336
O11 -0.00095 -0.00019 0.00147
O12 0.00406 0.00015 -0.00016
O13 0.00352 0.00283 -0.00001
O14 -0.00169 0.00030 -0.00146
O15 -0.00010 -0.00038 0.00221
O16 0.01240 -0.00319 -0.00537
O17 -0.00148 0.01228 0.01266
O18 0.00195 -0.01146 0.01407
O19 -0.00145 -0.00039 0.00353
O20 0.01231 0.01371 -0.00487
O21 -0.00257 0.00253 -0.00090
O22 0.00044 -0.00131 -0.00126
O23 -0.00324 -0.00166 0.00304
O24 -0.15288 -0.05577 -0.14081
O25 -0.00049 0.00082 -0.00182
O26 0.00344 -0.00252 -0.00041
O27 0.00308 0.00025 0.00308
O28 0.00106 0.00970 -0.00300
O29 0.00069 -0.00175 -0.00104
O30 0.00124 0.00109 -0.00053
O31 0.00155 0.00215 0.00344
O32 0.03858 0.00044 -0.02294
O33 0.00125 0.00084 0.00129
O34 0.00053 -0.00116 -0.00079
O35 0.00022 -0.00100 0.00367
O36 0.00441 -0.00033 -0.00036
Mg1 -0.00058 0.00083 0.00335
Mg2 -0.00039 0.00116 0.00167
Mg3 0.00233 0.04524 0.03466
Mg4 0.00536 0.00273 0.01687
Mg5 0.00545 0.00443 0.01403
Mg6 0.00196 0.00089 0.00597
Mg7 0.00082 0.00339 -0.00401
Mg8 -0.00568 -0.00481 0.00179
Mg9 -0.00515 0.00122 0.00030
Ga1 0.00327 -0.00479 -0.00814
Ga2 -0.00120 -0.00040 -0.00504
Ga3 0.00420 -0.00175 -0.00802
Ga4 0.00283 -0.00438 0.00833
Ga5 -0.00176 -0.00043 -0.00356
Ga6 -0.00301 0.00202 -0.00557

O24 moved by -0.00561 -0.00324 -0.01353
B1 -0.00006 -0.00003 0.00145
B2 -0.00216 -0.00813 0.00325
B3 0.00104 0.00178 -0.00024
B4 0.00537 0.00540 -0.00011
B5 -0.00258 -0.00144 0.00171
B6 0.00013 0.01056 -0.00024
B7 0.00955 -0.00826 0.00438
B8 -0.08934 0.00539 -0.07163
B9 0.00264 0.00099 0.00331
B10 0.00180 -0.00151 0.00017
B11 -0.00405 0.00163 -0.00066
B12 0.00245 -0.00563 -0.00207
O1 -0.00409 0.00784 -0.01139
O2 0.00540 -0.00306 -0.00379
O3 0.00072 0.00010 -0.00276
O4 0.00659 0.00774 0.02405
O5 0.00119 0.00247 -0.00104
O6 0.00054 -0.00154 -0.00079
O7 0.00245 0.00161 -0.00336
O8 -0.00059 0.00147 0.00440
O9 0.00592 0.00674 -0.00807
O10 -0.00834 -0.00647 -0.02365
O11 -0.00182 0.00011 -0.00191
O12 -0.00113 0.00020 0.00213
O13 -0.00015 -0.00215 0.00021
O14 -0.00116 -0.00089 0.00012
O15 0.00213 -0.00150 -0.00278
O16 -0.01461 0.00590 0.00736
O17 0.00210 -0.01471 -0.01436
O18 -0.00073 0.01372 -0.01478
O19 0.00088 0.00313 -0.00265
O20 -0.01344 -0.01667 0.00666
O21 0.00077 -0.00249 -0.00086
O22 0.00123 -0.00127 -0.00010
O23 -0.00064 0.00098 -0.00422
O24 0.16213 0.05427 0.14566
O25 0.00149 0.00107 -0.00015
O26 -0.00602 0.00290 -0.00036
O27 -0.00039 -0.00325 -0.00421
O28 -0.00252 -0.00660 0.00467
O29 -0.00235 -0.00212 0.00162
O30 0.00058 0.00123 -0.00031
O31 -0.00079 0.00124 -0.00409
O32 -0.04039 -0.00319 0.02390
O33 -0.00384 -0.00003 -0.00296
O34 0.00018 -0.00149 0.00021
O35 -0.00223 -0.00114 -0.00244
O36 -0.00136 -0.00007 0.00157
Mg1 0.00047 -0.00106 -0.00211
Mg2 -0.00001 -0.00180 -0.00356
Mg3 -0.00330 -0.04315 -0.03561
Mg4 -0.00499 -0.00272 -0.01545
Mg5 -0.00745 -0.00576 -0.01789
Mg6 -0.00226 -0.00059 -0.00670
Mg7 -0.00082 -0.00273 0.00517
Mg8 0.00549 0.00547 0.00018
Mg9 0.00545 -0.00168 -0.00134
Ga1 -0.00409 0.00473 0.01014
Ga2 0.00040 -0.00126 0.00595
Ga3 -0.00622 -0.00110 0.00926
Ga4 -0.00279 0.00517 -0.01119
Ga5 0.00212 -0.00012 0.00587
Ga6 0.00550 0.00178 0.00644

O25 moved by 0.01500 0.00000 0.00000
B1 0.00048 0.00485 0.00250
B2 -0.01293 0.00601 -0.00093
B3 0.00020 -0.00082 -0.00013
B4 -0.00341 0.00439 -0.00387
B5 0.01539 -0.00414 -0.00291
B6 -0.00715 -0.01837 0.00094
B7 0.00021 0.00129 0.00115
B8 -0.00113 0.00646 0.00841
B9 -0.00902 -0.00201 0.00282
B10 0.35460 0.13833 0.00808
B11 0.00009 0.00025 -0.00192
B12 -0.00165 -0.00412 -0.00189
O1 0.00833 0.00329 -0.00051
O2 -0.00202 0.00026 0.00075
O3 0.00191 -0.00275 0.00035
O4 0.00152 0.00326 -0.01015
O5 0.00179 -0.01574 -0.00033
O6 0.00004 0.00083 0.00048
O7 -0.00523 -0.00568 0.00569
O8 -0.00035 0.00037 0.00072
O9 0.01342 -0.02310 -0.00429
O10 0.00077 -0.00203 -0.00152
O11 -0.00209 0.00159 -0.00291
O12 0.00200 -0.00274 0.00671
O13 0.00901 0.00487 0.00007
O14 -0.00133 -0.00003 -0.00032
O15 0.00535 0.01166 0.01847
O16 0.00001 0.00360 0.00475
O17 0.03816 0.01202 -0.00510
O18 0.00107 0.00067 -0.00164
O19 -0.00265 0.00401 0.00052
O20 0.00326 -0.00204 0.00370
O21 0.00469 0.01686 0.00031
O22 0.00100 -0.00101 -0.00020
O23 -0.00873 -0.00498 -0.01002
O24 0.00369 -0.00122 -0.00068
O25 -0.59700 -0.17012 -0.04460
O26 -0.00189 -0.00014 -0.00127
O27 0.00358 -0.00085 -0.00547
O28 -0.00009 -0.00139 0.00010
O29 0.01469 0.05944 -0.00267
O30 0.00147 0.00072 0.00139
O31 0.00672 0.00080 -0.00439
O32 -0.00576 -0.00557 -0.00207
O33 0.11633 -0.00767 -0.00252
O34 0.00032 0.00032 0.00201
O35 0.00365 -0.00109 0.00247
O36 0.00173 0.00210 0.00325
Mg1 0.00241 -0.00081 0.00048
Mg2 0.01529 0.00015 -0.00016
Mg3 -0.00031 0.00093 -0.00094
Mg4 -0.00095 -0.00036 -0.00084
Mg5 -0.01658 -0.00213 -0.00580
Mg6 -0.00266 -0.00128 0.00006
Mg7 -0.00035 0.00092 0.00011
Mg8 -0.00008 0.00117 0.00057
Mg9 0.00217 -0.00113 -0.00446
Ga1 0.00428 -0.00216 0.00407
Ga2 -0.00642 0.02233 0.01469
Ga3 0.04916 -0.01253 0.02754
Ga4 0.01563 -0.00143 -0.00458
Ga5 -0.00701 -0.00219 -0.00162
Ga6 -0.00760 -0.01216 0.00751

O25 moved by -0.01500 0.00000 0.00000
B1 -0.00038 -0.00480 -0.00259
B2 0.01294 -0.00589 0.00146
B3 -0.00003 0.00127 0.00013
B4 0.00325 -0.00480 0.00321
B5 -0.01580 0.00381 0.00314
B6 0.00693 0.01831 0.00008
B7 0.00009 -0.00096 -0.00109
B8 0.00116 -0.00689 -0.00896
B9 0.00892 0.00144 -0.00232
B10 -0.32240 -0.11852 -0.00694
B11 -0.00016 -0.00013 0.00203
B12 0.00200 0.00426 0.00132
O1 -0.00604 -0.00094 -0.00080
O2 -0.00072 0.00001 -0.00156
O3 0.00038 0.00195 0.00056
O4 -0.00294 -0.00063 0.01192
O5 -0.00080 0.01333 -0.00118
O6 0.00137 0.00137 -0.00107
O7 0.00807 0.00978 -0.00780
O8 -0.00105 -0.00311 0.00100
O9 -0.01618 0.02591 0.00416
O10 0.00056 -0.00077 0.00051
O11 -0.00070 -0.00171 0.00244
O12 0.00085 0.00310 -0.00478
O13 -0.00562 -0.00425 0.00011
O14 -0.00153 -0.00057 -0.00098
O15 -0.00325 -0.01369 -0.01924
O16 -0.00221 -0.00087 -0.00277
O17 -0.03848 -0.01451 0.00380
O18 0.00019 0.00190 0.00070
O19 0.00211 -0.00124 0.00037
O20 -0.00440 -0.00090 -0.00195
O21 -0.00643 -0.01694 -0.00210
O22 0.00068 -0.00158 -0.00112
O23 0.00469 0.00436 0.00898
O24 -0.00063 0.00192 0.00257
O25 0.56863 0.14907 0.04753
O26 -0.00072 0.00054 0.00055
O27 -0.00092 -0.00214 0.00427
O28 -0.00138 0.00452 0.00161
O29 -0.01669 -0.06281 0.00328
O30 0.00037 0.00161 -0.00221
O31 -0.00591 0.00258 0.00362
O32 0.00412 0.00271 0.00338
O33 -0.11511 0.00833 0.00083
O34 0.00039 -0.00300 -0.00257
O35 -0.00559 -0.00105 -0.00120
O36 0.00132 -0.00248 -0.00203
Mg1 -0.00258 0.00062 0.00067
Mg2 -0.01574 -0.00049 -0.00180
Mg3 -0.00011 -0.00138 -0.00071
Mg4 0.00157 0.00041 0.00206
Mg5 0.01710 0.00173 0.00433
Mg6 0.00240 0.00165 -0.00088
Mg7 0.00034 -0.00030 0.00103
Mg8 -0.00005 -0.00051 0.00132
Mg9 -0.00188 0.00070 0.00338
Ga1 -0.00509 0.00219 -0.00207
Ga2 0.00581 -0.02372 -0.01358
Ga3 -0.05646 0.01232 -0.03113
Ga4 -0.01557 0.00228 0.00181
Ga5 0.00733 0.00165 0.00391
Ga6 0.01001 0.01592 -0.00663

O25 moved by 0.00750 0.01299 0.00000
B1 0.00200 -0.00473 0.00236
B2 -0.00169 -0.00779 0.00081
B3 -0.00024 -0.00140 0.00056
B4 0.00189 -0.00027 -0.00216
B5 0.00768 -0.00687 -0.00743
B6 -0.00990 -0.01200 0.00080
B7 0.00121 0.00125 0.00029
B8 0.00143 0.01126 0.00470
B9 -0.00615 0.00063 0.00097
B10 0.30085 0.20607 -0.00345
B11 0.00010 0.00094 -0.00081
B12 -0.00429 -0.00428 -0.00311
O1 0.00713 0.00454 -0.00078
O2 -0.00158 -0.00055 0.00021
O3 -0.00107 0.00143 0.00078
O4 0.00334 0.00012 -0.01096
O5 -0.00619 0.00883 -0.00001
O6 0.00091 0.00170 -0.00137
O7 -0.00148 0.00546 -0.00945
O8 0.00105 0.00196 -0.00038
O9 -0.01239 0.00602 -0.00083
O10 0.00005 -0.00223 -0.00015
O11 -0.00024 0.00500 -0.00361
O12 -0.00244 0.00013 -0.00024
O13 0.00746 0.00628 -0.00031
O14 -0.00134 0.00033 -0.00048
O15 0.00804 0.00789 0.01713
O16 0.00067 0.00222 0.00468
O17 0.02810 0.00539 -0.00353
O18 0.00066 0.00096 -0.00119
O19 -0.00116 0.00523 0.00076
O20 0.00065 -0.00185 0.00235
O21 0.01145 0.02229 0.00163
O22 0.00078 -0.00097 -0.00124
O23 -0.01051 -0.00255 0.00397
O24 0.00249 -0.00207 0.00043
O25 -0.44542 -0.35976 0.02247
O26 -0.00202 -0.00025 -0.00144
O27 0.00426 -0.00330 -0.00493
O28 -0.00173 0.00250 0.00094
O29 0.06033 0.09255 -0.00322
O30 0.00152 0.00037 0.00160
O31 0.00414 0.00065 -0.00235
O32 -0.00588 -0.00431 0.00617
O33 0.04895 -0.02334 -0.00085
O34 0.00054 0.00012 0.00080
O35 0.00136 -0.00194 0.00152
O36 0.00291 0.00301 0.00434
Mg1 0.00124 -0.00127 0.00280
Mg2 0.00909 0.03360 -0.01765
Mg3 0.00020 -0.00018 -0.00078
Mg4 -0.00064 0.00039 -0.00061
Mg5 -0.01015 0.00106 -0.00319
Mg6 -0.00225 -0.00202 0.00042
Mg7 0.00083 -0.00037 0.00065
Mg8 0.00015 0.00020 -0.00017
Mg9 0.00094 0.00163 -0.00284
Ga1 0.00063 0.00445 0.00458
Ga2 0.00333 0.01006 0.00609
Ga3 0.00642 0.02049 -0.00373
Ga4 0.01448 -0.01296 -0.01255
Ga5 -0.00638 -0.00353 -0.00070
Ga6 -0.01409 -0.01621 0.01170

O25 moved by -0.00750 -0.01299 0.00000
B1 -0.00185 0.00484 -0.00242
B2 0.00151 0.00803 -0.00029
B3 0.00041 0.00186 -0.00056
B4 -0.00213 -0.00016 0.00154
B5 -0.00801 0.00655 0.00795
B6 0.00992 0.01156 0.00022
B7 -0.00090 -0.00092 -0.00023
B8 -0.00137 -0.01175 -0.00504
B9 0.00600 -0.00115 -0.00056
B10 -0.27025 -0.19423 0.00491
B11 -0.00016 -0.00082 0.00090
B12 0.00463 0.00446 0.00247
O1 -0.00469 -0.00225 -0.00051
O2 -0.00117 0.00082 -0.00102
O3 0.00335 -0.00225 0.00015
O4 -0.00485 0.00262 0.01275
O5 0.00742 -0.01147 -0.00148
O6 0.00050 0.00050 0.00080
O7 0.00414 -0.00144 0.00737
O8 -0.00245 -0.00474 0.00215
O9 0.00984 -0.00394 0.00052
O10 0.00128 -0.00056 -0.00087
O11 -0.00261 -0.00508 0.00306
O12 0.00538 0.00023 0.00218
O13 -0.00413 -0.00552 0.00047
O14 -0.00152 -0.00093 -0.00083
O15 -0.00607 -0.00968 -0.01784
O16 -0.00284 0.00045 -0.00269
O17 -0.02781 -0.00738 0.00212
O18 0.00059 0.00160 0.00025
O19 0.00061 -0.00245 0.00010
O20 -0.00178 -0.00106 -0.00067
O21 -0.01353 -0.02240 -0.00340
O22 0.00090 -0.00163 -0.00006
O23 0.00660 0.00202 -0.00508
O24 0.00055 0.00279 0.00141
O25 0.41358 0.35124 -0.02755
O26 -0.00058 0.00066 0.00073
O27 -0.00155 0.00024 0.00372
O28 0.00027 0.00061 0.00074
O29 -0.05982 -0.09328 0.00378
O30 0.00031 0.00196 -0.00240
O31 -0.00336 0.00275 0.00166
O32 0.00413 0.00144 -0.00486
O33 -0.05122 0.02356 -0.00093
O34 0.00017 -0.00279 -0.00135
O35 -0.00333 -0.00020 -0.00026
O36 0.00012 -0.00336 -0.00306
Mg1 -0.00140 0.00107 -0.00169
Mg2 -0.00944 -0.03735 0.01831
Mg3 -0.00063 -0.00026 -0.00088
Mg4 0.00126 -0.00033 0.00184
Mg5 0.01066 -0.00135 0.00183
Mg6 0.00200 0.00237 -0.00124
Mg7 -0.00085 0.00102 0.00049
Mg8 -0.00028 0.00047 0.00205
Mg9 -0.00065 -0.00206 0.00173
Ga1 -0.00141 -0.00445 -0.00259
Ga2 -0.00405 -0.01166 -0.00508
Ga3 -0.00829 -0.02349 0.00506
Ga4 -0.01412 0.01374 0.00974
Ga5 0.00671 0.00295 0.00298
Ga6 0.01629 0.01997 -0.01057

O25 moved by 0.00561 0.00324 0.01353
B1 0.00035 0.01173 0.00387
B2 -0.00489 0.00095 0.00006
B3 0.00057 -0.00093 -0.00169
B4 -0.00692 0.00334 -0.00125
B5 0.00665 -0.01208 -0.00374
B6 -0.00333 -0.00900 0.00245
B7 0.00163 -0.00001 -0.00279
B8 0.00959 -0.00036 -0.00154
B9 -0.00497 -0.00121 0.00182
B10 0.15787 0.07417 0.07133
B11 -0.00138 0.00127 -0.00315
B12 -0.00081 -0.00155 -0.00120
O1 0.00476 0.00278 -0.00189
O2 -0.00114 0.00000 0.00346
O3 0.00259 -0.00347 -0.00058
O4 -0.00668 -0.00119 0.00695
O5 0.00049 -0.00462 -0.00415
O6 -0.00025 0.00015 0.00283
O7 -0.00330 -0.01794 0.01427
O8 -0.00064 -0.00206 0.00169
O9 0.00031 -0.00632 -0.00769
O10 -0.00101 -0.00139 0.00272
O11 -0.00355 -0.00042 -0.00291
O12 0.00809 -0.00500 0.00916
O13 0.00505 0.00350 -0.00131
O14 -0.00186 0.00032 0.00101
O15 0.01257 0.01415 0.02233
O16 0.00000 0.00247 0.00333
O17 0.01807 0.00522 -0.00824
O18 0.00006 0.00184 0.00271
O19 -0.00110 0.00736 -0.00068
O20 0.00260 -0.00111 0.00221
O21 0.00283 0.00950 -0.00368
O22 0.00140 -0.00242 0.00199
O23 -0.01444 0.00610 0.01209
O24 -0.00142 0.00109 0.00067
O25 -0.29307 -0.07977 -0.14093
O26 -0.00136 0.00027 0.00235
O27 0.00186 -0.00194 -0.00422
O28 0.00001 0.00025 0.00024
O29 0.02148 0.03920 -0.02339
O30 0.00263 0.00056 0.00346
O31 0.00372 0.00088 -0.00273
O32 -0.00553 0.00656 0.01333
O33 0.04873 -0.00896 -0.02371
O34 0.00046 0.00072 0.00396
O35 0.00198 -0.00135 0.00105
O36 0.00250 0.00151 0.00223
Mg1 0.00045 0.00166 -0.00442
Mg2 0.00600 -0.00896 0.01766
Mg3 0.00073 0.00004 -0.00362
Mg4 0.00040 -0.00056 -0.00337
Mg5 -0.00718 -0.00045 -0.00099
Mg6 0.00050 0.00080 -0.00304
Mg7 -0.00035 0.00002 -0.00178
Mg8 -0.00073 -0.00130 -0.00320
Mg9 -0.00253 -0.00133 -0.00866
Ga1 0.00714 0.00182 -0.00636
Ga2 0.00231 0.00863 0.01351
Ga3 0.03985 -0.01306 0.04607
Ga4 0.00734 -0.00959 0.00117
Ga5 -0.00901 -0.00292 -0.00566
Ga6 -0.00611 -0.00766 0.01057

O25 moved by -0.00561 -0.00324 -0.01353
B1 -0.00023 -0.01185 -0.00406
B2 0.00488 -0.00077 0.00045
B3 -0.00043 0.00141 0.00167
B4 0.00657 -0.00377 0.00071
B5 -0.00709 0.01195 0.00412
B6 0.00323 0.00871 -0.00145
B7 -0.00134 0.00035 0.00285
B8 -0.00941 -0.00005 0.00116
B9 0.00490 0.00069 -0.00144
B10 -0.15297 -0.07150 -0.07293
B11 0.00134 -0.00117 0.00329
B12 0.00121 0.00173 0.00067
O1 -0.00250 -0.00049 0.00060
O2 -0.00161 0.00027 -0.00431
O3 -0.00032 0.00272 0.00155
O4 0.00511 0.00384 -0.00522
O5 0.00060 0.00220 0.00264
O6 0.00167 0.00204 -0.00342
O7 0.00617 0.02253 -0.01673
O8 -0.00079 -0.00072 0.00002
O9 -0.00288 0.00868 0.00751
O10 0.00234 -0.00140 -0.00373
O11 0.00078 0.00033 0.00250
O12 -0.00498 0.00522 -0.00706
O13 -0.00167 -0.00278 0.00148
O14 -0.00099 -0.00092 -0.00232
O15 -0.01092 -0.01645 -0.02357
O16 -0.00218 0.00024 -0.00142
O17 -0.01764 -0.00740 0.00695
O18 0.00119 0.00071 -0.00367
O19 0.00055 -0.00468 0.00161
O20 -0.00371 -0.00179 -0.00058
O21 -0.00466 -0.00948 0.00195
O22 0.00026 -0.00017 -0.00332
O23 0.01087 -0.00694 -0.01357
O24 0.00442 -0.00038 0.00116
O25 0.29470 0.07703 0.14647
O26 -0.00124 0.00013 -0.00304
O27 0.00084 -0.00107 0.00311
O28 -0.00145 0.00288 0.00141
O29 -0.02319 -0.04300 0.02346
O30 -0.00080 0.00179 -0.00430
O31 -0.00298 0.00253 0.00210
O32 0.00371 -0.00913 -0.01165
O33 -0.05142 0.00958 0.02140
O34 0.00026 -0.00342 -0.00455
O35 -0.00397 -0.00081 0.00026
O36 0.00055 -0.00189 -0.00107
Mg1 -0.00060 -0.00184 0.00556
Mg2 -0.00660 0.00814 -0.01946
Mg3 -0.00114 -0.00049 0.00199
Mg4 0.00023 0.00062 0.00464
Mg5 0.00781 0.00018 -0.00028
Mg6 -0.00074 -0.00043 0.00225
Mg7 0.00035 0.00063 0.00291
Mg8 0.00058 0.00193 0.00509
Mg9 0.00275 0.00088 0.00751
Ga1 -0.00806 -0.00185 0.00839
Ga2 -0.00304 -0.01036 -0.01277
Ga3 -0.04698 0.01279 -0.04791
Ga4 -0.00734 0.01033 -0.00374
Ga5 0.00948 0.00238 0.00794
Ga6 0.00854 0.01153 -0.00984

O26 moved by 0.01500 0.00000 0.00000
B1 0.01491 0.00173 -0.00169
B2 -0.00046 0.00035 0.00013
B3 -0.00657 0.02292 -0.00053
B4 -0.00830 0.00328 0.00086
B5 -0.00852 0.00019 0.00164
B6 -0.00016 -0.00143 -0.00092
B7 0.25536 -0.07033 -0.00407
B8 0.00572 0.00531 -0.00589
B9 0.00076 -0.00370 0.00148
B10 0.00070 0.00092 0.00150
B11 -0.01548 -0.00818 -0.00065
B12 -0.00042 -0.00269 0.00016
O1 0.00159 0.00113 -0.00052
O2 0.00901 -0.00213 -0.00038
O3 -0.00431 0.00433 -0.00772
O4 -0.00253 0.00395 0.01288
O5 0.00078 -0.00159 -0.00181
O6 0.00412 -0.01540 0.00056
O7 -0.00060 0.00049 -0.00087
O8 -0.00083 -0.00099 0.00100
O9 -0.00155 0.00135 0.00002
O10 0.02630 -0.06364 -0.00427
O11 0.00007 -0.01022 0.01445
O12 0.00782 -0.00566 -0.00760
O13 0.00108 0.00043 0.00045
O14 0.00772 -0.00472 -0.00126
O15 0.00530 -0.00028 0.00234
O16 0.00168 0.00344 -0.00117
O17 0.00052 -0.00042 0.00069
O18 0.10808 0.01374 0.00662
O19 0.00432 0.00242 -0.00107
O20 0.00565 -0.00014 0.00157
O21 -0.00040 0.00104 0.00054
O22 0.00266 0.01309 -0.00116
O23 0.00127 -0.00007 -0.00546
O24 0.00160 -0.00119 0.00648
O25 -0.00009 0.00046 -0.00070
O26 -0.48881 0.10457 -0.00637
O27 0.00042 -0.00339 -0.00342
O28 0.00038 -0.00210 0.00199
O29 -0.00131 -0.00312 0.00146
O30 0.02614 0.03365 -0.00156
O31 -0.00621 0.00651 0.00428
O32 -0.00799 -0.00255 -0.00002
O33 -0.00170 0.00039 -0.00136
O34 0.05239 -0.01820 -0.00336
O35 -0.00101 0.00051 0.00133
O36 0.00118 0.00134 -0.00001
Mg1 0.01672 0.00235 0.00183
Mg2 0.00263 -0.00100 -0.00109
Mg3 -0.00467 0.00710 -0.00518
Mg4 -0.01874 0.00171 -0.00315
Mg5 -0.00206 -0.00049 -0.00165
Mg6 -0.00407 -0.01132 -0.00774
Mg7 -0.00348 -0.01113 0.00859
Mg8 0.01011 0.00043 -0.00035
Mg9 0.00931 -0.00423 0.00403
Ga1 -0.00954 0.01312 0.00991
Ga2 0.00275 0.00141 0.00354
Ga3 -0.00087 -0.00265 -0.00141
Ga4 0.00119 0.00124 -0.00218
Ga5 0.01493 -0.00552 -0.00142
Ga6 -0.00446 0.00358 -0.00229

O26 moved by -0.01500 0.00000 0.00000
B1 -0.01480 -0.00191 0.00164
B2 0.00049 -0.00012 0.00040
B3 0.00687 -0.02228 0.00051
B4 0.00814 -0.00371 -0.00142
B5 0.00828 -0.00048 -0.00134
B6 0.00005 0.00115 0.00193
B7 -0.28480 0.08528 0.00575
B8 -0.00581 -0.00566 0.00553
B9 -0.00084 0.00335 -0.00114
B10 -0.00085 -0.00084 -0.00041
B11 0.01550 0.00826 0.00076
B12 0.00080 0.00283 -0.00071
O1 0.00069 0.00116 -0.00078
O2 -0.01181 0.00246 -0.00045
O3 0.00670 -0.00508 0.00857
O4 0.00126 -0.00129 -0.01106
O5 0.00034 -0.00094 0.00030
O6 -0.00281 0.01759 -0.00115
O7 0.00338 0.00383 -0.00133
O8 -0.00059 -0.00175 0.00074
O9 -0.00111 0.00105 -0.00023
O10 -0.02487 0.06178 0.00325
O11 -0.00291 0.01009 -0.01483
O12 -0.00494 0.00600 0.00956
O13 0.00230 0.00029 -0.00030
O14 -0.01060 0.00399 -0.00006
O15 -0.00334 -0.00159 -0.00289
O16 -0.00388 -0.00071 0.00308
O17 0.00007 -0.00174 -0.00209
O18 -0.11049 -0.01168 -0.00768
O19 -0.00494 0.00030 0.00207
O20 -0.00684 -0.00281 0.00000
O21 -0.00143 -0.00097 -0.00232
O22 -0.00090 -0.01562 -0.00017
O23 -0.00513 -0.00060 0.00434
O24 0.00152 0.00188 -0.00472
O25 0.00109 0.00144 -0.00128
O26 0.51422 -0.12090 0.00256
O27 0.00231 0.00037 0.00233
O28 -0.00184 0.00522 -0.00034
O29 -0.00035 -0.00076 -0.00089
O30 -0.02416 -0.03081 0.00068
O31 0.00698 -0.00335 -0.00511
O32 0.00635 -0.00040 0.00171
O33 -0.00084 0.00042 -0.00031
O34 -0.05032 0.01513 0.00273
O35 -0.00102 -0.00269 -0.00005
O36 0.00186 -0.00173 0.00118
Mg1 -0.01690 -0.00233 -0.00051
Mg2 -0.00305 0.00038 -0.00071
Mg3 0.00429 -0.00760 0.00358
Mg4 0.01949 -0.00176 0.00453
Mg5 0.00265 0.00019 0.00034
Mg6 0.00373 0.01184 0.00710
Mg7 0.00340 0.01195 -0.00761
Mg8 -0.01031 0.00034 0.00227
Mg9 -0.00784 0.00425 -0.00635
Ga1 0.00873 -0.01325 -0.00797
Ga2 -0.00363 -0.00306 -0.00262
Ga3 -0.00108 -0.00021 0.00259
Ga4 -0.00116 -0.00044 -0.00055
Ga5 -0.01221 0.00595 0.00617
Ga6 0.00696 0.00024 0.00313

O26 moved by 0.00750 0.01299 0.00000
B1 0.00716 -0.00358 0.00294
B2 -0.00042 -0.00083 0.00041
B3 0.00138 0.00792 -0.00011
B4 -0.00023 -0.00186 0.00003
B5 -0.00294 0.00227 0.00127
B6 -0.00069 0.00020 -0.00073
B7 0.06086 0.06981 0.00633
B8 0.00457 0.01297 -0.00259
B9 -0.00103 -0.00829 -0.00009
B10 0.00096 0.00032 0.00088
B11 -0.01240 -0.01582 -0.00043
B12 -0.00213 -0.00309 0.00042
O1 0.00156 0.00165 -0.00018
O2 0.00118 0.00142 -0.00061
O3 0.00106 0.00179 -0.01067
O4 0.00315 -0.00133 0.01575
O5 0.00087 -0.00118 -0.00124
O6 -0.00470 0.00566 -0.00128
O7 0.00040 0.00381 -0.00124
O8 0.00014 0.00137 0.00195
O9 -0.00175 0.00196 -0.00102
O10 -0.04114 0.01982 0.00098
O11 -0.00420 -0.00275 0.00036
O12 -0.00074 -0.00055 0.00137
O13 0.00139 -0.00022 0.00010
O14 0.00133 0.00044 -0.00103
O15 0.00356 -0.00152 0.00152
O16 0.00097 0.00239 -0.00100
O17 0.00101 -0.00136 0.00128
O18 0.06884 -0.01031 0.00324
O19 0.00149 0.00097 -0.00066
O20 0.00144 -0.00078 0.00159
O21 -0.00057 0.00023 -0.00030
O22 0.00700 0.02102 -0.00123
O23 -0.00218 -0.00251 -0.00092
O24 0.00127 -0.00316 0.00190
O25 -0.00008 0.00042 -0.00060
O26 -0.15646 -0.18435 -0.04267
O27 -0.00029 0.00120 -0.00033
O28 -0.00123 0.00323 0.00056
O29 -0.00096 -0.00178 0.00002
O30 0.03961 0.04005 -0.00058
O31 -0.00349 0.01013 0.01370
O32 -0.00630 -0.00144 -0.00942
O33 -0.00224 0.00060 0.00022
O34 0.01441 -0.01077 -0.00164
O35 0.00114 0.00181 0.00131
O36 0.00263 0.00189 -0.00007
Mg1 0.00780 0.03528 0.01620
Mg2 0.00129 -0.00114 -0.00318
Mg3 0.00153 -0.00145 0.00150
Mg4 -0.00766 0.00403 -0.00149
Mg5 -0.00080 0.00020 -0.00164
Mg6 -0.00483 -0.00676 -0.00483
Mg7 -0.00483 -0.00670 0.00597
Mg8 0.00217 -0.01037 0.00604
Mg9 0.00643 0.01172 -0.00163
Ga1 0.00340 -0.00298 -0.00247
Ga2 0.00230 0.00514 0.00026
Ga3 -0.00228 -0.00259 -0.00094
Ga4 0.00024 -0.00153 0.00018
Ga5 0.01130 0.01900 0.00884
Ga6 0.00076 0.00028 -0.00030

O26 moved by -0.00750 -0.01299 0.00000
B1 -0.00706 0.00348 -0.00311
B2 0.00047 0.00106 0.00012
B3 -0.00122 -0.00736 0.00010
B4 -0.00006 0.00143 -0.00061
B5 0.00259 -0.00251 -0.00090
B6 0.00058 -0.00047 0.00175
B7 -0.05857 -0.07012 -0.00628
B8 -0.00444 -0.01344 0.00207
B9 0.00100 0.00781 0.00048
B10 -0.00112 -0.00023 0.00023
B11 0.01219 0.01600 0.00052
B12 0.00252 0.00327 -0.00093
O1 0.00070 0.00064 -0.00112
O2 -0.00378 -0.00118 -0.00021
O3 0.00118 -0.00251 0.01170
O4 -0.00469 0.00408 -0.01414
O5 0.00024 -0.00134 -0.00027
O6 0.00615 -0.00351 0.00070
O7 0.00241 0.00048 -0.00096
O8 -0.00156 -0.00416 -0.00023
O9 -0.00093 0.00044 0.00081
O10 0.04225 -0.02290 -0.00205
O11 0.00143 0.00265 -0.00077
O12 0.00374 0.00087 0.00058
O13 0.00200 0.00094 0.00007
O14 -0.00419 -0.00105 -0.00028
O15 -0.00153 -0.00038 -0.00206
O16 -0.00314 0.00030 0.00291
O17 -0.00042 -0.00079 -0.00267
O18 -0.06853 0.01335 -0.00413
O19 -0.00204 0.00177 0.00155
O20 -0.00255 -0.00213 0.00007
O21 -0.00125 -0.00017 -0.00149
O22 -0.00542 -0.02378 -0.00012
O23 -0.00166 0.00184 -0.00030
O24 0.00175 0.00388 -0.00002
O25 0.00109 0.00148 -0.00141
O26 0.14963 0.18706 0.04310
O27 0.00296 -0.00423 -0.00085
O28 -0.00022 -0.00012 0.00113
O29 -0.00068 -0.00210 0.00053
O30 -0.03667 -0.03657 -0.00025
O31 0.00414 -0.00673 -0.01421
O32 0.00452 -0.00138 0.01085
O33 -0.00031 0.00021 -0.00188
O34 -0.01341 0.00800 0.00107
O35 -0.00319 -0.00396 -0.00003
O36 0.00038 -0.00227 0.00122
Mg1 -0.00748 -0.03831 -0.01696
Mg2 -0.00172 0.00053 0.00141
Mg3 -0.00203 0.00104 -0.00319
Mg4 0.00818 -0.00392 0.00272
Mg5 0.00138 -0.00049 0.00030
Mg6 0.00463 0.00705 0.00404
Mg7 0.00486 0.00727 -0.00485
Mg8 -0.00215 0.01095 -0.00414
Mg9 -0.00559 -0.01210 -0.00010
Ga1 -0.00445 0.00305 0.00458
Ga2 -0.00309 -0.00681 0.00070
Ga3 0.00032 -0.00025 0.00213
Ga4 -0.00020 0.00229 -0.00289
Ga5 -0.00960 -0.01951 -0.00518
Ga6 0.00167 0.00356 0.00117

O26 moved by 0.00561 0.00324 0.01353
B1 0.00585 0.00880 -0.00086
B2 -0.00054 0.00076 -0.00159
B3 -0.00101 0.00863 0.00220
B4 0.00429 -0.00185 -0.00001
B5 -0.00349 0.00115 0.00090
B6 -0.00178 -0.00150 -0.00302
B7 0.07474 0.00928 0.07813
B8 -0.00724 0.01224 -0.00530
B9 -0.00135 -0.01628 0.00227
B10 0.00254 0.00064 -0.00078
B11 -0.00855 -0.00745 -0.00051
B12 -0.00109 -0.00166 -0.00032
O1 0.00186 0.00111 0.00123
O2 0.00218 -0.00030 -0.00198
O3 -0.00510 -0.00544 0.00776
O4 0.01156 0.00483 0.02550
O5 -0.00037 -0.00122 0.00167
O6 -0.00029 -0.00167 -0.00413
O7 0.00046 -0.00245 -0.00159
O8 -0.00029 0.00141 0.00161
O9 0.00000 0.00066 0.00398
O10 -0.00361 -0.01078 -0.02353
O11 0.00555 -0.01192 0.01528
O12 -0.00639 0.00362 0.00441
O13 0.00231 -0.00029 0.00372
O14 0.00212 -0.00141 -0.00233
O15 0.00425 -0.00046 0.00117
O16 -0.00078 0.00141 0.00015
O17 0.00170 -0.00064 0.00379
O18 0.05002 0.00122 -0.01967
O19 0.00200 0.00184 -0.00072
O20 0.00005 -0.00136 0.00075
O21 0.00030 0.00162 0.00273
O22 0.00350 0.01000 -0.00427
O23 -0.00227 -0.00044 -0.00276
O24 0.00620 -0.00357 0.00125
O25 -0.00061 0.00004 0.00236
O26 -0.17178 -0.05994 -0.15960
O27 -0.00158 0.00132 -0.00204
O28 -0.00131 0.00133 0.00099
O29 -0.00266 -0.00327 0.00434
O30 0.01826 0.02121 -0.00947
O31 -0.00436 0.02519 0.02269
O32 -0.00165 -0.01423 0.01492
O33 -0.00338 0.00149 0.00222
O34 0.01708 -0.00901 -0.00995
O35 0.00217 0.00283 0.00101
O36 0.00120 0.00022 0.00034
Mg1 0.00624 0.02160 0.02722
Mg2 0.00211 -0.00344 -0.00779
Mg3 -0.00087 0.00121 0.00163
Mg4 -0.00739 0.00154 0.00123
Mg5 -0.00133 -0.00030 -0.00483
Mg6 -0.00642 -0.00688 -0.00022
Mg7 0.00077 -0.00416 0.00794
Mg8 0.00292 0.00285 0.00671
Mg9 0.01042 0.00414 0.00989
Ga1 -0.00191 0.00373 0.00773
Ga2 0.00644 0.00037 -0.00836
Ga3 -0.00236 -0.00145 -0.00551
Ga4 0.00180 0.00585 -0.01025
Ga5 0.00563 0.00646 0.02856
Ga6 -0.00472 0.00271 -0.00690

O26 moved by -0.00561 -0.00324 -0.01353
B1 -0.00565 -0.00881 0.00076
B2 0.00061 -0.00055 0.00211
B3 0.00117 -0.00815 -0.00219
B4 -0.00459 0.00141 -0.00060
B5 0.00316 -0.00139 -0.00051
B6 0.00168 0.00123 0.00402
B7 -0.07297 -0.00895 -0.07680
B8 0.00743 -0.01283 0.00483
B9 0.00126 0.01560 -0.00180
B10 -0.00270 -0.00054 0.00189
B11 0.00849 0.00756 0.00061
B12 0.00147 0.00186 -0.00025
O1 0.00040 0.00119 -0.00253
O2 -0.00486 0.00055 0.00115
O3 0.00727 0.00457 -0.00677
O4 -0.01346 -0.00236 -0.02450
O5 0.00147 -0.00129 -0.00319
O6 0.00169 0.00384 0.00353
O7 0.00233 0.00668 -0.00066
O8 -0.00112 -0.00422 0.00016
O9 -0.00269 0.00174 -0.00420
O10 0.00545 0.00747 0.02238
O11 -0.00813 0.01152 -0.01536
O12 0.00942 -0.00332 -0.00243
O13 0.00107 0.00099 -0.00352
O14 -0.00498 0.00082 0.00101
O15 -0.00224 -0.00145 -0.00178
O16 -0.00140 0.00128 0.00182
O17 -0.00110 -0.00150 -0.00518
O18 -0.04876 0.00128 0.01934
O19 -0.00254 0.00091 0.00159
O20 -0.00117 -0.00154 0.00095
O21 -0.00211 -0.00156 -0.00451
O22 -0.00181 -0.01253 0.00298
O23 -0.00160 -0.00022 0.00151
O24 -0.00321 0.00430 0.00069
O25 0.00162 0.00185 -0.00438
O26 0.16282 0.06121 0.15455
O27 0.00423 -0.00430 0.00083
O28 -0.00015 0.00181 0.00073
O29 0.00102 -0.00062 -0.00376
O30 -0.01637 -0.01869 0.00841
O31 0.00495 -0.02122 -0.02268
O32 -0.00003 0.01169 -0.01368
O33 0.00081 -0.00068 -0.00386
O34 -0.01624 0.00627 0.00927
O35 -0.00415 -0.00493 0.00022
O36 0.00184 -0.00060 0.00088
Mg1 -0.00606 -0.02390 -0.02694
Mg2 -0.00259 0.00286 0.00603
Mg3 0.00041 -0.00163 -0.00339
Mg4 0.00797 -0.00146 -0.00006
Mg5 0.00193 0.00000 0.00346
Mg6 0.00622 0.00721 -0.00069
Mg7 -0.00080 0.00475 -0.00669
Mg8 -0.00300 -0.00213 -0.00493
Mg9 -0.00989 -0.00451 -0.01120
Ga1 0.00096 -0.00366 -0.00549
Ga2 -0.00715 -0.00200 0.00926
Ga3 0.00038 -0.00140 0.00674
Ga4 -0.00177 -0.00515 0.00751
Ga5 -0.00129 -0.00552 -0.02242
Ga6 0.00707 0.00112 0.00774

O27 moved by 0.01500 0.00000 0.00000
B1 -0.00796 0.01015 0.00062
B2 -0.00490 -0.00582 -0.00200
B3 0.01459 0.00636 -0.00314
B4 0.00189 -0.00050 -0.00086
B5 -0.01287 -0.00339 -0.00005
B6 -0.00133 0.00617 -0.00013
B7 0.00189 -0.00430 0.00232
B8 -0.00112 -0.00085 -0.00128
B9 0.27421 -0.11662 0.01371
B10 -0.00077 -0.00763 0.00594
B11 -0.00756 0.00076 0.00293
B12 0.00056 0.00020 -0.00017
O1 0.00500 0.00672 0.00865
O2 0.00298 0.00079 0.00125
O3 0.00744 -0.00545 -0.00078
O4 -0.00019 0.00151 0.00118
O5 0.00158 0.00276 -0.00156
O6 0.00282 -0.00852 0.01845
O7 0.03371 -0.00320 -0.00741
O8 -0.00005 -0.00093 0.00222
O9 0.00440 0.00326 0.00369
O10 -0.00366 0.00574 0.00407
O11 0.00957 -0.02035 0.00297
O12 0.00102 -0.00036 0.00264
O13 0.00158 -0.00299 0.00172
O14 -0.00704 0.00328 -0.00686
O15 0.00898 -0.00591 -0.00134
O16 -0.00140 0.00113 0.00074
O17 0.00047 -0.00635 0.00448
O18 0.00110 0.00324 -0.00024
O19 0.00157 0.01426 -0.00012
O20 -0.00159 -0.00137 0.00073
O21 -0.00043 -0.00214 -0.00143
O22 0.00423 -0.00045 -0.00303
O23 0.01020 0.01644 -0.00290
O24 0.00205 0.00062 0.00256
O25 0.00279 0.00301 -0.00184
O26 -0.00225 -0.00112 -0.00287
O27 -0.50715 0.14568 -0.05539
O28 -0.00176 0.00198 0.00255
O29 0.00711 -0.00358 -0.01358
O30 0.00323 0.00029 -0.00462
O31 0.00946 -0.05273 -0.00296
O32 0.00001 -0.00103 0.00051
O33 -0.00758 0.00582 -0.00511
O34 -0.00160 -0.00451 0.00002
O35 0.11482 -0.00787 0.01393
O36 0.00131 -0.00090 -0.00063
Mg1 -0.00394 0.00129 -0.00118
Mg2 -0.00081 -0.00143 -0.00164
Mg3 -0.00080 -0.00230 -0.00453
Mg4 0.00024 -0.00052 -0.00009
Mg5 0.00297 0.00096 -0.00430
Mg6 -0.00030 -0.00018 -0.00004
Mg7 -0.00429 -0.01201 0.00799
Mg8 0.00257 0.00089 0.00311
Mg9 0.00003 0.00104 0.00033
Ga1 0.04816 0.01209 0.02233
Ga2 0.01107 0.00125 -0.00251
Ga3 -0.02793 0.00214 -0.00997
Ga4 -0.00517 0.00367 -0.00099
Ga5 -0.00720 0.01482 0.00707
Ga6 0.02605 0.00698 0.00680

O27 moved by -0.01500 0.00000 0.00000
B1 0.00793 -0.01047 -0.00076
B2 0.00516 0.00606 0.00245
B3 -0.01458 -0.00585 0.00298
B4 -0.00218 0.00005 0.00028
B5 0.01249 0.00339 0.00042
B6 0.00117 -0.00637 0.00114
B7 -0.00156 0.00459 -0.00222
B8 0.00127 0.00039 0.00083
B9 -0.25037 0.09858 -0.01230
B10 0.00050 0.00769 -0.00498
B11 0.00748 -0.00060 -0.00272
B12 -0.00018 0.00000 -0.00037
O1 -0.00304 -0.00447 -0.01005
O2 -0.00568 -0.00053 -0.00208
O3 -0.00515 0.00476 0.00172
O4 -0.00132 0.00118 0.00054
O5 -0.00052 -0.00529 0.00006
O6 -0.00132 0.01090 -0.01931
O7 -0.03159 0.00774 0.00527
O8 -0.00138 -0.00186 -0.00050
O9 -0.00712 -0.00077 -0.00378
O10 0.00502 -0.00846 -0.00505
O11 -0.01225 0.02051 -0.00337
O12 0.00198 0.00069 -0.00068
O13 0.00181 0.00368 -0.00152
O14 0.00409 -0.00391 0.00570
O15 -0.00687 0.00386 0.00075
O16 -0.00078 0.00156 0.00118
O17 0.00010 0.00412 -0.00581
O18 0.00013 -0.00067 -0.00071
O19 -0.00228 -0.01184 0.00106
O20 0.00046 -0.00154 0.00094
O21 -0.00135 0.00214 -0.00038
O22 -0.00256 -0.00212 0.00163
O23 -0.01415 -0.01748 0.00175
O24 0.00096 0.00010 -0.00070
O25 -0.00171 -0.00110 -0.00012
O26 -0.00036 0.00153 0.00215
O27 0.48892 -0.12837 0.05711
O28 0.00031 0.00117 -0.00085
O29 -0.00865 -0.00020 0.01421
O30 -0.00141 0.00201 0.00377
O31 -0.00908 0.05575 0.00240
O32 -0.00172 -0.00173 0.00092
O33 0.00518 -0.00489 0.00332
O34 0.00234 0.00182 -0.00056
O35 -0.11327 0.00547 -0.01242
O36 0.00173 0.00052 0.00182
Mg1 0.00377 -0.00148 0.00232
Mg2 0.00037 0.00085 -0.00012
Mg3 0.00037 0.00186 0.00289
Mg4 0.00039 0.00060 0.00134
Mg5 -0.00234 -0.00130 0.00297
Mg6 0.00010 0.00054 -0.00077
Mg7 0.00441 0.01251 -0.00678
Mg8 -0.00269 -0.00028 -0.00124
Mg9 0.00021 -0.00148 -0.00142
Ga1 -0.05405 -0.01480 -0.02435
Ga2 -0.01180 -0.00295 0.00334
Ga3 0.02583 -0.00480 0.01093
Ga4 0.00513 -0.00292 -0.00171
Ga5 0.00754 -0.01528 -0.00479
Ga6 -0.02382 -0.00284 -0.00576

O27 moved by 0.00750 0.01299 0.00000
B1 0.00484 0.00669 0.00004
B2 -0.00929 -0.00708 0.00043
B3 0.00783 -0.00032 0.00493
B4 0.00085 -0.00099 0.00040
B5 -0.01075 -0.01661 -0.00001
B6 0.00292 -0.00050 0.00156
B7 -0.00051 -0.00978 -0.00059
B8 -0.00026 -0.00043 -0.00142
B9 0.03934 0.08009 0.01611
B10 -0.00544 0.00696 0.00316
B11 -0.00203 0.00220 0.00124
B12 0.00057 0.00048 -0.00169
O1 0.01411 0.00658 0.01314
O2 0.00115 -0.00033 0.00088
O3 0.00079 0.00056 -0.00001
O4 -0.00052 0.00168 0.00148
O5 0.00307 0.00430 -0.00155
O6 -0.00209 -0.00422 0.00143
O7 0.01097 -0.00249 -0.00369
O8 -0.00063 -0.00109 0.00229
O9 0.00315 0.00138 0.00084
O10 -0.00076 0.00897 0.01221
O11 -0.01207 0.00786 -0.00371
O12 0.00128 0.00063 0.00102
O13 0.00022 0.00165 -0.00122
O14 -0.00022 0.00154 -0.01107
O15 0.00153 -0.00004 -0.00119
O16 -0.00133 0.00068 0.00186
O17 -0.00102 -0.00301 -0.00014
O18 0.00351 0.00532 -0.00030
O19 0.01034 0.03682 -0.00145
O20 -0.00108 -0.00091 -0.00019
O21 -0.00271 0.00191 0.00029
O22 0.00229 -0.00185 -0.00129
O23 0.02063 0.02356 -0.00345
O24 0.00240 0.00036 0.00319
O25 0.00219 -0.00012 -0.00158
O26 -0.00339 0.00320 0.00091
O27 -0.12608 -0.20475 -0.06220
O28 -0.00114 0.00141 0.00141
O29 -0.00401 -0.00600 0.00281
O30 -0.00008 -0.00054 -0.00018
O31 -0.04231 0.04284 0.00175
O32 -0.00123 -0.00182 0.00266
O33 0.00122 0.00333 -0.01512
O34 -0.00135 -0.00080 -0.00129
O35 0.05241 -0.02243 0.00562
O36 0.00141 -0.00043 0.00081
Mg1 -0.00069 -0.00093 -0.00041
Mg2 -0.00091 -0.00216 -0.00184
Mg3 -0.00159 0.00093 -0.00406
Mg4 -0.00087 -0.00107 -0.00014
Mg5 0.00236 0.00353 -0.00220
Mg6 -0.00135 -0.00094 -0.00015
Mg7 -0.00762 -0.00471 0.00570
Mg8 0.00227 0.00370 -0.00050
Mg9 0.00110 -0.00003 -0.00114
Ga1 0.03666 0.03560 0.02611
Ga2 -0.00190 -0.01183 0.00855
Ga3 -0.01005 0.00195 -0.00291
Ga4 -0.00042 -0.00071 -0.00327
Ga5 0.00896 -0.00614 -0.00186
Ga6 0.01532 0.01836 0.00898

O27 moved by -0.00750 -0.01299 0.00000
B1 -0.00469 -0.00679 -0.00019
B2 0.00931 0.00733 0.00012
B3 -0.00770 0.00079 -0.00489
B4 -0.00114 0.00054 -0.00098
B5 0.01063 0.01629 0.00039
B6 -0.00300 0.00018 -0.00054
B7 0.00075 0.01015 0.00063
B8 0.00040 -0.00001 0.00099
B9 -0.04178 -0.07893 -0.01575
B10 0.00523 -0.00684 -0.00209
B11 0.00204 -0.00208 -0.00114
B12 -0.00017 -0.00029 0.00113
O1 -0.01170 -0.00431 -0.01421
O2 -0.00392 0.00062 -0.00170
O3 0.00150 -0.00132 0.00095
O4 -0.00099 0.00100 0.00024
O5 -0.00195 -0.00682 0.00006
O6 0.00351 0.00646 -0.00208
O7 -0.00833 0.00681 0.00150
O8 -0.00080 -0.00169 -0.00055
O9 -0.00583 0.00099 -0.00110
O10 0.00218 -0.01189 -0.01344
O11 0.00920 -0.00785 0.00325
O12 0.00171 -0.00030 0.00096
O13 0.00316 -0.00090 0.00137
O14 -0.00258 -0.00219 0.00964
O15 0.00041 -0.00177 0.00063
O16 -0.00086 0.00202 0.00009
O17 0.00160 0.00089 -0.00129
O18 -0.00225 -0.00278 -0.00066
O19 -0.01065 -0.03334 0.00233
O20 -0.00004 -0.00200 0.00185
O21 0.00087 -0.00185 -0.00208
O22 -0.00064 -0.00075 -0.00001
O23 -0.02491 -0.02480 0.00232
O24 0.00061 0.00035 -0.00134
O25 -0.00117 0.00202 -0.00042
O26 0.00082 -0.00279 -0.00158
O27 0.13465 0.19960 0.06215
O28 -0.00030 0.00173 0.00026
O29 0.00235 0.00210 -0.00222
O30 0.00189 0.00287 -0.00060
O31 0.04368 -0.03958 -0.00233
O32 -0.00047 -0.00094 -0.00125
O33 -0.00366 -0.00253 0.01361
O34 0.00205 -0.00187 0.00072
O35 -0.05426 0.01983 -0.00447
O36 0.00163 0.00005 0.00038
Mg1 0.00053 0.00074 0.00153
Mg2 0.00048 0.00155 0.00006
Mg3 0.00118 -0.00138 0.00241
Mg4 0.00152 0.00113 0.00140
Mg5 -0.00176 -0.00381 0.00090
Mg6 0.00111 0.00132 -0.00066
Mg7 0.00755 0.00548 -0.00456
Mg8 -0.00243 -0.00306 0.00234
Mg9 -0.00086 -0.00042 0.00002
Ga1 -0.04145 -0.03655 -0.02712
Ga2 0.00090 0.01011 -0.00763
Ga3 0.00829 -0.00487 0.00420
Ga4 0.00044 0.00143 0.00058
Ga5 -0.00845 0.00547 0.00408
Ga6 -0.01340 -0.01254 -0.00624

O27 moved by 0.00561 0.00324 0.01353
B1 0.00023 0.00651 0.00200
B2 -0.01390 -0.00900 0.00160
B3 0.00716 0.01316 -0.00189
B4 0.00039 0.00065 -0.00371
B5 -0.00807 -0.00859 0.00031
B6 0.00139 0.00070 0.00092
B7 0.00183 -0.01430 0.00209
B8 0.00047 -0.00026 -0.00290
B9 0.08950 -0.00022 0.07680
B10 0.00696 0.00354 0.00221
B11 -0.00379 0.00108 0.00160
B12 0.00011 -0.00102 -0.00301
O1 0.02182 0.01220 0.01814
O2 0.00271 0.00070 0.00077
O3 0.00263 -0.00177 -0.00146
O4 -0.00078 0.00114 0.00282
O5 0.00311 0.00390 -0.00193
O6 0.00850 -0.01171 0.02068
O7 0.01468 -0.00135 -0.00848
O8 0.00045 -0.00018 0.00440
O9 0.00432 0.00090 0.00052
O10 -0.00163 0.01858 0.01642
O11 -0.00337 -0.00176 -0.00611
O12 0.00103 -0.00102 0.00557
O13 0.00120 0.00033 -0.00010
O14 -0.00933 -0.00580 0.00756
O15 0.00306 -0.00203 -0.00235
O16 -0.00107 0.00118 0.00414
O17 0.00026 -0.00306 0.00006
O18 0.00255 0.00530 -0.00062
O19 0.00508 0.01917 -0.00552
O20 -0.00035 -0.00243 0.00400
O21 -0.00202 0.00163 -0.00036
O22 0.00203 -0.00079 -0.00148
O23 0.01029 0.01478 -0.00705
O24 0.00256 0.00060 0.00520
O25 -0.00291 -0.00078 -0.00274
O26 -0.00462 0.00237 -0.00141
O27 -0.20207 -0.05343 -0.17148
O28 -0.00156 0.00177 0.00511
O29 -0.01173 -0.00084 0.01030
O30 0.00087 0.00048 -0.00184
O31 -0.01016 0.00506 -0.01911
O32 -0.00211 -0.00194 0.00501
O33 -0.00766 -0.01066 0.01078
O34 -0.00029 -0.00680 -0.00125
O35 0.04741 -0.00864 -0.01337
O36 0.00106 0.00080 0.00334
Mg1 -0.00419 0.00101 -0.00339
Mg2 0.00002 -0.00132 -0.00433
Mg3 -0.00290 -0.00177 -0.00873
Mg4 -0.00081 0.00042 -0.00238
Mg5 -0.00120 0.00339 -0.00809
Mg6 0.00161 -0.00021 -0.00402
Mg7 -0.00042 -0.00354 0.00888
Mg8 0.00487 -0.00036 -0.00509
Mg9 0.00065 0.00107 -0.00368
Ga1 0.03726 0.02401 0.04336
Ga2 0.00034 0.00083 0.01004
Ga3 -0.01017 0.00042 0.00116
Ga4 0.00265 -0.00314 -0.00844
Ga5 0.00087 0.00201 0.00603
Ga6 0.01522 0.00900 0.02449

O27 moved by -0.00561 -0.00324 -0.01353
B1 -0.00016 -0.00665 -0.00215
B2 0.01382 0.00915 -0.00099
B3 -0.00715 -0.01284 0.00187
B4 -0.00069 -0.00111 0.00313
B5 0.00780 0.00839 0.00007
B6 -0.00149 -0.00099 0.00012
B7 -0.00159 0.01484 -0.00212
B8 -0.00034 -0.00016 0.00248
B9 -0.09053 -0.00007 -0.07755
B10 -0.00717 -0.00343 -0.00108
B11 0.00379 -0.00094 -0.00150
B12 0.00030 0.00121 0.00245
O1 -0.01906 -0.00964 -0.01886
O2 -0.00547 -0.00043 -0.00154
O3 -0.00032 0.00102 0.00239
O4 -0.00074 0.00154 -0.00111
O5 -0.00197 -0.00637 0.00038
O6 -0.00732 0.01428 -0.02185
O7 -0.01205 0.00567 0.00635
O8 -0.00190 -0.00260 -0.00266
O9 -0.00696 0.00146 -0.00080
O10 0.00304 -0.02189 -0.01794
O11 0.00067 0.00169 0.00573
O12 0.00196 0.00137 -0.00362
O13 0.00219 0.00041 0.00024
O14 0.00662 0.00529 -0.00893
O15 -0.00109 0.00017 0.00180
O16 -0.00112 0.00152 -0.00219
O17 0.00034 0.00092 -0.00152
O18 -0.00132 -0.00280 -0.00030
O19 -0.00564 -0.01647 0.00634
O20 -0.00077 -0.00047 -0.00235
O21 0.00018 -0.00159 -0.00147
O22 -0.00038 -0.00182 0.00018
O23 -0.01422 -0.01565 0.00598
O24 0.00044 0.00009 -0.00336
O25 0.00391 0.00267 0.00072
O26 0.00210 -0.00199 0.00078
O27 0.21279 0.05016 0.17389
O28 0.00013 0.00137 -0.00346
O29 0.00997 -0.00301 -0.00966
O30 0.00095 0.00183 0.00108
O31 0.01049 -0.00106 0.01865
O32 0.00042 -0.00082 -0.00361
O33 0.00503 0.01128 -0.01234
O34 0.00101 0.00419 0.00072
O35 -0.04947 0.00644 0.01396
O36 0.00198 -0.00118 -0.00215
Mg1 0.00407 -0.00121 0.00452
Mg2 -0.00044 0.00071 0.00258
Mg3 0.00251 0.00134 0.00712
Mg4 0.00146 -0.00035 0.00362
Mg5 0.00180 -0.00364 0.00676
Mg6 -0.00186 0.00058 0.00322
Mg7 0.00047 0.00426 -0.00783
Mg8 -0.00507 0.00100 0.00698
Mg9 -0.00041 -0.00153 0.00256
Ga1 -0.04446 -0.02689 -0.04476
Ga2 -0.00126 -0.00257 -0.00899
Ga3 0.00835 -0.00327 0.00019
Ga4 -0.00264 0.00384 0.00578
Ga5 -0.00040 -0.00265 -0.00397
Ga6 -0.01312 -0.00262 -0.02197

O28 moved by 0.01500 0.00000 0.00000
B1 0.00001 0.00088 0.00119
B2 0.00081 -0.00755 -0.00293
B3 0.01313 0.00213 0.00234
B4 0.09176 -0.01253 -0.00799
B5 -0.00115 -0.00010 0.00006
B6 -0.00756 -0.00347 0.00069
B7 -0.00093 -0.00091 -0.00032
B8 0.00847 0.00217 -0.00029
B9 0.00085 -0.00094 -0.00014
B10 0.00024 0.00360 -0.00022
B11 -0.00359 0.00062 -0.00059
B12 -0.02005 0.00287 -0.00004
O1 0.00209 0.00267 -0.00032
O2 0.00125 0.00073 -0.00138
O3 0.00038 -0.00054 0.00029
O4 0.00120 -0.00055 0.00123
O5 0.00200 -0.00065 0.01043
O6 0.00016 -0.00196 -0.01283
O7 0.00198 0.00182 -0.00199
O8 0.02196 0.00420 0.00136
O9 -0.00534 0.00202 -0.00098
O10 -0.00113 0.00037 -0.00102
O11 -0.00130 -0.00074 -0.00198
O12 0.02524 -0.06560 -0.00357
O13 0.00733 0.00774 -0.01374
O14 -0.00575 0.00472 0.00981
O15 0.00172 -0.00111 -0.00066
O16 0.00189 -0.00047 0.00124
O17 0.00198 0.00184 -0.00099
O18 0.00183 0.00257 -0.00014
O19 0.00037 0.00182 0.00117
O20 -0.00519 0.04504 0.00411
O21 0.00272 -0.00038 -0.00153
O22 0.00335 -0.00121 0.00015
O23 -0.00172 -0.00052 -0.00025
O24 0.00135 0.00776 0.00119
O25 0.00115 -0.00059 -0.00010
O26 -0.00018 -0.00103 -0.00115
O27 0.00031 -0.00139 -0.00111
O28 -0.24658 0.02964 0.04199
O29 0.00011 -0.00447 -0.00162
O30 0.00247 -0.00009 0.00141
O31 0.00010 0.00239 -0.00130
O32 -0.00189 -0.01912 0.00243
O33 -0.00254 -0.00048 -0.00021
O34 -0.00246 -0.00218 -0.00135
O35 -0.00118 -0.00083 0.00069
O36 0.05479 -0.01371 0.00110
Mg1 -0.00813 0.00058 0.00524
Mg2 -0.00846 0.00062 -0.00630
Mg3 0.04369 0.01694 -0.02165
Mg4 -0.00036 -0.00264 -0.00184
Mg5 -0.00003 -0.00294 0.00102
Mg6 -0.00796 -0.00661 -0.00538
Mg7 -0.00083 -0.00031 -0.00042
Mg8 0.01443 0.00060 0.00253
Mg9 -0.00008 0.00827 0.00134
Ga1 -0.00043 -0.00247 0.00430
Ga2 0.00640 -0.00037 0.00075
Ga3 -0.00265 -0.00188 0.00160
Ga4 0.02071 0.00200 -0.00738
Ga5 0.00002 0.00114 0.00217
Ga6 -0.00076 0.00254 0.00185

O28 moved by -0.01500 0.00000 0.00000
B1 0.00008 -0.00096 -0.00133
B2 -0.00077 0.00773 0.00348
B3 -0.01305 -0.00166 -0.00229
B4 -0.09171 0.00991 0.00733
B5 0.00086 -0.00013 0.00032
B6 0.00749 0.00317 0.00032
B7 0.00124 0.00127 0.00037
B8 -0.00824 -0.00255 -0.00016
B9 -0.00092 0.00044 0.00054
B10 -0.00043 -0.00347 0.00133
B11 0.00355 -0.00049 0.00068
B12 0.02040 -0.00251 -0.00049
O1 0.00019 -0.00038 -0.00100
O2 -0.00400 -0.00048 0.00057
O3 0.00190 -0.00023 0.00064
O4 -0.00272 0.00323 0.00049
O5 -0.00087 -0.00181 -0.01203
O6 0.00129 0.00422 0.01234
O7 0.00082 0.00246 -0.00022
O8 -0.02357 -0.00700 0.00041
O9 0.00263 0.00038 0.00073
O10 0.00245 -0.00317 0.00004
O11 -0.00146 0.00065 0.00153
O12 -0.02231 0.06698 0.00551
O13 -0.00399 -0.00692 0.01377
O14 0.00279 -0.00531 -0.01116
O15 0.00031 -0.00077 0.00011
O16 -0.00403 0.00302 0.00071
O17 -0.00141 -0.00400 -0.00039
O18 -0.00061 -0.00003 -0.00081
O19 -0.00093 0.00091 -0.00028
O20 0.00368 -0.04787 -0.00239
O21 -0.00455 0.00046 -0.00029
O22 -0.00169 -0.00137 -0.00143
O23 -0.00216 -0.00017 -0.00094
O24 0.00162 -0.00709 0.00067
O25 -0.00014 0.00247 -0.00191
O26 -0.00240 0.00143 0.00046
O27 0.00238 -0.00162 -0.00004
O28 0.24551 -0.02119 -0.04179
O29 -0.00177 0.00058 0.00216
O30 -0.00064 0.00240 -0.00219
O31 0.00066 0.00102 0.00066
O32 0.00023 0.01605 -0.00098
O33 0.00001 0.00127 -0.00143
O34 0.00319 -0.00051 0.00076
O35 -0.00085 -0.00131 0.00056
O36 -0.05018 0.01298 0.00012
Mg1 0.00793 -0.00084 -0.00413
Mg2 0.00798 -0.00128 0.00455
Mg3 -0.04680 -0.01962 0.02224
Mg4 0.00100 0.00282 0.00314
Mg5 0.00062 0.00276 -0.00242
Mg6 0.00779 0.00680 0.00455
Mg7 0.00086 0.00096 0.00158
Mg8 -0.01416 -0.00049 0.00002
Mg9 0.00030 -0.00858 -0.00244
Ga1 -0.00046 0.00245 -0.00229
Ga2 -0.00720 -0.00130 0.00014
Ga3 0.00070 -0.00095 -0.00040
Ga4 -0.01994 -0.00236 0.00328
Ga5 0.00034 -0.00169 0.00009
Ga6 0.00318 0.00128 -0.00097

O28 moved by 0.00750 0.01299 0.00000
B1 0.00120 0.00116 -0.00020
B2 -0.00781 0.00468 -0.00444
B3 0.00776 0.00432 -0.00381
B4 0.02643 0.26991 -0.00535
B5 -0.00126 -0.00080 -0.00016
B6 -0.00515 -0.00171 0.00222
B7 -0.00036 -0.00883 0.00078
B8 -0.00610 -0.01572 -0.00062
B9 -0.00049 -0.00076 0.00065
B10 0.00384 -0.00304 0.00094
B11 -0.00150 0.00130 -0.00041
B12 -0.00533 -0.00579 -0.00029
O1 0.00434 0.00145 -0.00003
O2 0.00127 0.00043 -0.00130
O3 0.00054 -0.00106 0.00082
O4 -0.00017 0.01000 0.00048
O5 0.00061 -0.00744 0.00177
O6 -0.00106 -0.00580 -0.00295
O7 0.00066 0.00191 -0.00036
O8 0.00864 -0.00153 0.00075
O9 0.00245 0.00835 0.01405
O10 0.00123 0.00679 -0.00961
O11 -0.00203 -0.00102 -0.00047
O12 -0.04033 0.02330 0.00501
O13 0.00630 -0.00008 -0.00931
O14 -0.00105 -0.00168 0.01025
O15 0.00148 -0.00045 -0.00026
O16 -0.00137 0.00921 0.00078
O17 0.00300 0.00212 -0.00288
O18 0.00465 0.00557 0.00111
O19 0.00018 0.00175 0.00151
O20 0.03744 0.09806 0.00626
O21 0.00124 -0.00097 -0.00087
O22 0.00215 -0.00235 -0.00047
O23 -0.00136 0.00011 -0.00139
O24 0.01295 0.01966 0.00035
O25 -0.00174 0.00261 -0.00134
O26 -0.00390 0.00310 -0.00050
O27 0.00118 -0.00180 -0.00071
O28 -0.09759 -0.47452 0.03018
O29 -0.00249 -0.00138 0.00107
O30 -0.00012 0.00148 -0.00063
O31 0.00024 0.00230 -0.00169
O32 -0.01511 0.03416 -0.00125
O33 -0.00396 0.00190 -0.00438
O34 -0.00215 -0.00065 0.00501
O35 0.00032 -0.00039 0.00199
O36 0.01436 -0.00889 -0.00054
Mg1 0.00367 0.00313 -0.00232
Mg2 0.00311 0.00295 0.00199
Mg3 0.03372 0.03080 -0.02061
Mg4 -0.00473 -0.01146 -0.00673
Mg5 -0.00445 -0.01173 0.00694
Mg6 -0.01450 0.00227 -0.00690
Mg7 -0.00185 0.00005 -0.00134
Mg8 0.01282 0.01131 0.00687
Mg9 0.00815 -0.00933 -0.00201
Ga1 -0.00180 0.00177 0.00393
Ga2 0.00272 0.00102 0.00376
Ga3 -0.00110 -0.00759 -0.00180
Ga4 0.01976 0.01624 -0.01162
Ga5 0.00226 -0.00178 0.00035
Ga6 0.00024 0.00336 -0.00025

O28 moved by -0.00750 -0.01299 0.00000
B1 -0.00112 -0.00124 0.00005
B2 0.00782 -0.00451 0.00502
B3 -0.00763 -0.00374 0.00374
B4 -0.03168 -0.24575 0.00437
B5 0.00097 0.00059 0.00052
B6 0.00515 0.00155 -0.00115
B7 0.00061 0.00915 -0.00074
B8 0.00604 0.01530 0.00019
B9 0.00042 0.00025 -0.00025
B10 -0.00398 0.00307 0.00018
B11 0.00150 -0.00119 0.00053
B12 0.00591 0.00577 -0.00027
O1 -0.00206 0.00087 -0.00130
O2 -0.00405 -0.00014 0.00050
O3 0.00174 0.00029 0.00013
O4 -0.00130 -0.00733 0.00124
O5 0.00057 0.00492 -0.00321
O6 0.00254 0.00795 0.00228
O7 0.00215 0.00239 -0.00186
O8 -0.01023 -0.00124 0.00099
O9 -0.00506 -0.00596 -0.01438
O10 0.00012 -0.00960 0.00872
O11 -0.00073 0.00092 0.00005
O12 0.04279 -0.02321 -0.00309
O13 -0.00303 0.00059 0.00956
O14 -0.00183 0.00093 -0.01160
O15 0.00055 -0.00144 -0.00029
O16 -0.00090 -0.00635 0.00116
O17 -0.00240 -0.00432 0.00142
O18 -0.00337 -0.00301 -0.00199
O19 -0.00075 0.00097 -0.00061
O20 -0.03732 -0.09753 -0.00447
O21 -0.00309 0.00102 -0.00092
O22 -0.00050 -0.00026 -0.00086
O23 -0.00252 -0.00080 0.00021
O24 -0.00994 -0.01920 0.00153
O25 0.00273 -0.00070 -0.00069
O26 0.00133 -0.00268 -0.00018
O27 0.00151 -0.00120 -0.00044
O28 0.10413 0.45304 -0.03051
O29 0.00083 -0.00245 -0.00049
O30 0.00193 0.00087 -0.00019
O31 0.00052 0.00110 0.00106
O32 0.01385 -0.03729 0.00263
O33 0.00139 -0.00109 0.00268
O34 0.00284 -0.00206 -0.00550
O35 -0.00235 -0.00175 -0.00074
O36 -0.01175 0.00850 0.00168
Mg1 -0.00382 -0.00327 0.00340
Mg2 -0.00352 -0.00350 -0.00370
Mg3 -0.03775 -0.03300 0.02147
Mg4 0.00539 0.01142 0.00784
Mg5 0.00506 0.01133 -0.00812
Mg6 0.01416 -0.00170 0.00603
Mg7 0.00187 0.00062 0.00248
Mg8 -0.01302 -0.01081 -0.00490
Mg9 -0.00785 0.00880 0.00088
Ga1 0.00091 -0.00182 -0.00192
Ga2 -0.00356 -0.00263 -0.00286
Ga3 -0.00085 0.00472 0.00301
Ga4 -0.01966 -0.01580 0.00870
Ga5 -0.00189 0.00121 0.00189
Ga6 0.00221 0.00045 0.00110

O28 moved by 0.00561 0.00324 0.01353
B1 0.00267 -0.00119 -0.00265
B2 -0.00991 -0.00475 -0.00315
B3 0.00879 -0.01080 -0.00350
B4 0.02369 0.05370 0.07371
B5 -0.00077 -0.00012 -0.00178
B6 0.00812 0.00380 0.00292
B7 -0.00167 0.00414 0.00032
B8 -0.00074 -0.00352 0.00183
B9 -0.00234 0.00081 -0.00175
B10 0.00066 -0.00048 0.00052
B11 -0.00071 0.00026 -0.00051
B12 -0.00394 -0.00175 -0.00061
O1 0.00652 0.00355 -0.00036
O2 -0.00194 -0.00041 -0.00018
O3 0.00001 0.00060 0.00408
O4 -0.00015 0.00353 -0.00045
O5 0.00887 -0.00417 0.01497
O6 -0.00764 0.00374 0.01099
O7 -0.00081 0.00273 0.00232
O8 0.00516 -0.00039 -0.00240
O9 0.00230 0.01400 0.01537
O10 -0.00008 -0.00831 0.00339
O11 -0.00254 0.00012 0.00280
O12 -0.00625 -0.00403 -0.02138
O13 -0.01116 -0.00893 0.01132
O14 0.00534 0.01144 0.02352
O15 0.00138 -0.00037 0.00164
O16 -0.00070 0.00371 -0.00029
O17 -0.00031 -0.00278 -0.00142
O18 0.00206 0.00188 -0.00032
O19 0.00026 0.00239 0.00474
O20 0.00773 0.03554 -0.01949
O21 -0.00294 0.00048 -0.00107
O22 0.00240 -0.00182 -0.00067
O23 -0.00174 -0.00174 0.00226
O24 0.00484 0.00628 -0.00301
O25 -0.00056 0.00147 -0.00126
O26 -0.00061 -0.00030 -0.00070
O27 0.00257 -0.00185 0.00299
O28 -0.05081 -0.09594 -0.12385
O29 -0.00219 -0.00128 0.00052
O30 0.00191 0.00035 0.00064
O31 0.00025 0.00066 0.00208
O32 -0.00371 0.00409 -0.00812
O33 -0.00183 -0.00078 -0.00186
O34 -0.00214 0.00408 0.00026
O35 0.00155 -0.00094 0.00450
O36 0.01457 -0.00552 -0.00836
Mg1 0.00258 -0.00133 0.00348
Mg2 -0.00289 0.00323 0.00273
Mg3 0.00363 0.00241 0.01283
Mg4 -0.00094 -0.00389 0.00054
Mg5 -0.00168 -0.00394 0.00520
Mg6 -0.01019 -0.00321 0.00164
Mg7 -0.00420 -0.00085 -0.00580
Mg8 0.00193 0.00748 0.01381
Mg9 0.00254 -0.00145 0.00100
Ga1 0.00219 0.00324 -0.00682
Ga2 0.00030 0.00509 -0.00844
Ga3 0.00046 -0.00745 -0.00659
Ga4 0.01119 -0.00062 0.01697
Ga5 0.00157 -0.00104 -0.00425
Ga6 0.00009 0.00111 -0.00485

O28 moved by -0.00561 -0.00324 -0.01353
B1 -0.00260 0.00111 0.00251
B2 0.01005 0.00499 0.00366
B3 -0.00847 0.01113 0.00353
B4 -0.02389 -0.05624 -0.07498
B5 0.00049 -0.00015 0.00217
B6 -0.00825 -0.00407 -0.00194
B7 0.00194 -0.00377 -0.00023
B8 0.00083 0.00308 -0.00229
B9 0.00228 -0.00129 0.00214
B10 -0.00084 0.00057 0.00055
B11 0.00066 -0.00012 0.00065
B12 0.00435 0.00190 0.00001
O1 -0.00430 -0.00127 -0.00092
O2 -0.00082 0.00067 -0.00069
O3 0.00229 -0.00137 -0.00316
O4 -0.00132 -0.00084 0.00217
O5 -0.00803 0.00178 -0.01693
O6 0.00884 -0.00148 -0.01139
O7 0.00362 0.00154 -0.00454
O8 -0.00658 -0.00236 0.00417
O9 -0.00506 -0.01194 -0.01598
O10 0.00141 0.00544 -0.00437
O11 -0.00022 -0.00020 -0.00324
O12 0.00952 0.00366 0.02323
O13 0.01471 0.00975 -0.01126
O14 -0.00793 -0.01170 -0.02407
O15 0.00065 -0.00151 -0.00220
O16 -0.00149 -0.00105 0.00224
O17 0.00090 0.00061 0.00006
O18 -0.00080 0.00069 -0.00066
O19 -0.00084 0.00037 -0.00383
O20 -0.00891 -0.03840 0.02069
O21 0.00112 -0.00042 -0.00069
O22 -0.00071 -0.00078 -0.00068
O23 -0.00213 0.00108 -0.00347
O24 -0.00184 -0.00561 0.00489
O25 0.00159 0.00041 -0.00071
O26 -0.00196 0.00069 -0.00004
O27 0.00011 -0.00118 -0.00411
O28 0.04685 0.10296 0.12646
O29 0.00053 -0.00259 0.00007
O30 -0.00006 0.00196 -0.00147
O31 0.00050 0.00273 -0.00273
O32 0.00201 -0.00679 0.00959
O33 -0.00071 0.00160 0.00024
O34 0.00282 -0.00670 -0.00089
O35 -0.00359 -0.00123 -0.00326
O36 -0.01155 0.00515 0.00945
Mg1 -0.00279 0.00112 -0.00224
Mg2 0.00242 -0.00387 -0.00462
Mg3 -0.00363 -0.00268 -0.01465
Mg4 0.00159 0.00397 0.00080
Mg5 0.00230 0.00369 -0.00664
Mg6 0.00990 0.00351 -0.00234
Mg7 0.00415 0.00148 0.00694
Mg8 -0.00109 -0.00766 -0.01065
Mg9 -0.00228 0.00108 -0.00201
Ga1 -0.00305 -0.00323 0.00885
Ga2 -0.00115 -0.00681 0.00938
Ga3 -0.00245 0.00470 0.00781
Ga4 -0.01022 0.00069 -0.02055
Ga5 -0.00120 0.00048 0.00654
Ga6 0.00237 0.00271 0.00568

O29 moved by 0.01500 0.00000 0.00000
B1 0.00291 0.00690 -0.00351
B2 -0.01992 0.00172 0.00042
B3 0.00037 0.00006 0.00136
B4 0.00028 0.00258 -0.00124
B5 0.00091 -0.00350 -0.00127
B6 0.01042 -0.00231 0.00015
B7 -0.00020 0.00070 0.00111
B8 -0.00833 -0.00457 0.00057
B9 -0.00944 0.00309 0.00020
B10 0.09205 0.01181 -0.01431
B11 -0.00023 -0.00097 -0.00060
B12 0.00384 -0.00631 -0.00518
O1 0.03801 0.00956 0.00095
O2 -0.00116 0.00084 0.00064
O3 0.00089 -0.00197 0.00109
O4 0.00064 0.00465 -0.00024
O5 0.00254 -0.00253 -0.00028
O6 -0.00007 0.00108 -0.00115
O7 0.00292 0.00241 0.01114
O8 -0.00128 0.00018 0.00196
O9 0.03160 -0.00659 0.00288
O10 0.00120 -0.00260 -0.00290
O11 -0.00650 0.00068 -0.00280
O12 0.00034 0.00004 0.00114
O13 0.00211 -0.01080 0.00284
O14 -0.00109 -0.00028 -0.00199
O15 0.00170 0.00123 0.00138
O16 0.00056 0.00116 0.01047
O17 0.00089 0.00062 -0.00032
O18 0.00096 0.00116 -0.00104
O19 0.00051 0.00382 -0.00097
O20 -0.00019 -0.00290 0.00138
O21 -0.00216 0.01495 0.00143
O22 0.00105 -0.00096 -0.00072
O23 -0.00441 0.00008 -0.00083
O24 0.00615 -0.00006 0.00079
O25 0.01630 0.06086 0.00275
O26 -0.00177 0.00032 -0.00221
O27 0.00924 -0.00979 -0.01401
O28 0.00022 -0.00088 -0.00047
O29 -0.24557 -0.01139 0.06436
O30 0.00057 0.00143 -0.00086
O31 0.00267 -0.00148 -0.00128
O32 0.00668 0.00418 -0.01110
O33 0.00629 -0.05647 -0.00600
O34 0.00014 -0.00128 -0.00043
O35 0.00425 -0.00053 0.00131
O36 -0.00446 -0.00075 -0.00145
Mg1 0.00064 -0.00087 0.00113
Mg2 -0.00051 -0.00665 0.00048
Mg3 -0.00175 0.00027 -0.00012
Mg4 -0.00114 0.00045 0.00037
Mg5 -0.00763 0.00421 -0.00578
Mg6 -0.00105 0.00039 0.00048
Mg7 -0.00170 0.00009 0.00146
Mg8 0.00011 0.00201 0.00413
Mg9 0.00407 -0.00073 0.00088
Ga1 0.00633 0.00017 0.00308
Ga2 -0.00225 0.00810 0.00380
Ga3 -0.01280 -0.00487 -0.00868
Ga4 0.04841 -0.01223 -0.02597
Ga5 -0.00100 -0.00068 0.00289
Ga6 0.02787 0.00317 -0.01129

O29 moved by -0.01500 0.00000 0.00000
B1 -0.00284 -0.00691 0.00341
B2 0.01998 -0.00172 0.00011
B3 -0.00021 0.00039 -0.00137
B4 -0.00055 -0.00307 0.00067
B5 -0.00122 0.00321 0.00164
B6 -0.01052 0.00196 0.00086
B7 0.00049 -0.00036 -0.00106
B8 0.00849 0.00418 -0.00099
B9 0.00937 -0.00354 0.00018
B10 -0.09182 -0.00910 0.01552
B11 0.00018 0.00111 0.00072
B12 -0.00344 0.00652 0.00457
O1 -0.03494 -0.00712 -0.00224
O2 -0.00160 -0.00058 -0.00146
O3 0.00141 0.00120 -0.00017
O4 -0.00215 -0.00199 0.00194
O5 -0.00143 0.00015 -0.00124
O6 0.00148 0.00113 0.00057
O7 -0.00007 0.00177 -0.01346
O8 -0.00015 -0.00296 -0.00021
O9 -0.03499 0.00905 -0.00317
O10 0.00013 -0.00020 0.00190
O11 0.00371 -0.00077 0.00232
O12 0.00265 0.00031 0.00082
O13 0.00124 0.01165 -0.00269
O14 -0.00177 -0.00031 0.00067
O15 0.00035 -0.00310 -0.00191
O16 -0.00277 0.00147 -0.00843
O17 -0.00028 -0.00278 -0.00108
O18 0.00029 0.00140 0.00010
O19 -0.00109 -0.00107 0.00187
O20 -0.00095 0.00000 0.00026
O21 0.00039 -0.01471 -0.00320
O22 0.00062 -0.00164 -0.00060
O23 0.00055 -0.00073 -0.00034
O24 -0.00316 0.00075 0.00109
O25 -0.01508 -0.05970 -0.00489
O26 -0.00081 0.00009 0.00153
O27 -0.00651 0.00663 0.01265
O28 -0.00166 0.00404 0.00215
O29 0.24464 0.00143 -0.06476
O30 0.00126 0.00089 0.00006
O31 -0.00194 0.00487 0.00067
O32 -0.00846 -0.00707 0.01274
O33 -0.00913 0.05692 0.00444
O34 0.00057 -0.00138 -0.00013
O35 -0.00627 -0.00164 -0.00008
O36 0.00753 0.00038 0.00270
Mg1 -0.00080 0.00069 0.00000
Mg2 0.00006 0.00593 -0.00220
Mg3 0.00134 -0.00072 -0.00155
Mg4 0.00179 -0.00039 0.00088
Mg5 0.00828 -0.00437 0.00444
Mg6 0.00081 -0.00003 -0.00129
Mg7 0.00170 0.00055 -0.00030
Mg8 -0.00026 -0.00137 -0.00227
Mg9 -0.00384 0.00030 -0.00196
Ga1 -0.00719 -0.00017 -0.00111
Ga2 0.00146 -0.00999 -0.00296
Ga3 0.01067 0.00219 0.00988
Ga4 -0.05120 0.01576 0.02637
Ga5 0.00136 0.00011 -0.00064
Ga6 -0.02372 0.00242 0.01005

O29 moved by 0.00750 0.01299 0.00000
B1 0.00975 0.01094 0.00263
B2 -0.01107 -0.00653 0.00027
B3 0.00029 0.00046 0.00152
B4 0.00314 -0.00349 0.00108
B5 -0.00323 -0.00803 -0.00201
B6 0.00848 -0.01617 0.00059
B7 0.00088 -0.00040 0.00008
B8 -0.00572 -0.00174 0.00278
B9 -0.00230 0.00220 -0.00223
B10 0.05926 0.26171 0.00200
B11 -0.00109 0.00089 -0.00128
B12 -0.00792 0.00324 -0.00791
O1 0.02474 0.00414 0.00035
O2 -0.00057 -0.00012 0.00079
O3 -0.00190 -0.00135 0.00019
O4 0.00152 0.00472 -0.00182
O5 0.00231 0.00632 -0.00108
O6 0.00028 0.00058 -0.00103
O7 0.00231 -0.00543 0.00831
O8 0.00232 -0.00028 0.00241
O9 0.01210 -0.00592 0.00006
O10 0.00059 -0.00197 -0.00100
O11 -0.00879 0.00815 -0.01668
O12 0.00001 0.00229 -0.00237
O13 -0.01113 0.02007 -0.00359
O14 -0.00187 0.00002 -0.00062
O15 0.00467 0.00344 0.00324
O16 0.00023 -0.00475 0.00417
O17 0.00184 0.00972 -0.00156
O18 0.00060 0.00170 -0.00066
O19 0.00217 0.00533 -0.00174
O20 -0.00239 -0.00043 -0.00058
O21 0.00891 0.03854 0.00266
O22 0.00176 -0.00125 0.00097
O23 -0.00072 0.00197 0.00432
O24 0.00428 -0.00038 0.00099
O25 0.06029 0.09188 0.00341
O26 -0.00256 0.00102 -0.00232
O27 0.00378 -0.00880 -0.00481
O28 -0.00243 0.00211 0.00128
O29 -0.13047 -0.48399 0.00778
O30 0.00081 0.00033 0.00081
O31 -0.00199 0.00237 0.00244
O32 0.00316 -0.00200 -0.00728
O33 -0.04300 0.04560 0.00715
O34 0.00083 -0.00112 -0.00163
O35 0.00074 -0.00160 0.00056
O36 0.00221 0.00510 0.01703
Mg1 -0.00044 -0.00150 0.00162
Mg2 -0.00660 -0.01494 0.00408
Mg3 -0.00127 0.00052 -0.00093
Mg4 -0.00071 0.00032 0.00067
Mg5 0.00492 0.00589 0.00161
Mg6 -0.00032 -0.00344 -0.00144
Mg7 -0.00059 0.00029 0.00073
Mg8 0.00225 0.00265 0.00042
Mg9 0.00231 0.00101 0.00296
Ga1 0.00289 0.00256 -0.00249
Ga2 0.00881 -0.01681 -0.00550
Ga3 -0.02270 0.00367 -0.01200
Ga4 0.01405 0.02306 -0.00419
Ga5 -0.00124 -0.00669 0.00331
Ga6 0.01353 0.02435 -0.00650

O29 moved by -0.00750 -0.01299 0.00000
B1 -0.00966 -0.01091 -0.00289
B2 0.01100 0.00691 0.00026
B3 -0.00013 0.00001 -0.00152
B4 -0.00345 0.00312 -0.00170
B5 0.00291 0.00786 0.00248
B6 -0.00831 0.01591 0.00041
B7 -0.00060 0.00073 0.00000
B8 0.00577 0.00114 -0.00331
B9 0.00225 -0.00275 0.00268
B10 -0.05858 -0.29253 -0.00261
B11 0.00104 -0.00078 0.00142
B12 0.00844 -0.00302 0.00723
O1 -0.02213 -0.00194 -0.00161
O2 -0.00220 0.00039 -0.00164
O3 0.00419 0.00056 0.00075
O4 -0.00305 -0.00198 0.00363
O5 -0.00116 -0.00893 -0.00043
O6 0.00113 0.00162 0.00045
O7 0.00058 0.00983 -0.01040
O8 -0.00380 -0.00255 -0.00064
O9 -0.01450 0.00836 -0.00020
O10 0.00075 -0.00081 -0.00003
O11 0.00589 -0.00821 0.01605
O12 0.00301 -0.00197 0.00439
O13 0.01433 -0.01939 0.00381
O14 -0.00098 -0.00063 -0.00070
O15 -0.00268 -0.00535 -0.00390
O16 -0.00252 0.00744 -0.00231
O17 -0.00135 -0.01184 0.00018
O18 0.00065 0.00086 -0.00029
O19 -0.00275 -0.00265 0.00265
O20 0.00128 -0.00248 0.00227
O21 -0.01051 -0.03750 -0.00436
O22 -0.00010 -0.00135 -0.00230
O23 -0.00313 -0.00264 -0.00557
O24 -0.00124 0.00112 0.00088
O25 -0.06131 -0.09311 -0.00555
O26 -0.00004 -0.00060 0.00160
O27 -0.00117 0.00582 0.00369
O28 0.00100 0.00098 0.00038
O29 0.12561 0.51141 -0.00229
O30 0.00102 0.00201 -0.00166
O31 0.00276 0.00105 -0.00313
O32 -0.00471 -0.00056 0.00858
O33 0.04116 -0.04500 -0.00879
O34 -0.00012 -0.00155 0.00106
O35 -0.00275 -0.00053 0.00069
O36 0.00065 -0.00557 -0.01582
Mg1 0.00029 0.00133 -0.00051
Mg2 0.00612 0.01446 -0.00598
Mg3 0.00085 -0.00096 -0.00071
Mg4 0.00135 -0.00028 0.00060
Mg5 -0.00433 -0.00625 -0.00303
Mg6 0.00008 0.00385 0.00065
Mg7 0.00057 0.00037 0.00043
Mg8 -0.00241 -0.00199 0.00151
Mg9 -0.00206 -0.00152 -0.00405
Ga1 -0.00375 -0.00262 0.00455
Ga2 -0.00968 0.01527 0.00644
Ga3 0.02092 -0.00681 0.01334
Ga4 -0.01394 -0.02232 0.00138
Ga5 0.00163 0.00614 -0.00099
Ga6 -0.00813 -0.01864 0.00452

O29 moved by 0.00561 0.00324 0.01353
B1 -0.00533 0.00869 -0.00179
B2 -0.00342 -0.00161 0.00028
B3 0.00189 0.00077 -0.00177
B4 0.00128 -0.00169 0.00036
B5 -0.00078 -0.00167 -0.00042
B6 0.00081 -0.00450 0.00227
B7 -0.00021 0.00008 -0.00177
B8 0.00468 0.00461 0.00243
B9 0.00644 -0.00380 0.00137
B10 0.02599 0.08343 0.07004
B11 -0.00187 -0.00043 -0.00392
B12 -0.01192 -0.00478 -0.00621
O1 0.00959 0.00305 -0.00529
O2 0.00017 0.00136 0.00385
O3 0.00410 -0.00320 -0.00061
O4 -0.00045 0.00015 -0.00021
O5 0.00118 0.00072 -0.00206
O6 0.00012 0.00067 0.00275
O7 0.01284 0.00338 0.01875
O8 0.00423 0.00173 0.00140
O9 0.00392 -0.00191 -0.00461
O10 0.00005 -0.00067 0.00231
O11 -0.00059 -0.00967 0.00829
O12 0.00101 0.00036 0.00018
O13 -0.00176 0.00590 -0.00558
O14 -0.00305 0.00021 0.00184
O15 0.00172 0.00017 0.00070
O16 0.00850 -0.00309 0.01632
O17 0.00154 0.00185 -0.00216
O18 0.00115 0.00154 0.00112
O19 -0.00042 0.00180 0.00000
O20 -0.00128 -0.00174 0.00051
O21 0.00204 0.00996 -0.00578
O22 0.00239 -0.00105 0.00387
O23 -0.00205 0.00099 0.00005
O24 0.00083 -0.00022 0.00068
O25 0.01689 0.03692 -0.02054
O26 -0.00068 -0.00044 0.00252
O27 -0.00851 0.00443 0.00779
O28 -0.00262 0.00289 0.00111
O29 -0.03554 -0.15611 -0.11978
O30 0.00105 0.00053 0.00351
O31 -0.00032 0.00373 -0.00051
O32 -0.01016 -0.00793 0.00761
O33 -0.01285 0.00404 -0.01842
O34 -0.00054 -0.00231 0.00240
O35 -0.00231 -0.00118 0.00004
O36 0.00400 0.01268 0.02109
Mg1 -0.00112 -0.00088 -0.00239
Mg2 -0.00191 -0.00539 0.00378
Mg3 -0.00122 -0.00090 -0.00351
Mg4 -0.00139 0.00187 -0.00330
Mg5 -0.00247 0.00452 0.00385
Mg6 0.00031 -0.00389 -0.00376
Mg7 -0.00055 0.00060 -0.00192
Mg8 0.00308 0.00023 -0.00473
Mg9 0.00135 0.00408 -0.00551
Ga1 0.00081 -0.00493 -0.00880
Ga2 0.00180 -0.00281 0.00339
Ga3 -0.01157 -0.00344 0.00218
Ga4 -0.00388 0.01095 0.02316
Ga5 0.00090 0.00372 -0.00433
Ga6 0.00411 0.00761 0.01793

O29 moved by -0.00561 -0.00324 -0.01353
B1 0.00541 -0.00884 0.00158
B2 0.00347 0.00187 0.00024
B3 -0.00173 -0.00031 0.00176
B4 -0.00154 0.00124 -0.00091
B5 0.00047 0.00143 0.00077
B6 -0.00090 0.00422 -0.00126
B7 0.00051 0.00025 0.00182
B8 -0.00452 -0.00505 -0.00284
B9 -0.00654 0.00334 -0.00101
B10 -0.02544 -0.08368 -0.06755
B11 0.00183 0.00057 0.00403
B12 0.01219 0.00489 0.00557
O1 -0.00731 -0.00079 0.00393
O2 -0.00291 -0.00110 -0.00467
O3 -0.00183 0.00247 0.00158
O4 -0.00107 0.00253 0.00191
O5 -0.00007 -0.00321 0.00054
O6 0.00131 0.00154 -0.00335
O7 -0.01046 0.00080 -0.02162
O8 -0.00561 -0.00449 0.00032
O9 -0.00658 0.00429 0.00443
O10 0.00128 -0.00213 -0.00331
O11 -0.00219 0.00974 -0.00885
O12 0.00199 -0.00003 0.00177
O13 0.00512 -0.00518 0.00572
O14 0.00018 -0.00080 -0.00314
O15 0.00033 -0.00205 -0.00121
O16 -0.01039 0.00564 -0.01389
O17 -0.00095 -0.00402 0.00076
O18 0.00011 0.00102 -0.00206
O19 -0.00015 0.00093 0.00093
O20 0.00014 -0.00118 0.00113
O21 -0.00384 -0.00984 0.00393
O22 -0.00072 -0.00154 -0.00518
O23 -0.00181 -0.00168 -0.00118
O24 0.00219 0.00092 0.00115
O25 -0.01589 -0.03510 0.01894
O26 -0.00192 0.00085 -0.00321
O27 0.01139 -0.00753 -0.00908
O28 0.00117 0.00025 0.00054
O29 0.03432 0.15176 0.11826
O30 0.00077 0.00178 -0.00428
O31 0.00105 -0.00034 -0.00009
O32 0.00833 0.00511 -0.00613
O33 0.01012 -0.00266 0.01700
O34 0.00124 -0.00036 -0.00294
O35 0.00029 -0.00097 0.00125
O36 -0.00097 -0.01268 -0.01937
Mg1 0.00095 0.00067 0.00352
Mg2 0.00146 0.00474 -0.00545
Mg3 0.00078 0.00045 0.00187
Mg4 0.00199 -0.00178 0.00453
Mg5 0.00307 -0.00478 -0.00508
Mg6 -0.00054 0.00421 0.00296
Mg7 0.00056 0.00003 0.00304
Mg8 -0.00318 0.00043 0.00658
Mg9 -0.00106 -0.00448 0.00437
Ga1 -0.00174 0.00498 0.01083
Ga2 -0.00259 0.00103 -0.00262
Ga3 0.00958 0.00064 -0.00112
Ga4 0.00324 -0.00992 -0.02577
Ga5 -0.00053 -0.00431 0.00655
Ga6 -0.00182 -0.00384 -0.01693

O30 moved by 0.01500 0.00000 0.00000
B1 -0.00096 -0.00587 -0.00048
B2 -0.00108 0.00075 0.00057
B3 -0.00834 0.00118 0.00020
B4 0.00018 0.00162 -0.00001
B5 -0.00328 0.00384 -0.00145
B6 0.00148 -0.00057 0.00063
B7 -0.01681 0.00027 0.00036
B8 -0.00773 -0.00405 -0.00074
B9 -0.00068 0.00902 0.00499
B10 -0.00089 0.00015 -0.00004
B11 0.24557 0.11865 0.01151
B12 0.00785 -0.00402 0.00302
O1 0.00174 0.00091 -0.00162
O2 0.10439 0.01632 0.00470
O3 0.00131 0.00281 0.00099
O4 0.00075 0.00503 0.00090
O5 0.00103 -0.00152 -0.00042
O6 0.00799 0.00628 -0.00058
O7 0.00101 0.00631 0.00354
O8 -0.00192 0.00001 -0.00374
O9 -0.00074 0.00095 0.00076
O10 0.02344 -0.00404 -0.00239
O11 -0.00154 0.00205 -0.00102
O12 0.00108 0.00125 0.00108
O13 0.00121 0.00089 -0.00054
O14 0.00344 -0.00835 -0.00073
O15 0.00286 -0.00542 0.00943
O16 -0.00168 -0.00017 -0.01034
O17 -0.00056 -0.00090 -0.00103
O18 0.00821 0.00447 -0.00022
O19 -0.00022 -0.00124 0.00040
O20 -0.00081 -0.00306 0.00075
O21 -0.00195 0.00009 -0.00038
O22 -0.00012 0.04748 -0.00438
O23 0.00242 -0.00216 0.00262
O24 0.00685 -0.00096 -0.00064
O25 0.00104 0.00132 0.00058
O26 0.02380 0.02942 0.00136
O27 0.00368 -0.00398 -0.00097
O28 0.00084 -0.00050 0.00178
O29 -0.00116 -0.00186 0.00056
O30 -0.44893 -0.15861 -0.03787
O31 0.00880 0.00190 -0.01417
O32 0.00654 0.00214 0.00981
O33 0.00009 -0.00044 -0.00212
O34 -0.00083 -0.01503 0.00069
O35 -0.00620 -0.00450 -0.00239
O36 -0.00535 -0.00224 0.00357
Mg1 -0.00393 -0.01102 0.00217
Mg2 -0.00031 -0.00176 -0.00067
Mg3 -0.01080 -0.00138 0.00581
Mg4 -0.00476 0.01213 0.00681
Mg5 -0.00096 0.00134 0.00107
Mg6 0.00451 -0.00147 0.00267
Mg7 0.00473 -0.00079 -0.00221
Mg8 0.03875 -0.01125 0.01851
Mg9 0.01524 -0.00676 -0.00734
Ga1 -0.02107 -0.00321 -0.01140
Ga2 -0.00596 -0.00371 0.00232
Ga3 0.00254 -0.00297 -0.00278
Ga4 0.00088 0.00234 -0.00452
Ga5 0.02331 -0.01035 0.01223
Ga6 0.00200 0.00322 0.00082

O30 moved by -0.01500 0.00000 0.00000
B1 0.00099 0.00573 0.00032
B2 0.00116 -0.00052 -0.00003
B3 0.00841 -0.00100 -0.00019
B4 -0.00045 -0.00212 -0.00058
B5 0.00316 -0.00411 0.00177
B6 -0.00160 0.00030 0.00039
B7 0.01702 0.00025 -0.00030
B8 0.00785 0.00363 0.00030
B9 0.00052 -0.00950 -0.00466
B10 0.00072 -0.00006 0.00113
B11 -0.22714 -0.10162 -0.01036
B12 -0.00737 0.00432 -0.00352
O1 0.00051 0.00137 0.00031
O2 -0.10361 -0.01546 -0.00538
O3 0.00098 -0.00356 -0.00004
O4 -0.00226 -0.00235 0.00081
O5 0.00007 -0.00100 -0.00109
O6 -0.00646 -0.00389 -0.00003
O7 0.00177 -0.00198 -0.00568
O8 0.00044 -0.00282 0.00542
O9 -0.00196 0.00145 -0.00100
O10 -0.02227 0.00113 0.00136
O11 -0.00119 -0.00209 0.00057
O12 0.00192 -0.00089 0.00092
O13 0.00220 -0.00017 0.00072
O14 -0.00636 0.00791 -0.00059
O15 -0.00109 0.00353 -0.01008
O16 -0.00066 0.00280 0.01234
O17 0.00116 -0.00125 -0.00038
O18 -0.00696 -0.00195 -0.00072
O19 -0.00038 0.00400 0.00050
O20 -0.00034 0.00017 0.00092
O21 0.00013 -0.00003 -0.00142
O22 0.00131 -0.04972 0.00311
O23 -0.00633 0.00140 -0.00371
O24 -0.00384 0.00164 0.00244
O25 -0.00005 0.00056 -0.00260
O26 -0.02650 -0.02960 -0.00202
O27 -0.00095 0.00096 -0.00015
O28 -0.00228 0.00367 -0.00012
O29 -0.00048 -0.00201 0.00000
O30 0.43377 0.14174 0.03814
O31 -0.00801 0.00143 0.01363
O32 -0.00826 -0.00493 -0.00851
O33 -0.00263 0.00126 0.00047
O34 0.00133 0.01278 -0.00120
O35 0.00424 0.00229 0.00356
O36 0.00838 0.00178 -0.00227
Mg1 0.00373 0.01076 -0.00102
Mg2 -0.00013 0.00116 -0.00108
Mg3 0.01034 0.00087 -0.00733
Mg4 0.00551 -0.01191 -0.00549
Mg5 0.00158 -0.00164 -0.00241
Mg6 -0.00471 0.00185 -0.00343
Mg7 -0.00468 0.00144 0.00331
Mg8 -0.04205 0.01396 -0.01903
Mg9 -0.01518 0.00625 0.00610
Ga1 0.02001 0.00307 0.01314
Ga2 0.00512 0.00202 -0.00141
Ga3 -0.00445 0.00020 0.00403
Ga4 -0.00090 -0.00163 0.00183
Ga5 -0.02319 0.00952 -0.00973
Ga6 0.00042 0.00057 0.00004

O30 moved by 0.00750 0.01299 0.00000
B1 -0.00438 -0.00701 -0.00155
B2 -0.00064 -0.00010 0.00042
B3 -0.00042 -0.01706 0.00050
B4 0.00178 -0.00179 -0.00061
B5 0.00354 -0.00128 -0.00125
B6 0.00062 -0.00100 0.00183
B7 -0.02278 0.00512 0.00053
B8 -0.00632 -0.00475 -0.00108
B9 0.00580 0.01352 0.00201
B10 -0.00057 0.00125 -0.00040
B11 0.21912 0.20602 0.00447
B12 0.00010 0.00689 0.00562
O1 0.00097 0.00127 -0.00086
O2 0.06442 -0.00930 0.00312
O3 0.00251 0.00410 0.00208
O4 0.00117 0.00702 0.00017
O5 0.00080 -0.00088 -0.00084
O6 0.00782 0.00881 -0.00032
O7 0.00276 0.00499 0.00379
O8 0.00021 -0.00252 -0.00504
O9 -0.00062 0.00117 0.00111
O10 0.01682 -0.00653 -0.00135
O11 0.00022 0.00408 -0.00287
O12 0.00114 0.00343 0.00293
O13 0.00121 0.00154 -0.00141
O14 -0.01294 0.00818 -0.00013
O15 -0.00704 -0.00403 -0.00520
O16 -0.00445 -0.00643 0.00136
O17 -0.00006 -0.00148 -0.00118
O18 0.00893 0.00737 0.00014
O19 -0.00172 0.00225 -0.00022
O20 -0.00216 -0.00096 0.00140
O21 -0.00132 0.00049 -0.00219
O22 0.04645 0.10405 -0.00835
O23 -0.00088 -0.00220 0.00235
O24 0.00516 -0.00053 -0.00028
O25 0.00039 0.00057 -0.00051
O26 0.03867 0.03665 0.00272
O27 0.00178 -0.00402 -0.00081
O28 -0.00101 0.00144 0.00077
O29 -0.00076 -0.00287 -0.00003
O30 -0.36431 -0.38224 0.00372
O31 0.00988 -0.00183 -0.01496
O32 0.00604 -0.00014 0.00945
O33 -0.00010 -0.00062 -0.00200
O34 -0.01444 0.03540 0.00068
O35 -0.00789 -0.00359 0.00887
O36 -0.00274 -0.00126 -0.00939
Mg1 -0.01135 -0.01577 0.00446
Mg2 -0.00105 -0.00240 0.00017
Mg3 -0.00869 -0.00048 0.00355
Mg4 0.00505 0.00874 0.00184
Mg5 0.00012 0.00085 0.00004
Mg6 0.00805 -0.00876 0.00749
Mg7 0.00836 -0.00855 -0.00784
Mg8 0.00668 0.01542 0.00027
Mg9 0.00755 0.00221 -0.00837
Ga1 -0.01642 -0.00116 -0.00788
Ga2 -0.00470 -0.00498 0.00323
Ga3 -0.00134 0.00253 -0.00235
Ga4 0.00303 0.00371 -0.00118
Ga5 0.01160 0.00603 0.00705
Ga6 0.00239 0.00137 0.00233

O30 moved by -0.00750 -0.01299 0.00000
B1 0.00439 0.00692 0.00133
B2 0.00073 0.00035 0.00011
B3 0.00050 0.01750 -0.00051
B4 -0.00209 0.00138 0.00004
B5 -0.00369 0.00098 0.00156
B6 -0.00074 0.00072 -0.00082
B7 0.02316 -0.00502 -0.00050
B8 0.00642 0.00419 0.00067
B9 -0.00599 -0.01400 -0.00152
B10 0.00039 -0.00117 0.00148
B11 -0.19134 -0.18758 -0.00289
B12 0.00047 -0.00649 -0.00608
O1 0.00128 0.00100 -0.00045
O2 -0.06645 0.00903 -0.00396
O3 -0.00023 -0.00482 -0.00106
O4 -0.00269 -0.00425 0.00145
O5 0.00030 -0.00165 -0.00066
O6 -0.00632 -0.00660 -0.00027
O7 0.00004 -0.00073 -0.00594
O8 -0.00170 -0.00037 0.00668
O9 -0.00208 0.00122 -0.00133
O10 -0.01545 0.00385 0.00034
O11 -0.00294 -0.00411 0.00243
O12 0.00189 -0.00311 -0.00098
O13 0.00219 -0.00082 0.00160
O14 0.01011 -0.00891 -0.00118
O15 0.00886 0.00226 0.00447
O16 0.00203 0.00911 0.00090
O17 0.00065 -0.00067 -0.00024
O18 -0.00778 -0.00472 -0.00109
O19 0.00113 0.00051 0.00115
O20 0.00103 -0.00194 0.00024
O21 -0.00050 -0.00043 0.00041
O22 -0.04334 -0.10314 0.00689
O23 -0.00303 0.00150 -0.00349
O24 -0.00215 0.00125 0.00210
O25 0.00062 0.00132 -0.00150
O26 -0.04231 -0.03725 -0.00350
O27 0.00095 0.00100 -0.00032
O28 -0.00040 0.00167 0.00091
O29 -0.00088 -0.00100 0.00061
O30 0.33732 0.36864 -0.00757
O31 -0.00913 0.00532 0.01437
O32 -0.00768 -0.00253 -0.00803
O33 -0.00244 0.00144 0.00035
O34 0.01552 -0.03845 -0.00130
O35 0.00582 0.00133 -0.00771
O36 0.00568 0.00071 0.01069
Mg1 0.01103 0.01555 -0.00321
Mg2 0.00061 0.00181 -0.00190
Mg3 0.00821 0.00003 -0.00515
Mg4 -0.00428 -0.00870 -0.00053
Mg5 0.00051 -0.00118 -0.00140
Mg6 -0.00811 0.00914 -0.00813
Mg7 -0.00817 0.00919 0.00882
Mg8 -0.00656 -0.01489 0.00183
Mg9 -0.00750 -0.00389 0.00616
Ga1 0.01540 0.00114 0.00981
Ga2 0.00387 0.00325 -0.00233
Ga3 -0.00055 -0.00532 0.00357
Ga4 -0.00305 -0.00299 -0.00157
Ga5 -0.01153 -0.00909 -0.00237
Ga6 0.00002 0.00246 -0.00150

O30 moved by 0.00561 0.00324 0.01353
B1 -0.00047 -0.00307 -0.00048
B2 -0.00051 0.00025 -0.00143
B3 -0.00263 -0.00163 -0.00002
B4 0.00044 0.00033 -0.00063
B5 -0.01101 0.00825 0.00140
B6 0.00104 0.00219 -0.00187
B7 -0.00927 0.00098 0.00239
B8 -0.00816 -0.00667 -0.00034
B9 0.00913 0.00081 0.00067
B10 -0.00091 -0.00251 -0.00157
B11 0.12608 0.07871 0.07938
B12 0.01090 0.01016 -0.00103
O1 0.00033 0.00095 0.00291
O2 0.04293 0.00177 -0.02018
O3 0.00145 0.00074 0.00052
O4 0.00046 0.00503 0.00019
O5 0.00055 -0.00159 0.00100
O6 0.00394 0.00414 -0.00187
O7 0.00249 0.00468 0.00046
O8 -0.00498 -0.00485 -0.00308
O9 0.00031 0.00188 0.00338
O10 0.01091 -0.00300 -0.00496
O11 -0.00146 -0.00015 -0.00060
O12 0.00118 0.00238 0.00163
O13 0.00182 -0.00140 0.00296
O14 -0.00159 -0.00186 -0.00390
O15 0.01855 -0.01157 0.01964
O16 -0.01538 0.00102 0.01799
O17 -0.00070 -0.00235 0.00259
O18 0.00422 0.00310 -0.00165
O19 0.00057 -0.00284 0.00020
O20 -0.00120 -0.00105 0.00075
O21 -0.00162 -0.00110 0.00231
O22 0.00806 0.03089 -0.02634
O23 0.00301 -0.00053 0.00010
O24 0.00425 0.00028 -0.00018
O25 0.00224 0.00209 0.00244
O26 0.01406 0.01712 -0.00769
O27 -0.00175 -0.00036 -0.00121
O28 0.00120 -0.00013 0.00173
O29 -0.00130 -0.00063 0.00395
O30 -0.23195 -0.10545 -0.15050
O31 -0.00596 -0.00123 0.00392
O32 0.01080 0.00395 0.01122
O33 -0.00154 0.00191 0.00201
O34 -0.00237 0.00186 -0.00820
O35 -0.00737 0.00510 0.01438
O36 -0.00139 -0.01028 0.01424
Mg1 -0.00320 -0.00584 0.00374
Mg2 -0.00032 -0.00043 -0.00420
Mg3 -0.00477 -0.00049 0.00496
Mg4 0.00474 0.00266 0.00770
Mg5 0.00267 -0.00211 -0.00586
Mg6 0.00311 0.00189 0.00490
Mg7 0.00178 -0.00462 0.00192
Mg8 0.02518 -0.00656 0.02859
Mg9 0.00367 -0.01076 0.00327
Ga1 -0.00864 -0.00172 0.00092
Ga2 -0.00020 0.00101 -0.00482
Ga3 -0.00365 -0.00520 -0.01070
Ga4 -0.00352 0.00240 -0.01158
Ga5 0.01271 0.00055 0.02874
Ga6 0.00309 0.00286 -0.00420

O30 moved by -0.00561 -0.00324 -0.01353
B1 0.00055 0.00299 0.00036
B2 0.00057 -0.00005 0.00196
B3 0.00274 0.00199 0.00002
B4 -0.00073 -0.00080 0.00002
B5 0.01065 -0.00844 -0.00098
B6 -0.00114 -0.00247 0.00289
B7 0.00953 -0.00060 -0.00234
B8 0.00840 0.00631 -0.00015
B9 -0.00919 -0.00125 -0.00020
B10 0.00073 0.00261 0.00269
B11 -0.12113 -0.07510 -0.08145
B12 -0.01058 -0.01001 0.00049
O1 0.00192 0.00135 -0.00422
O2 -0.04558 -0.00165 0.01882
O3 0.00084 -0.00151 0.00040
O4 -0.00198 -0.00238 0.00156
O5 0.00055 -0.00093 -0.00253
O6 -0.00252 -0.00191 0.00130
O7 0.00031 -0.00039 -0.00272
O8 0.00358 0.00208 0.00486
O9 -0.00300 0.00053 -0.00362
O10 -0.00960 0.00022 0.00400
O11 -0.00130 0.00008 0.00013
O12 0.00183 -0.00207 0.00037
O13 0.00156 0.00213 -0.00281
O14 -0.00123 0.00125 0.00262
O15 -0.01618 0.00943 -0.01971
O16 0.01344 0.00161 -0.01629
O17 0.00129 0.00019 -0.00400
O18 -0.00295 -0.00055 0.00072
O19 -0.00112 0.00554 0.00066
O20 0.00008 -0.00186 0.00095
O21 -0.00020 0.00115 -0.00411
O22 -0.00673 -0.03361 0.02471
O23 -0.00685 -0.00014 -0.00132
O24 -0.00127 0.00043 0.00206
O25 -0.00122 -0.00020 -0.00446
O26 -0.01667 -0.01686 0.00716
O27 0.00444 -0.00267 0.00004
O28 -0.00267 0.00330 -0.00003
O29 -0.00033 -0.00325 -0.00343
O30 0.23150 0.10527 0.15472
O31 0.00671 0.00461 -0.00462
O32 -0.01275 -0.00682 -0.01002
O33 -0.00100 -0.00111 -0.00369
O34 0.00301 -0.00420 0.00767
O35 0.00521 -0.00708 -0.01288
O36 0.00444 0.01012 -0.01332
Mg1 0.00306 0.00567 -0.00271
Mg2 -0.00013 -0.00017 0.00244
Mg3 0.00437 0.00002 -0.00668
Mg4 -0.00406 -0.00259 -0.00655
Mg5 -0.00208 0.00183 0.00453
Mg6 -0.00334 -0.00153 -0.00579
Mg7 -0.00178 0.00528 -0.00071
Mg8 -0.02749 0.00857 -0.02779
Mg9 -0.00368 0.00890 -0.00597
Ga1 0.00777 0.00170 0.00120
Ga2 -0.00062 -0.00268 0.00579
Ga3 0.00170 0.00235 0.01191
Ga4 0.00357 -0.00171 0.00895
Ga5 -0.01257 -0.00193 -0.02603
Ga6 -0.00065 0.00097 0.00511

O31 moved by 0.01500 0.00000 0.00000
B1 0.01090 -0.00120 -0.00053
B2 0.00073 -0.00320 -0.00109
B3 0.00089 0.00344 -0.00105
B4 0.00033 -0.00034 0.00102
B5 -0.01903 0.00160 0.00112
B6 0.00311 0.00754 -0.00226
B7 0.00393 -0.00687 -0.00537
B8 0.00000 -0.00140 -0.00085
B9 0.09127 0.00955 -0.01471
B10 -0.01144 0.00478 0.00015
B11 -0.00930 -0.00442 0.00094
B12 -0.00016 0.00024 0.00077
O1 -0.00104 0.00155 -0.00037
O2 0.00398 -0.00022 0.00012
O3 -0.00056 0.01445 0.00287
O4 -0.00051 0.00170 0.00083
O5 0.00151 0.00127 -0.00184
O6 0.00113 -0.00079 0.00079
O7 0.00223 0.00292 -0.00097
O8 -0.00025 -0.00144 0.00046
O9 -0.00050 0.00331 0.00137
O10 0.00340 -0.00224 0.01070
O11 -0.00116 -0.01185 0.00256
O12 0.00181 0.00020 -0.00036
O13 -0.00316 0.00093 -0.00226
O14 -0.00289 -0.00051 -0.00049
O15 0.03403 -0.00810 0.00251
O16 -0.00061 0.00058 -0.00120
O17 0.00320 -0.00176 0.01211
O18 0.00002 0.00295 0.00061
O19 0.00179 0.00016 0.00058
O20 -0.00126 -0.00159 0.00004
O21 -0.00100 -0.00188 -0.00036
O22 0.00241 0.00212 -0.00169
O23 0.03225 0.00588 0.00196
O24 0.00162 0.00107 0.00201
O25 0.00682 0.00164 -0.00006
O26 -0.00791 -0.00039 -0.00266
O27 0.01075 -0.05628 -0.00277
O28 -0.00101 0.00157 0.00082
O29 0.00149 -0.00600 -0.00048
O30 0.00936 0.00736 -0.01249
O31 -0.24717 0.00134 0.06384
O32 -0.00116 -0.00108 0.00014
O33 0.01075 -0.00890 -0.01543
O34 0.00120 -0.00400 -0.00161
O35 0.01375 0.05908 0.00427
O36 0.00097 -0.00009 -0.00118
Mg1 -0.00119 0.00025 0.00134
Mg2 -0.00218 -0.00068 -0.00010
Mg3 -0.00168 0.00021 -0.00143
Mg4 -0.00120 0.00037 0.00126
Mg5 0.00458 0.00016 0.00069
Mg6 0.00062 -0.00055 0.00006
Mg7 -0.00061 -0.00576 0.00208
Mg8 0.00405 -0.00019 0.00232
Mg9 0.00031 0.00152 0.00266
Ga1 -0.01152 0.00550 -0.00658
Ga2 0.02278 -0.00203 -0.01067
Ga3 -0.01267 -0.00547 -0.00857
Ga4 -0.00119 0.00013 0.00044
Ga5 0.05401 -0.01704 -0.02766
Ga6 0.00037 0.01087 0.00360

O31 moved by -0.01500 0.00000 0.00000
B1 -0.01083 0.00121 0.00039
B2 -0.00065 0.00347 0.00163
B3 -0.00074 -0.00294 0.00103
B4 -0.00061 -0.00010 -0.00161
B5 0.01872 -0.00161 -0.00076
B6 -0.00322 -0.00788 0.00324
B7 -0.00365 0.00717 0.00548
B8 0.00015 0.00095 0.00040
B9 -0.09177 -0.01301 0.01501
B10 0.01128 -0.00473 0.00097
B11 0.00925 0.00448 -0.00084
B12 0.00054 -0.00006 -0.00131
O1 0.00329 0.00071 -0.00095
O2 -0.00673 0.00050 -0.00098
O3 0.00280 -0.01540 -0.00196
O4 -0.00101 0.00098 0.00089
O5 -0.00039 -0.00380 0.00031
O6 0.00030 0.00298 -0.00134
O7 0.00057 0.00137 -0.00124
O8 -0.00117 -0.00135 0.00128
O9 -0.00220 -0.00094 -0.00162
O10 -0.00205 -0.00047 -0.01182
O11 -0.00158 0.01163 -0.00298
O12 0.00118 0.00013 0.00234
O13 0.00657 -0.00021 0.00247
O14 0.00003 -0.00011 -0.00080
O15 -0.03129 0.00617 -0.00299
O16 -0.00158 0.00212 0.00314
O17 -0.00265 -0.00029 -0.01339
O18 0.00123 -0.00039 -0.00157
O19 -0.00236 0.00246 0.00033
O20 0.00013 -0.00131 0.00163
O21 -0.00084 0.00195 -0.00142
O22 -0.00075 -0.00470 0.00039
O23 -0.03692 -0.00665 -0.00322
O24 0.00139 -0.00036 -0.00016
O25 -0.00582 0.00027 -0.00192
O26 0.00529 0.00079 0.00190
O27 -0.00778 0.05371 0.00149
O28 -0.00044 0.00156 0.00087
O29 -0.00311 0.00214 0.00101
O30 -0.00745 -0.00490 0.01147
O31 0.24689 0.00834 -0.06332
O32 -0.00055 -0.00168 0.00128
O33 -0.01335 0.00986 0.01402
O34 -0.00050 0.00131 0.00106
O35 -0.01601 -0.06053 -0.00288
O36 0.00206 -0.00029 0.00237
Mg1 0.00102 -0.00043 -0.00022
Mg2 0.00174 0.00009 -0.00168
Mg3 0.00125 -0.00066 -0.00022
Mg4 0.00183 -0.00030 0.00000
Mg5 -0.00400 -0.00046 -0.00200
Mg6 -0.00085 0.00093 -0.00087
Mg7 0.00062 0.00652 -0.00098
Mg8 -0.00418 0.00082 -0.00048
Mg9 -0.00007 -0.00196 -0.00377
Ga1 0.01048 -0.00568 0.00858
Ga2 -0.02506 -0.00124 0.01367
Ga3 0.01088 0.00249 0.00979
Ga4 0.00122 0.00061 -0.00313
Ga5 -0.05063 0.01354 0.02671
Ga6 0.00205 -0.00688 -0.00268

O31 moved by 0.00750 0.01299 0.00000
B1 0.00855 -0.01580 -0.00041
B2 -0.00337 -0.00761 -0.00185
B3 0.00317 -0.00360 0.00129
B4 0.00006 -0.00019 0.00120
B5 -0.00954 -0.00592 0.00085
B6 0.00948 0.01135 0.00300
B7 -0.00878 0.00384 -0.00812
B8 -0.00089 0.00057 -0.00156
B9 0.05839 0.31398 0.00021
B10 -0.00391 0.00243 -0.00170
B11 -0.00634 -0.00125 0.00352
B12 0.00098 -0.00046 -0.00016
O1 0.00202 0.00423 0.00393
O2 0.00173 -0.00062 0.00018
O3 0.00979 0.03817 0.00399
O4 0.00019 0.00152 0.00256
O5 0.00314 0.00258 -0.00266
O6 -0.00116 0.00271 -0.00246
O7 0.00172 0.01209 -0.00117
O8 -0.00074 -0.00102 0.00068
O9 0.00239 0.00561 0.00343
O10 0.00249 -0.00895 0.00247
O11 -0.01375 0.01897 -0.00384
O12 0.00106 0.00061 0.00092
O13 -0.00541 0.00775 -0.01524
O14 -0.00305 0.00189 -0.00410
O15 0.01336 -0.00781 -0.00041
O16 -0.00112 0.00094 0.00033
O17 0.00179 -0.00992 0.00897
O18 0.00382 0.00236 0.00094
O19 0.00079 0.00740 0.00027
O20 -0.00088 -0.00175 -0.00012
O21 -0.00368 -0.00124 -0.00121
O22 0.00327 0.00220 -0.00358
O23 0.01882 -0.00011 0.00158
O24 0.00207 0.00007 0.00186
O25 0.00289 0.00067 -0.00086
O26 -0.00023 0.00592 0.01758
O27 -0.04136 0.03943 0.00441
O28 -0.00028 0.00184 -0.00046
O29 -0.00243 -0.00174 0.00248
O30 0.00524 0.00043 -0.00834
O31 -0.12456 -0.52813 0.00504
O32 -0.00092 -0.00227 0.00185
O33 0.00311 -0.00765 -0.00545
O34 -0.00139 -0.00052 0.00015
O35 0.06079 0.09414 0.00478
O36 0.00025 0.00049 -0.00145
Mg1 -0.00018 -0.00392 -0.00039
Mg2 -0.00089 -0.00046 -0.00084
Mg3 -0.00111 0.00015 -0.00070
Mg4 -0.00070 0.00076 0.00061
Mg5 0.00247 0.00159 -0.00288
Mg6 -0.00047 -0.00128 0.00076
Mg7 -0.00635 -0.01457 0.00562
Mg8 0.00200 0.00161 0.00455
Mg9 0.00251 0.00208 -0.00104
Ga1 0.00844 0.00966 0.00485
Ga2 0.00667 0.01803 -0.00493
Ga3 -0.02233 0.00415 -0.01297
Ga4 -0.00174 -0.00562 0.00085
Ga5 0.01417 0.02180 -0.00202
Ga6 0.00996 -0.01162 -0.00479

O31 moved by -0.00750 -0.01299 0.00000
B1 -0.00876 0.01571 0.00027
B2 0.00345 0.00776 0.00229
B3 -0.00299 0.00398 -0.00127
B4 -0.00034 -0.00028 -0.00180
B5 0.00937 0.00553 -0.00047
B6 -0.00960 -0.01174 -0.00188
B7 0.00894 -0.00353 0.00832
B8 0.00104 -0.00100 0.00111
B9 -0.05947 -0.28195 0.00158
B10 0.00371 -0.00229 0.00274
B11 0.00639 0.00154 -0.00330
B12 -0.00058 0.00066 -0.00041
O1 0.00021 -0.00193 -0.00518
O2 -0.00452 0.00086 -0.00102
O3 -0.00770 -0.03994 -0.00314
O4 -0.00171 0.00116 -0.00083
O5 -0.00201 -0.00504 0.00114
O6 0.00257 -0.00048 0.00184
O7 0.00118 -0.00785 -0.00107
O8 -0.00069 -0.00177 0.00107
O9 -0.00503 -0.00317 -0.00355
O10 -0.00102 0.00615 -0.00338
O11 0.01117 -0.01902 0.00336
O12 0.00193 -0.00026 0.00106
O13 0.00892 -0.00707 0.01559
O14 0.00017 -0.00247 0.00275
O15 -0.01161 0.00589 -0.00022
O16 -0.00108 0.00175 0.00164
O17 -0.00131 0.00765 -0.01049
O18 -0.00252 0.00023 -0.00191
O19 -0.00140 -0.00457 0.00062
O20 -0.00024 -0.00115 0.00178
O21 0.00185 0.00133 -0.00058
O22 -0.00158 -0.00484 0.00217
O23 -0.02302 -0.00048 -0.00282
O24 0.00095 0.00064 0.00001
O25 -0.00189 0.00121 -0.00114
O26 -0.00216 -0.00542 -0.01831
O27 0.04334 -0.04224 -0.00560
O28 -0.00118 0.00131 0.00216
O29 0.00078 -0.00216 -0.00189
O30 -0.00357 0.00169 0.00765
O31 0.12837 0.49841 -0.01030
O32 -0.00079 -0.00051 -0.00039
O33 -0.00556 0.00841 0.00375
O34 0.00207 -0.00209 -0.00069
O35 -0.06078 -0.09311 -0.00339
O36 0.00279 -0.00088 0.00266
Mg1 0.00002 0.00369 0.00151
Mg2 0.00048 -0.00015 -0.00094
Mg3 0.00069 -0.00058 -0.00098
Mg4 0.00134 -0.00071 0.00062
Mg5 -0.00188 -0.00185 0.00152
Mg6 0.00023 0.00163 -0.00155
Mg7 0.00639 0.01509 -0.00434
Mg8 -0.00216 -0.00091 -0.00269
Mg9 -0.00225 -0.00254 -0.00012
Ga1 -0.00930 -0.00956 -0.00270
Ga2 -0.01017 -0.02139 0.00870
Ga3 0.02019 -0.00666 0.01402
Ga4 0.00172 0.00634 -0.00360
Ga5 -0.01394 -0.02238 0.00441
Ga6 -0.00746 0.01531 0.00563

O31 moved by 0.00561 0.00324 0.01353
B1 0.00058 -0.00387 0.00165
B2 -0.00042 -0.00124 -0.00029
B3 0.00143 -0.00125 0.00054
B4 0.00126 0.00012 -0.00204
B5 -0.00370 -0.00181 0.00076
B6 -0.00455 0.00974 -0.00031
B7 -0.01230 -0.00426 -0.00629
B8 -0.00113 -0.00087 -0.00405
B9 0.02617 0.08699 0.06590
B10 0.00684 -0.00453 0.00201
B11 0.00429 0.00490 0.00277
B12 -0.00028 0.00056 -0.00205
O1 0.00091 0.00226 -0.00023
O2 -0.00156 -0.00050 -0.00096
O3 0.00390 0.00877 -0.00457
O4 0.00071 0.00175 0.00551
O5 0.00026 -0.00121 -0.00109
O6 0.00008 0.00068 -0.00097
O7 0.00260 0.00434 -0.00268
O8 -0.00024 -0.00129 0.00243
O9 -0.00068 0.00245 0.00086
O10 0.01277 -0.00798 0.01542
O11 -0.00438 0.00487 -0.00571
O12 0.00005 0.00065 0.00351
O13 0.00242 -0.00890 0.00821
O14 -0.00200 -0.00012 -0.00149
O15 0.00630 -0.00401 -0.00496
O16 -0.00148 0.00155 0.00357
O17 0.01407 -0.00118 0.01941
O18 0.00550 0.00429 0.00004
O19 0.00025 0.00292 -0.00101
O20 -0.00091 -0.00146 0.00347
O21 0.00219 -0.00340 -0.00207
O22 0.00120 -0.00253 -0.00177
O23 0.00662 0.00148 -0.00512
O24 0.00228 0.00143 0.00469
O25 -0.00094 0.00105 -0.00167
O26 0.00154 0.01335 0.02130
O27 -0.00922 -0.00180 -0.01866
O28 -0.00157 0.00072 0.00349
O29 -0.00151 0.00051 -0.00005
O30 -0.00836 -0.00548 0.00598
O31 -0.03559 -0.15172 -0.12493
O32 -0.00078 -0.00210 0.00450
O33 -0.01365 0.00704 0.00822
O34 -0.00149 -0.00003 -0.00007
O35 0.01484 0.03514 -0.01943
O36 0.00224 -0.00087 0.00344
Mg1 0.00037 -0.00418 -0.00275
Mg2 -0.00081 0.00018 -0.00369
Mg3 -0.00184 0.00164 -0.00465
Mg4 -0.00064 -0.00057 -0.00187
Mg5 0.00105 -0.00313 -0.00694
Mg6 -0.00104 -0.00066 -0.00329
Mg7 -0.00152 -0.00471 0.00513
Mg8 0.00117 0.00437 -0.00386
Mg9 0.00313 -0.00029 -0.00605
Ga1 -0.00360 0.00650 0.00849
Ga2 0.00142 0.00412 0.01853
Ga3 -0.01177 -0.00418 0.00288
Ga4 0.00076 0.00427 -0.00697
Ga5 -0.00438 0.01040 0.02520
Ga6 0.00315 0.00106 0.00464

O31 moved by -0.00561 -0.00324 -0.01353
B1 -0.00051 0.00381 -0.00179
B2 0.00050 0.00148 0.00084
B3 -0.00128 0.00171 -0.00058
B4 -0.00154 -0.00057 0.00145
B5 0.00342 0.00154 -0.00038
B6 0.00446 -0.00994 0.00142
B7 0.01272 0.00466 0.00644
B8 0.00127 0.00041 0.00361
B9 -0.02701 -0.08754 -0.06701
B10 -0.00700 0.00459 -0.00087
B11 -0.00434 -0.00478 -0.00269
B12 0.00066 -0.00038 0.00151
O1 0.00133 0.00002 -0.00112
O2 -0.00122 0.00077 0.00016
O3 -0.00164 -0.00959 0.00556
O4 -0.00223 0.00092 -0.00379
O5 0.00085 -0.00131 -0.00045
O6 0.00135 0.00153 0.00042
O7 0.00021 -0.00004 0.00047
O8 -0.00119 -0.00150 -0.00070
O9 -0.00202 -0.00005 -0.00111
O10 -0.01183 0.00543 -0.01699
O11 0.00164 -0.00496 0.00530
O12 0.00295 -0.00033 -0.00154
O13 0.00099 0.00947 -0.00792
O14 -0.00086 -0.00048 0.00021
O15 -0.00430 0.00215 0.00437
O16 -0.00070 0.00115 -0.00163
O17 -0.01302 -0.00090 -0.02016
O18 -0.00430 -0.00176 -0.00096
O19 -0.00082 -0.00021 0.00191
O20 -0.00022 -0.00145 -0.00180
O21 -0.00400 0.00342 0.00024
O22 0.00046 -0.00007 0.00047
O23 -0.01053 -0.00213 0.00399
O24 0.00071 -0.00072 -0.00285
O25 0.00194 0.00085 -0.00037
O26 -0.00412 -0.01335 -0.02259
O27 0.01210 -0.00175 0.01735
O28 0.00012 0.00243 -0.00182
O29 -0.00011 -0.00438 0.00056
O30 0.01031 0.00786 -0.00685
O31 0.03622 0.15595 0.12651
O32 -0.00092 -0.00065 -0.00311
O33 0.01091 -0.00614 -0.00973
O34 0.00220 -0.00264 -0.00045
O35 -0.01685 -0.03722 0.02027
O36 0.00080 0.00048 -0.00225
Mg1 -0.00054 0.00405 0.00387
Mg2 0.00036 -0.00076 0.00195
Mg3 0.00146 -0.00212 0.00302
Mg4 0.00129 0.00064 0.00311
Mg5 -0.00043 0.00281 0.00560
Mg6 0.00082 0.00105 0.00248
Mg7 0.00153 0.00540 -0.00408
Mg8 -0.00135 -0.00377 0.00575
Mg9 -0.00293 -0.00017 0.00496
Ga1 0.00268 -0.00657 -0.00665
Ga2 -0.00219 -0.00581 -0.01773
Ga3 0.00985 0.00131 -0.00152
Ga4 -0.00074 -0.00352 0.00431
Ga5 0.00534 -0.01121 -0.02296
Ga6 -0.00072 0.00285 -0.00364

O32 moved by 0.01500 0.00000 0.00000
B1 0.00162 -0.00042 0.00012
B2 -0.00381 0.00370 -0.00147
B3 0.00048 0.00214 0.00035
B4 -0.00770 0.00192 -0.00005
B5 -0.00140 0.00045 0.00055
B6 -0.00080 -0.00521 0.00013
B7 0.00797 -0.00262 0.00415
B8 0.22181 0.09070 0.00482
B9 -0.00060 -0.00037 -0.00028
B10 -0.00007 0.00877 0.00506
B11 -0.00798 -0.00390 -0.00076
B12 -0.01662 -0.00208 0.00020
O1 0.00523 0.00041 0.00154
O2 0.00415 -0.00120 -0.00190
O3 0.00008 -0.00039 0.00093
O4 -0.00142 0.04870 -0.00275
O5 0.00074 -0.00357 -0.00072
O6 0.00044 -0.00056 -0.00045
O7 0.00068 0.00221 -0.00154
O8 0.00721 0.00230 0.00117
O9 0.00055 -0.00277 0.00903
O10 0.00043 -0.00342 -0.00974
O11 -0.00195 0.00050 -0.00099
O12 0.00601 -0.00801 0.00113
O13 0.00133 0.00216 -0.00071
O14 -0.00193 0.00073 -0.00058
O15 0.00173 -0.00120 0.00057
O16 0.02157 0.00105 0.00169
O17 0.00029 0.00209 0.00293
O18 -0.00099 0.00288 -0.00577
O19 0.00026 0.00117 0.00063
O20 0.00589 0.00256 0.00099
O21 -0.00060 0.00287 -0.00055
O22 0.00237 0.00244 -0.00060
O23 -0.00126 -0.00044 -0.00178
O24 0.10572 0.01625 -0.00312
O25 -0.00446 -0.00195 -0.00334
O26 -0.00846 -0.00186 0.00218
O27 0.00221 -0.00245 -0.00211
O28 -0.00167 -0.01472 0.00194
O29 0.00673 -0.00173 -0.01321
O30 0.00832 0.00483 0.00877
O31 0.00007 0.00180 -0.00015
O32 -0.43930 -0.13261 -0.03646
O33 0.00056 -0.00216 -0.00143
O34 0.00189 -0.00349 0.00068
O35 -0.00055 -0.00064 0.00208
O36 0.02569 0.03060 0.00240
Mg1 0.00449 -0.00180 0.00353
Mg2 0.00427 -0.00148 -0.00370
Mg3 -0.00583 0.01342 0.00574
Mg4 -0.01223 -0.00144 0.00792
Mg5 -0.01212 -0.00185 -0.00823
Mg6 -0.00388 -0.01121 0.00107
Mg7 -0.00011 -0.00122 0.00089
Mg8 0.01599 -0.00505 -0.00444
Mg9 0.04788 -0.01669 0.02199
Ga1 -0.00232 0.00224 0.00379
Ga2 0.00039 0.00064 0.00105
Ga3 0.00208 -0.00323 -0.00281
Ga4 0.02380 -0.00880 0.00889
Ga5 0.00111 0.00183 -0.00186
Ga6 -0.00398 -0.00085 0.00261

O32 moved by -0.01500 0.00000 0.00000
B1 -0.00153 0.00034 -0.00028
B2 0.00372 -0.00344 0.00205
B3 -0.00034 -0.00164 -0.00035
B4 0.00750 -0.00211 -0.00055
B5 0.00109 -0.00069 -0.00019
B6 0.00073 0.00499 0.00090
B7 -0.00779 0.00288 -0.00415
B8 -0.24004 -0.10737 -0.00584
B9 0.00053 -0.00014 0.00069
B10 -0.00004 -0.00871 -0.00390
B11 0.00796 0.00400 0.00087
B12 0.01709 0.00207 -0.00074
O1 -0.00293 0.00191 -0.00291
O2 -0.00691 0.00150 0.00114
O3 0.00220 -0.00038 0.00002
O4 0.00038 -0.04632 0.00440
O5 0.00040 0.00103 -0.00079
O6 0.00099 0.00276 -0.00014
O7 0.00211 0.00208 -0.00065
O8 -0.00864 -0.00503 0.00056
O9 -0.00300 0.00517 -0.00916
O10 0.00102 0.00066 0.00868
O11 -0.00083 -0.00059 0.00055
O12 -0.00295 0.00818 0.00085
O13 0.00203 -0.00148 0.00090
O14 -0.00093 -0.00137 -0.00074
O15 0.00031 -0.00068 -0.00111
O16 -0.02355 0.00177 0.00027
O17 0.00032 -0.00427 -0.00437
O18 0.00230 -0.00032 0.00489
O19 -0.00082 0.00157 0.00027
O20 -0.00711 -0.00561 0.00066
O21 -0.00123 -0.00283 -0.00126
O22 -0.00071 -0.00503 -0.00071
O23 -0.00261 -0.00023 0.00060
O24 -0.10638 -0.01616 0.00507
O25 0.00542 0.00390 0.00140
O26 0.00589 0.00235 -0.00298
O27 0.00048 -0.00057 0.00096
O28 0.00045 0.01748 -0.00031
O29 -0.00840 -0.00208 0.01366
O30 -0.00647 -0.00247 -0.00946
O31 0.00068 0.00160 -0.00051
O32 0.45451 0.14870 0.03612
O33 -0.00314 0.00297 -0.00025
O34 -0.00119 0.00078 -0.00121
O35 -0.00146 -0.00150 -0.00082
O36 -0.02255 -0.03039 -0.00125
Mg1 -0.00469 0.00160 -0.00244
Mg2 -0.00475 0.00088 0.00199
Mg3 0.00530 -0.01406 -0.00745
Mg4 0.01294 0.00158 -0.00682
Mg5 0.01280 0.00163 0.00705
Mg6 0.00368 0.01167 -0.00189
Mg7 0.00012 0.00187 0.00024
Mg8 -0.01599 0.00569 0.00640
Mg9 -0.04427 0.01397 -0.02058
Ga1 0.00140 -0.00225 -0.00177
Ga2 -0.00119 -0.00229 -0.00013
Ga3 -0.00407 0.00033 0.00399
Ga4 -0.02355 0.00975 -0.01181
Ga5 -0.00071 -0.00237 0.00411
Ga6 0.00643 0.00469 -0.00175

O32 moved by 0.00750 0.01299 0.00000
B1 0.00077 -0.00083 0.00133
B2 0.00262 -0.00102 -0.00119
B3 0.00220 -0.00148 -0.00030
B4 -0.00026 -0.01714 -0.00011
B5 -0.00080 -0.00041 0.00042
B6 -0.00410 -0.00676 -0.00071
B7 -0.00004 0.00678 0.00629
B8 0.18147 0.17478 -0.00214
B9 -0.00036 0.00089 -0.00064
B10 0.00590 0.01291 0.00191
B11 -0.00643 -0.00439 -0.00100
B12 -0.02298 0.00413 0.00003
O1 0.00195 0.00043 0.00122
O2 0.00232 -0.00083 -0.00164
O3 0.00074 0.00005 -0.00092
O4 0.04312 0.10095 -0.00675
O5 -0.00066 -0.00033 -0.00139
O6 -0.00078 0.00146 0.00015
O7 0.00105 0.00168 -0.00157
O8 0.00783 0.00482 0.00159
O9 -0.00829 -0.00177 -0.00430
O10 -0.00207 -0.00788 -0.00048
O11 -0.00196 0.00117 -0.00186
O12 -0.01021 0.00901 0.00150
O13 0.00307 0.00417 -0.00259
O14 -0.00197 0.00302 0.00139
O15 0.00176 -0.00092 0.00093
O16 0.01512 -0.00286 0.00190
O17 0.00171 0.00143 0.00357
O18 0.00153 0.00076 -0.00653
O19 0.00000 0.00181 0.00018
O20 0.00598 0.00602 0.00133
O21 0.00045 0.00424 0.00038
O22 0.00280 0.00428 -0.00121
O23 -0.00209 -0.00040 -0.00089
O24 0.06775 -0.01038 -0.00043
O25 -0.00553 -0.00127 0.00706
O26 -0.00575 -0.00026 -0.01129
O27 0.00208 -0.00260 -0.00186
O28 -0.01667 0.03822 0.00232
O29 0.00783 -0.00543 -0.01390
O30 0.00764 0.00237 0.00819
O31 0.00048 0.00072 -0.00080
O32 -0.33222 -0.36080 0.00894
O33 -0.00114 -0.00205 -0.00110
O34 -0.00008 -0.00137 -0.00035
O35 -0.00118 -0.00143 0.00108
O36 0.04206 0.03872 0.00409
Mg1 0.00784 -0.00918 0.00818
Mg2 0.00760 -0.00909 -0.00916
Mg3 0.00429 0.00981 0.00081
Mg4 -0.00959 -0.00063 0.00535
Mg5 -0.00945 -0.00073 -0.00647
Mg6 -0.01113 -0.01575 0.00298
Mg7 -0.00088 -0.00185 0.00170
Mg8 0.00860 0.00830 -0.00217
Mg9 0.00693 0.01490 -0.00160
Ga1 -0.00062 0.00152 0.00224
Ga2 0.00069 -0.00133 0.00255
Ga3 -0.00153 0.00234 -0.00241
Ga4 0.01184 0.00846 0.00307
Ga5 0.00343 0.00309 0.00160
Ga6 -0.00269 -0.00209 0.00351

O32 moved by -0.00750 -0.01299 0.00000
B1 -0.00068 0.00076 -0.00148
B2 -0.00267 0.00130 0.00178
B3 -0.00202 0.00190 0.00028
B4 0.00005 0.01671 -0.00047
B5 0.00048 0.00015 -0.00005
B6 0.00405 0.00650 0.00179
B7 0.00015 -0.00660 -0.00631
B8 -0.20800 -0.19251 0.00085
B9 0.00030 -0.00138 0.00105
B10 -0.00598 -0.01285 -0.00089
B11 0.00644 0.00463 0.00109
B12 0.02328 -0.00371 -0.00057
O1 0.00034 0.00187 -0.00256
O2 -0.00508 0.00108 0.00085
O3 0.00154 -0.00082 0.00185
O4 -0.04606 -0.10169 0.00861
O5 0.00179 -0.00221 -0.00015
O6 0.00221 0.00074 -0.00071
O7 0.00175 0.00260 -0.00062
O8 -0.00916 -0.00769 0.00016
O9 0.00579 0.00407 0.00423
O10 0.00360 0.00506 -0.00077
O11 -0.00082 -0.00126 0.00141
O12 0.01318 -0.00857 0.00048
O13 0.00028 -0.00351 0.00276
O14 -0.00092 -0.00361 -0.00267
O15 0.00028 -0.00096 -0.00148
O16 -0.01732 0.00543 0.00005
O17 -0.00112 -0.00357 -0.00503
O18 -0.00022 0.00188 0.00568
O19 -0.00056 0.00094 0.00071
O20 -0.00719 -0.00892 0.00034
O21 -0.00228 -0.00422 -0.00226
O22 -0.00113 -0.00696 -0.00001
O23 -0.00177 -0.00026 -0.00031
O24 -0.06547 0.01170 0.00231
O25 0.00658 0.00326 -0.00900
O26 0.00328 0.00083 0.01049
O27 0.00060 -0.00043 0.00070
O28 0.01485 -0.03471 -0.00056
O29 -0.00948 0.00146 0.01441
O30 -0.00588 -0.00013 -0.00899
O31 0.00027 0.00268 0.00013
O32 0.35843 0.37278 -0.00540
O33 -0.00143 0.00287 -0.00057
O34 0.00075 -0.00127 -0.00021
O35 -0.00084 -0.00072 0.00017
O36 -0.03796 -0.03805 -0.00281
Mg1 -0.00817 0.00899 -0.00721
Mg2 -0.00821 0.00850 0.00754
Mg3 -0.00483 -0.01026 -0.00252
Mg4 0.01030 0.00070 -0.00416
Mg5 0.01012 0.00044 0.00519
Mg6 0.01104 0.01615 -0.00391
Mg7 0.00088 0.00249 -0.00059
Mg8 -0.00857 -0.00629 0.00531
Mg9 -0.00705 -0.01519 0.00021
Ga1 -0.00032 -0.00149 -0.00020
Ga2 -0.00147 -0.00035 -0.00160
Ga3 -0.00048 -0.00522 0.00362
Ga4 -0.01157 -0.00541 -0.00804
Ga5 -0.00303 -0.00366 0.00071
Ga6 0.00514 0.00597 -0.00263

O32 moved by 0.00561 0.00324 0.01353
B1 0.00101 0.00180 -0.00249
B2 -0.01035 0.00800 0.00127
B3 0.00080 0.00097 -0.00026
B4 -0.00218 -0.00142 -0.00059
B5 -0.00025 0.00018 -0.00151
B6 -0.00051 -0.00298 0.00021
B7 0.01222 0.00700 -0.00082
B8 0.11325 0.06793 0.07999
B9 -0.00102 -0.00243 -0.00202
B10 0.00882 0.00032 0.00039
B11 -0.00841 -0.00658 -0.00019
B12 -0.00888 -0.00080 0.00204
O1 0.00590 0.00091 0.00029
O2 0.00136 0.00008 -0.00117
O3 0.00034 -0.00141 0.00370
O4 0.00687 0.03330 -0.02432
O5 0.00128 -0.00497 -0.00089
O6 0.00006 0.00142 -0.00023
O7 0.00025 0.00140 0.00218
O8 0.00291 0.00084 -0.00018
O9 0.01451 -0.00821 0.01779
O10 -0.01226 0.00037 0.01370
O11 -0.00119 -0.00173 0.00267
O12 0.00105 -0.00132 -0.00219
O13 0.00157 0.00020 -0.00033
O14 -0.00187 0.00193 0.00008
O15 0.00262 -0.00031 0.00330
O16 0.00893 0.00110 -0.00249
O17 0.00153 0.00132 0.00091
O18 -0.00353 -0.00116 -0.00458
O19 -0.00035 0.00085 0.00223
O20 0.00213 0.00076 -0.00035
O21 -0.00058 0.00102 -0.00092
O22 0.00205 0.00252 -0.00141
O23 -0.00309 -0.00126 0.00323
O24 0.04354 0.00119 -0.02305
O25 -0.00464 0.00673 0.01208
O26 -0.00500 -0.01068 0.01477
O27 0.00156 0.00014 0.00261
O28 -0.00335 0.00357 -0.00732
O29 -0.00752 -0.00480 0.00524
O30 0.01283 0.00678 0.01027
O31 -0.00019 0.00295 0.00328
O32 -0.23029 -0.10057 -0.14782
O33 -0.00457 0.00195 -0.00085
O34 0.00226 -0.00317 0.00059
O35 0.00077 0.00003 0.00402
O36 0.01593 0.01725 -0.00709
Mg1 0.00313 0.00166 0.00593
Mg2 0.00152 -0.00536 0.00035
Mg3 0.00358 0.00307 0.00582
Mg4 -0.00524 -0.00037 0.00599
Mg5 -0.00464 -0.00119 -0.00050
Mg6 -0.00330 -0.00569 0.00254
Mg7 -0.00010 0.00006 -0.00249
Mg8 0.00528 -0.00429 0.01026
Mg9 0.03163 -0.01047 0.02980
Ga1 0.00325 -0.00311 -0.00669
Ga2 0.00123 -0.00009 -0.00432
Ga3 -0.00393 -0.00525 -0.01069
Ga4 0.01298 0.00439 0.02431
Ga5 -0.00334 0.00175 -0.00901
Ga6 0.00163 0.00383 -0.00506

O32 moved by -0.00561 -0.00324 -0.01353
B1 -0.00094 -0.00187 0.00234
B2 0.01048 -0.00783 -0.00079
B3 -0.00064 -0.00050 0.00027
B4 0.00195 0.00105 -0.00001
B5 -0.00005 -0.00040 0.00188
B6 0.00040 0.00273 0.00078
B7 -0.01184 -0.00663 0.00086
B8 -0.11760 -0.07145 -0.07840
B9 0.00096 0.00192 0.00240
B10 -0.00902 -0.00030 0.00065
B11 0.00827 0.00661 0.00035
B12 0.00930 0.00094 -0.00259
O1 -0.00368 0.00137 -0.00157
O2 -0.00409 0.00019 0.00031
O3 0.00194 0.00065 -0.00275
O4 -0.00804 -0.03047 0.02635
O5 -0.00019 0.00248 -0.00059
O6 0.00136 0.00079 -0.00039
O7 0.00256 0.00288 -0.00439
O8 -0.00435 -0.00362 0.00191
O9 -0.01751 0.01083 -0.01845
O10 0.01339 -0.00309 -0.01450
O11 -0.00156 0.00164 -0.00309
O12 0.00191 0.00167 0.00414
O13 0.00182 0.00049 0.00054
O14 -0.00100 -0.00250 -0.00141
O15 -0.00058 -0.00159 -0.00383
O16 -0.01108 0.00160 0.00438
O17 -0.00095 -0.00349 -0.00227
O18 0.00474 0.00370 0.00360
O19 -0.00021 0.00187 -0.00133
O20 -0.00326 -0.00368 0.00199
O21 -0.00124 -0.00096 -0.00084
O22 -0.00038 -0.00507 0.00006
O23 -0.00078 0.00057 -0.00441
O24 -0.04053 -0.00033 0.02540
O25 0.00576 -0.00500 -0.01434
O26 0.00240 0.01084 -0.01517
O27 0.00113 -0.00314 -0.00374
O28 0.00197 -0.00076 0.00899
O29 0.00589 0.00095 -0.00464
O30 -0.01076 -0.00434 -0.01086
O31 0.00094 0.00046 -0.00391
O32 0.23012 0.09973 0.14422
O33 0.00203 -0.00113 -0.00079
O34 -0.00154 0.00047 -0.00117
O35 -0.00280 -0.00217 -0.00276
O36 -0.01287 -0.01750 0.00811
Mg1 -0.00329 -0.00184 -0.00471
Mg2 -0.00195 0.00475 -0.00219
Mg3 -0.00404 -0.00352 -0.00737
Mg4 0.00584 0.00045 -0.00465
Mg5 0.00522 0.00090 -0.00091
Mg6 0.00304 0.00604 -0.00324
Mg7 0.00011 0.00058 0.00364
Mg8 -0.00515 0.00663 -0.00660
Mg9 -0.02915 0.00858 -0.02988
Ga1 -0.00412 0.00306 0.00870
Ga2 -0.00204 -0.00158 0.00519
Ga3 0.00199 0.00244 0.01191
Ga4 -0.01277 -0.00284 -0.02750
Ga5 0.00368 -0.00228 0.01121
Ga6 0.00082 -0.00001 0.00587

O33 moved by 0.01500 0.00000 0.00000
B1 -0.00181 0.00601 -0.00073
B2 -0.00909 -0.00113 -0.00031
B3 0.00148 -0.00020 -0.00015
B4 0.00952 0.00479 -0.00511
B5 -0.00266 -0.00487 -0.00265
B6 -0.01130 0.00396 0.00083
B7 0.00103 0.00048 0.00079
B8 -0.00624 0.00065 0.00294
B9 -0.00281 -0.01057 0.00833
B10 0.30303 -0.12784 0.00377
B11 -0.00161 -0.00043 -0.00063
B12 0.00161 -0.00191 0.00135
O1 0.00810 0.01202 -0.00107
O2 -0.00078 0.00026 0.00080
O3 0.00174 -0.00290 -0.00015
O4 0.00195 0.00219 -0.00195
O5 -0.00020 0.00844 -0.00034
O6 -0.00034 0.00118 -0.00059
O7 0.00064 -0.00226 0.00406
O8 -0.00063 -0.00019 0.00082
O9 0.00578 -0.00440 -0.00086
O10 -0.00003 -0.00157 -0.00117
O11 -0.00101 -0.00345 0.00149
O12 -0.00327 0.00255 -0.00277
O13 0.01565 -0.02054 0.00495
O14 -0.00167 -0.00050 0.00002
O15 0.00617 0.00129 0.00384
O16 -0.00333 0.00476 0.00245
O17 0.02596 -0.00167 -0.00330
O18 0.00084 0.00151 0.00020
O19 0.00013 0.00449 0.00007
O20 0.00074 -0.00579 0.01194
O21 0.00509 -0.00290 -0.00146
O22 0.00140 -0.00111 -0.00072
O23 -0.00099 0.00352 0.00739
O24 0.00530 0.00067 0.00211
O25 0.11433 -0.00782 0.00858
O26 -0.00172 -0.00067 -0.00229
O27 -0.00511 0.00495 -0.00646
O28 -0.00201 -0.00076 0.00131
O29 0.00705 -0.05472 -0.00301
O30 0.00228 0.00173 -0.00141
O31 0.01241 -0.00030 -0.01856
O32 0.00100 -0.00227 -0.00348
O33 -0.51085 0.16636 -0.02944
O34 -0.00031 -0.00089 0.00086
O35 0.00226 0.00163 0.00031
O36 0.00140 -0.00195 -0.00140
Mg1 0.00004 -0.00025 0.00132
Mg2 -0.00315 -0.01225 0.00636
Mg3 -0.00007 -0.00049 -0.00096
Mg4 -0.00001 -0.00166 -0.00166
Mg5 0.03708 0.00991 0.01850
Mg6 -0.00287 0.00110 -0.00122
Mg7 -0.00032 -0.00069 0.00047
Mg8 -0.00027 0.00130 0.00231
Mg9 0.00217 -0.00028 0.00170
Ga1 0.00455 0.00138 -0.00270
Ga2 0.02230 0.00708 0.00681
Ga3 -0.02696 0.00313 -0.01219
Ga4 -0.00661 0.01574 0.00315
Ga5 -0.00632 0.00372 0.00282
Ga6 0.01131 0.00242 -0.00391

O33 moved by -0.01500 0.00000 0.00000
B1 0.00195 -0.00615 0.00060
B2 0.00927 0.00110 0.00084
B3 -0.00133 0.00067 0.00014
B4 -0.00970 -0.00530 0.00462
B5 0.00216 0.00462 0.00311
B6 0.01126 -0.00404 0.00019
B7 -0.00073 -0.00016 -0.00076
B8 0.00641 -0.00113 -0.00348
B9 0.00284 0.01007 -0.00776
B10 -0.32980 0.14819 -0.00222
B11 0.00155 0.00057 0.00076
B12 -0.00126 0.00213 -0.00193
O1 -0.00579 -0.00955 -0.00021
O2 -0.00196 -0.00001 -0.00162
O3 0.00050 0.00218 0.00109
O4 -0.00347 0.00047 0.00375
O5 0.00147 -0.01058 -0.00124
O6 0.00177 0.00103 -0.00001
O7 0.00220 0.00660 -0.00636
O8 -0.00077 -0.00260 0.00092
O9 -0.00858 0.00698 0.00067
O10 0.00135 -0.00121 0.00019
O11 -0.00176 0.00339 -0.00196
O12 0.00634 -0.00219 0.00462
O13 -0.01228 0.02099 -0.00477
O14 -0.00120 -0.00011 -0.00131
O15 -0.00410 -0.00326 -0.00452
O16 0.00114 -0.00213 -0.00054
O17 -0.02509 -0.00063 0.00193
O18 0.00040 0.00106 -0.00112
O19 -0.00065 -0.00174 0.00083
O20 -0.00191 0.00287 -0.01019
O21 -0.00690 0.00290 -0.00034
O22 0.00027 -0.00149 -0.00060
O23 -0.00258 -0.00417 -0.00844
O24 -0.00231 0.00006 -0.00022
O25 -0.11711 0.01008 -0.01072
O26 -0.00087 0.00107 0.00159
O27 0.00765 -0.00806 0.00542
O28 0.00054 0.00394 0.00037
O29 -0.00837 0.05134 0.00347
O30 -0.00044 0.00060 0.00059
O31 -0.01169 0.00360 0.01774
O32 -0.00270 -0.00046 0.00495
O33 0.53465 -0.18824 0.02466
O34 0.00102 -0.00179 -0.00143
O35 -0.00434 -0.00378 0.00090
O36 0.00167 0.00157 0.00262
Mg1 -0.00024 0.00007 -0.00019
Mg2 0.00257 0.01181 -0.00819
Mg3 -0.00034 0.00002 -0.00070
Mg4 0.00066 0.00172 0.00290
Mg5 -0.03368 -0.00862 -0.01737
Mg6 0.00265 -0.00073 0.00039
Mg7 0.00033 0.00132 0.00067
Mg8 0.00014 -0.00067 -0.00045
Mg9 -0.00195 -0.00013 -0.00281
Ga1 -0.00550 -0.00130 0.00468
Ga2 -0.02291 -0.00869 -0.00582
Ga3 0.02520 -0.00612 0.01366
Ga4 0.00666 -0.01511 -0.00589
Ga5 0.00672 -0.00430 -0.00054
Ga6 -0.00898 0.00144 0.00485

O33 moved by 0.00750 0.01299 0.00000
B1 0.00336 -0.00060 0.00132
B2 -0.00625 -0.01739 -0.00058
B3 0.00061 -0.00075 0.00085
B4 0.00518 -0.00029 0.00330
B5 -0.00753 -0.00611 0.00008
B6 0.00282 0.00386 0.00042
B7 0.00076 0.00053 -0.00120
B8 -0.00108 0.00189 0.00107
B9 -0.00634 0.00530 0.00464
B10 0.04387 0.07474 0.01280
B11 -0.00080 0.00020 -0.00081
B12 -0.00110 -0.00643 -0.00173
O1 0.01861 0.02047 -0.00138
O2 -0.00018 -0.00018 0.00159
O3 -0.00081 0.00116 0.00166
O4 0.00030 0.00073 0.00013
O5 0.01099 0.03727 -0.00304
O6 0.00017 0.00168 -0.00154
O7 -0.00027 0.00028 -0.00075
O8 0.00172 0.00159 0.00072
O9 -0.00241 0.00255 -0.00086
O10 0.00016 -0.00217 0.00016
O11 -0.00280 0.00150 -0.00187
O12 0.00199 0.00097 -0.00635
O13 -0.00712 0.00768 -0.00266
O14 -0.00142 0.00026 -0.00105
O15 0.00485 -0.00069 0.00059
O16 -0.00108 0.00654 0.00833
O17 0.00832 -0.00339 -0.00210
O18 0.00053 0.00151 0.00068
O19 0.00185 0.00594 0.00010
O20 -0.00247 -0.00431 0.00143
O21 -0.00080 0.00191 -0.00094
O22 0.00113 -0.00115 -0.00025
O23 0.00893 0.00204 0.01392
O24 0.00342 0.00004 0.00205
O25 0.05137 -0.02275 0.00252
O26 -0.00152 -0.00003 -0.00032
O27 0.00275 0.00201 -0.01615
O28 -0.00212 0.00233 -0.00021
O29 -0.04641 0.04531 0.00460
O30 0.00086 0.00084 0.00100
O31 -0.00170 -0.00260 0.00106
O32 -0.00214 -0.00302 0.00128
O33 -0.11198 -0.21219 -0.06881
O34 0.00017 -0.00131 -0.00001
O35 0.00077 -0.00179 0.00033
O36 0.00057 0.00224 0.00241
Mg1 -0.00091 -0.00085 0.00094
Mg2 -0.00789 -0.00422 0.00455
Mg3 -0.00101 -0.00118 -0.00115
Mg4 -0.00065 0.00089 -0.00180
Mg5 0.02877 0.02216 0.01890
Mg6 -0.00038 -0.00063 -0.00100
Mg7 -0.00058 -0.00136 -0.00017
Mg8 0.00073 0.00038 0.00051
Mg9 0.00174 0.00227 -0.00217
Ga1 0.00373 0.00619 0.00004
Ga2 0.01098 0.04693 0.02634
Ga3 -0.00883 0.00180 -0.00360
Ga4 0.01018 -0.00613 -0.00579
Ga5 -0.00069 -0.00133 0.00000
Ga6 -0.00295 -0.01119 0.00797

O33 moved by -0.00750 -0.01299 0.00000
B1 -0.00331 0.00058 -0.00147
B2 0.00618 0.01774 0.00113
B3 -0.00044 0.00120 -0.00086
B4 -0.00544 -0.00018 -0.00394
B5 0.00726 0.00584 0.00028
B6 -0.00302 -0.00415 0.00060
B7 -0.00048 -0.00020 0.00127
B8 0.00117 -0.00232 -0.00150
B9 0.00631 -0.00583 -0.00422
B10 -0.04086 -0.07642 -0.01179
B11 0.00076 -0.00007 0.00092
B12 0.00153 0.00661 0.00118
O1 -0.01613 -0.01790 0.00007
O2 -0.00258 0.00044 -0.00241
O3 0.00311 -0.00193 -0.00073
O4 -0.00180 0.00196 0.00156
O5 -0.01022 -0.04077 0.00158
O6 0.00125 0.00053 0.00096
O7 0.00308 0.00397 -0.00143
O8 -0.00316 -0.00437 0.00104
O9 -0.00020 -0.00024 0.00063
O10 0.00118 -0.00062 -0.00117
O11 0.00005 -0.00161 0.00144
O12 0.00096 -0.00060 0.00839
O13 0.01065 -0.00710 0.00287
O14 -0.00144 -0.00086 -0.00026
O15 -0.00281 -0.00116 -0.00110
O16 -0.00113 -0.00381 -0.00633
O17 -0.00765 0.00124 0.00070
O18 0.00072 0.00105 -0.00163
O19 -0.00244 -0.00319 0.00077
O20 0.00134 0.00142 0.00024
O21 -0.00102 -0.00185 -0.00086
O22 0.00053 -0.00145 -0.00107
O23 -0.01294 -0.00266 -0.01534
O24 -0.00038 0.00066 -0.00017
O25 -0.05043 0.02510 -0.00441
O26 -0.00107 0.00043 -0.00038
O27 -0.00015 -0.00499 0.01483
O28 0.00067 0.00081 0.00191
O29 0.04409 -0.04895 -0.00408
O30 0.00097 0.00149 -0.00181
O31 0.00250 0.00603 -0.00179
O32 0.00045 0.00024 0.00013
O33 0.10373 0.21730 0.06847
O34 0.00054 -0.00136 -0.00053
O35 -0.00280 -0.00037 0.00091
O36 0.00246 -0.00264 -0.00123
Mg1 0.00075 0.00066 0.00019
Mg2 0.00754 0.00350 -0.00632
Mg3 0.00059 0.00073 -0.00052
Mg4 0.00129 -0.00083 0.00305
Mg5 -0.02591 -0.02190 -0.01840
Mg6 0.00013 0.00100 0.00019
Mg7 0.00058 0.00201 0.00133
Mg8 -0.00088 0.00027 0.00137
Mg9 -0.00149 -0.00271 0.00109
Ga1 -0.00461 -0.00622 0.00194
Ga2 -0.01056 -0.05185 -0.02827
Ga3 0.00667 -0.00453 0.00473
Ga4 -0.01030 0.00697 0.00312
Ga5 0.00103 0.00078 0.00227
Ga6 0.00556 0.01504 -0.00711

O33 moved by 0.00561 0.00324 0.01353
B1 0.00150 0.00087 0.00082
B2 -0.00404 -0.00715 -0.00012
B3 0.00044 0.00138 -0.00316
B4 0.00243 0.01158 -0.00472
B5 -0.01230 -0.00868 0.00190
B6 -0.00256 0.00245 0.00237
B7 0.00041 -0.00135 -0.00254
B8 -0.00253 0.00090 0.00112
B9 0.00570 0.00361 0.00233
B10 0.09786 -0.00940 0.07676
B11 -0.00046 0.00063 -0.00219
B12 0.00125 -0.00951 0.00017
O1 0.00858 0.01102 -0.00466
O2 0.00040 -0.00009 0.00360
O3 0.00024 0.00050 0.00041
O4 -0.00017 0.00165 0.00022
O5 0.00434 0.01398 -0.00712
O6 0.00079 -0.00039 0.00292
O7 0.00146 0.00011 -0.00097
O8 0.00053 0.00123 0.00083
O9 -0.00080 0.00027 -0.00180
O10 0.00016 -0.00123 0.00289
O11 -0.00175 0.00023 -0.00100
O12 -0.00450 -0.00522 0.00966
O13 0.00238 -0.00225 -0.00442
O14 -0.00182 -0.00123 0.00310
O15 0.00595 -0.00124 -0.00011
O16 -0.00161 0.01287 0.01116
O17 0.00968 -0.00179 -0.00549
O18 0.00148 0.00249 0.00263
O19 0.00190 0.00606 -0.00073
O20 0.00531 -0.00829 0.01456
O21 0.00084 -0.00010 -0.00229
O22 0.00092 -0.00179 0.00101
O23 0.01767 0.00853 0.01990
O24 0.00490 0.00092 0.00268
O25 0.04063 -0.00633 -0.01957
O26 -0.00193 0.00129 0.00209
O27 -0.00364 -0.01167 0.01022
O28 -0.00084 -0.00284 0.00036
O29 -0.01471 0.00734 -0.01799
O30 0.00007 0.00067 0.00317
O31 -0.01033 0.00300 0.00924
O32 -0.00124 -0.00197 -0.00004
O33 -0.18669 -0.06488 -0.16346
O34 -0.00015 -0.00113 0.00335
O35 -0.00374 -0.00275 -0.00087
O36 -0.00036 0.00123 0.00046
Mg1 0.00173 -0.00013 -0.00293
Mg2 0.00114 -0.00232 0.00596
Mg3 -0.00092 0.00032 -0.00373
Mg4 -0.00183 -0.00151 -0.00613
Mg5 0.03303 0.01689 0.03267
Mg6 -0.00300 0.00096 -0.00375
Mg7 0.00031 -0.00054 -0.00192
Mg8 0.00035 0.00135 -0.00214
Mg9 0.00410 -0.00176 -0.00710
Ga1 -0.00256 0.00628 -0.00940
Ga2 0.00949 0.03681 0.04456
Ga3 -0.00792 0.00049 0.00131
Ga4 0.00189 0.00211 0.00071
Ga5 0.00247 -0.00384 -0.00448
Ga6 0.00007 0.00137 0.00969

O33 moved by -0.00561 -0.00324 -0.01353
B1 -0.00142 -0.00093 -0.00098
B2 0.00410 0.00734 0.00065
B3 -0.00027 -0.00091 0.00314
B4 -0.00263 -0.01189 0.00410
B5 0.01216 0.00853 -0.00162
B6 0.00245 -0.00268 -0.00136
B7 -0.00014 0.00169 0.00260
B8 0.00263 -0.00135 -0.00154
B9 -0.00576 -0.00414 -0.00196
B10 -0.09576 0.00874 -0.07409
B11 0.00043 -0.00052 0.00229
B12 -0.00081 0.00957 -0.00067
O1 -0.00631 -0.00869 0.00331
O2 -0.00317 0.00038 -0.00442
O3 0.00205 -0.00125 0.00057
O4 -0.00134 0.00104 0.00148
O5 -0.00324 -0.01645 0.00569
O6 0.00062 0.00258 -0.00349
O7 0.00133 0.00416 -0.00119
O8 -0.00195 -0.00398 0.00089
O9 -0.00183 0.00211 0.00157
O10 0.00118 -0.00156 -0.00391
O11 -0.00102 -0.00034 0.00059
O12 0.00738 0.00546 -0.00760
O13 0.00099 0.00292 0.00456
O14 -0.00104 0.00062 -0.00439
O15 -0.00397 -0.00060 -0.00039
O16 -0.00058 -0.00992 -0.00900
O17 -0.00905 -0.00037 0.00406
O18 -0.00021 0.00007 -0.00358
O19 -0.00250 -0.00338 0.00167
O20 -0.00628 0.00524 -0.01260
O21 -0.00268 0.00015 0.00051
O22 0.00075 -0.00080 -0.00232
O23 -0.02209 -0.00949 -0.02177
O24 -0.00184 -0.00020 -0.00082
O25 -0.03949 0.00824 0.01818
O26 -0.00065 -0.00089 -0.00278
O27 0.00642 0.00887 -0.01148
O28 -0.00061 0.00594 0.00130
O29 0.01341 -0.01173 0.01826
O30 0.00175 0.00166 -0.00396
O31 0.01125 0.00037 -0.01002
O32 -0.00046 -0.00077 0.00141
O33 0.17663 0.06874 0.15964
O34 0.00085 -0.00153 -0.00388
O35 0.00172 0.00061 0.00214
O36 0.00335 -0.00160 0.00067
Mg1 -0.00188 -0.00006 0.00405
Mg2 -0.00161 0.00166 -0.00762
Mg3 0.00049 -0.00078 0.00208
Mg4 0.00245 0.00155 0.00734
Mg5 -0.02845 -0.01538 -0.03156
Mg6 0.00273 -0.00057 0.00294
Mg7 -0.00032 0.00120 0.00303
Mg8 -0.00050 -0.00069 0.00402
Mg9 -0.00380 0.00131 0.00594
Ga1 0.00168 -0.00638 0.01143
Ga2 -0.00938 -0.04214 -0.04540
Ga3 0.00584 -0.00330 -0.00025
Ga4 -0.00198 -0.00131 -0.00323
Ga5 -0.00210 0.00330 0.00672
Ga6 0.00246 0.00253 -0.00895

O34 moved by 0.01500 0.00000 0.00000
B1 -0.00774 -0.00332 0.00010
B2 -0.00097 0.00013 0.00012
B3 0.09052 -0.01562 -0.00729
B4 0.01454 0.00217 0.00216
B5 0.00058 -0.00842 -0.00293
B6 -0.00020 0.00057 0.00181
B7 -0.01983 0.00236 0.00079
B8 -0.00346 0.00043 -0.00085
B9 0.00066 0.00324 -0.00081
B10 0.00061 -0.00057 0.00025
B11 0.00722 0.00272 0.00024
B12 -0.00109 -0.00074 -0.00070
O1 0.00136 0.00090 -0.00017
O2 -0.00017 0.00717 0.00061
O3 0.00489 -0.00084 -0.00013
O4 0.00179 0.00143 0.00169
O5 0.00121 -0.00077 -0.00001
O6 -0.00181 0.04659 -0.00120
O7 0.00297 0.00501 -0.00133
O8 0.00046 -0.00019 0.00123
O9 -0.00067 0.00099 -0.00053
O10 0.00305 -0.00278 -0.00038
O11 0.00447 0.00769 -0.01452
O12 -0.00292 0.00557 0.01247
O13 0.00185 -0.00030 -0.00181
O14 0.02244 -0.06626 -0.00483
O15 -0.00303 0.00008 -0.00099
O16 -0.00287 0.00296 0.00055
O17 0.00065 -0.00127 -0.00134
O18 0.02332 0.00715 0.00014
O19 0.00184 0.00244 0.01254
O20 -0.00156 -0.00613 -0.01302
O21 -0.00166 -0.00010 -0.00106
O22 0.00288 -0.00345 -0.00031
O23 -0.00101 0.00144 -0.00044
O24 0.00415 0.00097 -0.00013
O25 0.00047 0.00118 -0.00093
O26 0.04930 -0.01319 0.00005
O27 -0.00064 -0.00232 -0.00029
O28 -0.00356 0.00033 -0.00042
O29 -0.00103 -0.00127 -0.00078
O30 -0.00019 -0.01536 0.00104
O31 0.00124 -0.00078 -0.00212
O32 0.00068 -0.00274 0.00249
O33 -0.00194 0.00058 -0.00115
O34 -0.23529 0.03598 0.04106
O35 -0.00049 -0.00273 0.00167
O36 0.00274 -0.00148 -0.00031
Mg1 -0.00783 -0.00688 -0.00445
Mg2 -0.00111 -0.00095 -0.00188
Mg3 -0.00045 -0.00252 -0.00308
Mg4 0.03601 0.01200 -0.01637
Mg5 0.00037 -0.00174 0.00153
Mg6 -0.00833 0.00087 0.00401
Mg7 -0.00839 0.00118 -0.00480
Mg8 -0.00055 0.00896 0.00295
Mg9 0.01275 0.00135 -0.00073
Ga1 -0.00108 -0.00494 0.00443
Ga2 -0.00218 -0.00039 0.00193
Ga3 -0.00257 -0.00180 0.00145
Ga4 -0.00030 0.00197 -0.00008
Ga5 0.02204 0.00078 -0.00577
Ga6 0.00791 0.00266 0.00059

O34 moved by -0.01500 0.00000 0.00000
B1 0.00779 0.00327 -0.00024
B2 0.00104 0.00008 0.00041
B3 -0.09083 0.01826 0.00727
B4 -0.01477 -0.00263 -0.00281
B5 -0.00086 0.00823 0.00328
B6 0.00009 -0.00084 -0.00079
B7 0.02017 -0.00220 -0.00076
B8 0.00361 -0.00089 0.00044
B9 -0.00071 -0.00378 0.00119
B10 -0.00078 0.00066 0.00085
B11 -0.00735 -0.00264 -0.00013
B12 0.00147 0.00091 0.00015
O1 0.00090 0.00139 -0.00113
O2 -0.00256 -0.00685 -0.00143
O3 -0.00259 0.00006 0.00109
O4 -0.00330 0.00124 -0.00001
O5 -0.00011 -0.00175 -0.00150
O6 0.00358 -0.04443 0.00055
O7 -0.00014 -0.00074 -0.00092
O8 -0.00186 -0.00258 0.00052
O9 -0.00201 0.00141 0.00030
O10 -0.00177 0.00014 -0.00062
O11 -0.00718 -0.00788 0.01424
O12 0.00602 -0.00526 -0.01047
O13 0.00154 0.00102 0.00198
O14 -0.02525 0.06463 0.00356
O15 0.00509 -0.00197 0.00047
O16 0.00069 -0.00026 0.00137
O17 -0.00006 -0.00089 -0.00006
O18 -0.02187 -0.00457 -0.00110
O19 -0.00243 0.00023 -0.01154
O20 0.00040 0.00318 0.01457
O21 -0.00016 0.00015 -0.00073
O22 -0.00120 0.00085 -0.00102
O23 -0.00288 -0.00213 -0.00074
O24 -0.00114 -0.00025 0.00196
O25 0.00054 0.00071 -0.00108
O26 -0.05341 0.01397 -0.00077
O27 0.00330 -0.00067 -0.00088
O28 0.00210 0.00282 0.00213
O29 -0.00061 -0.00261 0.00134
O30 0.00197 0.01799 -0.00187
O31 -0.00047 0.00420 0.00148
O32 -0.00239 0.00000 -0.00110
O33 -0.00061 0.00024 -0.00051
O34 0.23621 -0.04356 -0.04062
O35 -0.00154 0.00059 -0.00042
O36 0.00029 0.00111 0.00150
Mg1 0.00763 0.00686 0.00560
Mg2 0.00064 0.00035 0.00010
Mg3 0.00004 0.00198 0.00138
Mg4 -0.03322 -0.01015 0.01575
Mg5 0.00023 0.00145 -0.00286
Mg6 0.00814 -0.00043 -0.00480
Mg7 0.00844 -0.00047 0.00593
Mg8 0.00043 -0.00843 -0.00110
Mg9 -0.01287 -0.00132 -0.00098
Ga1 0.00020 0.00476 -0.00233
Ga2 0.00139 -0.00128 -0.00102
Ga3 0.00060 -0.00104 -0.00023
Ga4 0.00032 -0.00126 -0.00262
Ga5 -0.02245 -0.00018 0.00949
Ga6 -0.00549 0.00116 0.00030

O34 moved by 0.00750 0.01299 0.00000
B1 -0.00501 -0.00094 0.00140
B2 -0.00095 -0.00047 0.00002
B3 0.02507 0.25254 -0.01044
B4 0.00741 0.00331 -0.00329
B5 -0.00885 0.00415 -0.00479
B6 0.00110 0.00115 0.00040
B7 -0.00510 -0.00655 0.00002
B8 -0.00127 0.00100 -0.00057
B9 0.00443 -0.00394 0.00062
B10 -0.00073 -0.00038 0.00115
B11 -0.00827 -0.01424 -0.00030
B12 -0.00017 -0.00968 0.00049
O1 0.00153 0.00125 -0.00120
O2 0.01224 0.01855 0.00149
O3 0.00345 -0.00160 0.00055
O4 0.00049 0.00037 0.00096
O5 0.00100 -0.00089 0.00018
O6 0.03790 0.09718 -0.00409
O7 0.00499 0.00508 -0.00410
O8 0.00319 0.00289 0.00239
O9 -0.00094 0.00161 -0.00028
O10 -0.00010 0.00728 -0.00030
O11 0.00346 -0.00048 -0.00984
O12 0.00218 -0.00070 0.01237
O13 0.00103 -0.00053 -0.00034
O14 -0.04276 0.02326 0.00329
O15 0.00532 0.00699 0.01458
O16 -0.00097 0.01132 -0.00822
O17 -0.00048 -0.00136 0.00011
O18 0.01015 0.00149 -0.00040
O19 0.00015 -0.00511 0.00361
O20 -0.00230 -0.00863 -0.00211
O21 -0.00147 -0.00064 -0.00063
O22 0.00176 0.00677 -0.00092
O23 0.00146 0.00042 -0.00015
O24 0.00413 0.00073 0.00000
O25 0.00192 0.00169 0.00028
O26 0.01018 -0.00765 -0.00122
O27 -0.00235 0.00019 -0.00504
O28 -0.00286 0.00210 0.00538
O29 -0.00089 -0.00140 -0.00126
O30 -0.01189 0.03690 -0.00225
O31 -0.00148 0.00254 0.00047
O32 -0.00193 -0.00106 0.00039
O33 -0.00121 0.00028 -0.00091
O34 -0.08689 -0.44650 0.03220
O35 -0.00363 0.00064 0.00018
O36 -0.00131 0.00284 0.00047
Mg1 -0.01296 0.00138 -0.00558
Mg2 -0.00212 -0.00065 -0.00255
Mg3 -0.00455 -0.00972 -0.00744
Mg4 0.02597 0.02532 -0.01536
Mg5 -0.00050 0.00094 0.00140
Mg6 0.00352 0.00328 -0.00328
Mg7 0.00326 0.00377 0.00324
Mg8 0.00739 -0.00830 -0.00076
Mg9 0.01321 0.01004 0.00586
Ga1 -0.00805 -0.01903 0.01309
Ga2 -0.00116 0.00043 -0.00007
Ga3 -0.00107 -0.00778 -0.00160
Ga4 0.00197 -0.00091 -0.00162
Ga5 0.02010 0.01522 -0.00939
Ga6 0.00427 0.00422 0.00369

O34 moved by -0.00750 -0.01299 0.00000
B1 0.00497 0.00073 -0.00160
B2 0.00101 0.00067 0.00052
B3 -0.01935 -0.27668 0.01138
B4 -0.00766 -0.00389 0.00276
B5 0.00862 -0.00432 0.00509
B6 -0.00121 -0.00141 0.00063
B7 0.00520 0.00710 0.00006
B8 0.00137 -0.00142 0.00011
B9 -0.00454 0.00352 -0.00024
B10 0.00057 0.00047 -0.00006
B11 0.00843 0.01434 0.00042
B12 0.00059 0.00986 -0.00103
O1 0.00074 0.00105 -0.00011
O2 -0.01502 -0.01809 -0.00234
O3 -0.00113 0.00085 0.00038
O4 -0.00199 0.00232 0.00077
O5 0.00010 -0.00162 -0.00170
O6 -0.03773 -0.09835 0.00361
O7 -0.00224 -0.00073 0.00198
O8 -0.00464 -0.00566 -0.00070
O9 -0.00175 0.00080 0.00006
O10 0.00154 -0.01027 -0.00073
O11 -0.00609 0.00063 0.00929
O12 0.00083 0.00118 -0.01035
O13 0.00236 0.00125 0.00050
O14 0.04046 -0.02365 -0.00456
O15 -0.00336 -0.00886 -0.01500
O16 -0.00124 -0.00858 0.01004
O17 0.00106 -0.00081 -0.00150
O18 -0.00873 0.00104 -0.00055
O19 -0.00081 0.00782 -0.00279
O20 0.00111 0.00580 0.00388
O21 -0.00035 0.00070 -0.00118
O22 -0.00013 -0.00935 -0.00040
O23 -0.00536 -0.00113 -0.00101
O24 -0.00109 -0.00004 0.00183
O25 -0.00092 0.00020 -0.00228
O26 -0.01229 0.00803 0.00057
O27 0.00510 -0.00321 0.00396
O28 0.00142 0.00109 -0.00376
O29 -0.00076 -0.00246 0.00180
O30 0.01329 -0.03419 0.00148
O31 0.00226 0.00081 -0.00114
O32 0.00024 -0.00172 0.00105
O33 -0.00133 0.00052 -0.00074
O34 0.07968 0.46851 -0.03178
O35 0.00162 -0.00280 0.00110
O36 0.00433 -0.00322 0.00070
Mg1 0.01288 -0.00175 0.00677
Mg2 0.00167 0.00003 0.00078
Mg3 0.00411 0.00935 0.00592
Mg4 -0.02238 -0.02372 0.01445
Mg5 0.00110 -0.00121 -0.00274
Mg6 -0.00377 -0.00296 0.00252
Mg7 -0.00328 -0.00318 -0.00215
Mg8 -0.00758 0.00902 0.00265
Mg9 -0.01292 -0.01029 -0.00710
Ga1 0.00715 0.01923 -0.01136
Ga2 0.00034 -0.00209 0.00099
Ga3 -0.00088 0.00499 0.00281
Ga4 -0.00196 0.00165 -0.00105
Ga5 -0.01983 -0.01545 0.01188
Ga6 -0.00180 -0.00047 -0.00280

O34 moved by 0.00561 0.00324 0.01353
B1 0.00875 0.00444 0.00230
B2 -0.00113 -0.00007 -0.00172
B3 0.02160 0.05164 0.07191
B4 0.00715 -0.01182 -0.00324
B5 -0.01040 -0.00576 -0.00278
B6 0.00264 -0.00070 -0.00210
B7 -0.00396 -0.00146 0.00001
B8 -0.00056 0.00007 -0.00081
B9 0.00100 -0.00104 0.00014
B10 -0.00215 0.00092 -0.00111
B11 -0.00091 -0.00296 0.00243
B12 -0.00154 0.00436 -0.00026
O1 0.00176 0.00005 0.00210
O2 0.00228 0.00585 -0.00356
O3 -0.00110 0.00004 0.00033
O4 0.00079 0.00079 0.00091
O5 0.00119 -0.00009 0.00354
O6 0.00880 0.03562 -0.02305
O7 0.00153 0.00023 -0.00276
O8 0.00057 -0.00099 0.00099
O9 -0.00077 0.00174 0.00172
O10 0.00108 0.00081 -0.00191
O11 -0.01513 -0.00999 0.01202
O12 0.00862 0.01182 0.02556
O13 0.00046 0.00044 0.00320
O14 -0.00893 -0.00463 -0.02256
O15 0.00497 0.01247 0.01537
O16 -0.00151 -0.00619 0.00432
O17 -0.00154 -0.00090 0.00244
O18 0.00641 0.00227 -0.00372
O19 0.00941 -0.00088 0.01738
O20 -0.00935 0.00324 0.01225
O21 -0.00190 0.00088 0.00269
O22 0.00140 0.00074 -0.00208
O23 0.00326 0.00250 -0.00107
O24 0.00095 -0.00021 0.00092
O25 0.00292 0.00113 0.00275
O26 0.01158 -0.00497 -0.00893
O27 0.00019 -0.00249 -0.00245
O28 -0.00290 0.00739 0.00122
O29 -0.00102 -0.00296 0.00267
O30 -0.00165 0.00638 -0.00894
O31 -0.00107 0.00242 -0.00017
O32 0.00010 -0.00220 0.00175
O33 -0.00039 0.00010 0.00232
O34 -0.04127 -0.09559 -0.13134
O35 -0.00219 -0.00059 0.00027
O36 0.00221 -0.00069 0.00042
Mg1 -0.00972 -0.00396 0.00294
Mg2 -0.00446 -0.00147 -0.00743
Mg3 -0.00119 -0.00342 -0.00006
Mg4 0.00401 0.00271 0.01519
Mg5 0.00197 0.00203 -0.00584
Mg6 0.00284 -0.00117 0.00281
Mg7 -0.00274 0.00385 0.00418
Mg8 0.00195 -0.00070 0.00280
Mg9 -0.00004 0.00854 0.00939
Ga1 -0.00345 -0.00659 0.01033
Ga2 -0.00129 -0.00171 -0.00451
Ga3 0.00030 -0.00759 -0.00626
Ga4 0.00133 -0.00047 -0.00695
Ga5 0.00832 0.00087 0.02237
Ga6 0.00197 0.00793 -0.00832

O34 moved by -0.00561 -0.00324 -0.01353
B1 -0.00866 -0.00451 -0.00241
B2 0.00118 0.00032 0.00223
B3 -0.02165 -0.04863 -0.07138
B4 -0.00760 0.01147 0.00260
B5 0.01003 0.00550 0.00319
B6 -0.00274 0.00044 0.00311
B7 0.00424 0.00183 0.00009
B8 0.00072 -0.00053 0.00034
B9 -0.00106 0.00052 0.00029
B10 0.00198 -0.00086 0.00222
B11 0.00093 0.00308 -0.00230
B12 0.00196 -0.00421 -0.00031
O1 0.00050 0.00222 -0.00339
O2 -0.00502 -0.00554 0.00270
O3 0.00339 -0.00082 0.00058
O4 -0.00233 0.00190 0.00084
O5 -0.00007 -0.00245 -0.00507
O6 -0.00729 -0.03336 0.02285
O7 0.00128 0.00406 0.00051
O8 -0.00201 -0.00180 0.00078
O9 -0.00191 0.00066 -0.00194
O10 0.00026 -0.00356 0.00089
O11 0.01220 0.00978 -0.01234
O12 -0.00590 -0.01182 -0.02438
O13 0.00292 0.00027 -0.00303
O14 0.00581 0.00471 0.02137
O15 -0.00285 -0.01400 -0.01553
O16 -0.00067 0.00897 -0.00240
O17 0.00212 -0.00125 -0.00383
O18 -0.00516 0.00026 0.00275
O19 -0.00969 0.00349 -0.01600
O20 0.00847 -0.00621 -0.01078
O21 0.00007 -0.00082 -0.00446
O22 0.00023 -0.00335 0.00076
O23 -0.00710 -0.00315 -0.00016
O24 0.00206 0.00093 0.00097
O25 -0.00190 0.00079 -0.00475
O26 -0.01417 0.00537 0.00833
O27 0.00250 -0.00053 0.00126
O28 0.00148 -0.00429 0.00053
O29 -0.00062 -0.00090 -0.00211
O30 0.00348 -0.00411 0.00809
O31 0.00185 0.00098 -0.00051
O32 -0.00183 -0.00054 -0.00031
O33 -0.00215 0.00072 -0.00401
O34 0.04437 0.08851 0.13007
O35 0.00014 -0.00155 0.00094
O36 0.00082 0.00032 0.00082
Mg1 0.00961 0.00385 -0.00192
Mg2 0.00407 0.00089 0.00567
Mg3 0.00076 0.00296 -0.00168
Mg4 -0.00367 -0.00276 -0.01382
Mg5 -0.00138 -0.00235 0.00450
Mg6 -0.00303 0.00157 -0.00373
Mg7 0.00278 -0.00317 -0.00291
Mg8 -0.00210 0.00127 -0.00103
Mg9 -0.00061 -0.00823 -0.01171
Ga1 0.00253 0.00651 -0.00816
Ga2 0.00046 0.00004 0.00547
Ga3 -0.00223 0.00468 0.00746
Ga4 -0.00132 0.00120 0.00423
Ga5 -0.00897 -0.00072 -0.01923
Ga6 0.00051 -0.00406 0.00917

O35 moved by 0.01500 0.00000 0.00000
B1 -0.00653 -0.01258 -0.00027
B2 0.01605 -0.00421 -0.00285
B3 -0.00285 0.00538 -0.00334
B4 -0.00002 -0.00130 -0.00057
B5 -0.01403 0.00456 -0.00082
B6 0.00046 0.00616 0.00295
B7 -0.00190 -0.00493 -0.00178
B8 0.00017 -0.00013 -0.00220
B9 0.32384 0.12984 0.01404
B10 -0.00843 -0.00069 0.00249
B11 -0.00214 0.00716 0.00948
B12 0.00015 0.00105 0.00072
O1 -0.00593 -0.00522 -0.01066
O2 0.00132 -0.00144 -0.00191
O3 0.00767 0.01509 0.00165
O4 -0.00052 0.00167 0.00147
O5 -0.00183 0.00128 -0.00072
O6 0.00498 -0.00031 0.00348
O7 0.03784 0.00903 -0.00871
O8 -0.00007 -0.00194 -0.00024
O9 0.00301 0.01405 0.01857
O10 0.00152 0.00182 0.00427
O11 0.00441 0.00340 -0.00030
O12 0.00156 0.00039 0.00146
O13 0.00055 0.00152 -0.00256
O14 -0.00064 -0.00348 0.00535
O15 0.01629 -0.02537 -0.00486
O16 -0.00102 0.00084 0.00028
O17 -0.00556 -0.01127 0.00624
O18 0.00123 0.00335 -0.00050
O19 0.00166 -0.01101 0.00036
O20 -0.00100 -0.00163 0.00171
O21 0.00011 -0.00267 -0.00104
O22 0.00387 0.00087 -0.01226
O23 0.00644 0.00307 -0.00075
O24 0.00106 0.00051 0.00242
O25 0.00508 0.00098 0.00036
O26 -0.00129 0.00269 0.00254
O27 0.11359 -0.00570 0.00674
O28 -0.00089 0.00321 0.00337
O29 0.00442 -0.00295 -0.00306
O30 -0.00435 -0.00369 -0.00398
O31 0.01545 0.06302 -0.00371
O32 -0.00040 -0.00184 0.00261
O33 0.00204 0.00055 -0.00524
O34 0.00089 -0.00466 -0.00100
O35 -0.54191 -0.16192 -0.04606
O36 0.00092 -0.00046 -0.00016
Mg1 -0.00288 -0.00157 0.00070
Mg2 -0.00084 0.00030 -0.00144
Mg3 -0.00150 -0.00063 -0.00266
Mg4 0.00018 0.00115 0.00033
Mg5 0.00327 -0.00123 0.00106
Mg6 0.00244 -0.00060 -0.00065
Mg7 0.01488 0.00077 0.00147
Mg8 0.00228 -0.00052 -0.00308
Mg9 0.00019 0.00084 -0.00101
Ga1 -0.02802 -0.00345 -0.00777
Ga2 -0.00866 -0.01411 0.00834
Ga3 0.03763 -0.01063 0.02504
Ga4 -0.00698 -0.00147 -0.00428
Ga5 0.01604 -0.00162 -0.00189
Ga6 -0.00331 0.02069 0.01282

O35 moved by -0.01500 0.00000 0.00000
B1 0.00670 0.01231 0.00011
B2 -0.01582 0.00454 0.00350
B3 0.00285 -0.00497 0.00340
B4 -0.00029 0.00085 -0.00002
B5 0.01381 -0.00467 0.00119
B6 -0.00060 -0.00659 -0.00199
B7 0.00222 0.00533 0.00185
B8 -0.00001 -0.00030 0.00176
B9 -0.35588 -0.15091 -0.01421
B10 0.00829 0.00082 -0.00147
B11 0.00224 -0.00704 -0.00924
B12 0.00023 -0.00086 -0.00127
O1 0.00836 0.00742 0.00918
O2 -0.00414 0.00171 0.00104
O3 -0.00545 -0.01569 -0.00072
O4 -0.00101 0.00101 0.00024
O5 0.00290 -0.00384 -0.00078
O6 -0.00354 0.00259 -0.00421
O7 -0.03435 -0.00449 0.00640
O8 -0.00136 -0.00085 0.00195
O9 -0.00575 -0.01149 -0.01856
O10 -0.00016 -0.00467 -0.00534
O11 -0.00717 -0.00341 -0.00015
O12 0.00144 -0.00006 0.00050
O13 0.00288 -0.00076 0.00276
O14 -0.00205 0.00284 -0.00661
O15 -0.01420 0.02308 0.00423
O16 -0.00117 0.00186 0.00167
O17 0.00611 0.00934 -0.00777
O18 -0.00001 -0.00084 -0.00044
O19 -0.00214 0.01361 0.00055
O20 -0.00011 -0.00127 -0.00004
O21 -0.00193 0.00276 -0.00073
O22 -0.00230 -0.00340 0.01086
O23 -0.01037 -0.00388 -0.00043
O24 0.00194 0.00020 -0.00058
O25 -0.00416 0.00091 -0.00238
O26 -0.00130 -0.00230 -0.00327
O27 -0.11449 0.00275 -0.00808
O28 -0.00055 -0.00006 -0.00168
O29 -0.00610 -0.00091 0.00370
O30 0.00609 0.00612 0.00329
O31 -0.01431 -0.06012 0.00300
O32 -0.00131 -0.00092 -0.00118
O33 -0.00456 0.00024 0.00362
O34 -0.00015 0.00201 0.00042
O35 0.56987 0.18316 0.04375
O36 0.00213 0.00008 0.00137
Mg1 0.00275 0.00138 0.00044
Mg2 0.00042 -0.00087 -0.00033
Mg3 0.00110 0.00019 0.00105
Mg4 0.00046 -0.00107 0.00093
Mg5 -0.00273 0.00090 -0.00238
Mg6 -0.00267 0.00098 -0.00017
Mg7 -0.01486 -0.00036 -0.00013
Mg8 -0.00248 0.00115 0.00493
Mg9 0.00004 -0.00131 -0.00011
Ga1 0.02727 0.00364 0.01003
Ga2 0.00787 0.01250 -0.00745
Ga3 -0.03529 0.00562 -0.01966
Ga4 0.00702 0.00218 0.00156
Ga5 -0.01572 0.00093 0.00422
Ga6 0.00553 -0.01708 -0.01214

O35 moved by 0.00750 0.01299 0.00000
B1 -0.00953 -0.00815 -0.00020
B2 0.00697 -0.00697 -0.00660
B3 0.00266 0.00027 -0.00180
B4 -0.00026 -0.00178 0.00026
B5 -0.00219 -0.00854 0.00077
B6 0.00172 -0.00550 0.00264
B7 -0.00478 -0.00467 -0.00316
B8 0.00006 0.00070 -0.00099
B9 0.27851 0.20651 0.00125
B10 -0.00610 0.00162 0.00118
B11 0.00099 0.01215 0.00541
B12 0.00131 0.00121 -0.00012
O1 -0.00804 -0.00024 0.00514
O2 -0.00014 -0.00230 -0.00088
O3 0.01412 0.02081 0.00302
O4 -0.00077 0.00169 0.00029
O5 -0.00003 0.00280 -0.00052
O6 0.00224 0.00020 0.00177
O7 0.02689 0.00480 -0.00586
O8 -0.00061 -0.00164 0.00022
O9 0.00571 0.01010 0.01715
O10 0.00251 -0.00036 0.00363
O11 0.00351 0.00505 -0.00056
O12 0.00148 0.00080 0.00122
O13 0.00296 0.00535 -0.00318
O14 -0.00579 -0.00042 -0.00210
O15 -0.00944 0.00347 -0.00110
O16 -0.00170 0.00058 0.00150
O17 -0.00322 0.00321 -0.00950
O18 0.00265 0.00491 -0.00167
O19 -0.00642 0.01248 0.00084
O20 -0.00044 -0.00098 -0.00003
O21 -0.00342 0.00230 -0.00048
O22 0.00557 -0.00253 -0.01293
O23 0.00439 0.00289 -0.00050
O24 0.00150 -0.00019 0.00179
O25 0.00276 0.00010 -0.00037
O26 0.00010 0.00353 0.00371
O27 0.05240 -0.02114 0.00260
O28 -0.00060 0.00295 0.00202
O29 0.00227 -0.00325 -0.00150
O30 -0.00462 -0.00199 0.00509
O31 0.05857 0.09463 -0.00402
O32 -0.00025 -0.00218 0.00270
O33 0.00270 -0.00156 -0.00511
O34 -0.00081 -0.00044 -0.00018
O35 -0.41127 -0.36984 0.02518
O36 0.00078 -0.00061 -0.00049
Mg1 -0.00234 -0.00237 0.00120
Mg2 0.00057 -0.00120 -0.00082
Mg3 -0.00119 0.00009 -0.00234
Mg4 0.00072 0.00006 0.00060
Mg5 0.00105 0.00290 0.00161
Mg6 0.00115 -0.00103 0.00183
Mg7 0.00945 0.03966 -0.01968
Mg8 0.00083 0.00226 -0.00142
Mg9 0.00041 -0.00028 -0.00170
Ga1 -0.01711 0.00146 -0.00303
Ga2 -0.01558 -0.01841 0.01225
Ga3 0.00189 0.02266 -0.00640
Ga4 -0.00657 -0.00283 -0.00315
Ga5 0.01524 -0.01339 -0.00998
Ga6 0.00659 0.01055 0.00551

O35 moved by -0.00750 -0.01299 0.00000
B1 0.00949 0.00823 0.00006
B2 -0.00685 0.00728 0.00699
B3 -0.00256 0.00017 0.00182
B4 -0.00003 0.00133 -0.00086
B5 0.00213 0.00830 -0.00039
B6 -0.00191 0.00501 -0.00171
B7 0.00512 0.00501 0.00331
B8 0.00010 -0.00114 0.00057
B9 -0.31062 -0.22009 -0.00169
B10 0.00602 -0.00152 -0.00009
B11 -0.00092 -0.01197 -0.00540
B12 -0.00093 -0.00102 -0.00043
O1 0.01031 0.00235 -0.00655
O2 -0.00266 0.00256 0.00005
O3 -0.01159 -0.02142 -0.00210
O4 -0.00075 0.00099 0.00141
O5 0.00110 -0.00538 -0.00096
O6 -0.00081 0.00203 -0.00239
O7 -0.02385 -0.00067 0.00365
O8 -0.00082 -0.00116 0.00151
O9 -0.00834 -0.00777 -0.01720
O10 -0.00120 -0.00241 -0.00468
O11 -0.00621 -0.00517 0.00013
O12 0.00152 -0.00047 0.00076
O13 0.00052 -0.00462 0.00345
O14 0.00300 -0.00021 0.00083
O15 0.01132 -0.00504 0.00063
O16 -0.00049 0.00213 0.00046
O17 0.00394 -0.00504 0.00796
O18 -0.00143 -0.00235 0.00070
O19 0.00573 -0.00963 0.00004
O20 -0.00068 -0.00192 0.00169
O21 0.00160 -0.00219 -0.00130
O22 -0.00391 -0.00012 0.01152
O23 -0.00843 -0.00358 -0.00072
O24 0.00150 0.00090 0.00004
O25 -0.00182 0.00178 -0.00164
O26 -0.00267 -0.00315 -0.00450
O27 -0.05003 0.01867 -0.00364
O28 -0.00085 0.00019 -0.00034
O29 -0.00394 -0.00062 0.00209
O30 0.00649 0.00444 -0.00576
O31 -0.05993 -0.09439 0.00335
O32 -0.00146 -0.00058 -0.00128
O33 -0.00529 0.00242 0.00351
O34 0.00154 -0.00220 -0.00037
O35 0.44325 0.37916 -0.02024
O36 0.00227 0.00023 0.00170
Mg1 0.00218 0.00220 -0.00005
Mg2 -0.00098 0.00061 -0.00094
Mg3 0.00079 -0.00054 0.00071
Mg4 -0.00007 -0.00001 0.00066
Mg5 -0.00052 -0.00320 -0.00292
Mg6 -0.00138 0.00141 -0.00262
Mg7 -0.00945 -0.03560 0.01827
Mg8 -0.00102 -0.00163 0.00329
Mg9 -0.00019 -0.00019 0.00059
Ga1 0.01633 -0.00148 0.00509
Ga2 0.01501 0.01683 -0.01161
Ga3 -0.00378 -0.02528 0.00751
Ga4 0.00662 0.00357 0.00044
Ga5 -0.01522 0.01276 0.01235
Ga6 -0.00426 -0.00680 -0.00474

O35 moved by 0.00561 0.00324 0.01353
B1 -0.00323 -0.00551 0.00172
B2 0.00526 -0.01182 -0.00243
B3 -0.00697 0.00436 -0.00099
B4 -0.00005 -0.00174 -0.00210
B5 -0.00577 0.00002 0.00031
B6 0.00075 0.01320 0.00431
B7 -0.00099 -0.00191 -0.00108
B8 -0.00098 0.00067 -0.00338
B9 0.15935 0.07891 0.07558
B10 -0.00494 -0.00022 0.00189
B11 0.00943 0.00030 -0.00069
B12 0.00162 0.00056 -0.00320
O1 -0.01212 0.01053 0.01388
O2 -0.00408 0.00064 -0.00121
O3 0.00557 0.00835 -0.00238
O4 -0.00020 0.00042 0.00362
O5 0.00026 0.00519 -0.00209
O6 0.00415 0.00134 0.00110
O7 0.01836 0.00501 -0.00955
O8 -0.00130 -0.00095 0.00420
O9 0.01027 0.01641 0.02233
O10 0.00168 0.00008 0.00193
O11 0.00129 0.00226 -0.00178
O12 0.00122 0.00082 0.00271
O13 -0.00093 -0.00055 -0.00242
O14 0.00590 -0.00586 0.00800
O15 0.00286 -0.00843 -0.00804
O16 -0.00248 0.00093 0.00418
O17 -0.00295 -0.02468 0.01488
O18 0.00081 0.00078 0.00036
O19 0.00009 -0.00102 -0.00336
O20 -0.00102 -0.00192 0.00382
O21 0.00055 -0.00341 -0.00196
O22 -0.00488 -0.00372 0.00501
O23 0.00232 0.00214 -0.00208
O24 0.00141 0.00019 0.00459
O25 0.00386 0.00072 -0.00082
O26 -0.00033 0.00200 0.00147
O27 0.05447 -0.00903 -0.01584
O28 -0.00068 0.00372 0.00531
O29 0.00190 -0.00296 -0.00178
O30 -0.00439 0.00922 0.01222
O31 0.02213 0.04299 -0.02361
O32 0.00072 -0.00199 0.00461
O33 0.00028 -0.00020 -0.00438
O34 0.00113 -0.00296 -0.00089
O35 -0.28626 -0.08793 -0.15484
O36 0.00152 -0.00019 0.00340
Mg1 0.00038 0.00045 -0.00224
Mg2 -0.00088 -0.00083 -0.00358
Mg3 -0.00024 -0.00074 -0.00497
Mg4 0.00130 0.00037 -0.00210
Mg5 0.00499 0.00123 -0.00559
Mg6 0.00063 0.00181 -0.00542
Mg7 0.00594 -0.00877 0.01915
Mg8 -0.00250 -0.00080 -0.00724
Mg9 -0.00064 -0.00180 -0.00469
Ga1 -0.01271 -0.00089 -0.00025
Ga2 -0.00725 -0.01021 0.01149
Ga3 0.03219 -0.01257 0.04548
Ga4 -0.00912 -0.00205 -0.00856
Ga5 0.00775 -0.00972 0.00386
Ga6 0.00556 0.00975 0.01413

O35 moved by -0.00561 -0.00324 -0.01353
B1 0.00330 0.00544 -0.00184
B2 -0.00507 0.01197 0.00298
B3 0.00720 -0.00392 0.00094
B4 -0.00021 0.00127 0.00152
B5 0.00554 -0.00021 0.00008
B6 -0.00090 -0.01345 -0.00327
B7 0.00128 0.00224 0.00111
B8 0.00113 -0.00109 0.00291
B9 -0.16500 -0.08241 -0.07235
B10 0.00476 0.00034 -0.00078
B11 -0.00949 -0.00020 0.00073
B12 -0.00123 -0.00038 0.00264
O1 0.01403 -0.00806 -0.01489
O2 0.00134 -0.00037 0.00041
O3 -0.00327 -0.00907 0.00327
O4 -0.00132 0.00225 -0.00189
O5 0.00083 -0.00767 0.00055
O6 -0.00275 0.00084 -0.00164
O7 -0.01541 -0.00071 0.00724
O8 -0.00012 -0.00183 -0.00244
O9 -0.01260 -0.01360 -0.02191
O10 -0.00035 -0.00288 -0.00289
O11 -0.00405 -0.00234 0.00134
O12 0.00176 -0.00048 -0.00073
O13 0.00432 0.00127 0.00257
O14 -0.00888 0.00539 -0.00945
O15 -0.00094 0.00657 0.00744
O16 0.00029 0.00177 -0.00223
O17 0.00349 0.02220 -0.01602
O18 0.00044 0.00178 -0.00128
O19 -0.00063 0.00366 0.00424
O20 -0.00010 -0.00097 -0.00216
O21 -0.00235 0.00345 0.00014
O22 0.00659 0.00114 -0.00633
O23 -0.00619 -0.00282 0.00088
O24 0.00159 0.00051 -0.00271
O25 -0.00290 0.00118 -0.00124
O26 -0.00227 -0.00159 -0.00214
O27 -0.05175 0.00622 0.01533
O28 -0.00078 -0.00055 -0.00359
O29 -0.00353 -0.00093 0.00232
O30 0.00635 -0.00709 -0.01328
O31 -0.02130 -0.03966 0.02343
O32 -0.00242 -0.00080 -0.00315
O33 -0.00283 0.00101 0.00269
O34 -0.00043 0.00031 0.00037
O35 0.28486 0.09078 0.14830
O36 0.00153 -0.00019 -0.00221
Mg1 -0.00054 -0.00064 0.00334
Mg2 0.00044 0.00023 0.00183
Mg3 -0.00017 0.00029 0.00328
Mg4 -0.00067 -0.00031 0.00332
Mg5 -0.00438 -0.00151 0.00426
Mg6 -0.00088 -0.00145 0.00460
Mg7 -0.00576 0.00956 -0.01792
Mg8 0.00238 0.00146 0.00915
Mg9 0.00089 0.00137 0.00356
Ga1 0.01175 0.00086 0.00217
Ga2 0.00645 0.00848 -0.01044
Ga3 -0.02949 0.00731 -0.04112
Ga4 0.00904 0.00275 0.00583
Ga5 -0.00737 0.00913 -0.00171
Ga6 -0.00321 -0.00589 -0.01311

O36 moved by 0.01500 0.00000 0.00000
B1 -0.00001 -0.00148 -0.00157
B2 -0.00772 0.00035 0.00153
B3 -0.00817 0.00393 0.00133
B4 -0.00815 0.02136 -0.00061
B5 -0.00063 0.00011 0.00000
B6 0.01485 0.00132 -0.00099
B7 -0.00045 -0.00219 0.00029
B8 -0.01481 -0.00854 -0.00068
B9 0.00077 0.00063 0.00101
B10 0.00013 -0.00281 0.00196
B11 0.00479 0.00565 -0.00598
B12 0.27735 -0.08667 0.00112
O1 0.00394 0.00116 -0.00491
O2 0.00023 -0.00106 0.00574
O3 0.00160 0.00072 0.00204
O4 0.00103 0.01581 0.00031
O5 0.00488 -0.00032 -0.00206
O6 0.00653 0.00246 0.00051
O7 0.00160 0.00298 0.00047
O8 0.10849 0.01043 0.00902
O9 0.00264 0.00191 0.00251
O10 0.00344 0.00013 -0.00267
O11 -0.00200 0.00004 0.00023
O12 0.01118 -0.00397 0.00026
O13 0.00322 -0.00964 0.01518
O14 0.00481 -0.00597 -0.00918
O15 0.00081 -0.00079 -0.00001
O16 0.02312 -0.06250 0.00317
O17 -0.00193 -0.00249 -0.00041
O18 0.00043 0.00153 -0.00036
O19 -0.00003 0.00105 -0.00056
O20 0.00401 -0.01739 0.00000
O21 -0.00609 0.00467 -0.00951
O22 -0.00081 0.00101 0.01115
O23 -0.00124 -0.00048 -0.00014
O24 0.01153 -0.00172 0.00046
O25 0.00072 0.00245 -0.00038
O26 -0.00164 0.00170 -0.00091
O27 0.00114 -0.00151 -0.00100
O28 0.05105 -0.01345 -0.00277
O29 -0.00683 0.00253 0.00456
O30 -0.00598 0.00035 -0.00069
O31 -0.00016 0.00055 0.00097
O32 0.02320 0.03064 -0.00102
O33 -0.00142 -0.00059 -0.00261
O34 0.00158 -0.00529 0.00096
O35 -0.00161 -0.00159 0.00098
O36 -0.51052 0.12507 -0.00996
Mg1 -0.00396 -0.01169 -0.00675
Mg2 -0.00385 -0.01148 0.00723
Mg3 -0.01947 0.00135 -0.00421
Mg4 -0.00513 0.00832 -0.00421
Mg5 -0.00508 0.00806 0.00524
Mg6 0.01686 0.00178 0.00068
Mg7 0.00281 -0.00035 0.00028
Mg8 0.01062 -0.00348 0.00477
Mg9 0.01115 0.00080 -0.00218
Ga1 -0.00425 -0.00052 -0.00076
Ga2 -0.00616 0.00063 -0.00290
Ga3 -0.00080 -0.00260 -0.00154
Ga4 0.01280 -0.00584 -0.00597
Ga5 0.00138 0.00063 -0.00001
Ga6 0.00423 0.00431 0.00356

O36 moved by -0.01500 0.00000 0.00000
B1 0.00009 0.00141 0.00142
B2 0.00773 -0.00008 -0.00092
B3 0.00821 -0.00348 -0.00136
B4 0.00771 -0.02199 0.00004
B5 0.00036 -0.00035 0.00037
B6 -0.01498 -0.00150 0.00191
B7 0.00075 0.00255 -0.00024
B8 0.01490 0.00814 0.00024
B9 -0.00085 -0.00112 -0.00060
B10 -0.00029 0.00276 -0.00080
B11 -0.00462 -0.00561 0.00602
B12 -0.24806 0.07225 -0.00238
O1 -0.00170 0.00112 0.00354
O2 -0.00308 0.00134 -0.00648
O3 0.00070 -0.00150 -0.00111
O4 -0.00264 -0.01319 0.00141
O5 -0.00373 -0.00218 0.00045
O6 -0.00506 -0.00022 -0.00100
O7 0.00119 0.00131 -0.00268
O8 -0.10632 -0.01275 -0.00713
O9 -0.00526 0.00049 -0.00273
O10 -0.00209 -0.00295 0.00169
O11 -0.00076 -0.00012 -0.00065
O12 -0.00816 0.00443 0.00172
O13 0.00025 0.01040 -0.01505
O14 -0.00755 0.00535 0.00787
O15 0.00119 -0.00108 -0.00055
O16 -0.02545 0.06422 -0.00120
O17 0.00252 0.00030 -0.00099
O18 0.00081 0.00098 -0.00059
O19 -0.00054 0.00170 0.00146
O20 -0.00502 0.01453 0.00167
O21 0.00416 -0.00462 0.00778
O22 0.00224 -0.00357 -0.01256
O23 -0.00264 -0.00020 -0.00106
O24 -0.00848 0.00236 0.00140
O25 0.00030 -0.00053 -0.00165
O26 -0.00095 -0.00129 0.00024
O27 0.00156 -0.00151 -0.00014
O28 -0.05391 0.01698 0.00454
O29 0.00517 -0.00620 -0.00385
O30 0.00774 0.00215 -0.00035
O31 0.00093 0.00285 -0.00163
O32 -0.02504 -0.03389 0.00252
O33 -0.00115 0.00143 0.00091
O34 -0.00087 0.00263 -0.00147
O35 -0.00041 -0.00056 0.00025
O36 0.48640 -0.10849 0.01315
Mg1 0.00390 0.01136 0.00771
Mg2 0.00350 0.01072 -0.00884
Mg3 0.01896 -0.00169 0.00244
Mg4 0.00572 -0.00819 0.00540
Mg5 0.00563 -0.00828 -0.00652
Mg6 -0.01705 -0.00169 -0.00171
Mg7 -0.00282 0.00101 0.00090
Mg8 -0.01203 0.00359 -0.00160
Mg9 -0.01084 -0.00134 0.00101
Ga1 0.00337 0.00051 0.00274
Ga2 0.00529 -0.00230 0.00384
Ga3 -0.00115 -0.00021 0.00277
Ga4 -0.01502 0.00556 0.00085
Ga5 -0.00102 -0.00126 0.00229
Ga6 -0.00172 -0.00051 -0.00269

O36 moved by 0.00750 0.01299 0.00000
B1 -0.00062 0.00021 -0.00137
B2 -0.00292 0.00219 0.00110
B3 0.00025 -0.00136 0.00030
B4 0.00192 0.00810 -0.00017
B5 -0.00057 -0.00112 0.00030
B6 0.00693 -0.00339 0.00370
B7 -0.00222 -0.00269 0.00068
B8 -0.01259 -0.01626 -0.00062
B9 0.00094 0.00015 0.00051
B10 -0.00102 -0.00778 0.00030
B11 0.00398 0.01341 -0.00196
B12 0.05522 0.07374 0.00656
O1 0.00123 -0.00042 -0.00134
O2 -0.00128 -0.00312 0.00036
O3 0.00148 -0.00016 0.00109
O4 0.00583 0.02388 0.00046
O5 0.00227 -0.00146 -0.00172
O6 0.00241 0.00150 0.00058
O7 0.00211 0.00193 0.00080
O8 0.06736 -0.01405 0.00517
O9 0.00123 0.00071 0.00169
O10 0.00264 -0.00068 -0.00237
O11 -0.00169 -0.00063 -0.00017
O12 0.00406 0.00090 0.00060
O13 -0.00107 -0.00255 0.00076
O14 -0.00378 -0.00099 -0.00014
O15 0.00062 -0.00024 -0.00115
O16 -0.04412 0.02143 -0.00252
O17 -0.00057 0.00053 -0.00102
O18 0.00145 0.00400 0.00059
O19 0.00004 0.00154 -0.00006
O20 -0.00689 0.00221 0.00060
O21 -0.00071 0.00179 -0.01217
O22 0.00488 -0.00434 0.01385
O23 -0.00144 0.00015 -0.00015
O24 0.00463 0.00189 0.00071
O25 0.00260 0.00373 -0.00038
O26 -0.00013 0.00226 -0.00108
O27 0.00063 -0.00139 0.00039
O28 0.01381 -0.00801 -0.00082
O29 -0.00426 0.00586 0.01335
O30 -0.00422 0.00076 -0.00958
O31 0.00019 0.00176 -0.00051
O32 0.03707 0.03729 0.00003
O33 -0.00286 0.00323 -0.00050
O34 -0.00016 0.00038 -0.00058
O35 -0.00155 -0.00161 0.00097
O36 -0.14432 -0.19526 -0.04122
Mg1 -0.00488 -0.00686 -0.00386
Mg2 -0.00508 -0.00695 0.00439
Mg3 -0.00763 0.00379 -0.00258
Mg4 0.00238 -0.00182 0.00325
Mg5 0.00258 -0.00187 -0.00248
Mg6 0.00684 0.04286 0.01945
Mg7 0.00142 -0.00052 -0.00167
Mg8 0.00742 0.01323 -0.00080
Mg9 0.00197 -0.01074 0.00441
Ga1 -0.00198 0.00058 -0.00022
Ga2 -0.00086 -0.00244 -0.00037
Ga3 -0.00240 -0.00273 -0.00079
Ga4 0.00900 0.01955 0.00441
Ga5 0.00039 -0.00200 0.00263
Ga6 0.00406 0.00788 0.00037

O36 moved by -0.00750 -0.01299 0.00000
B1 0.00070 -0.00027 0.00123
B2 0.00303 -0.00197 -0.00056
B3 -0.00009 0.00179 -0.00032
B4 -0.00219 -0.00866 -0.00042
B5 0.00028 0.00088 0.00007
B6 -0.00706 0.00315 -0.00266
B7 0.00251 0.00303 -0.00066
B8 0.01291 0.01577 0.00020
B9 -0.00102 -0.00066 -0.00011
B10 0.00081 0.00784 0.00080
B11 -0.00400 -0.01326 0.00215
B12 -0.05681 -0.07278 -0.00719
O1 0.00100 0.00271 0.00006
O2 -0.00151 0.00338 -0.00122
O3 0.00081 -0.00061 -0.00015
O4 -0.00727 -0.02103 0.00130
O5 -0.00117 -0.00106 0.00020
O6 -0.00100 0.00071 -0.00116
O7 0.00069 0.00235 -0.00302
O8 -0.06786 0.01080 -0.00348
O9 -0.00392 0.00171 -0.00193
O10 -0.00133 -0.00210 0.00140
O11 -0.00107 0.00054 -0.00027
O12 -0.00107 -0.00056 0.00138
O13 0.00447 0.00329 -0.00061
O14 0.00092 0.00041 -0.00114
O15 0.00141 -0.00164 0.00059
O16 0.04219 -0.01842 0.00453
O17 0.00116 -0.00270 -0.00039
O18 -0.00021 -0.00144 -0.00151
O19 -0.00061 0.00119 0.00096
O20 0.00574 -0.00507 0.00105
O21 -0.00107 -0.00178 0.01029
O22 -0.00319 0.00168 -0.01507
O23 -0.00244 -0.00083 -0.00104
O24 -0.00178 -0.00115 0.00115
O25 -0.00157 -0.00183 -0.00166
O26 -0.00244 -0.00186 0.00043
O27 0.00207 -0.00162 -0.00154
O28 -0.01555 0.01126 0.00253
O29 0.00272 -0.00974 -0.01292
O30 0.00612 0.00162 0.00875
O31 0.00057 0.00165 -0.00014
O32 -0.03989 -0.04125 0.00143
O33 0.00032 -0.00240 -0.00114
O34 0.00087 -0.00301 0.00001
O35 -0.00048 -0.00053 0.00028
O36 0.15173 0.19230 0.04110
Mg1 0.00468 0.00675 0.00496
Mg2 0.00461 0.00642 -0.00614
Mg3 0.00733 -0.00428 0.00094
Mg4 -0.00164 0.00183 -0.00195
Mg5 -0.00189 0.00152 0.00108
Mg6 -0.00759 -0.03940 -0.01821
Mg7 -0.00142 0.00118 0.00281
Mg8 -0.00824 -0.01267 0.00338
Mg9 -0.00191 0.01034 -0.00554
Ga1 0.00112 -0.00060 0.00224
Ga2 0.00006 0.00076 0.00128
Ga3 0.00045 -0.00010 0.00203
Ga4 -0.01033 -0.01891 -0.00854
Ga5 -0.00005 0.00140 -0.00035
Ga6 -0.00163 -0.00406 0.00045

O36 moved by 0.00561 0.00324 0.01353
B1 -0.00172 -0.00181 -0.00375
B2 -0.00301 0.00125 0.00091
B3 0.00471 -0.00150 0.00028
B4 -0.00081 0.00859 0.00200
B5 -0.00050 0.00059 -0.00172
B6 0.00601 0.00867 -0.00044
B7 -0.00123 -0.00160 -0.00003
B8 -0.00876 -0.00775 -0.00086
B9 0.00222 0.00079 -0.00141
B10 -0.00155 -0.01471 0.00257
B11 -0.00766 0.01298 -0.00512
B12 0.07576 0.00676 0.07891
O1 0.00051 0.00106 -0.00228
O2 0.00396 -0.00342 0.00081
O3 0.00230 0.00138 0.00422
O4 0.00206 0.01265 -0.00276
O5 0.00276 -0.00077 -0.00178
O6 0.00117 0.00099 0.00008
O7 0.00259 0.00289 0.00350
O8 0.04887 -0.00201 -0.01808
O9 0.00177 0.00173 0.00137
O10 0.00096 -0.00130 -0.00083
O11 -0.00074 -0.00060 0.00348
O12 0.00494 -0.00105 -0.00061
O13 0.00892 -0.01165 0.01634
O14 -0.00956 0.00327 0.00304
O15 0.00230 -0.00143 0.00380
O16 -0.00454 -0.01072 -0.02229
O17 -0.00097 -0.00586 -0.00067
O18 0.00111 0.00412 0.00032
O19 -0.00120 0.00137 0.00294
O20 -0.00188 -0.00466 -0.00331
O21 -0.00744 -0.00470 0.00653
O22 0.01347 0.00155 0.02389
O23 -0.00118 -0.00073 0.00166
O24 0.00566 0.00009 -0.00054
O25 0.00344 0.00447 -0.00060
O26 -0.00163 0.00073 -0.00065
O27 0.00001 -0.00062 0.00254
O28 0.01641 -0.00600 -0.00917
O29 -0.00499 0.01903 0.02095
O30 0.00054 -0.01126 0.01290
O31 -0.00140 0.00022 0.00374
O32 0.01638 0.01902 -0.00869
O33 -0.00350 0.00378 -0.00123
O34 -0.00028 -0.00155 -0.00001
O35 -0.00199 -0.00207 0.00408
O36 -0.16714 -0.05669 -0.15403
Mg1 -0.00644 -0.00710 0.00063
Mg2 0.00055 -0.00452 0.00660
Mg3 -0.00793 0.00127 -0.00043
Mg4 -0.00077 0.00151 0.00230
Mg5 -0.00045 0.00221 0.00403
Mg6 0.00559 0.02750 0.02853
Mg7 0.00223 -0.00283 -0.00629
Mg8 0.00953 0.00470 0.01254
Mg9 0.00365 0.00223 0.00475
Ga1 -0.00293 -0.00022 -0.00522
Ga2 -0.00665 -0.00010 -0.00743
Ga3 -0.00198 -0.00122 -0.00572
Ga4 0.00039 0.00527 0.02168
Ga5 0.00204 0.00500 -0.00755
Ga6 0.00800 0.00277 -0.00841

O36 moved by -0.00561 -0.00324 -0.01353
B1 0.00179 0.00174 0.00361
B2 0.00310 -0.00102 -0.00039
B3 -0.00454 0.00195 -0.00027
B4 0.00052 -0.00907 -0.00261
B5 0.00020 -0.00082 0.00210
B6 -0.00624 -0.00900 0.00141
B7 0.00153 0.00192 0.00011
B8 0.00892 0.00732 0.00043
B9 -0.00229 -0.00130 0.00180
B10 0.00141 0.01497 -0.00154
B11 0.00758 -0.01269 0.00527
B12 -0.07646 -0.00672 -0.08084
O1 0.00176 0.00122 0.00102
O2 -0.00671 0.00366 -0.00172
O3 -0.00003 -0.00215 -0.00329
O4 -0.00360 -0.01004 0.00445
O5 -0.00168 -0.00176 0.00029
O6 0.00024 0.00121 -0.00070
O7 0.00022 0.00137 -0.00572
O8 -0.05028 -0.00073 0.01921
O9 -0.00443 0.00070 -0.00154
O10 0.00037 -0.00149 -0.00020
O11 -0.00201 0.00053 -0.00395
O12 -0.00195 0.00137 0.00259
O13 -0.00572 0.01269 -0.01656
O14 0.00666 -0.00385 -0.00435
O15 -0.00026 -0.00045 -0.00436
O16 0.00183 0.01391 0.02423
O17 0.00158 0.00375 -0.00071
O18 0.00013 -0.00154 -0.00129
O19 0.00064 0.00136 -0.00205
O20 0.00078 0.00177 0.00498
O21 0.00574 0.00486 -0.00839
O22 -0.01144 -0.00395 -0.02452
O23 -0.00270 0.00005 -0.00286
O24 -0.00272 0.00064 0.00240
O25 -0.00247 -0.00262 -0.00138
O26 -0.00097 -0.00032 -0.00007
O27 0.00269 -0.00240 -0.00372
O28 -0.01799 0.00921 0.01099
O29 0.00349 -0.02342 -0.02100
O30 0.00127 0.01337 -0.01355
O31 0.00216 0.00320 -0.00442
O32 -0.01814 -0.02197 0.01038
O33 0.00099 -0.00300 -0.00039
O34 0.00100 -0.00111 -0.00058
O35 -0.00004 -0.00007 -0.00282
O36 0.17619 0.05552 0.15980
Mg1 0.00624 0.00694 0.00061
Mg2 -0.00096 0.00397 -0.00847
Mg3 0.00758 -0.00173 -0.00115
Mg4 0.00146 -0.00149 -0.00094
Mg5 0.00107 -0.00256 -0.00552
Mg6 -0.00618 -0.02487 -0.02846
Mg7 -0.00219 0.00345 0.00743
Mg8 -0.00997 -0.00413 -0.01047
Mg9 -0.00348 -0.00275 -0.00578
Ga1 0.00204 0.00022 0.00731
Ga2 0.00593 -0.00158 0.00839
Ga3 0.00004 -0.00161 0.00692
Ga4 -0.00431 -0.00612 -0.02830
Ga5 -0.00168 -0.00554 0.00985
Ga6 -0.00565 0.00101 0.00931

Mg1 moved by 0.01500 0.00000 0.00000
B1 -0.00660 0.00010 -0.00006
B2 -0.00048 -0.00230 0.00021
B3 0.03603 0.00330 0.00866
B4 0.02904 -0.00544 -0.00774
B5 0.00070 0.00081 0.00011
B6 0.00217 0.00120 0.00191
B7 -0.00763 -0.01869 -0.00651
B8 0.00198 -0.02274 0.00193
B9 0.00455 -0.00156 0.00013
B10 -0.00239 0.00183 -0.00057
B11 -0.00299 0.03193 -0.00375
B12 0.00063 0.01012 0.00580
O1 0.00115 0.00146 -0.00169
O2 0.00938 -0.00392 0.00006
O3 0.00329 0.00030 0.00363
O4 0.01544 0.00821 0.00148
O5 0.00082 0.00085 0.00151
O6 0.03967 -0.01350 0.01547
O7 0.00554 0.00241 -0.00165
O8 0.01522 -0.00129 0.00064
O9 -0.00138 0.00244 0.00018
O10 0.00070 0.00764 0.00016
O11 0.00081 -0.00067 -0.00373
O12 0.01232 0.00415 -0.00045
O13 0.00019 -0.00003 0.00076
O14 -0.01815 0.00192 -0.00019
O15 0.00110 -0.00229 -0.00100
O16 -0.00193 -0.00423 0.00122
O17 -0.00085 -0.00157 -0.00215
O18 -0.00432 0.01145 0.00413
O19 -0.00155 0.00087 -0.00003
O20 -0.01367 -0.00496 0.00023
O21 -0.00125 -0.00098 -0.00297
O22 0.04568 0.00963 -0.01890
O23 -0.00184 0.00012 0.00069
O24 -0.00352 0.00644 0.00099
O25 0.00300 0.00103 -0.00148
O26 0.01551 -0.00084 -0.00038
O27 -0.00251 0.00002 -0.00391
O28 -0.00877 0.01053 0.00504
O29 -0.00010 -0.00277 -0.00097
O30 -0.00290 -0.00957 0.00027
O31 -0.00073 0.00223 0.00053
O32 0.00374 0.00523 0.00077
O33 -0.00113 -0.00064 0.00135
O34 -0.00743 -0.01184 -0.00533
O35 -0.00382 -0.00206 0.00254
O36 -0.00244 -0.00341 -0.00400
Mg1 -0.21583 -0.00401 0.00146
Mg2 -0.01381 -0.00013 -0.00084
Mg3 0.00098 -0.03053 -0.00907
Mg4 0.00793 0.00295 0.00077
Mg5 0.00335 0.00183 -0.00056
Mg6 0.05437 0.00049 0.01203
Mg7 0.00979 -0.00065 -0.00796
Mg8 0.00728 -0.00227 0.00091
Mg9 0.00100 0.02982 -0.00475
Ga1 -0.00550 -0.01413 0.00984
Ga2 0.00041 -0.00209 -0.00219
Ga3 -0.00234 -0.00167 0.00088
Ga4 0.00471 -0.00277 -0.00112
Ga5 -0.00463 0.00919 0.00422
Ga6 0.00205 0.00305 0.00346

Mg1 moved by -0.01500 0.00000 0.00000
B1 0.00667 -0.00018 -0.00015
B2 0.00053 0.00251 0.00032
B3 -0.03552 -0.00309 -0.00838
B4 -0.02922 0.00510 0.00691
B5 -0.00100 -0.00102 0.00028
B6 -0.00227 -0.00146 -0.00090
B7 0.00833 0.01914 0.00660
B8 -0.00183 0.02221 -0.00243
B9 -0.00462 0.00104 0.00028
B10 0.00222 -0.00174 0.00167
B11 0.00291 -0.03177 0.00392
B12 -0.00001 -0.00991 -0.00637
O1 0.00111 0.00083 0.00037
O2 -0.01214 0.00415 -0.00085
O3 -0.00102 -0.00106 -0.00269
O4 -0.01762 -0.00486 -0.00064
O5 0.00030 -0.00336 -0.00302
O6 -0.03526 0.01398 -0.01390
O7 -0.00273 0.00187 -0.00056
O8 -0.01671 -0.00140 0.00119
O9 -0.00130 -0.00003 -0.00039
O10 0.00056 -0.01041 -0.00117
O11 -0.00354 0.00058 0.00328
O12 -0.00782 -0.00342 0.00106
O13 0.00319 0.00074 -0.00057
O14 0.01533 -0.00246 -0.00117
O15 0.00094 0.00038 0.00043
O16 -0.00029 0.00684 0.00074
O17 0.00144 -0.00059 0.00074
O18 0.00558 -0.00914 -0.00517
O19 0.00099 0.00187 0.00089
O20 0.01260 0.00204 0.00151
O21 -0.00058 0.00104 0.00117
O22 -0.04672 -0.01458 0.01967
O23 -0.00204 -0.00081 -0.00190
O24 0.00649 -0.00571 0.00091
O25 -0.00199 0.00086 -0.00053
O26 -0.01812 0.00091 -0.00049
O27 0.00520 -0.00302 0.00277
O28 0.00729 -0.00737 -0.00330
O29 -0.00154 -0.00110 0.00153
O30 0.00475 0.01185 -0.00111
O31 0.00148 0.00119 -0.00115
O32 -0.00545 -0.00796 0.00062
O33 -0.00142 0.00145 -0.00302
O34 0.00803 0.00907 0.00468
O35 0.00180 -0.00008 -0.00129
O36 0.00542 0.00310 0.00523
Mg1 0.21567 0.00752 -0.00194
Mg2 0.01335 -0.00049 -0.00070
Mg3 -0.00157 0.02986 0.00738
Mg4 -0.00730 -0.00280 0.00041
Mg5 -0.00276 -0.00210 -0.00079
Mg6 -0.05591 -0.00014 -0.01324
Mg7 -0.00980 0.00124 0.00922
Mg8 -0.00741 0.00284 0.00098
Mg9 -0.00096 -0.03006 0.00356
Ga1 0.00459 0.01412 -0.00781
Ga2 -0.00121 0.00042 0.00311
Ga3 0.00039 -0.00116 0.00034
Ga4 -0.00469 0.00346 -0.00162
Ga5 0.00483 -0.00972 -0.00194
Ga6 0.00038 0.00076 -0.00258

Mg1 moved by 0.00750 0.01299 0.00000
B1 -0.00337 -0.00647 -0.00019
B2 -0.00281 -0.00102 0.00159
B3 0.01184 -0.01481 0.00637
B4 0.02015 -0.00987 -0.00233
B5 -0.00016 0.00103 0.00018
B6 0.00181 -0.00183 0.00069
B7 -0.02694 0.01203 0.00224
B8 -0.00817 0.00521 -0.00574
B9 0.00295 0.00341 0.00009
B10 -0.00016 0.00259 -0.00075
B11 0.01538 0.03731 -0.00977
B12 0.01955 0.02315 0.00759
O1 0.00220 0.00071 -0.00310
O2 0.00490 -0.01236 0.00461
O3 0.00233 0.00254 0.00008
O4 0.00665 0.01541 0.00015
O5 0.00188 0.00104 -0.00049
O6 0.01025 0.01511 -0.00014
O7 0.00316 0.00415 0.00249
O8 0.00047 0.00724 -0.00057
O9 -0.00026 0.00138 0.00094
O10 0.00757 -0.00907 -0.00082
O11 -0.00130 0.00290 -0.00412
O12 0.00371 0.01757 0.00020
O13 0.00054 0.00102 -0.00047
O14 -0.00790 0.00409 -0.00063
O15 0.00048 -0.00246 0.00008
O16 -0.00470 -0.01186 0.00161
O17 0.00005 -0.00085 0.00017
O18 0.00876 0.00722 0.00043
O19 -0.00083 0.00155 -0.00065
O20 -0.00836 -0.00284 0.00063
O21 -0.00265 0.00133 -0.00337
O22 0.03893 0.02365 -0.02028
O23 -0.00079 -0.00113 0.00037
O24 0.00589 -0.00326 0.00059
O25 0.00114 0.00018 0.00088
O26 0.00893 0.03690 0.01309
O27 0.00063 -0.00227 -0.00130
O28 -0.00412 0.00888 0.00080
O29 -0.00114 -0.00338 -0.00055
O30 -0.01041 -0.01445 0.00074
O31 0.00012 -0.00201 -0.00302
O32 0.00001 -0.00632 0.00504
O33 -0.00134 -0.00079 0.00044
O34 -0.00956 -0.00152 -0.00532
O35 -0.00369 -0.00312 0.00301
O36 -0.01041 -0.00285 -0.00403
Mg1 -0.11113 -0.18356 0.00741
Mg2 -0.00714 -0.01198 -0.00081
Mg3 -0.02560 0.01518 0.00343
Mg4 0.00148 0.00795 0.00052
Mg5 0.00011 0.00352 -0.00058
Mg6 0.02778 -0.01444 0.00807
Mg7 0.00579 -0.00628 -0.00516
Mg8 0.00603 0.00531 0.00098
Mg9 0.02691 0.04629 -0.01325
Ga1 -0.01097 0.00045 -0.00277
Ga2 -0.00121 -0.00191 0.00071
Ga3 -0.00130 -0.00011 -0.00204
Ga4 0.00521 0.00281 -0.00112
Ga5 0.00987 0.01188 0.01362
Ga6 0.00297 0.00180 0.00355

Mg1 moved by -0.00750 -0.01299 0.00000
B1 0.00345 0.00640 -0.00003
B2 0.00287 0.00125 -0.00106
B3 -0.01178 0.01489 -0.00635
B4 -0.02049 0.00946 0.00169
B5 -0.00011 -0.00128 0.00022
B6 -0.00192 0.00157 0.00033
B7 0.02721 -0.01170 -0.00214
B8 0.00822 -0.00587 0.00528
B9 -0.00304 -0.00391 0.00032
B10 -0.00001 -0.00251 0.00185
B11 -0.01583 -0.03736 0.01018
B12 -0.01912 -0.02312 -0.00839
O1 0.00006 0.00158 0.00179
O2 -0.00769 0.01277 -0.00554
O3 -0.00005 -0.00330 0.00086
O4 -0.00806 -0.01273 0.00166
O5 -0.00077 -0.00356 -0.00102
O6 -0.00916 -0.01271 -0.00065
O7 -0.00038 0.00010 -0.00471
O8 -0.00226 -0.01143 0.00105
O9 -0.00242 0.00101 -0.00116
O10 -0.00626 0.00628 -0.00021
O11 -0.00144 -0.00296 0.00368
O12 0.00019 -0.01699 0.00092
O13 0.00285 -0.00030 0.00064
O14 0.00510 -0.00465 -0.00068
O15 0.00155 0.00057 -0.00067
O16 0.00247 0.01452 0.00041
O17 0.00054 -0.00131 -0.00158
O18 -0.00754 -0.00462 -0.00133
O19 0.00026 0.00119 0.00153
O20 0.00726 -0.00005 0.00107
O21 0.00083 -0.00128 0.00158
O22 -0.04089 -0.02845 0.02143
O23 -0.00311 0.00046 -0.00158
O24 -0.00293 0.00404 0.00128
O25 -0.00012 0.00173 -0.00290
O26 -0.01190 -0.03349 -0.01194
O27 0.00209 -0.00075 0.00018
O28 0.00269 -0.00576 0.00086
O29 -0.00051 -0.00049 0.00113
O30 0.01228 0.01670 -0.00161
O31 0.00064 0.00542 0.00238
O32 -0.00163 0.00357 -0.00357
O33 -0.00121 0.00161 -0.00211
O34 0.01008 -0.00107 0.00465
O35 0.00167 0.00097 -0.00176
O36 0.01349 0.00249 0.00527
Mg1 0.11456 0.18246 -0.00810
Mg2 0.00670 0.01141 -0.00074
Mg3 0.02545 -0.01554 -0.00515
Mg4 -0.00077 -0.00793 0.00068
Mg5 0.00050 -0.00383 -0.00077
Mg6 -0.02812 0.01508 -0.00890
Mg7 -0.00577 0.00694 0.00630
Mg8 -0.00623 -0.00464 0.00091
Mg9 -0.02605 -0.04566 0.01174
Ga1 0.01019 -0.00034 0.00481
Ga2 0.00042 0.00024 0.00022
Ga3 -0.00066 -0.00272 0.00327
Ga4 -0.00523 -0.00207 -0.00162
Ga5 -0.00957 -0.01239 -0.01119
Ga6 -0.00054 0.00201 -0.00269

Mg1 moved by 0.00561 0.00324 0.01353
B1 -0.00258 -0.00129 0.01204
B2 -0.00222 0.00080 0.00365
B3 0.02720 0.00313 0.00073
B4 -0.00681 0.00378 -0.00247
B5 -0.00003 -0.00004 0.00230
B6 0.00317 0.00020 0.00391
B7 -0.02130 0.00799 -0.00382
B8 0.00148 -0.02514 -0.00108
B9 0.00242 0.00063 0.00189
B10 -0.00141 -0.00081 0.00292
B11 0.00059 0.00123 -0.00498
B12 0.02178 0.02098 0.00268
O1 0.00107 0.00052 -0.00534
O2 0.00134 0.00194 0.00590
O3 0.00404 -0.00228 -0.00524
O4 0.00829 0.01019 0.01779
O5 0.00317 -0.00123 -0.00569
O6 0.02943 -0.00971 0.02768
O7 0.00405 0.00559 -0.00638
O8 -0.00201 -0.00024 0.01589
O9 -0.00059 0.00069 -0.00313
O10 0.00422 -0.00352 0.00178
O11 -0.00394 0.00006 -0.00795
O12 0.00627 0.00085 0.01733
O13 -0.00010 0.00041 -0.00330
O14 -0.01152 0.00105 0.00247
O15 0.00035 -0.00203 -0.00298
O16 -0.00498 -0.01006 0.00451
O17 -0.00045 -0.00058 -0.00468
O18 0.00756 0.00363 0.00692
O19 -0.00047 0.00148 -0.00254
O20 0.00145 -0.00168 0.00374
O21 -0.00350 -0.00121 -0.00757
O22 0.00270 -0.00207 0.01603
O23 -0.00171 0.00036 -0.00262
O24 -0.00311 0.00662 0.00408
O25 0.00119 0.00316 -0.00618
O26 0.00641 0.02651 0.02592
O27 -0.00137 -0.00141 -0.00486
O28 0.00066 0.00020 0.00427
O29 -0.00021 -0.00168 -0.00361
O30 -0.00144 -0.00227 0.00193
O31 0.00074 -0.00050 -0.00404
O32 0.00318 0.00548 0.00445
O33 -0.00058 -0.00015 -0.00375
O34 -0.00862 -0.00782 0.00247
O35 -0.00226 -0.00125 -0.00127
O36 -0.00893 -0.00247 0.00119
Mg1 -0.08085 -0.04014 -0.13127
Mg2 -0.00549 -0.00322 0.03439
Mg3 -0.01377 0.00499 -0.01889
Mg4 0.00250 0.00268 -0.00919
Mg5 0.00107 0.00127 0.00331
Mg6 0.03177 -0.00108 -0.01275
Mg7 -0.00314 -0.00095 0.00271
Mg8 0.00304 0.00089 -0.00855
Mg9 0.00289 0.00757 -0.02180
Ga1 -0.00066 -0.01287 0.01102
Ga2 -0.00204 0.00064 0.00958
Ga3 -0.00256 -0.00344 0.00964
Ga4 0.00235 0.00018 0.00547
Ga5 0.00777 0.01284 0.01373
Ga6 0.00449 0.00262 0.01162

Mg1 moved by -0.00561 -0.00324 -0.01353
B1 0.00259 0.00118 -0.01199
B2 0.00228 -0.00060 -0.00312
B3 -0.02687 -0.00293 -0.00077
B4 0.00636 -0.00419 0.00191
B5 -0.00025 -0.00017 -0.00194
B6 -0.00332 -0.00043 -0.00290
B7 0.02165 -0.00770 0.00383
B8 -0.00137 0.02468 0.00061
B9 -0.00250 -0.00113 -0.00150
B10 0.00128 0.00088 -0.00181
B11 -0.00057 -0.00090 0.00504
B12 -0.02138 -0.02101 -0.00334
O1 0.00119 0.00178 0.00403
O2 -0.00407 -0.00175 -0.00670
O3 -0.00171 0.00148 0.00615
O4 -0.01099 -0.00640 -0.01761
O5 -0.00208 -0.00129 0.00417
O6 -0.02575 0.01063 -0.02707
O7 -0.00124 -0.00125 0.00415
O8 0.00012 -0.00448 -0.01610
O9 -0.00209 0.00171 0.00290
O10 -0.00290 0.00075 -0.00280
O11 0.00114 -0.00015 0.00744
O12 -0.00315 -0.00053 -0.01551
O13 0.00350 0.00030 0.00345
O14 0.00866 -0.00160 -0.00380
O15 0.00168 0.00013 0.00244
O16 0.00279 0.01279 -0.00255
O17 0.00104 -0.00160 0.00327
O18 -0.00635 -0.00103 -0.00785
O19 -0.00012 0.00125 0.00345
O20 -0.00252 -0.00121 -0.00206
O21 0.00170 0.00127 0.00580
O22 -0.00061 -0.00029 -0.01768
O23 -0.00217 -0.00104 0.00145
O24 0.00612 -0.00591 -0.00222
O25 -0.00020 -0.00127 0.00417
O26 -0.00928 -0.02391 -0.02567
O27 0.00407 -0.00159 0.00374
O28 -0.00207 0.00290 -0.00261
O29 -0.00143 -0.00218 0.00415
O30 0.00325 0.00452 -0.00274
O31 0.00001 0.00389 0.00342
O32 -0.00490 -0.00826 -0.00305
O33 -0.00198 0.00097 0.00207
O34 0.00920 0.00513 -0.00299
O35 0.00024 -0.00090 0.00254
O36 0.01203 0.00214 -0.00001
Mg1 0.08007 0.03966 0.13464
Mg2 0.00520 0.00270 -0.03684
Mg3 0.01327 -0.00520 0.01741
Mg4 -0.00183 -0.00260 0.01045
Mg5 -0.00048 -0.00157 -0.00464
Mg6 -0.03227 0.00155 0.01221
Mg7 0.00314 0.00157 -0.00165
Mg8 -0.00320 -0.00025 0.01046
Mg9 -0.00283 -0.00824 0.02066
Ga1 -0.00017 0.01279 -0.00909
Ga2 0.00123 -0.00225 -0.00864
Ga3 0.00057 0.00060 -0.00843
Ga4 -0.00237 0.00054 -0.00814
Ga5 -0.00740 -0.01316 -0.01145
Ga6 -0.00200 0.00115 -0.01074

Mg2 moved by 0.01500 0.00000 0.00000
B1 0.00454 0.00093 -0.00010
B2 -0.00258 -0.03060 -0.00233
B3 0.00215 -0.00038 0.00324
B4 0.03290 -0.00470 0.00819
B5 -0.00707 -0.00078 0.00039
B6 0.03808 -0.00366 0.00892
B7 -0.00079 -0.00192 -0.00288
B8 0.00168 -0.02527 -0.00184
B9 0.00182 -0.00103 0.00020
B10 -0.00628 0.01786 -0.00556
B11 -0.00031 0.00148 -0.00013
B12 -0.00013 0.01277 -0.00728
O1 0.01056 0.00625 -0.00108
O2 -0.00056 -0.00017 0.00069
O3 -0.00273 0.00131 0.00341
O4 0.01535 0.00483 -0.00238
O5 0.03840 -0.01546 -0.02105
O6 0.00127 0.00313 -0.00366
O7 0.00078 0.00165 -0.00027
O8 0.01413 -0.00080 0.00225
O9 -0.00570 0.00977 0.00007
O10 0.00053 0.00018 0.00012
O11 -0.00529 -0.00161 -0.00422
O12 0.01451 0.00329 0.00286
O13 -0.01435 -0.00248 -0.00008
O14 -0.00336 -0.00005 -0.00138
O15 0.00335 -0.00038 -0.00319
O16 -0.00171 -0.00389 0.00070
O17 -0.00725 0.00846 -0.00464
O18 -0.00057 0.00208 0.00245
O19 0.00419 0.00140 -0.00074
O20 -0.01332 -0.00509 0.00068
O21 0.03759 0.01285 0.01760
O22 0.00101 -0.00266 0.00129
O23 0.00069 -0.00132 0.00314
O24 -0.00376 0.00653 0.00141
O25 0.01601 0.00252 -0.00076
O26 0.00155 0.00030 0.00106
O27 0.00076 -0.00198 0.00005
O28 -0.00896 0.01016 -0.00077
O29 -0.00107 -0.00910 0.00025
O30 0.00082 0.00025 -0.00026
O31 -0.00158 0.00204 -0.00023
O32 0.00365 0.00516 -0.00079
O33 -0.00412 -0.00693 0.00367
O34 -0.00052 -0.00302 -0.00424
O35 -0.00165 0.00018 -0.00014
O36 -0.00218 -0.00362 0.00377
Mg1 -0.01367 -0.00026 0.00020
Mg2 -0.17089 0.00181 0.00025
Mg3 -0.00304 -0.00696 0.00263
Mg4 0.00321 0.00198 0.00067
Mg5 0.00764 0.00001 -0.00066
Mg6 0.00993 0.00113 -0.00821
Mg7 0.00012 0.00011 -0.00097
Mg8 0.00268 -0.00136 0.00092
Mg9 -0.00277 0.00819 0.00405
Ga1 -0.00088 -0.00028 0.00023
Ga2 0.01735 0.00136 -0.01409
Ga3 -0.00647 -0.01212 0.00536
Ga4 0.01041 -0.00017 -0.00136
Ga5 0.00012 0.00010 0.00396
Ga6 -0.00419 0.01793 0.01062

Mg2 moved by -0.01500 0.00000 0.00000
B1 -0.00446 -0.00102 -0.00005
B2 0.00262 0.03082 0.00279
B3 -0.00201 0.00084 -0.00325
B4 -0.03297 0.00435 -0.00844
B5 0.00678 0.00055 0.00006
B6 -0.03854 0.00314 -0.00826
B7 0.00107 0.00224 0.00292
B8 -0.00149 0.02479 0.00145
B9 -0.00190 0.00055 0.00018
B10 0.00573 -0.01769 0.00662
B11 0.00029 -0.00134 0.00023
B12 0.00078 -0.01258 0.00677
O1 -0.00828 -0.00398 -0.00025
O2 -0.00219 0.00043 -0.00150
O3 0.00502 -0.00207 -0.00248
O4 -0.01752 -0.00147 0.00505
O5 -0.03521 0.01110 0.01747
O6 0.00017 -0.00092 0.00307
O7 0.00202 0.00265 -0.00196
O8 -0.01559 -0.00189 -0.00062
O9 0.00301 -0.00739 -0.00025
O10 0.00081 -0.00297 -0.00112
O11 0.00252 0.00153 0.00376
O12 -0.01011 -0.00256 0.00046
O13 0.01770 0.00324 0.00030
O14 0.00051 -0.00055 0.00006
O15 -0.00135 -0.00151 0.00264
O16 -0.00052 0.00651 0.00123
O17 0.00792 -0.01069 0.00335
O18 0.00181 0.00048 -0.00338
O19 -0.00476 0.00133 0.00164
O20 0.01224 0.00217 0.00092
O21 -0.04243 -0.01447 -0.02191
O22 0.00064 0.00006 -0.00260
O23 -0.00453 0.00064 -0.00434
O24 0.00675 -0.00581 0.00042
O25 -0.01503 -0.00099 -0.00103
O26 -0.00414 0.00011 -0.00175
O27 0.00194 -0.00105 -0.00118
O28 0.00748 -0.00699 0.00240
O29 -0.00051 0.00527 0.00031
O30 0.00100 0.00207 -0.00055
O31 0.00234 0.00136 -0.00039
O32 -0.00536 -0.00789 0.00223
O33 0.00160 0.00759 -0.00523
O34 0.00123 0.00035 0.00369
O35 -0.00038 -0.00235 0.00141
O36 0.00517 0.00332 -0.00262
Mg1 0.01348 0.00005 0.00071
Mg2 0.17079 0.00058 0.00027
Mg3 0.00255 0.00650 -0.00427
Mg4 -0.00257 -0.00189 0.00059
Mg5 -0.00705 -0.00022 -0.00063
Mg6 -0.01018 -0.00074 0.00753
Mg7 -0.00012 0.00054 0.00212
Mg8 -0.00282 0.00198 0.00098
Mg9 0.00299 -0.00863 -0.00517
Ga1 -0.00003 0.00027 0.00180
Ga2 -0.01811 -0.00312 0.01481
Ga3 0.00469 0.00932 -0.00418
Ga4 -0.01039 0.00079 -0.00137
Ga5 0.00026 -0.00068 -0.00171
Ga6 0.00664 -0.01410 -0.00975

Mg2 moved by 0.00750 0.01299 0.00000
B1 0.00105 0.00429 -0.00007
B2 -0.01824 0.00427 0.00625
B3 0.00128 -0.00119 0.00311
B4 0.02191 -0.01142 0.00093
B5 -0.00346 -0.00722 0.00022
B6 0.02559 -0.01775 0.00294
B7 -0.00086 0.00055 0.00018
B8 -0.01124 0.00565 0.00677
B9 0.00158 0.00072 0.00010
B10 0.02172 0.03085 -0.00825
B11 0.00163 0.00216 -0.00297
B12 0.02088 0.02630 -0.00870
O1 0.00583 -0.00484 -0.00491
O2 -0.00042 -0.00137 0.00335
O3 0.00137 -0.00143 -0.00066
O4 0.00610 0.01455 -0.00038
O5 0.00611 0.01309 -0.00056
O6 0.00212 0.00361 -0.00164
O7 0.00087 -0.00206 0.00283
O8 0.00287 0.01035 -0.00030
O9 0.00473 -0.00276 -0.00020
O10 0.00135 -0.00190 -0.00068
O11 -0.00435 -0.00183 -0.00334
O12 0.00631 0.01575 0.00402
O13 -0.00808 0.00088 -0.00014
O14 -0.00262 0.00037 -0.00116
O15 0.00309 0.00259 0.00071
O16 -0.00447 -0.01167 0.00113
O17 0.00045 0.00980 -0.00040
O18 0.00114 0.00145 -0.00131
O19 0.00193 0.00375 -0.00375
O20 -0.00845 -0.00298 0.00046
O21 0.02839 0.02525 0.01772
O22 -0.00060 -0.00031 0.00297
O23 -0.00106 0.00229 0.00249
O24 0.00576 -0.00275 0.00121
O25 0.00857 0.03869 -0.01891
O26 -0.00046 -0.00024 -0.00230
O27 0.00007 -0.00303 -0.00051
O28 -0.00400 0.00860 0.00247
O29 -0.00638 -0.01709 0.00045
O30 -0.00040 -0.00066 0.00039
O31 -0.00094 0.00192 0.00030
O32 0.00042 -0.00632 -0.00253
O33 -0.01318 -0.00108 0.00335
O34 -0.00064 -0.00218 -0.00315
O35 -0.00083 -0.00164 -0.00019
O36 -0.00991 -0.00306 0.00236
Mg1 -0.00671 -0.01194 0.00024
Mg2 -0.08381 -0.14402 -0.00291
Mg3 -0.00893 0.00152 -0.00551
Mg4 0.00003 0.00343 0.00059
Mg5 0.00391 0.00617 -0.00062
Mg6 0.00412 -0.00547 -0.00374
Mg7 -0.00010 0.00003 0.00108
Mg8 0.00270 0.00186 0.00090
Mg9 0.00454 0.00911 0.00766
Ga1 -0.00077 0.00004 -0.00190
Ga2 0.00575 -0.01107 -0.00386
Ga3 -0.01737 0.00197 -0.00885
Ga4 0.00568 0.00916 -0.00136
Ga5 0.00053 -0.00032 0.00328
Ga6 0.00793 0.01858 0.01531

Mg2 moved by -0.00750 -0.01299 0.00000
B1 -0.00098 -0.00435 -0.00009
B2 0.01856 -0.00376 -0.00576
B3 -0.00114 0.00166 -0.00313
B4 -0.02224 0.01095 -0.00146
B5 0.00316 0.00698 0.00023
B6 -0.02570 0.01750 -0.00200
B7 0.00114 -0.00024 -0.00013
B8 0.01125 -0.00633 -0.00717
B9 -0.00164 -0.00123 0.00028
B10 -0.02192 -0.03036 0.00901
B11 -0.00166 -0.00202 0.00308
B12 -0.02050 -0.02635 0.00848
O1 -0.00372 0.00718 0.00371
O2 -0.00234 0.00163 -0.00418
O3 0.00094 0.00065 0.00157
O4 -0.00751 -0.01188 0.00199
O5 -0.00534 -0.01538 -0.00071
O6 -0.00070 -0.00141 0.00106
O7 0.00194 0.00634 -0.00506
O8 -0.00466 -0.01461 0.00342
O9 -0.00740 0.00508 -0.00001
O10 -0.00001 -0.00088 -0.00033
O11 0.00158 0.00173 0.00289
O12 -0.00246 -0.01520 -0.00115
O13 0.01145 -0.00015 0.00035
O14 -0.00023 -0.00097 -0.00015
O15 -0.00106 -0.00447 -0.00126
O16 0.00224 0.01434 0.00075
O17 0.00012 -0.01196 -0.00104
O18 0.00010 0.00112 0.00039
O19 -0.00252 -0.00104 0.00464
O20 0.00735 0.00009 0.00117
O21 -0.03290 -0.02610 -0.02160
O22 0.00226 -0.00230 -0.00430
O23 -0.00280 -0.00294 -0.00368
O24 -0.00279 0.00353 0.00063
O25 -0.00749 -0.03369 0.01458
O26 -0.00212 0.00066 0.00162
O27 0.00263 0.00001 -0.00060
O28 0.00258 -0.00548 -0.00076
O29 0.00479 0.01321 0.00015
O30 0.00222 0.00299 -0.00121
O31 0.00168 0.00150 -0.00094
O32 -0.00204 0.00357 0.00391
O33 0.01052 0.00187 -0.00490
O34 0.00136 -0.00047 0.00261
O35 -0.00121 -0.00051 0.00145
O36 0.01299 0.00269 -0.00121
Mg1 0.00654 0.01179 0.00067
Mg2 0.08592 0.14207 0.00328
Mg3 0.00852 -0.00195 0.00385
Mg4 0.00063 -0.00338 0.00067
Mg5 -0.00324 -0.00651 -0.00068
Mg6 -0.00433 0.00591 0.00294
Mg7 0.00011 0.00063 0.00006
Mg8 -0.00287 -0.00120 0.00100
Mg9 -0.00426 -0.00954 -0.00864
Ga1 -0.00014 -0.00006 0.00392
Ga2 -0.00661 0.00922 0.00477
Ga3 0.01542 -0.00482 0.01006
Ga4 -0.00576 -0.00838 -0.00138
Ga5 -0.00016 -0.00026 -0.00101
Ga6 -0.00559 -0.01475 -0.01466

Mg2 moved by 0.00561 0.00324 0.01353
B1 0.00108 0.00163 0.00151
B2 -0.00783 0.01157 -0.00153
B3 0.00326 0.00045 0.00625
B4 0.03435 -0.01291 -0.00276
B5 -0.00276 -0.00316 0.01345
B6 0.03284 -0.01210 0.00045
B7 -0.00150 0.00222 0.00375
B8 -0.00532 0.01728 -0.00343
B9 0.00119 0.00001 0.00216
B10 -0.01072 0.00055 -0.00557
B11 -0.00053 -0.00260 0.00373
B12 -0.01257 -0.00347 -0.00876
O1 0.00302 -0.00559 0.00210
O2 -0.00161 0.00110 -0.00488
O3 0.00139 -0.00158 -0.00281
O4 0.00066 0.00215 0.01682
O5 -0.00755 0.00924 0.01831
O6 -0.00062 0.00350 -0.00790
O7 0.00219 0.00198 -0.00415
O8 0.00906 0.00040 0.01714
O9 0.00229 -0.00075 0.00306
O10 0.00136 -0.00175 -0.00400
O11 -0.00449 -0.00055 -0.00618
O12 0.00488 0.01024 0.01884
O13 -0.00923 -0.00146 0.00310
O14 -0.00235 -0.00027 -0.00408
O15 -0.00096 0.00045 -0.00677
O16 0.00059 0.00327 0.00296
O17 -0.00642 0.00869 0.00229
O18 0.00154 0.00047 -0.00527
O19 0.00190 0.00005 -0.00682
O20 -0.01274 -0.00374 0.00296
O21 0.03338 0.02038 0.03188
O22 0.00219 0.00084 -0.00525
O23 0.00069 0.00271 -0.00499
O24 0.00553 -0.00435 0.00327
O25 0.00715 -0.00861 0.01770
O26 -0.00054 -0.00219 -0.00679
O27 0.00019 -0.00259 -0.00344
O28 -0.00852 0.01129 0.00519
O29 -0.00106 -0.00294 0.00334
O30 0.00075 0.00145 -0.00379
O31 0.00028 0.00148 -0.00318
O32 -0.00197 -0.00821 0.00360
O33 0.00165 0.00011 0.00493
O34 -0.00101 -0.00319 -0.00787
O35 -0.00162 -0.00055 -0.00236
O36 0.00497 -0.00047 0.00606
Mg1 -0.00527 -0.00313 0.03643
Mg2 -0.06300 -0.03854 -0.17516
Mg3 0.00220 -0.00743 0.00492
Mg4 0.00084 0.00145 0.00485
Mg5 0.00300 0.00147 -0.01181
Mg6 -0.00414 -0.00270 0.00269
Mg7 -0.00137 0.00138 0.00736
Mg8 0.00129 0.00017 0.00432
Mg9 0.00308 0.01191 0.00884
Ga1 -0.00116 -0.00292 0.01113
Ga2 -0.00648 -0.00500 0.00520
Ga3 0.00153 -0.01225 0.00863
Ga4 0.00409 0.00245 -0.01900
Ga5 0.00300 0.00068 0.01340
Ga6 0.00595 0.02194 0.01595

Mg2 moved by -0.00561 -0.00324 -0.01353
B1 -0.00102 -0.00171 -0.00165
B2 0.00799 -0.01119 0.00214
B3 -0.00309 0.00000 -0.00626
B4 -0.03437 0.01244 0.00224
B5 0.00254 0.00299 -0.01327
B6 -0.03318 0.01173 0.00054
B7 0.00176 -0.00189 -0.00371
B8 0.00543 -0.01782 0.00295
B9 -0.00127 -0.00052 -0.00176
B10 0.01040 -0.00062 0.00669
B11 0.00050 0.00273 -0.00363
B12 0.01307 0.00381 0.00817
O1 -0.00083 0.00788 -0.00344
O2 -0.00115 -0.00085 0.00407
O3 0.00091 0.00080 0.00371
O4 -0.00266 0.00097 -0.01443
O5 0.00900 -0.01188 -0.01983
O6 0.00203 -0.00128 0.00728
O7 0.00062 0.00230 0.00190
O8 -0.01055 -0.00353 -0.01502
O9 -0.00497 0.00312 -0.00327
O10 -0.00002 -0.00104 0.00300
O11 0.00174 0.00047 0.00571
O12 0.00057 -0.00908 -0.01430
O13 0.01263 0.00220 -0.00288
O14 -0.00052 -0.00032 0.00278
O15 0.00302 -0.00237 0.00624
O16 -0.00279 -0.00064 -0.00101
O17 0.00705 -0.01091 -0.00372
O18 -0.00030 0.00209 0.00436
O19 -0.00249 0.00272 0.00777
O20 0.01156 0.00083 -0.00132
O21 -0.03948 -0.02233 -0.03630
O22 -0.00052 -0.00343 0.00394
O23 -0.00461 -0.00342 0.00378
O24 -0.00254 0.00507 -0.00142
O25 -0.00608 0.01072 -0.01970
O26 -0.00202 0.00257 0.00607
O27 0.00250 -0.00042 0.00228
O28 0.00701 -0.00807 -0.00347
O29 -0.00055 -0.00087 -0.00278
O30 0.00108 0.00086 0.00299
O31 0.00049 0.00193 0.00252
O32 0.00030 0.00544 -0.00216
O33 -0.00413 0.00072 -0.00659
O34 0.00171 0.00053 0.00733
O35 -0.00040 -0.00160 0.00360
O36 -0.00197 0.00009 -0.00486
Mg1 0.00495 0.00286 -0.03462
Mg2 0.06472 0.03906 0.17176
Mg3 -0.00264 0.00691 -0.00659
Mg4 -0.00019 -0.00137 -0.00361
Mg5 -0.00242 -0.00175 0.01046
Mg6 0.00393 0.00306 -0.00354
Mg7 0.00141 -0.00075 -0.00622
Mg8 -0.00142 0.00047 -0.00245
Mg9 -0.00278 -0.01221 -0.00987
Ga1 0.00026 0.00292 -0.00909
Ga2 0.00564 0.00330 -0.00415
Ga3 -0.00343 0.00955 -0.00734
Ga4 -0.00406 -0.00174 0.01625
Ga5 -0.00267 -0.00126 -0.01114
Ga6 -0.00368 -0.01833 -0.01514

Mg3 moved by 0.01500 0.00000 0.00000
B1 -0.00029 -0.00262 -0.00029
B2 -0.00755 -0.00011 0.00024
B3 -0.00229 0.00950 0.00587
B4 -0.00316 0.03006 -0.00225
B5 -0.00222 0.00150 -0.00124
B6 0.00464 -0.00087 0.00057
B7 0.00168 -0.02028 0.00099
B8 -0.00498 -0.01892 -0.00576
B9 0.00225 0.00068 0.00163
B10 0.00066 0.00078 0.00062
B11 0.02560 -0.00210 -0.00750
B12 0.04119 0.00314 0.00913
O1 0.00368 0.00096 -0.00449
O2 0.00472 0.00124 0.00977
O3 0.00086 0.00075 0.00090
O4 -0.00055 0.00953 0.00055
O5 0.00374 -0.00089 -0.00019
O6 0.01637 0.00144 -0.00144
O7 0.00168 0.00481 0.00162
O8 0.04977 -0.02626 0.02500
O9 0.00120 0.00264 0.00404
O10 0.01266 0.00724 -0.00857
O11 -0.00150 0.00028 -0.00105
O12 0.01120 -0.00398 -0.00021
O13 -0.00169 -0.00119 0.00274
O14 -0.00388 -0.00435 -0.00486
O15 0.00068 -0.00208 0.00203
O16 -0.01190 -0.00976 -0.00232
O17 -0.00055 -0.00085 -0.00025
O18 0.00473 0.00677 0.00012
O19 0.00019 0.00075 -0.00031
O20 -0.00369 -0.01132 0.00041
O21 -0.00400 0.00135 -0.00340
O22 -0.00678 0.00530 0.00323
O23 0.00139 -0.00054 -0.00051
O24 0.01638 -0.00238 -0.00125
O25 0.00041 0.00149 -0.00005
O26 -0.00576 0.00484 -0.00032
O27 0.00077 -0.00277 -0.00303
O28 0.04598 0.01784 -0.01866
O29 -0.00237 -0.00227 -0.00009
O30 -0.00967 -0.00248 -0.00024
O31 -0.00108 0.00151 -0.00150
O32 -0.00643 0.00720 0.00528
O33 -0.00114 -0.00058 -0.00143
O34 0.00012 -0.00616 -0.00010
O35 -0.00231 -0.00146 0.00121
O36 -0.01772 0.00223 -0.00059
Mg1 0.00128 -0.03020 -0.00772
Mg2 -0.00301 -0.00877 0.00499
Mg3 -0.21583 0.00512 -0.00143
Mg4 0.00067 0.02926 -0.00363
Mg5 -0.00259 0.00645 0.00247
Mg6 0.00756 -0.00290 -0.00036
Mg7 0.00280 -0.00142 0.00045
Mg8 0.05097 0.00030 0.01334
Mg9 0.00744 0.00259 -0.00069
Ga1 -0.02094 0.00028 0.00069
Ga2 -0.00178 -0.00059 -0.00019
Ga3 -0.00022 -0.00309 -0.00233
Ga4 0.01603 -0.00202 -0.01393
Ga5 0.00426 0.00234 0.00093
Ga6 0.00230 0.00302 0.00335

Mg3 moved by -0.01500 0.00000 0.00000
B1 0.00039 0.00256 0.00015
B2 0.00762 0.00034 0.00037
B3 0.00222 -0.00907 -0.00585
B4 0.00287 -0.03051 0.00159
B5 0.00192 -0.00174 0.00161
B6 -0.00476 0.00061 0.00043
B7 -0.00141 0.02066 -0.00091
B8 0.00470 0.01838 0.00529
B9 -0.00234 -0.00119 -0.00122
B10 -0.00082 -0.00072 0.00046
B11 -0.02574 0.00213 0.00786
B12 -0.04117 -0.00262 -0.00999
O1 -0.00145 0.00133 0.00319
O2 -0.00843 -0.00119 -0.00983
O3 0.00142 -0.00152 0.00002
O4 -0.00089 -0.00688 0.00118
O5 -0.00263 -0.00162 -0.00134
O6 -0.01488 0.00072 0.00083
O7 0.00111 -0.00054 -0.00383
O8 -0.05547 0.02591 -0.02604
O9 -0.00386 -0.00024 -0.00426
O10 -0.01080 -0.01041 0.00812
O11 -0.00127 -0.00036 0.00062
O12 -0.00819 0.00437 0.00215
O13 0.00508 0.00191 -0.00258
O14 0.00108 0.00367 0.00350
O15 0.00134 0.00020 -0.00258
O16 0.00987 0.01255 0.00434
O17 0.00115 -0.00132 -0.00117
O18 -0.00348 -0.00424 -0.00103
O19 -0.00075 0.00198 0.00120
O20 0.00255 0.00845 0.00129
O21 0.00218 -0.00130 0.00160
O22 0.00847 -0.00791 -0.00460
O23 -0.00527 -0.00013 -0.00069
O24 -0.01339 0.00368 0.00339
O25 0.00060 0.00042 -0.00195
O26 0.00320 -0.00445 -0.00040
O27 0.00194 -0.00025 0.00189
O28 -0.04452 -0.01244 0.01812
O29 0.00072 -0.00160 0.00069
O30 0.01147 0.00483 -0.00064
O31 0.00185 0.00190 0.00085
O32 0.00470 -0.00975 -0.00373
O33 -0.00141 0.00141 -0.00023
O34 0.00062 0.00356 -0.00047
O35 0.00029 -0.00068 0.00002
O36 0.02072 -0.00268 0.00184
Mg1 -0.00127 0.03022 0.00886
Mg2 0.00259 0.00816 -0.00675
Mg3 0.21625 -0.01073 0.00301
Mg4 0.00018 -0.02938 0.00494
Mg5 0.00328 -0.00677 -0.00383
Mg6 -0.00779 0.00334 -0.00047
Mg7 -0.00279 0.00209 0.00072
Mg8 -0.04996 0.00037 -0.01109
Mg9 -0.00721 -0.00313 -0.00037
Ga1 0.02009 -0.00024 0.00108
Ga2 0.00098 -0.00109 0.00112
Ga3 -0.00175 0.00026 0.00355
Ga4 -0.01600 0.00284 0.01107
Ga5 -0.00390 -0.00294 0.00136
Ga6 0.00014 0.00080 -0.00250

Mg3 moved by 0.00750 0.01299 0.00000
B1 -0.00225 -0.00106 0.00116
B2 -0.00358 -0.00592 0.00040
B3 0.01455 0.02090 0.00728
B4 0.01804 0.03211 -0.00856
B5 0.00026 0.00246 -0.00134
B6 0.00330 0.00324 0.00061
B7 -0.00912 0.00312 -0.00626
B8 -0.02925 0.01398 0.00333
B9 0.00190 -0.00186 0.00027
B10 -0.00066 0.00114 0.00055
B11 0.01870 -0.00876 -0.00115
B12 0.01477 -0.01468 0.00572
O1 0.00159 0.00338 -0.00407
O2 -0.00296 0.01473 0.00790
O3 0.00187 -0.00025 0.00142
O4 0.00669 -0.00733 0.00100
O5 0.00188 0.00046 0.00303
O6 0.00344 0.00934 -0.00788
O7 0.00309 0.00492 -0.00095
O8 0.00891 0.01014 0.00301
O9 0.00052 0.00491 0.00024
O10 0.00848 0.01194 0.00156
O11 -0.00062 -0.00086 -0.00229
O12 0.00445 -0.01451 0.00451
O13 -0.00149 -0.00217 0.00351
O14 -0.01076 -0.00335 -0.00414
O15 0.00040 -0.00234 0.00107
O16 -0.01268 0.00153 -0.00313
O17 -0.00032 -0.00404 -0.00261
O18 0.00268 -0.00299 0.00389
O19 -0.00067 -0.00007 -0.00001
O20 -0.01144 -0.01479 0.00031
O21 -0.00177 -0.00045 -0.00140
O22 -0.00201 0.00498 -0.00122
O23 -0.00113 -0.00160 0.00210
O24 0.01262 0.05728 0.02515
O25 0.00146 0.00068 -0.00056
O26 0.00285 -0.00242 -0.00043
O27 -0.00074 0.00006 -0.00307
O28 0.03949 0.03285 -0.01914
O29 -0.00116 -0.00162 -0.00085
O30 -0.00536 -0.00036 -0.00024
O31 0.00003 0.00175 0.00071
O32 0.00828 0.00601 0.00041
O33 -0.00142 -0.00092 -0.00030
O34 -0.00170 -0.01216 -0.00047
O35 -0.00202 -0.00075 0.00044
O36 -0.00680 0.00428 0.00011
Mg1 -0.02573 0.01521 0.00491
Mg2 -0.00748 0.00053 -0.00365
Mg3 -0.10355 -0.18713 -0.00781
Mg4 0.02556 0.04473 -0.01141
Mg5 0.00629 0.00826 0.00793
Mg6 0.00629 0.00526 -0.00043
Mg7 0.00285 0.00187 0.00044
Mg8 0.02503 -0.01322 0.00876
Mg9 0.00138 0.00782 -0.00041
Ga1 -0.01092 -0.01765 0.00054
Ga2 -0.00104 0.00068 -0.00286
Ga3 -0.00156 -0.00271 0.00077
Ga4 0.00987 -0.01103 -0.01031
Ga5 -0.00006 0.00456 0.00100
Ga6 0.00276 0.00187 0.00289

Mg3 moved by -0.00750 -0.01299 0.00000
B1 0.00233 0.00099 -0.00131
B2 0.00364 0.00612 0.00021
B3 -0.01445 -0.02033 -0.00704
B4 -0.01787 -0.03239 0.00767
B5 -0.00055 -0.00267 0.00172
B6 -0.00340 -0.00351 0.00039
B7 0.00950 -0.00258 0.00634
B8 0.02933 -0.01444 -0.00385
B9 -0.00197 0.00134 0.00012
B10 0.00047 -0.00104 0.00053
B11 -0.01868 0.00888 0.00130
B12 -0.01425 0.01532 -0.00631
O1 0.00066 -0.00111 0.00276
O2 -0.00040 -0.01474 -0.00816
O3 0.00041 -0.00052 -0.00049
O4 -0.00815 0.01000 0.00077
O5 -0.00076 -0.00295 -0.00454
O6 -0.00171 -0.00614 0.00817
O7 -0.00028 -0.00063 -0.00126
O8 -0.00987 -0.01320 -0.00101
O9 -0.00320 -0.00251 -0.00047
O10 -0.00721 -0.01479 -0.00258
O11 -0.00215 0.00078 0.00185
O12 -0.00145 0.01465 -0.00244
O13 0.00487 0.00289 -0.00335
O14 0.00789 0.00272 0.00278
O15 0.00163 0.00045 -0.00161
O16 0.01072 0.00105 0.00518
O17 0.00090 0.00188 0.00121
O18 -0.00153 0.00554 -0.00487
O19 0.00011 0.00279 0.00089
O20 0.01027 0.01196 0.00140
O21 -0.00006 0.00051 -0.00041
O22 0.00364 -0.00756 -0.00007
O23 -0.00276 0.00090 -0.00328
O24 -0.00873 -0.06076 -0.02576
O25 -0.00044 0.00121 -0.00144
O26 -0.00540 0.00277 -0.00028
O27 0.00344 -0.00307 0.00193
O28 -0.03742 -0.02782 0.01842
O29 -0.00047 -0.00227 0.00142
O30 0.00717 0.00267 -0.00061
O31 0.00074 0.00166 -0.00135
O32 -0.00995 -0.00880 0.00097
O33 -0.00112 0.00173 -0.00133
O34 0.00244 0.00952 -0.00016
O35 -0.00001 -0.00140 0.00080
O36 0.00978 -0.00472 0.00110
Mg1 0.02529 -0.01550 -0.00371
Mg2 0.00697 -0.00121 0.00186
Mg3 0.09870 0.18965 0.00911
Mg4 -0.02548 -0.04572 0.01304
Mg5 -0.00565 -0.00859 -0.00940
Mg6 -0.00646 -0.00493 -0.00040
Mg7 -0.00283 -0.00124 0.00073
Mg8 -0.02510 0.01362 -0.00687
Mg9 -0.00122 -0.00821 -0.00064
Ga1 0.01006 0.01759 0.00123
Ga2 0.00025 -0.00236 0.00377
Ga3 -0.00041 -0.00012 0.00045
Ga4 -0.00987 0.01175 0.00762
Ga5 0.00040 -0.00511 0.00129
Ga6 -0.00032 0.00195 -0.00202

Mg3 moved by 0.00561 0.00324 0.01353
B1 -0.00263 0.00210 0.00317
B2 -0.00267 -0.00170 0.01255
B3 0.01921 0.02067 0.00202
B4 0.00081 -0.00073 -0.00556
B5 -0.00210 -0.00231 0.00252
B6 0.00139 0.00022 0.00223
B7 0.00080 -0.02452 -0.00290
B8 -0.02100 0.00968 -0.00219
B9 0.00451 -0.00020 0.00364
B10 0.00005 0.00099 0.00280
B11 -0.00809 0.00516 -0.00394
B12 0.02944 0.00290 0.00216
O1 -0.00171 0.00132 -0.00916
O2 0.00670 0.00124 0.01188
O3 0.00273 -0.00135 -0.00252
O4 0.00332 -0.00250 0.00328
O5 0.00319 0.00257 -0.00626
O6 0.00001 0.00060 0.00677
O7 0.00479 0.00127 -0.00653
O8 0.03606 -0.01773 0.03462
O9 0.00168 -0.00017 -0.00519
O10 0.00478 0.01149 0.00587
O11 -0.00130 -0.00092 -0.00468
O12 0.00311 0.00180 0.00736
O13 0.00095 0.00082 -0.00173
O14 -0.01135 -0.00317 0.00149
O15 0.00150 -0.00128 -0.00310
O16 -0.01113 -0.00631 0.00451
O17 0.00050 -0.00226 -0.00408
O18 0.00462 0.00776 0.00503
O19 0.00008 0.00274 -0.00317
O20 -0.00213 -0.00384 0.00331
O21 -0.00266 0.00025 -0.00466
O22 0.00234 -0.00331 0.00478
O23 -0.00049 0.00295 -0.00602
O24 0.00845 0.04142 0.03448
O25 0.00061 0.00113 -0.00346
O26 -0.00534 0.00545 0.00266
O27 -0.00267 -0.00287 -0.00801
O28 0.00018 0.00232 0.01618
O29 -0.00063 -0.00243 -0.00295
O30 0.00262 0.00097 0.00278
O31 -0.00062 0.00214 -0.00407
O32 0.00600 0.00087 0.00628
O33 -0.00139 -0.00043 -0.00365
O34 -0.00224 -0.01106 0.00276
O35 -0.00327 -0.00171 -0.00255
O36 -0.00835 0.00142 0.00181
Mg1 -0.01351 0.00482 -0.01770
Mg2 0.00037 -0.00883 0.00599
Mg3 -0.08071 -0.05260 -0.12598
Mg4 0.00323 0.00843 -0.02063
Mg5 0.00515 0.00957 0.00830
Mg6 0.00364 0.00072 -0.00979
Mg7 0.00149 0.00029 0.00412
Mg8 0.03001 -0.00130 -0.01083
Mg9 0.00228 0.00253 -0.00960
Ga1 -0.00815 -0.00454 0.04612
Ga2 -0.00174 -0.00336 0.00951
Ga3 -0.00287 0.00014 0.00985
Ga4 -0.00373 -0.00156 0.00258
Ga5 0.00106 0.00160 0.00568
Ga6 0.00478 0.00264 0.01182

Mg3 moved by -0.00561 -0.00324 -0.01353
B1 0.00272 -0.00216 -0.00331
B2 0.00283 0.00196 -0.01221
B3 -0.01906 -0.02000 -0.00193
B4 -0.00117 0.00008 0.00500
B5 0.00178 0.00210 -0.00216
B6 -0.00152 -0.00050 -0.00121
B7 -0.00050 0.02483 0.00294
B8 0.02102 -0.01009 0.00180
B9 -0.00455 -0.00034 -0.00324
B10 -0.00024 -0.00091 -0.00168
B11 0.00821 -0.00504 0.00403
B12 -0.02921 -0.00242 -0.00266
O1 0.00400 0.00095 0.00796
O2 -0.00963 -0.00099 -0.01243
O3 -0.00045 0.00058 0.00347
O4 -0.00480 0.00515 -0.00153
O5 -0.00212 -0.00516 0.00477
O6 0.00178 0.00307 -0.00578
O7 -0.00197 0.00302 0.00432
O8 -0.04015 0.01643 -0.03390
O9 -0.00444 0.00259 0.00497
O10 -0.00260 -0.01493 -0.00570
O11 -0.00147 0.00083 0.00425
O12 -0.00013 -0.00137 -0.00539
O13 0.00243 -0.00009 0.00186
O14 0.00843 0.00251 -0.00278
O15 0.00054 -0.00062 0.00256
O16 0.00907 0.00902 -0.00262
O17 0.00009 0.00012 0.00266
O18 -0.00336 -0.00518 -0.00594
O19 -0.00064 -0.00003 0.00409
O20 0.00103 0.00100 -0.00164
O21 0.00086 -0.00021 0.00284
O22 -0.00070 0.00075 -0.00608
O23 -0.00337 -0.00362 0.00483
O24 -0.00492 -0.04338 -0.03344
O25 0.00039 0.00077 0.00143
O26 0.00274 -0.00502 -0.00335
O27 0.00535 -0.00014 0.00685
O28 -0.00203 0.00058 -0.01420
O29 -0.00099 -0.00145 0.00349
O30 -0.00083 0.00133 -0.00359
O31 0.00138 0.00129 0.00343
O32 -0.00766 -0.00365 -0.00488
O33 -0.00115 0.00125 0.00197
O34 0.00294 0.00835 -0.00332
O35 0.00123 -0.00043 0.00381
O36 0.01137 -0.00185 -0.00060
Mg1 0.01342 -0.00525 0.01862
Mg2 -0.00085 0.00830 -0.00768
Mg3 0.08156 0.05274 0.12234
Mg4 -0.00241 -0.00814 0.02189
Mg5 -0.00458 -0.01006 -0.00966
Mg6 -0.00386 -0.00034 0.00894
Mg7 -0.00146 0.00036 -0.00300
Mg8 -0.02989 0.00186 0.01246
Mg9 -0.00207 -0.00300 0.00847
Ga1 0.00707 0.00442 -0.04338
Ga2 0.00098 0.00171 -0.00859
Ga3 0.00092 -0.00302 -0.00864
Ga4 0.00374 0.00234 -0.00511
Ga5 -0.00069 -0.00215 -0.00343
Ga6 -0.00242 0.00123 -0.01098

Mg4 moved by 0.01500 0.00000 0.00000
B1 0.00474 -0.00081 0.00005
B2 -0.00219 0.00180 -0.00111
B3 -0.00325 0.02974 -0.00206
B4 -0.00126 0.01010 0.00557
B5 -0.00761 -0.00038 0.00023
B6 -0.00039 -0.00268 0.00027
B7 0.04074 0.00539 0.01010
B8 0.03001 -0.00406 -0.00862
B9 0.00090 0.00036 0.00023
B10 0.00208 0.00123 0.00196
B11 -0.00653 -0.01760 -0.00634
B12 0.00182 -0.02324 0.00175
O1 0.00378 0.00108 -0.00070
O2 0.01556 -0.00152 -0.00074
O3 -0.00200 0.00097 -0.00197
O4 -0.00918 0.00938 0.00454
O5 0.00104 -0.00192 -0.00149
O6 -0.00228 -0.00870 -0.00005
O7 0.00037 0.00241 -0.00034
O8 0.00435 0.00530 0.00156
O9 -0.00165 0.00003 0.00229
O10 -0.00718 -0.01320 -0.00555
O11 -0.00477 -0.00168 0.00252
O12 -0.00132 -0.00385 -0.00304
O13 0.00150 0.00068 -0.00087
O14 0.00777 -0.00449 -0.00160
O15 0.00361 0.00049 0.00363
O16 0.01420 0.00940 0.00024
O17 0.00061 0.00107 0.00168
O18 0.04430 -0.02083 0.02166
O19 0.00299 0.00181 0.00086
O20 0.01580 -0.00095 0.00153
O21 -0.00114 0.00118 -0.00056
O22 0.00124 0.00661 -0.00075
O23 0.00079 -0.00092 -0.00423
O24 0.01017 0.00353 0.00203
O25 -0.00076 0.00057 -0.00030
O26 -0.02039 0.00212 -0.00142
O27 0.00127 -0.00285 -0.00149
O28 -0.00142 -0.00392 0.00103
O29 -0.00229 -0.00229 -0.00091
O30 -0.00420 0.00941 0.00455
O31 -0.00114 0.00140 -0.00071
O32 -0.01342 -0.00562 0.00083
O33 -0.00161 -0.00052 -0.00285
O34 0.03380 0.00571 -0.01138
O35 -0.00115 -0.00054 0.00164
O36 -0.00392 0.00527 0.00033
Mg1 0.00753 -0.00322 0.00055
Mg2 0.00267 -0.00232 -0.00104
Mg3 -0.00006 0.02918 -0.00486
Mg4 -0.21145 0.00869 -0.00886
Mg5 -0.01344 0.00001 -0.00062
Mg6 0.00105 -0.03135 -0.00863
Mg7 -0.00282 -0.00800 0.00628
Mg8 0.00726 0.00306 0.00099
Mg9 0.05186 0.00010 0.01123
Ga1 -0.00548 0.00931 0.00468
Ga2 0.00063 0.00014 0.00319
Ga3 -0.00018 -0.00302 -0.00253
Ga4 0.00463 0.00342 -0.00149
Ga5 0.01556 -0.00269 -0.01108
Ga6 -0.00015 0.00219 0.00017

Mg4 moved by -0.01500 0.00000 0.00000
B1 -0.00465 0.00072 -0.00019
B2 0.00225 -0.00157 0.00164
B3 0.00342 -0.02930 0.00210
B4 0.00123 -0.01052 -0.00618
B5 0.00731 0.00014 0.00007
B6 0.00027 0.00240 0.00075
B7 -0.04010 -0.00532 -0.00975
B8 -0.02974 0.00374 0.00793
B9 -0.00097 -0.00084 0.00019
B10 -0.00223 -0.00113 -0.00087
B11 0.00687 0.01783 0.00650
B12 -0.00144 0.02337 -0.00236
O1 -0.00151 0.00121 -0.00060
O2 -0.01832 0.00140 -0.00029
O3 0.00428 -0.00173 0.00291
O4 0.00763 -0.00669 -0.00278
O5 0.00007 -0.00060 -0.00002
O6 0.00372 0.01088 -0.00056
O7 0.00242 0.00189 -0.00185
O8 -0.00577 -0.00806 0.00015
O9 -0.00103 0.00237 -0.00252
O10 0.00840 0.01031 0.00445
O11 0.00200 0.00159 -0.00295
O12 0.00424 0.00427 0.00506
O13 0.00189 0.00003 0.00103
O14 -0.01064 0.00384 0.00033
O15 -0.00161 -0.00238 -0.00418
O16 -0.01709 -0.00607 0.00085
O17 -0.00001 -0.00322 -0.00308
O18 -0.03940 0.02140 -0.02009
O19 -0.00356 0.00093 0.00004
O20 -0.01698 -0.00186 0.00023
O21 -0.00068 -0.00112 -0.00123
O22 0.00036 -0.00918 -0.00058
O23 -0.00463 0.00024 0.00303
O24 -0.00583 -0.00244 -0.00135
O25 0.00176 0.00131 -0.00170
O26 0.01784 -0.00165 0.00066
O27 0.00142 -0.00018 0.00033
O28 -0.00006 0.00698 0.00067
O29 0.00064 -0.00160 0.00146
O30 0.00606 -0.00729 -0.00548
O31 0.00190 0.00201 0.00003
O32 0.01175 0.00283 0.00066
O33 -0.00095 0.00134 0.00118
O34 -0.03544 -0.01015 0.01265
O35 -0.00088 -0.00162 -0.00041
O36 0.00693 -0.00563 0.00090
Mg1 -0.00769 0.00297 0.00059
Mg2 -0.00310 0.00170 -0.00075
Mg3 -0.00056 -0.02945 0.00314
Mg4 0.21113 -0.00515 0.00819
Mg5 0.01401 -0.00033 -0.00051
Mg6 -0.00146 0.03149 0.00780
Mg7 0.00281 0.00865 -0.00514
Mg8 -0.00741 -0.00233 0.00083
Mg9 -0.05283 -0.00055 -0.01273
Ga1 0.00444 -0.00929 -0.00264
Ga2 -0.00144 -0.00181 -0.00225
Ga3 -0.00176 0.00018 0.00374
Ga4 -0.00461 -0.00266 -0.00122
Ga5 -0.01521 0.00204 0.01351
Ga6 0.00258 0.00164 0.00069

Mg4 moved by 0.00750 0.01299 0.00000
B1 0.00351 0.00386 -0.00002
B2 0.00012 0.00268 -0.00123
B3 0.01682 0.03239 -0.00861
B4 0.01801 0.02330 0.00763
B5 -0.00432 -0.00635 0.00026
B6 -0.00255 -0.00130 0.00179
B7 0.01423 -0.01318 0.00631
B8 0.02150 -0.01059 -0.00218
B9 -0.00026 0.00058 0.00015
B10 0.00183 -0.00140 0.00079
B11 -0.02776 0.01178 0.00216
B12 -0.00941 0.00407 -0.00600
O1 0.00181 0.00033 0.00146
O2 0.00843 0.03851 0.01462
O3 0.00030 -0.00102 -0.00002
O4 -0.00416 0.00892 0.00019
O5 0.00021 -0.00261 -0.00138
O6 -0.01018 -0.01328 0.00054
O7 0.00096 -0.00175 -0.00374
O8 0.00147 -0.00576 0.00486
O9 -0.00184 -0.00031 0.00118
O10 -0.00899 -0.00175 -0.00521
O11 -0.00467 -0.00290 0.00337
O12 -0.00960 -0.00296 -0.00225
O13 0.00254 -0.00049 -0.00220
O14 0.00139 -0.01378 0.00302
O15 0.00310 0.00278 0.00012
O16 0.00684 0.01567 0.00061
O17 0.00165 0.00126 -0.00052
O18 0.00931 0.01388 0.00093
O19 0.00124 0.00335 0.00404
O20 0.00117 0.00843 0.00083
O21 -0.00012 0.00015 0.00002
O22 0.00794 -0.00891 -0.00016
O23 -0.00160 0.00267 -0.00474
O24 0.00181 0.01777 0.00192
O25 -0.00046 0.00131 -0.00121
O26 -0.00931 0.00427 -0.00079
O27 0.00082 -0.00299 -0.00028
O28 -0.00346 -0.01125 0.00059
O29 -0.00119 -0.00203 0.00126
O30 0.00875 0.00806 -0.00033
O31 -0.00010 0.00213 -0.00135
O32 -0.00844 -0.00339 0.00090
O33 -0.00290 0.00164 -0.00311
O34 0.02586 0.02080 -0.01120
O35 -0.00013 -0.00132 0.00118
O36 0.00594 -0.00339 0.00036
Mg1 0.00618 0.00488 0.00050
Mg2 0.00289 0.00114 -0.00089
Mg3 0.02560 0.04552 -0.01292
Mg4 -0.09787 -0.17446 -0.00605
Mg5 -0.00672 -0.01194 -0.00062
Mg6 -0.02643 0.01564 0.00342
Mg7 -0.00682 0.00099 -0.00220
Mg8 0.00126 0.00818 0.00115
Mg9 0.02658 -0.01403 0.00753
Ga1 0.00934 0.01205 0.01363
Ga2 0.00146 -0.00100 0.00339
Ga3 -0.00169 -0.00282 0.00052
Ga4 -0.00025 0.00588 -0.00131
Ga5 0.00980 -0.01141 -0.00820
Ga6 0.00058 0.00351 -0.00248

Mg4 moved by -0.00750 -0.01299 0.00000
B1 -0.00344 -0.00393 -0.00011
B2 -0.00006 -0.00247 0.00175
B3 -0.01707 -0.03211 0.00890
B4 -0.01822 -0.02390 -0.00848
B5 0.00402 0.00612 0.00004
B6 0.00244 0.00103 -0.00077
B7 -0.01406 0.01312 -0.00623
B8 -0.02141 0.01017 0.00169
B9 0.00021 -0.00109 0.00027
B10 -0.00199 0.00150 0.00032
B11 0.02772 -0.01166 -0.00199
B12 0.00969 -0.00411 0.00543
O1 0.00046 0.00197 -0.00277
O2 -0.01162 -0.03523 -0.01351
O3 0.00199 0.00025 0.00097
O4 0.00267 -0.00625 0.00150
O5 0.00090 0.00010 -0.00012
O6 0.01164 0.01543 -0.00118
O7 0.00185 0.00604 0.00153
O8 -0.00279 0.00299 -0.00307
O9 -0.00084 0.00272 -0.00141
O10 0.01015 -0.00094 0.00410
O11 0.00191 0.00281 -0.00381
O12 0.01261 0.00331 0.00427
O13 0.00084 0.00120 0.00237
O14 -0.00425 0.01335 -0.00441
O15 -0.00107 -0.00466 -0.00068
O16 -0.00892 -0.01296 0.00142
O17 -0.00106 -0.00341 -0.00088
O18 -0.00844 -0.01108 -0.00212
O19 -0.00183 -0.00064 -0.00315
O20 -0.00264 -0.01276 -0.00049
O21 -0.00170 -0.00009 -0.00180
O22 -0.00631 0.00631 -0.00120
O23 -0.00226 -0.00333 0.00355
O24 0.00208 -0.01674 -0.00089
O25 0.00147 0.00058 -0.00079
O26 0.00679 -0.00383 0.00010
O27 0.00187 -0.00002 -0.00091
O28 0.00196 0.01436 0.00117
O29 -0.00046 -0.00185 -0.00072
O30 -0.00694 -0.00571 -0.00043
O31 0.00084 0.00129 0.00069
O32 0.00676 0.00065 0.00056
O33 0.00036 -0.00084 0.00144
O34 -0.02795 -0.02510 0.01264
O35 -0.00191 -0.00082 0.00006
O36 -0.00294 0.00308 0.00085
Mg1 -0.00641 -0.00503 0.00064
Mg2 -0.00335 -0.00172 -0.00090
Mg3 -0.02544 -0.04492 0.01088
Mg4 0.10137 0.17301 0.00594
Mg5 0.00730 0.01166 -0.00050
Mg6 0.02646 -0.01517 -0.00430
Mg7 0.00689 -0.00027 0.00336
Mg8 -0.00133 -0.00759 0.00066
Mg9 -0.02644 0.01385 -0.00867
Ga1 -0.01029 -0.01201 -0.01145
Ga2 -0.00227 -0.00067 -0.00247
Ga3 -0.00026 -0.00002 0.00069
Ga4 0.00030 -0.00517 -0.00140
Ga5 -0.00944 0.01087 0.01047
Ga6 0.00185 0.00032 0.00336

Mg4 moved by 0.00561 0.00324 0.01353
B1 0.00156 0.00109 0.00161
B2 -0.00101 -0.00148 0.00267
B3 0.00150 -0.00038 -0.00564
B4 0.02077 0.02125 0.00302
B5 -0.00335 -0.00194 0.01275
B6 -0.00286 0.00084 0.00382
B7 0.02958 0.00409 0.00231
B8 -0.00668 0.00450 -0.00314
B9 0.00059 0.00026 0.00235
B10 0.00347 0.00082 0.00398
B11 -0.02148 0.00889 -0.00415
B12 0.00100 -0.02532 -0.00102
O1 0.00175 0.00344 -0.00570
O2 0.00611 0.02851 0.02685
O3 -0.00042 -0.00040 -0.00326
O4 0.00068 -0.00041 0.00586
O5 0.00078 -0.00035 -0.00443
O6 -0.00146 -0.00227 0.00239
O7 0.00190 -0.00007 -0.00485
O8 0.00378 0.00606 0.00570
O9 -0.00125 0.00064 -0.00305
O10 -0.00810 -0.00886 0.00213
O11 -0.00220 0.00015 -0.00193
O12 -0.00937 -0.00267 0.00323
O13 0.00184 -0.00012 -0.00462
O14 -0.00008 0.00135 0.00615
O15 0.00424 -0.00219 -0.00507
O16 0.00655 0.01166 0.01629
O17 0.00296 -0.00111 -0.00560
O18 0.03357 -0.01362 0.03255
O19 0.00235 0.00523 -0.00498
O20 -0.00100 0.00053 0.01685
O21 0.00045 -0.00065 -0.00398
O22 0.00499 -0.00482 0.00267
O23 -0.00433 -0.00016 -0.00862
O24 0.00746 0.00137 0.01711
O25 -0.00135 0.00042 -0.00423
O26 -0.01153 0.00152 0.00140
O27 0.00055 -0.00265 -0.00335
O28 -0.00382 -0.00926 0.00313
O29 -0.00150 -0.00189 -0.00364
O30 0.00712 0.00301 0.00617
O31 0.00044 0.00140 -0.00331
O32 0.00078 -0.00181 0.00307
O33 -0.00381 -0.00086 -0.00745
O34 0.00137 -0.00070 0.01586
O35 -0.00110 -0.00088 -0.00160
O36 -0.00306 0.00557 0.00264
Mg1 0.00354 0.00019 -0.00929
Mg2 0.00130 -0.00051 0.00332
Mg3 0.00227 0.00776 -0.02195
Mg4 -0.08536 -0.04344 -0.13575
Mg5 -0.00471 -0.00315 0.03475
Mg6 -0.01380 0.00477 -0.01918
Mg7 0.00051 -0.00807 0.00698
Mg8 0.00217 0.00299 -0.00862
Mg9 0.03096 -0.00164 -0.01255
Ga1 0.00718 0.01337 0.01381
Ga2 0.00311 -0.00050 0.01163
Ga3 -0.00278 0.00004 0.00954
Ga4 0.00104 0.00258 0.00455
Ga5 -0.00343 -0.00191 0.00434
Ga6 -0.00037 -0.00024 0.00947

Mg4 moved by -0.00561 -0.00324 -0.01353
B1 -0.00146 -0.00116 -0.00176
B2 0.00110 0.00168 -0.00213
B3 -0.00128 0.00103 0.00559
B4 -0.02102 -0.02192 -0.00372
B5 0.00297 0.00168 -0.01218
B6 0.00274 -0.00113 -0.00281
B7 -0.02911 -0.00404 -0.00228
B8 0.00666 -0.00491 0.00272
B9 -0.00065 -0.00076 -0.00196
B10 -0.00367 -0.00069 -0.00288
B11 0.02151 -0.00880 0.00422
B12 -0.00063 0.02552 0.00044
O1 0.00049 -0.00116 0.00440
O2 -0.00918 -0.02591 -0.02663
O3 0.00269 -0.00035 0.00422
O4 -0.00216 0.00305 -0.00416
O5 0.00031 -0.00215 0.00290
O6 0.00286 0.00441 -0.00298
O7 0.00089 0.00434 0.00267
O8 -0.00521 -0.00886 -0.00399
O9 -0.00145 0.00177 0.00282
O10 0.00932 0.00605 -0.00310
O11 -0.00056 -0.00025 0.00152
O12 0.01242 0.00307 -0.00127
O13 0.00155 0.00085 0.00478
O14 -0.00276 -0.00203 -0.00745
O15 -0.00214 0.00029 0.00451
O16 -0.00988 -0.00797 -0.01581
O17 -0.00238 -0.00104 0.00421
O18 -0.02976 0.01482 -0.03232
O19 -0.00288 -0.00244 0.00585
O20 -0.00056 -0.00541 -0.01717
O21 -0.00226 0.00071 0.00218
O22 -0.00335 0.00223 -0.00402
O23 0.00043 -0.00053 0.00736
O24 -0.00432 -0.00066 -0.01543
O25 0.00237 0.00147 0.00220
O26 0.00896 -0.00106 -0.00212
O27 0.00214 -0.00038 0.00221
O28 0.00236 0.01243 -0.00143
O29 -0.00014 -0.00201 0.00418
O30 -0.00532 -0.00066 -0.00695
O31 0.00030 0.00201 0.00267
O32 -0.00244 -0.00093 -0.00164
O33 0.00128 0.00166 0.00581
O34 -0.00038 -0.00180 -0.01665
O35 -0.00093 -0.00127 0.00287
O36 0.00610 -0.00595 -0.00144
Mg1 -0.00373 -0.00038 0.01045
Mg2 -0.00177 -0.00009 -0.00507
Mg3 -0.00286 -0.00844 0.02027
Mg4 0.08516 0.04339 0.13906
Mg5 0.00544 0.00294 -0.03678
Mg6 0.01348 -0.00415 0.01856
Mg7 -0.00047 0.00866 -0.00589
Mg8 -0.00229 -0.00232 0.01050
Mg9 -0.03097 0.00129 0.01167
Ga1 -0.00806 -0.01314 -0.01177
Ga2 -0.00385 -0.00122 -0.01069
Ga3 0.00082 -0.00283 -0.00832
Ga4 -0.00103 -0.00186 -0.00723
Ga5 0.00380 0.00129 -0.00222
Ga6 0.00275 0.00404 -0.00860

Mg5 moved by 0.01500 0.00000 0.00000
B1 0.00118 -0.00098 0.00001
B2 -0.00365 0.01688 -0.00592
B3 -0.00022 0.00135 -0.00028
B4 -0.00148 0.01292 -0.00712
B5 0.00391 0.00137 0.00018
B6 -0.00199 -0.02987 -0.00154
B7 0.00276 -0.00019 0.00312
B8 0.03375 -0.00419 0.00851
B9 -0.00780 -0.00096 0.00017
B10 0.03642 -0.00503 0.00881
B11 -0.00070 -0.00181 -0.00300
B12 0.00143 -0.02550 -0.00158
O1 0.01592 0.00394 -0.00120
O2 0.00142 0.00015 0.00078
O3 0.00087 -0.00079 0.00097
O4 -0.00864 0.00930 -0.00245
O5 0.00000 -0.00879 -0.00037
O6 0.00066 0.00017 0.00002
O7 -0.00019 0.00266 -0.00121
O8 0.00450 0.00529 -0.00001
O9 -0.00599 -0.00482 0.00287
O10 -0.00021 -0.00299 -0.00435
O11 -0.00151 0.00105 -0.00044
O12 -0.00091 -0.00372 0.00493
O13 0.00927 0.00539 -0.00084
O14 -0.00099 -0.00068 0.00012
O15 -0.00185 0.00045 0.00253
O16 0.01379 0.00567 -0.00109
O17 0.03751 -0.01549 -0.02046
O18 0.00082 0.00287 -0.00399
O19 -0.00111 0.00054 0.00167
O20 0.01441 -0.00073 0.00203
O21 -0.00526 0.00944 -0.00032
O22 0.00075 0.00014 -0.00024
O23 -0.00565 -0.00199 -0.00445
O24 0.01447 0.00300 0.00307
O25 -0.01636 -0.00132 -0.00175
O26 -0.00365 0.00030 -0.00121
O27 0.00399 -0.00066 -0.00354
O28 -0.00106 -0.00377 0.00003
O29 -0.00874 0.00795 -0.00183
O30 -0.00036 0.00167 0.00264
O31 0.00467 0.00173 -0.00129
O32 -0.01330 -0.00549 0.00137
O33 0.03269 0.01084 0.01470
O34 0.00042 -0.00230 0.00179
O35 0.00200 -0.00190 0.00477
O36 -0.00385 0.00548 0.00060
Mg1 0.00297 -0.00210 0.00065
Mg2 0.00713 -0.00045 -0.00091
Mg3 -0.00315 0.00836 0.00373
Mg4 -0.01342 -0.00016 0.00063
Mg5 -0.16451 0.00293 0.00340
Mg6 -0.00306 -0.00628 0.00304
Mg7 -0.00023 0.00025 0.00015
Mg8 0.00269 0.00197 0.00097
Mg9 0.01038 0.00079 -0.00857
Ga1 -0.00064 0.00030 0.00387
Ga2 -0.00512 0.01478 0.01017
Ga3 0.01698 0.00116 -0.01379
Ga4 0.01125 0.00030 -0.00136
Ga5 0.00044 -0.00040 -0.00109
Ga6 -0.00381 -0.00808 0.00388

Mg5 moved by -0.01500 0.00000 0.00000
B1 -0.00110 0.00093 -0.00017
B2 0.00335 -0.01659 0.00640
B3 0.00040 -0.00088 0.00026
B4 0.00148 -0.01336 0.00657
B5 -0.00421 -0.00163 0.00019
B6 0.00187 0.02959 0.00248
B7 -0.00249 0.00054 -0.00307
B8 -0.03339 0.00386 -0.00862
B9 0.00774 0.00046 0.00031
B10 -0.03690 0.00491 -0.00805
B11 0.00065 0.00192 0.00310
B12 -0.00099 0.02566 0.00108
O1 -0.01372 -0.00203 0.00012
O2 -0.00417 0.00011 -0.00161
O3 0.00143 0.00001 -0.00002
O4 0.00709 -0.00660 0.00411
O5 0.00117 0.00632 -0.00114
O6 0.00075 0.00204 -0.00061
O7 0.00299 0.00162 -0.00098
O8 -0.00592 -0.00805 0.00178
O9 0.00332 0.00708 -0.00301
O10 0.00155 0.00020 0.00334
O11 -0.00126 -0.00115 0.00001
O12 0.00384 0.00413 -0.00300
O13 -0.00588 -0.00471 0.00099
O14 -0.00187 0.00007 -0.00141
O15 0.00389 -0.00233 -0.00310
O16 -0.01666 -0.00233 0.00396
O17 -0.03495 0.01149 0.01708
O18 0.00045 -0.00030 0.00304
O19 0.00054 0.00222 -0.00079
O20 -0.01558 -0.00207 -0.00049
O21 0.00343 -0.00940 -0.00144
O22 0.00093 -0.00274 -0.00108
O23 0.00177 0.00132 0.00324
O24 -0.01004 -0.00184 0.00014
O25 0.01733 0.00326 -0.00021
O26 0.00106 0.00010 0.00050
O27 -0.00133 -0.00236 0.00240
O28 -0.00042 0.00684 0.00163
O29 0.00718 -0.01191 0.00247
O30 0.00218 0.00065 -0.00343
O31 -0.00392 0.00167 0.00065
O32 0.01163 0.00272 -0.00001
O33 -0.03808 -0.01147 -0.01873
O34 0.00027 -0.00037 -0.00233
O35 -0.00400 -0.00025 -0.00353
O36 0.00686 -0.00585 0.00056
Mg1 -0.00313 0.00188 0.00050
Mg2 -0.00756 -0.00022 -0.00088
Mg3 0.00271 -0.00881 -0.00538
Mg4 0.01403 0.00019 0.00041
Mg5 0.16535 -0.00057 -0.00263
Mg6 0.00275 0.00664 -0.00384
Mg7 0.00021 0.00039 0.00100
Mg8 -0.00284 -0.00131 0.00091
Mg9 -0.01016 -0.00121 0.00759
Ga1 -0.00023 -0.00033 -0.00185
Ga2 0.00434 -0.01645 -0.00925
Ga3 -0.01889 -0.00408 0.01479
Ga4 -0.01124 0.00055 -0.00126
Ga5 -0.00006 -0.00015 0.00336
Ga6 0.00641 0.01193 -0.00303

Mg5 moved by 0.00750 0.01299 0.00000
B1 0.00126 0.00059 0.00001
B2 0.02302 0.02985 -0.00814
B3 0.00217 0.00154 -0.00310
B4 0.01994 0.02704 -0.00878
B5 0.00078 0.00451 0.00017
B6 -0.01640 0.00519 0.00679
B7 0.00171 -0.00129 0.00285
B8 0.02298 -0.01218 0.00143
B9 -0.00368 -0.00660 0.00037
B10 0.02411 -0.01658 0.00260
B11 -0.00126 0.00029 0.00026
B12 -0.01209 0.00526 0.00680
O1 0.00963 0.04290 -0.02087
O2 -0.00046 -0.00032 -0.00249
O3 -0.00002 -0.00159 0.00059
O4 -0.00401 0.00914 0.00155
O5 -0.00591 -0.01712 0.00011
O6 -0.00066 -0.00082 0.00055
O7 0.00043 0.00246 -0.00092
O8 0.00150 -0.00555 -0.00315
O9 -0.01399 -0.00072 0.00187
O10 -0.00036 -0.00211 -0.00333
O11 -0.00117 -0.00058 -0.00044
O12 -0.00944 -0.00269 0.00420
O13 0.00468 -0.00669 -0.00278
O14 -0.00118 -0.00217 0.00321
O15 0.00135 -0.00193 -0.00128
O16 0.00602 0.01466 -0.00055
O17 0.00502 0.01322 0.00007
O18 0.00186 0.00377 -0.00196
O19 -0.00050 -0.00334 0.00434
O20 0.00351 0.01100 -0.00106
O21 0.00532 -0.00414 -0.00116
O22 0.00168 -0.00171 -0.00102
O23 -0.00481 -0.00225 -0.00347
O24 0.00634 0.01570 0.00440
O25 -0.00960 0.00198 -0.00150
O26 -0.00276 0.00076 -0.00092
O27 0.00365 0.00202 0.00017
O28 -0.00337 -0.01120 0.00019
O29 -0.00110 0.00696 0.00117
O30 0.00156 0.00169 -0.00137
O31 0.00278 0.00328 -0.00416
O32 -0.00858 -0.00313 0.00058
O33 0.02326 0.02302 0.01459
O34 -0.00100 0.00005 0.00298
O35 -0.00043 0.00211 0.00354
O36 0.00590 -0.00310 0.00133
Mg1 0.00314 0.00161 0.00062
Mg2 0.00352 0.00595 -0.00090
Mg3 0.00407 0.00919 0.00734
Mg4 -0.00641 -0.01192 0.00044
Mg5 -0.07970 -0.14633 0.00341
Mg6 -0.00895 0.00192 -0.00487
Mg7 -0.00021 0.00043 -0.00146
Mg8 -0.00012 0.00361 0.00102
Mg9 0.00447 -0.00602 -0.00414
Ga1 -0.00026 0.00020 0.00321
Ga2 0.00619 0.01563 0.01393
Ga3 0.00560 -0.01100 -0.00331
Ga4 0.00567 0.01012 -0.00136
Ga5 0.00012 -0.00070 0.00170
Ga6 -0.01481 0.00611 -0.00991

Mg5 moved by -0.00750 -0.01299 0.00000
B1 -0.00115 -0.00068 -0.00017
B2 -0.02298 -0.02925 0.00834
B3 -0.00200 -0.00108 0.00309
B4 -0.02022 -0.02772 0.00854
B5 -0.00109 -0.00474 0.00020
B6 0.01653 -0.00519 -0.00583
B7 -0.00143 0.00163 -0.00280
B8 -0.02288 0.01170 -0.00182
B9 0.00361 0.00610 0.00011
B10 -0.02428 0.01668 -0.00156
B11 0.00121 -0.00019 -0.00015
B12 0.01235 -0.00531 -0.00730
O1 -0.00716 -0.03716 0.01705
O2 -0.00228 0.00060 0.00167
O3 0.00230 0.00082 0.00037
O4 0.00252 -0.00646 0.00021
O5 0.00707 0.01461 -0.00157
O6 0.00207 0.00303 -0.00115
O7 0.00236 0.00184 -0.00129
O8 -0.00282 0.00278 0.00484
O9 0.01119 0.00310 -0.00202
O10 0.00170 -0.00067 0.00234
O11 -0.00162 0.00049 0.00000
O12 0.01246 0.00304 -0.00228
O13 -0.00143 0.00748 0.00302
O14 -0.00167 0.00157 -0.00452
O15 0.00069 0.00003 0.00070
O16 -0.00810 -0.01196 0.00239
O17 -0.00474 -0.01514 -0.00123
O18 -0.00062 -0.00122 0.00102
O19 -0.00006 0.00608 -0.00345
O20 -0.00496 -0.01540 0.00413
O21 -0.00713 0.00411 -0.00062
O22 -0.00001 -0.00088 -0.00031
O23 0.00093 0.00156 0.00227
O24 -0.00239 -0.01471 -0.00158
O25 0.01059 -0.00007 -0.00048
O26 0.00018 -0.00036 0.00022
O27 -0.00096 -0.00503 -0.00131
O28 0.00189 0.01431 0.00143
O29 -0.00058 -0.01083 -0.00064
O30 0.00026 0.00064 0.00058
O31 -0.00204 0.00011 0.00350
O32 0.00689 0.00039 0.00080
O33 -0.02815 -0.02294 -0.01810
O34 0.00170 -0.00273 -0.00354
O35 -0.00158 -0.00423 -0.00229
O36 -0.00291 0.00279 -0.00016
Mg1 -0.00332 -0.00179 0.00053
Mg2 -0.00402 -0.00651 -0.00089
Mg3 -0.00445 -0.00964 -0.00886
Mg4 0.00703 0.01202 0.00060
Mg5 0.08217 0.14411 -0.00276
Mg6 0.00872 -0.00153 0.00407
Mg7 0.00020 0.00021 0.00260
Mg8 0.00000 -0.00298 0.00087
Mg9 -0.00420 0.00565 0.00304
Ga1 -0.00062 -0.00022 -0.00118
Ga2 -0.00708 -0.01730 -0.01322
Ga3 -0.00761 0.00801 0.00449
Ga4 -0.00555 -0.00945 -0.00126
Ga5 0.00026 0.00016 0.00058
Ga6 0.01723 -0.00231 0.01076

Mg5 moved by 0.00561 0.00324 0.01353
B1 0.00027 0.00008 0.00158
B2 -0.00981 0.00190 -0.00608
B3 -0.00088 -0.00140 0.00348
B4 -0.01282 -0.00501 -0.00830
B5 0.00096 0.00096 0.00202
B6 -0.00575 0.01138 -0.00121
B7 0.00465 0.00087 0.00591
B8 0.03570 -0.01199 -0.00194
B9 -0.00187 -0.00150 0.01407
B10 0.03096 -0.01333 0.00066
B11 -0.00240 0.00118 0.00390
B12 -0.00662 0.01748 -0.00343
O1 0.00731 -0.00904 0.01817
O2 -0.00056 -0.00214 -0.00699
O3 0.00089 -0.00145 -0.00187
O4 -0.00845 0.01050 0.00278
O5 0.00098 -0.00334 0.00132
O6 0.00047 0.00123 -0.00367
O7 0.00160 0.00222 -0.00404
O8 -0.00099 -0.00776 0.00236
O9 0.00092 0.00066 0.00649
O10 -0.00075 -0.00333 -0.00781
O11 -0.00153 0.00078 -0.00326
O12 0.00532 0.00017 0.00512
O13 0.00223 -0.00659 0.00448
O14 -0.00092 0.00068 -0.00474
O15 0.00076 -0.00221 -0.00406
O16 0.00136 0.00159 0.01556
O17 -0.00815 0.00942 0.01892
O18 -0.00174 0.00256 -0.00769
O19 0.00007 0.00160 -0.00209
O20 0.00899 0.00014 0.01742
O21 0.00180 -0.00257 0.00087
O22 0.00141 -0.00090 -0.00380
O23 -0.00496 -0.00078 -0.00656
O24 0.00500 0.00986 0.01894
O25 -0.01078 0.00067 0.00023
O26 -0.00315 -0.00012 -0.00436
O27 -0.00068 -0.00016 -0.00725
O28 0.00008 0.00398 0.00411
O29 -0.00746 0.00780 0.00511
O30 0.00233 0.00126 -0.00568
O31 0.00325 -0.00087 -0.00756
O32 -0.01281 -0.00495 0.00441
O33 0.02816 0.01814 0.02912
O34 0.00202 -0.00021 -0.00518
O35 0.00140 0.00096 -0.00354
O36 0.00658 -0.00442 0.00453
Mg1 0.00160 -0.00013 0.00451
Mg2 0.00254 0.00126 -0.01204
Mg3 0.00299 0.01172 0.00840
Mg4 -0.00491 -0.00307 0.03678
Mg5 -0.05748 -0.03388 -0.17183
Mg6 0.00189 -0.00707 0.00526
Mg7 -0.00052 -0.00149 0.00703
Mg8 0.00061 0.00142 0.00478
Mg9 -0.00411 -0.00263 0.00263
Ga1 0.00236 0.00101 0.01333
Ga2 0.00315 0.01833 0.01516
Ga3 -0.00697 -0.00578 0.00501
Ga4 0.00423 0.00275 -0.01906
Ga5 -0.00186 0.00163 0.01174
Ga6 0.00408 -0.00812 0.00780

Mg5 moved by -0.00561 -0.00324 -0.01353
B1 -0.00019 -0.00015 -0.00172
B2 0.00971 -0.00182 0.00662
B3 0.00105 0.00187 -0.00351
B4 0.01265 0.00472 0.00767
B5 -0.00128 -0.00121 -0.00164
B6 0.00572 -0.01150 0.00229
B7 -0.00434 -0.00054 -0.00585
B8 -0.03529 0.01154 0.00156
B9 0.00187 0.00104 -0.01389
B10 -0.03135 0.01334 0.00040
B11 0.00233 -0.00105 -0.00380
B12 0.00697 -0.01739 0.00283
O1 -0.00498 0.01146 -0.01937
O2 -0.00217 0.00238 0.00614
O3 0.00140 0.00069 0.00279
O4 0.00686 -0.00775 -0.00104
O5 0.00016 0.00089 -0.00283
O6 0.00095 0.00096 0.00310
O7 0.00121 0.00206 0.00181
O8 -0.00039 0.00496 -0.00060
O9 -0.00354 0.00174 -0.00669
O10 0.00208 0.00054 0.00681
O11 -0.00124 -0.00087 0.00281
O12 -0.00239 0.00015 -0.00313
O13 0.00110 0.00731 -0.00434
O14 -0.00194 -0.00129 0.00346
O15 0.00127 0.00033 0.00347
O16 -0.00400 0.00151 -0.01298
O17 0.00910 -0.01172 -0.02034
O18 0.00297 0.00002 0.00672
O19 -0.00063 0.00115 0.00295
O20 -0.01019 -0.00342 -0.01535
O21 -0.00362 0.00258 -0.00266
O22 0.00027 -0.00170 0.00248
O23 0.00110 0.00011 0.00534
O24 0.00048 -0.00823 -0.01455
O25 0.01180 0.00125 -0.00220
O26 0.00054 0.00053 0.00367
O27 0.00339 -0.00289 0.00613
O28 -0.00154 -0.00091 -0.00242
O29 0.00586 -0.01174 -0.00459
O30 -0.00051 0.00106 0.00491
O31 -0.00252 0.00431 0.00695
O32 0.01105 0.00217 -0.00301
O33 -0.03470 -0.01909 -0.03336
O34 -0.00131 -0.00245 0.00463
O35 -0.00348 -0.00314 0.00477
O36 -0.00355 0.00404 -0.00335
Mg1 -0.00174 -0.00006 -0.00339
Mg2 -0.00298 -0.00187 0.01025
Mg3 -0.00335 -0.01203 -0.00998
Mg4 0.00540 0.00305 -0.03483
Mg5 0.05986 0.03453 0.16880
Mg6 -0.00215 0.00736 -0.00608
Mg7 0.00051 0.00214 -0.00587
Mg8 -0.00074 -0.00075 -0.00293
Mg9 0.00439 0.00219 -0.00380
Ga1 -0.00328 -0.00103 -0.01131
Ga2 -0.00410 -0.02020 -0.01428
Ga3 0.00498 0.00290 -0.00367
Ga4 -0.00423 -0.00200 0.01635
Ga5 0.00227 -0.00221 -0.00948
Ga6 -0.00159 0.01207 -0.00686

Mg6 moved by 0.01500 0.00000 0.00000
B1 0.00225 0.00118 0.00138
B2 0.00100 0.00111 0.00019
B3 0.02931 -0.00525 -0.00774
B4 0.03989 0.00506 0.00908
B5 -0.00070 -0.00262 0.00009
B6 -0.00692 -0.00074 0.00068
B7 0.00025 0.00995 0.00614
B8 -0.00255 0.03154 -0.00375
B9 -0.00231 0.00159 -0.00115
B10 0.00403 -0.00085 0.00058
B11 0.00166 -0.02237 0.00234
B12 -0.00839 -0.01873 -0.00683
O1 0.00102 0.00155 0.00050
O2 -0.00668 0.00544 -0.00095
O3 0.00076 -0.00132 -0.00155
O4 0.04873 0.01596 -0.01996
O5 -0.00072 -0.00177 -0.00127
O6 -0.01187 -0.00302 -0.00036
O7 -0.00015 0.00171 -0.00229
O8 -0.00609 0.00907 0.00558
O9 -0.00138 -0.00022 -0.00087
O10 -0.00015 -0.00671 -0.00037
O11 -0.00285 -0.00049 0.00054
O12 -0.01688 0.00233 0.00146
O13 0.00402 -0.00018 -0.00362
O14 0.00222 0.00195 0.00427
O15 0.00094 0.00039 0.00015
O16 -0.00027 0.00974 0.00100
O17 0.00344 -0.00044 -0.00035
O18 0.01622 0.00074 -0.00110
O19 0.00003 0.00356 0.00272
O20 0.04635 -0.02448 0.02390
O21 0.00116 0.00096 0.00228
O22 0.01524 0.00721 -0.00182
O23 -0.00201 0.00005 -0.00171
O24 0.01151 -0.00454 0.00028
O25 -0.00202 -0.00005 0.00097
O26 -0.00516 -0.00304 -0.00499
O27 0.00115 -0.00281 0.00175
O28 -0.00855 -0.01038 -0.00411
O29 -0.00175 -0.00164 0.00105
O30 0.00553 0.00781 -0.00032
O31 0.00112 0.00087 -0.00147
O32 -0.00464 -0.01197 0.00133
O33 -0.00403 0.00170 -0.00318
O34 -0.00786 0.00762 0.00422
O35 0.00154 -0.00108 0.00040
O36 0.01848 -0.00144 0.00054
Mg1 0.05570 0.00037 0.01328
Mg2 0.00984 -0.00120 -0.00937
Mg3 0.00747 0.00266 -0.00052
Mg4 0.00166 -0.03111 -0.00752
Mg5 -0.00260 -0.00869 0.00482
Mg6 -0.22588 -0.00125 -0.00662
Mg7 -0.01337 0.00051 0.00033
Mg8 0.00070 0.03003 -0.00313
Mg9 0.00784 -0.00315 -0.00062
Ga1 0.00411 0.00309 0.00108
Ga2 0.00055 -0.00005 0.00348
Ga3 -0.00208 -0.00127 0.00030
Ga4 -0.00469 0.00998 0.00204
Ga5 0.00499 -0.00357 0.00115
Ga6 0.00187 0.00067 -0.00234

Mg6 moved by -0.01500 0.00000 0.00000
B1 -0.00218 -0.00126 -0.00152
B2 -0.00094 -0.00091 0.00032
B3 -0.02928 0.00560 0.00795
B4 -0.04054 -0.00524 -0.00997
B5 0.00041 0.00239 0.00028
B6 0.00682 0.00047 0.00041
B7 -0.00019 -0.00965 -0.00607
B8 0.00272 -0.03201 0.00325
B9 0.00224 -0.00209 0.00154
B10 -0.00420 0.00095 0.00051
B11 -0.00170 0.02257 -0.00218
B12 0.00837 0.01880 0.00624
O1 0.00125 0.00075 -0.00179
O2 0.00395 -0.00520 0.00007
O3 0.00154 0.00055 0.00250
O4 -0.04738 -0.01083 0.01954
O5 0.00181 -0.00075 -0.00021
O6 0.01324 0.00525 -0.00029
O7 0.00297 0.00257 0.00008
O8 0.00464 -0.01161 -0.00373
O9 -0.00131 0.00264 0.00066
O10 0.00152 0.00400 -0.00065
O11 0.00009 0.00041 -0.00099
O12 0.01982 -0.00207 0.00058
O13 -0.00067 0.00090 0.00380
O14 -0.00630 -0.00284 -0.00455
O15 0.00109 -0.00228 -0.00071
O16 -0.00184 -0.00705 0.00096
O17 -0.00284 -0.00171 -0.00106
O18 -0.01489 0.00176 0.00009
O19 -0.00060 -0.00083 -0.00182
O20 -0.05146 0.02383 -0.02492
O21 -0.00296 -0.00091 -0.00408
O22 -0.01295 -0.01037 0.00126
O23 -0.00187 -0.00072 0.00053
O24 -0.00849 0.00530 0.00154
O25 0.00303 0.00194 -0.00298
O26 0.00263 0.00338 0.00426
O27 0.00154 -0.00020 -0.00289
O28 0.00721 0.01363 0.00589
O29 0.00011 -0.00226 -0.00052
O30 -0.00370 -0.00552 -0.00046
O31 -0.00036 0.00253 0.00081
O32 0.00292 0.00926 0.00013
O33 0.00148 -0.00089 0.00151
O34 0.00861 -0.01031 -0.00482
O35 -0.00357 -0.00106 0.00085
O36 -0.01543 0.00145 0.00085
Mg1 -0.05457 -0.00052 -0.01176
Mg2 -0.01027 0.00066 0.00749
Mg3 -0.00788 -0.00319 -0.00107
Mg4 -0.00085 0.03140 0.00880
Mg5 0.00321 0.00837 -0.00616
Mg6 0.22627 -0.00301 0.00844
Mg7 0.01340 0.00016 0.00060
Mg8 -0.00064 -0.02958 0.00507
Mg9 -0.00761 0.00277 -0.00051
Ga1 -0.00499 -0.00314 0.00097
Ga2 -0.00134 -0.00161 -0.00257
Ga3 0.00013 -0.00158 0.00091
Ga4 0.00486 -0.00929 -0.00475
Ga5 -0.00463 0.00304 0.00116
Ga6 0.00055 0.00315 0.00321

Mg6 moved by 0.00750 0.01299 0.00000
B1 0.00189 -0.00170 0.00013
B2 -0.00025 0.00118 0.00017
B3 0.02073 -0.00987 -0.00194
B4 0.01360 -0.01352 0.00578
B5 -0.00295 -0.00125 0.00162
B6 -0.00355 -0.00676 0.00059
B7 0.01946 0.02311 0.00840
B8 0.01770 0.03660 -0.01021
B9 0.00000 0.00235 -0.00121
B10 0.00283 0.00367 0.00048
B11 -0.00807 0.00547 -0.00537
B12 -0.02723 0.01211 0.00149
O1 0.00212 0.00072 -0.00002
O2 0.00297 -0.00337 -0.00076
O3 -0.00059 0.00092 -0.00192
O4 0.04277 0.02991 -0.02169
O5 0.00005 -0.00106 -0.00173
O6 -0.00679 -0.00096 -0.00013
O7 0.00107 0.00221 -0.00011
O8 0.00750 0.00460 0.00183
O9 -0.00183 -0.00033 0.00031
O10 -0.00215 -0.01421 -0.00076
O11 -0.00254 0.00058 -0.00078
O12 -0.00555 0.00443 0.00116
O13 0.00172 0.00328 -0.00405
O14 -0.00461 0.01567 0.00315
O15 0.00208 -0.00070 0.00083
O16 0.00589 -0.00638 0.00158
O17 0.00175 0.00111 0.00305
O18 0.00111 0.00789 -0.00336
O19 0.00111 0.00371 0.00058
O20 0.00936 0.01059 0.00291
O21 0.00032 0.00297 -0.00141
O22 0.00855 0.01203 -0.00085
O23 -0.00082 -0.00118 -0.00304
O24 0.00570 -0.01425 0.00458
O25 -0.00203 -0.00101 0.00145
O26 -0.01329 -0.00253 -0.00502
O27 0.00093 -0.00312 0.00057
O28 -0.01038 0.00086 -0.00370
O29 -0.00111 -0.00554 -0.00240
O30 0.00174 -0.00364 0.00380
O31 0.00011 0.00020 -0.00120
O32 -0.01267 -0.01689 0.00197
O33 -0.00186 -0.00021 -0.00130
O34 -0.00321 0.00595 -0.00022
O35 -0.00042 -0.00191 0.00257
O36 0.01169 0.03773 0.01441
Mg1 0.02780 -0.01492 0.00903
Mg2 0.00561 -0.00692 -0.00672
Mg3 0.00089 0.00792 -0.00062
Mg4 -0.02641 0.01548 0.00471
Mg5 -0.00678 0.00050 -0.00373
Mg6 -0.11442 -0.18060 0.00249
Mg7 -0.00683 -0.01122 0.00044
Mg8 0.02553 0.04545 -0.01099
Mg9 0.00665 0.00472 -0.00059
Ga1 -0.00088 0.00557 0.00123
Ga2 0.00136 -0.00108 0.00354
Ga3 -0.00124 -0.00002 -0.00227
Ga4 0.01005 0.01268 0.01093
Ga5 0.00549 0.00205 0.00140
Ga6 0.00039 0.00092 0.00091

Mg6 moved by -0.00750 -0.01299 0.00000
B1 -0.00180 0.00162 -0.00028
B2 0.00029 -0.00095 0.00034
B3 -0.02053 0.01029 0.00196
B4 -0.01376 0.01347 -0.00640
B5 0.00265 0.00101 -0.00125
B6 0.00344 0.00648 0.00050
B7 -0.01919 -0.02263 -0.00811
B8 -0.01711 -0.03688 0.00947
B9 -0.00007 -0.00283 0.00161
B10 -0.00298 -0.00359 0.00062
B11 0.00812 -0.00513 0.00551
B12 0.02764 -0.01192 -0.00209
O1 0.00016 0.00157 -0.00127
O2 -0.00567 0.00356 -0.00009
O3 0.00287 -0.00168 0.00285
O4 -0.04049 -0.02498 0.02092
O5 0.00106 -0.00148 0.00023
O6 0.00818 0.00315 -0.00048
O7 0.00173 0.00207 -0.00209
O8 -0.00889 -0.00743 -0.00014
O9 -0.00085 0.00274 -0.00050
O10 0.00353 0.01145 -0.00031
O11 -0.00022 -0.00066 0.00033
O12 0.00847 -0.00415 0.00083
O13 0.00165 -0.00258 0.00422
O14 0.00099 -0.01655 -0.00375
O15 -0.00005 -0.00118 -0.00139
O16 -0.00804 0.00907 0.00040
O17 -0.00114 -0.00324 -0.00444
O18 0.00049 -0.00411 0.00350
O19 -0.00168 -0.00097 0.00032
O20 -0.01003 -0.01376 -0.00098
O21 -0.00214 -0.00292 -0.00039
O22 -0.00698 -0.01466 -0.00055
O23 -0.00305 0.00050 0.00184
O24 -0.00269 0.01479 -0.00265
O25 0.00303 0.00291 -0.00346
O26 0.01067 0.00292 0.00428
O27 0.00176 0.00009 -0.00171
O28 0.00911 0.00219 0.00549
O29 -0.00054 0.00165 0.00295
O30 0.00000 0.00595 -0.00465
O31 0.00065 0.00320 0.00053
O32 0.01092 0.01420 -0.00049
O33 -0.00070 0.00103 -0.00037
O34 0.00390 -0.00860 -0.00030
O35 -0.00161 -0.00025 -0.00131
O36 -0.00823 -0.04136 -0.01522
Mg1 -0.02786 0.01447 -0.00788
Mg2 -0.00606 0.00631 0.00496
Mg3 -0.00138 -0.00831 -0.00097
Mg4 0.02676 -0.01551 -0.00339
Mg5 0.00731 -0.00087 0.00237
Mg6 0.11009 0.18238 -0.00103
Mg7 0.00684 0.01184 0.00049
Mg8 -0.02626 -0.04587 0.01325
Mg9 -0.00635 -0.00519 -0.00054
Ga1 -0.00003 -0.00556 0.00081
Ga2 -0.00216 -0.00059 -0.00261
Ga3 -0.00071 -0.00283 0.00346
Ga4 -0.00996 -0.01201 -0.01378
Ga5 -0.00509 -0.00263 0.00090
Ga6 0.00203 0.00291 -0.00005

Mg6 moved by 0.00561 0.00324 0.01353
B1 0.00337 0.00062 0.00339
B2 0.00055 0.00031 0.00232
B3 -0.00634 0.00463 -0.00284
B4 0.02895 0.00356 0.00173
B5 -0.00286 0.00053 0.00367
B6 -0.00291 -0.00182 0.01242
B7 0.02194 0.02117 0.00310
B8 0.00132 0.00062 -0.00517
B9 -0.00100 -0.00138 0.00263
B10 0.00170 0.00139 0.00223
B11 0.00116 -0.02488 -0.00072
B12 -0.02150 0.00843 -0.00450
O1 0.00114 0.00139 -0.00283
O2 -0.00603 0.00585 0.00183
O3 -0.00144 -0.00163 -0.00612
O4 0.00138 0.00085 0.01742
O5 0.00030 -0.00127 -0.00376
O6 0.00247 0.00063 0.00219
O7 0.00063 0.00228 -0.00494
O8 0.00603 0.00083 0.00823
O9 -0.00217 0.00011 -0.00287
O10 -0.00263 -0.01236 0.00205
O11 -0.00323 -0.00013 -0.00349
O12 -0.00929 0.00153 0.00370
O13 -0.00079 0.00058 -0.00786
O14 0.00523 0.00077 0.01443
O15 0.00198 -0.00149 -0.00322
O16 0.00303 -0.00182 0.00396
O17 0.00285 0.00270 -0.00619
O18 -0.00124 0.00052 0.01324
O19 0.00243 0.00145 -0.00444
O20 0.03448 -0.01716 0.03473
O21 0.00194 -0.00180 -0.00659
O22 0.00820 0.00921 0.01440
O23 -0.00174 -0.00085 -0.00530
O24 0.00312 0.00180 0.00730
O25 -0.00034 0.00083 -0.00288
O26 -0.01198 -0.00205 0.00054
O27 0.00153 -0.00217 -0.00348
O28 -0.00954 -0.00573 0.00327
O29 -0.00033 -0.00430 -0.00353
O30 0.00504 0.00818 0.00332
O31 0.00091 0.00207 -0.00411
O32 -0.00340 -0.00505 0.00283
O33 -0.00283 0.00037 -0.00454
O34 0.00137 -0.00257 0.00377
O35 -0.00044 0.00116 -0.00445
O36 0.00946 0.02711 0.02726
Mg1 0.03214 -0.00143 -0.01209
Mg2 -0.00335 -0.00155 0.00152
Mg3 0.00202 0.00248 -0.01010
Mg4 -0.01336 0.00426 -0.01828
Mg5 0.00090 -0.00852 0.00590
Mg6 -0.09072 -0.03893 -0.13085
Mg7 -0.00525 -0.00272 0.03570
Mg8 0.00279 0.00855 -0.02028
Mg9 0.00357 0.00003 -0.00986
Ga1 0.00064 0.00226 0.00648
Ga2 0.00311 -0.00052 0.01160
Ga3 -0.00266 -0.00352 0.00949
Ga4 0.00761 0.01362 0.01166
Ga5 0.00268 -0.00065 0.00744
Ga6 -0.00063 0.00361 0.00953

Mg6 moved by -0.00561 -0.00324 -0.01353
B1 -0.00325 -0.00073 -0.00354
B2 -0.00050 -0.00010 -0.00178
B3 0.00666 -0.00421 0.00279
B4 -0.02940 -0.00372 -0.00228
B5 0.00257 -0.00075 -0.00330
B6 0.00287 0.00159 -0.01159
B7 -0.02165 -0.02061 -0.00294
B8 -0.00125 -0.00127 0.00478
B9 0.00090 0.00090 -0.00225
B10 -0.00187 -0.00130 -0.00112
B11 -0.00117 0.02500 0.00085
B12 0.02182 -0.00821 0.00400
O1 0.00112 0.00091 0.00151
O2 0.00327 -0.00558 -0.00266
O3 0.00371 0.00087 0.00704
O4 -0.00334 0.00158 -0.01537
O5 0.00082 -0.00125 0.00223
O6 -0.00110 0.00156 -0.00277
O7 0.00216 0.00202 0.00274
O8 -0.00741 -0.00365 -0.00650
O9 -0.00051 0.00230 0.00263
O10 0.00396 0.00952 -0.00307
O11 0.00045 0.00005 0.00306
O12 0.01226 -0.00126 -0.00170
O13 0.00421 0.00015 0.00810
O14 -0.00822 -0.00135 -0.01554
O15 0.00005 -0.00039 0.00268
O16 -0.00520 0.00450 -0.00200
O17 -0.00229 -0.00491 0.00483
O18 0.00291 0.00373 -0.01240
O19 -0.00298 0.00129 0.00534
O20 -0.03829 0.01573 -0.03420
O21 -0.00381 0.00189 0.00483
O22 -0.00550 -0.01275 -0.01432
O23 -0.00214 0.00016 0.00411
O24 -0.00013 -0.00100 -0.00546
O25 0.00134 0.00106 0.00085
O26 0.00933 0.00241 -0.00122
O27 0.00117 -0.00086 0.00235
O28 0.00820 0.00889 -0.00163
O29 -0.00131 0.00043 0.00405
O30 -0.00319 -0.00584 -0.00409
O31 -0.00015 0.00132 0.00347
O32 0.00171 0.00236 -0.00141
O33 0.00029 0.00043 0.00285
O34 -0.00070 -0.00005 -0.00429
O35 -0.00157 -0.00330 0.00570
O36 -0.00613 -0.02984 -0.02705
Mg1 -0.03204 0.00116 0.01294
Mg2 0.00292 0.00098 -0.00319
Mg3 -0.00247 -0.00295 0.00843
Mg4 0.01409 -0.00445 0.01934
Mg5 -0.00035 0.00828 -0.00718
Mg6 0.09169 0.03967 0.12806
Mg7 0.00511 0.00328 -0.03389
Mg8 -0.00276 -0.00768 0.02218
Mg9 -0.00331 -0.00047 0.00870
Ga1 -0.00152 -0.00226 -0.00448
Ga2 -0.00397 -0.00110 -0.01069
Ga3 0.00075 0.00070 -0.00829
Ga4 -0.00760 -0.01313 -0.01437
Ga5 -0.00227 0.00009 -0.00520
Ga6 0.00306 0.00016 -0.00868

Mg7 moved by 0.01500 0.00000 0.00000
B1 0.03824 -0.00472 0.00844
B2 -0.00753 -0.00096 0.00035
B3 0.03419 -0.00454 0.00821
B4 0.00236 -0.00059 0.00288
B5 -0.00216 -0.03064 -0.00193
B6 0.00429 0.00088 0.00050
B7 -0.00052 0.01350 -0.00698
B8 -0.00012 0.00112 -0.00042
B9 -0.00395 0.01679 -0.00593
B10 0.00126 -0.00072 0.00066
B11 0.00149 -0.02558 -0.00133
B12 -0.00077 -0.00184 -0.00327
O1 0.00413 0.00048 0.00341
O2 -0.00683 0.00582 -0.00027
O3 0.04070 0.01324 0.02033
O4 -0.00057 0.00001 0.00281
O5 0.00515 -0.00096 -0.00211
O6 -0.01192 -0.00308 0.00042
O7 -0.00716 0.01225 -0.00297
O8 -0.00197 -0.00060 0.00394
O9 0.00108 0.00197 -0.00297
O10 0.00027 -0.00667 -0.00125
O11 -0.01739 -0.00290 -0.00048
O12 -0.00059 0.00035 0.00036
O13 -0.00206 -0.00118 -0.00384
O14 0.01016 0.00254 0.00092
O15 -0.00381 0.00764 -0.00019
O16 -0.00109 0.00282 0.00138
O17 -0.00049 -0.00168 0.00041
O18 0.01534 0.00189 0.00075
O19 0.03682 -0.01234 -0.01871
O20 -0.00033 0.00028 -0.00269
O21 -0.00457 0.00154 0.00194
O22 0.01763 0.00157 -0.00544
O23 0.00590 0.00526 -0.00160
O24 0.00195 -0.00005 0.00174
O25 0.00016 0.00212 -0.00153
O26 -0.00471 -0.00345 0.00284
O27 -0.00301 -0.00768 0.00220
O28 -0.00157 -0.00009 -0.00304
O29 -0.00252 -0.00163 0.00028
O30 0.00562 0.00797 -0.00203
O31 -0.00027 -0.00533 -0.00008
O32 -0.00096 -0.00233 0.00087
O33 -0.00161 -0.00007 -0.00023
O34 -0.00805 0.00729 -0.00189
O35 0.01388 0.00145 0.00027
O36 0.00433 -0.00017 0.00188
Mg1 0.00973 0.00091 -0.00730
Mg2 -0.00010 -0.00049 -0.00243
Mg3 0.00259 0.00143 -0.00075
Mg4 -0.00246 -0.00626 0.00383
Mg5 0.00008 -0.00026 -0.00113
Mg6 -0.01349 0.00003 -0.00045
Mg7 -0.17305 0.00123 0.00229
Mg8 -0.00301 0.00863 0.00552
Mg9 0.00284 -0.00193 -0.00054
Ga1 0.01104 -0.00034 0.00091
Ga2 -0.00536 0.01434 0.01048
Ga3 -0.00606 -0.01091 0.00408
Ga4 -0.00012 0.00070 0.00139
Ga5 0.01081 -0.00074 0.00114
Ga6 0.01815 0.00466 -0.01359

Mg7 moved by -0.01500 0.00000 0.00000
B1 -0.03782 0.00487 -0.00824
B2 0.00759 0.00118 0.00009
B3 -0.03425 0.00489 -0.00856
B4 -0.00263 0.00014 -0.00346
B5 0.00187 0.03041 0.00238
B6 -0.00440 -0.00113 0.00053
B7 0.00054 -0.01317 0.00699
B8 0.00024 -0.00158 -0.00001
B9 0.00424 -0.01736 0.00638
B10 -0.00143 0.00079 0.00046
B11 -0.00158 0.02575 0.00138
B12 0.00117 0.00204 0.00272
O1 -0.00190 0.00182 -0.00470
O2 0.00410 -0.00556 -0.00052
O3 -0.03542 -0.01244 -0.01693
O4 -0.00092 0.00267 -0.00110
O5 -0.00404 -0.00155 0.00058
O6 0.01330 0.00530 -0.00094
O7 0.00986 -0.00789 0.00069
O8 0.00056 -0.00218 -0.00221
O9 -0.00373 0.00044 0.00275
O10 0.00109 0.00396 0.00026
O11 0.01466 0.00276 -0.00001
O12 0.00357 -0.00001 0.00164
O13 0.00545 0.00189 0.00403
O14 -0.01450 -0.00357 -0.00362
O15 0.00585 -0.00951 -0.00040
O16 -0.00110 -0.00013 0.00056
O17 0.00108 -0.00050 -0.00179
O18 -0.01405 0.00056 -0.00156
O19 -0.03949 0.01702 0.02167
O20 -0.00081 -0.00319 0.00436
O21 0.00274 -0.00148 -0.00372
O22 -0.01529 -0.00487 0.00315
O23 -0.00978 -0.00591 0.00043
O24 0.00106 0.00077 0.00010
O25 0.00085 -0.00021 -0.00049
O26 0.00217 0.00378 -0.00349
O27 0.00569 0.00481 -0.00342
O28 0.00012 0.00323 0.00472
O29 0.00088 -0.00225 0.00025
O30 -0.00379 -0.00568 0.00120
O31 0.00097 0.00868 -0.00057
O32 -0.00074 -0.00043 0.00055
O33 -0.00095 0.00090 -0.00144
O34 0.00879 -0.00998 0.00138
O35 -0.01586 -0.00323 0.00076
O36 -0.00130 -0.00021 -0.00068
Mg1 -0.00987 -0.00112 0.00829
Mg2 -0.00034 -0.00012 0.00066
Mg3 -0.00300 -0.00190 -0.00091
Mg4 0.00317 0.00633 -0.00260
Mg5 0.00053 -0.00004 -0.00022
Mg6 0.01327 0.00036 -0.00015
Mg7 0.17281 -0.00348 -0.00334
Mg8 0.00289 -0.00798 -0.00364
Mg9 -0.00259 0.00152 -0.00060
Ga1 -0.01192 0.00021 0.00103
Ga2 0.00454 -0.01602 -0.00955
Ga3 0.00394 0.00805 -0.00285
Ga4 0.00013 0.00004 -0.00408
Ga5 -0.01045 0.00028 0.00116
Ga6 -0.01576 -0.00076 0.01465

Mg7 moved by 0.00750 0.01299 0.00000
B1 0.02530 -0.01712 0.00201
B2 -0.00367 -0.00696 0.00041
B3 0.02303 -0.01167 0.00121
B4 0.00124 -0.00156 0.00272
B5 -0.01725 0.00492 0.00640
B6 0.00100 0.00446 0.00049
B7 0.02145 0.02788 -0.00879
B8 0.00214 0.00157 -0.00320
B9 0.02314 0.02967 -0.00797
B10 0.00102 0.00077 0.00059
B11 -0.01177 0.00645 0.00711
B12 -0.00082 0.00052 -0.00013
O1 0.00188 0.00437 0.00233
O2 0.00307 -0.00296 0.00032
O3 0.03110 0.02453 0.01978
O4 -0.00217 0.00238 0.00439
O5 0.00288 0.00097 -0.00492
O6 -0.00712 -0.00084 -0.00032
O7 0.00065 0.01170 -0.00016
O8 -0.00017 -0.00124 0.00004
O9 0.00078 0.00476 0.00078
O10 -0.00206 -0.01442 -0.00103
O11 -0.01119 0.00016 -0.00036
O12 0.00027 0.00083 0.00054
O13 -0.00124 -0.00146 -0.00294
O14 0.00261 0.01513 0.00252
O15 0.00672 -0.00485 -0.00050
O16 -0.00033 0.00087 0.00076
O17 0.00001 -0.00585 0.00329
O18 0.00454 0.01568 -0.00491
O19 0.00483 0.01519 0.00082
O20 0.00080 0.00112 -0.00071
O21 -0.00067 -0.00109 -0.00204
O22 0.00747 0.01182 -0.00167
O23 0.00145 -0.00717 -0.00333
O24 0.00183 -0.00144 0.00462
O25 0.00087 0.00053 -0.00154
O26 -0.01303 -0.00283 0.00142
O27 -0.01139 -0.00358 0.00121
O28 -0.00170 0.00076 -0.00200
O29 -0.00186 -0.00172 0.00062
O30 0.00225 -0.00374 -0.00355
O31 -0.00528 -0.01356 -0.00006
O32 -0.00225 -0.00326 0.00144
O33 -0.00230 -0.00102 -0.00074
O34 -0.00315 0.00605 0.00124
O35 0.00683 0.03577 -0.01626
O36 0.00233 -0.00070 -0.00142
Mg1 0.00399 -0.00575 -0.00274
Mg2 -0.00035 -0.00059 -0.00051
Mg3 -0.00034 0.00305 -0.00078
Mg4 -0.00831 0.00167 -0.00396
Mg5 0.00013 -0.00005 -0.00265
Mg6 -0.00665 -0.01153 -0.00053
Mg7 -0.08552 -0.14640 -0.00031
Mg8 0.00401 0.00945 0.00884
Mg9 0.00294 0.00126 -0.00060
Ga1 0.00534 0.00982 0.00096
Ga2 0.00572 0.01512 0.01441
Ga3 -0.01650 0.00229 -0.00943
Ga4 0.00027 0.00044 0.00078
Ga5 0.00600 0.00856 0.00116
Ga6 0.00720 -0.00717 -0.00314

Mg7 moved by -0.00750 -0.01299 0.00000
B1 -0.02521 0.01704 -0.00208
B2 0.00373 0.00719 0.00004
B3 -0.02283 0.01215 -0.00127
B4 -0.00151 0.00110 -0.00330
B5 0.01671 -0.00543 -0.00597
B6 -0.00109 -0.00474 0.00053
B7 -0.02115 -0.02730 0.00850
B8 -0.00201 -0.00202 0.00275
B9 -0.02319 -0.03057 0.00871
B10 -0.00121 -0.00067 0.00053
B11 0.01186 -0.00608 -0.00705
B12 0.00122 -0.00031 -0.00041
O1 0.00037 -0.00211 -0.00363
O2 -0.00578 0.00315 -0.00114
O3 -0.02626 -0.02447 -0.01687
O4 0.00065 0.00032 -0.00266
O5 -0.00176 -0.00347 0.00341
O6 0.00852 0.00303 -0.00022
O7 0.00218 -0.00743 -0.00203
O8 -0.00125 -0.00155 0.00167
O9 -0.00346 -0.00237 -0.00101
O10 0.00342 0.01165 0.00008
O11 0.00844 -0.00026 -0.00012
O12 0.00272 -0.00049 0.00144
O13 0.00462 0.00219 0.00313
O14 -0.00640 -0.01598 -0.00478
O15 -0.00471 0.00305 -0.00006
O16 -0.00186 0.00182 0.00119
O17 0.00058 0.00369 -0.00467
O18 -0.00294 -0.01154 0.00250
O19 -0.00506 -0.01270 -0.00017
O20 -0.00192 -0.00401 0.00238
O21 -0.00117 0.00116 0.00027
O22 -0.00591 -0.01440 0.00047
O23 -0.00519 0.00643 0.00207
O24 0.00118 0.00216 -0.00276
O25 0.00016 0.00136 -0.00047
O26 0.01040 0.00322 -0.00206
O27 0.01420 0.00060 -0.00242
O28 0.00025 0.00237 0.00367
O29 0.00023 -0.00217 -0.00007
O30 -0.00051 0.00605 0.00278
O31 0.00598 0.01696 -0.00065
O32 0.00054 0.00049 0.00000
O33 -0.00024 0.00183 -0.00095
O34 0.00383 -0.00870 -0.00182
O35 -0.00901 -0.04126 0.01993
O36 0.00069 0.00031 0.00260
Mg1 -0.00417 0.00550 0.00385
Mg2 -0.00010 -0.00002 -0.00126
Mg3 -0.00010 -0.00348 -0.00088
Mg4 0.00893 -0.00163 0.00521
Mg5 0.00048 -0.00024 0.00131
Mg6 0.00643 0.01187 -0.00007
Mg7 0.08330 0.14865 -0.00052
Mg8 -0.00419 -0.00881 -0.00710
Mg9 -0.00268 -0.00171 -0.00054
Ga1 -0.00633 -0.00978 0.00098
Ga2 -0.00643 -0.01679 -0.01328
Ga3 0.01454 -0.00511 0.01064
Ga4 -0.00025 0.00030 -0.00348
Ga5 -0.00554 -0.00917 0.00114
Ga6 -0.00470 0.01115 0.00402

Mg7 moved by 0.00561 0.00324 0.01353
B1 0.03268 -0.01312 -0.00040
B2 -0.00188 -0.00256 0.01439
B3 0.03556 -0.01245 -0.00250
B4 0.00394 0.00074 0.00570
B5 -0.00668 0.01160 -0.00194
B6 0.00085 0.00118 0.00202
B7 -0.01275 -0.00411 -0.00834
B8 -0.00082 -0.00266 0.00319
B9 -0.01016 0.00100 -0.00630
B10 0.00052 0.00045 0.00211
B11 -0.00612 0.01811 -0.00324
B12 -0.00156 0.00165 0.00337
O1 0.00386 0.00348 -0.00479
O2 0.00358 -0.00415 0.00344
O3 0.03752 0.02087 0.03461
O4 0.00065 0.00334 -0.00357
O5 0.00259 -0.00305 -0.00796
O6 -0.01135 -0.00242 0.00348
O7 -0.00559 0.01219 0.00391
O8 0.00039 -0.00209 -0.00383
O9 -0.00364 0.00282 -0.00662
O10 0.00161 0.00100 0.00262
O11 -0.01252 -0.00171 0.00259
O12 0.00029 0.00006 -0.00217
O13 -0.00133 -0.00012 -0.00573
O14 -0.00023 0.00915 0.01570
O15 0.00435 -0.00314 0.00271
O16 -0.00068 0.00146 -0.00186
O17 0.00065 -0.00089 -0.00304
O18 0.01038 0.00272 0.01618
O19 -0.00952 0.01211 0.01979
O20 -0.00270 -0.00001 -0.00633
O21 -0.00064 -0.00112 -0.00403
O22 0.00256 -0.00108 0.01474
O23 -0.00119 -0.00711 0.00390
O24 0.00181 0.00146 -0.00300
O25 0.00009 0.00146 -0.00351
O26 0.00226 -0.00003 0.00482
O27 0.00369 -0.00209 0.00580
O28 -0.00208 -0.00052 -0.00649
O29 -0.00072 -0.00210 -0.00236
O30 -0.00007 -0.00559 0.00247
O31 0.00018 0.00050 0.00279
O32 -0.00094 -0.00106 -0.00251
O33 -0.00170 -0.00080 -0.00291
O34 -0.00742 0.00822 0.00389
O35 0.00536 -0.01111 0.01908
O36 0.00213 -0.00247 -0.00580
Mg1 -0.00438 -0.00273 0.00357
Mg2 -0.00163 0.00092 0.00588
Mg3 0.00033 0.00092 0.00285
Mg4 0.00263 -0.00696 0.00599
Mg5 -0.00018 -0.00204 0.00578
Mg6 -0.00514 -0.00269 0.03400
Mg7 -0.06270 -0.03781 -0.17020
Mg8 0.00284 0.01215 0.00998
Mg9 0.00158 -0.00038 0.00259
Ga1 0.00387 0.00232 -0.01599
Ga2 0.00389 0.01868 0.01466
Ga3 0.00180 -0.01162 0.00736
Ga4 0.00297 0.00135 0.01091
Ga5 0.00429 0.00187 -0.01577
Ga6 -0.00539 -0.00203 0.00434

Mg7 moved by -0.00561 -0.00324 -0.01353
B1 -0.03238 0.01314 0.00028
B2 0.00188 0.00272 -0.01364
B3 -0.03567 0.01292 0.00243
B4 -0.00424 -0.00119 -0.00629
B5 0.00630 -0.01200 0.00224
B6 -0.00094 -0.00144 -0.00102
B7 0.01292 0.00427 0.00844
B8 0.00095 0.00221 -0.00362
B9 0.01026 -0.00134 0.00668
B10 -0.00068 -0.00035 -0.00102
B11 0.00611 -0.01789 0.00340
B12 0.00198 -0.00146 -0.00391
O1 -0.00154 -0.00116 0.00350
O2 -0.00632 0.00440 -0.00426
O3 -0.03105 -0.01976 -0.03110
O4 -0.00217 -0.00066 0.00528
O5 -0.00146 0.00049 0.00640
O6 0.01282 0.00464 -0.00404
O7 0.00835 -0.00785 -0.00609
O8 -0.00181 -0.00070 0.00554
O9 0.00093 -0.00039 0.00636
O10 -0.00026 -0.00372 -0.00363
O11 0.00975 0.00160 -0.00308
O12 0.00271 0.00027 0.00414
O13 0.00470 0.00082 0.00593
O14 -0.00517 -0.01065 -0.01957
O15 -0.00233 0.00130 -0.00328
O16 -0.00151 0.00124 0.00380
O17 -0.00007 -0.00128 0.00168
O18 -0.00906 0.00020 -0.01749
O19 0.00862 -0.00926 -0.01892
O20 0.00160 -0.00291 0.00803
O21 -0.00120 0.00118 0.00227
O22 -0.00040 -0.00196 -0.01671
O23 -0.00262 0.00643 -0.00506
O24 0.00120 -0.00074 0.00482
O25 0.00092 0.00044 0.00151
O26 -0.00479 0.00044 -0.00552
O27 -0.00107 -0.00092 -0.00697
O28 0.00063 0.00365 0.00816
O29 -0.00093 -0.00178 0.00293
O30 0.00187 0.00792 -0.00330
O31 0.00054 0.00284 -0.00344
O32 -0.00077 -0.00169 0.00392
O33 -0.00085 0.00160 0.00126
O34 0.00820 -0.01096 -0.00448
O35 -0.00746 0.00881 -0.01790
O36 0.00088 0.00211 0.00701
Mg1 0.00419 0.00255 -0.00240
Mg2 0.00116 -0.00151 -0.00764
Mg3 -0.00076 -0.00139 -0.00448
Mg4 -0.00197 0.00710 -0.00473
Mg5 0.00078 0.00174 -0.00713
Mg6 0.00505 0.00314 -0.03548
Mg7 0.06073 0.03745 0.17307
Mg8 -0.00304 -0.01165 -0.00818
Mg9 -0.00136 -0.00006 -0.00369
Ga1 -0.00473 -0.00235 0.01803
Ga2 -0.00455 -0.02015 -0.01369
Ga3 -0.00382 0.00865 -0.00623
Ga4 -0.00291 -0.00061 -0.01360
Ga5 -0.00393 -0.00241 0.01809
Ga6 0.00785 0.00589 -0.00362

Mg8 moved by 0.01500 0.00000 0.00000
B1 0.00067 0.00061 0.00001
B2 0.00237 0.00116 0.00166
B3 -0.00407 -0.01858 -0.00567
B4 0.00167 -0.02089 0.00058
B5 0.00499 -0.00123 0.00015
B6 -0.00223 0.00143 -0.00073
B7 -0.00322 0.03025 -0.00225
B8 -0.00197 0.00934 0.00557
B9 -0.00738 0.00027 0.00001
B10 -0.00044 -0.00246 0.00036
B11 0.03700 0.00071 0.00876
B12 0.02577 -0.00194 -0.00754
O1 -0.00025 0.00078 -0.00012
O2 -0.01918 0.00259 -0.00137
O3 0.00138 -0.00131 -0.00015
O4 -0.00097 -0.00368 0.00117
O5 -0.00051 -0.00153 -0.00221
O6 -0.00458 0.00941 0.00419
O7 -0.00020 0.00186 -0.00144
O8 -0.01168 -0.00448 0.00056
O9 -0.00193 -0.00016 -0.00268
O10 0.04150 0.01086 -0.01660
O11 -0.00127 0.00058 0.00083
O12 -0.00280 0.00545 0.00149
O13 0.00503 0.00030 -0.00012
O14 0.01328 -0.00286 -0.00279
O15 -0.00314 0.00054 -0.00379
O16 -0.00854 0.00804 0.00445
O17 0.00076 -0.00169 -0.00157
O18 -0.00253 -0.00868 -0.00081
O19 -0.00127 0.00182 0.00094
O20 0.00352 0.00403 0.00140
O21 -0.00092 -0.00088 0.00132
O22 -0.01005 -0.01077 -0.00429
O23 -0.00558 -0.00189 0.00199
O24 -0.00116 -0.00365 -0.00318
O25 0.00049 0.00120 -0.00179
O26 0.00890 -0.00322 -0.00047
O27 0.00396 -0.00031 0.00356
O28 0.01328 0.00847 -0.00536
O29 -0.00063 0.00064 0.00305
O30 0.04291 -0.01547 0.01694
O31 0.00449 0.00173 -0.00064
O32 0.01511 -0.00066 -0.00029
O33 -0.00148 0.00146 -0.00052
O34 -0.00017 0.00761 0.00004
O35 0.00138 -0.00138 -0.00300
O36 0.01342 0.00247 0.00558
Mg1 0.00727 0.00280 0.00026
Mg2 0.00253 0.00134 -0.00092
Mg3 0.04968 -0.00041 0.01130
Mg4 0.00765 -0.00275 0.00072
Mg5 0.00306 -0.00183 -0.00068
Mg6 0.00044 0.02979 -0.00471
Mg7 -0.00300 0.00677 0.00353
Mg8 -0.20207 0.00401 0.00458
Mg9 0.00101 -0.02893 -0.00859
Ga1 0.01513 -0.00245 -0.01158
Ga2 -0.00204 -0.00098 0.00037
Ga3 -0.00001 0.00008 0.00357
Ga4 -0.02094 0.00065 -0.00119
Ga5 -0.00462 -0.01422 0.01049
Ga6 0.00217 0.00024 -0.00239

Mg8 moved by -0.01500 0.00000 0.00000
B1 -0.00059 -0.00065 -0.00013
B2 -0.00230 -0.00093 -0.00114
B3 0.00464 0.01913 0.00568
B4 -0.00192 0.02038 -0.00121
B5 -0.00529 0.00099 0.00024
B6 0.00212 -0.00170 0.00174
B7 0.00351 -0.02991 0.00237
B8 0.00235 -0.00978 -0.00605
B9 0.00730 -0.00078 0.00031
B10 0.00026 0.00254 0.00074
B11 -0.03668 -0.00088 -0.00834
B12 -0.02531 0.00224 0.00673
O1 0.00250 0.00150 -0.00117
O2 0.01644 -0.00226 0.00048
O3 0.00091 0.00052 0.00107
O4 -0.00058 0.00629 0.00057
O5 0.00161 -0.00099 0.00068
O6 0.00600 -0.00742 -0.00490
O7 0.00300 0.00242 -0.00082
O8 0.01031 0.00168 0.00125
O9 -0.00078 0.00256 0.00244
O10 -0.04283 -0.01578 0.01773
O11 -0.00151 -0.00068 -0.00128
O12 0.00576 -0.00511 0.00052
O13 -0.00165 0.00041 0.00030
O14 -0.01613 0.00176 0.00122
O15 0.00517 -0.00242 0.00325
O16 0.00632 -0.00533 -0.00246
O17 -0.00017 -0.00046 0.00017
O18 0.00379 0.01121 -0.00017
O19 0.00070 0.00093 -0.00002
O20 -0.00465 -0.00689 0.00022
O21 -0.00090 0.00094 -0.00312
O22 0.01156 0.00808 0.00287
O23 0.00169 0.00121 -0.00317
O24 0.00411 0.00445 0.00509
O25 0.00052 0.00069 -0.00023
O26 -0.01151 0.00358 -0.00018
O27 -0.00130 -0.00270 -0.00471
O28 -0.01531 -0.00486 0.00636
O29 -0.00100 -0.00452 -0.00250
O30 -0.03789 0.01590 -0.01548
O31 -0.00373 0.00167 -0.00001
O32 -0.01688 -0.00203 0.00175
O33 -0.00107 -0.00064 -0.00114
O34 0.00080 -0.01023 -0.00059
O35 -0.00338 -0.00077 0.00424
O36 -0.00923 -0.00254 -0.00543
Mg1 -0.00742 -0.00289 0.00080
Mg2 -0.00297 -0.00192 -0.00086
Mg3 -0.05125 -0.00005 -0.01334
Mg4 -0.00702 0.00274 0.00055
Mg5 -0.00247 0.00150 -0.00069
Mg6 -0.00090 -0.02923 0.00383
Mg7 0.00290 -0.00610 -0.00236
Mg8 0.20184 0.00077 -0.00494
Mg9 -0.00094 0.02830 0.00745
Ga1 -0.01602 0.00235 0.01377
Ga2 0.00124 -0.00068 0.00056
Ga3 -0.00195 -0.00292 -0.00234
Ga4 0.02093 0.00003 -0.00125
Ga5 0.00497 0.01366 -0.00823
Ga6 0.00027 0.00358 0.00325

Mg8 moved by 0.00750 0.01299 0.00000
B1 -0.00029 0.00113 0.00002
B2 0.00200 -0.00153 0.00033
B3 -0.02878 0.01406 0.00396
B4 -0.00970 0.00264 -0.00685
B5 0.00327 0.00327 0.00027
B6 0.00026 0.00240 -0.00092
B7 0.01555 0.03290 -0.00795
B8 0.01470 0.02073 0.00637
B9 -0.00354 -0.00597 0.00010
B10 -0.00243 -0.00102 0.00170
B11 0.01247 -0.01688 0.00634
B12 0.01849 -0.00859 -0.00147
O1 0.00010 0.00150 -0.00083
O2 -0.00912 0.00479 -0.00092
O3 0.00095 -0.00170 0.00090
O4 -0.00342 -0.00983 0.00157
O5 0.00031 -0.00108 0.00013
O6 0.00974 0.00857 -0.00058
O7 0.00101 0.00246 -0.00239
O8 -0.00722 -0.00226 0.00075
O9 -0.00348 0.00274 -0.00275
O10 0.03442 0.02621 -0.01699
O11 -0.00024 -0.00061 0.00049
O12 0.00563 -0.00249 0.00089
O13 0.00257 -0.00082 0.00273
O14 0.00945 0.05387 0.02284
O15 0.00002 -0.00165 -0.00110
O16 -0.00361 0.00769 0.00021
O17 -0.00013 -0.00249 -0.00113
O18 -0.00953 -0.01213 -0.00102
O19 -0.00086 -0.00167 -0.00148
O20 0.00153 -0.00593 0.00530
O21 -0.00122 -0.00098 0.00058
O22 -0.01129 -0.00031 -0.00539
O23 -0.00529 -0.00294 0.00271
O24 -0.00790 -0.00263 -0.00245
O25 0.00122 0.00052 -0.00311
O26 0.00383 -0.01210 0.00446
O27 0.00316 0.00218 -0.00011
O28 0.00694 0.01571 0.00243
O29 0.00073 0.00083 0.00061
O30 0.01003 0.01489 -0.00028
O31 0.00199 0.00321 0.00324
O32 0.00233 0.00837 -0.00602
O33 -0.00052 0.00049 0.00005
O34 0.00762 -0.00987 -0.00109
O35 -0.00054 0.00115 -0.00253
O36 0.00447 0.01591 0.00498
Mg1 0.00142 0.00756 0.00036
Mg2 -0.00028 0.00288 -0.00102
Mg3 0.02494 -0.01359 0.00702
Mg4 0.00628 0.00521 0.00069
Mg5 0.00308 0.00150 -0.00082
Mg6 0.02632 0.04623 -0.01302
Mg7 0.00570 0.00854 0.00935
Mg8 -0.09768 -0.18786 -0.00248
Mg9 -0.02386 0.01540 0.00372
Ga1 0.00939 -0.01136 -0.00784
Ga2 -0.00113 0.00060 -0.00262
Ga3 0.00055 -0.00127 0.00317
Ga4 -0.01069 -0.01754 -0.00136
Ga5 -0.01042 0.00049 -0.00206
Ga6 0.00068 0.00052 0.00034

Mg8 moved by -0.00750 -0.01299 0.00000
B1 0.00039 -0.00121 -0.00014
B2 -0.00194 0.00176 0.00021
B3 0.02899 -0.01359 -0.00390
B4 0.00932 -0.00329 0.00623
B5 -0.00359 -0.00350 0.00011
B6 -0.00037 -0.00269 0.00193
B7 -0.01566 -0.03273 0.00831
B8 -0.01449 -0.02130 -0.00706
B9 0.00346 0.00548 0.00022
B10 0.00227 0.00111 -0.00059
B11 -0.01262 0.01658 -0.00618
B12 -0.01818 0.00878 0.00087
O1 0.00216 0.00078 -0.00047
O2 0.00641 -0.00447 0.00008
O3 0.00133 0.00093 0.00000
O4 0.00186 0.01248 0.00022
O5 0.00079 -0.00144 -0.00167
O6 -0.00835 -0.00634 0.00003
O7 0.00178 0.00184 0.00016
O8 0.00582 -0.00050 0.00104
O9 0.00079 -0.00036 0.00253
O10 -0.03640 -0.03086 0.01834
O11 -0.00254 0.00053 -0.00094
O12 -0.00267 0.00288 0.00111
O13 0.00082 0.00156 -0.00258
O14 -0.01312 -0.05066 -0.02189
O15 0.00204 -0.00024 0.00057
O16 0.00146 -0.00501 0.00171
O17 0.00072 0.00035 -0.00025
O18 0.01081 0.01462 0.00003
O19 0.00031 0.00440 0.00238
O20 -0.00256 0.00304 -0.00359
O21 -0.00060 0.00105 -0.00238
O22 0.01272 -0.00218 0.00395
O23 0.00141 0.00226 -0.00390
O24 0.01093 0.00337 0.00436
O25 -0.00021 0.00138 0.00110
O26 -0.00646 0.01267 -0.00527
O27 -0.00048 -0.00519 -0.00104
O28 -0.00830 -0.01254 -0.00071
O29 -0.00238 -0.00471 -0.00005
O30 -0.00854 -0.01235 -0.00073
O31 -0.00125 0.00016 -0.00390
O32 -0.00436 -0.01227 0.00642
O33 -0.00202 0.00032 -0.00171
O34 -0.00696 0.00722 0.00051
O35 -0.00147 -0.00327 0.00379
O36 -0.00072 -0.01603 -0.00450
Mg1 -0.00150 -0.00778 0.00070
Mg2 -0.00014 -0.00348 -0.00077
Mg3 -0.02544 0.01339 -0.00870
Mg4 -0.00571 -0.00512 0.00058
Mg5 -0.00252 -0.00179 -0.00055
Mg6 -0.02598 -0.04479 0.01182
Mg7 -0.00574 -0.00786 -0.00809
Mg8 0.10141 0.18614 0.00187
Mg9 0.02437 -0.01576 -0.00491
Ga1 -0.01026 0.01136 0.00987
Ga2 0.00032 -0.00226 0.00357
Ga3 -0.00251 -0.00157 -0.00196
Ga4 0.01069 0.01833 -0.00108
Ga5 0.01090 -0.00093 0.00435
Ga6 0.00175 0.00330 0.00052

Mg8 moved by 0.00561 0.00324 0.01353
B1 -0.00025 0.00075 0.00225
B2 0.00451 -0.00013 0.00363
B3 -0.02075 0.00963 -0.00170
B4 0.00096 -0.02509 -0.00352
B5 0.00198 -0.00017 0.00196
B6 -0.00239 -0.00214 0.00278
B7 0.00039 -0.00012 -0.00509
B8 0.01901 0.02011 0.00159
B9 -0.00251 -0.00166 0.01261
B10 -0.00229 0.00224 0.00370
B11 0.02744 0.00185 0.00127
B12 -0.00826 0.00467 -0.00376
O1 -0.00108 0.00063 -0.00387
O2 -0.01078 0.00174 0.00136
O3 0.00118 -0.00127 -0.00238
O4 -0.00381 -0.00887 0.00485
O5 -0.00044 -0.00051 -0.00469
O6 0.00774 0.00350 0.00534
O7 0.00162 0.00178 -0.00430
O8 0.00131 -0.00126 0.00453
O9 -0.00537 -0.00024 -0.00770
O10 0.00144 -0.00096 0.01495
O11 -0.00107 0.00067 -0.00259
O12 -0.00268 0.00588 0.00494
O13 0.00320 0.00370 -0.00558
O14 0.00518 0.03876 0.03229
O15 -0.00185 -0.00069 -0.00467
O16 0.00081 -0.00076 0.00581
O17 0.00075 0.00024 -0.00440
O18 -0.00070 -0.00085 0.00221
O19 -0.00020 0.00032 -0.00294
O20 0.00328 0.00489 0.00646
O21 0.00003 -0.00021 -0.00379
O22 -0.00959 -0.00810 0.00308
O23 -0.00301 0.00004 -0.00243
O24 -0.00821 -0.00251 0.00291
O25 0.00034 -0.00005 -0.00550
O26 0.00136 0.00221 0.00572
O27 0.00445 -0.00291 -0.00565
O28 0.00537 0.01263 0.00954
O29 0.00249 -0.00284 -0.00526
O30 0.03137 -0.01060 0.02796
O31 0.00308 0.00516 -0.00558
O32 -0.00111 -0.00053 0.00876
O33 0.00011 -0.00048 -0.00386
O34 0.00386 -0.00405 0.00143
O35 -0.00393 -0.00096 -0.00772
O36 0.00797 0.00060 0.01426
Mg1 0.00210 0.00260 -0.00905
Mg2 0.00042 0.00086 0.00249
Mg3 0.02955 -0.00181 -0.01232
Mg4 0.00371 0.00084 -0.00896
Mg5 0.00170 -0.00010 0.00314
Mg6 0.00278 0.00830 -0.02176
Mg7 0.00483 0.00999 0.00944
Mg8 -0.07136 -0.05092 -0.12643
Mg9 -0.01286 0.00546 -0.01799
Ga1 -0.00418 -0.00197 0.00458
Ga2 -0.00160 -0.00332 0.00970
Ga3 0.00236 -0.00021 0.01213
Ga4 -0.00773 -0.00384 0.04444
Ga5 -0.00010 -0.01312 0.01163
Ga6 -0.00053 0.00317 0.00974

Mg8 moved by -0.00561 -0.00324 -0.01353
B1 0.00035 -0.00081 -0.00241
B2 -0.00448 0.00039 -0.00310
B3 0.02102 -0.00920 0.00163
B4 -0.00124 0.02466 0.00294
B5 -0.00226 -0.00006 -0.00159
B6 0.00231 0.00185 -0.00176
B7 -0.00004 0.00065 0.00511
B8 -0.01885 -0.02076 -0.00214
B9 0.00234 0.00110 -0.01202
B10 0.00211 -0.00216 -0.00259
B11 -0.02730 -0.00199 -0.00118
B12 0.00849 -0.00448 0.00322
O1 0.00336 0.00165 0.00256
O2 0.00802 -0.00143 -0.00221
O3 0.00110 0.00049 0.00332
O4 0.00230 0.01160 -0.00312
O5 0.00154 -0.00203 0.00316
O6 -0.00638 -0.00127 -0.00590
O7 0.00116 0.00250 0.00210
O8 -0.00270 -0.00151 -0.00278
O9 0.00270 0.00264 0.00750
O10 0.00026 -0.00162 -0.01624
O11 -0.00170 -0.00076 0.00217
O12 0.00567 -0.00557 -0.00297
O13 0.00017 -0.00299 0.00575
O14 -0.00855 -0.03685 -0.03277
O15 0.00388 -0.00118 0.00416
O16 -0.00296 0.00342 -0.00389
O17 -0.00016 -0.00237 0.00299
O18 0.00193 0.00334 -0.00317
O19 -0.00037 0.00240 0.00386
O20 -0.00442 -0.00781 -0.00483
O21 -0.00185 0.00028 0.00198
O22 0.01112 0.00548 -0.00435
O23 -0.00087 -0.00073 0.00127
O24 0.01129 0.00328 -0.00107
O25 0.00067 0.00195 0.00349
O26 -0.00393 -0.00188 -0.00639
O27 -0.00169 -0.00012 0.00450
O28 -0.00784 -0.00867 -0.00922
O29 -0.00415 -0.00105 0.00582
O30 -0.02725 0.01160 -0.02765
O31 -0.00230 -0.00169 0.00492
O32 -0.00100 -0.00389 -0.00905
O33 -0.00265 0.00129 0.00218
O34 -0.00319 0.00142 -0.00199
O35 0.00187 -0.00117 0.00888
O36 -0.00474 -0.00095 -0.01331
Mg1 -0.00223 -0.00276 0.01019
Mg2 -0.00086 -0.00146 -0.00425
Mg3 -0.03023 0.00145 0.01090
Mg4 -0.00309 -0.00079 0.01025
Mg5 -0.00113 -0.00021 -0.00446
Mg6 -0.00321 -0.00816 0.02094
Mg7 -0.00481 -0.00915 -0.00827
Mg8 0.07051 0.05104 0.13049
Mg9 0.01303 -0.00567 0.01706
Ga1 0.00331 0.00190 -0.00270
Ga2 0.00076 0.00164 -0.00878
Ga3 -0.00425 -0.00268 -0.01091
Ga4 0.00794 0.00468 -0.04788
Ga5 0.00053 0.01249 -0.00947
Ga6 0.00296 0.00070 -0.00888

Mg9 moved by 0.01500 0.00000 0.00000
B1 -0.00219 0.00169 -0.00128
B2 0.00459 -0.00114 0.00015
B3 0.00178 -0.01977 0.00119
B4 -0.00627 -0.02031 -0.00614
B5 0.00221 0.00098 0.00163
B6 0.00066 0.00092 0.00048
B7 0.02512 -0.00349 -0.00656
B8 0.03646 0.00025 0.00770
B9 -0.00055 -0.00269 0.00018
B10 -0.00678 0.00017 0.00049
B11 -0.00082 0.00904 0.00615
B12 -0.00219 0.03232 -0.00407
O1 -0.00168 0.00021 0.00121
O2 -0.00503 -0.00314 -0.00504
O3 0.00128 -0.00143 0.00258
O4 -0.01178 -0.00834 -0.00261
O5 -0.00030 -0.00076 -0.00029
O6 0.00446 0.00657 -0.00028
O7 0.00210 0.00134 -0.00235
O8 -0.00469 -0.01211 0.00087
O9 -0.00511 0.00266 -0.00349
O10 -0.00658 0.00613 0.00365
O11 0.00185 -0.00001 -0.00065
O12 0.01630 -0.00198 -0.00094
O13 0.00182 0.00083 0.00131
O14 -0.00558 0.00493 -0.00044
O15 0.00038 -0.00231 -0.00284
O16 0.05712 0.02309 -0.02538
O17 -0.00101 -0.00162 -0.00120
O18 -0.01035 -0.00163 -0.00091
O19 -0.00142 0.00102 -0.00102
O20 -0.00621 0.00896 0.00502
O21 -0.00067 -0.00100 -0.00140
O22 0.00044 -0.00615 -0.00046
O23 -0.00347 -0.00074 -0.00007
O24 -0.01548 0.00321 0.00143
O25 0.00251 0.00069 -0.00471
O26 0.00674 0.00208 0.00734
O27 0.00125 -0.00032 -0.00024
O28 -0.00088 0.01090 0.00136
O29 0.00313 -0.00169 -0.00008
O30 0.01617 0.00105 -0.00264
O31 0.00056 0.00434 0.00232
O32 0.04351 -0.01885 0.01855
O33 0.00080 0.00108 0.00253
O34 0.01343 0.00615 -0.00682
O35 -0.00094 -0.00077 -0.00032
O36 0.01251 -0.00428 0.00096
Mg1 0.00101 0.02981 -0.00382
Mg2 -0.00305 0.00643 0.00194
Mg3 0.00711 -0.00291 -0.00081
Mg4 0.05326 0.00045 0.01334
Mg5 0.01057 -0.00104 -0.00948
Mg6 0.00760 0.00318 -0.00049
Mg7 0.00271 0.00199 0.00068
Mg8 0.00099 -0.02799 -0.00701
Mg9 -0.21639 -0.00893 0.00847
Ga1 0.00407 -0.00269 0.00129
Ga2 0.00039 -0.00216 -0.00200
Ga3 -0.00008 -0.00012 0.00385
Ga4 -0.00497 -0.01383 0.00758
Ga5 -0.02029 0.00007 0.00124
Ga6 -0.00015 0.00165 0.00036

Mg9 moved by -0.01500 0.00000 0.00000
B1 0.00227 -0.00176 0.00113
B2 -0.00453 0.00137 0.00037
B3 -0.00165 0.02029 -0.00116
B4 0.00554 0.01975 0.00552
B5 -0.00253 -0.00122 -0.00125
B6 -0.00077 -0.00122 0.00051
B7 -0.02489 0.00374 0.00685
B8 -0.03669 -0.00039 -0.00845
B9 0.00049 0.00219 0.00021
B10 0.00663 -0.00007 0.00069
B11 0.00057 -0.00894 -0.00601
B12 0.00262 -0.03217 0.00345
O1 0.00395 0.00208 -0.00251
O2 0.00232 0.00334 0.00416
O3 0.00100 0.00066 -0.00164
O4 0.01043 0.01112 0.00443
O5 0.00141 -0.00177 -0.00125
O6 -0.00305 -0.00440 -0.00027
O7 0.00070 0.00294 0.00013
O8 0.00325 0.00938 0.00091
O9 0.00242 -0.00027 0.00326
O10 0.00794 -0.00894 -0.00470
O11 -0.00462 -0.00007 0.00021
O12 -0.01331 0.00285 0.00318
O13 0.00157 -0.00009 -0.00113
O14 0.00275 -0.00554 -0.00091
O15 0.00167 0.00042 0.00230
O16 -0.05608 -0.01751 0.02489
O17 0.00160 -0.00053 -0.00016
O18 0.01155 0.00420 -0.00011
O19 0.00086 0.00172 0.00192
O20 0.00508 -0.01160 -0.00325
O21 -0.00116 0.00108 -0.00038
O22 0.00125 0.00363 -0.00089
O23 -0.00040 0.00006 -0.00114
O24 0.01845 -0.00258 0.00048
O25 -0.00154 0.00120 0.00271
O26 -0.01041 -0.00191 -0.00710
O27 0.00144 -0.00269 -0.00092
O28 -0.00049 -0.00779 0.00033
O29 -0.00478 -0.00218 0.00064
O30 -0.01425 0.00123 0.00181
O31 0.00018 -0.00094 -0.00297
O32 -0.04864 0.01822 -0.01953
O33 -0.00332 -0.00027 -0.00420
O34 -0.01219 -0.00923 0.00687
O35 -0.00109 -0.00138 0.00159
O36 -0.00947 0.00394 0.00020
Mg1 -0.00095 -0.03020 0.00502
Mg2 0.00272 -0.00705 -0.00372
Mg3 -0.00754 0.00254 -0.00086
Mg4 -0.05142 -0.00035 -0.01170
Mg5 -0.00997 0.00080 0.00802
Mg6 -0.00785 -0.00291 -0.00025
Mg7 -0.00271 -0.00136 0.00048
Mg8 -0.00096 0.02881 0.00890
Mg9 0.21634 0.00315 -0.00676
Ga1 -0.00496 0.00272 0.00078
Ga2 -0.00120 0.00049 0.00293
Ga3 -0.00186 -0.00271 -0.00266
Ga4 0.00501 0.01455 -0.01027
Ga5 0.02070 -0.00058 0.00077
Ga6 0.00258 0.00216 0.00050

Mg9 moved by 0.00750 0.01299 0.00000
B1 0.00027 0.00250 -0.00143
B2 0.00290 0.00328 0.00023
B3 -0.00797 0.00418 -0.00629
B4 -0.02882 0.01372 0.00345
B5 0.00178 -0.00191 0.00023
B6 -0.00042 0.00124 0.00057
B7 0.01780 -0.00832 -0.00116
B8 0.01212 -0.01728 0.00582
B9 -0.00270 -0.00125 0.00150
B10 -0.00296 -0.00604 0.00041
B11 0.01577 0.02050 0.00712
B12 0.01658 0.03735 -0.00959
O1 -0.00147 -0.00065 0.00165
O2 -0.01173 -0.00255 -0.00501
O3 0.00093 -0.00148 0.00181
O4 -0.01297 0.00200 -0.00372
O5 0.00011 -0.00406 -0.00272
O6 0.00156 -0.00382 0.00441
O7 0.00100 0.00063 -0.00172
O8 -0.01188 -0.01597 0.00059
O9 -0.00210 0.00053 -0.00088
O10 -0.00203 0.00469 -0.00066
O11 -0.00058 -0.00122 0.00223
O12 0.01300 0.05476 0.02306
O13 0.00293 -0.00041 0.00091
O14 0.00250 -0.00321 -0.00077
O15 -0.00122 0.00064 -0.00302
O16 0.05295 0.03736 -0.02798
O17 -0.00013 -0.00098 -0.00189
O18 -0.00581 0.00039 -0.00057
O19 -0.00051 0.00169 0.00135
O20 0.00883 0.00499 0.00151
O21 -0.00112 -0.00135 -0.00037
O22 -0.00193 -0.01245 -0.00003
O23 -0.00311 0.00025 -0.00110
O24 -0.00528 0.00528 0.00100
O25 0.00072 0.00311 -0.00414
O26 -0.00100 0.01512 0.00589
O27 0.00239 -0.00135 0.00049
O28 0.00650 -0.00704 0.00005
O29 0.00071 -0.00028 0.00403
O30 0.00305 0.00790 -0.00974
O31 0.00199 0.00446 -0.00003
O32 0.00911 0.01194 0.00125
O33 -0.00031 0.00327 -0.00121
O34 0.00787 0.01199 0.00159
O35 -0.00004 -0.00151 -0.00162
O36 0.00796 -0.01339 0.00550
Mg1 0.02605 0.04538 -0.01205
Mg2 0.00565 0.00817 0.00780
Mg3 0.00596 0.00498 -0.00077
Mg4 0.02680 -0.01399 0.00875
Mg5 0.00628 -0.00695 -0.00620
Mg6 0.00114 0.00816 -0.00067
Mg7 -0.00014 0.00352 0.00054
Mg8 -0.02451 0.01597 0.00546
Mg9 -0.11587 -0.19839 0.00742
Ga1 0.00430 0.00265 0.00104
Ga2 -0.00107 -0.00183 0.00084
Ga3 0.00046 -0.00137 0.00325
Ga4 -0.01091 0.00116 -0.00501
Ga5 -0.01025 -0.01789 0.00115
Ga6 0.00087 0.00317 -0.00259

Mg9 moved by -0.00750 -0.01299 0.00000
B1 -0.00018 -0.00255 0.00130
B2 -0.00283 -0.00306 0.00030
B3 0.00821 -0.00353 0.00631
B4 0.02850 -0.01418 -0.00410
B5 -0.00208 0.00167 0.00015
B6 0.00028 -0.00150 0.00042
B7 -0.01743 0.00863 0.00126
B8 -0.01187 0.01727 -0.00631
B9 0.00262 0.00075 -0.00111
B10 0.00280 0.00611 0.00076
B11 -0.01583 -0.02025 -0.00678
B12 -0.01576 -0.03700 0.00874
O1 0.00372 0.00294 -0.00295
O2 0.00894 0.00280 0.00413
O3 0.00135 0.00070 -0.00087
O4 0.01170 0.00058 0.00556
O5 0.00098 0.00154 0.00120
O6 -0.00022 0.00602 -0.00504
O7 0.00180 0.00364 -0.00052
O8 0.01043 0.01328 0.00121
O9 -0.00061 0.00188 0.00063
O10 0.00333 -0.00746 -0.00032
O11 -0.00220 0.00112 -0.00266
O12 -0.00917 -0.05858 -0.02339
O13 0.00048 0.00113 -0.00073
O14 -0.00531 0.00255 -0.00056
O15 0.00325 -0.00251 0.00247
O16 -0.05073 -0.03208 0.02704
O17 0.00073 -0.00119 0.00051
O18 0.00703 0.00215 -0.00041
O19 -0.00005 0.00105 -0.00044
O20 -0.00992 -0.00793 0.00011
O21 -0.00070 0.00141 -0.00139
O22 0.00363 0.00989 -0.00136
O23 -0.00077 -0.00093 -0.00011
O24 0.00824 -0.00463 0.00086
O25 0.00027 -0.00124 0.00213
O26 -0.00222 -0.01494 -0.00597
O27 0.00030 -0.00166 -0.00165
O28 -0.00790 0.01017 0.00167
O29 -0.00234 -0.00357 -0.00347
O30 -0.00089 -0.00460 0.00972
O31 -0.00122 -0.00105 -0.00063
O32 -0.01042 -0.01494 0.00039
O33 -0.00224 -0.00246 -0.00046
O34 -0.00725 -0.01470 -0.00218
O35 -0.00198 -0.00064 0.00287
O36 -0.00488 0.01286 -0.00420
Mg1 -0.02680 -0.04664 0.01357
Mg2 -0.00604 -0.00881 -0.00969
Mg3 -0.00632 -0.00546 -0.00090
Mg4 -0.02608 0.01381 -0.00748
Mg5 -0.00571 0.00665 0.00486
Mg6 -0.00146 -0.00776 -0.00008
Mg7 0.00013 -0.00286 0.00062
Mg8 0.02409 -0.01540 -0.00353
Mg9 0.11091 0.20015 -0.00518
Ga1 -0.00515 -0.00268 0.00102
Ga2 0.00026 0.00017 0.00009
Ga3 -0.00241 -0.00145 -0.00204
Ga4 0.01081 -0.00055 0.00230
Ga5 0.01064 0.01725 0.00086
Ga6 0.00156 0.00064 0.00343

Mg9 moved by 0.00561 0.00324 0.01353
B1 -0.00223 -0.00164 0.00221
B2 0.00243 0.00024 0.00201
B3 0.00146 -0.02430 -0.00319
B4 -0.02113 0.00854 -0.00198
B5 0.00411 -0.00036 0.00359
B6 -0.00043 0.00032 0.00273
B7 -0.00814 0.00451 -0.00330
B8 0.02713 0.00127 0.00080
B9 -0.00220 0.00163 0.00353
B10 -0.00224 -0.00119 0.01210
B11 0.01982 0.01993 0.00155
B12 0.00043 0.00132 -0.00473
O1 -0.00004 0.00122 -0.00262
O2 -0.01094 -0.00222 0.00043
O3 0.00217 -0.00074 -0.00241
O4 -0.01130 -0.00538 0.00448
O5 0.00059 -0.00251 -0.00411
O6 0.00421 0.00694 0.00426
O7 0.00207 0.00291 -0.00478
O8 -0.00247 -0.00389 0.00296
O9 -0.00420 0.00145 -0.00446
O10 0.00222 -0.00311 0.00336
O11 0.00012 0.00326 -0.00588
O12 0.00853 0.03841 0.03324
O13 0.00208 0.00110 -0.00224
O14 -0.00563 0.00542 0.00335
O15 -0.00303 -0.00237 -0.00776
O16 0.00123 0.00112 0.01619
O17 0.00020 -0.00113 -0.00390
O18 0.00283 0.00138 0.00325
O19 -0.00132 0.00217 -0.00346
O20 0.00689 0.00120 0.00732
O21 -0.00094 -0.00077 -0.00367
O22 -0.00242 -0.01155 0.00346
O23 -0.00407 -0.00048 -0.00381
O24 -0.00838 0.00212 0.00358
O25 -0.00245 0.00107 -0.00920
O26 0.00559 0.00094 0.01251
O27 0.00237 -0.00223 -0.00341
O28 0.00274 -0.00075 0.00217
O29 0.00182 0.00141 -0.00504
O30 -0.00066 -0.00066 0.00548
O31 0.00373 0.00090 -0.00578
O32 0.03108 -0.01395 0.02978
O33 0.00149 -0.00157 -0.00675
O34 0.00602 0.01021 0.00803
O35 -0.00116 -0.00207 -0.00390
O36 0.00441 0.00157 0.00631
Mg1 0.00311 0.00814 -0.02081
Mg2 0.00467 0.00949 0.00817
Mg3 0.00302 0.00061 -0.00985
Mg4 0.03090 -0.00118 -0.01147
Mg5 -0.00293 -0.00160 0.00194
Mg6 0.00207 0.00292 -0.00977
Mg7 0.00067 0.00149 0.00372
Mg8 -0.01309 0.00570 -0.01663
Mg9 -0.07476 -0.04847 -0.12160
Ga1 0.00180 0.00008 0.00671
Ga2 -0.00218 0.00070 0.00984
Ga3 0.00238 -0.00024 0.01197
Ga4 -0.00021 -0.01239 0.00935
Ga5 -0.00770 -0.00442 0.04670
Ga6 -0.00011 -0.00055 0.00948

Mg9 moved by -0.00561 -0.00324 -0.01353
B1 0.00229 0.00159 -0.00236
B2 -0.00237 -0.00003 -0.00147
B3 -0.00130 0.02474 0.00318
B4 0.02074 -0.00894 0.00145
B5 -0.00437 0.00008 -0.00322
B6 0.00030 -0.00061 -0.00170
B7 0.00859 -0.00419 0.00334
B8 -0.02715 -0.00144 -0.00121
B9 0.00213 -0.00211 -0.00314
B10 0.00215 0.00133 -0.01117
B11 -0.01985 -0.01961 -0.00134
B12 -0.00011 -0.00135 0.00422
O1 0.00230 0.00107 0.00129
O2 0.00812 0.00244 -0.00124
O3 0.00012 -0.00004 0.00336
O4 0.00993 0.00808 -0.00282
O5 0.00051 0.00001 0.00257
O6 -0.00278 -0.00472 -0.00481
O7 0.00073 0.00135 0.00258
O8 0.00107 0.00118 -0.00121
O9 0.00152 0.00094 0.00420
O10 -0.00092 0.00036 -0.00433
O11 -0.00287 -0.00335 0.00544
O12 -0.00505 -0.04055 -0.03196
O13 0.00132 -0.00037 0.00238
O14 0.00277 -0.00600 -0.00465
O15 0.00504 0.00049 0.00719
O16 -0.00396 0.00126 -0.01387
O17 0.00041 -0.00102 0.00249
O18 -0.00162 0.00116 -0.00420
O19 0.00075 0.00059 0.00437
O20 -0.00795 -0.00414 -0.00567
O21 -0.00088 0.00084 0.00187
O22 0.00408 0.00890 -0.00478
O23 0.00018 -0.00019 0.00264
O24 0.01138 -0.00146 -0.00170
O25 0.00350 0.00080 0.00729
O26 -0.00837 -0.00055 -0.01294
O27 0.00032 -0.00078 0.00227
O28 -0.00416 0.00385 -0.00048
O29 -0.00348 -0.00535 0.00561
O30 0.00288 0.00438 -0.00478
O31 -0.00296 0.00251 0.00513
O32 -0.03515 0.01262 -0.02944
O33 -0.00409 0.00241 0.00511
O34 -0.00438 -0.01363 -0.00730
O35 -0.00087 -0.00009 0.00515
O36 -0.00140 -0.00186 -0.00514
Mg1 -0.00307 -0.00809 0.02195
Mg2 -0.00512 -0.01029 -0.00996
Mg3 -0.00342 -0.00104 0.00815
Mg4 -0.03001 0.00115 0.01247
Mg5 0.00352 0.00133 -0.00318
Mg6 -0.00234 -0.00257 0.00895
Mg7 -0.00067 -0.00084 -0.00259
Mg8 0.01301 -0.00528 0.01831
Mg9 0.07606 0.04875 0.11838
Ga1 -0.00264 -0.00008 -0.00472
Ga2 0.00138 -0.00243 -0.00892
Ga3 -0.00441 -0.00254 -0.01078
Ga4 0.00017 0.01319 -0.01192
Ga5 0.00787 0.00375 -0.04371
Ga6 0.00258 0.00438 -0.00862

Ga1 moved by 0.01500 0.00000 0.00000
B1 -0.00529 -0.04946 -0.00179
B2 0.00730 0.00294 0.00025
B3 -0.00177 0.01975 -0.01079
B4 -0.00048 0.00153 -0.00067
B5 -0.00385 0.02512 -0.00913
B6 0.00135 -0.00133 0.00050
B7 0.00089 -0.04318 0.00012
B8 -0.00080 -0.00323 -0.00439
B9 0.05930 -0.01369 0.01157
B10 -0.01245 -0.00050 0.00012
B11 0.05423 -0.00944 0.01107
B12 0.00419 -0.00159 0.00417
O1 -0.00561 -0.00241 -0.00682
O2 0.01097 0.00314 -0.00387
O3 -0.00618 0.01536 0.00158
O4 -0.00086 0.00358 0.00151
O5 -0.00095 -0.00281 0.00135
O6 0.02419 0.00099 0.00389
O7 0.05313 -0.01184 -0.02407
O8 -0.00034 0.00119 -0.00446
O9 -0.00609 0.00333 0.00414
O10 0.02104 0.00971 -0.00091
O11 0.01158 0.00839 -0.00126
O12 0.00212 -0.00041 0.00220
O13 0.00159 0.00186 0.00000
O14 -0.00556 -0.00619 0.00566
O15 -0.00537 -0.00917 0.00370
O16 -0.00348 -0.00035 -0.00507
O17 -0.00205 -0.00044 -0.00098
O18 0.00924 0.01223 -0.00155
O19 -0.00135 -0.01034 0.00076
O20 -0.00059 -0.00294 0.00132
O21 -0.00113 -0.00067 -0.00042
O22 -0.01166 0.01228 -0.00607
O23 0.02334 0.00173 0.00123
O24 0.00599 0.00053 0.00310
O25 0.00517 -0.00058 0.00585
O26 -0.01042 0.01000 -0.00047
O27 0.05492 0.01529 0.02166
O28 -0.00069 -0.00001 0.00411
O29 0.00594 -0.00200 -0.00110
O30 -0.01965 -0.00534 0.00062
O31 -0.01067 0.01836 -0.00326
O32 -0.00271 -0.00048 0.00535
O33 0.00378 0.00233 -0.00573
O34 -0.00026 -0.00968 -0.00131
O35 -0.02863 -0.00445 -0.00069
O36 -0.00229 0.00022 -0.00066
Mg1 -0.00507 -0.00939 0.00461
Mg2 -0.00063 -0.00042 -0.00147
Mg3 -0.02070 -0.00047 -0.00058
Mg4 -0.00464 0.01421 0.00772
Mg5 0.00008 0.00018 0.00246
Mg6 0.00443 -0.00291 -0.00036
Mg7 0.01148 0.00048 0.00057
Mg8 0.01552 0.00267 -0.01033
Mg9 0.00464 0.00261 -0.00066
Ga1 -0.24117 -0.00214 -0.00013
Ga2 -0.00880 -0.01472 0.00261
Ga3 0.02520 0.00413 -0.01842
Ga4 0.00049 0.00036 -0.00472
Ga5 0.01647 0.00009 0.00114
Ga6 -0.00637 0.02794 0.01720

Ga1 moved by -0.01500 0.00000 0.00000
B1 0.00532 0.04943 0.00174
B2 -0.00723 -0.00269 0.00029
B3 0.00152 -0.01931 0.01070
B4 0.00015 -0.00198 0.00009
B5 0.00406 -0.02546 0.00957
B6 -0.00146 0.00103 0.00053
B7 -0.00063 0.04348 -0.00011
B8 0.00095 0.00279 0.00396
B9 -0.05879 0.01350 -0.01067
B10 0.01228 0.00057 0.00087
B11 -0.05467 0.00942 -0.01146
B12 -0.00379 0.00177 -0.00473
O1 0.00788 0.00469 0.00553
O2 -0.01586 -0.00359 0.00102
O3 0.00848 -0.01609 -0.00069
O4 -0.00066 -0.00091 0.00021
O5 0.00205 0.00026 -0.00283
O6 -0.02270 0.00102 -0.00431
O7 -0.05352 0.01910 0.02497
O8 -0.00111 -0.00398 0.00622
O9 0.00339 -0.00094 -0.00435
O10 -0.01868 -0.01344 -0.00147
O11 -0.01436 -0.00846 0.00085
O12 0.00088 0.00076 -0.00026
O13 0.00180 -0.00113 0.00016
O14 0.00281 0.00549 -0.00691
O15 0.00735 0.00745 -0.00434
O16 0.00129 0.00305 0.00701
O17 0.00264 -0.00171 -0.00045
O18 -0.00798 -0.00969 0.00056
O19 0.00069 0.01298 0.00014
O20 -0.00052 0.00003 0.00036
O21 -0.00070 0.00075 -0.00138
O22 0.01339 -0.01493 0.00483
O23 -0.02714 -0.00174 -0.00283
O24 -0.00299 0.00018 -0.00124
O25 -0.00420 0.00248 -0.00785
O26 0.00785 -0.00961 -0.00017
O27 -0.04729 -0.01594 -0.01904
O28 -0.00073 0.00314 -0.00244
O29 -0.00758 -0.00187 0.00165
O30 0.02143 0.00769 -0.00135
O31 0.01134 -0.01482 0.00252
O32 0.00101 -0.00228 -0.00394
O33 -0.00628 -0.00150 0.00406
O34 0.00102 0.00714 0.00077
O35 0.02666 0.00225 0.00187
O36 0.00533 -0.00060 0.00188
Mg1 0.00502 0.00922 -0.00350
Mg2 0.00021 -0.00018 -0.00030
Mg3 0.02033 0.00008 -0.00087
Mg4 0.00529 -0.01418 -0.00649
Mg5 0.00050 -0.00047 -0.00380
Mg6 -0.00467 0.00331 -0.00048
Mg7 -0.01148 0.00026 0.00062
Mg8 -0.01563 -0.00205 0.01204
Mg9 -0.00439 -0.00309 -0.00047
Ga1 0.23937 -0.00235 -0.00125
Ga2 0.00776 0.01302 -0.00167
Ga3 -0.02720 -0.00687 0.01988
Ga4 -0.00049 0.00035 0.00201
Ga5 -0.01609 -0.00081 0.00102
Ga6 0.00880 -0.02407 -0.01630

Ga1 moved by 0.00750 0.01299 0.00000
B1 -0.02383 0.00886 0.00944
B2 0.00201 0.00778 0.00026
B3 0.03512 0.04273 -0.01102
B4 0.00328 0.00146 -0.00486
B5 0.04147 0.04520 -0.01082
B6 0.00167 0.00077 0.00062
B7 -0.01772 0.00836 0.01090
B8 -0.00217 0.00050 0.00016
B9 0.03950 -0.02967 0.00215
B10 -0.00499 -0.00982 0.00034
B11 0.03835 -0.02064 0.00056
B12 0.00250 -0.00294 0.00369
O1 -0.00386 -0.00296 -0.00477
O2 -0.00023 0.02365 0.00066
O3 0.01069 -0.00695 0.00031
O4 0.00063 0.00054 0.00043
O5 0.00013 -0.00864 0.00531
O6 0.00470 0.01540 0.00173
O7 0.01315 0.02461 -0.00344
O8 0.00131 0.00257 -0.00128
O9 -0.00102 -0.00038 -0.00180
O10 0.01264 0.01878 -0.00503
O11 0.00283 -0.00984 -0.00421
O12 0.00172 -0.00291 0.00743
O13 0.00209 -0.00050 -0.00008
O14 -0.01967 -0.00418 0.00452
O15 -0.01915 -0.00249 0.00250
O16 -0.00331 0.00056 -0.00383
O17 -0.00123 -0.00049 -0.00041
O18 0.00359 -0.00537 -0.00679
O19 -0.01117 -0.02453 0.00174
O20 -0.00268 -0.00414 0.00191
O21 -0.00256 -0.00165 -0.00077
O22 -0.00460 0.01169 0.00016
O23 0.01017 0.05567 -0.02294
O24 0.00359 -0.00046 -0.00229
O25 0.00096 0.00570 0.00364
O26 0.00560 -0.00455 0.00070
O27 0.04053 0.03628 0.02366
O28 -0.00284 0.00382 0.00575
O29 0.00272 0.00054 -0.00582
O30 -0.01208 -0.00169 -0.00050
O31 -0.00027 0.01682 0.00088
O32 0.00017 -0.00055 -0.00084
O33 0.00240 0.00690 0.00099
O34 -0.00414 -0.02223 -0.00131
O35 -0.01789 0.00048 -0.00038
O36 -0.00083 0.00087 -0.00026
Mg1 -0.01485 0.00271 -0.00645
Mg2 -0.00066 -0.00016 -0.00392
Mg3 -0.01022 -0.01814 -0.00080
Mg4 0.00587 0.01450 0.01172
Mg5 0.00046 0.00007 0.00174
Mg6 0.00487 0.00263 -0.00030
Mg7 0.00555 0.01029 0.00054
Mg8 0.00561 -0.00871 -0.00322
Mg9 0.00002 0.00523 -0.00052
Ga1 -0.12205 -0.21275 0.00309
Ga2 -0.02687 0.00552 -0.01708
Ga3 0.00714 -0.01551 -0.00191
Ga4 0.00014 -0.00025 -0.00040
Ga5 0.00803 0.01421 0.00106
Ga6 0.00971 0.02739 0.01945

Ga1 moved by -0.00750 -0.01299 0.00000
B1 0.02357 -0.00932 -0.00951
B2 -0.00193 -0.00757 0.00028
B3 -0.03490 -0.04185 0.01052
B4 -0.00357 -0.00192 0.00426
B5 -0.04179 -0.04611 0.01171
B6 -0.00181 -0.00103 0.00041
B7 0.01821 -0.00767 -0.01093
B8 0.00232 -0.00091 -0.00059
B9 -0.03950 0.02918 -0.00166
B10 0.00482 0.00992 0.00065
B11 -0.03840 0.02081 -0.00050
B12 -0.00210 0.00312 -0.00423
O1 0.00612 0.00527 0.00348
O2 -0.00393 -0.02381 -0.00296
O3 -0.00844 0.00631 0.00063
O4 -0.00216 0.00213 0.00131
O5 0.00096 0.00612 -0.00681
O6 -0.00282 -0.01102 -0.00430
O7 -0.00983 -0.02070 0.00083
O8 -0.00273 -0.00535 0.00302
O9 -0.00169 0.00279 0.00160
O10 -0.01150 -0.02155 0.00418
O11 -0.00542 0.00971 0.00368
O12 0.00127 0.00325 -0.00545
O13 0.00132 0.00122 0.00024
O14 0.01674 0.00356 -0.00574
O15 0.02135 0.00062 -0.00314
O16 0.00111 0.00213 0.00576
O17 0.00183 -0.00168 -0.00101
O18 -0.00247 0.00790 0.00591
O19 0.01052 0.02724 -0.00092
O20 0.00156 0.00123 -0.00022
O21 0.00075 0.00171 -0.00105
O22 0.00625 -0.01429 -0.00153
O23 -0.01447 -0.06228 0.02577
O24 -0.00060 0.00115 0.00413
O25 0.00004 -0.00385 -0.00565
O26 -0.00811 0.00485 -0.00137
O27 -0.03382 -0.03805 -0.02181
O28 0.00140 -0.00066 -0.00406
O29 -0.00434 -0.00440 0.00639
O30 0.01389 0.00399 -0.00026
O31 0.00105 -0.01341 -0.00150
O32 -0.00187 -0.00222 0.00224
O33 -0.00494 -0.00609 -0.00266
O34 0.00490 0.01959 0.00083
O35 0.01589 -0.00265 0.00159
O36 0.00387 -0.00123 0.00146
Mg1 0.01465 -0.00290 0.00755
Mg2 0.00024 -0.00043 0.00216
Mg3 0.00984 0.01763 -0.00066
Mg4 -0.00527 -0.01445 -0.01063
Mg5 0.00013 -0.00036 -0.00309
Mg6 -0.00507 -0.00227 -0.00054
Mg7 -0.00546 -0.00969 0.00064
Mg8 -0.00580 0.00925 0.00508
Mg9 0.00020 -0.00566 -0.00061
Ga1 0.11798 0.21634 -0.00454
Ga2 0.02611 -0.00720 0.01805
Ga3 -0.00901 0.01289 0.00314
Ga4 -0.00014 0.00095 -0.00232
Ga5 -0.00781 -0.01471 0.00110
Ga6 -0.00716 -0.02357 -0.01834

Ga1 moved by 0.00561 0.00324 0.01353
B1 -0.00626 0.01889 -0.00217
B2 0.00288 0.00219 0.00303
B3 -0.02101 -0.00617 -0.01322
B4 -0.00107 -0.00216 0.00476
B5 -0.01612 0.00406 -0.00928
B6 0.00020 -0.00051 0.00287
B7 -0.00790 0.02754 -0.00526
B8 -0.00466 0.00214 0.00523
B9 0.04931 -0.02639 -0.00051
B10 -0.00439 -0.00088 0.01965
B11 0.05647 -0.02205 -0.00463
B12 0.00688 -0.00068 0.00803
O1 -0.00426 -0.00099 -0.00906
O2 -0.00264 0.01501 0.02218
O3 0.00552 -0.00549 0.00265
O4 0.00023 0.00154 -0.00372
O5 0.00095 -0.00120 -0.00446
O6 0.01686 0.00347 0.02541
O7 -0.00839 0.01569 0.02533
O8 -0.00411 0.00082 -0.00977
O9 -0.00216 -0.00069 -0.00593
O10 0.00452 -0.00228 0.02031
O11 -0.00062 -0.01037 0.00703
O12 0.00222 0.00161 -0.00525
O13 0.00135 0.00174 -0.00449
O14 0.00413 -0.00033 0.00664
O15 0.00453 -0.00152 0.01015
O16 -0.00460 -0.00018 -0.00958
O17 0.00038 -0.00012 -0.00451
O18 0.00011 -0.00814 0.00241
O19 0.00104 -0.00130 0.00311
O20 -0.00110 -0.00214 -0.00344
O21 -0.00131 -0.00150 -0.00454
O22 -0.01110 0.01352 0.00247
O23 0.01012 -0.01486 0.02710
O24 0.00470 -0.00340 -0.00825
O25 0.00459 0.00390 -0.00716
O26 0.00621 -0.00685 0.00514
O27 0.04758 0.02861 0.04355
O28 0.00172 0.00306 -0.00651
O29 0.00366 -0.00612 -0.01108
O30 -0.01846 -0.00399 0.00496
O31 -0.00940 0.01754 0.00779
O32 0.00145 -0.00112 -0.00723
O33 -0.00243 0.00347 -0.01089
O34 0.00213 0.00237 0.00455
O35 -0.02017 -0.00113 0.00206
O36 -0.00158 -0.00020 -0.00546
Mg1 0.00296 -0.01020 0.00863
Mg2 -0.00114 -0.00292 0.00924
Mg3 -0.00790 -0.00495 0.04369
Mg4 0.00372 0.01823 0.01388
Mg5 0.00288 0.00079 0.01177
Mg6 0.00229 0.00021 0.00506
Mg7 0.00418 0.00288 -0.01641
Mg8 -0.00622 -0.00395 0.00615
Mg9 0.00145 0.00172 0.00509
Ga1 -0.09134 -0.05070 -0.22711
Ga2 0.00348 -0.01445 0.00971
Ga3 -0.00828 -0.00865 0.00799
Ga4 -0.00291 0.00323 0.01532
Ga5 0.00629 0.00343 -0.02571
Ga6 0.00454 0.03090 0.02266

Ga1 moved by -0.00561 -0.00324 -0.01353
B1 0.00622 -0.01917 0.00194
B2 -0.00280 -0.00195 -0.00251
B3 0.02098 0.00640 0.01326
B4 0.00076 0.00171 -0.00532
B5 0.01606 -0.00408 0.00965
B6 -0.00031 0.00024 -0.00187
B7 0.00827 -0.02706 0.00537
B8 0.00485 -0.00259 -0.00566
B9 -0.04899 0.02600 0.00097
B10 0.00410 0.00092 -0.01830
B11 -0.05698 0.02221 0.00466
B12 -0.00652 0.00086 -0.00860
O1 0.00651 0.00326 0.00780
O2 -0.00416 -0.01632 -0.02687
O3 -0.00325 0.00479 -0.00172
O4 -0.00175 0.00114 0.00543
O5 0.00014 -0.00133 0.00299
O6 -0.01532 -0.00055 -0.02660
O7 0.01075 -0.01128 -0.02766
O8 0.00271 -0.00363 0.01156
O9 -0.00054 0.00309 0.00576
O10 -0.00242 -0.00115 -0.02217
O11 -0.00207 0.01027 -0.00742
O12 0.00077 -0.00127 0.00717
O13 0.00204 -0.00102 0.00467
O14 -0.00690 -0.00027 -0.00796
O15 -0.00260 -0.00036 -0.01075
O16 0.00242 0.00288 0.01151
O17 0.00020 -0.00204 0.00313
O18 0.00107 0.01070 -0.00340
O19 -0.00167 0.00393 -0.00221
O20 -0.00002 -0.00075 0.00509
O21 -0.00051 0.00155 0.00277
O22 0.01287 -0.01623 -0.00383
O23 -0.01405 0.01418 -0.02862
O24 -0.00175 0.00414 0.01014
O25 -0.00351 -0.00198 0.00518
O26 -0.00877 0.00724 -0.00582
O27 -0.03860 -0.02889 -0.04114
O28 -0.00317 0.00006 0.00818
O29 -0.00525 0.00219 0.01157
O30 0.02039 0.00634 -0.00573
O31 0.01009 -0.01403 -0.00840
O32 -0.00315 -0.00164 0.00861
O33 -0.00012 -0.00259 0.00916
O34 -0.00139 -0.00494 -0.00510
O35 0.01811 -0.00105 -0.00086
O36 0.00465 -0.00019 0.00665
Mg1 -0.00307 0.01012 -0.00749
Mg2 0.00071 0.00232 -0.01102
Mg3 0.00770 0.00462 -0.04612
Mg4 -0.00317 -0.01838 -0.01275
Mg5 -0.00226 -0.00108 -0.01311
Mg6 -0.00256 0.00017 -0.00586
Mg7 -0.00418 -0.00220 0.01761
Mg8 0.00603 0.00459 -0.00422
Mg9 -0.00122 -0.00218 -0.00618
Ga1 0.08758 0.04911 0.23208
Ga2 -0.00438 0.01260 -0.00892
Ga3 0.00639 0.00587 -0.00695
Ga4 0.00286 -0.00248 -0.01801
Ga5 -0.00590 -0.00404 0.02798
Ga6 -0.00192 -0.02681 -0.02172

Ga2 moved by 0.01500 0.00000 0.00000
B1 0.00008 -0.02405 -0.01021
B2 -0.00135 0.05165 -0.00068
B3 0.00046 0.00070 0.00028
B4 -0.00987 0.00051 -0.00081
B5 0.05359 0.01066 0.00954
B6 0.05385 0.01112 0.00912
B7 -0.01033 0.00163 -0.00023
B8 0.00021 0.00085 -0.00019
B9 -0.00426 0.04653 0.00130
B10 -0.00045 -0.02479 -0.00936
B11 0.00834 -0.00131 -0.00002
B12 0.00798 -0.00155 -0.00057
O1 -0.00891 -0.01257 -0.00115
O2 -0.00775 0.00291 -0.00582
O3 0.02347 -0.00157 0.00048
O4 -0.00203 0.00114 0.00058
O5 0.05411 0.01059 -0.03335
O6 0.00136 0.00213 0.00072
O7 -0.00041 0.01352 -0.00111
O8 -0.00541 -0.00234 0.00293
O9 0.01168 -0.00921 -0.00153
O10 0.00734 -0.00208 -0.00262
O11 -0.00710 0.00686 0.00376
O12 0.00385 0.00095 0.00586
O13 0.03022 -0.00229 0.00796
O14 -0.00098 -0.00147 -0.00176
O15 -0.02337 0.00381 0.00007
O16 -0.00284 0.00215 0.00219
O17 -0.01281 -0.01531 -0.00218
O18 0.00402 -0.00056 -0.00439
O19 -0.01354 -0.01214 -0.00133
O20 0.00246 -0.00324 -0.00317
O21 -0.02427 0.00596 0.00134
O22 -0.00092 -0.00063 0.00029
O23 0.01244 0.00132 -0.00184
O24 0.00201 -0.00104 0.00016
O25 -0.00567 0.00865 0.00261
O26 0.00191 0.00148 0.00555
O27 0.01279 -0.00972 -0.00248
O28 0.00608 0.00127 -0.00111
O29 -0.00272 0.00987 0.00066
O30 -0.00461 -0.00059 0.00254
O31 0.02515 -0.00169 -0.00825
O32 -0.00007 -0.00059 0.00201
O33 0.02134 -0.00043 0.00023
O34 -0.00143 -0.00116 -0.00053
O35 -0.00928 -0.01396 -0.00043
O36 -0.00420 0.00259 -0.00466
Mg1 0.00073 -0.00150 -0.00125
Mg2 0.01749 -0.00342 -0.01412
Mg3 -0.00159 -0.00017 -0.00178
Mg4 0.00135 0.00159 0.00367
Mg5 -0.00451 0.01026 0.00283
Mg6 0.00083 0.00167 0.00278
Mg7 -0.00488 0.01018 0.00494
Mg8 -0.00171 0.00043 0.00028
Mg9 0.00092 -0.00144 -0.00257
Ga1 -0.00871 -0.02576 0.01497
Ga2 -0.23264 -0.01441 0.03376
Ga3 0.01611 -0.00010 0.00083
Ga4 -0.00918 -0.02656 0.01246
Ga5 0.02637 -0.00655 -0.01696
Ga6 0.01929 0.00123 -0.00025

Ga2 moved by -0.01500 0.00000 0.00000
B1 -0.00048 0.02395 0.00999
B2 0.00139 -0.05140 0.00133
B3 -0.00031 -0.00027 -0.00031
B4 0.00957 -0.00094 0.00013
B5 -0.05441 -0.01070 -0.00965
B6 -0.05344 -0.01162 -0.00762
B7 0.01064 -0.00132 0.00037
B8 -0.00006 -0.00127 -0.00023
B9 0.00417 -0.04694 -0.00097
B10 0.00080 0.02493 0.01054
B11 -0.00839 0.00146 0.00013
B12 -0.00758 0.00172 0.00002
O1 0.01113 0.01481 -0.00022
O2 0.00499 -0.00266 0.00498
O3 -0.02119 0.00121 0.00077
O4 0.00051 0.00154 0.00111
O5 -0.05556 -0.01592 0.03513
O6 0.00007 0.00009 -0.00130
O7 0.00329 -0.00938 -0.00110
O8 0.00397 -0.00044 -0.00119
O9 -0.01437 0.01159 0.00135
O10 -0.00601 -0.00071 0.00163
O11 0.00445 -0.00683 -0.00412
O12 -0.00088 -0.00063 -0.00386
O13 -0.02376 0.00172 -0.00515
O14 -0.00189 0.00088 0.00046
O15 0.02539 -0.00574 -0.00056
O16 0.00066 0.00057 -0.00022
O17 0.01330 0.01306 0.00072
O18 -0.00280 0.00313 0.00344
O19 0.01307 0.01497 0.00228
O20 -0.00355 0.00033 0.00484
O21 0.02250 -0.00584 -0.00320
O22 0.00259 -0.00199 -0.00163
O23 -0.01875 -0.00104 -0.00145
O24 0.00101 0.00174 0.00169
O25 0.00656 -0.00692 -0.00468
O26 -0.00448 -0.00106 -0.00626
O27 -0.01007 0.00671 0.00129
O28 -0.00752 0.00187 0.00279
O29 0.00100 -0.01362 -0.00011
O30 0.00646 0.00291 -0.00335
O31 -0.02269 0.00650 0.00566
O32 -0.00165 -0.00218 -0.00059
O33 -0.02388 0.00074 -0.00225
O34 0.00214 -0.00150 0.00001
O35 0.00726 0.01182 0.00173
O36 0.00725 -0.00296 0.00586
Mg1 -0.00089 0.00132 0.00238
Mg2 -0.01797 0.00278 0.01255
Mg3 0.00117 -0.00027 0.00011
Mg4 -0.00072 -0.00152 -0.00244
Mg5 0.00496 -0.01053 -0.00416
Mg6 -0.00107 -0.00130 -0.00358
Mg7 0.00502 -0.00956 -0.00380
Mg8 0.00158 0.00021 0.00159
Mg9 -0.00067 0.00100 0.00145
Ga1 0.00785 0.02584 -0.01298
Ga2 0.23202 0.01452 -0.03468
Ga3 -0.01804 -0.00257 0.00029
Ga4 0.00917 0.02721 -0.01512
Ga5 -0.02596 0.00604 0.01898
Ga6 -0.01689 0.00242 0.00120

Ga2 moved by 0.00750 0.01299 0.00000
B1 -0.04384 0.02306 0.00094
B2 0.01996 0.06313 -0.01167
B3 -0.00035 0.00099 0.00030
B4 -0.00486 -0.00872 -0.00092
B5 0.01678 -0.01629 0.01034
B6 0.01576 -0.01544 0.00994
B7 -0.00555 -0.00741 0.00013
B8 -0.00066 0.00103 -0.00017
B9 0.01661 0.05326 -0.00934
B10 -0.04339 0.02385 0.00097
B11 0.00545 0.00550 0.00014
B12 0.00493 0.00501 -0.00063
O1 -0.01687 -0.01809 -0.00213
O2 -0.00351 -0.00083 -0.00247
O3 0.02043 0.03370 0.01975
O4 -0.00109 0.00202 -0.00018
O5 0.04552 0.03217 -0.03331
O6 0.00218 0.00062 0.00048
O7 0.00890 -0.01297 -0.00099
O8 -0.00490 -0.00374 0.00422
O9 0.00880 -0.01821 0.00262
O10 0.00428 -0.00031 0.00307
O11 0.01382 0.00593 0.00086
O12 0.00330 0.00491 0.00176
O13 0.01563 0.02238 -0.00256
O14 -0.00190 -0.00149 -0.00043
O15 -0.00871 0.00392 0.00004
O16 -0.00256 -0.00268 -0.00092
O17 -0.00901 -0.00081 -0.00504
O18 0.00119 0.00379 -0.00489
O19 -0.00998 0.00205 -0.00437
O20 -0.00034 0.00107 -0.00347
O21 -0.00893 0.00465 0.00013
O22 -0.00063 -0.00569 -0.00274
O23 0.00942 0.02213 -0.00428
O24 0.00106 -0.00107 0.00141
O25 0.01738 0.00420 0.00183
O26 0.00224 0.00570 0.00178
O27 0.00892 -0.01769 0.00228
O28 0.00307 0.00300 0.00504
O29 0.00607 -0.01662 0.00028
O30 -0.00434 -0.00239 0.00452
O31 0.01316 0.02044 -0.00487
O32 0.00080 -0.00221 0.00183
O33 0.01635 0.04729 0.02540
O34 -0.00015 -0.00022 -0.00165
O35 -0.01667 -0.01846 -0.00145
O36 -0.00006 -0.00114 -0.00127
Mg1 -0.00077 -0.00124 0.00160
Mg2 0.01059 -0.01310 -0.00963
Mg3 -0.00069 0.00120 -0.00416
Mg4 0.00168 0.00016 0.00231
Mg5 0.01145 0.01374 0.01199
Mg6 0.00103 0.00029 0.00133
Mg7 0.01068 0.01359 0.01384
Mg8 -0.00102 0.00188 -0.00209
Mg9 -0.00063 -0.00117 0.00049
Ga1 -0.01667 0.00030 -0.00319
Ga2 -0.12791 -0.24789 0.00467
Ga3 0.00669 0.01392 0.00057
Ga4 -0.01783 0.00074 -0.00618
Ga5 0.01804 -0.02135 -0.01240
Ga6 0.01165 0.01560 0.00053

Ga2 moved by -0.00750 -0.01299 0.00000
B1 0.04392 -0.02317 -0.00116
B2 -0.02040 -0.06325 0.01280
B3 0.00049 -0.00053 -0.00033
B4 0.00459 0.00827 0.00025
B5 -0.01689 0.01649 -0.01004
B6 -0.01605 0.01472 -0.00884
B7 0.00581 0.00774 0.00001
B8 0.00082 -0.00149 -0.00026
B9 -0.01627 -0.05338 0.00924
B10 0.04322 -0.02371 0.00023
B11 -0.00546 -0.00538 -0.00004
B12 -0.00456 -0.00481 0.00008
O1 0.01911 0.02028 0.00074
O2 0.00072 0.00111 0.00161
O3 -0.01730 -0.03721 -0.02130
O4 -0.00043 0.00067 0.00189
O5 -0.04876 -0.03774 0.03627
O6 -0.00074 0.00159 -0.00104
O7 -0.00608 0.01723 -0.00118
O8 0.00348 0.00096 -0.00248
O9 -0.01154 0.02071 -0.00292
O10 -0.00292 -0.00246 -0.00409
O11 -0.01658 -0.00602 -0.00134
O12 -0.00032 -0.00458 0.00023
O13 -0.01253 -0.02150 0.00250
O14 -0.00096 0.00089 -0.00085
O15 0.01061 -0.00581 -0.00058
O16 0.00038 0.00538 0.00287
O17 0.00949 -0.00121 0.00357
O18 0.00006 -0.00126 0.00393
O19 0.00952 0.00055 0.00534
O20 -0.00078 -0.00395 0.00515
O21 0.00725 -0.00458 -0.00194
O22 0.00228 0.00309 0.00142
O23 -0.01312 -0.02297 0.00327
O24 0.00195 0.00178 0.00042
O25 -0.01639 -0.00229 -0.00380
O26 -0.00482 -0.00529 -0.00246
O27 -0.00615 0.01457 -0.00335
O28 -0.00454 0.00012 -0.00334
O29 -0.00774 0.01276 0.00023
O30 0.00616 0.00472 -0.00532
O31 -0.01009 -0.01528 0.00184
O32 -0.00253 -0.00055 -0.00042
O33 -0.01987 -0.04303 -0.02423
O34 0.00086 -0.00246 0.00111
O35 0.01463 0.01637 0.00276
O36 0.00313 0.00075 0.00250
Mg1 0.00060 0.00105 -0.00048
Mg2 -0.01101 0.01253 0.00788
Mg3 0.00026 -0.00164 0.00251
Mg4 -0.00104 -0.00009 -0.00105
Mg5 -0.01087 -0.01396 -0.01313
Mg6 -0.00127 0.00007 -0.00215
Mg7 -0.01067 -0.01301 -0.01290
Mg8 0.00088 -0.00124 0.00394
Mg9 0.00088 0.00073 -0.00162
Ga1 0.01564 -0.00049 0.00520
Ga2 0.12940 0.24681 -0.00622
Ga3 -0.00851 -0.01682 0.00057
Ga4 0.01798 0.00017 0.00349
Ga5 -0.01762 0.02073 0.01461
Ga6 -0.00934 -0.01172 0.00042

Ga2 moved by 0.00561 0.00324 0.01353
B1 -0.03930 0.01738 -0.00680
B2 0.00217 -0.00616 -0.00852
B3 -0.00092 0.00104 0.00431
B4 -0.00371 -0.00118 0.01630
B5 0.04476 0.01610 -0.00250
B6 0.04531 0.01520 -0.00219
B7 -0.00336 -0.00122 0.01666
B8 -0.00084 -0.00025 0.00386
B9 0.00235 -0.00765 -0.00995
B10 -0.03972 0.01662 -0.00670
B11 0.00388 -0.00039 0.00324
B12 0.00464 0.00012 0.00293
O1 0.00219 0.00206 0.00373
O2 -0.00623 0.00146 -0.00905
O3 0.01678 0.02950 0.04155
O4 -0.00036 0.00109 -0.00466
O5 -0.00812 -0.00371 0.02673
O6 0.00187 0.00282 -0.00514
O7 0.00604 -0.00787 0.00298
O8 -0.00222 -0.00152 -0.00337
O9 0.00093 0.00545 0.00770
O10 0.00353 0.00231 -0.00950
O11 0.01303 0.00055 0.00805
O12 0.00591 -0.00035 -0.00734
O13 0.02168 -0.00421 0.02659
O14 -0.00184 -0.00135 -0.00601
O15 -0.01516 0.00264 0.00452
O16 -0.00200 -0.00028 -0.00495
O17 -0.01237 -0.01348 0.00600
O18 -0.00175 -0.00069 -0.01195
O19 -0.01270 -0.01121 0.00751
O20 -0.00301 -0.00353 -0.01078
O21 -0.01919 0.00439 0.00550
O22 -0.00013 -0.00271 -0.00652
O23 0.00596 -0.00085 0.01850
O24 0.00097 -0.00057 -0.00434
O25 0.01593 0.00215 0.00884
O26 0.00313 0.00005 -0.00787
O27 0.00341 0.00240 0.00787
O28 0.00221 0.00517 -0.00841
O29 0.00347 -0.01061 0.00402
O30 -0.00008 0.00177 -0.00492
O31 -0.00173 0.00437 0.02002
O32 0.00028 0.00046 -0.00409
O33 0.01420 0.03850 0.04325
O34 0.00112 -0.00234 -0.00592
O35 0.00017 -0.00028 0.00586
O36 -0.00335 0.00117 -0.00803
Mg1 -0.00244 0.00088 0.01008
Mg2 -0.00611 -0.00127 0.00291
Mg3 -0.00128 -0.00296 0.00814
Mg4 0.00335 0.00211 0.01156
Mg5 0.01067 0.01512 0.01228
Mg6 0.00315 0.00218 0.01044
Mg7 0.01044 0.01518 0.01318
Mg8 -0.00079 -0.00244 0.01007
Mg9 -0.00209 0.00093 0.00910
Ga1 -0.00462 -0.02567 0.01662
Ga2 -0.06000 -0.07837 -0.21234
Ga3 0.00489 0.00287 -0.02557
Ga4 -0.00320 -0.02627 0.01540
Ga5 -0.00712 -0.00034 0.00718
Ga6 0.00733 0.00565 -0.02599

Ga2 moved by -0.00561 -0.00324 -0.01353
B1 0.03930 -0.01743 0.00669
B2 -0.00201 0.00673 0.00902
B3 0.00105 -0.00059 -0.00430
B4 0.00334 0.00068 -0.01671
B5 -0.04544 -0.01616 0.00283
B6 -0.04508 -0.01566 0.00326
B7 0.00376 0.00160 -0.01678
B8 0.00101 -0.00018 -0.00432
B9 -0.00250 0.00684 0.01037
B10 0.03964 -0.01657 0.00778
B11 -0.00394 0.00050 -0.00312
B12 -0.00424 0.00007 -0.00349
O1 -0.00001 0.00013 -0.00505
O2 0.00348 -0.00120 0.00820
O3 -0.01369 -0.03382 -0.04280
O4 -0.00118 0.00159 0.00640
O5 0.00947 0.00138 -0.02877
O6 -0.00044 -0.00061 0.00453
O7 -0.00321 0.01209 -0.00517
O8 0.00078 -0.00126 0.00514
O9 -0.00354 -0.00314 -0.00789
O10 -0.00222 -0.00515 0.00850
O11 -0.01579 -0.00064 -0.00851
O12 -0.00286 0.00068 0.00931
O13 -0.01506 0.00346 -0.02411
O14 -0.00101 0.00077 0.00468
O15 0.01725 -0.00455 -0.00504
O16 -0.00018 0.00295 0.00691
O17 0.01282 0.01126 -0.00733
O18 0.00300 0.00326 0.01109
O19 0.01228 0.01401 -0.00669
O20 0.00189 0.00062 0.01236
O21 0.01733 -0.00430 -0.00733
O22 0.00179 0.00013 0.00518
O23 -0.01255 0.00140 -0.02182
O24 0.00203 0.00126 0.00622
O25 -0.01494 -0.00026 -0.01083
O26 -0.00578 0.00034 0.00716
O27 -0.00078 -0.00535 -0.00904
O28 -0.00364 -0.00198 0.01009
O29 -0.00514 0.00680 -0.00348
O30 0.00194 0.00056 0.00408
O31 0.00247 -0.00101 -0.02057
O32 -0.00200 -0.00322 0.00554
O33 -0.01749 -0.03402 -0.04294
O34 -0.00040 -0.00034 0.00535
O35 -0.00213 -0.00179 -0.00459
O36 0.00638 -0.00154 0.00925
Mg1 0.00227 -0.00110 -0.00895
Mg2 0.00572 0.00061 -0.00478
Mg3 0.00083 0.00252 -0.00980
Mg4 -0.00275 -0.00200 -0.01031
Mg5 -0.01005 -0.01514 -0.01355
Mg6 -0.00335 -0.00186 -0.01125
Mg7 -0.01047 -0.01480 -0.01212
Mg8 0.00068 0.00307 -0.00818
Mg9 0.00234 -0.00134 -0.01022
Ga1 0.00371 0.02583 -0.01458
Ga2 0.05842 0.07664 0.21374
Ga3 -0.00682 -0.00563 0.02674
Ga4 0.00325 0.02683 -0.01813
Ga5 0.00740 -0.00012 -0.00476
Ga6 -0.00493 -0.00190 0.02691

Ga3 moved by 0.01500 0.00000 0.00000
B1 -0.00424 0.04456 0.00114
B2 -0.00603 -0.02199 -0.01007
B3 0.00721 -0.00084 0.00029
B4 0.00641 -0.00157 -0.00023
B5 -0.00453 -0.02168 -0.01042
B6 -0.00188 0.04936 -0.00048
B7 0.00103 0.00076 0.00002
B8 -0.00950 -0.00047 0.00005
B9 0.06384 0.01352 0.01222
B10 0.06385 0.01423 0.01130
B11 -0.01028 0.00058 0.00048
B12 0.00078 0.00119 -0.00058
O1 -0.00359 0.00976 0.00389
O2 0.00169 0.00176 0.00509
O3 0.01121 -0.01067 -0.00238
O4 0.00432 0.00202 0.00045
O5 0.00066 0.00786 -0.00170
O6 -0.00452 -0.00058 0.00289
O7 0.01822 -0.00743 -0.00073
O8 -0.00021 -0.00070 0.00228
O9 0.02475 0.00047 0.00345
O10 -0.00116 -0.00136 -0.00078
O11 -0.00903 -0.01271 -0.00080
O12 -0.00246 0.00242 -0.00200
O13 -0.00759 -0.01320 0.00020
O14 -0.00595 0.00202 -0.00377
O15 0.02638 -0.00193 0.00224
O16 -0.00242 0.00107 0.00071
O17 0.04733 0.00547 -0.02564
O18 0.00095 0.00214 0.00071
O19 -0.00029 0.01027 -0.00083
O20 -0.00483 -0.00235 0.00314
O21 0.01076 -0.01279 -0.00363
O22 0.00582 -0.00098 -0.00128
O23 -0.00669 0.00689 0.00436
O24 0.00377 0.00157 0.00548
O25 0.05586 -0.02215 0.03267
O26 -0.00120 -0.00135 -0.00152
O27 -0.02556 0.00340 -0.00083
O28 -0.00240 0.00240 0.00297
O29 -0.01259 -0.02039 -0.00221
O30 0.00440 -0.00131 -0.00424
O31 -0.01137 -0.01601 -0.00314
O32 0.00223 -0.00377 -0.00327
O33 -0.02731 0.00653 0.00086
O34 -0.00124 -0.00054 0.00158
O35 0.03344 -0.01795 0.02210
O36 0.00170 -0.00195 -0.00018
Mg1 -0.00144 0.00033 -0.00071
Mg2 -0.00581 -0.01601 0.00796
Mg3 0.00056 -0.00133 -0.00298
Mg4 0.00111 -0.00125 -0.00139
Mg5 0.01820 -0.00290 -0.01398
Mg6 -0.00123 0.00052 -0.00192
Mg7 -0.00499 -0.01471 0.00935
Mg8 0.00090 0.00153 0.00390
Mg9 0.00101 0.00092 0.00257
Ga1 0.02580 -0.00577 -0.01673
Ga2 0.01667 -0.00198 0.00017
Ga3 -0.28106 0.01433 -0.03680
Ga4 -0.00817 0.01595 0.00299
Ga5 -0.00861 0.01425 0.00643
Ga6 0.01732 0.00252 0.00129

Ga3 moved by -0.01500 0.00000 0.00000
B1 0.00432 -0.04448 -0.00132
B2 0.00656 0.02227 0.01068
B3 -0.00705 0.00132 -0.00031
B4 -0.00668 0.00110 -0.00035
B5 0.00380 0.02139 0.01071
B6 0.00174 -0.04965 0.00159
B7 -0.00074 -0.00044 0.00001
B8 0.00963 0.00004 -0.00058
B9 -0.06446 -0.01378 -0.01239
B10 -0.06346 -0.01441 -0.00965
B11 0.01023 -0.00048 -0.00028
B12 -0.00040 -0.00099 0.00005
O1 0.00579 -0.00764 -0.00525
O2 -0.00442 -0.00149 -0.00593
O3 -0.00890 0.00991 0.00327
O4 -0.00583 0.00066 0.00127
O5 0.00036 -0.01028 0.00017
O6 0.00594 0.00278 -0.00348
O7 -0.01401 0.01274 -0.00291
O8 -0.00122 -0.00210 -0.00055
O9 -0.02744 0.00152 -0.00395
O10 0.00249 -0.00144 -0.00019
O11 0.00624 0.01260 0.00040
O12 0.00545 -0.00209 0.00398
O13 0.01096 0.01389 -0.00008
O14 0.00309 -0.00262 0.00246
O15 -0.02435 0.00037 -0.00256
O16 0.00024 0.00163 0.00121
O17 -0.04905 -0.01012 0.02707
O18 0.00031 0.00043 -0.00164
O19 -0.00020 -0.00765 0.00175
O20 0.00370 -0.00054 -0.00147
O21 -0.01259 0.01283 0.00187
O22 -0.00416 -0.00161 -0.00003
O23 0.00288 -0.00746 -0.00548
O24 -0.00079 -0.00086 -0.00360
O25 -0.04977 0.02183 -0.03033
O26 -0.00140 0.00177 0.00085
O27 0.02820 -0.00644 -0.00024
O28 0.00095 0.00077 -0.00125
O29 0.01089 0.01642 0.00269
O30 -0.00259 0.00364 0.00341
O31 0.01218 0.01950 0.00256
O32 -0.00392 0.00100 0.00471
O33 0.02485 -0.00568 -0.00261
O34 0.00194 -0.00215 -0.00216
O35 -0.03947 0.01760 -0.02455
O36 0.00135 0.00155 0.00136
Mg1 0.00129 -0.00051 0.00183
Mg2 0.00535 0.01541 -0.00970
Mg3 -0.00097 0.00088 0.00132
Mg4 -0.00048 0.00131 0.00265
Mg5 -0.01767 0.00255 0.01285
Mg6 0.00098 -0.00015 0.00110
Mg7 0.00501 0.01536 -0.00823
Mg8 -0.00104 -0.00088 -0.00204
Mg9 -0.00077 -0.00137 -0.00367
Ga1 -0.02660 0.00581 0.01851
Ga2 -0.01748 0.00018 0.00084
Ga3 0.27889 -0.01520 0.03603
Ga4 0.00797 -0.01519 -0.00568
Ga5 0.00919 -0.01483 -0.00418
Ga6 -0.01489 0.00143 -0.00051

Ga3 moved by 0.00750 0.01299 0.00000
B1 0.01682 0.05101 -0.00803
B2 -0.04279 0.02034 -0.00077
B3 0.00514 0.00688 0.00036
B4 0.00427 0.00590 -0.00037
B5 -0.04268 0.01882 -0.00043
B6 0.02007 0.06158 -0.01041
B7 0.00008 0.00056 0.00001
B8 -0.00541 -0.00948 -0.00034
B9 0.02125 -0.01332 0.01142
B10 0.02014 -0.01170 0.01056
B11 -0.00642 -0.00805 0.00052
B12 -0.00029 0.00097 -0.00059
O1 0.01572 0.00509 0.00250
O2 0.00258 0.00549 0.00138
O3 0.00612 -0.01837 0.00192
O4 0.00254 0.00380 0.00518
O5 0.00716 -0.01485 0.00018
O6 -0.00463 -0.00288 0.00476
O7 0.00445 0.01311 0.00289
O8 0.00070 -0.00181 0.00192
O9 0.01308 0.02954 0.01294
O10 0.00008 -0.00023 -0.00185
O11 -0.01780 -0.01893 -0.00088
O12 0.00054 -0.00111 -0.00013
O13 -0.01713 -0.02068 0.00034
O14 -0.00287 -0.00153 -0.00194
O15 0.01630 0.01685 0.00637
O16 -0.00147 0.00213 -0.00008
O17 0.03664 0.02594 -0.02531
O18 0.00175 0.00114 0.00032
O19 0.00688 -0.01221 0.00132
O20 -0.00483 -0.00422 0.00424
O21 0.00698 -0.02184 0.00026
O22 0.00397 0.00073 0.00299
O23 0.01080 0.00577 0.00113
O24 0.00385 0.00512 0.00139
O25 0.01586 0.01826 -0.00017
O26 -0.00230 -0.00114 -0.00038
O27 -0.00917 0.00263 -0.00059
O28 -0.00196 -0.00393 -0.00234
O29 -0.00977 -0.00406 -0.00335
O30 0.00129 0.00463 -0.00651
O31 -0.00893 0.00014 -0.00469
O32 -0.00085 0.00211 -0.00545
O33 -0.01022 0.00431 -0.00002
O34 -0.00077 -0.00713 -0.00362
O35 0.01041 0.01794 -0.00086
O36 0.00058 -0.00178 0.00099
Mg1 -0.00098 0.00155 -0.00228
Mg2 -0.01225 0.00066 -0.00517
Mg3 -0.00127 -0.00123 0.00032
Mg4 -0.00067 -0.00121 0.00171
Mg5 0.01153 -0.01231 -0.00989
Mg6 -0.00054 0.00168 -0.00355
Mg7 -0.01075 0.00119 -0.00338
Mg8 0.00171 0.00033 0.00322
Mg9 0.00169 -0.00026 0.00178
Ga1 0.01746 -0.01989 -0.01271
Ga2 0.00915 0.01344 0.00045
Ga3 -0.12695 -0.19402 -0.00466
Ga4 0.01987 0.02129 0.01677
Ga5 0.01853 0.01945 0.02016
Ga6 0.00778 0.01780 0.00049

Ga3 moved by -0.00750 -0.01299 0.00000
B1 -0.01632 -0.05071 0.00746
B2 0.04276 -0.02007 0.00138
B3 -0.00496 -0.00643 -0.00038
B4 -0.00456 -0.00634 -0.00021
B5 0.04246 -0.01907 0.00075
B6 -0.02070 -0.06217 0.01198
B7 0.00019 -0.00021 0.00002
B8 0.00557 0.00903 -0.00019
B9 -0.02110 0.01326 -0.01109
B10 -0.02051 0.01136 -0.00938
B11 0.00634 0.00818 -0.00032
B12 0.00070 -0.00080 0.00005
O1 -0.01346 -0.00277 -0.00376
O2 -0.00532 -0.00521 -0.00219
O3 -0.00379 0.01746 -0.00093
O4 -0.00407 -0.00114 -0.00344
O5 -0.00607 0.01235 -0.00175
O6 0.00604 0.00508 -0.00534
O7 0.00018 -0.00727 -0.00688
O8 -0.00214 -0.00098 -0.00019
O9 -0.01620 -0.02446 -0.01086
O10 0.00126 -0.00257 0.00086
O11 0.01500 0.01887 0.00050
O12 0.00247 0.00143 0.00213
O13 0.02052 0.02132 -0.00024
O14 -0.00001 0.00094 0.00061
O15 -0.01387 -0.02075 -0.00881
O16 -0.00072 0.00059 0.00202
O17 -0.04006 -0.03114 0.02792
O18 -0.00048 0.00142 -0.00125
O19 -0.00744 0.01494 -0.00038
O20 0.00371 0.00132 -0.00257
O21 -0.00883 0.02202 -0.00211
O22 -0.00228 -0.00331 -0.00432
O23 -0.01468 -0.00647 -0.00237
O24 -0.00086 -0.00441 0.00047
O25 -0.01543 -0.01615 -0.00225
O26 -0.00029 0.00154 -0.00029
O27 0.01170 -0.00564 -0.00055
O28 0.00052 0.00709 0.00404
O29 0.00808 0.00033 0.00383
O30 0.00054 -0.00233 0.00569
O31 0.00974 0.00311 0.00411
O32 -0.00085 -0.00484 0.00689
O33 0.00784 -0.00350 -0.00166
O34 0.00147 0.00445 0.00306
O35 -0.01199 -0.02036 0.00251
O36 0.00247 0.00140 0.00018
Mg1 0.00083 -0.00174 0.00338
Mg2 0.01190 -0.00114 0.00342
Mg3 0.00087 0.00079 -0.00199
Mg4 0.00131 0.00127 -0.00047
Mg5 -0.01094 0.01204 0.00856
Mg6 0.00029 -0.00130 0.00275
Mg7 0.01066 -0.00065 0.00451
Mg8 -0.00186 0.00032 -0.00134
Mg9 -0.00144 -0.00019 -0.00291
Ga1 -0.01826 0.01980 0.01468
Ga2 -0.01006 -0.01499 0.00058
Ga3 0.12740 0.19206 0.00316
Ga4 -0.01988 -0.02046 -0.01921
Ga5 -0.01814 -0.02009 -0.01816
Ga6 -0.00523 -0.01409 0.00031

Ga3 moved by 0.00561 0.00324 0.01353
B1 0.00475 -0.00735 -0.00880
B2 -0.04070 0.01600 -0.01055
B3 0.00186 0.00232 0.00334
B4 0.00210 0.00250 0.00307
B5 -0.04006 0.01602 -0.01037
B6 0.00437 -0.00653 -0.00697
B7 0.00114 0.00097 0.00416
B8 -0.00412 -0.00286 0.01676
B9 0.05174 0.01596 0.00066
B10 0.05089 0.01505 0.00069
B11 -0.00444 -0.00280 0.01687
B12 0.00120 0.00004 0.00365
O1 0.01476 0.00282 0.01017
O2 0.00340 0.00006 -0.00784
O3 0.00048 0.00291 0.00850
O4 0.00107 0.00594 -0.00788
O5 0.00595 -0.01206 0.00462
O6 0.00001 0.00141 -0.00497
O7 0.00287 0.00609 0.01765
O8 -0.00036 -0.00048 -0.00365
O9 0.01317 0.02336 0.03035
O10 0.00110 -0.00233 -0.00622
O11 -0.00262 -0.00193 0.00428
O12 -0.00041 0.00062 -0.00564
O13 0.00036 -0.00136 0.00375
O14 -0.00331 0.00018 -0.00734
O15 0.01520 0.01325 0.02590
O16 -0.00098 0.00118 -0.00459
O17 -0.00439 -0.00182 0.02555
O18 0.00093 0.00209 -0.00509
O19 0.00518 -0.01036 0.00634
O20 -0.00161 -0.00195 -0.00347
O21 -0.00135 0.00358 0.00650
O22 0.00270 0.00328 -0.00923
O23 0.01024 0.00045 0.00881
O24 0.00619 -0.00006 -0.00747
O25 0.04651 -0.02120 0.04937
O26 -0.00332 -0.00107 -0.00591
O27 -0.01738 0.00247 0.00335
O28 -0.00055 -0.00263 -0.00626
O29 -0.01440 -0.01547 0.00593
O30 -0.00118 0.00011 -0.01256
O31 -0.01311 -0.01235 0.00569
O32 -0.00316 -0.00249 -0.01155
O33 -0.02168 0.00531 0.00482
O34 0.00043 -0.00530 -0.00718
O35 0.02878 -0.01857 0.04394
O36 -0.00062 -0.00138 -0.00492
Mg1 -0.00038 -0.00248 0.00917
Mg2 -0.00031 -0.01637 0.00939
Mg3 -0.00293 0.00096 0.00886
Mg4 -0.00256 0.00093 0.01013
Mg5 -0.00530 -0.00052 0.00251
Mg6 -0.00079 -0.00218 0.00811
Mg7 -0.00081 -0.01541 0.01022
Mg8 0.00326 0.00178 0.01239
Mg9 0.00369 0.00109 0.01071
Ga1 -0.00675 0.00099 0.00616
Ga2 0.00649 0.00228 -0.02583
Ga3 -0.13577 -0.03123 -0.23252
Ga4 0.01841 0.02199 0.01900
Ga5 0.01824 0.02108 0.02106
Ga6 0.00789 0.00547 -0.02561

Ga3 moved by -0.00561 -0.00324 -0.01353
B1 -0.00473 0.00702 0.00868
B2 0.04073 -0.01579 0.01102
B3 -0.00173 -0.00187 -0.00335
B4 -0.00237 -0.00294 -0.00367
B5 0.03981 -0.01625 0.01081
B6 -0.00439 0.00656 0.00795
B7 -0.00087 -0.00064 -0.00409
B8 0.00419 0.00237 -0.01702
B9 -0.05217 -0.01620 -0.00035
B10 -0.05074 -0.01521 0.00049
B11 0.00449 0.00296 -0.01693
B12 -0.00080 0.00016 -0.00422
O1 -0.01248 -0.00053 -0.01145
O2 -0.00622 0.00020 0.00701
O3 0.00176 -0.00360 -0.00757
O4 -0.00256 -0.00321 0.00958
O5 -0.00484 0.00955 -0.00615
O6 0.00142 0.00081 0.00434
O7 -0.00010 -0.00186 -0.01982
O8 -0.00107 -0.00231 0.00541
O9 -0.01619 -0.01784 -0.02853
O10 0.00025 -0.00048 0.00520
O11 -0.00009 0.00193 -0.00471
O12 0.00339 -0.00029 0.00763
O13 0.00296 0.00198 -0.00359
O14 0.00048 -0.00078 0.00602
O15 -0.01278 -0.01799 -0.02856
O16 -0.00121 0.00152 0.00655
O17 0.00524 -0.00012 -0.02742
O18 0.00032 0.00047 0.00412
O19 -0.00575 0.01310 -0.00542
O20 0.00048 -0.00095 0.00516
O21 -0.00041 -0.00362 -0.00828
O22 -0.00106 -0.00592 0.00793
O23 -0.01413 -0.00114 -0.01003
O24 -0.00313 0.00077 0.00931
O25 -0.04054 0.02086 -0.04841
O26 0.00073 0.00150 0.00520
O27 0.02008 -0.00552 -0.00445
O28 -0.00090 0.00576 0.00798
O29 0.01265 0.01154 -0.00532
O30 0.00302 0.00223 0.01182
O31 0.01399 0.01580 -0.00640
O32 0.00143 -0.00030 0.01291
O33 0.01915 -0.00447 -0.00654
O34 0.00027 0.00265 0.00659
O35 -0.03531 0.01850 -0.04577
O36 0.00365 0.00098 0.00613
Mg1 0.00026 0.00229 -0.00803
Mg2 -0.00010 0.01568 -0.01119
Mg3 0.00252 -0.00138 -0.01051
Mg4 0.00319 -0.00090 -0.00888
Mg5 0.00592 0.00017 -0.00396
Mg6 0.00052 0.00255 -0.00892
Mg7 0.00078 0.01614 -0.00905
Mg8 -0.00344 -0.00109 -0.01051
Mg9 -0.00341 -0.00158 -0.01182
Ga1 0.00580 -0.00090 -0.00398
Ga2 -0.00731 -0.00399 0.02681
Ga3 0.13308 0.02806 0.23436
Ga4 -0.01834 -0.02091 -0.02161
Ga5 -0.01793 -0.02199 -0.01891
Ga6 -0.00543 -0.00160 0.02645

Ga4 moved by 0.01500 0.00000 0.00000
B1 -0.01125 0.00007 -0.00029
B2 0.05915 -0.01170 0.01147
B3 -0.00069 -0.00298 -0.00407
B4 0.00069 -0.04240 -0.00082
B5 0.00188 -0.00131 0.00005
B6 -0.00728 0.02618 -0.00874
B7 -0.00035 0.00202 -0.00028
B8 -0.00138 0.01825 -0.01095
B9 0.00751 0.00233 0.00021
B10 -0.00662 -0.04972 -0.00194
B11 0.00326 -0.00211 0.00458
B12 0.05277 -0.00907 0.01117
O1 -0.02644 -0.00232 -0.00176
O2 -0.00501 0.00066 -0.00178
O3 0.00601 0.00117 -0.00441
O4 -0.00170 -0.00693 0.00056
O5 -0.00904 0.01497 -0.00642
O6 -0.00103 0.00201 0.00405
O7 0.00785 0.00169 -0.00213
O8 -0.02153 -0.00704 0.00055
O9 0.05050 0.01638 0.01977
O10 0.00071 -0.00303 0.00277
O11 0.00270 -0.00209 0.00606
O12 -0.00733 0.01073 0.00162
O13 0.02781 0.00111 0.00280
O14 0.00298 0.00004 0.00174
O15 0.00044 -0.00165 0.00016
O16 -0.01310 0.01498 -0.00444
O17 -0.00009 -0.01282 -0.00077
O18 0.00064 -0.00012 -0.00001
O19 -0.00294 0.00200 0.00032
O20 0.00765 0.00901 0.00003
O21 -0.00520 -0.00995 0.00508
O22 -0.00155 -0.00288 -0.00684
O23 -0.00237 0.00129 -0.00101
O24 -0.00308 -0.00517 0.00723
O25 0.01611 0.00845 -0.00116
O26 -0.00012 -0.00023 0.00126
O27 -0.00380 0.00097 0.00389
O28 0.01911 0.01304 0.00231
O29 0.05055 -0.01592 -0.02288
O30 0.00182 0.00416 -0.00543
O31 -0.00083 0.00042 0.00131
O32 0.02279 -0.00144 0.00513
O33 -0.00792 0.01604 0.00034
O34 0.00005 0.00112 0.00073
O35 -0.00802 -0.00464 -0.00569
O36 0.01645 0.00328 -0.00238
Mg1 0.00462 0.00324 0.00044
Mg2 0.01018 0.00036 -0.00079
Mg3 0.01580 0.00194 -0.01205
Mg4 0.00494 -0.00297 0.00059
Mg5 0.01155 -0.00021 -0.00066
Mg6 -0.00491 0.01451 0.00660
Mg7 -0.00012 0.00069 0.00379
Mg8 -0.02103 0.00003 0.00090
Mg9 -0.00492 -0.00989 0.00362
Ga1 0.00006 -0.00012 -0.00236
Ga2 -0.00945 -0.01619 0.00437
Ga3 -0.00905 0.02617 0.01770
Ga4 -0.23673 -0.00097 -0.00356
Ga5 -0.00051 -0.00057 0.00009
Ga6 0.02883 0.00711 -0.01968

Ga4 moved by -0.01500 0.00000 0.00000
B1 0.01134 -0.00013 0.00025
B2 -0.05967 0.01159 -0.01145
B3 0.00084 0.00343 0.00404
B4 -0.00095 0.04198 0.00029
B5 -0.00218 0.00111 0.00030
B6 0.00663 -0.02634 0.00970
B7 0.00068 -0.00168 0.00032
B8 0.00192 -0.01870 0.01059
B9 -0.00759 -0.00286 0.00018
B10 0.00648 0.04976 0.00295
B11 -0.00332 0.00224 -0.00446
B12 -0.05201 0.00941 -0.01124
O1 0.02865 0.00467 0.00053
O2 0.00225 -0.00040 0.00093
O3 -0.00377 -0.00195 0.00535
O4 0.00012 0.00949 0.00115
O5 0.01022 -0.01761 0.00504
O6 0.00244 0.00019 -0.00462
O7 -0.00505 0.00258 -0.00008
O8 0.02016 0.00423 0.00111
O9 -0.05815 -0.01650 -0.02385
O10 0.00059 0.00024 -0.00375
O11 -0.00543 0.00199 -0.00650
O12 0.01030 -0.01038 0.00031
O13 -0.02448 -0.00107 -0.00222
O14 -0.00583 -0.00064 -0.00305
O15 0.00161 -0.00025 -0.00070
O16 0.01087 -0.01222 0.00629
O17 0.00077 0.01074 -0.00062
O18 0.00059 0.00268 -0.00095
O19 0.00237 0.00073 0.00062
O20 -0.00879 -0.01190 0.00168
O21 0.00345 0.00982 -0.00675
O22 0.00323 0.00029 0.00551
O23 -0.00151 -0.00200 -0.00018
O24 0.00600 0.00598 -0.00544
O25 -0.01509 -0.00656 -0.00088
O26 -0.00247 0.00062 -0.00193
O27 0.00650 -0.00399 -0.00506
O28 -0.02154 -0.00899 0.00073
O29 -0.04907 0.00930 0.02038
O30 0.00004 -0.00183 0.00461
O31 0.00159 0.00302 -0.00199
O32 -0.02457 -0.00115 -0.00385
O33 0.00536 -0.01526 -0.00196
O34 0.00067 -0.00378 -0.00129
O35 0.00599 0.00250 0.00692
O36 -0.01137 -0.00300 0.00553
Mg1 -0.00478 -0.00339 0.00070
Mg2 -0.01062 -0.00085 -0.00091
Mg3 -0.01624 -0.00236 0.01056
Mg4 -0.00429 0.00300 0.00070
Mg5 -0.01094 -0.00018 -0.00072
Mg6 0.00465 -0.01411 -0.00739
Mg7 0.00013 -0.00006 -0.00265
Mg8 0.02084 0.00055 0.00076
Mg9 0.00506 0.00944 -0.00473
Ga1 -0.00092 0.00012 0.00439
Ga2 0.00891 0.01457 -0.00346
Ga3 0.00709 -0.02904 -0.01653
Ga4 0.23785 0.00628 0.00433
Ga5 0.00084 0.00000 0.00218
Ga6 -0.02633 -0.00340 0.02028

Ga4 moved by 0.00750 0.01299 0.00000
B1 -0.00425 -0.00988 -0.00036
B2 0.04020 -0.03037 0.00267
B3 -0.00212 0.00087 0.00038
B4 -0.01715 0.00722 0.01050
B5 0.00217 0.00122 0.00019
B6 0.03983 0.04664 -0.01133
B7 0.00274 0.00237 -0.00459
B8 0.03399 0.03971 -0.01065
B9 0.00184 0.00696 0.00018
B10 -0.02555 0.00719 0.00960
B11 0.00195 -0.00322 0.00418
B12 0.03732 -0.01976 0.00035
O1 -0.01573 0.00313 -0.00168
O2 -0.00370 0.00123 -0.00136
O3 0.00472 0.00601 0.00249
O4 -0.00629 -0.01960 0.00098
O5 0.00148 0.01598 -0.00051
O6 0.00169 0.00199 -0.00190
O7 0.00470 0.00477 -0.00715
O8 -0.01397 -0.00364 0.00016
O9 0.03669 0.03924 0.02272
O10 -0.00151 0.00077 0.00454
O11 -0.00059 0.00370 0.00453
O12 0.00808 -0.00457 0.00136
O13 0.01466 0.06094 -0.02508
O14 0.00066 -0.00102 -0.00379
O15 -0.00096 -0.00283 -0.00032
O16 -0.00610 0.01394 0.00193
O17 -0.01036 -0.02679 0.00045
O18 -0.00126 -0.00125 0.00072
O19 -0.00216 0.00185 0.00117
O20 0.00212 -0.00805 -0.00555
O21 -0.02014 -0.00038 0.00501
O22 -0.00142 -0.00207 -0.00554
O23 -0.00178 -0.00138 -0.00114
O24 -0.01622 -0.00315 0.00607
O25 0.00660 -0.00771 -0.00693
O26 0.00002 -0.00234 0.00598
O27 0.00163 -0.00299 -0.00224
O28 0.01143 0.02199 -0.00383
O29 0.01173 0.02161 -0.00241
O30 0.00308 0.00501 -0.00222
O31 -0.00043 -0.00481 0.00571
O32 0.00272 0.00913 0.00789
O33 0.00877 -0.00609 -0.00074
O34 0.00160 -0.00219 -0.00066
O35 -0.00609 -0.00516 -0.00364
O36 0.00418 0.02364 0.00153
Mg1 -0.00041 0.00555 0.00049
Mg2 0.00461 0.00899 -0.00079
Mg3 0.00572 -0.00927 -0.00504
Mg4 0.00524 0.00255 0.00070
Mg5 0.00577 0.00971 -0.00071
Mg6 0.00585 0.01487 0.01075
Mg7 0.00022 0.00041 0.00303
Mg8 -0.01029 -0.01786 0.00100
Mg9 -0.01464 0.00290 -0.00755
Ga1 -0.00019 -0.00065 0.00222
Ga2 -0.02829 0.00521 -0.01672
Ga3 0.00840 0.02548 0.02089
Ga4 -0.11992 -0.21174 0.00088
Ga5 -0.00052 -0.00015 -0.00332
Ga6 0.00962 -0.01390 -0.00352

Ga4 moved by -0.00750 -0.01299 0.00000
B1 0.00434 0.00979 0.00033
B2 -0.04020 0.03059 -0.00223
B3 0.00227 -0.00045 -0.00040
B4 0.01668 -0.00801 -0.01101
B5 -0.00244 -0.00147 0.00016
B6 -0.03994 -0.04623 0.01182
B7 -0.00243 -0.00202 0.00465
B8 -0.03393 -0.04056 0.01069
B9 -0.00194 -0.00745 0.00021
B10 0.02575 -0.00671 -0.00855
B11 -0.00200 0.00336 -0.00408
B12 -0.03692 0.01991 -0.00085
O1 0.01796 -0.00081 0.00041
O2 0.00095 -0.00097 0.00052
O3 -0.00244 -0.00677 -0.00155
O4 0.00472 0.02226 0.00066
O5 -0.00039 -0.01852 -0.00104
O6 -0.00028 0.00023 0.00134
O7 -0.00192 -0.00052 0.00493
O8 0.01257 0.00086 0.00154
O9 -0.04359 -0.03822 -0.02613
O10 0.00284 -0.00359 -0.00556
O11 -0.00216 -0.00374 -0.00497
O12 -0.00516 0.00502 0.00061
O13 -0.01101 -0.05452 0.02129
O14 -0.00350 0.00044 0.00250
O15 0.00299 0.00095 -0.00020
O16 0.00394 -0.01125 0.00006
O17 0.01104 0.02465 -0.00178
O18 0.00250 0.00381 -0.00169
O19 0.00158 0.00090 -0.00026
O20 -0.00311 0.00518 0.00715
O21 0.01818 0.00043 -0.00666
O22 0.00309 -0.00051 0.00423
O23 -0.00212 0.00070 -0.00005
O24 0.01931 0.00387 -0.00430
O25 -0.00579 0.00963 0.00505
O26 -0.00261 0.00274 -0.00668
O27 0.00108 -0.00004 0.00106
O28 -0.01269 -0.01888 0.00536
O29 -0.01387 -0.02516 0.00332
O30 -0.00125 -0.00270 0.00141
O31 0.00120 0.00821 -0.00638
O32 -0.00488 -0.01388 -0.00464
O33 -0.01130 0.00678 -0.00092
O34 -0.00089 -0.00046 0.00010
O35 0.00406 0.00299 0.00487
O36 0.00016 -0.02365 0.00106
Mg1 0.00028 -0.00575 0.00065
Mg2 -0.00495 -0.00964 -0.00091
Mg3 -0.00609 0.00893 0.00339
Mg4 -0.00464 -0.00248 0.00059
Mg5 -0.00526 -0.00997 -0.00067
Mg6 -0.00606 -0.01449 -0.01139
Mg7 -0.00022 0.00022 -0.00188
Mg8 0.01011 0.01858 0.00067
Mg9 0.01492 -0.00334 0.00645
Ga1 -0.00069 0.00067 -0.00018
Ga2 0.02746 -0.00687 0.01761
Ga3 -0.01049 -0.02831 -0.01995
Ga4 0.12360 0.20912 0.00028
Ga5 0.00087 -0.00042 0.00558
Ga6 -0.00727 0.01748 0.00437

Ga4 moved by 0.00561 0.00324 0.01353
B1 -0.00525 -0.00147 0.01793
B2 0.04954 -0.02430 -0.00007
B3 -0.00451 0.00330 0.00567
B4 -0.00720 0.02640 -0.00531
B5 0.00093 -0.00072 0.00316
B6 -0.01637 0.00307 -0.00856
B7 -0.00010 -0.00215 0.00546
B8 -0.02083 -0.00569 -0.01348
B9 0.00307 0.00241 0.00313
B10 -0.00850 0.01819 -0.00105
B11 0.00523 -0.00191 0.00872
B12 0.05521 -0.02200 -0.00474
O1 -0.01762 0.00075 0.00112
O2 -0.00414 0.00029 -0.00681
O3 0.00049 0.00226 -0.00955
O4 0.00210 0.00442 0.00388
O5 -0.00866 0.01437 0.00441
O6 0.00279 0.00126 -0.00841
O7 0.00594 -0.00151 -0.01248
O8 -0.02035 -0.00471 0.00362
O9 0.04225 0.02970 0.04219
O10 0.00306 0.00031 -0.00808
O11 0.00257 0.00408 -0.00695
O12 0.00771 -0.00747 0.00398
O13 0.01380 -0.01476 0.02872
O14 0.00201 -0.00424 -0.00995
O15 -0.00048 -0.00239 -0.00511
O16 -0.01289 0.01648 0.00410
O17 0.00148 -0.00341 0.00181
O18 -0.00011 0.00054 -0.00508
O19 -0.00054 0.00225 -0.00368
O20 -0.00135 -0.01092 0.00363
O21 0.00327 -0.00007 0.00853
O22 -0.00262 -0.00227 -0.01170
O23 -0.00246 0.00111 -0.00576
O24 0.00692 0.00024 0.00849
O25 0.00301 -0.00927 0.00348
O26 -0.00141 0.00148 -0.00741
O27 0.00046 -0.00345 -0.00661
O28 0.00216 0.00194 0.02297
O29 -0.00855 0.01138 0.02588
O30 -0.00119 0.00474 -0.01166
O31 0.00149 0.00114 -0.00507
O32 0.01529 0.00154 0.02565
O33 0.00365 -0.00431 0.00143
O34 0.00174 -0.00189 -0.00595
O35 -0.00665 -0.00332 -0.00805
O36 0.00443 0.01578 0.02584
Mg1 0.00124 0.00229 0.00718
Mg2 0.00357 0.00219 -0.01849
Mg3 -0.00599 -0.00479 0.00447
Mg4 0.00259 0.00003 0.00653
Mg5 0.00444 0.00226 -0.01837
Mg6 0.00328 0.01862 0.01325
Mg7 0.00247 0.00123 0.01303
Mg8 -0.00792 -0.00451 0.04758
Mg9 0.00321 -0.01036 0.00805
Ga1 -0.00326 0.00254 0.01773
Ga2 0.00284 -0.01529 0.01175
Ga3 0.00317 0.02851 0.02466
Ga4 -0.09163 -0.04989 -0.23566
Ga5 -0.00117 -0.00430 0.01701
Ga6 -0.00565 -0.00577 0.00902

Ga4 moved by -0.00561 -0.00324 -0.01353
B1 0.00545 0.00146 -0.01830
B2 -0.04988 0.02440 0.00054
B3 0.00462 -0.00285 -0.00569
B4 0.00684 -0.02699 0.00468
B5 -0.00123 0.00048 -0.00277
B6 0.01604 -0.00356 0.00959
B7 0.00041 0.00249 -0.00543
B8 0.02114 0.00546 0.01299
B9 -0.00317 -0.00293 -0.00272
B10 0.00847 -0.01790 0.00224
B11 -0.00524 0.00204 -0.00860
B12 -0.05436 0.02215 0.00429
O1 0.01991 0.00157 -0.00237
O2 0.00136 -0.00002 0.00598
O3 0.00180 -0.00309 0.01055
O4 -0.00365 -0.00184 -0.00216
O5 0.00982 -0.01700 -0.00596
O6 -0.00138 0.00095 0.00786
O7 -0.00319 0.00583 0.01032
O8 0.01884 0.00190 -0.00192
O9 -0.05141 -0.03023 -0.04608
O10 -0.00172 -0.00308 0.00709
O11 -0.00540 -0.00420 0.00648
O12 -0.00475 0.00783 -0.00201
O13 -0.01035 0.01555 -0.02828
O14 -0.00481 0.00361 0.00861
O15 0.00252 0.00052 0.00453
O16 0.01060 -0.01366 -0.00213
O17 -0.00084 0.00136 -0.00320
O18 0.00136 0.00201 0.00415
O19 -0.00002 0.00048 0.00456
O20 0.00030 0.00801 -0.00192
O21 -0.00499 0.00014 -0.01029
O22 0.00428 -0.00032 0.01039
O23 -0.00142 -0.00179 0.00455
O24 -0.00399 0.00047 -0.00662
O25 -0.00210 0.01118 -0.00554
O26 -0.00118 -0.00109 0.00676
O27 0.00224 0.00043 0.00542
O28 -0.00439 0.00186 -0.02038
O29 0.00736 -0.01541 -0.02527
O30 0.00301 -0.00239 0.01080
O31 -0.00072 0.00226 0.00437
O32 -0.01710 -0.00497 -0.02358
O33 -0.00620 0.00506 -0.00309
O34 -0.00102 -0.00077 0.00541
O35 0.00464 0.00119 0.00926
O36 0.00257 -0.01466 -0.02076
Mg1 -0.00138 -0.00244 -0.00608
Mg2 -0.00402 -0.00277 0.01672
Mg3 0.00562 0.00433 -0.00618
Mg4 -0.00193 0.00003 -0.00529
Mg5 -0.00384 -0.00258 0.01698
Mg6 -0.00343 -0.01804 -0.01393
Mg7 -0.00251 -0.00059 -0.01189
Mg8 0.00756 0.00504 -0.04491
Mg9 -0.00302 0.00981 -0.00918
Ga1 0.00244 -0.00257 -0.01571
Ga2 -0.00354 0.01380 -0.01070
Ga3 -0.00533 -0.03163 -0.02353
Ga4 0.09479 0.05236 0.23007
Ga5 0.00151 0.00374 -0.01472
Ga6 0.00800 0.00953 -0.00800

Ga5 moved by 0.01500 0.00000 0.00000
B1 -0.00702 0.02654 -0.00908
B2 0.00244 -0.00078 0.00017
B3 0.00133 -0.04237 -0.00043
B4 -0.00142 -0.00360 -0.00430
B5 0.06193 -0.01107 0.01208
B6 -0.01095 -0.00059 0.00051
B7 0.05333 -0.01014 0.01055
B8 0.00321 -0.00241 0.00429
B9 -0.00638 -0.05136 -0.00234
B10 0.00800 0.00191 0.00057
B11 -0.00058 0.01889 -0.01108
B12 -0.00016 0.00232 -0.00051
O1 0.00027 0.00288 -0.00156
O2 -0.00747 -0.00520 0.00487
O3 -0.00250 -0.01054 0.00605
O4 -0.00313 -0.00038 -0.00542
O5 -0.00225 -0.00101 -0.00074
O6 0.00820 0.01181 -0.00234
O7 0.00092 -0.00885 -0.00150
O8 -0.00079 -0.00287 0.00112
O9 -0.00204 0.00042 0.00047
O10 -0.01236 0.01322 -0.00336
O11 0.02454 0.00056 0.00249
O12 0.00606 0.00050 0.00349
O13 0.00569 -0.00139 0.00617
O14 -0.01034 0.01034 0.00008
O15 0.06176 0.01980 0.02680
O16 -0.00084 -0.00085 0.00406
O17 0.00732 -0.00116 -0.00234
O18 -0.02054 -0.00439 -0.00069
O19 -0.01077 0.01775 -0.00509
O20 -0.00231 -0.00011 0.00531
O21 0.00360 0.00147 -0.00556
O22 -0.00022 -0.00943 -0.00091
O23 -0.02806 -0.00483 -0.00080
O24 -0.00165 0.00105 -0.00007
O25 -0.00666 -0.00248 -0.00745
O26 0.01121 0.00412 -0.00420
O27 -0.00602 0.01281 -0.00026
O28 -0.00089 0.00405 0.00185
O29 -0.00201 -0.00293 0.00181
O30 0.02421 0.00101 0.00406
O31 0.05104 -0.01084 -0.02252
O32 0.00005 0.00182 -0.00432
O33 -0.00780 0.00317 0.00375
O34 0.02310 0.00837 -0.00309
O35 0.01486 0.00735 0.00042
O36 0.00272 -0.00062 0.00225
Mg1 -0.00480 0.01384 0.00759
Mg2 -0.00029 0.00014 0.00219
Mg3 0.00387 -0.00283 -0.00094
Mg4 0.01572 0.00225 -0.01039
Mg5 0.00054 -0.00037 -0.00301
Mg6 0.00469 0.00350 -0.00046
Mg7 0.01063 0.00079 0.00056
Mg8 -0.00481 -0.00921 0.00486
Mg9 -0.02035 -0.00042 -0.00052
Ga1 0.01583 -0.00019 0.00111
Ga2 0.02574 0.00471 -0.01964
Ga3 -0.00988 0.02491 0.01806
Ga4 -0.00065 -0.00005 -0.00246
Ga5 -0.24881 -0.00622 -0.00473
Ga6 -0.00801 -0.01283 0.00457

Ga5 moved by -0.01500 0.00000 0.00000
B1 0.00764 -0.02673 0.00899
B2 -0.00237 0.00097 0.00038
B3 -0.00119 0.04280 0.00036
B4 0.00115 0.00317 0.00373
B5 -0.06160 0.01119 -0.01117
B6 0.01083 0.00031 0.00040
B7 -0.05343 0.01034 -0.01099
B8 -0.00305 0.00196 -0.00474
B9 0.00628 0.05091 0.00283
B10 -0.00816 -0.00179 0.00054
B11 0.00015 -0.01876 0.01111
B12 0.00051 -0.00215 -0.00002
O1 0.00199 -0.00056 0.00024
O2 0.00480 0.00537 -0.00564
O3 0.00471 0.00996 -0.00523
O4 0.00160 0.00306 0.00715
O5 0.00335 -0.00151 -0.00081
O6 -0.00678 -0.00963 0.00172
O7 0.00179 0.01305 -0.00072
O8 -0.00062 0.00008 0.00062
O9 -0.00066 0.00200 -0.00071
O10 0.01375 -0.01608 0.00242
O11 -0.02727 0.00003 -0.00333
O12 -0.00307 -0.00017 -0.00151
O13 -0.00233 0.00212 -0.00599
O14 0.00751 -0.01096 -0.00135
O15 -0.05455 -0.01893 -0.02334
O16 -0.00131 0.00355 -0.00213
O17 -0.00673 -0.00099 0.00094
O18 0.02174 0.00697 -0.00017
O19 0.01012 -0.01490 0.00586
O20 0.00119 -0.00279 -0.00366
O21 -0.00538 -0.00139 0.00377
O22 0.00195 0.00696 -0.00040
O23 0.02424 0.00408 -0.00047
O24 0.00466 -0.00034 0.00195
O25 0.00768 0.00436 0.00546
O26 -0.01594 -0.00436 0.00149
O27 0.00872 -0.01579 -0.00093
O28 -0.00057 -0.00092 -0.00016
O29 0.00036 -0.00098 -0.00122
O30 -0.02230 0.00114 -0.00471
O31 -0.05361 0.01715 0.02505
O32 -0.00178 -0.00459 0.00576
O33 0.00524 -0.00236 -0.00540
O34 -0.02139 -0.01204 0.00110
O35 -0.01690 -0.00949 0.00086
O36 0.00032 0.00026 -0.00109
Mg1 0.00466 -0.01406 -0.00648
Mg2 -0.00015 -0.00073 -0.00395
Mg3 -0.00429 0.00241 -0.00075
Mg4 -0.01506 -0.00221 0.01148
Mg5 0.00004 0.00007 0.00167
Mg6 -0.00493 -0.00317 -0.00036
Mg7 -0.01062 -0.00026 0.00052
Mg8 0.00478 0.00987 -0.00299
Mg9 0.02064 0.00004 -0.00039
Ga1 -0.01673 0.00032 0.00098
Ga2 -0.02660 -0.00627 0.02082
Ga3 0.00792 -0.02771 -0.01682
Ga4 0.00070 0.00078 -0.00024
Ga5 0.24816 0.00077 0.00336
Ga6 0.01019 0.01660 -0.00368

Ga5 moved by 0.00750 0.01299 0.00000
B1 0.04042 0.04683 -0.01124
B2 0.00223 0.00161 0.00014
B3 -0.01630 0.00966 0.01091
B4 -0.00198 0.00071 0.00003
B5 0.04196 -0.03108 0.00280
B6 -0.00441 -0.01106 0.00019
B7 0.03718 -0.01952 -0.00021
B8 0.00179 -0.00333 0.00409
B9 -0.02673 0.00652 0.00907
B10 0.00208 0.00726 0.00057
B11 0.03578 0.04102 -0.01113
B12 0.00274 0.00308 -0.00476
O1 0.00144 0.00023 -0.00168
O2 -0.02049 -0.00395 0.00271
O3 -0.01796 -0.00107 0.00597
O4 -0.00292 0.00038 -0.00406
O5 -0.00139 -0.00098 0.00019
O6 0.00217 -0.00672 -0.00550
O7 -0.00792 -0.02267 -0.00111
O8 -0.00269 -0.00392 0.00193
O9 -0.00315 -0.00100 -0.00023
O10 -0.00479 0.01057 0.00179
O11 0.01066 0.05230 -0.02063
O12 0.00343 -0.00066 -0.00206
O13 0.00269 0.00416 0.00486
O14 0.00526 -0.00538 -0.00032
O15 0.04805 0.04112 0.02929
O16 -0.00337 0.00305 0.00651
O17 0.00357 0.00261 -0.00734
O18 -0.01274 -0.00118 -0.00099
O19 -0.00010 0.01964 0.00068
O20 0.00025 -0.00119 -0.00054
O21 0.00235 0.00640 0.00131
O22 -0.00485 -0.02262 -0.00038
O23 -0.01827 0.00024 -0.00101
O24 -0.00041 0.00162 0.00020
O25 -0.00474 -0.00304 -0.00553
O26 -0.00013 0.02428 0.00004
O27 0.01069 -0.00763 -0.00039
O28 0.00042 0.00060 0.00064
O29 -0.00176 -0.00864 0.00653
O30 0.00418 0.01472 0.00256
O31 0.01358 0.02427 -0.00365
O32 0.00142 0.00255 -0.00118
O33 -0.00108 -0.00126 -0.00267
O34 0.01180 0.01889 -0.00427
O35 0.00592 -0.00931 -0.00516
O36 0.00294 -0.00258 0.00668
Mg1 0.00573 0.01429 0.01131
Mg2 0.00008 -0.00030 0.00149
Mg3 0.00413 0.00198 -0.00088
Mg4 0.00594 -0.00887 -0.00314
Mg5 0.00030 -0.00064 0.00013
Mg6 -0.00059 0.00586 -0.00056
Mg7 0.00482 0.00973 0.00061
Mg8 -0.01456 0.00323 -0.00624
Mg9 -0.00983 -0.01811 -0.00028
Ga1 0.00815 0.01407 0.00109
Ga2 0.00727 -0.01587 -0.00320
Ga3 0.00723 0.02424 0.02192
Ga4 -0.00056 0.00044 -0.00573
Ga5 -0.12912 -0.21270 -0.00413
Ga6 -0.02577 0.00708 -0.01604

Ga5 moved by -0.00750 -0.01299 0.00000
B1 -0.04035 -0.04761 0.01162
B2 -0.00220 -0.00138 0.00041
B3 0.01665 -0.00886 -0.01100
B4 0.00171 -0.00112 -0.00060
B5 -0.04220 0.03084 -0.00233
B6 0.00430 0.01081 0.00072
B7 -0.03690 0.01989 0.00021
B8 -0.00164 0.00286 -0.00452
B9 0.02629 -0.00743 -0.00862
B10 -0.00222 -0.00718 0.00054
B11 -0.03573 -0.04047 0.01075
B12 -0.00237 -0.00291 0.00420
O1 0.00084 0.00205 0.00037
O2 0.01764 0.00420 -0.00347
O3 0.02039 0.00031 -0.00516
O4 0.00140 0.00229 0.00577
O5 0.00251 -0.00156 -0.00173
O6 -0.00088 0.00890 0.00498
O7 0.01063 0.02694 -0.00118
O8 0.00127 0.00113 -0.00016
O9 0.00046 0.00340 -0.00003
O10 0.00610 -0.01335 -0.00284
O11 -0.01363 -0.05791 0.02405
O12 -0.00046 0.00097 0.00401
O13 0.00069 -0.00349 -0.00470
O14 -0.00803 0.00466 -0.00098
O15 -0.04145 -0.04148 -0.02644
O16 0.00118 -0.00033 -0.00456
O17 -0.00295 -0.00473 0.00595
O18 0.01397 0.00373 0.00009
O19 -0.00046 -0.01689 0.00025
O20 -0.00136 -0.00172 0.00217
O21 -0.00417 -0.00635 -0.00310
O22 0.00657 0.02005 -0.00086
O23 0.01442 -0.00094 -0.00023
O24 0.00341 -0.00090 0.00166
O25 0.00575 0.00495 0.00354
O26 -0.00376 -0.02421 -0.00210
O27 -0.00802 0.00473 -0.00077
O28 -0.00187 0.00252 0.00105
O29 0.00011 0.00476 -0.00596
O30 -0.00186 -0.01026 -0.00531
O31 -0.01229 -0.02122 0.00262
O32 -0.00313 -0.00530 0.00261
O33 -0.00150 0.00209 0.00104
O34 -0.01129 -0.02151 0.00389
O35 -0.00775 0.00714 0.00629
O36 0.00011 0.00220 -0.00548
Mg1 -0.00592 -0.01448 -0.01035
Mg2 -0.00052 -0.00028 -0.00326
Mg3 -0.00452 -0.00243 -0.00081
Mg4 -0.00535 0.00883 0.00439
Mg5 0.00028 0.00032 -0.00148
Mg6 0.00032 -0.00547 -0.00026
Mg7 -0.00492 -0.00904 0.00048
Mg8 0.01437 -0.00259 0.00809
Mg9 0.01010 0.01759 -0.00063
Ga1 -0.00891 -0.01414 0.00100
Ga2 -0.00799 0.01444 0.00414
Ga3 -0.00906 -0.02708 -0.02045
Ga4 0.00060 0.00030 0.00303
Ga5 0.12535 0.21497 0.00252
Ga6 0.02823 -0.00327 0.01693

Ga5 moved by 0.00561 0.00324 0.01353
B1 -0.01670 0.00233 -0.00921
B2 0.00174 -0.00005 0.00305
B3 -0.00580 0.02807 -0.00555
B4 -0.00372 0.00355 0.00510
B5 0.05240 -0.02408 -0.00057
B6 -0.00547 -0.00380 0.01864
B7 0.05472 -0.02342 -0.00591
B8 0.00469 -0.00181 0.00837
B9 -0.00961 0.01833 -0.00223
B10 0.00271 0.00309 0.00293
B11 -0.02145 -0.00471 -0.01397
B12 -0.00003 -0.00354 0.00508
O1 0.00011 0.00208 -0.00506
O2 0.00372 -0.00031 0.00881
O3 0.00558 -0.00049 0.00950
O4 -0.00410 0.00005 -0.01019
O5 0.00017 -0.00084 -0.00444
O6 -0.00113 -0.00901 0.00471
O7 0.00179 0.00124 0.00305
O8 -0.00113 -0.00178 -0.00344
O9 -0.00305 -0.00043 -0.00461
O10 -0.01145 0.01431 0.00628
O11 0.01080 -0.01476 0.02773
O12 0.00453 -0.00386 -0.00796
O13 0.00597 0.00483 -0.00654
O14 0.00446 -0.00808 0.00250
O15 0.05536 0.03350 0.04858
O16 0.00087 0.00440 -0.00587
O17 0.00380 -0.00334 -0.01205
O18 -0.01906 -0.00178 0.00255
O19 -0.01016 0.01747 0.00585
O20 0.00104 -0.00261 -0.00632
O21 -0.00203 0.00318 -0.01058
O22 0.00393 0.00173 0.00233
O23 -0.02061 -0.00291 0.00363
O24 -0.00012 0.00093 -0.00409
O25 -0.00510 -0.00139 -0.00938
O26 -0.00285 0.01589 0.02197
O27 0.00718 -0.00563 0.00381
O28 0.00046 0.00061 -0.00443
O29 0.00024 -0.00253 -0.00418
O30 0.01743 0.00380 0.02485
O31 -0.00803 0.01472 0.02457
O32 -0.00274 0.00240 -0.01047
O33 -0.00134 -0.00137 -0.00586
O34 0.00233 -0.00121 0.02308
O35 0.00195 -0.01107 0.00551
O36 0.00114 0.00126 -0.00628
Mg1 0.00293 0.01818 0.01368
Mg2 0.00241 0.00057 0.01150
Mg3 0.00168 -0.00036 0.00379
Mg4 -0.00555 -0.00494 0.00566
Mg5 -0.00167 0.00142 0.00998
Mg6 0.00095 0.00268 0.00582
Mg7 0.00387 0.00280 -0.01634
Mg8 0.00359 -0.00949 0.00915
Mg9 -0.00716 -0.00464 0.04418
Ga1 0.00579 0.00342 -0.02578
Ga2 -0.00814 -0.00792 0.00824
Ga3 0.00372 0.02889 0.02416
Ga4 -0.00124 -0.00381 0.01450
Ga5 -0.09904 -0.05688 -0.23264
Ga6 0.00441 -0.01292 0.01080

Ga5 moved by -0.00561 -0.00324 -0.01353
B1 0.01701 -0.00218 0.00905
B2 -0.00167 0.00028 -0.00253
B3 0.00602 -0.02747 0.00558
B4 0.00349 -0.00400 -0.00568
B5 -0.05229 0.02399 0.00099
B6 0.00524 0.00345 -0.01740
B7 -0.05489 0.02381 0.00589
B8 -0.00457 0.00136 -0.00882
B9 0.00940 -0.01905 0.00252
B10 -0.00285 -0.00299 -0.00184
B11 0.02123 0.00461 0.01413
B12 0.00040 0.00371 -0.00561
O1 0.00215 0.00021 0.00377
O2 -0.00640 0.00058 -0.00965
O3 -0.00341 -0.00029 -0.00859
O4 0.00259 0.00263 0.01189
O5 0.00092 -0.00169 0.00294
O6 0.00249 0.01122 -0.00535
O7 0.00097 0.00295 -0.00527
O8 -0.00029 -0.00099 0.00516
O9 0.00036 0.00282 0.00441
O10 0.01289 -0.01723 -0.00734
O11 -0.01363 0.01455 -0.02841
O12 -0.00160 0.00422 0.00997
O13 -0.00252 -0.00408 0.00674
O14 -0.00728 0.00745 -0.00381
O15 -0.04657 -0.03224 -0.04541
O16 -0.00306 -0.00172 0.00780
O17 -0.00317 0.00114 0.01059
O18 0.02039 0.00436 -0.00346
O19 0.00953 -0.01463 -0.00491
O20 -0.00215 -0.00030 0.00794
O21 0.00020 -0.00305 0.00874
O22 -0.00223 -0.00421 -0.00365
O23 0.01672 0.00219 -0.00488
O24 0.00315 -0.00023 0.00594
O25 0.00608 0.00327 0.00741
O26 -0.00374 -0.01692 -0.02653
O27 -0.00450 0.00267 -0.00497
O28 -0.00191 0.00253 0.00610
O29 -0.00189 -0.00135 0.00478
O30 -0.01548 -0.00082 -0.02624
O31 0.00839 -0.01122 -0.02534
O32 0.00105 -0.00519 0.01195
O33 -0.00123 0.00220 0.00425
O34 -0.00077 -0.00217 -0.02455
O35 -0.00387 0.00891 -0.00420
O36 0.00190 -0.00163 0.00743
Mg1 -0.00317 -0.01858 -0.01268
Mg2 -0.00281 -0.00116 -0.01327
Mg3 -0.00212 -0.00008 -0.00543
Mg4 0.00614 0.00501 -0.00436
Mg5 0.00221 -0.00170 -0.01131
Mg6 -0.00121 -0.00234 -0.00660
Mg7 -0.00385 -0.00218 0.01748
Mg8 -0.00369 0.01025 -0.00726
Mg9 0.00762 0.00431 -0.04609
Ga1 -0.00670 -0.00339 0.02788
Ga2 0.00740 0.00631 -0.00748
Ga3 -0.00547 -0.03143 -0.02287
Ga4 0.00128 0.00454 -0.01723
Ga5 0.09589 0.05443 0.23771
Ga6 -0.00208 0.01655 -0.01006

Ga6 moved by 0.01500 0.00000 0.00000
B1 0.05280 0.01309 0.00797
B2 0.06520 0.01197 0.01279
B3 -0.00919 0.00115 -0.00012
B4 0.00062 0.00070 0.00003
B5 -0.00274 0.05027 -0.00122
B6 0.00092 -0.02390 -0.00972
B7 0.00778 -0.00162 -0.00023
B8 0.00729 -0.00123 0.00000
B9 -0.00611 -0.02266 -0.00999
B10 -0.00347 0.04582 0.00249
B11 0.00020 0.00080 -0.00024
B12 -0.01057 0.00040 -0.00027
O1 0.04912 -0.02125 0.02961
O2 -0.00097 -0.00138 -0.00110
O3 -0.02231 0.00469 0.00304
O4 -0.00219 0.00171 0.00189
O5 -0.01515 -0.01903 -0.00203
O6 0.00342 -0.00140 -0.00379
O7 -0.00815 -0.01217 -0.00393
O8 0.00312 -0.00307 -0.00347
O9 -0.02818 0.00685 -0.00077
O10 -0.00135 -0.00019 0.00164
O11 0.01588 0.00093 0.00005
O12 0.00179 -0.00123 -0.00011
O13 -0.00468 0.00678 0.00390
O14 0.00096 0.00061 0.00387
O15 0.01415 -0.01099 -0.00173
O16 0.00398 0.00172 0.00042
O17 -0.00072 0.00901 -0.00175
O18 -0.00400 0.00024 0.00178
O19 0.04353 0.00540 -0.02521
O20 -0.00022 -0.00070 0.00175
O21 0.02216 -0.00656 -0.00392
O22 -0.00030 -0.00147 -0.00076
O23 -0.01084 -0.01436 -0.00015
O24 -0.00298 0.00273 -0.00250
O25 -0.00830 -0.01151 -0.00251
O26 -0.00700 0.00296 -0.00518
O27 0.02632 0.00081 0.00435
O28 -0.00270 0.00157 0.00038
O29 0.02402 -0.00511 -0.00559
O30 0.00171 0.00208 0.00113
O31 -0.00043 0.01219 -0.00035
O32 -0.00606 -0.00290 0.00368
O33 0.00885 -0.01037 -0.00377
O34 0.00704 -0.00169 -0.00216
O35 -0.00540 0.00782 0.00524
O36 0.00448 0.00138 0.00656
Mg1 0.00075 0.00146 0.00344
Mg2 -0.00570 0.01064 0.00409
Mg3 0.00087 0.00092 0.00244
Mg4 -0.00105 0.00009 -0.00055
Mg5 -0.00482 -0.01570 0.00833
Mg6 0.00054 -0.00114 -0.00241
Mg7 0.01698 -0.00257 -0.01320
Mg8 0.00087 -0.00084 -0.00111
Mg9 -0.00125 0.00017 -0.00158
Ga1 -0.00792 0.01410 0.00435
Ga2 0.01770 0.00092 -0.00069
Ga3 0.01512 -0.00327 0.00177
Ga4 0.02755 -0.00584 -0.01876
Ga5 -0.00890 -0.02616 0.01469
Ga6 -0.25206 0.00833 -0.00081

Ga6 moved by -0.01500 0.00000 0.00000
B1 -0.05323 -0.01302 -0.00857
B2 -0.06457 -0.01206 -0.01168
B3 0.00937 -0.00071 0.00019
B4 -0.00090 -0.00112 -0.00060
B5 0.00246 -0.05051 0.00151
B6 -0.00055 0.02368 0.01081
B7 -0.00750 0.00199 0.00027
B8 -0.00715 0.00076 -0.00043
B9 0.00558 0.02211 0.01031
B10 0.00330 -0.04585 -0.00132
B11 -0.00024 -0.00070 0.00034
B12 0.01095 -0.00020 -0.00037
O1 -0.04233 0.02139 -0.02685
O2 -0.00179 0.00166 0.00029
O3 0.02455 -0.00550 -0.00204
O4 0.00068 0.00099 -0.00015
O5 0.01615 0.01643 0.00046
O6 -0.00203 0.00362 0.00320
O7 0.01100 0.01657 0.00179
O8 -0.00452 0.00028 0.00522
O9 0.02556 -0.00440 0.00047
O10 0.00268 -0.00263 -0.00267
O11 -0.02127 -0.00002 -0.00274
O12 0.00121 0.00155 0.00208
O13 0.00796 -0.00618 -0.00381
O14 -0.00380 -0.00120 -0.00520
O15 -0.01212 0.00912 0.00113
O16 -0.00617 0.00097 0.00152
O17 0.00123 -0.01103 0.00033
O18 0.00526 0.00231 -0.00272
O19 -0.04212 -0.00051 0.02344
O20 -0.00091 -0.00221 -0.00010
O21 -0.02384 0.00603 0.00170
O22 0.00197 -0.00113 -0.00054
O23 0.00698 0.01371 -0.00099
O24 0.00599 -0.00201 0.00436
O25 0.00931 0.01340 0.00046
O26 0.00441 -0.00257 0.00449
O27 -0.02356 -0.00359 -0.00533
O28 0.00125 0.00157 0.00128
O29 -0.02757 -0.00033 0.00813
O30 0.00013 0.00025 -0.00193
O31 0.00126 -0.00889 -0.00029
O32 0.00434 0.00014 -0.00225
O33 -0.01143 0.01117 0.00215
O34 -0.00635 -0.00097 0.00162
O35 0.00344 -0.00981 -0.00393
O36 -0.00146 -0.00177 -0.00535
Mg1 -0.00092 -0.00164 -0.00233
Mg2 0.00513 -0.01122 -0.00585
Mg3 -0.00129 -0.00138 -0.00409
Mg4 0.00169 -0.00002 0.00180
Mg5 0.00540 0.01540 -0.00966
Mg6 -0.00077 0.00152 0.00159
Mg7 -0.01693 0.00326 0.01415
Mg8 -0.00102 0.00149 0.00299
Mg9 0.00149 -0.00061 0.00046
Ga1 0.00725 -0.01414 -0.00234
Ga2 -0.01848 -0.00244 0.00153
Ga3 -0.01709 0.00029 -0.00048
Ga4 -0.02761 0.00650 0.01632
Ga5 0.00930 0.02569 -0.01248
Ga6 0.25229 -0.00349 0.00070

Ga6 moved by 0.00750 0.01299 0.00000
B1 0.01563 -0.01327 0.00917
B2 0.02160 -0.01489 0.01144
B3 -0.00546 -0.00865 -0.00058
B4 -0.00070 0.00042 0.00002
B5 0.01952 0.06297 -0.01271
B6 -0.04421 0.02369 0.00165
B7 0.00487 0.00600 -0.00043
B8 0.00511 0.00546 0.00023
B9 -0.04170 0.01900 -0.00105
B10 0.01684 0.05170 -0.00643
B11 -0.00031 0.00112 -0.00024
B12 -0.00538 -0.00779 0.00018
O1 0.01233 0.02092 -0.00264
O2 -0.00227 -0.00143 0.00012
O3 -0.00675 0.00373 0.00159
O4 -0.00217 -0.00310 -0.00140
O5 -0.00985 -0.00216 -0.00506
O6 0.00079 0.00456 -0.00576
O7 -0.00681 0.00165 -0.00538
O8 -0.00020 0.00112 -0.00403
O9 -0.01204 0.00580 -0.00028
O10 -0.00058 -0.00680 -0.00345
O11 0.01197 0.02118 -0.00259
O12 0.00105 -0.00101 0.00104
O13 0.01704 0.00642 0.00120
O14 0.00080 0.00439 0.00014
O15 0.01096 -0.01975 0.00285
O16 0.00182 0.00303 0.00488
O17 0.00705 -0.01689 0.00002
O18 -0.00385 -0.00157 0.00294
O19 0.03419 0.02570 -0.02569
O20 0.00071 -0.00171 0.00131
O21 0.01301 0.05234 0.03218
O22 0.00040 -0.00063 -0.00158
O23 -0.02002 -0.02143 -0.00034
O24 -0.00004 -0.00066 -0.00042
O25 -0.01605 -0.01639 -0.00329
O26 -0.00271 -0.00088 -0.00202
O27 0.01817 0.01156 0.00168
O28 -0.00117 0.00272 -0.00066
O29 0.01109 0.01719 -0.00168
O30 0.00246 0.00041 0.00109
O31 0.00765 -0.01092 -0.00008
O32 -0.00585 -0.00479 0.00567
O33 0.00420 -0.01826 0.00013
O34 0.00436 0.00047 0.00379
O35 0.01312 0.00256 0.00380
O36 0.00509 0.00536 0.00241
Mg1 0.00133 0.00001 0.00246
Mg2 0.01093 0.01386 0.01321
Mg3 0.00129 -0.00025 0.00122
Mg4 -0.00012 0.00151 -0.00247
Mg5 -0.01087 0.00134 -0.00447
Mg6 -0.00086 -0.00085 0.00079
Mg7 0.01083 -0.01166 -0.00853
Mg8 -0.00105 -0.00082 0.00183
Mg9 -0.00079 0.00137 -0.00366
Ga1 0.01829 0.01948 0.01793
Ga2 0.00818 0.01391 0.00035
Ga3 0.00749 0.01340 0.00065
Ga4 0.01832 -0.02101 -0.01494
Ga5 -0.01717 -0.00081 -0.00394
Ga6 -0.11948 -0.21803 -0.00212

Ga6 moved by -0.00750 -0.01299 0.00000
B1 -0.01537 0.01360 -0.00940
B2 -0.02176 0.01463 -0.01083
B3 0.00560 0.00912 0.00066
B4 0.00044 -0.00088 -0.00058
B5 -0.01936 -0.06286 0.01251
B6 0.04414 -0.02395 -0.00054
B7 -0.00456 -0.00568 0.00048
B8 -0.00499 -0.00590 -0.00067
B9 0.04175 -0.01956 0.00138
B10 -0.01748 -0.05197 0.00800
B11 0.00025 -0.00098 0.00033
B12 0.00580 0.00798 -0.00082
O1 -0.01062 -0.01834 0.00088
O2 -0.00049 0.00169 -0.00092
O3 0.00890 -0.00450 -0.00064
O4 0.00067 0.00579 0.00312
O5 0.01086 -0.00018 0.00348
O6 0.00062 -0.00238 0.00516
O7 0.00967 0.00251 0.00324
O8 -0.00123 -0.00388 0.00579
O9 0.00950 -0.00339 0.00006
O10 0.00190 0.00400 0.00244
O11 -0.01454 -0.02140 0.00232
O12 0.00195 0.00134 0.00091
O13 -0.01367 -0.00569 -0.00100
O14 -0.00365 -0.00499 -0.00144
O15 -0.00887 0.01779 -0.00332
O16 -0.00403 -0.00035 -0.00293
O17 -0.00649 0.01479 -0.00147
O18 0.00509 0.00413 -0.00389
O19 -0.03132 -0.02034 0.02282
O20 -0.00185 -0.00120 0.00034
O21 -0.01603 -0.04901 -0.03095
O22 0.00127 -0.00198 0.00027
O23 0.01616 0.02081 -0.00077
O24 0.00307 0.00136 0.00230
O25 0.01708 0.01821 0.00122
O26 0.00010 0.00130 0.00130
O27 -0.01524 -0.01664 -0.00457
O28 -0.00029 0.00044 0.00233
O29 -0.01536 -0.02304 0.00468
O30 -0.00062 0.00191 -0.00188
O31 -0.00689 0.01434 -0.00052
O32 0.00415 0.00202 -0.00425
O33 -0.00678 0.01922 -0.00185
O34 -0.00363 -0.00312 -0.00436
O35 -0.01516 -0.00474 -0.00259
O36 -0.00206 -0.00575 -0.00122
Mg1 -0.00149 -0.00019 -0.00133
Mg2 -0.01139 -0.01439 -0.01477
Mg3 -0.00171 -0.00021 -0.00289
Mg4 0.00076 -0.00145 0.00371
Mg5 0.01156 -0.00154 0.00315
Mg6 0.00063 0.00122 -0.00160
Mg7 -0.01082 0.01228 0.00966
Mg8 0.00090 0.00146 0.00005
Mg9 0.00103 -0.00181 0.00257
Ga1 -0.01917 -0.01959 -0.01616
Ga2 -0.00886 -0.01568 0.00047
Ga3 -0.00956 -0.01616 0.00063
Ga4 -0.01836 0.02180 0.01230
Ga5 0.01742 0.00006 0.00621
Ga6 0.12240 0.21991 0.00339

Ga6 moved by 0.00561 0.00324 0.01353
B1 0.04433 0.01518 -0.00298
B2 0.05255 0.01623 0.00094
B3 -0.00382 -0.00096 0.01651
B4 -0.00028 0.00129 0.00397
B5 0.00285 -0.00713 -0.00837
B6 -0.03947 0.01907 -0.00638
B7 0.00400 0.00193 0.00301
B8 0.00232 0.00020 0.00329
B9 -0.04034 0.01381 -0.01053
B10 0.00368 -0.00676 -0.00839
B11 0.00015 -0.00059 0.00408
B12 -0.00370 -0.00269 0.01677
O1 0.04129 -0.02098 0.04857
O2 -0.00320 -0.00080 -0.00576
O3 -0.01750 0.00398 0.00759
O4 -0.00138 -0.00068 -0.00505
O5 -0.01389 -0.01678 0.00643
O6 -0.00174 -0.00031 -0.01171
O7 -0.01042 -0.00868 0.00444
O8 -0.00287 -0.00310 -0.01137
O9 -0.01949 0.00520 0.00310
O10 0.00054 -0.00491 -0.00745
O11 0.00930 -0.00096 0.01972
O12 0.00080 -0.00112 -0.00448
O13 0.01596 0.00065 0.00802
O14 0.00318 -0.00096 -0.00883
O15 0.00249 0.00387 0.00751
O16 0.00084 0.00594 -0.00771
O17 0.00565 -0.01428 0.00420
O18 -0.00096 0.00063 -0.00461
O19 -0.00764 -0.00123 0.02943
O20 -0.00002 -0.00068 -0.00405
O21 0.01060 0.04839 0.05179
O22 0.00109 -0.00138 -0.00609
O23 -0.00225 -0.00158 0.00350
O24 -0.00093 0.00126 -0.00601
O25 0.00052 0.00140 0.00371
O26 -0.00551 0.00126 -0.00844
O27 0.01749 0.00599 0.02031
O28 -0.00006 0.00043 -0.00508
O29 -0.00064 0.00238 0.01916
O30 0.00185 0.00299 -0.00490
O31 0.00481 -0.00588 0.00438
O32 -0.00144 -0.00055 -0.00406
O33 -0.00130 0.00314 0.00721
O34 0.00314 0.00231 -0.00931
O35 0.01265 0.00088 0.01178
O36 0.00601 -0.00008 -0.00708
Mg1 0.00319 0.00201 0.01140
Mg2 0.01042 0.01640 0.01315
Mg3 0.00309 0.00107 0.01055
Mg4 -0.00035 -0.00249 0.00939
Mg5 -0.00064 -0.01627 0.00965
Mg6 -0.00264 0.00155 0.00907
Mg7 -0.00582 0.00026 0.00334
Mg8 -0.00263 0.00111 0.01068
Mg9 -0.00052 -0.00282 0.00822
Ga1 0.01742 0.01918 0.01935
Ga2 0.00560 0.00374 -0.02613
Ga3 0.00597 0.00142 -0.02536
Ga4 -0.00651 -0.00028 0.00527
Ga5 -0.00270 -0.02608 0.01677
Ga6 -0.09311 -0.05410 -0.22613

Ga6 moved by -0.00561 -0.00324 -0.01353
B1 -0.04460 -0.01511 0.00278
B2 -0.05214 -0.01630 -0.00033
B3 0.00405 0.00146 -0.01670
B4 0.00002 -0.00173 -0.00457
B5 -0.00323 0.00655 0.00879
B6 0.03945 -0.01937 0.00738
B7 -0.00373 -0.00159 -0.00295
B8 -0.00215 -0.00063 -0.00374
B9 0.04033 -0.01430 0.01100
B10 -0.00378 0.00713 0.00950
B11 -0.00020 0.00071 -0.00395
B12 0.00398 0.00283 -0.01716
O1 -0.03433 0.02099 -0.04689
O2 0.00044 0.00109 0.00492
O3 0.01983 -0.00478 -0.00662
O4 -0.00013 0.00334 0.00679
O5 0.01485 0.01422 -0.00787
O6 0.00317 0.00254 0.01119
O7 0.01334 0.01303 -0.00671
O8 0.00145 0.00031 0.01302
O9 0.01681 -0.00276 -0.00337
O10 0.00079 0.00213 0.00642
O11 -0.01496 0.00209 -0.02234
O12 0.00218 0.00143 0.00648
O13 -0.01259 0.00007 -0.00784
O14 -0.00608 0.00036 0.00753
O15 -0.00054 -0.00568 -0.00809
O16 -0.00300 -0.00320 0.00963
O17 -0.00509 0.01218 -0.00563
O18 0.00222 0.00193 0.00365
O19 0.00701 0.00392 -0.02819
O20 -0.00112 -0.00222 0.00573
O21 -0.01349 -0.04410 -0.05116
O22 0.00059 -0.00122 0.00476
O23 -0.00156 0.00100 -0.00469
O24 0.00392 -0.00054 0.00789
O25 0.00042 0.00042 -0.00574
O26 0.00293 -0.00087 0.00773
O27 -0.01461 -0.01146 -0.02321
O28 -0.00140 0.00272 0.00678
O29 -0.00088 -0.00613 -0.01877
O30 -0.00001 -0.00067 0.00407
O31 -0.00406 0.00927 -0.00502
O32 -0.00028 -0.00222 0.00553
O33 -0.00120 -0.00241 -0.00887
O34 -0.00245 -0.00502 0.00878
O35 -0.01470 -0.00302 -0.01056
O36 -0.00290 -0.00029 0.00829
Mg1 -0.00338 -0.00215 -0.01028
Mg2 -0.01081 -0.01672 -0.01483
Mg3 -0.00347 -0.00157 -0.01221
Mg4 0.00102 0.00255 -0.00813
Mg5 0.00127 0.01589 -0.01103
Mg6 0.00241 -0.00115 -0.00989
Mg7 0.00579 0.00045 -0.00209
Mg8 0.00248 -0.00050 -0.00881
Mg9 0.00073 0.00239 -0.00935
Ga1 -0.01835 -0.01953 -0.01741
Ga2 -0.00638 -0.00535 0.02703
Ga3 -0.00795 -0.00431 0.02663
Ga4 0.00661 0.00090 -0.00814
Ga5 0.00304 0.02569 -0.01451
Ga6 0.09444 0.05726 0.22539
```

### The stretched cell

Its vectors, as rows in Å, are:

```
 8.1117   0.0006  -0.0004
 4.0557   7.0262  -0.0006
 4.0459   2.3354   9.8173
```

It returned this stress in GPa, positive in tension:

```
 1.9707  -0.0001   0.0003
-0.0001   1.9707  -0.0001
 0.0003  -0.0001   1.9607
```

So its pressure is -1.9675 GPa from the relaxed cell's 0.0001, at a volume +1.20% from it. The largest force left on an atom is 2.6 meV/Å. Its displaced cells returned these forces in eV/Å, with the shifts in Å:

```
at rest
B1 0.00005 0.00010 -0.00006
B2 -0.00002 -0.00001 0.00025
B3 0.00015 -0.00001 0.00005
B4 -0.00017 0.00001 -0.00035
B5 -0.00018 0.00010 0.00019
B6 -0.00002 -0.00027 0.00051
B7 0.00016 -0.00008 0.00008
B8 -0.00003 0.00000 -0.00029
B9 0.00003 -0.00009 0.00024
B10 -0.00013 -0.00002 0.00055
B11 0.00007 -0.00018 0.00013
B12 0.00014 0.00034 -0.00035
O1 0.00113 0.00107 -0.00064
O2 -0.00141 0.00017 -0.00040
O3 0.00107 -0.00042 0.00041
O4 -0.00074 0.00111 0.00085
O5 0.00049 -0.00107 -0.00069
O6 0.00060 0.00116 -0.00038
O7 0.00132 0.00201 -0.00111
O8 -0.00060 -0.00136 0.00090
O9 -0.00133 0.00119 -0.00009
O10 0.00073 -0.00123 -0.00054
O11 -0.00135 -0.00011 -0.00017
O12 0.00143 0.00011 0.00092
O13 0.00163 0.00037 0.00004
O14 -0.00138 -0.00024 -0.00061
O15 0.00103 -0.00096 -0.00032
O16 -0.00108 0.00110 0.00096
O17 0.00024 -0.00089 -0.00062
O18 0.00053 0.00128 -0.00050
O19 -0.00021 0.00115 0.00040
O20 -0.00046 -0.00143 0.00086
O21 -0.00085 0.00009 -0.00080
O22 0.00081 -0.00106 -0.00068
O23 -0.00190 -0.00039 -0.00052
O24 0.00144 0.00028 0.00087
O25 0.00048 0.00088 -0.00098
O26 -0.00129 0.00023 -0.00034
O27 0.00135 -0.00149 -0.00057
O28 -0.00078 0.00140 0.00086
O29 -0.00077 -0.00186 0.00030
O30 0.00079 0.00121 -0.00048
O31 0.00036 0.00158 -0.00035
O32 -0.00073 -0.00139 0.00078
O33 -0.00119 0.00044 -0.00074
O34 0.00041 -0.00116 -0.00031
O35 -0.00104 -0.00104 0.00062
O36 0.00153 -0.00023 0.00060
Mg1 -0.00008 -0.00013 0.00056
Mg2 -0.00021 -0.00031 -0.00089
Mg3 -0.00022 -0.00019 -0.00086
Mg4 0.00033 0.00000 0.00062
Mg5 0.00029 -0.00017 -0.00067
Mg6 -0.00014 0.00023 -0.00042
Mg7 0.00000 0.00032 0.00059
Mg8 -0.00005 0.00029 0.00095
Mg9 0.00012 -0.00017 -0.00061
Ga1 -0.00044 0.00000 0.00101
Ga2 -0.00040 -0.00084 0.00046
Ga3 -0.00092 -0.00139 0.00057
Ga4 0.00000 0.00034 -0.00135
Ga5 0.00018 -0.00026 0.00115
Ga6 0.00120 0.00186 0.00043

B1 moved by 0.01500 0.00000 0.00000
B1 -0.76516 0.01948 0.02110
B2 0.01293 0.00780 -0.00772
B3 0.01137 -0.00676 -0.00950
B4 -0.00003 -0.00174 -0.00244
B5 0.01776 0.00274 0.00016
B6 -0.01076 0.00606 0.00945
B7 -0.00697 -0.00756 0.01062
B8 -0.00138 0.00080 -0.00085
B9 0.01547 -0.00177 0.00035
B10 0.00130 -0.01091 -0.00091
B11 0.00055 0.00903 -0.00052
B12 0.00112 0.00137 0.00150
O1 -0.00690 -0.00149 -0.00184
O2 -0.00151 -0.00125 -0.00162
O3 0.31619 -0.13180 0.00230
O4 -0.00008 0.00071 -0.00034
O5 -0.00998 -0.00106 0.01166
O6 0.00090 0.00863 0.00714
O7 0.09109 0.01114 -0.01546
O8 -0.00094 -0.00151 0.00059
O9 -0.00141 -0.00484 0.00874
O10 0.00160 0.00229 -0.00097
O11 0.29831 0.10983 -0.00291
O12 0.00166 0.00088 0.00349
O13 0.01797 0.00099 0.00435
O14 -0.00831 0.00184 -0.00036
O15 -0.01019 -0.00709 -0.00265
O16 -0.00184 0.00025 0.00091
O17 0.00202 -0.00433 -0.00099
O18 -0.00190 0.00499 -0.00905
O19 -0.01690 -0.00143 0.00228
O20 -0.00135 -0.00107 0.00188
O21 -0.00281 -0.00683 -0.01201
O22 0.00091 -0.00863 -0.00729
O23 -0.01394 0.00229 -0.00298
O24 0.00129 0.00011 0.00107
O25 0.00082 0.00280 -0.00131
O26 0.01303 -0.00020 0.00018
O27 -0.00627 0.00834 0.00057
O28 -0.00083 0.00272 0.00340
O29 0.00205 0.00738 -0.00888
O30 -0.00018 -0.00313 0.00042
O31 0.01117 0.00516 -0.00539
O32 0.00077 -0.00148 0.00122
O33 -0.00305 0.00524 0.00044
O34 -0.00716 -0.00220 0.01262
O35 -0.00736 -0.00795 0.00149
O36 0.00148 -0.00093 -0.00103
Mg1 -0.00643 -0.00031 0.00049
Mg2 0.00427 -0.00176 -0.00129
Mg3 -0.00056 -0.00253 -0.00302
Mg4 0.00493 0.00134 0.00001
Mg5 0.00135 0.00056 -0.00109
Mg6 0.00199 0.00104 0.00196
Mg7 0.03696 0.00750 0.01873
Mg8 0.00053 -0.00044 0.00052
Mg9 -0.00202 0.00135 -0.00256
Ga1 -0.00606 -0.02344 0.00233
Ga2 -0.00003 -0.05108 -0.03067
Ga3 -0.00515 0.01932 0.00274
Ga4 -0.01083 0.00200 -0.00308
Ga5 -0.00694 0.05014 -0.02653
Ga6 0.05338 -0.01061 0.03055

B1 moved by -0.01500 0.00000 0.00000
B1 0.76462 -0.06093 -0.02127
B2 -0.01300 -0.00781 0.00830
B3 -0.01107 0.00672 0.00953
B4 -0.00032 0.00177 0.00175
B5 -0.01809 -0.00239 0.00022
B6 0.01068 -0.00658 -0.00845
B7 0.00731 0.00742 -0.01044
B8 0.00133 -0.00080 0.00027
B9 -0.01542 0.00163 0.00014
B10 -0.00167 0.01082 0.00195
B11 -0.00028 -0.00943 0.00083
B12 -0.00084 -0.00071 -0.00220
O1 0.00915 0.00362 0.00053
O2 -0.00136 0.00154 0.00067
O3 -0.34206 0.15187 -0.00047
O4 -0.00140 0.00150 0.00205
O5 0.01093 -0.00114 -0.01300
O6 0.00039 -0.00624 -0.00788
O7 -0.08823 -0.00410 0.01337
O8 -0.00026 -0.00121 0.00120
O9 -0.00131 0.00729 -0.00898
O10 -0.00013 -0.00475 -0.00011
O11 -0.27274 -0.09293 0.00145
O12 0.00121 -0.00066 -0.00163
O13 -0.01473 -0.00024 -0.00432
O14 0.00556 -0.00232 -0.00083
O15 0.01223 0.00515 0.00201
O16 -0.00033 0.00195 0.00100
O17 -0.00154 0.00257 -0.00025
O18 0.00295 -0.00248 0.00806
O19 0.01659 0.00361 -0.00150
O20 0.00043 -0.00180 -0.00016
O21 0.00112 0.00699 0.01043
O22 0.00063 0.00659 0.00595
O23 0.01012 -0.00312 0.00194
O24 0.00160 0.00046 0.00066
O25 0.00019 -0.00110 -0.00051
O26 -0.01559 0.00066 -0.00083
O27 0.00896 -0.01124 -0.00170
O28 -0.00074 0.00008 -0.00168
O29 -0.00352 -0.01100 0.00946
O30 0.00173 0.00555 -0.00136
O31 -0.01044 -0.00214 0.00468
O32 -0.00223 -0.00130 0.00034
O33 0.00071 -0.00436 -0.00193
O34 0.00798 -0.00014 -0.01325
O35 0.00530 0.00595 -0.00028
O36 0.00157 0.00047 0.00223
Mg1 0.00628 0.00003 0.00072
Mg2 -0.00469 0.00117 -0.00050
Mg3 0.00009 0.00214 0.00132
Mg4 -0.00427 -0.00131 0.00123
Mg5 -0.00078 -0.00090 -0.00025
Mg6 -0.00226 -0.00058 -0.00282
Mg7 -0.03748 -0.00685 -0.01793
Mg8 -0.00063 0.00102 0.00138
Mg9 0.00227 -0.00168 0.00133
Ga1 0.00475 0.02337 -0.00031
Ga2 -0.00097 0.04974 0.03183
Ga3 0.00372 -0.02216 -0.00163
Ga4 0.01085 -0.00133 0.00030
Ga5 0.00745 -0.05035 0.02863
Ga6 -0.05035 0.01439 -0.02925

B1 moved by 0.00750 0.01299 0.00000
B1 -0.36397 -0.59307 0.00317
B2 0.00896 -0.00477 0.00200
B3 0.00205 -0.01229 -0.01008
B4 -0.00146 -0.00098 0.00007
B5 0.00893 0.01554 -0.00027
B6 0.00007 0.01327 0.00818
B7 -0.00973 0.00558 0.00039
B8 -0.00043 0.00144 -0.00218
B9 0.00919 0.01513 0.00081
B10 -0.01086 -0.00336 -0.00868
B11 0.01170 0.00807 0.00875
B12 0.00151 -0.00012 0.00151
O1 -0.00315 0.00216 -0.00170
O2 -0.00434 -0.00742 -0.01236
O3 0.04153 0.07652 0.01003
O4 -0.00066 0.00082 0.00145
O5 -0.00070 0.00005 -0.00099
O6 0.00892 0.01424 -0.00206
O7 0.05030 0.27387 -0.00065
O8 -0.00093 -0.00082 -0.00156
O9 -0.00759 0.00798 0.00813
O10 0.00435 -0.00479 -0.00137
O11 0.23909 0.17942 -0.01532
O12 0.00204 0.00071 0.00232
O13 0.00625 -0.00193 -0.00792
O14 -0.00352 0.00287 0.00011
O15 -0.00838 -0.01668 -0.00408
O16 -0.00181 0.00024 0.00046
O17 -0.00146 -0.00864 0.00043
O18 0.00295 0.00146 -0.00017
O19 -0.01148 -0.00817 0.00244
O20 -0.00042 -0.00153 0.00101
O21 -0.00557 -0.00689 -0.01180
O22 -0.00463 0.00030 -0.00989
O23 -0.00415 -0.01407 0.00151
O24 0.00176 -0.00080 0.00101
O25 0.00475 -0.00513 0.00994
O26 0.00752 -0.00426 0.00853
O27 0.00640 0.00489 0.00229
O28 -0.00002 0.00274 0.00056
O29 0.00642 0.01002 -0.00027
O30 -0.00463 -0.00490 0.00013
O31 0.00478 -0.01153 -0.00249
O32 -0.00029 -0.00202 0.00295
O33 0.00306 -0.00066 -0.00056
O34 -0.00614 -0.00076 0.01134
O35 -0.01465 -0.00652 0.00074
O36 0.00029 0.00034 -0.00161
Mg1 -0.00310 -0.00651 0.00092
Mg2 0.00291 0.00275 -0.00074
Mg3 -0.00256 -0.00109 0.00091
Mg4 0.00199 0.00486 0.00066
Mg5 -0.00002 0.00126 -0.00067
Mg6 0.00194 -0.00154 0.00153
Mg7 0.01442 -0.01043 0.00230
Mg8 0.00076 0.00075 0.00106
Mg9 0.00049 0.00219 -0.00404
Ga1 -0.04514 0.02149 0.02918
Ga2 -0.02063 0.00816 0.00141
Ga3 0.03441 0.03653 -0.02730
Ga4 -0.00537 -0.00833 -0.00128
Ga5 0.01927 0.05836 -0.02827
Ga6 0.03875 -0.02406 0.03008

B1 moved by -0.00750 -0.01299 0.00000
B1 0.33109 0.61537 -0.00084
B2 -0.00898 0.00490 -0.00154
B3 -0.00175 0.01226 0.01020
B4 0.00111 0.00100 -0.00077
B5 -0.00917 -0.01540 0.00065
B6 -0.00012 -0.01380 -0.00709
B7 0.00998 -0.00583 -0.00017
B8 0.00038 -0.00144 0.00161
B9 -0.00914 -0.01533 -0.00033
B10 0.01064 0.00335 0.00976
B11 -0.01158 -0.00846 -0.00856
B12 -0.00123 0.00080 -0.00222
O1 0.00538 -0.00006 0.00040
O2 0.00149 0.00778 0.01153
O3 -0.03589 -0.07945 -0.00940
O4 -0.00080 0.00139 0.00024
O5 0.00157 -0.00223 -0.00023
O6 -0.00774 -0.01196 0.00136
O7 -0.04623 -0.30160 -0.00265
O8 -0.00027 -0.00191 0.00337
O9 0.00496 -0.00572 -0.00833
O10 -0.00289 0.00235 0.00030
O11 -0.21440 -0.16751 0.01388
O12 0.00083 -0.00049 -0.00046
O13 -0.00288 0.00271 0.00799
O14 0.00075 -0.00337 -0.00132
O15 0.01035 0.01483 0.00344
O16 -0.00036 0.00196 0.00147
O17 0.00196 0.00689 -0.00170
O18 -0.00191 0.00113 -0.00092
O19 0.01111 0.01047 -0.00165
O20 -0.00050 -0.00134 0.00069
O21 0.00384 0.00708 0.01020
O22 0.00626 -0.00249 0.00857
O23 0.00032 0.01330 -0.00256
O24 0.00112 0.00137 0.00071
O25 -0.00381 0.00690 -0.01188
O26 -0.01000 0.00475 -0.00921
O27 -0.00378 -0.00781 -0.00343
O28 -0.00154 0.00005 0.00117
O29 -0.00796 -0.01374 0.00083
O30 0.00622 0.00732 -0.00106
O31 -0.00399 0.01466 0.00176
O32 -0.00116 -0.00076 -0.00138
O33 -0.00543 0.00155 -0.00093
O34 0.00696 -0.00155 -0.01200
O35 0.01268 0.00446 0.00048
O36 0.00277 -0.00081 0.00281
Mg1 0.00294 0.00626 0.00028
Mg2 -0.00330 -0.00340 -0.00106
Mg3 0.00212 0.00070 -0.00264
Mg4 -0.00130 -0.00489 0.00058
Mg5 0.00059 -0.00158 -0.00067
Mg6 -0.00222 0.00203 -0.00236
Mg7 -0.01436 0.01134 -0.00115
Mg8 -0.00088 -0.00017 0.00083
Mg9 -0.00025 -0.00253 0.00281
Ga1 0.04446 -0.02181 -0.02736
Ga2 0.01958 -0.01023 -0.00052
Ga3 -0.03653 -0.03987 0.02892
Ga4 0.00536 0.00901 -0.00152
Ga5 -0.01844 -0.05824 0.03005
Ga6 -0.03606 0.02776 -0.02902

B1 moved by 0.00558 0.00322 0.01354
B1 -0.25988 -0.14922 -0.21946
B2 -0.00093 0.00546 -0.00096
B3 -0.00186 -0.00864 -0.00417
B4 -0.00193 0.00009 0.00088
B5 0.00601 0.00444 -0.00048
B6 0.00542 0.00824 0.00487
B7 0.00144 -0.00277 0.00274
B8 -0.00044 -0.00105 0.00063
B9 0.00572 0.00360 -0.00016
B10 -0.00392 -0.01238 -0.00230
B11 0.00222 0.01073 0.00241
B12 0.00216 0.00142 0.00226
O1 -0.00032 0.00035 -0.00056
O2 -0.00078 -0.00294 -0.00178
O3 0.08953 -0.00141 0.07505
O4 -0.00093 0.00191 -0.00093
O5 -0.00253 -0.00304 0.00482
O6 0.00675 0.00508 -0.00069
O7 0.02177 0.08053 0.06709
O8 -0.00139 -0.00210 -0.00150
O9 0.00170 0.00175 0.00317
O10 0.00109 -0.00055 -0.00083
O11 0.12869 0.05433 0.06566
O12 0.00271 0.00033 0.00026
O13 0.00506 -0.00468 -0.00252
O14 -0.00218 0.00141 -0.00068
O15 -0.00434 -0.00726 -0.00188
O16 -0.00174 0.00063 -0.00072
O17 -0.00107 -0.00523 0.00026
O18 -0.00103 0.00227 -0.00184
O19 -0.00566 -0.00156 0.00140
O20 -0.00052 -0.00160 -0.00045
O21 -0.00473 -0.00223 -0.00382
O22 -0.00279 -0.00663 -0.00736
O23 -0.00528 -0.00302 -0.00055
O24 0.00160 0.00022 -0.00057
O25 0.00395 0.00096 0.00444
O26 0.00303 0.00286 0.00074
O27 0.00139 0.00222 0.00217
O28 0.00048 0.00131 -0.00129
O29 -0.00143 0.00810 -0.00369
O30 -0.00110 -0.00256 -0.00011
O31 0.00373 -0.00091 -0.00033
O32 -0.00006 -0.00028 -0.00122
O33 -0.00116 0.00314 0.00034
O34 -0.00296 0.00012 0.00763
O35 -0.00623 -0.00415 0.00258
O36 -0.00008 -0.00080 -0.00318
Mg1 -0.00232 -0.00184 0.01187
Mg2 0.00167 0.00013 0.00051
Mg3 -0.00106 0.00032 0.00187
Mg4 0.00198 0.00151 0.00204
Mg5 0.00058 0.00042 0.00075
Mg6 0.00211 -0.00049 0.00352
Mg7 0.01977 -0.00282 0.00278
Mg8 0.00033 0.00027 0.00307
Mg9 -0.00134 0.00004 0.00084
Ga1 -0.01430 0.01000 0.00491
Ga2 -0.01429 -0.00504 -0.01141
Ga3 0.00839 0.00524 -0.01310
Ga4 -0.00438 -0.00168 0.01567
Ga5 -0.00480 0.01975 -0.01653
Ga6 0.03046 -0.00229 0.00785

B1 moved by -0.00558 -0.00322 -0.01354
B1 0.25339 0.14815 0.21954
B2 0.00088 -0.00536 0.00137
B3 0.00217 0.00875 0.00436
B4 0.00156 -0.00004 -0.00155
B5 -0.00634 -0.00420 0.00085
B6 -0.00519 -0.00857 -0.00388
B7 -0.00119 0.00264 -0.00250
B8 0.00037 0.00106 -0.00120
B9 -0.00567 -0.00377 0.00063
B10 0.00357 0.01199 0.00329
B11 -0.00204 -0.01141 -0.00211
B12 -0.00184 -0.00077 -0.00295
O1 0.00256 0.00176 -0.00068
O2 -0.00214 0.00336 0.00088
O3 -0.08540 -0.00004 -0.07303
O4 -0.00054 0.00029 0.00263
O5 0.00347 0.00086 -0.00606
O6 -0.00562 -0.00276 -0.00014
O7 -0.01881 -0.07694 -0.06806
O8 0.00016 -0.00062 0.00332
O9 -0.00426 0.00064 -0.00325
O10 0.00039 -0.00193 -0.00031
O11 -0.12719 -0.05217 -0.06845
O12 0.00016 -0.00011 0.00159
O13 -0.00183 0.00519 0.00253
O14 -0.00056 -0.00193 -0.00058
O15 0.00639 0.00537 0.00125
O16 -0.00045 0.00159 0.00260
O17 0.00149 0.00335 -0.00142
O18 0.00211 0.00025 0.00079
O19 0.00530 0.00384 -0.00058
O20 -0.00039 -0.00129 0.00212
O21 0.00290 0.00240 0.00225
O22 0.00447 0.00470 0.00606
O23 0.00149 0.00221 -0.00050
O24 0.00129 0.00034 0.00229
O25 -0.00288 0.00083 -0.00625
O26 -0.00562 -0.00248 -0.00149
O27 0.00137 -0.00521 -0.00328
O28 -0.00202 0.00148 0.00299
O29 -0.00022 -0.01154 0.00422
O30 0.00271 0.00508 -0.00091
O31 -0.00299 0.00415 -0.00036
O32 -0.00138 -0.00249 0.00278
O33 -0.00123 -0.00217 -0.00175
O34 0.00383 -0.00246 -0.00841
O35 0.00412 0.00205 -0.00136
O36 0.00312 0.00034 0.00436
Mg1 0.00223 0.00161 -0.01093
Mg2 -0.00206 -0.00074 -0.00234
Mg3 0.00062 -0.00072 -0.00357
Mg4 -0.00133 -0.00153 -0.00075
Mg5 0.00002 -0.00074 -0.00212
Mg6 -0.00242 0.00101 -0.00437
Mg7 -0.02004 0.00357 -0.00140
Mg8 -0.00047 0.00031 -0.00112
Mg9 0.00160 -0.00040 -0.00202
Ga1 0.01332 -0.00997 -0.00251
Ga2 0.01321 0.00326 0.01187
Ga3 -0.00997 -0.00789 0.01385
Ga4 0.00422 0.00228 -0.01804
Ga5 0.00522 -0.02053 0.01914
Ga6 -0.02765 0.00605 -0.00735

B2 moved by 0.01500 0.00000 0.00000
B1 0.01303 0.00298 -0.00712
B2 -0.71710 -0.02475 -0.01788
B3 0.00101 0.00104 0.00247
B4 -0.00048 0.01056 -0.00032
B5 -0.00073 -0.01423 -0.00119
B6 0.01866 -0.00395 0.00029
B7 -0.00113 0.00082 -0.00017
B8 -0.00668 -0.00815 0.00861
B9 -0.00693 0.00810 0.00920
B10 0.01602 0.00269 0.00060
B11 0.00002 -0.00087 -0.00124
B12 0.01291 -0.00289 -0.00961
O1 0.29747 0.12242 0.00087
O2 -0.00060 0.00072 0.00163
O3 -0.00129 -0.00566 0.00835
O4 0.00029 0.00521 0.00009
O5 0.08899 0.01092 -0.00927
O6 0.00004 0.00108 -0.00101
O7 -0.00719 0.00462 0.00828
O8 -0.00223 0.00346 0.01053
O9 0.24975 -0.10146 0.01932
O10 0.00162 -0.00224 -0.00308
O11 -0.00906 -0.00194 -0.00152
O12 0.00309 -0.00161 0.00030
O13 -0.00825 -0.00881 0.00170
O14 -0.00167 -0.00097 -0.00316
O15 -0.00093 0.00396 0.00095
O16 -0.00619 -0.00151 0.00919
O17 0.00461 0.00413 -0.00079
O18 0.00177 0.00139 -0.00085
O19 0.00203 0.01602 -0.01059
O20 -0.00166 -0.00581 0.00125
O21 -0.01574 0.01331 0.00024
O22 0.00060 -0.00006 0.00109
O23 -0.00006 0.00238 0.00008
O24 0.01217 0.00017 -0.00125
O25 -0.01241 0.00635 -0.00237
O26 -0.00171 -0.00001 -0.00077
O27 -0.00340 -0.00916 -0.01172
O28 0.00002 -0.00781 -0.00810
O29 -0.02049 -0.00302 0.00515
O30 -0.00026 0.00108 -0.00059
O31 0.00106 -0.00268 -0.00010
O32 -0.00424 0.00372 -0.01013
O33 -0.01036 -0.00123 -0.00099
O34 -0.00054 -0.00169 -0.00102
O35 0.01450 -0.00222 0.00013
O36 -0.00593 0.00078 0.00019
Mg1 -0.00056 -0.00301 -0.00090
Mg2 -0.00278 -0.01956 -0.00371
Mg3 -0.00753 -0.00001 -0.00081
Mg4 -0.00180 0.00132 0.00012
Mg5 -0.00314 0.02796 -0.01676
Mg6 0.00079 -0.00062 -0.00001
Mg7 -0.00732 0.00047 0.00169
Mg8 0.00219 0.00120 0.00465
Mg9 0.00458 0.00049 0.00002
Ga1 0.00671 -0.00198 0.00166
Ga2 -0.00207 0.02262 -0.00234
Ga3 -0.00718 -0.04657 -0.03083
Ga4 0.05854 0.01222 0.02597
Ga5 0.00248 0.00089 0.00179
Ga6 0.06467 -0.01061 0.03383

B2 moved by -0.01500 0.00000 0.00000
B1 -0.01291 -0.00278 0.00694
B2 0.72475 0.06474 0.01687
B3 -0.00072 -0.00107 -0.00239
B4 0.00003 -0.01052 -0.00043
B5 0.00049 0.01452 0.00161
B6 -0.01875 0.00343 0.00073
B7 0.00145 -0.00097 0.00033
B8 0.00663 0.00816 -0.00920
B9 0.00700 -0.00828 -0.00871
B10 -0.01627 -0.00284 0.00049
B11 0.00012 0.00050 0.00150
B12 -0.01267 0.00357 0.00895
O1 -0.32536 -0.13939 -0.00235
O2 -0.00224 -0.00037 -0.00245
O3 0.00350 0.00473 -0.00752
O4 -0.00178 -0.00301 0.00160
O5 -0.08830 -0.01700 0.00799
O6 0.00117 0.00124 0.00026
O7 0.00982 -0.00056 -0.01049
O8 0.00100 -0.00623 -0.00878
O9 -0.22955 0.08754 -0.01776
O10 -0.00016 -0.00022 0.00199
O11 0.00639 0.00171 0.00121
O12 -0.00021 0.00186 0.00164
O13 0.01151 0.00950 -0.00160
O14 -0.00109 0.00048 0.00194
O15 0.00296 -0.00587 -0.00158
O16 0.00405 0.00372 -0.00729
O17 -0.00414 -0.00586 -0.00042
O18 -0.00071 0.00115 -0.00015
O19 -0.00253 -0.01384 0.01143
O20 0.00077 0.00295 0.00045
O21 0.01415 -0.01323 -0.00182
O22 0.00102 -0.00206 -0.00246
O23 -0.00379 -0.00310 -0.00124
O24 -0.00931 0.00039 0.00296
O25 0.01339 -0.00464 0.00041
O26 -0.00087 0.00046 0.00010
O27 0.00609 0.00619 0.01054
O28 -0.00151 0.01055 0.00982
O29 0.01895 -0.00060 -0.00455
O30 0.00185 0.00134 -0.00037
O31 -0.00033 0.00582 -0.00060
O32 0.00280 -0.00650 0.01176
O33 0.00802 0.00223 -0.00046
O34 0.00136 -0.00062 0.00041
O35 -0.01658 0.00014 0.00118
O36 0.00899 -0.00125 0.00099
Mg1 0.00042 0.00275 0.00201
Mg2 0.00261 0.01903 0.00196
Mg3 0.00710 -0.00037 -0.00098
Mg4 0.00247 -0.00134 0.00113
Mg5 0.00368 -0.02847 0.01553
Mg6 -0.00106 0.00110 -0.00082
Mg7 0.00731 0.00018 -0.00043
Mg8 -0.00231 -0.00061 -0.00273
Mg9 -0.00434 -0.00085 -0.00124
Ga1 -0.00758 0.00193 0.00036
Ga2 0.00083 -0.02425 0.00326
Ga3 0.00544 0.04356 0.03180
Ga4 -0.05783 -0.01167 -0.02821
Ga5 -0.00212 -0.00140 0.00049
Ga6 -0.06312 0.01424 -0.03359

B2 moved by 0.00750 0.01299 0.00000
B1 0.01330 -0.00725 0.00093
B2 -0.38228 -0.70708 -0.00288
B3 0.00085 -0.00066 0.00169
B4 0.00895 0.00760 0.00989
B5 -0.01071 -0.00443 -0.00857
B6 0.01235 0.01140 -0.00017
B7 -0.00021 0.00138 -0.00230
B8 -0.00732 0.00453 0.00005
B9 0.00365 0.01403 0.00770
B10 0.00318 0.01691 0.00112
B11 -0.00141 -0.00072 0.00051
B12 0.00487 -0.00737 -0.00970
O1 0.25155 0.19840 -0.00956
O2 -0.00007 0.00029 0.00190
O3 -0.01129 0.00923 0.01254
O4 0.00213 -0.00182 0.00027
O5 0.05132 0.36964 0.00010
O6 0.00036 0.00224 -0.00255
O7 -0.00062 0.00529 -0.00114
O8 0.00409 0.00733 0.00390
O9 0.03169 0.08837 0.01325
O10 0.00050 -0.00196 -0.00025
O11 -0.00735 0.00046 -0.00163
O12 0.00120 -0.00508 -0.00834
O13 -0.01589 -0.00170 -0.00245
O14 -0.00220 0.00018 -0.00264
O15 0.00460 -0.00160 -0.00042
O16 -0.00532 0.00008 0.00889
O17 0.00187 -0.01006 -0.00107
O18 0.00100 0.00074 0.00159
O19 0.00860 0.01692 -0.00231
O20 -0.00488 -0.00636 0.00053
O21 -0.00594 0.01070 0.00102
O22 0.00131 0.00005 -0.00041
O23 0.00280 -0.00749 0.01057
O24 0.00779 -0.00299 0.00773
O25 -0.00082 -0.00718 -0.00033
O26 -0.00131 -0.00090 0.00025
O27 -0.00601 -0.00953 -0.01159
O28 -0.00672 0.00499 -0.00728
O29 -0.00903 -0.01010 0.00218
O30 0.00081 0.00065 -0.00044
O31 -0.00207 -0.00644 0.00109
O32 0.00044 -0.00181 0.00230
O33 -0.00650 -0.01739 -0.00339
O34 -0.00005 -0.00195 -0.00074
O35 0.00296 -0.00647 -0.00809
O36 -0.00202 0.00218 0.00092
Mg1 -0.00233 -0.00151 0.00126
Mg2 -0.02787 0.00904 0.01493
Mg3 -0.00401 -0.00576 -0.00115
Mg4 0.00066 0.00232 -0.00207
Mg5 0.01258 0.03432 -0.01759
Mg6 0.00119 0.00031 -0.00052
Mg7 -0.00465 -0.00593 0.00055
Mg8 0.00192 -0.00136 0.00264
Mg9 0.00122 0.00388 -0.00064
Ga1 0.00563 0.00520 0.00077
Ga2 0.04327 0.04830 -0.03468
Ga3 -0.02254 0.00678 0.00034
Ga4 0.01867 -0.01821 -0.00102
Ga5 0.00060 0.00215 0.00113
Ga6 0.04340 -0.02481 0.03340

B2 moved by -0.00750 -0.01299 0.00000
B1 -0.01319 0.00734 -0.00101
B2 0.41592 0.68099 0.00378
B3 -0.00056 0.00063 -0.00160
B4 -0.00927 -0.00759 -0.01053
B5 0.01035 0.00464 0.00898
B6 -0.01240 -0.01193 0.00118
B7 0.00054 -0.00154 0.00244
B8 0.00736 -0.00444 -0.00067
B9 -0.00363 -0.01423 -0.00729
B10 -0.00354 -0.01687 -0.00003
B11 0.00156 0.00036 -0.00025
B12 -0.00460 0.00806 0.00897
O1 -0.27992 -0.20994 0.00822
O2 -0.00277 0.00005 -0.00272
O3 0.01336 -0.00994 -0.01168
O4 -0.00362 0.00399 0.00141
O5 -0.05087 -0.33416 -0.00148
O6 0.00086 0.00008 0.00178
O7 0.00332 -0.00126 -0.00118
O8 -0.00529 -0.01004 -0.00212
O9 -0.03653 -0.08434 -0.01358
O10 0.00095 -0.00050 -0.00083
O11 0.00467 -0.00067 0.00131
O12 0.00166 0.00529 0.01017
O13 0.01905 0.00246 0.00252
O14 -0.00056 -0.00066 0.00143
O15 -0.00257 -0.00030 -0.00022
O16 0.00318 0.00209 -0.00697
O17 -0.00146 0.00834 -0.00013
O18 0.00006 0.00181 -0.00258
O19 -0.00901 -0.01465 0.00317
O20 0.00396 0.00350 0.00116
O21 0.00433 -0.01053 -0.00259
O22 0.00030 -0.00217 -0.00095
O23 -0.00659 0.00671 -0.01164
O24 -0.00501 0.00352 -0.00601
O25 0.00184 0.00883 -0.00161
O26 -0.00127 0.00136 -0.00092
O27 0.00873 0.00652 0.01043
O28 0.00512 -0.00209 0.00899
O29 0.00748 0.00637 -0.00158
O30 0.00077 0.00178 -0.00050
O31 0.00279 0.00960 -0.00177
O32 -0.00187 -0.00103 -0.00059
O33 0.00426 0.01831 0.00193
O34 0.00087 -0.00037 0.00011
O35 -0.00513 0.00438 0.00939
O36 0.00507 -0.00264 0.00028
Mg1 0.00216 0.00124 -0.00012
Mg2 0.02732 -0.00957 -0.01660
Mg3 0.00358 0.00536 -0.00064
Mg4 0.00000 -0.00232 0.00331
Mg5 -0.01226 -0.03505 0.01658
Mg6 -0.00145 0.00015 -0.00031
Mg7 0.00465 0.00658 0.00071
Mg8 -0.00204 0.00192 -0.00074
Mg9 -0.00101 -0.00419 -0.00058
Ga1 -0.00654 -0.00516 0.00124
Ga2 -0.04374 -0.04923 0.03502
Ga3 0.02098 -0.00924 0.00082
Ga4 -0.01882 0.01847 -0.00166
Ga5 -0.00022 -0.00268 0.00114
Ga6 -0.04135 0.02855 -0.03276

B2 moved by 0.00558 0.00322 0.01354
B1 -0.00067 0.00497 -0.00114
B2 -0.29027 -0.17542 -0.23121
B3 0.00126 0.00119 0.00276
B4 0.00138 0.01059 0.00234
B5 -0.00407 -0.01304 -0.00170
B6 0.00813 0.00143 -0.00022
B7 0.00042 -0.00077 0.00126
B8 0.00271 -0.00371 0.00237
B9 0.00721 0.00829 0.00473
B10 0.00532 0.00502 0.00019
B11 -0.00166 -0.00041 0.00162
B12 -0.00048 -0.00609 -0.00521
O1 0.14916 0.07384 0.07124
O2 -0.00017 0.00025 -0.00111
O3 0.00363 0.00149 0.00452
O4 -0.00077 0.00254 0.00031
O5 0.02430 0.08822 0.06884
O6 -0.00003 0.00080 -0.00279
O7 -0.00112 0.00091 0.00271
O8 0.00489 0.00222 0.00162
O9 0.08253 0.00567 0.07981
O10 0.00056 -0.00098 -0.00288
O11 -0.00259 -0.00075 -0.00059
O12 0.00249 -0.00308 -0.00099
O13 -0.00520 -0.00288 0.00182
O14 -0.00225 -0.00089 -0.00415
O15 0.00073 0.00193 0.00023
O16 -0.00251 0.00173 0.00556
O17 0.00180 -0.00155 0.00112
O18 0.00076 0.00205 -0.00261
O19 -0.00063 0.01312 -0.00344
O20 -0.00228 -0.00500 0.00072
O21 -0.00608 0.00634 0.00177
O22 0.00168 -0.00083 -0.00268
O23 0.00166 -0.00023 0.00387
O24 0.00342 0.00357 -0.00093
O25 -0.00423 0.00155 -0.00131
O26 -0.00154 0.00009 -0.00204
O27 -0.00352 -0.00405 -0.00430
O28 -0.00493 -0.00316 -0.00491
O29 -0.00759 -0.00427 0.00184
O30 0.00079 0.00107 -0.00218
O31 -0.00122 -0.00279 0.00030
O32 -0.00285 -0.00085 0.00024
O33 -0.00535 -0.00500 -0.00160
O34 -0.00004 -0.00169 -0.00235
O35 0.00114 -0.00781 -0.00188
O36 -0.00017 0.00085 0.00073
Mg1 -0.00080 0.00013 0.00327
Mg2 -0.00983 0.00447 -0.00039
Mg3 -0.00309 -0.00142 0.01082
Mg4 -0.00129 0.00014 0.00276
Mg5 -0.00290 0.01049 -0.01164
Mg6 0.00038 0.00000 0.00161
Mg7 -0.00280 -0.00103 0.01397
Mg8 0.00220 -0.00055 0.00513
Mg9 0.00141 0.00103 0.00120
Ga1 0.00279 0.00078 0.00375
Ga2 0.00916 0.00508 -0.01392
Ga3 -0.01686 -0.00685 -0.01497
Ga4 0.02918 -0.00473 0.00185
Ga5 0.00075 0.00052 0.00407
Ga6 0.03790 -0.00261 0.01220

B2 moved by -0.00558 -0.00322 -0.01354
B1 0.00080 -0.00487 0.00110
B2 0.29630 0.17953 0.23112
B3 -0.00101 -0.00120 -0.00268
B4 -0.00175 -0.01031 -0.00305
B5 0.00383 0.01358 0.00215
B6 -0.00819 -0.00199 0.00125
B7 -0.00008 0.00060 -0.00111
B8 -0.00268 0.00369 -0.00302
B9 -0.00748 -0.00865 -0.00422
B10 -0.00557 -0.00505 0.00092
B11 0.00182 0.00003 -0.00139
B12 0.00073 0.00665 0.00439
O1 -0.15258 -0.07486 -0.06969
O2 -0.00266 0.00010 0.00030
O3 -0.00161 -0.00238 -0.00380
O4 -0.00073 -0.00032 0.00144
O5 -0.02366 -0.09084 -0.07183
O6 0.00126 0.00151 0.00201
O7 0.00379 0.00312 -0.00502
O8 -0.00599 -0.00491 0.00024
O9 -0.08516 -0.00377 -0.08096
O10 0.00089 -0.00147 0.00179
O11 -0.00010 0.00055 0.00020
O12 0.00043 0.00323 0.00288
O13 0.00854 0.00367 -0.00170
O14 -0.00050 0.00040 0.00295
O15 0.00132 -0.00392 -0.00093
O16 0.00034 0.00048 -0.00353
O17 -0.00133 -0.00025 -0.00240
O18 0.00029 0.00049 0.00163
O19 0.00032 -0.01108 0.00424
O20 0.00133 0.00205 0.00104
O21 0.00434 -0.00611 -0.00340
O22 -0.00008 -0.00128 0.00133
O23 -0.00555 -0.00057 -0.00504
O24 -0.00057 -0.00293 0.00272
O25 0.00522 0.00015 -0.00065
O26 -0.00105 0.00037 0.00137
O27 0.00636 0.00108 0.00314
O28 0.00325 0.00585 0.00661
O29 0.00603 0.00057 -0.00126
O30 0.00078 0.00137 0.00126
O31 0.00202 0.00605 -0.00107
O32 0.00136 -0.00193 0.00141
O33 0.00302 0.00596 0.00012
O34 0.00088 -0.00065 0.00175
O35 -0.00312 0.00600 0.00317
O36 0.00321 -0.00129 0.00053
Mg1 0.00064 -0.00038 -0.00215
Mg2 0.00942 -0.00512 -0.00162
Mg3 0.00257 0.00099 -0.01236
Mg4 0.00194 -0.00013 -0.00154
Mg5 0.00345 -0.01067 0.01013
Mg6 -0.00063 0.00047 -0.00249
Mg7 0.00288 0.00172 -0.01305
Mg8 -0.00227 0.00109 -0.00322
Mg9 -0.00116 -0.00135 -0.00247
Ga1 -0.00372 -0.00080 -0.00169
Ga2 -0.01025 -0.00691 0.01524
Ga3 0.01529 0.00415 0.01657
Ga4 -0.02884 0.00520 -0.00493
Ga5 -0.00040 -0.00106 -0.00176
Ga6 -0.03597 0.00629 -0.01094

B3 moved by 0.01500 0.00000 0.00000
B1 0.01127 -0.00418 -0.00587
B2 0.00085 0.00030 0.00108
B3 -0.73535 0.05312 0.02823
B4 -0.02827 0.00120 -0.00320
B5 -0.00021 0.01199 -0.00074
B6 0.00037 -0.00154 -0.00130
B7 0.01564 0.00737 0.00033
B8 0.00014 0.00010 -0.00045
B9 -0.00629 -0.00531 0.00718
B10 -0.00151 0.00016 0.00055
B11 0.01670 -0.00720 0.00033
B12 0.01094 0.00018 -0.00004
O1 0.00123 0.00105 -0.00176
O2 -0.01580 -0.00521 -0.00249
O3 -0.00544 0.00205 -0.00029
O4 -0.00431 0.00131 0.00131
O5 0.00009 -0.00181 -0.00136
O6 0.22800 0.08806 0.01027
O7 -0.00740 0.00069 0.00849
O8 -0.00902 -0.00466 -0.00430
O9 -0.00245 0.00159 0.00083
O10 0.00902 -0.01314 -0.00240
O11 -0.00264 0.00388 0.00907
O12 0.00936 0.00220 -0.01114
O13 0.00160 0.00112 0.00222
O14 0.35463 -0.12217 -0.02380
O15 0.00230 -0.00246 0.00129
O16 -0.00267 0.00144 -0.00064
O17 -0.00033 -0.00015 -0.00052
O18 -0.01502 -0.01373 -0.00130
O19 0.00246 -0.00881 -0.00915
O20 0.00858 -0.00759 0.01487
O21 -0.00036 0.00043 -0.00042
O22 -0.01699 0.00329 -0.00081
O23 -0.00335 -0.00455 0.00050
O24 0.00138 -0.00219 0.00044
O25 0.00062 0.00045 -0.00034
O26 -0.00781 0.00536 -0.00006
O27 0.01546 -0.00099 0.00125
O28 0.01205 0.00271 0.00474
O29 -0.00052 -0.00175 0.00211
O30 -0.00765 0.00559 -0.00104
O31 0.00117 0.00451 0.00004
O32 -0.00033 0.00075 0.00089
O33 0.00016 0.00024 -0.00083
O34 0.09151 -0.02817 -0.00782
O35 -0.00362 0.00345 -0.00687
O36 -0.00652 0.00461 0.00780
Mg1 0.03492 -0.00710 0.01692
Mg2 0.00181 -0.00013 0.00157
Mg3 -0.00246 0.01744 0.01681
Mg4 -0.00321 0.02120 -0.00141
Mg5 0.00000 0.00240 -0.00226
Mg6 0.02879 0.00707 -0.02137
Mg7 0.03358 0.00697 0.02425
Mg8 -0.00435 -0.03053 -0.01294
Mg9 0.00190 -0.01015 0.00263
Ga1 -0.00190 0.04056 -0.03113
Ga2 -0.00011 -0.00151 -0.00064
Ga3 0.00601 0.00029 -0.00086
Ga4 -0.00074 -0.00171 -0.00549
Ga5 0.00162 -0.01919 -0.00105
Ga6 -0.00758 0.00078 0.00009

B3 moved by -0.01500 0.00000 0.00000
B1 -0.01117 0.00439 0.00580
B2 -0.00089 -0.00033 -0.00057
B3 0.71994 -0.01626 -0.02304
B4 0.02790 -0.00116 0.00287
B5 -0.00024 -0.01171 0.00109
B6 -0.00041 0.00100 0.00232
B7 -0.01524 -0.00752 -0.00016
B8 -0.00018 -0.00007 -0.00014
B9 0.00630 0.00512 -0.00672
B10 0.00125 -0.00019 0.00055
B11 -0.01656 0.00670 -0.00008
B12 -0.01066 0.00043 -0.00066
O1 0.00103 0.00109 0.00047
O2 0.01290 0.00546 0.00167
O3 0.00754 -0.00289 0.00107
O4 0.00283 0.00088 0.00041
O5 0.00089 -0.00034 -0.00003
O6 -0.24638 -0.10223 -0.01210
O7 0.01002 0.00337 -0.01069
O8 0.00783 0.00197 0.00610
O9 -0.00021 0.00079 -0.00101
O10 -0.00756 0.01076 0.00129
O11 -0.00013 -0.00420 -0.00943
O12 -0.00658 -0.00204 0.01299
O13 0.00166 -0.00037 -0.00214
O14 -0.32284 0.10400 0.01858
O15 -0.00020 0.00061 -0.00181
O16 0.00052 0.00083 0.00250
O17 0.00081 -0.00162 -0.00071
O18 0.01593 0.01611 0.00031
O19 -0.00280 0.01101 0.00988
O20 -0.00941 0.00466 -0.01310
O21 -0.00134 -0.00025 -0.00118
O22 0.01870 -0.00528 -0.00053
O23 -0.00041 0.00376 -0.00155
O24 0.00152 0.00274 0.00131
O25 0.00035 0.00132 -0.00161
O26 0.00515 -0.00497 -0.00064
O27 -0.01274 -0.00199 -0.00240
O28 -0.01358 0.00006 -0.00296
O29 -0.00103 -0.00196 -0.00152
O30 0.00916 -0.00299 0.00007
O31 -0.00045 -0.00137 -0.00075
O32 -0.00114 -0.00354 0.00069
O33 -0.00253 0.00064 -0.00065
O34 -0.09024 0.02381 0.00727
O35 0.00155 -0.00549 0.00809
O36 0.00956 -0.00505 -0.00661
Mg1 -0.03552 0.00680 -0.01613
Mg2 -0.00223 -0.00050 -0.00337
Mg3 0.00194 -0.01791 -0.01861
Mg4 0.00362 -0.02110 0.00262
Mg5 0.00057 -0.00272 0.00091
Mg6 -0.02876 -0.00666 0.02022
Mg7 -0.03319 -0.00635 -0.02272
Mg8 0.00429 0.03093 0.01472
Mg9 -0.00146 0.00981 -0.00379
Ga1 0.00095 -0.04075 0.03331
Ga2 -0.00071 -0.00016 0.00157
Ga3 -0.00784 -0.00312 0.00200
Ga4 0.00075 0.00239 0.00280
Ga5 -0.00085 0.01866 0.00324
Ga6 0.00998 0.00293 0.00070

B3 moved by 0.00750 0.01299 0.00000
B1 -0.00016 -0.01091 -0.00679
B2 0.00133 -0.00103 0.00171
B3 -0.31527 -0.57318 0.00626
B4 -0.01256 -0.01937 -0.00056
B5 0.01005 0.00960 0.00580
B6 -0.00125 -0.00096 0.00025
B7 0.00121 0.01852 0.00057
B8 -0.00015 0.00072 -0.00038
B9 -0.01086 0.00698 0.00107
B10 0.00009 0.00087 -0.00087
B11 0.01548 0.01020 -0.00007
B12 0.00564 0.00968 -0.00024
O1 0.00118 0.00190 -0.00089
O2 -0.01622 -0.01391 -0.00248
O3 -0.00061 0.00257 0.00033
O4 -0.00195 0.00226 0.00107
O5 -0.00044 -0.00053 -0.00219
O6 0.19437 0.17441 0.00656
O7 -0.00686 0.00313 0.01022
O8 -0.00874 -0.00635 -0.00570
O9 -0.00234 0.00134 0.00024
O10 0.00745 -0.02395 -0.00125
O11 0.00608 0.01328 -0.00336
O12 0.00773 0.01229 0.00067
O13 0.00280 0.00173 0.00006
O14 0.07174 0.06345 -0.00193
O15 -0.00204 -0.00999 -0.00958
O16 -0.00251 -0.00813 0.00606
O17 0.00055 -0.00124 -0.00073
O18 -0.00803 -0.00383 -0.00031
O19 -0.00350 0.00047 -0.01021
O20 0.00070 0.00488 0.01169
O21 -0.00008 0.00024 -0.00236
O22 -0.00798 -0.00623 -0.00068
O23 -0.00741 -0.00584 0.00095
O24 -0.00025 -0.00280 0.00033
O25 -0.00034 -0.00042 -0.00114
O26 0.01491 -0.00089 0.00065
O27 0.01350 -0.00473 0.01116
O28 0.00718 0.00512 -0.00894
O29 -0.00078 -0.00153 0.00167
O30 -0.00265 -0.01425 0.00140
O31 0.00343 -0.00217 -0.00144
O32 0.00106 -0.00288 0.00150
O33 -0.00088 -0.00036 0.00055
O34 0.02908 0.26260 -0.01438
O35 0.00198 -0.00129 -0.00046
O36 0.00064 -0.00121 0.00208
Mg1 0.02033 -0.01993 0.01449
Mg2 0.00027 -0.00131 0.00101
Mg3 0.00637 0.02416 0.02009
Mg4 0.02401 0.02794 -0.01581
Mg5 0.00108 0.00182 -0.00351
Mg6 0.00945 -0.00359 -0.00284
Mg7 0.01253 -0.00572 0.00415
Mg8 -0.01821 0.00789 0.00404
Mg9 -0.01607 0.00848 -0.01857
Ga1 0.01502 0.05189 -0.03552
Ga2 0.00015 -0.00074 0.00042
Ga3 0.00160 0.00654 0.00057
Ga4 -0.00306 0.00155 0.00006
Ga5 -0.03546 0.02037 0.03449
Ga6 -0.00233 -0.00763 0.00103

B3 moved by -0.00750 -0.01299 0.00000
B1 0.00029 0.01118 0.00667
B2 -0.00136 0.00100 -0.00121
B3 0.35208 0.56593 -0.00401
B4 0.01223 0.01938 0.00022
B5 -0.01040 -0.00935 -0.00536
B6 0.00120 0.00042 0.00077
B7 -0.00088 -0.01872 -0.00040
B8 0.00012 -0.00072 -0.00021
B9 0.01100 -0.00711 -0.00064
B10 -0.00034 -0.00090 0.00197
B11 -0.01546 -0.01052 0.00032
B12 -0.00544 -0.00899 -0.00046
O1 0.00108 0.00024 -0.00040
O2 0.01339 0.01405 0.00166
O3 0.00272 -0.00340 0.00047
O4 0.00048 -0.00004 0.00064
O5 0.00141 -0.00161 0.00080
O6 -0.22088 -0.19038 -0.00869
O7 0.00951 0.00088 -0.01243
O8 0.00759 0.00363 0.00750
O9 -0.00033 0.00104 -0.00042
O10 -0.00604 0.02165 0.00014
O11 -0.00880 -0.01353 0.00301
O12 -0.00493 -0.01208 0.00124
O13 0.00045 -0.00098 0.00002
O14 -0.07754 -0.06320 0.00098
O15 0.00414 0.00808 0.00894
O16 0.00038 0.01031 -0.00414
O17 -0.00007 -0.00054 -0.00050
O18 0.00903 0.00642 -0.00067
O19 0.00307 0.00189 0.01093
O20 -0.00162 -0.00763 -0.01000
O21 -0.00161 -0.00006 0.00076
O22 0.00975 0.00412 -0.00068
O23 0.00362 0.00507 -0.00201
O24 0.00312 0.00338 0.00144
O25 0.00130 0.00218 -0.00083
O26 -0.01743 0.00129 -0.00136
O27 -0.01092 0.00175 -0.01234
O28 -0.00884 -0.00237 0.01066
O29 -0.00077 -0.00220 -0.00108
O30 0.00419 0.01679 -0.00236
O31 -0.00271 0.00531 0.00072
O32 -0.00253 0.00008 0.00008
O33 -0.00150 0.00125 -0.00204
O34 -0.03319 -0.24015 0.01269
O35 -0.00404 -0.00083 0.00178
O36 0.00248 0.00070 -0.00095
Mg1 -0.02062 0.01972 -0.01348
Mg2 -0.00070 0.00068 -0.00280
Mg3 -0.00698 -0.02478 -0.02208
Mg4 -0.02314 -0.02755 0.01670
Mg5 -0.00051 -0.00216 0.00215
Mg6 -0.00985 0.00387 0.00204
Mg7 -0.01266 0.00615 -0.00302
Mg8 0.01831 -0.00710 -0.00215
Mg9 0.01627 -0.00871 0.01727
Ga1 -0.01624 -0.05240 0.03802
Ga2 -0.00094 -0.00096 0.00052
Ga3 -0.00348 -0.00930 0.00058
Ga4 0.00308 -0.00085 -0.00273
Ga5 0.03570 -0.02071 -0.03201
Ga6 0.00471 0.01135 -0.00024

B3 moved by 0.00558 0.00322 0.01354
B1 -0.00585 -0.00940 -0.00262
B2 0.00274 0.00023 0.00254
B3 -0.23607 -0.13782 -0.23212
B4 -0.01122 -0.00212 0.02589
B5 0.00214 0.01692 0.00130
B6 -0.00229 0.00058 0.00177
B7 0.00390 0.00626 -0.00076
B8 -0.00001 -0.00009 -0.00002
B9 0.00418 -0.00386 0.00244
B10 -0.00073 -0.00134 0.00182
B11 0.00752 0.00096 -0.00089
B12 0.00390 0.00261 0.00071
O1 -0.00051 0.00159 -0.00335
O2 -0.00920 -0.00542 -0.00178
O3 0.00188 0.00081 0.00039
O4 -0.00267 0.00165 0.00096
O5 -0.00062 -0.00183 -0.00433
O6 0.11551 0.06578 0.08298
O7 -0.00240 0.00460 0.00584
O8 -0.00515 -0.00411 -0.00169
O9 -0.00284 0.00076 -0.00177
O10 0.00435 -0.01056 0.00097
O11 0.00729 0.00280 -0.00168
O12 0.00036 0.00477 -0.00558
O13 0.00313 0.00098 -0.00263
O14 0.07803 0.00081 0.06859
O15 0.00293 -0.00582 -0.00051
O16 -0.00201 -0.00028 0.00224
O17 0.00098 -0.00104 -0.00243
O18 -0.00452 -0.00279 0.00161
O19 -0.00391 -0.00916 -0.00904
O20 0.00545 0.00126 0.00419
O21 0.00034 -0.00136 -0.00369
O22 -0.00466 -0.00158 -0.00052
O23 -0.00514 -0.00501 0.00075
O24 0.00132 -0.00040 0.00057
O25 0.00022 0.00105 -0.00251
O26 0.00067 0.00137 0.00215
O27 0.00526 0.00433 0.00047
O28 0.00634 -0.00235 -0.00370
O29 0.00045 -0.00095 -0.00125
O30 -0.00197 -0.00117 -0.00045
O31 0.00041 0.00317 -0.00002
O32 0.00013 -0.00167 0.00070
O33 -0.00091 0.00107 -0.00354
O34 0.02398 0.04722 0.07157
O35 -0.00386 -0.00012 -0.00121
O36 0.00045 0.00036 0.00261
Mg1 0.02090 -0.00454 0.00532
Mg2 0.00318 0.00097 0.00467
Mg3 0.00594 0.01420 0.00743
Mg4 0.00365 0.00436 -0.00670
Mg5 0.00018 -0.00198 0.00240
Mg6 0.00267 0.00305 -0.00649
Mg7 0.01873 -0.00258 0.00248
Mg8 -0.01057 0.00132 -0.00272
Mg9 -0.00260 -0.00728 -0.00618
Ga1 -0.00630 0.01787 -0.02387
Ga2 0.00007 -0.00081 0.00409
Ga3 0.00171 0.00123 0.00320
Ga4 -0.00439 0.00251 0.00427
Ga5 -0.00848 0.01125 0.00077
Ga6 -0.00204 -0.00134 0.01637

B3 moved by -0.00558 -0.00322 -0.01354
B1 0.00587 0.00944 0.00240
B2 -0.00274 -0.00032 -0.00201
B3 0.24389 0.14322 0.23276
B4 0.01131 0.00220 -0.02691
B5 -0.00253 -0.01613 -0.00100
B6 0.00224 -0.00109 -0.00074
B7 -0.00355 -0.00643 0.00087
B8 -0.00006 0.00011 -0.00051
B9 -0.00394 0.00359 -0.00205
B10 0.00045 0.00134 -0.00073
B11 -0.00742 -0.00134 0.00112
B12 -0.00368 -0.00200 -0.00137
O1 0.00276 0.00058 0.00202
O2 0.00631 0.00564 0.00095
O3 0.00026 -0.00162 0.00048
O4 0.00125 0.00056 0.00067
O5 0.00156 -0.00029 0.00294
O6 -0.11986 -0.06772 -0.08174
O7 0.00499 -0.00054 -0.00791
O8 0.00404 0.00145 0.00342
O9 0.00015 0.00166 0.00161
O10 -0.00289 0.00802 -0.00205
O11 -0.00979 -0.00307 0.00141
O12 0.00253 -0.00461 0.00749
O13 0.00011 -0.00024 0.00271
O14 -0.08246 -0.00100 -0.07109
O15 -0.00074 0.00380 -0.00003
O16 -0.00014 0.00252 -0.00045
O17 -0.00050 -0.00076 0.00120
O18 0.00563 0.00539 -0.00255
O19 0.00334 0.01103 0.00959
O20 -0.00650 -0.00418 -0.00268
O21 -0.00200 0.00152 0.00205
O22 0.00639 -0.00052 -0.00083
O23 0.00128 0.00408 -0.00169
O24 0.00158 0.00096 0.00111
O25 0.00077 0.00069 0.00058
O26 -0.00338 -0.00090 -0.00286
O27 -0.00260 -0.00707 -0.00159
O28 -0.00804 0.00521 0.00535
O29 -0.00199 -0.00278 0.00182
O30 0.00351 0.00373 -0.00048
O31 0.00027 0.00003 -0.00061
O32 -0.00159 -0.00110 0.00079
O33 -0.00147 -0.00020 0.00207
O34 -0.02336 -0.05076 -0.07287
O35 0.00173 -0.00195 0.00251
O36 0.00260 -0.00085 -0.00155
Mg1 -0.02130 0.00425 -0.00393
Mg2 -0.00373 -0.00162 -0.00648
Mg3 -0.00650 -0.01479 -0.00899
Mg4 -0.00318 -0.00450 0.00815
Mg5 0.00041 0.00169 -0.00371
Mg6 -0.00306 -0.00269 0.00593
Mg7 -0.01849 0.00308 -0.00157
Mg8 0.01056 -0.00059 0.00492
Mg9 0.00296 0.00708 0.00527
Ga1 0.00532 -0.01766 0.02539
Ga2 -0.00082 -0.00087 -0.00324
Ga3 -0.00354 -0.00398 -0.00212
Ga4 0.00450 -0.00190 -0.00694
Ga5 0.00896 -0.01181 0.00094
Ga6 0.00429 0.00497 -0.01522

B4 moved by 0.01500 0.00000 0.00000
B1 0.00020 -0.00147 -0.00168
B2 -0.00023 0.01063 -0.00043
B3 -0.02793 0.00188 -0.00149
B4 -0.75176 -0.03632 0.00808
B5 0.00066 0.00069 0.00119
B6 0.01135 -0.00241 -0.00556
B7 0.01139 0.00074 0.00037
B8 0.01558 -0.00590 -0.00050
B9 -0.00150 0.00002 0.00082
B10 -0.00439 -0.00614 0.00629
B11 0.00054 -0.00040 -0.00001
B12 0.01601 0.00621 0.00020
O1 -0.00046 -0.00260 0.00017
O2 -0.00197 -0.00214 -0.00108
O3 0.00159 -0.00011 0.00055
O4 -0.01926 0.00472 0.00108
O5 0.00327 -0.00991 -0.01000
O6 0.00821 -0.00542 0.01282
O7 0.00061 0.00282 -0.00091
O8 -0.01635 -0.01588 0.00026
O9 -0.00017 0.00002 0.00140
O10 -0.00034 -0.00151 -0.00216
O11 -0.00121 0.00083 0.00143
O12 0.30785 -0.09277 -0.01354
O13 0.00021 0.00406 0.00965
O14 0.00636 0.00295 -0.01465
O15 -0.00007 -0.00087 0.00012
O16 0.00484 -0.00853 0.00116
O17 -0.00609 -0.00316 0.00604
O18 -0.00884 -0.00279 -0.00628
O19 -0.00052 0.00031 -0.00070
O20 0.29383 0.14336 0.01327
O21 -0.00686 0.00187 -0.00152
O22 -0.00306 -0.00055 -0.00032
O23 -0.00198 -0.00055 -0.00191
O24 -0.01031 -0.00336 0.00052
O25 -0.00263 0.00491 -0.00776
O26 -0.00936 0.00477 0.00674
O27 0.00332 -0.00152 -0.00077
O28 0.09099 -0.01638 -0.00646
O29 -0.00036 0.00158 0.00082
O30 0.00111 0.00321 -0.00047
O31 0.00080 0.00157 0.00096
O32 -0.00830 0.00271 0.00066
O33 0.00788 0.00103 -0.00194
O34 0.01475 -0.00092 0.00172
O35 -0.00088 -0.00124 0.00071
O36 -0.00615 0.00655 0.00152
Mg1 0.02842 0.00651 -0.02007
Mg2 0.03162 0.00611 0.02160
Mg3 -0.00320 0.02194 -0.00367
Mg4 -0.00079 0.02140 0.01909
Mg5 -0.00110 0.02340 -0.01985
Mg6 0.03989 -0.00713 0.01689
Mg7 0.00243 0.00046 0.00395
Mg8 0.00163 -0.01141 0.00421
Mg9 -0.00579 -0.02963 -0.01408
Ga1 -0.00070 0.00408 -0.00087
Ga2 -0.00957 -0.00073 0.00055
Ga3 0.00540 -0.00005 -0.00001
Ga4 0.00060 -0.01876 -0.00447
Ga5 -0.00109 -0.00159 -0.00184
Ga6 0.00186 0.00080 0.00019

B4 moved by -0.01500 0.00000 0.00000
B1 -0.00010 0.00167 0.00156
B2 0.00029 -0.01070 0.00097
B3 0.02825 -0.00192 0.00121
B4 0.76402 -0.00194 -0.01462
B5 -0.00101 -0.00047 -0.00081
B6 -0.01139 0.00187 0.00653
B7 -0.01107 -0.00085 -0.00022
B8 -0.01563 0.00603 -0.00007
B9 0.00156 -0.00019 -0.00035
B10 0.00419 0.00610 -0.00519
B11 -0.00041 0.00001 0.00028
B12 -0.01579 -0.00555 -0.00092
O1 0.00269 0.00474 -0.00143
O2 -0.00088 0.00250 0.00025
O3 0.00054 -0.00073 0.00026
O4 0.01767 -0.00263 0.00059
O5 -0.00237 0.00784 0.00867
O6 -0.00709 0.00779 -0.01362
O7 0.00203 0.00120 -0.00131
O8 0.01530 0.01332 0.00154
O9 -0.00254 0.00229 -0.00169
O10 0.00178 -0.00101 0.00114
O11 -0.00148 -0.00106 -0.00176
O12 -0.33890 0.10942 0.01895
O13 0.00312 -0.00323 -0.00953
O14 -0.00902 -0.00338 0.01343
O15 0.00212 -0.00104 -0.00076
O16 -0.00699 0.01065 0.00075
O17 0.00657 0.00137 -0.00725
O18 0.00990 0.00531 0.00529
O19 0.00010 0.00199 0.00150
O20 -0.27274 -0.12699 -0.00941
O21 0.00518 -0.00168 -0.00005
O22 0.00469 -0.00156 -0.00107
O23 -0.00182 -0.00024 0.00088
O24 0.01323 0.00398 0.00120
O25 0.00358 -0.00318 0.00583
O26 0.00679 -0.00432 -0.00741
O27 -0.00062 -0.00145 -0.00037
O28 -0.09292 0.02124 0.00817
O29 -0.00118 -0.00527 -0.00021
O30 0.00049 -0.00078 -0.00050
O31 -0.00007 0.00159 -0.00166
O32 0.00694 -0.00567 0.00093
O33 -0.01030 -0.00012 0.00045
O34 -0.01398 -0.00136 -0.00240
O35 -0.00120 -0.00085 0.00053
O36 0.00926 -0.00695 -0.00030
Mg1 -0.02889 -0.00672 0.02148
Mg2 -0.03243 -0.00671 -0.02373
Mg3 0.00301 -0.02245 0.00200
Mg4 0.00154 -0.02132 -0.01776
Mg5 0.00170 -0.02364 0.01840
Mg6 -0.03969 0.00764 -0.01739
Mg7 -0.00245 0.00019 -0.00277
Mg8 -0.00194 0.01201 -0.00235
Mg9 0.00599 0.02946 0.01298
Ga1 -0.00015 -0.00410 0.00288
Ga2 0.00876 -0.00095 0.00043
Ga3 -0.00725 -0.00267 0.00116
Ga4 -0.00099 0.01945 0.00187
Ga5 0.00146 0.00108 0.00414
Ga6 0.00054 0.00291 0.00065

B4 moved by 0.00750 0.01299 0.00000
B1 -0.00139 -0.00080 -0.00016
B2 0.00898 0.00764 0.00559
B3 -0.01288 -0.01902 0.00144
B4 -0.41370 -0.59871 -0.01565
B5 0.00123 -0.00055 0.00189
B6 0.00073 -0.00855 -0.00636
B7 0.00628 0.00937 0.00040
B8 0.01402 0.01150 -0.00082
B9 0.00011 0.00090 -0.00060
B10 -0.00898 0.00522 0.00126
B11 0.00040 0.00012 0.00034
B12 0.00181 0.01762 -0.00045
O1 -0.00408 -0.00320 0.00016
O2 -0.00361 -0.00260 -0.00121
O3 0.00192 -0.00030 -0.00139
O4 -0.01003 -0.00486 0.00133
O5 -0.00206 -0.00084 -0.01090
O6 0.00204 0.00615 0.00986
O7 0.00153 0.00176 -0.00128
O8 -0.00924 -0.00603 0.00162
O9 -0.00417 -0.00701 -0.00925
O10 -0.00071 -0.00954 0.00464
O11 -0.00006 0.00148 -0.00073
O12 0.08032 0.06366 0.00041
O13 0.00842 0.01282 -0.00209
O14 0.00492 0.01329 -0.00401
O15 0.00000 -0.00119 -0.00059
O16 0.00445 -0.02048 0.00139
O17 -0.00490 -0.00067 0.00726
O18 -0.00855 -0.00442 -0.00762
O19 -0.00108 0.00159 -0.00163
O20 0.27591 0.23894 0.01527
O21 -0.00239 0.00236 -0.00093
O22 -0.00077 0.00044 -0.00066
O23 -0.00207 -0.00005 -0.00080
O24 -0.01098 -0.01340 0.00085
O25 0.00268 0.00063 -0.00219
O26 -0.00244 -0.00082 0.00129
O27 0.00210 -0.00207 0.00033
O28 0.03787 0.23519 -0.00734
O29 0.00176 -0.00462 -0.00070
O30 0.00254 -0.00023 -0.00002
O31 0.00049 0.00165 0.00059
O32 -0.00292 -0.01713 0.00315
O33 0.00756 -0.00163 0.00830
O34 0.00969 0.00139 -0.01172
O35 -0.00188 -0.00213 -0.00014
O36 0.01624 0.00071 0.00243
Mg1 0.00967 -0.00359 -0.00242
Mg2 0.01190 -0.00565 0.00206
Mg3 0.02410 0.02753 -0.01727
Mg4 0.00852 0.02896 0.02246
Mg5 0.01065 0.03204 -0.02472
Mg6 0.02449 -0.01952 0.01374
Mg7 0.00090 -0.00074 0.00358
Mg8 -0.01669 0.00739 -0.01688
Mg9 -0.02007 0.00856 0.00223
Ga1 0.00092 0.00281 -0.00242
Ga2 -0.00430 -0.00918 0.00156
Ga3 0.00112 0.00590 0.00180
Ga4 -0.03533 0.01876 0.03050
Ga5 -0.00333 0.00166 0.00381
Ga6 0.00228 0.00146 0.00141

B4 moved by -0.00750 -0.01299 0.00000
B1 0.00150 0.00101 0.00003
B2 -0.00901 -0.00767 -0.00513
B3 0.01315 0.01901 -0.00172
B4 0.37380 0.60370 0.01174
B5 -0.00159 0.00076 -0.00151
B6 -0.00079 0.00796 0.00739
B7 -0.00588 -0.00956 -0.00025
B8 -0.01394 -0.01156 0.00025
B9 -0.00005 -0.00108 0.00107
B10 0.00866 -0.00530 -0.00013
B11 -0.00028 -0.00047 -0.00006
B12 -0.00153 -0.01689 -0.00027
O1 0.00633 0.00531 -0.00141
O2 0.00079 0.00293 0.00037
O3 0.00020 -0.00054 0.00221
O4 0.00839 0.00708 0.00036
O5 0.00304 -0.00139 0.00957
O6 -0.00084 -0.00395 -0.01059
O7 0.00110 0.00227 -0.00094
O8 0.00809 0.00325 0.00017
O9 0.00146 0.00939 0.00906
O10 0.00214 0.00710 -0.00572
O11 -0.00263 -0.00172 0.00040
O12 -0.07485 -0.06401 0.00123
O13 -0.00515 -0.01205 0.00219
O14 -0.00761 -0.01375 0.00273
O15 0.00205 -0.00072 -0.00006
O16 -0.00653 0.02248 0.00052
O17 0.00535 -0.00108 -0.00847
O18 0.00958 0.00697 0.00664
O19 0.00067 0.00070 0.00243
O20 -0.24482 -0.22108 -0.01076
O21 0.00070 -0.00219 -0.00066
O22 0.00239 -0.00257 -0.00071
O23 -0.00172 -0.00073 -0.00024
O24 0.01379 0.01411 0.00086
O25 -0.00174 0.00117 0.00016
O26 -0.00021 0.00133 -0.00190
O27 0.00060 -0.00090 -0.00146
O28 -0.03514 -0.25730 0.00954
O29 -0.00329 0.00093 0.00131
O30 -0.00093 0.00267 -0.00096
O31 0.00024 0.00151 -0.00129
O32 0.00151 0.01422 -0.00157
O33 -0.00984 0.00254 -0.00974
O34 -0.00877 -0.00364 0.01110
O35 -0.00020 0.00004 0.00139
O36 -0.01325 -0.00112 -0.00120
Mg1 -0.00971 0.00350 0.00351
Mg2 -0.01221 0.00522 -0.00380
Mg3 -0.02477 -0.02834 0.01589
Mg4 -0.00766 -0.02872 -0.02090
Mg5 -0.00987 -0.03205 0.02302
Mg6 -0.02459 0.01992 -0.01445
Mg7 -0.00092 0.00138 -0.00241
Mg8 0.01663 -0.00690 0.01888
Mg9 0.02009 -0.00911 -0.00343
Ga1 -0.00178 -0.00279 0.00443
Ga2 0.00350 0.00749 -0.00057
Ga3 -0.00292 -0.00868 -0.00066
Ga4 0.03544 -0.01825 -0.03336
Ga5 0.00368 -0.00219 -0.00153
Ga6 0.00010 0.00228 -0.00057

B4 moved by 0.00558 0.00322 0.01354
B1 -0.00216 0.00101 0.00113
B2 0.00222 0.01489 0.00159
B3 -0.01301 -0.00312 0.02753
B4 -0.27977 -0.17654 -0.24607
B5 0.00215 0.00051 0.00253
B6 -0.00476 -0.00768 -0.00227
B7 0.00445 0.00270 0.00114
B8 0.00705 0.00218 -0.00135
B9 -0.00042 -0.00167 0.00197
B10 0.00462 -0.00474 0.00199
B11 0.00046 -0.00042 0.00043
B12 0.00427 0.00643 -0.00112
O1 -0.00230 -0.00319 -0.00005
O2 -0.00194 -0.00045 -0.00101
O3 0.00231 -0.00192 -0.00247
O4 -0.00687 0.00006 0.00105
O5 -0.00272 -0.00990 -0.01008
O6 0.00634 0.00451 0.00265
O7 0.00227 0.00178 -0.00316
O8 -0.00614 -0.00547 0.00285
O9 0.00022 -0.00306 -0.00042
O10 -0.00012 -0.00264 0.00079
O11 0.00016 0.00065 -0.00293
O12 0.08360 0.00124 0.07428
O13 0.00939 0.00323 -0.00095
O14 -0.00197 0.00478 -0.00792
O15 -0.00028 -0.00167 -0.00231
O16 0.00176 -0.00775 0.00305
O17 -0.00129 0.00102 0.00327
O18 -0.00464 -0.00194 -0.00342
O19 -0.00120 0.00038 -0.00340
O20 0.15211 0.09976 0.08132
O21 -0.00017 0.00088 -0.00085
O22 -0.00143 -0.00033 -0.00058
O23 -0.00333 0.00019 -0.00330
O24 -0.00491 -0.00482 0.00085
O25 -0.00271 0.00173 -0.00268
O26 -0.00261 0.00087 0.00188
O27 0.00154 -0.00069 -0.00362
O28 0.02426 0.05783 0.07606
O29 -0.00082 0.00008 0.00061
O30 0.00156 0.00089 -0.00058
O31 0.00160 0.00243 -0.00207
O32 -0.00288 -0.00437 0.00080
O33 -0.00084 0.00589 -0.00281
O34 0.00853 -0.00490 -0.00529
O35 -0.00146 -0.00067 -0.00133
O36 0.00315 0.00192 0.00347
Mg1 0.00331 0.00245 -0.00547
Mg2 0.01776 -0.00302 0.00095
Mg3 0.00375 0.00518 -0.00858
Mg4 0.00726 0.01748 0.01021
Mg5 -0.00343 0.00832 -0.01505
Mg6 0.02412 -0.00503 0.00528
Mg7 0.00367 0.00154 0.00644
Mg8 -0.00326 -0.00787 -0.00486
Mg9 -0.01148 0.00122 -0.00457
Ga1 -0.00051 -0.00270 0.00561
Ga2 -0.00398 -0.00320 0.01616
Ga3 0.00119 0.00061 0.00400
Ga4 -0.00902 0.01119 -0.00096
Ga5 -0.00455 0.00226 0.00707
Ga6 0.00188 0.00165 0.00458

B4 moved by -0.00558 -0.00322 -0.01354
B1 0.00227 -0.00083 -0.00127
B2 -0.00222 -0.01544 -0.00102
B3 0.01287 0.00301 -0.02709
B4 0.27073 0.17024 0.24523
B5 -0.00251 -0.00023 -0.00217
B6 0.00478 0.00729 0.00338
B7 -0.00406 -0.00283 -0.00104
B8 -0.00709 -0.00217 0.00080
B9 0.00050 0.00146 -0.00149
B10 -0.00505 0.00481 -0.00082
B11 -0.00030 0.00006 -0.00021
B12 -0.00401 -0.00575 0.00045
O1 0.00463 0.00546 -0.00130
O2 -0.00089 0.00080 0.00027
O3 -0.00022 0.00111 0.00333
O4 0.00530 0.00214 0.00063
O5 0.00383 0.00811 0.00894
O6 -0.00503 -0.00215 -0.00321
O7 0.00037 0.00226 0.00095
O8 0.00489 0.00270 -0.00110
O9 -0.00301 0.00554 0.00014
O10 0.00156 0.00016 -0.00175
O11 -0.00284 -0.00087 0.00259
O12 -0.07947 -0.00117 -0.07113
O13 -0.00630 -0.00245 0.00096
O14 -0.00084 -0.00522 0.00667
O15 0.00235 -0.00028 0.00165
O16 -0.00392 0.01001 -0.00112
O17 0.00179 -0.00282 -0.00461
O18 0.00562 0.00443 0.00250
O19 0.00081 0.00188 0.00420
O20 -0.14585 -0.09723 -0.08199
O21 -0.00154 -0.00073 -0.00081
O22 0.00300 -0.00179 -0.00071
O23 -0.00046 -0.00101 0.00232
O24 0.00783 0.00548 0.00091
O25 0.00372 0.00002 0.00067
O26 0.00002 -0.00039 -0.00243
O27 0.00117 -0.00227 0.00249
O28 -0.02558 -0.05421 -0.07354
O29 -0.00069 -0.00384 -0.00009
O30 0.00004 0.00153 -0.00030
O31 -0.00089 0.00074 0.00139
O32 0.00149 0.00145 0.00075
O33 -0.00147 -0.00518 0.00132
O34 -0.00758 0.00253 0.00475
O35 -0.00064 -0.00140 0.00255
O36 0.00002 -0.00240 -0.00225
Mg1 -0.00335 -0.00262 0.00632
Mg2 -0.01845 0.00252 -0.00249
Mg3 -0.00400 -0.00543 0.00668
Mg4 -0.00647 -0.01729 -0.00915
Mg5 0.00406 -0.00879 0.01400
Mg6 -0.02416 0.00553 -0.00641
Mg7 -0.00356 -0.00086 -0.00525
Mg8 0.00304 0.00832 0.00647
Mg9 0.01163 -0.00171 0.00307
Ga1 -0.00036 0.00266 -0.00368
Ga2 0.00332 0.00160 -0.01553
Ga3 -0.00304 -0.00340 -0.00279
Ga4 0.00892 -0.01048 -0.00117
Ga5 0.00480 -0.00271 -0.00478
Ga6 0.00047 0.00207 -0.00367

B5 moved by 0.01500 0.00000 0.00000
B1 0.01799 0.00021 -0.00064
B2 -0.00070 -0.01185 -0.00108
B3 0.00022 0.01177 -0.00014
B4 0.00067 0.00116 0.00162
B5 -0.69867 -0.01945 -0.00113
B6 0.01231 0.00492 -0.00664
B7 0.01361 -0.00588 -0.00885
B8 0.00045 -0.00115 -0.00213
B9 0.01788 0.00002 0.00072
B10 -0.00910 0.00735 0.00895
B11 -0.00968 -0.00808 0.01047
B12 -0.00128 0.00084 -0.00083
O1 0.00253 0.00311 -0.00015
O2 0.01470 -0.00042 0.00124
O3 -0.01041 0.00837 0.00028
O4 -0.00100 0.00216 0.00298
O5 0.00217 0.01019 -0.00897
O6 -0.00071 -0.00382 0.00040
O7 0.00885 -0.00002 -0.00362
O8 0.00068 -0.00136 0.00125
O9 -0.00260 0.00552 0.00097
O10 -0.00739 -0.00257 0.01152
O11 -0.01091 -0.01053 0.00171
O12 0.00113 -0.00059 -0.00124
O13 -0.00596 -0.00184 -0.00105
O14 0.00006 -0.00236 -0.00102
O15 0.25261 -0.10119 0.01394
O16 -0.00020 0.00086 -0.00054
O17 -0.00786 -0.00001 0.00973
O18 -0.00092 0.00688 0.00897
O19 0.08614 0.00694 -0.00920
O20 -0.00061 -0.00161 0.00045
O21 -0.00253 -0.00568 0.00672
O22 0.00244 0.00247 -0.00135
O23 0.28121 0.10979 -0.00203
O24 0.00179 0.00084 0.00322
O25 0.01577 0.00104 0.00020
O26 -0.00949 0.00191 -0.00092
O27 -0.01138 -0.00636 -0.00295
O28 -0.00173 0.00070 0.00078
O29 0.00031 -0.00590 0.00013
O30 -0.00215 0.00719 -0.01241
O31 -0.01826 0.00156 0.00360
O32 -0.00192 -0.00140 0.00121
O33 -0.00341 -0.00655 -0.01133
O34 0.00107 -0.01138 -0.00929
O35 -0.01500 0.00444 -0.00124
O36 0.00109 -0.00042 0.00042
Mg1 0.00074 -0.00063 0.00044
Mg2 -0.00685 -0.00010 -0.00105
Mg3 -0.00221 0.00145 -0.00253
Mg4 -0.00692 -0.00058 0.00034
Mg5 0.00430 -0.00144 -0.00082
Mg6 -0.00070 -0.00259 -0.00242
Mg7 -0.00221 -0.01767 -0.00118
Mg8 0.00502 0.00131 0.00093
Mg9 0.00243 0.00066 0.00278
Ga1 -0.00399 0.04995 -0.02711
Ga2 0.05254 -0.01238 0.03060
Ga3 -0.00498 -0.04744 -0.03058
Ga4 0.00191 0.00182 -0.00135
Ga5 0.06049 0.01270 0.02990
Ga6 -0.00136 0.02510 -0.00070

B5 moved by -0.01500 0.00000 0.00000
B1 -0.01787 0.00000 0.00051
B2 0.00053 0.01176 0.00155
B3 0.00019 -0.01182 0.00031
B4 -0.00101 -0.00114 -0.00230
B5 0.69613 -0.01998 0.00397
B6 -0.01236 -0.00547 0.00773
B7 -0.01325 0.00572 0.00895
B8 -0.00051 0.00116 0.00156
B9 -0.01783 -0.00007 -0.00024
B10 0.00881 -0.00737 -0.00787
B11 0.00981 0.00772 -0.01019
B12 0.00156 -0.00018 0.00012
O1 -0.00019 -0.00104 -0.00097
O2 -0.01749 0.00077 -0.00199
O3 0.01246 -0.00914 0.00051
O4 -0.00047 0.00005 -0.00128
O5 -0.00110 -0.01223 0.00756
O6 0.00189 0.00613 -0.00115
O7 -0.00622 0.00396 0.00140
O8 -0.00188 -0.00136 0.00056
O9 -0.00004 -0.00315 -0.00116
O10 0.00885 0.00007 -0.01262
O11 0.00821 0.01037 -0.00206
O12 0.00173 0.00082 0.00309
O13 0.00920 0.00259 0.00110
O14 -0.00285 0.00184 -0.00030
O15 -0.27493 0.11691 -0.01576
O16 -0.00196 0.00134 0.00247
O17 0.00834 -0.00179 -0.01096
O18 0.00204 -0.00428 -0.00991
O19 -0.08653 -0.00049 0.00983
O20 -0.00031 -0.00125 0.00126
O21 0.00074 0.00595 -0.00833
O22 -0.00081 -0.00458 -0.00001
O23 -0.25850 -0.09350 -0.00013
O24 0.00110 -0.00028 -0.00148
O25 -0.01480 0.00074 -0.00220
O26 0.00691 -0.00145 0.00026
O27 0.01408 0.00335 0.00181
O28 0.00016 0.00209 0.00093
O29 -0.00186 0.00220 0.00046
O30 0.00373 -0.00478 0.01141
O31 0.01899 0.00149 -0.00430
O32 0.00047 -0.00138 0.00036
O33 0.00104 0.00741 0.00987
O34 -0.00032 0.00915 0.00868
O35 0.01290 -0.00650 0.00248
O36 0.00196 -0.00004 0.00077
Mg1 -0.00089 0.00035 0.00067
Mg2 0.00643 -0.00054 -0.00082
Mg3 0.00176 -0.00183 0.00080
Mg4 0.00757 0.00056 0.00097
Mg5 -0.00371 0.00115 -0.00054
Mg6 0.00040 0.00304 0.00158
Mg7 0.00194 0.01823 0.00232
Mg8 -0.00513 -0.00070 0.00098
Mg9 -0.00218 -0.00099 -0.00401
Ga1 0.00330 -0.04962 0.02893
Ga2 -0.05268 0.01074 -0.02916
Ga3 0.00304 0.04493 0.03193
Ga4 -0.00192 -0.00115 -0.00133
Ga5 -0.06092 -0.01313 -0.02811
Ga6 0.00422 -0.02139 0.00152

B5 moved by 0.00750 0.01299 0.00000
B1 0.01123 0.01434 -0.00049
B2 -0.01276 -0.00326 -0.00867
B3 0.01041 0.00943 0.01068
B4 0.00075 -0.00036 0.00101
B5 -0.36473 -0.67407 0.01791
B6 0.01271 -0.00781 0.00132
B7 0.00500 -0.01036 -0.00944
B8 -0.00098 -0.00087 -0.00023
B9 0.00659 0.01406 0.00067
B10 0.00174 0.01400 0.00807
B11 -0.00973 0.00522 0.00074
B12 -0.00022 0.00186 -0.00290
O1 0.00717 -0.00583 0.01150
O2 0.00795 -0.00397 0.00887
O3 -0.00090 0.00601 0.00091
O4 -0.00034 0.00231 0.00127
O5 0.00899 0.01178 -0.00055
O6 -0.00429 -0.00493 0.00002
O7 0.00449 -0.01109 -0.00253
O8 -0.00015 -0.00194 0.00364
O9 0.00345 -0.00030 -0.00016
O10 -0.00612 -0.00179 0.01037
O11 -0.01849 -0.00301 -0.00286
O12 0.00054 0.00050 -0.00081
O13 -0.00394 0.00116 -0.00128
O14 -0.00199 -0.00634 -0.00967
O15 0.03611 0.08431 0.01206
O16 -0.00101 0.00076 0.00187
O17 -0.00123 0.00263 -0.00084
O18 0.00587 0.01114 0.00216
O19 0.04380 0.34583 -0.00564
O20 -0.00063 -0.00078 -0.00084
O21 -0.01257 0.00870 0.01133
O22 0.00420 -0.00473 -0.00113
O23 0.23188 0.18202 -0.01675
O24 0.00209 0.00067 0.00307
O25 0.00486 -0.00361 -0.00917
O26 -0.00513 0.00323 -0.00009
O27 -0.00788 -0.01846 -0.00519
O28 -0.00126 0.00040 0.00099
O29 -0.00301 -0.01002 0.00137
O30 0.00259 0.00114 0.00068
O31 -0.00747 -0.00492 0.00095
O32 -0.00084 -0.00192 0.00125
O33 -0.00629 -0.00661 -0.01167
O34 -0.00614 0.00175 -0.00896
O35 -0.00417 -0.00883 0.00071
O36 0.00150 -0.00139 0.00137
Mg1 0.00110 0.00029 0.00005
Mg2 -0.00415 -0.00675 -0.00213
Mg3 0.00013 0.00231 -0.00473
Mg4 -0.00348 -0.00618 0.00028
Mg5 0.00365 0.00302 -0.00120
Mg6 -0.00249 -0.00106 -0.00005
Mg7 -0.02704 0.01135 0.01691
Mg8 0.00152 0.00464 0.00033
Mg9 0.00218 -0.00201 0.00100
Ga1 0.01934 0.05739 -0.02596
Ga2 0.03529 -0.02806 0.03235
Ga3 -0.02123 0.00422 0.00079
Ga4 -0.00010 0.00295 -0.00199
Ga5 0.02084 -0.01859 0.00274
Ga6 0.04280 0.05041 -0.03330

B5 moved by -0.00750 -0.01299 0.00000
B1 -0.01113 -0.01414 0.00037
B2 0.01275 0.00324 0.00917
B3 -0.01013 -0.00947 -0.01063
B4 -0.00109 0.00039 -0.00170
B5 0.33198 0.70088 -0.01732
B6 -0.01276 0.00741 -0.00034
B7 -0.00467 0.01019 0.00961
B8 0.00092 0.00087 -0.00035
B9 -0.00644 -0.01430 -0.00019
B10 -0.00198 -0.01401 -0.00692
B11 0.00977 -0.00567 -0.00043
B12 0.00049 -0.00119 0.00221
O1 -0.00491 0.00796 -0.01272
O2 -0.01066 0.00435 -0.00966
O3 0.00297 -0.00685 -0.00012
O4 -0.00113 -0.00010 0.00043
O5 -0.00802 -0.01393 -0.00089
O6 0.00549 0.00724 -0.00075
O7 -0.00181 0.01507 0.00031
O8 -0.00104 -0.00079 -0.00184
O9 -0.00610 0.00268 -0.00002
O10 0.00758 -0.00066 -0.01150
O11 0.01590 0.00277 0.00254
O12 0.00233 -0.00028 0.00266
O13 0.00718 -0.00044 0.00135
O14 -0.00077 0.00587 0.00848
O15 -0.03140 -0.08806 -0.01260
O16 -0.00114 0.00144 0.00004
O17 0.00165 -0.00443 -0.00027
O18 -0.00481 -0.00860 -0.00312
O19 -0.04252 -0.38130 0.00731
O20 -0.00030 -0.00209 0.00255
O21 0.01093 -0.00864 -0.01297
O22 -0.00257 0.00264 -0.00022
O23 -0.20826 -0.16959 0.01445
O24 0.00080 -0.00010 -0.00133
O25 -0.00380 0.00539 0.00716
O26 0.00255 -0.00279 -0.00059
O27 0.01052 0.01555 0.00405
O28 -0.00031 0.00240 0.00073
O29 0.00147 0.00632 -0.00080
O30 -0.00103 0.00134 -0.00178
O31 0.00819 0.00808 -0.00164
O32 -0.00061 -0.00087 0.00030
O33 0.00388 0.00751 0.01019
O34 0.00699 -0.00416 0.00836
O35 0.00204 0.00683 0.00051
O36 0.00155 0.00092 -0.00018
Mg1 -0.00127 -0.00055 0.00106
Mg2 0.00372 0.00612 0.00027
Mg3 -0.00058 -0.00271 0.00300
Mg4 0.00414 0.00618 0.00104
Mg5 -0.00304 -0.00336 -0.00015
Mg6 0.00223 0.00153 -0.00081
Mg7 0.02716 -0.01082 -0.01586
Mg8 -0.00161 -0.00407 0.00159
Mg9 -0.00194 0.00170 -0.00220
Ga1 -0.01971 -0.05679 0.02752
Ga2 -0.03583 0.02634 -0.03125
Ga3 0.01915 -0.00732 0.00032
Ga4 0.00009 -0.00226 -0.00068
Ga5 -0.02035 0.01849 -0.00048
Ga6 -0.04070 -0.04740 0.03475

B5 moved by 0.00558 0.00322 0.01354
B1 0.00725 0.00320 -0.00086
B2 -0.00467 -0.01234 -0.00173
B3 0.00189 0.01141 0.00265
B4 0.00119 0.00145 0.00216
B5 -0.26415 -0.15244 -0.21622
B6 -0.00104 0.00482 -0.00051
B7 -0.00106 -0.00834 -0.00412
B8 -0.00181 -0.00039 0.00110
B9 0.00644 0.00311 -0.00020
B10 0.00733 0.00855 0.00477
B11 0.00155 -0.00350 0.00353
B12 0.00037 -0.00059 0.00066
O1 0.00519 0.00122 0.00481
O2 0.00377 0.00325 0.00066
O3 -0.00217 0.00324 0.00250
O4 0.00018 0.00137 -0.00114
O5 -0.00045 0.00965 -0.00349
O6 -0.00116 -0.00260 -0.00002
O7 0.00380 -0.00110 -0.00001
O8 -0.00036 -0.00065 -0.00084
O9 -0.00098 0.00351 0.00041
O10 -0.00284 0.00012 0.00699
O11 -0.00773 -0.00379 0.00168
O12 0.00049 -0.00051 -0.00252
O13 0.00037 -0.00032 -0.00027
O14 -0.00039 -0.00373 -0.00230
O15 0.08733 0.00194 0.07773
O16 -0.00134 0.00187 -0.00094
O17 -0.00178 -0.00250 0.00410
O18 0.00644 0.00521 -0.00019
O19 0.02090 0.08357 0.06790
O20 -0.00112 -0.00215 -0.00141
O21 0.00179 0.00198 0.00286
O22 0.00098 -0.00005 -0.00125
O23 0.12380 0.05438 0.06430
O24 0.00270 0.00050 0.00016
O25 0.00269 -0.00661 -0.00400
O26 -0.00299 0.00173 -0.00040
O27 -0.00431 -0.00695 -0.00216
O28 -0.00123 0.00069 -0.00087
O29 -0.00239 -0.00646 0.00085
O30 -0.00088 0.00201 -0.00124
O31 -0.00529 0.00017 0.00102
O32 -0.00072 -0.00146 -0.00074
O33 -0.00558 -0.00163 -0.00358
O34 -0.00375 -0.00630 -0.00573
O35 -0.00625 -0.00038 0.00030
O36 0.00122 -0.00037 -0.00102
Mg1 0.00034 -0.00014 0.00245
Mg2 -0.00272 -0.00199 0.01148
Mg3 -0.00184 0.00003 0.00069
Mg4 -0.00232 -0.00157 0.01215
Mg5 0.00212 0.00030 0.00089
Mg6 -0.00092 0.00066 0.00215
Mg7 -0.00893 0.00586 0.00126
Mg8 0.00155 0.00172 0.00248
Mg9 0.00241 -0.00108 0.00349
Ga1 -0.00468 0.01994 -0.01648
Ga2 0.02971 -0.00481 0.00810
Ga3 -0.01638 -0.00698 -0.01501
Ga4 0.00035 0.00146 0.00139
Ga5 0.03017 -0.00494 0.00482
Ga6 0.00989 0.00771 -0.01320

B5 moved by -0.00558 -0.00322 -0.01354
B1 -0.00713 -0.00298 0.00072
B2 0.00449 0.01197 0.00216
B3 -0.00156 -0.01173 -0.00252
B4 -0.00149 -0.00145 -0.00284
B5 0.25889 0.14877 0.21676
B6 0.00099 -0.00524 0.00145
B7 0.00142 0.00832 0.00438
B8 0.00172 0.00041 -0.00165
B9 -0.00638 -0.00327 0.00065
B10 -0.00724 -0.00838 -0.00370
B11 -0.00151 0.00316 -0.00318
B12 -0.00010 0.00126 -0.00136
O1 -0.00280 0.00094 -0.00593
O2 -0.00659 -0.00299 -0.00153
O3 0.00433 -0.00410 -0.00165
O4 -0.00163 0.00084 0.00282
O5 0.00133 -0.01153 0.00209
O6 0.00239 0.00500 -0.00080
O7 -0.00117 0.00518 -0.00216
O8 -0.00081 -0.00207 0.00263
O9 -0.00168 -0.00106 -0.00053
O10 0.00433 -0.00261 -0.00824
O11 0.00494 0.00352 -0.00205
O12 0.00237 0.00075 0.00435
O13 0.00287 0.00103 0.00039
O14 -0.00243 0.00332 0.00105
O15 -0.08485 -0.00356 -0.07725
O16 -0.00082 0.00032 0.00287
O17 0.00225 0.00070 -0.00521
O18 -0.00549 -0.00270 -0.00085
O19 -0.02099 -0.08009 -0.06567
O20 0.00017 -0.00071 0.00314
O21 -0.00340 -0.00175 -0.00436
O22 0.00066 -0.00208 -0.00015
O23 -0.12354 -0.05273 -0.06777
O24 0.00019 0.00006 0.00157
O25 -0.00181 0.00805 0.00196
O26 0.00043 -0.00131 -0.00034
O27 0.00700 0.00397 0.00103
O28 -0.00035 0.00213 0.00257
O29 0.00076 0.00263 -0.00019
O30 0.00250 0.00040 0.00020
O31 0.00600 0.00296 -0.00170
O32 -0.00072 -0.00135 0.00226
O33 0.00305 0.00251 0.00212
O34 0.00469 0.00412 0.00512
O35 0.00415 -0.00166 0.00095
O36 0.00184 -0.00010 0.00221
Mg1 -0.00052 -0.00014 -0.00129
Mg2 0.00220 0.00130 -0.01303
Mg3 0.00142 -0.00044 -0.00238
Mg4 0.00305 0.00161 -0.01110
Mg5 -0.00150 -0.00061 -0.00227
Mg6 0.00066 -0.00021 -0.00299
Mg7 0.00889 -0.00519 0.00013
Mg8 -0.00167 -0.00115 -0.00052
Mg9 -0.00221 0.00080 -0.00471
Ga1 0.00389 -0.02020 0.01879
Ga2 -0.03009 0.00316 -0.00754
Ga3 0.01425 0.00413 0.01568
Ga4 -0.00033 -0.00075 -0.00409
Ga5 -0.03014 0.00463 -0.00212
Ga6 -0.00719 -0.00383 0.01362

B6 moved by 0.01500 0.00000 0.00000
B1 -0.01065 0.00639 0.00873
B2 0.01869 0.00342 0.00075
B3 0.00054 -0.00165 -0.00223
B4 0.01120 -0.00568 -0.00894
B5 0.01216 0.00769 -0.00786
B6 -0.73578 0.06575 0.01474
B7 0.00108 0.00079 0.00186
B8 -0.00012 0.00922 -0.00046
B9 0.00047 -0.01026 -0.00126
B10 0.01623 -0.00254 0.00003
B11 -0.00111 0.00059 -0.00054
B12 -0.00731 -0.00647 0.00988
O1 -0.01425 0.00578 -0.00303
O2 -0.00190 -0.00009 -0.00021
O3 -0.00057 -0.00743 -0.01066
O4 -0.00060 -0.00633 -0.00588
O5 -0.01670 -0.00391 0.00118
O6 -0.00032 0.00133 0.00055
O7 0.00297 -0.00126 -0.00141
O8 -0.00288 0.00219 -0.00780
O9 -0.01316 -0.00519 -0.00288
O10 -0.00018 -0.00180 -0.00027
O11 0.01496 0.00052 0.00432
O12 -0.00561 0.00205 0.00109
O13 0.25604 0.08471 -0.00355
O14 -0.00117 0.00045 0.00211
O15 0.00128 -0.00669 0.00789
O16 0.00008 0.00413 0.00023
O17 0.08722 0.00011 -0.01085
O18 0.00023 0.00113 -0.00060
O19 -0.01021 0.00112 0.01222
O20 -0.00125 0.00392 0.00993
O21 0.33095 -0.15062 0.00677
O22 0.00151 -0.00149 -0.00180
O23 -0.00903 -0.00302 -0.00159
O24 0.00235 -0.00119 0.00065
O25 -0.00630 -0.00638 0.00018
O26 -0.00138 -0.00042 -0.00193
O27 0.00009 0.00252 0.00053
O28 -0.00812 0.00006 0.01320
O29 0.00959 0.00173 -0.00415
O30 0.00226 0.00109 0.00013
O31 0.00339 0.01038 -0.00865
O32 -0.00146 -0.00549 0.00158
O33 -0.01217 0.01000 -0.00123
O34 0.00026 0.00022 0.00232
O35 -0.00063 0.00076 0.00077
O36 0.01592 -0.00084 0.00155
Mg1 0.00204 0.00070 0.00288
Mg2 0.03758 0.00719 0.01801
Mg3 0.00439 0.00097 -0.00150
Mg4 0.00003 -0.00258 -0.00165
Mg5 -0.00164 -0.01748 -0.00171
Mg6 -0.00672 0.00010 -0.00085
Mg7 0.00431 -0.00104 0.00005
Mg8 -0.00215 0.00188 -0.00112
Mg9 0.00078 -0.00095 -0.00113
Ga1 0.00087 0.00121 0.00037
Ga2 0.05173 -0.01329 0.03071
Ga3 -0.00305 0.02257 0.00052
Ga4 -0.00684 0.04973 -0.02804
Ga5 -0.01027 0.00111 -0.00059
Ga6 0.00233 -0.04943 -0.03133

B6 moved by -0.01500 0.00000 0.00000
B1 0.01079 -0.00620 -0.00885
B2 -0.01872 -0.00358 -0.00024
B3 -0.00024 0.00162 0.00233
B4 -0.01155 0.00570 0.00830
B5 -0.01250 -0.00748 0.00816
B6 0.73653 -0.02486 -0.01504
B7 -0.00075 -0.00096 -0.00172
B8 -0.00004 -0.00920 -0.00018
B9 -0.00027 0.01014 0.00179
B10 -0.01649 0.00248 0.00106
B11 0.00124 -0.00095 0.00081
B12 0.00758 0.00712 -0.01061
O1 0.01657 -0.00367 0.00177
O2 -0.00092 0.00044 -0.00059
O3 0.00270 0.00661 0.01146
O4 -0.00079 0.00847 0.00758
O5 0.01755 0.00188 -0.00255
O6 0.00152 0.00098 -0.00132
O7 -0.00033 0.00527 -0.00079
O8 0.00169 -0.00488 0.00959
O9 0.01049 0.00761 0.00270
O10 0.00163 -0.00066 -0.00081
O11 -0.01765 -0.00076 -0.00461
O12 0.00846 -0.00183 0.00073
O13 -0.27978 -0.10028 0.00519
O14 -0.00160 -0.00092 -0.00333
O15 0.00085 0.00470 -0.00851
O16 -0.00225 -0.00193 0.00169
O17 -0.08682 -0.00570 0.00970
O18 0.00083 0.00142 -0.00038
O19 0.00981 0.00122 -0.01144
O20 0.00027 -0.00683 -0.00826
O21 -0.30603 0.13017 -0.00857
O22 0.00012 -0.00063 0.00043
O23 0.00526 0.00223 0.00058
O24 0.00055 0.00180 0.00118
O25 0.00728 0.00805 -0.00210
O26 -0.00120 0.00088 0.00125
O27 0.00257 -0.00549 -0.00166
O28 0.00655 0.00277 -0.01146
O29 -0.01113 -0.00532 0.00475
O30 -0.00067 0.00133 -0.00109
O31 -0.00275 -0.00730 0.00796
O32 0.00004 0.00271 -0.00002
O33 0.00985 -0.00918 -0.00023
O34 0.00056 -0.00253 -0.00295
O35 -0.00152 -0.00278 0.00031
O36 -0.01289 0.00038 -0.00039
Mg1 -0.00221 -0.00097 -0.00174
Mg2 -0.03751 -0.00782 -0.01942
Mg3 -0.00483 -0.00139 -0.00022
Mg4 0.00066 0.00258 0.00288
Mg5 0.00249 0.01722 0.00038
Mg6 0.00645 0.00038 -0.00007
Mg7 -0.00432 0.00164 0.00112
Mg8 0.00204 -0.00130 0.00305
Mg9 -0.00055 0.00062 -0.00007
Ga1 -0.00173 -0.00119 0.00162
Ga2 -0.05321 0.01154 -0.03025
Ga3 0.00074 -0.02531 0.00065
Ga4 0.00667 -0.04933 0.02553
Ga5 0.01063 -0.00162 0.00299
Ga6 0.00025 0.05282 0.03194

B6 moved by 0.00750 0.01299 0.00000
B1 0.00017 0.01362 0.00763
B2 0.00609 0.01528 0.00025
B3 -0.00075 -0.00088 0.00017
B4 0.00366 -0.01002 -0.00937
B5 0.01048 -0.00638 0.00160
B6 -0.31284 -0.67275 0.01763
B7 0.00115 -0.00047 0.00160
B8 0.00926 0.00945 0.00906
B9 -0.01281 -0.00290 -0.00950
B10 0.01262 0.01415 0.00078
B11 0.00007 0.00135 -0.00233
B12 -0.00927 0.00536 -0.00036
O1 -0.00199 -0.00780 -0.00049
O2 -0.00156 -0.00088 0.00018
O3 -0.00350 -0.00755 -0.01049
O4 -0.00587 0.00205 -0.00889
O5 -0.01040 -0.00921 0.00067
O6 0.00052 0.00066 0.00013
O7 -0.00022 -0.00544 0.00001
O8 0.00169 -0.00088 0.00155
O9 -0.01025 -0.01616 -0.00471
O10 0.00029 -0.00214 -0.00041
O11 0.00301 -0.00218 -0.00805
O12 -0.00162 0.00310 0.00171
O13 0.19834 0.15956 -0.01686
O14 -0.00078 0.00012 0.00144
O15 -0.00712 0.00776 0.01098
O16 0.00212 -0.00223 0.00052
O17 0.04171 0.36221 -0.00363
O18 0.00045 0.00183 -0.00246
O19 -0.00133 0.00353 -0.00061
O20 0.00495 0.00788 0.00292
O21 0.02995 0.08525 0.00806
O22 0.00083 -0.00148 0.00026
O23 -0.00636 0.00056 -0.00169
O24 0.00104 -0.00570 -0.00749
O25 -0.01879 -0.00544 -0.00173
O26 -0.00241 0.00085 -0.00217
O27 0.00611 -0.00285 -0.00059
O28 -0.00722 0.00079 0.01187
O29 0.00250 -0.01482 -0.00175
O30 0.00116 0.00053 0.00229
O31 0.00838 0.01345 0.00025
O32 -0.00539 -0.00737 0.00124
O33 -0.00340 0.00718 -0.00042
O34 0.00092 0.00042 0.00004
O35 0.00474 -0.00840 0.01307
O36 0.00991 -0.00436 0.00975
Mg1 0.00210 -0.00201 0.00208
Mg2 0.01554 -0.01244 0.00207
Mg3 0.00144 0.00406 -0.00148
Mg4 -0.00195 -0.00120 0.00123
Mg5 -0.02614 0.01089 0.01555
Mg6 -0.00393 -0.00591 -0.00056
Mg7 0.00304 0.00374 0.00023
Mg8 0.00019 0.00279 -0.00288
Mg9 0.00137 0.00022 -0.00102
Ga1 -0.00081 0.00200 0.00038
Ga2 0.03560 -0.02747 0.03132
Ga3 0.04062 0.04772 -0.03247
Ga4 0.01855 0.05730 -0.02849
Ga5 -0.00550 -0.00995 -0.00048
Ga6 -0.01841 0.01158 0.00289

B6 moved by -0.00750 -0.01299 0.00000
B1 -0.00006 -0.01342 -0.00782
B2 -0.00622 -0.01525 0.00026
B3 0.00106 0.00086 -0.00008
B4 -0.00400 0.01004 0.00866
B5 -0.01084 0.00644 -0.00118
B6 0.34464 0.64547 -0.01782
B7 -0.00083 0.00030 -0.00145
B8 -0.00930 -0.00943 -0.00959
B9 0.01285 0.00271 0.00999
B10 -0.01284 -0.01415 0.00031
B11 0.00007 -0.00171 0.00258
B12 0.00961 -0.00460 -0.00041
O1 0.00431 0.00984 -0.00076
O2 -0.00126 0.00122 -0.00097
O3 0.00565 0.00670 0.01130
O4 0.00438 0.00022 0.01054
O5 0.01133 0.00707 -0.00205
O6 0.00069 0.00165 -0.00087
O7 0.00284 0.00944 -0.00219
O8 -0.00286 -0.00188 0.00035
O9 0.00765 0.01847 0.00453
O10 0.00116 -0.00032 -0.00067
O11 -0.00582 0.00192 0.00773
O12 0.00448 -0.00286 0.00013
O13 -0.22128 -0.17082 0.01853
O14 -0.00199 -0.00061 -0.00266
O15 0.00913 -0.00956 -0.01158
O16 -0.00429 0.00441 0.00139
O17 -0.04290 -0.32782 0.00200
O18 0.00062 0.00073 0.00146
O19 0.00100 -0.00120 0.00126
O20 -0.00587 -0.01073 -0.00123
O21 -0.03503 -0.08282 -0.00954
O22 0.00079 -0.00064 -0.00162
O23 0.00260 -0.00131 0.00067
O24 0.00184 0.00625 0.00921
O25 0.01961 0.00715 -0.00021
O26 -0.00018 -0.00039 0.00149
O27 -0.00343 -0.00013 -0.00054
O28 0.00564 0.00199 -0.01010
O29 -0.00410 0.01112 0.00236
O30 0.00043 0.00189 -0.00324
O31 -0.00765 -0.01028 -0.00091
O32 0.00393 0.00458 0.00031
O33 0.00107 -0.00631 -0.00103
O34 -0.00010 -0.00273 -0.00066
O35 -0.00680 0.00632 -0.01189
O36 -0.00695 0.00386 -0.00855
Mg1 -0.00225 0.00171 -0.00096
Mg2 -0.01602 0.01154 -0.00381
Mg3 -0.00191 -0.00442 -0.00024
Mg4 0.00260 0.00118 0.00002
Mg5 0.02659 -0.01110 -0.01678
Mg6 0.00365 0.00636 -0.00036
Mg7 -0.00308 -0.00308 0.00095
Mg8 -0.00030 -0.00220 0.00480
Mg9 -0.00112 -0.00056 -0.00019
Ga1 -0.00005 -0.00201 0.00161
Ga2 -0.03668 0.02581 -0.03058
Ga3 -0.04216 -0.04972 0.03304
Ga4 -0.01903 -0.05718 0.02625
Ga5 0.00587 0.00943 0.00288
Ga6 0.02105 -0.00750 -0.00202

B6 moved by 0.00558 0.00322 0.01354
B1 0.00536 0.00821 0.00431
B2 0.00594 0.00404 -0.00013
B3 -0.00160 0.00003 0.00127
B4 -0.00187 -0.00798 -0.00439
B5 -0.00095 0.00495 -0.00081
B6 -0.24762 -0.14043 -0.22017
B7 0.00201 0.00107 0.00256
B8 0.00151 0.01085 0.00173
B9 -0.00413 -0.01106 -0.00221
B10 0.00660 0.00262 0.00004
B11 -0.00006 -0.00127 0.00098
B12 0.00145 -0.00250 0.00225
O1 -0.00359 0.00058 -0.00122
O2 -0.00156 0.00008 -0.00187
O3 -0.00261 -0.00259 -0.00248
O4 -0.00419 -0.00466 -0.00574
O5 -0.00502 -0.00340 0.00004
O6 0.00057 0.00095 -0.00167
O7 0.00029 -0.00201 -0.00063
O8 -0.00213 -0.00025 -0.00040
O9 -0.00648 -0.00465 -0.00192
O10 0.00018 -0.00175 -0.00203
O11 0.00204 -0.00488 -0.00243
O12 0.00043 0.00167 0.00092
O13 0.11589 0.04628 0.06771
O14 -0.00010 -0.00008 -0.00114
O15 0.00309 0.00030 0.00347
O16 -0.00088 0.00200 0.00047
O17 0.02124 0.08170 0.06735
O18 -0.00021 0.00054 -0.00271
O19 -0.00301 -0.00059 0.00545
O20 0.00536 0.00210 0.00065
O21 0.08855 -0.00340 0.07443
O22 0.00059 -0.00025 -0.00236
O23 -0.00315 -0.00103 -0.00081
O24 0.00246 -0.00308 -0.00057
O25 -0.00554 -0.00236 0.00078
O26 -0.00281 -0.00030 -0.00389
O27 0.00169 0.00051 -0.00004
O28 -0.00408 0.00253 0.00860
O29 0.00230 -0.00394 0.00039
O30 0.00134 0.00226 -0.00223
O31 0.00065 0.01049 -0.00311
O32 -0.00240 -0.00498 0.00123
O33 -0.00416 0.00419 0.00088
O34 0.00160 -0.00118 -0.00231
O35 0.00265 -0.00153 0.00633
O36 0.00599 0.00257 0.00168
Mg1 0.00220 -0.00092 0.00437
Mg2 0.02055 -0.00338 0.00168
Mg3 0.00141 0.00123 0.00040
Mg4 -0.00052 0.00043 0.00310
Mg5 -0.00836 0.00559 0.00027
Mg6 -0.00262 -0.00135 0.01078
Mg7 0.00179 0.00082 0.00182
Mg8 -0.00158 0.00053 0.00226
Mg9 0.00059 -0.00018 0.00124
Ga1 -0.00023 0.00091 0.00296
Ga2 0.02832 -0.00505 0.00865
Ga3 0.00806 0.00584 -0.01164
Ga4 -0.00514 0.01998 -0.01843
Ga5 -0.00371 -0.00262 0.01727
Ga6 -0.01242 -0.00222 -0.01100

B6 moved by -0.00558 -0.00322 -0.01354
B1 -0.00554 -0.00821 -0.00441
B2 -0.00599 -0.00409 0.00065
B3 0.00193 -0.00008 -0.00120
B4 0.00150 0.00786 0.00360
B5 0.00061 -0.00485 0.00128
B6 0.25347 0.14233 0.22147
B7 -0.00173 -0.00121 -0.00241
B8 -0.00159 -0.01055 -0.00235
B9 0.00431 0.01122 0.00277
B10 -0.00686 -0.00265 0.00106
B11 0.00021 0.00091 -0.00072
B12 -0.00111 0.00314 -0.00303
O1 0.00589 0.00151 -0.00005
O2 -0.00127 0.00027 0.00107
O3 0.00487 0.00176 0.00325
O4 0.00264 0.00670 0.00736
O5 0.00594 0.00127 -0.00145
O6 0.00063 0.00138 0.00095
O7 0.00241 0.00614 -0.00165
O8 0.00092 -0.00244 0.00225
O9 0.00382 0.00703 0.00174
O10 0.00129 -0.00073 0.00097
O11 -0.00470 0.00489 0.00217
O12 0.00242 -0.00141 0.00098
O13 -0.11632 -0.04763 -0.06540
O14 -0.00267 -0.00039 -0.00008
O15 -0.00113 -0.00225 -0.00422
O16 -0.00130 0.00022 0.00150
O17 -0.02109 -0.08429 -0.06999
O18 0.00130 0.00201 0.00170
O19 0.00263 0.00292 -0.00480
O20 -0.00618 -0.00493 0.00110
O21 -0.09197 0.00399 -0.07734
O22 0.00103 -0.00186 0.00099
O23 -0.00063 0.00027 -0.00027
O24 0.00049 0.00357 0.00235
O25 0.00658 0.00414 -0.00271
O26 0.00024 0.00075 0.00322
O27 0.00100 -0.00355 -0.00115
O28 0.00247 0.00030 -0.00673
O29 -0.00385 0.00015 0.00018
O30 0.00023 0.00015 0.00128
O31 0.00014 -0.00758 0.00242
O32 0.00091 0.00210 0.00041
O33 0.00176 -0.00328 -0.00240
O34 -0.00080 -0.00113 0.00171
O35 -0.00485 -0.00057 -0.00525
O36 -0.00293 -0.00295 -0.00041
Mg1 -0.00231 0.00061 -0.00324
Mg2 -0.02071 0.00265 -0.00368
Mg3 -0.00184 -0.00161 -0.00216
Mg4 0.00117 -0.00042 -0.00187
Mg5 0.00896 -0.00593 -0.00185
Mg6 0.00228 0.00177 -0.01144
Mg7 -0.00183 -0.00020 -0.00060
Mg8 0.00144 0.00008 -0.00038
Mg9 -0.00033 -0.00014 -0.00249
Ga1 -0.00065 -0.00093 -0.00092
Ga2 -0.02952 0.00334 -0.00737
Ga3 -0.01018 -0.00876 0.01317
Ga4 0.00508 -0.01905 0.01541
Ga5 0.00421 0.00220 -0.01529
Ga6 0.01508 0.00604 0.01232

B7 moved by 0.01500 0.00000 0.00000
B1 -0.00712 -0.00715 0.00606
B2 -0.00130 0.00030 0.00099
B3 0.01559 -0.00777 -0.00036
B4 0.01107 0.00052 -0.00039
B5 0.01324 -0.00207 -0.00618
B6 0.00089 0.00035 0.00206
B7 -0.71854 -0.03217 -0.01209
B8 -0.02554 -0.00019 0.00166
B9 0.00006 0.01305 -0.00059
B10 -0.00047 -0.00170 -0.00084
B11 0.01695 0.00690 0.00031
B12 0.00091 0.00057 -0.00032
O1 0.00106 0.00085 -0.00091
O2 -0.00977 0.00675 0.00084
O3 0.01165 0.00012 -0.00025
O4 0.01427 0.00117 -0.00111
O5 0.00119 -0.00145 0.00018
O6 -0.00645 0.00567 -0.00023
O7 0.00219 0.00610 -0.00059
O8 -0.00043 0.00023 0.00074
O9 0.00040 0.00105 -0.00065
O10 0.09169 -0.01957 -0.00503
O11 -0.00539 0.00716 -0.01061
O12 -0.00704 0.00455 0.00743
O13 0.00163 0.00044 -0.00175
O14 -0.01376 -0.00302 -0.00054
O15 -0.00610 0.00050 -0.00174
O16 -0.00499 0.00136 0.00146
O17 -0.00021 -0.00173 -0.00241
O18 0.27824 0.13590 0.01624
O19 -0.00737 -0.00141 0.00706
O20 -0.00999 -0.00544 -0.00484
O21 -0.00221 -0.00006 -0.00100
O22 0.00575 -0.01267 0.00016
O23 -0.00442 0.00336 0.00948
O24 0.00771 0.00357 -0.01286
O25 0.00056 0.00200 0.00024
O26 0.27562 -0.08968 -0.00912
O27 0.00306 -0.00314 0.00108
O28 -0.00188 0.00152 -0.00074
O29 -0.00109 -0.00085 -0.00020
O30 -0.01595 -0.01542 0.00017
O31 0.00413 -0.01049 -0.01260
O32 0.00711 -0.00590 0.01175
O33 -0.00034 0.00063 -0.00087
O34 -0.01928 0.00453 0.00212
O35 -0.00302 -0.00543 0.00129
O36 0.00095 -0.00256 -0.00011
Mg1 -0.00808 -0.02655 -0.01347
Mg2 -0.00114 -0.00088 -0.00204
Mg3 0.00144 -0.01151 0.00195
Mg4 0.04005 -0.00699 0.01756
Mg5 0.00286 0.00011 0.00306
Mg6 0.00013 0.02207 0.01819
Mg7 -0.00044 0.02468 -0.01922
Mg8 -0.00367 0.01994 -0.00205
Mg9 0.02470 0.00565 -0.02161
Ga1 0.00055 -0.02039 -0.00317
Ga2 -0.01042 -0.00142 0.00097
Ga3 -0.00011 -0.00192 0.00148
Ga4 -0.00050 0.00354 -0.00214
Ga5 0.05268 0.01154 0.03672
Ga6 0.00868 0.00284 0.00133

B7 moved by -0.01500 0.00000 0.00000
B1 0.00716 0.00736 -0.00619
B2 0.00127 -0.00032 -0.00048
B3 -0.01529 0.00764 0.00045
B4 -0.01139 -0.00055 -0.00030
B5 -0.01362 0.00227 0.00661
B6 -0.00094 -0.00089 -0.00104
B7 0.70980 0.06910 0.01664
B8 0.02548 0.00020 -0.00188
B9 -0.00008 -0.01316 0.00102
B10 0.00022 0.00167 0.00193
B11 -0.01677 -0.00724 -0.00005
B12 -0.00063 0.00013 -0.00040
O1 0.00121 0.00129 -0.00037
O2 0.00690 -0.00647 -0.00167
O3 -0.00948 -0.00099 0.00106
O4 -0.01571 0.00100 0.00287
O5 -0.00022 -0.00070 -0.00157
O6 0.00756 -0.00320 -0.00054
O7 0.00045 -0.00210 -0.00163
O8 -0.00078 -0.00296 0.00108
O9 -0.00307 0.00132 0.00047
O10 -0.08980 0.01481 0.00401
O11 0.00271 -0.00737 0.01027
O12 0.00987 -0.00430 -0.00558
O13 0.00163 0.00032 0.00183
O14 0.01095 0.00249 -0.00065
O15 0.00814 -0.00242 0.00108
O16 0.00282 0.00083 0.00049
O17 0.00069 -0.00004 0.00117
O18 -0.29932 -0.15326 -0.02003
O19 0.00696 0.00372 -0.00629
O20 0.00906 0.00260 0.00654
O21 0.00051 0.00024 -0.00060
O22 -0.00413 0.01062 -0.00152
O23 0.00058 -0.00423 -0.01057
O24 -0.00491 -0.00306 0.01460
O25 0.00040 -0.00024 -0.00221
O26 -0.24806 0.07587 0.00682
O27 -0.00032 0.00023 -0.00210
O28 0.00032 0.00134 0.00239
O29 -0.00046 -0.00286 0.00080
O30 0.01741 0.01773 -0.00115
O31 -0.00333 0.01356 0.01184
O32 -0.00849 0.00306 -0.01015
O33 -0.00204 0.00025 -0.00061
O34 0.02031 -0.00676 -0.00275
O35 0.00098 0.00334 -0.00007
O36 0.00213 0.00208 0.00132
Mg1 0.00795 0.02613 0.01449
Mg2 0.00071 0.00026 0.00025
Mg3 -0.00168 0.01111 -0.00362
Mg4 -0.03985 0.00694 -0.01668
Mg5 -0.00227 -0.00045 -0.00441
Mg6 -0.00049 -0.02169 -0.01915
Mg7 0.00042 -0.02414 0.02050
Mg8 0.00331 -0.01925 0.00392
Mg9 -0.02418 -0.00602 0.02014
Ga1 -0.00103 0.02039 0.00509
Ga2 0.00962 -0.00029 -0.00012
Ga3 -0.00173 -0.00084 -0.00032
Ga4 0.00047 -0.00284 -0.00055
Ga5 -0.05170 -0.01211 -0.03395
Ga6 -0.00627 0.00083 -0.00047

B7 moved by 0.00750 0.01299 0.00000
B1 -0.00995 0.00595 0.00081
B2 0.00012 0.00116 -0.00060
B3 0.01425 0.01107 -0.00027
B4 0.00610 0.00936 -0.00016
B5 0.00152 -0.00834 -0.00718
B6 0.00120 -0.00079 0.00226
B7 -0.38067 -0.62697 -0.01802
B8 -0.01256 -0.02224 0.00185
B9 0.00929 0.00747 0.00620
B10 -0.00131 -0.00092 0.00055
B11 0.00145 0.01691 -0.00044
B12 0.00045 0.00058 -0.00008
O1 0.00022 0.00000 -0.00146
O2 0.01286 0.00136 0.00137
O3 0.01066 -0.00292 0.01000
O4 0.00861 0.00575 -0.01268
O5 0.00051 -0.00111 0.00044
O6 -0.00175 -0.01411 0.00175
O7 0.00413 -0.00123 -0.00212
O8 0.00140 -0.00273 0.00114
O9 -0.00055 0.00057 0.00086
O10 0.03583 0.26803 -0.01314
O11 0.00060 0.00015 -0.00163
O12 -0.00003 -0.00116 0.00250
O13 0.00158 0.00069 -0.00006
O14 -0.01381 -0.01361 -0.00053
O15 -0.00121 0.00132 -0.00069
O16 -0.00277 0.00256 0.00093
O17 -0.00060 -0.00047 -0.00285
O18 0.25688 0.23255 0.01696
O19 -0.00573 0.00119 0.00830
O20 -0.00964 -0.00709 -0.00626
O21 -0.00178 0.00002 -0.00080
O22 0.00592 -0.02227 0.00000
O23 0.00489 0.01248 -0.00214
O24 0.00713 0.01390 -0.00189
O25 0.00145 0.00195 -0.00105
O26 0.06501 0.06635 0.00585
O27 -0.00165 -0.00974 -0.01010
O28 -0.00226 -0.00683 0.00612
O29 -0.00048 -0.00215 -0.00004
O30 -0.00738 -0.00199 -0.00063
O31 -0.00364 0.00267 -0.00970
O32 0.00089 0.00434 0.01176
O33 -0.00050 0.00073 -0.00237
O34 -0.00750 -0.00638 0.00042
O35 -0.00635 -0.00537 0.00132
O36 -0.00076 -0.00301 -0.00018
Mg1 -0.02011 0.00771 0.00252
Mg2 -0.00243 0.00082 0.00087
Mg3 -0.01685 0.00697 -0.01881
Mg4 0.02501 -0.01922 0.01491
Mg5 0.00126 -0.00127 0.00228
Mg6 0.00814 0.02870 0.02083
Mg7 0.01084 0.03278 -0.02288
Mg8 0.02411 0.02781 -0.01594
Mg9 0.00912 -0.00381 -0.00396
Ga1 -0.03691 0.01897 0.03335
Ga2 -0.00409 -0.00901 0.00082
Ga3 -0.00001 -0.00165 0.00157
Ga4 0.00132 0.00315 -0.00476
Ga5 0.01719 -0.00863 0.00328
Ga6 0.00334 0.00897 0.00162

B7 moved by -0.00750 -0.01299 0.00000
B1 0.01016 -0.00569 -0.00098
B2 -0.00015 -0.00117 0.00111
B3 -0.01408 -0.01102 0.00036
B4 -0.00651 -0.00932 -0.00053
B5 -0.00186 0.00860 0.00755
B6 -0.00124 0.00024 -0.00124
B7 0.42105 0.62201 0.02300
B8 0.01252 0.02224 -0.00206
B9 -0.00923 -0.00764 -0.00567
B10 0.00106 0.00088 0.00054
B11 -0.00133 -0.01735 0.00071
B12 -0.00016 0.00008 -0.00064
O1 0.00204 0.00213 0.00018
O2 -0.01562 -0.00106 -0.00220
O3 -0.00865 0.00206 -0.00925
O4 -0.01019 -0.00360 0.01442
O5 0.00046 -0.00104 -0.00182
O6 0.00291 0.01654 -0.00252
O7 -0.00151 0.00524 -0.00011
O8 -0.00261 0.00000 0.00068
O9 -0.00212 0.00181 -0.00105
O10 -0.03868 -0.24469 0.01092
O11 -0.00327 -0.00045 0.00141
O12 0.00296 0.00134 -0.00072
O13 0.00168 0.00006 0.00015
O14 0.01112 0.01299 -0.00067
O15 0.00326 -0.00322 0.00004
O16 0.00061 -0.00034 0.00100
O17 0.00108 -0.00130 0.00161
O18 -0.28895 -0.25168 -0.02160
O19 0.00535 0.00107 -0.00753
O20 0.00875 0.00422 0.00796
O21 0.00009 0.00016 -0.00079
O22 -0.00437 0.02037 -0.00135
O23 -0.00870 -0.01329 0.00108
O24 -0.00430 -0.01335 0.00369
O25 -0.00049 -0.00018 -0.00090
O26 -0.06946 -0.06529 -0.00645
O27 0.00438 0.00677 0.00897
O28 0.00071 0.00960 -0.00441
O29 -0.00107 -0.00157 0.00064
O30 0.00894 0.00450 -0.00035
O31 0.00433 0.00059 0.00896
O32 -0.00235 -0.00704 -0.01019
O33 -0.00188 0.00016 0.00089
O34 0.00852 0.00404 -0.00106
O35 0.00429 0.00331 -0.00011
O36 0.00381 0.00255 0.00142
Mg1 0.02017 -0.00780 -0.00143
Mg2 0.00201 -0.00144 -0.00266
Mg3 0.01636 -0.00726 0.01701
Mg4 -0.02454 0.01927 -0.01381
Mg5 -0.00068 0.00094 -0.00363
Mg6 -0.00860 -0.02848 -0.02200
Mg7 -0.01106 -0.03248 0.02442
Mg8 -0.02401 -0.02682 0.01753
Mg9 -0.00899 0.00331 0.00280
Ga1 0.03591 -0.01880 -0.03116
Ga2 0.00327 0.00733 0.00003
Ga3 -0.00181 -0.00114 -0.00042
Ga4 -0.00133 -0.00247 0.00206
Ga5 -0.01704 0.00778 -0.00110
Ga6 -0.00099 -0.00523 -0.00077

B7 moved by 0.00558 0.00322 0.01354
B1 0.00540 -0.00550 0.00157
B2 -0.00054 -0.00197 0.00206
B3 0.00771 0.00119 -0.00114
B4 0.00441 0.00263 0.00065
B5 -0.00449 -0.00790 -0.00296
B6 0.00213 0.00037 0.00299
B7 -0.28508 -0.17743 -0.24861
B8 -0.01102 -0.00671 0.02753
B9 0.00178 0.01548 0.00212
B10 -0.00197 0.00099 0.00179
B11 0.00477 0.00622 -0.00099
B12 0.00059 0.00047 0.00005
O1 0.00078 0.00158 -0.00267
O2 -0.00062 0.00254 0.00270
O3 0.00153 0.00572 -0.00172
O4 0.00654 -0.00183 -0.00586
O5 0.00168 0.00013 -0.00258
O6 -0.00196 -0.00072 -0.00020
O7 0.00112 0.00444 -0.00063
O8 0.00018 -0.00192 0.00085
O9 -0.00133 0.00202 -0.00330
O10 0.02619 0.05196 0.07263
O11 -0.00481 0.00089 -0.00141
O12 -0.00027 0.00075 0.00326
O13 0.00023 0.00100 -0.00295
O14 -0.00811 -0.00496 -0.00039
O15 0.00084 -0.00011 -0.00020
O16 -0.00326 0.00159 0.00105
O17 -0.00081 -0.00165 -0.00472
O18 0.15704 0.10583 0.08454
O19 -0.00198 0.00320 0.00438
O20 -0.00589 -0.00460 -0.00219
O21 -0.00191 -0.00041 -0.00256
O22 0.00352 -0.01042 0.00184
O23 0.00617 0.00275 -0.00070
O24 0.00032 0.00581 -0.00605
O25 0.00167 0.00114 -0.00364
O26 0.07634 0.00478 0.07694
O27 0.00306 -0.00572 -0.00086
O28 -0.00172 0.00029 0.00195
O29 0.00015 -0.00220 -0.00187
O30 -0.00511 -0.00336 0.00167
O31 -0.00450 -0.00671 -0.00873
O32 0.00523 0.00315 0.00281
O33 -0.00013 -0.00105 -0.00350
O34 -0.00577 -0.00145 0.00014
O35 -0.00444 -0.00560 0.00113
O36 0.00103 -0.00095 -0.00008
Mg1 -0.01276 0.00062 -0.00496
Mg2 -0.00346 0.00141 0.00348
Mg3 -0.00328 -0.00790 -0.00617
Mg4 0.02483 -0.00511 0.00687
Mg5 0.00380 0.00089 0.00520
Mg6 0.00727 0.01769 0.00895
Mg7 -0.00350 0.00944 -0.01465
Mg8 0.00311 0.00490 -0.00630
Mg9 0.00275 0.00262 -0.00797
Ga1 -0.00895 0.01037 -0.00003
Ga2 -0.00416 -0.00285 0.01653
Ga3 -0.00045 -0.00157 0.00494
Ga4 -0.00006 -0.00261 0.00400
Ga5 0.02677 -0.00521 0.00205
Ga6 0.00336 0.00353 0.00390

B7 moved by -0.00558 -0.00322 -0.01354
B1 -0.00509 0.00561 -0.00179
B2 0.00048 0.00198 -0.00155
B3 -0.00743 -0.00122 0.00121
B4 -0.00481 -0.00264 -0.00129
B5 0.00407 0.00796 0.00323
B6 -0.00216 -0.00099 -0.00196
B7 0.29363 0.18492 0.24877
B8 0.01132 0.00693 -0.02846
B9 -0.00179 -0.01515 -0.00169
B10 0.00172 -0.00100 -0.00069
B11 -0.00462 -0.00660 0.00122
B12 -0.00032 0.00020 -0.00072
O1 0.00151 0.00053 0.00141
O2 -0.00233 -0.00217 -0.00352
O3 0.00052 -0.00635 0.00253
O4 -0.00812 0.00410 0.00755
O5 -0.00069 -0.00228 0.00118
O6 0.00311 0.00316 -0.00054
O7 0.00147 -0.00037 -0.00151
O8 -0.00139 -0.00078 0.00088
O9 -0.00135 0.00034 0.00312
O10 -0.02494 -0.05559 -0.07449
O11 0.00205 -0.00112 0.00117
O12 0.00315 -0.00055 -0.00153
O13 0.00302 -0.00021 0.00298
O14 0.00531 0.00439 -0.00085
O15 0.00121 -0.00176 -0.00037
O16 0.00115 0.00062 0.00080
O17 0.00127 -0.00010 0.00349
O18 -0.16391 -0.10931 -0.08305
O19 0.00154 -0.00089 -0.00348
O20 0.00505 0.00179 0.00383
O21 0.00019 0.00064 0.00100
O22 -0.00190 0.00826 -0.00322
O23 -0.00978 -0.00356 -0.00026
O24 0.00261 -0.00530 0.00778
O25 -0.00072 0.00061 0.00169
O26 -0.07902 -0.00459 -0.07889
O27 -0.00024 0.00266 -0.00019
O28 0.00017 0.00252 -0.00035
O29 -0.00170 -0.00153 0.00247
O30 0.00676 0.00585 -0.00256
O31 0.00499 0.00956 0.00784
O32 -0.00679 -0.00601 -0.00143
O33 -0.00223 0.00192 0.00198
O34 0.00673 -0.00086 -0.00074
O35 0.00230 0.00338 0.00018
O36 0.00203 0.00048 0.00122
Mg1 0.01273 -0.00076 0.00640
Mg2 0.00312 -0.00209 -0.00529
Mg3 0.00295 0.00764 0.00474
Mg4 -0.02440 0.00507 -0.00536
Mg5 -0.00333 -0.00125 -0.00657
Mg6 -0.00770 -0.01742 -0.00961
Mg7 0.00343 -0.00865 0.01553
Mg8 -0.00342 -0.00445 0.00840
Mg9 -0.00261 -0.00304 0.00705
Ga1 0.00819 -0.01041 0.00147
Ga2 0.00322 0.00109 -0.01533
Ga3 -0.00133 -0.00120 -0.00386
Ga4 0.00006 0.00334 -0.00663
Ga5 -0.02602 0.00444 -0.00023
Ga6 -0.00095 0.00021 -0.00311

B8 moved by 0.01500 0.00000 0.00000
B1 -0.00130 0.00042 -0.00003
B2 -0.00665 -0.00464 0.00709
B3 0.00031 -0.00027 0.00008
B4 0.01541 0.00713 -0.00065
B5 0.00030 -0.00127 -0.00163
B6 -0.00002 0.01044 -0.00029
B7 -0.02534 0.00014 -0.00202
B8 -0.70108 0.03274 0.01089
B9 0.00093 0.00046 0.00106
B10 0.01048 -0.00388 -0.00452
B11 0.01059 -0.00064 0.00015
B12 0.01729 -0.00600 0.00008
O1 -0.00137 0.00547 -0.00842
O2 -0.00942 0.00504 0.00696
O3 0.00247 -0.00067 0.00042
O4 0.09312 -0.03379 0.00062
O5 0.00168 0.00135 -0.00061
O6 0.00117 0.00336 -0.00027
O7 0.00155 0.00192 0.00084
O8 -0.01044 0.00373 0.00048
O9 0.01271 0.00139 0.00185
O10 0.01348 0.00007 0.00270
O11 -0.00147 -0.00039 0.00006
O12 -0.00676 0.00521 0.00024
O13 0.00041 -0.00338 0.00103
O14 -0.00147 -0.00261 -0.00095
O15 0.00114 -0.00062 -0.00008
O16 -0.01921 0.00493 0.00093
O17 0.00273 -0.00995 -0.00974
O18 0.00934 -0.00476 0.01187
O19 -0.00077 0.00195 0.00037
O20 -0.01581 -0.01658 0.00036
O21 0.00017 -0.00201 0.00043
O22 -0.00099 -0.00047 -0.00218
O23 -0.00201 0.00045 0.00164
O24 0.31354 -0.10340 -0.01052
O25 -0.00043 0.00306 0.00898
O26 0.00450 0.00204 -0.01112
O27 0.00023 -0.00118 0.00030
O28 0.00744 -0.01043 -0.00070
O29 -0.00887 -0.00343 0.00911
O30 -0.00683 -0.00157 -0.00558
O31 0.00031 0.00056 -0.00132
O32 0.23336 0.09367 0.01036
O33 -0.00721 0.00277 -0.00150
O34 -0.00301 -0.00065 0.00031
O35 -0.00096 -0.00111 -0.00048
O36 -0.01327 -0.00613 -0.00160
Mg1 0.00169 -0.01033 0.00374
Mg2 0.00122 -0.01366 -0.00406
Mg3 -0.00504 -0.03109 -0.01453
Mg4 0.02956 0.00753 -0.02064
Mg5 0.03277 0.00688 0.02268
Mg6 -0.00275 0.02147 -0.00286
Mg7 -0.00016 0.00279 -0.00094
Mg8 -0.00214 0.01811 0.01843
Mg9 0.03640 -0.00736 0.01591
Ga1 -0.00130 -0.00205 -0.00330
Ga2 -0.00036 -0.00174 -0.00043
Ga3 -0.00994 -0.00227 0.00015
Ga4 -0.00141 0.03982 -0.03334
Ga5 0.00322 -0.00011 0.00475
Ga6 0.00822 0.00354 -0.00053

B8 moved by -0.01500 0.00000 0.00000
B1 0.00140 -0.00021 -0.00010
B2 0.00666 0.00462 -0.00657
B3 -0.00001 0.00023 0.00004
B4 -0.01580 -0.00714 -0.00005
B5 -0.00065 0.00148 0.00202
B6 0.00005 -0.01102 0.00135
B7 0.02568 -0.00034 0.00180
B8 0.71654 -0.06947 -0.01485
B9 -0.00086 -0.00063 -0.00059
B10 -0.01073 0.00386 0.00556
B11 -0.01047 0.00036 0.00010
B12 -0.01703 0.00681 -0.00078
O1 0.00362 -0.00337 0.00717
O2 0.00661 -0.00471 -0.00776
O3 -0.00034 -0.00017 0.00039
O4 -0.09542 0.03861 0.00088
O5 -0.00070 -0.00349 -0.00077
O6 0.00005 -0.00104 -0.00050
O7 0.00109 0.00210 -0.00304
O8 0.00932 -0.00659 0.00131
O9 -0.01540 0.00100 -0.00201
O10 -0.01207 -0.00249 -0.00383
O11 -0.00122 0.00016 -0.00041
O12 0.00965 -0.00492 0.00160
O13 0.00283 0.00413 -0.00093
O14 -0.00132 0.00214 -0.00028
O15 0.00091 -0.00129 -0.00056
O16 0.01697 -0.00286 0.00097
O17 -0.00233 0.00825 0.00856
O18 -0.00840 0.00738 -0.01288
O19 0.00036 0.00034 0.00042
O20 0.01502 0.01387 0.00134
O21 -0.00189 0.00216 -0.00209
O22 0.00260 -0.00173 0.00089
O23 -0.00178 -0.00123 -0.00266
O24 -0.34417 0.12166 0.01502
O25 0.00145 -0.00125 -0.01089
O26 -0.00700 -0.00152 0.01045
O27 0.00246 -0.00179 -0.00143
O28 -0.00903 0.01314 0.00245
O29 0.00734 -0.00031 -0.00853
O30 0.00841 0.00396 0.00463
O31 0.00041 0.00260 0.00062
O32 -0.21584 -0.08068 -0.00809
O33 0.00485 -0.00188 0.00004
O34 0.00384 -0.00166 -0.00096
O35 -0.00112 -0.00098 0.00172
O36 0.01640 0.00577 0.00281
Mg1 -0.00207 0.01008 -0.00266
Mg2 -0.00188 0.01304 0.00231
Mg3 0.00455 0.03088 0.01294
Mg4 -0.02922 -0.00749 0.02221
Mg5 -0.03257 -0.00720 -0.02439
Mg6 0.00277 -0.02110 0.00204
Mg7 0.00016 -0.00215 0.00210
Mg8 0.00210 -0.01745 -0.01644
Mg9 -0.03569 0.00706 -0.01681
Ga1 0.00043 0.00205 0.00531
Ga2 -0.00045 0.00004 0.00133
Ga3 0.00809 -0.00050 0.00106
Ga4 0.00149 -0.03897 0.03048
Ga5 -0.00287 -0.00040 -0.00245
Ga6 -0.00583 0.00023 0.00139

B8 moved by 0.00750 0.01299 0.00000
B1 0.00007 0.00129 -0.00159
B2 -0.01044 0.00621 0.00101
B3 0.00029 0.00055 -0.00022
B4 0.00246 0.01811 0.00026
B5 -0.00094 -0.00087 -0.00063
B6 0.00793 0.00992 0.00590
B7 -0.01277 -0.02209 -0.00227
B8 -0.32830 -0.60405 0.01804
B9 0.00144 -0.00119 0.00162
B10 0.00161 -0.00927 -0.00513
B11 0.00466 0.00923 -0.00009
B12 0.01450 0.01037 -0.00007
O1 0.00380 0.00117 -0.00184
O2 -0.00202 -0.00075 0.00111
O3 0.00156 -0.00118 0.00216
O4 0.02131 0.28946 -0.01279
O5 0.00312 -0.00470 -0.00136
O6 0.00235 -0.00045 0.00042
O7 0.00131 0.00197 0.00069
O8 -0.00433 -0.01394 0.00074
O9 0.01029 -0.00152 0.01150
O10 0.00892 0.00337 -0.01052
O11 -0.00186 -0.00142 0.00016
O12 0.01403 -0.00145 -0.00023
O13 -0.00289 -0.00476 0.00152
O14 -0.00336 -0.00342 -0.00098
O15 0.00140 -0.00067 -0.00146
O16 -0.00984 -0.00338 0.00052
O17 -0.00262 -0.00204 -0.01115
O18 0.00054 0.00861 0.01296
O19 -0.00013 0.00095 0.00077
O20 -0.01075 -0.00687 0.00050
O21 -0.00199 -0.00702 -0.00678
O22 -0.00046 -0.01102 0.00475
O23 -0.00094 0.00106 0.00018
O24 0.07156 0.06791 -0.00006
O25 0.00548 0.00977 -0.00040
O26 0.00624 0.01140 0.00171
O27 0.00027 -0.00123 0.00001
O28 0.00541 -0.02098 0.00003
O29 -0.00848 -0.00188 0.01060
O30 -0.00627 -0.00271 -0.00718
O31 -0.00063 0.00241 -0.00127
O32 0.20711 0.18302 0.00434
O33 -0.00348 0.00323 -0.00075
O34 -0.00073 -0.00007 -0.00015
O35 -0.00092 -0.00025 0.00066
O36 -0.01305 -0.01484 -0.00191
Mg1 -0.01831 0.01127 -0.01752
Mg2 -0.02058 0.01103 0.01872
Mg3 -0.01868 0.00741 0.00260
Mg4 0.01168 -0.00440 -0.00215
Mg5 0.01317 -0.00616 0.00370
Mg6 0.02571 0.03128 -0.01674
Mg7 0.00107 0.00265 -0.00318
Mg8 0.00701 0.02520 0.02197
Mg9 0.01850 -0.02115 0.01302
Ga1 -0.00342 0.00115 0.00155
Ga2 0.00050 -0.00064 -0.00059
Ga3 -0.00560 -0.01050 0.00013
Ga4 0.01478 0.05033 -0.03662
Ga5 -0.00020 -0.00214 0.00259
Ga6 0.00389 0.00869 -0.00079

B8 moved by -0.00750 -0.01299 0.00000
B1 0.00003 -0.00109 0.00146
B2 0.01034 -0.00628 -0.00046
B3 -0.00002 -0.00056 0.00033
B4 -0.00281 -0.01805 -0.00096
B5 0.00059 0.00108 0.00100
B6 -0.00798 -0.01049 -0.00492
B7 0.01307 0.02194 0.00205
B8 0.29174 0.61434 -0.02170
B9 -0.00139 0.00103 -0.00114
B10 -0.00190 0.00919 0.00622
B11 -0.00446 -0.00960 0.00034
B12 -0.01413 -0.00973 -0.00063
O1 -0.00155 0.00100 0.00049
O2 -0.00087 0.00114 -0.00185
O3 0.00057 0.00035 -0.00134
O4 -0.01673 -0.31459 0.01692
O5 -0.00213 0.00257 -0.00001
O6 -0.00112 0.00278 -0.00119
O7 0.00133 0.00207 -0.00290
O8 0.00317 0.01115 0.00104
O9 -0.01286 0.00391 -0.01164
O10 -0.00737 -0.00578 0.00944
O11 -0.00083 0.00119 -0.00049
O12 -0.01124 0.00171 0.00207
O13 0.00615 0.00550 -0.00141
O14 0.00061 0.00293 -0.00027
O15 0.00064 -0.00125 0.00082
O16 0.00754 0.00556 0.00140
O17 0.00311 0.00021 0.00998
O18 0.00052 -0.00617 -0.01395
O19 -0.00029 0.00135 0.00003
O20 0.00989 0.00397 0.00120
O21 0.00027 0.00722 0.00521
O22 0.00205 0.00891 -0.00609
O23 -0.00284 -0.00185 -0.00121
O24 -0.06563 -0.06819 0.00161
O25 -0.00448 -0.00799 -0.00156
O26 -0.00877 -0.01093 -0.00245
O27 0.00242 -0.00175 -0.00115
O28 -0.00693 0.02362 0.00171
O29 0.00693 -0.00182 -0.01001
O30 0.00783 0.00512 0.00622
O31 0.00135 0.00074 0.00058
O32 -0.18189 -0.16800 -0.00198
O33 0.00112 -0.00235 -0.00072
O34 0.00156 -0.00226 -0.00049
O35 -0.00115 -0.00184 0.00058
O36 0.01613 0.01460 0.00313
Mg1 0.01819 -0.01167 0.01875
Mg2 0.02023 -0.01172 -0.02062
Mg3 0.01802 -0.00800 -0.00428
Mg4 -0.01090 0.00458 0.00336
Mg5 -0.01248 0.00604 -0.00501
Mg6 -0.02617 -0.03125 0.01626
Mg7 -0.00107 -0.00200 0.00436
Mg8 -0.00695 -0.02439 -0.01980
Mg9 -0.01814 0.02077 -0.01414
Ga1 0.00253 -0.00116 0.00044
Ga2 -0.00132 -0.00104 0.00149
Ga3 0.00378 0.00774 0.00108
Ga4 -0.01445 -0.04919 0.03348
Ga5 0.00056 0.00162 -0.00029
Ga6 -0.00145 -0.00498 0.00165

B8 moved by 0.00558 0.00322 0.01354
B1 -0.00078 -0.00122 0.00109
B2 0.00371 -0.00383 0.00256
B3 0.00009 0.00005 0.00027
B4 0.00415 0.00582 -0.00114
B5 -0.00191 0.00053 0.00134
B6 0.00182 0.01448 0.00144
B7 -0.00791 -0.00444 0.02630
B8 -0.24428 -0.12740 -0.23783
B9 0.00283 0.00053 0.00249
B10 -0.00579 -0.00827 -0.00194
B11 0.00359 0.00185 0.00099
B12 0.00762 0.00082 -0.00104
O1 -0.00151 0.00209 -0.00255
O2 -0.00255 0.00093 0.00195
O3 0.00135 0.00018 -0.00202
O4 0.02701 0.04845 0.07362
O5 0.00040 0.00089 -0.00068
O6 0.00156 0.00072 -0.00038
O7 0.00249 0.00297 -0.00253
O8 -0.00396 -0.00262 0.00080
O9 0.00276 0.00667 0.00060
O10 0.00775 -0.00456 -0.00511
O11 -0.00171 0.00045 -0.00202
O12 0.00179 0.00118 0.00234
O13 -0.00104 -0.00356 0.00117
O14 -0.00143 -0.00101 -0.00079
O15 0.00141 -0.00221 -0.00297
O16 -0.00702 0.00092 0.00083
O17 -0.00293 -0.01002 -0.00944
O18 0.00522 0.00435 0.00357
O19 0.00044 0.00120 -0.00133
O20 -0.00585 -0.00590 0.00273
O21 0.00074 -0.00483 -0.00164
O22 -0.00021 -0.00253 0.00054
O23 -0.00051 0.00020 -0.00302
O24 0.08705 -0.00173 0.07371
O25 0.00869 0.00411 -0.00301
O26 -0.00309 0.00401 -0.00544
O27 -0.00009 -0.00204 -0.00224
O28 0.00272 -0.00730 0.00227
O29 -0.00402 0.00033 0.00657
O30 -0.00329 -0.00109 -0.00303
O31 -0.00039 0.00052 -0.00394
O32 0.10988 0.06086 0.08241
O33 -0.00055 0.00138 -0.00081
O34 -0.00130 -0.00079 -0.00036
O35 -0.00269 -0.00069 -0.00191
O36 -0.00609 -0.00542 -0.00113
Mg1 -0.00250 -0.00640 -0.00346
Mg2 -0.00628 0.00700 -0.00089
Mg3 -0.01084 0.00018 -0.00506
Mg4 0.00343 0.00315 -0.00604
Mg5 0.01884 -0.00255 0.00233
Mg6 0.00283 0.00524 -0.00685
Mg7 0.00003 -0.00140 0.00326
Mg8 0.00630 0.01452 0.00892
Mg9 0.02057 -0.00494 0.00415
Ga1 -0.00508 0.00230 0.00614
Ga2 -0.00018 -0.00100 0.00389
Ga3 -0.00396 -0.00404 0.01583
Ga4 -0.00602 0.01721 -0.02512
Ga5 0.00484 0.00138 0.00847
Ga6 0.00380 0.00430 0.00313

B8 moved by -0.00558 -0.00322 -0.01354
B1 0.00090 0.00140 -0.00122
B2 -0.00392 0.00389 -0.00198
B3 0.00022 -0.00009 -0.00022
B4 -0.00451 -0.00579 0.00048
B5 0.00156 -0.00035 -0.00098
B6 -0.00185 -0.01551 -0.00035
B7 0.00797 0.00412 -0.02582
B8 0.23767 0.12118 0.23659
B9 -0.00280 -0.00065 -0.00204
B10 0.00566 0.00839 0.00313
B11 -0.00340 -0.00214 -0.00079
B12 -0.00731 -0.00013 0.00037
O1 0.00381 0.00004 0.00120
O2 -0.00028 -0.00056 -0.00262
O3 0.00078 -0.00101 0.00284
O4 -0.02846 -0.04388 -0.07135
O5 0.00062 -0.00309 -0.00077
O6 -0.00033 0.00157 -0.00030
O7 0.00013 0.00107 0.00035
O8 0.00280 -0.00020 0.00098
O9 -0.00540 -0.00451 -0.00078
O10 -0.00618 0.00205 0.00408
O11 -0.00101 -0.00065 0.00167
O12 0.00118 -0.00098 -0.00047
O13 0.00436 0.00443 -0.00118
O14 -0.00135 0.00054 -0.00036
O15 0.00062 0.00032 0.00238
O16 0.00475 0.00126 0.00108
O17 0.00355 0.00861 0.00843
O18 -0.00408 -0.00173 -0.00436
O19 -0.00085 0.00111 0.00212
O20 0.00487 0.00299 -0.00107
O21 -0.00254 0.00514 0.00000
O22 0.00182 0.00035 -0.00178
O23 -0.00327 -0.00098 0.00198
O24 -0.08292 0.00224 -0.07055
O25 -0.00793 -0.00237 0.00104
O26 0.00048 -0.00351 0.00480
O27 0.00281 -0.00097 0.00108
O28 -0.00429 0.01017 -0.00055
O29 0.00251 -0.00408 -0.00611
O30 0.00480 0.00344 0.00215
O31 0.00114 0.00262 0.00325
O32 -0.10629 -0.05985 -0.08268
O33 -0.00185 -0.00053 -0.00074
O34 0.00208 -0.00152 -0.00019
O35 0.00062 -0.00143 0.00320
O36 0.00921 0.00508 0.00235
Mg1 0.00221 0.00604 0.00430
Mg2 0.00584 -0.00761 -0.00056
Mg3 0.01029 -0.00072 0.00306
Mg4 -0.00265 -0.00305 0.00700
Mg5 -0.01851 0.00235 -0.00344
Mg6 -0.00290 -0.00464 0.00582
Mg7 -0.00004 0.00200 -0.00214
Mg8 -0.00628 -0.01375 -0.00717
Mg9 -0.02013 0.00461 -0.00562
Ga1 0.00408 -0.00222 -0.00415
Ga2 -0.00067 -0.00070 -0.00293
Ga3 0.00224 0.00135 -0.01499
Ga4 0.00613 -0.01671 0.02291
Ga5 -0.00434 -0.00186 -0.00619
Ga6 -0.00141 -0.00061 -0.00222

B9 moved by 0.01500 0.00000 0.00000
B1 0.01550 0.00183 -0.00051
B2 -0.00698 0.00822 0.00929
B3 -0.00615 -0.00900 0.00928
B4 -0.00170 0.00098 -0.00046
B5 0.01769 -0.00268 0.00060
B6 0.00030 -0.01533 -0.00077
B7 0.00030 0.01055 -0.00048
B8 0.00087 0.00111 0.00220
B9 -0.75596 -0.06015 -0.01749
B10 0.01364 0.00313 -0.00647
B11 0.01282 -0.00432 -0.01013
B12 -0.00004 -0.00046 -0.00155
O1 0.01669 -0.00018 -0.00145
O2 -0.00888 0.00131 -0.00075
O3 -0.00752 -0.00184 0.00042
O4 -0.00157 0.00040 -0.00014
O5 0.00134 -0.00565 -0.00044
O6 -0.00316 0.00648 -0.01106
O7 -0.01795 0.00142 0.00354
O8 -0.00164 -0.00137 0.00088
O9 -0.00643 -0.00653 -0.01158
O10 0.00168 -0.01073 -0.00950
O11 -0.01097 0.00331 -0.00172
O12 0.00149 -0.00001 0.00050
O13 0.00341 0.00338 0.00011
O14 0.00922 0.00000 -0.00322
O15 -0.01012 0.01276 0.00266
O16 -0.00120 0.00205 0.00263
O17 0.00224 0.01456 -0.01257
O18 -0.00094 -0.00334 -0.00005
O19 0.00440 0.00642 -0.00021
O20 0.00083 -0.00126 0.00031
O21 -0.00324 0.00590 0.00076
O22 -0.00442 -0.00348 0.00817
O23 -0.01143 -0.00936 0.00081
O24 0.00115 -0.00046 -0.00172
O25 -0.00826 -0.00097 -0.00226
O26 -0.00054 -0.00140 -0.00179
O27 0.24297 -0.09256 0.01512
O28 0.00008 0.00038 -0.00177
O29 -0.00992 0.00078 0.01046
O30 0.00023 0.00805 0.00788
O31 0.09201 0.01778 -0.01268
O32 -0.00128 -0.00144 -0.00007
O33 -0.00395 -0.00505 0.00786
O34 0.00110 0.00354 -0.00058
O35 0.34256 0.14642 0.00716
O36 0.00230 0.00041 0.00251
Mg1 0.00440 0.00068 0.00122
Mg2 0.00158 0.00045 -0.00045
Mg3 0.00199 0.00069 0.00289
Mg4 0.00123 -0.00081 0.00113
Mg5 -0.00722 0.00015 0.00041
Mg6 -0.00233 0.00154 -0.00079
Mg7 -0.00404 0.02912 -0.01602
Mg8 -0.00714 0.00046 0.00137
Mg9 -0.00040 -0.00284 -0.00201
Ga1 0.05696 0.01135 0.02749
Ga2 -0.00459 0.01978 -0.00006
Ga3 0.06260 -0.01392 0.03446
Ga4 0.00747 -0.00185 -0.00045
Ga5 -0.00643 -0.02645 -0.00023
Ga6 -0.00469 -0.04202 -0.03070

B9 moved by -0.01500 0.00000 0.00000
B1 -0.01538 -0.00151 0.00038
B2 0.00695 -0.00823 -0.00880
B3 0.00644 0.00898 -0.00917
B4 0.00136 -0.00097 -0.00023
B5 -0.01802 0.00289 -0.00021
B6 -0.00044 0.01472 0.00174
B7 0.00016 -0.01075 0.00069
B8 -0.00092 -0.00111 -0.00276
B9 0.74848 0.01963 0.01833
B10 -0.01394 -0.00314 0.00761
B11 -0.01267 0.00394 0.01033
B12 0.00031 0.00114 0.00085
O1 -0.01442 0.00231 0.00010
O2 0.00606 -0.00096 -0.00004
O3 0.00961 0.00090 0.00036
O4 0.00009 0.00180 0.00182
O5 -0.00037 0.00352 -0.00095
O6 0.00435 -0.00417 0.01025
O7 0.02057 0.00251 -0.00576
O8 0.00045 -0.00136 0.00093
O9 0.00377 0.00890 0.01145
O10 -0.00030 0.00834 0.00843
O11 0.00827 -0.00355 0.00139
O12 0.00138 0.00023 0.00134
O13 -0.00011 -0.00268 0.00008
O14 -0.01198 -0.00047 0.00203
O15 0.01212 -0.01457 -0.00329
O16 -0.00096 0.00015 -0.00071
O17 -0.00168 -0.01622 0.01130
O18 0.00197 0.00588 -0.00093
O19 -0.00479 -0.00419 0.00098
O20 -0.00175 -0.00160 0.00140
O21 0.00157 -0.00572 -0.00237
O22 0.00602 0.00136 -0.00950
O23 0.00766 0.00863 -0.00185
O24 0.00172 0.00102 0.00346
O25 0.00922 0.00273 0.00029
O26 -0.00209 0.00181 0.00096
O27 -0.26460 0.10641 -0.01760
O28 -0.00165 0.00242 0.00351
O29 0.00837 -0.00452 -0.00986
O30 0.00143 -0.00556 -0.00881
O31 -0.09098 -0.01152 0.01209
O32 -0.00017 -0.00135 0.00164
O33 0.00151 0.00601 -0.00940
O34 -0.00026 -0.00584 -0.00003
O35 -0.31301 -0.12876 -0.00508
O36 0.00076 -0.00088 -0.00130
Mg1 -0.00455 -0.00092 -0.00009
Mg2 -0.00201 -0.00108 -0.00132
Mg3 -0.00243 -0.00107 -0.00462
Mg4 -0.00056 0.00079 0.00010
Mg5 0.00781 -0.00049 -0.00184
Mg6 0.00205 -0.00107 -0.00006
Mg7 0.00406 -0.02830 0.01707
Mg8 0.00702 0.00011 0.00061
Mg9 0.00062 0.00249 0.00081
Ga1 -0.05857 -0.01122 -0.02594
Ga2 0.00417 -0.02153 0.00096
Ga3 -0.06364 0.01123 -0.03272
Ga4 -0.00747 0.00259 -0.00225
Ga5 0.00637 0.02583 0.00250
Ga6 0.00698 0.04599 0.03174

B9 moved by 0.00750 0.01299 0.00000
B1 0.00636 0.01698 0.00003
B2 0.00361 0.01415 0.00763
B3 -0.00756 0.00510 0.00068
B4 -0.00085 0.00144 -0.00216
B5 0.00880 0.01287 0.00007
B6 -0.00866 -0.00548 -0.00772
B7 0.01154 0.00625 0.00952
B8 0.00090 -0.00082 0.00165
B9 -0.42796 -0.62171 -0.02009
B10 0.01156 -0.00570 0.00183
B11 0.00293 -0.00983 -0.01027
B12 -0.00153 -0.00049 0.00033
O1 0.00535 -0.00459 -0.00956
O2 -0.00404 0.00265 0.00001
O3 -0.00505 -0.01664 -0.00168
O4 -0.00146 0.00047 -0.00026
O5 -0.00206 -0.00944 0.00075
O6 0.00184 0.00044 0.00080
O7 -0.00717 -0.00727 0.00138
O8 -0.00045 -0.00156 0.00061
O9 -0.00880 -0.00673 -0.01137
O10 -0.00545 0.00278 -0.00802
O11 -0.00162 -0.01283 0.00232
O12 0.00190 -0.00106 0.00108
O13 0.00528 -0.00538 0.00977
O14 0.00530 -0.00379 0.00593
O15 0.00345 0.00958 0.00437
O16 -0.00038 0.00215 0.00060
O17 0.00815 0.01508 -0.00442
O18 -0.00469 -0.00369 -0.00072
O19 0.00243 -0.00812 -0.00015
O20 0.00002 -0.00199 0.00239
O21 0.00242 -0.00014 -0.00053
O22 -0.00336 -0.00119 0.00773
O23 -0.01390 -0.00212 -0.00172
O24 0.00056 0.00072 -0.00146
O25 -0.00538 0.00164 -0.00232
O26 -0.00406 -0.00657 -0.01333
O27 0.04079 0.07861 0.01434
O28 -0.00093 0.00072 0.00078
O29 -0.00269 0.00031 0.00080
O30 0.00827 0.01339 -0.00083
O31 0.05539 0.27542 0.00256
O32 -0.00112 -0.00026 -0.00191
O33 -0.01131 0.00808 0.00833
O34 0.00367 -0.00415 -0.00112
O35 0.29474 0.21496 -0.00270
O36 0.00265 0.00006 0.00222
Mg1 0.00103 0.00450 0.00118
Mg2 0.00001 0.00138 -0.00045
Mg3 0.00164 -0.00174 0.00123
Mg4 0.00127 0.00010 0.00103
Mg5 -0.00413 -0.00576 0.00034
Mg6 0.00031 0.00248 -0.00265
Mg7 0.01251 0.03592 -0.01782
Mg8 -0.00309 -0.00539 0.00111
Mg9 -0.00218 -0.00127 0.00124
Ga1 0.01647 -0.01634 -0.00051
Ga2 0.03711 0.03855 -0.03014
Ga3 0.04274 -0.02756 0.03276
Ga4 0.00607 0.00501 -0.00065
Ga5 -0.04658 0.01850 0.02860
Ga6 -0.02063 0.00930 -0.00140

B9 moved by -0.00750 -0.01299 0.00000
B1 -0.00614 -0.01685 -0.00016
B2 -0.00360 -0.01415 -0.00705
B3 0.00776 -0.00522 -0.00053
B4 0.00050 -0.00142 0.00148
B5 -0.00912 -0.01267 0.00032
B6 0.00864 0.00495 0.00871
B7 -0.01123 -0.00641 -0.00943
B8 -0.00094 0.00083 -0.00222
B9 0.39312 0.64283 0.02104
B10 -0.01182 0.00578 -0.00079
B11 -0.00277 0.00945 0.01056
B12 0.00180 0.00116 -0.00103
O1 -0.00300 0.00673 0.00822
O2 0.00121 -0.00232 -0.00081
O3 0.00702 0.01576 0.00248
O4 -0.00001 0.00174 0.00196
O5 0.00304 0.00729 -0.00215
O6 -0.00066 0.00194 -0.00171
O7 0.00979 0.01134 -0.00360
O8 -0.00074 -0.00116 0.00119
O9 0.00610 0.00915 0.01122
O10 0.00692 -0.00535 0.00695
O11 -0.00111 0.01263 -0.00265
O12 0.00097 0.00129 0.00076
O13 -0.00204 0.00614 -0.00968
O14 -0.00796 0.00334 -0.00713
O15 -0.00151 -0.01142 -0.00501
O16 -0.00178 0.00005 0.00132
O17 -0.00767 -0.01684 0.00313
O18 0.00574 0.00623 -0.00024
O19 -0.00278 0.01036 0.00091
O20 -0.00094 -0.00087 -0.00068
O21 -0.00410 0.00032 -0.00108
O22 0.00495 -0.00090 -0.00909
O23 0.01018 0.00130 0.00069
O24 0.00232 -0.00015 0.00320
O25 0.00633 0.00010 0.00035
O26 0.00145 0.00704 0.01264
O27 -0.03573 -0.08322 -0.01535
O28 -0.00063 0.00208 0.00094
O29 0.00107 -0.00403 -0.00009
O30 -0.00670 -0.01099 -0.00008
O31 -0.05410 -0.30489 -0.00461
O32 -0.00034 -0.00254 0.00349
O33 0.00898 -0.00732 -0.00984
O34 -0.00283 0.00187 0.00051
O35 -0.26529 -0.20356 0.00464
O36 0.00041 -0.00052 -0.00101
Mg1 -0.00115 -0.00478 -0.00005
Mg2 -0.00044 -0.00200 -0.00133
Mg3 -0.00209 0.00137 -0.00293
Mg4 -0.00062 -0.00011 0.00020
Mg5 0.00470 0.00542 -0.00177
Mg6 -0.00059 -0.00202 0.00179
Mg7 -0.01226 -0.03485 0.01861
Mg8 0.00296 0.00598 0.00088
Mg9 0.00243 0.00093 -0.00247
Ga1 -0.01719 0.01675 0.00253
Ga2 -0.03822 -0.04084 0.03154
Ga3 -0.04421 0.02477 -0.03136
Ga4 -0.00603 -0.00437 -0.00204
Ga5 0.04715 -0.01930 -0.02651
Ga6 0.02275 -0.00589 0.00223

B9 moved by 0.00558 0.00322 0.01354
B1 0.00553 0.00525 -0.00072
B2 0.00740 0.00879 0.00470
B3 0.00292 -0.00368 0.00284
B4 -0.00019 -0.00057 0.00097
B5 0.00691 0.00279 -0.00040
B6 -0.00350 -0.01485 -0.00157
B7 0.00230 0.01059 0.00293
B8 0.00119 0.00107 0.00254
B9 -0.30779 -0.18033 -0.23030
B10 -0.00103 0.00567 -0.00091
B11 -0.00089 -0.00718 -0.00492
B12 -0.00151 0.00011 0.00117
O1 0.00325 -0.00611 -0.00356
O2 -0.00290 0.00133 -0.00033
O3 -0.00326 -0.00639 -0.00014
O4 -0.00129 0.00070 -0.00135
O5 -0.00139 -0.00579 0.00043
O6 -0.00159 0.00158 -0.00097
O7 -0.00539 -0.00068 0.00067
O8 -0.00064 -0.00152 -0.00083
O9 -0.00644 -0.00156 -0.00408
O10 -0.00358 -0.00560 -0.00641
O11 -0.00445 -0.00162 -0.00007
O12 0.00153 -0.00001 -0.00075
O13 0.00500 0.00116 0.00400
O14 0.00039 0.00303 -0.00248
O15 -0.00093 0.00548 0.00366
O16 -0.00016 0.00128 -0.00119
O17 -0.00121 0.01221 -0.00563
O18 -0.00154 -0.00247 -0.00071
O19 0.00163 0.00036 0.00212
O20 -0.00012 -0.00062 -0.00152
O21 -0.00140 0.00384 0.00042
O22 -0.00060 -0.00031 0.00409
O23 -0.00777 -0.00353 0.00152
O24 0.00049 -0.00036 -0.00287
O25 -0.00093 0.00005 -0.00084
O26 -0.00065 -0.00275 -0.00218
O27 0.08591 0.00395 0.07889
O28 -0.00089 0.00158 -0.00165
O29 -0.00358 -0.00314 0.00474
O30 0.00667 0.00522 0.00019
O31 0.02316 0.08381 0.06972
O32 -0.00138 -0.00172 -0.00184
O33 0.00268 0.00141 0.00275
O34 0.00053 0.00017 -0.00055
O35 0.16661 0.08115 0.07109
O36 0.00267 -0.00009 -0.00028
Mg1 0.00123 0.00113 0.00254
Mg2 0.00030 0.00020 0.00123
Mg3 0.00197 -0.00098 0.00348
Mg4 0.00079 -0.00024 0.00290
Mg5 -0.00279 -0.00130 0.01323
Mg6 -0.00170 0.00039 0.00189
Mg7 -0.00332 0.01109 -0.01081
Mg8 -0.00266 -0.00105 0.01267
Mg9 -0.00057 0.00018 0.00234
Ga1 0.02740 -0.00505 0.00373
Ga2 0.00928 0.00441 -0.01546
Ga3 0.03658 -0.00573 0.01173
Ga4 0.00341 0.00093 0.00180
Ga5 -0.01513 0.00806 0.00412
Ga6 -0.01459 -0.00379 -0.01577

B9 moved by -0.00558 -0.00322 -0.01354
B1 -0.00542 -0.00505 0.00058
B2 -0.00711 -0.00862 -0.00423
B3 -0.00272 0.00369 -0.00266
B4 -0.00017 0.00060 -0.00165
B5 -0.00727 -0.00256 0.00076
B6 0.00336 0.01394 0.00252
B7 -0.00192 -0.01105 -0.00275
B8 -0.00120 -0.00109 -0.00309
B9 0.30092 0.17697 0.23174
B10 0.00074 -0.00559 0.00190
B11 0.00104 0.00693 0.00529
B12 0.00176 0.00058 -0.00185
O1 -0.00109 0.00796 0.00223
O2 0.00010 -0.00102 -0.00053
O3 0.00533 0.00549 0.00096
O4 -0.00020 0.00153 0.00301
O5 0.00229 0.00352 -0.00174
O6 0.00283 0.00072 0.00013
O7 0.00804 0.00471 -0.00287
O8 -0.00054 -0.00123 0.00258
O9 0.00364 0.00393 0.00392
O10 0.00514 0.00326 0.00535
O11 0.00176 0.00138 -0.00026
O12 0.00135 0.00023 0.00258
O13 -0.00166 -0.00039 -0.00380
O14 -0.00313 -0.00358 0.00120
O15 0.00305 -0.00742 -0.00427
O16 -0.00198 0.00092 0.00309
O17 0.00154 -0.01369 0.00435
O18 0.00261 0.00511 -0.00033
O19 -0.00203 0.00196 -0.00128
O20 -0.00079 -0.00224 0.00322
O21 -0.00031 -0.00356 -0.00195
O22 0.00224 -0.00181 -0.00556
O23 0.00393 0.00270 -0.00258
O24 0.00238 0.00093 0.00459
O25 0.00189 0.00168 -0.00107
O26 -0.00203 0.00326 0.00140
O27 -0.08303 -0.00660 -0.07901
O28 -0.00067 0.00121 0.00338
O29 0.00200 -0.00058 -0.00403
O30 -0.00516 -0.00281 -0.00124
O31 -0.02215 -0.08134 -0.06907
O32 -0.00010 -0.00107 0.00342
O33 -0.00493 -0.00050 -0.00416
O34 0.00032 -0.00250 -0.00013
O35 -0.16225 -0.07972 -0.07287
O36 0.00038 -0.00038 0.00148
Mg1 -0.00139 -0.00141 -0.00136
Mg2 -0.00072 -0.00081 -0.00302
Mg3 -0.00246 0.00064 -0.00519
Mg4 -0.00016 0.00023 -0.00163
Mg5 0.00328 0.00092 -0.01432
Mg6 0.00145 0.00005 -0.00270
Mg7 0.00333 -0.01062 0.01214
Mg8 0.00262 0.00168 -0.01094
Mg9 0.00082 -0.00053 -0.00354
Ga1 -0.02861 0.00527 -0.00133
Ga2 -0.00982 -0.00597 0.01597
Ga3 -0.03793 0.00301 -0.01099
Ga4 -0.00335 -0.00023 -0.00453
Ga5 0.01539 -0.00853 -0.00143
Ga6 0.01672 0.00744 0.01618

B10 moved by 0.01500 0.00000 0.00000
B1 0.00158 -0.01314 -0.00164
B2 0.01613 -0.00545 0.00092
B3 -0.00124 0.00104 -0.00029
B4 -0.00447 -0.00770 0.00860
B5 -0.00913 0.00742 0.01022
B6 0.01633 0.00492 -0.00003
B7 -0.00018 -0.00126 -0.00154
B8 0.01058 -0.00408 -0.01000
B9 0.01384 0.00543 -0.00777
B10 -0.78802 0.02084 0.00366
B11 0.00119 0.00069 0.00246
B12 0.00033 0.00848 -0.00078
O1 -0.00558 -0.00492 0.00011
O2 -0.00158 -0.00058 -0.00248
O3 -0.00142 0.00497 0.00197
O4 -0.00526 -0.00118 0.00983
O5 0.00750 0.00960 -0.00290
O6 0.00225 0.00136 -0.00076
O7 0.00505 0.01437 -0.01304
O8 -0.00160 -0.00514 0.00147
O9 -0.01208 0.01576 0.00265
O10 0.00075 -0.00003 0.00156
O11 -0.00055 0.00256 -0.00024
O12 0.01053 0.00038 -0.00191
O13 -0.00931 0.00313 -0.00211
O14 -0.00141 -0.00048 -0.00063
O15 -0.00383 -0.00881 -0.01242
O16 -0.00079 -0.00567 -0.00572
O17 -0.01775 -0.00480 0.00205
O18 -0.00021 0.00146 -0.00001
O19 0.00131 -0.00257 0.00037
O20 -0.00345 0.00170 -0.00693
O21 -0.00867 -0.00279 -0.00111
O22 0.00001 -0.00166 -0.00135
O23 0.01518 -0.00072 0.00187
O24 -0.00480 0.00163 0.00117
O25 0.31196 0.11996 -0.00057
O26 -0.00057 0.00098 0.00197
O27 0.00069 -0.00715 0.00871
O28 -0.00045 0.00556 0.00052
O29 0.09104 0.01185 -0.01314
O30 -0.00002 0.00112 -0.00103
O31 -0.01081 0.00359 0.01131
O32 -0.00072 0.00510 0.00861
O33 0.31738 -0.13698 0.00729
O34 0.00108 -0.00229 -0.00255
O35 -0.00921 -0.00325 -0.00073
O36 0.00167 -0.00135 -0.00081
Mg1 -0.00228 0.00105 -0.00021
Mg2 -0.00626 0.02784 -0.01684
Mg3 0.00045 -0.00124 -0.00074
Mg4 0.00237 0.00092 0.00332
Mg5 0.03627 0.00650 0.01690
Mg6 0.00384 0.00120 -0.00038
Mg7 0.00127 0.00081 0.00057
Mg8 -0.00038 -0.00209 -0.00064
Mg9 -0.00623 0.00035 -0.00039
Ga1 -0.01241 0.00160 0.00112
Ga2 -0.00070 -0.05011 -0.03117
Ga3 0.06155 -0.01457 0.03294
Ga4 -0.00657 -0.02451 -0.00169
Ga5 0.00823 -0.00252 0.00141
Ga6 -0.00246 0.02287 0.00100

B10 moved by -0.01500 0.00000 0.00000
B1 -0.00138 0.01340 0.00157
B2 -0.01617 0.00542 -0.00042
B3 0.00153 -0.00105 0.00038
B4 0.00411 0.00771 -0.00931
B5 0.00878 -0.00722 -0.00981
B6 -0.01639 -0.00559 0.00105
B7 0.00052 0.00109 0.00170
B8 -0.01063 0.00410 0.00947
B9 -0.01374 -0.00563 0.00818
B10 0.79392 0.02095 -0.00194
B11 -0.00106 -0.00105 -0.00221
B12 -0.00017 -0.00777 0.00003
O1 0.00782 0.00697 -0.00136
O2 -0.00123 0.00093 0.00167
O3 0.00352 -0.00581 -0.00115
O4 0.00381 0.00339 -0.00816
O5 -0.00655 -0.01166 0.00154
O6 -0.00104 0.00095 0.00001
O7 -0.00248 -0.01044 0.01086
O8 0.00044 0.00242 0.00032
O9 0.00945 -0.01348 -0.00284
O10 0.00070 -0.00243 -0.00264
O11 -0.00218 -0.00272 -0.00020
O12 -0.00768 -0.00017 0.00375
O13 0.01258 -0.00238 0.00220
O14 -0.00135 -0.00001 -0.00058
O15 0.00587 0.00691 0.01175
O16 -0.00129 0.00781 0.00763
O17 0.01812 0.00313 -0.00325
O18 0.00127 0.00109 -0.00099
O19 -0.00171 0.00484 0.00044
O20 0.00255 -0.00453 0.00864
O21 0.00703 0.00308 -0.00046
O22 0.00162 -0.00045 0.00000
O23 -0.01896 -0.00005 -0.00284
O24 0.00768 -0.00107 0.00054
O25 -0.34329 -0.13719 -0.00156
O26 -0.00203 -0.00052 -0.00266
O27 0.00205 0.00411 -0.00978
O28 -0.00113 -0.00277 0.00120
O29 -0.09296 -0.01827 0.01358
O30 0.00161 0.00130 0.00007
O31 0.01155 -0.00039 -0.01205
O32 -0.00081 -0.00795 -0.00706
O33 -0.29309 0.11826 -0.00897
O34 -0.00025 -0.00004 0.00192
O35 0.00714 0.00117 0.00200
O36 0.00143 0.00094 0.00215
Mg1 0.00213 -0.00132 0.00134
Mg2 0.00582 -0.02862 0.01518
Mg3 -0.00090 0.00086 -0.00097
Mg4 -0.00172 -0.00093 -0.00207
Mg5 -0.03522 -0.00686 -0.01790
Mg6 -0.00412 -0.00077 -0.00048
Mg7 -0.00127 -0.00016 0.00058
Mg8 0.00029 0.00269 0.00254
Mg9 0.00648 -0.00067 -0.00090
Ga1 0.01152 -0.00159 0.00099
Ga2 0.00009 0.04810 0.03188
Ga3 -0.06421 0.01170 -0.03232
Ga4 0.00699 0.02528 -0.00099
Ga5 -0.00786 0.00195 0.00089
Ga6 0.00447 -0.01905 -0.00014

B10 moved by 0.00750 0.01299 0.00000
B1 -0.00863 -0.00447 -0.00915
B2 0.01045 0.01279 0.00074
B3 -0.00039 0.00131 -0.00166
B4 -0.00759 0.00452 -0.00027
B5 0.00172 0.01409 0.00819
B6 0.00592 0.01779 0.00000
B7 -0.00146 -0.00072 0.00084
B8 0.00191 -0.00933 -0.01004
B9 0.00963 -0.00469 0.00230
B10 -0.37855 -0.60994 -0.01568
B11 0.00117 -0.00111 0.00228
B12 0.01061 0.00682 0.00797
O1 -0.01299 -0.00371 -0.00034
O2 -0.00268 0.00074 -0.00299
O3 0.00428 -0.00069 0.00072
O4 -0.00456 0.00098 0.00915
O5 0.00314 -0.01046 -0.00168
O6 0.00115 0.00068 0.00102
O7 0.00929 0.01634 -0.00460
O8 -0.00562 -0.00626 0.00068
O9 0.00063 0.01208 0.00458
O10 0.00161 -0.00001 -0.00106
O11 0.00202 -0.00642 0.00988
O12 0.00734 -0.00332 0.00732
O13 0.00128 -0.01324 0.00260
O14 -0.00097 -0.00130 -0.00066
O15 -0.00610 -0.00909 -0.01173
O16 -0.00583 0.00318 -0.00783
O17 -0.01136 -0.01213 0.00211
O18 0.00067 0.00103 -0.00080
O19 -0.00203 -0.00657 0.00177
O20 0.00123 -0.00145 0.00123
O21 -0.00677 -0.01631 -0.00277
O22 0.00011 -0.00154 -0.00179
O23 0.00267 -0.00358 -0.00924
O24 -0.00050 0.00272 0.00159
O25 0.25531 0.19246 -0.00948
O26 -0.00019 0.00043 0.00105
O27 -0.00541 0.00615 0.00747
O28 0.00231 -0.00119 0.00010
O29 0.05391 0.28346 0.00678
O30 0.00047 0.00230 -0.00348
O31 -0.00118 0.00258 -0.00056
O32 0.00664 0.01004 -0.00023
O33 0.03608 0.07919 0.00987
O34 0.00023 -0.00186 -0.00039
O35 -0.00574 -0.00023 -0.00050
O36 -0.00088 -0.00696 -0.01158
Mg1 0.00031 0.00205 -0.00153
Mg2 0.01164 0.03475 -0.01958
Mg3 0.00075 -0.00005 -0.00030
Mg4 0.00233 -0.00150 0.00277
Mg5 0.01370 -0.01091 0.00031
Mg6 0.00106 0.00473 0.00026
Mg7 -0.00002 0.00159 0.00100
Mg8 -0.00232 -0.00072 0.00308
Mg9 -0.00290 -0.00580 -0.00025
Ga1 -0.00694 -0.00845 0.00278
Ga2 -0.02149 0.01034 0.00049
Ga3 0.04295 -0.02628 0.03049
Ga4 -0.04585 0.01927 0.02580
Ga5 0.00582 0.00487 0.00209
Ga6 0.03857 0.04094 -0.02912

B10 moved by -0.00750 -0.01299 0.00000
B1 0.00871 0.00466 0.00905
B2 -0.01049 -0.01279 -0.00024
B3 0.00069 -0.00133 0.00174
B4 0.00731 -0.00441 -0.00048
B5 -0.00208 -0.01388 -0.00789
B6 -0.00609 -0.01826 0.00102
B7 0.00180 0.00056 -0.00068
B8 -0.00198 0.00935 0.00944
B9 -0.00959 0.00439 -0.00177
B10 0.41230 0.58835 0.01505
B11 -0.00105 0.00074 -0.00202
B12 -0.01033 -0.00614 -0.00862
O1 0.01516 0.00582 -0.00092
O2 -0.00014 -0.00039 0.00218
O3 -0.00217 -0.00015 0.00010
O4 0.00311 0.00121 -0.00747
O5 -0.00226 0.00834 0.00033
O6 0.00005 0.00163 -0.00178
O7 -0.00665 -0.01232 0.00243
O8 0.00443 0.00355 0.00109
O9 -0.00319 -0.00978 -0.00475
O10 -0.00016 -0.00244 -0.00002
O11 -0.00470 0.00618 -0.01022
O12 -0.00456 0.00351 -0.00547
O13 0.00201 0.01395 -0.00251
O14 -0.00180 0.00081 -0.00054
O15 0.00817 0.00715 0.01107
O16 0.00366 -0.00091 0.00972
O17 0.01179 0.01032 -0.00332
O18 0.00039 0.00152 -0.00019
O19 0.00161 0.00885 -0.00095
O20 -0.00213 -0.00145 0.00057
O21 0.00523 0.01655 0.00119
O22 0.00152 -0.00058 0.00042
O23 -0.00658 0.00278 0.00824
O24 0.00339 -0.00214 0.00015
O25 -0.28457 -0.20282 0.00743
O26 -0.00240 0.00003 -0.00175
O27 0.00807 -0.00901 -0.00859
O28 -0.00389 0.00396 0.00161
O29 -0.05578 -0.25606 -0.00439
O30 0.00113 0.00013 0.00251
O31 0.00200 0.00058 -0.00029
O32 -0.00808 -0.01281 0.00175
O33 -0.04152 -0.07637 -0.01128
O34 0.00060 -0.00046 -0.00022
O35 0.00368 -0.00182 0.00175
O36 0.00396 0.00648 0.01280
Mg1 -0.00045 -0.00231 0.00267
Mg2 -0.01231 -0.03580 0.01817
Mg3 -0.00119 -0.00034 -0.00140
Mg4 -0.00167 0.00147 -0.00154
Mg5 -0.01320 0.01032 -0.00164
Mg6 -0.00136 -0.00425 -0.00111
Mg7 0.00002 -0.00096 0.00016
Mg8 0.00221 0.00131 -0.00116
Mg9 0.00315 0.00544 -0.00105
Ga1 0.00608 0.00845 -0.00066
Ga2 0.02097 -0.01167 0.00043
Ga3 -0.04517 0.02351 -0.02959
Ga4 0.04567 -0.01829 -0.02831
Ga5 -0.00551 -0.00535 0.00022
Ga6 -0.03588 -0.03660 0.02953

B10 moved by 0.00558 0.00322 0.01354
B1 -0.00298 -0.01301 -0.00283
B2 0.00665 0.00238 0.00002
B3 -0.00032 -0.00090 0.00116
B4 0.00214 -0.00308 0.00167
B5 0.00553 0.00872 0.00498
B6 0.00505 0.00602 -0.00018
B7 -0.00156 0.00018 0.00143
B8 -0.00147 -0.00668 -0.00505
B9 -0.00050 0.00514 -0.00117
B10 -0.28790 -0.16521 -0.23347
B11 0.00190 0.00064 0.00296
B12 0.00216 0.01041 0.00198
O1 -0.00456 -0.00176 0.00130
O2 -0.00303 -0.00044 -0.00431
O3 0.00057 0.00280 0.00158
O4 -0.00195 0.00173 0.00570
O5 0.00275 -0.00115 0.00015
O6 0.00136 0.00242 -0.00282
O7 0.00134 0.01287 -0.00607
O8 -0.00260 -0.00492 0.00076
O9 -0.00312 0.00766 0.00342
O10 0.00198 -0.00137 -0.00273
O11 0.00169 -0.00003 0.00422
O12 0.00289 0.00307 -0.00076
O13 -0.00111 -0.00230 -0.00001
O14 -0.00112 -0.00031 -0.00216
O15 -0.00361 -0.00373 -0.00423
O16 -0.00453 -0.00388 -0.00602
O17 -0.00651 -0.00488 0.00055
O18 0.00047 0.00098 -0.00204
O19 -0.00155 -0.00316 0.00139
O20 -0.00242 -0.00060 -0.00042
O21 -0.00473 -0.00633 -0.00162
O22 0.00014 -0.00130 -0.00271
O23 0.00157 -0.00511 -0.00274
O24 0.00062 0.00146 0.00093
O25 0.15287 0.07188 0.07083
O26 -0.00002 0.00031 -0.00096
O27 0.00430 -0.00105 0.00325
O28 -0.00060 0.00254 0.00068
O29 0.02193 0.08014 0.07090
O30 0.00001 0.00082 -0.00299
O31 -0.00321 0.00028 0.00454
O32 0.00499 0.00218 0.00084
O33 0.08610 -0.00018 0.07607
O34 0.00028 -0.00086 -0.00250
O35 -0.00252 -0.00176 0.00066
O36 0.00220 -0.00313 -0.00105
Mg1 -0.00148 -0.00001 0.00264
Mg2 -0.00406 0.01003 -0.01196
Mg3 0.00026 -0.00044 0.00139
Mg4 0.00254 -0.00063 0.00467
Mg5 0.01987 -0.00346 0.00144
Mg6 0.00118 0.00150 0.00134
Mg7 0.00040 0.00073 0.00216
Mg8 -0.00086 0.00066 0.00382
Mg9 -0.00232 -0.00159 0.01053
Ga1 -0.00533 -0.00162 0.01947
Ga2 -0.01435 -0.00519 -0.01182
Ga3 0.03441 -0.00592 0.01152
Ga4 -0.01505 0.00918 0.00223
Ga5 0.00358 0.00046 0.00367
Ga6 0.01161 0.00875 -0.01421

B10 moved by -0.00558 -0.00322 -0.01354
B1 0.00316 0.01357 0.00279
B2 -0.00666 -0.00241 0.00050
B3 0.00063 0.00088 -0.00107
B4 -0.00241 0.00306 -0.00244
B5 -0.00616 -0.00871 -0.00456
B6 -0.00511 -0.00656 0.00121
B7 0.00192 -0.00037 -0.00130
B8 0.00141 0.00658 0.00437
B9 0.00060 -0.00543 0.00175
B10 0.29519 0.16665 0.23386
B11 -0.00182 -0.00099 -0.00271
B12 -0.00193 -0.00945 -0.00272
O1 0.00685 0.00391 -0.00256
O2 0.00022 0.00078 0.00352
O3 0.00158 -0.00374 -0.00085
O4 0.00047 0.00048 -0.00390
O5 -0.00180 -0.00106 -0.00156
O6 -0.00017 -0.00012 0.00207
O7 0.00141 -0.00911 0.00391
O8 0.00139 0.00211 0.00109
O9 0.00038 -0.00524 -0.00362
O10 -0.00056 -0.00108 0.00167
O11 -0.00447 -0.00023 -0.00467
O12 -0.00005 -0.00279 0.00266
O13 0.00437 0.00305 0.00011
O14 -0.00165 -0.00017 0.00096
O15 0.00579 0.00183 0.00357
O16 0.00231 0.00593 0.00787
O17 0.00691 0.00311 -0.00180
O18 0.00058 0.00160 0.00109
O19 0.00120 0.00555 -0.00066
O20 0.00147 -0.00223 0.00219
O21 0.00309 0.00657 0.00002
O22 0.00150 -0.00083 0.00138
O23 -0.00530 0.00454 0.00175
O24 0.00224 -0.00086 0.00086
O25 -0.15769 -0.07311 -0.06992
O26 -0.00257 0.00015 0.00027
O27 -0.00172 -0.00193 -0.00448
O28 -0.00099 0.00027 0.00110
O29 -0.02372 -0.08270 -0.07155
O30 0.00161 0.00161 0.00201
O31 0.00398 0.00288 -0.00538
O32 -0.00638 -0.00497 0.00081
O33 -0.08991 0.00139 -0.07877
O34 0.00055 -0.00145 0.00187
O35 0.00045 -0.00031 0.00053
O36 0.00094 0.00260 0.00234
Mg1 0.00130 -0.00024 -0.00154
Mg2 0.00363 -0.01049 0.01000
Mg3 -0.00068 0.00006 -0.00315
Mg4 -0.00184 0.00057 -0.00344
Mg5 -0.01902 0.00303 -0.00298
Mg6 -0.00145 -0.00103 -0.00223
Mg7 -0.00042 -0.00010 -0.00097
Mg8 0.00074 -0.00006 -0.00193
Mg9 0.00249 0.00122 -0.01158
Ga1 0.00461 0.00170 -0.01782
Ga2 0.01380 0.00359 0.01319
Ga3 -0.03668 0.00309 -0.00997
Ga4 0.01513 -0.00851 -0.00530
Ga5 -0.00328 -0.00099 -0.00132
Ga6 -0.00946 -0.00514 0.01542

B11 moved by 0.01500 0.00000 0.00000
B1 0.00043 0.01333 -0.00104
B2 -0.00006 -0.00170 -0.00125
B3 0.01680 0.00826 -0.00049
B4 0.00031 0.00014 -0.00016
B5 -0.00995 -0.00553 0.00724
B6 -0.00119 0.00041 0.00068
B7 0.01703 -0.00827 0.00026
B8 0.01052 -0.00085 -0.00055
B9 0.01277 -0.00416 -0.00509
B10 0.00100 0.00061 0.00199
B11 -0.67332 0.03272 -0.00823
B12 -0.02302 -0.00122 0.00040
O1 0.00104 0.00220 0.00101
O2 0.28379 -0.10003 -0.00717
O3 0.00254 -0.00319 0.00159
O4 -0.00252 0.00202 -0.00069
O5 0.00019 0.00007 -0.00130
O6 -0.01588 -0.01611 0.00031
O7 0.00463 -0.01052 -0.01309
O8 0.00828 -0.00576 0.01137
O9 -0.00101 0.00149 -0.00011
O10 -0.01858 0.00458 0.00157
O11 -0.00304 -0.00471 0.00086
O12 0.00125 -0.00237 0.00061
O13 0.00127 0.00008 -0.00011
O14 -0.01031 0.00468 -0.00088
O15 0.01667 -0.00083 0.00249
O16 0.01230 0.00226 0.00039
O17 0.00079 -0.00148 0.00091
O18 -0.00867 0.00676 -0.00062
O19 0.00157 0.00413 0.00043
O20 -0.00002 0.00033 0.00073
O21 0.00050 -0.00032 -0.00108
O22 0.09392 -0.03706 0.00191
O23 -0.00531 0.00753 -0.01214
O24 -0.00693 0.00507 0.00757
O25 0.00060 0.00097 -0.00249
O26 -0.01680 -0.00488 -0.00210
O27 -0.00590 0.00049 -0.00210
O28 -0.00424 0.00170 0.00152
O29 -0.00095 -0.00292 -0.00135
O30 0.22070 0.08867 0.01284
O31 -0.00864 -0.00021 0.00858
O32 -0.00852 -0.00410 -0.00434
O33 -0.00272 0.00044 -0.00062
O34 0.00756 -0.01494 -0.00107
O35 -0.00307 0.00119 0.01094
O36 0.00613 0.00153 -0.01005
Mg1 -0.00334 0.01925 -0.00213
Mg2 -0.00051 0.00171 -0.00180
Mg3 0.02499 0.00650 -0.02211
Mg4 -0.00631 -0.02806 -0.01363
Mg5 -0.00038 -0.00116 -0.00266
Mg6 0.00168 -0.00974 0.00257
Mg7 0.00165 -0.01372 -0.00335
Mg8 0.03599 -0.00645 0.01716
Mg9 -0.00055 0.01810 0.01704
Ga1 0.05320 0.01276 0.03810
Ga2 0.00782 0.00061 0.00101
Ga3 -0.01068 -0.00290 0.00020
Ga4 0.00321 0.00069 0.00284
Ga5 -0.00003 0.04045 -0.03196
Ga6 0.00134 0.00145 0.00066

B11 moved by -0.01500 0.00000 0.00000
B1 -0.00040 -0.01307 0.00086
B2 0.00003 0.00168 0.00176
B3 -0.01646 -0.00826 0.00060
B4 -0.00065 -0.00009 -0.00055
B5 0.00954 0.00574 -0.00686
B6 0.00115 -0.00095 0.00034
B7 -0.01668 0.00798 -0.00011
B8 -0.01055 0.00078 -0.00001
B9 -0.01273 0.00397 0.00562
B10 -0.00125 -0.00065 -0.00089
B11 0.66090 0.00216 0.01052
B12 0.02330 0.00192 -0.00075
O1 0.00121 -0.00007 -0.00230
O2 -0.25639 0.08511 0.00525
O3 -0.00038 0.00238 -0.00071
O4 0.00105 0.00028 0.00231
O5 0.00079 -0.00222 -0.00008
O6 0.01696 0.01829 -0.00109
O7 -0.00193 0.01445 0.01082
O8 -0.00935 0.00297 -0.00956
O9 -0.00166 0.00088 -0.00007
O10 0.02020 -0.00694 -0.00267
O11 0.00036 0.00448 -0.00120
O12 0.00163 0.00258 0.00125
O13 0.00199 0.00067 0.00020
O14 0.00754 -0.00523 -0.00032
O15 -0.01459 -0.00110 -0.00315
O16 -0.01443 -0.00011 0.00159
O17 -0.00031 -0.00029 -0.00215
O18 0.00964 -0.00407 -0.00037
O19 -0.00198 -0.00185 0.00036
O20 -0.00092 -0.00321 0.00100
O21 -0.00220 0.00050 -0.00051
O22 -0.09140 0.03210 -0.00302
O23 0.00153 -0.00830 0.01111
O24 0.00978 -0.00447 -0.00584
O25 0.00037 0.00080 0.00053
O26 0.01413 0.00524 0.00142
O27 0.00858 -0.00347 0.00094
O28 0.00266 0.00109 0.00023
O29 -0.00059 -0.00079 0.00193
O30 -0.23810 -0.10266 -0.01499
O31 0.00935 0.00340 -0.00928
O32 0.00707 0.00135 0.00590
O33 0.00034 0.00044 -0.00087
O34 -0.00671 0.01271 0.00043
O35 0.00094 -0.00332 -0.00977
O36 -0.00316 -0.00206 0.01124
Mg1 0.00290 -0.01944 0.00323
Mg2 0.00007 -0.00233 0.00003
Mg3 -0.02516 -0.00691 0.02011
Mg4 0.00699 0.02789 0.01474
Mg5 0.00096 0.00083 0.00132
Mg6 -0.00173 0.01019 -0.00337
Mg7 -0.00141 0.01436 0.00448
Mg8 -0.03656 0.00701 -0.01559
Mg9 0.00073 -0.01853 -0.01834
Ga1 -0.05344 -0.01280 -0.03558
Ga2 -0.00862 -0.00233 -0.00008
Ga3 0.00885 0.00011 0.00089
Ga4 -0.00319 -0.00001 -0.00554
Ga5 0.00031 -0.04116 0.03443
Ga6 0.00106 0.00230 0.00022

B11 moved by 0.00750 0.01299 0.00000
B1 0.00825 0.01037 0.00594
B2 -0.00064 -0.00106 -0.00042
B3 0.00244 0.01793 0.00007
B4 -0.00010 0.00046 -0.00051
B5 -0.01184 0.00670 0.00109
B6 0.00006 0.00122 -0.00100
B7 0.01466 0.00948 0.00056
B8 0.00477 0.00926 -0.00062
B9 0.00285 -0.00967 -0.00593
B10 0.00119 -0.00107 0.00206
B11 -0.30169 -0.63781 0.02017
B12 -0.01267 -0.02467 -0.00221
O1 0.00183 0.00214 0.00038
O2 0.05925 0.06972 0.00420
O3 -0.00022 -0.00758 -0.00593
O4 -0.00205 -0.00879 0.00629
O5 0.00061 -0.00124 -0.00048
O6 -0.00905 -0.00264 -0.00167
O7 -0.00305 0.00162 -0.01099
O8 -0.00046 0.00663 0.01537
O9 -0.00110 0.00163 -0.00108
O10 -0.00693 -0.00504 -0.00068
O11 -0.00601 -0.00548 0.00131
O12 -0.00069 -0.00310 0.00057
O13 0.00102 -0.00093 0.00030
O14 0.01090 -0.00148 -0.00166
O15 0.01351 -0.00403 0.01181
O16 0.00727 0.00765 -0.01109
O17 0.00021 -0.00119 0.00132
O18 -0.00335 -0.01083 -0.00071
O19 0.00272 -0.00291 -0.00027
O20 0.00161 -0.00292 0.00133
O21 -0.00028 -0.00073 0.00097
O22 0.01707 0.32584 -0.02178
O23 0.00046 0.00036 -0.00222
O24 0.00049 -0.00078 0.00222
O25 0.00071 0.00167 -0.00083
O26 -0.01611 -0.01411 -0.00267
O27 -0.00176 0.00128 -0.00103
O28 -0.00203 0.00249 0.00095
O29 -0.00171 -0.00105 -0.00087
O30 0.19308 0.17892 0.00539
O31 -0.00786 0.00147 0.01003
O32 -0.00795 -0.00525 -0.00600
O33 -0.00238 0.00085 -0.00003
O34 0.00629 -0.02330 -0.00085
O35 0.00375 0.00823 0.00159
O36 0.00861 0.01099 0.00302
Mg1 0.02584 0.03092 -0.01627
Mg2 0.00084 0.00204 -0.00468
Mg3 0.01043 -0.00448 -0.00389
Mg4 -0.01800 0.00628 0.00320
Mg5 -0.00160 0.00048 -0.00029
Mg6 -0.01846 0.01161 -0.01866
Mg7 -0.02103 0.01201 0.02049
Mg8 0.01872 -0.02007 0.01479
Mg9 0.00725 0.02440 0.01991
Ga1 0.01787 -0.00932 0.00547
Ga2 0.00250 0.00586 -0.00072
Ga3 -0.00531 -0.01009 -0.00065
Ga4 -0.00031 -0.00163 0.00005
Ga5 0.01561 0.05044 -0.03362
Ga6 0.00191 0.00226 -0.00054

B11 moved by -0.00750 -0.01299 0.00000
B1 -0.00815 -0.01014 -0.00601
B2 0.00060 0.00104 0.00093
B3 -0.00215 -0.01800 0.00003
B4 -0.00023 -0.00045 -0.00020
B5 0.01159 -0.00645 -0.00075
B6 -0.00010 -0.00175 0.00202
B7 -0.01444 -0.00959 -0.00041
B8 -0.00489 -0.00925 0.00006
B9 -0.00275 0.00955 0.00641
B10 -0.00144 0.00102 -0.00097
B11 0.33871 0.62752 -0.01541
B12 0.01297 0.02535 0.00187
O1 0.00042 0.00000 -0.00166
O2 -0.06430 -0.06862 -0.00497
O3 0.00237 0.00672 0.00672
O4 0.00061 0.01100 -0.00461
O5 0.00036 -0.00091 -0.00089
O6 0.01021 0.00503 0.00089
O7 0.00565 0.00250 0.00873
O8 -0.00074 -0.00926 -0.01355
O9 -0.00157 0.00075 0.00089
O10 0.00856 0.00258 -0.00042
O11 0.00332 0.00526 -0.00167
O12 0.00355 0.00333 0.00131
O13 0.00224 0.00167 -0.00022
O14 -0.01359 0.00096 0.00045
O15 -0.01157 0.00210 -0.01251
O16 -0.00954 -0.00551 0.01306
O17 0.00027 -0.00060 -0.00255
O18 0.00438 0.01344 -0.00026
O19 -0.00316 0.00518 0.00105
O20 -0.00255 0.00004 0.00040
O21 -0.00142 0.00091 -0.00257
O22 -0.02154 -0.29971 0.01731
O23 -0.00423 -0.00122 0.00130
O24 0.00245 0.00131 -0.00055
O25 0.00025 0.00009 -0.00113
O26 0.01351 0.01435 0.00198
O27 0.00443 -0.00424 -0.00011
O28 0.00046 0.00032 0.00078
O29 0.00016 -0.00266 0.00146
O30 -0.21921 -0.19530 -0.00777
O31 0.00859 0.00166 -0.01073
O32 0.00653 0.00248 0.00756
O33 0.00000 0.00004 -0.00145
O34 -0.00550 0.02115 0.00020
O35 -0.00588 -0.01034 -0.00035
O36 -0.00560 -0.01147 -0.00176
Mg1 -0.02581 -0.03077 0.01705
Mg2 -0.00128 -0.00267 0.00288
Mg3 -0.01099 0.00392 0.00222
Mg4 0.01887 -0.00612 -0.00201
Mg5 0.00220 -0.00081 -0.00106
Mg6 0.01816 -0.01102 0.01772
Mg7 0.02094 -0.01131 -0.01922
Mg8 -0.01898 0.02071 -0.01298
Mg9 -0.00717 -0.02497 -0.02139
Ga1 -0.01894 0.00898 -0.00355
Ga2 -0.00336 -0.00753 0.00163
Ga3 0.00345 0.00732 0.00173
Ga4 0.00030 0.00231 -0.00275
Ga5 -0.01560 -0.05145 0.03639
Ga6 0.00052 0.00146 0.00141

B11 moved by 0.00558 0.00322 0.01354
B1 0.00155 0.01554 0.00144
B2 -0.00142 0.00044 0.00147
B3 0.00504 0.00617 -0.00111
B4 -0.00017 0.00044 -0.00001
B5 0.00394 -0.00447 0.00277
B6 -0.00091 -0.00193 0.00180
B7 0.00810 -0.00043 -0.00078
B8 0.00378 0.00182 0.00052
B9 -0.00541 -0.00909 -0.00266
B10 0.00260 0.00087 0.00301
B11 -0.25023 -0.12609 -0.23774
B12 -0.00644 -0.00741 0.02634
O1 0.00219 0.00126 -0.00317
O2 0.07979 0.00188 0.07553
O3 0.00275 -0.00543 -0.00058
O4 -0.00184 -0.00004 0.00183
O5 0.00108 -0.00110 -0.00250
O6 -0.00514 -0.00382 0.00182
O7 -0.00333 -0.00675 -0.00908
O8 0.00442 0.00287 0.00415
O9 -0.00115 -0.00004 -0.00270
O10 -0.00535 -0.00076 -0.00037
O11 -0.00404 -0.00438 0.00098
O12 0.00140 -0.00082 0.00075
O13 0.00129 0.00108 -0.00198
O14 -0.00176 0.00101 0.00109
O15 0.00568 0.00529 0.00043
O16 0.00499 -0.00163 -0.00546
O17 0.00141 0.00041 -0.00228
O18 -0.00316 0.00089 -0.00033
O19 -0.00040 0.00355 0.00048
O20 0.00054 -0.00211 0.00087
O21 -0.00066 0.00078 -0.00338
O22 0.02935 0.04021 0.07056
O23 -0.00475 0.00086 -0.00210
O24 0.00000 0.00106 0.00327
O25 -0.00113 0.00123 -0.00370
O26 -0.00941 -0.00468 -0.00175
O27 0.00117 -0.00051 -0.00051
O28 -0.00247 0.00156 0.00075
O29 -0.00160 -0.00293 -0.00366
O30 0.11520 0.06685 0.08360
O31 -0.00320 0.00404 0.00611
O32 -0.00508 -0.00361 -0.00193
O33 -0.00248 0.00006 -0.00225
O34 0.00380 -0.01050 0.00162
O35 0.00770 0.00254 -0.00084
O36 -0.00084 0.00393 -0.00457
Mg1 0.00218 0.00416 -0.00563
Mg2 -0.00019 -0.00214 0.00225
Mg3 0.00210 0.00314 -0.00861
Mg4 -0.01146 -0.00023 -0.00519
Mg5 -0.00294 0.00146 0.00330
Mg6 -0.00237 -0.00591 -0.00411
Mg7 -0.00592 0.00747 -0.00022
Mg8 0.02082 -0.00428 0.00615
Mg9 0.00699 0.01408 0.00702
Ga1 0.02720 -0.00441 0.00382
Ga2 0.00230 0.00134 0.00329
Ga3 -0.00417 -0.00372 0.01593
Ga4 0.00457 0.00179 0.00624
Ga5 -0.00570 0.01738 -0.02417
Ga6 0.00118 0.00171 0.00417

B11 moved by -0.00558 -0.00322 -0.01354
B1 -0.00149 -0.01485 -0.00161
B2 0.00139 -0.00043 -0.00095
B3 -0.00472 -0.00621 0.00117
B4 -0.00018 -0.00041 -0.00064
B5 -0.00408 0.00461 -0.00248
B6 0.00085 0.00141 -0.00078
B7 -0.00781 0.00025 0.00090
B8 -0.00389 -0.00189 -0.00105
B9 0.00535 0.00875 0.00302
B10 -0.00283 -0.00097 -0.00191
B11 0.25621 0.13307 0.23839
B12 0.00694 0.00838 -0.02739
O1 0.00005 0.00086 0.00190
O2 -0.08269 -0.00192 -0.07772
O3 -0.00053 0.00447 0.00144
O4 0.00038 0.00231 -0.00026
O5 -0.00011 -0.00107 0.00112
O6 0.00641 0.00620 -0.00251
O7 0.00574 0.01047 0.00670
O8 -0.00570 -0.00570 -0.00255
O9 -0.00150 0.00240 0.00248
O10 0.00694 -0.00168 -0.00070
O11 0.00129 0.00402 -0.00123
O12 0.00148 0.00104 0.00104
O13 0.00198 -0.00035 0.00208
O14 -0.00111 -0.00147 -0.00232
O15 -0.00367 -0.00696 -0.00107
O16 -0.00725 0.00389 0.00742
O17 -0.00091 -0.00218 0.00102
O18 0.00419 0.00176 -0.00065
O19 -0.00007 -0.00121 0.00038
O20 -0.00149 -0.00074 0.00077
O21 -0.00104 -0.00060 0.00179
O22 -0.02770 -0.04493 -0.07241
O23 0.00091 -0.00166 0.00117
O24 0.00289 -0.00050 -0.00165
O25 0.00208 0.00056 0.00170
O26 0.00676 0.00502 0.00105
O27 0.00153 -0.00243 -0.00055
O28 0.00095 0.00123 0.00091
O29 0.00004 -0.00077 0.00424
O30 -0.11919 -0.06871 -0.08258
O31 0.00388 -0.00084 -0.00667
O32 0.00371 0.00089 0.00343
O33 0.00008 0.00086 0.00080
O34 -0.00297 0.00813 -0.00224
O35 -0.00955 -0.00459 0.00210
O36 0.00393 -0.00447 0.00570
Mg1 -0.00255 -0.00457 0.00695
Mg2 -0.00024 0.00156 -0.00400
Mg3 -0.00265 -0.00362 0.00720
Mg4 0.01226 0.00035 0.00675
Mg5 0.00363 -0.00185 -0.00466
Mg6 0.00224 0.00646 0.00356
Mg7 0.00594 -0.00685 0.00105
Mg8 -0.02114 0.00486 -0.00399
Mg9 -0.00690 -0.01461 -0.00807
Ga1 -0.02771 0.00415 -0.00228
Ga2 -0.00310 -0.00299 -0.00243
Ga3 0.00221 0.00088 -0.01450
Ga4 -0.00470 -0.00113 -0.00892
Ga5 0.00595 -0.01770 0.02599
Ga6 0.00125 0.00203 -0.00338

B12 moved by 0.01500 0.00000 0.00000
B1 0.00104 0.00112 0.00150
B2 0.01278 -0.00192 -0.00525
B3 0.01094 0.00019 -0.00025
B4 0.01572 -0.00718 -0.00058
B5 -0.00160 0.00051 0.00094
B6 -0.00744 -0.00687 0.00656
B7 0.00094 -0.00019 0.00029
B8 0.01712 0.00661 -0.00067
B9 -0.00014 -0.00191 -0.00106
B10 0.00016 0.01191 -0.00011
B11 -0.02309 -0.00163 0.00241
B12 -0.69117 -0.05338 -0.02361
O1 -0.00108 0.00296 0.01003
O2 0.00272 0.00299 -0.01314
O3 -0.00026 -0.00073 0.00011
O4 0.00419 -0.01044 0.00192
O5 -0.00629 -0.00370 0.00535
O6 -0.00803 -0.00226 -0.00607
O7 0.00125 0.00073 -0.00324
O8 0.28428 0.14364 0.01594
O9 -0.00798 0.00257 -0.00153
O10 -0.00302 -0.00068 0.00001
O11 -0.00143 -0.00015 -0.00195
O12 -0.01154 -0.00317 0.00097
O13 -0.00240 0.00757 -0.01078
O14 -0.00959 0.00415 0.00595
O15 0.00285 -0.00115 -0.00079
O16 0.09181 -0.02226 0.00281
O17 0.00158 0.00263 -0.00058
O18 0.00088 0.00292 -0.00072
O19 0.00050 0.00056 0.00141
O20 -0.00872 0.00379 0.00115
O21 0.00988 0.00028 -0.00142
O22 0.01555 -0.00077 -0.00332
O23 -0.00222 -0.00031 -0.00129
O24 -0.00883 0.00686 0.00108
O25 -0.00130 -0.00306 -0.00035
O26 -0.00190 -0.00203 -0.00096
O27 0.00166 -0.00128 -0.00090
O28 -0.02090 0.00658 0.00347
O29 0.00275 -0.01297 -0.01152
O30 0.00827 -0.00319 0.00914
O31 0.00005 0.00264 -0.00100
O32 -0.01731 -0.01814 0.00186
O33 0.00018 -0.00189 0.00029
O34 -0.00089 -0.00087 -0.00176
O35 -0.00106 0.00021 0.00179
O36 0.24237 -0.07629 -0.00126
Mg1 0.00036 0.02182 0.01905
Mg2 -0.00057 0.02338 -0.02065
Mg3 0.04077 -0.00714 0.01609
Mg4 0.00188 -0.01165 0.00361
Mg5 0.00138 -0.01446 -0.00514
Mg6 -0.00853 -0.02627 -0.01437
Mg7 -0.00097 -0.00026 -0.00069
Mg8 0.02480 0.00665 -0.02016
Mg9 -0.00233 0.01948 -0.00393
Ga1 0.00348 0.00033 0.00658
Ga2 0.00720 0.00013 0.00198
Ga3 -0.00042 -0.00228 0.00167
Ga4 0.05083 0.01288 0.03397
Ga5 -0.00012 0.00280 0.00036
Ga6 -0.00905 0.00157 0.00077

B12 moved by -0.01500 0.00000 0.00000
B1 -0.00092 -0.00091 -0.00163
B2 -0.01279 0.00191 0.00572
B3 -0.01067 -0.00014 0.00034
B4 -0.01608 0.00731 -0.00010
B5 0.00124 -0.00030 -0.00056
B6 0.00746 0.00633 -0.00555
B7 -0.00060 0.00000 -0.00012
B8 -0.01720 -0.00664 0.00008
B9 0.00020 0.00173 0.00154
B10 -0.00034 -0.01199 0.00125
B11 0.02322 0.00124 -0.00253
B12 0.70075 0.01711 0.02016
O1 0.00339 -0.00078 -0.01125
O2 -0.00545 -0.00259 0.01234
O3 0.00238 -0.00011 0.00070
O4 -0.00566 0.01257 -0.00023
O5 0.00726 0.00152 -0.00671
O6 0.00924 0.00455 0.00533
O7 0.00138 0.00329 0.00103
O8 -0.26418 -0.12727 -0.01183
O9 0.00532 -0.00018 0.00138
O10 0.00448 -0.00178 -0.00112
O11 -0.00128 -0.00008 0.00162
O12 0.01445 0.00344 0.00085
O13 0.00564 -0.00683 0.01086
O14 0.00686 -0.00467 -0.00716
O15 -0.00080 -0.00076 0.00015
O16 -0.09473 0.02738 -0.00111
O17 -0.00110 -0.00438 -0.00064
O18 0.00020 -0.00036 -0.00029
O19 -0.00091 0.00173 -0.00061
O20 0.00789 -0.00678 0.00056
O21 -0.01161 -0.00007 -0.00018
O22 -0.01397 -0.00130 0.00190
O23 -0.00157 -0.00048 0.00025
O24 0.01171 -0.00622 0.00065
O25 0.00224 0.00483 -0.00159
O26 -0.00071 0.00250 0.00026
O27 0.00104 -0.00169 -0.00023
O28 0.01913 -0.00388 -0.00173
O29 -0.00436 0.00934 0.01215
O30 -0.00678 0.00567 -0.01008
O31 0.00068 0.00051 0.00029
O32 0.01597 0.01547 -0.00027
O33 -0.00259 0.00275 -0.00184
O34 0.00170 -0.00152 0.00121
O35 -0.00101 -0.00229 -0.00054
O36 -0.26867 0.09015 0.00305
Mg1 -0.00043 -0.02199 -0.01781
Mg2 0.00016 -0.02390 0.01875
Mg3 -0.04073 0.00681 -0.01746
Mg4 -0.00144 0.01165 -0.00240
Mg5 -0.00104 0.01412 0.00383
Mg6 0.00824 0.02688 0.01363
Mg7 0.00096 0.00090 0.00186
Mg8 -0.02519 -0.00604 0.02234
Mg9 0.00284 -0.01989 0.00274
Ga1 -0.00437 -0.00032 -0.00457
Ga2 -0.00802 -0.00178 -0.00108
Ga3 -0.00141 -0.00052 -0.00055
Ga4 -0.05141 -0.01214 -0.03713
Ga5 0.00051 -0.00332 0.00192
Ga6 0.01143 0.00218 0.00015

B12 moved by 0.00750 0.01299 0.00000
B1 0.00144 -0.00036 0.00163
B2 0.00357 -0.00710 -0.00599
B3 0.00547 0.00946 -0.00008
B4 0.01293 0.01067 -0.00013
B5 -0.00044 0.00158 -0.00081
B6 -0.00968 0.00478 0.00128
B7 0.00073 0.00002 0.00021
B8 0.00301 0.01660 -0.00089
B9 -0.00075 -0.00142 -0.00026
B10 0.00704 0.00838 0.00623
B11 -0.01288 -0.02512 -0.00007
B12 -0.39816 -0.65881 -0.00630
O1 0.00538 0.00960 0.00108
O2 0.00525 0.01271 -0.00119
O3 0.00001 -0.00041 0.00062
O4 0.00396 -0.01991 0.00133
O5 -0.00499 -0.00184 0.00661
O6 -0.00746 -0.00336 -0.00764
O7 0.00046 0.00255 -0.00288
O8 0.27344 0.24361 0.01507
O9 -0.00417 0.00335 -0.00052
O10 -0.00089 0.00017 -0.00063
O11 -0.00142 0.00007 0.00005
O12 -0.01096 -0.01390 0.00068
O13 0.00323 0.00098 -0.00165
O14 -0.00250 -0.00144 0.00087
O15 0.00217 -0.00155 0.00119
O16 0.02802 0.29330 -0.01143
O17 0.00269 -0.00407 -0.00133
O18 0.00253 -0.00015 -0.00024
O19 -0.00012 0.00069 0.00196
O20 -0.00306 -0.01387 0.00110
O21 0.00843 -0.00195 0.00878
O22 0.01032 0.00452 -0.01444
O23 -0.00248 -0.00135 -0.00093
O24 0.01209 0.00108 0.00050
O25 -0.00386 -0.00324 -0.00018
O26 -0.00392 -0.00265 -0.00093
O27 0.00157 -0.00106 -0.00184
O28 -0.00866 -0.00317 0.00113
O29 -0.00428 -0.00135 -0.00918
O30 0.00107 0.00759 0.01333
O31 0.00031 0.00152 -0.00012
O32 -0.01068 -0.00488 0.00000
O33 -0.00226 -0.00586 -0.00702
O34 -0.00096 -0.01018 0.00546
O35 -0.00027 0.00020 0.00118
O36 0.06471 0.06932 0.00686
Mg1 0.00865 0.02875 0.02199
Mg2 0.01026 0.03108 -0.02358
Mg3 0.02285 -0.02007 0.01309
Mg4 -0.01876 0.00960 -0.01750
Mg5 -0.02072 0.01025 0.01850
Mg6 -0.02047 0.00790 0.00196
Mg7 -0.00214 0.00140 0.00174
Mg8 0.01067 -0.00391 -0.00273
Mg9 0.02650 0.03033 -0.01725
Ga1 0.00005 -0.00198 0.00410
Ga2 0.00201 0.00516 0.00043
Ga3 0.00022 -0.00157 0.00056
Ga4 0.01754 -0.00796 0.00232
Ga5 0.00195 0.00311 -0.00383
Ga6 -0.00361 -0.00584 -0.00027

B12 moved by -0.00750 -0.01299 0.00000
B1 -0.00134 0.00058 -0.00175
B2 -0.00363 0.00703 0.00650
B3 -0.00511 -0.00950 0.00017
B4 -0.01315 -0.01071 -0.00056
B5 0.00009 -0.00138 0.00119
B6 0.00954 -0.00537 -0.00023
B7 -0.00041 -0.00017 -0.00004
B8 -0.00305 -0.01653 0.00031
B9 0.00080 0.00125 0.00073
B10 -0.00728 -0.00841 -0.00518
B11 0.01299 0.02476 -0.00005
B12 0.35865 0.66745 -0.00007
O1 -0.00308 -0.00744 -0.00236
O2 -0.00803 -0.01235 0.00033
O3 0.00211 -0.00043 0.00018
O4 -0.00537 0.02191 0.00035
O5 0.00593 -0.00028 -0.00797
O6 0.00864 0.00567 0.00689
O7 0.00217 0.00147 0.00067
O8 -0.24268 -0.22508 -0.01031
O9 0.00152 -0.00099 0.00035
O10 0.00234 -0.00265 -0.00047
O11 -0.00127 -0.00030 -0.00039
O12 0.01377 0.01427 0.00115
O13 0.00000 -0.00016 0.00162
O14 -0.00032 0.00100 -0.00202
O15 -0.00012 -0.00036 -0.00183
O16 -0.02491 -0.31967 0.01592
O17 -0.00219 0.00232 0.00012
O18 -0.00145 0.00271 -0.00077
O19 -0.00029 0.00161 -0.00117
O20 0.00218 0.01094 0.00060
O21 -0.01003 0.00216 -0.01032
O22 -0.00859 -0.00656 0.01303
O23 -0.00130 0.00056 -0.00010
O24 -0.00927 -0.00048 0.00123
O25 0.00482 0.00498 -0.00175
O26 0.00134 0.00310 0.00022
O27 0.00112 -0.00192 0.00071
O28 0.00690 0.00598 0.00061
O29 0.00277 -0.00246 0.00981
O30 0.00052 -0.00526 -0.01429
O31 0.00042 0.00164 -0.00059
O32 0.00926 0.00201 0.00160
O33 -0.00014 0.00676 0.00556
O34 0.00176 0.00787 -0.00607
O35 -0.00180 -0.00229 0.00006
O36 -0.05976 -0.07047 -0.00568
Mg1 -0.00860 -0.02876 -0.02055
Mg2 -0.01048 -0.03138 0.02144
Mg3 -0.02313 0.01962 -0.01469
Mg4 0.01945 -0.00974 0.01883
Mg5 0.02138 -0.01064 -0.01995
Mg6 0.01998 -0.00760 -0.00276
Mg7 0.00212 -0.00076 -0.00058
Mg8 -0.01067 0.00466 0.00459
Mg9 -0.02645 -0.03109 0.01637
Ga1 -0.00093 0.00199 -0.00208
Ga2 -0.00277 -0.00687 0.00050
Ga3 -0.00208 -0.00120 0.00057
Ga4 -0.01734 0.00898 -0.00492
Ga5 -0.00157 -0.00362 0.00615
Ga6 0.00602 0.00956 0.00120

B12 moved by 0.00558 0.00322 0.01354
B1 0.00231 0.00125 0.00242
B2 -0.00428 -0.00706 -0.00278
B3 0.00445 0.00236 0.00085
B4 0.00752 0.00048 -0.00123
B5 -0.00102 -0.00186 0.00189
B6 0.00490 -0.00592 0.00234
B7 0.00053 0.00019 0.00044
B8 0.00537 0.00583 -0.00140
B9 -0.00129 0.00045 0.00143
B10 0.00137 0.01368 0.00220
B11 -0.00849 -0.00930 0.02815
B12 -0.28946 -0.16873 -0.25163
O1 0.00900 0.00433 -0.00153
O2 -0.00349 0.00482 -0.00644
O3 0.00008 -0.00111 -0.00142
O4 0.00186 -0.00772 0.00332
O5 -0.00103 0.00083 0.00290
O6 -0.00434 -0.00151 -0.00347
O7 0.00056 0.00085 -0.00522
O8 0.15130 0.10082 0.08197
O9 -0.00156 0.00180 -0.00006
O10 -0.00126 -0.00089 -0.00064
O11 -0.00280 0.00030 -0.00299
O12 -0.00528 -0.00414 0.00088
O13 -0.00167 0.00150 -0.00143
O14 -0.00305 0.00053 0.00194
O15 0.00108 -0.00016 -0.00318
O16 0.02861 0.05355 0.07485
O17 -0.00002 0.00189 -0.00056
O18 0.00142 0.00059 -0.00053
O19 0.00098 0.00240 -0.00144
O20 -0.00365 -0.00217 0.00102
O21 -0.00008 0.00583 -0.00329
O22 0.00780 -0.00357 -0.00762
O23 -0.00233 0.00058 -0.00291
O24 0.00044 0.00257 0.00284
O25 -0.00238 -0.00302 -0.00055
O26 -0.00173 -0.00058 -0.00086
O27 0.00157 -0.00274 -0.00318
O28 -0.00765 0.00147 0.00107
O29 -0.00484 -0.00939 -0.00771
O30 0.00568 0.00607 0.00249
O31 0.00117 0.00145 -0.00242
O32 -0.00703 -0.00647 0.00277
O33 0.00026 -0.00390 -0.00176
O34 -0.00064 -0.00238 0.00083
O35 -0.00003 -0.00073 -0.00195
O36 0.08240 0.00267 0.08125
Mg1 0.00757 0.01727 0.00964
Mg2 -0.00381 0.00819 -0.01552
Mg3 0.02389 -0.00547 0.00515
Mg4 -0.00245 -0.00725 -0.00322
Mg5 -0.00574 0.00660 -0.00119
Mg6 -0.01305 0.00033 -0.00659
Mg7 -0.00343 0.00214 0.00474
Mg8 0.00283 0.00341 -0.00701
Mg9 0.00297 0.00512 -0.00691
Ga1 0.00460 0.00134 0.00906
Ga2 0.00181 0.00067 0.00409
Ga3 -0.00079 -0.00181 0.00479
Ga4 0.02647 -0.00359 0.00165
Ga5 0.00032 -0.00307 0.00589
Ga6 -0.00246 0.00037 0.01581

B12 moved by -0.00558 -0.00322 -0.01354
B1 -0.00221 -0.00098 -0.00256
B2 0.00435 0.00718 0.00340
B3 -0.00409 -0.00233 -0.00081
B4 -0.00784 -0.00045 0.00057
B5 0.00068 0.00205 -0.00151
B6 -0.00514 0.00547 -0.00123
B7 -0.00020 -0.00035 -0.00033
B8 -0.00543 -0.00581 0.00085
B9 0.00134 -0.00065 -0.00096
B10 -0.00158 -0.01414 -0.00107
B11 0.00838 0.00863 -0.02753
B12 0.28268 0.16108 0.25092
O1 -0.00694 -0.00222 0.00021
O2 0.00064 -0.00442 0.00571
O3 0.00206 0.00023 0.00220
O4 -0.00333 0.00996 -0.00161
O5 0.00202 -0.00300 -0.00438
O6 0.00547 0.00376 0.00279
O7 0.00208 0.00316 0.00301
O8 -0.14525 -0.09808 -0.08250
O9 -0.00112 0.00055 -0.00020
O10 0.00267 -0.00157 -0.00037
O11 0.00010 -0.00057 0.00271
O12 0.00819 0.00446 0.00099
O13 0.00499 -0.00074 0.00141
O14 0.00027 -0.00100 -0.00303
O15 0.00099 -0.00174 0.00255
O16 -0.03072 -0.04907 -0.07225
O17 0.00055 -0.00371 -0.00074
O18 -0.00033 0.00194 -0.00040
O19 -0.00141 -0.00010 0.00226
O20 0.00277 -0.00079 0.00067
O21 -0.00154 -0.00585 0.00171
O22 -0.00609 0.00140 0.00624
O23 -0.00148 -0.00134 0.00186
O24 0.00254 -0.00202 -0.00109
O25 0.00340 0.00490 -0.00147
O26 -0.00087 0.00104 0.00025
O27 0.00112 -0.00021 0.00209
O28 0.00594 0.00132 0.00063
O29 0.00349 0.00593 0.00848
O30 -0.00403 -0.00356 -0.00325
O31 -0.00044 0.00173 0.00171
O32 0.00551 0.00361 -0.00127
O33 -0.00272 0.00489 0.00023
O34 0.00144 0.00003 -0.00131
O35 -0.00203 -0.00134 0.00318
O36 -0.07966 -0.00264 -0.07875
Mg1 -0.00757 -0.01735 -0.00871
Mg2 0.00344 -0.00894 0.01402
Mg3 -0.02414 0.00510 -0.00713
Mg4 0.00297 0.00716 0.00417
Mg5 0.00631 -0.00691 0.00016
Mg6 0.01266 0.00001 0.00542
Mg7 0.00333 -0.00143 -0.00355
Mg8 -0.00284 -0.00274 0.00863
Mg9 -0.00254 -0.00532 0.00553
Ga1 -0.00534 -0.00131 -0.00706
Ga2 -0.00262 -0.00238 -0.00312
Ga3 -0.00109 -0.00097 -0.00359
Ga4 -0.02685 0.00451 -0.00390
Ga5 0.00005 0.00251 -0.00367
Ga6 0.00498 0.00341 -0.01523

O1 moved by 0.01500 0.00000 0.00000
B1 -0.00798 -0.00021 0.00175
B2 0.32623 0.13678 0.00902
B3 0.00024 -0.00002 -0.00181
B4 -0.00176 -0.00512 -0.00233
B5 0.00120 0.00636 0.00261
B6 -0.01547 0.00493 0.00036
B7 0.00010 -0.00109 -0.00005
B8 -0.00245 0.00455 -0.00331
B9 0.01551 -0.00429 -0.00284
B10 -0.00686 -0.01230 -0.00006
B11 -0.00001 0.00068 0.00114
B12 -0.00217 0.00651 0.00788
O1 -0.54242 -0.16887 -0.04037
O2 -0.00206 -0.00003 -0.00124
O3 0.00483 -0.00095 -0.00442
O4 -0.00042 -0.00180 0.00082
O5 0.01921 0.06217 -0.00705
O6 0.00102 0.00075 0.00128
O7 0.00616 0.00079 -0.00403
O8 -0.00475 -0.00529 -0.00293
O9 0.11198 -0.00324 0.00777
O10 0.00056 0.00032 0.00186
O11 0.00323 -0.00020 0.00178
O12 0.00096 0.00223 0.00309
O13 0.01165 0.00397 -0.00002
O14 -0.00177 -0.00007 0.00086
O15 0.00166 -0.00332 -0.00038
O16 0.00171 0.00284 -0.00901
O17 0.00228 -0.01318 -0.00109
O18 0.00018 0.00117 0.00023
O19 -0.00548 -0.00889 0.00703
O20 0.00002 0.00057 0.00083
O21 0.01794 -0.02249 -0.00292
O22 0.00093 -0.00160 -0.00146
O23 -0.00341 0.00092 -0.00343
O24 0.00174 -0.00248 0.00660
O25 0.00759 0.00345 -0.00056
O26 -0.00088 0.00047 0.00023
O27 0.00503 0.01045 0.01640
O28 0.00010 0.00455 0.00566
O29 0.03390 0.00385 -0.00682
O30 0.00137 0.00073 -0.00138
O31 -0.00176 0.00388 -0.00025
O32 0.00312 -0.00288 0.00475
O33 0.00558 0.01593 0.00086
O34 0.00064 -0.00086 0.00023
O35 -0.00827 -0.00717 -0.00881
O36 0.00430 -0.00168 -0.00085
Mg1 -0.00004 0.00106 0.00020
Mg2 0.00916 -0.00013 -0.00265
Mg3 0.00231 -0.00106 -0.00470
Mg4 0.00283 -0.00073 0.00038
Mg5 0.01549 0.00035 0.00011
Mg6 -0.00027 0.00139 -0.00066
Mg7 0.00299 -0.00052 0.00242
Mg8 -0.00140 -0.00009 -0.00084
Mg9 -0.00261 -0.00149 -0.00047
Ga1 -0.00710 -0.00174 -0.00166
Ga2 -0.01039 -0.01571 0.00951
Ga3 -0.00530 0.01803 0.01292
Ga4 -0.02736 -0.00328 -0.01004
Ga5 -0.00066 0.00050 0.00016
Ga6 0.03926 -0.00745 0.01975

O1 moved by -0.01500 0.00000 0.00000
B1 0.00806 0.00038 -0.00181
B2 -0.29661 -0.11749 -0.00842
B3 0.00004 -0.00002 0.00189
B4 0.00139 0.00508 0.00162
B5 -0.00152 -0.00601 -0.00218
B6 0.01535 -0.00558 0.00066
B7 0.00025 0.00093 0.00021
B8 0.00255 -0.00451 0.00268
B9 -0.01560 0.00402 0.00320
B10 0.00653 0.01246 0.00117
B11 0.00016 -0.00105 -0.00089
B12 0.00230 -0.00584 -0.00868
O1 0.51733 0.14869 0.04314
O2 -0.00077 0.00038 0.00041
O3 -0.00272 0.00012 0.00519
O4 -0.00108 0.00399 0.00089
O5 -0.01862 -0.06381 0.00574
O6 0.00018 0.00157 -0.00205
O7 -0.00349 0.00322 0.00174
O8 0.00366 0.00249 0.00462
O9 -0.11114 0.00553 -0.00774
O10 0.00088 -0.00279 -0.00294
O11 -0.00586 -0.00002 -0.00210
O12 0.00190 -0.00200 -0.00122
O13 -0.00834 -0.00309 0.00008
O14 -0.00098 -0.00040 -0.00205
O15 0.00039 0.00139 -0.00027
O16 -0.00379 -0.00069 0.01098
O17 -0.00189 0.01156 -0.00014
O18 0.00086 0.00138 -0.00122
O19 0.00510 0.01099 -0.00613
O20 -0.00092 -0.00339 0.00087
O21 -0.01971 0.02306 0.00138
O22 0.00069 -0.00052 0.00009
O23 -0.00042 -0.00174 0.00236
O24 0.00099 0.00308 -0.00493
O25 -0.00662 -0.00178 -0.00140
O26 -0.00171 -0.00001 -0.00091
O27 -0.00228 -0.01357 -0.01775
O28 -0.00169 -0.00170 -0.00388
O29 -0.03610 -0.00777 0.00750
O30 0.00023 0.00171 0.00044
O31 0.00252 -0.00069 -0.00046
O32 -0.00460 0.00002 -0.00305
O33 -0.00790 -0.01520 -0.00234
O34 0.00020 -0.00145 -0.00084
O35 0.00604 0.00517 0.01022
O36 -0.00118 0.00121 0.00209
Mg1 -0.00011 -0.00131 0.00093
Mg2 -0.00956 -0.00040 0.00084
Mg3 -0.00270 0.00069 0.00302
Mg4 -0.00217 0.00071 0.00088
Mg5 -0.01493 -0.00053 -0.00160
Mg6 -0.00001 -0.00093 -0.00019
Mg7 -0.00296 0.00119 -0.00127
Mg8 0.00128 0.00067 0.00272
Mg9 0.00283 0.00115 -0.00077
Ga1 0.00621 0.00176 0.00369
Ga2 0.00956 0.01397 -0.00857
Ga3 0.00366 -0.02061 -0.01161
Ga4 0.02723 0.00377 0.00712
Ga5 0.00101 -0.00105 0.00214
Ga6 -0.04139 0.01355 -0.02310

O1 moved by 0.00750 0.01299 0.00000
B1 -0.00622 0.00235 0.00050
B2 0.28414 0.20873 -0.00351
B3 0.00018 0.00082 -0.00060
B4 -0.00415 -0.00497 -0.00364
B5 0.00235 -0.00463 0.00270
B6 -0.00377 -0.00881 0.00097
B7 -0.00006 -0.00154 0.00082
B8 0.00258 0.00015 -0.00188
B9 0.00670 -0.00725 -0.00631
B10 -0.00856 -0.00808 0.00007
B11 0.00101 0.00075 0.00030
B12 0.00058 0.01098 0.00450
O1 -0.41735 -0.36215 0.02406
O2 -0.00219 -0.00018 -0.00160
O3 0.00573 -0.00328 -0.00484
O4 -0.00178 0.00175 0.00093
O5 0.06603 0.09527 -0.01040
O6 0.00112 0.00040 0.00128
O7 0.00424 0.00022 -0.00254
O8 -0.00518 -0.00451 0.00450
O9 0.04810 -0.01878 0.00308
O10 0.00083 0.00011 0.00048
O11 0.00083 -0.00068 0.00032
O12 0.00202 0.00280 0.00386
O13 0.00994 0.00370 0.00074
O14 -0.00137 -0.00072 0.00016
O15 -0.00157 0.00101 -0.00002
O16 0.00315 -0.00007 -0.00971
O17 -0.00523 0.01033 -0.00012
O18 0.00065 0.00175 -0.00147
O19 -0.00364 0.00417 -0.00718
O20 0.00127 0.00202 -0.00026
O21 -0.00885 0.00372 -0.00125
O22 0.00031 -0.00176 -0.00038
O23 -0.00127 0.00478 -0.00426
O24 -0.00282 0.00007 -0.00075
O25 0.00581 0.00452 -0.00054
O26 -0.00110 0.00084 -0.00021
O27 0.00772 0.00717 0.01538
O28 0.00093 0.00251 0.00507
O29 0.02370 0.00016 -0.00422
O30 0.00088 0.00120 -0.00111
O31 -0.00035 0.00558 -0.00009
O32 0.00056 -0.00244 0.00285
O33 0.01102 0.02155 0.00242
O34 0.00033 -0.00081 -0.00099
O35 -0.00979 -0.00225 0.00623
O36 0.00297 -0.00248 0.00015
Mg1 0.00022 -0.00007 -0.00014
Mg2 0.00896 -0.00869 -0.00805
Mg3 0.00092 0.00163 -0.00306
Mg4 0.00152 -0.00114 0.00281
Mg5 0.00984 0.03085 -0.01523
Mg6 0.00011 0.00022 -0.00031
Mg7 0.00097 0.00339 0.00308
Mg8 -0.00103 0.00063 -0.00040
Mg9 -0.00202 -0.00213 0.00016
Ga1 -0.00681 -0.00317 -0.00049
Ga2 -0.01729 -0.02057 0.01397
Ga3 0.00431 0.00789 0.00532
Ga4 -0.01666 0.00228 -0.00568
Ga5 0.00120 -0.00158 0.00135
Ga6 0.00525 0.02641 -0.00680

O1 moved by -0.00750 -0.01299 0.00000
B1 0.00623 -0.00214 -0.00062
B2 -0.25387 -0.19586 0.00439
B3 0.00011 -0.00086 0.00067
B4 0.00377 0.00498 0.00286
B5 -0.00261 0.00505 -0.00225
B6 0.00346 0.00830 0.00006
B7 0.00039 0.00138 -0.00066
B8 -0.00258 -0.00013 0.00128
B9 -0.00670 0.00699 0.00692
B10 0.00844 0.00789 0.00103
B11 -0.00087 -0.00112 -0.00005
B12 -0.00042 -0.01037 -0.00511
O1 0.38736 0.35287 -0.02828
O2 -0.00065 0.00053 0.00078
O3 -0.00355 0.00238 0.00557
O4 0.00030 0.00044 0.00077
O5 -0.06291 -0.09436 0.00889
O6 0.00009 0.00191 -0.00203
O7 -0.00158 0.00379 0.00030
O8 0.00398 0.00171 -0.00283
O9 -0.05050 0.02063 -0.00336
O10 0.00062 -0.00257 -0.00156
O11 -0.00346 0.00046 -0.00064
O12 0.00082 -0.00256 -0.00193
O13 -0.00648 -0.00295 -0.00063
O14 -0.00139 0.00024 -0.00135
O15 0.00362 -0.00297 -0.00063
O16 -0.00531 0.00232 0.01171
O17 0.00584 -0.01224 -0.00110
O18 0.00039 0.00080 0.00048
O19 0.00312 -0.00219 0.00812
O20 -0.00216 -0.00488 0.00200
O21 0.00740 -0.00385 -0.00040
O22 0.00131 -0.00036 -0.00100
O23 -0.00262 -0.00557 0.00311
O24 0.00565 0.00053 0.00245
O25 -0.00490 -0.00274 -0.00143
O26 -0.00148 -0.00038 -0.00047
O27 -0.00508 -0.01007 -0.01666
O28 -0.00248 0.00026 -0.00330
O29 -0.02546 -0.00373 0.00482
O30 0.00071 0.00123 0.00017
O31 0.00110 -0.00237 -0.00065
O32 -0.00202 -0.00036 -0.00125
O33 -0.01365 -0.02080 -0.00390
O34 0.00050 -0.00150 0.00039
O35 0.00771 0.00033 -0.00489
O36 0.00013 0.00201 0.00105
Mg1 -0.00035 -0.00017 0.00127
Mg2 -0.00918 0.00812 0.00620
Mg3 -0.00132 -0.00200 0.00134
Mg4 -0.00086 0.00111 -0.00158
Mg5 -0.00935 -0.03439 0.01625
Mg6 -0.00041 0.00025 -0.00054
Mg7 -0.00092 -0.00274 -0.00193
Mg8 0.00090 -0.00004 0.00229
Mg9 0.00225 0.00178 -0.00140
Ga1 0.00591 0.00316 0.00251
Ga2 0.01625 0.01879 -0.01278
Ga3 -0.00606 -0.01060 -0.00409
Ga4 0.01655 -0.00158 0.00295
Ga5 -0.00086 0.00107 0.00094
Ga6 -0.00288 -0.02292 0.00776

O1 moved by 0.00558 0.00322 0.01354
B1 -0.00454 0.00010 0.00113
B2 0.14769 0.07283 0.07246
B3 -0.00083 0.00051 -0.00290
B4 -0.00082 -0.00208 -0.00140
B5 0.00116 0.01284 0.00364
B6 -0.00694 0.00028 0.00056
B7 -0.00016 -0.00140 -0.00155
B8 -0.00708 0.00402 -0.00105
B9 0.00479 -0.01171 -0.00265
B10 -0.00323 -0.00515 0.00194
B11 0.00177 0.00047 -0.00277
B12 0.00933 0.00079 -0.00101
O1 -0.26765 -0.08015 -0.13976
O2 -0.00153 0.00015 0.00235
O3 0.00298 -0.00153 -0.00338
O4 0.00018 -0.00072 0.00089
O5 0.02238 0.03877 -0.02688
O6 0.00212 0.00070 0.00319
O7 0.00384 0.00089 -0.00281
O8 -0.00573 0.00429 0.01234
O9 0.05053 -0.00647 -0.01576
O10 0.00082 0.00074 0.00372
O11 0.00189 -0.00035 0.00082
O12 0.00183 0.00151 0.00241
O13 0.00677 0.00284 -0.00108
O14 -0.00150 -0.00034 0.00285
O15 0.00231 -0.00374 -0.00075
O16 -0.00620 -0.00117 0.00583
O17 0.00083 -0.00333 -0.00440
O18 0.00027 0.00089 0.00228
O19 -0.00302 -0.02045 0.01431
O20 -0.00043 -0.00201 0.00167
O21 0.00395 -0.00710 -0.00699
O22 -0.00059 -0.00153 0.00250
O23 -0.00468 -0.00121 -0.00299
O24 0.00868 -0.00512 0.00977
O25 0.00370 0.00219 -0.00196
O26 -0.00102 0.00085 0.00152
O27 0.01159 0.01228 0.01931
O28 0.00018 0.00292 0.00313
O29 0.01526 0.00019 -0.00762
O30 0.00012 0.00131 0.00283
O31 -0.00008 0.00765 -0.00101
O32 0.00250 -0.00123 0.00217
O33 0.00310 0.00894 -0.00314
O34 0.00084 -0.00176 0.00231
O35 -0.01331 0.00784 0.01415
O36 -0.00117 0.00028 -0.00029
Mg1 -0.00090 -0.00176 -0.00342
Mg2 0.00399 -0.00664 0.00077
Mg3 -0.00267 -0.00150 -0.00898
Mg4 0.00122 0.00167 -0.00429
Mg5 0.00618 -0.00707 0.01707
Mg6 0.00089 0.00056 -0.00300
Mg7 0.00455 0.00178 -0.00415
Mg8 -0.00016 -0.00015 -0.00304
Mg9 0.00054 0.00041 -0.00330
Ga1 -0.00906 -0.00221 -0.00578
Ga2 -0.00746 -0.01060 0.01077
Ga3 0.00333 0.00661 0.01350
Ga4 -0.01190 -0.00053 -0.00232
Ga5 -0.00056 -0.00098 -0.00295
Ga6 0.03112 -0.00814 0.04121

O1 moved by -0.00558 -0.00322 -0.01354
B1 0.00466 0.00008 -0.00126
B2 -0.14281 -0.07017 -0.07447
B3 0.00112 -0.00056 0.00302
B4 0.00048 0.00211 0.00073
B5 -0.00148 -0.01266 -0.00330
B6 0.00684 -0.00086 0.00046
B7 0.00047 0.00126 0.00169
B8 0.00696 -0.00400 0.00052
B9 -0.00486 0.01162 0.00312
B10 0.00298 0.00512 -0.00086
B11 -0.00164 -0.00083 0.00303
B12 -0.00902 -0.00007 0.00037
O1 0.26989 0.07772 0.14565
O2 -0.00130 0.00019 -0.00316
O3 -0.00085 0.00070 0.00422
O4 -0.00164 0.00291 0.00078
O5 -0.02154 -0.04096 0.02508
O6 -0.00092 0.00163 -0.00398
O7 -0.00121 0.00315 0.00062
O8 0.00443 -0.00689 -0.01033
O9 -0.05321 0.00864 0.01495
O10 0.00065 -0.00323 -0.00483
O11 -0.00456 0.00011 -0.00111
O12 0.00104 -0.00129 -0.00059
O13 -0.00352 -0.00209 0.00117
O14 -0.00126 -0.00014 -0.00409
O15 -0.00027 0.00184 0.00013
O16 0.00400 0.00335 -0.00392
O17 -0.00038 0.00166 0.00318
O18 0.00079 0.00165 -0.00327
O19 0.00265 0.02306 -0.01376
O20 -0.00049 -0.00085 0.00001
O21 -0.00555 0.00728 0.00544
O22 0.00221 -0.00058 -0.00386
O23 0.00089 0.00042 0.00198
O24 -0.00567 0.00557 -0.00789
O25 -0.00274 -0.00043 0.00001
O26 -0.00156 -0.00039 -0.00220
O27 -0.00921 -0.01563 -0.02103
O28 -0.00174 -0.00013 -0.00145
O29 -0.01697 -0.00392 0.00830
O30 0.00146 0.00111 -0.00379
O31 0.00083 -0.00454 0.00032
O32 -0.00394 -0.00154 -0.00064
O33 -0.00550 -0.00812 0.00171
O34 -0.00002 -0.00054 -0.00294
O35 0.01156 -0.01011 -0.01319
O36 0.00420 -0.00075 0.00146
Mg1 0.00074 0.00148 0.00455
Mg2 -0.00443 0.00603 -0.00248
Mg3 0.00220 0.00110 0.00723
Mg4 -0.00055 -0.00167 0.00554
Mg5 -0.00576 0.00659 -0.01847
Mg6 -0.00115 -0.00010 0.00218
Mg7 -0.00458 -0.00115 0.00532
Mg8 0.00005 0.00074 0.00497
Mg9 -0.00030 -0.00075 0.00210
Ga1 0.00829 0.00224 0.00782
Ga2 0.00668 0.00898 -0.01001
Ga3 -0.00510 -0.00943 -0.01252
Ga4 0.01198 0.00124 -0.00026
Ga5 0.00093 0.00047 0.00523
Ga6 -0.03327 0.01430 -0.04324

O2 moved by 0.01500 0.00000 0.00000
B1 -0.00003 -0.00314 0.00148
B2 0.00081 0.00107 0.00103
B3 -0.01417 -0.00885 -0.00054
B4 -0.00072 -0.00223 -0.00017
B5 0.01591 0.00151 -0.00099
B6 -0.00052 -0.00015 0.00053
B7 -0.00809 0.02126 -0.00061
B8 -0.00799 0.00396 0.00083
B9 -0.00742 0.00116 0.00132
B10 -0.00030 -0.00138 -0.00086
B11 0.25547 -0.07719 -0.00047
B12 0.00411 0.00568 -0.00555
O1 0.00048 0.00056 -0.00037
O2 -0.47329 0.11770 -0.01201
O3 0.00096 -0.00123 -0.00137
O4 0.00066 -0.00307 0.00216
O5 0.00019 -0.00249 0.00049
O6 0.02342 0.03210 -0.00188
O7 -0.00443 0.00706 0.00319
O8 -0.00814 -0.00195 0.00068
O9 -0.00150 0.00108 -0.00059
O10 0.04958 -0.01630 -0.00400
O11 -0.00085 0.00178 0.00028
O12 0.00109 0.00179 0.00025
O13 0.00234 0.00037 0.00029
O14 0.00821 -0.00178 -0.00090
O15 -0.00426 0.00462 -0.01070
O16 -0.00242 0.00309 0.01204
O17 0.00045 -0.00117 -0.00175
O18 0.00526 -0.01430 -0.00117
O19 -0.00275 -0.00034 0.00062
O20 -0.00071 -0.00121 0.00096
O21 -0.00095 0.00036 -0.00061
O22 0.02606 -0.06417 0.00182
O23 -0.00066 -0.01120 0.01547
O24 0.00740 -0.00532 -0.00756
O25 -0.00013 0.00101 -0.00048
O26 0.00907 -0.00297 -0.00002
O27 0.00550 -0.00113 0.00197
O28 0.00177 0.00291 -0.00117
O29 -0.00058 -0.00105 0.00169
O30 0.10218 0.01672 0.00184
O31 0.00553 0.00206 -0.00284
O32 0.00466 -0.00035 0.00122
O33 -0.00061 0.00144 0.00070
O34 0.00163 0.01360 -0.00039
O35 0.00161 -0.00114 -0.00336
O36 0.00317 -0.00103 0.00599
Mg1 0.01064 0.00096 -0.00112
Mg2 0.00058 0.00033 -0.00166
Mg3 0.00508 -0.00587 0.00811
Mg4 0.01753 0.00200 0.00179
Mg5 0.00300 -0.00074 -0.00086
Mg6 -0.00539 0.00818 -0.00531
Mg7 -0.00537 0.00848 0.00641
Mg8 -0.01772 0.00157 -0.00239
Mg9 -0.00352 -0.00980 -0.00720
Ga1 0.01047 -0.00657 -0.00492
Ga2 -0.00664 0.00032 -0.00254
Ga3 0.00207 0.00132 0.00376
Ga4 -0.00355 -0.00024 -0.00277
Ga5 -0.00584 -0.01840 0.01364
Ga6 0.00162 0.00065 -0.00142

O2 moved by -0.01500 0.00000 0.00000
B1 0.00012 0.00350 -0.00167
B2 -0.00083 -0.00110 -0.00053
B3 0.01452 0.00878 0.00062
B4 0.00036 0.00222 -0.00051
B5 -0.01627 -0.00139 0.00148
B6 0.00045 -0.00038 0.00049
B7 0.00857 -0.02125 0.00074
B8 0.00804 -0.00396 -0.00138
B9 0.00752 -0.00139 -0.00091
B10 0.00005 0.00134 0.00195
B11 -0.28473 0.09200 0.00175
B12 -0.00406 -0.00494 0.00492
O1 0.00177 0.00159 -0.00089
O2 0.49848 -0.13456 0.00864
O3 0.00120 0.00036 0.00222
O4 -0.00214 0.00528 -0.00050
O5 0.00077 0.00035 -0.00187
O6 -0.02210 -0.02933 0.00105
O7 0.00708 -0.00327 -0.00556
O8 0.00705 -0.00095 0.00138
O9 -0.00117 0.00130 0.00040
O10 -0.04687 0.01348 0.00283
O11 -0.00185 -0.00205 -0.00059
O12 0.00178 -0.00158 0.00157
O13 0.00092 0.00037 -0.00020
O14 -0.01102 0.00135 -0.00032
O15 0.00647 -0.00653 0.01002
O16 0.00047 -0.00091 -0.01003
O17 0.00004 -0.00061 0.00052
O18 -0.00431 0.01680 0.00016
O19 0.00233 0.00266 0.00018
O20 -0.00021 -0.00161 0.00075
O21 -0.00073 -0.00019 -0.00098
O22 -0.02433 0.06308 -0.00322
O23 -0.00322 0.01037 -0.01646
O24 -0.00462 0.00591 0.00929
O25 0.00109 0.00075 -0.00149
O26 -0.01169 0.00330 -0.00067
O27 -0.00287 -0.00183 -0.00310
O28 -0.00334 -0.00009 0.00286
O29 -0.00097 -0.00267 -0.00109
O30 -0.10405 -0.01486 -0.00283
O31 -0.00486 0.00108 0.00225
O32 -0.00616 -0.00246 0.00026
O33 -0.00178 -0.00055 -0.00217
O34 -0.00070 -0.01587 -0.00024
O35 -0.00367 -0.00094 0.00466
O36 -0.00002 0.00054 -0.00486
Mg1 -0.01087 -0.00113 0.00231
Mg2 -0.00100 -0.00091 -0.00014
Mg3 -0.00451 0.00588 -0.01077
Mg4 -0.01689 -0.00184 -0.00039
Mg5 -0.00240 0.00038 -0.00052
Mg6 0.00516 -0.00777 0.00453
Mg7 0.00542 -0.00791 -0.00530
Mg8 0.01770 -0.00109 0.00442
Mg9 0.00367 0.00958 0.00613
Ga1 -0.00913 0.00755 0.00920
Ga2 0.00590 -0.00200 0.00344
Ga3 -0.00398 -0.00409 -0.00262
Ga4 0.00354 0.00092 0.00012
Ga5 0.00609 0.01816 -0.01158
Ga6 0.00078 0.00305 0.00226

O2 moved by 0.00750 0.01299 0.00000
B1 -0.00117 -0.00845 -0.00016
B2 0.00087 0.00038 0.00056
B3 -0.01173 -0.01571 -0.00096
B4 -0.00246 -0.00270 0.00036
B5 0.00736 -0.00305 0.00369
B6 -0.00050 -0.00113 0.00074
B7 0.00172 0.00850 0.00013
B8 0.00018 -0.00138 0.00005
B9 -0.00275 0.00247 0.00106
B10 -0.00086 0.00024 -0.00069
B11 0.05600 0.07255 0.00693
B12 0.00458 0.01411 -0.00221
O1 0.00063 0.00056 -0.00039
O2 -0.13714 -0.18084 -0.03588
O3 -0.00055 0.00262 0.00068
O4 -0.00117 0.00273 0.00058
O5 0.00025 -0.00109 -0.00075
O6 0.03618 0.03807 -0.00068
O7 -0.00168 0.01107 0.01194
O8 -0.00689 -0.00271 -0.00905
O9 -0.00197 0.00126 0.00077
O10 0.01466 -0.01058 -0.00213
O11 0.00097 0.00337 -0.00008
O12 0.00255 0.00237 -0.00001
O13 0.00215 0.00089 0.00032
O14 0.00156 0.00159 -0.00064
O15 0.00188 0.00190 -0.01243
O16 0.00266 -0.00217 0.01483
O17 0.00049 -0.00078 -0.00112
O18 -0.00538 0.00437 -0.00077
O19 -0.00128 0.00270 0.00003
O20 0.00033 0.00127 0.00184
O21 -0.00097 0.00075 -0.00155
O22 -0.04135 0.01721 -0.00470
O23 -0.00485 -0.00375 0.00037
O24 -0.00077 -0.00048 0.00128
O25 0.00029 0.00022 -0.00072
O26 0.00191 0.00110 -0.00034
O27 0.00398 -0.00211 0.00118
O28 0.00100 0.00213 -0.00087
O29 -0.00011 -0.00204 0.00199
O30 0.06555 -0.00767 0.00076
O31 0.00267 0.00128 -0.00198
O32 0.00083 -0.00113 0.00152
O33 -0.00078 0.00057 -0.00021
O34 0.00680 0.02053 -0.00095
O35 -0.00102 -0.00268 0.00001
O36 0.00133 -0.00326 0.00100
Mg1 0.00188 -0.01013 0.00543
Mg2 -0.00007 -0.00130 0.00004
Mg3 0.00291 0.01063 0.00149
Mg4 0.00805 0.03300 0.01520
Mg5 0.00166 -0.00092 -0.00275
Mg6 0.00172 -0.00181 0.00214
Mg7 0.00209 -0.00139 -0.00119
Mg8 -0.00686 0.00440 -0.00093
Mg9 -0.00439 -0.00609 -0.00474
Ga1 0.00665 0.01819 0.00533
Ga2 -0.00118 -0.00255 -0.00020
Ga3 0.00192 0.00432 0.00052
Ga4 -0.00132 0.00088 -0.00228
Ga5 -0.00722 -0.01082 0.00926
Ga6 0.00013 0.00049 -0.00065

O2 moved by -0.00750 -0.01299 0.00000
B1 0.00132 0.00868 0.00003
B2 -0.00090 -0.00040 -0.00005
B3 0.01185 0.01573 0.00104
B4 0.00211 0.00273 -0.00103
B5 -0.00770 0.00322 -0.00333
B6 0.00045 0.00059 0.00028
B7 -0.00140 -0.00856 0.00002
B8 -0.00025 0.00141 -0.00062
B9 0.00276 -0.00264 -0.00059
B10 0.00062 -0.00028 0.00179
B11 -0.05374 -0.07377 -0.00664
B12 -0.00434 -0.01347 0.00144
O1 0.00163 0.00158 -0.00088
O2 0.13017 0.18362 0.03599
O3 0.00266 -0.00347 0.00011
O4 -0.00031 -0.00055 0.00113
O5 0.00072 -0.00107 -0.00063
O6 -0.03398 -0.03468 -0.00011
O7 0.00422 -0.00703 -0.01401
O8 0.00563 -0.00008 0.01087
O9 -0.00070 0.00112 -0.00096
O10 -0.01292 0.00801 0.00102
O11 -0.00368 -0.00360 -0.00022
O12 0.00030 -0.00214 0.00182
O13 0.00111 -0.00014 -0.00024
O14 -0.00417 -0.00210 -0.00058
O15 0.00013 -0.00375 0.01190
O16 -0.00484 0.00443 -0.01302
O17 -0.00001 -0.00099 -0.00011
O18 0.00646 -0.00187 -0.00022
O19 0.00087 -0.00039 0.00077
O20 -0.00124 -0.00414 -0.00016
O21 -0.00072 -0.00057 -0.00003
O22 0.04274 -0.01967 0.00327
O23 0.00104 0.00294 -0.00138
O24 0.00366 0.00104 0.00043
O25 0.00067 0.00154 -0.00124
O26 -0.00450 -0.00064 -0.00034
O27 -0.00128 -0.00088 -0.00230
O28 -0.00255 0.00065 0.00257
O29 -0.00144 -0.00167 -0.00139
O30 -0.06486 0.01053 -0.00165
O31 -0.00193 0.00187 0.00127
O32 -0.00227 -0.00166 0.00004
O33 -0.00160 0.00031 -0.00128
O34 -0.00608 -0.02301 0.00033
O35 -0.00103 0.00060 0.00121
O36 0.00175 0.00281 0.00023
Mg1 -0.00185 0.00983 -0.00429
Mg2 -0.00034 0.00069 -0.00184
Mg3 -0.00285 -0.01093 -0.00371
Mg4 -0.00691 -0.03566 -0.01580
Mg5 -0.00108 0.00058 0.00140
Mg6 -0.00209 0.00233 -0.00304
Mg7 -0.00219 0.00208 0.00243
Mg8 0.00664 -0.00378 0.00283
Mg9 0.00467 0.00569 0.00354
Ga1 -0.00622 -0.01806 -0.00198
Ga2 0.00038 0.00087 0.00113
Ga3 -0.00376 -0.00709 0.00066
Ga4 0.00129 -0.00019 -0.00041
Ga5 0.00762 0.01019 -0.00698
Ga6 0.00227 0.00323 0.00149

O2 moved by 0.00558 0.00322 0.01354
B1 -0.00133 -0.01478 0.00226
B2 0.00225 0.00171 -0.00126
B3 -0.00822 -0.00718 -0.00069
B4 -0.00147 -0.00169 -0.00042
B5 0.00721 0.00853 -0.00083
B6 -0.00009 0.00004 -0.00109
B7 -0.00038 0.00853 0.00229
B8 0.00467 -0.00164 0.00016
B9 -0.00284 0.00147 0.00081
B10 -0.00223 -0.00191 -0.00287
B11 0.07568 0.00507 0.07925
B12 -0.00923 0.01085 -0.00484
O1 0.00010 0.00001 0.00273
O2 -0.16737 -0.04548 -0.15191
O3 -0.00128 0.00314 -0.00008
O4 -0.00139 0.00097 0.00077
O5 -0.00073 -0.00317 0.00295
O6 0.01645 0.02029 -0.00922
O7 -0.00222 0.02382 0.01884
O8 0.00078 -0.01272 0.01447
O9 -0.00241 0.00180 0.00287
O10 0.01617 -0.00850 -0.00998
O11 0.00129 0.00354 -0.00053
O12 0.00114 0.00084 0.00023
O13 0.00233 0.00002 0.00220
O14 0.00270 -0.00037 -0.00203
O15 -0.00752 -0.00628 0.00616
O16 0.01016 0.00391 0.02316
O17 -0.00065 -0.00082 0.00161
O18 -0.00090 -0.00184 -0.00455
O19 -0.00173 -0.00360 0.00043
O20 -0.00002 0.00141 0.00164
O21 -0.00033 -0.00026 0.00261
O22 -0.00155 -0.01362 -0.02376
O23 0.00520 -0.01333 0.01676
O24 -0.00642 0.00375 0.00451
O25 0.00129 0.00078 0.00257
O26 0.00209 -0.00057 -0.00174
O27 0.00446 -0.00112 0.00085
O28 -0.00056 0.00156 0.00064
O29 0.00031 -0.00095 0.00463
O30 0.04701 0.00388 -0.02105
O31 0.00273 0.00195 -0.00224
O32 -0.00036 -0.00158 0.00105
O33 0.00012 0.00213 0.00286
O34 0.00323 0.00940 -0.00425
O35 -0.00168 -0.00120 -0.00084
O36 0.00737 -0.00351 0.00161
Mg1 0.00351 0.00270 0.00615
Mg2 0.00102 0.00286 -0.00650
Mg3 0.01230 0.00495 0.00781
Mg4 0.00653 0.02000 0.02628
Mg5 0.00233 -0.00320 -0.00748
Mg6 -0.00144 0.00163 0.00139
Mg7 -0.00075 0.00266 0.00533
Mg8 -0.00698 0.00158 0.00173
Mg9 -0.00597 -0.00637 -0.00025
Ga1 -0.00035 0.00522 0.02346
Ga2 -0.00699 -0.00031 -0.00716
Ga3 0.00539 -0.00019 -0.00767
Ga4 -0.00242 0.00006 -0.00774
Ga5 0.00147 -0.00700 0.01340
Ga6 0.00046 0.00210 -0.00548

O2 moved by -0.00558 -0.00322 -0.01354
B1 0.00140 0.01482 -0.00232
B2 -0.00228 -0.00172 0.00177
B3 0.00850 0.00714 0.00077
B4 0.00113 0.00172 -0.00029
B5 -0.00743 -0.00827 0.00126
B6 0.00005 -0.00059 0.00210
B7 0.00072 -0.00867 -0.00212
B8 -0.00474 0.00167 -0.00075
B9 0.00287 -0.00165 -0.00032
B10 0.00198 0.00187 0.00396
B11 -0.07417 -0.00541 -0.07764
B12 0.00954 -0.01032 0.00411
O1 0.00216 0.00213 -0.00403
O2 0.15858 0.04664 0.14692
O3 0.00338 -0.00394 0.00085
O4 -0.00009 0.00122 0.00097
O5 0.00170 0.00101 -0.00431
O6 -0.01521 -0.01780 0.00822
O7 0.00473 -0.01928 -0.02049
O8 -0.00196 0.01023 -0.01285
O9 -0.00027 0.00058 -0.00303
O10 -0.01460 0.00597 0.00878
O11 -0.00395 -0.00372 0.00017
O12 0.00172 -0.00062 0.00164
O13 0.00093 0.00073 -0.00210
O14 -0.00539 -0.00014 0.00082
O15 0.00943 0.00427 -0.00675
O16 -0.01264 -0.00187 -0.02188
O17 0.00113 -0.00095 -0.00284
O18 0.00192 0.00437 0.00355
O19 0.00129 0.00585 0.00034
O20 -0.00089 -0.00429 0.00010
O21 -0.00137 0.00044 -0.00420
O22 0.00368 0.01105 0.02242
O23 -0.00881 0.01221 -0.01739
O24 0.00935 -0.00321 -0.00278
O25 -0.00034 0.00097 -0.00451
O26 -0.00468 0.00104 0.00105
O27 -0.00179 -0.00188 -0.00203
O28 -0.00101 0.00123 0.00110
O29 -0.00186 -0.00274 -0.00403
O30 -0.04533 -0.00151 0.02064
O31 -0.00198 0.00121 0.00150
O32 -0.00109 -0.00120 0.00056
O33 -0.00249 -0.00124 -0.00434
O34 -0.00239 -0.01165 0.00365
O35 -0.00040 -0.00088 0.00204
O36 -0.00433 0.00307 -0.00034
Mg1 -0.00360 -0.00289 -0.00512
Mg2 -0.00144 -0.00349 0.00468
Mg3 -0.01250 -0.00528 -0.00974
Mg4 -0.00553 -0.02210 -0.02594
Mg5 -0.00179 0.00289 0.00614
Mg6 0.00112 -0.00112 -0.00234
Mg7 0.00071 -0.00197 -0.00402
Mg8 0.00681 -0.00097 0.00010
Mg9 0.00626 0.00601 -0.00106
Ga1 0.00308 -0.00372 -0.01790
Ga2 0.00610 -0.00137 0.00804
Ga3 -0.00716 -0.00254 0.00879
Ga4 0.00242 0.00061 0.00500
Ga5 -0.00114 0.00641 -0.01094
Ga6 0.00193 0.00162 0.00635

O3 moved by 0.01500 0.00000 0.00000
B1 0.34284 -0.15582 -0.00486
B2 -0.00246 -0.01288 0.00714
B3 -0.00636 0.00183 0.00323
B4 0.00035 0.00071 0.00069
B5 -0.01164 0.00438 0.00027
B6 -0.00155 -0.00459 -0.00196
B7 0.01068 0.00499 -0.00497
B8 0.00138 -0.00025 -0.00049
B9 -0.00859 -0.00201 -0.00050
B10 -0.00262 0.00516 -0.00023
B11 0.00155 -0.00254 0.00191
B12 -0.00117 -0.00012 -0.00080
O1 0.00493 0.00425 -0.00081
O2 -0.00154 -0.00161 -0.00253
O3 -0.54404 0.19677 -0.00948
O4 -0.00144 0.00131 0.00168
O5 0.01155 -0.00058 -0.02076
O6 0.00248 0.00013 -0.00457
O7 0.01040 -0.05284 -0.00491
O8 0.00032 -0.00103 0.00010
O9 -0.00725 0.00722 -0.00471
O10 -0.00069 -0.00353 -0.00009
O11 0.11197 -0.00387 0.00232
O12 0.00140 -0.00056 -0.00086
O13 0.00175 0.00393 0.00738
O14 0.00272 -0.00028 0.00052
O15 0.00775 -0.00238 0.00010
O16 -0.00055 0.00132 0.00065
O17 0.00038 0.00211 -0.00089
O18 0.00174 -0.00348 0.01103
O19 0.02345 0.00036 -0.00200
O20 -0.00011 -0.00129 0.00132
O21 0.00302 0.00200 0.00298
O22 -0.00137 0.00276 0.00089
O23 0.01210 -0.01961 0.00415
O24 0.00125 0.00009 0.00142
O25 0.00124 -0.00206 0.00104
O26 -0.00678 0.00305 -0.00514
O27 0.00764 -0.00554 -0.00058
O28 -0.00149 0.00113 -0.00004
O29 -0.00105 -0.00516 0.00446
O30 0.00091 0.00265 -0.00058
O31 -0.00150 0.01199 0.00087
O32 -0.00175 -0.00126 0.00034
O33 -0.00052 -0.00216 -0.00135
O34 0.00404 -0.00069 -0.00446
O35 0.00536 0.00959 0.00010
O36 0.00196 -0.00011 0.00163
Mg1 0.00205 -0.00005 0.00274
Mg2 -0.00407 0.00218 0.00038
Mg3 -0.00050 0.00078 0.00077
Mg4 -0.00274 0.00079 0.00007
Mg5 0.00001 -0.00132 -0.00053
Mg6 -0.00054 -0.00146 -0.00256
Mg7 0.03143 0.00790 0.01506
Mg8 0.00017 -0.00001 0.00101
Mg9 0.00031 -0.00048 0.00051
Ga1 -0.00775 0.01519 0.00534
Ga2 0.02233 0.00886 0.00649
Ga3 0.00903 -0.00153 -0.00429
Ga4 0.00483 0.00153 -0.00423
Ga5 -0.00314 -0.02025 0.01241
Ga6 -0.02210 0.00633 -0.01177

O3 moved by -0.01500 0.00000 0.00000
B1 -0.31544 0.13507 0.00339
B2 0.00233 0.01282 -0.00676
B3 0.00662 -0.00182 -0.00305
B4 -0.00070 -0.00067 -0.00135
B5 0.01123 -0.00435 0.00011
B6 0.00172 0.00407 0.00290
B7 -0.01044 -0.00510 0.00502
B8 -0.00143 0.00024 -0.00007
B9 0.00854 0.00205 0.00099
B10 0.00232 -0.00515 0.00130
B11 -0.00137 0.00214 -0.00162
B12 0.00146 0.00078 0.00009
O1 -0.00262 -0.00211 -0.00043
O2 -0.00130 0.00195 0.00169
O3 0.51903 -0.17442 0.01414
O4 -0.00003 0.00090 0.00002
O5 -0.01052 -0.00146 0.01958
O6 -0.00129 0.00215 0.00376
O7 -0.00807 0.05632 0.00280
O8 -0.00152 -0.00169 0.00170
O9 0.00469 -0.00475 0.00443
O10 0.00217 0.00104 -0.00099
O11 -0.11088 0.00340 -0.00269
O12 0.00146 0.00078 0.00270
O13 0.00121 -0.00320 -0.00745
O14 -0.00546 -0.00023 -0.00176
O15 -0.00570 0.00054 -0.00073
O16 -0.00161 0.00089 0.00127
O17 0.00006 -0.00390 -0.00033
O18 -0.00063 0.00605 -0.01210
O19 -0.02411 0.00206 0.00278
O20 -0.00081 -0.00158 0.00037
O21 -0.00478 -0.00174 -0.00445
O22 0.00299 -0.00481 -0.00222
O23 -0.01588 0.01909 -0.00519
O24 0.00164 0.00048 0.00030
O25 -0.00027 0.00381 -0.00297
O26 0.00409 -0.00262 0.00459
O27 -0.00485 0.00243 -0.00058
O28 -0.00006 0.00165 0.00173
O29 -0.00053 0.00142 -0.00379
O30 0.00065 -0.00022 -0.00038
O31 0.00203 -0.00914 -0.00148
O32 0.00029 -0.00153 0.00124
O33 -0.00182 0.00300 -0.00014
O34 -0.00319 -0.00160 0.00374
O35 -0.00748 -0.01184 0.00112
O36 0.00108 -0.00035 -0.00043
Mg1 -0.00218 -0.00025 -0.00161
Mg2 0.00362 -0.00280 -0.00217
Mg3 0.00004 -0.00116 -0.00246
Mg4 0.00338 -0.00081 0.00119
Mg5 0.00056 0.00101 -0.00081
Mg6 0.00025 0.00192 0.00172
Mg7 -0.03418 -0.00882 -0.01625
Mg8 -0.00028 0.00062 0.00091
Mg9 -0.00003 0.00014 -0.00173
Ga1 0.00683 -0.01510 -0.00329
Ga2 -0.02336 -0.01043 -0.00556
Ga3 -0.01078 -0.00129 0.00535
Ga4 -0.00477 -0.00093 0.00159
Ga5 0.00373 0.01946 -0.01000
Ga6 0.02432 -0.00245 0.01234

O3 moved by 0.00750 0.01299 0.00000
B1 0.04022 0.07723 0.01244
B2 -0.00573 0.00575 0.00453
B3 -0.00093 0.00264 0.00148
B4 0.00036 0.00032 -0.00139
B5 0.00172 0.00435 0.00014
B6 -0.00694 -0.00604 0.00058
B7 0.00591 -0.00032 0.00385
B8 0.00046 -0.00076 0.00043
B9 -0.00537 -0.01667 -0.00166
B10 0.00333 -0.00043 0.00208
B11 -0.00164 -0.00711 -0.00137
B12 -0.00079 0.00028 -0.00114
O1 0.00256 0.00010 -0.00100
O2 -0.00216 0.00273 0.00141
O3 -0.10124 -0.19913 -0.05879
O4 -0.00097 0.00105 0.00101
O5 -0.00180 -0.00627 0.00037
O6 -0.00084 -0.00083 0.00034
O7 -0.04396 0.04794 0.00351
O8 -0.00056 -0.00140 0.00213
O9 -0.00010 0.00349 -0.01295
O10 -0.00073 -0.00041 -0.00148
O11 0.05061 -0.02220 0.00005
O12 0.00129 -0.00016 0.00095
O13 0.01153 0.00228 0.01425
O14 0.00053 -0.00070 0.00049
O15 0.00220 0.00067 -0.00001
O16 -0.00075 0.00133 0.00123
O17 0.00221 0.00352 -0.00101
O18 -0.00150 -0.00177 0.00019
O19 0.00761 -0.00125 -0.00106
O20 -0.00050 -0.00122 0.00188
O21 0.00269 0.00012 -0.00018
O22 0.00098 0.00446 0.00635
O23 -0.00971 0.00633 -0.00295
O24 0.00144 0.00075 0.00057
O25 -0.00113 0.00235 -0.00280
O26 -0.00030 0.00135 -0.00870
O27 -0.00002 0.00004 -0.00092
O28 -0.00129 0.00072 0.00156
O29 -0.00224 -0.00367 0.00029
O30 0.00355 0.00469 -0.00128
O31 0.01204 0.03791 -0.00393
O32 -0.00122 -0.00093 -0.00046
O33 -0.00303 0.00181 -0.00007
O34 0.00183 -0.00192 -0.00156
O35 0.01502 0.01727 -0.00004
O36 0.00268 -0.00050 0.00244
Mg1 0.00151 0.00240 -0.00096
Mg2 -0.00069 -0.00097 -0.00156
Mg3 0.00059 -0.00013 -0.00129
Mg4 -0.00007 -0.00087 0.00011
Mg5 -0.00017 -0.00170 -0.00126
Mg6 -0.00110 0.00105 -0.00276
Mg7 0.02399 0.02148 0.01652
Mg8 -0.00069 -0.00070 0.00067
Mg9 -0.00066 -0.00085 0.00010
Ga1 0.00946 -0.00686 -0.00404
Ga2 0.00991 0.03683 0.02325
Ga3 -0.00480 -0.01391 0.00791
Ga4 0.00370 0.00645 -0.00224
Ga5 -0.01030 -0.00564 0.00932
Ga6 -0.00601 0.00559 -0.00357

O3 moved by -0.00750 -0.01299 0.00000
B1 -0.04346 -0.07514 -0.01236
B2 0.00566 -0.00576 -0.00405
B3 0.00128 -0.00268 -0.00140
B4 -0.00070 -0.00030 0.00070
B5 -0.00200 -0.00413 0.00024
B6 0.00686 0.00553 0.00045
B7 -0.00561 0.00017 -0.00365
B8 -0.00051 0.00077 -0.00100
B9 0.00557 0.01638 0.00211
B10 -0.00354 0.00035 -0.00099
B11 0.00173 0.00675 0.00162
B12 0.00106 0.00040 0.00045
O1 -0.00029 0.00205 -0.00027
O2 -0.00066 -0.00237 -0.00220
O3 0.10893 0.19475 0.05874
O4 -0.00050 0.00116 0.00069
O5 0.00274 0.00409 -0.00168
O6 0.00202 0.00315 -0.00108
O7 0.04724 -0.04409 -0.00567
O8 -0.00063 -0.00132 -0.00033
O9 -0.00249 -0.00114 0.01290
O10 0.00217 -0.00205 0.00038
O11 -0.05315 0.02147 -0.00052
O12 0.00157 0.00038 0.00090
O13 -0.00815 -0.00159 -0.01396
O14 -0.00332 0.00023 -0.00172
O15 -0.00014 -0.00260 -0.00064
O16 -0.00142 0.00087 0.00068
O17 -0.00171 -0.00531 -0.00020
O18 0.00257 0.00430 -0.00119
O19 -0.00810 0.00354 0.00186
O20 -0.00042 -0.00164 -0.00017
O21 -0.00439 0.00003 -0.00145
O22 0.00066 -0.00661 -0.00777
O23 0.00580 -0.00699 0.00188
O24 0.00145 -0.00018 0.00117
O25 0.00208 -0.00057 0.00083
O26 -0.00223 -0.00094 0.00794
O27 0.00265 -0.00294 -0.00021
O28 -0.00028 0.00208 0.00017
O29 0.00068 -0.00002 0.00029
O30 -0.00195 -0.00227 0.00030
O31 -0.01096 -0.03386 0.00311
O32 -0.00023 -0.00186 0.00202
O33 0.00063 -0.00093 -0.00141
O34 -0.00103 -0.00040 0.00097
O35 -0.01729 -0.01962 0.00129
O36 0.00038 0.00003 -0.00125
Mg1 -0.00168 -0.00267 0.00205
Mg2 0.00027 0.00034 -0.00023
Mg3 -0.00104 -0.00026 -0.00044
Mg4 0.00074 0.00086 0.00112
Mg5 0.00075 0.00136 -0.00010
Mg6 0.00082 -0.00059 0.00191
Mg7 -0.02624 -0.02144 -0.01713
Mg8 0.00059 0.00129 0.00126
Mg9 0.00090 0.00052 -0.00132
Ga1 -0.01019 0.00675 0.00602
Ga2 -0.01177 -0.03613 -0.01997
Ga3 0.00278 0.01111 -0.00676
Ga4 -0.00370 -0.00575 -0.00041
Ga5 0.01058 0.00536 -0.00703
Ga6 0.00857 -0.00194 0.00449

O3 moved by 0.00558 0.00322 0.01354
B1 0.09189 -0.00707 0.07256
B2 0.00513 0.00674 0.00225
B3 -0.00233 0.00138 0.00131
B4 0.00023 -0.00170 -0.00285
B5 -0.00266 0.00282 0.00217
B6 -0.01221 -0.00841 0.00255
B7 0.00358 0.01142 -0.00457
B8 0.00044 0.00156 -0.00302
B9 -0.00342 -0.00686 -0.00046
B10 0.00153 0.00068 0.00150
B11 0.00103 -0.00961 0.00044
B12 -0.00069 0.00060 -0.00244
O1 -0.00193 -0.00131 -0.00210
O2 -0.00322 0.00159 -0.00054
O3 -0.16355 -0.06002 -0.15175
O4 -0.00113 0.00075 0.00418
O5 -0.01122 -0.00149 0.01022
O6 0.00021 0.00048 -0.00101
O7 -0.01301 0.01108 -0.01901
O8 -0.00111 -0.00128 0.00398
O9 -0.00501 -0.00793 0.00866
O10 0.00049 -0.00554 -0.00090
O11 0.03519 -0.00463 -0.02177
O12 0.00044 0.00111 0.00303
O13 0.02044 0.00886 0.02087
O14 0.00192 0.00018 0.00114
O15 0.00287 -0.00098 -0.00150
O16 -0.00094 0.00079 0.00250
O17 0.00243 0.00373 -0.00184
O18 0.00604 -0.00589 0.01343
O19 0.00835 0.00022 -0.00441
O20 0.00035 -0.00027 0.00387
O21 0.00416 -0.00067 -0.00137
O22 0.00038 0.01010 0.00859
O23 -0.00120 -0.00256 -0.00488
O24 0.00119 -0.00066 0.00436
O25 0.00017 0.00092 -0.00209
O26 -0.00909 -0.00558 0.00747
O27 0.00137 -0.00191 -0.00211
O28 -0.00126 0.00162 0.00430
O29 -0.00062 -0.00376 0.00011
O30 0.00197 0.00375 -0.00111
O31 0.00488 0.01551 -0.00737
O32 -0.00074 -0.00285 0.00368
O33 -0.00203 0.00161 -0.00103
O34 0.00114 -0.00087 -0.00161
O35 0.00567 0.00829 -0.00334
O36 0.00330 -0.00045 0.00442
Mg1 0.00357 -0.00143 -0.00548
Mg2 0.00135 -0.00255 -0.00443
Mg3 0.00029 0.00080 -0.00384
Mg4 -0.00266 0.00070 -0.00260
Mg5 0.00055 -0.00097 -0.00323
Mg6 -0.00222 -0.00135 -0.00683
Mg7 0.02571 0.01454 0.02916
Mg8 -0.00067 0.00073 -0.00187
Mg9 0.00177 -0.00014 -0.00379
Ga1 0.00130 0.00124 0.00251
Ga2 0.00788 0.02978 0.04314
Ga3 -0.00199 -0.00172 0.00956
Ga4 -0.00214 0.00680 -0.01147
Ga5 0.00174 -0.00364 0.01189
Ga6 -0.00396 0.00366 0.00278

O3 moved by -0.00558 -0.00322 -0.01354
B1 -0.09454 0.00833 -0.07414
B2 -0.00518 -0.00672 -0.00170
B3 0.00268 -0.00141 -0.00125
B4 -0.00055 0.00172 0.00215
B5 0.00230 -0.00265 -0.00179
B6 0.01200 0.00779 -0.00144
B7 -0.00334 -0.01172 0.00475
B8 -0.00051 -0.00157 0.00246
B9 0.00349 0.00671 0.00093
B10 -0.00177 -0.00072 -0.00038
B11 -0.00094 0.00938 -0.00024
B12 0.00096 0.00009 0.00176
O1 0.00417 0.00343 0.00080
O2 0.00045 -0.00125 -0.00020
O3 0.17353 0.05601 0.15429
O4 -0.00033 0.00147 -0.00251
O5 0.01200 -0.00064 -0.01144
O6 0.00097 0.00182 0.00030
O7 0.01529 -0.00653 0.01709
O8 -0.00007 -0.00145 -0.00219
O9 0.00227 0.01014 -0.00875
O10 0.00096 0.00313 -0.00015
O11 -0.03808 0.00439 0.02088
O12 0.00242 -0.00089 -0.00118
O13 -0.01668 -0.00786 -0.02014
O14 -0.00474 -0.00067 -0.00236
O15 -0.00081 -0.00093 0.00087
O16 -0.00122 0.00141 -0.00058
O17 -0.00191 -0.00545 0.00057
O18 -0.00514 0.00860 -0.01473
O19 -0.00880 0.00207 0.00522
O20 -0.00129 -0.00259 -0.00216
O21 -0.00580 0.00081 -0.00029
O22 0.00124 -0.01246 -0.01014
O23 -0.00259 0.00183 0.00387
O24 0.00170 0.00124 -0.00264
O25 0.00079 0.00086 0.00010
O26 0.00664 0.00614 -0.00823
O27 0.00128 -0.00104 0.00098
O28 -0.00031 0.00117 -0.00257
O29 -0.00092 0.00004 0.00043
O30 -0.00039 -0.00137 0.00018
O31 -0.00414 -0.01240 0.00658
O32 -0.00071 0.00007 -0.00212
O33 -0.00036 -0.00074 -0.00049
O34 -0.00034 -0.00145 0.00102
O35 -0.00775 -0.01041 0.00462
O36 -0.00024 -0.00003 -0.00323
Mg1 -0.00379 0.00116 0.00663
Mg2 -0.00178 0.00190 0.00266
Mg3 -0.00074 -0.00120 0.00211
Mg4 0.00336 -0.00073 0.00383
Mg5 0.00004 0.00063 0.00190
Mg6 0.00196 0.00183 0.00602
Mg7 -0.02948 -0.01564 -0.03027
Mg8 0.00057 -0.00013 0.00377
Mg9 -0.00154 -0.00020 0.00258
Ga1 -0.00206 -0.00131 -0.00068
Ga2 -0.00957 -0.02817 -0.04035
Ga3 0.00005 -0.00114 -0.00829
Ga4 0.00214 -0.00603 0.00877
Ga5 -0.00134 0.00323 -0.00974
Ga6 0.00647 0.00004 -0.00177

O4 moved by 0.01500 0.00000 0.00000
B1 0.00071 -0.00019 -0.00048
B2 0.00101 0.00273 -0.00084
B3 -0.00342 0.00064 -0.00082
B4 -0.01864 0.00011 0.00053
B5 -0.00044 0.00071 0.00116
B6 0.00007 -0.00626 -0.00188
B7 0.01515 0.00212 0.00153
B8 0.09472 -0.03348 -0.00070
B9 -0.00081 -0.00044 0.00006
B10 -0.00464 -0.00184 0.00150
B11 -0.00172 -0.00067 -0.00025
B12 0.00510 0.00290 -0.00011
O1 0.00146 -0.00033 0.00056
O2 -0.00001 -0.00114 -0.00139
O3 0.00036 -0.00029 0.00022
O4 -0.23335 0.05107 0.02830
O5 0.00115 -0.00299 -0.00226
O6 0.00218 -0.00034 0.00149
O7 0.00110 0.00233 -0.00173
O8 -0.00070 -0.01530 0.00103
O9 -0.00349 0.00055 -0.00009
O10 -0.00234 -0.00246 -0.00142
O11 -0.00114 -0.00016 0.00045
O12 0.04656 -0.01200 0.00049
O13 0.00272 0.00186 0.00022
O14 0.00123 0.00041 -0.00165
O15 0.00071 -0.00100 -0.00015
O16 0.00154 -0.00060 0.00103
O17 0.00130 0.00025 0.00796
O18 -0.00083 -0.00362 -0.01560
O19 0.00011 0.00101 -0.00002
O20 0.02108 0.00473 0.00116
O21 -0.00294 0.00152 -0.00071
O22 -0.00085 -0.00006 -0.00066
O23 -0.00177 -0.00104 -0.00203
O24 0.02426 -0.06533 -0.00121
O25 0.00236 0.00409 -0.00866
O26 -0.00339 0.00570 0.01252
O27 0.00188 -0.00154 -0.00080
O28 0.00120 0.00085 0.00081
O29 0.00056 -0.00012 -0.00036
O30 0.00227 0.00253 -0.00010
O31 0.00058 0.00248 0.00087
O32 -0.00201 0.05003 -0.00306
O33 0.00137 0.00012 -0.00112
O34 0.00289 -0.00119 0.00038
O35 -0.00080 -0.00118 0.00113
O36 0.00332 0.00603 0.00142
Mg1 0.01516 -0.00029 0.00333
Mg2 0.01428 -0.00046 -0.00337
Mg3 -0.00004 0.00836 0.00158
Mg4 -0.00800 0.00080 0.00545
Mg5 -0.00747 0.00054 -0.00610
Mg6 0.04289 0.01674 -0.01880
Mg7 0.00015 -0.00138 0.00245
Mg8 -0.00024 -0.00253 -0.00160
Mg9 -0.01097 -0.00809 -0.00589
Ga1 -0.00052 0.00165 0.00173
Ga2 -0.00160 -0.00051 0.00133
Ga3 0.00391 -0.00053 0.00027
Ga4 -0.00095 -0.00531 0.00356
Ga5 -0.00212 -0.00134 -0.00121
Ga6 -0.00019 0.00109 0.00052

O4 moved by -0.01500 0.00000 0.00000
B1 -0.00061 0.00040 0.00035
B2 -0.00106 -0.00271 0.00135
B3 0.00372 -0.00067 0.00088
B4 0.01828 0.00006 -0.00120
B5 0.00008 -0.00051 -0.00078
B6 -0.00013 0.00568 0.00292
B7 -0.01482 -0.00229 -0.00130
B8 -0.09383 0.03099 0.00023
B9 0.00086 0.00027 0.00041
B10 0.00443 0.00178 -0.00041
B11 0.00186 0.00034 0.00050
B12 -0.00476 -0.00218 -0.00059
O1 0.00080 0.00245 -0.00184
O2 -0.00281 0.00147 0.00059
O3 0.00177 -0.00055 0.00059
O4 0.23203 -0.04358 -0.02879
O5 -0.00017 0.00082 0.00086
O6 -0.00097 0.00263 -0.00222
O7 0.00154 0.00169 -0.00047
O8 -0.00045 0.01236 0.00075
O9 0.00084 0.00180 -0.00007
O10 0.00380 -0.00001 0.00030
O11 -0.00156 -0.00007 -0.00078
O12 -0.04256 0.01189 0.00135
O13 0.00055 -0.00111 -0.00015
O14 -0.00400 -0.00090 0.00046
O15 0.00135 -0.00091 -0.00049
O16 -0.00370 0.00280 0.00089
O17 -0.00080 -0.00197 -0.00925
O18 0.00194 0.00622 0.01471
O19 -0.00053 0.00129 0.00081
O20 -0.02221 -0.00762 0.00056
O21 0.00124 -0.00133 -0.00089
O22 0.00246 -0.00209 -0.00066
O23 -0.00202 0.00026 0.00099
O24 -0.02139 0.06695 0.00289
O25 -0.00145 -0.00231 0.00667
O26 0.00071 -0.00519 -0.01315
O27 0.00082 -0.00143 -0.00032
O28 -0.00271 0.00180 0.00089
O29 -0.00214 -0.00359 0.00098
O30 -0.00070 -0.00013 -0.00087
O31 0.00015 0.00067 -0.00157
O32 0.00020 -0.05271 0.00463
O33 -0.00376 0.00079 -0.00039
O34 -0.00207 -0.00111 -0.00096
O35 -0.00128 -0.00091 0.00011
O36 -0.00031 -0.00655 -0.00023
Mg1 -0.01489 -0.00062 -0.00139
Mg2 -0.01425 -0.00082 0.00077
Mg3 -0.00043 -0.00862 -0.00328
Mg4 0.00862 -0.00088 -0.00423
Mg5 0.00800 -0.00093 0.00476
Mg6 -0.04562 -0.01851 0.01995
Mg7 -0.00016 0.00201 -0.00129
Mg8 0.00013 0.00321 0.00356
Mg9 0.01121 0.00756 0.00464
Ga1 -0.00035 -0.00163 0.00027
Ga2 0.00079 -0.00119 -0.00040
Ga3 -0.00575 -0.00225 0.00083
Ga4 0.00095 0.00616 -0.00632
Ga5 0.00251 0.00082 0.00351
Ga6 0.00260 0.00264 0.00032

O4 moved by 0.00750 0.01299 0.00000
B1 0.00004 -0.00013 0.00067
B2 0.00407 -0.00363 0.00080
B3 -0.00143 0.00135 -0.00018
B4 -0.00614 -0.00787 -0.00037
B5 0.00060 0.00108 0.00039
B6 -0.00640 0.00131 -0.00455
B7 0.00773 0.00574 -0.00319
B8 0.01233 0.31749 -0.02055
B9 -0.00099 -0.00054 0.00007
B10 -0.00434 0.00016 0.00221
B11 -0.00009 -0.01075 0.00095
B12 -0.00744 -0.01352 -0.00100
O1 -0.00122 0.00247 -0.00125
O2 -0.00432 0.00325 -0.00041
O3 0.00089 -0.00051 -0.00007
O4 -0.07117 -0.50393 0.05034
O5 -0.00095 0.00025 -0.00015
O6 -0.00046 0.00154 -0.00075
O7 0.00118 0.00239 -0.00276
O8 -0.01099 0.02894 0.00081
O9 -0.00502 0.00265 -0.00482
O10 -0.00146 -0.00203 0.00414
O11 -0.00046 0.00014 0.00079
O12 0.01185 -0.00626 0.00125
O13 0.00427 0.00135 0.00043
O14 0.00158 0.00025 -0.00167
O15 0.00063 -0.00142 -0.00021
O16 -0.00005 0.00843 0.00102
O17 0.00081 -0.00570 0.00267
O18 -0.00076 -0.00788 -0.00608
O19 -0.00064 0.00100 0.00064
O20 0.01042 -0.00090 0.00123
O21 0.00116 0.00445 0.00753
O22 0.00080 0.01026 -0.01008
O23 -0.00241 -0.00120 -0.00124
O24 -0.04142 0.02130 0.00340
O25 0.00279 0.00021 -0.00700
O26 -0.00023 -0.00113 0.00924
O27 0.00176 -0.00129 -0.00099
O28 -0.00150 0.01085 0.00134
O29 0.00270 0.00054 -0.00278
O30 0.00468 0.00559 0.00106
O31 0.00078 0.00200 0.00052
O32 0.04024 0.10312 -0.00631
O33 0.00078 -0.00076 -0.00072
O34 0.00171 -0.00217 -0.00030
O35 -0.00067 -0.00095 -0.00012
O36 0.01478 0.01767 0.00308
Mg1 0.01411 0.00971 0.00613
Mg2 0.01125 0.01006 -0.00716
Mg3 0.00695 -0.00869 -0.00323
Mg4 0.00305 0.00398 -0.00237
Mg5 0.00319 0.00400 0.00159
Mg6 0.02944 0.02761 -0.01747
Mg7 -0.00105 0.00109 0.00346
Mg8 -0.00438 -0.00972 -0.00639
Mg9 -0.01383 0.00161 -0.00757
Ga1 0.00142 -0.00105 0.00120
Ga2 -0.00118 0.00006 0.00057
Ga3 0.00203 0.00121 0.00387
Ga4 -0.00750 -0.01925 0.01132
Ga5 -0.00237 -0.00087 -0.00056
Ga6 0.00082 -0.00300 -0.00039

O4 moved by -0.00750 -0.01299 0.00000
B1 0.00007 0.00033 -0.00079
B2 -0.00408 0.00356 -0.00028
B3 0.00177 -0.00140 0.00028
B4 0.00595 0.00772 -0.00033
B5 -0.00096 -0.00088 -0.00001
B6 0.00633 -0.00195 0.00564
B7 -0.00740 -0.00573 0.00334
B8 -0.01886 -0.29054 0.01770
B9 0.00105 0.00039 0.00040
B10 0.00415 -0.00008 -0.00108
B11 0.00020 0.01041 -0.00071
B12 0.00756 0.01426 0.00030
O1 0.00347 -0.00033 -0.00004
O2 0.00152 -0.00291 -0.00039
O3 0.00124 -0.00032 0.00087
O4 0.07918 0.47927 -0.04860
O5 0.00191 -0.00236 -0.00122
O6 0.00164 0.00079 -0.00002
O7 0.00146 0.00163 0.00055
O8 0.01016 -0.03201 0.00098
O9 0.00229 -0.00027 0.00458
O10 0.00290 -0.00050 -0.00518
O11 -0.00224 -0.00036 -0.00115
O12 -0.00936 0.00652 0.00060
O13 -0.00100 -0.00057 -0.00038
O14 -0.00438 -0.00071 0.00049
O15 0.00143 -0.00049 -0.00042
O16 -0.00206 -0.00627 0.00091
O17 -0.00026 0.00397 -0.00383
O18 0.00194 0.01036 0.00489
O19 0.00024 0.00131 0.00014
O20 -0.01149 -0.00193 0.00049
O21 -0.00283 -0.00427 -0.00921
O22 0.00085 -0.01245 0.00886
O23 -0.00137 0.00041 0.00020
O24 0.04392 -0.02118 -0.00169
O25 -0.00190 0.00145 0.00511
O26 -0.00243 0.00145 -0.01003
O27 0.00094 -0.00170 -0.00016
O28 -0.00018 -0.00788 0.00041
O29 -0.00420 -0.00430 0.00328
O30 -0.00308 -0.00320 -0.00196
O31 -0.00005 0.00113 -0.00123
O32 -0.04045 -0.10243 0.00763
O33 -0.00317 0.00162 -0.00076
O34 -0.00091 -0.00014 -0.00032
O35 -0.00142 -0.00115 0.00137
O36 -0.01169 -0.01829 -0.00186
Mg1 -0.01433 -0.01018 -0.00490
Mg2 -0.01167 -0.01084 0.00526
Mg3 -0.00736 0.00828 0.00150
Mg4 -0.00242 -0.00395 0.00358
Mg5 -0.00263 -0.00430 -0.00292
Mg6 -0.03347 -0.02925 0.01912
Mg7 0.00104 -0.00049 -0.00229
Mg8 0.00431 0.01025 0.00816
Mg9 0.01404 -0.00176 0.00629
Ga1 -0.00230 0.00106 0.00080
Ga2 0.00039 -0.00176 0.00037
Ga3 -0.00388 -0.00393 -0.00274
Ga4 0.00754 0.01974 -0.01374
Ga5 0.00279 0.00039 0.00289
Ga6 0.00157 0.00671 0.00128

O4 moved by 0.00558 0.00322 0.01354
B1 -0.00086 0.00124 -0.00163
B2 0.00056 -0.00042 -0.00014
B3 -0.00074 0.00049 -0.00023
B4 -0.00603 -0.00155 -0.00012
B5 0.00187 -0.00018 -0.00214
B6 -0.00761 -0.00794 -0.00381
B7 0.00404 -0.01125 -0.00323
B8 0.02731 0.05024 0.07079
B9 -0.00131 -0.00095 -0.00150
B10 0.00581 0.00353 0.00169
B11 -0.00179 0.00355 0.00032
B12 0.00045 -0.00252 0.00162
O1 0.00061 0.00116 -0.00043
O2 -0.00058 -0.00038 -0.00103
O3 0.00159 -0.00068 0.00335
O4 -0.05260 -0.06971 -0.11380
O5 -0.00073 -0.00054 0.00020
O6 0.00159 0.00025 0.00042
O7 0.00099 0.00093 0.00090
O8 -0.00345 0.00216 -0.00527
O9 -0.00245 0.00014 -0.00137
O10 -0.00092 0.00375 -0.00106
O11 0.00044 -0.00094 0.00356
O12 0.01503 -0.00447 -0.00545
O13 0.00563 0.00295 0.00008
O14 -0.00168 -0.00086 -0.00118
O15 0.00064 -0.00006 0.00281
O16 -0.00031 0.00258 -0.00025
O17 0.00733 -0.00161 0.01337
O18 -0.01010 0.00682 0.01325
O19 -0.00170 0.00111 0.00318
O20 0.00769 0.00025 -0.00240
O21 0.00034 0.00811 0.00820
O22 0.00041 -0.00792 0.00191
O23 -0.00282 -0.00020 0.00226
O24 -0.00147 -0.01384 -0.02239
O25 -0.00756 -0.00469 0.00664
O26 0.00903 0.01046 0.02325
O27 0.00187 -0.00096 0.00095
O28 -0.00013 0.00296 -0.00028
O29 -0.00056 -0.00300 -0.00070
O30 0.00217 0.00195 -0.00058
O31 0.00045 0.00364 0.00426
O32 0.00561 0.03033 -0.02472
O33 -0.00254 0.00078 -0.00053
O34 0.00212 -0.00177 -0.00038
O35 -0.00031 -0.00189 0.00320
O36 0.00474 0.00561 -0.00184
Mg1 0.00699 0.00195 0.01883
Mg2 0.00582 0.00063 0.01058
Mg3 0.00133 0.00017 0.00167
Mg4 0.00217 -0.00139 0.00537
Mg5 -0.00385 0.00338 0.00091
Mg6 0.00336 0.00135 0.01564
Mg7 0.00150 0.00270 -0.00392
Mg8 -0.00090 -0.00230 0.00235
Mg9 -0.00925 -0.00473 0.00208
Ga1 0.00059 -0.00065 -0.00329
Ga2 -0.00109 -0.00140 -0.00444
Ga3 0.00058 0.00394 -0.00810
Ga4 -0.00233 -0.00558 0.00587
Ga5 -0.00667 -0.00247 -0.00798
Ga6 0.00164 -0.00230 -0.00528

O4 moved by -0.00558 -0.00322 -0.01354
B1 0.00098 -0.00100 0.00148
B2 -0.00060 0.00042 0.00061
B3 0.00102 -0.00049 0.00034
B4 0.00569 0.00156 -0.00060
B5 -0.00224 0.00038 0.00252
B6 0.00765 0.00746 0.00484
B7 -0.00357 0.01099 0.00339
B8 -0.02708 -0.05359 -0.07192
B9 0.00138 0.00074 0.00199
B10 -0.00608 -0.00358 -0.00062
B11 0.00189 -0.00389 -0.00004
B12 -0.00022 0.00320 -0.00233
O1 0.00167 0.00096 -0.00081
O2 -0.00223 0.00071 0.00019
O3 0.00053 -0.00017 -0.00252
O4 0.04872 0.07715 0.11531
O5 0.00171 -0.00162 -0.00157
O6 -0.00037 0.00204 -0.00119
O7 0.00165 0.00308 -0.00312
O8 0.00227 -0.00481 0.00708
O9 -0.00022 0.00224 0.00124
O10 0.00235 -0.00618 -0.00009
O11 -0.00314 0.00068 -0.00388
O12 -0.01219 0.00468 0.00720
O13 -0.00241 -0.00223 0.00004
O14 -0.00108 0.00036 -0.00006
O15 0.00142 -0.00185 -0.00346
O16 -0.00181 -0.00037 0.00216
O17 -0.00704 -0.00009 -0.01493
O18 0.01085 -0.00420 -0.01401
O19 0.00129 0.00118 -0.00239
O20 -0.00862 -0.00308 0.00415
O21 -0.00205 -0.00808 -0.00995
O22 0.00120 0.00573 -0.00325
O23 -0.00097 -0.00058 -0.00330
O24 0.00467 0.01379 0.02419
O25 0.00862 0.00650 -0.00866
O26 -0.01127 -0.00971 -0.02318
O27 0.00082 -0.00200 -0.00209
O28 -0.00144 -0.00022 0.00202
O29 -0.00100 -0.00072 0.00133
O30 -0.00057 0.00050 -0.00041
O31 0.00025 -0.00045 -0.00494
O32 -0.00719 -0.03326 0.02592
O33 0.00016 0.00012 -0.00093
O34 -0.00126 -0.00056 -0.00028
O35 -0.00177 -0.00018 -0.00197
O36 -0.00170 -0.00613 0.00307
Mg1 -0.00606 -0.00327 -0.01637
Mg2 -0.00562 -0.00174 -0.01303
Mg3 -0.00177 -0.00047 -0.00327
Mg4 -0.00157 0.00136 -0.00401
Mg5 0.00441 -0.00377 -0.00237
Mg6 -0.00325 -0.00071 -0.01664
Mg7 -0.00150 -0.00205 0.00510
Mg8 0.00081 0.00291 -0.00034
Mg9 0.00944 0.00431 -0.00319
Ga1 -0.00146 0.00066 0.00532
Ga2 0.00031 -0.00028 0.00532
Ga3 -0.00246 -0.00677 0.00926
Ga4 0.00236 0.00634 -0.00872
Ga5 0.00693 0.00192 0.01025
Ga6 0.00074 0.00609 0.00613

O5 moved by 0.01500 0.00000 0.00000
B1 -0.01040 0.00485 -0.00021
B2 0.08874 0.00974 -0.01162
B3 -0.00025 -0.00085 -0.00080
B4 0.00266 -0.00454 -0.00407
B5 0.00146 0.00902 -0.00357
B6 -0.01716 -0.00302 0.00215
B7 0.00087 -0.00046 0.00119
B8 0.00117 0.00232 -0.00145
B9 0.00087 -0.00354 -0.00134
B10 0.00693 -0.00099 0.00039
B11 -0.00023 0.00014 0.00083
B12 -0.00665 -0.00204 0.00132
O1 0.02013 0.06419 0.00073
O2 -0.00170 0.00007 -0.00160
O3 0.01212 -0.00949 -0.01499
O4 -0.00008 -0.00091 -0.00028
O5 -0.24179 -0.03534 0.07100
O6 0.00056 0.00132 -0.00067
O7 0.00348 -0.00200 -0.00171
O8 0.00416 0.00124 -0.00607
O9 0.00384 -0.05235 -0.00039
O10 0.00037 -0.00109 -0.00034
O11 0.00417 0.00055 0.00027
O12 -0.00216 0.00008 0.00000
O13 0.03785 0.00783 0.00294
O14 -0.00128 0.00036 0.00059
O15 0.00184 -0.00297 -0.00017
O16 0.00038 0.00328 -0.00037
O17 0.00204 -0.00040 -0.00090
O18 -0.00022 0.00125 -0.00108
O19 0.00397 -0.00009 0.01381
O20 -0.00062 0.00000 0.00193
O21 0.02349 -0.00498 -0.00023
O22 0.00110 -0.00176 -0.00225
O23 -0.00611 -0.00117 -0.00155
O24 -0.00011 0.00042 0.00077
O25 0.00174 -0.00745 0.00053
O26 -0.00109 0.00046 -0.00147
O27 0.00236 0.00076 0.00124
O28 0.00027 0.00078 0.00904
O29 0.00117 -0.00100 -0.00006
O30 0.00124 0.00122 -0.00067
O31 0.00125 0.00392 -0.00159
O32 -0.00059 -0.00284 0.00186
O33 -0.00210 0.01268 0.00069
O34 0.00102 -0.00102 0.00002
O35 -0.00336 -0.00035 0.00111
O36 0.00566 -0.00073 0.00141
Mg1 0.00015 0.00118 0.00294
Mg2 0.03111 -0.01067 -0.01727
Mg3 0.00281 -0.00051 0.00082
Mg4 0.00079 -0.00066 0.00085
Mg5 -0.00032 -0.00733 0.00178
Mg6 -0.00134 0.00037 -0.00023
Mg7 0.00450 0.00035 0.00093
Mg8 -0.00104 0.00059 0.00027
Mg9 -0.00071 -0.00016 -0.00021
Ga1 -0.00195 0.00039 0.00199
Ga2 0.05194 0.02019 -0.03548
Ga3 -0.00079 0.00598 0.00464
Ga4 -0.00932 0.00695 -0.00915
Ga5 -0.00252 -0.00089 0.00205
Ga6 -0.01434 -0.00089 -0.00832

O5 moved by -0.01500 0.00000 0.00000
B1 0.01050 -0.00460 0.00007
B2 -0.08856 -0.00617 0.01210
B3 0.00054 0.00083 0.00089
B4 -0.00299 0.00460 0.00333
B5 -0.00181 -0.00875 0.00396
B6 0.01709 0.00229 -0.00110
B7 -0.00054 0.00029 -0.00103
B8 -0.00121 -0.00237 0.00089
B9 -0.00083 0.00332 0.00181
B10 -0.00713 0.00089 0.00070
B11 0.00037 -0.00050 -0.00058
B12 0.00691 0.00275 -0.00202
O1 -0.01770 -0.06283 -0.00211
O2 -0.00112 0.00028 0.00080
O3 -0.00995 0.00850 0.01554
O4 -0.00140 0.00315 0.00199
O5 0.24175 0.02617 -0.07084
O6 0.00064 0.00099 -0.00008
O7 -0.00086 0.00601 -0.00047
O8 -0.00536 -0.00400 0.00793
O9 -0.00685 0.05438 0.00034
O10 0.00108 -0.00136 -0.00075
O11 -0.00686 -0.00079 -0.00063
O12 0.00502 0.00013 0.00186
O13 -0.03364 -0.00695 -0.00276
O14 -0.00148 -0.00085 -0.00180
O15 0.00022 0.00105 -0.00048
O16 -0.00253 -0.00108 0.00227
O17 -0.00154 -0.00127 -0.00034
O18 0.00127 0.00131 0.00008
O19 -0.00438 0.00229 -0.01315
O20 -0.00030 -0.00287 -0.00020
O21 -0.02553 0.00519 -0.00139
O22 0.00052 -0.00037 0.00090
O23 0.00227 0.00041 0.00044
O24 0.00299 0.00017 0.00095
O25 -0.00081 0.00926 -0.00249
O26 -0.00150 0.00001 0.00078
O27 0.00035 -0.00371 -0.00236
O28 -0.00186 0.00195 -0.00725
O29 -0.00272 -0.00271 0.00065
O30 0.00034 0.00121 -0.00028
O31 -0.00053 -0.00075 0.00089
O32 -0.00088 0.00007 -0.00032
O33 -0.00023 -0.01156 -0.00214
O34 -0.00020 -0.00130 -0.00064
O35 0.00130 -0.00171 0.00015
O36 -0.00261 0.00025 -0.00018
Mg1 -0.00031 -0.00145 -0.00182
Mg2 -0.03326 0.01172 0.01733
Mg3 -0.00327 0.00013 -0.00251
Mg4 -0.00014 0.00064 0.00039
Mg5 0.00088 0.00688 -0.00310
Mg6 0.00107 0.00009 -0.00063
Mg7 -0.00450 0.00029 0.00020
Mg8 0.00094 0.00000 0.00164
Mg9 0.00095 -0.00018 -0.00101
Ga1 0.00107 -0.00040 0.00002
Ga2 -0.05064 -0.01913 0.03324
Ga3 -0.00105 -0.00893 -0.00356
Ga4 0.00947 -0.00607 0.00646
Ga5 0.00288 0.00037 0.00027
Ga6 0.01659 0.00475 0.00916

O5 moved by 0.00750 0.01299 0.00000
B1 -0.00509 0.00354 -0.00226
B2 0.05679 0.33032 -0.00671
B3 -0.00069 0.00047 -0.00107
B4 -0.00641 0.00249 -0.00882
B5 0.01034 0.01187 0.00268
B6 -0.01112 -0.00825 0.00171
B7 0.00019 -0.00011 0.00188
B8 0.00265 -0.00365 0.00132
B9 -0.00353 -0.00784 -0.00189
B10 0.01271 -0.01521 0.00014
B11 0.00090 -0.00076 0.00023
B12 -0.00553 -0.00039 0.00309
O1 0.06415 0.09457 0.00075
O2 -0.00279 0.00083 -0.00267
O3 0.00686 -0.01028 -0.00645
O4 -0.00204 0.00232 0.00094
O5 -0.14940 -0.55175 0.04738
O6 0.00057 0.00044 0.00044
O7 0.00005 0.00141 0.00118
O8 0.00230 -0.00223 -0.00488
O9 -0.04567 0.04461 0.00317
O10 0.00127 -0.00095 -0.00205
O11 0.00127 -0.00054 0.00004
O12 0.00102 0.00271 0.01165
O13 0.02818 0.00090 0.00363
O14 -0.00094 -0.00048 0.00018
O15 -0.00174 -0.00195 -0.00046
O16 0.00125 0.00401 -0.00183
O17 0.00197 0.00604 -0.00074
O18 0.00021 0.00101 -0.00177
O19 0.00099 -0.00804 0.00969
O20 0.00195 -0.00035 0.00238
O21 0.01178 -0.00562 -0.00102
O22 0.00075 -0.00139 -0.00143
O23 -0.01010 0.00763 -0.01656
O24 0.00002 0.00236 -0.00285
O25 -0.01132 0.01362 -0.00256
O26 -0.00144 0.00057 -0.00085
O27 0.00524 0.00307 0.00285
O28 0.00025 -0.00509 0.00346
O29 -0.00107 0.00687 0.00057
O30 0.00079 0.00170 -0.00092
O31 0.00290 0.00520 -0.00238
O32 -0.00256 -0.00010 -0.00185
O33 0.00617 0.04051 0.00298
O34 0.00111 -0.00100 0.00072
O35 0.00004 0.00207 0.00537
O36 0.00437 -0.00111 0.00131
Mg1 0.00177 0.00169 0.00081
Mg2 0.00746 0.01331 -0.00189
Mg3 0.00158 0.00111 0.00308
Mg4 0.00000 -0.00131 0.00204
Mg5 -0.00657 -0.01563 0.00407
Mg6 -0.00118 0.00074 -0.00025
Mg7 0.00253 0.00235 -0.00145
Mg8 -0.00076 0.00076 0.00135
Mg9 0.00016 -0.00308 -0.00103
Ga1 -0.00256 -0.00625 0.00365
Ga2 0.03636 0.03744 -0.03075
Ga3 0.00689 -0.01556 -0.00668
Ga4 0.00932 0.01260 0.00166
Ga5 -0.00094 -0.00040 0.00189
Ga6 -0.02169 0.00815 -0.01419

O5 moved by -0.00750 -0.01299 0.00000
B1 0.00529 -0.00342 0.00218
B2 -0.05581 -0.36750 0.00717
B3 0.00098 -0.00051 0.00116
B4 0.00614 -0.00237 0.00804
B5 -0.01071 -0.01151 -0.00241
B6 0.01101 0.00780 -0.00068
B7 0.00014 -0.00004 -0.00174
B8 -0.00273 0.00370 -0.00191
B9 0.00356 0.00774 0.00245
B10 -0.01273 0.01516 0.00096
B11 -0.00077 0.00039 0.00003
B12 0.00577 0.00095 -0.00387
O1 -0.06390 -0.09559 -0.00206
O2 -0.00004 -0.00047 0.00186
O3 -0.00493 0.00951 0.00737
O4 0.00060 -0.00015 0.00075
O5 0.14544 0.58614 -0.04385
O6 0.00063 0.00189 -0.00122
O7 0.00258 0.00266 -0.00342
O8 -0.00340 -0.00039 0.00663
O9 0.04362 -0.04218 -0.00330
O10 0.00018 -0.00152 0.00096
O11 -0.00399 0.00032 -0.00039
O12 0.00175 -0.00255 -0.00977
O13 -0.02457 -0.00028 -0.00348
O14 -0.00183 0.00000 -0.00141
O15 0.00380 0.00000 -0.00018
O16 -0.00343 -0.00178 0.00383
O17 -0.00144 -0.00788 -0.00049
O18 0.00084 0.00153 0.00079
O19 -0.00125 0.01043 -0.00875
O20 -0.00289 -0.00256 -0.00064
O21 -0.01333 0.00584 -0.00056
O22 0.00087 -0.00072 0.00006
O23 0.00618 -0.00840 0.01535
O24 0.00289 -0.00180 0.00462
O25 0.01214 -0.01186 0.00060
O26 -0.00114 -0.00012 0.00017
O27 -0.00259 -0.00607 -0.00409
O28 -0.00195 0.00788 -0.00185
O29 -0.00057 -0.01054 0.00004
O30 0.00080 0.00072 -0.00003
O31 -0.00219 -0.00212 0.00169
O32 0.00111 -0.00269 0.00344
O33 -0.00838 -0.03868 -0.00439
O34 -0.00028 -0.00133 -0.00133
O35 -0.00208 -0.00416 -0.00417
O36 -0.00131 0.00067 -0.00009
Mg1 -0.00193 -0.00195 0.00033
Mg2 -0.00769 -0.01403 -0.00007
Mg3 -0.00203 -0.00155 -0.00477
Mg4 0.00066 0.00131 -0.00082
Mg5 0.00710 0.01542 -0.00554
Mg6 0.00091 -0.00027 -0.00060
Mg7 -0.00254 -0.00176 0.00260
Mg8 0.00067 -0.00019 0.00058
Mg9 0.00009 0.00277 -0.00020
Ga1 0.00173 0.00627 -0.00161
Ga2 -0.03256 -0.03617 0.02696
Ga3 -0.00878 0.01284 0.00784
Ga4 -0.00925 -0.01201 -0.00443
Ga5 0.00129 -0.00009 0.00042
Ga6 0.02423 -0.00474 0.01524

O5 moved by 0.00558 0.00322 0.01354
B1 0.00730 -0.00467 0.00181
B2 0.02850 0.09423 0.06878
B3 -0.00075 -0.00131 -0.00354
B4 -0.00951 -0.00637 -0.00806
B5 -0.00463 0.00966 -0.00094
B6 -0.00533 -0.00247 0.00115
B7 0.00113 0.00054 -0.00158
B8 0.00101 -0.00108 0.00003
B9 -0.00042 -0.00150 -0.00005
B10 0.00278 -0.00390 0.00206
B11 -0.00035 0.00029 -0.00138
B12 0.00250 0.00404 0.00128
O1 0.01592 0.03367 -0.02176
O2 -0.00077 -0.00037 0.00209
O3 -0.01285 0.00644 0.01041
O4 -0.00232 0.00228 0.00172
O5 -0.03195 -0.14001 -0.11309
O6 0.00058 0.00066 0.00298
O7 0.00059 0.00462 -0.00159
O8 -0.00631 -0.00534 0.00464
O9 -0.01059 -0.00518 -0.02093
O10 -0.00003 -0.00216 0.00188
O11 -0.00295 -0.00029 -0.00058
O12 0.00188 0.00823 0.01488
O13 0.01477 0.00294 -0.00443
O14 -0.00080 0.00096 0.00300
O15 0.00420 -0.00396 -0.00097
O16 -0.00062 0.00034 0.00025
O17 0.00113 0.00057 -0.00191
O18 0.00029 0.00122 0.00201
O19 0.01293 0.00082 0.01829
O20 0.00339 0.00156 0.00172
O21 0.00583 -0.00272 -0.00448
O22 0.00059 -0.00092 0.00158
O23 -0.00136 -0.00922 0.00676
O24 0.00083 0.00031 0.00030
O25 -0.00170 0.00255 -0.00460
O26 -0.00218 0.00043 0.00197
O27 0.00184 -0.00022 0.00002
O28 0.00921 -0.00342 0.01531
O29 0.00010 -0.00010 -0.00102
O30 0.00120 0.00107 0.00102
O31 0.00030 0.00168 -0.00076
O32 -0.00110 -0.00206 0.00040
O33 0.00083 0.01072 -0.00529
O34 0.00133 -0.00048 0.00376
O35 -0.00133 0.00011 0.00054
O36 0.00215 -0.00093 0.00051
Mg1 0.00241 -0.00022 -0.00419
Mg2 -0.00449 0.00811 0.01641
Mg3 0.00148 0.00359 -0.00592
Mg4 -0.00027 -0.00078 -0.00222
Mg5 -0.00118 -0.00515 0.00291
Mg6 -0.00117 -0.00031 -0.00289
Mg7 0.00048 -0.00270 -0.00554
Mg8 -0.00173 0.00212 -0.00282
Mg9 0.00036 -0.00315 -0.00353
Ga1 0.00055 0.00362 -0.00378
Ga2 -0.00675 -0.00269 0.02780
Ga3 0.00024 -0.00154 0.00514
Ga4 -0.00515 0.00825 0.00386
Ga5 -0.00072 0.00049 -0.00236
Ga6 -0.00938 -0.00096 0.00299

O5 moved by -0.00558 -0.00322 -0.01354
B1 -0.00720 0.00491 -0.00197
B2 -0.02789 -0.09311 -0.06647
B3 0.00106 0.00129 0.00363
B4 0.00906 0.00631 0.00726
B5 0.00426 -0.00952 0.00122
B6 0.00528 0.00194 -0.00014
B7 -0.00081 -0.00070 0.00173
B8 -0.00106 0.00107 -0.00057
B9 0.00046 0.00131 0.00050
B10 -0.00301 0.00387 -0.00097
B11 0.00049 -0.00065 0.00163
B12 -0.00222 -0.00335 -0.00195
O1 -0.01366 -0.03156 0.02083
O2 -0.00207 0.00072 -0.00290
O3 0.01519 -0.00736 -0.00975
O4 0.00083 -0.00006 -0.00004
O5 0.03318 0.13601 0.10940
O6 0.00061 0.00164 -0.00370
O7 0.00203 -0.00060 -0.00058
O8 0.00505 0.00259 -0.00282
O9 0.00771 0.00814 0.02081
O10 0.00148 -0.00032 -0.00295
O11 0.00026 0.00005 0.00028
O12 0.00095 -0.00780 -0.01271
O13 -0.01143 -0.00222 0.00443
O14 -0.00196 -0.00145 -0.00420
O15 -0.00216 0.00208 0.00036
O16 -0.00154 0.00187 0.00165
O17 -0.00064 -0.00232 0.00068
O18 0.00077 0.00133 -0.00301
O19 -0.01379 0.00141 -0.01810
O20 -0.00427 -0.00439 -0.00003
O21 -0.00751 0.00289 0.00291
O22 0.00103 -0.00120 -0.00294
O23 -0.00246 0.00858 -0.00792
O24 0.00206 0.00025 0.00141
O25 0.00264 -0.00081 0.00264
O26 -0.00042 0.00004 -0.00264
O27 0.00087 -0.00276 -0.00112
O28 -0.01049 0.00605 -0.01315
O29 -0.00165 -0.00362 0.00161
O30 0.00039 0.00136 -0.00197
O31 0.00042 0.00148 0.00008
O32 -0.00035 -0.00074 0.00113
O33 -0.00320 -0.00977 0.00377
O34 -0.00052 -0.00182 -0.00437
O35 -0.00073 -0.00219 0.00074
O36 0.00091 0.00045 0.00066
Mg1 -0.00253 -0.00004 0.00530
Mg2 0.00361 -0.00855 -0.01807
Mg3 -0.00189 -0.00394 0.00418
Mg4 0.00093 0.00076 0.00346
Mg5 0.00175 0.00477 -0.00417
Mg6 0.00088 0.00077 0.00205
Mg7 -0.00052 0.00337 0.00671
Mg8 0.00160 -0.00151 0.00471
Mg9 -0.00011 0.00277 0.00231
Ga1 -0.00142 -0.00363 0.00576
Ga2 0.00579 0.00097 -0.02644
Ga3 -0.00209 -0.00134 -0.00415
Ga4 0.00516 -0.00747 -0.00638
Ga5 0.00111 -0.00103 0.00462
Ga6 0.01173 0.00473 -0.00229

O6 moved by 0.01500 0.00000 0.00000
B1 0.00028 0.00959 0.00440
B2 -0.00058 0.00003 -0.00024
B3 0.24665 0.11098 0.00874
B4 0.00754 -0.00271 0.00349
B5 -0.00150 -0.00481 -0.00008
B6 -0.00093 0.00017 0.00076
B7 -0.00688 0.00114 -0.00016
B8 0.00053 0.00166 0.00013
B9 -0.00365 0.00350 -0.00155
B10 0.00151 -0.00033 0.00080
B11 -0.01639 -0.00172 0.00088
B12 -0.00850 -0.00396 -0.00120
O1 0.00155 0.00142 0.00078
O2 0.02131 0.02727 0.00126
O3 0.00297 -0.00316 -0.00013
O4 0.00084 -0.00099 0.00177
O5 0.00045 -0.00109 -0.00068
O6 -0.44661 -0.15513 -0.03062
O7 0.00940 0.00171 -0.01549
O8 0.00771 0.00331 0.00960
O9 -0.00049 0.00033 -0.00148
O10 -0.00066 -0.01510 0.00068
O11 -0.00649 -0.00402 -0.00187
O12 -0.00624 -0.00198 0.00376
O13 0.00207 0.00027 -0.00101
O14 0.10787 0.01702 -0.00581
O15 0.00180 0.00203 0.00063
O16 0.00053 0.00488 0.00110
O17 0.00067 -0.00103 -0.00040
O18 0.00673 0.00544 -0.00026
O19 -0.00021 0.00434 0.00393
O20 -0.00247 0.00047 -0.00436
O21 -0.00052 -0.00012 -0.00015
O22 0.02220 -0.00146 -0.00016
O23 -0.00193 0.00158 -0.00136
O24 0.00088 0.00139 0.00104
O25 -0.00014 0.00149 -0.00189
O26 0.00201 -0.00767 -0.00090
O27 0.00299 -0.00559 0.00770
O28 -0.00158 -0.00027 -0.00716
O29 -0.00150 -0.00190 -0.00003
O30 0.00801 0.00515 -0.00084
O31 0.00074 -0.00072 -0.00065
O32 -0.00101 -0.00290 0.00056
O33 -0.00221 0.00045 -0.00026
O34 -0.00270 0.04387 -0.00108
O35 0.00299 -0.00173 0.00280
O36 0.00721 -0.00161 -0.00098
Mg1 0.03226 -0.00755 0.01431
Mg2 0.00030 0.00095 -0.00282
Mg3 0.01510 -0.00651 -0.00725
Mg4 -0.00266 -0.01086 0.00208
Mg5 0.00025 -0.00169 -0.00051
Mg6 -0.01260 -0.00119 0.00719
Mg7 -0.01251 -0.00141 -0.00728
Mg8 -0.00525 0.01388 0.00775
Mg9 0.00384 -0.00131 0.00200
Ga1 0.02293 -0.00984 0.01192
Ga2 0.00022 0.00042 0.00116
Ga3 -0.00600 -0.00448 0.00266
Ga4 -0.00165 0.00240 0.00110
Ga5 0.00766 -0.00286 -0.00340
Ga6 0.00384 0.00055 -0.00290

O6 moved by -0.01500 0.00000 0.00000
B1 -0.00023 -0.00935 -0.00458
B2 0.00055 -0.00005 0.00074
B3 -0.22774 -0.09442 -0.00783
B4 -0.00775 0.00279 -0.00411
B5 0.00110 0.00497 0.00045
B6 0.00091 -0.00070 0.00027
B7 0.00713 -0.00157 0.00032
B8 -0.00058 -0.00171 -0.00070
B9 0.00385 -0.00372 0.00196
B10 -0.00178 0.00030 0.00031
B11 0.01645 0.00155 -0.00064
B12 0.00876 0.00466 0.00050
O1 0.00070 0.00071 -0.00208
O2 -0.02422 -0.02745 -0.00203
O3 -0.00080 0.00232 0.00096
O4 -0.00231 0.00325 -0.00010
O5 0.00053 -0.00106 -0.00069
O6 0.43003 0.13873 0.03109
O7 -0.00674 0.00225 0.01340
O8 -0.00892 -0.00608 -0.00791
O9 -0.00217 0.00205 0.00130
O10 0.00189 0.01302 -0.00171
O11 0.00383 0.00371 0.00147
O12 0.00906 0.00210 -0.00178
O13 0.00118 0.00048 0.00109
O14 -0.10693 -0.01685 0.00446
O15 0.00026 -0.00392 -0.00125
O16 -0.00268 -0.00269 0.00081
O17 -0.00020 -0.00075 -0.00083
O18 -0.00557 -0.00273 -0.00072
O19 -0.00022 -0.00202 -0.00309
O20 0.00148 -0.00334 0.00600
O21 -0.00119 0.00030 -0.00146
O22 -0.02076 -0.00079 -0.00122
O23 -0.00183 -0.00232 0.00031
O24 0.00201 -0.00078 0.00072
O25 0.00112 0.00028 -0.00007
O26 -0.00466 0.00829 0.00021
O27 -0.00054 0.00263 -0.00894
O28 -0.00010 0.00304 0.00894
O29 -0.00004 -0.00181 0.00061
O30 -0.00642 -0.00278 -0.00011
O31 -0.00004 0.00389 -0.00006
O32 -0.00046 0.00013 0.00101
O33 -0.00017 0.00044 -0.00123
O34 0.00306 -0.04589 0.00055
O35 -0.00510 -0.00039 -0.00150
O36 -0.00415 0.00111 0.00211
Mg1 -0.03522 0.00906 -0.01535
Mg2 -0.00075 -0.00159 0.00104
Mg3 -0.01572 0.00607 0.00541
Mg4 0.00329 0.01077 -0.00083
Mg5 0.00033 0.00136 -0.00082
Mg6 0.01225 0.00157 -0.00789
Mg7 0.01241 0.00199 0.00828
Mg8 0.00526 -0.01311 -0.00578
Mg9 -0.00356 0.00099 -0.00318
Ga1 -0.02407 0.00959 -0.00968
Ga2 -0.00103 -0.00213 -0.00023
Ga3 0.00414 0.00169 -0.00151
Ga4 0.00169 -0.00172 -0.00378
Ga5 -0.00721 0.00236 0.00561
Ga6 -0.00141 0.00324 0.00379

O6 moved by 0.00750 0.01299 0.00000
B1 0.00659 0.01425 0.00111
B2 -0.00038 0.00113 -0.00057
B3 0.21483 0.19497 0.00291
B4 -0.00197 0.00704 0.00515
B5 -0.00517 -0.00594 -0.00099
B6 -0.00032 -0.00063 0.00050
B7 0.00047 -0.01696 0.00068
B8 0.00214 -0.00186 -0.00062
B9 0.00283 -0.00172 -0.00136
B10 0.00087 -0.00076 0.00196
B11 -0.02300 0.00366 0.00070
B12 -0.00715 -0.00468 -0.00140
O1 0.00098 0.00069 -0.00010
O2 0.03609 0.03441 0.00269
O3 0.00115 -0.00328 0.00020
O4 -0.00121 0.00115 0.00072
O5 0.00062 -0.00189 -0.00101
O6 -0.35998 -0.36146 0.00485
O7 0.01063 -0.00226 -0.01626
O8 0.00729 0.00111 0.00920
O9 -0.00062 0.00022 -0.00125
O10 -0.01446 0.03362 0.00083
O11 -0.00849 -0.00220 0.00966
O12 -0.00170 0.00008 -0.01111
O13 0.00132 0.00020 -0.00008
O14 0.06802 -0.01105 -0.00235
O15 0.00328 0.00395 0.00234
O16 0.00099 0.00670 0.00049
O17 0.00044 -0.00039 -0.00073
O18 0.00660 0.00875 -0.00018
O19 0.00126 0.00349 0.00455
O20 0.00052 -0.00131 -0.00443
O21 -0.00048 0.00014 0.00038
O22 0.01667 -0.00481 0.00008
O23 -0.00006 0.00350 -0.00307
O24 0.00084 0.00357 0.00291
O25 -0.00004 0.00190 -0.00237
O26 -0.01362 0.00871 -0.00040
O27 -0.00585 -0.00389 -0.00490
O28 -0.00381 -0.00469 0.00163
O29 -0.00116 -0.00235 -0.00017
O30 0.00876 0.00838 -0.00082
O31 -0.00104 0.00290 -0.00078
O32 -0.00226 -0.00098 0.00125
O33 -0.00165 0.00094 -0.00201
O34 0.03844 0.09742 -0.00195
O35 -0.00031 -0.00156 0.00248
O36 0.00551 -0.00117 -0.00072
Mg1 0.00688 0.01568 -0.00045
Mg2 0.00175 0.00176 -0.00068
Mg3 0.00743 0.00195 -0.00936
Mg4 -0.00968 -0.01481 0.00402
Mg5 -0.00052 -0.00235 0.00024
Mg6 -0.00994 -0.00047 0.00444
Mg7 -0.00989 -0.00038 -0.00531
Mg8 0.00464 0.01029 0.00288
Mg9 0.00675 -0.00826 0.00620
Ga1 0.01060 0.00366 0.00965
Ga2 0.00074 -0.00114 0.00227
Ga3 -0.00487 -0.00607 0.00320
Ga4 -0.00005 0.00176 -0.00036
Ga5 0.01328 -0.01449 -0.01166
Ga6 0.00047 0.00581 -0.00273

O6 moved by -0.00750 -0.01299 0.00000
B1 -0.00654 -0.01399 -0.00114
B2 0.00033 -0.00116 0.00107
B3 -0.18734 -0.17740 -0.00157
B4 0.00183 -0.00690 -0.00577
B5 0.00475 0.00614 0.00130
B6 0.00030 0.00011 0.00052
B7 -0.00020 0.01677 -0.00054
B8 -0.00222 0.00189 0.00006
B9 -0.00264 0.00148 0.00177
B10 -0.00113 0.00072 -0.00086
B11 0.02321 -0.00424 -0.00046
B12 0.00738 0.00526 0.00073
O1 0.00127 0.00144 -0.00119
O2 -0.03988 -0.03499 -0.00357
O3 0.00101 0.00243 0.00061
O4 -0.00022 0.00104 0.00098
O5 0.00037 -0.00026 -0.00035
O6 0.33294 0.34849 -0.00830
O7 -0.00798 0.00637 0.01408
O8 -0.00841 -0.00374 -0.00741
O9 -0.00204 0.00217 0.00107
O10 0.01625 -0.03640 -0.00198
O11 0.00573 0.00184 -0.01002
O12 0.00441 -0.00005 0.01305
O13 0.00191 0.00053 0.00017
O14 -0.06994 0.00994 0.00111
O15 -0.00121 -0.00579 -0.00287
O16 -0.00316 -0.00443 0.00134
O17 0.00003 -0.00139 -0.00050
O18 -0.00548 -0.00619 -0.00082
O19 -0.00167 -0.00122 -0.00369
O20 -0.00152 -0.00163 0.00607
O21 -0.00123 0.00004 -0.00197
O22 -0.01503 0.00282 -0.00145
O23 -0.00368 -0.00422 0.00204
O24 0.00207 -0.00301 -0.00120
O25 0.00101 -0.00013 0.00043
O26 0.01102 -0.00836 -0.00030
O27 0.00835 0.00102 0.00361
O28 0.00206 0.00752 0.00031
O29 -0.00039 -0.00136 0.00075
O30 -0.00726 -0.00586 -0.00015
O31 0.00174 0.00028 0.00010
O32 0.00080 -0.00180 0.00029
O33 -0.00073 -0.00006 0.00053
O34 -0.03638 -0.09648 0.00133
O35 -0.00179 -0.00054 -0.00120
O36 -0.00246 0.00071 0.00188
Mg1 -0.00686 -0.01602 0.00176
Mg2 -0.00221 -0.00239 -0.00115
Mg3 -0.00806 -0.00346 0.00663
Mg4 0.01021 0.01478 -0.00266
Mg5 0.00110 0.00202 -0.00156
Mg6 0.00960 0.00092 -0.00522
Mg7 0.00979 0.00102 0.00642
Mg8 -0.00462 -0.00970 -0.00091
Mg9 -0.00636 0.00795 -0.00727
Ga1 -0.01175 -0.00602 -0.00540
Ga2 -0.00156 -0.00054 -0.00138
Ga3 0.00300 0.00323 -0.00208
Ga4 0.00011 -0.00112 -0.00235
Ga5 -0.01262 0.01394 0.01371
Ga6 0.00198 -0.00203 0.00358

O6 moved by 0.00558 0.00322 0.01354
B1 0.00854 0.00028 -0.00035
B2 -0.00083 -0.00164 -0.00177
B3 0.12115 0.07529 0.07931
B4 0.01315 0.00482 -0.00093
B5 -0.00103 -0.00262 -0.00005
B6 0.00052 -0.00023 -0.00109
B7 -0.00138 -0.00183 -0.00022
B8 0.00075 0.00073 -0.00054
B9 -0.00988 0.00730 0.00122
B10 0.00019 0.00138 -0.00173
B11 -0.00912 -0.00129 0.00276
B12 -0.00890 -0.00653 -0.00076
O1 0.00270 0.00192 0.00261
O2 0.01232 0.01597 -0.00743
O3 -0.00222 0.00110 0.00041
O4 0.00120 -0.00075 0.00149
O5 0.00025 -0.00026 0.00242
O6 -0.22273 -0.10151 -0.13920
O7 -0.00561 -0.00071 0.00404
O8 0.01199 0.00544 0.01052
O9 -0.00106 0.00266 0.00299
O10 -0.00205 0.00167 -0.00826
O11 -0.00702 0.00801 0.01350
O12 -0.00425 -0.01231 0.01705
O13 0.00047 -0.00058 0.00369
O14 0.04063 0.00037 -0.02594
O15 0.00181 0.00045 -0.00030
O16 0.00019 0.00490 0.00029
O17 -0.00004 -0.00130 0.00118
O18 0.00293 0.00343 -0.00176
O19 0.00099 0.00346 0.00192
O20 -0.00545 -0.00351 -0.00305
O21 -0.00013 0.00078 0.00235
O22 0.01055 -0.00106 -0.00411
O23 -0.00175 -0.00034 -0.00107
O24 0.00099 0.00241 0.00168
O25 0.00086 -0.00020 0.00154
O26 -0.00272 -0.00113 -0.00419
O27 0.01628 -0.01084 0.01582
O28 -0.01252 0.00309 0.01331
O29 -0.00181 -0.00228 0.00346
O30 0.00432 0.00409 -0.00211
O31 0.00108 -0.00143 -0.00098
O32 -0.00131 -0.00117 0.00086
O33 -0.00177 -0.00051 0.00250
O34 0.00811 0.03059 -0.02295
O35 0.00358 -0.00119 0.00152
O36 0.00460 -0.00028 -0.00011
Mg1 0.01986 -0.00378 0.02581
Mg2 -0.00255 0.00084 -0.00762
Mg3 0.00408 -0.01128 0.00150
Mg4 -0.00267 -0.00557 0.00417
Mg5 0.00036 -0.00037 -0.00406
Mg6 -0.00568 -0.00011 0.00505
Mg7 -0.00488 -0.00066 0.00086
Mg8 0.00387 0.00343 0.00755
Mg9 0.00267 0.00240 0.00499
Ga1 0.01231 0.00322 0.02683
Ga2 0.00091 -0.00036 -0.00407
Ga3 -0.00035 0.00023 -0.00486
Ga4 0.00335 -0.00266 -0.00918
Ga5 0.00342 -0.00870 0.00365
Ga6 -0.00133 -0.00131 -0.01015

O6 moved by -0.00558 -0.00322 -0.01354
B1 -0.00841 -0.00001 0.00029
B2 0.00078 0.00163 0.00229
B3 -0.11619 -0.07204 -0.08131
B4 -0.01357 -0.00482 0.00025
B5 0.00067 0.00281 0.00045
B6 -0.00056 -0.00033 0.00211
B7 0.00166 0.00158 0.00038
B8 -0.00082 -0.00074 -0.00005
B9 0.00987 -0.00742 -0.00070
B10 -0.00043 -0.00142 0.00284
B11 0.00923 0.00096 -0.00252
B12 0.00927 0.00729 0.00002
O1 -0.00044 0.00021 -0.00390
O2 -0.01517 -0.01574 0.00677
O3 0.00434 -0.00195 0.00038
O4 -0.00269 0.00298 0.00022
O5 0.00074 -0.00189 -0.00383
O6 0.22203 0.10141 0.14340
O7 0.00823 0.00471 -0.00629
O8 -0.01343 -0.00828 -0.00892
O9 -0.00160 -0.00029 -0.00319
O10 0.00346 -0.00384 0.00720
O11 0.00419 -0.00803 -0.01356
O12 0.00715 0.01280 -0.01551
O13 0.00278 0.00134 -0.00362
O14 -0.04341 -0.00102 0.02424
O15 0.00024 -0.00236 -0.00037
O16 -0.00236 -0.00274 0.00166
O17 0.00052 -0.00047 -0.00242
O18 -0.00187 -0.00087 0.00078
O19 -0.00140 -0.00115 -0.00116
O20 0.00456 0.00066 0.00479
O21 -0.00158 -0.00060 -0.00396
O22 -0.00896 -0.00105 0.00280
O23 -0.00204 -0.00042 0.00000
O24 0.00191 -0.00187 0.00007
O25 0.00009 0.00196 -0.00352
O26 0.00017 0.00157 0.00353
O27 -0.01330 0.00767 -0.01657
O28 0.01113 -0.00036 -0.01177
O29 0.00026 -0.00144 -0.00287
O30 -0.00272 -0.00168 0.00117
O31 -0.00034 0.00455 0.00024
O32 -0.00014 -0.00162 0.00073
O33 -0.00062 0.00139 -0.00399
O34 -0.00758 -0.03301 0.02200
O35 -0.00562 -0.00090 -0.00030
O36 -0.00158 -0.00019 0.00134
Mg1 -0.02205 0.00475 -0.02579
Mg2 0.00213 -0.00149 0.00588
Mg3 -0.00477 0.00958 -0.00474
Mg4 0.00335 0.00558 -0.00303
Mg5 0.00021 0.00004 0.00272
Mg6 0.00543 0.00056 -0.00598
Mg7 0.00488 0.00130 0.00038
Mg8 -0.00394 -0.00285 -0.00574
Mg9 -0.00242 -0.00274 -0.00630
Ga1 -0.01336 -0.00400 -0.02437
Ga2 -0.00170 -0.00132 0.00504
Ga3 -0.00151 -0.00300 0.00604
Ga4 -0.00336 0.00337 0.00651
Ga5 -0.00306 0.00820 -0.00123
Ga6 0.00373 0.00501 0.01100

O7 moved by 0.01500 0.00000 0.00000
B1 0.08959 0.00280 -0.01551
B2 -0.00853 0.00260 0.00042
B3 -0.00857 -0.00446 0.00058
B4 -0.00088 0.00067 0.00085
B5 0.00736 -0.00058 0.00000
B6 0.00163 -0.00296 -0.00070
B7 0.00103 0.00269 -0.00114
B8 0.00020 -0.00014 0.00096
B9 -0.01924 0.00134 0.00043
B10 0.00365 0.00699 -0.00274
B11 0.00335 -0.00711 -0.00458
B12 0.00007 -0.00061 -0.00094
O1 0.00596 0.00166 0.00004
O2 -0.00718 0.00008 -0.00189
O3 0.01046 -0.05821 -0.00533
O4 -0.00096 0.00107 0.00058
O5 0.00267 -0.00378 -0.00175
O6 0.00870 0.00731 -0.01292
O7 -0.22256 0.02085 0.05359
O8 -0.00112 -0.00116 0.00053
O9 0.00504 -0.00529 -0.01167
O10 0.00153 -0.00359 -0.00176
O11 0.01198 0.05823 -0.00207
O12 0.00135 0.00034 -0.00095
O13 -0.00079 0.00055 -0.00081
O14 0.00355 -0.00071 -0.00081
O15 0.00249 0.01074 0.00270
O16 -0.00090 0.00145 0.00084
O17 0.00097 0.00143 -0.00177
O18 0.00081 -0.00026 0.00023
O19 0.00053 0.00183 0.00085
O20 -0.00002 -0.00151 0.00020
O21 -0.00084 0.00208 0.00075
O22 0.00298 -0.00086 0.00898
O23 -0.00109 -0.01045 0.00205
O24 0.00176 0.00028 -0.00037
O25 -0.00589 0.00146 -0.00354
O26 -0.00323 0.00022 -0.00057
O27 0.03333 -0.00927 0.00252
O28 -0.00022 0.00026 -0.00147
O29 0.00033 -0.00180 0.01181
O30 0.00043 0.00294 0.00042
O31 0.00112 0.00130 0.00073
O32 -0.00140 -0.00137 -0.00018
O33 -0.00201 -0.00100 0.00002
O34 0.00194 0.00203 -0.00158
O35 0.03306 0.00721 0.00222
O36 0.00171 0.00043 0.00158
Mg1 0.00394 -0.00047 0.00181
Mg2 -0.00085 -0.00059 0.00031
Mg3 0.00006 0.00153 0.00223
Mg4 -0.00067 0.00006 0.00157
Mg5 -0.00122 -0.00035 0.00023
Mg6 -0.00164 0.00073 -0.00071
Mg7 -0.00854 0.00424 -0.00458
Mg8 -0.00161 0.00078 0.00177
Mg9 0.00080 -0.00101 0.00005
Ga1 0.04963 -0.01534 -0.02538
Ga2 -0.00225 0.00898 0.00412
Ga3 0.01029 -0.01207 0.00216
Ga4 0.00618 0.00040 0.00103
Ga5 -0.00024 -0.01050 0.00430
Ga6 -0.00807 -0.00210 -0.00776

O7 moved by -0.01500 0.00000 0.00000
B1 -0.08973 -0.00541 0.01538
B2 0.00848 -0.00268 0.00011
B3 0.00885 0.00438 -0.00051
B4 0.00053 -0.00065 -0.00152
B5 -0.00772 0.00086 0.00038
B6 -0.00166 0.00248 0.00172
B7 -0.00072 -0.00280 0.00128
B8 -0.00026 0.00015 -0.00153
B9 0.01928 -0.00131 0.00005
B10 -0.00389 -0.00706 0.00379
B11 -0.00321 0.00672 0.00488
B12 0.00021 0.00128 0.00024
O1 -0.00369 0.00050 -0.00130
O2 0.00433 0.00026 0.00102
O3 -0.00802 0.05775 0.00605
O4 -0.00052 0.00114 0.00112
O5 -0.00167 0.00165 0.00033
O6 -0.00744 -0.00486 0.01195
O7 0.22380 -0.01118 -0.05424
O8 -0.00007 -0.00156 0.00126
O9 -0.00774 0.00779 0.01167
O10 -0.00008 0.00111 0.00068
O11 -0.01489 -0.05788 0.00181
O12 0.00151 -0.00012 0.00279
O13 0.00403 0.00017 0.00086
O14 -0.00630 0.00024 -0.00042
O15 -0.00046 -0.01278 -0.00337
O16 -0.00127 0.00075 0.00108
O17 -0.00048 -0.00323 0.00054
O18 0.00026 0.00280 -0.00120
O19 -0.00095 0.00046 -0.00006
O20 -0.00090 -0.00136 0.00151
O21 -0.00087 -0.00192 -0.00237
O22 -0.00135 -0.00118 -0.01044
O23 -0.00266 0.00951 -0.00305
O24 0.00112 0.00028 0.00211
O25 0.00687 0.00032 0.00161
O26 0.00064 0.00021 -0.00009
O27 -0.02996 0.00623 -0.00359
O28 -0.00134 0.00254 0.00318
O29 -0.00193 -0.00182 -0.01111
O30 0.00116 -0.00052 -0.00138
O31 -0.00040 0.00173 -0.00144
O32 -0.00005 -0.00142 0.00175
O33 -0.00039 0.00188 -0.00149
O34 -0.00113 -0.00433 0.00099
O35 -0.03585 -0.00944 -0.00098
O36 0.00134 -0.00089 -0.00038
Mg1 -0.00409 0.00019 -0.00072
Mg2 0.00042 -0.00003 -0.00209
Mg3 -0.00051 -0.00192 -0.00394
Mg4 0.00133 -0.00006 -0.00034
Mg5 0.00180 0.00003 -0.00159
Mg6 0.00136 -0.00027 -0.00014
Mg7 0.00847 -0.00372 0.00574
Mg8 0.00149 -0.00018 0.00015
Mg9 -0.00055 0.00068 -0.00128
Ga1 -0.04784 0.01253 0.02447
Ga2 0.00142 -0.01044 -0.00312
Ga3 -0.01321 0.00824 0.00034
Ga4 -0.00621 0.00027 -0.00367
Ga5 0.00063 0.01017 -0.00206
Ga6 0.01061 0.00567 0.00862

O7 moved by 0.00750 0.01299 0.00000
B1 0.05047 0.30161 -0.00177
B2 -0.00204 0.00332 -0.00215
B3 -0.00531 -0.00033 0.00288
B4 0.00019 -0.00031 -0.00012
B5 0.00174 -0.01233 0.00067
B6 -0.00201 -0.00746 -0.00149
B7 0.00418 -0.00403 0.00158
B8 0.00001 -0.00008 0.00128
B9 -0.01000 -0.00856 0.00009
B10 0.01249 0.01156 0.00316
B11 -0.00917 0.00214 -0.00735
B12 -0.00101 0.00104 -0.00158
O1 0.00248 0.00017 -0.00067
O2 0.00028 0.00664 0.01612
O3 -0.04194 0.04400 0.00803
O4 -0.00057 0.00130 -0.00048
O5 -0.00190 -0.00107 0.00242
O6 0.00431 -0.00009 -0.00803
O7 -0.09478 -0.49706 -0.00078
O8 -0.00063 -0.00202 0.00200
O9 0.00102 -0.00545 -0.00395
O10 -0.00116 -0.00016 -0.00011
O11 0.05524 0.09522 -0.00504
O12 0.00075 0.00070 -0.00083
O13 0.00291 0.00220 0.00436
O14 0.00154 -0.00131 -0.00058
O15 0.01398 0.02836 0.00555
O16 -0.00021 0.00128 0.00236
O17 0.00259 0.00326 -0.00229
O18 -0.00160 0.00230 -0.00212
O19 0.00182 0.00956 -0.00036
O20 -0.00039 -0.00105 0.00047
O21 0.00170 0.00379 0.00264
O22 0.00297 -0.00719 0.00340
O23 -0.01183 0.01975 -0.00411
O24 0.00102 0.00070 0.00088
O25 -0.00900 0.00807 -0.01972
O26 -0.00377 0.00269 -0.00478
O27 0.01225 -0.00709 0.00000
O28 -0.00078 0.00075 0.00041
O29 -0.00010 -0.00949 0.00870
O30 0.00420 0.00291 0.00067
O31 0.00137 0.01112 -0.00030
O32 -0.00101 -0.00183 -0.00029
O33 -0.00539 0.00010 -0.00083
O34 0.00363 0.00171 -0.00421
O35 0.02161 0.00271 0.00181
O36 0.00235 -0.00052 0.00169
Mg1 0.00214 0.00162 0.00380
Mg2 -0.00098 -0.00435 0.00062
Mg3 0.00217 0.00202 -0.00144
Mg4 0.00005 -0.00395 -0.00013
Mg5 0.00001 -0.00022 -0.00035
Mg6 -0.00126 0.00079 -0.00040
Mg7 0.00436 0.00683 0.00294
Mg8 -0.00107 0.00095 0.00100
Mg9 -0.00023 -0.00169 0.00099
Ga1 0.01371 0.02175 -0.00239
Ga2 0.00859 -0.01675 -0.00645
Ga3 -0.00756 0.00605 0.00847
Ga4 0.00272 0.00325 -0.00409
Ga5 -0.00931 -0.02467 0.01076
Ga6 -0.01581 0.00679 -0.01051

O7 moved by -0.00750 -0.01299 0.00000
B1 -0.05218 -0.27036 0.00288
B2 0.00198 -0.00328 0.00261
B3 0.00572 0.00050 -0.00270
B4 -0.00051 0.00035 -0.00058
B5 -0.00235 0.01255 -0.00029
B6 0.00200 0.00687 0.00244
B7 -0.00380 0.00379 -0.00141
B8 -0.00006 0.00007 -0.00186
B9 0.01020 0.00819 0.00038
B10 -0.01275 -0.01173 -0.00193
B11 0.00918 -0.00254 0.00774
B12 0.00128 -0.00036 0.00087
O1 -0.00024 0.00194 -0.00060
O2 -0.00292 -0.00622 -0.01699
O3 0.04337 -0.04464 -0.00726
O4 -0.00091 0.00091 0.00218
O5 0.00286 -0.00110 -0.00375
O6 -0.00329 0.00218 0.00742
O7 0.10046 0.46911 -0.00471
O8 -0.00055 -0.00071 -0.00017
O9 -0.00361 0.00779 0.00374
O10 0.00258 -0.00224 -0.00095
O11 -0.05612 -0.09241 0.00461
O12 0.00212 -0.00050 0.00269
O13 0.00033 -0.00147 -0.00423
O14 -0.00434 0.00079 -0.00064
O15 -0.01206 -0.03092 -0.00628
O16 -0.00195 0.00093 -0.00043
O17 -0.00209 -0.00498 0.00105
O18 0.00264 0.00026 0.00110
O19 -0.00214 -0.00730 0.00114
O20 -0.00053 -0.00183 0.00124
O21 -0.00337 -0.00359 -0.00415
O22 -0.00125 0.00510 -0.00469
O23 0.00825 -0.02054 0.00305
O24 0.00187 -0.00012 0.00086
O25 0.01014 -0.00632 0.01800
O26 0.00113 -0.00221 0.00403
O27 -0.00988 0.00413 -0.00120
O28 -0.00080 0.00204 0.00133
O29 -0.00152 0.00569 -0.00823
O30 -0.00256 -0.00043 -0.00167
O31 -0.00072 -0.00783 -0.00039
O32 -0.00044 -0.00095 0.00185
O33 0.00301 0.00081 -0.00066
O34 -0.00276 -0.00411 0.00346
O35 -0.02403 -0.00470 -0.00061
O36 0.00071 0.00005 -0.00047
Mg1 -0.00231 -0.00182 -0.00270
Mg2 0.00054 0.00371 -0.00243
Mg3 -0.00261 -0.00244 -0.00033
Mg4 0.00061 0.00390 0.00136
Mg5 0.00059 -0.00012 -0.00101
Mg6 0.00098 -0.00030 -0.00046
Mg7 -0.00436 -0.00612 -0.00171
Mg8 0.00097 -0.00038 0.00090
Mg9 0.00046 0.00134 -0.00219
Ga1 -0.01462 -0.02186 0.00446
Ga2 -0.00933 0.01494 0.00733
Ga3 0.00386 -0.01020 -0.00545
Ga4 -0.00274 -0.00251 0.00138
Ga5 0.00976 0.02393 -0.00821
Ga6 0.01809 -0.00279 0.01126

O7 moved by 0.00558 0.00322 0.01354
B1 0.02169 0.08035 0.06579
B2 0.00586 -0.00344 0.00126
B3 0.00527 0.00559 0.00255
B4 -0.00008 -0.00018 -0.00205
B5 -0.00008 -0.00332 0.00231
B6 -0.00038 -0.00141 0.00005
B7 0.00183 -0.00169 0.00069
B8 0.00179 0.00080 -0.00196
B9 -0.00305 -0.00168 0.00025
B10 -0.00685 0.00721 -0.00074
B11 -0.01212 -0.00533 -0.00536
B12 -0.00209 -0.00046 -0.00394
O1 0.00005 0.00102 -0.00114
O2 0.00150 0.01281 0.01845
O3 -0.01060 0.00269 -0.01747
O4 -0.00132 -0.00025 0.00303
O5 -0.00011 0.00099 -0.00114
O6 -0.00943 -0.00587 0.00710
O7 -0.02976 -0.13907 -0.11820
O8 -0.00011 -0.00145 0.00458
O9 -0.00998 0.00624 0.00741
O10 -0.00115 0.00022 -0.00028
O11 0.01200 0.03331 -0.02105
O12 0.00151 -0.00059 0.00342
O13 0.00151 0.00151 0.00050
O14 -0.00233 -0.00094 -0.00086
O15 0.00446 0.00725 -0.00349
O16 0.00039 0.00154 0.00511
O17 -0.00030 -0.00063 -0.00084
O18 -0.00035 0.00098 -0.00089
O19 0.00076 0.00358 -0.00112
O20 -0.00012 -0.00129 0.00234
O21 -0.00029 0.00124 -0.00017
O22 0.01049 -0.00467 0.01385
O23 -0.00483 0.00498 -0.00596
O24 -0.00005 0.00074 0.00325
O25 0.00232 -0.00894 0.00891
O26 -0.00219 0.00057 -0.00196
O27 0.00626 -0.00412 -0.00478
O28 -0.00143 0.00216 0.00353
O29 0.01025 -0.00054 0.01952
O30 0.00564 0.00466 -0.00071
O31 0.00093 0.00377 -0.00164
O32 -0.00137 -0.00178 0.00369
O33 0.00222 -0.00233 -0.00184
O34 0.00140 -0.00269 -0.00240
O35 0.00639 0.00085 -0.00377
O36 0.00316 0.00096 0.00472
Mg1 0.00091 0.00414 -0.00425
Mg2 0.00018 0.00223 -0.00441
Mg3 0.00279 -0.00046 -0.00621
Mg4 0.00069 -0.00403 -0.00256
Mg5 -0.00028 0.00001 -0.00329
Mg6 -0.00178 0.00206 -0.00418
Mg7 -0.00268 0.00482 0.00499
Mg8 -0.00095 -0.00056 -0.00159
Mg9 -0.00089 -0.00073 -0.00319
Ga1 -0.00315 0.00991 0.02549
Ga2 0.00140 -0.00223 0.00365
Ga3 0.00551 0.00543 0.01651
Ga4 0.00136 -0.00451 -0.01091
Ga5 -0.00262 -0.00861 0.00850
Ga6 -0.00785 -0.00087 0.00294

O7 moved by -0.00558 -0.00322 -0.01354
B1 -0.02228 -0.08036 -0.06721
B2 -0.00587 0.00336 -0.00070
B3 -0.00498 -0.00563 -0.00249
B4 -0.00026 0.00021 0.00137
B5 -0.00031 0.00354 -0.00193
B6 0.00035 0.00089 0.00099
B7 -0.00152 0.00153 -0.00057
B8 -0.00184 -0.00080 0.00138
B9 0.00312 0.00147 0.00023
B10 0.00660 -0.00718 0.00191
B11 0.01239 0.00505 0.00568
B12 0.00236 0.00113 0.00325
O1 0.00220 0.00112 -0.00017
O2 -0.00433 -0.01284 -0.01976
O3 0.01294 -0.00411 0.01802
O4 -0.00016 0.00247 -0.00134
O5 0.00111 -0.00312 -0.00030
O6 0.01076 0.00825 -0.00792
O7 0.03217 0.14443 0.11781
O8 -0.00107 -0.00127 -0.00281
O9 0.00716 -0.00379 -0.00747
O10 0.00261 -0.00268 -0.00076
O11 -0.01476 -0.03356 0.02041
O12 0.00136 0.00080 -0.00157
O13 0.00173 -0.00075 -0.00047
O14 -0.00045 0.00047 -0.00033
O15 -0.00242 -0.00924 0.00289
O16 -0.00255 0.00064 -0.00320
O17 0.00078 -0.00115 -0.00041
O18 0.00142 0.00158 -0.00007
O19 -0.00117 -0.00128 0.00191
O20 -0.00081 -0.00158 -0.00063
O21 -0.00142 -0.00106 -0.00146
O22 -0.00917 0.00270 -0.01568
O23 0.00108 -0.00578 0.00496
O24 0.00294 -0.00018 -0.00152
O25 -0.00134 0.01052 -0.01072
O26 -0.00039 -0.00011 0.00131
O27 -0.00359 0.00117 0.00361
O28 -0.00014 0.00064 -0.00182
O29 -0.01142 -0.00309 -0.01832
O30 -0.00410 -0.00228 -0.00021
O31 -0.00022 -0.00065 0.00095
O32 -0.00010 -0.00101 -0.00211
O33 -0.00459 0.00318 0.00033
O34 -0.00058 0.00037 0.00180
O35 -0.00848 -0.00290 0.00505
O36 -0.00013 -0.00143 -0.00353
Mg1 -0.00111 -0.00445 0.00539
Mg2 -0.00062 -0.00285 0.00265
Mg3 -0.00328 0.00005 0.00451
Mg4 -0.00004 0.00407 0.00379
Mg5 0.00085 -0.00033 0.00197
Mg6 0.00154 -0.00163 0.00335
Mg7 0.00265 -0.00422 -0.00393
Mg8 0.00086 0.00115 0.00349
Mg9 0.00114 0.00041 0.00196
Ga1 0.00290 -0.01023 -0.02357
Ga2 -0.00222 0.00067 -0.00257
Ga3 -0.00733 -0.00824 -0.01535
Ga4 -0.00131 0.00514 0.00822
Ga5 0.00302 0.00818 -0.00634
Ga6 0.01026 0.00456 -0.00194

O8 moved by 0.01500 0.00000 0.00000
B1 -0.00029 -0.00008 -0.00073
B2 -0.00158 0.00635 0.00546
B3 -0.00827 -0.00459 -0.00049
B4 -0.01598 -0.00095 0.00027
B5 0.00111 -0.00012 -0.00003
B6 -0.00237 0.00368 -0.00116
B7 0.00034 0.00215 0.00035
B8 -0.00987 0.00148 -0.00029
B9 -0.00103 0.00068 0.00042
B10 -0.00113 -0.00521 0.00000
B11 0.00882 -0.00517 0.00327
B12 0.26404 0.13024 0.01673
O1 -0.00311 -0.00177 -0.00381
O2 -0.00902 -0.00262 0.00483
O3 0.00198 -0.00091 -0.00044
O4 -0.00079 -0.01120 0.00062
O5 0.00524 -0.00052 -0.00911
O6 0.00893 0.00543 0.00932
O7 0.00079 0.00226 -0.00043
O8 -0.46565 -0.16711 -0.04735
O9 0.00076 -0.00063 -0.00055
O10 0.00259 -0.00361 0.00057
O11 -0.00099 0.00025 0.00148
O12 0.02294 0.02556 0.00123
O13 0.00561 -0.00146 0.00309
O14 0.00422 -0.00140 -0.00219
O15 0.00000 -0.00090 0.00028
O16 -0.00326 0.04998 -0.00196
O17 0.00026 -0.00333 -0.00067
O18 0.00036 -0.00047 -0.00055
O19 -0.00094 0.00133 0.00030
O20 0.00642 0.00164 0.00079
O21 0.00014 -0.00258 0.00581
O22 -0.00021 -0.00214 -0.01261
O23 -0.00221 -0.00018 -0.00059
O24 0.00755 -0.00930 0.00052
O25 0.00086 0.00264 -0.00146
O26 -0.00139 0.00124 -0.00010
O27 0.00200 -0.00176 0.00050
O28 0.02151 -0.00080 -0.00154
O29 -0.00132 0.00192 0.00499
O30 -0.00038 0.00295 -0.00511
O31 0.00080 0.00129 0.00003
O32 0.00715 0.00376 0.00026
O33 -0.00115 0.00313 -0.00009
O34 0.00156 0.00263 -0.00028
O35 -0.00043 -0.00129 -0.00020
O36 0.10627 0.01543 0.00708
Mg1 0.01585 -0.00812 -0.00579
Mg2 0.01463 -0.00513 0.00532
Mg3 0.05028 -0.01856 0.02267
Mg4 0.00533 -0.00051 0.00359
Mg5 0.00543 -0.00068 -0.00302
Mg6 -0.00553 0.01270 0.00619
Mg7 -0.00125 0.00165 0.00197
Mg8 -0.01087 -0.00084 0.00796
Mg9 -0.00383 -0.01068 0.00161
Ga1 -0.00005 0.00208 -0.00332
Ga2 -0.00493 -0.00291 0.00118
Ga3 -0.00044 -0.00007 0.00043
Ga4 -0.02055 -0.00282 -0.01357
Ga5 0.00010 -0.00245 0.00128
Ga6 0.00492 0.00037 -0.00300

O8 moved by -0.01500 0.00000 0.00000
B1 0.00040 0.00030 0.00062
B2 0.00165 -0.00635 -0.00489
B3 0.00858 0.00453 0.00057
B4 0.01567 0.00080 -0.00096
B5 -0.00145 0.00032 0.00042
B6 0.00220 -0.00422 0.00221
B7 -0.00001 -0.00227 -0.00019
B8 0.00989 -0.00127 -0.00029
B9 0.00107 -0.00086 0.00004
B10 0.00091 0.00522 0.00110
B11 -0.00881 0.00468 -0.00301
B12 -0.28445 -0.14880 -0.01959
O1 0.00530 0.00395 0.00261
O2 0.00617 0.00307 -0.00581
O3 0.00015 0.00006 0.00124
O4 -0.00054 0.01307 0.00108
O5 -0.00428 -0.00160 0.00765
O6 -0.00770 -0.00309 -0.00994
O7 0.00184 0.00175 -0.00180
O8 0.48297 0.18646 0.04876
O9 -0.00346 0.00299 0.00033
O10 -0.00115 0.00111 -0.00161
O11 -0.00170 -0.00047 -0.00181
O12 -0.01995 -0.02484 0.00060
O13 -0.00233 0.00227 -0.00311
O14 -0.00698 0.00094 0.00102
O15 0.00205 -0.00101 -0.00093
O16 0.00168 -0.04790 0.00387
O17 0.00025 0.00155 -0.00056
O18 0.00071 0.00300 -0.00045
O19 0.00052 0.00096 0.00051
O20 -0.00733 -0.00445 0.00092
O21 -0.00170 0.00275 -0.00735
O22 0.00201 0.00006 0.01114
O23 -0.00159 -0.00059 -0.00047
O24 -0.00464 0.00973 0.00122
O25 0.00008 -0.00092 -0.00049
O26 -0.00121 -0.00081 -0.00060
O27 0.00071 -0.00121 -0.00163
O28 -0.02296 0.00371 0.00329
O29 -0.00019 -0.00568 -0.00446
O30 0.00204 -0.00049 0.00419
O31 -0.00007 0.00188 -0.00075
O32 -0.00870 -0.00673 0.00134
O33 -0.00124 -0.00225 -0.00141
O34 -0.00075 -0.00492 -0.00033
O35 -0.00163 -0.00079 0.00144
O36 -0.10675 -0.01654 -0.00612
Mg1 -0.01579 0.00792 0.00702
Mg2 -0.01493 0.00459 -0.00723
Mg3 -0.04660 0.01569 -0.02163
Mg4 -0.00468 0.00045 -0.00238
Mg5 -0.00486 0.00032 0.00169
Mg6 0.00511 -0.01235 -0.00710
Mg7 0.00121 -0.00099 -0.00078
Mg8 0.01079 0.00149 -0.00619
Mg9 0.00407 0.01039 -0.00284
Ga1 -0.00076 -0.00205 0.00534
Ga2 0.00415 0.00122 -0.00023
Ga3 -0.00140 -0.00268 0.00073
Ga4 0.02070 0.00363 0.01114
Ga5 0.00026 0.00193 0.00101
Ga6 -0.00256 0.00332 0.00384

O8 moved by 0.00750 0.01299 0.00000
B1 -0.00024 0.00064 -0.00120
B2 0.00343 0.00942 0.00301
B3 -0.00692 -0.00559 -0.00092
B4 -0.02076 0.00232 0.00063
B5 0.00046 -0.00058 0.00089
B6 0.00185 0.00046 -0.00022
B7 0.00164 -0.00115 -0.00039
B8 -0.00045 -0.01442 0.00031
B9 -0.00051 0.00009 0.00024
B10 -0.00388 -0.00563 -0.00100
B11 0.00060 0.00738 0.00493
B12 0.23888 0.22640 0.01484
O1 -0.00433 -0.00148 0.00484
O2 -0.00560 -0.00223 -0.00840
O3 0.00181 -0.00088 -0.00001
O4 -0.01290 0.03255 0.00012
O5 0.00512 -0.00306 -0.00909
O6 0.00881 0.00333 0.00935
O7 0.00122 0.00138 -0.00076
O8 -0.37436 -0.39332 -0.01589
O9 -0.00103 -0.00042 -0.00033
O10 0.00082 -0.00182 -0.00043
O11 -0.00122 -0.00014 0.00081
O12 0.03545 0.03246 0.00145
O13 0.00328 -0.00118 0.00243
O14 0.00236 -0.00079 -0.00176
O15 0.00056 -0.00058 -0.00106
O16 0.04249 0.10202 -0.00435
O17 -0.00082 -0.00076 -0.00103
O18 -0.00099 0.00179 0.00012
O19 -0.00058 0.00100 0.00036
O20 0.00667 0.00474 0.00083
O21 -0.00413 -0.00226 -0.00247
O22 -0.00392 -0.00853 0.00174
O23 -0.00225 0.00035 -0.00125
O24 -0.00879 0.00661 0.00085
O25 0.00212 0.00415 -0.00303
O26 -0.00103 0.00325 0.00170
O27 0.00205 -0.00156 0.00089
O28 0.01511 -0.00265 -0.00070
O29 0.00024 0.00041 0.00492
O30 0.00140 0.00031 -0.00617
O31 0.00055 0.00181 -0.00014
O32 0.00635 0.00563 0.00029
O33 -0.00016 0.00402 0.00101
O34 0.00200 0.00432 -0.00117
O35 -0.00116 -0.00114 0.00076
O36 0.06464 -0.01010 0.00346
Mg1 0.00767 0.00382 -0.00406
Mg2 0.00723 0.00710 0.00305
Mg3 0.00338 0.01532 -0.00148
Mg4 0.00852 -0.00787 0.00864
Mg5 0.00847 -0.00778 -0.00851
Mg6 0.00608 0.00733 0.00113
Mg7 0.00003 0.00075 0.00042
Mg8 -0.00809 0.00036 0.00556
Mg9 -0.01110 -0.01463 0.00412
Ga1 0.00197 0.00364 -0.00057
Ga2 -0.00345 -0.00368 0.00147
Ga3 -0.00011 -0.00145 0.00129
Ga4 -0.01509 -0.00073 -0.00881
Ga5 -0.00111 -0.00310 0.00178
Ga6 0.00168 0.00432 -0.00299

O8 moved by -0.00750 -0.01299 0.00000
B1 0.00037 -0.00041 0.00108
B2 -0.00335 -0.00944 -0.00257
B3 0.00724 0.00564 0.00099
B4 0.02035 -0.00212 -0.00131
B5 -0.00081 0.00079 -0.00051
B6 -0.00199 -0.00096 0.00128
B7 -0.00128 0.00096 0.00054
B8 0.00049 0.01446 -0.00088
B9 0.00054 -0.00029 0.00023
B10 0.00368 0.00561 0.00216
B11 -0.00065 -0.00795 -0.00473
B12 -0.27021 -0.24638 -0.01839
O1 0.00661 0.00371 -0.00600
O2 0.00286 0.00275 0.00743
O3 0.00031 0.00003 0.00081
O4 0.01119 -0.03010 0.00158
O5 -0.00418 0.00086 0.00771
O6 -0.00764 -0.00109 -0.01005
O7 0.00140 0.00264 -0.00148
O8 0.40630 0.40984 0.02101
O9 -0.00168 0.00281 0.00014
O10 0.00059 -0.00062 -0.00066
O11 -0.00148 -0.00010 -0.00113
O12 -0.03190 -0.03155 0.00040
O13 0.00000 0.00195 -0.00240
O14 -0.00511 0.00029 0.00058
O15 0.00150 -0.00133 0.00041
O16 -0.04612 -0.10329 0.00632
O17 0.00132 -0.00103 -0.00022
O18 0.00205 0.00076 -0.00109
O19 0.00017 0.00129 0.00045
O20 -0.00750 -0.00769 0.00089
O21 0.00257 0.00238 0.00100
O22 0.00577 0.00640 -0.00343
O23 -0.00155 -0.00114 0.00019
O24 0.01163 -0.00591 0.00088
O25 -0.00119 -0.00239 0.00104
O26 -0.00159 -0.00278 -0.00235
O27 0.00066 -0.00140 -0.00202
O28 -0.01670 0.00534 0.00243
O29 -0.00179 -0.00410 -0.00439
O30 0.00025 0.00221 0.00530
O31 0.00019 0.00136 -0.00057
O32 -0.00790 -0.00843 0.00128
O33 -0.00222 -0.00318 -0.00257
O34 -0.00118 -0.00669 0.00064
O35 -0.00090 -0.00093 0.00048
O36 -0.06229 0.01015 -0.00225
Mg1 -0.00758 -0.00255 0.00662
Mg2 -0.00746 -0.00626 -0.00626
Mg3 -0.00417 -0.01551 -0.00045
Mg4 -0.00803 0.00783 -0.00756
Mg5 -0.00808 0.00744 0.00731
Mg6 -0.00650 -0.00684 -0.00202
Mg7 -0.00007 -0.00007 0.00077
Mg8 0.00803 0.00023 -0.00371
Mg9 0.01149 0.01433 -0.00546
Ga1 -0.00279 -0.00362 0.00264
Ga2 0.00267 0.00204 -0.00052
Ga3 -0.00171 -0.00133 -0.00011
Ga4 0.01520 0.00143 0.00620
Ga5 0.00148 0.00257 0.00048
Ga6 0.00065 -0.00064 0.00383

O8 moved by 0.00558 0.00322 0.01354
B1 -0.00038 -0.00223 -0.00225
B2 0.00913 0.00200 -0.00025
B3 -0.00844 -0.00675 0.00006
B4 -0.00977 0.00142 0.00201
B5 0.00061 0.00255 -0.00220
B6 -0.00793 0.00603 0.00057
B7 0.00042 0.00054 0.00000
B8 -0.00295 -0.00315 -0.00010
B9 -0.00039 -0.00013 -0.00134
B10 -0.00080 -0.00322 -0.00025
B11 0.01189 0.01013 -0.00072
B12 0.14051 0.09708 0.08508
O1 -0.00463 0.00545 0.01118
O2 -0.00467 -0.01148 0.01531
O3 0.00075 0.00105 0.00308
O4 -0.00361 0.00557 -0.00559
O5 -0.00350 -0.00377 0.00205
O6 0.01273 0.00691 0.01001
O7 0.00083 0.00324 0.00268
O8 -0.25655 -0.13702 -0.15180
O9 -0.00394 0.00202 -0.00039
O10 0.00284 -0.00300 -0.00005
O11 -0.00010 0.00054 0.00310
O12 0.01610 0.01475 -0.00517
O13 0.00557 -0.00019 0.00127
O14 0.00159 -0.00032 -0.00213
O15 0.00055 -0.00185 0.00278
O16 0.00992 0.04010 -0.02483
O17 0.00070 -0.00409 -0.00057
O18 -0.00001 0.00173 -0.00078
O19 -0.00112 -0.00022 0.00345
O20 0.00313 0.00063 -0.00038
O21 0.00912 -0.00632 0.01185
O22 -0.01513 -0.00104 0.01752
O23 -0.00157 -0.00211 0.00241
O24 0.00034 -0.00049 -0.00266
O25 0.00087 0.00094 -0.00040
O26 -0.00112 0.00227 0.00060
O27 0.00285 -0.00083 0.00280
O28 0.00912 -0.00056 -0.00344
O29 0.00028 0.00065 0.00255
O30 -0.00351 -0.00235 -0.00447
O31 0.00015 0.00157 0.00147
O32 0.00330 0.00225 -0.00072
O33 -0.00099 0.00188 -0.00006
O34 0.00141 0.00257 -0.00093
O35 -0.00181 -0.00124 0.00405
O36 0.05122 0.00164 -0.01858
Mg1 0.00528 -0.00322 0.01285
Mg2 0.00716 0.00104 0.01493
Mg3 0.03445 -0.01122 0.03125
Mg4 0.00426 0.00163 0.00706
Mg5 0.00284 -0.00584 -0.00068
Mg6 0.00423 0.00374 0.00760
Mg7 0.00242 -0.00169 -0.00431
Mg8 -0.00508 0.00005 0.00772
Mg9 -0.00371 -0.00671 0.00334
Ga1 -0.00448 0.00196 -0.00911
Ga2 -0.00049 0.00028 -0.00464
Ga3 0.00060 -0.00074 -0.00436
Ga4 -0.00914 -0.00127 -0.00340
Ga5 0.00008 -0.00055 -0.00320
Ga6 -0.00147 -0.00066 -0.01089

O8 moved by -0.00558 -0.00322 -0.01354
B1 0.00049 0.00243 0.00210
B2 -0.00918 -0.00205 0.00070
B3 0.00864 0.00664 0.00006
B4 0.00943 -0.00142 -0.00269
B5 -0.00097 -0.00234 0.00257
B6 0.00795 -0.00660 0.00041
B7 -0.00008 -0.00070 0.00017
B8 0.00294 0.00321 -0.00049
B9 0.00044 -0.00003 0.00181
B10 0.00054 0.00319 0.00132
B11 -0.01169 -0.01047 0.00099
B12 -0.14657 -0.10111 -0.08347
O1 0.00699 -0.00343 -0.01264
O2 0.00183 0.01157 -0.01583
O3 0.00137 -0.00188 -0.00226
O4 0.00218 -0.00362 0.00726
O5 0.00448 0.00163 -0.00341
O6 -0.01130 -0.00449 -0.01055
O7 0.00179 0.00079 -0.00487
O8 0.25882 0.13803 0.14756
O9 0.00128 0.00036 0.00023
O10 -0.00138 0.00051 -0.00105
O11 -0.00260 -0.00077 -0.00343
O12 -0.01320 -0.01441 0.00690
O13 -0.00234 0.00093 -0.00117
O14 -0.00432 -0.00016 0.00089
O15 0.00150 -0.00005 -0.00342
O16 -0.01177 -0.03777 0.02721
O17 -0.00023 0.00235 -0.00064
O18 0.00107 0.00082 -0.00024
O19 0.00071 0.00251 -0.00265
O20 -0.00406 -0.00348 0.00208
O21 -0.01098 0.00664 -0.01369
O22 0.01647 -0.00101 -0.01864
O23 -0.00221 0.00132 -0.00343
O24 0.00249 0.00109 0.00438
O25 0.00009 0.00082 -0.00154
O26 -0.00147 -0.00178 -0.00130
O27 -0.00015 -0.00215 -0.00391
O28 -0.01067 0.00334 0.00512
O29 -0.00184 -0.00436 -0.00192
O30 0.00507 0.00475 0.00348
O31 0.00058 0.00158 -0.00217
O32 -0.00475 -0.00505 0.00228
O33 -0.00139 -0.00099 -0.00140
O34 -0.00057 -0.00485 0.00028
O35 -0.00026 -0.00085 -0.00280
O36 -0.04832 -0.00199 0.02036
Mg1 -0.00511 0.00483 -0.00988
Mg2 -0.00744 -0.00122 -0.01701
Mg3 -0.03250 0.00944 -0.03204
Mg4 -0.00360 -0.00165 -0.00572
Mg5 -0.00224 0.00550 -0.00074
Mg6 -0.00457 -0.00326 -0.00835
Mg7 -0.00243 0.00232 0.00547
Mg8 0.00495 0.00056 -0.00574
Mg9 0.00392 0.00634 -0.00446
Ga1 0.00359 -0.00191 0.01106
Ga2 -0.00031 -0.00198 0.00553
Ga3 -0.00244 -0.00204 0.00547
Ga4 0.00911 0.00196 0.00061
Ga5 0.00029 0.00002 0.00550
Ga6 0.00387 0.00441 0.01176

O9 moved by 0.01500 0.00000 0.00000
B1 0.00005 -0.00709 0.00503
B2 0.22868 -0.09078 0.01726
B3 -0.00097 -0.00052 -0.00102
B4 0.00100 -0.00391 0.00187
B5 -0.00144 0.00632 -0.00038
B6 -0.01181 -0.00389 0.00052
B7 0.00190 -0.00017 -0.00061
B8 0.01409 0.00523 -0.00273
B9 -0.00517 -0.00576 -0.00186
B10 -0.01082 0.00853 0.00104
B11 0.00039 -0.00010 0.00016
B12 -0.00651 0.00088 0.00198
O1 0.11095 -0.00626 0.01248
O2 -0.00157 -0.00047 -0.00137
O3 -0.00496 0.00435 -0.00227
O4 -0.00291 -0.00187 0.00120
O5 0.00605 -0.05554 -0.00007
O6 0.00144 0.00149 -0.00050
O7 0.00766 0.00095 -0.01301
O8 0.00152 -0.00220 -0.00264
O9 -0.46263 0.12941 -0.05895
O10 -0.00035 -0.00084 0.00121
O11 0.00046 0.00196 -0.00091
O12 0.00091 -0.00054 -0.00072
O13 0.01235 0.01697 -0.00283
O14 -0.00084 0.00000 0.00099
O15 0.00149 -0.00273 -0.00083
O16 0.00205 0.00177 -0.00099
O17 0.00223 0.01251 -0.00124
O18 -0.00039 0.00135 -0.00046
O19 0.00019 -0.00380 0.00540
O20 0.00014 0.00037 0.00104
O21 0.00688 -0.00386 -0.00148
O22 0.00054 -0.00129 -0.00072
O23 -0.00183 -0.00398 0.00100
O24 -0.00361 0.00352 -0.00536
O25 0.01485 -0.02001 -0.00029
O26 -0.00152 -0.00010 0.00130
O27 0.00692 0.00034 0.00274
O28 -0.00455 0.00774 0.00479
O29 0.03180 -0.00573 -0.00686
O30 0.00138 0.00167 0.00094
O31 0.00121 0.00530 -0.00087
O32 0.00068 -0.01012 0.01906
O33 0.00594 -0.00506 -0.00187
O34 0.00105 -0.00107 0.00003
O35 0.00323 0.00430 0.00968
O36 0.00529 0.00041 0.00214
Mg1 -0.00011 0.00110 0.00103
Mg2 -0.00450 0.00907 0.00268
Mg3 0.00225 0.00046 0.00119
Mg4 0.00005 -0.00039 0.00089
Mg5 -0.00440 -0.01182 0.00651
Mg6 -0.00017 -0.00028 -0.00121
Mg7 0.00232 0.00135 -0.00313
Mg8 -0.00062 -0.00176 -0.00267
Mg9 -0.00356 0.00111 -0.00251
Ga1 -0.00498 0.00302 0.00121
Ga2 0.01251 0.00342 -0.00335
Ga3 0.02570 0.00094 0.00602
Ga4 0.04997 0.01313 0.02159
Ga5 -0.00050 -0.00190 -0.00007
Ga6 -0.02541 0.00484 -0.00918

O9 moved by -0.01500 0.00000 0.00000
B1 0.00015 0.00734 -0.00505
B2 -0.25063 0.10735 -0.01821
B3 0.00127 0.00051 0.00112
B4 -0.00137 0.00396 -0.00259
B5 0.00113 -0.00618 0.00076
B6 0.01184 0.00312 0.00050
B7 -0.00157 0.00002 0.00076
B8 -0.01402 -0.00527 0.00230
B9 0.00502 0.00556 0.00240
B10 0.01070 -0.00829 0.00006
B11 -0.00025 -0.00027 0.00007
B12 0.00680 -0.00023 -0.00275
O1 -0.11217 0.00865 -0.01404
O2 -0.00125 0.00081 0.00057
O3 0.00699 -0.00530 0.00317
O4 0.00142 0.00408 0.00048
O5 -0.00464 0.05373 -0.00139
O6 -0.00024 0.00082 -0.00026
O7 -0.00512 0.00299 0.01075
O8 -0.00270 -0.00051 0.00448
O9 0.47921 -0.14635 0.05661
O10 0.00180 -0.00163 -0.00230
O11 -0.00321 -0.00220 0.00053
O12 0.00196 0.00076 0.00258
O13 -0.00902 -0.01586 0.00287
O14 -0.00192 -0.00049 -0.00220
O15 0.00053 0.00087 0.00021
O16 -0.00421 0.00041 0.00298
O17 -0.00162 -0.01399 -0.00002
O18 0.00145 0.00120 -0.00054
O19 -0.00058 0.00616 -0.00467
O20 -0.00104 -0.00324 0.00068
O21 -0.00865 0.00420 -0.00009
O22 0.00108 -0.00083 -0.00062
O23 -0.00197 0.00322 -0.00206
O24 0.00658 -0.00293 0.00697
O25 -0.01400 0.02146 -0.00174
O26 -0.00107 0.00055 -0.00196
O27 -0.00418 -0.00340 -0.00400
O28 0.00296 -0.00499 -0.00307
O29 -0.03268 0.00177 0.00734
O30 0.00020 0.00076 -0.00187
O31 -0.00044 -0.00213 0.00016
O32 -0.00222 0.00718 -0.01723
O33 -0.00834 0.00587 0.00038
O34 -0.00023 -0.00124 -0.00065
O35 -0.00502 -0.00634 -0.00834
O36 -0.00228 -0.00087 -0.00094
Mg1 -0.00004 -0.00138 0.00008
Mg2 0.00409 -0.00976 -0.00447
Mg3 -0.00272 -0.00083 -0.00292
Mg4 0.00058 0.00038 0.00035
Mg5 0.00488 0.01162 -0.00791
Mg6 -0.00010 0.00073 0.00035
Mg7 -0.00237 -0.00066 0.00429
Mg8 0.00052 0.00234 0.00456
Mg9 0.00381 -0.00144 0.00128
Ga1 0.00416 -0.00304 0.00080
Ga2 -0.01337 -0.00509 0.00435
Ga3 -0.02740 -0.00395 -0.00501
Ga4 -0.04531 -0.00985 -0.02048
Ga5 0.00087 0.00136 0.00236
Ga6 0.02794 -0.00128 0.01027

O9 moved by 0.00750 0.01299 0.00000
B1 -0.00520 0.00637 0.00281
B2 0.03903 0.08327 0.01557
B3 -0.00006 -0.00032 -0.00106
B4 -0.00054 -0.00961 -0.00112
B5 0.00292 -0.00040 0.00142
B6 -0.01156 -0.01608 0.00055
B7 0.00092 -0.00068 0.00072
B8 0.00719 -0.00019 0.00439
B9 -0.00918 -0.00701 0.00025
B10 0.00712 0.00783 0.00091
B11 0.00049 0.00015 -0.00120
B12 -0.00202 0.00210 0.00059
O1 0.05301 -0.01996 0.00453
O2 -0.00159 -0.00002 -0.00029
O3 0.00321 0.00133 -0.01165
O4 -0.00236 0.00139 -0.00017
O5 -0.04342 0.04176 -0.00444
O6 0.00028 0.00078 0.00141
O7 -0.00114 -0.00184 0.00088
O8 -0.00110 -0.00250 0.00072
O9 -0.12013 -0.20930 -0.06395
O10 0.00034 -0.00139 0.00004
O11 0.00029 -0.00072 -0.00063
O12 -0.00078 0.00301 0.00204
O13 0.02467 0.02460 -0.00314
O14 -0.00060 -0.00017 0.00154
O15 -0.00030 0.00121 0.00139
O16 0.00031 0.00070 0.00038
O17 0.01015 0.03195 -0.00181
O18 0.00011 0.00175 -0.00144
O19 -0.00168 -0.00080 0.00063
O20 0.00212 0.00237 0.00107
O21 0.00145 0.00110 -0.00123
O22 0.00061 -0.00168 0.00017
O23 -0.00341 0.00111 -0.00192
O24 0.00237 0.00159 -0.00842
O25 -0.01286 0.00703 -0.00303
O26 -0.00129 0.00070 -0.00021
O27 0.00589 -0.00131 0.00037
O28 -0.00200 0.01092 0.01284
O29 0.00860 -0.00686 -0.00257
O30 0.00088 0.00153 0.00091
O31 0.00256 0.00668 -0.00098
O32 -0.00315 -0.00658 0.00279
O33 -0.00258 0.00196 -0.00115
O34 0.00055 -0.00063 0.00033
O35 0.01157 0.00417 0.01376
O36 0.00399 -0.00076 0.00178
Mg1 0.00094 0.00006 -0.00001
Mg2 0.00496 -0.00373 -0.00209
Mg3 0.00223 0.00302 -0.00229
Mg4 -0.00077 -0.00110 0.00084
Mg5 -0.00710 -0.00505 0.00430
Mg6 -0.00137 -0.00081 -0.00116
Mg7 0.00181 0.00392 -0.00082
Mg8 -0.00147 0.00142 -0.00223
Mg9 -0.00048 -0.00090 -0.00151
Ga1 -0.00098 -0.00109 -0.00080
Ga2 -0.00284 -0.01276 0.00977
Ga3 0.01275 0.01970 0.01075
Ga4 0.03686 0.03633 0.02422
Ga5 -0.00080 -0.00279 -0.00028
Ga6 -0.00737 0.00521 -0.00311

O9 moved by -0.00750 -0.01299 0.00000
B1 0.00536 -0.00619 -0.00292
B2 -0.03710 -0.08488 -0.01494
B3 0.00036 0.00029 0.00114
B4 0.00024 0.00959 0.00045
B5 -0.00330 0.00066 -0.00104
B6 0.01134 0.01565 0.00047
B7 -0.00058 0.00052 -0.00057
B8 -0.00721 0.00018 -0.00501
B9 0.00928 0.00682 0.00020
B10 -0.00744 -0.00783 0.00019
B11 -0.00036 -0.00051 0.00146
B12 0.00225 -0.00142 -0.00128
O1 -0.05091 0.02252 -0.00570
O2 -0.00123 0.00037 -0.00052
O3 -0.00118 -0.00215 0.01235
O4 0.00089 0.00082 0.00188
O5 0.04368 -0.04376 0.00293
O6 0.00092 0.00153 -0.00217
O7 0.00380 0.00589 -0.00313
O8 -0.00007 -0.00024 0.00105
O9 0.11201 0.21403 0.06303
O10 0.00111 -0.00107 -0.00111
O11 -0.00300 0.00048 0.00028
O12 0.00362 -0.00278 -0.00021
O13 -0.02102 -0.02329 0.00315
O14 -0.00216 -0.00031 -0.00274
O15 0.00237 -0.00312 -0.00204
O16 -0.00245 0.00151 0.00152
O17 -0.00992 -0.03441 0.00058
O18 0.00094 0.00080 0.00045
O19 0.00129 0.00306 0.00019
O20 -0.00305 -0.00522 0.00066
O21 -0.00304 -0.00099 -0.00037
O22 0.00102 -0.00044 -0.00153
O23 -0.00038 -0.00192 0.00090
O24 0.00047 -0.00097 0.01025
O25 0.01396 -0.00540 0.00109
O26 -0.00130 -0.00024 -0.00047
O27 -0.00320 -0.00164 -0.00147
O28 0.00036 -0.00800 -0.01091
O29 -0.01001 0.00311 0.00313
O30 0.00072 0.00089 -0.00187
O31 -0.00184 -0.00352 0.00026
O32 0.00169 0.00376 -0.00115
O33 0.00019 -0.00109 -0.00034
O34 0.00027 -0.00168 -0.00094
O35 -0.01380 -0.00624 -0.01275
O36 -0.00092 0.00027 -0.00059
Mg1 -0.00110 -0.00032 0.00113
Mg2 -0.00548 0.00317 0.00034
Mg3 -0.00266 -0.00340 0.00061
Mg4 0.00143 0.00108 0.00040
Mg5 0.00776 0.00460 -0.00564
Mg6 0.00109 0.00128 0.00030
Mg7 -0.00182 -0.00329 0.00195
Mg8 0.00136 -0.00083 0.00413
Mg9 0.00072 0.00056 0.00029
Ga1 0.00011 0.00110 0.00279
Ga2 0.00225 0.01115 -0.00888
Ga3 -0.01398 -0.02483 -0.01178
Ga4 -0.03309 -0.03464 -0.02394
Ga5 0.00116 0.00229 0.00259
Ga6 0.00958 -0.00139 0.00389

O9 moved by 0.00558 0.00322 0.01354
B1 0.00674 0.00383 0.00086
B2 0.08583 0.00063 0.08144
B3 0.00065 -0.00036 -0.00251
B4 0.00144 -0.01379 0.00166
B5 0.00123 0.00091 0.00056
B6 -0.00832 -0.00846 0.00053
B7 0.00028 0.00104 -0.00325
B8 0.00706 0.01238 -0.00240
B9 -0.01385 -0.00895 0.00133
B10 0.00151 0.00749 0.00244
B11 0.00022 -0.00109 -0.00253
B12 -0.00338 0.00122 0.00102
O1 0.04871 -0.00672 -0.01383
O2 -0.00194 0.00113 0.00225
O3 -0.00397 -0.00980 0.00975
O4 -0.00169 -0.00448 0.00053
O5 -0.00910 -0.00079 -0.02307
O6 -0.00053 0.00066 0.00377
O7 -0.00819 0.00287 0.00769
O8 -0.00059 -0.00187 -0.00018
O9 -0.20275 -0.05300 -0.16819
O10 -0.00012 -0.00111 0.00374
O11 -0.00430 -0.00182 -0.00098
O12 -0.00150 0.00272 0.00071
O13 0.01351 0.01549 -0.00686
O14 -0.00053 0.00014 0.00353
O15 0.00027 0.00076 0.00102
O16 0.00006 0.00153 0.00023
O17 0.00538 0.01638 -0.00590
O18 0.00085 0.00039 0.00261
O19 -0.00028 -0.00077 0.00111
O20 0.00128 0.00232 0.00074
O21 0.00222 -0.00057 -0.00234
O22 0.00082 -0.00133 0.00244
O23 -0.00238 -0.00038 -0.00063
O24 -0.00637 -0.00467 0.00863
O25 -0.00315 -0.00124 -0.00755
O26 -0.00120 -0.00069 0.00424
O27 0.00719 -0.00186 0.00006
O28 -0.00278 0.02008 0.01672
O29 0.01228 -0.00551 -0.00743
O30 0.00174 0.00215 0.00310
O31 0.00243 0.00656 -0.00084
O32 0.00674 -0.01369 0.02202
O33 -0.00052 -0.00095 -0.00239
O34 0.00024 -0.00094 0.00188
O35 0.01896 0.00938 0.01838
O36 0.00535 0.00028 0.00156
Mg1 0.00040 0.00115 -0.00274
Mg2 0.00007 0.00100 0.00299
Mg3 0.00471 -0.00095 -0.00682
Mg4 0.00208 -0.00030 -0.00304
Mg5 -0.00007 -0.00382 0.00771
Mg6 -0.00111 0.00064 -0.00341
Mg7 -0.00145 0.00383 -0.00661
Mg8 -0.00280 -0.00131 -0.00690
Mg9 -0.00397 0.00093 -0.00456
Ga1 0.00197 -0.00338 -0.00582
Ga2 0.00100 0.00085 0.00902
Ga3 0.01299 0.00858 0.02621
Ga4 0.03859 0.02538 0.04205
Ga5 0.00026 -0.00169 -0.00415
Ga6 -0.00822 0.00356 0.00040

O9 moved by -0.00558 -0.00322 -0.01354
B1 -0.00661 -0.00364 -0.00101
B2 -0.08526 -0.00074 -0.07986
B3 -0.00034 0.00031 0.00257
B4 -0.00175 0.01363 -0.00227
B5 -0.00160 -0.00067 -0.00021
B6 0.00826 0.00788 0.00049
B7 0.00006 -0.00119 0.00338
B8 -0.00697 -0.01225 0.00184
B9 0.01405 0.00883 -0.00094
B10 -0.00173 -0.00744 -0.00134
B11 -0.00011 0.00073 0.00279
B12 0.00362 -0.00055 -0.00170
O1 -0.04641 0.00889 0.01321
O2 -0.00088 -0.00078 -0.00305
O3 0.00616 0.00913 -0.00903
O4 0.00020 0.00664 0.00114
O5 0.01051 -0.00200 0.02159
O6 0.00172 0.00166 -0.00450
O7 0.01094 0.00114 -0.00999
O8 -0.00059 -0.00086 0.00195
O9 0.19269 0.05597 0.16477
O10 0.00155 -0.00135 -0.00479
O11 0.00161 0.00159 0.00066
O12 0.00432 -0.00246 0.00110
O13 -0.01022 -0.01455 0.00681
O14 -0.00223 -0.00061 -0.00472
O15 0.00181 -0.00266 -0.00162
O16 -0.00221 0.00068 0.00166
O17 -0.00491 -0.01813 0.00475
O18 0.00021 0.00216 -0.00358
O19 -0.00013 0.00305 -0.00025
O20 -0.00218 -0.00513 0.00094
O21 -0.00387 0.00074 0.00074
O22 0.00081 -0.00079 -0.00381
O23 -0.00141 -0.00044 -0.00036
O24 0.00912 0.00516 -0.00684
O25 0.00401 0.00301 0.00554
O26 -0.00139 0.00114 -0.00489
O27 -0.00454 -0.00108 -0.00114
O28 0.00114 -0.01682 -0.01453
O29 -0.01367 0.00174 0.00795
O30 -0.00013 0.00027 -0.00405
O31 -0.00173 -0.00346 0.00017
O32 -0.00798 0.01057 -0.01989
O33 -0.00190 0.00181 0.00091
O34 0.00059 -0.00136 -0.00248
O35 -0.02151 -0.01172 -0.01769
O36 -0.00229 -0.00076 -0.00041
Mg1 -0.00056 -0.00141 0.00386
Mg2 -0.00056 -0.00159 -0.00464
Mg3 -0.00509 0.00057 0.00507
Mg4 -0.00142 0.00028 0.00427
Mg5 0.00061 0.00341 -0.00895
Mg6 0.00082 -0.00018 0.00256
Mg7 0.00144 -0.00324 0.00777
Mg8 0.00267 0.00188 0.00876
Mg9 0.00417 -0.00125 0.00333
Ga1 -0.00283 0.00341 0.00778
Ga2 -0.00166 -0.00244 -0.00825
Ga3 -0.01442 -0.01427 -0.02688
Ga4 -0.03261 -0.02188 -0.04140
Ga5 0.00008 0.00119 0.00640
Ga6 0.01048 0.00019 0.00032

O10 moved by 0.01500 0.00000 0.00000
B1 0.00093 0.00376 -0.00091
B2 0.00087 -0.00078 -0.00011
B3 0.00839 0.00296 -0.00007
B4 -0.00124 -0.00103 -0.00059
B5 -0.00831 -0.00311 0.00033
B6 -0.00092 -0.00025 0.00026
B7 0.09076 -0.00815 -0.00680
B8 0.01278 0.00204 0.00164
B9 0.00103 -0.00778 -0.00317
B10 -0.00010 0.00099 0.00170
B11 -0.01930 0.00198 0.00077
B12 -0.00361 0.00063 -0.00104
O1 0.00097 0.00128 -0.00053
O2 0.04612 -0.01159 -0.00041
O3 -0.00038 -0.00125 0.00092
O4 -0.00381 0.00036 0.00050
O5 0.00013 -0.00024 -0.00158
O6 -0.00070 -0.01568 0.00112
O7 0.00213 -0.00061 -0.00289
O8 0.00127 -0.00230 0.00268
O9 -0.00241 0.00137 -0.00061
O10 -0.22721 0.01445 0.03632
O11 -0.00048 -0.00229 0.00148
O12 0.00262 -0.00112 0.00043
O13 0.00175 0.00022 0.00039
O14 -0.00171 0.00657 -0.00033
O15 0.00522 -0.00125 -0.00040
O16 0.00140 0.00128 0.00167
O17 0.00079 -0.00045 0.00020
O18 -0.00371 0.04753 0.00257
O19 0.00166 0.00407 0.00008
O20 0.00080 -0.00015 0.00116
O21 -0.00016 -0.00003 -0.00109
O22 0.00379 -0.00223 -0.00055
O23 0.00468 0.00680 -0.01350
O24 -0.00244 0.00516 0.01104
O25 0.00057 0.00016 -0.00260
O26 0.02428 -0.06263 -0.00091
O27 -0.00278 -0.00069 -0.00151
O28 -0.00250 0.00302 0.00038
O29 -0.00025 -0.00226 -0.00049
O30 0.02318 0.00657 0.00013
O31 0.00267 0.00213 0.01120
O32 -0.00121 -0.00441 -0.01210
O33 -0.00184 0.00024 -0.00099
O34 0.00281 -0.00349 -0.00030
O35 -0.00026 0.00055 0.00100
O36 0.00422 0.00044 -0.00036
Mg1 0.00004 0.00772 0.00261
Mg2 -0.00034 0.00052 -0.00029
Mg3 0.01008 0.00315 -0.00387
Mg4 -0.00749 -0.00643 -0.00419
Mg5 -0.00058 -0.00082 -0.00167
Mg6 -0.00097 -0.00258 -0.00308
Mg7 -0.00041 -0.00261 0.00249
Mg8 0.03964 0.01535 -0.01813
Mg9 -0.00699 0.00090 0.00387
Ga1 0.01643 0.00518 -0.00012
Ga2 0.00603 -0.00058 0.00087
Ga3 -0.00266 -0.00102 0.00166
Ga4 0.00004 -0.00213 0.00181
Ga5 -0.01257 0.00092 -0.00726
Ga6 -0.00079 0.00161 0.00119

O10 moved by -0.01500 0.00000 0.00000
B1 -0.00080 -0.00360 0.00078
B2 -0.00090 0.00076 0.00062
B3 -0.00819 -0.00304 0.00016
B4 0.00088 0.00103 -0.00009
B5 0.00792 0.00334 0.00005
B6 0.00088 -0.00029 0.00076
B7 -0.09073 0.01023 0.00699
B8 -0.01277 -0.00203 -0.00228
B9 -0.00095 0.00764 0.00363
B10 -0.00015 -0.00102 -0.00061
B11 0.01948 -0.00251 -0.00052
B12 0.00389 0.00004 0.00037
O1 0.00129 0.00085 -0.00075
O2 -0.05034 0.01224 -0.00041
O3 0.00249 0.00044 -0.00013
O4 0.00232 0.00186 0.00123
O5 0.00085 -0.00191 0.00020
O6 0.00185 0.01829 -0.00191
O7 0.00052 0.00465 0.00069
O8 -0.00247 -0.00041 -0.00091
O9 -0.00026 0.00101 0.00044
O10 0.22830 -0.02180 -0.03625
O11 -0.00223 0.00208 -0.00181
O12 0.00024 0.00135 0.00141
O13 0.00150 0.00053 -0.00031
O14 -0.00102 -0.00701 -0.00088
O15 -0.00316 -0.00068 -0.00021
O16 -0.00355 0.00090 0.00021
O17 -0.00031 -0.00132 -0.00142
O18 0.00517 -0.04503 -0.00364
O19 -0.00206 -0.00178 0.00069
O20 -0.00169 -0.00270 0.00057
O21 -0.00154 0.00021 -0.00051
O22 -0.00222 0.00025 -0.00082
O23 -0.00844 -0.00768 0.01261
O24 0.00541 -0.00462 -0.00928
O25 0.00039 0.00160 0.00065
O26 -0.02680 0.06208 0.00031
O27 0.00550 -0.00229 0.00040
O28 0.00094 -0.00021 0.00131
O29 -0.00129 -0.00145 0.00108
O30 -0.02139 -0.00415 -0.00108
O31 -0.00197 0.00096 -0.01182
O32 -0.00028 0.00158 0.01357
O33 -0.00053 0.00064 -0.00049
O34 -0.00198 0.00118 -0.00032
O35 -0.00183 -0.00264 0.00026
O36 -0.00117 -0.00090 0.00154
Mg1 -0.00017 -0.00809 -0.00149
Mg2 -0.00008 -0.00116 -0.00150
Mg3 -0.01085 -0.00314 0.00166
Mg4 0.00808 0.00659 0.00544
Mg5 0.00113 0.00049 0.00031
Mg6 0.00069 0.00293 0.00217
Mg7 0.00041 0.00314 -0.00126
Mg8 -0.03745 -0.01281 0.01805
Mg9 0.00726 -0.00118 -0.00508
Ga1 -0.01802 -0.00418 0.00338
Ga2 -0.00684 -0.00111 0.00008
Ga3 0.00083 -0.00175 -0.00054
Ga4 -0.00003 0.00283 -0.00449
Ga5 0.01303 -0.00135 0.00954
Ga6 0.00319 0.00211 -0.00033

O10 moved by 0.00750 0.01299 0.00000
B1 0.00353 -0.00335 0.00018
B2 -0.00045 -0.00062 0.00072
B3 -0.00595 -0.01535 -0.00066
B4 -0.00089 -0.00870 0.00023
B5 -0.00543 -0.00147 0.00199
B6 -0.00097 -0.00089 0.00025
B7 0.03294 0.24779 -0.00817
B8 0.00748 0.00488 -0.00383
B9 -0.00770 0.00490 -0.00443
B10 0.00093 0.00110 0.00041
B11 -0.00473 -0.00565 0.00043
B12 -0.00128 0.00163 -0.00084
O1 0.00239 0.00174 0.00063
O2 0.01001 -0.00763 -0.00156
O3 -0.00162 0.00112 -0.00311
O4 -0.00332 0.00061 0.00587
O5 0.00042 -0.00043 -0.00212
O6 -0.01243 0.03487 -0.00194
O7 -0.00030 0.00289 -0.00030
O8 -0.00169 -0.00127 0.00083
O9 -0.00153 0.00092 -0.00029
O10 -0.10102 -0.44710 0.03210
O11 -0.00352 0.00206 -0.00116
O12 -0.00077 0.00317 0.00072
O13 0.00211 0.00085 -0.00093
O14 0.00947 0.01874 -0.00107
O15 0.00333 -0.00177 0.00001
O16 0.00021 0.00007 0.00120
O17 0.00062 -0.00060 0.00035
O18 0.03822 0.09879 0.00410
O19 0.00249 0.00438 -0.00181
O20 0.00357 0.00281 0.00245
O21 -0.00048 0.00038 -0.00105
O22 0.00050 0.00637 -0.00084
O23 0.00296 -0.00072 -0.00923
O24 0.00177 -0.00135 0.01070
O25 0.00000 0.00002 -0.00144
O26 -0.04239 0.02127 0.00061
O27 0.00519 0.00531 0.01353
O28 -0.00016 0.00927 -0.00807
O29 -0.00151 -0.00203 0.00099
O30 0.00978 0.00006 0.00013
O31 0.00091 -0.00500 0.00120
O32 -0.00266 -0.00825 -0.00210
O33 -0.00167 -0.00030 -0.00049
O34 0.00032 0.00718 0.00004
O35 0.00213 -0.00083 0.00120
O36 0.00418 0.00004 -0.00030
Mg1 0.00771 -0.00827 -0.00081
Mg2 0.00106 -0.00116 -0.00121
Mg3 0.01337 0.00967 0.00607
Mg4 -0.01367 0.00212 -0.00599
Mg5 -0.00148 -0.00042 -0.00245
Mg6 -0.00515 -0.01114 -0.00784
Mg7 -0.00479 -0.01132 0.00816
Mg8 0.03030 0.02904 -0.01754
Mg9 0.00300 0.00262 -0.00327
Ga1 0.01997 0.01554 -0.01001
Ga2 0.00221 0.00067 0.00398
Ga3 -0.00179 -0.00008 -0.00002
Ga4 -0.00135 0.00203 0.00164
Ga5 0.00634 0.00490 0.00570
Ga6 0.00128 -0.00410 -0.00150

O10 moved by -0.00750 -0.01299 0.00000
B1 -0.00344 0.00362 -0.00032
B2 0.00042 0.00060 -0.00021
B3 0.00646 0.01530 0.00074
B4 0.00059 0.00873 -0.00091
B5 0.00497 0.00157 -0.00167
B6 0.00092 0.00033 0.00078
B7 -0.02771 -0.27296 0.00918
B8 -0.00750 -0.00502 0.00332
B9 0.00782 -0.00504 0.00485
B10 -0.00118 -0.00113 0.00069
B11 0.00468 0.00548 -0.00017
B12 0.00151 -0.00093 0.00014
O1 -0.00014 0.00039 -0.00191
O2 -0.01240 0.00798 0.00080
O3 0.00378 -0.00196 0.00397
O4 0.00187 0.00166 -0.00424
O5 0.00055 -0.00170 0.00073
O6 0.01321 -0.03222 0.00122
O7 0.00296 0.00109 -0.00193
O8 0.00053 -0.00148 0.00099
O9 -0.00114 0.00145 0.00011
O10 0.09501 0.46976 -0.03184
O11 0.00083 -0.00231 0.00086
O12 0.00362 -0.00295 0.00111
O13 0.00115 -0.00009 0.00101
O14 -0.01225 -0.01898 -0.00016
O15 -0.00125 -0.00012 -0.00065
O16 -0.00235 0.00214 0.00072
O17 -0.00014 -0.00117 -0.00159
O18 -0.03843 -0.09969 -0.00521
O19 -0.00291 -0.00203 0.00267
O20 -0.00453 -0.00567 -0.00080
O21 -0.00122 -0.00019 -0.00055
O22 0.00121 -0.00866 -0.00052
O23 -0.00663 0.00014 0.00810
O24 0.00113 0.00207 -0.00890
O25 0.00097 0.00174 -0.00053
O26 0.04031 -0.02057 -0.00122
O27 -0.00256 -0.00827 -0.01456
O28 -0.00142 -0.00645 0.00968
O29 -0.00004 -0.00169 -0.00039
O30 -0.00803 0.00234 -0.00108
O31 -0.00028 0.00816 -0.00197
O32 0.00115 0.00551 0.00376
O33 -0.00072 0.00119 -0.00101
O34 0.00046 -0.00947 -0.00065
O35 -0.00423 -0.00128 0.00006
O36 -0.00110 -0.00053 0.00147
Mg1 -0.00793 0.00807 0.00195
Mg2 -0.00149 0.00054 -0.00056
Mg3 -0.01379 -0.00986 -0.00793
Mg4 0.01444 -0.00233 0.00730
Mg5 0.00204 0.00007 0.00111
Mg6 0.00485 0.01171 0.00714
Mg7 0.00477 0.01207 -0.00715
Mg8 -0.02719 -0.02678 0.01712
Mg9 -0.00276 -0.00299 0.00209
Ga1 -0.02094 -0.01518 0.01227
Ga2 -0.00297 -0.00242 -0.00303
Ga3 -0.00007 -0.00268 0.00117
Ga4 0.00135 -0.00130 -0.00432
Ga5 -0.00600 -0.00549 -0.00349
Ga6 0.00112 0.00786 0.00236

O10 moved by 0.00558 0.00322 0.01354
B1 0.00074 -0.00050 -0.00015
B2 -0.00220 0.00126 -0.00149
B3 -0.00098 -0.00283 0.00199
B4 -0.00209 0.00383 0.00012
B5 0.00742 0.00403 0.00260
B6 -0.00024 -0.00041 -0.00122
B7 0.02611 0.05308 0.07417
B8 0.00787 -0.01032 -0.00362
B9 -0.00978 -0.00390 -0.00354
B10 0.00204 -0.00112 -0.00179
B11 -0.00400 -0.00223 0.00005
B12 -0.00062 0.00034 -0.00091
O1 0.00358 0.00111 0.00313
O2 0.01026 -0.00459 -0.00879
O3 0.00045 -0.00146 -0.00062
O4 -0.00290 0.00607 0.00062
O5 0.00057 -0.00238 0.00147
O6 -0.00182 0.00608 -0.00879
O7 0.00002 0.00266 -0.00093
O8 0.00057 -0.00201 0.00153
O9 -0.00006 0.00085 0.00341
O10 -0.04638 -0.09781 -0.11707
O11 -0.00221 0.00017 -0.00087
O12 0.00223 -0.00042 0.00010
O13 0.00169 -0.00092 0.00273
O14 0.00183 0.00513 -0.00442
O15 -0.00037 -0.00071 -0.00077
O16 0.00039 0.00075 0.00087
O17 0.00064 0.00001 0.00340
O18 0.00868 0.03819 -0.02105
O19 -0.00071 -0.00055 -0.00037
O20 0.00102 -0.00079 0.00093
O21 -0.00091 0.00055 0.00080
O22 0.00118 0.00140 -0.00207
O23 -0.01441 -0.00920 0.00956
O24 0.00790 0.01079 0.02273
O25 -0.00050 0.00132 0.00174
O26 -0.00865 -0.00630 -0.02275
O27 0.00526 0.01092 0.01510
O28 -0.00151 -0.00513 0.00455
O29 -0.00292 -0.00125 0.00371
O30 0.00682 0.00233 -0.00391
O31 0.01062 -0.00266 0.01479
O32 -0.00913 0.00088 0.01252
O33 -0.00207 0.00124 0.00257
O34 0.00110 0.00048 -0.00165
O35 0.00425 0.00118 0.00105
O36 0.00094 -0.00080 0.00083
Mg1 0.00250 -0.00088 0.00287
Mg2 0.00062 -0.00082 -0.00441
Mg3 -0.00341 0.01084 0.00528
Mg4 -0.00954 -0.00324 0.00270
Mg5 -0.00374 -0.00129 -0.00695
Mg6 -0.00146 -0.00358 -0.00039
Mg7 -0.00199 -0.00353 0.00646
Mg8 0.00333 0.00267 0.01529
Mg9 0.00278 -0.00152 0.00259
Ga1 0.01185 -0.00210 0.01721
Ga2 -0.00008 0.00428 -0.00770
Ga3 -0.00185 -0.00218 -0.00449
Ga4 0.00253 0.00358 -0.00933
Ga5 -0.00394 0.00518 0.00713
Ga6 0.00266 -0.00382 -0.00651

O10 moved by -0.00558 -0.00322 -0.01354
B1 -0.00064 0.00069 0.00005
B2 0.00216 -0.00131 0.00202
B3 0.00132 0.00280 -0.00189
B4 0.00178 -0.00385 -0.00083
B5 -0.00776 -0.00383 -0.00219
B6 0.00019 -0.00011 0.00223
B7 -0.02588 -0.05098 -0.07345
B8 -0.00808 0.01044 0.00303
B9 0.00977 0.00372 0.00404
B10 -0.00228 0.00109 0.00289
B11 0.00413 0.00190 0.00024
B12 0.00091 0.00032 0.00019
O1 -0.00131 0.00105 -0.00441
O2 -0.01307 0.00492 0.00807
O3 0.00168 0.00061 0.00139
O4 0.00146 -0.00391 0.00115
O5 0.00041 0.00024 -0.00285
O6 0.00302 -0.00382 0.00799
O7 0.00263 0.00137 -0.00132
O8 -0.00178 -0.00070 0.00029
O9 -0.00260 0.00153 -0.00361
O10 0.04985 0.09160 0.11503
O11 -0.00050 -0.00039 0.00049
O12 0.00061 0.00065 0.00179
O13 0.00157 0.00166 -0.00264
O14 -0.00458 -0.00557 0.00320
O15 0.00242 -0.00121 0.00010
O16 -0.00257 0.00146 0.00108
O17 -0.00015 -0.00180 -0.00463
O18 -0.00756 -0.03567 0.02052
O19 0.00030 0.00286 0.00114
O20 -0.00194 -0.00208 0.00081
O21 -0.00078 -0.00038 -0.00239
O22 0.00045 -0.00348 0.00071
O23 0.01047 0.00832 -0.01049
O24 -0.00527 -0.01053 -0.02168
O25 0.00145 0.00044 -0.00371
O26 0.00575 0.00744 0.02211
O27 -0.00248 -0.01357 -0.01586
O28 -0.00005 0.00801 -0.00286
O29 0.00137 -0.00245 -0.00311
O30 -0.00524 0.00006 0.00292
O31 -0.00960 0.00565 -0.01506
O32 0.00790 -0.00371 -0.01114
O33 -0.00032 -0.00036 -0.00405
O34 -0.00031 -0.00281 0.00104
O35 -0.00629 -0.00325 0.00016
O36 0.00211 0.00034 0.00040
Mg1 -0.00267 0.00053 -0.00186
Mg2 -0.00105 0.00019 0.00261
Mg3 0.00224 -0.01066 -0.00800
Mg4 0.01024 0.00331 -0.00157
Mg5 0.00437 0.00098 0.00561
Mg6 0.00118 0.00403 -0.00055
Mg7 0.00195 0.00413 -0.00520
Mg8 -0.00377 -0.00221 -0.01324
Mg9 -0.00250 0.00121 -0.00392
Ga1 -0.01355 0.00269 -0.01440
Ga2 -0.00070 -0.00593 0.00862
Ga3 -0.00002 -0.00059 0.00567
Ga4 -0.00255 -0.00293 0.00663
Ga5 0.00436 -0.00564 -0.00462
Ga6 -0.00023 0.00746 0.00736

O11 moved by 0.01500 0.00000 0.00000
B1 0.27193 0.08862 0.00167
B2 -0.00772 -0.00246 0.00261
B3 -0.00107 0.00925 0.00788
B4 -0.00004 0.00141 0.00092
B5 -0.00966 -0.01435 0.00053
B6 0.01632 -0.00456 -0.00139
B7 -0.00398 0.00448 -0.00309
B8 -0.00016 -0.00052 -0.00050
B9 -0.00955 0.00526 -0.00049
B10 0.00067 0.00337 0.00279
B11 -0.00161 -0.00455 -0.00106
B12 0.00007 0.00030 -0.00192
O1 0.00564 0.00091 0.00109
O2 -0.00092 0.00256 0.00171
O3 0.11062 -0.00476 -0.00381
O4 -0.00052 0.00202 0.00254
O5 0.00598 -0.00122 -0.00465
O6 -0.00459 -0.00402 -0.00318
O7 0.01486 0.05820 -0.00529
O8 -0.00024 -0.00142 0.00215
O9 0.00051 0.00202 -0.00429
O10 0.00162 -0.00425 -0.00114
O11 -0.48515 -0.14460 -0.00823
O12 0.00085 -0.00032 -0.00012
O13 -0.00477 -0.00340 -0.00835
O14 0.00107 -0.00245 -0.00198
O15 0.01131 0.01874 0.00302
O16 -0.00094 0.00166 0.00096
O17 -0.00228 0.00220 -0.00054
O18 0.00463 0.00086 0.00230
O19 0.03559 0.01220 -0.00279
O20 0.00001 -0.00210 -0.00056
O21 -0.00026 0.01132 0.01731
O22 0.00189 0.00136 0.00267
O23 0.00658 0.00423 -0.00048
O24 0.00179 0.00044 0.00115
O25 -0.00018 0.00261 -0.00345
O26 0.00014 -0.00365 0.00721
O27 0.01179 -0.01928 -0.00282
O28 -0.00072 0.00062 -0.00022
O29 -0.00561 -0.00706 0.00433
O30 0.00063 0.00306 -0.00094
O31 0.00056 -0.01271 -0.00028
O32 -0.00126 -0.00171 0.00129
O33 -0.00082 -0.00135 -0.00086
O34 0.00577 0.00070 -0.01753
O35 0.00459 0.00118 0.00062
O36 0.00095 -0.00023 0.00152
Mg1 0.00201 -0.00126 -0.00276
Mg2 -0.00407 -0.00145 -0.00242
Mg3 -0.00033 0.00071 -0.00095
Mg4 -0.00294 -0.00181 0.00152
Mg5 0.00019 0.00014 -0.00086
Mg6 -0.00156 -0.00023 -0.00168
Mg7 -0.01582 -0.00165 -0.00459
Mg8 0.00006 0.00153 0.00095
Mg9 0.00324 -0.00107 -0.00011
Ga1 0.01233 -0.00280 -0.00285
Ga2 -0.00617 0.01966 0.01366
Ga3 -0.00836 -0.01571 0.00572
Ga4 0.00394 -0.00106 0.00157
Ga5 0.02679 -0.00169 0.00452
Ga6 0.01632 0.00804 0.00202

O11 moved by -0.01500 0.00000 0.00000
B1 -0.29914 -0.10551 -0.00057
B2 0.00773 0.00250 -0.00219
B3 0.00144 -0.00938 -0.00765
B4 -0.00031 -0.00140 -0.00162
B5 0.00946 0.01431 -0.00014
B6 -0.01628 0.00407 0.00253
B7 0.00412 -0.00465 0.00334
B8 0.00009 0.00053 -0.00008
B9 0.00968 -0.00525 0.00096
B10 -0.00095 -0.00345 -0.00174
B11 0.00179 0.00425 0.00134
B12 0.00022 0.00038 0.00121
O1 -0.00345 0.00121 -0.00238
O2 -0.00192 -0.00223 -0.00255
O3 -0.11223 0.00404 0.00477
O4 -0.00094 0.00020 -0.00082
O5 -0.00505 -0.00092 0.00338
O6 0.00573 0.00644 0.00249
O7 -0.01202 -0.05485 0.00303
O8 -0.00095 -0.00131 -0.00035
O9 -0.00315 0.00033 0.00416
O10 -0.00013 0.00178 0.00004
O11 0.50964 0.16320 0.00385
O12 0.00202 0.00055 0.00200
O13 0.00814 0.00413 0.00834
O14 -0.00390 0.00199 0.00074
O15 -0.00937 -0.02050 -0.00370
O16 -0.00123 0.00053 0.00097
O17 0.00274 -0.00399 -0.00070
O18 -0.00353 0.00173 -0.00338
O19 -0.03512 -0.00959 0.00351
O20 -0.00094 -0.00076 0.00228
O21 -0.00152 -0.01101 -0.01871
O22 -0.00027 -0.00350 -0.00407
O23 -0.01039 -0.00493 -0.00058
O24 0.00110 0.00012 0.00059
O25 0.00115 -0.00085 0.00153
O26 -0.00248 0.00406 -0.00777
O27 -0.00902 0.01598 0.00163
O28 -0.00085 0.00219 0.00196
O29 0.00405 0.00343 -0.00376
O30 0.00092 -0.00069 0.00000
O31 0.00035 0.01564 -0.00051
O32 -0.00019 -0.00109 0.00031
O33 -0.00154 0.00224 -0.00062
O34 -0.00512 -0.00289 0.01688
O35 -0.00671 -0.00335 0.00062
O36 0.00209 -0.00024 -0.00032
Mg1 -0.00220 0.00095 0.00386
Mg2 0.00367 0.00081 0.00060
Mg3 -0.00013 -0.00111 -0.00078
Mg4 0.00364 0.00183 -0.00029
Mg5 0.00039 -0.00045 -0.00050
Mg6 0.00130 0.00070 0.00085
Mg7 0.01589 0.00239 0.00590
Mg8 -0.00017 -0.00093 0.00095
Mg9 -0.00298 0.00076 -0.00116
Ga1 -0.01330 0.00278 0.00498
Ga2 0.00519 -0.02166 -0.01288
Ga3 0.00658 0.01305 -0.00459
Ga4 -0.00399 0.00171 -0.00429
Ga5 -0.02633 0.00111 -0.00212
Ga6 -0.01139 -0.00549 0.00125

O11 moved by 0.00750 0.01299 0.00000
B1 0.21696 0.16576 -0.01330
B2 -0.00543 0.00024 0.00113
B3 0.00306 0.01607 0.00251
B4 0.00071 0.00185 0.00042
B5 -0.01408 -0.00460 0.00002
B6 0.00866 -0.00474 -0.00487
B7 0.00441 -0.00114 -0.00235
B8 -0.00033 -0.00143 0.00051
B9 -0.00170 -0.01191 0.00066
B10 0.00253 -0.00601 0.00261
B11 -0.00474 -0.00545 -0.00209
B12 0.00008 0.00052 -0.00074
O1 0.00330 0.00046 0.00016
O2 0.00050 0.00389 0.00282
O3 0.05353 -0.02235 0.00004
O4 -0.00067 0.00183 0.00086
O5 0.00381 -0.00191 -0.00290
O6 -0.00530 -0.00149 0.00735
O7 0.05736 0.09356 -0.00718
O8 -0.00011 -0.00159 0.00207
O9 0.00138 -0.00001 -0.00417
O10 -0.00073 0.00055 -0.00057
O11 -0.36911 -0.34996 0.05068
O12 0.00087 -0.00087 -0.00050
O13 -0.00498 -0.00289 0.00173
O14 -0.00002 -0.00383 -0.00096
O15 0.02129 0.02465 0.00578
O16 -0.00107 0.00199 -0.00024
O17 -0.00067 0.00223 0.00019
O18 0.00100 0.00056 0.00129
O19 0.02436 0.00375 -0.00068
O20 -0.00031 -0.00213 -0.00069
O21 0.00259 0.00563 0.01489
O22 0.00277 0.00028 0.00284
O23 0.00561 0.00463 -0.00037
O24 0.00164 0.00090 0.00072
O25 0.00155 0.00587 -0.00411
O26 -0.00898 0.00057 -0.00433
O27 -0.01048 0.00708 -0.00033
O28 -0.00131 0.00040 0.00080
O29 -0.00254 0.00290 -0.00845
O30 0.00246 0.00507 -0.00222
O31 -0.00949 0.01893 0.00267
O32 -0.00053 -0.00064 -0.00095
O33 -0.00391 0.00273 -0.00008
O34 0.00954 -0.00471 -0.01972
O35 0.00465 0.00351 0.00077
O36 0.00130 -0.00082 0.00063
Mg1 0.00046 0.00246 -0.00150
Mg2 -0.00345 -0.00184 -0.00131
Mg3 0.00000 -0.00067 -0.00158
Mg4 -0.00270 -0.00292 0.00232
Mg5 0.00117 -0.00107 -0.00011
Mg6 -0.00123 0.00083 -0.00115
Mg7 -0.01033 0.00090 -0.00301
Mg8 0.00053 0.00005 0.00163
Mg9 0.00171 -0.00178 0.00299
Ga1 0.01310 -0.01518 -0.01045
Ga2 0.00254 0.01207 0.00454
Ga3 -0.01536 -0.02103 0.00866
Ga4 0.00024 0.00423 0.00363
Ga5 0.01325 0.05029 -0.02263
Ga6 0.01065 0.02572 -0.00436

O11 moved by -0.00750 -0.01299 0.00000
B1 -0.24403 -0.17688 0.01404
B2 0.00546 -0.00024 -0.00063
B3 -0.00267 -0.01602 -0.00258
B4 -0.00106 -0.00181 -0.00110
B5 0.01357 0.00505 0.00035
B6 -0.00874 0.00432 0.00579
B7 -0.00413 0.00096 0.00254
B8 0.00027 0.00143 -0.00109
B9 0.00198 0.01171 -0.00017
B10 -0.00286 0.00581 -0.00159
B11 0.00492 0.00509 0.00243
B12 0.00021 0.00015 0.00006
O1 -0.00109 0.00167 -0.00145
O2 -0.00332 -0.00356 -0.00371
O3 -0.05156 0.02209 0.00086
O4 -0.00080 0.00038 0.00083
O5 -0.00286 -0.00024 0.00155
O6 0.00655 0.00391 -0.00800
O7 -0.05665 -0.09254 0.00511
O8 -0.00109 -0.00113 -0.00028
O9 -0.00406 0.00243 0.00404
O10 0.00219 -0.00299 -0.00052
O11 0.39462 0.35754 -0.04820
O12 0.00199 0.00108 0.00236
O13 0.00830 0.00352 -0.00173
O14 -0.00277 0.00333 -0.00024
O15 -0.01869 -0.02609 -0.00633
O16 -0.00110 0.00021 0.00214
O17 0.00114 -0.00407 -0.00138
O18 0.00006 0.00200 -0.00230
O19 -0.02454 -0.00169 0.00152
O20 -0.00061 -0.00074 0.00239
O21 -0.00424 -0.00562 -0.01641
O22 -0.00117 -0.00238 -0.00424
O23 -0.00934 -0.00547 -0.00065
O24 0.00124 -0.00033 0.00101
O25 -0.00049 -0.00411 0.00228
O26 0.00643 -0.00016 0.00365
O27 0.01307 -0.00979 -0.00074
O28 -0.00026 0.00240 0.00092
O29 0.00111 -0.00641 0.00895
O30 -0.00090 -0.00268 0.00127
O31 0.00996 -0.01556 -0.00334
O32 -0.00091 -0.00214 0.00251
O33 0.00155 -0.00181 -0.00139
O34 -0.00863 0.00223 0.01886
O35 -0.00688 -0.00559 0.00045
O36 0.00174 0.00035 0.00055
Mg1 -0.00064 -0.00274 0.00263
Mg2 0.00305 0.00124 -0.00048
Mg3 -0.00046 0.00026 -0.00014
Mg4 0.00336 0.00292 -0.00107
Mg5 -0.00058 0.00073 -0.00123
Mg6 0.00097 -0.00036 0.00032
Mg7 0.01039 -0.00028 0.00418
Mg8 -0.00062 0.00053 0.00029
Mg9 -0.00146 0.00145 -0.00420
Ga1 -0.01427 0.01515 0.01256
Ga2 -0.00340 -0.01380 -0.00371
Ga3 0.01374 0.01829 -0.00778
Ga4 -0.00033 -0.00355 -0.00630
Ga5 -0.01290 -0.04544 0.02106
Ga6 -0.00785 -0.02203 0.00544

O11 moved by 0.00558 0.00322 0.01354
B1 0.12428 0.05158 0.06923
B2 -0.00453 -0.00139 0.00139
B3 0.00889 -0.00190 -0.00048
B4 0.00152 -0.00061 -0.00286
B5 -0.00427 -0.00846 0.00230
B6 0.01030 -0.01308 -0.00274
B7 -0.00917 0.00463 0.00032
B8 0.00009 -0.00027 -0.00212
B9 -0.00419 0.00173 0.00003
B10 0.00072 0.00988 0.00360
B11 -0.00062 -0.00156 -0.00026
B12 -0.00151 0.00155 -0.00331
O1 0.00454 0.00037 0.00033
O2 -0.00042 0.00154 0.00047
O3 0.04412 -0.00792 -0.02249
O4 -0.00011 0.00221 0.00460
O5 0.00309 -0.00133 -0.00284
O6 -0.00359 0.01020 0.01217
O7 0.01709 0.03506 -0.02257
O8 0.00111 -0.00129 0.00413
O9 -0.00086 0.00100 -0.00270
O10 0.00206 -0.00344 -0.00151
O11 -0.22492 -0.06999 -0.12541
O12 0.00091 0.00039 0.00379
O13 -0.00938 0.00481 0.01021
O14 -0.00459 0.00095 -0.00105
O15 0.00585 0.00862 -0.00338
O16 -0.00061 -0.00007 0.00344
O17 -0.00112 0.00577 -0.00154
O18 0.00439 0.00188 0.00046
O19 0.01736 0.00726 -0.00687
O20 -0.00114 -0.00089 0.00397
O21 0.00708 0.01523 0.02323
O22 0.00171 0.00015 0.00103
O23 0.00199 0.00297 -0.00200
O24 0.00133 0.00061 0.00262
O25 -0.00180 0.00052 -0.00363
O26 0.00964 -0.00727 0.01137
O27 0.00386 -0.00897 -0.00674
O28 -0.00241 0.00162 0.00397
O29 -0.00470 -0.01692 0.01169
O30 0.00047 0.00036 -0.00055
O31 0.00046 -0.00301 -0.00484
O32 -0.00148 -0.00254 0.00386
O33 -0.00023 -0.00203 -0.00144
O34 -0.00826 -0.00371 0.00794
O35 0.00172 0.00029 -0.00076
O36 0.00174 -0.00055 0.00435
Mg1 -0.00246 -0.00199 -0.00648
Mg2 -0.00558 -0.00215 -0.00554
Mg3 -0.00092 -0.00171 -0.00471
Mg4 0.00120 0.00113 -0.00200
Mg5 0.00031 -0.00043 -0.00349
Mg6 -0.00007 -0.00069 -0.00419
Mg7 -0.00671 0.00000 0.00133
Mg8 0.00102 0.00072 -0.00166
Mg9 0.00090 0.00189 -0.00561
Ga1 0.00521 -0.00794 0.00544
Ga2 0.00235 0.00660 0.01174
Ga3 -0.00700 -0.01025 0.00878
Ga4 0.00658 0.00256 -0.00869
Ga5 0.01312 -0.00899 0.02783
Ga6 0.00564 0.00722 0.01886

O11 moved by -0.00558 -0.00322 -0.01354
B1 -0.12749 -0.05323 -0.06699
B2 0.00448 0.00137 -0.00086
B3 -0.00862 0.00181 0.00051
B4 -0.00186 0.00062 0.00216
B5 0.00393 0.00864 -0.00191
B6 -0.01018 0.01242 0.00377
B7 0.00957 -0.00482 -0.00022
B8 -0.00013 0.00026 0.00156
B9 0.00430 -0.00182 0.00045
B10 -0.00099 -0.00985 -0.00248
B11 0.00076 0.00121 0.00049
B12 0.00179 -0.00085 0.00259
O1 -0.00230 0.00177 -0.00166
O2 -0.00241 -0.00119 -0.00126
O3 -0.04175 0.00731 0.02388
O4 -0.00136 0.00002 -0.00289
O5 -0.00211 -0.00082 0.00144
O6 0.00492 -0.00813 -0.01323
O7 -0.01435 -0.03109 0.02065
O8 -0.00229 -0.00145 -0.00230
O9 -0.00182 0.00138 0.00249
O10 -0.00062 0.00100 0.00046
O11 0.22192 0.07236 0.11932
O12 0.00197 -0.00017 -0.00194
O13 0.01240 -0.00395 -0.00990
O14 0.00183 -0.00142 -0.00014
O15 -0.00381 -0.01047 0.00267
O16 -0.00155 0.00226 -0.00151
O17 0.00158 -0.00747 0.00027
O18 -0.00335 0.00065 -0.00142
O19 -0.01760 -0.00492 0.00755
O20 0.00022 -0.00197 -0.00225
O21 -0.00846 -0.01463 -0.02409
O22 -0.00009 -0.00228 -0.00236
O23 -0.00578 -0.00376 0.00097
O24 0.00155 -0.00004 -0.00088
O25 0.00275 0.00123 0.00165
O26 -0.01242 0.00791 -0.01230
O27 -0.00121 0.00596 0.00554
O28 0.00084 0.00117 -0.00225
O29 0.00310 0.01298 -0.01089
O30 0.00112 0.00205 -0.00037
O31 0.00030 0.00597 0.00411
O32 0.00002 -0.00023 -0.00229
O33 -0.00213 0.00289 -0.00008
O34 0.00916 0.00144 -0.00857
O35 -0.00380 -0.00239 0.00198
O36 0.00131 0.00008 -0.00312
Mg1 0.00232 0.00173 0.00763
Mg2 0.00510 0.00151 0.00374
Mg3 0.00048 0.00134 0.00298
Mg4 -0.00053 -0.00113 0.00321
Mg5 0.00028 0.00009 0.00215
Mg6 -0.00019 0.00116 0.00332
Mg7 0.00666 0.00062 -0.00023
Mg8 -0.00115 -0.00014 0.00355
Mg9 -0.00067 -0.00223 0.00438
Ga1 -0.00606 0.00793 -0.00354
Ga2 -0.00320 -0.00825 -0.01064
Ga3 0.00515 0.00744 -0.00750
Ga4 -0.00654 -0.00186 0.00599
Ga5 -0.01250 0.00876 -0.02544
Ga6 -0.00051 -0.00482 -0.01595

O12 moved by 0.01500 0.00000 0.00000
B1 0.00027 0.00068 0.00112
B2 0.00164 -0.00128 0.00103
B3 0.00824 0.00264 -0.00510
B4 0.33981 -0.10531 -0.02183
B5 -0.00047 -0.00075 -0.00052
B6 -0.00708 0.00029 0.00222
B7 -0.00833 0.00306 0.00090
B8 -0.00829 0.01925 -0.00116
B9 0.00010 0.00042 0.00019
B10 0.00895 0.00164 -0.00199
B11 -0.00012 -0.00249 0.00071
B12 -0.01290 -0.00641 -0.00085
O1 0.00066 0.00204 -0.00025
O2 -0.00175 0.00168 -0.00093
O3 0.00103 -0.00057 -0.00064
O4 0.04335 -0.01224 0.00075
O5 -0.00311 0.00065 0.00097
O6 -0.00707 0.00215 -0.00389
O7 0.00125 0.00127 -0.00082
O8 0.02080 0.02497 0.00198
O9 -0.00187 -0.00105 -0.00259
O10 0.00191 -0.00444 0.00065
O11 -0.00193 -0.00042 -0.00045
O12 -0.55250 0.14123 0.02846
O13 0.00422 0.00060 -0.00475
O14 -0.00301 -0.00110 0.00515
O15 0.00152 -0.00028 0.00037
O16 -0.00073 0.01318 0.00099
O17 0.00407 0.00005 -0.00257
O18 0.00656 0.00268 0.00056
O19 -0.00012 0.00164 0.00104
O20 0.11215 0.01258 0.00440
O21 0.00299 0.00026 0.00128
O22 0.00363 0.00084 -0.00262
O23 -0.00222 -0.00012 -0.00055
O24 0.01017 -0.00283 0.00090
O25 0.00097 -0.00368 0.00666
O26 0.00494 -0.00584 -0.00990
O27 0.00085 -0.00148 -0.00085
O28 0.02286 -0.06054 -0.00300
O29 -0.00186 -0.00294 0.00046
O30 0.00040 0.00101 -0.00060
O31 0.00065 0.00093 -0.00187
O32 0.00369 -0.01716 0.00231
O33 -0.00590 0.00343 -0.00553
O34 -0.00424 0.00203 0.00827
O35 -0.00102 -0.00110 0.00030
O36 0.01119 -0.00288 0.00104
Mg1 0.00698 -0.00495 0.00534
Mg2 0.00823 -0.00378 -0.00691
Mg3 0.00948 -0.00249 -0.00259
Mg4 -0.00234 -0.01120 -0.00769
Mg5 -0.00196 -0.01136 0.00736
Mg6 -0.01848 0.00282 -0.00545
Mg7 -0.00203 0.00011 0.00014
Mg8 -0.00430 0.00749 -0.00369
Mg9 0.01536 0.00413 -0.00023
Ga1 0.00014 -0.00017 0.00159
Ga2 0.00197 -0.00021 0.00396
Ga3 -0.00478 -0.00028 -0.00006
Ga4 -0.00877 0.01298 0.00628
Ga5 0.00461 -0.00063 0.00273
Ga6 0.00149 0.00124 -0.00023

O12 moved by -0.01500 0.00000 0.00000
B1 -0.00019 -0.00045 -0.00124
B2 -0.00165 0.00115 -0.00048
B3 -0.00770 -0.00278 0.00516
B4 -0.30696 0.08887 0.01776
B5 0.00012 0.00097 0.00090
B6 0.00700 -0.00079 -0.00113
B7 0.00858 -0.00325 -0.00077
B8 0.00813 -0.01939 0.00060
B9 -0.00001 -0.00060 0.00028
B10 -0.00925 -0.00159 0.00302
B11 0.00026 0.00218 -0.00047
B12 0.01310 0.00714 0.00014
O1 0.00160 0.00012 -0.00105
O2 -0.00107 -0.00132 0.00014
O3 0.00110 -0.00028 0.00146
O4 -0.04577 0.01470 0.00092
O5 0.00407 -0.00265 -0.00224
O6 0.00823 0.00037 0.00285
O7 0.00141 0.00275 -0.00141
O8 -0.02209 -0.02803 -0.00019
O9 -0.00082 0.00343 0.00236
O10 -0.00046 0.00201 -0.00170
O11 -0.00076 0.00019 0.00009
O12 0.52268 -0.12249 -0.02281
O13 -0.00098 0.00013 0.00477
O14 0.00013 0.00063 -0.00628
O15 0.00054 -0.00165 -0.00103
O16 -0.00152 -0.01107 0.00094
O17 -0.00355 -0.00180 0.00125
O18 -0.00545 -0.00009 -0.00146
O19 -0.00030 0.00066 -0.00026
O20 -0.10937 -0.01496 -0.00272
O21 -0.00467 -0.00011 -0.00290
O22 -0.00199 -0.00300 0.00129
O23 -0.00157 -0.00066 -0.00047
O24 -0.00726 0.00352 0.00085
O25 0.00005 0.00544 -0.00862
O26 -0.00745 0.00632 0.00928
O27 0.00181 -0.00149 -0.00029
O28 -0.02452 0.06246 0.00471
O29 0.00032 -0.00081 0.00012
O30 0.00118 0.00137 -0.00036
O31 0.00006 0.00223 0.00116
O32 -0.00505 0.01441 -0.00074
O33 0.00343 -0.00257 0.00415
O34 0.00485 -0.00436 -0.00907
O35 -0.00107 -0.00099 0.00093
O36 -0.00809 0.00235 0.00017
Mg1 -0.00868 0.00413 -0.00269
Mg2 -0.00998 0.00264 0.00374
Mg3 -0.00988 0.00196 0.00083
Mg4 0.00312 0.01105 0.00877
Mg5 0.00265 0.01087 -0.00857
Mg6 0.01811 -0.00224 0.00448
Mg7 0.00203 0.00054 0.00100
Mg8 0.00417 -0.00686 0.00555
Mg9 -0.01511 -0.00487 -0.00121
Ga1 -0.00102 0.00009 0.00045
Ga2 -0.00271 -0.00152 -0.00305
Ga3 0.00288 -0.00250 0.00125
Ga4 0.00870 -0.01220 -0.00889
Ga5 -0.00429 0.00016 -0.00037
Ga6 0.00091 0.00251 0.00112

O12 moved by 0.00750 0.01299 0.00000
B1 0.00084 0.00060 0.00041
B2 -0.00072 -0.00495 -0.00075
B3 0.00597 0.01247 -0.00138
B4 0.07266 0.06605 -0.00020
B5 -0.00094 0.00042 -0.00070
B6 -0.00184 0.00201 0.00166
B7 -0.00022 -0.00198 0.00036
B8 0.00026 0.00551 -0.00051
B9 -0.00005 -0.00095 0.00041
B10 0.00465 -0.00274 0.00286
B11 -0.00217 -0.00333 0.00087
B12 -0.00916 -0.01551 -0.00058
O1 0.00273 0.00317 -0.00025
O2 -0.00011 0.00233 -0.00088
O3 0.00046 -0.00043 0.00107
O4 0.01109 -0.00602 0.00077
O5 -0.00131 0.00241 0.00716
O6 -0.00495 0.00272 -0.01360
O7 0.00148 0.00213 -0.00182
O8 0.03153 0.03088 0.00180
O9 -0.00216 0.00330 0.00064
O10 0.00025 0.00085 -0.00091
O11 -0.00202 -0.00103 0.00030
O12 -0.15084 -0.18736 -0.03095
O13 0.00107 -0.00185 0.00010
O14 -0.00257 -0.00354 0.00029
O15 0.00149 -0.00062 0.00034
O16 0.00444 0.02309 0.00062
O17 0.00162 -0.00130 -0.00186
O18 0.00249 0.00205 0.00037
O19 0.00037 0.00082 0.00185
O20 0.07047 -0.01487 0.00227
O21 0.00111 -0.00031 0.00077
O22 0.00284 0.00000 -0.00254
O23 -0.00200 -0.00069 -0.00070
O24 0.00419 0.00178 0.00080
O25 -0.00161 -0.00009 -0.00103
O26 -0.00310 -0.00065 -0.00038
O27 0.00067 -0.00080 -0.00178
O28 -0.04574 0.02659 0.00567
O29 -0.00143 -0.00028 0.00009
O30 0.00150 0.00379 0.00054
O31 0.00053 0.00167 -0.00073
O32 -0.00536 0.00331 -0.00007
O33 -0.00168 0.00148 -0.00858
O34 0.00268 -0.00327 0.01407
O35 -0.00083 -0.00057 0.00087
O36 0.00263 0.00130 0.00046
Mg1 0.00604 0.01264 -0.00079
Mg2 0.00551 0.01172 -0.00002
Mg3 0.00092 -0.01374 0.00426
Mg4 -0.00450 -0.00663 -0.00454
Mg5 -0.00421 -0.00658 0.00498
Mg6 -0.00736 0.00468 -0.00313
Mg7 -0.00086 0.00078 0.00008
Mg8 0.00237 -0.00138 0.00353
Mg9 0.00546 0.05693 0.02274
Ga1 -0.00067 -0.00279 0.00347
Ga2 0.00137 0.00364 0.00043
Ga3 -0.00096 -0.00316 0.00038
Ga4 0.00472 -0.00340 -0.00633
Ga5 0.00270 -0.00144 -0.00176
Ga6 0.00019 0.00110 -0.00051

O12 moved by -0.00750 -0.01299 0.00000
B1 -0.00073 -0.00039 -0.00054
B2 0.00064 0.00490 0.00126
B3 -0.00568 -0.01249 0.00156
B4 -0.07557 -0.06563 -0.00038
B5 0.00058 -0.00021 0.00107
B6 0.00184 -0.00256 -0.00063
B7 0.00057 0.00179 -0.00022
B8 -0.00030 -0.00559 -0.00005
B9 0.00011 0.00077 0.00006
B10 -0.00492 0.00274 -0.00175
B11 0.00230 0.00298 -0.00065
B12 0.00956 0.01612 -0.00010
O1 -0.00045 -0.00103 -0.00106
O2 -0.00269 -0.00199 0.00011
O3 0.00166 -0.00041 -0.00025
O4 -0.01277 0.00829 0.00091
O5 0.00232 -0.00452 -0.00857
O6 0.00624 -0.00035 0.01291
O7 0.00116 0.00190 -0.00039
O8 -0.03357 -0.03443 -0.00004
O9 -0.00050 -0.00090 -0.00079
O10 0.00120 -0.00328 -0.00018
O11 -0.00068 0.00080 -0.00064
O12 0.15820 0.18441 0.03042
O13 0.00215 0.00260 0.00000
O14 -0.00020 0.00305 -0.00154
O15 0.00056 -0.00130 -0.00097
O16 -0.00652 -0.02069 0.00131
O17 -0.00116 -0.00047 0.00063
O18 -0.00145 0.00050 -0.00136
O19 -0.00078 0.00147 -0.00106
O20 -0.07045 0.01148 -0.00063
O21 -0.00283 0.00050 -0.00239
O22 -0.00124 -0.00212 0.00121
O23 -0.00179 -0.00010 -0.00033
O24 -0.00130 -0.00121 0.00093
O25 0.00258 0.00186 -0.00094
O26 0.00050 0.00113 -0.00025
O27 0.00202 -0.00217 0.00064
O28 0.04445 -0.02353 -0.00395
O29 -0.00012 -0.00345 0.00049
O30 0.00008 -0.00137 -0.00147
O31 0.00020 0.00149 0.00004
O32 0.00387 -0.00603 0.00163
O33 -0.00067 -0.00064 0.00705
O34 -0.00184 0.00089 -0.01459
O35 -0.00125 -0.00152 0.00037
O36 0.00029 -0.00174 0.00073
Mg1 -0.00697 -0.01297 0.00272
Mg2 -0.00667 -0.01240 -0.00253
Mg3 -0.00153 0.01346 -0.00600
Mg4 0.00512 0.00669 0.00577
Mg5 0.00476 0.00632 -0.00632
Mg6 0.00720 -0.00425 0.00231
Mg7 0.00086 -0.00014 0.00109
Mg8 -0.00240 0.00191 -0.00157
Mg9 -0.00605 -0.05361 -0.02180
Ga1 -0.00022 0.00277 -0.00146
Ga2 -0.00218 -0.00532 0.00044
Ga3 -0.00088 0.00037 0.00075
Ga4 -0.00457 0.00400 0.00356
Ga5 -0.00234 0.00093 0.00404
Ga6 0.00221 0.00263 0.00138

O12 moved by 0.00558 0.00322 0.01354
B1 0.00262 0.00048 -0.00130
B2 -0.00039 -0.01077 0.00070
B3 -0.00735 0.00981 -0.00507
B4 0.08256 0.00052 0.07095
B5 -0.00240 -0.00071 -0.00267
B6 -0.00204 0.00116 0.00093
B7 0.00385 -0.00148 0.00074
B8 -0.00260 0.00533 0.00129
B9 -0.00036 0.00021 -0.00132
B10 0.00074 0.00781 -0.00210
B11 -0.00082 -0.00177 0.00050
B12 -0.00536 -0.00554 -0.00055
O1 0.00334 0.00371 -0.00018
O2 -0.00178 0.00047 -0.00099
O3 -0.00070 0.00049 0.00284
O4 0.01287 -0.00345 -0.00547
O5 -0.00167 0.01172 0.01288
O6 -0.00021 -0.01242 0.01420
O7 -0.00035 0.00100 0.00218
O8 0.01308 0.01366 -0.00478
O9 -0.00314 0.00318 -0.00057
O10 0.00046 -0.00147 -0.00104
O11 -0.00262 -0.00136 0.00337
O12 -0.14427 -0.05969 -0.12898
O13 0.00090 0.00017 -0.00116
O14 0.00246 -0.00337 -0.00121
O15 0.00258 0.00068 0.00316
O16 0.00037 0.00934 -0.00255
O17 0.00159 -0.00080 -0.00130
O18 0.00097 0.00135 -0.00092
O19 0.00103 0.00128 0.00407
O20 0.04084 -0.00149 -0.02234
O21 0.00170 0.00056 0.00132
O22 0.00105 -0.00092 -0.00171
O23 -0.00088 -0.00074 0.00240
O24 0.00444 0.00000 -0.00033
O25 0.00486 -0.00445 0.00742
O26 -0.00770 0.00322 0.00245
O27 0.00252 -0.00209 0.00307
O28 -0.01068 -0.00049 -0.02106
O29 -0.00109 -0.00518 0.00034
O30 0.00093 0.00376 -0.00019
O31 -0.00068 0.00202 0.00195
O32 -0.00065 -0.00365 -0.00229
O33 -0.00539 -0.00374 0.00659
O34 0.00996 0.00483 0.02440
O35 -0.00053 -0.00095 0.00210
O36 0.00349 -0.00050 -0.00059
Mg1 0.00472 0.00261 0.01600
Mg2 0.00034 0.00236 0.00955
Mg3 0.00137 0.00003 0.00582
Mg4 -0.00516 -0.00565 0.00140
Mg5 0.00214 -0.00319 0.00483
Mg6 -0.00604 0.00186 0.00027
Mg7 -0.00131 0.00025 -0.00246
Mg8 -0.00003 0.00127 0.00442
Mg9 0.00336 0.03822 0.03157
Ga1 0.00078 0.00526 -0.00620
Ga2 0.00481 -0.00118 -0.00811
Ga3 -0.00445 -0.00121 -0.00514
Ga4 -0.00040 0.00254 0.00183
Ga5 0.00417 -0.00505 -0.00785
Ga6 0.00008 0.00210 -0.00512

O12 moved by -0.00558 -0.00322 -0.01354
B1 -0.00251 -0.00028 0.00117
B2 0.00034 0.01088 -0.00023
B3 0.00760 -0.00970 0.00515
B4 -0.08521 -0.00014 -0.07297
B5 0.00204 0.00091 0.00305
B6 0.00205 -0.00171 0.00007
B7 -0.00350 0.00131 -0.00057
B8 0.00256 -0.00533 -0.00188
B9 0.00041 -0.00038 0.00180
B10 -0.00105 -0.00792 0.00320
B11 0.00096 0.00139 -0.00023
B12 0.00563 0.00622 -0.00015
O1 -0.00110 -0.00161 -0.00108
O2 -0.00105 -0.00012 0.00016
O3 0.00283 -0.00133 -0.00204
O4 -0.01438 0.00567 0.00721
O5 0.00269 -0.01413 -0.01456
O6 0.00136 0.01446 -0.01473
O7 0.00299 0.00303 -0.00440
O8 -0.01428 -0.01645 0.00671
O9 0.00051 -0.00081 0.00044
O10 0.00099 -0.00099 -0.00008
O11 -0.00008 0.00112 -0.00369
O12 0.15277 0.05788 0.13342
O13 0.00234 0.00056 0.00130
O14 -0.00520 0.00286 -0.00007
O15 -0.00053 -0.00257 -0.00379
O16 -0.00254 -0.00719 0.00444
O17 -0.00113 -0.00098 0.00010
O18 0.00008 0.00120 -0.00011
O19 -0.00144 0.00100 -0.00327
O20 -0.04183 -0.00136 0.02354
O21 -0.00344 -0.00039 -0.00291
O22 0.00057 -0.00118 0.00033
O23 -0.00290 -0.00004 -0.00345
O24 -0.00156 0.00055 0.00206
O25 -0.00398 0.00631 -0.00951
O26 0.00505 -0.00273 -0.00313
O27 0.00018 -0.00089 -0.00421
O28 0.00866 0.00379 0.02298
O29 -0.00046 0.00150 0.00029
O30 0.00065 -0.00131 -0.00079
O31 0.00141 0.00113 -0.00266
O32 -0.00080 0.00091 0.00386
O33 0.00309 0.00470 -0.00814
O34 -0.00882 -0.00690 -0.02429
O35 -0.00154 -0.00114 -0.00086
O36 -0.00051 0.00006 0.00179
Mg1 -0.00514 -0.00293 -0.01472
Mg2 -0.00301 -0.00377 -0.01362
Mg3 -0.00187 -0.00049 -0.00746
Mg4 0.00578 0.00567 -0.00005
Mg5 -0.00155 0.00290 -0.00628
Mg6 0.00582 -0.00142 -0.00104
Mg7 0.00129 0.00040 0.00366
Mg8 -0.00004 -0.00072 -0.00241
Mg9 -0.00361 -0.03638 -0.03224
Ga1 -0.00166 -0.00523 0.00824
Ga2 -0.00569 -0.00052 0.00906
Ga3 0.00266 -0.00159 0.00628
Ga4 0.00048 -0.00194 -0.00473
Ga5 -0.00373 0.00448 0.01012
Ga6 0.00233 0.00164 0.00597

O13 moved by 0.01500 0.00000 0.00000
B1 0.01637 -0.00408 -0.00206
B2 -0.00997 -0.01435 0.00015
B3 0.00012 0.00137 0.00141
B4 -0.00167 0.00873 0.00682
B5 -0.00778 -0.00197 0.00245
B6 0.28089 0.09551 -0.00283
B7 0.00016 -0.00014 -0.00145
B8 -0.00126 -0.00455 -0.00171
B9 0.00181 0.00314 0.00246
B10 -0.01111 0.00578 0.00062
B11 -0.00029 -0.00068 0.00002
B12 -0.00379 0.00452 -0.00342
O1 0.01114 0.00473 0.00006
O2 -0.00070 0.00036 0.00003
O3 0.00138 0.01072 0.01809
O4 0.00035 0.00354 0.00430
O5 0.03578 0.00861 -0.00322
O6 0.00105 0.00056 -0.00170
O7 -0.00109 0.00490 -0.00092
O8 0.00336 -0.00178 0.00378
O9 0.00941 0.02132 0.00386
O10 0.00085 -0.00074 -0.00065
O11 -0.00786 -0.00405 -0.00859
O12 0.00406 -0.00203 -0.00043
O13 -0.49975 -0.15143 -0.00612
O14 -0.00198 -0.00062 -0.00177
O15 0.00326 -0.00072 -0.00491
O16 -0.00037 -0.00165 0.00100
O17 0.01748 0.05781 -0.00821
O18 0.00084 0.00123 0.00061
O19 0.00514 0.00082 -0.00332
O20 -0.00488 -0.00587 -0.00258
O21 0.11111 -0.00514 -0.00525
O22 0.00104 -0.00015 0.00095
O23 0.00255 -0.00063 0.00163
O24 0.00143 0.00241 0.00232
O25 0.00773 0.00341 -0.00090
O26 -0.00185 0.00024 0.00055
O27 0.00118 -0.00304 -0.00068
O28 0.00460 0.00312 -0.01543
O29 -0.00056 -0.01625 -0.00006
O30 0.00032 0.00096 -0.00011
O31 -0.00424 -0.00363 0.00351
O32 -0.00104 0.00039 0.00036
O33 0.01231 -0.01683 -0.00122
O34 0.00055 -0.00201 -0.00150
O35 -0.00221 0.00100 -0.00229
O36 0.00267 -0.00399 0.00850
Mg1 -0.00155 -0.00058 -0.00064
Mg2 -0.01613 -0.00236 -0.00601
Mg3 -0.00355 -0.00189 0.00012
Mg4 0.00016 0.00106 0.00062
Mg5 0.00779 -0.00098 -0.00301
Mg6 0.00217 -0.00099 -0.00371
Mg7 -0.00373 -0.00084 -0.00084
Mg8 0.00315 -0.00062 0.00150
Mg9 0.00023 0.00114 -0.00054
Ga1 -0.00050 0.00042 0.00058
Ga2 0.01957 0.00321 0.00319
Ga3 -0.01017 -0.01776 0.00690
Ga4 0.02682 -0.00052 0.00156
Ga5 0.00411 -0.00136 0.00437
Ga6 -0.00497 0.02324 0.01377

O13 moved by -0.01500 0.00000 0.00000
B1 -0.01633 0.00424 0.00181
B2 0.00979 0.01457 0.00035
B3 0.00018 -0.00138 -0.00131
B4 0.00125 -0.00862 -0.00763
B5 0.00738 0.00211 -0.00199
B6 -0.25495 -0.07983 0.00219
B7 0.00016 -0.00003 0.00161
B8 0.00116 0.00449 0.00112
B9 -0.00172 -0.00327 -0.00194
B10 0.01078 -0.00600 0.00047
B11 0.00044 0.00031 0.00025
B12 0.00425 -0.00385 0.00263
O1 -0.00885 -0.00270 -0.00133
O2 -0.00213 -0.00001 -0.00084
O3 0.00083 -0.01169 -0.01746
O4 -0.00182 -0.00130 -0.00257
O5 -0.03571 -0.01104 0.00189
O6 0.00016 0.00175 0.00094
O7 0.00374 -0.00086 -0.00129
O8 -0.00458 -0.00098 -0.00190
O9 -0.01196 -0.01909 -0.00400
O10 0.00061 -0.00171 -0.00045
O11 0.00505 0.00383 0.00834
O12 -0.00114 0.00223 0.00230
O13 0.47754 0.13390 0.01100
O14 -0.00079 0.00013 0.00052
O15 -0.00122 -0.00118 0.00421
O16 -0.00183 0.00386 0.00093
O17 -0.01717 -0.05889 0.00702
O18 0.00022 0.00132 -0.00161
O19 -0.00551 0.00146 0.00400
O20 0.00402 0.00293 0.00422
O21 -0.10912 0.00517 0.00352
O22 0.00057 -0.00197 -0.00233
O23 -0.00629 -0.00013 -0.00266
O24 0.00146 -0.00182 -0.00056
O25 -0.00672 -0.00156 -0.00105
O26 -0.00072 0.00023 -0.00123
O27 0.00149 0.00007 -0.00046
O28 -0.00601 -0.00044 0.01718
O29 -0.00116 0.01277 0.00073
O30 0.00125 0.00147 -0.00087
O31 0.00497 0.00671 -0.00419
O32 -0.00039 -0.00313 0.00119
O33 -0.01478 0.01805 -0.00022
O34 0.00027 -0.00032 0.00087
O35 0.00011 -0.00308 0.00349
O36 0.00014 0.00356 -0.00742
Mg1 0.00138 0.00032 0.00176
Mg2 0.01562 0.00164 0.00409
Mg3 0.00306 0.00148 -0.00183
Mg4 0.00052 -0.00106 0.00064
Mg5 -0.00715 0.00067 0.00160
Mg6 -0.00240 0.00150 0.00289
Mg7 0.00369 0.00149 0.00204
Mg8 -0.00327 0.00118 0.00047
Mg9 0.00000 -0.00148 -0.00066
Ga1 -0.00038 -0.00045 0.00146
Ga2 -0.02325 -0.00346 -0.00499
Ga3 0.00825 0.01486 -0.00573
Ga4 -0.02688 0.00130 -0.00437
Ga5 -0.00370 0.00088 -0.00203
Ga6 0.00754 -0.01920 -0.01278

O13 moved by 0.00750 0.01299 0.00000
B1 0.00877 -0.00466 -0.00531
B2 -0.01280 -0.00486 -0.00026
B3 0.00078 0.00166 0.00081
B4 0.00221 0.01491 0.00223
B5 -0.00592 0.00098 0.00100
B6 0.22697 0.16804 -0.01760
B7 0.00021 0.00018 -0.00021
B8 -0.00390 -0.00552 -0.00275
B9 0.00358 -0.00568 0.00276
B10 -0.00333 -0.01202 0.00060
B11 -0.00036 -0.00158 0.00114
B12 0.00438 -0.00060 -0.00265
O1 0.00915 0.00451 0.00043
O2 -0.00106 0.00078 -0.00065
O3 0.00427 0.00542 0.01596
O4 0.00110 0.00252 0.00449
O5 0.02464 0.00085 -0.00142
O6 0.00073 0.00075 -0.00188
O7 0.00028 0.00522 -0.00042
O8 -0.00023 -0.00220 0.00261
O9 0.01795 0.02680 0.00663
O10 0.00066 -0.00044 -0.00189
O11 -0.00786 -0.00335 0.00150
O12 0.00295 -0.00329 0.00052
O13 -0.37967 -0.35075 0.05405
O14 -0.00188 -0.00116 -0.00213
O15 0.00428 -0.00300 -0.00534
O16 -0.00238 0.00259 0.00078
O17 0.06414 0.09484 -0.01364
O18 0.00093 0.00104 0.00045
O19 0.00305 -0.00011 -0.00149
O20 -0.00572 -0.00424 0.00691
O21 0.05000 -0.02263 -0.00141
O22 0.00087 -0.00029 -0.00080
O23 0.00018 -0.00077 0.00004
O24 0.00247 0.00346 0.00298
O25 0.00819 0.00575 -0.00042
O26 -0.00152 -0.00034 -0.00038
O27 -0.00156 0.00057 -0.00018
O28 0.00777 -0.00152 -0.01721
O29 -0.00972 0.01550 0.00335
O30 0.00099 0.00197 -0.00234
O31 -0.00155 0.00550 -0.00842
O32 0.00065 0.00229 -0.00084
O33 -0.01162 0.00858 -0.00036
O34 -0.00004 -0.00213 -0.00053
O35 -0.00080 0.00430 -0.00324
O36 -0.00609 -0.00009 -0.00355
Mg1 -0.00114 0.00048 -0.00001
Mg2 -0.01063 0.00062 -0.00463
Mg3 -0.00318 -0.00277 0.00101
Mg4 0.00053 -0.00042 0.00033
Mg5 0.00845 -0.01011 -0.00803
Mg6 0.00060 0.00272 -0.00239
Mg7 -0.00316 -0.00131 0.00026
Mg8 0.00149 -0.00129 0.00460
Mg9 0.00054 -0.00047 0.00021
Ga1 0.00077 -0.00132 0.00195
Ga2 0.01079 0.02309 -0.00417
Ga3 -0.01728 -0.02373 0.01056
Ga4 0.01378 0.04762 -0.02241
Ga5 0.00073 0.00373 0.00645
Ga6 0.00356 0.01534 0.00436

O13 moved by -0.00750 -0.01299 0.00000
B1 -0.00863 0.00475 0.00527
B2 0.01293 0.00460 0.00077
B3 -0.00048 -0.00169 -0.00072
B4 -0.00265 -0.01498 -0.00278
B5 0.00550 -0.00078 -0.00061
B6 -0.20102 -0.15753 0.01729
B7 0.00011 -0.00034 0.00034
B8 0.00381 0.00552 0.00210
B9 -0.00343 0.00567 -0.00222
B10 0.00284 0.01203 0.00050
B11 0.00050 0.00122 -0.00088
B12 -0.00407 0.00128 0.00192
O1 -0.00695 -0.00232 -0.00172
O2 -0.00177 -0.00043 -0.00015
O3 -0.00218 -0.00608 -0.01522
O4 -0.00256 -0.00034 -0.00275
O5 -0.02388 -0.00276 -0.00002
O6 0.00047 0.00158 0.00114
O7 0.00237 -0.00114 -0.00182
O8 -0.00097 -0.00053 -0.00079
O9 -0.02117 -0.02488 -0.00692
O10 0.00080 -0.00202 0.00083
O11 0.00511 0.00323 -0.00175
O12 -0.00006 0.00352 0.00131
O13 0.35587 0.34420 -0.05632
O14 -0.00089 0.00069 0.00091
O15 -0.00221 0.00104 0.00463
O16 0.00021 -0.00040 0.00115
O17 -0.06167 -0.09368 0.01214
O18 0.00013 0.00151 -0.00143
O19 -0.00344 0.00240 0.00226
O20 0.00477 0.00129 -0.00531
O21 -0.05164 0.02226 -0.00026
O22 0.00075 -0.00183 -0.00056
O23 -0.00391 -0.00002 -0.00106
O24 0.00040 -0.00288 -0.00118
O25 -0.00704 -0.00400 -0.00152
O26 -0.00106 0.00081 -0.00028
O27 0.00424 -0.00357 -0.00096
O28 -0.00943 0.00447 0.01919
O29 0.00845 -0.01946 -0.00281
O30 0.00058 0.00045 0.00138
O31 0.00217 -0.00255 0.00782
O32 -0.00207 -0.00505 0.00240
O33 0.00944 -0.00796 -0.00116
O34 0.00086 -0.00019 -0.00010
O35 -0.00138 -0.00638 0.00434
O36 0.00912 -0.00033 0.00475
Mg1 0.00097 -0.00075 0.00112
Mg2 0.01013 -0.00123 0.00284
Mg3 0.00274 0.00237 -0.00275
Mg4 0.00015 0.00043 0.00091
Mg5 -0.00770 0.00981 0.00662
Mg6 -0.00083 -0.00225 0.00154
Mg7 0.00312 0.00193 0.00091
Mg8 -0.00161 0.00188 -0.00271
Mg9 -0.00031 0.00014 -0.00143
Ga1 -0.00166 0.00133 0.00005
Ga2 -0.01191 -0.02476 0.00491
Ga3 0.01523 0.02093 -0.00917
Ga4 -0.01383 -0.05243 0.02364
Ga5 -0.00029 -0.00423 -0.00418
Ga6 -0.00112 -0.01159 -0.00342

O13 moved by 0.00558 0.00322 0.01354
B1 0.01010 -0.01259 -0.00349
B2 -0.00417 -0.00821 0.00206
B3 0.00227 -0.00037 -0.00264
B4 0.00875 -0.00132 -0.00070
B5 -0.00444 -0.00100 0.00119
B6 0.11685 0.04641 0.06651
B7 -0.00144 0.00078 -0.00286
B8 -0.00040 -0.00147 -0.00066
B9 0.00136 0.00940 0.00287
B10 -0.00558 0.00221 0.00042
B11 -0.00027 -0.00030 -0.00171
B12 -0.00962 0.00509 0.00003
O1 0.00556 0.00358 -0.00148
O2 -0.00092 0.00054 0.00166
O3 0.00847 0.01442 0.02349
O4 0.00015 0.00239 0.00246
O5 0.01785 0.00402 -0.00746
O6 -0.00020 0.00132 0.00286
O7 -0.00028 0.00840 -0.00124
O8 0.00329 -0.00076 0.00186
O9 0.00359 0.01078 -0.00275
O10 0.00106 -0.00210 0.00193
O11 -0.01198 0.00419 0.00972
O12 -0.00186 0.00127 0.00042
O13 -0.21788 -0.06040 -0.12083
O14 -0.00206 -0.00001 0.00236
O15 0.00178 -0.00154 -0.00307
O16 0.00038 -0.00133 0.00075
O17 0.01604 0.03094 -0.02414
O18 0.00226 0.00148 0.00263
O19 0.00230 0.00078 -0.00151
O20 -0.00489 0.00572 0.01319
O21 0.04160 -0.00796 -0.02413
O22 0.00153 -0.00005 0.00308
O23 0.00130 -0.00114 0.00122
O24 0.00201 0.00134 0.00156
O25 0.00412 0.00228 -0.00206
O26 -0.00114 -0.00006 0.00328
O27 0.00202 -0.00350 -0.00071
O28 -0.00907 -0.00128 0.00845
O29 -0.00055 -0.00637 -0.00438
O30 0.00019 0.00013 0.00248
O31 -0.00326 -0.01253 0.01021
O32 -0.00118 -0.00231 0.00065
O33 0.00401 -0.00715 -0.00553
O34 -0.00130 -0.00105 0.00291
O35 -0.00357 -0.00123 -0.00202
O36 0.01308 -0.00807 0.01361
Mg1 -0.00012 -0.00099 -0.00320
Mg2 -0.00685 -0.00069 0.00013
Mg3 0.00058 0.00091 -0.00341
Mg4 -0.00050 -0.00166 -0.00327
Mg5 0.00331 -0.00537 0.00227
Mg6 -0.00264 -0.00183 -0.00767
Mg7 -0.00518 -0.00146 -0.00392
Mg8 0.00097 0.00247 -0.00413
Mg9 0.00133 0.00029 -0.00315
Ga1 -0.00018 -0.00033 -0.00338
Ga2 0.00769 0.00258 0.02063
Ga3 -0.00710 -0.01064 0.00797
Ga4 0.01263 -0.00835 0.02544
Ga5 0.00656 0.00215 -0.00590
Ga6 0.00363 0.00958 0.01111

O13 moved by -0.00558 -0.00322 -0.01354
B1 -0.01016 0.01292 0.00335
B2 0.00413 0.00823 -0.00156
B3 -0.00197 0.00035 0.00274
B4 -0.00905 0.00142 0.00007
B5 0.00410 0.00120 -0.00083
B6 -0.11406 -0.04533 -0.06767
B7 0.00177 -0.00097 0.00303
B8 0.00034 0.00146 0.00011
B9 -0.00128 -0.00964 -0.00243
B10 0.00528 -0.00233 0.00067
B11 0.00040 -0.00005 0.00195
B12 0.00982 -0.00440 -0.00068
O1 -0.00331 -0.00144 0.00021
O2 -0.00189 -0.00019 -0.00247
O3 -0.00666 -0.01568 -0.02340
O4 -0.00162 -0.00018 -0.00079
O5 -0.01706 -0.00621 0.00619
O6 0.00141 0.00098 -0.00363
O7 0.00294 -0.00444 -0.00094
O8 -0.00446 -0.00196 -0.00009
O9 -0.00626 -0.00847 0.00264
O10 0.00039 -0.00035 -0.00302
O11 0.00952 -0.00453 -0.01028
O12 0.00471 -0.00106 0.00141
O13 0.22221 0.05867 0.12658
O14 -0.00071 -0.00049 -0.00357
O15 0.00028 -0.00036 0.00247
O16 -0.00252 0.00352 0.00114
O17 -0.01570 -0.03275 0.02266
O18 -0.00121 0.00109 -0.00364
O19 -0.00272 0.00152 0.00233
O20 0.00385 -0.00841 -0.01121
O21 -0.04352 0.00792 0.02196
O22 0.00010 -0.00209 -0.00445
O23 -0.00508 0.00035 -0.00222
O24 0.00089 -0.00077 0.00015
O25 -0.00316 -0.00051 0.00012
O26 -0.00144 0.00053 -0.00398
O27 0.00067 0.00055 -0.00039
O28 0.00744 0.00403 -0.00673
O29 -0.00104 0.00284 0.00500
O30 0.00140 0.00229 -0.00343
O31 0.00403 0.01591 -0.01111
O32 -0.00027 -0.00046 0.00088
O33 -0.00636 0.00809 0.00411
O34 0.00212 -0.00126 -0.00352
O35 0.00151 -0.00085 0.00329
O36 -0.00982 0.00742 -0.01214
Mg1 -0.00005 0.00073 0.00435
Mg2 0.00646 0.00008 -0.00184
Mg3 -0.00104 -0.00130 0.00171
Mg4 0.00116 0.00164 0.00451
Mg5 -0.00274 0.00505 -0.00355
Mg6 0.00235 0.00229 0.00679
Mg7 0.00522 0.00212 0.00510
Mg8 -0.00106 -0.00188 0.00606
Mg9 -0.00107 -0.00063 0.00196
Ga1 -0.00069 0.00034 0.00538
Ga2 -0.01151 -0.00272 -0.02186
Ga3 0.00529 0.00792 -0.00698
Ga4 -0.01287 0.00879 -0.02825
Ga5 -0.00624 -0.00269 0.00821
Ga6 -0.00118 -0.00589 -0.01043

O14 moved by 0.01500 0.00000 0.00000
B1 -0.00686 0.00162 0.00149
B2 -0.00031 -0.00079 -0.00041
B3 0.32193 -0.10054 -0.02267
B4 0.00739 0.00285 -0.00478
B5 0.00127 -0.00138 0.00106
B6 0.00021 0.00030 0.00170
B7 -0.01216 -0.00737 -0.00053
B8 -0.00011 -0.00227 0.00024
B9 0.01065 0.00141 -0.00251
B10 -0.00017 0.00048 0.00074
B11 -0.00880 0.01918 -0.00115
B12 -0.00805 0.00384 0.00038
O1 0.00073 0.00130 -0.00067
O2 0.00819 -0.00213 0.00064
O3 0.00514 -0.00054 0.00245
O4 0.00187 0.00305 -0.00103
O5 0.00059 -0.00062 -0.00019
O6 0.10618 0.01855 -0.00223
O7 0.00621 0.00256 -0.00425
O8 0.00498 -0.00030 0.00156
O9 -0.00080 0.00179 0.00050
O10 0.00044 0.01155 0.00011
O11 0.00115 0.00004 -0.00475
O12 -0.00008 -0.00036 0.00589
O13 0.00102 0.00015 -0.00039
O14 -0.52544 0.13536 0.02403
O15 0.00062 -0.00318 -0.00278
O16 0.00027 -0.00241 0.00224
O17 0.00026 -0.00175 -0.00032
O18 0.02063 0.02686 0.00063
O19 -0.00385 0.00315 0.00219
O20 -0.00930 -0.00052 -0.00245
O21 -0.00087 -0.00010 -0.00194
O22 0.04429 -0.01455 -0.00071
O23 -0.00210 0.00086 -0.00009
O24 0.00103 0.00193 0.00035
O25 0.00055 0.00093 -0.00151
O26 0.00782 -0.00183 0.00030
O27 -0.00410 0.00273 -0.00765
O28 -0.00501 0.00415 0.00895
O29 -0.00045 -0.00253 -0.00140
O30 0.00554 -0.01464 0.00118
O31 -0.00104 0.00059 -0.00014
O32 -0.00120 -0.00168 0.00061
O33 -0.00142 0.00057 -0.00108
O34 0.02433 -0.06236 -0.00364
O35 -0.00053 -0.00624 0.00928
O36 0.00748 -0.00633 -0.00915
Mg1 -0.01668 0.00198 -0.00418
Mg2 -0.00210 -0.00058 -0.00102
Mg3 -0.00270 -0.00934 -0.00847
Mg4 0.00948 -0.00204 -0.00121
Mg5 0.00070 -0.00013 -0.00029
Mg6 0.00280 -0.00590 0.00787
Mg7 0.00984 -0.00252 -0.00365
Mg8 0.01504 0.00529 0.00162
Mg9 -0.00397 0.00663 -0.00519
Ga1 -0.00455 -0.01827 0.01320
Ga2 0.00004 -0.00161 0.00004
Ga3 -0.00529 -0.00049 0.00020
Ga4 0.00431 0.00018 0.00059
Ga5 -0.00863 0.01241 0.00831
Ga6 0.00353 0.00301 0.00411

O14 moved by -0.01500 0.00000 0.00000
B1 0.00700 -0.00146 -0.00169
B2 0.00027 0.00076 0.00091
B3 -0.35556 0.11820 0.02662
B4 -0.00799 -0.00274 0.00413
B5 -0.00164 0.00170 -0.00073
B6 -0.00023 -0.00085 -0.00069
B7 0.01255 0.00715 0.00069
B8 0.00005 0.00223 -0.00081
B9 -0.01054 -0.00167 0.00306
B10 -0.00011 -0.00051 0.00036
B11 0.00904 -0.01940 0.00139
B12 0.00839 -0.00314 -0.00105
O1 0.00152 0.00083 -0.00062
O2 -0.01104 0.00236 -0.00146
O3 -0.00304 -0.00026 -0.00161
O4 -0.00335 -0.00081 0.00270
O5 0.00039 -0.00154 -0.00117
O6 -0.10861 -0.01679 0.00161
O7 -0.00363 0.00146 0.00215
O8 -0.00622 -0.00245 0.00016
O9 -0.00187 0.00061 -0.00066
O10 0.00113 -0.01393 -0.00121
O11 -0.00382 -0.00026 0.00448
O12 0.00306 0.00056 -0.00411
O13 0.00222 0.00060 0.00051
O14 0.55622 -0.15539 -0.02996
O15 0.00146 0.00126 0.00219
O16 -0.00244 0.00459 -0.00035
O17 0.00021 -0.00002 -0.00090
O18 -0.01949 -0.02400 -0.00162
O19 0.00345 -0.00102 -0.00152
O20 0.00845 -0.00256 0.00448
O21 -0.00084 0.00028 0.00034
O22 -0.04176 0.01219 -0.00065
O23 -0.00168 -0.00167 -0.00092
O24 0.00185 -0.00136 0.00137
O25 0.00043 0.00083 -0.00044
O26 -0.01045 0.00235 -0.00099
O27 0.00695 -0.00566 0.00642
O28 0.00364 -0.00134 -0.00704
O29 -0.00109 -0.00118 0.00200
O30 -0.00404 0.01702 -0.00214
O31 0.00175 0.00260 -0.00055
O32 -0.00025 -0.00106 0.00097
O33 -0.00094 0.00031 -0.00040
O34 -0.02343 0.06094 0.00303
O35 -0.00160 0.00416 -0.00803
O36 -0.00449 0.00585 0.01029
Mg1 0.01660 -0.00236 0.00543
Mg2 0.00166 -0.00005 -0.00074
Mg3 0.00213 0.00906 0.00690
Mg4 -0.00886 0.00216 0.00250
Mg5 -0.00012 -0.00015 -0.00108
Mg6 -0.00178 0.00682 -0.00994
Mg7 -0.00845 0.00374 0.00627
Mg8 -0.01512 -0.00436 0.00048
Mg9 0.00424 -0.00700 0.00403
Ga1 0.00352 0.01854 -0.01142
Ga2 -0.00085 -0.00010 0.00084
Ga3 0.00351 -0.00228 0.00090
Ga4 -0.00425 0.00046 -0.00334
Ga5 0.00907 -0.01301 -0.00609
Ga6 -0.00120 0.00074 -0.00324

O14 moved by 0.00750 0.01299 0.00000
B1 -0.00164 0.00296 0.00109
B2 -0.00079 0.00038 -0.00062
B3 0.07305 0.06485 0.00030
B4 0.00641 0.01334 -0.00179
B5 -0.00124 -0.00570 -0.00079
B6 0.00068 0.00004 0.00101
B7 -0.00847 -0.01560 -0.00090
B8 -0.00213 -0.00311 0.00057
B9 0.00554 -0.00302 0.00280
B10 -0.00035 -0.00070 0.00088
B11 -0.00011 0.00581 -0.00021
B12 -0.00017 -0.00133 -0.00001
O1 0.00107 0.00062 -0.00068
O2 0.00204 0.00168 -0.00005
O3 0.00310 -0.00095 0.00196
O4 0.00114 0.00222 -0.00095
O5 0.00106 -0.00139 0.00062
O6 0.06848 -0.00872 -0.00216
O7 0.00337 0.00147 -0.00302
O8 0.00120 -0.00078 0.00159
O9 -0.00085 0.00143 0.00048
O10 0.00638 0.02049 -0.00117
O11 -0.00201 -0.00250 0.00003
O12 -0.00010 -0.00297 0.00144
O13 0.00101 -0.00047 0.00035
O14 -0.14817 -0.18110 -0.02820
O15 0.00017 0.00138 0.00039
O16 -0.00146 0.00309 0.00054
O17 0.00022 -0.00071 -0.00113
O18 0.03080 0.03257 0.00058
O19 -0.00182 0.00584 0.00881
O20 -0.00753 -0.00103 -0.01358
O21 -0.00144 0.00010 -0.00017
O22 0.01286 -0.00831 -0.00075
O23 0.00006 0.00243 -0.00054
O24 0.00261 0.00263 0.00022
O25 0.00075 0.00138 -0.00088
O26 -0.00045 0.00210 -0.00024
O27 0.00142 0.00067 -0.01022
O28 0.00124 -0.00103 0.01474
O29 -0.00061 -0.00189 -0.00015
O30 -0.00360 0.00558 -0.00125
O31 -0.00050 0.00329 -0.00053
O32 -0.00007 0.00117 0.00172
O33 -0.00146 0.00111 -0.00183
O34 -0.04406 0.02356 0.00373
O35 -0.00330 -0.00227 0.00068
O36 -0.00021 -0.00122 0.00048
Mg1 -0.00658 0.00425 -0.00216
Mg2 -0.00095 0.00009 -0.00115
Mg3 -0.00481 -0.00585 -0.00573
Mg4 0.00139 -0.01254 0.00555
Mg5 0.00018 -0.00179 0.00096
Mg6 0.00280 0.01165 0.00086
Mg7 0.00657 0.01244 0.00257
Mg8 0.00611 0.04996 0.02175
Mg9 0.00248 -0.00214 0.00197
Ga1 -0.00735 -0.01016 0.00946
Ga2 -0.00115 -0.00180 -0.00020
Ga3 -0.00119 -0.00326 0.00055
Ga4 0.00244 -0.00064 -0.00394
Ga5 0.00478 -0.00414 -0.00405
Ga6 0.00309 0.00650 0.00037

O14 moved by -0.00750 -0.01299 0.00000
B1 0.00169 -0.00274 -0.00122
B2 0.00076 -0.00040 0.00113
B3 -0.06980 -0.06551 -0.00040
B4 -0.00675 -0.01333 0.00102
B5 0.00094 0.00594 0.00117
B6 -0.00072 -0.00058 0.00001
B7 0.00866 0.01549 0.00104
B8 0.00207 0.00311 -0.00111
B9 -0.00546 0.00281 -0.00234
B10 0.00009 0.00067 0.00021
B11 0.00023 -0.00609 0.00045
B12 0.00042 0.00203 -0.00068
O1 0.00118 0.00151 -0.00061
O2 -0.00486 -0.00133 -0.00075
O3 -0.00095 0.00010 -0.00112
O4 -0.00260 -0.00001 0.00262
O5 -0.00009 -0.00076 -0.00200
O6 -0.06820 0.01153 0.00150
O7 -0.00072 0.00255 0.00080
O8 -0.00237 -0.00195 0.00021
O9 -0.00182 0.00095 -0.00067
O10 -0.00504 -0.02318 0.00011
O11 -0.00065 0.00228 -0.00039
O12 0.00297 0.00320 0.00044
O13 0.00225 0.00122 -0.00027
O14 0.14074 0.18379 0.02911
O15 0.00187 -0.00332 -0.00106
O16 -0.00070 -0.00092 0.00139
O17 0.00026 -0.00107 -0.00010
O18 -0.02897 -0.02925 -0.00155
O19 0.00136 -0.00357 -0.00798
O20 0.00650 -0.00189 0.01523
O21 -0.00026 0.00008 -0.00143
O22 -0.01104 0.00613 -0.00059
O23 -0.00387 -0.00322 -0.00047
O24 0.00025 -0.00205 0.00148
O25 0.00021 0.00038 -0.00108
O26 -0.00200 -0.00166 -0.00044
O27 0.00124 -0.00359 0.00915
O28 -0.00283 0.00388 -0.01312
O29 -0.00094 -0.00183 0.00074
O30 0.00522 -0.00322 0.00031
O31 0.00123 -0.00013 -0.00016
O32 -0.00138 -0.00396 -0.00017
O33 -0.00092 -0.00023 0.00035
O34 0.04461 -0.02614 -0.00436
O35 0.00121 0.00019 0.00056
O36 0.00328 0.00072 0.00068
Mg1 0.00632 -0.00448 0.00327
Mg2 0.00051 -0.00072 -0.00063
Mg3 0.00441 0.00540 0.00403
Mg4 -0.00057 0.01245 -0.00428
Mg5 0.00041 0.00147 -0.00231
Mg6 -0.00244 -0.01111 -0.00236
Mg7 -0.00577 -0.01171 -0.00059
Mg8 -0.00541 -0.05269 -0.02194
Mg9 -0.00232 0.00185 -0.00324
Ga1 0.00651 0.01004 -0.00747
Ga2 0.00035 0.00011 0.00110
Ga3 -0.00065 0.00050 0.00061
Ga4 -0.00243 0.00131 0.00126
Ga5 -0.00457 0.00371 0.00642
Ga6 -0.00068 -0.00277 0.00054

O14 moved by 0.00558 0.00322 0.01354
B1 -0.00189 0.00182 0.00034
B2 -0.00258 -0.00090 -0.00254
B3 0.08409 -0.00169 0.07013
B4 -0.00929 0.00775 -0.00478
B5 -0.00041 -0.01106 0.00086
B6 0.00266 0.00068 -0.00078
B7 -0.00498 -0.00570 -0.00012
B8 -0.00087 -0.00151 0.00001
B9 0.00169 0.00778 -0.00262
B10 -0.00021 -0.00011 -0.00086
B11 -0.00244 0.00513 0.00178
B12 0.00393 -0.00111 0.00040
O1 0.00233 0.00104 0.00228
O2 0.00156 0.00012 -0.00140
O3 0.00364 -0.00002 0.00248
O4 -0.00057 0.00128 -0.00008
O5 0.00173 -0.00082 0.00286
O6 0.03963 0.00390 -0.02447
O7 0.00288 0.00214 -0.00261
O8 -0.00021 -0.00133 0.00044
O9 0.00036 0.00279 0.00339
O10 0.00231 0.00675 -0.00429
O11 -0.00212 -0.00032 -0.00132
O12 0.00581 -0.00278 0.00011
O13 0.00030 -0.00088 0.00362
O14 -0.15008 -0.05232 -0.13542
O15 -0.00100 0.00118 -0.00094
O16 -0.00142 0.00103 0.00026
O17 -0.00095 -0.00244 0.00236
O18 0.01301 0.01549 -0.00601
O19 -0.00216 0.01509 0.01423
O20 0.00028 -0.01432 0.01609
O21 -0.00246 0.00077 0.00161
O22 0.01356 -0.00552 -0.00688
O23 0.00008 0.00229 -0.00062
O24 0.00117 0.00075 0.00010
O25 0.00086 0.00103 0.00041
O26 0.00063 0.00010 -0.00154
O27 -0.00527 -0.00694 0.00683
O28 0.00760 0.00704 0.02378
O29 -0.00180 -0.00132 0.00248
O30 0.00083 -0.00103 -0.00355
O31 -0.00007 -0.00180 -0.00038
O32 -0.00062 0.00117 0.00117
O33 -0.00075 -0.00004 0.00243
O34 -0.00849 -0.00396 -0.02221
O35 0.00361 -0.00708 0.01004
O36 -0.00480 0.00278 0.00359
Mg1 -0.00536 0.00124 0.00169
Mg2 -0.00151 -0.00043 -0.00409
Mg3 -0.00567 -0.00527 -0.00001
Mg4 0.00200 0.00073 0.00745
Mg5 0.00106 0.00300 -0.00539
Mg6 0.00698 0.00343 0.01334
Mg7 0.00395 0.00441 0.01421
Mg8 0.00371 0.03471 0.03248
Mg9 -0.00009 0.00081 0.00287
Ga1 0.00237 -0.00509 0.01050
Ga2 -0.00144 -0.00053 -0.00482
Ga3 -0.00482 -0.00135 -0.00500
Ga4 0.00375 -0.00434 -0.01042
Ga5 -0.00026 0.00191 0.00452
Ga6 0.00623 0.00188 -0.00794

O14 moved by -0.00558 -0.00322 -0.01354
B1 0.00195 -0.00160 -0.00045
B2 0.00255 0.00088 0.00305
B3 -0.08105 0.00110 -0.06876
B4 0.00898 -0.00786 0.00409
B5 0.00006 0.01114 -0.00043
B6 -0.00271 -0.00121 0.00181
B7 0.00530 0.00553 0.00027
B8 0.00082 0.00153 -0.00059
B9 -0.00156 -0.00789 0.00310
B10 -0.00004 0.00008 0.00195
B11 0.00258 -0.00549 -0.00150
B12 -0.00368 0.00180 -0.00112
O1 -0.00008 0.00109 -0.00354
O2 -0.00439 0.00025 0.00059
O3 -0.00146 -0.00081 -0.00167
O4 -0.00090 0.00092 0.00179
O5 -0.00076 -0.00131 -0.00425
O6 -0.03828 -0.00160 0.02417
O7 -0.00023 0.00188 0.00037
O8 -0.00097 -0.00139 0.00140
O9 -0.00302 -0.00042 -0.00358
O10 -0.00085 -0.00916 0.00323
O11 -0.00056 0.00011 0.00093
O12 -0.00297 0.00303 0.00180
O13 0.00297 0.00163 -0.00356
O14 0.14112 0.05403 0.13178
O15 0.00301 -0.00308 0.00025
O16 -0.00075 0.00116 0.00169
O17 0.00143 0.00066 -0.00358
O18 -0.01194 -0.01288 0.00491
O19 0.00172 -0.01251 -0.01313
O20 -0.00115 0.01175 -0.01463
O21 0.00076 -0.00059 -0.00320
O22 -0.01191 0.00340 0.00548
O23 -0.00385 -0.00304 -0.00044
O24 0.00171 -0.00019 0.00166
O25 0.00010 0.00074 -0.00237
O26 -0.00315 0.00034 0.00086
O27 0.00785 0.00389 -0.00790
O28 -0.00945 -0.00447 -0.02276
O29 0.00026 -0.00239 -0.00189
O30 0.00075 0.00342 0.00260
O31 0.00080 0.00493 -0.00035
O32 -0.00083 -0.00398 0.00043
O33 -0.00163 0.00093 -0.00391
O34 0.00976 0.00115 0.02141
O35 -0.00560 0.00487 -0.00864
O36 0.00792 -0.00328 -0.00240
Mg1 0.00515 -0.00148 -0.00064
Mg2 0.00109 -0.00021 0.00227
Mg3 0.00527 0.00487 -0.00181
Mg4 -0.00128 -0.00067 -0.00629
Mg5 -0.00047 -0.00334 0.00402
Mg6 -0.00701 -0.00293 -0.01437
Mg7 -0.00164 -0.00290 -0.01077
Mg8 -0.00332 -0.03634 -0.03124
Mg9 0.00029 -0.00111 -0.00418
Ga1 -0.00326 0.00502 -0.00833
Ga2 0.00062 -0.00118 0.00576
Ga3 0.00292 -0.00140 0.00615
Ga4 -0.00383 0.00507 0.00775
Ga5 0.00055 -0.00234 -0.00203
Ga6 -0.00376 0.00186 0.00877

O15 moved by 0.01500 0.00000 0.00000
B1 -0.01120 -0.00414 -0.00035
B2 -0.00198 0.00528 -0.00053
B3 0.00141 -0.00432 0.00260
B4 -0.00127 -0.00054 -0.00122
B5 0.27538 -0.12223 0.01433
B6 0.00015 -0.00981 0.00498
B7 -0.00697 0.00147 0.00249
B8 0.00009 0.00038 0.00003
B9 -0.01116 0.00907 0.00041
B10 -0.00487 -0.00545 -0.00140
B11 0.01564 0.00530 -0.00251
B12 0.00196 0.00060 -0.00111
O1 0.00177 -0.00231 0.00134
O2 -0.00684 0.00427 -0.00850
O3 0.00783 -0.00302 0.00027
O4 -0.00105 0.00082 0.00061
O5 0.00129 -0.00476 0.00339
O6 0.00136 0.00330 -0.00034
O7 0.00271 0.01609 -0.00125
O8 -0.00162 -0.00132 0.00079
O9 -0.00084 -0.00066 -0.00071
O10 0.00493 -0.00099 -0.00391
O11 0.00897 0.01682 -0.00313
O12 0.00192 0.00036 0.00238
O13 0.00390 0.00284 -0.00062
O14 -0.00181 -0.00098 -0.00249
O15 -0.51086 0.15931 -0.05071
O16 -0.00220 0.00115 0.00248
O17 0.00654 -0.00035 -0.01529
O18 0.00270 0.00019 -0.00415
O19 0.00691 -0.05607 0.00079
O20 0.00013 -0.00112 0.00075
O21 -0.00665 0.00485 -0.00261
O22 -0.00161 -0.00413 -0.00039
O23 0.10822 -0.00287 0.00606
O24 0.00150 -0.00029 -0.00020
O25 0.00437 0.00625 0.00835
O26 0.00291 0.00062 0.00128
O27 0.00926 -0.00539 -0.00058
O28 -0.00011 0.00154 0.00094
O29 -0.00013 0.00192 -0.00011
O30 0.00245 -0.00859 0.01931
O31 0.03182 -0.00266 -0.00694
O32 -0.00003 -0.00098 0.00207
O33 0.00376 0.00195 0.00231
O34 -0.00343 0.00595 0.00374
O35 0.01386 -0.02104 0.00142
O36 0.00134 -0.00056 0.00213
Mg1 0.00000 -0.00075 -0.00004
Mg2 0.00209 0.00065 -0.00423
Mg3 -0.00050 -0.00070 -0.00011
Mg4 0.00292 0.00085 0.00277
Mg5 -0.00252 0.00185 -0.00031
Mg6 -0.00021 0.00149 0.00034
Mg7 -0.00481 0.00967 0.00408
Mg8 -0.00415 0.00148 -0.00074
Mg9 -0.00053 -0.00230 -0.00415
Ga1 -0.00659 -0.01965 0.01230
Ga2 -0.02459 0.00208 -0.00819
Ga3 0.02468 0.00221 0.00556
Ga4 -0.00058 -0.00155 -0.00229
Ga5 0.04998 0.01316 0.02310
Ga6 0.01433 0.00574 -0.00429

O15 moved by -0.01500 0.00000 0.00000
B1 0.01123 0.00454 0.00023
B2 0.00191 -0.00524 0.00102
B3 -0.00109 0.00426 -0.00247
B4 0.00093 0.00056 0.00052
B5 -0.25218 0.10460 -0.01304
B6 -0.00028 0.00920 -0.00403
B7 0.00727 -0.00160 -0.00225
B8 -0.00015 -0.00037 -0.00058
B9 0.01108 -0.00950 0.00007
B10 0.00483 0.00543 0.00242
B11 -0.01561 -0.00561 0.00260
B12 -0.00169 0.00006 0.00042
O1 0.00050 0.00442 -0.00259
O2 0.00389 -0.00394 0.00780
O3 -0.00563 0.00205 0.00053
O4 -0.00042 0.00139 0.00107
O5 -0.00033 0.00256 -0.00472
O6 -0.00018 -0.00099 -0.00042
O7 -0.00023 -0.01228 -0.00091
O8 0.00043 -0.00141 0.00102
O9 -0.00181 0.00299 0.00052
O10 -0.00346 -0.00144 0.00274
O11 -0.01171 -0.01739 0.00284
O12 0.00094 -0.00014 -0.00054
O13 -0.00058 -0.00207 0.00074
O14 -0.00096 0.00050 0.00126
O15 0.49220 -0.14047 0.05302
O16 0.00005 0.00106 -0.00056
O17 -0.00595 -0.00132 0.01415
O18 -0.00165 0.00234 0.00312
O19 -0.00774 0.05792 0.00010
O20 -0.00105 -0.00174 0.00095
O21 0.00503 -0.00456 0.00094
O22 0.00325 0.00200 -0.00095
O23 -0.10846 0.00194 -0.00696
O24 0.00138 0.00086 0.00192
O25 -0.00370 -0.00452 -0.01041
O26 -0.00545 -0.00017 -0.00196
O27 -0.00655 0.00249 -0.00055
O28 -0.00145 0.00126 0.00078
O29 -0.00145 -0.00564 0.00072
O30 -0.00076 0.01117 -0.02052
O31 -0.03176 0.00605 0.00634
O32 -0.00142 -0.00181 -0.00053
O33 -0.00620 -0.00098 -0.00366
O34 0.00427 -0.00820 -0.00434
O35 -0.01583 0.01927 -0.00012
O36 0.00172 0.00009 -0.00094
Mg1 -0.00016 0.00050 0.00118
Mg2 -0.00249 -0.00132 0.00245
Mg3 0.00008 0.00031 -0.00161
Mg4 -0.00223 -0.00088 -0.00153
Mg5 0.00307 -0.00216 -0.00104
Mg6 -0.00007 -0.00101 -0.00116
Mg7 0.00479 -0.00896 -0.00291
Mg8 0.00402 -0.00090 0.00267
Mg9 0.00076 0.00197 0.00295
Ga1 0.00589 0.01941 -0.01019
Ga2 0.02365 -0.00360 0.00884
Ga3 -0.02668 -0.00467 -0.00423
Ga4 0.00057 0.00226 -0.00039
Ga5 -0.05454 -0.01655 -0.02483
Ga6 -0.01186 -0.00204 0.00505

O15 moved by 0.00750 0.01299 0.00000
B1 -0.01076 -0.01480 -0.00106
B2 0.00329 -0.00050 0.00166
B3 -0.00058 -0.01040 -0.00079
B4 -0.00065 -0.00054 -0.00141
B5 0.03619 0.08500 0.01499
B6 -0.00487 0.00649 0.00327
B7 -0.00211 0.00222 0.00116
B8 0.00032 0.00031 -0.00150
B9 0.00634 0.00821 0.00076
B10 -0.00938 -0.00692 0.00074
B11 0.00798 -0.00057 0.00544
B12 0.00088 -0.00003 0.00022
O1 -0.00060 0.00257 -0.00226
O2 0.00077 0.00224 -0.01159
O3 0.00311 0.00071 0.00028
O4 -0.00094 0.00052 0.00171
O5 -0.00086 -0.00287 -0.00086
O6 0.00357 0.00560 -0.00088
O7 0.01238 0.03318 -0.00315
O8 -0.00106 -0.00099 -0.00012
O9 -0.00266 0.00334 0.00115
O10 0.00256 -0.00180 -0.00168
O11 0.02062 0.02370 -0.00317
O12 0.00227 0.00023 0.00296
O13 0.00295 -0.00053 -0.00043
O14 -0.00351 0.00285 0.00048
O15 -0.11695 -0.20789 -0.06178
O16 -0.00150 0.00078 0.00144
O17 -0.00263 -0.00587 0.00124
O18 -0.00006 -0.00014 -0.00067
O19 -0.04433 0.04257 -0.00305
O20 -0.00070 -0.00144 0.00245
O21 0.00118 0.00119 -0.01128
O22 -0.00095 -0.00076 -0.00167
O23 0.05116 -0.01966 0.00143
O24 0.00134 0.00002 0.00091
O25 0.01314 0.00601 0.01293
O26 0.00132 -0.00044 0.00090
O27 0.00104 -0.00019 -0.00069
O28 -0.00059 0.00203 0.00136
O29 0.00139 0.00327 -0.00041
O30 -0.00195 -0.00454 0.00159
O31 0.00997 -0.00375 -0.00319
O32 -0.00060 -0.00105 0.00208
O33 0.00327 0.00030 -0.00014
O34 -0.00061 0.00931 0.01159
O35 -0.01398 0.00461 -0.00134
O36 0.00154 0.00019 0.00076
Mg1 -0.00116 -0.00127 -0.00009
Mg2 0.00139 0.00336 -0.00223
Mg3 -0.00131 -0.00123 -0.00022
Mg4 0.00281 0.00332 -0.00068
Mg5 0.00006 -0.00083 -0.00179
Mg6 0.00095 0.00043 -0.00094
Mg7 0.00497 -0.00324 -0.00096
Mg8 -0.00084 -0.00052 0.00014
Mg9 -0.00133 0.00094 -0.00375
Ga1 -0.01058 -0.00709 0.00842
Ga2 -0.00831 0.00305 -0.00265
Ga3 0.01120 0.01571 0.01054
Ga4 -0.00085 -0.00207 -0.00260
Ga5 0.03818 0.03742 0.02686
Ga6 -0.00098 -0.00977 0.00957

O15 moved by -0.00750 -0.01299 0.00000
B1 0.01106 0.01492 0.00093
B2 -0.00328 0.00045 -0.00114
B3 0.00083 0.01042 0.00086
B4 0.00030 0.00057 0.00073
B5 -0.03889 -0.08300 -0.01469
B6 0.00478 -0.00701 -0.00228
B7 0.00249 -0.00240 -0.00102
B8 -0.00037 -0.00031 0.00092
B9 -0.00621 -0.00842 -0.00029
B10 0.00908 0.00690 0.00037
B11 -0.00788 0.00023 -0.00514
B12 -0.00061 0.00070 -0.00091
O1 0.00285 -0.00041 0.00095
O2 -0.00352 -0.00195 0.01067
O3 -0.00108 -0.00149 0.00054
O4 -0.00054 0.00169 -0.00001
O5 0.00182 0.00074 -0.00054
O6 -0.00236 -0.00331 0.00011
O7 -0.00946 -0.02852 0.00089
O8 -0.00013 -0.00174 0.00192
O9 -0.00003 -0.00097 -0.00134
O10 -0.00113 -0.00067 0.00063
O11 -0.02371 -0.02452 0.00292
O12 0.00059 -0.00001 -0.00113
O13 0.00031 0.00129 0.00052
O14 0.00077 -0.00334 -0.00167
O15 0.12501 0.20421 0.06257
O16 -0.00066 0.00142 0.00048
O17 0.00311 0.00407 -0.00245
O18 0.00109 0.00269 -0.00030
O19 0.04462 -0.04038 0.00399
O20 -0.00022 -0.00143 -0.00075
O21 -0.00279 -0.00103 0.00978
O22 0.00257 -0.00136 0.00030
O23 -0.05469 0.01841 -0.00259
O24 0.00154 0.00054 0.00083
O25 -0.01203 -0.00427 -0.01466
O26 -0.00391 0.00092 -0.00157
O27 0.00166 -0.00278 -0.00044
O28 -0.00097 0.00077 0.00035
O29 -0.00292 -0.00698 0.00102
O30 0.00356 0.00700 -0.00261
O31 -0.00938 0.00695 0.00252
O32 -0.00086 -0.00173 -0.00051
O33 -0.00564 0.00056 -0.00138
O34 0.00151 -0.01176 -0.01244
O35 0.01178 -0.00658 0.00256
O36 0.00151 -0.00065 0.00044
Mg1 0.00101 0.00100 0.00123
Mg2 -0.00182 -0.00398 0.00048
Mg3 0.00086 0.00085 -0.00150
Mg4 -0.00216 -0.00334 0.00188
Mg5 0.00053 0.00050 0.00044
Mg6 -0.00122 0.00003 0.00009
Mg7 -0.00488 0.00381 0.00209
Mg8 0.00074 0.00110 0.00177
Mg9 0.00158 -0.00128 0.00254
Ga1 0.00963 0.00731 -0.00643
Ga2 0.00766 -0.00481 0.00362
Ga3 -0.01364 -0.01675 -0.00757
Ga4 0.00085 0.00274 -0.00011
Ga5 -0.04193 -0.03909 -0.02777
Ga6 0.00316 0.01342 -0.00869

O15 moved by 0.00558 0.00322 0.01354
B1 -0.00753 -0.00735 -0.00043
B2 0.00147 0.00041 0.00071
B3 0.00167 -0.01403 0.00210
B4 -0.00017 -0.00075 -0.00283
B5 0.08733 -0.00182 0.07742
B6 0.00623 0.00654 0.00134
B7 -0.00343 0.00122 0.00145
B8 0.00032 -0.00115 -0.00296
B9 0.00150 0.00758 0.00247
B10 -0.01461 -0.00870 0.00208
B11 0.00837 0.01223 -0.00217
B12 0.00034 0.00212 -0.00351
O1 0.00081 0.00096 -0.00107
O2 -0.01149 -0.00552 0.00683
O3 0.00360 -0.00066 -0.00102
O4 -0.00072 0.00091 0.00408
O5 0.00050 -0.00266 -0.00042
O6 0.00236 0.00499 -0.00132
O7 0.00714 0.01776 -0.00710
O8 -0.00041 -0.00234 0.00375
O9 -0.00202 0.00332 0.00107
O10 0.00213 -0.00092 -0.00213
O11 0.00973 0.01459 -0.00696
O12 0.00240 0.00051 0.00492
O13 -0.00161 -0.00206 -0.00066
O14 -0.00424 0.00238 -0.00094
O15 -0.19594 -0.05301 -0.16829
O16 -0.00178 0.00057 0.00500
O17 -0.01083 -0.00181 0.01018
O18 0.00054 0.00062 -0.00157
O19 -0.00991 0.00063 -0.02215
O20 -0.00130 -0.00122 0.00451
O21 -0.00468 -0.00892 0.00720
O22 -0.00035 -0.00663 -0.00092
O23 0.04240 -0.00525 -0.01737
O24 0.00049 0.00116 0.00315
O25 0.02124 0.01173 0.01827
O26 0.00267 0.00064 0.00073
O27 0.00224 -0.00256 -0.00216
O28 -0.00091 0.00182 0.00297
O29 0.00143 0.00322 -0.00032
O30 0.00858 -0.01218 0.02224
O31 0.01297 -0.00236 -0.00794
O32 0.00021 -0.00045 0.00438
O33 0.00492 -0.00053 -0.00099
O34 -0.00140 0.01809 0.01481
O35 -0.00464 -0.00322 -0.00588
O36 0.00177 -0.00119 0.00508
Mg1 -0.00094 0.00016 -0.00233
Mg2 -0.00179 0.00338 -0.00802
Mg3 0.00143 -0.00040 -0.00416
Mg4 0.00502 -0.00050 -0.00490
Mg5 0.00203 -0.00230 -0.00505
Mg6 0.00048 0.00150 -0.00362
Mg7 0.00010 0.00144 0.00409
Mg8 -0.00439 0.00131 -0.00294
Mg9 -0.00264 -0.00188 -0.00825
Ga1 -0.00090 -0.00576 0.01415
Ga2 -0.00802 0.00094 0.00226
Ga3 0.01097 0.00707 0.02674
Ga4 0.00001 -0.00101 -0.00678
Ga5 0.03860 0.02552 0.04433
Ga6 0.00262 0.00379 0.00886

O15 moved by -0.00558 -0.00322 -0.01354
B1 0.00765 0.00759 0.00031
B2 -0.00147 -0.00045 -0.00017
B3 -0.00140 0.01419 -0.00209
B4 -0.00018 0.00080 0.00217
B5 -0.08882 0.00239 -0.07824
B6 -0.00630 -0.00705 -0.00029
B7 0.00379 -0.00139 -0.00132
B8 -0.00035 0.00115 0.00238
B9 -0.00146 -0.00784 -0.00200
B10 0.01420 0.00860 -0.00091
B11 -0.00840 -0.01270 0.00240
B12 -0.00009 -0.00147 0.00283
O1 0.00145 0.00120 -0.00025
O2 0.00882 0.00596 -0.00768
O3 -0.00152 -0.00017 0.00184
O4 -0.00076 0.00130 -0.00237
O5 0.00047 0.00051 -0.00101
O6 -0.00118 -0.00274 0.00059
O7 -0.00449 -0.01375 0.00481
O8 -0.00077 -0.00038 -0.00196
O9 -0.00067 -0.00095 -0.00129
O10 -0.00070 -0.00154 0.00107
O11 -0.01245 -0.01499 0.00675
O12 0.00047 -0.00031 -0.00310
O13 0.00486 0.00281 0.00072
O14 0.00152 -0.00289 -0.00023
O15 0.20644 0.05065 0.17107
O16 -0.00037 0.00164 -0.00310
O17 0.01116 0.00005 -0.01129
O18 0.00051 0.00193 0.00062
O19 0.00903 0.00230 0.02303
O20 0.00040 -0.00165 -0.00282
O21 0.00293 0.00895 -0.00872
O22 0.00200 0.00456 -0.00041
O23 -0.04628 0.00443 0.01572
O24 0.00239 -0.00059 -0.00142
O25 -0.01978 -0.00971 -0.01964
O26 -0.00526 -0.00017 -0.00136
O27 0.00049 -0.00040 0.00103
O28 -0.00066 0.00096 -0.00126
O29 -0.00294 -0.00688 0.00088
O30 -0.00724 0.01498 -0.02382
O31 -0.01240 0.00557 0.00731
O32 -0.00168 -0.00233 -0.00282
O33 -0.00724 0.00137 -0.00055
O34 0.00229 -0.02090 -0.01590
O35 0.00267 0.00112 0.00716
O36 0.00128 0.00074 -0.00391
Mg1 0.00079 -0.00043 0.00345
Mg2 0.00136 -0.00396 0.00623
Mg3 -0.00189 0.00002 0.00244
Mg4 -0.00442 0.00048 0.00616
Mg5 -0.00146 0.00195 0.00373
Mg6 -0.00076 -0.00105 0.00278
Mg7 -0.00004 -0.00084 -0.00305
Mg8 0.00433 -0.00074 0.00486
Mg9 0.00291 0.00156 0.00707
Ga1 0.00009 0.00587 -0.01230
Ga2 0.00733 -0.00265 -0.00120
Ga3 -0.01328 -0.00717 -0.02372
Ga4 0.00001 0.00167 0.00413
Ga5 -0.04457 -0.02913 -0.04549
Ga6 -0.00036 -0.00016 -0.00785

O16 moved by 0.01500 0.00000 0.00000
B1 -0.00071 -0.00029 -0.00037
B2 -0.00511 -0.00197 0.00125
B3 -0.00144 -0.00074 -0.00016
B4 0.00578 0.00296 -0.00033
B5 0.00070 -0.00033 -0.00036
B6 0.00113 0.00278 -0.00046
B7 -0.00375 0.00022 -0.00084
B8 -0.01812 0.00048 0.00056
B9 -0.00009 0.00079 0.00109
B10 0.00011 -0.00566 -0.00199
B11 0.01343 0.00181 0.00097
B12 0.09379 -0.02412 -0.00039
O1 0.00386 0.00437 -0.00822
O2 -0.00289 0.00536 0.01161
O3 0.00159 -0.00034 0.00033
O4 0.00191 0.00069 0.00069
O5 0.00193 0.00079 -0.00121
O6 0.00219 0.00261 0.00002
O7 0.00150 0.00291 0.00023
O8 -0.00327 0.05127 0.00144
O9 0.00179 0.00098 -0.00009
O10 0.00320 -0.00117 0.00009
O11 -0.00120 -0.00019 0.00032
O12 0.00181 0.00618 0.00092
O13 0.00236 -0.00155 0.00181
O14 -0.00002 -0.00147 -0.00125
O15 -0.00010 -0.00079 -0.00068
O16 -0.23837 0.02752 0.02919
O17 0.00087 -0.00298 -0.00221
O18 0.00254 0.00021 0.00140
O19 -0.00056 0.00165 -0.00011
O20 -0.00067 -0.01617 0.00105
O21 -0.00245 -0.00053 -0.00042
O22 -0.00250 -0.00187 -0.00060
O23 -0.00177 -0.00049 0.00024
O24 0.04546 -0.01050 -0.00010
O25 0.00155 0.00221 -0.00058
O26 0.00144 0.00097 -0.00129
O27 0.00107 -0.00159 -0.00040
O28 0.00216 -0.00058 0.00052
O29 0.00058 -0.00110 0.00911
O30 0.00013 -0.00212 -0.01488
O31 0.00084 0.00128 -0.00090
O32 0.02118 0.00423 0.00114
O33 -0.00332 0.00167 -0.00077
O34 -0.00131 -0.00001 -0.00028
O35 -0.00098 -0.00173 -0.00069
O36 0.02573 -0.06299 0.00236
Mg1 -0.00090 -0.00369 -0.00249
Mg2 -0.00081 -0.00373 0.00203
Mg3 -0.01109 -0.00749 -0.00577
Mg4 0.01473 0.00088 0.00201
Mg5 0.01348 0.00069 -0.00168
Mg6 0.00066 0.00785 0.00204
Mg7 0.00001 0.00119 0.00081
Mg8 -0.00738 0.00157 0.00577
Mg9 0.05170 0.02312 -0.02389
Ga1 -0.00276 -0.00113 -0.00155
Ga2 -0.00213 -0.00148 0.00032
Ga3 -0.00217 -0.00106 0.00115
Ga4 -0.01176 0.00129 -0.00966
Ga5 0.00039 -0.00298 0.00381
Ga6 0.00603 0.00227 0.00035

O16 moved by -0.01500 0.00000 0.00000
B1 0.00081 0.00051 0.00024
B2 0.00513 0.00193 -0.00074
B3 0.00175 0.00075 0.00024
B4 -0.00606 -0.00287 -0.00036
B5 -0.00105 0.00054 0.00074
B6 -0.00120 -0.00327 0.00149
B7 0.00407 -0.00039 0.00096
B8 0.01805 -0.00033 -0.00112
B9 0.00015 -0.00097 -0.00061
B10 -0.00039 0.00558 0.00310
B11 -0.01330 -0.00218 -0.00063
B12 -0.09276 0.02203 -0.00021
O1 -0.00164 -0.00222 0.00691
O2 0.00000 -0.00496 -0.01237
O3 0.00054 -0.00050 0.00049
O4 -0.00334 0.00139 0.00101
O5 -0.00098 -0.00294 -0.00015
O6 -0.00102 -0.00032 -0.00079
O7 0.00114 0.00111 -0.00244
O8 0.00166 -0.05386 0.00038
O9 -0.00447 0.00141 -0.00012
O10 -0.00175 -0.00127 -0.00113
O11 -0.00150 -0.00004 -0.00064
O12 0.00101 -0.00602 0.00092
O13 0.00091 0.00228 -0.00172
O14 -0.00274 0.00097 0.00003
O15 0.00215 -0.00112 0.00004
O16 0.23697 -0.01944 -0.02971
O17 -0.00038 0.00118 0.00095
O18 -0.00147 0.00233 -0.00236
O19 0.00014 0.00064 0.00092
O20 -0.00020 0.01310 0.00064
O21 0.00078 0.00069 -0.00116
O22 0.00414 -0.00025 -0.00080
O23 -0.00202 -0.00029 -0.00127
O24 -0.04147 0.01078 0.00180
O25 -0.00058 -0.00044 -0.00139
O26 -0.00402 -0.00051 0.00063
O27 0.00162 -0.00138 -0.00073
O28 -0.00373 0.00338 0.00119
O29 -0.00209 -0.00256 -0.00856
O30 0.00151 0.00459 0.01402
O31 -0.00011 0.00188 0.00019
O32 -0.02287 -0.00702 0.00041
O33 0.00094 -0.00078 -0.00071
O34 0.00213 -0.00233 -0.00029
O35 -0.00110 -0.00036 0.00192
O36 -0.02272 0.06355 -0.00126
Mg1 0.00074 0.00354 0.00367
Mg2 0.00039 0.00321 -0.00387
Mg3 0.01067 0.00692 0.00404
Mg4 -0.01361 -0.00152 0.00003
Mg5 -0.01243 -0.00165 -0.00046
Mg6 -0.00095 -0.00728 -0.00288
Mg7 -0.00002 -0.00053 0.00036
Mg8 0.00725 -0.00106 -0.00388
Mg9 -0.05426 -0.02608 0.02495
Ga1 0.00192 0.00113 0.00356
Ga2 0.00133 -0.00020 0.00058
Ga3 0.00033 -0.00171 0.00002
Ga4 0.01167 -0.00070 0.00699
Ga5 -0.00002 0.00245 -0.00152
Ga6 -0.00363 0.00146 0.00046

O16 moved by 0.00750 0.01299 0.00000
B1 -0.00107 -0.00051 -0.00028
B2 -0.00482 -0.00064 0.00224
B3 -0.00040 -0.00975 0.00072
B4 -0.00561 -0.01518 -0.00145
B5 0.00006 -0.00034 0.00080
B6 0.00319 -0.00361 0.00095
B7 -0.00154 0.00138 -0.00032
B8 -0.00563 -0.00629 0.00011
B9 0.00079 0.00092 0.00036
B10 -0.00585 0.00255 -0.00428
B11 0.00777 0.00690 -0.00397
B12 0.02222 0.32173 -0.01931
O1 0.00400 0.00059 -0.00670
O2 -0.00044 -0.00162 0.00861
O3 0.00152 -0.00026 -0.00004
O4 -0.00094 0.00920 0.00084
O5 0.00312 0.00165 -0.00293
O6 0.00469 0.00555 0.00129
O7 0.00172 0.00246 -0.00014
O8 0.04120 0.10491 0.00244
O9 0.00081 0.00032 0.00026
O10 0.00212 -0.00233 -0.00038
O11 -0.00079 0.00045 -0.00139
O12 0.01214 0.01889 0.00078
O13 -0.00040 0.00229 -0.00111
O14 -0.00373 0.00290 -0.00063
O15 0.00050 -0.00121 -0.00096
O16 -0.09472 -0.52017 0.05434
O17 -0.00102 0.00042 -0.00006
O18 -0.00061 0.00142 -0.00059
O19 -0.00040 0.00171 -0.00123
O20 -0.01178 0.02793 0.00075
O21 -0.00348 0.00142 -0.00458
O22 -0.00194 -0.00262 0.00472
O23 -0.00108 -0.00022 0.00056
O24 0.01268 -0.00655 0.00070
O25 0.00288 0.00134 -0.00050
O26 0.00181 0.00062 -0.00146
O27 0.00104 -0.00205 -0.00044
O28 -0.00078 0.00903 0.00155
O29 -0.00006 -0.00724 0.00226
O30 -0.00071 -0.00744 -0.00605
O31 -0.00001 0.00142 -0.00021
O32 0.00988 -0.00244 0.00182
O33 0.00064 0.00415 0.00747
O34 0.00092 0.00829 -0.00996
O35 -0.00143 -0.00188 -0.00011
O36 -0.04111 0.01884 -0.00002
Mg1 -0.00522 -0.01231 -0.00757
Mg2 -0.00497 -0.01236 0.00693
Mg3 -0.01536 0.00212 -0.00807
Mg4 0.01505 0.01011 0.00646
Mg5 0.01180 0.01041 -0.00694
Mg6 0.00753 -0.00786 -0.00241
Mg7 0.00126 -0.00043 0.00055
Mg8 0.00198 0.00393 -0.00176
Mg9 0.03981 0.03445 -0.02317
Ga1 -0.00299 -0.00049 -0.00108
Ga2 -0.00056 -0.00541 -0.00027
Ga3 -0.00178 -0.00036 0.00062
Ga4 0.00577 0.00662 0.00270
Ga5 -0.00158 0.00107 0.00547
Ga6 0.00388 0.00357 0.00410

O16 moved by -0.00750 -0.01299 0.00000
B1 0.00117 0.00074 0.00014
B2 0.00483 0.00071 -0.00169
B3 0.00066 0.00974 -0.00063
B4 0.00508 0.01527 0.00078
B5 -0.00041 0.00054 -0.00041
B6 -0.00322 0.00303 0.00008
B7 0.00191 -0.00156 0.00048
B8 0.00572 0.00614 -0.00068
B9 -0.00074 -0.00110 0.00011
B10 0.00558 -0.00266 0.00543
B11 -0.00764 -0.00707 0.00422
B12 -0.02769 -0.29300 0.01622
O1 -0.00181 0.00145 0.00547
O2 -0.00246 0.00182 -0.00953
O3 0.00061 -0.00059 0.00084
O4 -0.00061 -0.00684 0.00085
O5 -0.00212 -0.00383 0.00149
O6 -0.00347 -0.00327 -0.00198
O7 0.00092 0.00155 -0.00208
O8 -0.04111 -0.10405 -0.00066
O9 -0.00349 0.00203 -0.00044
O10 -0.00068 -0.00013 -0.00071
O11 -0.00192 -0.00069 0.00106
O12 -0.00926 -0.01887 0.00110
O13 0.00365 -0.00153 0.00118
O14 0.00099 -0.00340 -0.00058
O15 0.00154 -0.00069 0.00030
O16 0.10192 0.49453 -0.05277
O17 0.00149 -0.00216 -0.00116
O18 0.00165 0.00115 -0.00041
O19 -0.00001 0.00058 0.00203
O20 0.01122 -0.03111 0.00093
O21 0.00175 -0.00124 0.00294
O22 0.00354 0.00043 -0.00602
O23 -0.00272 -0.00055 -0.00162
O24 -0.01012 0.00713 0.00104
O25 -0.00191 0.00045 -0.00149
O26 -0.00442 -0.00013 0.00081
O27 0.00167 -0.00092 -0.00068
O28 -0.00073 -0.00628 0.00017
O29 -0.00141 0.00355 -0.00159
O30 0.00240 0.00982 0.00490
O31 0.00075 0.00175 -0.00051
O32 -0.01147 -0.00030 -0.00024
O33 -0.00299 -0.00327 -0.00903
O34 -0.00008 -0.01064 0.00948
O35 -0.00064 -0.00021 0.00135
O36 0.04383 -0.01976 0.00120
Mg1 0.00510 0.01195 0.00854
Mg2 0.00456 0.01163 -0.00856
Mg3 0.01484 -0.00231 0.00628
Mg4 -0.01445 -0.01031 -0.00513
Mg5 -0.01123 -0.01088 0.00549
Mg6 -0.00775 0.00829 0.00156
Mg7 -0.00127 0.00107 0.00062
Mg8 -0.00212 -0.00331 0.00364
Mg9 -0.04396 -0.03721 0.02482
Ga1 0.00217 0.00053 0.00311
Ga2 -0.00025 0.00371 0.00122
Ga3 -0.00005 -0.00242 0.00054
Ga4 -0.00580 -0.00589 -0.00535
Ga5 0.00194 -0.00166 -0.00317
Ga6 -0.00149 0.00020 -0.00326

O16 moved by 0.00558 0.00322 0.01354
B1 -0.00045 -0.00067 -0.00171
B2 0.00495 0.00331 0.00151
B3 -0.00181 0.00354 0.00064
B4 0.00013 -0.00269 0.00130
B5 -0.00125 0.00164 -0.00156
B6 0.00041 -0.00041 0.00014
B7 -0.00080 0.00007 -0.00022
B8 -0.00594 -0.00189 -0.00001
B9 0.00169 -0.00087 -0.00198
B10 -0.00747 -0.00642 -0.00439
B11 0.00482 -0.01029 -0.00400
B12 0.03135 0.05390 0.07138
O1 -0.00645 -0.00416 0.00596
O2 0.00862 0.00994 0.02149
O3 0.00103 0.00009 0.00183
O4 -0.00007 0.00301 -0.00043
O5 0.00030 -0.00220 -0.00102
O6 0.00215 0.00211 -0.00051
O7 0.00135 0.00388 0.00331
O8 0.00632 0.03351 -0.02279
O9 -0.00181 0.00137 -0.00007
O10 0.00236 -0.00163 -0.00071
O11 -0.00118 -0.00122 0.00241
O12 0.00420 0.00591 -0.00252
O13 0.00134 0.00015 0.00007
O14 -0.00045 -0.00089 -0.00172
O15 0.00198 -0.00127 0.00300
O16 -0.05906 -0.07595 -0.10723
O17 -0.00091 -0.00048 0.00031
O18 0.00174 0.00054 -0.00003
O19 -0.00033 -0.00026 0.00236
O20 -0.00333 0.00174 -0.00532
O21 -0.00149 -0.00103 -0.00131
O22 -0.00088 0.00325 -0.00153
O23 -0.00003 -0.00133 0.00332
O24 0.01443 -0.00404 -0.00556
O25 0.00463 0.00313 -0.00019
O26 -0.00172 -0.00041 -0.00073
O27 0.00102 -0.00065 0.00239
O28 0.00022 0.00249 -0.00028
O29 0.00741 -0.00435 0.01382
O30 -0.00970 0.00423 0.01400
O31 -0.00150 0.00189 0.00276
O32 0.00799 0.00034 -0.00260
O33 0.00004 0.00798 0.00865
O34 -0.00024 -0.00755 0.00277
O35 -0.00170 -0.00058 0.00323
O36 -0.00059 -0.01662 -0.02202
Mg1 -0.00134 -0.00348 0.00123
Mg2 -0.00176 -0.00381 0.00366
Mg3 -0.00962 -0.00403 0.00162
Mg4 0.00617 0.00340 0.01735
Mg5 0.00709 0.00021 0.00953
Mg6 0.00200 0.00080 0.00261
Mg7 0.00068 -0.00009 -0.00218
Mg8 0.00167 -0.00106 0.00571
Mg9 0.00348 0.00086 0.01437
Ga1 -0.00708 -0.00221 -0.00785
Ga2 0.00017 -0.00460 -0.00543
Ga3 -0.00164 -0.00196 -0.00446
Ga4 -0.00623 0.00577 0.00147
Ga5 0.00254 0.00350 -0.00593
Ga6 0.00253 0.00651 -0.00788

O16 moved by -0.00558 -0.00322 -0.01354
B1 0.00056 0.00085 0.00159
B2 -0.00499 -0.00334 -0.00103
B3 0.00208 -0.00353 -0.00053
B4 -0.00052 0.00272 -0.00200
B5 0.00091 -0.00140 0.00193
B6 -0.00045 -0.00011 0.00085
B7 0.00112 -0.00022 0.00039
B8 0.00589 0.00188 -0.00059
B9 -0.00164 0.00069 0.00246
B10 0.00729 0.00642 0.00551
B11 -0.00456 0.00981 0.00423
B12 -0.03095 -0.05642 -0.07268
O1 0.00879 0.00634 -0.00728
O2 -0.01111 -0.00931 -0.02161
O3 0.00110 -0.00092 -0.00101
O4 -0.00141 -0.00084 0.00213
O5 0.00067 0.00004 -0.00033
O6 -0.00093 0.00022 -0.00029
O7 0.00127 0.00018 -0.00550
O8 -0.00760 -0.03630 0.02413
O9 -0.00085 0.00101 -0.00008
O10 -0.00088 -0.00085 -0.00040
O11 -0.00152 0.00101 -0.00275
O12 -0.00135 -0.00573 0.00438
O13 0.00193 0.00058 0.00007
O14 -0.00229 0.00039 0.00047
O15 0.00006 -0.00065 -0.00362
O16 0.05459 0.08295 0.10920
O17 0.00140 -0.00131 -0.00153
O18 -0.00067 0.00199 -0.00099
O19 -0.00008 0.00254 -0.00156
O20 0.00242 -0.00454 0.00703
O21 -0.00021 0.00121 -0.00024
O22 0.00249 -0.00533 0.00010
O23 -0.00376 0.00052 -0.00435
O24 -0.01158 0.00461 0.00721
O25 -0.00369 -0.00138 -0.00174
O26 -0.00087 0.00085 0.00002
O27 0.00168 -0.00232 -0.00353
O28 -0.00175 0.00032 0.00199
O29 -0.00918 0.00076 -0.01355
O30 0.01101 -0.00176 -0.01471
O31 0.00223 0.00126 -0.00346
O32 -0.00946 -0.00308 0.00421
O33 -0.00244 -0.00724 -0.01030
O34 0.00106 0.00515 -0.00336
O35 -0.00037 -0.00150 -0.00198
O36 0.00399 0.01555 0.02337
Mg1 0.00119 0.00325 0.00000
Mg2 0.00136 0.00324 -0.00555
Mg3 0.00915 0.00356 -0.00323
Mg4 -0.00446 -0.00436 -0.01485
Mg5 -0.00592 -0.00098 -0.01151
Mg6 -0.00227 -0.00026 -0.00335
Mg7 -0.00069 0.00073 0.00337
Mg8 -0.00184 0.00162 -0.00368
Mg9 -0.00276 -0.00095 -0.01579
Ga1 0.00611 0.00218 0.00983
Ga2 -0.00101 0.00298 0.00633
Ga3 -0.00018 -0.00082 0.00557
Ga4 0.00618 -0.00517 -0.00436
Ga5 -0.00215 -0.00399 0.00823
Ga6 -0.00015 -0.00283 0.00875

O17 moved by 0.01500 0.00000 0.00000
B1 0.00182 -0.00292 -0.00150
B2 0.00438 -0.00064 0.00033
B3 -0.00042 0.00068 0.00093
B4 -0.00651 -0.00223 0.00110
B5 -0.00827 0.00315 0.00057
B6 0.08694 0.00031 -0.01166
B7 -0.00029 -0.00079 -0.00072
B8 0.00251 -0.00475 -0.00381
B9 0.00199 0.00793 -0.00398
B10 -0.01808 -0.00312 0.00123
B11 0.00062 -0.00053 0.00127
B12 0.00148 0.00235 -0.00169
O1 0.00319 -0.00649 0.00097
O2 -0.00121 0.00035 -0.00151
O3 0.00123 0.00176 0.00223
O4 0.00031 0.00108 0.00841
O5 0.00228 -0.00014 -0.00067
O6 0.00104 0.00114 -0.00086
O7 0.00204 0.00431 -0.00255
O8 -0.00060 -0.00260 0.00169
O9 0.00061 0.01176 0.00234
O10 0.00128 -0.00111 -0.00036
O11 -0.00385 0.00030 -0.00070
O12 0.00524 -0.00049 0.00101
O13 0.01903 0.06266 -0.00443
O14 -0.00136 -0.00028 -0.00193
O15 0.00729 -0.00794 -0.01353
O16 -0.00046 -0.00069 -0.00014
O17 -0.23077 -0.01347 0.06703
O18 0.00032 0.00141 -0.00068
O19 0.00173 -0.00172 -0.00037
O20 0.00410 0.00122 -0.00661
O21 0.00444 -0.05710 -0.00434
O22 0.00052 -0.00103 -0.00079
O23 0.00245 0.00012 -0.00034
O24 -0.00196 0.00052 0.00022
O25 0.03800 0.01112 0.00032
O26 -0.00108 0.00087 0.00086
O27 0.00151 -0.00307 -0.00032
O28 0.00089 0.00341 -0.00102
O29 -0.00020 -0.00026 0.00113
O30 -0.00002 0.00131 -0.00124
O31 0.00294 0.00148 0.01261
O32 -0.00075 0.00017 0.00175
O33 0.02343 -0.00492 0.00048
O34 0.00076 -0.00221 -0.00216
O35 -0.00660 -0.00181 -0.00030
O36 -0.00064 0.00007 -0.00001
Mg1 -0.00116 0.00022 0.00017
Mg2 -0.00773 0.00428 -0.00633
Mg3 -0.00105 -0.00040 -0.00023
Mg4 0.00062 0.00132 0.00302
Mg5 0.03131 -0.01126 -0.01719
Mg6 0.00287 0.00010 0.00115
Mg7 -0.00080 0.00043 0.00129
Mg8 0.00039 -0.00045 0.00147
Mg9 -0.00113 0.00008 -0.00024
Ga1 -0.00267 -0.00041 0.00219
Ga2 -0.01325 -0.00384 -0.00730
Ga3 0.04450 0.01295 -0.02626
Ga4 -0.00045 -0.01177 0.00306
Ga5 0.00702 -0.00054 0.00219
Ga6 0.00019 0.01011 0.00477

O17 moved by -0.01500 0.00000 0.00000
B1 -0.00174 0.00308 0.00137
B2 -0.00437 0.00056 0.00019
B3 0.00072 -0.00070 -0.00085
B4 0.00615 0.00229 -0.00178
B5 0.00793 -0.00288 -0.00020
B6 -0.08710 0.00278 0.01257
B7 0.00061 0.00063 0.00087
B8 -0.00255 0.00478 0.00318
B9 -0.00193 -0.00807 0.00448
B10 0.01779 0.00291 -0.00012
B11 -0.00049 0.00017 -0.00101
B12 -0.00119 -0.00173 0.00101
O1 -0.00098 0.00869 -0.00226
O2 -0.00162 0.00001 0.00070
O3 0.00091 -0.00258 -0.00141
O4 -0.00180 0.00107 -0.00664
O5 -0.00130 -0.00201 -0.00071
O6 0.00017 0.00117 0.00011
O7 0.00059 -0.00026 0.00033
O8 -0.00061 -0.00011 0.00008
O9 -0.00324 -0.00921 -0.00248
O10 0.00018 -0.00135 -0.00072
O11 0.00117 -0.00050 0.00040
O12 -0.00238 0.00070 0.00085
O13 -0.01563 -0.06259 0.00448
O14 -0.00141 -0.00020 0.00072
O15 -0.00521 0.00591 0.01269
O16 -0.00171 0.00292 0.00207
O17 0.23079 0.00485 -0.06706
O18 0.00074 0.00114 -0.00031
O19 -0.00217 0.00400 0.00121
O20 -0.00503 -0.00412 0.00838
O21 -0.00650 0.05696 0.00286
O22 0.00111 -0.00109 -0.00057
O23 -0.00625 -0.00092 -0.00073
O24 0.00483 0.00003 0.00153
O25 -0.03611 -0.00917 -0.00226
O26 -0.00150 -0.00041 -0.00154
O27 0.00119 0.00010 -0.00083
O28 -0.00244 -0.00061 0.00273
O29 -0.00132 -0.00334 -0.00054
O30 0.00161 0.00112 0.00029
O31 -0.00219 0.00159 -0.01345
O32 -0.00070 -0.00296 -0.00016
O33 -0.02616 0.00586 -0.00198
O34 0.00007 -0.00011 0.00155
O35 0.00448 -0.00026 0.00147
O36 0.00370 -0.00052 0.00119
Mg1 0.00100 -0.00048 0.00095
Mg2 0.00736 -0.00477 0.00454
Mg3 0.00061 0.00001 -0.00149
Mg4 0.00004 -0.00132 -0.00179
Mg5 -0.03234 0.01261 0.01762
Mg6 -0.00315 0.00038 -0.00196
Mg7 0.00079 0.00020 -0.00012
Mg8 -0.00051 0.00103 0.00045
Mg9 0.00137 -0.00041 -0.00099
Ga1 0.00180 0.00040 -0.00016
Ga2 0.01233 0.00229 0.00821
Ga3 -0.04446 -0.01327 0.02474
Ga4 0.00041 0.01228 -0.00572
Ga5 -0.00664 0.00005 0.00006
Ga6 0.00223 -0.00660 -0.00401

O17 moved by 0.00750 0.01299 0.00000
B1 -0.00207 -0.00741 -0.00219
B2 0.00660 -0.01202 0.00068
B3 0.00050 -0.00040 0.00027
B4 -0.00532 0.00014 0.00268
B5 -0.00341 0.00466 -0.00218
B6 0.04693 0.32476 -0.00843
B7 -0.00080 0.00040 -0.00096
B8 -0.00661 0.00110 -0.00859
B9 0.01432 0.01226 0.00301
B10 -0.01256 -0.01071 0.00067
B11 -0.00017 -0.00034 0.00215
B12 0.00382 -0.00356 0.00158
O1 -0.00863 0.01476 -0.00197
O2 -0.00155 0.00050 -0.00085
O3 0.00374 0.00357 0.00390
O4 0.00070 -0.00431 0.00472
O5 0.00172 0.00616 -0.00106
O6 0.00070 0.00172 -0.00110
O7 0.00369 0.00609 -0.00311
O8 -0.00270 -0.00063 -0.00123
O9 0.01118 0.03330 0.00667
O10 0.00138 -0.00111 0.00025
O11 0.00009 0.00170 0.00440
O12 0.00414 -0.00105 0.00094
O13 0.05993 0.09525 -0.00784
O14 -0.00212 0.00036 -0.00259
O15 0.00450 -0.00960 -0.00665
O16 -0.00256 0.00251 0.00099
O17 -0.12582 -0.53573 0.04737
O18 0.00046 0.00073 0.00027
O19 -0.00248 0.00029 0.00384
O20 0.00212 -0.00257 -0.00494
O21 -0.04577 0.04737 0.00503
O22 0.00108 -0.00078 -0.00231
O23 -0.00025 -0.00150 -0.00049
O24 0.00128 0.00388 0.01115
O25 0.03057 0.00584 0.00100
O26 -0.00063 -0.00004 0.00058
O27 -0.00310 -0.00164 -0.00065
O28 0.00248 0.00405 -0.00306
O29 0.00103 0.00878 0.00052
O30 0.00054 0.00081 -0.00199
O31 0.00098 -0.00662 0.00824
O32 0.00193 0.00027 0.00220
O33 0.01088 -0.00419 -0.00013
O34 0.00042 -0.00185 -0.00097
O35 -0.01265 0.00746 -0.02030
O36 -0.00078 0.00216 -0.00425
Mg1 -0.00103 0.00050 0.00090
Mg2 0.00423 0.00799 0.00085
Mg3 -0.00043 -0.00327 -0.00100
Mg4 0.00225 0.00185 0.00079
Mg5 0.00755 0.01310 -0.00166
Mg6 0.00189 0.00197 0.00323
Mg7 -0.00093 -0.00406 0.00240
Mg8 -0.00035 -0.00115 0.00289
Mg9 -0.00098 0.00032 -0.00036
Ga1 -0.00098 0.00008 0.00224
Ga2 -0.01886 0.00476 -0.01181
Ga3 0.02735 0.02970 -0.02128
Ga4 -0.01035 -0.02522 0.00751
Ga5 0.00355 0.00323 -0.00119
Ga6 0.00932 -0.01464 -0.00876

O17 moved by -0.00750 -0.01299 0.00000
B1 0.00213 0.00767 0.00213
B2 -0.00643 0.01197 -0.00015
B3 -0.00021 0.00036 -0.00017
B4 0.00493 -0.00027 -0.00343
B5 0.00315 -0.00453 0.00260
B6 -0.04487 -0.36115 0.00974
B7 0.00112 -0.00057 0.00111
B8 0.00662 -0.00098 0.00791
B9 -0.01429 -0.01227 -0.00268
B10 0.01223 0.01079 0.00043
B11 0.00031 0.00000 -0.00190
B12 -0.00359 0.00429 -0.00230
O1 0.01072 -0.01259 0.00069
O2 -0.00127 -0.00016 0.00005
O3 -0.00163 -0.00442 -0.00318
O4 -0.00227 0.00646 -0.00312
O5 -0.00082 -0.00826 -0.00033
O6 0.00051 0.00059 0.00035
O7 -0.00107 -0.00211 0.00091
O8 0.00152 -0.00210 0.00305
O9 -0.01370 -0.03028 -0.00676
O10 0.00007 -0.00136 -0.00132
O11 -0.00276 -0.00190 -0.00477
O12 -0.00127 0.00130 0.00092
O13 -0.05847 -0.09755 0.00814
O14 -0.00065 -0.00083 0.00138
O15 -0.00259 0.00774 0.00610
O16 0.00042 -0.00035 0.00092
O17 0.12060 0.56919 -0.04470
O18 0.00060 0.00182 -0.00128
O19 0.00206 0.00204 -0.00308
O20 -0.00293 -0.00018 0.00658
O21 0.04468 -0.04707 -0.00654
O22 0.00055 -0.00134 0.00095
O23 -0.00356 0.00073 -0.00056
O24 0.00152 -0.00336 -0.00935
O25 -0.02922 -0.00421 -0.00290
O26 -0.00196 0.00051 -0.00127
O27 0.00581 -0.00137 -0.00049
O28 -0.00410 -0.00119 0.00491
O29 -0.00249 -0.01260 0.00004
O30 0.00105 0.00160 0.00105
O31 -0.00014 0.00986 -0.00879
O32 -0.00341 -0.00311 -0.00059
O33 -0.01308 0.00507 -0.00135
O34 0.00041 -0.00046 0.00034
O35 0.01038 -0.00955 0.02128
O36 0.00390 -0.00264 0.00551
Mg1 0.00088 -0.00080 0.00023
Mg2 -0.00458 -0.00868 -0.00266
Mg3 0.00000 0.00290 -0.00073
Mg4 -0.00159 -0.00184 0.00047
Mg5 -0.00679 -0.01351 0.00015
Mg6 -0.00217 -0.00156 -0.00404
Mg7 0.00094 0.00471 -0.00121
Mg8 0.00024 0.00175 -0.00102
Mg9 0.00121 -0.00064 -0.00086
Ga1 0.00009 -0.00006 -0.00022
Ga2 0.01812 -0.00670 0.01288
Ga3 -0.02498 -0.02954 0.01827
Ga4 0.01024 0.02610 -0.01043
Ga5 -0.00318 -0.00382 0.00345
Ga6 -0.00695 0.01840 0.00965

O17 moved by 0.00558 0.00322 0.01354
B1 -0.00036 -0.00121 -0.00030
B2 0.00254 -0.00353 0.00230
B3 0.00018 -0.00010 -0.00149
B4 0.00299 0.00425 0.00112
B5 0.00634 -0.00367 0.00183
B6 0.02397 0.08748 0.06797
B7 -0.00180 -0.00154 -0.00349
B8 -0.00936 -0.00722 -0.00729
B9 -0.00671 0.00719 -0.00125
B10 -0.00526 -0.00198 0.00058
B11 0.00153 0.00091 -0.00159
B12 0.00142 -0.00091 0.00008
O1 -0.00120 0.00333 -0.00437
O2 -0.00242 0.00036 0.00185
O3 0.00152 0.00084 0.00072
O4 0.00779 -0.00138 0.01510
O5 0.00099 0.00096 -0.00197
O6 0.00093 0.00106 0.00110
O7 0.00104 0.00246 -0.00147
O8 -0.00117 -0.00189 0.00070
O9 0.00168 0.01079 -0.00272
O10 0.00175 -0.00057 0.00328
O11 -0.00153 0.00120 -0.00026
O12 0.00133 -0.00064 0.00102
O13 0.01377 0.03037 -0.02123
O14 -0.00130 -0.00079 0.00159
O15 -0.00974 0.00473 0.00870
O16 -0.00273 0.00241 0.00186
O17 -0.02688 -0.12824 -0.10995
O18 0.00089 0.00136 0.00288
O19 -0.00080 0.00349 -0.00034
O20 -0.00688 -0.00576 0.00549
O21 -0.01106 -0.00345 -0.02241
O22 0.00027 -0.00252 0.00142
O23 -0.00311 -0.00063 -0.00094
O24 0.00200 0.00882 0.01367
O25 0.01310 0.00391 -0.00582
O26 0.00015 0.00158 0.00370
O27 0.00489 -0.00394 -0.00112
O28 0.00017 0.00053 -0.00071
O29 0.00015 0.00007 -0.00075
O30 0.00024 0.00080 0.00235
O31 0.01181 0.00278 0.01810
O32 0.00317 0.00195 0.00099
O33 0.00548 -0.00213 -0.00398
O34 -0.00006 -0.00047 0.00207
O35 0.00082 -0.01121 0.01033
O36 0.00066 -0.00004 -0.00072
Mg1 -0.00184 0.00173 -0.00320
Mg2 -0.00461 0.00532 0.00205
Mg3 -0.00007 -0.00320 -0.00368
Mg4 0.00295 -0.00024 -0.00414
Mg5 -0.00383 0.00837 0.01697
Mg6 0.00141 0.00425 -0.00554
Mg7 0.00056 0.00278 -0.00240
Mg8 -0.00078 -0.00027 -0.00172
Mg9 -0.00093 -0.00092 -0.00317
Ga1 -0.00137 0.00033 -0.00220
Ga2 -0.00941 -0.00385 0.00340
Ga3 -0.00382 -0.00213 0.02699
Ga4 -0.00274 -0.00783 0.00416
Ga5 0.00120 -0.00531 -0.00823
Ga6 0.00207 0.00109 0.00410

O17 moved by -0.00558 -0.00322 -0.01354
B1 0.00046 0.00141 0.00015
B2 -0.00253 0.00350 -0.00179
B3 0.00012 0.00008 0.00157
B4 -0.00333 -0.00420 -0.00178
B5 -0.00670 0.00393 -0.00150
B6 -0.02349 -0.08656 -0.06537
B7 0.00213 0.00137 0.00363
B8 0.00919 0.00712 0.00662
B9 0.00677 -0.00743 0.00163
B10 0.00500 0.00195 0.00050
B11 -0.00140 -0.00127 0.00185
B12 -0.00113 0.00157 -0.00074
O1 0.00342 -0.00121 0.00308
O2 -0.00041 -0.00001 -0.00265
O3 0.00062 -0.00168 0.00012
O4 -0.00902 0.00348 -0.01299
O5 -0.00002 -0.00311 0.00059
O6 0.00028 0.00125 -0.00185
O7 0.00159 0.00157 -0.00072
O8 -0.00003 -0.00085 0.00107
O9 -0.00434 -0.00832 0.00251
O10 -0.00031 -0.00187 -0.00435
O11 -0.00114 -0.00144 -0.00002
O12 0.00155 0.00084 0.00081
O13 -0.01043 -0.02957 0.02157
O14 -0.00148 0.00031 -0.00281
O15 0.01199 -0.00672 -0.00949
O16 0.00055 -0.00019 0.00004
O17 0.02779 0.12401 0.10682
O18 0.00016 0.00118 -0.00384
O19 0.00036 -0.00122 0.00118
O20 0.00589 0.00286 -0.00375
O21 0.00912 0.00427 0.02097
O22 0.00136 0.00039 -0.00277
O23 -0.00068 -0.00016 -0.00007
O24 0.00085 -0.00803 -0.01164
O25 -0.01209 -0.00217 0.00377
O26 -0.00271 -0.00113 -0.00436
O27 -0.00221 0.00100 0.00002
O28 -0.00173 0.00227 0.00240
O29 -0.00168 -0.00373 0.00133
O30 0.00135 0.00162 -0.00331
O31 -0.01150 0.00031 -0.01943
O32 -0.00458 -0.00469 0.00055
O33 -0.00785 0.00300 0.00252
O34 0.00088 -0.00185 -0.00268
O35 -0.00292 0.00932 -0.00926
O36 0.00239 -0.00042 0.00188
Mg1 0.00166 -0.00196 0.00431
Mg2 0.00418 -0.00587 -0.00373
Mg3 -0.00037 0.00277 0.00197
Mg4 -0.00225 0.00024 0.00536
Mg5 0.00396 -0.00848 -0.01819
Mg6 -0.00164 -0.00374 0.00467
Mg7 -0.00056 -0.00215 0.00355
Mg8 0.00066 0.00083 0.00364
Mg9 0.00114 0.00058 0.00196
Ga1 0.00051 -0.00035 0.00417
Ga2 0.00857 0.00220 -0.00263
Ga3 0.00181 -0.00067 -0.02549
Ga4 0.00271 0.00842 -0.00671
Ga5 -0.00088 0.00485 0.01054
Ga6 0.00035 0.00250 -0.00342

O18 moved by 0.01500 0.00000 0.00000
B1 -0.00231 0.00432 -0.00182
B2 0.00122 -0.00018 0.00004
B3 -0.01534 -0.00084 0.00102
B4 -0.00954 -0.00503 -0.00096
B5 -0.00171 0.00711 0.00570
B6 -0.00032 -0.00020 -0.00023
B7 0.29974 0.15823 0.02501
B8 0.00892 -0.00505 0.00242
B9 -0.00144 -0.00530 -0.00023
B10 -0.00085 0.00057 0.00066
B11 -0.00912 0.00053 -0.00036
B12 0.00048 0.00241 -0.00002
O1 0.00079 0.00141 -0.00086
O2 0.00336 -0.00935 -0.00166
O3 0.00218 -0.00344 0.00680
O4 -0.00221 0.00033 -0.00994
O5 -0.00026 -0.00101 -0.00067
O6 0.00674 0.00455 -0.00107
O7 0.00158 -0.00060 -0.00158
O8 -0.00078 -0.00301 0.00077
O9 -0.00226 0.00124 0.00063
O10 -0.00399 0.04563 -0.00084
O11 0.00272 -0.00196 0.00292
O12 0.00743 -0.00109 -0.00080
O13 0.00193 0.00065 0.00177
O14 0.01863 0.02245 -0.00050
O15 0.00322 -0.00287 -0.00072
O16 0.00093 -0.00134 0.00204
O17 0.00003 -0.00084 -0.00013
O18 -0.48770 -0.19642 -0.04940
O19 0.00504 0.00156 -0.00884
O20 0.00918 0.00414 0.01041
O21 0.00009 -0.00042 -0.00157
O22 0.00053 -0.01191 -0.00087
O23 -0.00654 -0.00448 -0.00348
O24 -0.00689 -0.00281 0.00664
O25 0.00087 0.00067 -0.00170
O26 0.10908 0.01680 0.00533
O27 0.00180 0.00148 0.00064
O28 0.00043 0.00524 0.00100
O29 -0.00047 -0.00207 0.00078
O30 0.00843 0.00659 -0.00094
O31 -0.00027 0.00555 0.00437
O32 -0.00245 0.00049 -0.00358
O33 -0.00101 0.00023 0.00013
O34 0.02238 -0.00340 -0.00279
O35 -0.00035 0.00093 0.00010
O36 0.00137 0.00082 0.00097
Mg1 -0.00490 0.01214 0.00741
Mg2 -0.00134 0.00091 0.00024
Mg3 0.00380 -0.00010 0.00187
Mg4 0.03650 -0.01069 0.01762
Mg5 0.00043 0.00111 -0.00362
Mg6 0.01511 -0.00877 -0.00756
Mg7 0.01458 -0.00445 0.00683
Mg8 -0.00317 -0.00958 0.00321
Mg9 -0.01066 -0.00127 0.00675
Ga1 0.00811 -0.00146 -0.00275
Ga2 0.00295 -0.00201 -0.00310
Ga3 -0.00064 -0.00035 0.00048
Ga4 0.00004 -0.00179 -0.00164
Ga5 -0.02083 -0.00346 -0.01138
Ga6 -0.00329 -0.00057 0.00108

O18 moved by -0.01500 0.00000 0.00000
B1 0.00255 -0.00410 0.00166
B2 -0.00126 0.00017 0.00046
B3 0.01561 0.00099 -0.00093
B4 0.00920 0.00509 0.00027
B5 0.00125 -0.00693 -0.00539
B6 0.00028 -0.00035 0.00123
B7 -0.27785 -0.13832 -0.02220
B8 -0.00883 0.00517 -0.00299
B9 0.00146 0.00507 0.00070
B10 0.00062 -0.00060 0.00045
B11 0.00918 -0.00110 0.00062
B12 -0.00020 -0.00179 -0.00068
O1 0.00148 0.00072 -0.00040
O2 -0.00621 0.00984 0.00084
O3 -0.00019 0.00262 -0.00604
O4 0.00056 0.00185 0.01175
O5 0.00123 -0.00114 -0.00072
O6 -0.00556 -0.00230 0.00031
O7 0.00103 0.00462 -0.00063
O8 -0.00042 0.00030 0.00104
O9 -0.00042 0.00114 -0.00081
O10 0.00489 -0.04798 -0.00023
O11 -0.00544 0.00166 -0.00316
O12 -0.00458 0.00129 0.00260
O13 0.00132 0.00009 -0.00169
O14 -0.02150 -0.02339 -0.00069
O15 -0.00113 0.00097 0.00012
O16 -0.00308 0.00359 -0.00015
O17 0.00045 -0.00092 -0.00108
O18 0.46867 0.17649 0.04813
O19 -0.00544 0.00070 0.00973
O20 -0.01013 -0.00705 -0.00884
O21 -0.00179 0.00061 0.00000
O22 0.00096 0.01013 -0.00050
O23 0.00282 0.00362 0.00236
O24 0.00978 0.00325 -0.00471
O25 0.00008 0.00108 -0.00025
O26 -0.10806 -0.01568 -0.00582
O27 0.00090 -0.00444 -0.00176
O28 -0.00199 -0.00248 0.00071
O29 -0.00108 -0.00164 -0.00017
O30 -0.00673 -0.00398 -0.00005
O31 0.00096 -0.00234 -0.00501
O32 0.00092 -0.00330 0.00510
O33 -0.00139 0.00066 -0.00162
O34 -0.02168 0.00096 0.00215
O35 -0.00170 -0.00298 0.00113
O36 0.00169 -0.00126 0.00024
Mg1 0.00490 -0.01229 -0.00621
Mg2 0.00095 -0.00156 -0.00205
Mg3 -0.00424 -0.00023 -0.00355
Mg4 -0.03939 0.01275 -0.01891
Mg5 0.00011 -0.00146 0.00226
Mg6 -0.01562 0.00914 0.00658
Mg7 -0.01472 0.00502 -0.00556
Mg8 0.00307 0.01012 -0.00129
Mg9 0.01088 0.00088 -0.00782
Ga1 -0.00895 0.00152 0.00472
Ga2 -0.00371 0.00036 0.00404
Ga3 -0.00121 -0.00245 0.00064
Ga4 -0.00004 0.00249 -0.00105
Ga5 0.02104 0.00282 0.01341
Ga6 0.00567 0.00430 -0.00026

O18 moved by 0.00750 0.01299 0.00000
B1 0.00212 0.00049 -0.00091
B2 0.00070 -0.00070 0.00100
B3 -0.02047 0.00178 0.00137
B4 -0.00837 -0.00621 -0.00138
B5 0.00386 0.01070 0.00313
B6 -0.00030 0.00038 -0.00066
B7 0.28628 0.25446 0.02497
B8 -0.00074 0.00795 0.00369
B9 -0.00472 -0.00534 -0.00138
B10 -0.00032 -0.00005 0.00032
B11 0.00014 -0.01463 0.00106
B12 0.00171 -0.00085 -0.00088
O1 0.00087 0.00177 -0.00120
O2 -0.01248 0.00620 -0.00106
O3 -0.00254 -0.00255 -0.00154
O4 -0.00579 -0.00592 0.00421
O5 0.00009 -0.00129 -0.00067
O6 0.00716 0.00834 -0.00141
O7 0.00012 0.00250 -0.00150
O8 -0.00219 -0.00080 0.00155
O9 -0.00173 0.00165 -0.00071
O10 0.03925 0.09995 0.00017
O11 0.00031 -0.00154 0.00224
O12 0.00563 -0.00039 -0.00039
O13 0.00174 0.00030 0.00115
O14 0.03036 0.02909 -0.00035
O15 0.00120 -0.00280 -0.00056
O16 -0.00098 0.00053 0.00104
O17 0.00026 -0.00148 -0.00018
O18 -0.41721 -0.41147 -0.02385
O19 0.00500 -0.00117 -0.00888
O20 0.00929 0.00226 0.01049
O21 -0.00009 -0.00032 -0.00113
O22 -0.01111 0.02960 -0.00154
O23 -0.00874 -0.00300 0.00693
O24 -0.00185 -0.00190 -0.00816
O25 0.00017 0.00074 -0.00062
O26 0.06461 -0.00995 0.00220
O27 0.00324 0.00300 0.00254
O28 0.00092 0.00692 0.00013
O29 -0.00073 -0.00151 0.00072
O30 0.00740 0.00830 -0.00118
O31 0.00144 0.00376 0.00424
O32 -0.00027 -0.00187 -0.00399
O33 -0.00093 0.00045 0.00070
O34 0.01645 -0.00483 -0.00205
O35 0.00111 0.00243 -0.00141
O36 0.00170 0.00280 0.00272
Mg1 0.00646 0.00672 0.00236
Mg2 -0.00009 0.00005 -0.00133
Mg3 0.00659 -0.00703 0.00647
Mg4 0.00302 0.01640 -0.00048
Mg5 0.00169 0.00212 -0.00194
Mg6 0.00669 -0.00058 -0.00924
Mg7 0.00731 0.00736 0.00495
Mg8 -0.01028 -0.01298 0.00576
Mg9 -0.00778 -0.00015 0.00411
Ga1 0.01342 -0.01260 -0.01105
Ga2 -0.00022 0.00193 -0.00327
Ga3 -0.00009 -0.00139 0.00108
Ga4 -0.00116 -0.00250 -0.00126
Ga5 -0.01523 -0.00149 -0.00613
Ga6 -0.00191 -0.00168 0.00101

O18 moved by -0.00750 -0.01299 0.00000
B1 -0.00191 -0.00032 0.00074
B2 -0.00075 0.00067 -0.00049
B3 0.02084 -0.00197 -0.00129
B4 0.00801 0.00618 0.00071
B5 -0.00432 -0.01048 -0.00266
B6 0.00024 -0.00094 0.00167
B7 -0.25315 -0.23349 -0.02126
B8 0.00090 -0.00779 -0.00422
B9 0.00471 0.00516 0.00179
B10 0.00009 0.00004 0.00078
B11 -0.00009 0.01423 -0.00080
B12 -0.00147 0.00155 0.00019
O1 0.00140 0.00037 -0.00006
O2 0.00967 -0.00599 0.00023
O3 0.00452 0.00178 0.00223
O4 0.00410 0.00816 -0.00220
O5 0.00089 -0.00086 -0.00073
O6 -0.00605 -0.00594 0.00064
O7 0.00250 0.00153 -0.00070
O8 0.00099 -0.00192 0.00024
O9 -0.00094 0.00072 0.00054
O10 -0.03648 -0.09905 -0.00115
O11 -0.00302 0.00129 -0.00253
O12 -0.00278 0.00063 0.00220
O13 0.00152 0.00045 -0.00108
O14 -0.03376 -0.03021 -0.00086
O15 0.00089 0.00088 -0.00007
O16 -0.00115 0.00165 0.00089
O17 0.00023 -0.00029 -0.00102
O18 0.38409 0.39434 0.01849
O19 -0.00538 0.00351 0.00968
O20 -0.01020 -0.00506 -0.00885
O21 -0.00160 0.00051 -0.00045
O22 0.01296 -0.03194 0.00018
O23 0.00491 0.00205 -0.00806
O24 0.00461 0.00226 0.01006
O25 0.00078 0.00100 -0.00133
O26 -0.06643 0.00989 -0.00289
O27 -0.00053 -0.00591 -0.00356
O28 -0.00249 -0.00409 0.00151
O29 -0.00083 -0.00221 -0.00011
O30 -0.00574 -0.00586 0.00022
O31 -0.00071 -0.00063 -0.00488
O32 -0.00127 -0.00100 0.00549
O33 -0.00146 0.00043 -0.00218
O34 -0.01561 0.00260 0.00143
O35 -0.00314 -0.00451 0.00267
O36 0.00138 -0.00328 -0.00155
Mg1 -0.00648 -0.00701 -0.00119
Mg2 -0.00030 -0.00071 -0.00048
Mg3 -0.00689 0.00669 -0.00804
Mg4 -0.00215 -0.01658 0.00188
Mg5 -0.00115 -0.00247 0.00055
Mg6 -0.00720 -0.00031 0.00712
Mg7 -0.00752 -0.00830 -0.00225
Mg8 0.01004 0.01355 -0.00373
Mg9 0.00798 -0.00020 -0.00526
Ga1 -0.01397 0.01259 0.01283
Ga2 -0.00053 -0.00357 0.00420
Ga3 -0.00178 -0.00138 0.00003
Ga4 0.00116 0.00320 -0.00141
Ga5 0.01547 0.00096 0.00834
Ga6 0.00429 0.00535 -0.00018

O18 moved by 0.00558 0.00322 0.01354
B1 -0.00781 0.00612 0.00003
B2 0.00016 0.00214 -0.00216
B3 -0.00954 0.00084 0.00285
B4 -0.00970 -0.00716 -0.00053
B5 0.00900 0.00232 -0.00035
B6 -0.00027 -0.00207 -0.00164
B7 0.15839 0.11031 0.08497
B8 0.01312 0.00825 -0.00108
B9 -0.00110 -0.00316 -0.00050
B10 0.00008 -0.00046 -0.00109
B11 -0.00231 -0.00375 0.00049
B12 0.00042 0.00094 -0.00049
O1 0.00163 -0.00006 0.00199
O2 -0.00354 -0.00066 -0.00469
O3 0.01101 -0.00709 0.01268
O4 -0.01587 0.00132 0.01759
O5 -0.00032 -0.00214 0.00229
O6 0.00398 0.00398 -0.00221
O7 0.00175 -0.00059 -0.00153
O8 -0.00108 -0.00098 0.00063
O9 -0.00162 0.00031 0.00325
O10 0.01169 0.03826 -0.02340
O11 0.00265 -0.00052 0.00096
O12 0.00485 0.00006 -0.00068
O13 0.00274 0.00083 0.00337
O14 0.01254 0.01327 -0.00647
O15 -0.00168 -0.00018 -0.00065
O16 0.00113 -0.00071 0.00129
O17 0.00003 -0.00012 0.00281
O18 -0.26340 -0.14370 -0.15175
O19 -0.00440 -0.00153 0.00333
O20 0.01295 0.00581 0.01075
O21 -0.00110 0.00142 0.00187
O22 -0.00222 0.00413 -0.00701
O23 -0.00868 0.00671 0.01275
O24 -0.00369 -0.01323 0.01773
O25 -0.00047 0.00065 0.00244
O26 0.04867 0.00193 -0.02094
O27 0.00212 0.00042 0.00023
O28 0.00022 0.00514 0.00042
O29 -0.00120 -0.00170 0.00225
O30 0.00456 0.00480 -0.00211
O31 0.00143 0.00400 0.00181
O32 -0.00582 -0.00462 -0.00273
O33 -0.00053 0.00124 0.00238
O34 0.01041 -0.00287 -0.00466
O35 -0.00036 -0.00086 0.00110
O36 0.00165 0.00176 0.00171
Mg1 0.00451 0.00311 0.00863
Mg2 0.00209 -0.00229 -0.00598
Mg3 0.00298 0.00235 0.00579
Mg4 0.02563 -0.00622 0.02994
Mg5 -0.00241 0.00098 -0.00755
Mg6 0.00438 -0.00807 0.00687
Mg7 0.00689 -0.00036 0.01788
Mg8 -0.00366 -0.00581 0.00556
Mg9 -0.00488 -0.00032 0.00622
Ga1 0.00413 -0.00940 0.00176
Ga2 -0.00289 -0.00296 -0.01054
Ga3 0.00035 -0.00094 -0.00429
Ga4 0.00014 0.00012 -0.00637
Ga5 -0.00904 -0.00173 -0.00054
Ga6 0.00130 0.00271 -0.00468

O18 moved by -0.00558 -0.00322 -0.01354
B1 0.00785 -0.00587 -0.00013
B2 -0.00018 -0.00216 0.00268
B3 0.00983 -0.00085 -0.00277
B4 0.00946 0.00726 -0.00019
B5 -0.00934 -0.00208 0.00079
B6 0.00022 0.00153 0.00268
B7 -0.15109 -0.10528 -0.08725
B8 -0.01322 -0.00827 0.00049
B9 0.00116 0.00298 0.00100
B10 -0.00033 0.00041 0.00219
B11 0.00240 0.00334 -0.00023
B12 -0.00016 -0.00028 -0.00023
O1 0.00062 0.00220 -0.00329
O2 0.00078 0.00096 0.00389
O3 -0.00872 0.00611 -0.01164
O4 0.01465 0.00083 -0.01611
O5 0.00129 -0.00001 -0.00368
O6 -0.00277 -0.00169 0.00146
O7 0.00090 0.00458 -0.00071
O8 -0.00011 -0.00175 0.00119
O9 -0.00105 0.00206 -0.00344
O10 -0.01049 -0.04078 0.02184
O11 -0.00532 0.00030 -0.00131
O12 -0.00203 0.00015 0.00255
O13 0.00053 -0.00008 -0.00330
O14 -0.01534 -0.01386 0.00536
O15 0.00373 -0.00173 -0.00002
O16 -0.00330 0.00294 0.00064
O17 0.00046 -0.00165 -0.00406
O18 0.26030 0.14173 0.15694
O19 0.00398 0.00382 -0.00256
O20 -0.01411 -0.00879 -0.00925
O21 -0.00060 -0.00124 -0.00348
O22 0.00380 -0.00601 0.00567
O23 0.00478 -0.00733 -0.01358
O24 0.00661 0.01409 -0.01630
O25 0.00143 0.00112 -0.00440
O26 -0.05114 -0.00158 0.01968
O27 0.00058 -0.00340 -0.00139
O28 -0.00180 -0.00238 0.00132
O29 -0.00035 -0.00201 -0.00167
O30 -0.00297 -0.00237 0.00117
O31 -0.00069 -0.00084 -0.00255
O32 0.00439 0.00185 0.00432
O33 -0.00185 -0.00035 -0.00388
O34 -0.00961 0.00057 0.00408
O35 -0.00172 -0.00122 0.00012
O36 0.00141 -0.00225 -0.00050
Mg1 -0.00460 -0.00339 -0.00760
Mg2 -0.00252 0.00167 0.00421
Mg3 -0.00341 -0.00272 -0.00760
Mg4 -0.02730 0.00752 -0.02979
Mg5 0.00301 -0.00134 0.00624
Mg6 -0.00494 0.00689 -0.00940
Mg7 -0.00707 0.00054 -0.01644
Mg8 0.00358 0.00642 -0.00374
Mg9 0.00515 -0.00004 -0.00751
Ga1 -0.00502 0.00943 0.00036
Ga2 0.00208 0.00125 0.01145
Ga3 -0.00219 -0.00183 0.00548
Ga4 -0.00016 0.00058 0.00368
Ga5 0.00943 0.00121 0.00294
Ga6 0.00110 0.00102 0.00557

O19 moved by 0.01500 0.00000 0.00000
B1 -0.01668 -0.00319 0.00156
B2 0.00226 0.00882 -0.00332
B3 0.00278 -0.00534 -0.00376
B4 -0.00048 -0.00082 -0.00113
B5 0.08619 -0.00170 -0.01214
B6 -0.01003 0.00414 0.00046
B7 -0.00700 -0.00236 0.00161
B8 -0.00059 0.00042 0.00057
B9 0.00460 0.00030 0.00028
B10 0.00139 -0.00297 -0.00089
B11 0.00184 0.00221 -0.00135
B12 0.00084 0.00003 0.00075
O1 -0.00414 0.00021 -0.00137
O2 -0.00395 0.00039 -0.00108
O3 0.02501 -0.00510 0.00122
O4 -0.00041 0.00041 -0.00078
O5 0.00466 -0.00215 0.01272
O6 0.00061 0.00284 0.00054
O7 0.00205 0.00383 -0.00078
O8 -0.00133 -0.00137 0.00019
O9 -0.00095 -0.00075 0.00013
O10 0.00258 0.00082 -0.00235
O11 0.03355 0.00765 0.00272
O12 0.00153 0.00072 0.00210
O13 0.00696 0.00105 0.00048
O14 -0.00503 0.00004 -0.00132
O15 0.00852 -0.05633 -0.00067
O16 -0.00143 0.00108 0.00097
O17 0.00220 -0.00462 -0.00119
O18 0.00578 0.00426 -0.00803
O19 -0.22923 -0.00005 0.06416
O20 -0.00065 -0.00128 0.00061
O21 0.00920 -0.00778 -0.01529
O22 0.00137 -0.00308 -0.00184
O23 0.01489 0.06180 -0.00499
O24 0.00140 0.00025 -0.00036
O25 -0.00189 0.00118 -0.00103
O26 0.00318 -0.00039 0.00039
O27 0.00318 0.00870 0.00182
O28 -0.00018 0.00156 0.00111
O29 -0.00003 0.00043 -0.00068
O30 0.00085 -0.00045 0.00085
O31 0.00242 0.00162 -0.00066
O32 -0.00021 -0.00138 0.00048
O33 -0.00085 0.00262 0.00096
O34 0.00219 -0.00157 0.00871
O35 0.00090 -0.00895 0.00222
O36 0.00176 -0.00003 -0.00053
Mg1 -0.00130 -0.00004 0.00088
Mg2 0.00415 -0.00032 -0.00027
Mg3 0.00023 -0.00089 -0.00047
Mg4 0.00348 -0.00012 0.00215
Mg5 -0.00054 0.00006 0.00002
Mg6 0.00016 0.00160 0.00202
Mg7 0.03462 -0.01361 -0.01891
Mg8 -0.00103 0.00021 0.00148
Mg9 -0.00096 0.00019 -0.00133
Ga1 -0.00147 -0.01171 0.00580
Ga2 -0.01339 -0.00445 -0.00695
Ga3 -0.00099 0.00696 0.00473
Ga4 -0.00255 -0.00028 -0.00040
Ga5 -0.01016 0.00570 -0.00694
Ga6 0.04010 0.01095 -0.02384

O19 moved by -0.01500 0.00000 0.00000
B1 0.01680 0.00357 -0.00171
B2 -0.00229 -0.00888 0.00382
B3 -0.00248 0.00528 0.00391
B4 0.00014 0.00085 0.00044
B5 -0.08649 -0.00200 0.01268
B6 0.00999 -0.00473 0.00057
B7 0.00734 0.00216 -0.00147
B8 0.00054 -0.00042 -0.00113
B9 -0.00459 -0.00041 0.00019
B10 -0.00163 0.00298 0.00199
B11 -0.00171 -0.00252 0.00159
B12 -0.00057 0.00065 -0.00146
O1 0.00644 0.00191 0.00016
O2 0.00113 -0.00006 0.00029
O3 -0.02255 0.00421 -0.00039
O4 -0.00106 0.00180 0.00247
O5 -0.00369 0.00008 -0.01395
O6 0.00060 -0.00053 -0.00131
O7 0.00057 0.00011 -0.00143
O8 0.00014 -0.00136 0.00161
O9 -0.00172 0.00313 -0.00030
O10 -0.00114 -0.00328 0.00128
O11 -0.03716 -0.00802 -0.00314
O12 0.00134 -0.00050 -0.00026
O13 -0.00370 -0.00029 -0.00037
O14 0.00227 -0.00051 0.00010
O15 -0.00613 0.05483 -0.00010
O16 -0.00073 0.00112 0.00095
O17 -0.00170 0.00287 -0.00008
O18 -0.00470 -0.00167 0.00697
O19 0.22896 0.00916 -0.06434
O20 -0.00027 -0.00158 0.00110
O21 -0.01093 0.00810 0.01394
O22 0.00026 0.00093 0.00046
O23 -0.01885 -0.06195 0.00401
O24 0.00148 0.00032 0.00209
O25 0.00284 0.00056 -0.00095
O26 -0.00577 0.00086 -0.00110
O27 -0.00053 -0.01184 -0.00299
O28 -0.00138 0.00124 0.00061
O29 -0.00150 -0.00415 0.00127
O30 0.00075 0.00286 -0.00178
O31 -0.00169 0.00155 -0.00004
O32 -0.00124 -0.00140 0.00109
O33 -0.00155 -0.00176 -0.00246
O34 -0.00135 -0.00067 -0.00942
O35 -0.00293 0.00680 -0.00097
O36 0.00130 -0.00045 0.00174
Mg1 0.00114 -0.00023 0.00025
Mg2 -0.00458 -0.00031 -0.00149
Mg3 -0.00067 0.00051 -0.00125
Mg4 -0.00281 0.00011 -0.00094
Mg5 0.00112 -0.00038 -0.00136
Mg6 -0.00043 -0.00113 -0.00286
Mg7 -0.03288 0.01247 0.01822
Mg8 0.00091 0.00038 0.00042
Mg9 0.00120 -0.00053 0.00011
Ga1 0.00063 0.01189 -0.00383
Ga2 0.01269 0.00263 0.00787
Ga3 -0.00086 -0.00956 -0.00352
Ga4 0.00255 0.00097 -0.00231
Ga5 0.01038 -0.00641 0.00923
Ga6 -0.03926 -0.00937 0.02725

O19 moved by 0.00750 0.01299 0.00000
B1 -0.01047 -0.00971 0.00098
B2 0.01406 0.01265 0.00283
B3 -0.00715 0.00152 -0.00896
B4 -0.00105 0.00046 -0.00136
B5 0.04499 0.38064 -0.01517
B6 -0.00512 0.00439 -0.00178
B7 -0.00562 0.00021 0.00344
B8 0.00039 -0.00038 0.00003
B9 0.00681 -0.01178 0.00042
B10 -0.00257 -0.00739 -0.00167
B11 0.00357 -0.00457 0.00193
B12 -0.00002 0.00000 0.00165
O1 -0.01003 0.00879 -0.02016
O2 -0.00401 0.00258 -0.00532
O3 0.01212 -0.00471 0.00069
O4 -0.00070 0.00067 0.00007
O5 0.00148 -0.01031 0.00809
O6 0.00337 0.00279 0.00095
O7 0.00224 0.01109 -0.00077
O8 -0.00080 -0.00160 -0.00078
O9 -0.00546 0.00080 -0.00017
O10 0.00422 0.00150 -0.00461
O11 0.02557 0.00114 0.00386
O12 0.00190 -0.00015 0.00161
O13 0.00403 -0.00039 0.00028
O14 -0.00135 0.00358 0.01062
O15 -0.04497 0.04117 0.00240
O16 -0.00082 0.00141 -0.00064
O17 -0.00126 -0.00223 0.00227
O18 0.00346 0.00014 -0.00633
O19 -0.11605 -0.57986 0.04709
O20 -0.00050 -0.00205 0.00152
O21 0.00511 -0.00957 -0.00782
O22 -0.00072 0.00064 -0.00067
O23 0.05870 0.09845 -0.00868
O24 0.00068 0.00080 -0.00121
O25 0.00153 0.00352 0.00320
O26 0.00184 -0.00102 0.00030
O27 0.01302 0.03074 0.00616
O28 -0.00012 0.00163 0.00166
O29 0.00163 0.00205 -0.00125
O30 -0.00138 0.00251 -0.00338
O31 0.00038 0.00804 -0.00013
O32 -0.00065 -0.00088 0.00007
O33 0.00164 0.00446 0.00283
O34 0.00236 -0.00808 0.00352
O35 -0.01034 0.01175 -0.00060
O36 0.00139 0.00020 0.00003
Mg1 -0.00112 0.00031 0.00093
Mg2 0.00202 0.00207 -0.00232
Mg3 -0.00052 -0.00164 0.00115
Mg4 0.00226 0.00173 0.00438
Mg5 -0.00090 -0.00430 0.00120
Mg6 0.00183 0.00207 -0.00014
Mg7 0.00694 0.01356 -0.00029
Mg8 -0.00016 -0.00292 0.00091
Mg9 -0.00071 0.00053 -0.00022
Ga1 -0.01092 -0.02590 0.01007
Ga2 -0.01848 0.00502 -0.01232
Ga3 0.00678 -0.01508 -0.00760
Ga4 -0.00068 0.00017 -0.00025
Ga5 0.00900 0.01289 0.00417
Ga6 0.01927 0.02582 -0.01673

O19 moved by -0.00750 -0.01299 0.00000
B1 0.01064 0.00979 -0.00111
B2 -0.01408 -0.01284 -0.00219
B3 0.00738 -0.00165 0.00918
B4 0.00071 -0.00044 0.00068
B5 -0.04751 -0.34295 0.01474
B6 0.00497 -0.00483 0.00275
B7 0.00599 -0.00021 -0.00322
B8 -0.00044 0.00040 -0.00061
B9 -0.00697 0.01164 0.00004
B10 0.00234 0.00730 0.00269
B11 -0.00339 0.00415 -0.00166
B12 0.00029 0.00065 -0.00234
O1 0.01247 -0.00666 0.01911
O2 0.00112 -0.00223 0.00445
O3 -0.01017 0.00387 0.00012
O4 -0.00078 0.00153 0.00163
O5 -0.00064 0.00809 -0.00963
O6 -0.00214 -0.00042 -0.00175
O7 0.00031 -0.00695 -0.00142
O8 -0.00039 -0.00111 0.00256
O9 0.00278 0.00162 -0.00001
O10 -0.00271 -0.00403 0.00339
O11 -0.02863 -0.00123 -0.00426
O12 0.00097 0.00037 0.00024
O13 -0.00075 0.00113 -0.00018
O14 -0.00131 -0.00402 -0.01191
O15 0.04643 -0.04320 -0.00312
O16 -0.00134 0.00080 0.00255
O17 0.00175 0.00040 -0.00347
O18 -0.00252 0.00228 0.00540
O19 0.12077 0.54486 -0.04946
O20 -0.00042 -0.00082 0.00020
O21 -0.00662 0.00969 0.00611
O22 0.00231 -0.00271 -0.00068
O23 -0.06068 -0.09616 0.00744
O24 0.00220 -0.00025 0.00294
O25 -0.00060 -0.00176 -0.00512
O26 -0.00443 0.00145 -0.00100
O27 -0.01044 -0.03439 -0.00737
O28 -0.00145 0.00118 0.00004
O29 -0.00315 -0.00570 0.00183
O30 0.00296 -0.00008 0.00240
O31 0.00041 -0.00493 -0.00058
O32 -0.00081 -0.00191 0.00149
O33 -0.00399 -0.00356 -0.00422
O34 -0.00140 0.00581 -0.00404
O35 0.00844 -0.01387 0.00185
O36 0.00167 -0.00066 0.00117
Mg1 0.00097 -0.00059 0.00020
Mg2 -0.00245 -0.00264 0.00056
Mg3 0.00007 0.00124 -0.00284
Mg4 -0.00159 -0.00168 -0.00317
Mg5 0.00146 0.00396 -0.00256
Mg6 -0.00209 -0.00162 -0.00072
Mg7 -0.00714 -0.01284 0.00163
Mg8 0.00003 0.00348 0.00102
Mg9 0.00094 -0.00085 -0.00101
Ga1 0.01015 0.02569 -0.00783
Ga2 0.01759 -0.00644 0.01307
Ga3 -0.00857 0.01228 0.00871
Ga4 0.00069 0.00049 -0.00244
Ga5 -0.00872 -0.01332 -0.00182
Ga6 -0.02054 -0.02465 0.02158

O19 moved by 0.00558 0.00322 0.01354
B1 -0.00501 -0.00201 0.00062
B2 -0.00589 0.00825 -0.00039
B3 -0.00953 -0.00696 -0.00743
B4 -0.00146 -0.00163 -0.00381
B5 0.02388 0.08699 0.06336
B6 0.00693 -0.00518 0.00238
B7 0.00297 0.00417 0.00158
B8 -0.00009 0.00041 -0.00180
B9 0.00233 -0.00314 0.00228
B10 -0.00038 -0.00114 0.00035
B11 0.00139 -0.00137 0.00039
B12 0.00119 0.00129 -0.00208
O1 0.00299 -0.00873 0.00868
O2 -0.00248 0.00033 -0.00168
O3 0.00756 -0.00291 -0.00320
O4 -0.00102 0.00131 0.00307
O5 0.01418 -0.00101 0.01768
O6 0.00444 0.00442 -0.00015
O7 0.00215 0.00367 -0.00238
O8 -0.00093 -0.00142 0.00340
O9 0.00229 -0.00180 -0.00070
O10 0.00176 -0.00221 -0.00209
O11 0.01126 0.00263 -0.00454
O12 0.00215 0.00137 0.00453
O13 0.00024 0.00031 -0.00035
O14 -0.00060 0.00844 0.01298
O15 -0.00805 -0.00843 -0.02154
O16 -0.00157 -0.00025 0.00305
O17 -0.00035 0.00189 -0.00149
O18 -0.00577 -0.00307 0.00372
O19 -0.02852 -0.12106 -0.11405
O20 -0.00020 -0.00144 0.00412
O21 -0.01418 0.00639 0.00903
O22 -0.00082 0.00023 0.00018
O23 0.01005 0.02952 -0.02184
O24 0.00163 -0.00033 0.00305
O25 0.00021 0.00192 -0.00124
O26 -0.00081 -0.00056 -0.00044
O27 0.00417 0.00752 -0.00339
O28 0.00012 0.00222 0.00481
O29 -0.00122 -0.00184 0.00008
O30 0.00024 0.00049 -0.00088
O31 0.00098 0.00296 -0.00178
O32 -0.00044 -0.00164 0.00229
O33 -0.00076 0.00183 -0.00049
O34 0.01123 -0.00556 0.01455
O35 -0.00296 0.00067 -0.00309
O36 0.00071 -0.00008 0.00295
Mg1 -0.00103 -0.00085 -0.00183
Mg2 0.00035 -0.00342 -0.00698
Mg3 -0.00084 -0.00079 -0.00353
Mg4 0.00190 0.00378 -0.00432
Mg5 0.00090 0.00225 -0.00380
Mg6 0.00236 0.00001 -0.00506
Mg7 -0.00467 0.00905 0.01811
Mg8 0.00011 -0.00270 -0.00190
Mg9 -0.00160 0.00171 -0.00435
Ga1 -0.00298 -0.00801 0.00646
Ga2 -0.00965 -0.00440 0.00425
Ga3 -0.00018 -0.00107 0.00570
Ga4 -0.00096 0.00095 -0.00506
Ga5 -0.00505 0.00744 0.00626
Ga6 -0.00269 0.00058 0.02778

O19 moved by -0.00558 -0.00322 -0.01354
B1 0.00512 0.00221 -0.00073
B2 0.00587 -0.00822 0.00100
B3 0.00995 0.00702 0.00763
B4 0.00112 0.00165 0.00313
B5 -0.02479 -0.08867 -0.06459
B6 -0.00697 0.00461 -0.00132
B7 -0.00265 -0.00436 -0.00145
B8 0.00003 -0.00041 0.00124
B9 -0.00230 0.00298 -0.00180
B10 0.00014 0.00111 0.00076
B11 -0.00127 0.00102 -0.00018
B12 -0.00091 -0.00061 0.00137
O1 -0.00069 0.01067 -0.00980
O2 -0.00034 0.00002 0.00092
O3 -0.00545 0.00208 0.00398
O4 -0.00045 0.00091 -0.00138
O5 -0.01276 -0.00108 -0.01846
O6 -0.00327 -0.00215 -0.00058
O7 0.00048 0.00032 0.00018
O8 -0.00027 -0.00131 -0.00159
O9 -0.00495 0.00415 0.00048
O10 -0.00032 -0.00025 0.00104
O11 -0.01403 -0.00283 0.00429
O12 0.00070 -0.00115 -0.00270
O13 0.00302 0.00045 0.00041
O14 -0.00213 -0.00916 -0.01453
O15 0.01036 0.00593 0.02083
O16 -0.00059 0.00247 -0.00114
O17 0.00085 -0.00364 0.00021
O18 0.00691 0.00566 -0.00474
O19 0.02799 0.12624 0.11674
O20 -0.00071 -0.00141 -0.00243
O21 0.01227 -0.00614 -0.01047
O22 0.00246 -0.00236 -0.00152
O23 -0.01392 -0.03037 0.02055
O24 0.00126 0.00089 -0.00132
O25 0.00073 -0.00015 -0.00076
O26 -0.00179 0.00103 -0.00022
O27 -0.00149 -0.01058 0.00229
O28 -0.00168 0.00056 -0.00310
O29 -0.00032 -0.00188 0.00050
O30 0.00136 0.00194 -0.00003
O31 -0.00025 0.00020 0.00108
O32 -0.00102 -0.00115 -0.00073
O33 -0.00163 -0.00094 -0.00102
O34 -0.01074 0.00343 -0.01566
O35 0.00092 -0.00275 0.00433
O36 0.00235 -0.00040 -0.00176
Mg1 0.00089 0.00058 0.00294
Mg2 -0.00075 0.00276 0.00519
Mg3 0.00040 0.00042 0.00180
Mg4 -0.00127 -0.00383 0.00557
Mg5 -0.00032 -0.00257 0.00247
Mg6 -0.00267 0.00045 0.00423
Mg7 0.00509 -0.00860 -0.01702
Mg8 -0.00023 0.00333 0.00381
Mg9 0.00187 -0.00208 0.00315
Ga1 0.00214 0.00810 -0.00458
Ga2 0.00887 0.00267 -0.00319
Ga3 -0.00166 -0.00160 -0.00440
Ga4 0.00094 -0.00025 0.00240
Ga5 0.00540 -0.00806 -0.00414
Ga6 0.00509 0.00306 -0.02721

O20 moved by 0.01500 0.00000 0.00000
B1 -0.00085 0.00066 0.00009
B2 -0.00122 -0.00440 -0.00019
B3 0.00905 -0.00390 0.00386
B4 0.27244 0.12730 0.01447
B5 -0.00032 0.00001 -0.00043
B6 -0.00074 0.00643 0.00565
B7 -0.00936 -0.00522 -0.00085
B8 -0.01542 -0.00311 0.00086
B9 0.00133 -0.00029 0.00012
B10 -0.00318 0.00365 -0.00123
B11 0.00052 0.00199 0.00056
B12 -0.00813 0.00221 -0.00090
O1 0.00159 0.00276 -0.00120
O2 -0.00167 0.00121 -0.00008
O3 0.00142 -0.00067 0.00123
O4 0.02099 0.00132 0.00093
O5 0.00033 0.00180 0.00291
O6 -0.00133 0.00348 -0.00563
O7 0.00176 0.00184 -0.00087
O8 0.00623 0.00278 0.00104
O9 -0.00075 0.00383 0.00095
O10 0.00197 0.00274 -0.00035
O11 -0.00087 -0.00021 -0.00110
O12 0.11031 0.01720 -0.00305
O13 -0.00285 -0.00308 -0.00209
O14 -0.01025 -0.00315 0.00444
O15 0.00161 -0.00158 -0.00137
O16 -0.00124 -0.01219 0.00100
O17 0.00480 -0.00059 -0.00968
O18 0.01020 0.00698 0.00922
O19 -0.00040 0.00121 0.00074
O20 -0.47565 -0.16711 -0.04504
O21 0.00083 -0.00189 -0.00135
O22 0.00275 -0.00362 0.00047
O23 -0.00164 -0.00003 0.00106
O24 0.02072 0.02452 0.00109
O25 0.00407 0.00012 0.00101
O26 0.00486 -0.00103 -0.00190
O27 0.00037 -0.00146 0.00003
O28 -0.00513 0.04665 0.00096
O29 -0.00041 -0.00408 -0.00008
O30 0.00057 -0.00045 -0.00068
O31 -0.00029 0.00161 -0.00044
O32 0.00577 0.00247 0.00014
O33 -0.00009 -0.00222 0.00525
O34 -0.00066 -0.00244 -0.00907
O35 -0.00146 -0.00067 0.00023
O36 0.00593 -0.00991 -0.00038
Mg1 -0.01306 -0.00151 0.00851
Mg2 -0.01278 -0.00196 -0.00859
Mg3 -0.00331 -0.01086 0.00125
Mg4 0.01670 -0.00760 -0.00503
Mg5 0.01530 -0.00444 0.00508
Mg6 0.04684 -0.01577 0.02229
Mg7 0.00025 0.00173 -0.00216
Mg8 0.00396 0.00026 0.00352
Mg9 -0.00557 0.01383 0.00652
Ga1 -0.00046 -0.00240 0.00103
Ga2 0.00248 -0.00221 -0.00297
Ga3 -0.00499 -0.00381 0.00173
Ga4 0.00812 -0.00145 -0.00523
Ga5 -0.00153 0.00163 0.00309
Ga6 0.00152 0.00309 0.00059

O20 moved by -0.01500 0.00000 0.00000
B1 0.00093 -0.00046 -0.00023
B2 0.00121 0.00441 0.00071
B3 -0.00893 0.00380 -0.00378
B4 -0.29415 -0.14664 -0.01717
B5 -0.00002 0.00021 0.00082
B6 0.00078 -0.00694 -0.00458
B7 0.00969 0.00502 0.00099
B8 0.01541 0.00293 -0.00142
B9 -0.00126 0.00010 0.00035
B10 0.00282 -0.00369 0.00236
B11 -0.00038 -0.00230 -0.00030
B12 0.00848 -0.00133 0.00020
O1 0.00065 -0.00066 -0.00007
O2 -0.00116 -0.00089 -0.00074
O3 0.00072 -0.00017 -0.00041
O4 -0.02230 0.00101 0.00078
O5 0.00066 -0.00397 -0.00433
O6 0.00261 -0.00116 0.00493
O7 0.00088 0.00219 -0.00135
O8 -0.00752 -0.00565 0.00075
O9 -0.00193 -0.00146 -0.00114
O10 -0.00052 -0.00517 -0.00072
O11 -0.00182 -0.00001 0.00075
O12 -0.11121 -0.01769 0.00496
O13 0.00605 0.00389 0.00225
O14 0.00750 0.00280 -0.00586
O15 0.00044 -0.00034 0.00071
O16 -0.00077 0.01409 0.00092
O17 -0.00433 -0.00115 0.00836
O18 -0.00911 -0.00438 -0.01008
O19 -0.00002 0.00107 0.00004
O20 0.49457 0.18642 0.04608
O21 -0.00256 0.00207 -0.00027
O22 -0.00114 0.00146 -0.00179
O23 -0.00215 -0.00075 -0.00209
O24 -0.01774 -0.02350 0.00063
O25 -0.00309 0.00168 -0.00302
O26 -0.00743 0.00152 0.00128
O27 0.00234 -0.00150 -0.00116
O28 0.00410 -0.04395 0.00074
O29 -0.00111 0.00037 0.00067
O30 0.00103 0.00286 -0.00028
O31 0.00101 0.00155 -0.00025
O32 -0.00721 -0.00519 0.00142
O33 -0.00217 0.00310 -0.00668
O34 0.00164 0.00012 0.00835
O35 -0.00063 -0.00141 0.00100
O36 -0.00284 0.00930 0.00159
Mg1 0.01297 0.00132 -0.00754
Mg2 0.01243 0.00141 0.00696
Mg3 0.00287 0.01053 -0.00298
Mg4 -0.01584 0.00764 0.00636
Mg5 -0.01460 0.00416 -0.00651
Mg6 -0.04325 0.01391 -0.02044
Mg7 -0.00021 -0.00106 0.00334
Mg8 -0.00408 0.00027 -0.00164
Mg9 0.00566 -0.01432 -0.00781
Ga1 -0.00041 0.00240 0.00097
Ga2 -0.00332 0.00049 0.00387
Ga3 0.00316 0.00103 -0.00056
Ga4 -0.00815 0.00208 0.00258
Ga5 0.00184 -0.00212 -0.00078
Ga6 0.00089 0.00065 0.00028

O20 moved by 0.00750 0.01299 0.00000
B1 -0.00009 0.00010 -0.00020
B2 -0.00439 -0.00495 -0.00111
B3 -0.00077 0.00733 0.00452
B4 0.24281 0.22085 0.01392
B5 -0.00040 0.00080 -0.00092
B6 0.00429 0.00968 0.00291
B7 -0.00807 -0.00625 -0.00115
B8 -0.02095 0.00077 0.00093
B9 0.00083 -0.00083 0.00105
B10 0.00103 0.00027 -0.00029
B11 0.00184 -0.00149 -0.00039
B12 0.00060 -0.01380 0.00041
O1 0.00306 0.00438 -0.00278
O2 -0.00138 0.00331 0.00182
O3 0.00137 -0.00040 0.00184
O4 0.01543 -0.00144 0.00089
O5 0.00165 0.00076 0.00334
O6 0.00131 0.00156 -0.00548
O7 0.00147 0.00236 -0.00092
O8 0.00544 0.00543 0.00075
O9 0.00052 0.00538 0.00262
O10 0.00245 0.00433 -0.00110
O11 -0.00168 -0.00052 0.00021
O12 0.06831 -0.01093 -0.00126
O13 -0.00438 -0.00187 0.00747
O14 -0.00487 -0.00171 -0.01096
O15 0.00158 -0.00143 -0.00071
O16 -0.01399 0.03147 0.00045
O17 0.00482 -0.00330 -0.00960
O18 0.01019 0.00495 0.00916
O19 -0.00018 0.00049 0.00065
O20 -0.37954 -0.38657 -0.01410
O21 -0.00096 -0.00164 -0.00093
O22 0.00073 -0.00156 -0.00060
O23 -0.00181 -0.00045 0.00057
O24 0.03367 0.03177 0.00139
O25 0.00178 0.00041 0.00054
O26 0.00293 -0.00039 -0.00152
O27 0.00092 -0.00099 -0.00132
O28 0.03594 0.09640 0.00186
O29 -0.00179 -0.00130 -0.00004
O30 -0.00068 0.00165 0.00009
O31 -0.00007 0.00140 -0.00030
O32 0.00610 0.00588 -0.00019
O33 -0.00416 -0.00161 -0.00220
O34 -0.00396 -0.00669 0.00236
O35 -0.00138 -0.00032 -0.00007
O36 -0.00981 0.00635 -0.00002
Mg1 -0.00957 -0.00049 0.00551
Mg2 -0.00959 -0.00089 -0.00575
Mg3 -0.01025 -0.01391 0.00343
Mg4 0.00865 0.00519 -0.00323
Mg5 0.00795 0.00808 0.00273
Mg6 0.00325 0.01647 -0.00150
Mg7 0.00161 0.00267 -0.00041
Mg8 0.00657 -0.00683 0.00801
Mg9 0.00613 0.00821 0.00152
Ga1 -0.00171 -0.00310 0.00133
Ga2 -0.00044 0.00174 -0.00331
Ga3 -0.00369 -0.00485 0.00152
Ga4 0.01290 -0.01210 -0.01318
Ga5 0.00043 0.00029 0.00068
Ga6 0.00198 0.00188 0.00109

O20 moved by -0.00750 -0.01299 0.00000
B1 0.00017 0.00009 0.00007
B2 0.00442 0.00493 0.00168
B3 0.00085 -0.00746 -0.00446
B4 -0.27481 -0.24099 -0.01734
B5 0.00007 -0.00058 0.00131
B6 -0.00425 -0.01024 -0.00197
B7 0.00842 0.00615 0.00129
B8 0.02083 -0.00060 -0.00150
B9 -0.00076 0.00066 -0.00057
B10 -0.00137 -0.00028 0.00142
B11 -0.00167 0.00110 0.00064
B12 -0.00025 0.01452 -0.00111
O1 -0.00084 -0.00225 0.00148
O2 -0.00148 -0.00295 -0.00260
O3 0.00077 -0.00043 -0.00103
O4 -0.01690 0.00354 0.00081
O5 -0.00067 -0.00289 -0.00478
O6 -0.00002 0.00082 0.00479
O7 0.00117 0.00167 -0.00130
O8 -0.00670 -0.00817 0.00106
O9 -0.00320 -0.00306 -0.00290
O10 -0.00100 -0.00683 0.00010
O11 -0.00100 0.00031 -0.00056
O12 -0.06625 0.01175 0.00315
O13 0.00769 0.00275 -0.00732
O14 0.00224 0.00143 0.00958
O15 0.00046 -0.00050 0.00006
O16 0.01160 -0.02906 0.00147
O17 -0.00438 0.00148 0.00838
O18 -0.00915 -0.00245 -0.01009
O19 -0.00025 0.00180 0.00012
O20 0.41188 0.40223 0.01902
O21 -0.00077 0.00184 -0.00067
O22 0.00086 -0.00054 -0.00077
O23 -0.00198 -0.00034 -0.00160
O24 -0.03014 -0.03054 0.00035
O25 -0.00080 0.00136 -0.00253
O26 -0.00550 0.00085 0.00088
O27 0.00179 -0.00197 0.00017
O28 -0.03879 -0.09688 -0.00025
O29 0.00026 -0.00242 0.00061
O30 0.00228 0.00077 -0.00102
O31 0.00080 0.00176 -0.00039
O32 -0.00746 -0.00876 0.00177
O33 0.00190 0.00244 0.00082
O34 0.00498 0.00431 -0.00322
O35 -0.00070 -0.00178 0.00129
O36 0.01287 -0.00669 0.00124
Mg1 0.00947 0.00024 -0.00445
Mg2 0.00924 0.00027 0.00401
Mg3 0.00993 0.01354 -0.00527
Mg4 -0.00776 -0.00368 0.00594
Mg5 -0.00721 -0.00694 -0.00553
Mg6 -0.00383 -0.01582 0.00044
Mg7 -0.00158 -0.00202 0.00163
Mg8 -0.00683 0.00737 -0.00625
Mg9 -0.00603 -0.00854 -0.00278
Ga1 0.00084 0.00309 0.00065
Ga2 -0.00043 -0.00347 0.00423
Ga3 0.00187 0.00214 -0.00034
Ga4 -0.01320 0.01280 0.01071
Ga5 -0.00013 -0.00076 0.00165
Ga6 0.00044 0.00183 -0.00020

O20 moved by 0.00558 0.00322 0.01354
B1 0.00072 -0.00012 -0.00164
B2 -0.00105 -0.00286 -0.00039
B3 0.01484 0.00490 -0.00061
B4 0.14126 0.09648 0.08425
B5 -0.00063 -0.00131 -0.00201
B6 0.00905 0.00127 -0.00064
B7 -0.00943 -0.00738 -0.00028
B8 -0.00947 -0.00070 0.00241
B9 0.00005 0.00157 -0.00221
B10 -0.00757 0.00534 0.00042
B11 0.00050 0.00059 0.00009
B12 -0.00152 -0.00260 -0.00026
O1 0.00171 0.00115 -0.00018
O2 -0.00137 0.00221 0.00072
O3 0.00166 0.00034 0.00361
O4 0.00893 0.00074 -0.00259
O5 0.00169 0.00111 0.00146
O6 -0.00441 -0.00096 -0.00431
O7 0.00088 0.00199 0.00074
O8 0.00256 0.00137 -0.00031
O9 -0.00056 0.00302 0.00067
O10 0.00173 0.00270 -0.00107
O11 -0.00260 -0.00111 0.00355
O12 0.04882 0.00135 -0.02452
O13 -0.00400 0.00700 0.01276
O14 -0.00762 -0.01474 0.01808
O15 0.00122 0.00050 0.00262
O16 -0.00410 0.00503 -0.00537
O17 -0.00425 -0.00351 0.00284
O18 0.01414 0.00873 0.00961
O19 -0.00047 0.00181 0.00373
O20 -0.25836 -0.13461 -0.15066
O21 -0.00382 0.00119 -0.00055
O22 0.00298 -0.00301 -0.00034
O23 -0.00075 0.00006 0.00270
O24 0.01465 0.01446 -0.00509
O25 0.00411 0.00065 0.00024
O26 0.00202 0.00015 -0.00155
O27 0.00094 -0.00231 0.00272
O28 0.01052 0.04083 -0.02090
O29 -0.00046 -0.00395 0.00007
O30 0.00031 0.00153 -0.00065
O31 -0.00060 0.00099 0.00260
O32 0.00269 0.00182 -0.00090
O33 0.00754 -0.00533 0.01023
O34 -0.01309 0.00106 0.01340
O35 -0.00045 -0.00206 0.00325
O36 -0.00096 -0.00079 -0.00359
Mg1 -0.00630 -0.00048 0.00698
Mg2 -0.00576 -0.00115 -0.00184
Mg3 -0.00395 -0.00660 0.00352
Mg4 0.00679 -0.00166 0.01370
Mg5 0.00755 0.00097 0.01535
Mg6 0.03279 -0.00962 0.03191
Mg7 -0.00267 0.00148 -0.00618
Mg8 0.00314 0.00280 0.00778
Mg9 0.00389 0.00400 0.00700
Ga1 -0.00032 -0.00051 -0.00347
Ga2 -0.00310 -0.00285 -0.01053
Ga3 -0.00059 -0.00058 -0.00457
Ga4 0.00454 -0.00924 -0.00099
Ga5 0.00377 -0.00338 -0.00626
Ga6 0.00223 0.00218 -0.00455

O20 moved by -0.00558 -0.00322 -0.01354
B1 -0.00062 0.00034 0.00151
B2 0.00101 0.00285 0.00088
B3 -0.01447 -0.00490 0.00072
B4 -0.14782 -0.10107 -0.08260
B5 0.00029 0.00151 0.00237
B6 -0.00911 -0.00184 0.00161
B7 0.00966 0.00713 0.00046
B8 0.00942 0.00068 -0.00297
B9 0.00000 -0.00174 0.00267
B10 0.00738 -0.00542 0.00065
B11 -0.00035 -0.00095 0.00019
B12 0.00185 0.00333 -0.00044
O1 0.00055 0.00098 -0.00108
O2 -0.00146 -0.00184 -0.00153
O3 0.00048 -0.00119 -0.00279
O4 -0.01038 0.00145 0.00424
O5 -0.00073 -0.00327 -0.00281
O6 0.00559 0.00326 0.00352
O7 0.00176 0.00203 -0.00295
O8 -0.00375 -0.00410 0.00210
O9 -0.00210 -0.00064 -0.00083
O10 -0.00027 -0.00512 -0.00003
O11 -0.00010 0.00087 -0.00387
O12 -0.04594 -0.00099 0.02693
O13 0.00736 -0.00642 -0.01289
O14 0.00481 0.01393 -0.01896
O15 0.00083 -0.00240 -0.00325
O16 0.00198 -0.00306 0.00727
O17 0.00474 0.00174 -0.00404
O18 -0.01283 -0.00606 -0.01039
O19 0.00005 0.00047 -0.00292
O20 0.26054 0.13553 0.14614
O21 0.00213 -0.00100 -0.00102
O22 -0.00135 0.00087 -0.00104
O23 -0.00304 -0.00085 -0.00373
O24 -0.01173 -0.01379 0.00671
O25 -0.00317 0.00111 -0.00218
O26 -0.00456 0.00031 0.00084
O27 0.00175 -0.00066 -0.00385
O28 -0.01185 -0.03799 0.02310
O29 -0.00110 0.00026 0.00056
O30 0.00128 0.00090 -0.00034
O31 0.00133 0.00216 -0.00331
O32 -0.00415 -0.00459 0.00246
O33 -0.01006 0.00633 -0.01191
O34 0.01372 -0.00331 -0.01383
O35 -0.00161 -0.00003 -0.00200
O36 0.00395 0.00037 0.00479
Mg1 0.00610 0.00023 -0.00576
Mg2 0.00532 0.00053 -0.00002
Mg3 0.00348 0.00618 -0.00515
Mg4 -0.00582 0.00357 -0.01060
Mg5 -0.00682 -0.00083 -0.01701
Mg6 -0.03062 0.00867 -0.03170
Mg7 0.00265 -0.00081 0.00731
Mg8 -0.00326 -0.00223 -0.00578
Mg9 -0.00371 -0.00432 -0.00812
Ga1 -0.00054 0.00050 0.00547
Ga2 0.00230 0.00118 0.01147
Ga3 -0.00124 -0.00220 0.00569
Ga4 -0.00453 0.00990 -0.00183
Ga5 -0.00340 0.00284 0.00854
Ga6 0.00016 0.00155 0.00537

O21 moved by 0.01500 0.00000 0.00000
B1 -0.00202 -0.00421 -0.00241
B2 -0.01491 0.00278 0.00000
B3 0.00064 0.00058 0.00098
B4 -0.00618 0.00169 0.00245
B5 -0.00177 -0.01250 0.00679
B6 0.30550 -0.13639 0.00438
B7 -0.00120 -0.00037 -0.00045
B8 0.00099 -0.00189 0.00154
B9 -0.00235 0.00504 -0.00059
B10 -0.00792 -0.00252 0.00001
B11 0.00142 -0.00030 -0.00020
B12 0.01092 0.00476 -0.00497
O1 0.01996 -0.01935 0.00167
O2 -0.00153 0.00009 0.00024
O3 0.00499 0.00137 0.00382
O4 -0.00282 0.00459 0.00218
O5 0.02512 -0.00079 -0.00348
O6 0.00093 0.00140 0.00024
O7 0.00135 0.00494 -0.00119
O8 0.00030 -0.00577 0.01273
O9 0.00643 -0.00074 0.00052
O10 0.00142 -0.00120 -0.00090
O11 -0.00058 0.00347 0.00739
O12 0.00525 0.00018 0.00219
O13 0.10985 -0.00437 0.00297
O14 -0.00140 -0.00092 -0.00222
O15 -0.00485 0.00466 -0.00344
O16 -0.00270 -0.00097 0.00140
O17 0.00590 -0.05599 -0.00093
O18 0.00147 0.00160 -0.00124
O19 0.00983 0.00206 -0.01871
O20 0.00124 -0.00251 -0.00285
O21 -0.51300 0.18467 -0.02122
O22 0.00004 -0.00087 0.00021
O23 0.00127 0.00286 -0.00085
O24 0.00162 -0.00093 -0.00067
O25 0.00588 0.01186 -0.00190
O26 -0.00078 0.00032 0.00072
O27 0.00183 -0.00374 -0.00139
O28 0.00271 0.00175 -0.00287
O29 -0.00200 0.00975 0.00123
O30 -0.00020 0.00132 -0.00082
O31 0.00029 -0.00149 0.00376
O32 -0.00042 -0.00005 0.00068
O33 0.00470 -0.00274 -0.00043
O34 -0.00031 -0.00137 -0.00100
O35 -0.00003 -0.00447 0.00260
O36 -0.00351 0.00265 -0.00490
Mg1 -0.00041 -0.00186 -0.00164
Mg2 0.03592 0.00998 0.01730
Mg3 -0.00322 0.00055 -0.00168
Mg4 0.00012 0.00100 0.00191
Mg5 -0.00398 0.00944 0.00181
Mg6 0.00187 0.00046 0.00175
Mg7 -0.00359 0.00271 0.00182
Mg8 -0.00005 -0.00005 0.00204
Mg9 0.00036 -0.00053 -0.00065
Ga1 -0.00063 -0.00178 0.00110
Ga2 -0.02346 0.00312 -0.01095
Ga3 0.01064 0.00109 -0.00530
Ga4 -0.00431 -0.01896 0.00960
Ga5 0.00453 0.00089 -0.00211
Ga6 0.02481 0.00597 0.00392

O21 moved by -0.01500 0.00000 0.00000
B1 0.00191 0.00439 0.00236
B2 0.01496 -0.00261 0.00051
B3 -0.00033 -0.00062 -0.00092
B4 0.00586 -0.00170 -0.00323
B5 0.00150 0.01275 -0.00631
B6 -0.33151 0.15659 -0.00283
B7 0.00152 0.00021 0.00061
B8 -0.00107 0.00192 -0.00215
B9 0.00246 -0.00526 0.00108
B10 0.00778 0.00227 0.00106
B11 -0.00128 -0.00005 0.00045
B12 -0.01057 -0.00414 0.00438
O1 -0.01770 0.02115 -0.00296
O2 -0.00130 0.00025 -0.00104
O3 -0.00281 -0.00230 -0.00313
O4 0.00136 -0.00244 -0.00051
O5 -0.02389 -0.00149 0.00211
O6 0.00027 0.00092 -0.00097
O7 0.00132 -0.00090 -0.00103
O8 -0.00154 0.00303 -0.01086
O9 -0.00910 0.00305 -0.00072
O10 0.00003 -0.00126 -0.00018
O11 -0.00184 -0.00368 -0.00758
O12 -0.00241 0.00006 -0.00031
O13 -0.11039 0.00538 -0.00287
O14 -0.00137 0.00044 0.00101
O15 0.00683 -0.00666 0.00287
O16 0.00053 0.00320 0.00051
O17 -0.00505 0.05476 -0.00042
O18 -0.00041 0.00095 0.00024
O19 -0.01030 0.00013 0.01933
O20 -0.00215 -0.00033 0.00461
O21 0.53717 -0.20765 0.01652
O22 0.00158 -0.00125 -0.00158
O23 -0.00511 -0.00366 -0.00021
O24 0.00127 0.00150 0.00243
O25 -0.00487 -0.00993 -0.00004
O26 -0.00179 0.00013 -0.00139
O27 0.00084 0.00081 0.00027
O28 -0.00430 0.00102 0.00469
O29 0.00065 -0.01317 -0.00072
O30 0.00179 0.00111 -0.00014
O31 0.00046 0.00467 -0.00453
O32 -0.00101 -0.00273 0.00089
O33 -0.00717 0.00377 -0.00104
O34 0.00112 -0.00094 0.00040
O35 -0.00206 0.00240 -0.00140
O36 0.00668 -0.00309 0.00600
Mg1 0.00027 0.00159 0.00275
Mg2 -0.03362 -0.00895 -0.01670
Mg3 0.00280 -0.00093 -0.00005
Mg4 0.00055 -0.00102 -0.00069
Mg5 0.00460 -0.00985 -0.00317
Mg6 -0.00217 0.00003 -0.00260
Mg7 0.00360 -0.00208 -0.00064
Mg8 -0.00009 0.00064 -0.00013
Mg9 -0.00012 0.00017 -0.00058
Ga1 -0.00023 0.00176 0.00090
Ga2 0.02282 -0.00497 0.01215
Ga3 -0.01258 -0.00383 0.00654
Ga4 0.00410 0.01992 -0.01239
Ga5 -0.00421 -0.00132 0.00437
Ga6 -0.02233 -0.00218 -0.00298

O21 moved by 0.00750 0.01299 0.00000
B1 -0.00690 -0.00559 -0.00018
B2 0.00396 0.00531 0.00041
B3 0.00068 0.00027 -0.00097
B4 -0.00167 0.00225 0.00089
B5 -0.00602 0.00536 0.00459
B6 0.03931 0.07972 0.01207
B7 -0.00065 -0.00023 -0.00064
B8 -0.00130 -0.00703 -0.00195
B9 0.00384 -0.00063 0.00204
B10 -0.00667 -0.01611 -0.00128
B11 0.00039 -0.00086 0.00092
B12 0.00567 0.00041 0.00333
O1 -0.00910 0.00603 -0.00184
O2 -0.00123 0.00066 -0.00064
O3 0.00463 -0.00038 0.00100
O4 -0.00056 0.00652 0.00794
O5 0.00836 -0.00409 -0.00221
O6 0.00058 0.00143 0.00062
O7 0.00305 0.00616 -0.00140
O8 -0.00245 -0.00454 0.00177
O9 -0.00094 0.00331 0.00030
O10 0.00097 -0.00087 -0.00031
O11 0.00858 0.00175 0.01379
O12 0.00352 -0.00036 0.00206
O13 0.05212 -0.02169 0.00052
O14 -0.00155 -0.00047 -0.00072
O15 0.00215 0.00065 -0.01191
O16 -0.00242 0.00170 -0.00005
O17 -0.04680 0.04727 -0.00216
O18 0.00055 0.00128 0.00063
O19 -0.00204 -0.00401 0.00104
O20 -0.00131 -0.00273 0.00092
O21 -0.09644 -0.21746 -0.07032
O22 0.00060 -0.00113 -0.00056
O23 -0.00041 -0.00096 -0.00075
O24 0.00031 0.00264 0.00222
O25 0.01759 0.02005 -0.00179
O26 -0.00021 -0.00001 0.00138
O27 -0.00022 0.00019 0.00054
O28 0.00062 0.00082 -0.00030
O29 0.01070 0.03298 -0.00224
O30 0.00036 0.00166 -0.00178
O31 -0.00128 -0.00030 -0.00073
O32 0.00179 0.00197 0.00001
O33 -0.00066 0.00207 -0.00047
O34 -0.00006 -0.00183 0.00033
O35 -0.00284 0.00075 -0.00153
O36 0.00259 0.00062 -0.00763
Mg1 -0.00108 0.00071 -0.00177
Mg2 0.02772 0.02278 0.01804
Mg3 -0.00064 -0.00091 -0.00126
Mg4 0.00118 0.00007 0.00032
Mg5 0.00617 -0.00409 -0.00319
Mg6 0.00164 0.00270 -0.00193
Mg7 -0.00052 -0.00037 0.00002
Mg8 -0.00079 -0.00041 0.00170
Mg9 -0.00062 -0.00117 -0.00083
Ga1 -0.00111 -0.00212 0.00018
Ga2 -0.00702 0.00288 -0.00369
Ga3 -0.00602 -0.01546 0.00934
Ga4 -0.01043 -0.00493 0.00654
Ga5 0.00357 0.00583 0.00052
Ga6 0.00871 0.05188 0.03108

O21 moved by -0.00750 -0.01299 0.00000
B1 0.00704 0.00577 0.00004
B2 -0.00408 -0.00534 0.00009
B3 -0.00039 -0.00029 0.00107
B4 0.00128 -0.00221 -0.00157
B5 0.00570 -0.00516 -0.00419
B6 -0.03624 -0.08225 -0.01111
B7 0.00098 0.00006 0.00079
B8 0.00128 0.00703 0.00139
B9 -0.00382 0.00049 -0.00156
B10 0.00627 0.01620 0.00241
B11 -0.00025 0.00049 -0.00067
B12 -0.00537 0.00024 -0.00408
O1 0.01152 -0.00406 0.00059
O2 -0.00159 -0.00031 -0.00016
O3 -0.00251 -0.00044 -0.00015
O4 -0.00094 -0.00428 -0.00619
O5 -0.00733 0.00194 0.00083
O6 0.00062 0.00088 -0.00138
O7 -0.00043 -0.00213 -0.00083
O8 0.00125 0.00183 0.00004
O9 -0.00173 -0.00092 -0.00048
O10 0.00048 -0.00159 -0.00077
O11 -0.01139 -0.00192 -0.01434
O12 -0.00063 0.00057 -0.00020
O13 -0.04902 0.02292 -0.00030
O14 -0.00121 -0.00001 -0.00050
O15 -0.00017 -0.00253 0.01116
O16 0.00026 0.00051 0.00199
O17 0.04652 -0.04883 0.00082
O18 0.00050 0.00127 -0.00162
O19 0.00165 0.00634 -0.00032
O20 0.00042 -0.00014 0.00077
O21 0.08898 0.22165 0.06992
O22 0.00102 -0.00099 -0.00080
O23 -0.00338 0.00017 -0.00029
O24 0.00256 -0.00208 -0.00050
O25 -0.01643 -0.01800 -0.00019
O26 -0.00238 0.00048 -0.00206
O27 0.00294 -0.00316 -0.00167
O28 -0.00217 0.00198 0.00199
O29 -0.01261 -0.03759 0.00292
O30 0.00122 0.00077 0.00083
O31 0.00202 0.00344 0.00005
O32 -0.00326 -0.00475 0.00158
O33 -0.00164 -0.00125 -0.00102
O34 0.00089 -0.00049 -0.00095
O35 0.00078 -0.00286 0.00278
O36 0.00042 -0.00104 0.00891
Mg1 0.00092 -0.00097 0.00289
Mg2 -0.02577 -0.02273 -0.01793
Mg3 0.00018 0.00052 -0.00045
Mg4 -0.00052 -0.00007 0.00092
Mg5 -0.00568 0.00383 0.00187
Mg6 -0.00190 -0.00224 0.00112
Mg7 0.00051 0.00102 0.00115
Mg8 0.00068 0.00098 0.00021
Mg9 0.00086 0.00084 -0.00040
Ga1 0.00023 0.00213 0.00185
Ga2 0.00605 -0.00448 0.00454
Ga3 0.00437 0.01274 -0.00821
Ga4 0.01053 0.00539 -0.00923
Ga5 -0.00321 -0.00637 0.00173
Ga6 -0.00492 -0.05102 -0.03311

O21 moved by 0.00558 0.00322 0.01354
B1 -0.01221 -0.00795 0.00175
B2 -0.00178 0.00335 0.00211
B3 0.00073 -0.00162 -0.00254
B4 -0.00271 0.00124 0.00087
B5 0.00477 0.00700 0.00161
B6 0.09646 -0.01173 0.07689
B7 -0.00055 -0.00010 -0.00197
B8 0.00107 -0.00918 0.00014
B9 0.00178 0.00053 0.00119
B10 -0.00397 -0.00653 -0.00029
B11 0.00023 0.00162 -0.00272
B12 0.00366 0.01180 -0.00532
O1 0.00128 -0.00205 -0.00596
O2 -0.00123 -0.00062 0.00326
O3 0.00624 -0.00121 -0.00018
O4 -0.00113 0.01211 0.01000
O5 0.00905 -0.00228 -0.00556
O6 0.00128 0.00217 0.00273
O7 0.00315 0.00647 -0.00176
O8 0.00520 -0.00856 0.01578
O9 0.00005 0.00115 -0.00110
O10 0.00070 -0.00124 0.00116
O11 0.01730 0.00803 0.02016
O12 0.00481 0.00057 0.00272
O13 0.03762 -0.00468 -0.02067
O14 -0.00245 0.00078 0.00149
O15 -0.00171 -0.00913 0.00701
O16 -0.00148 -0.00340 0.00111
O17 -0.01303 0.00491 -0.02338
O18 0.00006 0.00142 0.00255
O19 -0.01127 0.00045 0.01087
O20 -0.00073 -0.00188 0.00033
O21 -0.17508 -0.06725 -0.16238
O22 0.00041 -0.00148 0.00274
O23 -0.00459 -0.00274 -0.00117
O24 -0.00027 0.00195 0.00108
O25 0.00718 0.01040 -0.00511
O26 0.00035 0.00008 0.00337
O27 0.00062 -0.00020 -0.00012
O28 -0.00008 0.00165 -0.00039
O29 0.00379 0.01217 -0.00619
O30 0.00086 -0.00022 0.00239
O31 0.00042 -0.00025 -0.00060
O32 0.00029 0.00097 0.00013
O33 -0.00009 0.00032 -0.00181
O34 -0.00005 -0.00100 0.00313
O35 -0.00139 -0.00095 -0.00052
O36 -0.00671 -0.00597 0.00865
Mg1 -0.00222 -0.00181 -0.00597
Mg2 0.03120 0.01709 0.03123
Mg3 -0.00330 0.00058 -0.00411
Mg4 0.00078 0.00102 -0.00245
Mg5 0.00115 0.00068 0.00103
Mg6 0.00361 -0.00119 -0.00649
Mg7 0.00150 -0.00190 -0.00280
Mg8 0.00169 0.00040 -0.00230
Mg9 -0.00043 0.00025 -0.00339
Ga1 -0.00025 -0.00104 -0.00295
Ga2 -0.00572 0.00092 0.00215
Ga3 -0.00175 -0.00169 0.00891
Ga4 0.00158 -0.00280 0.00965
Ga5 -0.00193 0.00616 -0.00866
Ga6 0.00722 0.04437 0.05068

O21 moved by -0.00558 -0.00322 -0.01354
B1 0.01248 0.00824 -0.00197
B2 0.00177 -0.00331 -0.00160
B3 -0.00046 0.00160 0.00264
B4 0.00233 -0.00120 -0.00154
B5 -0.00510 -0.00683 -0.00128
B6 -0.09401 0.01025 -0.07426
B7 0.00089 -0.00008 0.00210
B8 -0.00108 0.00906 -0.00066
B9 -0.00175 -0.00070 -0.00075
B10 0.00372 0.00646 0.00139
B11 -0.00008 -0.00197 0.00295
B12 -0.00329 -0.01101 0.00459
O1 0.00093 0.00415 0.00465
O2 -0.00160 0.00096 -0.00404
O3 -0.00417 0.00041 0.00105
O4 -0.00034 -0.00967 -0.00812
O5 -0.00805 0.00012 0.00415
O6 -0.00006 0.00014 -0.00348
O7 -0.00054 -0.00249 -0.00041
O8 -0.00623 0.00568 -0.01365
O9 -0.00274 0.00122 0.00092
O10 0.00076 -0.00121 -0.00223
O11 -0.02050 -0.00851 -0.02115
O12 -0.00189 -0.00035 -0.00088
O13 -0.03418 0.00542 0.02131
O14 -0.00031 -0.00127 -0.00271
O15 0.00382 0.00738 -0.00773
O16 -0.00069 0.00556 0.00078
O17 0.01389 -0.00725 0.02194
O18 0.00099 0.00114 -0.00354
O19 0.01105 0.00183 -0.01023
O20 -0.00018 -0.00098 0.00134
O21 0.16538 0.07109 0.15905
O22 0.00120 -0.00065 -0.00408
O23 0.00082 0.00196 0.00016
O24 0.00312 -0.00136 0.00061
O25 -0.00623 -0.00860 0.00311
O26 -0.00294 0.00040 -0.00405
O27 0.00209 -0.00276 -0.00097
O28 -0.00148 0.00114 0.00208
O29 -0.00535 -0.01585 0.00686
O30 0.00072 0.00263 -0.00333
O31 0.00031 0.00342 -0.00005
O32 -0.00174 -0.00371 0.00141
O33 -0.00225 0.00055 0.00032
O34 0.00088 -0.00131 -0.00376
O35 -0.00068 -0.00116 0.00180
O36 0.00962 0.00541 -0.00738
Mg1 0.00204 0.00152 0.00705
Mg2 -0.02775 -0.01584 -0.03066
Mg3 0.00282 -0.00095 0.00239
Mg4 -0.00011 -0.00102 0.00369
Mg5 -0.00063 -0.00097 -0.00226
Mg6 -0.00383 0.00165 0.00561
Mg7 -0.00150 0.00256 0.00394
Mg8 -0.00179 0.00018 0.00421
Mg9 0.00066 -0.00059 0.00218
Ga1 -0.00064 0.00106 0.00493
Ga2 0.00481 -0.00258 -0.00138
Ga3 0.00003 -0.00099 -0.00791
Ga4 -0.00162 0.00339 -0.01218
Ga5 0.00229 -0.00677 0.01097
Ga6 -0.00365 -0.04464 -0.05196

O22 moved by 0.01500 0.00000 0.00000
B1 0.00021 -0.00625 -0.00264
B2 -0.00023 0.00070 0.00115
B3 -0.01768 -0.00002 0.00126
B4 -0.00404 0.00042 -0.00128
B5 0.00146 0.00305 -0.00101
B6 0.00068 -0.00065 0.00007
B7 0.00507 0.00298 0.00030
B8 -0.00183 -0.00043 -0.00057
B9 -0.00521 -0.00186 0.00124
B10 -0.00093 -0.00037 0.00021
B11 0.09226 -0.02979 0.00081
B12 0.01489 0.00274 0.00064
O1 0.00125 0.00042 -0.00209
O2 0.02381 -0.06345 0.00137
O3 -0.00111 0.00102 0.00049
O4 -0.00239 0.00205 0.00085
O5 0.00077 -0.00131 -0.00100
O6 0.02220 0.00707 0.00018
O7 0.00347 0.00318 0.00864
O8 -0.00173 -0.00634 -0.01502
O9 -0.00161 0.00111 0.00004
O10 0.00373 -0.00337 -0.00087
O11 -0.00027 0.00153 0.00000
O12 0.00424 0.00085 -0.00015
O13 0.00186 0.00031 0.00075
O14 0.04110 -0.01112 -0.00160
O15 -0.00142 -0.00157 -0.00048
O16 -0.00441 -0.00015 0.00077
O17 -0.00005 -0.00041 -0.00122
O18 0.00029 -0.01240 -0.00045
O19 0.00034 -0.00091 -0.00114
O20 0.00148 -0.00263 0.00272
O21 -0.00162 0.00029 -0.00097
O22 -0.22758 0.03838 0.02935
O23 -0.00130 -0.00249 0.00143
O24 0.00298 -0.00104 0.00011
O25 0.00063 0.00074 -0.00042
O26 0.00049 0.00617 0.00040
O27 0.00461 -0.00176 -0.00055
O28 0.00168 0.00146 0.00149
O29 -0.00059 -0.00095 0.00163
O30 0.00009 0.05282 -0.00459
O31 0.00191 0.00337 -0.00106
O32 0.00081 -0.00004 0.00115
O33 -0.00065 0.00047 -0.00088
O34 0.00243 -0.00118 -0.00048
O35 0.00173 0.00240 -0.00727
O36 -0.00011 0.00512 0.01323
Mg1 0.04376 0.01784 -0.01972
Mg2 -0.00005 -0.00203 0.00091
Mg3 -0.00773 0.00092 0.00370
Mg4 0.00080 0.00791 0.00318
Mg5 0.00021 0.00084 -0.00026
Mg6 0.01244 0.00238 -0.00074
Mg7 0.01408 0.00065 -0.00129
Mg8 -0.01085 -0.00725 -0.00418
Mg9 -0.00028 -0.00312 -0.00333
Ga1 -0.01269 0.00089 -0.00733
Ga2 -0.00214 -0.00148 0.00028
Ga3 0.00384 -0.00069 0.00046
Ga4 -0.00235 -0.00083 -0.00381
Ga5 -0.00094 -0.00622 0.00648
Ga6 0.00014 0.00200 0.00110

O22 moved by -0.01500 0.00000 0.00000
B1 -0.00008 0.00649 0.00249
B2 0.00020 -0.00071 -0.00064
B3 0.01800 -0.00015 -0.00118
B4 0.00370 -0.00039 0.00062
B5 -0.00179 -0.00289 0.00138
B6 -0.00072 0.00011 0.00095
B7 -0.00481 -0.00320 -0.00016
B8 0.00176 0.00040 0.00001
B9 0.00522 0.00171 -0.00076
B10 0.00068 0.00033 0.00088
B11 -0.09307 0.03216 -0.00074
B12 -0.01462 -0.00206 -0.00143
O1 0.00101 0.00171 0.00081
O2 -0.02659 0.06274 -0.00208
O3 0.00325 -0.00187 0.00032
O4 0.00092 0.00019 0.00080
O5 0.00020 -0.00084 -0.00039
O6 -0.02076 -0.00475 -0.00091
O7 -0.00086 0.00080 -0.01078
O8 0.00048 0.00357 0.01671
O9 -0.00106 0.00127 -0.00023
O10 -0.00228 0.00091 -0.00021
O11 -0.00244 -0.00177 -0.00032
O12 -0.00138 -0.00062 0.00198
O13 0.00140 0.00044 -0.00067
O14 -0.04496 0.01094 0.00041
O15 0.00344 -0.00031 -0.00018
O16 0.00223 0.00235 0.00118
O17 0.00054 -0.00136 -0.00002
O18 0.00072 0.01515 -0.00052
O19 -0.00077 0.00323 0.00196
O20 -0.00241 -0.00022 -0.00104
O21 -0.00008 -0.00010 -0.00063
O22 0.22904 -0.04585 -0.02869
O23 -0.00250 0.00172 -0.00247
O24 -0.00010 0.00163 0.00162
O25 0.00033 0.00103 -0.00155
O26 -0.00303 -0.00566 -0.00107
O27 -0.00190 -0.00123 -0.00056
O28 -0.00324 0.00132 0.00020
O29 -0.00096 -0.00276 -0.00104
O30 0.00188 -0.05049 0.00362
O31 -0.00116 -0.00021 0.00033
O32 -0.00223 -0.00273 0.00043
O33 -0.00173 0.00041 -0.00061
O34 -0.00165 -0.00101 -0.00013
O35 -0.00376 -0.00451 0.00854
O36 0.00324 -0.00564 -0.01210
Mg1 -0.04161 -0.01596 0.01888
Mg2 -0.00038 0.00141 -0.00269
Mg3 0.00731 -0.00124 -0.00540
Mg4 -0.00012 -0.00802 -0.00195
Mg5 0.00038 -0.00118 -0.00108
Mg6 -0.01309 -0.00136 -0.00082
Mg7 -0.01456 0.00066 0.00330
Mg8 0.01075 0.00802 0.00611
Mg9 0.00051 0.00269 0.00206
Ga1 0.01191 -0.00080 0.00932
Ga2 0.00132 -0.00022 0.00065
Ga3 -0.00567 -0.00208 0.00073
Ga4 0.00232 0.00152 0.00112
Ga5 0.00131 0.00553 -0.00411
Ga6 0.00227 0.00173 -0.00025

O22 moved by 0.00750 0.01299 0.00000
B1 -0.00645 0.00216 -0.00533
B2 0.00075 0.00095 0.00041
B3 -0.00513 -0.00721 0.00036
B4 -0.00169 0.00148 -0.00061
B5 0.00368 -0.00383 0.00060
B6 -0.00005 -0.00065 0.00126
B7 -0.00737 -0.01407 -0.00093
B8 -0.00036 -0.01050 0.00041
B9 -0.00470 0.00002 0.00205
B10 -0.00105 -0.00038 0.00042
B11 0.01952 0.30049 -0.02331
B12 0.00774 0.00685 -0.00360
O1 0.00072 0.00031 -0.00152
O2 -0.04375 0.01911 -0.00061
O3 0.00324 0.00395 0.00909
O4 -0.00070 0.01245 -0.00871
O5 0.00002 -0.00118 -0.00046
O6 0.01112 0.00044 0.00087
O7 0.00249 -0.00363 0.00160
O8 -0.00216 -0.01072 -0.00490
O9 -0.00167 0.00064 -0.00009
O10 0.00113 0.00586 0.00014
O11 0.00129 0.00081 0.00020
O12 0.00452 0.00056 -0.00021
O13 0.00254 0.00065 0.00099
O14 0.00872 -0.00632 -0.00049
O15 -0.00281 0.00056 -0.00507
O16 -0.00343 -0.00060 0.00550
O17 0.00012 -0.00038 -0.00239
O18 -0.00930 0.03084 -0.00030
O19 -0.00165 0.00276 0.00094
O20 -0.00167 -0.00129 0.00066
O21 -0.00107 0.00002 -0.00130
O22 -0.08137 -0.48669 0.05525
O23 -0.00429 0.00153 -0.00171
O24 -0.00115 0.00359 0.00091
O25 0.00077 0.00098 -0.00189
O26 0.01178 0.01810 0.00205
O27 0.00367 -0.00255 -0.00016
O28 0.00052 0.00038 0.00091
O29 -0.00039 -0.00153 0.00110
O30 0.04157 0.10426 -0.00800
O31 0.00396 0.00417 -0.00345
O32 0.00321 0.00300 0.00234
O33 -0.00076 0.00048 -0.00135
O34 -0.00037 0.00782 0.00016
O35 0.00193 -0.00154 -0.00557
O36 0.00258 -0.00164 0.00957
Mg1 0.03141 0.02825 -0.01887
Mg2 -0.00127 0.00046 0.00210
Mg3 0.00166 0.00325 -0.00359
Mg4 0.00734 -0.00750 -0.00158
Mg5 0.00148 -0.00077 -0.00033
Mg6 0.01476 0.00940 0.00591
Mg7 0.01150 0.01066 -0.00579
Mg8 -0.01356 0.00204 -0.00607
Mg9 -0.00426 -0.01019 -0.00788
Ga1 0.00509 0.00656 0.00471
Ga2 -0.00066 -0.00573 -0.00002
Ga3 0.00168 0.00079 0.00421
Ga4 -0.00250 -0.00025 -0.00289
Ga5 -0.00743 -0.02017 0.01364
Ga6 0.00051 0.00265 0.00060

O22 moved by -0.00750 -0.01299 0.00000
B1 0.00658 -0.00186 0.00514
B2 -0.00077 -0.00097 0.00009
B3 0.00528 0.00736 -0.00026
B4 0.00130 -0.00143 -0.00009
B5 -0.00406 0.00409 -0.00022
B6 0.00000 0.00013 -0.00025
B7 0.00786 0.01383 0.00108
B8 0.00033 0.01048 -0.00098
B9 0.00470 -0.00032 -0.00161
B10 0.00080 0.00032 0.00069
B11 -0.01284 -0.32869 0.02649
B12 -0.00747 -0.00637 0.00290
O1 0.00154 0.00182 0.00025
O2 0.04126 -0.01831 -0.00018
O3 -0.00114 -0.00478 -0.00819
O4 -0.00080 -0.01018 0.01025
O5 0.00094 -0.00098 -0.00091
O6 -0.00977 0.00183 -0.00163
O7 0.00005 0.00763 -0.00389
O8 0.00085 0.00806 0.00692
O9 -0.00100 0.00173 -0.00010
O10 0.00028 -0.00827 -0.00123
O11 -0.00400 -0.00107 -0.00050
O12 -0.00162 -0.00037 0.00202
O13 0.00073 0.00009 -0.00088
O14 -0.01113 0.00579 -0.00073
O15 0.00493 -0.00247 0.00450
O16 0.00129 0.00289 -0.00363
O17 0.00036 -0.00139 0.00115
O18 0.01001 -0.02795 -0.00067
O19 0.00126 -0.00052 -0.00015
O20 0.00078 -0.00160 0.00106
O21 -0.00063 0.00015 -0.00028
O22 0.07361 0.51240 -0.05728
O23 0.00051 -0.00232 0.00068
O24 0.00401 -0.00301 0.00082
O25 0.00020 0.00080 -0.00007
O26 -0.01442 -0.01748 -0.00276
O27 -0.00096 -0.00039 -0.00097
O28 -0.00207 0.00242 0.00081
O29 -0.00116 -0.00216 -0.00050
O30 -0.04124 -0.10536 0.00730
O31 -0.00329 -0.00096 0.00284
O32 -0.00467 -0.00574 -0.00082
O33 -0.00163 0.00041 -0.00012
O34 0.00131 -0.01032 -0.00080
O35 -0.00392 -0.00044 0.00675
O36 0.00055 0.00131 -0.00824
Mg1 -0.02793 -0.02644 0.01749
Mg2 0.00085 -0.00104 -0.00389
Mg3 -0.00207 -0.00368 0.00190
Mg4 -0.00671 0.00751 0.00282
Mg5 -0.00089 0.00043 -0.00102
Mg6 -0.01499 -0.00870 -0.00687
Mg7 -0.01150 -0.00986 0.00706
Mg8 0.01348 -0.00164 0.00804
Mg9 0.00447 0.00991 0.00680
Ga1 -0.00592 -0.00661 -0.00273
Ga2 -0.00014 0.00406 0.00090
Ga3 -0.00351 -0.00362 -0.00305
Ga4 0.00244 0.00090 0.00017
Ga5 0.00776 0.01985 -0.01162
Ga6 0.00187 0.00109 0.00023

O22 moved by 0.00558 0.00322 0.01354
B1 -0.00754 -0.00717 -0.00478
B2 0.00173 -0.00024 -0.00200
B3 -0.00569 -0.00173 0.00063
B4 -0.00116 0.00030 -0.00069
B5 0.00058 -0.00028 -0.00026
B6 -0.00087 0.00109 -0.00103
B7 0.00029 -0.00252 0.00204
B8 -0.00193 0.00374 0.00000
B9 0.00555 0.00368 0.00150
B10 -0.00117 -0.00097 -0.00118
B11 0.02920 0.05025 0.07007
B12 0.00326 -0.01035 -0.00377
O1 0.00035 0.00145 0.00208
O2 -0.00360 -0.01602 -0.02283
O3 0.00248 0.00765 0.00988
O4 -0.00112 -0.00570 0.00342
O5 -0.00098 -0.00111 0.00212
O6 0.00901 0.00295 -0.00373
O7 0.01106 0.00001 0.01352
O8 -0.01181 0.00393 0.01575
O9 -0.00153 0.00194 0.00288
O10 0.00168 -0.00025 -0.00183
O11 0.00263 0.00248 -0.00008
O12 0.00112 -0.00052 0.00033
O13 0.00339 -0.00053 0.00383
O14 0.01174 -0.00454 -0.00693
O15 -0.00028 -0.00191 -0.00165
O16 -0.00239 0.00588 -0.00010
O17 0.00004 -0.00228 0.00132
O18 -0.00209 0.00431 -0.00653
O19 -0.00147 0.00166 0.00128
O20 0.00073 -0.00218 0.00133
O21 -0.00028 -0.00021 0.00219
O22 -0.04781 -0.07358 -0.11447
O23 -0.00233 -0.00067 -0.00056
O24 0.00231 -0.00032 -0.00011
O25 0.00101 0.00006 0.00153
O26 0.00193 0.00580 -0.00285
O27 0.00071 -0.00131 -0.00055
O28 0.00082 0.00096 0.00079
O29 -0.00070 0.00011 0.00480
O30 0.00739 0.03372 -0.02600
O31 0.00073 0.00032 -0.00146
O32 0.00067 -0.00065 0.00066
O33 -0.00100 0.00092 0.00060
O34 0.00103 0.00060 -0.00164
O35 -0.00928 -0.00669 0.00800
O36 0.01152 0.00923 0.02265
Mg1 0.00255 0.00056 0.01704
Mg2 0.00127 0.00215 -0.00560
Mg3 0.00189 -0.00167 0.00412
Mg4 0.00213 0.00070 0.00393
Mg5 0.00094 -0.00065 -0.00361
Mg6 0.00338 0.00530 0.01356
Mg7 0.00478 0.00217 0.01299
Mg8 -0.00925 -0.00410 0.00364
Mg9 -0.00088 -0.00277 0.00082
Ga1 -0.00691 0.00552 0.00406
Ga2 -0.00005 -0.00483 -0.00516
Ga3 0.00032 0.00330 -0.00761
Ga4 -0.00663 -0.00188 -0.01049
Ga5 -0.00219 -0.00634 0.00856
Ga6 0.00068 0.00125 -0.00442

O22 moved by -0.00558 -0.00322 -0.01354
B1 0.00757 0.00734 0.00464
B2 -0.00175 0.00022 0.00250
B3 0.00599 0.00172 -0.00051
B4 0.00083 -0.00029 -0.00002
B5 -0.00093 0.00046 0.00067
B6 0.00081 -0.00165 0.00207
B7 0.00009 0.00235 -0.00188
B8 0.00191 -0.00376 -0.00059
B9 -0.00548 -0.00384 -0.00100
B10 0.00091 0.00097 0.00226
B11 -0.02937 -0.04699 -0.06942
B12 -0.00312 0.01111 0.00308
O1 0.00190 0.00068 -0.00337
O2 0.00043 0.01695 0.02187
O3 -0.00033 -0.00833 -0.00890
O4 -0.00034 0.00799 -0.00175
O5 0.00195 -0.00104 -0.00351
O6 -0.00779 -0.00067 0.00293
O7 -0.00816 0.00390 -0.01537
O8 0.01094 -0.00672 -0.01421
O9 -0.00115 0.00043 -0.00305
O10 -0.00026 -0.00222 0.00075
O11 -0.00530 -0.00268 -0.00029
O12 0.00174 0.00075 0.00155
O13 -0.00013 0.00131 -0.00376
O14 -0.01448 0.00407 0.00581
O15 0.00233 0.00000 0.00096
O16 0.00025 -0.00372 0.00208
O17 0.00044 0.00052 -0.00256
O18 0.00314 -0.00183 0.00553
O19 0.00105 0.00066 -0.00050
O20 -0.00167 -0.00067 0.00040
O21 -0.00141 0.00040 -0.00380
O22 0.05163 0.06615 0.11331
O23 -0.00148 -0.00010 -0.00053
O24 0.00055 0.00090 0.00188
O25 -0.00006 0.00168 -0.00348
O26 -0.00450 -0.00529 0.00215
O27 0.00198 -0.00167 -0.00061
O28 -0.00242 0.00185 0.00097
O29 -0.00083 -0.00385 -0.00423
O30 -0.00568 -0.03114 0.02542
O31 0.00001 0.00285 0.00072
O32 -0.00214 -0.00216 0.00095
O33 -0.00137 -0.00004 -0.00209
O34 -0.00020 -0.00287 0.00101
O35 0.00711 0.00456 -0.00671
O36 -0.00881 -0.00997 -0.02217
Mg1 -0.00307 -0.00099 -0.01576
Mg2 -0.00171 -0.00279 0.00381
Mg3 -0.00229 0.00131 -0.00595
Mg4 -0.00147 -0.00079 -0.00281
Mg5 -0.00036 0.00032 0.00225
Mg6 -0.00460 -0.00394 -0.01562
Mg7 -0.00542 -0.00106 -0.01118
Mg8 0.00919 0.00477 -0.00184
Mg9 0.00110 0.00241 -0.00213
Ga1 0.00609 -0.00543 -0.00186
Ga2 -0.00073 0.00308 0.00609
Ga3 -0.00213 -0.00602 0.00876
Ga4 0.00673 0.00260 0.00783
Ga5 0.00253 0.00575 -0.00611
Ga6 0.00170 0.00247 0.00531

O23 moved by 0.01500 0.00000 0.00000
B1 -0.01192 0.00457 0.00010
B2 0.00183 0.00431 0.00242
B3 -0.00130 -0.00549 -0.00158
B4 -0.00024 -0.00014 -0.00187
B5 0.25686 0.08997 0.00333
B6 -0.00715 -0.00130 0.00227
B7 -0.00228 0.00917 0.00780
B8 -0.00015 0.00117 0.00101
B9 -0.00946 -0.00859 -0.00032
B10 0.01700 -0.00450 -0.00155
B11 -0.00346 0.00450 -0.00267
B12 -0.00020 -0.00015 -0.00057
O1 -0.00035 0.00271 -0.00348
O2 0.00001 -0.00398 0.00788
O3 0.01509 -0.01761 -0.00056
O4 -0.00061 0.00043 -0.00006
O5 -0.00370 -0.00800 0.00329
O6 0.00054 0.00325 -0.00070
O7 0.00218 -0.01017 -0.00186
O8 -0.00090 -0.00159 0.00144
O9 -0.00125 -0.00060 -0.00023
O10 0.00721 0.00058 -0.01747
O11 0.00710 0.00354 -0.00024
O12 0.00111 0.00017 0.00215
O13 0.00602 0.00017 0.00180
O14 -0.00159 0.00213 0.00107
O15 0.10761 -0.00234 0.00444
O16 -0.00095 0.00198 0.00277
O17 0.00458 -0.00148 -0.00357
O18 -0.00420 -0.00387 -0.00475
O19 0.01675 0.05996 -0.00738
O20 -0.00021 -0.00148 0.00203
O21 0.00234 -0.00004 -0.00505
O22 0.00143 -0.00418 -0.00066
O23 -0.45739 -0.14453 -0.00966
O24 0.00079 -0.00001 -0.00019
O25 -0.00618 -0.00481 -0.01030
O26 0.00185 -0.00189 -0.00150
O27 0.01339 0.01733 0.00341
O28 -0.00057 0.00192 0.00086
O29 -0.00324 0.00095 0.00053
O30 0.00500 -0.00006 0.00337
O31 0.03366 0.00556 -0.00613
O32 -0.00009 -0.00192 -0.00055
O33 -0.00063 0.01210 0.01730
O34 0.00131 0.00221 0.00412
O35 0.00733 0.00147 0.00128
O36 0.00221 -0.00007 0.00111
Mg1 0.00001 0.00113 0.00046
Mg2 0.00234 -0.00080 0.00098
Mg3 0.00299 -0.00115 -0.00043
Mg4 0.00297 -0.00115 -0.00276
Mg5 -0.00336 -0.00129 -0.00218
Mg6 -0.00020 0.00152 -0.00049
Mg7 0.00770 -0.00035 -0.00166
Mg8 -0.00361 -0.00144 0.00167
Mg9 -0.00139 -0.00062 -0.00217
Ga1 0.02548 -0.00108 0.00449
Ga2 0.01110 0.00507 -0.00042
Ga3 -0.00565 0.01574 0.01176
Ga4 -0.00039 0.00072 -0.00185
Ga5 -0.02561 -0.00396 -0.00778
Ga6 -0.00759 -0.01372 0.00751

O23 moved by -0.01500 0.00000 0.00000
B1 0.01213 -0.00415 -0.00023
B2 -0.00190 -0.00439 -0.00196
B3 0.00164 0.00555 0.00170
B4 -0.00009 0.00017 0.00118
B5 -0.28287 -0.10678 -0.00172
B6 0.00714 0.00080 -0.00132
B7 0.00271 -0.00941 -0.00750
B8 0.00009 -0.00117 -0.00159
B9 0.00963 0.00819 0.00079
B10 -0.01714 0.00452 0.00276
B11 0.00337 -0.00486 0.00301
B12 0.00045 0.00083 -0.00014
O1 0.00263 -0.00058 0.00225
O2 -0.00254 0.00429 -0.00854
O3 -0.01289 0.01644 0.00133
O4 -0.00087 0.00178 0.00177
O5 0.00468 0.00595 -0.00471
O6 0.00063 -0.00099 -0.00004
O7 0.00061 0.01391 -0.00041
O8 -0.00028 -0.00114 0.00038
O9 -0.00139 0.00298 0.00005
O10 -0.00591 -0.00292 0.01632
O11 -0.00988 -0.00392 -0.00007
O12 0.00175 0.00004 -0.00031
O13 -0.00282 0.00056 -0.00172
O14 -0.00117 -0.00264 -0.00231
O15 -0.10908 0.00048 -0.00517
O16 -0.00120 0.00023 -0.00084
O17 -0.00412 -0.00028 0.00242
O18 0.00516 0.00650 0.00384
O19 -0.01699 -0.05839 0.00813
O20 -0.00071 -0.00139 -0.00032
O21 -0.00404 0.00021 0.00350
O22 0.00023 0.00205 -0.00071
O23 0.47924 0.16252 0.00497
O24 0.00210 0.00058 0.00195
O25 0.00726 0.00654 0.00823
O26 -0.00450 0.00237 0.00078
O27 -0.01078 -0.02013 -0.00456
O28 -0.00100 0.00086 0.00086
O29 0.00167 -0.00468 0.00006
O30 -0.00336 0.00257 -0.00446
O31 -0.03228 -0.00220 0.00536
O32 -0.00137 -0.00087 0.00212
O33 -0.00182 -0.01107 -0.01857
O34 -0.00048 -0.00458 -0.00480
O35 -0.00942 -0.00347 -0.00004
O36 0.00085 -0.00040 0.00009
Mg1 -0.00016 -0.00138 0.00065
Mg2 -0.00279 0.00014 -0.00279
Mg3 -0.00342 0.00079 -0.00134
Mg4 -0.00236 0.00109 0.00397
Mg5 0.00396 0.00095 0.00081
Mg6 -0.00009 -0.00107 -0.00038
Mg7 -0.00778 0.00096 0.00289
Mg8 0.00354 0.00205 0.00024
Mg9 0.00164 0.00028 0.00097
Ga1 -0.02625 0.00107 -0.00240
Ga2 -0.00961 -0.00788 0.00356
Ga3 0.00363 -0.01876 -0.01074
Ga4 0.00039 -0.00001 -0.00086
Ga5 0.02613 0.00362 0.01033
Ga6 0.01006 0.01757 -0.00670

O23 moved by 0.00750 0.01299 0.00000
B1 -0.00350 -0.01277 0.00012
B2 0.00324 -0.00640 0.00251
B3 -0.00416 -0.00615 -0.00280
B4 -0.00034 0.00035 -0.00056
B5 0.20915 0.16816 -0.01262
B6 -0.00583 0.00146 0.00118
B7 0.00226 0.01560 0.00288
B8 0.00064 0.00163 0.00038
B9 -0.01262 -0.00139 -0.00048
B10 0.00811 -0.00522 -0.00437
B11 0.00519 -0.00102 -0.00214
B12 0.00005 -0.00091 0.00066
O1 0.00159 0.00640 -0.00433
O2 -0.01010 0.00013 -0.00517
O3 -0.00880 0.00754 0.00087
O4 -0.00123 0.00029 0.00092
O5 -0.00225 0.00398 -0.00900
O6 0.00225 0.00508 -0.00188
O7 -0.00707 0.02126 0.00130
O8 -0.00057 -0.00083 -0.00070
O9 -0.00441 0.00363 0.00037
O10 0.01033 -0.00449 -0.01915
O11 0.00678 0.00452 0.00071
O12 0.00150 -0.00029 0.00120
O13 0.00359 0.00003 0.00034
O14 -0.00038 0.00314 0.00179
O15 0.05303 -0.01923 0.00258
O16 -0.00111 0.00175 0.00096
O17 0.00286 -0.00256 -0.00218
O18 -0.00531 -0.00176 0.00573
O19 0.06084 0.09562 -0.01249
O20 -0.00002 -0.00169 0.00180
O21 0.00354 -0.00214 -0.00579
O22 -0.00071 0.00036 -0.00090
O23 -0.35490 -0.35874 0.05299
O24 0.00090 -0.00056 -0.00066
O25 -0.00666 -0.00208 0.00184
O26 0.00054 -0.00310 -0.00056
O27 0.02184 0.02315 0.00616
O28 -0.00080 0.00217 -0.00050
O29 -0.00166 0.00156 0.00106
O30 0.00134 -0.00039 0.00214
O31 0.02217 0.00061 -0.00306
O32 -0.00049 -0.00169 -0.00073
O33 0.00227 0.00653 0.01510
O34 0.00234 0.00047 0.00393
O35 0.00619 0.00163 0.00174
O36 0.00174 0.00038 0.00039
Mg1 0.00035 -0.00051 0.00127
Mg2 0.00025 0.00245 0.00256
Mg3 0.00120 -0.00179 0.00276
Mg4 0.00118 0.00265 -0.00143
Mg5 -0.00292 -0.00178 -0.00096
Mg6 0.00016 -0.00012 -0.00078
Mg7 0.00861 -0.00955 -0.00672
Mg8 -0.00316 -0.00236 0.00266
Mg9 -0.00097 0.00038 -0.00154
Ga1 0.01349 0.05384 -0.02368
Ga2 0.00821 0.02361 -0.00529
Ga3 0.00281 0.00979 0.00374
Ga4 0.00118 -0.00128 -0.00034
Ga5 -0.01652 0.00058 -0.00494
Ga6 -0.01522 -0.01995 0.01111

O23 moved by -0.00750 -0.01299 0.00000
B1 0.00384 0.01293 -0.00025
B2 -0.00337 0.00618 -0.00207
B3 0.00450 0.00613 0.00298
B4 0.00001 -0.00033 -0.00010
B5 -0.23667 -0.18019 0.01397
B6 0.00587 -0.00200 -0.00017
B7 -0.00181 -0.01566 -0.00288
B8 -0.00070 -0.00161 -0.00095
B9 0.01251 0.00143 0.00095
B10 -0.00837 0.00531 0.00536
B11 -0.00511 0.00065 0.00243
B12 0.00022 0.00158 -0.00137
O1 0.00078 -0.00427 0.00319
O2 0.00731 0.00016 0.00438
O3 0.01072 -0.00810 -0.00001
O4 -0.00024 0.00193 0.00078
O5 0.00332 -0.00587 0.00751
O6 -0.00108 -0.00281 0.00113
O7 0.00943 -0.01697 -0.00346
O8 -0.00061 -0.00189 0.00251
O9 0.00176 -0.00121 -0.00054
O10 -0.00877 0.00187 0.01779
O11 -0.00965 -0.00473 -0.00108
O12 0.00136 0.00051 0.00063
O13 -0.00040 0.00072 -0.00028
O14 -0.00236 -0.00363 -0.00307
O15 -0.05110 0.01783 -0.00313
O16 -0.00106 0.00045 0.00096
O17 -0.00240 0.00080 0.00098
O18 0.00638 0.00441 -0.00657
O19 -0.06322 -0.09630 0.01355
O20 -0.00090 -0.00117 -0.00010
O21 -0.00529 0.00237 0.00427
O22 0.00234 -0.00247 -0.00047
O23 0.37916 0.36619 -0.05123
O24 0.00199 0.00112 0.00240
O25 0.00767 0.00370 -0.00391
O26 -0.00316 0.00355 -0.00011
O27 -0.01860 -0.02569 -0.00719
O28 -0.00077 0.00062 0.00220
O29 0.00010 -0.00534 -0.00043
O30 0.00026 0.00282 -0.00312
O31 -0.02128 0.00235 0.00239
O32 -0.00096 -0.00110 0.00227
O33 -0.00461 -0.00581 -0.01648
O34 -0.00153 -0.00276 -0.00459
O35 -0.00820 -0.00376 -0.00049
O36 0.00131 -0.00085 0.00081
Mg1 -0.00049 0.00024 -0.00014
Mg2 -0.00073 -0.00310 -0.00433
Mg3 -0.00164 0.00141 -0.00446
Mg4 -0.00056 -0.00266 0.00266
Mg5 0.00353 0.00147 -0.00039
Mg6 -0.00045 0.00055 -0.00007
Mg7 -0.00879 0.01015 0.00795
Mg8 0.00304 0.00296 -0.00073
Mg9 0.00122 -0.00071 0.00034
Ga1 -0.01415 -0.04804 0.02166
Ga2 -0.00858 -0.02532 0.00644
Ga3 -0.00472 -0.01260 -0.00269
Ga4 -0.00117 0.00196 -0.00234
Ga5 0.01698 -0.00112 0.00724
Ga6 0.01785 0.02372 -0.01051

O23 moved by 0.00558 0.00322 0.01354
B1 -0.00604 0.00144 0.00011
B2 0.00186 0.01076 0.00292
B3 -0.00037 -0.00190 -0.00049
B4 -0.00150 0.00050 -0.00318
B5 0.11944 0.05089 0.06883
B6 -0.00423 -0.00076 0.00142
B7 0.00909 -0.00085 0.00035
B8 0.00205 0.00029 -0.00301
B9 -0.00425 -0.00448 0.00195
B10 0.00837 -0.01283 -0.00184
B11 -0.00996 0.00499 0.00052
B12 -0.00066 -0.00013 -0.00224
O1 -0.00176 0.00047 -0.00315
O2 0.01105 -0.00816 0.01320
O3 0.00632 -0.00769 -0.00469
O4 -0.00219 0.00077 0.00397
O5 -0.00215 -0.01782 0.00990
O6 0.00025 0.00043 -0.00051
O7 0.00179 -0.00140 -0.00592
O8 -0.00072 -0.00200 0.00375
O9 -0.00069 -0.00093 -0.00019
O10 -0.00704 -0.00379 0.00611
O11 0.00284 0.00208 -0.00150
O12 0.00134 -0.00015 0.00429
O13 0.00515 -0.00030 0.00159
O14 -0.00082 0.00094 0.00024
O15 0.04674 -0.00708 -0.01678
O16 -0.00038 0.00223 0.00479
O17 0.00215 -0.00152 -0.00225
O18 -0.00465 0.00848 0.01186
O19 0.01536 0.03358 -0.02271
O20 0.00114 -0.00121 0.00395
O21 0.00075 -0.00058 -0.00365
O22 0.00234 -0.00374 -0.00091
O23 -0.21555 -0.06887 -0.13217
O24 0.00082 0.00042 0.00380
O25 -0.01126 0.00797 0.01086
O26 -0.00441 0.00109 -0.00149
O27 0.00734 0.00752 -0.00307
O28 -0.00046 0.00076 0.00340
O29 -0.00185 0.00495 0.00002
O30 0.00480 0.00186 0.00036
O31 0.01627 0.00323 -0.00805
O32 -0.00155 -0.00134 0.00412
O33 0.00670 0.01566 0.02246
O34 0.00125 0.00044 0.00129
O35 0.00267 0.00044 -0.00037
O36 0.00218 0.00017 0.00268
Mg1 0.00118 0.00042 -0.00184
Mg2 0.00383 0.00148 -0.00559
Mg3 0.00102 0.00183 -0.00581
Mg4 -0.00196 -0.00204 -0.00666
Mg5 -0.00486 -0.00182 -0.00539
Mg6 -0.00106 -0.00140 -0.00425
Mg7 0.00315 -0.00455 0.00352
Mg8 0.00058 0.00128 -0.00172
Mg9 -0.00005 -0.00091 -0.00439
Ga1 0.01180 -0.00942 0.02804
Ga2 0.00096 0.00432 0.01739
Ga3 0.00322 0.00496 0.01183
Ga4 -0.00014 -0.00032 -0.00614
Ga5 -0.01056 -0.00128 0.00176
Ga6 -0.00471 -0.00739 0.00876

O23 moved by -0.00558 -0.00322 -0.01354
B1 0.00619 -0.00115 -0.00023
B2 -0.00190 -0.01073 -0.00238
B3 0.00067 0.00187 0.00056
B4 0.00115 -0.00046 0.00247
B5 -0.12302 -0.05261 -0.06612
B6 0.00417 0.00024 -0.00039
B7 -0.00879 0.00061 -0.00026
B8 -0.00210 -0.00030 0.00243
B9 0.00432 0.00427 -0.00146
B10 -0.00845 0.01270 0.00297
B11 0.01018 -0.00537 -0.00032
B12 0.00094 0.00079 0.00154
O1 0.00401 0.00166 0.00185
O2 -0.01410 0.00872 -0.01430
O3 -0.00422 0.00679 0.00543
O4 0.00072 0.00144 -0.00228
O5 0.00310 0.01544 -0.01108
O6 0.00096 0.00188 -0.00021
O7 0.00089 0.00523 0.00368
O8 -0.00047 -0.00071 -0.00195
O9 -0.00197 0.00329 -0.00001
O10 0.00855 0.00138 -0.00718
O11 -0.00552 -0.00231 0.00116
O12 0.00152 0.00037 -0.00242
O13 -0.00191 0.00105 -0.00154
O14 -0.00196 -0.00142 -0.00144
O15 -0.04460 0.00540 0.01674
O16 -0.00179 -0.00002 -0.00286
O17 -0.00166 -0.00026 0.00101
O18 0.00585 -0.00611 -0.01313
O19 -0.01565 -0.03126 0.02375
O20 -0.00205 -0.00167 -0.00222
O21 -0.00245 0.00075 0.00203
O22 -0.00073 0.00164 -0.00042
O23 0.21181 0.07073 0.12542
O24 0.00207 0.00015 -0.00206
O25 0.01194 -0.00607 -0.01257
O26 0.00183 -0.00062 0.00083
O27 -0.00463 -0.01041 0.00187
O28 -0.00110 0.00202 -0.00167
O29 0.00029 -0.00860 0.00055
O30 -0.00323 0.00054 -0.00128
O31 -0.01539 -0.00005 0.00725
O32 0.00010 -0.00143 -0.00253
O33 -0.00878 -0.01435 -0.02324
O34 -0.00043 -0.00275 -0.00186
O35 -0.00474 -0.00253 0.00160
O36 0.00087 -0.00063 -0.00147
Mg1 -0.00135 -0.00069 0.00295
Mg2 -0.00424 -0.00209 0.00380
Mg3 -0.00149 -0.00223 0.00408
Mg4 0.00264 0.00204 0.00793
Mg5 0.00538 0.00147 0.00403
Mg6 0.00080 0.00188 0.00340
Mg7 -0.00315 0.00518 -0.00240
Mg8 -0.00068 -0.00069 0.00361
Mg9 0.00030 0.00058 0.00315
Ga1 -0.01240 0.00960 -0.02584
Ga2 0.00071 -0.00732 -0.01454
Ga3 -0.00511 -0.00772 -0.01053
Ga4 0.00014 0.00099 0.00345
Ga5 0.01085 0.00075 0.00044
Ga6 0.00709 0.01107 -0.00776

O24 moved by 0.01500 0.00000 0.00000
B1 -0.00009 0.00056 0.00006
B2 0.01071 0.00122 -0.00229
B3 0.00008 -0.00189 0.00038
B4 -0.01198 -0.00747 -0.00076
B5 0.00016 0.00066 0.00132
B6 0.00089 -0.00130 0.00148
B7 0.00659 0.00283 -0.00451
B8 0.34528 -0.11948 -0.01662
B9 -0.00026 -0.00094 -0.00049
B10 -0.00638 0.00136 0.00193
B11 -0.00832 0.00351 0.00108
B12 -0.01019 0.01852 -0.00162
O1 0.00153 -0.00404 0.00836
O2 0.00463 -0.00584 -0.01015
O3 0.00086 -0.00031 0.00017
O4 0.02203 -0.06181 0.00291
O5 -0.00106 -0.00186 -0.00056
O6 0.00004 0.00075 -0.00057
O7 0.00163 0.00134 -0.00273
O8 0.00555 -0.01664 0.00084
O9 -0.00650 0.00521 -0.00749
O10 -0.00330 0.00140 0.00766
O11 -0.00101 -0.00008 -0.00044
O12 0.01017 -0.00178 0.00110
O13 0.00161 0.00159 0.00037
O14 -0.00179 0.00136 -0.00111
O15 0.00109 -0.00111 -0.00136
O16 0.04193 -0.01071 0.00029
O17 -0.00316 0.00101 0.00104
O18 -0.00785 0.00246 -0.00317
O19 -0.00024 0.00029 0.00082
O20 0.01873 0.02416 0.00142
O21 -0.00068 -0.00130 -0.00243
O22 0.00235 -0.00492 0.00060
O23 -0.00254 -0.00064 -0.00090
O24 -0.54923 0.15964 0.02049
O25 0.00253 0.00078 -0.00501
O26 -0.00138 -0.00002 0.00495
O27 0.00187 -0.00082 0.00014
O28 -0.00100 0.01436 0.00144
O29 0.00374 -0.00138 -0.00254
O30 0.00606 0.00233 0.00012
O31 0.00046 0.00215 0.00031
O32 0.10613 0.01476 -0.00045
O33 0.00250 0.00036 0.00132
O34 0.00299 0.00026 -0.00231
O35 -0.00143 -0.00080 0.00066
O36 0.01154 -0.00225 0.00163
Mg1 -0.00506 0.00780 -0.00446
Mg2 -0.00541 0.00760 0.00393
Mg3 0.01507 0.00354 -0.00051
Mg4 0.00556 -0.00585 0.00766
Mg5 0.00860 -0.00380 -0.00657
Mg6 0.00989 -0.00076 -0.00258
Mg7 0.00042 0.00040 0.00073
Mg8 -0.00257 -0.00900 -0.00657
Mg9 -0.01680 0.00188 -0.00511
Ga1 0.00392 -0.00015 0.00274
Ga2 0.00009 -0.00158 -0.00008
Ga3 0.00136 -0.00006 0.00424
Ga4 -0.00431 -0.01745 0.01098
Ga5 -0.00289 -0.00063 0.00071
Ga6 -0.00319 0.00257 -0.00049

O24 moved by -0.01500 0.00000 0.00000
B1 0.00022 -0.00036 -0.00019
B2 -0.01077 -0.00116 0.00271
B3 0.00023 0.00191 -0.00030
B4 0.01157 0.00754 0.00007
B5 -0.00053 -0.00044 -0.00093
B6 -0.00091 0.00067 -0.00042
B7 -0.00603 -0.00308 0.00463
B8 -0.31245 0.10183 0.01338
B9 0.00031 0.00077 0.00097
B10 0.00610 -0.00135 -0.00078
B11 0.00839 -0.00388 -0.00085
B12 0.01035 -0.01799 0.00093
O1 0.00078 0.00617 -0.00964
O2 -0.00739 0.00620 0.00940
O3 0.00125 -0.00052 0.00063
O4 -0.02362 0.06307 -0.00119
O5 0.00204 -0.00033 -0.00083
O6 0.00116 0.00152 -0.00020
O7 0.00100 0.00269 0.00052
O8 -0.00664 0.01397 0.00096
O9 0.00369 -0.00286 0.00739
O10 0.00456 -0.00387 -0.00891
O11 -0.00170 -0.00014 0.00010
O12 -0.00726 0.00194 0.00076
O13 0.00164 -0.00082 -0.00031
O14 -0.00098 -0.00184 -0.00009
O15 0.00097 -0.00081 0.00073
O16 -0.04501 0.01314 0.00163
O17 0.00363 -0.00264 -0.00216
O18 0.00882 0.00029 0.00189
O19 -0.00016 0.00200 -0.00003
O20 -0.01973 -0.02732 0.00029
O21 -0.00104 0.00150 0.00080
O22 -0.00073 0.00281 -0.00193
O23 -0.00123 -0.00015 -0.00016
O24 0.51969 -0.13928 -0.01547
O25 -0.00159 0.00097 0.00300
O26 -0.00131 0.00050 -0.00556
O27 0.00083 -0.00216 -0.00130
O28 -0.00068 -0.01163 0.00030
O29 -0.00523 -0.00231 0.00303
O30 -0.00443 0.00011 -0.00099
O31 0.00025 0.00101 -0.00103
O32 -0.10400 -0.01703 0.00192
O33 -0.00486 0.00049 -0.00282
O34 -0.00216 -0.00261 0.00171
O35 -0.00064 -0.00129 0.00060
O36 -0.00846 0.00190 -0.00042
Mg1 0.00486 -0.00803 0.00552
Mg2 0.00494 -0.00817 -0.00567
Mg3 -0.01551 -0.00436 -0.00144
Mg4 -0.00627 0.00530 -0.00506
Mg5 -0.00935 0.00288 0.00384
Mg6 -0.01010 0.00111 0.00168
Mg7 -0.00043 0.00020 0.00046
Mg8 0.00257 0.00947 0.00834
Mg9 0.01696 -0.00211 0.00377
Ga1 -0.00484 0.00020 -0.00068
Ga2 -0.00090 -0.00008 0.00102
Ga3 -0.00314 -0.00275 -0.00311
Ga4 0.00445 0.01787 -0.01344
Ga5 0.00328 0.00013 0.00155
Ga6 0.00553 0.00115 0.00138

O24 moved by 0.00750 0.01299 0.00000
B1 -0.00017 -0.00066 0.00024
B2 0.00525 -0.00260 0.00293
B3 -0.00202 -0.00282 0.00087
B4 -0.00916 -0.01569 -0.00135
B5 0.00048 0.00048 0.00073
B6 -0.00088 -0.00600 -0.00042
B7 0.00620 0.01338 -0.00087
B8 0.06550 0.06938 0.00089
B9 -0.00076 0.00029 -0.00067
B10 -0.00205 0.00242 0.00144
B11 0.00003 -0.00178 0.00047
B12 0.00068 0.00693 -0.00052
O1 -0.00108 -0.00033 -0.00055
O2 -0.00328 -0.00078 -0.00041
O3 0.00080 0.00020 -0.00068
O4 -0.04645 0.02434 -0.00068
O5 -0.00018 0.00055 -0.00112
O6 0.00126 0.00371 0.00056
O7 0.00148 0.00209 -0.00157
O8 -0.00581 0.00204 0.00089
O9 -0.00107 0.00285 -0.00962
O10 0.00301 -0.00409 0.01311
O11 -0.00104 0.00043 -0.00017
O12 0.00297 0.00228 0.00115
O13 0.00346 0.00310 -0.00005
O14 -0.00015 0.00207 -0.00134
O15 0.00055 -0.00100 0.00020
O16 0.01133 -0.00635 0.00063
O17 -0.00123 0.00353 0.00733
O18 -0.00621 0.00128 -0.01363
O19 -0.00026 0.00126 -0.00009
O20 0.02956 0.03018 0.00155
O21 -0.00181 0.00237 -0.00028
O22 0.00042 0.00099 -0.00111
O23 -0.00248 -0.00121 -0.00031
O24 -0.13387 -0.19495 -0.02873
O25 0.00019 -0.00077 -0.00133
O26 -0.00262 -0.00265 -0.00029
O27 0.00183 -0.00126 -0.00001
O28 0.00543 0.02335 0.00041
O29 0.00113 -0.00215 -0.00137
O30 0.00230 0.00154 0.00025
O31 0.00099 0.00124 0.00084
O32 0.06620 -0.01270 -0.00038
O33 0.00087 -0.00001 0.00080
O34 0.00220 -0.00035 -0.00207
O35 -0.00110 -0.00151 0.00059
O36 0.00476 0.00125 0.00097
Mg1 0.00269 -0.00284 0.00354
Mg2 0.00249 -0.00255 -0.00378
Mg3 0.00454 0.05978 0.02510
Mg4 0.00480 0.01256 0.00097
Mg5 0.00534 0.01166 -0.00029
Mg6 0.00051 -0.01223 0.00447
Mg7 -0.00015 -0.00119 0.00220
Mg8 -0.00480 -0.00526 -0.00387
Mg9 -0.00576 0.00433 -0.00300
Ga1 0.00191 -0.00097 -0.00152
Ga2 -0.00131 -0.00192 0.00000
Ga3 0.00119 0.00326 0.00063
Ga4 -0.00688 -0.00909 0.00683
Ga5 -0.00074 0.00046 0.00106
Ga6 0.00099 0.00011 0.00046

O24 moved by -0.00750 -0.01299 0.00000
B1 0.00028 0.00087 -0.00037
B2 -0.00530 0.00262 -0.00241
B3 0.00232 0.00280 -0.00081
B4 0.00895 0.01566 0.00066
B5 -0.00084 -0.00027 -0.00036
B6 0.00080 0.00543 0.00144
B7 -0.00586 -0.01352 0.00110
B8 -0.06846 -0.06859 -0.00138
B9 0.00081 -0.00046 0.00114
B10 0.00185 -0.00246 -0.00034
B11 0.00013 0.00139 -0.00022
B12 -0.00038 -0.00634 -0.00017
O1 0.00336 0.00246 -0.00073
O2 0.00044 0.00115 -0.00035
O3 0.00133 -0.00104 0.00149
O4 0.04529 -0.02184 0.00240
O5 0.00115 -0.00271 -0.00027
O6 -0.00006 -0.00140 -0.00129
O7 0.00116 0.00194 -0.00063
O8 0.00458 -0.00470 0.00090
O9 -0.00157 -0.00052 0.00938
O10 -0.00154 0.00157 -0.01409
O11 -0.00166 -0.00066 -0.00016
O12 -0.00024 -0.00203 0.00071
O13 -0.00018 -0.00234 0.00010
O14 -0.00260 -0.00256 0.00016
O15 0.00150 -0.00091 -0.00083
O16 -0.01370 0.00861 0.00128
O17 0.00175 -0.00528 -0.00859
O18 0.00736 0.00133 0.01267
O19 -0.00016 0.00103 0.00089
O20 -0.03127 -0.03386 0.00015
O21 0.00012 -0.00217 -0.00130
O22 0.00120 -0.00308 -0.00027
O23 -0.00132 0.00043 -0.00073
O24 0.14160 0.19188 0.02807
O25 0.00074 0.00252 -0.00061
O26 0.00001 0.00310 -0.00043
O27 0.00086 -0.00172 -0.00112
O28 -0.00687 -0.02033 0.00129
O29 -0.00269 -0.00156 0.00197
O30 -0.00073 0.00088 -0.00120
O31 -0.00026 0.00192 -0.00155
O32 -0.06675 0.00943 0.00186
O33 -0.00328 0.00090 -0.00230
O34 -0.00139 -0.00196 0.00147
O35 -0.00097 -0.00058 0.00066
O36 -0.00171 -0.00172 0.00022
Mg1 -0.00275 0.00251 -0.00236
Mg2 -0.00282 0.00187 0.00194
Mg3 -0.00586 -0.05645 -0.02451
Mg4 -0.00487 -0.01266 0.00105
Mg5 -0.00556 -0.01210 -0.00187
Mg6 -0.00095 0.01276 -0.00533
Mg7 0.00013 0.00181 -0.00103
Mg8 0.00464 0.00590 0.00576
Mg9 0.00611 -0.00470 0.00179
Ga1 -0.00279 0.00099 0.00351
Ga2 0.00050 0.00023 0.00094
Ga3 -0.00303 -0.00603 0.00047
Ga4 0.00684 0.00989 -0.00950
Ga5 0.00113 -0.00097 0.00124
Ga6 0.00141 0.00361 0.00039

O24 moved by 0.00558 0.00322 0.01354
B1 0.00014 0.00008 -0.00148
B2 0.00202 0.00787 -0.00271
B3 -0.00080 -0.00154 0.00032
B4 -0.00565 -0.00556 -0.00065
B5 0.00220 0.00140 -0.00123
B6 -0.00024 -0.01044 0.00117
B7 -0.00919 0.00831 -0.00411
B8 0.08542 -0.00430 0.07105
B9 -0.00258 -0.00128 -0.00268
B10 -0.00186 0.00150 0.00087
B11 0.00405 -0.00172 0.00092
B12 -0.00208 0.00602 0.00128
O1 0.00583 -0.00515 0.00932
O2 -0.00802 0.00329 0.00280
O3 0.00146 -0.00084 0.00351
O4 -0.00853 -0.00471 -0.02242
O5 -0.00014 -0.00470 -0.00036
O6 0.00077 0.00377 0.00005
O7 0.00032 0.00252 0.00106
O8 -0.00068 -0.00414 -0.00255
O9 -0.00805 -0.00387 0.00726
O10 0.00963 0.00375 0.02248
O11 -0.00093 -0.00027 0.00147
O12 0.00398 0.00012 -0.00017
O13 0.00337 0.00275 -0.00005
O14 -0.00164 0.00034 -0.00143
O15 -0.00003 -0.00041 0.00208
O16 0.01194 -0.00340 -0.00537
O17 -0.00155 0.01156 0.01189
O18 0.00189 -0.01107 0.01360
O19 -0.00134 -0.00056 0.00338
O20 0.01206 0.01329 -0.00486
O21 -0.00243 0.00252 -0.00077
O22 0.00042 -0.00107 -0.00131
O23 -0.00318 -0.00169 0.00303
O24 -0.14615 -0.05072 -0.13174
O25 -0.00050 0.00077 -0.00172
O26 0.00344 -0.00247 -0.00046
O27 0.00303 0.00020 0.00297
O28 0.00093 0.00929 -0.00289
O29 0.00067 -0.00169 -0.00098
O30 0.00109 0.00112 -0.00064
O31 0.00145 0.00203 0.00325
O32 0.03776 0.00048 -0.02294
O33 0.00122 0.00084 0.00134
O34 0.00058 -0.00097 -0.00083
O35 0.00019 -0.00097 0.00358
O36 0.00439 -0.00039 -0.00029
Mg1 -0.00055 0.00075 0.00338
Mg2 -0.00041 0.00113 0.00164
Mg3 0.00264 0.04141 0.03281
Mg4 0.00634 0.00305 0.01588
Mg5 0.00089 0.00256 0.00974
Mg6 0.00193 0.00089 0.00591
Mg7 0.00081 0.00333 -0.00393
Mg8 -0.00557 -0.00473 0.00181
Mg9 -0.00507 0.00123 0.00024
Ga1 0.00319 -0.00468 -0.00796
Ga2 -0.00114 -0.00042 -0.00493
Ga3 0.00406 -0.00168 -0.00785
Ga4 0.00281 -0.00431 0.00810
Ga5 -0.00173 -0.00040 -0.00345
Ga6 -0.00290 0.00195 -0.00545

O24 moved by -0.00558 -0.00322 -0.01354
B1 -0.00004 0.00013 0.00135
B2 -0.00213 -0.00795 0.00322
B3 0.00110 0.00150 -0.00021
B4 0.00530 0.00559 -0.00004
B5 -0.00254 -0.00120 0.00161
B6 0.00020 0.01002 -0.00020
B7 0.00948 -0.00833 0.00428
B8 -0.08779 0.00471 -0.07310
B9 0.00263 0.00111 0.00315
B10 0.00164 -0.00156 0.00020
B11 -0.00389 0.00134 -0.00064
B12 0.00236 -0.00535 -0.00200
O1 -0.00367 0.00741 -0.01078
O2 0.00513 -0.00291 -0.00360
O3 0.00067 0.00000 -0.00270
O4 0.00659 0.00739 0.02415
O5 0.00112 0.00257 -0.00100
O6 0.00043 -0.00143 -0.00083
O7 0.00232 0.00151 -0.00328
O8 -0.00050 0.00145 0.00435
O9 0.00550 0.00633 -0.00750
O10 -0.00790 -0.00601 -0.02289
O11 -0.00177 0.00004 -0.00181
O12 -0.00118 0.00013 0.00201
O13 -0.00013 -0.00204 0.00016
O14 -0.00112 -0.00083 0.00019
O15 0.00209 -0.00150 -0.00274
O16 -0.01412 0.00560 0.00733
O17 0.00206 -0.01359 -0.01339
O18 -0.00086 0.01334 -0.01437
O19 0.00092 0.00286 -0.00260
O20 -0.01298 -0.01621 0.00669
O21 0.00076 -0.00236 -0.00079
O22 0.00120 -0.00103 -0.00009
O23 -0.00063 0.00090 -0.00405
O24 0.15482 0.04912 0.13618
O25 0.00146 0.00099 -0.00019
O26 -0.00601 0.00290 -0.00030
O27 -0.00034 -0.00316 -0.00409
O28 -0.00251 -0.00654 0.00459
O29 -0.00224 -0.00201 0.00160
O30 0.00049 0.00130 -0.00035
O31 -0.00072 0.00111 -0.00396
O32 -0.03933 -0.00325 0.02405
O33 -0.00364 0.00004 -0.00283
O34 0.00024 -0.00133 0.00018
O35 -0.00226 -0.00111 -0.00235
O36 -0.00133 -0.00010 0.00150
Mg1 0.00044 -0.00106 -0.00214
Mg2 0.00001 -0.00180 -0.00355
Mg3 -0.00361 -0.03942 -0.03387
Mg4 -0.00594 -0.00311 -0.01446
Mg5 -0.00255 -0.00379 -0.01334
Mg6 -0.00226 -0.00050 -0.00668
Mg7 -0.00083 -0.00268 0.00512
Mg8 0.00542 0.00534 0.00020
Mg9 0.00536 -0.00159 -0.00138
Ga1 -0.00399 0.00464 0.00995
Ga2 0.00034 -0.00126 0.00584
Ga3 -0.00596 -0.00111 0.00903
Ga4 -0.00279 0.00506 -0.01095
Ga5 0.00209 -0.00010 0.00579
Ga6 0.00536 0.00176 0.00632

O25 moved by 0.01500 0.00000 0.00000
B1 0.00037 0.00492 0.00249
B2 -0.01294 0.00585 -0.00107
B3 0.00029 -0.00104 -0.00006
B4 -0.00321 0.00437 -0.00370
B5 0.01505 -0.00376 -0.00278
B6 -0.00687 -0.01841 0.00094
B7 0.00025 0.00099 0.00111
B8 -0.00103 0.00631 0.00776
B9 -0.00873 -0.00183 0.00273
B10 0.34333 0.13226 0.00859
B11 0.00017 0.00002 -0.00175
B12 -0.00165 -0.00367 -0.00188
O1 0.00825 0.00318 -0.00050
O2 -0.00201 0.00031 0.00072
O3 0.00182 -0.00272 0.00029
O4 0.00122 0.00269 -0.00926
O5 0.00171 -0.01530 -0.00022
O6 -0.00004 0.00091 0.00037
O7 -0.00504 -0.00544 0.00535
O8 -0.00019 0.00034 0.00077
O9 0.01306 -0.02243 -0.00429
O10 0.00081 -0.00185 -0.00151
O11 -0.00203 0.00143 -0.00279
O12 0.00183 -0.00255 0.00624
O13 0.00886 0.00494 0.00000
O14 -0.00132 0.00004 -0.00028
O15 0.00510 0.01117 0.01772
O16 -0.00002 0.00327 0.00463
O17 0.03685 0.01208 -0.00500
O18 0.00092 0.00070 -0.00157
O19 -0.00256 0.00376 0.00047
O20 0.00311 -0.00203 0.00359
O21 0.00456 0.01656 0.00049
O22 0.00097 -0.00081 -0.00021
O23 -0.00869 -0.00475 -0.00947
O24 0.00352 -0.00122 -0.00069
O25 -0.57888 -0.16579 -0.04193
O26 -0.00184 -0.00010 -0.00122
O27 0.00355 -0.00086 -0.00537
O28 -0.00019 -0.00145 0.00012
O29 0.01468 0.05900 -0.00245
O30 0.00133 0.00077 0.00128
O31 0.00658 0.00071 -0.00436
O32 -0.00536 -0.00527 -0.00167
O33 0.11527 -0.00778 -0.00223
O34 0.00037 0.00044 0.00190
O35 0.00342 -0.00100 0.00236
O36 0.00174 0.00197 0.00320
Mg1 0.00226 -0.00082 0.00046
Mg2 0.01571 -0.00038 0.00019
Mg3 -0.00033 0.00091 -0.00098
Mg4 -0.00088 -0.00037 -0.00080
Mg5 -0.01643 -0.00207 -0.00583
Mg6 -0.00255 -0.00119 0.00000
Mg7 -0.00032 0.00089 0.00012
Mg8 -0.00005 0.00110 0.00058
Mg9 0.00208 -0.00100 -0.00436
Ga1 0.00419 -0.00215 0.00391
Ga2 -0.00634 0.02211 0.01454
Ga3 0.04520 -0.01035 0.02393
Ga4 0.01552 -0.00152 -0.00453
Ga5 -0.00696 -0.00207 -0.00156
Ga6 -0.00752 -0.01205 0.00749

O25 moved by -0.01500 0.00000 0.00000
B1 -0.00025 -0.00460 -0.00256
B2 0.01286 -0.00597 0.00158
B3 0.00002 0.00102 0.00016
B4 0.00299 -0.00432 0.00293
B5 -0.01552 0.00388 0.00302
B6 0.00671 0.01808 0.00008
B7 0.00009 -0.00116 -0.00096
B8 0.00085 -0.00628 -0.00842
B9 0.00876 0.00160 -0.00216
B10 -0.31195 -0.11308 -0.00741
B11 -0.00006 -0.00039 0.00200
B12 0.00189 0.00430 0.00117
O1 -0.00597 -0.00098 -0.00078
O2 -0.00080 0.00005 -0.00152
O3 0.00031 0.00185 0.00051
O4 -0.00259 -0.00053 0.01099
O5 -0.00084 0.01326 -0.00115
O6 0.00123 0.00140 -0.00113
O7 0.00772 0.00929 -0.00746
O8 -0.00098 -0.00303 0.00102
O9 -0.01579 0.02520 0.00420
O10 0.00063 -0.00062 0.00043
O11 -0.00070 -0.00169 0.00243
O12 0.00091 0.00281 -0.00444
O13 -0.00560 -0.00429 0.00009
O14 -0.00144 -0.00052 -0.00093
O15 -0.00298 -0.01322 -0.01857
O16 -0.00215 -0.00104 -0.00268
O17 -0.03725 -0.01418 0.00388
O18 0.00014 0.00185 0.00059
O19 0.00217 -0.00144 0.00033
O20 -0.00405 -0.00087 -0.00180
O21 -0.00618 -0.01651 -0.00207
O22 0.00066 -0.00130 -0.00115
O23 0.00474 0.00403 0.00858
O24 -0.00059 0.00179 0.00246
O25 0.55108 0.14534 0.04458
O26 -0.00075 0.00056 0.00052
O27 -0.00089 -0.00209 0.00419
O28 -0.00141 0.00424 0.00162
O29 -0.01658 -0.06221 0.00310
O30 0.00026 0.00166 -0.00224
O31 -0.00580 0.00243 0.00355
O32 0.00397 0.00239 0.00313
O33 -0.11394 0.00849 0.00072
O34 0.00045 -0.00276 -0.00253
O35 -0.00543 -0.00108 -0.00110
O36 0.00132 -0.00244 -0.00197
Mg1 -0.00242 0.00054 0.00069
Mg2 -0.01617 -0.00008 -0.00213
Mg3 -0.00012 -0.00131 -0.00074
Mg4 0.00153 0.00035 0.00201
Mg5 0.01695 0.00164 0.00436
Mg6 0.00225 0.00165 -0.00085
Mg7 0.00031 -0.00027 0.00105
Mg8 -0.00004 -0.00049 0.00134
Mg9 -0.00179 0.00068 0.00317
Ga1 -0.00499 0.00219 -0.00193
Ga2 0.00571 -0.02353 -0.01345
Ga3 -0.05223 0.01006 -0.02736
Ga4 -0.01549 0.00232 0.00177
Ga5 0.00730 0.00158 0.00389
Ga6 0.00990 0.01572 -0.00662

O25 moved by 0.00750 0.01299 0.00000
B1 0.00193 -0.00442 0.00226
B2 -0.00183 -0.00780 0.00085
B3 -0.00015 -0.00160 0.00058
B4 0.00180 -0.00010 -0.00210
B5 0.00758 -0.00642 -0.00718
B6 -0.00960 -0.01216 0.00082
B7 0.00118 0.00096 0.00032
B8 0.00133 0.01093 0.00429
B9 -0.00598 0.00074 0.00095
B10 0.28994 0.20042 -0.00323
B11 0.00019 0.00066 -0.00071
B12 -0.00419 -0.00380 -0.00303
O1 0.00703 0.00443 -0.00079
O2 -0.00160 -0.00048 0.00020
O3 -0.00110 0.00134 0.00072
O4 0.00300 -0.00029 -0.01017
O5 -0.00605 0.00864 0.00012
O6 0.00080 0.00174 -0.00142
O7 -0.00145 0.00511 -0.00901
O8 0.00115 0.00186 -0.00029
O9 -0.01200 0.00570 -0.00084
O10 0.00015 -0.00204 -0.00023
O11 -0.00023 0.00480 -0.00346
O12 -0.00231 0.00009 -0.00026
O13 0.00736 0.00633 -0.00040
O14 -0.00131 0.00037 -0.00044
O15 0.00768 0.00763 0.01645
O16 0.00060 0.00195 0.00455
O17 0.02739 0.00572 -0.00353
O18 0.00055 0.00097 -0.00117
O19 -0.00112 0.00495 0.00070
O20 0.00065 -0.00182 0.00229
O21 0.01115 0.02186 0.00184
O22 0.00077 -0.00077 -0.00120
O23 -0.01018 -0.00257 0.00378
O24 0.00240 -0.00206 0.00038
O25 -0.43258 -0.34615 0.01827
O26 -0.00198 -0.00020 -0.00140
O27 0.00422 -0.00326 -0.00484
O28 -0.00175 0.00228 0.00097
O29 0.05959 0.09141 -0.00275
O30 0.00136 0.00044 0.00146
O31 0.00407 0.00055 -0.00235
O32 -0.00546 -0.00442 0.00575
O33 0.04862 -0.02309 -0.00067
O34 0.00059 0.00026 0.00073
O35 0.00129 -0.00186 0.00150
O36 0.00288 0.00282 0.00427
Mg1 0.00116 -0.00127 0.00268
Mg2 0.00889 0.02743 -0.01363
Mg3 0.00015 -0.00014 -0.00082
Mg4 -0.00059 0.00035 -0.00057
Mg5 -0.01006 0.00109 -0.00319
Mg6 -0.00217 -0.00192 0.00035
Mg7 0.00082 -0.00035 0.00064
Mg8 0.00018 0.00020 -0.00011
Mg9 0.00092 0.00162 -0.00279
Ga1 0.00064 0.00431 0.00445
Ga2 0.00319 0.00998 0.00602
Ga3 0.00633 0.02128 -0.00417
Ga4 0.01433 -0.01276 -0.01246
Ga5 -0.00632 -0.00343 -0.00065
Ga6 -0.01389 -0.01612 0.01164

O25 moved by -0.00750 -0.01299 0.00000
B1 -0.00176 0.00481 -0.00231
B2 0.00155 0.00779 -0.00036
B3 0.00046 0.00159 -0.00048
B4 -0.00210 0.00014 0.00138
B5 -0.00796 0.00655 0.00770
B6 0.00968 0.01146 0.00020
B7 -0.00084 -0.00113 -0.00018
B8 -0.00146 -0.01097 -0.00476
B9 0.00597 -0.00094 -0.00045
B10 -0.26018 -0.18898 0.00473
B11 -0.00008 -0.00103 0.00094
B12 0.00442 0.00446 0.00226
O1 -0.00460 -0.00229 -0.00047
O2 -0.00121 0.00083 -0.00098
O3 0.00323 -0.00223 0.00008
O4 -0.00446 0.00255 0.01192
O5 0.00714 -0.01091 -0.00148
O6 0.00039 0.00056 0.00067
O7 0.00395 -0.00134 0.00694
O8 -0.00232 -0.00458 0.00212
O9 0.00948 -0.00365 0.00057
O10 0.00131 -0.00043 -0.00086
O11 -0.00255 -0.00502 0.00302
O12 0.00513 0.00016 0.00208
O13 -0.00416 -0.00555 0.00047
O14 -0.00146 -0.00085 -0.00078
O15 -0.00569 -0.00945 -0.01724
O16 -0.00275 0.00023 -0.00259
O17 -0.02721 -0.00733 0.00229
O18 0.00051 0.00159 0.00019
O19 0.00072 -0.00262 0.00005
O20 -0.00158 -0.00106 -0.00056
O21 -0.01310 -0.02184 -0.00342
O22 0.00086 -0.00134 -0.00014
O23 0.00636 0.00192 -0.00473
O24 0.00051 0.00263 0.00134
O25 0.40156 0.33745 -0.02304
O26 -0.00061 0.00066 0.00070
O27 -0.00151 0.00024 0.00365
O28 0.00017 0.00049 0.00075
O29 -0.05904 -0.09204 0.00336
O30 0.00023 0.00199 -0.00241
O31 -0.00331 0.00260 0.00161
O32 0.00397 0.00153 -0.00429
O33 -0.05072 0.02339 -0.00094
O34 0.00023 -0.00258 -0.00135
O35 -0.00332 -0.00021 -0.00025
O36 0.00016 -0.00326 -0.00298
Mg1 -0.00132 0.00099 -0.00157
Mg2 -0.00926 -0.03089 0.01402
Mg3 -0.00062 -0.00024 -0.00090
Mg4 0.00124 -0.00036 0.00179
Mg5 0.01056 -0.00141 0.00182
Mg6 0.00189 0.00236 -0.00122
Mg7 -0.00085 0.00099 0.00052
Mg8 -0.00026 0.00041 0.00202
Mg9 -0.00064 -0.00195 0.00157
Ga1 -0.00141 -0.00431 -0.00248
Ga2 -0.00393 -0.01160 -0.00502
Ga3 -0.00817 -0.02420 0.00539
Ga4 -0.01399 0.01349 0.00967
Ga5 0.00665 0.00290 0.00295
Ga6 0.01607 0.01978 -0.01052

O25 moved by 0.00558 0.00322 0.01354
B1 0.00024 0.01170 0.00385
B2 -0.00493 0.00090 -0.00008
B3 0.00067 -0.00114 -0.00152
B4 -0.00663 0.00339 -0.00128
B5 0.00656 -0.01154 -0.00362
B6 -0.00306 -0.00911 0.00234
B7 0.00154 -0.00027 -0.00255
B8 0.00908 -0.00028 -0.00176
B9 -0.00477 -0.00104 0.00177
B10 0.15212 0.07079 0.07263
B11 -0.00124 0.00101 -0.00289
B12 -0.00080 -0.00119 -0.00126
O1 0.00472 0.00266 -0.00184
O2 -0.00115 0.00006 0.00336
O3 0.00251 -0.00347 -0.00066
O4 -0.00628 -0.00118 0.00665
O5 0.00052 -0.00458 -0.00398
O6 -0.00032 0.00025 0.00265
O7 -0.00322 -0.01720 0.01352
O8 -0.00051 -0.00201 0.00175
O9 0.00029 -0.00610 -0.00751
O10 -0.00086 -0.00120 0.00254
O11 -0.00348 -0.00054 -0.00284
O12 0.00757 -0.00464 0.00859
O13 0.00492 0.00353 -0.00132
O14 -0.00183 0.00036 0.00101
O15 0.01198 0.01349 0.02125
O16 -0.00003 0.00216 0.00328
O17 0.01729 0.00533 -0.00798
O18 -0.00002 0.00180 0.00257
O19 -0.00105 0.00706 -0.00075
O20 0.00253 -0.00112 0.00219
O21 0.00264 0.00925 -0.00348
O22 0.00135 -0.00216 0.00189
O23 -0.01384 0.00572 0.01147
O24 -0.00144 0.00104 0.00066
O25 -0.28175 -0.08053 -0.13446
O26 -0.00134 0.00031 0.00226
O27 0.00183 -0.00193 -0.00416
O28 -0.00007 0.00012 0.00031
O29 0.02143 0.03893 -0.02318
O30 0.00243 0.00060 0.00326
O31 0.00366 0.00078 -0.00273
O32 -0.00504 0.00577 0.01235
O33 0.04826 -0.00882 -0.02346
O34 0.00050 0.00082 0.00378
O35 0.00177 -0.00125 0.00093
O36 0.00245 0.00138 0.00222
Mg1 0.00040 0.00154 -0.00429
Mg2 0.00635 -0.00637 0.01649
Mg3 0.00066 0.00005 -0.00361
Mg4 0.00043 -0.00056 -0.00328
Mg5 -0.00706 -0.00041 -0.00103
Mg6 0.00050 0.00085 -0.00303
Mg7 -0.00033 0.00002 -0.00173
Mg8 -0.00068 -0.00125 -0.00307
Mg9 -0.00242 -0.00124 -0.00845
Ga1 0.00699 0.00167 -0.00625
Ga2 0.00217 0.00856 0.01334
Ga3 0.03550 -0.01089 0.04315
Ga4 0.00726 -0.00948 0.00094
Ga5 -0.00889 -0.00280 -0.00552
Ga6 -0.00611 -0.00761 0.01059

O25 moved by -0.00558 -0.00322 -0.01354
B1 -0.00010 -0.01154 -0.00402
B2 0.00482 -0.00096 0.00057
B3 -0.00039 0.00114 0.00160
B4 0.00622 -0.00334 0.00063
B5 -0.00705 0.01185 0.00401
B6 0.00303 0.00857 -0.00133
B7 -0.00121 0.00011 0.00271
B8 -0.00909 0.00032 0.00125
B9 0.00484 0.00085 -0.00131
B10 -0.14742 -0.06832 -0.07409
B11 0.00137 -0.00140 0.00317
B12 0.00108 0.00186 0.00059
O1 -0.00245 -0.00053 0.00057
O2 -0.00167 0.00030 -0.00419
O3 -0.00041 0.00265 0.00151
O4 0.00476 0.00336 -0.00495
O5 0.00043 0.00253 0.00260
O6 0.00153 0.00205 -0.00341
O7 0.00593 0.02152 -0.01597
O8 -0.00069 -0.00071 0.00002
O9 -0.00285 0.00844 0.00738
O10 0.00231 -0.00125 -0.00362
O11 0.00078 0.00031 0.00253
O12 -0.00461 0.00476 -0.00664
O13 -0.00167 -0.00278 0.00141
O14 -0.00093 -0.00085 -0.00223
O15 -0.01028 -0.01580 -0.02253
O16 -0.00212 0.00005 -0.00140
O17 -0.01697 -0.00714 0.00686
O18 0.00108 0.00075 -0.00358
O19 0.00065 -0.00482 0.00158
O20 -0.00344 -0.00174 -0.00051
O21 -0.00435 -0.00910 0.00194
O22 0.00027 0.00005 -0.00326
O23 0.01034 -0.00665 -0.01277
O24 0.00430 -0.00047 0.00105
O25 0.28320 0.07790 0.13972
O26 -0.00125 0.00015 -0.00294
O27 0.00087 -0.00104 0.00305
O28 -0.00149 0.00267 0.00138
O29 -0.02304 -0.04256 0.02330
O30 -0.00085 0.00184 -0.00424
O31 -0.00295 0.00239 0.00205
O32 0.00349 -0.00838 -0.01056
O33 -0.05080 0.00952 0.02134
O34 0.00033 -0.00317 -0.00443
O35 -0.00381 -0.00084 0.00037
O36 0.00061 -0.00185 -0.00105
Mg1 -0.00054 -0.00180 0.00543
Mg2 -0.00693 0.00550 -0.01825
Mg3 -0.00110 -0.00043 0.00191
Mg4 0.00022 0.00055 0.00455
Mg5 0.00768 0.00010 -0.00024
Mg6 -0.00077 -0.00038 0.00220
Mg7 0.00032 0.00063 0.00289
Mg8 0.00056 0.00181 0.00499
Mg9 0.00264 0.00089 0.00720
Ga1 -0.00790 -0.00169 0.00826
Ga2 -0.00291 -0.01032 -0.01260
Ga3 -0.04228 0.01052 -0.04493
Ga4 -0.00728 0.01017 -0.00351
Ga5 0.00936 0.00231 0.00784
Ga6 0.00852 0.01139 -0.00987

O26 moved by 0.01500 0.00000 0.00000
B1 0.01437 0.00190 -0.00157
B2 -0.00046 0.00021 0.00011
B3 -0.00626 0.02249 -0.00038
B4 -0.00819 0.00339 0.00074
B5 -0.00835 0.00038 0.00157
B6 -0.00011 -0.00151 -0.00084
B7 0.24740 -0.06648 -0.00348
B8 0.00561 0.00539 -0.00586
B9 0.00080 -0.00364 0.00151
B10 0.00061 0.00083 0.00145
B11 -0.01537 -0.00837 -0.00051
B12 -0.00046 -0.00237 0.00006
O1 0.00155 0.00105 -0.00051
O2 0.00895 -0.00208 -0.00039
O3 -0.00432 0.00384 -0.00711
O4 -0.00266 0.00355 0.01239
O5 0.00070 -0.00137 -0.00168
O6 0.00388 -0.01501 0.00048
O7 -0.00062 0.00032 -0.00089
O8 -0.00068 -0.00096 0.00104
O9 -0.00154 0.00132 0.00008
O10 0.02631 -0.06326 -0.00418
O11 -0.00007 -0.00979 0.01383
O12 0.00757 -0.00554 -0.00735
O13 0.00106 0.00043 0.00041
O14 0.00774 -0.00468 -0.00124
O15 0.00517 -0.00035 0.00220
O16 0.00164 0.00313 -0.00113
O17 0.00045 -0.00024 0.00073
O18 0.10730 0.01402 0.00689
O19 0.00424 0.00217 -0.00111
O20 0.00565 -0.00013 0.00161
O21 -0.00035 0.00106 0.00059
O22 0.00261 0.01309 -0.00120
O23 0.00129 -0.00009 -0.00532
O24 0.00146 -0.00122 0.00643
O25 -0.00007 0.00041 -0.00068
O26 -0.47247 0.10294 -0.00571
O27 0.00037 -0.00326 -0.00339
O28 0.00030 -0.00219 0.00201
O29 -0.00124 -0.00297 0.00142
O30 0.02555 0.03279 -0.00157
O31 -0.00590 0.00631 0.00417
O32 -0.00776 -0.00251 0.00001
O33 -0.00161 0.00043 -0.00123
O34 0.05073 -0.01789 -0.00329
O35 -0.00105 0.00050 0.00127
O36 0.00120 0.00125 0.00002
Mg1 0.01700 0.00239 0.00188
Mg2 0.00254 -0.00101 -0.00114
Mg3 -0.00464 0.00703 -0.00523
Mg4 -0.01866 0.00172 -0.00319
Mg5 -0.00201 -0.00050 -0.00167
Mg6 -0.00401 -0.01117 -0.00775
Mg7 -0.00342 -0.01100 0.00863
Mg8 0.01010 0.00039 -0.00033
Mg9 0.00741 -0.00478 0.00595
Ga1 -0.00947 0.01301 0.00999
Ga2 0.00273 0.00131 0.00333
Ga3 -0.00081 -0.00256 -0.00139
Ga4 0.00114 0.00119 -0.00219
Ga5 0.01144 -0.00685 -0.00504
Ga6 -0.00436 0.00349 -0.00223

O26 moved by -0.01500 0.00000 0.00000
B1 -0.01424 -0.00179 0.00153
B2 0.00039 -0.00022 0.00040
B3 0.00670 -0.02233 0.00045
B4 0.00796 -0.00335 -0.00140
B5 0.00805 -0.00022 -0.00126
B6 0.00007 0.00096 0.00187
B7 -0.27630 0.08055 0.00512
B8 -0.00589 -0.00529 0.00537
B9 -0.00075 0.00362 -0.00110
B10 -0.00085 -0.00088 -0.00037
B11 0.01556 0.00796 0.00077
B12 0.00073 0.00301 -0.00075
O1 0.00072 0.00108 -0.00077
O2 -0.01182 0.00250 -0.00042
O3 0.00655 -0.00466 0.00784
O4 0.00144 -0.00137 -0.01059
O5 0.00029 -0.00079 0.00030
O6 -0.00279 0.01730 -0.00125
O7 0.00325 0.00374 -0.00131
O8 -0.00050 -0.00172 0.00076
O9 -0.00110 0.00105 -0.00025
O10 -0.02477 0.06172 0.00309
O11 -0.00270 0.00952 -0.01411
O12 -0.00482 0.00577 0.00918
O13 0.00219 0.00031 -0.00035
O14 -0.01053 0.00407 0.00002
O15 -0.00319 -0.00155 -0.00285
O16 -0.00382 -0.00090 0.00302
O17 0.00003 -0.00153 -0.00196
O18 -0.10984 -0.01198 -0.00800
O19 -0.00470 0.00010 0.00199
O20 -0.00663 -0.00278 0.00001
O21 -0.00136 -0.00087 -0.00217
O22 -0.00090 -0.01513 -0.00016
O23 -0.00507 -0.00069 0.00435
O24 0.00153 0.00177 -0.00478
O25 0.00102 0.00137 -0.00126
O26 0.49762 -0.11864 0.00222
O27 0.00236 0.00028 0.00231
O28 -0.00188 0.00497 -0.00033
O29 -0.00032 -0.00073 -0.00081
O30 -0.02382 -0.02987 0.00055
O31 0.00664 -0.00339 -0.00504
O32 0.00637 -0.00045 0.00182
O33 -0.00076 0.00046 -0.00026
O34 -0.04861 0.01518 0.00259
O35 -0.00104 -0.00262 0.00000
O36 0.00184 -0.00173 0.00116
Mg1 -0.01718 -0.00251 -0.00059
Mg2 -0.00295 0.00035 -0.00068
Mg3 0.00422 -0.00748 0.00357
Mg4 0.01943 -0.00184 0.00456
Mg5 0.00259 0.00016 0.00035
Mg6 0.00364 0.01178 0.00707
Mg7 0.00333 0.01181 -0.00761
Mg8 -0.01027 0.00032 0.00230
Mg9 -0.00603 0.00486 -0.00826
Ga1 0.00868 -0.01312 -0.00807
Ga2 -0.00362 -0.00298 -0.00241
Ga3 -0.00102 -0.00024 0.00251
Ga4 -0.00113 -0.00043 -0.00053
Ga5 -0.00887 0.00723 0.00961
Ga6 0.00683 0.00024 0.00306

O26 moved by 0.00750 0.01299 0.00000
B1 0.00684 -0.00328 0.00289
B2 -0.00044 -0.00091 0.00037
B3 0.00138 0.00757 -0.00004
B4 -0.00028 -0.00164 -0.00003
B5 -0.00285 0.00242 0.00124
B6 -0.00063 0.00005 -0.00066
B7 0.06031 0.07007 0.00640
B8 0.00438 0.01294 -0.00260
B9 -0.00095 -0.00789 0.00001
B10 0.00089 0.00023 0.00085
B11 -0.01213 -0.01594 -0.00027
B12 -0.00212 -0.00276 0.00031
O1 0.00154 0.00155 -0.00018
O2 0.00115 0.00145 -0.00062
O3 0.00078 0.00146 -0.00986
O4 0.00295 -0.00165 0.01523
O5 0.00079 -0.00099 -0.00114
O6 -0.00463 0.00557 -0.00137
O7 0.00036 0.00361 -0.00125
O8 0.00025 0.00133 0.00194
O9 -0.00172 0.00189 -0.00092
O10 -0.04061 0.01947 0.00088
O11 -0.00404 -0.00266 0.00039
O12 -0.00073 -0.00057 0.00129
O13 0.00135 -0.00017 0.00008
O14 0.00137 0.00049 -0.00098
O15 0.00346 -0.00154 0.00140
O16 0.00093 0.00212 -0.00097
O17 0.00090 -0.00116 0.00127
O18 0.06839 -0.01003 0.00343
O19 0.00150 0.00074 -0.00069
O20 0.00151 -0.00075 0.00163
O21 -0.00052 0.00028 -0.00022
O22 0.00678 0.02076 -0.00127
O23 -0.00213 -0.00250 -0.00082
O24 0.00120 -0.00321 0.00186
O25 -0.00008 0.00038 -0.00058
O26 -0.14973 -0.17598 -0.03877
O27 -0.00023 0.00116 -0.00033
O28 -0.00127 0.00303 0.00060
O29 -0.00092 -0.00170 0.00006
O30 0.03837 0.03871 -0.00064
O31 -0.00331 0.00945 0.01289
O32 -0.00607 -0.00163 -0.00889
O33 -0.00212 0.00065 0.00027
O34 0.01383 -0.01035 -0.00158
O35 0.00104 0.00173 0.00126
O36 0.00261 0.00178 -0.00004
Mg1 0.00809 0.03084 0.01346
Mg2 0.00124 -0.00115 -0.00314
Mg3 0.00147 -0.00137 0.00144
Mg4 -0.00763 0.00402 -0.00153
Mg5 -0.00078 0.00018 -0.00164
Mg6 -0.00473 -0.00665 -0.00484
Mg7 -0.00475 -0.00661 0.00602
Mg8 0.00217 -0.01036 0.00603
Mg9 0.00492 0.01114 -0.00009
Ga1 0.00332 -0.00295 -0.00244
Ga2 0.00221 0.00490 0.00020
Ga3 -0.00217 -0.00250 -0.00094
Ga4 0.00021 -0.00148 0.00008
Ga5 0.00833 0.01809 0.00581
Ga6 0.00075 0.00027 -0.00029

O26 moved by -0.00750 -0.01299 0.00000
B1 -0.00672 0.00346 -0.00304
B2 0.00039 0.00090 0.00013
B3 -0.00109 -0.00749 0.00013
B4 -0.00008 0.00168 -0.00066
B5 0.00245 -0.00221 -0.00087
B6 0.00059 -0.00060 0.00168
B7 -0.05812 -0.07084 -0.00626
B8 -0.00445 -0.01295 0.00196
B9 0.00105 0.00774 0.00047
B10 -0.00114 -0.00027 0.00024
B11 0.01209 0.01562 0.00050
B12 0.00240 0.00342 -0.00098
O1 0.00072 0.00058 -0.00110
O2 -0.00381 -0.00113 -0.00017
O3 0.00131 -0.00226 0.01075
O4 -0.00444 0.00392 -0.01363
O5 0.00019 -0.00116 -0.00025
O6 0.00586 -0.00332 0.00062
O7 0.00229 0.00043 -0.00095
O8 -0.00143 -0.00406 -0.00017
O9 -0.00094 0.00049 0.00074
O10 0.04186 -0.02223 -0.00203
O11 0.00133 0.00241 -0.00069
O12 0.00360 0.00078 0.00054
O13 0.00191 0.00092 0.00000
O14 -0.00414 -0.00098 -0.00023
O15 -0.00140 -0.00039 -0.00203
O16 -0.00308 0.00008 0.00285
O17 -0.00042 -0.00061 -0.00250
O18 -0.06826 0.01305 -0.00438
O19 -0.00190 0.00156 0.00149
O20 -0.00242 -0.00212 0.00008
O21 -0.00119 -0.00010 -0.00137
O22 -0.00523 -0.02302 -0.00012
O23 -0.00162 0.00172 -0.00023
O24 0.00169 0.00378 -0.00009
O25 0.00104 0.00138 -0.00138
O26 0.14327 0.17854 0.03914
O27 0.00291 -0.00415 -0.00084
O28 -0.00030 -0.00026 0.00114
O29 -0.00063 -0.00201 0.00053
O30 -0.03573 -0.03519 -0.00033
O31 0.00393 -0.00630 -0.01347
O32 0.00455 -0.00121 0.01046
O33 -0.00026 0.00024 -0.00176
O34 -0.01272 0.00792 0.00094
O35 -0.00314 -0.00383 0.00001
O36 0.00042 -0.00225 0.00120
Mg1 -0.00781 -0.03374 -0.01408
Mg2 -0.00167 0.00051 0.00135
Mg3 -0.00200 0.00103 -0.00321
Mg4 0.00818 -0.00399 0.00275
Mg5 0.00135 -0.00051 0.00029
Mg6 0.00450 0.00704 0.00401
Mg7 0.00477 0.00719 -0.00486
Mg8 -0.00211 0.01089 -0.00410
Mg9 -0.00414 -0.01141 -0.00167
Ga1 -0.00434 0.00304 0.00453
Ga2 -0.00301 -0.00659 0.00074
Ga3 0.00033 -0.00028 0.00206
Ga4 -0.00019 0.00219 -0.00279
Ga5 -0.00675 -0.01855 -0.00226
Ga6 0.00166 0.00347 0.00116

O26 moved by 0.00558 0.00322 0.01354
B1 0.00580 0.00875 -0.00090
B2 -0.00061 0.00066 -0.00150
B3 -0.00089 0.00833 0.00211
B4 0.00418 -0.00158 -0.00001
B5 -0.00342 0.00132 0.00087
B6 -0.00163 -0.00157 -0.00282
B7 0.07321 0.00980 0.07958
B8 -0.00722 0.01226 -0.00521
B9 -0.00128 -0.01584 0.00231
B10 0.00240 0.00051 -0.00068
B11 -0.00837 -0.00764 -0.00052
B12 -0.00112 -0.00137 -0.00036
O1 0.00185 0.00102 0.00119
O2 0.00211 -0.00025 -0.00193
O3 -0.00480 -0.00509 0.00715
O4 0.01109 0.00428 0.02458
O5 -0.00041 -0.00107 0.00167
O6 -0.00038 -0.00153 -0.00412
O7 0.00038 -0.00250 -0.00159
O8 -0.00018 0.00137 0.00160
O9 -0.00002 0.00069 0.00387
O10 -0.00346 -0.01055 -0.02366
O11 0.00516 -0.01135 0.01457
O12 -0.00621 0.00346 0.00416
O13 0.00222 -0.00027 0.00358
O14 0.00215 -0.00137 -0.00224
O15 0.00412 -0.00051 0.00104
O16 -0.00077 0.00117 0.00013
O17 0.00154 -0.00045 0.00369
O18 0.04945 0.00136 -0.01970
O19 0.00201 0.00160 -0.00073
O20 0.00012 -0.00135 0.00076
O21 0.00032 0.00162 0.00271
O22 0.00341 0.01003 -0.00422
O23 -0.00220 -0.00047 -0.00265
O24 0.00610 -0.00361 0.00114
O25 -0.00058 0.00000 0.00226
O26 -0.16440 -0.05447 -0.14928
O27 -0.00154 0.00133 -0.00202
O28 -0.00138 0.00119 0.00100
O29 -0.00257 -0.00309 0.00423
O30 0.01766 0.02049 -0.00936
O31 -0.00414 0.02389 0.02152
O32 -0.00151 -0.01378 0.01448
O33 -0.00323 0.00152 0.00221
O34 0.01645 -0.00866 -0.00976
O35 0.00207 0.00280 0.00099
O36 0.00122 0.00016 0.00036
Mg1 0.00644 0.01773 0.02526
Mg2 0.00204 -0.00337 -0.00770
Mg3 -0.00085 0.00122 0.00160
Mg4 -0.00732 0.00150 0.00120
Mg5 -0.00131 -0.00031 -0.00481
Mg6 -0.00633 -0.00673 -0.00027
Mg7 0.00078 -0.00408 0.00786
Mg8 0.00290 0.00281 0.00666
Mg9 0.01131 0.00448 0.00880
Ga1 -0.00194 0.00371 0.00775
Ga2 0.00628 0.00039 -0.00820
Ga3 -0.00226 -0.00143 -0.00541
Ga4 0.00179 0.00571 -0.01015
Ga5 0.00034 0.00450 0.02370
Ga6 -0.00462 0.00265 -0.00678

O26 moved by -0.00558 -0.00322 -0.01354
B1 -0.00558 -0.00847 0.00082
B2 0.00058 -0.00068 0.00200
B3 0.00119 -0.00832 -0.00200
B4 -0.00454 0.00161 -0.00070
B5 0.00303 -0.00112 -0.00047
B6 0.00159 0.00104 0.00383
B7 -0.07154 -0.00992 -0.07819
B8 0.00721 -0.01240 0.00462
B9 0.00132 0.01548 -0.00177
B10 -0.00264 -0.00054 0.00178
B11 0.00849 0.00726 0.00076
B12 0.00139 0.00206 -0.00036
O1 0.00041 0.00112 -0.00247
O2 -0.00486 0.00058 0.00113
O3 0.00682 0.00416 -0.00628
O4 -0.01292 -0.00227 -0.02357
O5 0.00138 -0.00108 -0.00305
O6 0.00157 0.00381 0.00336
O7 0.00225 0.00649 -0.00065
O8 -0.00100 -0.00411 0.00023
O9 -0.00266 0.00169 -0.00405
O10 0.00542 0.00757 0.02243
O11 -0.00769 0.01083 -0.01456
O12 0.00911 -0.00326 -0.00230
O13 0.00103 0.00101 -0.00347
O14 -0.00492 0.00090 0.00102
O15 -0.00209 -0.00142 -0.00174
O16 -0.00138 0.00103 0.00181
O17 -0.00105 -0.00132 -0.00492
O18 -0.04837 0.00114 0.01931
O19 -0.00240 0.00070 0.00150
O20 -0.00103 -0.00151 0.00099
O21 -0.00201 -0.00144 -0.00430
O22 -0.00177 -0.01208 0.00289
O23 -0.00159 -0.00029 0.00155
O24 -0.00324 0.00420 0.00067
O25 0.00154 0.00176 -0.00423
O26 0.15602 0.05572 0.14456
O27 0.00419 -0.00427 0.00082
O28 -0.00020 0.00161 0.00076
O29 0.00102 -0.00063 -0.00362
O30 -0.01602 -0.01788 0.00816
O31 0.00471 -0.02020 -0.02160
O32 0.00008 0.01120 -0.01308
O33 0.00083 -0.00063 -0.00367
O34 -0.01549 0.00627 0.00901
O35 -0.00411 -0.00484 0.00022
O36 0.00184 -0.00062 0.00087
Mg1 -0.00630 -0.01994 -0.02494
Mg2 -0.00251 0.00277 0.00592
Mg3 0.00037 -0.00158 -0.00342
Mg4 0.00792 -0.00148 -0.00004
Mg5 0.00190 -0.00003 0.00342
Mg6 0.00609 0.00717 -0.00069
Mg7 -0.00081 0.00467 -0.00658
Mg8 -0.00295 -0.00215 -0.00484
Mg9 -0.01080 -0.00475 -0.01022
Ga1 0.00101 -0.00363 -0.00552
Ga2 -0.00700 -0.00204 0.00908
Ga3 0.00039 -0.00135 0.00658
Ga4 -0.00178 -0.00505 0.00743
Ga5 0.00361 -0.00367 -0.01784
Ga6 0.00694 0.00109 0.00762

O27 moved by 0.01500 0.00000 0.00000
B1 -0.00761 0.01025 0.00064
B2 -0.00466 -0.00577 -0.00192
B3 0.01417 0.00597 -0.00290
B4 0.00179 -0.00027 -0.00089
B5 -0.01294 -0.00306 -0.00005
B6 -0.00128 0.00599 -0.00008
B7 0.00187 -0.00456 0.00228
B8 -0.00114 -0.00060 -0.00130
B9 0.26551 -0.11108 0.01417
B10 -0.00086 -0.00742 0.00585
B11 -0.00719 0.00044 0.00281
B12 0.00045 0.00043 -0.00024
O1 0.00464 0.00632 0.00806
O2 0.00280 0.00079 0.00119
O3 0.00731 -0.00553 -0.00089
O4 -0.00020 0.00127 0.00117
O5 0.00147 0.00286 -0.00150
O6 0.00241 -0.00798 0.01733
O7 0.03264 -0.00335 -0.00735
O8 0.00005 -0.00093 0.00218
O9 0.00420 0.00328 0.00370
O10 -0.00340 0.00566 0.00383
O11 0.00910 -0.01960 0.00304
O12 0.00096 -0.00039 0.00253
O13 0.00147 -0.00290 0.00164
O14 -0.00695 0.00303 -0.00631
O15 0.00897 -0.00596 -0.00145
O16 -0.00135 0.00089 0.00075
O17 0.00039 -0.00616 0.00454
O18 0.00097 0.00319 -0.00029
O19 0.00158 0.01346 -0.00018
O20 -0.00145 -0.00137 0.00081
O21 -0.00034 -0.00204 -0.00132
O22 0.00407 -0.00026 -0.00295
O23 0.01015 0.01580 -0.00274
O24 0.00196 0.00055 0.00246
O25 0.00274 0.00292 -0.00182
O26 -0.00229 -0.00101 -0.00282
O27 -0.48856 0.14284 -0.05200
O28 -0.00179 0.00181 0.00254
O29 0.00666 -0.00334 -0.01271
O30 0.00308 0.00043 -0.00457
O31 0.00935 -0.05243 -0.00297
O32 0.00009 -0.00106 0.00062
O33 -0.00727 0.00569 -0.00490
O34 -0.00149 -0.00431 -0.00003
O35 0.11370 -0.00751 0.01436
O36 0.00133 -0.00090 -0.00055
Mg1 -0.00385 0.00122 -0.00114
Mg2 -0.00081 -0.00141 -0.00165
Mg3 -0.00081 -0.00219 -0.00444
Mg4 0.00025 -0.00052 -0.00009
Mg5 0.00293 0.00087 -0.00421
Mg6 -0.00028 -0.00011 -0.00012
Mg7 -0.00426 -0.01187 0.00797
Mg8 0.00254 0.00083 0.00302
Mg9 0.00002 0.00107 0.00023
Ga1 0.04174 0.00881 0.01777
Ga2 0.01096 0.00122 -0.00245
Ga3 -0.02766 0.00220 -0.01003
Ga4 -0.00505 0.00358 -0.00109
Ga5 -0.00713 0.01464 0.00717
Ga6 0.02626 0.00757 0.00729

O27 moved by -0.01500 0.00000 0.00000
B1 0.00761 -0.01029 -0.00077
B2 0.00483 0.00577 0.00236
B3 -0.01402 -0.00594 0.00285
B4 -0.00215 0.00028 0.00020
B5 0.01251 0.00350 0.00042
B6 0.00120 -0.00645 0.00109
B7 -0.00151 0.00435 -0.00210
B8 0.00109 0.00060 0.00072
B9 -0.24207 0.09380 -0.01264
B10 0.00050 0.00735 -0.00489
B11 0.00730 -0.00077 -0.00247
B12 -0.00018 0.00026 -0.00044
O1 -0.00267 -0.00423 -0.00944
O2 -0.00557 -0.00045 -0.00199
O3 -0.00518 0.00477 0.00171
O4 -0.00127 0.00094 0.00053
O5 -0.00054 -0.00503 0.00013
O6 -0.00112 0.01046 -0.01835
O7 -0.03065 0.00763 0.00522
O8 -0.00124 -0.00180 -0.00040
O9 -0.00690 -0.00081 -0.00375
O10 0.00488 -0.00806 -0.00489
O11 -0.01171 0.01960 -0.00333
O12 0.00192 0.00061 -0.00070
O13 0.00179 0.00362 -0.00154
O14 0.00410 -0.00355 0.00523
O15 -0.00684 0.00388 0.00077
O16 -0.00081 0.00131 0.00115
O17 0.00007 0.00431 -0.00569
O18 0.00007 -0.00063 -0.00071
O19 -0.00213 -0.01148 0.00102
O20 0.00052 -0.00150 0.00092
O21 -0.00132 0.00217 -0.00029
O22 -0.00244 -0.00184 0.00152
O23 -0.01402 -0.01694 0.00175
O24 0.00092 0.00003 -0.00072
O25 -0.00170 -0.00114 -0.00009
O26 -0.00031 0.00147 0.00212
O27 0.47056 -0.12621 0.05332
O28 0.00022 0.00099 -0.00081
O29 -0.00810 -0.00028 0.01337
O30 -0.00151 0.00197 0.00357
O31 -0.00899 0.05521 0.00235
O32 -0.00154 -0.00172 0.00095
O33 0.00503 -0.00470 0.00331
O34 0.00234 0.00197 -0.00059
O35 -0.11226 0.00519 -0.01284
O36 0.00172 0.00043 0.00174
Mg1 0.00368 -0.00149 0.00228
Mg2 0.00037 0.00080 -0.00013
Mg3 0.00035 0.00181 0.00273
Mg4 0.00041 0.00053 0.00133
Mg5 -0.00231 -0.00124 0.00288
Mg6 0.00004 0.00058 -0.00074
Mg7 0.00438 0.01238 -0.00674
Mg8 -0.00263 -0.00027 -0.00111
Mg9 0.00021 -0.00139 -0.00143
Ga1 -0.04731 -0.01125 -0.01951
Ga2 -0.01170 -0.00294 0.00328
Ga3 0.02568 -0.00481 0.01093
Ga4 0.00500 -0.00287 -0.00161
Ga5 0.00748 -0.01506 -0.00486
Ga6 -0.02408 -0.00344 -0.00619

O27 moved by 0.00750 0.01299 0.00000
B1 0.00476 0.00668 0.00001
B2 -0.00906 -0.00707 0.00047
B3 0.00761 -0.00052 0.00475
B4 0.00078 -0.00070 0.00029
B5 -0.01065 -0.01616 0.00004
B6 0.00284 -0.00055 0.00154
B7 -0.00047 -0.00970 -0.00049
B8 -0.00032 -0.00019 -0.00143
B9 0.03973 0.08014 0.01633
B10 -0.00537 0.00669 0.00318
B11 -0.00181 0.00189 0.00124
B12 0.00048 0.00070 -0.00166
O1 0.01343 0.00631 0.01231
O2 0.00098 -0.00029 0.00082
O3 0.00074 0.00049 -0.00007
O4 -0.00052 0.00142 0.00147
O5 0.00293 0.00435 -0.00149
O6 -0.00207 -0.00384 0.00119
O7 0.01035 -0.00245 -0.00359
O8 -0.00051 -0.00109 0.00226
O9 0.00306 0.00143 0.00089
O10 -0.00061 0.00853 0.01147
O11 -0.01146 0.00739 -0.00356
O12 0.00120 0.00055 0.00099
O13 0.00020 0.00160 -0.00124
O14 -0.00048 0.00141 -0.01024
O15 0.00152 -0.00012 -0.00129
O16 -0.00131 0.00048 0.00182
O17 -0.00106 -0.00283 -0.00003
O18 0.00332 0.00520 -0.00033
O19 0.00973 0.03516 -0.00141
O20 -0.00094 -0.00092 -0.00009
O21 -0.00259 0.00185 0.00031
O22 0.00220 -0.00162 -0.00129
O23 0.02018 0.02258 -0.00328
O24 0.00228 0.00031 0.00306
O25 0.00213 -0.00016 -0.00156
O26 -0.00331 0.00315 0.00092
O27 -0.11926 -0.19319 -0.05391
O28 -0.00118 0.00126 0.00143
O29 -0.00375 -0.00571 0.00271
O30 -0.00018 -0.00043 -0.00022
O31 -0.04173 0.04213 0.00171
O32 -0.00109 -0.00182 0.00269
O33 0.00123 0.00299 -0.01429
O34 -0.00123 -0.00065 -0.00129
O35 0.05183 -0.02201 0.00589
O36 0.00143 -0.00045 0.00083
Mg1 -0.00066 -0.00095 -0.00040
Mg2 -0.00088 -0.00211 -0.00184
Mg3 -0.00155 0.00092 -0.00397
Mg4 -0.00083 -0.00106 -0.00014
Mg5 0.00230 0.00339 -0.00221
Mg6 -0.00132 -0.00085 -0.00021
Mg7 -0.00758 -0.00470 0.00570
Mg8 0.00221 0.00356 -0.00046
Mg9 0.00108 0.00001 -0.00121
Ga1 0.03063 0.03315 0.02199
Ga2 -0.00192 -0.01161 0.00851
Ga3 -0.00993 0.00200 -0.00297
Ga4 -0.00045 -0.00075 -0.00328
Ga5 0.00887 -0.00608 -0.00188
Ga6 0.01601 0.01283 0.00453

O27 moved by -0.00750 -0.01299 0.00000
B1 -0.00459 -0.00650 -0.00014
B2 0.00898 0.00707 0.00006
B3 -0.00735 0.00050 -0.00461
B4 -0.00113 0.00072 -0.00098
B5 0.01048 0.01627 0.00034
B6 -0.00285 -0.00004 -0.00052
B7 0.00076 0.00958 0.00062
B8 0.00026 0.00020 0.00087
B9 -0.04189 -0.07874 -0.01588
B10 0.00506 -0.00670 -0.00211
B11 0.00200 -0.00226 -0.00100
B12 -0.00019 -0.00003 0.00096
O1 -0.01103 -0.00420 -0.01338
O2 -0.00382 0.00066 -0.00162
O3 0.00140 -0.00133 0.00088
O4 -0.00096 0.00079 0.00022
O5 -0.00194 -0.00650 0.00013
O6 0.00328 0.00618 -0.00202
O7 -0.00787 0.00651 0.00140
O8 -0.00068 -0.00164 -0.00046
O9 -0.00573 0.00092 -0.00111
O10 0.00215 -0.01111 -0.01276
O11 0.00867 -0.00752 0.00320
O12 0.00167 -0.00032 0.00086
O13 0.00305 -0.00083 0.00130
O14 -0.00223 -0.00194 0.00893
O15 0.00044 -0.00172 0.00065
O16 -0.00086 0.00172 0.00010
O17 0.00152 0.00109 -0.00123
O18 -0.00225 -0.00266 -0.00068
O19 -0.00991 -0.03217 0.00219
O20 0.00002 -0.00195 0.00179
O21 0.00086 -0.00167 -0.00191
O22 -0.00060 -0.00051 -0.00004
O23 -0.02436 -0.02390 0.00230
O24 0.00060 0.00026 -0.00133
O25 -0.00115 0.00193 -0.00039
O26 0.00075 -0.00269 -0.00157
O27 0.12733 0.18831 0.05385
O28 -0.00038 0.00154 0.00028
O29 0.00219 0.00199 -0.00207
O30 0.00175 0.00286 -0.00071
O31 0.04305 -0.03910 -0.00235
O32 -0.00036 -0.00096 -0.00113
O33 -0.00351 -0.00212 0.01295
O34 0.00205 -0.00167 0.00065
O35 -0.05375 0.01948 -0.00476
O36 0.00162 -0.00001 0.00037
Mg1 0.00051 0.00068 0.00153
Mg2 0.00046 0.00148 0.00004
Mg3 0.00111 -0.00131 0.00226
Mg4 0.00150 0.00106 0.00139
Mg5 -0.00172 -0.00371 0.00090
Mg6 0.00104 0.00133 -0.00063
Mg7 0.00749 0.00546 -0.00454
Mg8 -0.00233 -0.00298 0.00234
Mg9 -0.00083 -0.00035 -0.00001
Ga1 -0.03507 -0.03402 -0.02276
Ga2 0.00091 0.00987 -0.00760
Ga3 0.00828 -0.00486 0.00420
Ga4 0.00046 0.00142 0.00060
Ga5 -0.00835 0.00545 0.00413
Ga6 -0.01403 -0.00733 -0.00203

O27 moved by 0.00558 0.00322 0.01354
B1 0.00034 0.00665 0.00186
B2 -0.01355 -0.00891 0.00159
B3 0.00707 0.01257 -0.00185
B4 0.00037 0.00080 -0.00354
B5 -0.00809 -0.00829 0.00023
B6 0.00137 0.00060 0.00092
B7 0.00184 -0.01426 0.00208
B8 0.00040 -0.00003 -0.00283
B9 0.08738 0.00131 0.07823
B10 0.00674 0.00337 0.00213
B11 -0.00355 0.00080 0.00156
B12 0.00001 -0.00070 -0.00289
O1 0.02072 0.01161 0.01694
O2 0.00251 0.00070 0.00070
O3 0.00255 -0.00184 -0.00149
O4 -0.00077 0.00091 0.00276
O5 0.00298 0.00396 -0.00185
O6 0.00779 -0.01098 0.01936
O7 0.01411 -0.00140 -0.00834
O8 0.00054 -0.00023 0.00429
O9 0.00420 0.00094 0.00059
O10 -0.00147 0.01781 0.01554
O11 -0.00324 -0.00175 -0.00583
O12 0.00100 -0.00101 0.00534
O13 0.00114 0.00034 -0.00012
O14 -0.00882 -0.00540 0.00707
O15 0.00308 -0.00209 -0.00239
O16 -0.00106 0.00093 0.00401
O17 0.00019 -0.00288 0.00016
O18 0.00240 0.00525 -0.00063
O19 0.00486 0.01837 -0.00535
O20 -0.00028 -0.00238 0.00393
O21 -0.00191 0.00158 -0.00031
O22 0.00196 -0.00058 -0.00145
O23 0.01019 0.01422 -0.00682
O24 0.00243 0.00055 0.00501
O25 -0.00288 -0.00081 -0.00271
O26 -0.00458 0.00239 -0.00139
O27 -0.19203 -0.04432 -0.16000
O28 -0.00160 0.00161 0.00502
O29 -0.01098 -0.00083 0.00967
O30 0.00075 0.00059 -0.00186
O31 -0.00996 0.00482 -0.01915
O32 -0.00194 -0.00194 0.00497
O33 -0.00733 -0.01006 0.01026
O34 -0.00021 -0.00657 -0.00127
O35 0.04725 -0.00839 -0.01306
O36 0.00111 0.00071 0.00327
Mg1 -0.00411 0.00094 -0.00331
Mg2 0.00002 -0.00130 -0.00433
Mg3 -0.00283 -0.00167 -0.00853
Mg4 -0.00076 0.00038 -0.00232
Mg5 -0.00114 0.00328 -0.00800
Mg6 0.00154 -0.00016 -0.00397
Mg7 -0.00040 -0.00349 0.00880
Mg8 0.00479 -0.00036 -0.00499
Mg9 0.00062 0.00110 -0.00366
Ga1 0.02978 0.02056 0.03915
Ga2 0.00031 0.00081 0.00987
Ga3 -0.01006 0.00044 0.00101
Ga4 0.00254 -0.00310 -0.00840
Ga5 0.00082 0.00199 0.00607
Ga6 0.01582 0.00279 0.02031

O27 moved by -0.00558 -0.00322 -0.01354
B1 -0.00025 -0.00650 -0.00199
B2 0.01338 0.00882 -0.00100
B3 -0.00692 -0.01273 0.00193
B4 -0.00073 -0.00078 0.00287
B5 0.00776 0.00853 0.00014
B6 -0.00140 -0.00117 0.00012
B7 -0.00156 0.01429 -0.00201
B8 -0.00046 0.00006 0.00228
B9 -0.08815 -0.00132 -0.07884
B10 -0.00703 -0.00339 -0.00101
B11 0.00373 -0.00115 -0.00133
B12 0.00029 0.00138 0.00219
O1 -0.01800 -0.00923 -0.01769
O2 -0.00534 -0.00035 -0.00145
O3 -0.00039 0.00101 0.00230
O4 -0.00071 0.00129 -0.00107
O5 -0.00197 -0.00605 0.00043
O6 -0.00680 0.01364 -0.02066
O7 -0.01164 0.00548 0.00621
O8 -0.00175 -0.00250 -0.00249
O9 -0.00683 0.00140 -0.00083
O10 0.00300 -0.02076 -0.01711
O11 0.00060 0.00154 0.00555
O12 0.00187 0.00125 -0.00352
O13 0.00212 0.00043 0.00017
O14 0.00619 0.00500 -0.00834
O15 -0.00109 0.00019 0.00176
O16 -0.00111 0.00127 -0.00209
O17 0.00029 0.00113 -0.00145
O18 -0.00137 -0.00276 -0.00034
O19 -0.00527 -0.01612 0.00607
O20 -0.00063 -0.00049 -0.00223
O21 0.00020 -0.00141 -0.00132
O22 -0.00036 -0.00155 0.00012
O23 -0.01404 -0.01520 0.00590
O24 0.00045 0.00000 -0.00329
O25 0.00384 0.00257 0.00074
O26 0.00206 -0.00195 0.00077
O27 0.20203 0.04122 0.16228
O28 0.00005 0.00119 -0.00333
O29 0.00932 -0.00286 -0.00899
O30 0.00082 0.00182 0.00095
O31 0.01026 -0.00107 0.01864
O32 0.00050 -0.00085 -0.00342
O33 0.00488 0.01076 -0.01164
O34 0.00104 0.00431 0.00068
O35 -0.04936 0.00626 0.01364
O36 0.00194 -0.00117 -0.00207
Mg1 0.00399 -0.00123 0.00445
Mg2 -0.00044 0.00066 0.00257
Mg3 0.00241 0.00130 0.00685
Mg4 0.00144 -0.00038 0.00355
Mg5 0.00173 -0.00357 0.00666
Mg6 -0.00182 0.00064 0.00313
Mg7 0.00044 0.00421 -0.00772
Mg8 -0.00496 0.00094 0.00693
Mg9 -0.00038 -0.00145 0.00244
Ga1 -0.03647 -0.02318 -0.04036
Ga2 -0.00123 -0.00257 -0.00883
Ga3 0.00835 -0.00323 0.00028
Ga4 -0.00255 0.00376 0.00575
Ga5 -0.00034 -0.00258 -0.00398
Ga6 -0.01367 0.00318 -0.01793

O28 moved by 0.01500 0.00000 0.00000
B1 0.00001 0.00100 0.00113
B2 0.00074 -0.00730 -0.00285
B3 0.01293 0.00185 0.00232
B4 0.09194 -0.01176 -0.00812
B5 -0.00113 0.00011 0.00010
B6 -0.00734 -0.00347 0.00066
B7 -0.00092 -0.00115 -0.00026
B8 0.00825 0.00240 -0.00036
B9 0.00089 -0.00076 -0.00008
B10 0.00020 0.00338 -0.00017
B11 -0.00338 0.00038 -0.00049
B12 -0.01989 0.00299 -0.00023
O1 0.00203 0.00252 -0.00030
O2 0.00115 0.00075 -0.00133
O3 0.00035 -0.00059 0.00021
O4 0.00121 -0.00079 0.00122
O5 0.00156 -0.00039 0.00959
O6 -0.00012 -0.00179 -0.01242
O7 0.00188 0.00170 -0.00197
O8 0.02155 0.00416 0.00139
O9 -0.00510 0.00199 -0.00092
O10 -0.00099 0.00049 -0.00104
O11 -0.00128 -0.00076 -0.00184
O12 0.02510 -0.06512 -0.00393
O13 0.00692 0.00728 -0.01299
O14 -0.00575 0.00461 0.00944
O15 0.00170 -0.00113 -0.00070
O16 0.00189 -0.00070 0.00125
O17 0.00190 0.00195 -0.00091
O18 0.00173 0.00254 -0.00018
O19 0.00039 0.00156 0.00104
O20 -0.00527 0.04439 0.00429
O21 0.00265 -0.00031 -0.00138
O22 0.00327 -0.00098 0.00011
O23 -0.00168 -0.00054 -0.00022
O24 0.00127 0.00745 0.00112
O25 0.00109 -0.00059 -0.00010
O26 -0.00020 -0.00097 -0.00116
O27 0.00034 -0.00137 -0.00110
O28 -0.23538 0.02775 0.03789
O29 0.00009 -0.00428 -0.00152
O30 0.00230 0.00000 0.00128
O31 0.00010 0.00222 -0.00130
O32 -0.00186 -0.01842 0.00240
O33 -0.00239 -0.00041 -0.00015
O34 -0.00239 -0.00198 -0.00140
O35 -0.00122 -0.00082 0.00067
O36 0.05301 -0.01349 0.00109
Mg1 -0.00801 0.00047 0.00523
Mg2 -0.00832 0.00058 -0.00635
Mg3 0.03987 0.01443 -0.01890
Mg4 -0.00035 -0.00264 -0.00183
Mg5 -0.00003 -0.00291 0.00098
Mg6 -0.00796 -0.00651 -0.00536
Mg7 -0.00081 -0.00029 -0.00035
Mg8 0.01300 0.00162 0.00085
Mg9 -0.00005 0.00831 0.00132
Ga1 -0.00045 -0.00241 0.00422
Ga2 0.00614 -0.00042 0.00081
Ga3 -0.00255 -0.00184 0.00157
Ga4 0.01800 0.00432 -0.00395
Ga5 0.00004 0.00113 0.00218
Ga6 -0.00069 0.00248 0.00182

O28 moved by -0.01500 0.00000 0.00000
B1 0.00009 -0.00080 -0.00125
B2 -0.00079 0.00724 0.00338
B3 -0.01270 -0.00186 -0.00216
B4 -0.09198 0.00975 0.00734
B5 0.00077 0.00011 0.00028
B6 0.00733 0.00291 0.00036
B7 0.00127 0.00101 0.00041
B8 -0.00822 -0.00233 -0.00021
B9 -0.00083 0.00058 0.00055
B10 -0.00048 -0.00338 0.00128
B11 0.00352 -0.00073 0.00071
B12 0.02013 -0.00215 -0.00045
O1 0.00024 -0.00038 -0.00099
O2 -0.00397 -0.00041 0.00055
O3 0.00178 -0.00025 0.00060
O4 -0.00270 0.00299 0.00048
O5 -0.00056 -0.00170 -0.01104
O6 0.00136 0.00415 0.01175
O7 0.00076 0.00233 -0.00024
O8 -0.02292 -0.00690 0.00044
O9 0.00241 0.00038 0.00071
O10 0.00244 -0.00295 -0.00001
O11 -0.00141 0.00053 0.00150
O12 -0.02229 0.06637 0.00574
O13 -0.00370 -0.00644 0.01294
O14 0.00289 -0.00508 -0.01070
O15 0.00036 -0.00079 0.00006
O16 -0.00400 0.00275 0.00067
O17 -0.00144 -0.00372 -0.00029
O18 -0.00070 0.00000 -0.00082
O19 -0.00081 0.00073 -0.00026
O20 0.00396 -0.04721 -0.00251
O21 -0.00436 0.00051 -0.00024
O22 -0.00166 -0.00112 -0.00143
O23 -0.00211 -0.00025 -0.00082
O24 0.00158 -0.00693 0.00061
O25 -0.00013 0.00234 -0.00186
O26 -0.00238 0.00142 0.00048
O27 0.00236 -0.00160 -0.00004
O28 0.23423 -0.02006 -0.03758
O29 -0.00165 0.00056 0.00210
O30 -0.00071 0.00241 -0.00220
O31 0.00062 0.00093 0.00059
O32 0.00046 0.01533 -0.00080
O33 0.00003 0.00128 -0.00131
O34 0.00323 -0.00036 0.00074
O35 -0.00086 -0.00127 0.00057
O36 -0.04847 0.01268 0.00013
Mg1 0.00782 -0.00081 -0.00412
Mg2 0.00785 -0.00127 0.00457
Mg3 -0.04286 -0.01691 0.01927
Mg4 0.00101 0.00274 0.00312
Mg5 0.00061 0.00268 -0.00238
Mg6 0.00776 0.00680 0.00450
Mg7 0.00083 0.00093 0.00154
Mg8 -0.01273 -0.00151 0.00166
Mg9 0.00027 -0.00853 -0.00252
Ga1 -0.00043 0.00240 -0.00222
Ga2 -0.00694 -0.00127 0.00007
Ga3 0.00072 -0.00093 -0.00043
Ga4 -0.01734 -0.00461 0.00002
Ga5 0.00032 -0.00162 0.00012
Ga6 0.00308 0.00124 -0.00093

O28 moved by 0.00750 0.01299 0.00000
B1 0.00117 0.00124 -0.00019
B2 -0.00762 0.00446 -0.00425
B3 0.00768 0.00406 -0.00370
B4 0.02692 0.26233 -0.00460
B5 -0.00125 -0.00054 -0.00015
B6 -0.00481 -0.00174 0.00215
B7 -0.00033 -0.00889 0.00076
B8 -0.00622 -0.01521 -0.00059
B9 -0.00042 -0.00060 0.00066
B10 0.00366 -0.00301 0.00090
B11 -0.00137 0.00102 -0.00034
B12 -0.00524 -0.00567 -0.00038
O1 0.00429 0.00137 -0.00003
O2 0.00115 0.00047 -0.00123
O3 0.00048 -0.00105 0.00076
O4 -0.00015 0.00975 0.00044
O5 0.00055 -0.00694 0.00164
O6 -0.00117 -0.00563 -0.00297
O7 0.00061 0.00179 -0.00039
O8 0.00848 -0.00145 0.00076
O9 0.00233 0.00787 0.01338
O10 0.00128 0.00667 -0.00930
O11 -0.00199 -0.00105 -0.00036
O12 -0.04025 0.02293 0.00511
O13 0.00577 -0.00018 -0.00865
O14 -0.00117 -0.00172 0.00985
O15 0.00148 -0.00048 -0.00028
O16 -0.00137 0.00897 0.00079
O17 0.00282 0.00212 -0.00274
O18 0.00449 0.00549 0.00107
O19 0.00023 0.00149 0.00143
O20 0.03708 0.09714 0.00666
O21 0.00120 -0.00088 -0.00078
O22 0.00209 -0.00209 -0.00050
O23 -0.00133 0.00004 -0.00128
O24 0.01262 0.01910 0.00031
O25 -0.00168 0.00248 -0.00131
O26 -0.00384 0.00307 -0.00048
O27 0.00120 -0.00177 -0.00069
O28 -0.09349 -0.46135 0.02637
O29 -0.00238 -0.00131 0.00106
O30 -0.00021 0.00153 -0.00069
O31 0.00025 0.00215 -0.00163
O32 -0.01437 0.03320 -0.00122
O33 -0.00380 0.00188 -0.00420
O34 -0.00206 -0.00052 0.00496
O35 0.00024 -0.00038 0.00193
O36 0.01364 -0.00863 -0.00050
Mg1 0.00368 0.00304 -0.00231
Mg2 0.00308 0.00289 0.00198
Mg3 0.02972 0.02857 -0.01782
Mg4 -0.00466 -0.01139 -0.00676
Mg5 -0.00442 -0.01160 0.00698
Mg6 -0.01451 0.00236 -0.00689
Mg7 -0.00181 0.00006 -0.00130
Mg8 0.01297 0.01098 0.00722
Mg9 0.00812 -0.00926 -0.00207
Ga1 -0.00176 0.00173 0.00378
Ga2 0.00256 0.00099 0.00356
Ga3 -0.00102 -0.00741 -0.00180
Ga4 0.02034 0.01592 -0.01216
Ga5 0.00223 -0.00174 0.00030
Ga6 0.00023 0.00328 -0.00026

O28 moved by -0.00750 -0.01299 0.00000
B1 -0.00107 -0.00104 0.00005
B2 0.00752 -0.00452 0.00482
B3 -0.00742 -0.00396 0.00373
B4 -0.03215 -0.23822 0.00370
B5 0.00090 0.00076 0.00052
B6 0.00487 0.00130 -0.00108
B7 0.00061 0.00871 -0.00062
B8 0.00596 0.01523 0.00003
B9 0.00048 0.00042 -0.00018
B10 -0.00389 0.00291 0.00021
B11 0.00155 -0.00140 0.00060
B12 0.00571 0.00614 -0.00033
O1 -0.00201 0.00079 -0.00127
O2 -0.00400 -0.00009 0.00046
O3 0.00165 0.00022 0.00007
O4 -0.00128 -0.00756 0.00125
O5 0.00050 0.00479 -0.00295
O6 0.00243 0.00789 0.00212
O7 0.00203 0.00225 -0.00182
O8 -0.00984 -0.00125 0.00104
O9 -0.00494 -0.00549 -0.01366
O10 0.00019 -0.00915 0.00832
O11 -0.00070 0.00081 0.00004
O12 0.04259 -0.02295 -0.00331
O13 -0.00262 0.00073 0.00883
O14 -0.00161 0.00109 -0.01111
O15 0.00057 -0.00143 -0.00036
O16 -0.00088 -0.00660 0.00112
O17 -0.00233 -0.00395 0.00145
O18 -0.00340 -0.00294 -0.00200
O19 -0.00065 0.00079 -0.00063
O20 -0.03678 -0.09663 -0.00481
O21 -0.00293 0.00105 -0.00081
O22 -0.00049 -0.00004 -0.00087
O23 -0.00246 -0.00083 0.00025
O24 -0.00974 -0.01877 0.00144
O25 0.00263 -0.00070 -0.00067
O26 0.00127 -0.00261 -0.00018
O27 0.00150 -0.00120 -0.00044
O28 0.09959 0.44004 -0.02664
O29 0.00081 -0.00236 -0.00045
O30 0.00177 0.00091 -0.00028
O31 0.00048 0.00100 0.00094
O32 0.01335 -0.03634 0.00275
O33 0.00140 -0.00099 0.00268
O34 0.00287 -0.00184 -0.00551
O35 -0.00231 -0.00171 -0.00069
O36 -0.01103 0.00816 0.00165
Mg1 -0.00382 -0.00327 0.00339
Mg2 -0.00349 -0.00347 -0.00371
Mg3 -0.03356 -0.03064 0.01845
Mg4 0.00536 0.01128 0.00785
Mg5 0.00501 0.01116 -0.00817
Mg6 0.01413 -0.00170 0.00598
Mg7 0.00181 0.00060 0.00246
Mg8 -0.01313 -0.01056 -0.00520
Mg9 -0.00782 0.00884 0.00083
Ga1 0.00089 -0.00176 -0.00178
Ga2 -0.00341 -0.00262 -0.00268
Ga3 -0.00082 0.00460 0.00294
Ga4 -0.02023 -0.01558 0.00921
Ga5 -0.00186 0.00121 0.00196
Ga6 0.00218 0.00044 0.00110

O28 moved by 0.00558 0.00322 0.01354
B1 0.00260 -0.00104 -0.00249
B2 -0.00975 -0.00450 -0.00317
B3 0.00876 -0.01084 -0.00335
B4 0.02345 0.05337 0.07509
B5 -0.00074 0.00011 -0.00164
B6 0.00808 0.00359 0.00282
B7 -0.00165 0.00379 0.00041
B8 -0.00094 -0.00323 0.00162
B9 -0.00225 0.00093 -0.00159
B10 0.00058 -0.00052 0.00050
B11 -0.00057 0.00001 -0.00039
B12 -0.00383 -0.00159 -0.00084
O1 0.00642 0.00337 -0.00032
O2 -0.00196 -0.00036 -0.00017
O3 -0.00005 0.00057 0.00392
O4 -0.00013 0.00329 -0.00042
O5 0.00800 -0.00379 0.01379
O6 -0.00740 0.00366 0.01045
O7 -0.00081 0.00261 0.00222
O8 0.00502 -0.00038 -0.00229
O9 0.00215 0.01322 0.01458
O10 0.00001 -0.00789 0.00318
O11 -0.00247 0.00001 0.00277
O12 -0.00631 -0.00384 -0.02156
O13 -0.01066 -0.00846 0.01075
O14 0.00494 0.01113 0.02268
O15 0.00138 -0.00039 0.00157
O16 -0.00072 0.00348 -0.00023
O17 -0.00040 -0.00261 -0.00130
O18 0.00194 0.00184 -0.00037
O19 0.00027 0.00207 0.00451
O20 0.00762 0.03501 -0.01940
O21 -0.00288 0.00053 -0.00094
O22 0.00234 -0.00158 -0.00072
O23 -0.00170 -0.00172 0.00223
O24 0.00468 0.00599 -0.00297
O25 -0.00057 0.00141 -0.00120
O26 -0.00059 -0.00026 -0.00071
O27 0.00257 -0.00181 0.00290
O28 -0.05011 -0.09460 -0.11659
O29 -0.00208 -0.00122 0.00052
O30 0.00174 0.00042 0.00052
O31 0.00023 0.00059 0.00198
O32 -0.00347 0.00396 -0.00790
O33 -0.00172 -0.00072 -0.00172
O34 -0.00208 0.00424 0.00020
O35 0.00145 -0.00091 0.00437
O36 0.01392 -0.00533 -0.00817
Mg1 0.00256 -0.00137 0.00342
Mg2 -0.00284 0.00317 0.00263
Mg3 0.00391 0.00264 0.01311
Mg4 -0.00091 -0.00385 0.00054
Mg5 -0.00167 -0.00392 0.00521
Mg6 -0.01013 -0.00309 0.00158
Mg7 -0.00412 -0.00080 -0.00569
Mg8 0.00004 0.00888 0.01149
Mg9 0.00255 -0.00140 0.00091
Ga1 0.00212 0.00316 -0.00672
Ga2 0.00017 0.00487 -0.00826
Ga3 0.00051 -0.00728 -0.00654
Ga4 0.01384 -0.00273 0.01414
Ga5 0.00156 -0.00103 -0.00418
Ga6 0.00010 0.00110 -0.00478

O28 moved by -0.00558 -0.00322 -0.01354
B1 -0.00251 0.00124 0.00237
B2 0.00980 0.00450 0.00366
B3 -0.00830 0.01070 0.00347
B4 -0.02371 -0.05528 -0.07645
B5 0.00040 0.00008 0.00203
B6 -0.00814 -0.00413 -0.00183
B7 0.00196 -0.00392 -0.00023
B8 0.00084 0.00325 -0.00220
B9 0.00232 -0.00107 0.00205
B10 -0.00084 0.00049 0.00057
B11 0.00070 -0.00037 0.00067
B12 0.00412 0.00223 0.00010
O1 -0.00420 -0.00125 -0.00094
O2 -0.00087 0.00070 -0.00067
O3 0.00219 -0.00140 -0.00312
O4 -0.00131 -0.00107 0.00211
O5 -0.00725 0.00176 -0.01557
O6 0.00840 -0.00129 -0.01104
O7 0.00346 0.00141 -0.00444
O8 -0.00620 -0.00232 0.00412
O9 -0.00489 -0.01116 -0.01512
O10 0.00143 0.00535 -0.00424
O11 -0.00022 -0.00023 -0.00310
O12 0.00945 0.00336 0.02327
O13 0.01407 0.00932 -0.01078
O14 -0.00746 -0.01130 -0.02318
O15 0.00067 -0.00151 -0.00221
O16 -0.00145 -0.00131 0.00216
O17 0.00088 0.00082 0.00009
O18 -0.00088 0.00071 -0.00066
O19 -0.00070 0.00025 -0.00371
O20 -0.00860 -0.03784 0.02065
O21 0.00118 -0.00034 -0.00063
O22 -0.00069 -0.00054 -0.00067
O23 -0.00209 0.00095 -0.00328
O24 -0.00182 -0.00546 0.00473
O25 0.00155 0.00035 -0.00073
O26 -0.00197 0.00070 -0.00002
O27 0.00011 -0.00117 -0.00401
O28 0.04626 0.10100 0.11925
O29 0.00052 -0.00248 0.00011
O30 -0.00014 0.00198 -0.00150
O31 0.00049 0.00255 -0.00269
O32 0.00203 -0.00670 0.00952
O33 -0.00066 0.00161 0.00028
O34 0.00288 -0.00651 -0.00089
O35 -0.00354 -0.00120 -0.00314
O36 -0.01089 0.00487 0.00928
Mg1 -0.00277 0.00108 -0.00218
Mg2 0.00238 -0.00384 -0.00454
Mg3 -0.00398 -0.00288 -0.01497
Mg4 0.00159 0.00386 0.00079
Mg5 0.00228 0.00363 -0.00666
Mg6 0.00981 0.00348 -0.00233
Mg7 0.00407 0.00142 0.00686
Mg8 0.00073 -0.00902 -0.00840
Mg9 -0.00230 0.00114 -0.00203
Ga1 -0.00297 -0.00313 0.00873
Ga2 -0.00101 -0.00661 0.00919
Ga3 -0.00238 0.00459 0.00769
Ga4 -0.01300 0.00279 -0.01769
Ga5 -0.00119 0.00051 0.00651
Ga6 0.00233 0.00262 0.00561

O29 moved by 0.01500 0.00000 0.00000
B1 0.00284 0.00683 -0.00346
B2 -0.01973 0.00173 0.00040
B3 0.00041 -0.00017 0.00133
B4 0.00025 0.00267 -0.00122
B5 0.00091 -0.00314 -0.00124
B6 0.01035 -0.00248 0.00016
B7 -0.00015 0.00044 0.00110
B8 -0.00812 -0.00419 0.00045
B9 -0.00911 0.00305 0.00017
B10 0.09207 0.01153 -0.01448
B11 -0.00012 -0.00116 -0.00048
B12 0.00369 -0.00577 -0.00499
O1 0.03651 0.00932 0.00085
O2 -0.00122 0.00083 0.00056
O3 0.00081 -0.00196 0.00103
O4 0.00062 0.00430 -0.00024
O5 0.00244 -0.00242 -0.00019
O6 -0.00013 0.00114 -0.00122
O7 0.00247 0.00213 0.01035
O8 -0.00116 0.00013 0.00196
O9 0.03057 -0.00665 0.00283
O10 0.00124 -0.00238 -0.00285
O11 -0.00620 0.00057 -0.00268
O12 0.00034 0.00000 0.00104
O13 0.00191 -0.01022 0.00271
O14 -0.00107 -0.00023 -0.00188
O15 0.00170 0.00117 0.00133
O16 0.00024 0.00108 0.00963
O17 0.00080 0.00082 -0.00024
O18 0.00083 0.00116 -0.00106
O19 0.00052 0.00349 -0.00096
O20 -0.00012 -0.00281 0.00139
O21 -0.00216 0.01440 0.00144
O22 0.00099 -0.00072 -0.00077
O23 -0.00434 0.00002 -0.00077
O24 0.00592 -0.00010 0.00073
O25 0.01622 0.05998 0.00300
O26 -0.00175 0.00033 -0.00216
O27 0.00875 -0.00925 -0.01312
O28 0.00009 -0.00094 -0.00038
O29 -0.23139 -0.01140 0.05542
O30 0.00048 0.00147 -0.00093
O31 0.00265 -0.00148 -0.00132
O32 0.00632 0.00378 -0.01030
O33 0.00621 -0.05553 -0.00610
O34 0.00022 -0.00110 -0.00048
O35 0.00407 -0.00050 0.00131
O36 -0.00410 -0.00073 -0.00129
Mg1 0.00061 -0.00089 0.00114
Mg2 -0.00051 -0.00662 0.00049
Mg3 -0.00170 0.00029 -0.00015
Mg4 -0.00106 0.00039 0.00041
Mg5 -0.00759 0.00418 -0.00577
Mg6 -0.00104 0.00044 0.00045
Mg7 -0.00164 0.00010 0.00146
Mg8 0.00012 0.00191 0.00403
Mg9 0.00392 -0.00068 0.00081
Ga1 0.00612 0.00014 0.00307
Ga2 -0.00227 0.00802 0.00380
Ga3 -0.01260 -0.00470 -0.00869
Ga4 0.04322 -0.00822 -0.02179
Ga5 -0.00103 -0.00068 0.00292
Ga6 0.02286 -0.00075 -0.00655

O29 moved by -0.01500 0.00000 0.00000
B1 -0.00274 -0.00656 0.00337
B2 0.01970 -0.00197 0.00012
B3 -0.00011 0.00014 -0.00123
B4 -0.00057 -0.00269 0.00054
B5 -0.00127 0.00329 0.00161
B6 -0.01037 0.00186 0.00086
B7 0.00048 -0.00060 -0.00096
B8 0.00808 0.00425 -0.00100
B9 0.00917 -0.00317 0.00028
B10 -0.09193 -0.00911 0.01568
B11 0.00025 0.00080 0.00073
B12 -0.00341 0.00647 0.00425
O1 -0.03349 -0.00705 -0.00211
O2 -0.00161 -0.00049 -0.00136
O3 0.00133 0.00111 -0.00024
O4 -0.00208 -0.00211 0.00191
O5 -0.00145 0.00041 -0.00119
O6 0.00134 0.00117 0.00046
O7 0.00021 0.00180 -0.01264
O8 -0.00003 -0.00286 -0.00014
O9 -0.03391 0.00908 -0.00308
O10 0.00020 -0.00009 0.00178
O11 0.00347 -0.00079 0.00230
O12 0.00252 0.00025 0.00079
O13 0.00131 0.01111 -0.00266
O14 -0.00170 -0.00025 0.00066
O15 0.00037 -0.00305 -0.00195
O16 -0.00243 0.00106 -0.00763
O17 -0.00031 -0.00260 -0.00099
O18 0.00022 0.00140 0.00007
O19 -0.00095 -0.00118 0.00175
O20 -0.00082 -0.00004 0.00031
O21 0.00050 -0.01404 -0.00302
O22 0.00063 -0.00140 -0.00059
O23 0.00056 -0.00078 -0.00023
O24 -0.00305 0.00066 0.00103
O25 -0.01504 -0.05892 -0.00509
O26 -0.00083 0.00013 0.00148
O27 -0.00602 0.00613 0.01178
O28 -0.00165 0.00375 0.00210
O29 0.23054 0.00217 -0.05580
O30 0.00111 0.00095 -0.00001
O31 -0.00195 0.00463 0.00065
O32 -0.00783 -0.00668 0.01207
O33 -0.00890 0.05609 0.00473
O34 0.00060 -0.00122 -0.00014
O35 -0.00614 -0.00162 -0.00010
O36 0.00718 0.00027 0.00256
Mg1 -0.00078 0.00062 -0.00001
Mg2 0.00007 0.00588 -0.00224
Mg3 0.00126 -0.00069 -0.00158
Mg4 0.00173 -0.00039 0.00082
Mg5 0.00824 -0.00438 0.00443
Mg6 0.00077 0.00002 -0.00130
Mg7 0.00162 0.00053 -0.00028
Mg8 -0.00023 -0.00133 -0.00213
Mg9 -0.00369 0.00035 -0.00199
Ga1 -0.00696 -0.00013 -0.00111
Ga2 0.00148 -0.00993 -0.00296
Ga3 0.01059 0.00208 0.00981
Ga4 -0.04580 0.01145 0.02194
Ga5 0.00140 0.00015 -0.00063
Ga6 -0.01891 0.00601 0.00557

O29 moved by 0.00750 0.01299 0.00000
B1 0.00941 0.01079 0.00258
B2 -0.01099 -0.00664 0.00025
B3 0.00036 0.00020 0.00147
B4 0.00299 -0.00310 0.00093
B5 -0.00315 -0.00762 -0.00193
B6 0.00835 -0.01608 0.00061
B7 0.00088 -0.00062 0.00010
B8 -0.00547 -0.00144 0.00252
B9 -0.00224 0.00229 -0.00214
B10 0.05920 0.25228 0.00255
B11 -0.00095 0.00066 -0.00114
B12 -0.00768 0.00342 -0.00754
O1 0.02383 0.00415 0.00025
O2 -0.00062 -0.00008 0.00078
O3 -0.00192 -0.00138 0.00012
O4 0.00143 0.00428 -0.00173
O5 0.00222 0.00645 -0.00102
O6 0.00019 0.00067 -0.00107
O7 0.00193 -0.00545 0.00772
O8 0.00239 -0.00028 0.00240
O9 0.01167 -0.00583 0.00003
O10 0.00064 -0.00177 -0.00100
O11 -0.00837 0.00752 -0.01570
O12 -0.00003 0.00216 -0.00232
O13 -0.01088 0.01976 -0.00371
O14 -0.00181 0.00006 -0.00057
O15 0.00461 0.00332 0.00317
O16 0.00017 -0.00466 0.00389
O17 0.00180 0.00990 -0.00150
O18 0.00050 0.00167 -0.00067
O19 0.00214 0.00501 -0.00173
O20 -0.00221 -0.00046 -0.00048
O21 0.00851 0.03722 0.00268
O22 0.00169 -0.00103 0.00088
O23 -0.00067 0.00186 0.00432
O24 0.00410 -0.00043 0.00091
O25 0.05979 0.09050 0.00381
O26 -0.00250 0.00100 -0.00221
O27 0.00368 -0.00840 -0.00453
O28 -0.00243 0.00193 0.00129
O29 -0.12341 -0.46733 0.00159
O30 0.00070 0.00040 0.00072
O31 -0.00194 0.00219 0.00238
O32 0.00293 -0.00207 -0.00669
O33 -0.04258 0.04532 0.00738
O34 0.00087 -0.00095 -0.00160
O35 0.00065 -0.00155 0.00055
O36 0.00231 0.00460 0.01613
Mg1 -0.00044 -0.00150 0.00156
Mg2 -0.00655 -0.01479 0.00413
Mg3 -0.00127 0.00053 -0.00097
Mg4 -0.00066 0.00027 0.00064
Mg5 0.00483 0.00580 0.00160
Mg6 -0.00032 -0.00329 -0.00144
Mg7 -0.00055 0.00029 0.00073
Mg8 0.00218 0.00252 0.00043
Mg9 0.00222 0.00104 0.00275
Ga1 0.00282 0.00251 -0.00238
Ga2 0.00877 -0.01673 -0.00544
Ga3 -0.02249 0.00372 -0.01189
Ga4 0.01497 0.02332 -0.00454
Ga5 -0.00127 -0.00653 0.00322
Ga6 0.00764 0.02036 -0.00113

O29 moved by -0.00750 -0.01299 0.00000
B1 -0.00929 -0.01048 -0.00282
B2 0.01082 0.00677 0.00026
B3 -0.00007 -0.00021 -0.00137
B4 -0.00336 0.00319 -0.00164
B5 0.00277 0.00789 0.00239
B6 -0.00811 0.01555 0.00040
B7 -0.00056 0.00045 0.00007
B8 0.00533 0.00129 -0.00318
B9 0.00231 -0.00251 0.00267
B10 -0.05870 -0.28252 -0.00334
B11 0.00108 -0.00103 0.00141
B12 0.00809 -0.00272 0.00673
O1 -0.02123 -0.00211 -0.00148
O2 -0.00221 0.00044 -0.00160
O3 0.00405 0.00052 0.00070
O4 -0.00292 -0.00202 0.00350
O5 -0.00120 -0.00869 -0.00035
O6 0.00101 0.00163 0.00031
O7 0.00079 0.00958 -0.00982
O8 -0.00363 -0.00249 -0.00057
O9 -0.01405 0.00824 -0.00013
O10 0.00082 -0.00069 -0.00011
O11 0.00555 -0.00772 0.01519
O12 0.00291 -0.00195 0.00420
O13 0.01395 -0.01905 0.00384
O14 -0.00095 -0.00056 -0.00065
O15 -0.00260 -0.00526 -0.00392
O16 -0.00243 0.00685 -0.00206
O17 -0.00142 -0.01165 0.00029
O18 0.00056 0.00088 -0.00033
O19 -0.00257 -0.00278 0.00253
O20 0.00130 -0.00242 0.00222
O21 -0.01001 -0.03610 -0.00419
O22 -0.00007 -0.00109 -0.00225
O23 -0.00310 -0.00263 -0.00542
O24 -0.00119 0.00102 0.00083
O25 -0.06083 -0.09180 -0.00592
O26 -0.00010 -0.00053 0.00150
O27 -0.00106 0.00546 0.00342
O28 0.00089 0.00081 0.00042
O29 0.11913 0.49432 0.00373
O30 0.00089 0.00203 -0.00172
O31 0.00268 0.00097 -0.00313
O32 -0.00423 -0.00053 0.00813
O33 0.04090 -0.04466 -0.00884
O34 -0.00004 -0.00138 0.00096
O35 -0.00271 -0.00052 0.00068
O36 0.00057 -0.00516 -0.01493
Mg1 0.00029 0.00125 -0.00045
Mg2 0.00608 0.01428 -0.00605
Mg3 0.00081 -0.00091 -0.00073
Mg4 0.00133 -0.00030 0.00062
Mg5 -0.00425 -0.00620 -0.00302
Mg6 0.00005 0.00380 0.00061
Mg7 0.00052 0.00037 0.00046
Mg8 -0.00231 -0.00192 0.00154
Mg9 -0.00197 -0.00144 -0.00394
Ga1 -0.00367 -0.00256 0.00443
Ga2 -0.00964 0.01518 0.00638
Ga3 0.02083 -0.00679 0.01316
Ga4 -0.01495 -0.02255 0.00178
Ga5 0.00167 0.00603 -0.00087
Ga6 -0.00261 -0.01490 -0.00052

O29 moved by 0.00558 0.00322 0.01354
B1 -0.00522 0.00857 -0.00182
B2 -0.00324 -0.00176 0.00017
B3 0.00191 0.00048 -0.00161
B4 0.00119 -0.00143 0.00024
B5 -0.00080 -0.00140 -0.00042
B6 0.00058 -0.00456 0.00217
B7 -0.00019 -0.00018 -0.00163
B8 0.00459 0.00477 0.00222
B9 0.00636 -0.00353 0.00136
B10 0.02562 0.08124 0.07136
B11 -0.00171 -0.00057 -0.00360
B12 -0.01168 -0.00419 -0.00610
O1 0.00894 0.00287 -0.00514
O2 0.00010 0.00131 0.00371
O3 0.00398 -0.00317 -0.00067
O4 -0.00046 -0.00013 -0.00018
O5 0.00108 0.00093 -0.00195
O6 0.00003 0.00072 0.00259
O7 0.01190 0.00300 0.01759
O8 0.00430 0.00169 0.00143
O9 0.00346 -0.00179 -0.00454
O10 0.00013 -0.00052 0.00221
O11 -0.00063 -0.00916 0.00777
O12 0.00095 0.00029 0.00017
O13 -0.00175 0.00596 -0.00561
O14 -0.00295 0.00027 0.00181
O15 0.00172 0.00010 0.00066
O16 0.00768 -0.00299 0.01506
O17 0.00153 0.00202 -0.00205
O18 0.00103 0.00153 0.00106
O19 -0.00033 0.00160 -0.00004
O20 -0.00115 -0.00168 0.00057
O21 0.00201 0.00955 -0.00555
O22 0.00228 -0.00082 0.00368
O23 -0.00198 0.00092 0.00014
O24 0.00070 -0.00028 0.00065
O25 0.01680 0.03646 -0.02036
O26 -0.00070 -0.00038 0.00245
O27 -0.00792 0.00413 0.00726
O28 -0.00261 0.00269 0.00111
O29 -0.03780 -0.15290 -0.11513
O30 0.00094 0.00059 0.00333
O31 -0.00034 0.00356 -0.00052
O32 -0.00964 -0.00767 0.00741
O33 -0.01284 0.00461 -0.01816
O34 -0.00044 -0.00207 0.00228
O35 -0.00234 -0.00116 0.00004
O36 0.00404 0.01176 0.01994
Mg1 -0.00110 -0.00090 -0.00234
Mg2 -0.00187 -0.00538 0.00386
Mg3 -0.00121 -0.00084 -0.00350
Mg4 -0.00129 0.00176 -0.00322
Mg5 -0.00249 0.00448 0.00378
Mg6 0.00030 -0.00377 -0.00373
Mg7 -0.00053 0.00058 -0.00190
Mg8 0.00299 0.00018 -0.00459
Mg9 0.00124 0.00403 -0.00551
Ga1 0.00073 -0.00475 -0.00861
Ga2 0.00184 -0.00284 0.00329
Ga3 -0.01133 -0.00326 0.00203
Ga4 -0.00092 0.00915 0.02208
Ga5 0.00087 0.00364 -0.00427
Ga6 0.00562 0.00866 0.01728

O29 moved by -0.00558 -0.00322 -0.01354
B1 0.00532 -0.00843 0.00162
B2 0.00320 0.00178 0.00034
B3 -0.00161 -0.00051 0.00170
B4 -0.00152 0.00145 -0.00090
B5 0.00043 0.00160 0.00078
B6 -0.00061 0.00402 -0.00115
B7 0.00051 0.00001 0.00177
B8 -0.00463 -0.00476 -0.00276
B9 -0.00633 0.00340 -0.00093
B10 -0.02519 -0.08179 -0.06894
B11 0.00185 0.00022 0.00384
B12 0.01184 0.00479 0.00533
O1 -0.00667 -0.00078 0.00381
O2 -0.00290 -0.00097 -0.00449
O3 -0.00186 0.00236 0.00152
O4 -0.00101 0.00234 0.00185
O5 -0.00009 -0.00304 0.00056
O6 0.00118 0.00159 -0.00336
O7 -0.00965 0.00093 -0.02041
O8 -0.00544 -0.00438 0.00035
O9 -0.00610 0.00414 0.00439
O10 0.00133 -0.00194 -0.00329
O11 -0.00208 0.00908 -0.00822
O12 0.00191 -0.00007 0.00165
O13 0.00498 -0.00520 0.00565
O14 0.00017 -0.00074 -0.00301
O15 0.00035 -0.00201 -0.00127
O16 -0.00959 0.00505 -0.01272
O17 -0.00105 -0.00381 0.00082
O18 0.00003 0.00102 -0.00205
O19 -0.00009 0.00070 0.00087
O20 0.00022 -0.00119 0.00111
O21 -0.00369 -0.00930 0.00390
O22 -0.00066 -0.00128 -0.00503
O23 -0.00179 -0.00171 -0.00112
O24 0.00220 0.00084 0.00106
O25 -0.01585 -0.03477 0.01880
O26 -0.00189 0.00084 -0.00313
O27 0.01079 -0.00719 -0.00853
O28 0.00104 0.00011 0.00057
O29 0.03665 0.14887 0.11372
O30 0.00063 0.00182 -0.00425
O31 0.00103 -0.00042 -0.00013
O32 0.00808 0.00482 -0.00578
O33 0.01028 -0.00316 0.01693
O34 0.00127 -0.00025 -0.00289
O35 0.00027 -0.00094 0.00124
O36 -0.00098 -0.01188 -0.01825
Mg1 0.00094 0.00062 0.00347
Mg2 0.00143 0.00470 -0.00555
Mg3 0.00073 0.00045 0.00179
Mg4 0.00192 -0.00174 0.00443
Mg5 0.00309 -0.00477 -0.00502
Mg6 -0.00057 0.00419 0.00288
Mg7 0.00053 0.00005 0.00304
Mg8 -0.00306 0.00042 0.00648
Mg9 -0.00096 -0.00432 0.00427
Ga1 -0.00165 0.00481 0.01062
Ga2 -0.00264 0.00104 -0.00253
Ga3 0.00946 0.00053 -0.00103
Ga4 0.00028 -0.00814 -0.02461
Ga5 -0.00050 -0.00418 0.00653
Ga6 -0.00331 -0.00496 -0.01635

O30 moved by 0.01500 0.00000 0.00000
B1 -0.00093 -0.00564 -0.00043
B2 -0.00106 0.00063 0.00055
B3 -0.00830 0.00076 0.00026
B4 0.00014 0.00181 -0.00007
B5 -0.00302 0.00387 -0.00140
B6 0.00144 -0.00070 0.00063
B7 -0.01655 0.00021 0.00032
B8 -0.00766 -0.00373 -0.00073
B9 -0.00061 0.00892 0.00486
B10 -0.00095 0.00007 -0.00002
B11 0.23850 0.11357 0.01087
B12 0.00771 -0.00363 0.00291
O1 0.00169 0.00083 -0.00157
O2 0.10344 0.01626 0.00456
O3 0.00120 0.00270 0.00093
O4 0.00075 0.00472 0.00088
O5 0.00093 -0.00134 -0.00037
O6 0.00788 0.00634 -0.00068
O7 0.00094 0.00615 0.00349
O8 -0.00184 -0.00001 -0.00370
O9 -0.00075 0.00094 0.00075
O10 0.02294 -0.00387 -0.00244
O11 -0.00147 0.00193 -0.00096
O12 0.00104 0.00117 0.00100
O13 0.00117 0.00088 -0.00055
O14 0.00338 -0.00802 -0.00067
O15 0.00250 -0.00506 0.00870
O16 -0.00184 -0.00033 -0.00986
O17 -0.00057 -0.00071 -0.00095
O18 0.00811 0.00446 -0.00022
O19 -0.00017 -0.00138 0.00036
O20 -0.00070 -0.00300 0.00079
O21 -0.00185 0.00017 -0.00033
O22 -0.00032 0.04743 -0.00454
O23 0.00226 -0.00222 0.00268
O24 0.00669 -0.00101 -0.00068
O25 0.00101 0.00122 0.00053
O26 0.02333 0.02847 0.00137
O27 0.00366 -0.00393 -0.00095
O28 0.00073 -0.00060 0.00175
O29 -0.00108 -0.00178 0.00058
O30 -0.43498 -0.15515 -0.03447
O31 0.00833 0.00168 -0.01354
O32 0.00640 0.00200 0.00954
O33 0.00013 -0.00035 -0.00196
O34 -0.00087 -0.01405 0.00060
O35 -0.00595 -0.00431 -0.00219
O36 -0.00523 -0.00222 0.00350
Mg1 -0.00392 -0.01100 0.00217
Mg2 -0.00030 -0.00174 -0.00066
Mg3 -0.01065 -0.00134 0.00577
Mg4 -0.00470 0.01207 0.00678
Mg5 -0.00092 0.00127 0.00103
Mg6 0.00445 -0.00145 0.00264
Mg7 0.00468 -0.00079 -0.00219
Mg8 0.03479 -0.00899 0.01569
Mg9 0.01498 -0.00697 -0.00773
Ga1 -0.02088 -0.00314 -0.01147
Ga2 -0.00583 -0.00367 0.00225
Ga3 0.00251 -0.00282 -0.00266
Ga4 0.00084 0.00226 -0.00438
Ga5 0.02336 -0.01099 0.01282
Ga6 0.00197 0.00315 0.00080

O30 moved by -0.01500 0.00000 0.00000
B1 0.00098 0.00578 0.00029
B2 0.00105 -0.00064 -0.00003
B3 0.00851 -0.00105 -0.00016
B4 -0.00048 -0.00183 -0.00063
B5 0.00285 -0.00370 0.00173
B6 -0.00149 0.00016 0.00040
B7 0.01681 -0.00020 -0.00018
B8 0.00759 0.00376 0.00017
B9 0.00059 -0.00906 -0.00445
B10 0.00069 -0.00010 0.00111
B11 -0.22032 -0.09740 -0.00971
B12 -0.00734 0.00442 -0.00356
O1 0.00055 0.00130 0.00028
O2 -0.10279 -0.01532 -0.00522
O3 0.00094 -0.00351 -0.00010
O4 -0.00222 -0.00252 0.00080
O5 0.00004 -0.00081 -0.00101
O6 -0.00656 -0.00383 -0.00010
O7 0.00167 -0.00207 -0.00563
O8 0.00059 -0.00274 0.00545
O9 -0.00193 0.00143 -0.00094
O10 -0.02163 0.00130 0.00134
O11 -0.00118 -0.00212 0.00061
O12 0.00183 -0.00092 0.00086
O13 0.00210 -0.00013 0.00064
O14 -0.00621 0.00770 -0.00055
O15 -0.00071 0.00315 -0.00945
O16 -0.00046 0.00247 0.01184
O17 0.00106 -0.00106 -0.00030
O18 -0.00705 -0.00195 -0.00078
O19 -0.00028 0.00369 0.00043
O20 -0.00024 0.00015 0.00093
O21 0.00015 0.00001 -0.00127
O22 0.00147 -0.04920 0.00323
O23 -0.00609 0.00136 -0.00362
O24 -0.00380 0.00155 0.00236
O25 -0.00006 0.00053 -0.00250
O26 -0.02603 -0.02858 -0.00202
O27 -0.00093 0.00095 -0.00015
O28 -0.00229 0.00343 -0.00005
O29 -0.00046 -0.00192 0.00002
O30 0.41990 0.13893 0.03452
O31 -0.00757 0.00141 0.01294
O32 -0.00787 -0.00481 -0.00808
O33 -0.00251 0.00124 0.00049
O34 0.00148 0.01216 -0.00118
O35 0.00393 0.00216 0.00337
O36 0.00827 0.00167 -0.00220
Mg1 0.00373 0.01066 -0.00102
Mg2 -0.00013 0.00112 -0.00112
Mg3 0.01016 0.00089 -0.00735
Mg4 0.00548 -0.01192 -0.00548
Mg5 0.00153 -0.00161 -0.00238
Mg6 -0.00468 0.00192 -0.00345
Mg7 -0.00463 0.00144 0.00331
Mg8 -0.03788 0.01149 -0.01600
Mg9 -0.01493 0.00656 0.00637
Ga1 0.01984 0.00302 0.01320
Ga2 0.00499 0.00196 -0.00134
Ga3 -0.00432 0.00012 0.00383
Ga4 -0.00088 -0.00160 0.00170
Ga5 -0.02325 0.01017 -0.01025
Ga6 0.00043 0.00056 0.00006

O30 moved by 0.00750 0.01299 0.00000
B1 -0.00422 -0.00670 -0.00146
B2 -0.00065 -0.00018 0.00043
B3 -0.00038 -0.01723 0.00047
B4 0.00169 -0.00151 -0.00064
B5 0.00361 -0.00113 -0.00125
B6 0.00060 -0.00111 0.00177
B7 -0.02248 0.00495 0.00049
B8 -0.00626 -0.00445 -0.00108
B9 0.00556 0.01320 0.00194
B10 -0.00062 0.00115 -0.00036
B11 0.21135 0.20088 0.00377
B12 0.00015 0.00707 0.00545
O1 0.00098 0.00117 -0.00089
O2 0.06415 -0.00919 0.00303
O3 0.00237 0.00392 0.00200
O4 0.00116 0.00669 0.00015
O5 0.00071 -0.00073 -0.00078
O6 0.00769 0.00884 -0.00039
O7 0.00264 0.00487 0.00373
O8 0.00026 -0.00255 -0.00502
O9 -0.00065 0.00115 0.00106
O10 0.01652 -0.00628 -0.00141
O11 0.00022 0.00386 -0.00273
O12 0.00110 0.00330 0.00281
O13 0.00118 0.00152 -0.00140
O14 -0.01268 0.00808 -0.00005
O15 -0.00683 -0.00378 -0.00517
O16 -0.00445 -0.00656 0.00141
O17 -0.00008 -0.00124 -0.00111
O18 0.00884 0.00737 0.00014
O19 -0.00163 0.00201 -0.00022
O20 -0.00202 -0.00095 0.00140
O21 -0.00126 0.00052 -0.00206
O22 0.04581 0.10381 -0.00882
O23 -0.00096 -0.00225 0.00241
O24 0.00503 -0.00057 -0.00034
O25 0.00036 0.00050 -0.00053
O26 0.03768 0.03530 0.00262
O27 0.00185 -0.00397 -0.00078
O28 -0.00106 0.00129 0.00078
O29 -0.00070 -0.00276 -0.00001
O30 -0.35443 -0.36910 0.00331
O31 0.00933 -0.00185 -0.01430
O32 0.00592 -0.00019 0.00919
O33 -0.00005 -0.00054 -0.00186
O34 -0.01381 0.03467 0.00057
O35 -0.00748 -0.00372 0.00817
O36 -0.00264 -0.00147 -0.00892
Mg1 -0.01136 -0.01573 0.00449
Mg2 -0.00103 -0.00236 0.00018
Mg3 -0.00860 -0.00045 0.00354
Mg4 0.00505 0.00867 0.00184
Mg5 0.00012 0.00080 0.00006
Mg6 0.00799 -0.00860 0.00747
Mg7 0.00826 -0.00843 -0.00786
Mg8 0.00676 0.01575 0.00020
Mg9 0.00715 0.00047 -0.01018
Ga1 -0.01629 -0.00116 -0.00799
Ga2 -0.00460 -0.00490 0.00316
Ga3 -0.00122 0.00250 -0.00215
Ga4 0.00294 0.00358 -0.00112
Ga5 0.01100 0.00238 0.01057
Ga6 0.00232 0.00136 0.00228

O30 moved by -0.00750 -0.01299 0.00000
B1 0.00425 0.00689 0.00125
B2 0.00063 0.00018 0.00009
B3 0.00060 0.01719 -0.00038
B4 -0.00207 0.00156 -0.00004
B5 -0.00382 0.00128 0.00157
B6 -0.00065 0.00057 -0.00075
B7 0.02290 -0.00534 -0.00036
B8 0.00616 0.00435 0.00054
B9 -0.00561 -0.01336 -0.00138
B10 0.00035 -0.00120 0.00144
B11 -0.18396 -0.18318 -0.00221
B12 0.00030 -0.00618 -0.00606
O1 0.00126 0.00095 -0.00039
O2 -0.06626 0.00901 -0.00384
O3 -0.00024 -0.00471 -0.00110
O4 -0.00263 -0.00440 0.00145
O5 0.00025 -0.00143 -0.00059
O6 -0.00640 -0.00652 -0.00037
O7 0.00000 -0.00086 -0.00587
O8 -0.00152 -0.00028 0.00673
O9 -0.00202 0.00121 -0.00123
O10 -0.01504 0.00393 0.00031
O11 -0.00288 -0.00404 0.00240
O12 0.00180 -0.00308 -0.00099
O13 0.00209 -0.00077 0.00150
O14 0.00995 -0.00869 -0.00116
O15 0.00868 0.00198 0.00436
O16 0.00206 0.00875 0.00082
O17 0.00057 -0.00053 -0.00014
O18 -0.00788 -0.00472 -0.00114
O19 0.00119 0.00031 0.00104
O20 0.00109 -0.00191 0.00029
O21 -0.00044 -0.00034 0.00047
O22 -0.04278 -0.10246 0.00730
O23 -0.00286 0.00144 -0.00339
O24 -0.00214 0.00116 0.00204
O25 0.00060 0.00126 -0.00143
O26 -0.04128 -0.03579 -0.00339
O27 0.00088 0.00099 -0.00034
O28 -0.00048 0.00148 0.00095
O29 -0.00084 -0.00094 0.00063
O30 0.32782 0.35549 -0.00699
O31 -0.00861 0.00510 0.01365
O32 -0.00730 -0.00250 -0.00763
O33 -0.00232 0.00143 0.00039
O34 0.01499 -0.03736 -0.00126
O35 0.00537 0.00153 -0.00702
O36 0.00559 0.00084 0.01023
Mg1 0.01105 0.01543 -0.00324
Mg2 0.00060 0.00174 -0.00194
Mg3 0.00809 0.00006 -0.00520
Mg4 -0.00426 -0.00870 -0.00054
Mg5 0.00050 -0.00116 -0.00142
Mg6 -0.00809 0.00908 -0.00815
Mg7 -0.00808 0.00907 0.00887
Mg8 -0.00666 -0.01526 0.00190
Mg9 -0.00711 -0.00195 0.00798
Ga1 0.01528 0.00116 0.00991
Ga2 0.00377 0.00316 -0.00227
Ga3 -0.00057 -0.00522 0.00331
Ga4 -0.00299 -0.00289 -0.00162
Ga5 -0.01094 -0.00520 -0.00608
Ga6 0.00006 0.00237 -0.00145

O30 moved by 0.00558 0.00322 0.01354
B1 -0.00043 -0.00285 -0.00045
B2 -0.00053 0.00018 -0.00133
B3 -0.00258 -0.00185 -0.00010
B4 0.00038 0.00056 -0.00062
B5 -0.01077 0.00826 0.00141
B6 0.00105 0.00198 -0.00173
B7 -0.00902 0.00078 0.00223
B8 -0.00802 -0.00630 -0.00028
B9 0.00881 0.00073 0.00058
B10 -0.00095 -0.00254 -0.00143
B11 0.12080 0.07476 0.08038
B12 0.01063 0.01036 -0.00106
O1 0.00041 0.00085 0.00276
O2 0.04250 0.00181 -0.02032
O3 0.00134 0.00065 0.00048
O4 0.00045 0.00473 0.00016
O5 0.00048 -0.00141 0.00102
O6 0.00381 0.00417 -0.00191
O7 0.00237 0.00450 0.00043
O8 -0.00486 -0.00485 -0.00307
O9 0.00025 0.00184 0.00327
O10 0.01070 -0.00282 -0.00492
O11 -0.00142 -0.00020 -0.00055
O12 0.00114 0.00226 0.00151
O13 0.00174 -0.00135 0.00284
O14 -0.00149 -0.00179 -0.00376
O15 0.01764 -0.01100 0.01854
O16 -0.01499 0.00065 0.01752
O17 -0.00074 -0.00212 0.00258
O18 0.00409 0.00307 -0.00162
O19 0.00065 -0.00299 0.00018
O20 -0.00108 -0.00102 0.00075
O21 -0.00151 -0.00097 0.00227
O22 0.00769 0.03060 -0.02658
O23 0.00293 -0.00059 0.00016
O24 0.00412 0.00022 -0.00026
O25 0.00218 0.00198 0.00233
O26 0.01365 0.01644 -0.00755
O27 -0.00164 -0.00034 -0.00119
O28 0.00108 -0.00024 0.00170
O29 -0.00125 -0.00055 0.00387
O30 -0.22196 -0.10288 -0.14101
O31 -0.00563 -0.00122 0.00368
O32 0.01048 0.00373 0.01083
O33 -0.00144 0.00191 0.00202
O34 -0.00225 0.00200 -0.00807
O35 -0.00691 0.00447 0.01328
O36 -0.00133 -0.00988 0.01370
Mg1 -0.00319 -0.00580 0.00371
Mg2 -0.00030 -0.00042 -0.00417
Mg3 -0.00470 -0.00047 0.00492
Mg4 0.00473 0.00260 0.00763
Mg5 0.00261 -0.00212 -0.00582
Mg6 0.00306 0.00190 0.00480
Mg7 0.00173 -0.00454 0.00186
Mg8 0.02172 -0.00466 0.02662
Mg9 0.00316 -0.01282 0.00097
Ga1 -0.00848 -0.00167 0.00089
Ga2 -0.00020 0.00097 -0.00476
Ga3 -0.00343 -0.00511 -0.01041
Ga4 -0.00344 0.00231 -0.01136
Ga5 0.01314 0.00328 0.02659
Ga6 0.00300 0.00280 -0.00412

O30 moved by -0.00558 -0.00322 -0.01354
B1 0.00053 0.00305 0.00034
B2 0.00050 -0.00022 0.00184
B3 0.00284 0.00174 0.00021
B4 -0.00073 -0.00055 -0.00009
B5 0.01035 -0.00801 -0.00098
B6 -0.00108 -0.00252 0.00277
B7 0.00932 -0.00090 -0.00208
B8 0.00806 0.00639 -0.00033
B9 -0.00873 -0.00084 -0.00003
B10 0.00069 0.00251 0.00254
B11 -0.11591 -0.07181 -0.08223
B12 -0.01043 -0.00972 0.00037
O1 0.00184 0.00129 -0.00405
O2 -0.04522 -0.00159 0.01899
O3 0.00080 -0.00149 0.00031
O4 -0.00193 -0.00256 0.00157
O5 0.00050 -0.00073 -0.00241
O6 -0.00261 -0.00184 0.00117
O7 0.00028 -0.00047 -0.00268
O8 0.00370 0.00215 0.00491
O9 -0.00293 0.00054 -0.00348
O10 -0.00928 0.00037 0.00388
O11 -0.00127 -0.00001 0.00019
O12 0.00173 -0.00206 0.00036
O13 0.00151 0.00211 -0.00278
O14 -0.00124 0.00130 0.00258
O15 -0.01528 0.00886 -0.01873
O16 0.01307 0.00149 -0.01583
O17 0.00121 0.00035 -0.00382
O18 -0.00302 -0.00053 0.00064
O19 -0.00106 0.00525 0.00058
O20 0.00016 -0.00185 0.00099
O21 -0.00020 0.00114 -0.00387
O22 -0.00642 -0.03286 0.02493
O23 -0.00669 -0.00018 -0.00122
O24 -0.00127 0.00034 0.00202
O25 -0.00121 -0.00021 -0.00430
O26 -0.01626 -0.01612 0.00703
O27 0.00433 -0.00265 0.00003
O28 -0.00267 0.00306 0.00003
O29 -0.00029 -0.00316 -0.00330
O30 0.22134 0.10290 0.14479
O31 0.00636 0.00435 -0.00443
O32 -0.01216 -0.00661 -0.00947
O33 -0.00093 -0.00104 -0.00351
O34 0.00302 -0.00401 0.00748
O35 0.00471 -0.00641 -0.01181
O36 0.00439 0.00963 -0.01276
Mg1 0.00305 0.00555 -0.00269
Mg2 -0.00013 -0.00020 0.00238
Mg3 0.00427 0.00006 -0.00671
Mg4 -0.00402 -0.00260 -0.00649
Mg5 -0.00204 0.00181 0.00448
Mg6 -0.00332 -0.00144 -0.00573
Mg7 -0.00174 0.00520 -0.00062
Mg8 -0.02385 0.00649 -0.02573
Mg9 -0.00317 0.01124 -0.00364
Ga1 0.00763 0.00167 0.00122
Ga2 -0.00063 -0.00267 0.00572
Ga3 0.00159 0.00231 0.01155
Ga4 0.00347 -0.00166 0.00874
Ga5 -0.01298 -0.00456 -0.02383
Ga6 -0.00059 0.00093 0.00502

O31 moved by 0.01500 0.00000 0.00000
B1 0.01086 -0.00104 -0.00052
B2 0.00069 -0.00319 -0.00106
B3 0.00095 0.00309 -0.00094
B4 0.00026 -0.00009 0.00088
B5 -0.01880 0.00192 0.00120
B6 0.00305 0.00718 -0.00226
B7 0.00389 -0.00685 -0.00509
B8 -0.00007 -0.00111 -0.00085
B9 0.09132 0.00901 -0.01491
B10 -0.01130 0.00458 0.00008
B11 -0.00893 -0.00452 0.00093
B12 -0.00018 0.00046 0.00065
O1 -0.00102 0.00145 -0.00037
O2 0.00379 -0.00016 0.00014
O3 -0.00072 0.01379 0.00272
O4 -0.00052 0.00146 0.00078
O5 0.00139 0.00134 -0.00170
O6 0.00100 -0.00068 0.00069
O7 0.00208 0.00278 -0.00096
O8 -0.00016 -0.00140 0.00049
O9 -0.00052 0.00324 0.00137
O10 0.00306 -0.00185 0.00980
O11 -0.00123 -0.01147 0.00257
O12 0.00173 0.00013 -0.00036
O13 -0.00297 0.00088 -0.00220
O14 -0.00278 -0.00045 -0.00045
O15 0.03316 -0.00815 0.00237
O16 -0.00060 0.00039 -0.00114
O17 0.00278 -0.00167 0.01148
O18 -0.00008 0.00288 0.00055
O19 0.00184 -0.00011 0.00052
O20 -0.00111 -0.00156 0.00009
O21 -0.00094 -0.00176 -0.00025
O22 0.00234 0.00226 -0.00168
O23 0.03071 0.00562 0.00196
O24 0.00155 0.00095 0.00186
O25 0.00667 0.00158 -0.00003
O26 -0.00758 -0.00033 -0.00256
O27 0.01066 -0.05551 -0.00270
O28 -0.00104 0.00141 0.00082
O29 0.00153 -0.00584 -0.00047
O30 0.00878 0.00704 -0.01187
O31 -0.23415 0.00108 0.05562
O32 -0.00101 -0.00110 0.00021
O33 0.01042 -0.00843 -0.01455
O34 0.00120 -0.00372 -0.00158
O35 0.01349 0.05828 0.00444
O36 0.00100 -0.00014 -0.00113
Mg1 -0.00116 0.00022 0.00134
Mg2 -0.00211 -0.00069 -0.00011
Mg3 -0.00162 0.00021 -0.00142
Mg4 -0.00114 0.00033 0.00125
Mg5 0.00446 0.00013 0.00070
Mg6 0.00058 -0.00048 0.00005
Mg7 -0.00064 -0.00569 0.00211
Mg8 0.00392 -0.00022 0.00232
Mg9 0.00030 0.00151 0.00250
Ga1 -0.01130 0.00533 -0.00654
Ga2 0.01892 -0.00501 -0.00674
Ga3 -0.01242 -0.00535 -0.00859
Ga4 -0.00123 0.00011 0.00046
Ga5 0.04858 -0.01286 -0.02345
Ga6 0.00036 0.01075 0.00358

O31 moved by -0.01500 0.00000 0.00000
B1 -0.01076 0.00132 0.00039
B2 -0.00070 0.00322 0.00158
B3 -0.00066 -0.00307 0.00103
B4 -0.00060 0.00012 -0.00157
B5 0.01844 -0.00149 -0.00083
B6 -0.00309 -0.00778 0.00326
B7 -0.00357 0.00665 0.00528
B8 0.00003 0.00111 0.00028
B9 -0.09167 -0.01200 0.01530
B10 0.01105 -0.00465 0.00103
B11 0.00905 0.00410 -0.00070
B12 0.00045 0.00021 -0.00134
O1 0.00326 0.00066 -0.00093
O2 -0.00660 0.00053 -0.00097
O3 0.00281 -0.01480 -0.00193
O4 -0.00095 0.00075 0.00091
O5 -0.00039 -0.00351 0.00031
O6 0.00022 0.00297 -0.00142
O7 0.00056 0.00125 -0.00125
O8 -0.00103 -0.00132 0.00130
O9 -0.00217 -0.00089 -0.00157
O10 -0.00158 -0.00053 -0.01098
O11 -0.00144 0.01111 -0.00288
O12 0.00114 0.00009 0.00221
O13 0.00625 -0.00014 0.00233
O14 0.00002 -0.00006 -0.00074
O15 -0.03042 0.00620 -0.00294
O16 -0.00155 0.00181 0.00305
O17 -0.00234 -0.00001 -0.01261
O18 0.00115 -0.00032 -0.00155
O19 -0.00226 0.00229 0.00028
O20 0.00019 -0.00131 0.00163
O21 -0.00077 0.00195 -0.00133
O22 -0.00073 -0.00435 0.00035
O23 -0.03523 -0.00649 -0.00306
O24 0.00134 -0.00038 -0.00013
O25 -0.00571 0.00020 -0.00191
O26 0.00496 0.00079 0.00181
O27 -0.00768 0.05296 0.00145
O28 -0.00053 0.00138 0.00090
O29 -0.00306 0.00215 0.00104
O30 -0.00712 -0.00449 0.01071
O31 0.23389 0.00785 -0.05519
O32 -0.00044 -0.00168 0.00135
O33 -0.01286 0.00946 0.01331
O34 -0.00039 0.00139 0.00096
O35 -0.01581 -0.05970 -0.00306
O36 0.00205 -0.00032 0.00232
Mg1 0.00100 -0.00048 -0.00021
Mg2 0.00168 0.00007 -0.00168
Mg3 0.00117 -0.00060 -0.00029
Mg4 0.00179 -0.00033 0.00000
Mg5 -0.00389 -0.00047 -0.00201
Mg6 -0.00085 0.00095 -0.00090
Mg7 0.00064 0.00645 -0.00098
Mg8 -0.00401 0.00080 -0.00044
Mg9 -0.00005 -0.00184 -0.00371
Ga1 0.01027 -0.00550 0.00853
Ga2 -0.02108 0.00190 0.00951
Ga3 0.01076 0.00243 0.00976
Ga4 0.00124 0.00058 -0.00314
Ga5 -0.04542 0.00966 0.02278
Ga6 0.00203 -0.00686 -0.00267

O31 moved by 0.00750 0.01299 0.00000
B1 0.00847 -0.01541 -0.00046
B2 -0.00334 -0.00754 -0.00177
B3 0.00311 -0.00372 0.00126
B4 0.00004 0.00002 0.00106
B5 -0.00939 -0.00564 0.00090
B6 0.00916 0.01086 0.00291
B7 -0.00845 0.00358 -0.00764
B8 -0.00093 0.00080 -0.00154
B9 0.05786 0.30388 0.00023
B10 -0.00401 0.00232 -0.00167
B11 -0.00595 -0.00145 0.00338
B12 0.00091 -0.00019 -0.00023
O1 0.00202 0.00411 0.00388
O2 0.00160 -0.00055 0.00018
O3 0.00925 0.03685 0.00386
O4 0.00015 0.00127 0.00246
O5 0.00297 0.00266 -0.00253
O6 -0.00121 0.00271 -0.00250
O7 0.00156 0.01196 -0.00113
O8 -0.00064 -0.00101 0.00071
O9 0.00232 0.00548 0.00341
O10 0.00245 -0.00844 0.00214
O11 -0.01348 0.01859 -0.00386
O12 0.00102 0.00054 0.00085
O13 -0.00509 0.00722 -0.01438
O14 -0.00296 0.00188 -0.00395
O15 0.01300 -0.00773 -0.00052
O16 -0.00111 0.00072 0.00034
O17 0.00142 -0.00957 0.00850
O18 0.00366 0.00232 0.00087
O19 0.00082 0.00706 0.00023
O20 -0.00076 -0.00169 -0.00006
O21 -0.00356 -0.00115 -0.00111
O22 0.00314 0.00224 -0.00348
O23 0.01779 -0.00013 0.00156
O24 0.00199 -0.00001 0.00176
O25 0.00283 0.00062 -0.00083
O26 -0.00013 0.00544 0.01667
O27 -0.04104 0.03902 0.00435
O28 -0.00036 0.00166 -0.00038
O29 -0.00227 -0.00173 0.00243
O30 0.00481 0.00045 -0.00794
O31 -0.11812 -0.51192 0.00091
O32 -0.00078 -0.00226 0.00190
O33 0.00319 -0.00728 -0.00513
O34 -0.00127 -0.00034 0.00010
O35 0.06010 0.09316 0.00503
O36 0.00032 0.00040 -0.00136
Mg1 -0.00015 -0.00387 -0.00036
Mg2 -0.00085 -0.00048 -0.00085
Mg3 -0.00109 0.00018 -0.00073
Mg4 -0.00067 0.00070 0.00061
Mg5 0.00242 0.00155 -0.00280
Mg6 -0.00049 -0.00118 0.00069
Mg7 -0.00633 -0.01440 0.00567
Mg8 0.00192 0.00156 0.00444
Mg9 0.00242 0.00203 -0.00108
Ga1 0.00841 0.00949 0.00482
Ga2 0.00219 0.01499 -0.00052
Ga3 -0.02204 0.00422 -0.01293
Ga4 -0.00179 -0.00548 0.00077
Ga5 0.01504 0.02207 -0.00238
Ga6 0.00988 -0.01149 -0.00473

O31 moved by -0.00750 -0.01299 0.00000
B1 -0.00866 0.01561 0.00034
B2 0.00333 0.00745 0.00219
B3 -0.00279 0.00362 -0.00115
B4 -0.00038 -0.00002 -0.00176
B5 0.00916 0.00569 -0.00052
B6 -0.00922 -0.01151 -0.00180
B7 0.00865 -0.00376 0.00792
B8 0.00088 -0.00077 0.00095
B9 -0.05880 -0.27230 0.00165
B10 0.00372 -0.00231 0.00272
B11 0.00617 0.00124 -0.00303
B12 -0.00062 0.00088 -0.00048
O1 0.00021 -0.00196 -0.00511
O2 -0.00445 0.00088 -0.00100
O3 -0.00729 -0.03864 -0.00313
O4 -0.00162 0.00094 -0.00076
O5 -0.00197 -0.00475 0.00114
O6 0.00240 -0.00038 0.00170
O7 0.00117 -0.00797 -0.00110
O8 -0.00056 -0.00172 0.00109
O9 -0.00494 -0.00307 -0.00348
O10 -0.00087 0.00596 -0.00314
O11 0.01097 -0.01878 0.00348
O12 0.00184 -0.00031 0.00101
O13 0.00847 -0.00651 0.01463
O14 0.00017 -0.00235 0.00270
O15 -0.01123 0.00579 -0.00019
O16 -0.00106 0.00147 0.00160
O17 -0.00105 0.00769 -0.00985
O18 -0.00255 0.00027 -0.00189
O19 -0.00129 -0.00468 0.00056
O20 -0.00016 -0.00117 0.00177
O21 0.00186 0.00136 -0.00049
O22 -0.00150 -0.00441 0.00204
O23 -0.02189 -0.00057 -0.00265
O24 0.00090 0.00057 -0.00001
O25 -0.00187 0.00112 -0.00112
O26 -0.00226 -0.00489 -0.01737
O27 0.04302 -0.04179 -0.00553
O28 -0.00121 0.00114 0.00212
O29 0.00072 -0.00200 -0.00180
O30 -0.00338 0.00178 0.00710
O31 0.12158 0.48265 -0.00590
O32 -0.00067 -0.00054 -0.00030
O33 -0.00547 0.00812 0.00362
O34 0.00207 -0.00192 -0.00070
O35 -0.06017 -0.09211 -0.00364
O36 0.00274 -0.00088 0.00258
Mg1 0.00000 0.00355 0.00147
Mg2 0.00044 -0.00016 -0.00095
Mg3 0.00063 -0.00054 -0.00100
Mg4 0.00133 -0.00072 0.00062
Mg5 -0.00185 -0.00185 0.00142
Mg6 0.00021 0.00164 -0.00153
Mg7 0.00637 0.01491 -0.00436
Mg8 -0.00205 -0.00091 -0.00255
Mg9 -0.00217 -0.00238 -0.00019
Ga1 -0.00926 -0.00938 -0.00269
Ga2 -0.00543 -0.01825 0.00400
Ga3 0.02002 -0.00667 0.01393
Ga4 0.00175 0.00615 -0.00351
Ga5 -0.01472 -0.02267 0.00475
Ga6 -0.00741 0.01510 0.00557

O31 moved by 0.00558 0.00322 0.01354
B1 0.00031 -0.00362 0.00151
B2 -0.00044 -0.00130 -0.00028
B3 0.00143 -0.00148 0.00055
B4 0.00117 0.00029 -0.00198
B5 -0.00352 -0.00161 0.00068
B6 -0.00447 0.00932 -0.00039
B7 -0.01200 -0.00418 -0.00603
B8 -0.00114 -0.00055 -0.00386
B9 0.02567 0.08401 0.06717
B10 0.00670 -0.00454 0.00199
B11 0.00439 0.00458 0.00271
B12 -0.00033 0.00081 -0.00203
O1 0.00091 0.00215 -0.00024
O2 -0.00168 -0.00045 -0.00094
O3 0.00373 0.00818 -0.00452
O4 0.00064 0.00151 0.00530
O5 0.00021 -0.00104 -0.00102
O6 -0.00001 0.00079 -0.00104
O7 0.00254 0.00416 -0.00264
O8 -0.00015 -0.00127 0.00242
O9 -0.00070 0.00238 0.00089
O10 0.01193 -0.00742 0.01411
O11 -0.00424 0.00479 -0.00563
O12 0.00004 0.00060 0.00336
O13 0.00229 -0.00834 0.00765
O14 -0.00194 -0.00007 -0.00140
O15 0.00591 -0.00392 -0.00499
O16 -0.00146 0.00128 0.00349
O17 0.01317 -0.00111 0.01837
O18 0.00536 0.00422 0.00001
O19 0.00028 0.00269 -0.00102
O20 -0.00078 -0.00143 0.00341
O21 0.00221 -0.00326 -0.00197
O22 0.00114 -0.00233 -0.00174
O23 0.00601 0.00134 -0.00490
O24 0.00220 0.00128 0.00447
O25 -0.00097 0.00099 -0.00164
O26 0.00157 0.01253 0.02021
O27 -0.00911 -0.00169 -0.01868
O28 -0.00159 0.00062 0.00343
O29 -0.00145 0.00058 -0.00002
O30 -0.00812 -0.00516 0.00563
O31 -0.03752 -0.14737 -0.11988
O32 -0.00065 -0.00211 0.00447
O33 -0.01307 0.00683 0.00780
O34 -0.00136 0.00013 -0.00012
O35 0.01467 0.03480 -0.01936
O36 0.00224 -0.00088 0.00337
Mg1 0.00039 -0.00416 -0.00268
Mg2 -0.00077 0.00014 -0.00369
Mg3 -0.00177 0.00161 -0.00458
Mg4 -0.00060 -0.00057 -0.00182
Mg5 0.00098 -0.00307 -0.00685
Mg6 -0.00105 -0.00061 -0.00325
Mg7 -0.00147 -0.00467 0.00520
Mg8 0.00108 0.00424 -0.00377
Mg9 0.00303 -0.00025 -0.00597
Ga1 -0.00348 0.00637 0.00834
Ga2 0.00299 0.00525 0.01773
Ga3 -0.01153 -0.00404 0.00276
Ga4 0.00072 0.00416 -0.00694
Ga5 -0.00170 0.00876 0.02423
Ga6 0.00316 0.00108 0.00464

O31 moved by -0.00558 -0.00322 -0.01354
B1 -0.00022 0.00384 -0.00164
B2 0.00042 0.00129 0.00082
B3 -0.00114 0.00147 -0.00049
B4 -0.00151 -0.00027 0.00129
B5 0.00319 0.00178 -0.00029
B6 0.00444 -0.00979 0.00150
B7 0.01245 0.00407 0.00627
B8 0.00108 0.00054 0.00329
B9 -0.02635 -0.08418 -0.06814
B10 -0.00694 0.00447 -0.00086
B11 -0.00427 -0.00495 -0.00249
B12 0.00060 -0.00014 0.00134
O1 0.00133 -0.00002 -0.00109
O2 -0.00116 0.00081 0.00017
O3 -0.00161 -0.00907 0.00538
O4 -0.00211 0.00069 -0.00362
O5 0.00077 -0.00112 -0.00039
O6 0.00122 0.00153 0.00032
O7 0.00011 -0.00012 0.00044
O8 -0.00104 -0.00146 -0.00062
O9 -0.00198 -0.00001 -0.00110
O10 -0.01084 0.00517 -0.01570
O11 0.00157 -0.00503 0.00533
O12 0.00284 -0.00039 -0.00152
O13 0.00099 0.00895 -0.00746
O14 -0.00083 -0.00041 0.00022
O15 -0.00389 0.00203 0.00431
O16 -0.00070 0.00093 -0.00158
O17 -0.01226 -0.00059 -0.01900
O18 -0.00435 -0.00170 -0.00098
O19 -0.00070 -0.00042 0.00182
O20 -0.00014 -0.00144 -0.00169
O21 -0.00389 0.00341 0.00033
O22 0.00048 0.00021 0.00040
O23 -0.00982 -0.00209 0.00391
O24 0.00067 -0.00071 -0.00275
O25 0.00193 0.00078 -0.00035
O26 -0.00416 -0.01245 -0.02145
O27 0.01199 -0.00182 0.01738
O28 0.00003 0.00219 -0.00172
O29 -0.00007 -0.00428 0.00057
O30 0.00982 0.00764 -0.00665
O31 0.03813 0.15133 0.12132
O32 -0.00079 -0.00066 -0.00294
O33 0.01051 -0.00586 -0.00914
O34 0.00219 -0.00244 -0.00046
O35 -0.01673 -0.03683 0.02021
O36 0.00082 0.00041 -0.00217
Mg1 -0.00055 0.00394 0.00380
Mg2 0.00033 -0.00076 0.00193
Mg3 0.00135 -0.00203 0.00288
Mg4 0.00128 0.00057 0.00305
Mg5 -0.00038 0.00272 0.00551
Mg6 0.00079 0.00109 0.00240
Mg7 0.00148 0.00536 -0.00413
Mg8 -0.00122 -0.00370 0.00570
Mg9 -0.00283 -0.00010 0.00478
Ga1 0.00257 -0.00642 -0.00651
Ga2 -0.00379 -0.00697 -0.01688
Ga3 0.00972 0.00123 -0.00145
Ga4 -0.00073 -0.00345 0.00428
Ga5 0.00265 -0.00955 -0.02202
Ga6 -0.00076 0.00274 -0.00364

O32 moved by 0.01500 0.00000 0.00000
B1 0.00156 -0.00026 0.00013
B2 -0.00360 0.00337 -0.00140
B3 0.00055 0.00185 0.00040
B4 -0.00775 0.00198 -0.00007
B5 -0.00138 0.00066 0.00054
B6 -0.00075 -0.00519 0.00017
B7 0.00791 -0.00275 0.00411
B8 0.21559 0.08688 0.00422
B9 -0.00053 -0.00022 -0.00021
B10 -0.00005 0.00844 0.00484
B11 -0.00772 -0.00405 -0.00062
B12 -0.01646 -0.00166 0.00002
O1 0.00501 0.00034 0.00148
O2 0.00400 -0.00115 -0.00188
O3 0.00005 -0.00041 0.00081
O4 -0.00161 0.04817 -0.00287
O5 0.00065 -0.00329 -0.00064
O6 0.00034 -0.00046 -0.00053
O7 0.00065 0.00208 -0.00154
O8 0.00733 0.00232 0.00122
O9 0.00023 -0.00244 0.00837
O10 0.00032 -0.00315 -0.00934
O11 -0.00189 0.00041 -0.00090
O12 0.00584 -0.00782 0.00107
O13 0.00129 0.00212 -0.00074
O14 -0.00186 0.00077 -0.00054
O15 0.00172 -0.00120 0.00050
O16 0.02104 0.00077 0.00165
O17 0.00022 0.00220 0.00293
O18 -0.00113 0.00283 -0.00579
O19 0.00031 0.00094 0.00056
O20 0.00598 0.00258 0.00099
O21 -0.00056 0.00283 -0.00046
O22 0.00233 0.00261 -0.00062
O23 -0.00125 -0.00049 -0.00167
O24 0.10470 0.01610 -0.00352
O25 -0.00420 -0.00185 -0.00310
O26 -0.00834 -0.00178 0.00213
O27 0.00216 -0.00238 -0.00204
O28 -0.00183 -0.01412 0.00192
O29 0.00629 -0.00178 -0.01249
O30 0.00794 0.00474 0.00833
O31 0.00008 0.00167 -0.00019
O32 -0.42584 -0.13011 -0.03260
O33 0.00061 -0.00208 -0.00133
O34 0.00190 -0.00324 0.00060
O35 -0.00059 -0.00064 0.00199
O36 0.02523 0.02959 0.00241
Mg1 0.00446 -0.00187 0.00352
Mg2 0.00422 -0.00150 -0.00371
Mg3 -0.00582 0.01347 0.00566
Mg4 -0.01210 -0.00146 0.00793
Mg5 -0.01198 -0.00183 -0.00826
Mg6 -0.00390 -0.01112 0.00104
Mg7 -0.00011 -0.00120 0.00094
Mg8 0.01582 -0.00535 -0.00475
Mg9 0.04369 -0.01414 0.01894
Ga1 -0.00225 0.00219 0.00371
Ga2 0.00036 0.00060 0.00105
Ga3 0.00203 -0.00307 -0.00267
Ga4 0.02383 -0.00943 0.00943
Ga5 0.00109 0.00179 -0.00171
Ga6 -0.00383 -0.00083 0.00255

O32 moved by -0.01500 0.00000 0.00000
B1 -0.00144 0.00047 -0.00027
B2 0.00343 -0.00335 0.00196
B3 -0.00026 -0.00183 -0.00030
B4 0.00749 -0.00170 -0.00063
B5 0.00101 -0.00045 -0.00018
B6 0.00075 0.00470 0.00086
B7 -0.00769 0.00251 -0.00402
B8 -0.23362 -0.10276 -0.00521
B9 0.00059 0.00004 0.00069
B10 -0.00014 -0.00850 -0.00369
B11 0.00787 0.00367 0.00086
B12 0.01682 0.00214 -0.00071
O1 -0.00271 0.00182 -0.00282
O2 -0.00683 0.00153 0.00114
O3 0.00208 -0.00043 0.00001
O4 0.00061 -0.04626 0.00450
O5 0.00036 0.00112 -0.00074
O6 0.00088 0.00276 -0.00023
O7 0.00199 0.00195 -0.00065
O8 -0.00852 -0.00499 0.00057
O9 -0.00267 0.00481 -0.00845
O10 0.00125 0.00072 0.00821
O11 -0.00082 -0.00064 0.00057
O12 -0.00291 0.00788 0.00078
O13 0.00194 -0.00141 0.00084
O14 -0.00091 -0.00129 -0.00069
O15 0.00034 -0.00071 -0.00113
O16 -0.02301 0.00155 0.00029
O17 0.00027 -0.00399 -0.00420
O18 0.00225 -0.00027 0.00486
O19 -0.00072 0.00135 0.00024
O20 -0.00700 -0.00559 0.00071
O21 -0.00115 -0.00266 -0.00116
O22 -0.00071 -0.00472 -0.00073
O23 -0.00253 -0.00029 0.00064
O24 -0.10543 -0.01615 0.00535
O25 0.00513 0.00367 0.00120
O26 0.00578 0.00232 -0.00291
O27 0.00053 -0.00060 0.00090
O28 0.00049 0.01654 -0.00025
O29 -0.00787 -0.00187 0.01299
O30 -0.00634 -0.00229 -0.00918
O31 0.00064 0.00148 -0.00052
O32 0.44106 0.14565 0.03243
O33 -0.00303 0.00297 -0.00018
O34 -0.00108 0.00089 -0.00119
O35 -0.00147 -0.00144 -0.00074
O36 -0.02208 -0.02949 -0.00125
Mg1 -0.00466 0.00159 -0.00244
Mg2 -0.00469 0.00087 0.00197
Mg3 0.00525 -0.01405 -0.00745
Mg4 0.01283 0.00153 -0.00684
Mg5 0.01265 0.00156 0.00707
Mg6 0.00366 0.01167 -0.00190
Mg7 0.00011 0.00184 0.00022
Mg8 -0.01578 0.00596 0.00676
Mg9 -0.04027 0.01168 -0.01781
Ga1 0.00134 -0.00218 -0.00171
Ga2 -0.00117 -0.00226 -0.00014
Ga3 -0.00390 0.00023 0.00378
Ga4 -0.02358 0.01037 -0.01238
Ga5 -0.00069 -0.00229 0.00399
Ga6 0.00625 0.00458 -0.00170

O32 moved by 0.00750 0.01299 0.00000
B1 0.00073 -0.00066 0.00127
B2 0.00259 -0.00125 -0.00116
B3 0.00222 -0.00166 -0.00021
B4 -0.00032 -0.01683 -0.00026
B5 -0.00079 -0.00015 0.00044
B6 -0.00392 -0.00666 -0.00062
B7 0.00010 0.00645 0.00618
B8 0.17478 0.17082 -0.00277
B9 -0.00028 0.00102 -0.00055
B10 0.00558 0.01237 0.00179
B11 -0.00617 -0.00455 -0.00085
B12 -0.02277 0.00446 -0.00018
O1 0.00182 0.00038 0.00116
O2 0.00221 -0.00077 -0.00163
O3 0.00067 -0.00001 -0.00094
O4 0.04251 0.10011 -0.00709
O5 -0.00069 -0.00017 -0.00127
O6 -0.00084 0.00151 0.00004
O7 0.00100 0.00159 -0.00159
O8 0.00796 0.00483 0.00164
O9 -0.00802 -0.00152 -0.00416
O10 -0.00200 -0.00759 -0.00049
O11 -0.00189 0.00105 -0.00175
O12 -0.01007 0.00880 0.00146
O13 0.00297 0.00402 -0.00253
O14 -0.00190 0.00299 0.00138
O15 0.00173 -0.00094 0.00081
O16 0.01479 -0.00304 0.00186
O17 0.00158 0.00157 0.00355
O18 0.00136 0.00071 -0.00656
O19 0.00006 0.00156 0.00011
O20 0.00606 0.00601 0.00135
O21 0.00046 0.00413 0.00046
O22 0.00274 0.00443 -0.00124
O23 -0.00202 -0.00046 -0.00086
O24 0.06735 -0.01037 -0.00070
O25 -0.00514 -0.00151 0.00638
O26 -0.00566 -0.00041 -0.01082
O27 0.00203 -0.00253 -0.00181
O28 -0.01616 0.03713 0.00229
O29 0.00729 -0.00526 -0.01314
O30 0.00727 0.00238 0.00777
O31 0.00047 0.00062 -0.00084
O32 -0.32324 -0.34744 0.00833
O33 -0.00099 -0.00198 -0.00100
O34 -0.00002 -0.00117 -0.00040
O35 -0.00121 -0.00140 0.00103
O36 0.04106 0.03726 0.00400
Mg1 0.00781 -0.00913 0.00817
Mg2 0.00750 -0.00898 -0.00921
Mg3 0.00426 0.00984 0.00078
Mg4 -0.00950 -0.00067 0.00537
Mg5 -0.00934 -0.00073 -0.00654
Mg6 -0.01116 -0.01564 0.00299
Mg7 -0.00087 -0.00180 0.00174
Mg8 0.00822 0.00615 -0.00422
Mg9 0.00712 0.01528 -0.00167
Ga1 -0.00061 0.00148 0.00226
Ga2 0.00063 -0.00130 0.00251
Ga3 -0.00141 0.00229 -0.00221
Ga4 0.01123 0.00438 0.00702
Ga5 0.00337 0.00301 0.00168
Ga6 -0.00257 -0.00206 0.00346

O32 moved by -0.00750 -0.01299 0.00000
B1 -0.00062 0.00087 -0.00140
B2 -0.00274 0.00128 0.00173
B3 -0.00189 0.00161 0.00029
B4 0.00004 0.01687 -0.00043
B5 0.00042 0.00034 -0.00007
B6 0.00394 0.00614 0.00171
B7 0.00005 -0.00677 -0.00610
B8 -0.20099 -0.18787 0.00153
B9 0.00036 -0.00118 0.00104
B10 -0.00576 -0.01243 -0.00078
B11 0.00635 0.00431 0.00107
B12 0.02296 -0.00355 -0.00051
O1 0.00047 0.00176 -0.00248
O2 -0.00503 0.00110 0.00087
O3 0.00146 -0.00083 0.00175
O4 -0.04537 -0.10128 0.00893
O5 0.00169 -0.00200 -0.00013
O6 0.00205 0.00079 -0.00077
O7 0.00164 0.00243 -0.00060
O8 -0.00905 -0.00764 0.00016
O9 0.00552 0.00380 0.00412
O10 0.00365 0.00511 -0.00082
O11 -0.00082 -0.00129 0.00141
O12 0.01291 -0.00847 0.00039
O13 0.00025 -0.00332 0.00261
O14 -0.00090 -0.00348 -0.00256
O15 0.00033 -0.00096 -0.00145
O16 -0.01697 0.00511 0.00007
O17 -0.00110 -0.00333 -0.00484
O18 -0.00024 0.00193 0.00566
O19 -0.00047 0.00075 0.00067
O20 -0.00706 -0.00888 0.00036
O21 -0.00216 -0.00400 -0.00214
O22 -0.00111 -0.00663 -0.00002
O23 -0.00175 -0.00030 -0.00018
O24 -0.06520 0.01154 0.00246
O25 0.00615 0.00336 -0.00828
O26 0.00319 0.00104 0.01003
O27 0.00065 -0.00045 0.00066
O28 0.01424 -0.03397 -0.00050
O29 -0.00885 0.00147 0.01370
O30 -0.00576 -0.00004 -0.00873
O31 0.00025 0.00253 0.00011
O32 0.34914 0.35954 -0.00501
O33 -0.00142 0.00288 -0.00049
O34 0.00081 -0.00111 -0.00022
O35 -0.00086 -0.00069 0.00021
O36 -0.03699 -0.03674 -0.00271
Mg1 -0.00813 0.00885 -0.00720
Mg2 -0.00811 0.00836 0.00757
Mg3 -0.00483 -0.01023 -0.00255
Mg4 0.01023 0.00067 -0.00419
Mg5 0.01001 0.00040 0.00525
Mg6 0.01103 0.01613 -0.00396
Mg7 0.00086 0.00244 -0.00060
Mg8 -0.00816 -0.00430 0.00727
Mg9 -0.00718 -0.01549 0.00022
Ga1 -0.00032 -0.00143 -0.00024
Ga2 -0.00142 -0.00040 -0.00157
Ga3 -0.00049 -0.00511 0.00335
Ga4 -0.01097 -0.00158 -0.01175
Ga5 -0.00297 -0.00352 0.00066
Ga6 0.00500 0.00584 -0.00258

O32 moved by 0.00558 0.00322 0.01354
B1 0.00098 0.00185 -0.00233
B2 -0.01008 0.00770 0.00123
B3 0.00085 0.00073 -0.00016
B4 -0.00221 -0.00114 -0.00079
B5 -0.00024 0.00046 -0.00138
B6 -0.00046 -0.00301 0.00022
B7 0.01204 0.00666 -0.00072
B8 0.10837 0.06494 0.08081
B9 -0.00095 -0.00222 -0.00183
B10 0.00835 0.00001 0.00021
B11 -0.00809 -0.00669 -0.00001
B12 -0.00868 -0.00056 0.00173
O1 0.00576 0.00082 0.00028
O2 0.00128 0.00013 -0.00116
O3 0.00031 -0.00137 0.00350
O4 0.00659 0.03261 -0.02454
O5 0.00121 -0.00471 -0.00078
O6 -0.00003 0.00147 -0.00033
O7 0.00021 0.00131 0.00207
O8 0.00298 0.00086 -0.00009
O9 0.01359 -0.00767 0.01673
O10 -0.01178 0.00038 0.01316
O11 -0.00117 -0.00176 0.00265
O12 0.00103 -0.00138 -0.00217
O13 0.00151 0.00024 -0.00038
O14 -0.00179 0.00191 0.00007
O15 0.00255 -0.00034 0.00313
O16 0.00867 0.00087 -0.00242
O17 0.00142 0.00144 0.00096
O18 -0.00363 -0.00119 -0.00462
O19 -0.00029 0.00061 0.00213
O20 0.00220 0.00074 -0.00027
O21 -0.00055 0.00101 -0.00080
O22 0.00200 0.00270 -0.00146
O23 -0.00298 -0.00131 0.00315
O24 0.04288 0.00109 -0.02331
O25 -0.00419 0.00601 0.01100
O26 -0.00497 -0.01019 0.01424
O27 0.00157 0.00012 0.00253
O28 -0.00336 0.00335 -0.00715
O29 -0.00711 -0.00456 0.00504
O30 0.01225 0.00662 0.00972
O31 -0.00020 0.00281 0.00316
O32 -0.22013 -0.09837 -0.13739
O33 -0.00437 0.00199 -0.00071
O34 0.00226 -0.00293 0.00052
O35 0.00071 0.00001 0.00388
O36 0.01549 0.01649 -0.00696
Mg1 0.00310 0.00159 0.00586
Mg2 0.00149 -0.00531 0.00024
Mg3 0.00352 0.00308 0.00570
Mg4 -0.00515 -0.00042 0.00597
Mg5 -0.00452 -0.00118 -0.00049
Mg6 -0.00332 -0.00555 0.00249
Mg7 -0.00009 0.00008 -0.00242
Mg8 0.00477 -0.00695 0.00770
Mg9 0.02802 -0.00835 0.02780
Ga1 0.00316 -0.00308 -0.00657
Ga2 0.00116 -0.00012 -0.00425
Ga3 -0.00372 -0.00516 -0.01037
Ga4 0.01339 0.00729 0.02179
Ga5 -0.00326 0.00171 -0.00877
Ga6 0.00162 0.00376 -0.00501

O32 moved by -0.00558 -0.00322 -0.01354
B1 -0.00089 -0.00164 0.00219
B2 0.01011 -0.00777 -0.00077
B3 -0.00054 -0.00074 0.00028
B4 0.00191 0.00124 0.00009
B5 -0.00011 -0.00024 0.00176
B6 0.00042 0.00249 0.00078
B7 -0.01162 -0.00678 0.00085
B8 -0.11266 -0.06782 -0.07942
B9 0.00103 0.00204 0.00228
B10 -0.00864 -0.00011 0.00082
B11 0.00812 0.00623 0.00030
B12 0.00899 0.00119 -0.00243
O1 -0.00353 0.00131 -0.00154
O2 -0.00407 0.00022 0.00033
O3 0.00182 0.00054 -0.00267
O4 -0.00770 -0.03024 0.02653
O5 -0.00024 0.00259 -0.00057
O6 0.00123 0.00085 -0.00046
O7 0.00243 0.00272 -0.00428
O8 -0.00419 -0.00358 0.00188
O9 -0.01654 0.01025 -0.01731
O10 0.01303 -0.00278 -0.01404
O11 -0.00152 0.00152 -0.00296
O12 0.00180 0.00161 0.00398
O13 0.00175 0.00049 0.00050
O14 -0.00098 -0.00237 -0.00130
O15 -0.00049 -0.00158 -0.00375
O16 -0.01080 0.00132 0.00429
O17 -0.00095 -0.00323 -0.00216
O18 0.00465 0.00372 0.00359
O19 -0.00013 0.00167 -0.00133
O20 -0.00312 -0.00361 0.00197
O21 -0.00116 -0.00083 -0.00078
O22 -0.00037 -0.00478 0.00007
O23 -0.00081 0.00051 -0.00417
O24 -0.03999 -0.00037 0.02553
O25 0.00526 -0.00438 -0.01318
O26 0.00237 0.01042 -0.01464
O27 0.00112 -0.00307 -0.00365
O28 0.00185 -0.00086 0.00885
O29 0.00557 0.00088 -0.00440
O30 -0.01043 -0.00409 -0.01047
O31 0.00092 0.00035 -0.00384
O32 0.22013 0.09742 0.13420
O33 0.00200 -0.00110 -0.00074
O34 -0.00142 0.00059 -0.00116
O35 -0.00279 -0.00210 -0.00263
O36 -0.01242 -0.01683 0.00799
Mg1 -0.00326 -0.00185 -0.00463
Mg2 -0.00191 0.00467 -0.00211
Mg3 -0.00401 -0.00347 -0.00731
Mg4 0.00579 0.00042 -0.00464
Mg5 0.00509 0.00085 -0.00094
Mg6 0.00302 0.00599 -0.00323
Mg7 0.00009 0.00055 0.00360
Mg8 -0.00461 0.00904 -0.00414
Mg9 -0.02569 0.00668 -0.02803
Ga1 -0.00401 0.00305 0.00855
Ga2 -0.00198 -0.00157 0.00512
Ga3 0.00189 0.00241 0.01153
Ga4 -0.01322 -0.00585 -0.02499
Ga5 0.00360 -0.00219 0.01100
Ga6 0.00080 -0.00003 0.00582

O33 moved by 0.01500 0.00000 0.00000
B1 -0.00181 0.00606 -0.00067
B2 -0.00914 -0.00105 -0.00038
B3 0.00149 -0.00043 -0.00010
B4 0.00897 0.00478 -0.00484
B5 -0.00250 -0.00449 -0.00254
B6 -0.01100 0.00360 0.00087
B7 0.00102 0.00021 0.00081
B8 -0.00604 0.00081 0.00268
B9 -0.00265 -0.01022 0.00807
B10 0.29219 -0.12170 0.00380
B11 -0.00147 -0.00067 -0.00053
B12 0.00150 -0.00167 0.00120
O1 0.00790 0.01151 -0.00111
O2 -0.00082 0.00031 0.00078
O3 0.00169 -0.00289 -0.00018
O4 0.00182 0.00189 -0.00186
O5 -0.00037 0.00806 -0.00023
O6 -0.00041 0.00122 -0.00062
O7 0.00053 -0.00234 0.00400
O8 -0.00054 -0.00020 0.00083
O9 0.00575 -0.00444 -0.00089
O10 0.00007 -0.00140 -0.00119
O11 -0.00099 -0.00347 0.00152
O12 -0.00320 0.00223 -0.00242
O13 0.01516 -0.01973 0.00496
O14 -0.00162 -0.00042 0.00003
O15 0.00602 0.00127 0.00376
O16 -0.00321 0.00439 0.00240
O17 0.02516 -0.00144 -0.00332
O18 0.00072 0.00148 0.00012
O19 0.00016 0.00420 0.00001
O20 0.00056 -0.00554 0.01118
O21 0.00509 -0.00280 -0.00137
O22 0.00135 -0.00087 -0.00074
O23 -0.00115 0.00325 0.00701
O24 0.00512 0.00056 0.00199
O25 0.11323 -0.00774 0.00868
O26 -0.00172 -0.00060 -0.00221
O27 -0.00487 0.00475 -0.00624
O28 -0.00201 -0.00089 0.00132
O29 0.00694 -0.05416 -0.00317
O30 0.00212 0.00176 -0.00144
O31 0.01198 -0.00019 -0.01787
O32 0.00110 -0.00219 -0.00328
O33 -0.49141 0.16235 -0.02553
O34 -0.00022 -0.00072 0.00080
O35 0.00220 0.00166 0.00031
O36 0.00137 -0.00191 -0.00134
Mg1 0.00007 -0.00027 0.00127
Mg2 -0.00307 -0.01211 0.00631
Mg3 -0.00009 -0.00043 -0.00099
Mg4 0.00000 -0.00161 -0.00155
Mg5 0.03125 0.00690 0.01410
Mg6 -0.00279 0.00112 -0.00119
Mg7 -0.00032 -0.00067 0.00050
Mg8 -0.00025 0.00124 0.00228
Mg9 0.00211 -0.00025 0.00153
Ga1 0.00447 0.00128 -0.00258
Ga2 0.02288 0.00783 0.00735
Ga3 -0.02677 0.00308 -0.01221
Ga4 -0.00652 0.01554 0.00321
Ga5 -0.00623 0.00373 0.00279
Ga6 0.01115 0.00237 -0.00385

O33 moved by -0.01500 0.00000 0.00000
B1 0.00196 -0.00592 0.00055
B2 0.00923 0.00077 0.00089
B3 -0.00120 0.00041 0.00019
B4 -0.00921 -0.00482 0.00423
B5 0.00195 0.00468 0.00300
B6 0.01102 -0.00395 0.00015
B7 -0.00068 -0.00039 -0.00068
B8 0.00601 -0.00084 -0.00334
B9 0.00281 0.01005 -0.00743
B10 -0.31830 0.14139 -0.00225
B11 0.00159 0.00032 0.00080
B12 -0.00126 0.00238 -0.00193
O1 -0.00559 -0.00919 -0.00015
O2 -0.00199 0.00003 -0.00157
O3 0.00039 0.00209 0.00101
O4 -0.00330 0.00029 0.00363
O5 0.00150 -0.00982 -0.00121
O6 0.00162 0.00110 -0.00015
O7 0.00215 0.00642 -0.00629
O8 -0.00063 -0.00253 0.00097
O9 -0.00853 0.00700 0.00075
O10 0.00138 -0.00105 0.00013
O11 -0.00171 0.00326 -0.00188
O12 0.00613 -0.00198 0.00414
O13 -0.01192 0.02022 -0.00487
O14 -0.00115 -0.00007 -0.00123
O15 -0.00393 -0.00327 -0.00452
O16 0.00105 -0.00225 -0.00052
O17 -0.02443 -0.00048 0.00212
O18 0.00034 0.00108 -0.00109
O19 -0.00053 -0.00190 0.00078
O20 -0.00153 0.00266 -0.00940
O21 -0.00678 0.00292 -0.00023
O22 0.00027 -0.00125 -0.00062
O23 -0.00234 -0.00401 -0.00790
O24 -0.00225 0.00003 -0.00022
O25 -0.11599 0.00984 -0.01077
O26 -0.00087 0.00106 0.00153
O27 0.00742 -0.00782 0.00521
O28 0.00041 0.00372 0.00040
O29 -0.00816 0.05094 0.00366
O30 -0.00053 0.00066 0.00048
O31 -0.01130 0.00325 0.01701
O32 -0.00254 -0.00057 0.00489
O33 0.51483 -0.18337 0.02125
O34 0.00104 -0.00161 -0.00144
O35 -0.00433 -0.00376 0.00088
O36 0.00171 0.00144 0.00257
Mg1 -0.00027 0.00000 -0.00014
Mg2 0.00250 0.01163 -0.00816
Mg3 -0.00036 0.00002 -0.00074
Mg4 0.00067 0.00160 0.00278
Mg5 -0.02812 -0.00584 -0.01323
Mg6 0.00254 -0.00065 0.00033
Mg7 0.00032 0.00129 0.00067
Mg8 0.00015 -0.00066 -0.00039
Mg9 -0.00190 -0.00005 -0.00274
Ga1 -0.00540 -0.00119 0.00455
Ga2 -0.02347 -0.00954 -0.00642
Ga3 0.02512 -0.00601 0.01362
Ga4 0.00655 -0.01495 -0.00595
Ga5 0.00664 -0.00426 -0.00048
Ga6 -0.00885 0.00140 0.00479

O33 moved by 0.00750 0.01299 0.00000
B1 0.00325 -0.00038 0.00130
B2 -0.00617 -0.01738 -0.00066
B3 0.00065 -0.00093 0.00082
B4 0.00489 0.00002 0.00303
B5 -0.00731 -0.00578 0.00015
B6 0.00274 0.00356 0.00039
B7 0.00075 0.00026 -0.00109
B8 -0.00105 0.00205 0.00093
B9 -0.00611 0.00529 0.00452
B10 0.04356 0.07497 0.01304
B11 -0.00070 -0.00003 -0.00069
B12 -0.00117 -0.00583 -0.00172
O1 0.01808 0.01976 -0.00144
O2 -0.00026 -0.00012 0.00153
O3 -0.00083 0.00100 0.00152
O4 0.00026 0.00049 0.00014
O5 0.01036 0.03646 -0.00289
O6 0.00009 0.00169 -0.00153
O7 -0.00033 0.00017 -0.00073
O8 0.00175 0.00148 0.00075
O9 -0.00246 0.00254 -0.00089
O10 0.00022 -0.00196 0.00012
O11 -0.00272 0.00136 -0.00178
O12 0.00168 0.00074 -0.00570
O13 -0.00664 0.00731 -0.00261
O14 -0.00139 0.00028 -0.00095
O15 0.00479 -0.00067 0.00054
O16 -0.00110 0.00587 0.00784
O17 0.00801 -0.00306 -0.00205
O18 0.00044 0.00149 0.00062
O19 0.00185 0.00560 0.00004
O20 -0.00225 -0.00417 0.00153
O21 -0.00070 0.00195 -0.00082
O22 0.00110 -0.00094 -0.00026
O23 0.00837 0.00183 0.01327
O24 0.00324 -0.00001 0.00194
O25 0.05070 -0.02246 0.00261
O26 -0.00152 0.00003 -0.00029
O27 0.00273 0.00163 -0.01533
O28 -0.00212 0.00210 -0.00016
O29 -0.04566 0.04488 0.00488
O30 0.00076 0.00090 0.00088
O31 -0.00153 -0.00250 0.00093
O32 -0.00199 -0.00297 0.00139
O33 -0.10571 -0.20217 -0.06129
O34 0.00024 -0.00111 -0.00003
O35 0.00070 -0.00173 0.00033
O36 0.00068 0.00211 0.00241
Mg1 -0.00085 -0.00085 0.00089
Mg2 -0.00783 -0.00418 0.00456
Mg3 -0.00098 -0.00110 -0.00118
Mg4 -0.00059 0.00079 -0.00172
Mg5 0.02332 0.01989 0.01498
Mg6 -0.00039 -0.00056 -0.00103
Mg7 -0.00056 -0.00130 -0.00015
Mg8 0.00072 0.00035 0.00051
Mg9 0.00165 0.00221 -0.00219
Ga1 0.00366 0.00603 0.00000
Ga2 0.01194 0.04171 0.02238
Ga3 -0.00876 0.00176 -0.00361
Ga4 0.01011 -0.00610 -0.00582
Ga5 -0.00069 -0.00132 0.00000
Ga6 -0.00297 -0.01094 0.00788

O33 moved by -0.00750 -0.01299 0.00000
B1 -0.00318 0.00064 -0.00142
B2 0.00601 0.01749 0.00118
B3 -0.00035 0.00090 -0.00073
B4 -0.00521 -0.00002 -0.00377
B5 0.00699 0.00595 0.00021
B6 -0.00286 -0.00412 0.00063
B7 -0.00043 -0.00042 0.00124
B8 0.00095 -0.00203 -0.00148
B9 0.00621 -0.00550 -0.00403
B10 -0.04082 -0.07667 -0.01204
B11 0.00083 -0.00034 0.00094
B12 0.00147 0.00650 0.00103
O1 -0.01562 -0.01737 0.00016
O2 -0.00257 0.00048 -0.00234
O3 0.00299 -0.00184 -0.00071
O4 -0.00172 0.00173 0.00153
O5 -0.00969 -0.03955 0.00157
O6 0.00111 0.00063 0.00077
O7 0.00298 0.00382 -0.00145
O8 -0.00295 -0.00420 0.00106
O9 -0.00013 -0.00025 0.00070
O10 0.00123 -0.00050 -0.00121
O11 0.00003 -0.00162 0.00146
O12 0.00115 -0.00048 0.00760
O13 0.01003 -0.00669 0.00273
O14 -0.00137 -0.00077 -0.00027
O15 -0.00273 -0.00121 -0.00114
O16 -0.00109 -0.00365 -0.00587
O17 -0.00745 0.00130 0.00082
O18 0.00062 0.00106 -0.00161
O19 -0.00229 -0.00329 0.00072
O20 0.00132 0.00132 0.00019
O21 -0.00100 -0.00176 -0.00078
O22 0.00052 -0.00118 -0.00109
O23 -0.01229 -0.00256 -0.01451
O24 -0.00033 0.00057 -0.00019
O25 -0.04977 0.02467 -0.00445
O26 -0.00107 0.00043 -0.00040
O27 -0.00012 -0.00457 0.01404
O28 0.00055 0.00069 0.00190
O29 0.04346 -0.04836 -0.00432
O30 0.00082 0.00152 -0.00184
O31 0.00231 0.00568 -0.00172
O32 0.00056 0.00017 0.00016
O33 0.09808 0.20710 0.06111
O34 0.00058 -0.00120 -0.00058
O35 -0.00278 -0.00036 0.00090
O36 0.00237 -0.00259 -0.00122
Mg1 0.00070 0.00057 0.00024
Mg2 0.00749 0.00343 -0.00635
Mg3 0.00053 0.00072 -0.00055
Mg4 0.00126 -0.00080 0.00295
Mg5 -0.02071 -0.01971 -0.01468
Mg6 0.00012 0.00102 0.00018
Mg7 0.00055 0.00195 0.00134
Mg8 -0.00083 0.00024 0.00141
Mg9 -0.00140 -0.00254 0.00100
Ga1 -0.00452 -0.00604 0.00196
Ga2 -0.01161 -0.04643 -0.02409
Ga3 0.00671 -0.00443 0.00467
Ga4 -0.01025 0.00691 0.00316
Ga5 0.00104 0.00082 0.00230
Ga6 0.00554 0.01469 -0.00702

O33 moved by 0.00558 0.00322 0.01354
B1 0.00145 0.00105 0.00081
B2 -0.00405 -0.00722 -0.00026
B3 0.00053 0.00106 -0.00291
B4 0.00229 0.01130 -0.00465
B5 -0.01200 -0.00832 0.00194
B6 -0.00251 0.00222 0.00226
B7 0.00039 -0.00155 -0.00233
B8 -0.00249 0.00110 0.00093
B9 0.00563 0.00369 0.00226
B10 0.09441 -0.00733 0.07794
B11 -0.00038 0.00040 -0.00199
B12 0.00114 -0.00887 0.00002
O1 0.00843 0.01073 -0.00459
O2 0.00031 -0.00005 0.00348
O3 0.00021 0.00034 0.00027
O4 -0.00018 0.00136 0.00027
O5 0.00401 0.01370 -0.00687
O6 0.00066 -0.00028 0.00273
O7 0.00139 -0.00001 -0.00096
O8 0.00060 0.00117 0.00090
O9 -0.00084 0.00027 -0.00177
O10 0.00022 -0.00105 0.00276
O11 -0.00171 0.00016 -0.00094
O12 -0.00408 -0.00488 0.00901
O13 0.00247 -0.00219 -0.00421
O14 -0.00176 -0.00112 0.00300
O15 0.00587 -0.00122 -0.00017
O16 -0.00164 0.01184 0.01055
O17 0.00944 -0.00156 -0.00537
O18 0.00135 0.00242 0.00248
O19 0.00192 0.00576 -0.00080
O20 0.00482 -0.00788 0.01367
O21 0.00093 -0.00004 -0.00215
O22 0.00090 -0.00156 0.00094
O23 0.01676 0.00804 0.01895
O24 0.00469 0.00082 0.00259
O25 0.04011 -0.00622 -0.01945
O26 -0.00189 0.00128 0.00202
O27 -0.00349 -0.01112 0.00966
O28 -0.00089 -0.00291 0.00042
O29 -0.01467 0.00769 -0.01777
O30 0.00001 0.00074 0.00298
O31 -0.00973 0.00282 0.00860
O32 -0.00111 -0.00194 0.00012
O33 -0.17580 -0.05768 -0.15320
O34 -0.00008 -0.00096 0.00319
O35 -0.00373 -0.00270 -0.00089
O36 -0.00026 0.00114 0.00051
Mg1 0.00165 -0.00017 -0.00286
Mg2 0.00120 -0.00223 0.00578
Mg3 -0.00089 0.00034 -0.00371
Mg4 -0.00173 -0.00148 -0.00591
Mg5 0.02598 0.01360 0.02818
Mg6 -0.00293 0.00097 -0.00370
Mg7 0.00031 -0.00051 -0.00186
Mg8 0.00035 0.00129 -0.00207
Mg9 0.00396 -0.00165 -0.00701
Ga1 -0.00243 0.00616 -0.00920
Ga2 0.01034 0.03121 0.04134
Ga3 -0.00779 0.00044 0.00128
Ga4 0.00190 0.00205 0.00057
Ga5 0.00239 -0.00377 -0.00439
Ga6 0.00001 0.00129 0.00957

O33 moved by -0.00558 -0.00322 -0.01354
B1 -0.00136 -0.00082 -0.00096
B2 0.00401 0.00716 0.00077
B3 -0.00022 -0.00107 0.00299
B4 -0.00256 -0.01115 0.00393
B5 0.01180 0.00861 -0.00165
B6 0.00247 -0.00272 -0.00124
B7 -0.00009 0.00139 0.00249
B8 0.00239 -0.00109 -0.00148
B9 -0.00555 -0.00389 -0.00182
B10 -0.09250 0.00659 -0.07535
B11 0.00053 -0.00078 0.00222
B12 -0.00081 0.00941 -0.00067
O1 -0.00616 -0.00854 0.00326
O2 -0.00314 0.00041 -0.00428
O3 0.00193 -0.00116 0.00058
O4 -0.00128 0.00085 0.00140
O5 -0.00304 -0.01580 0.00557
O6 0.00054 0.00258 -0.00347
O7 0.00124 0.00403 -0.00119
O8 -0.00178 -0.00386 0.00088
O9 -0.00178 0.00209 0.00158
O10 0.00124 -0.00140 -0.00385
O11 -0.00099 -0.00041 0.00064
O12 0.00684 0.00502 -0.00708
O13 0.00079 0.00289 0.00426
O14 -0.00101 0.00062 -0.00419
O15 -0.00386 -0.00065 -0.00041
O16 -0.00052 -0.00941 -0.00844
O17 -0.00891 -0.00022 0.00411
O18 -0.00027 0.00012 -0.00347
O19 -0.00237 -0.00352 0.00163
O20 -0.00560 0.00488 -0.01169
O21 -0.00264 0.00021 0.00056
O22 0.00072 -0.00056 -0.00230
O23 -0.02106 -0.00908 -0.02061
O24 -0.00176 -0.00024 -0.00086
O25 -0.03900 0.00800 0.01810
O26 -0.00069 -0.00082 -0.00270
O27 0.00627 0.00834 -0.01091
O28 -0.00068 0.00566 0.00128
O29 0.01346 -0.01191 0.01807
O30 0.00157 0.00169 -0.00392
O31 0.01061 0.00030 -0.00943
O32 -0.00033 -0.00083 0.00140
O33 0.16650 0.06149 0.14976
O34 0.00089 -0.00136 -0.00379
O35 0.00167 0.00062 0.00215
O36 0.00327 -0.00160 0.00064
Mg1 -0.00180 -0.00010 0.00398
Mg2 -0.00166 0.00155 -0.00747
Mg3 0.00043 -0.00073 0.00199
Mg4 0.00237 0.00146 0.00711
Mg5 -0.02184 -0.01233 -0.02727
Mg6 0.00263 -0.00049 0.00285
Mg7 -0.00033 0.00117 0.00301
Mg8 -0.00046 -0.00070 0.00399
Mg9 -0.00366 0.00131 0.00575
Ga1 0.00156 -0.00625 0.01121
Ga2 -0.01030 -0.03628 -0.04208
Ga3 0.00583 -0.00319 -0.00028
Ga4 -0.00201 -0.00129 -0.00308
Ga5 -0.00203 0.00328 0.00666
Ga6 0.00249 0.00252 -0.00883

O34 moved by 0.01500 0.00000 0.00000
B1 -0.00753 -0.00308 0.00005
B2 -0.00097 0.00000 0.00013
B3 0.09081 -0.01531 -0.00730
B4 0.01422 0.00237 0.00206
B5 0.00053 -0.00786 -0.00288
B6 -0.00017 0.00041 0.00174
B7 -0.01960 0.00201 0.00078
B8 -0.00345 0.00066 -0.00089
B9 0.00072 0.00325 -0.00073
B10 0.00054 -0.00062 0.00027
B11 0.00716 0.00248 0.00030
B12 -0.00116 -0.00050 -0.00077
O1 0.00135 0.00084 -0.00020
O2 -0.00023 0.00696 0.00062
O3 0.00469 -0.00087 -0.00015
O4 0.00175 0.00118 0.00166
O5 0.00110 -0.00062 -0.00002
O6 -0.00210 0.04599 -0.00120
O7 0.00286 0.00481 -0.00132
O8 0.00057 -0.00019 0.00125
O9 -0.00070 0.00098 -0.00050
O10 0.00309 -0.00261 -0.00040
O11 0.00413 0.00718 -0.01373
O12 -0.00306 0.00533 0.01196
O13 0.00177 -0.00023 -0.00176
O14 0.02252 -0.06573 -0.00509
O15 -0.00281 0.00005 -0.00100
O16 -0.00280 0.00268 0.00056
O17 0.00059 -0.00108 -0.00123
O18 0.02265 0.00708 0.00012
O19 0.00155 0.00227 0.01160
O20 -0.00162 -0.00596 -0.01250
O21 -0.00156 -0.00005 -0.00099
O22 0.00286 -0.00321 -0.00033
O23 -0.00101 0.00132 -0.00035
O24 0.00402 0.00087 -0.00015
O25 0.00044 0.00111 -0.00093
O26 0.04765 -0.01293 0.00003
O27 -0.00058 -0.00227 -0.00030
O28 -0.00360 0.00018 -0.00042
O29 -0.00096 -0.00122 -0.00073
O30 -0.00040 -0.01458 0.00087
O31 0.00116 -0.00081 -0.00207
O32 0.00076 -0.00272 0.00251
O33 -0.00182 0.00061 -0.00106
O34 -0.22464 0.03493 0.03718
O35 -0.00056 -0.00264 0.00164
O36 0.00273 -0.00149 -0.00032
Mg1 -0.00780 -0.00687 -0.00442
Mg2 -0.00107 -0.00093 -0.00183
Mg3 -0.00046 -0.00243 -0.00309
Mg4 0.03220 0.00938 -0.01346
Mg5 0.00035 -0.00172 0.00147
Mg6 -0.00824 0.00084 0.00398
Mg7 -0.00828 0.00115 -0.00481
Mg8 -0.00050 0.00893 0.00300
Mg9 0.01146 0.00230 -0.00230
Ga1 -0.00111 -0.00485 0.00439
Ga2 -0.00212 -0.00041 0.00188
Ga3 -0.00247 -0.00175 0.00141
Ga4 -0.00029 0.00191 -0.00008
Ga5 0.01973 0.00285 -0.00281
Ga6 0.00767 0.00257 0.00064

O34 moved by -0.01500 0.00000 0.00000
B1 0.00760 0.00331 -0.00018
B2 0.00093 -0.00003 0.00037
B3 -0.09095 0.01733 0.00739
B4 -0.01451 -0.00236 -0.00281
B5 -0.00086 0.00810 0.00324
B6 0.00013 -0.00094 -0.00072
B7 0.01998 -0.00234 -0.00066
B8 0.00340 -0.00066 0.00035
B9 -0.00064 -0.00347 0.00120
B10 -0.00079 0.00058 0.00083
B11 -0.00711 -0.00289 -0.00004
B12 0.00142 0.00115 0.00007
O1 0.00091 0.00129 -0.00108
O2 -0.00256 -0.00657 -0.00142
O3 -0.00254 0.00001 0.00099
O4 -0.00321 0.00101 0.00000
O5 -0.00013 -0.00152 -0.00135
O6 0.00366 -0.04371 0.00038
O7 -0.00020 -0.00079 -0.00092
O8 -0.00174 -0.00252 0.00056
O9 -0.00197 0.00140 0.00032
O10 -0.00170 0.00031 -0.00068
O11 -0.00677 -0.00751 0.01354
O12 0.00603 -0.00513 -0.01008
O13 0.00148 0.00097 0.00185
O14 -0.02525 0.06423 0.00391
O15 0.00489 -0.00195 0.00039
O16 0.00064 -0.00047 0.00133
O17 -0.00011 -0.00070 0.00000
O18 -0.02141 -0.00451 -0.00114
O19 -0.00199 -0.00004 -0.01072
O20 0.00067 0.00305 0.01411
O21 -0.00013 0.00023 -0.00061
O22 -0.00122 0.00109 -0.00103
O23 -0.00279 -0.00211 -0.00067
O24 -0.00114 -0.00029 0.00186
O25 0.00052 0.00065 -0.00103
O26 -0.05169 0.01375 -0.00075
O27 0.00325 -0.00068 -0.00086
O28 0.00202 0.00263 0.00217
O29 -0.00059 -0.00249 0.00132
O30 0.00195 0.01731 -0.00185
O31 -0.00042 0.00397 0.00138
O32 -0.00221 -0.00005 -0.00097
O33 -0.00056 0.00028 -0.00042
O34 0.22564 -0.04175 -0.03689
O35 -0.00152 0.00056 -0.00040
O36 0.00032 0.00103 0.00152
Mg1 0.00761 0.00677 0.00558
Mg2 0.00061 0.00031 0.00003
Mg3 0.00001 0.00195 0.00133
Mg4 -0.02954 -0.00775 0.01299
Mg5 0.00024 0.00139 -0.00282
Mg6 0.00801 -0.00031 -0.00481
Mg7 0.00831 -0.00044 0.00597
Mg8 0.00041 -0.00846 -0.00111
Mg9 -0.01155 -0.00222 0.00056
Ga1 0.00024 0.00468 -0.00230
Ga2 0.00131 -0.00128 -0.00099
Ga3 0.00062 -0.00103 -0.00026
Ga4 0.00030 -0.00125 -0.00261
Ga5 -0.02006 -0.00231 0.00642
Ga6 -0.00527 0.00116 0.00025

O34 moved by 0.00750 0.01299 0.00000
B1 -0.00469 -0.00065 0.00136
B2 -0.00096 -0.00053 0.00002
B3 0.02565 0.24419 -0.00977
B4 0.00722 0.00354 -0.00331
B5 -0.00868 0.00423 -0.00463
B6 0.00109 0.00096 0.00040
B7 -0.00494 -0.00692 0.00005
B8 -0.00133 0.00119 -0.00063
B9 0.00442 -0.00372 0.00062
B10 -0.00077 -0.00046 0.00112
B11 -0.00824 -0.01416 -0.00015
B12 -0.00021 -0.00926 0.00036
O1 0.00150 0.00116 -0.00116
O2 0.01192 0.01805 0.00151
O3 0.00328 -0.00162 0.00047
O4 0.00048 0.00016 0.00094
O5 0.00091 -0.00075 0.00021
O6 0.03742 0.09643 -0.00396
O7 0.00482 0.00477 -0.00408
O8 0.00324 0.00284 0.00240
O9 -0.00094 0.00157 -0.00024
O10 -0.00005 0.00744 -0.00033
O11 0.00300 -0.00069 -0.00911
O12 0.00194 -0.00088 0.01181
O13 0.00097 -0.00047 -0.00033
O14 -0.04256 0.02305 0.00348
O15 0.00519 0.00655 0.01389
O16 -0.00095 0.01079 -0.00791
O17 -0.00050 -0.00116 0.00016
O18 0.00974 0.00154 -0.00043
O19 0.00024 -0.00501 0.00339
O20 -0.00217 -0.00851 -0.00203
O21 -0.00139 -0.00055 -0.00054
O22 0.00174 0.00699 -0.00097
O23 0.00148 0.00037 -0.00008
O24 0.00399 0.00065 -0.00001
O25 0.00185 0.00161 0.00025
O26 0.00945 -0.00732 -0.00117
O27 -0.00230 0.00019 -0.00498
O28 -0.00289 0.00188 0.00538
O29 -0.00082 -0.00135 -0.00116
O30 -0.01136 0.03600 -0.00234
O31 -0.00144 0.00242 0.00043
O32 -0.00176 -0.00107 0.00047
O33 -0.00112 0.00034 -0.00082
O34 -0.08259 -0.43292 0.02858
O35 -0.00360 0.00060 0.00018
O36 -0.00124 0.00274 0.00048
Mg1 -0.01291 0.00138 -0.00556
Mg2 -0.00206 -0.00064 -0.00252
Mg3 -0.00449 -0.00954 -0.00748
Mg4 0.02189 0.02291 -0.01237
Mg5 -0.00048 0.00088 0.00131
Mg6 0.00349 0.00328 -0.00330
Mg7 0.00322 0.00373 0.00324
Mg8 0.00736 -0.00829 -0.00075
Mg9 0.01331 0.00976 0.00615
Ga1 -0.00801 -0.01882 0.01316
Ga2 -0.00115 0.00039 -0.00006
Ga3 -0.00099 -0.00762 -0.00160
Ga4 0.00193 -0.00091 -0.00166
Ga5 0.02068 0.01503 -0.00989
Ga6 0.00412 0.00418 0.00352

O34 moved by -0.00750 -0.01299 0.00000
B1 0.00467 0.00072 -0.00154
B2 0.00092 0.00049 0.00050
B3 -0.01989 -0.26825 0.01068
B4 -0.00753 -0.00364 0.00267
B5 0.00840 -0.00396 0.00494
B6 -0.00113 -0.00149 0.00062
B7 0.00507 0.00697 0.00011
B8 0.00123 -0.00116 0.00005
B9 -0.00439 0.00362 -0.00016
B10 0.00052 0.00042 -0.00004
B11 0.00857 0.01377 0.00040
B12 0.00052 0.00993 -0.00105
O1 0.00076 0.00099 -0.00013
O2 -0.01477 -0.01752 -0.00233
O3 -0.00112 0.00080 0.00034
O4 -0.00193 0.00206 0.00077
O5 0.00006 -0.00139 -0.00160
O6 -0.03745 -0.09745 0.00331
O7 -0.00222 -0.00067 0.00196
O8 -0.00446 -0.00556 -0.00065
O9 -0.00173 0.00081 0.00006
O10 0.00161 -0.01010 -0.00078
O11 -0.00556 0.00069 0.00866
O12 0.00094 0.00125 -0.00991
O13 0.00229 0.00123 0.00041
O14 0.04035 -0.02332 -0.00465
O15 -0.00321 -0.00844 -0.01442
O16 -0.00124 -0.00855 0.00971
O17 0.00098 -0.00063 -0.00138
O18 -0.00851 0.00099 -0.00056
O19 -0.00075 0.00728 -0.00267
O20 0.00119 0.00572 0.00385
O21 -0.00031 0.00072 -0.00108
O22 -0.00015 -0.00908 -0.00039
O23 -0.00529 -0.00119 -0.00092
O24 -0.00107 -0.00011 0.00172
O25 -0.00088 0.00014 -0.00220
O26 -0.01156 0.00775 0.00054
O27 0.00505 -0.00317 0.00392
O28 0.00133 0.00097 -0.00371
O29 -0.00073 -0.00235 0.00174
O30 0.01253 -0.03320 0.00142
O31 0.00219 0.00068 -0.00115
O32 0.00033 -0.00174 0.00111
O33 -0.00126 0.00053 -0.00066
O34 0.07581 0.45473 -0.02827
O35 0.00154 -0.00271 0.00108
O36 0.00427 -0.00321 0.00070
Mg1 0.01282 -0.00183 0.00675
Mg2 0.00161 0.00000 0.00073
Mg3 0.00402 0.00922 0.00590
Mg4 -0.01849 -0.02147 0.01162
Mg5 0.00106 -0.00118 -0.00265
Mg6 -0.00378 -0.00286 0.00250
Mg7 -0.00325 -0.00314 -0.00212
Mg8 -0.00752 0.00895 0.00268
Mg9 -0.01304 -0.00990 -0.00750
Ga1 0.00712 0.01904 -0.01144
Ga2 0.00032 -0.00206 0.00099
Ga3 -0.00085 0.00489 0.00274
Ga4 -0.00193 0.00160 -0.00101
Ga5 -0.02044 -0.01517 0.01245
Ga6 -0.00167 -0.00052 -0.00263

O34 moved by 0.00558 0.00322 0.01354
B1 0.00870 0.00457 0.00225
B2 -0.00114 -0.00019 -0.00161
B3 0.02147 0.05043 0.07340
B4 0.00700 -0.01143 -0.00321
B5 -0.01028 -0.00522 -0.00279
B6 0.00260 -0.00080 -0.00196
B7 -0.00379 -0.00175 -0.00009
B8 -0.00061 0.00030 -0.00082
B9 0.00105 -0.00088 0.00017
B10 -0.00215 0.00079 -0.00098
B11 -0.00090 -0.00314 0.00235
B12 -0.00161 0.00452 -0.00028
O1 0.00176 0.00003 0.00201
O2 0.00212 0.00565 -0.00346
O3 -0.00120 -0.00002 0.00029
O4 0.00077 0.00055 0.00087
O5 0.00105 0.00000 0.00342
O6 0.00848 0.03507 -0.02315
O7 0.00141 0.00006 -0.00275
O8 0.00067 -0.00099 0.00099
O9 -0.00077 0.00171 0.00171
O10 0.00113 0.00096 -0.00189
O11 -0.01455 -0.00967 0.01161
O12 0.00813 0.01141 0.02461
O13 0.00043 0.00041 0.00306
O14 -0.00888 -0.00432 -0.02264
O15 0.00480 0.01174 0.01457
O16 -0.00146 -0.00621 0.00414
O17 -0.00154 -0.00071 0.00243
O18 0.00602 0.00224 -0.00367
O19 0.00868 -0.00093 0.01605
O20 -0.00892 0.00310 0.01182
O21 -0.00180 0.00093 0.00269
O22 0.00138 0.00099 -0.00206
O23 0.00321 0.00235 -0.00098
O24 0.00089 -0.00027 0.00085
O25 0.00282 0.00106 0.00264
O26 0.01099 -0.00473 -0.00876
O27 0.00021 -0.00242 -0.00243
O28 -0.00296 0.00720 0.00121
O29 -0.00098 -0.00281 0.00263
O30 -0.00166 0.00630 -0.00885
O31 -0.00103 0.00228 -0.00022
O32 0.00019 -0.00219 0.00179
O33 -0.00031 0.00017 0.00230
O34 -0.04061 -0.09341 -0.12438
O35 -0.00220 -0.00056 0.00030
O36 0.00223 -0.00073 0.00042
Mg1 -0.00963 -0.00396 0.00290
Mg2 -0.00437 -0.00143 -0.00736
Mg3 -0.00118 -0.00331 -0.00007
Mg4 0.00443 0.00294 0.01529
Mg5 0.00191 0.00195 -0.00579
Mg6 0.00280 -0.00113 0.00273
Mg7 -0.00270 0.00380 0.00411
Mg8 0.00197 -0.00072 0.00279
Mg9 -0.00170 0.00982 0.00718
Ga1 -0.00342 -0.00651 0.01032
Ga2 -0.00125 -0.00168 -0.00441
Ga3 0.00035 -0.00744 -0.00619
Ga4 0.00130 -0.00050 -0.00692
Ga5 0.01080 -0.00103 0.01995
Ga6 0.00181 0.00771 -0.00814

O34 moved by -0.00558 -0.00322 -0.01354
B1 -0.00858 -0.00436 -0.00235
B2 0.00109 0.00020 0.00210
B3 -0.02138 -0.04805 -0.07278
B4 -0.00751 0.01155 0.00247
B5 0.00984 0.00540 0.00320
B6 -0.00263 0.00027 0.00298
B7 0.00411 0.00162 0.00028
B8 0.00057 -0.00030 0.00022
B9 -0.00097 0.00069 0.00033
B10 0.00188 -0.00085 0.00209
B11 0.00109 0.00277 -0.00209
B12 0.00191 -0.00388 -0.00044
O1 0.00050 0.00209 -0.00328
O2 -0.00494 -0.00526 0.00263
O3 0.00332 -0.00083 0.00050
O4 -0.00226 0.00166 0.00085
O5 -0.00006 -0.00217 -0.00481
O6 -0.00718 -0.03269 0.02278
O7 0.00123 0.00397 0.00051
O8 -0.00187 -0.00174 0.00084
O9 -0.00189 0.00066 -0.00189
O10 0.00033 -0.00338 0.00079
O11 0.01169 0.00932 -0.01182
O12 -0.00552 -0.01151 -0.02352
O13 0.00282 0.00033 -0.00298
O14 0.00585 0.00452 0.02155
O15 -0.00267 -0.01332 -0.01485
O16 -0.00069 0.00848 -0.00224
O17 0.00201 -0.00106 -0.00365
O18 -0.00497 0.00028 0.00265
O19 -0.00883 0.00311 -0.01482
O20 0.00823 -0.00604 -0.01029
O21 0.00009 -0.00075 -0.00427
O22 0.00021 -0.00311 0.00071
O23 -0.00696 -0.00311 -0.00009
O24 0.00199 0.00085 0.00092
O25 -0.00184 0.00072 -0.00459
O26 -0.01357 0.00518 0.00816
O27 0.00248 -0.00055 0.00125
O28 0.00142 -0.00445 0.00058
O29 -0.00057 -0.00089 -0.00203
O30 0.00324 -0.00393 0.00786
O31 0.00177 0.00087 -0.00052
O32 -0.00166 -0.00058 -0.00020
O33 -0.00206 0.00073 -0.00380
O34 0.04363 0.08690 0.12302
O35 0.00010 -0.00152 0.00090
O36 0.00080 0.00027 0.00082
Mg1 0.00954 0.00376 -0.00188
Mg2 0.00399 0.00082 0.00558
Mg3 0.00072 0.00291 -0.00174
Mg4 -0.00403 -0.00303 -0.01398
Mg5 -0.00134 -0.00230 0.00444
Mg6 -0.00302 0.00162 -0.00369
Mg7 0.00272 -0.00312 -0.00282
Mg8 -0.00208 0.00122 -0.00098
Mg9 0.00115 -0.00951 -0.00950
Ga1 0.00251 0.00645 -0.00816
Ga2 0.00042 -0.00001 0.00536
Ga3 -0.00217 0.00459 0.00733
Ga4 -0.00131 0.00118 0.00420
Ga5 -0.01136 0.00118 -0.01679
Ga6 0.00064 -0.00393 0.00898

O35 moved by 0.01500 0.00000 0.00000
B1 -0.00624 -0.01212 -0.00031
B2 0.01560 -0.00427 -0.00271
B3 -0.00252 0.00494 -0.00313
B4 -0.00002 -0.00105 -0.00061
B5 -0.01409 0.00463 -0.00089
B6 0.00041 0.00606 0.00293
B7 -0.00182 -0.00504 -0.00164
B8 0.00007 0.00009 -0.00217
B9 0.31226 0.12408 0.01519
B10 -0.00829 -0.00072 0.00241
B11 -0.00186 0.00653 0.00896
B12 0.00011 0.00124 0.00056
O1 -0.00594 -0.00496 -0.01013
O2 0.00120 -0.00134 -0.00186
O3 0.00745 0.01460 0.00164
O4 -0.00050 0.00140 0.00148
O5 -0.00186 0.00148 -0.00067
O6 0.00466 -0.00028 0.00333
O7 0.03609 0.00860 -0.00866
O8 0.00000 -0.00186 -0.00010
O9 0.00276 0.01353 0.01781
O10 0.00152 0.00196 0.00417
O11 0.00430 0.00332 -0.00024
O12 0.00146 0.00034 0.00141
O13 0.00049 0.00140 -0.00252
O14 -0.00077 -0.00317 0.00499
O15 0.01590 -0.02459 -0.00495
O16 -0.00102 0.00061 0.00031
O17 -0.00532 -0.01087 0.00607
O18 0.00119 0.00332 -0.00051
O19 0.00175 -0.01087 0.00030
O20 -0.00087 -0.00159 0.00171
O21 0.00017 -0.00257 -0.00096
O22 0.00351 0.00076 -0.01134
O23 0.00645 0.00302 -0.00068
O24 0.00104 0.00043 0.00234
O25 0.00487 0.00099 0.00026
O26 -0.00130 0.00264 0.00250
O27 0.11256 -0.00570 0.00729
O28 -0.00096 0.00298 0.00332
O29 0.00432 -0.00285 -0.00297
O30 -0.00419 -0.00331 -0.00373
O31 0.01521 0.06229 -0.00353
O32 -0.00029 -0.00185 0.00266
O33 0.00208 0.00056 -0.00509
O34 0.00090 -0.00439 -0.00102
O35 -0.52265 -0.15762 -0.04411
O36 0.00097 -0.00050 -0.00011
Mg1 -0.00276 -0.00156 0.00064
Mg2 -0.00082 0.00025 -0.00147
Mg3 -0.00147 -0.00058 -0.00269
Mg4 0.00018 0.00107 0.00030
Mg5 0.00323 -0.00123 0.00094
Mg6 0.00227 -0.00052 -0.00071
Mg7 0.01527 0.00026 0.00187
Mg8 0.00223 -0.00048 -0.00295
Mg9 0.00021 0.00085 -0.00108
Ga1 -0.02775 -0.00337 -0.00785
Ga2 -0.00855 -0.01394 0.00837
Ga3 0.03326 -0.00840 0.02099
Ga4 -0.00694 -0.00139 -0.00426
Ga5 0.01593 -0.00160 -0.00180
Ga6 -0.00313 0.02034 0.01271

O35 moved by -0.01500 0.00000 0.00000
B1 0.00642 0.01213 0.00017
B2 -0.01548 0.00434 0.00333
B3 0.00266 -0.00501 0.00329
B4 -0.00034 0.00107 -0.00008
B5 0.01381 -0.00430 0.00126
B6 -0.00048 -0.00674 -0.00197
B7 0.00218 0.00494 0.00181
B8 -0.00010 -0.00008 0.00160
B9 -0.34333 -0.14429 -0.01547
B10 0.00805 0.00072 -0.00139
B11 0.00214 -0.00690 -0.00860
B12 0.00015 -0.00056 -0.00125
O1 0.00836 0.00700 0.00867
O2 -0.00408 0.00169 0.00101
O3 -0.00538 -0.01529 -0.00083
O4 -0.00098 0.00081 0.00020
O5 0.00280 -0.00367 -0.00070
O6 -0.00343 0.00268 -0.00422
O7 -0.03282 -0.00433 0.00634
O8 -0.00120 -0.00087 0.00188
O9 -0.00548 -0.01100 -0.01777
O10 -0.00005 -0.00448 -0.00531
O11 -0.00700 -0.00346 -0.00009
O12 0.00141 -0.00012 0.00042
O13 0.00281 -0.00062 0.00263
O14 -0.00184 0.00265 -0.00614
O15 -0.01379 0.02229 0.00423
O16 -0.00114 0.00160 0.00161
O17 0.00576 0.00931 -0.00743
O18 -0.00016 -0.00081 -0.00047
O19 -0.00208 0.01302 0.00049
O20 -0.00004 -0.00128 0.00001
O21 -0.00187 0.00278 -0.00062
O22 -0.00198 -0.00282 0.00992
O23 -0.01030 -0.00393 -0.00033
O24 0.00183 0.00013 -0.00062
O25 -0.00398 0.00077 -0.00223
O26 -0.00129 -0.00219 -0.00321
O27 -0.11339 0.00279 -0.00863
O28 -0.00060 -0.00017 -0.00160
O29 -0.00589 -0.00083 0.00365
O30 0.00568 0.00583 0.00289
O31 -0.01410 -0.05963 0.00276
O32 -0.00117 -0.00094 -0.00108
O33 -0.00444 0.00031 0.00364
O34 -0.00005 0.00209 0.00038
O35 0.54991 0.17813 0.04231
O36 0.00209 0.00003 0.00133
Mg1 0.00264 0.00130 0.00050
Mg2 0.00040 -0.00085 -0.00032
Mg3 0.00104 0.00020 0.00100
Mg4 0.00049 -0.00107 0.00094
Mg5 -0.00270 0.00087 -0.00226
Mg6 -0.00253 0.00099 -0.00015
Mg7 -0.01524 0.00024 -0.00056
Mg8 -0.00240 0.00104 0.00483
Mg9 0.00002 -0.00122 -0.00015
Ga1 0.02701 0.00357 0.01010
Ga2 0.00774 0.01231 -0.00748
Ga3 -0.03101 0.00359 -0.01591
Ga4 0.00696 0.00205 0.00154
Ga5 -0.01560 0.00096 0.00415
Ga6 0.00533 -0.01682 -0.01202

O35 moved by 0.00750 0.01299 0.00000
B1 -0.00919 -0.00790 -0.00020
B2 0.00676 -0.00695 -0.00638
B3 0.00270 0.00000 -0.00168
B4 -0.00027 -0.00150 0.00017
B5 -0.00230 -0.00823 0.00083
B6 0.00170 -0.00542 0.00256
B7 -0.00461 -0.00472 -0.00297
B8 -0.00004 0.00088 -0.00104
B9 0.26738 0.20106 0.00212
B10 -0.00609 0.00152 0.00113
B11 0.00107 0.01135 0.00514
B12 0.00120 0.00141 -0.00020
O1 -0.00779 -0.00021 0.00499
O2 -0.00020 -0.00218 -0.00086
O3 0.01367 0.02021 0.00305
O4 -0.00074 0.00141 0.00035
O5 -0.00010 0.00296 -0.00047
O6 0.00205 0.00025 0.00163
O7 0.02586 0.00472 -0.00592
O8 -0.00051 -0.00160 0.00030
O9 0.00536 0.00983 0.01649
O10 0.00249 -0.00018 0.00350
O11 0.00347 0.00498 -0.00053
O12 0.00140 0.00072 0.00116
O13 0.00286 0.00520 -0.00313
O14 -0.00559 -0.00034 -0.00201
O15 -0.00908 0.00315 -0.00118
O16 -0.00165 0.00036 0.00144
O17 -0.00314 0.00312 -0.00899
O18 0.00255 0.00479 -0.00164
O19 -0.00613 0.01197 0.00081
O20 -0.00034 -0.00096 0.00004
O21 -0.00332 0.00230 -0.00039
O22 0.00517 -0.00246 -0.01212
O23 0.00435 0.00280 -0.00042
O24 0.00145 -0.00023 0.00172
O25 0.00270 0.00008 -0.00037
O26 0.00006 0.00342 0.00366
O27 0.05215 -0.02091 0.00288
O28 -0.00067 0.00273 0.00202
O29 0.00225 -0.00315 -0.00146
O30 -0.00446 -0.00203 0.00455
O31 0.05776 0.09364 -0.00366
O32 -0.00016 -0.00218 0.00272
O33 0.00277 -0.00152 -0.00496
O34 -0.00073 -0.00032 -0.00021
O35 -0.39791 -0.35621 0.01998
O36 0.00081 -0.00063 -0.00045
Mg1 -0.00225 -0.00236 0.00114
Mg2 0.00056 -0.00120 -0.00086
Mg3 -0.00117 0.00011 -0.00235
Mg4 0.00071 0.00004 0.00057
Mg5 0.00106 0.00281 0.00152
Mg6 0.00106 -0.00094 0.00167
Mg7 0.00919 0.03319 -0.01543
Mg8 0.00085 0.00218 -0.00132
Mg9 0.00042 -0.00020 -0.00173
Ga1 -0.01694 0.00146 -0.00307
Ga2 -0.01542 -0.01825 0.01227
Ga3 0.00171 0.02354 -0.00690
Ga4 -0.00652 -0.00277 -0.00311
Ga5 0.01514 -0.01310 -0.00988
Ga6 0.00657 0.01038 0.00547

O35 moved by -0.00750 -0.01299 0.00000
B1 0.00917 0.00825 0.00007
B2 -0.00674 0.00702 0.00675
B3 -0.00246 -0.00004 0.00180
B4 -0.00009 0.00152 -0.00087
B5 0.00218 0.00843 -0.00044
B6 -0.00181 0.00467 -0.00162
B7 0.00499 0.00456 0.00321
B8 0.00000 -0.00087 0.00049
B9 -0.29856 -0.21407 -0.00267
B10 0.00592 -0.00156 -0.00005
B11 -0.00083 -0.01167 -0.00498
B12 -0.00093 -0.00073 -0.00050
O1 0.01005 0.00217 -0.00637
O2 -0.00267 0.00253 0.00005
O3 -0.01131 -0.02091 -0.00225
O4 -0.00075 0.00079 0.00132
O5 0.00105 -0.00516 -0.00087
O6 -0.00083 0.00208 -0.00242
O7 -0.02300 -0.00083 0.00371
O8 -0.00068 -0.00113 0.00149
O9 -0.00798 -0.00752 -0.01652
O10 -0.00106 -0.00225 -0.00463
O11 -0.00610 -0.00524 0.00021
O12 0.00147 -0.00050 0.00068
O13 0.00049 -0.00444 0.00332
O14 0.00289 -0.00018 0.00083
O15 0.01098 -0.00475 0.00063
O16 -0.00052 0.00184 0.00049
O17 0.00374 -0.00457 0.00762
O18 -0.00152 -0.00225 0.00061
O19 0.00559 -0.00957 -0.00003
O20 -0.00057 -0.00190 0.00167
O21 0.00162 -0.00207 -0.00120
O22 -0.00356 0.00030 0.01068
O23 -0.00830 -0.00359 -0.00064
O24 0.00143 0.00079 -0.00001
O25 -0.00180 0.00167 -0.00159
O26 -0.00264 -0.00299 -0.00444
O27 -0.04978 0.01847 -0.00391
O28 -0.00089 0.00007 -0.00029
O29 -0.00382 -0.00055 0.00208
O30 0.00608 0.00457 -0.00537
O31 -0.05910 -0.09360 0.00293
O32 -0.00129 -0.00061 -0.00115
O33 -0.00519 0.00245 0.00354
O34 0.00156 -0.00198 -0.00041
O35 0.42892 0.36564 -0.01513
O36 0.00225 0.00016 0.00166
Mg1 0.00210 0.00211 0.00001
Mg2 -0.00097 0.00058 -0.00092
Mg3 0.00074 -0.00050 0.00065
Mg4 -0.00002 -0.00006 0.00067
Mg5 -0.00055 -0.00315 -0.00284
Mg6 -0.00132 0.00142 -0.00251
Mg7 -0.00917 -0.02944 0.01428
Mg8 -0.00100 -0.00161 0.00323
Mg9 -0.00020 -0.00017 0.00050
Ga1 0.01617 -0.00146 0.00512
Ga2 0.01483 0.01664 -0.01163
Ga3 -0.00342 -0.02610 0.00798
Ga4 0.00655 0.00346 0.00042
Ga5 -0.01512 0.01253 0.01228
Ga6 -0.00426 -0.00672 -0.00471

O35 moved by 0.00558 0.00322 0.01354
B1 -0.00300 -0.00523 0.00157
B2 0.00511 -0.01169 -0.00234
B3 -0.00657 0.00395 -0.00093
B4 -0.00007 -0.00149 -0.00205
B5 -0.00584 0.00024 0.00020
B6 0.00071 0.01298 0.00429
B7 -0.00091 -0.00208 -0.00100
B8 -0.00100 0.00087 -0.00325
B9 0.15406 0.07606 0.07735
B10 -0.00488 -0.00026 0.00185
B11 0.00915 -0.00006 -0.00075
B12 0.00144 0.00080 -0.00309
O1 -0.01162 0.01014 0.01323
O2 -0.00407 0.00069 -0.00116
O3 0.00530 0.00798 -0.00235
O4 -0.00021 0.00021 0.00353
O5 0.00020 0.00531 -0.00205
O6 0.00390 0.00135 0.00100
O7 0.01744 0.00475 -0.00931
O8 -0.00116 -0.00097 0.00411
O9 0.00964 0.01570 0.02123
O10 0.00169 0.00023 0.00188
O11 0.00124 0.00216 -0.00169
O12 0.00115 0.00075 0.00260
O13 -0.00098 -0.00063 -0.00241
O14 0.00546 -0.00538 0.00753
O15 0.00286 -0.00821 -0.00793
O16 -0.00238 0.00071 0.00403
O17 -0.00282 -0.02381 0.01429
O18 0.00073 0.00080 0.00036
O19 0.00027 -0.00130 -0.00333
O20 -0.00088 -0.00186 0.00375
O21 0.00061 -0.00333 -0.00188
O22 -0.00454 -0.00326 0.00470
O23 0.00235 0.00208 -0.00197
O24 0.00137 0.00014 0.00443
O25 0.00368 0.00073 -0.00091
O26 -0.00039 0.00195 0.00146
O27 0.05430 -0.00886 -0.01547
O28 -0.00076 0.00348 0.00519
O29 0.00189 -0.00287 -0.00173
O30 -0.00419 0.00854 0.01117
O31 0.02190 0.04245 -0.02350
O32 0.00076 -0.00200 0.00456
O33 0.00035 -0.00017 -0.00427
O34 0.00116 -0.00276 -0.00088
O35 -0.27498 -0.08888 -0.14863
O36 0.00155 -0.00023 0.00332
Mg1 0.00038 0.00041 -0.00221
Mg2 -0.00087 -0.00085 -0.00358
Mg3 -0.00024 -0.00068 -0.00491
Mg4 0.00126 0.00031 -0.00206
Mg5 0.00493 0.00113 -0.00558
Mg6 0.00056 0.00178 -0.00531
Mg7 0.00628 -0.00633 0.01815
Mg8 -0.00238 -0.00080 -0.00700
Mg9 -0.00061 -0.00166 -0.00463
Ga1 -0.01256 -0.00086 -0.00042
Ga2 -0.00722 -0.01010 0.01154
Ga3 0.02723 -0.01023 0.04206
Ga4 -0.00900 -0.00196 -0.00847
Ga5 0.00769 -0.00952 0.00369
Ga6 0.00550 0.00962 0.01401

O35 moved by -0.00558 -0.00322 -0.01354
B1 0.00310 0.00544 -0.00168
B2 -0.00501 0.01159 0.00286
B3 0.00694 -0.00399 0.00098
B4 -0.00026 0.00149 0.00137
B5 0.00555 0.00001 0.00019
B6 -0.00079 -0.01348 -0.00324
B7 0.00123 0.00191 0.00113
B8 0.00095 -0.00084 0.00266
B9 -0.15961 -0.07925 -0.07421
B10 0.00461 0.00025 -0.00075
B11 -0.00903 -0.00033 0.00094
B12 -0.00117 -0.00013 0.00238
O1 0.01355 -0.00782 -0.01423
O2 0.00126 -0.00033 0.00038
O3 -0.00316 -0.00878 0.00311
O4 -0.00126 0.00199 -0.00183
O5 0.00076 -0.00742 0.00064
O6 -0.00271 0.00094 -0.00172
O7 -0.01466 -0.00069 0.00701
O8 -0.00002 -0.00175 -0.00230
O9 -0.01199 -0.01294 -0.02081
O10 -0.00025 -0.00268 -0.00291
O11 -0.00393 -0.00238 0.00135
O12 0.00171 -0.00052 -0.00075
O13 0.00423 0.00138 0.00247
O14 -0.00834 0.00500 -0.00887
O15 -0.00091 0.00632 0.00725
O16 0.00022 0.00149 -0.00211
O17 0.00324 0.02172 -0.01528
O18 0.00033 0.00175 -0.00132
O19 -0.00066 0.00350 0.00411
O20 -0.00004 -0.00099 -0.00204
O21 -0.00229 0.00349 0.00025
O22 0.00621 0.00116 -0.00606
O23 -0.00614 -0.00286 0.00092
O24 0.00151 0.00042 -0.00267
O25 -0.00275 0.00104 -0.00110
O26 -0.00220 -0.00149 -0.00211
O27 -0.05159 0.00609 0.01498
O28 -0.00082 -0.00065 -0.00344
O29 -0.00342 -0.00085 0.00231
O30 0.00589 -0.00630 -0.01236
O31 -0.02111 -0.03936 0.02327
O32 -0.00221 -0.00081 -0.00296
O33 -0.00273 0.00105 0.00276
O34 -0.00035 0.00045 0.00030
O35 0.27385 0.09163 0.14247
O36 0.00151 -0.00023 -0.00212
Mg1 -0.00054 -0.00068 0.00331
Mg2 0.00044 0.00022 0.00180
Mg3 -0.00021 0.00030 0.00317
Mg4 -0.00060 -0.00032 0.00327
Mg5 -0.00433 -0.00145 0.00424
Mg6 -0.00084 -0.00133 0.00445
Mg7 -0.00612 0.00714 -0.01694
Mg8 0.00229 0.00139 0.00894
Mg9 0.00086 0.00134 0.00340
Ga1 0.01161 0.00083 0.00233
Ga2 0.00641 0.00836 -0.01050
Ga3 -0.02467 0.00519 -0.03791
Ga4 0.00890 0.00262 0.00575
Ga5 -0.00730 0.00898 -0.00151
Ga6 -0.00317 -0.00585 -0.01299

O36 moved by 0.01500 0.00000 0.00000
B1 0.00000 -0.00130 -0.00148
B2 -0.00750 0.00022 0.00144
B3 -0.00795 0.00356 0.00131
B4 -0.00795 0.02139 -0.00053
B5 -0.00060 0.00032 -0.00003
B6 0.01437 0.00119 -0.00087
B7 -0.00042 -0.00236 0.00030
B8 -0.01489 -0.00825 -0.00067
B9 0.00079 0.00076 0.00099
B10 0.00000 -0.00294 0.00191
B11 0.00481 0.00529 -0.00578
B12 0.26989 -0.08245 0.00193
O1 0.00386 0.00112 -0.00479
O2 0.00014 -0.00098 0.00574
O3 0.00151 0.00065 0.00193
O4 0.00104 0.01531 0.00028
O5 0.00464 -0.00017 -0.00196
O6 0.00631 0.00249 0.00044
O7 0.00150 0.00285 0.00044
O8 0.10768 0.01070 0.00941
O9 0.00249 0.00183 0.00242
O10 0.00343 0.00024 -0.00264
O11 -0.00192 -0.00004 0.00030
O12 0.01109 -0.00404 0.00017
O13 0.00294 -0.00912 0.01444
O14 0.00466 -0.00573 -0.00881
O15 0.00082 -0.00083 -0.00001
O16 0.02307 -0.06241 0.00345
O17 -0.00193 -0.00235 -0.00034
O18 0.00036 0.00154 -0.00037
O19 0.00002 0.00086 -0.00054
O20 0.00399 -0.01704 0.00005
O21 -0.00600 0.00428 -0.00871
O22 -0.00098 0.00110 0.01071
O23 -0.00122 -0.00054 -0.00004
O24 0.01146 -0.00179 0.00040
O25 0.00070 0.00234 -0.00040
O26 -0.00161 0.00169 -0.00088
O27 0.00115 -0.00149 -0.00094
O28 0.04928 -0.01346 -0.00269
O29 -0.00642 0.00251 0.00446
O30 -0.00599 0.00044 -0.00078
O31 -0.00016 0.00048 0.00090
O32 0.02287 0.02977 -0.00094
O33 -0.00137 -0.00043 -0.00243
O34 0.00162 -0.00503 0.00093
O35 -0.00160 -0.00155 0.00099
O36 -0.49422 0.12345 -0.01009
Mg1 -0.00389 -0.01165 -0.00673
Mg2 -0.00379 -0.01134 0.00724
Mg3 -0.01944 0.00142 -0.00427
Mg4 -0.00509 0.00821 -0.00425
Mg5 -0.00502 0.00796 0.00531
Mg6 0.01715 0.00190 0.00074
Mg7 0.00272 -0.00035 0.00024
Mg8 0.00862 -0.00420 0.00688
Mg9 0.01115 0.00086 -0.00223
Ga1 -0.00417 -0.00050 -0.00082
Ga2 -0.00605 0.00055 -0.00288
Ga3 -0.00073 -0.00249 -0.00154
Ga4 0.00920 -0.00728 -0.00960
Ga5 0.00134 0.00062 -0.00002
Ga6 0.00418 0.00416 0.00332

O36 moved by -0.01500 0.00000 0.00000
B1 0.00010 0.00151 0.00135
B2 0.00742 -0.00020 -0.00086
B3 0.00813 -0.00359 -0.00124
B4 0.00745 -0.02155 -0.00014
B5 0.00027 -0.00012 0.00040
B6 -0.01443 -0.00165 0.00180
B7 0.00076 0.00223 -0.00016
B8 0.01478 0.00830 0.00010
B9 -0.00075 -0.00093 -0.00051
B10 -0.00024 0.00278 -0.00075
B11 -0.00448 -0.00574 0.00596
B12 -0.24117 0.06886 -0.00313
O1 -0.00162 0.00101 0.00345
O2 -0.00305 0.00135 -0.00646
O3 0.00063 -0.00149 -0.00113
O4 -0.00259 -0.01317 0.00142
O5 -0.00363 -0.00196 0.00050
O6 -0.00505 -0.00015 -0.00110
O7 0.00113 0.00118 -0.00265
O8 -0.10533 -0.01295 -0.00744
O9 -0.00509 0.00054 -0.00260
O10 -0.00197 -0.00273 0.00159
O11 -0.00078 -0.00019 -0.00062
O12 -0.00819 0.00439 0.00168
O13 0.00040 0.00990 -0.01440
O14 -0.00731 0.00522 0.00760
O15 0.00120 -0.00108 -0.00064
O16 -0.02537 0.06364 -0.00149
O17 0.00241 0.00054 -0.00090
O18 0.00069 0.00097 -0.00063
O19 -0.00044 0.00144 0.00133
O20 -0.00479 0.01421 0.00167
O21 0.00419 -0.00410 0.00717
O22 0.00237 -0.00318 -0.01216
O23 -0.00258 -0.00025 -0.00100
O24 -0.00854 0.00229 0.00134
O25 0.00027 -0.00055 -0.00158
O26 -0.00097 -0.00122 0.00023
O27 0.00154 -0.00149 -0.00019
O28 -0.05220 0.01663 0.00450
O29 0.00486 -0.00602 -0.00372
O30 0.00750 0.00216 -0.00040
O31 0.00090 0.00267 -0.00162
O32 -0.02445 -0.03303 0.00258
O33 -0.00103 0.00133 0.00091
O34 -0.00079 0.00272 -0.00151
O35 -0.00047 -0.00054 0.00023
O36 0.47029 -0.10751 0.01289
Mg1 0.00382 0.01124 0.00770
Mg2 0.00344 0.01055 -0.00888
Mg3 0.01889 -0.00170 0.00243
Mg4 0.00571 -0.00816 0.00543
Mg5 0.00555 -0.00821 -0.00660
Mg6 -0.01738 -0.00166 -0.00177
Mg7 -0.00274 0.00101 0.00096
Mg8 -0.00990 0.00431 -0.00379
Mg9 -0.01084 -0.00131 0.00096
Ga1 0.00330 0.00051 0.00278
Ga2 0.00517 -0.00224 0.00381
Ga3 -0.00111 -0.00026 0.00271
Ga4 -0.01129 0.00706 0.00472
Ga5 -0.00098 -0.00121 0.00234
Ga6 -0.00170 -0.00046 -0.00246

O36 moved by 0.00750 0.01299 0.00000
B1 -0.00058 0.00033 -0.00129
B2 -0.00284 0.00200 0.00105
B3 0.00032 -0.00161 0.00034
B4 0.00183 0.00824 -0.00020
B5 -0.00056 -0.00085 0.00028
B6 0.00664 -0.00335 0.00362
B7 -0.00214 -0.00285 0.00070
B8 -0.01251 -0.01590 -0.00059
B9 0.00097 0.00031 0.00053
B10 -0.00108 -0.00760 0.00033
B11 0.00396 0.01292 -0.00184
B12 0.05489 0.07438 0.00654
O1 0.00123 -0.00043 -0.00131
O2 -0.00131 -0.00305 0.00038
O3 0.00139 -0.00021 0.00100
O4 0.00566 0.02313 0.00044
O5 0.00213 -0.00128 -0.00164
O6 0.00226 0.00156 0.00051
O7 0.00198 0.00182 0.00072
O8 0.06693 -0.01380 0.00544
O9 0.00111 0.00068 0.00163
O10 0.00264 -0.00053 -0.00235
O11 -0.00162 -0.00067 -0.00010
O12 0.00399 0.00083 0.00054
O13 -0.00101 -0.00236 0.00068
O14 -0.00366 -0.00090 -0.00011
O15 0.00065 -0.00031 -0.00112
O16 -0.04364 0.02069 -0.00273
O17 -0.00059 0.00064 -0.00094
O18 0.00135 0.00393 0.00053
O19 0.00009 0.00133 -0.00007
O20 -0.00660 0.00210 0.00063
O21 -0.00089 0.00156 -0.01115
O22 0.00464 -0.00418 0.01336
O23 -0.00142 0.00007 -0.00008
O24 0.00457 0.00181 0.00064
O25 0.00251 0.00355 -0.00040
O26 -0.00015 0.00223 -0.00106
O27 0.00067 -0.00137 0.00036
O28 0.01310 -0.00793 -0.00070
O29 -0.00398 0.00540 0.01258
O30 -0.00423 0.00063 -0.00920
O31 0.00018 0.00163 -0.00052
O32 0.03616 0.03597 0.00007
O33 -0.00272 0.00319 -0.00041
O34 -0.00008 0.00053 -0.00060
O35 -0.00155 -0.00156 0.00096
O36 -0.13753 -0.18635 -0.03710
Mg1 -0.00477 -0.00684 -0.00384
Mg2 -0.00498 -0.00686 0.00440
Mg3 -0.00763 0.00384 -0.00264
Mg4 0.00235 -0.00183 0.00323
Mg5 0.00252 -0.00185 -0.00244
Mg6 0.00716 0.03818 0.01650
Mg7 0.00137 -0.00052 -0.00161
Mg8 0.00576 0.01246 0.00096
Mg9 0.00194 -0.01063 0.00433
Ga1 -0.00193 0.00059 -0.00022
Ga2 -0.00087 -0.00241 -0.00037
Ga3 -0.00230 -0.00263 -0.00078
Ga4 0.00587 0.01843 0.00124
Ga5 0.00037 -0.00190 0.00255
Ga6 0.00395 0.00758 0.00033

O36 moved by -0.00750 -0.01299 0.00000
B1 0.00068 -0.00011 0.00116
B2 0.00285 -0.00202 -0.00053
B3 -0.00001 0.00156 -0.00025
B4 -0.00216 -0.00832 -0.00049
B5 0.00021 0.00105 0.00011
B6 -0.00670 0.00284 -0.00258
B7 0.00247 0.00268 -0.00058
B8 0.01263 0.01586 0.00004
B9 -0.00092 -0.00048 -0.00005
B10 0.00079 0.00754 0.00076
B11 -0.00380 -0.01326 0.00216
B12 -0.05647 -0.07298 -0.00732
O1 0.00100 0.00256 0.00005
O2 -0.00154 0.00340 -0.00122
O3 0.00074 -0.00063 -0.00019
O4 -0.00705 -0.02078 0.00129
O5 -0.00116 -0.00087 0.00025
O6 -0.00107 0.00076 -0.00126
O7 0.00066 0.00221 -0.00294
O8 -0.06721 0.01061 -0.00368
O9 -0.00378 0.00171 -0.00182
O10 -0.00121 -0.00192 0.00130
O11 -0.00107 0.00044 -0.00023
O12 -0.00112 -0.00060 0.00131
O13 0.00427 0.00313 -0.00062
O14 0.00089 0.00043 -0.00108
O15 0.00140 -0.00160 0.00046
O16 0.04172 -0.01816 0.00472
O17 0.00107 -0.00242 -0.00031
O18 -0.00029 -0.00138 -0.00150
O19 -0.00051 0.00097 0.00086
O20 0.00566 -0.00492 0.00108
O21 -0.00077 -0.00143 0.00948
O22 -0.00300 0.00200 -0.01462
O23 -0.00238 -0.00085 -0.00096
O24 -0.00184 -0.00121 0.00110
O25 -0.00152 -0.00178 -0.00159
O26 -0.00241 -0.00177 0.00042
O27 0.00203 -0.00160 -0.00149
O28 -0.01496 0.01083 0.00245
O29 0.00253 -0.00911 -0.01210
O30 0.00588 0.00185 0.00822
O31 0.00055 0.00153 -0.00019
O32 -0.03867 -0.03989 0.00153
O33 0.00035 -0.00230 -0.00105
O34 0.00090 -0.00281 -0.00004
O35 -0.00053 -0.00053 0.00027
O36 0.14459 0.18349 0.03705
Mg1 0.00457 0.00664 0.00495
Mg2 0.00452 0.00631 -0.00618
Mg3 0.00730 -0.00427 0.00093
Mg4 -0.00159 0.00177 -0.00194
Mg5 -0.00184 0.00147 0.00103
Mg6 -0.00789 -0.03484 -0.01546
Mg7 -0.00139 0.00117 0.00278
Mg8 -0.00648 -0.01196 0.00158
Mg9 -0.00188 0.01033 -0.00557
Ga1 0.00108 -0.00059 0.00223
Ga2 0.00006 0.00071 0.00128
Ga3 0.00046 -0.00014 0.00195
Ga4 -0.00708 -0.01783 -0.00521
Ga5 -0.00003 0.00135 -0.00023
Ga6 -0.00155 -0.00386 0.00050

O36 moved by 0.00558 0.00322 0.01354
B1 -0.00159 -0.00164 -0.00353
B2 -0.00293 0.00109 0.00085
B3 0.00471 -0.00170 0.00036
B4 -0.00077 0.00879 0.00182
B5 -0.00054 0.00083 -0.00161
B6 0.00603 0.00832 -0.00054
B7 -0.00119 -0.00181 0.00003
B8 -0.00881 -0.00746 -0.00102
B9 0.00217 0.00090 -0.00126
B10 -0.00165 -0.01446 0.00249
B11 -0.00745 0.01255 -0.00489
B12 0.07484 0.00747 0.08031
O1 0.00051 0.00100 -0.00221
O2 0.00392 -0.00336 0.00080
O3 0.00218 0.00129 0.00404
O4 0.00203 0.01219 -0.00269
O5 0.00263 -0.00060 -0.00167
O6 0.00103 0.00103 0.00000
O7 0.00242 0.00278 0.00334
O8 0.04842 -0.00190 -0.01799
O9 0.00162 0.00167 0.00130
O10 0.00101 -0.00112 -0.00086
O11 -0.00072 -0.00067 0.00345
O12 0.00485 -0.00113 -0.00062
O13 0.00840 -0.01099 0.01552
O14 -0.00926 0.00321 0.00290
O15 0.00228 -0.00140 0.00364
O16 -0.00428 -0.01106 -0.02235
O17 -0.00104 -0.00562 -0.00056
O18 0.00101 0.00405 0.00026
O19 -0.00110 0.00111 0.00282
O20 -0.00176 -0.00458 -0.00319
O21 -0.00699 -0.00424 0.00607
O22 0.01295 0.00148 0.02301
O23 -0.00115 -0.00080 0.00170
O24 0.00561 0.00002 -0.00055
O25 0.00335 0.00431 -0.00058
O26 -0.00161 0.00074 -0.00063
O27 0.00010 -0.00062 0.00245
O28 0.01566 -0.00600 -0.00893
O29 -0.00465 0.01797 0.01982
O30 0.00043 -0.01072 0.01229
O31 -0.00137 0.00017 0.00360
O32 0.01606 0.01826 -0.00847
O33 -0.00336 0.00380 -0.00109
O34 -0.00024 -0.00134 -0.00004
O35 -0.00195 -0.00202 0.00397
O36 -0.16075 -0.05056 -0.14366
Mg1 -0.00633 -0.00705 0.00059
Mg2 0.00057 -0.00444 0.00649
Mg3 -0.00791 0.00127 -0.00051
Mg4 -0.00074 0.00145 0.00226
Mg5 -0.00048 0.00220 0.00409
Mg6 0.00582 0.02345 0.02650
Mg7 0.00216 -0.00275 -0.00617
Mg8 0.01056 0.00503 0.01144
Mg9 0.00365 0.00228 0.00460
Ga1 -0.00288 -0.00020 -0.00517
Ga2 -0.00653 -0.00014 -0.00736
Ga3 -0.00186 -0.00118 -0.00564
Ga4 -0.00493 0.00316 0.01667
Ga5 0.00203 0.00490 -0.00743
Ga6 0.00780 0.00274 -0.00825

O36 moved by -0.00558 -0.00322 -0.01354
B1 0.00169 0.00185 0.00341
B2 0.00291 -0.00110 -0.00035
B3 -0.00440 0.00167 -0.00025
B4 0.00042 -0.00880 -0.00253
B5 0.00018 -0.00061 0.00199
B6 -0.00619 -0.00892 0.00152
B7 0.00153 0.00163 0.00014
B8 0.00877 0.00748 0.00046
B9 -0.00212 -0.00109 0.00173
B10 0.00143 0.01459 -0.00146
B11 0.00754 -0.01276 0.00518
B12 -0.07549 -0.00700 -0.08236
O1 0.00175 0.00113 0.00097
O2 -0.00673 0.00367 -0.00169
O3 -0.00006 -0.00213 -0.00323
O4 -0.00352 -0.01005 0.00435
O5 -0.00168 -0.00156 0.00031
O6 0.00017 0.00128 -0.00079
O7 0.00023 0.00123 -0.00556
O8 -0.04961 -0.00079 0.01919
O9 -0.00426 0.00073 -0.00142
O10 0.00043 -0.00133 -0.00025
O11 -0.00196 0.00045 -0.00381
O12 -0.00199 0.00134 0.00247
O13 -0.00531 0.01205 -0.01580
O14 0.00645 -0.00367 -0.00412
O15 -0.00022 -0.00051 -0.00428
O16 0.00160 0.01374 0.02426
O17 0.00154 0.00388 -0.00065
O18 0.00003 -0.00148 -0.00128
O19 0.00069 0.00118 -0.00203
O20 0.00087 0.00173 0.00491
O21 0.00541 0.00451 -0.00772
O22 -0.01098 -0.00342 -0.02372
O23 -0.00265 0.00001 -0.00275
O24 -0.00280 0.00057 0.00229
O25 -0.00242 -0.00259 -0.00135
O26 -0.00098 -0.00028 -0.00007
O27 0.00260 -0.00236 -0.00361
O28 -0.01735 0.00887 0.01078
O29 0.00324 -0.02215 -0.01978
O30 0.00114 0.01294 -0.01309
O31 0.00210 0.00300 -0.00432
O32 -0.01755 -0.02122 0.01030
O33 0.00101 -0.00295 -0.00036
O34 0.00107 -0.00097 -0.00062
O35 -0.00012 -0.00006 -0.00272
O36 0.16917 0.04935 0.14907
Mg1 0.00613 0.00681 0.00064
Mg2 -0.00097 0.00386 -0.00839
Mg3 0.00752 -0.00168 -0.00113
Mg4 0.00145 -0.00150 -0.00091
Mg5 0.00110 -0.00257 -0.00559
Mg6 -0.00641 -0.02089 -0.02651
Mg7 -0.00213 0.00337 0.00734
Mg8 -0.01096 -0.00452 -0.00932
Mg9 -0.00349 -0.00269 -0.00574
Ga1 0.00201 0.00022 0.00724
Ga2 0.00581 -0.00156 0.00831
Ga3 0.00003 -0.00159 0.00677
Ga4 0.00143 -0.00389 -0.02294
Ga5 -0.00168 -0.00539 0.00976
Ga6 -0.00548 0.00095 0.00915

Mg1 moved by 0.01500 0.00000 0.00000
B1 -0.00631 0.00028 -0.00004
B2 -0.00052 -0.00232 0.00021
B3 0.03554 0.00318 0.00825
B4 0.02853 -0.00529 -0.00731
B5 0.00064 0.00101 0.00012
B6 0.00211 0.00102 0.00182
B7 -0.00765 -0.01866 -0.00629
B8 0.00186 -0.02219 0.00157
B9 0.00451 -0.00143 0.00016
B10 -0.00233 0.00169 -0.00049
B11 -0.00307 0.03145 -0.00347
B12 0.00065 0.01008 0.00555
O1 0.00117 0.00138 -0.00165
O2 0.00934 -0.00390 0.00009
O3 0.00317 0.00020 0.00346
O4 0.01398 0.00915 -0.00036
O5 0.00072 0.00093 0.00147
O6 0.03576 -0.01119 0.01267
O7 0.00533 0.00226 -0.00171
O8 0.01518 -0.00165 0.00024
O9 -0.00137 0.00239 0.00017
O10 0.00080 0.00775 0.00014
O11 0.00077 -0.00070 -0.00355
O12 0.00997 0.00328 0.00182
O13 0.00016 -0.00001 0.00070
O14 -0.01800 0.00195 -0.00011
O15 0.00111 -0.00226 -0.00101
O16 -0.00192 -0.00442 0.00121
O17 -0.00084 -0.00137 -0.00200
O18 -0.00436 0.01145 0.00406
O19 -0.00143 0.00065 -0.00006
O20 -0.01345 -0.00492 0.00021
O21 -0.00120 -0.00087 -0.00279
O22 0.04221 0.00745 -0.01648
O23 -0.00181 0.00003 0.00074
O24 -0.00354 0.00630 0.00095
O25 0.00282 0.00097 -0.00145
O26 0.01579 -0.00059 -0.00024
O27 -0.00242 0.00001 -0.00385
O28 -0.00872 0.01031 0.00498
O29 -0.00008 -0.00267 -0.00092
O30 -0.00302 -0.00954 0.00018
O31 -0.00072 0.00212 0.00050
O32 0.00383 0.00519 0.00085
O33 -0.00102 -0.00055 0.00134
O34 -0.00735 -0.01162 -0.00533
O35 -0.00374 -0.00199 0.00247
O36 -0.00236 -0.00337 -0.00394
Mg1 -0.20278 -0.00409 0.00160
Mg2 -0.01330 -0.00014 -0.00086
Mg3 0.00083 -0.02975 -0.00908
Mg4 0.00785 0.00292 0.00078
Mg5 0.00328 0.00180 -0.00056
Mg6 0.05300 0.00051 0.01197
Mg7 0.00959 -0.00069 -0.00781
Mg8 0.00722 -0.00230 0.00093
Mg9 0.00088 0.02916 -0.00474
Ga1 -0.00550 -0.01397 0.00973
Ga2 0.00039 -0.00205 -0.00208
Ga3 -0.00226 -0.00166 0.00087
Ga4 0.00461 -0.00278 -0.00111
Ga5 -0.00458 0.00904 0.00408
Ga6 0.00200 0.00298 0.00337

Mg1 moved by -0.01500 0.00000 0.00000
B1 0.00640 -0.00008 -0.00016
B2 0.00047 0.00229 0.00030
B3 -0.03490 -0.00344 -0.00788
B4 -0.02878 0.00542 0.00639
B5 -0.00099 -0.00078 0.00028
B6 -0.00214 -0.00155 -0.00081
B7 0.00838 0.01860 0.00647
B8 -0.00191 0.02212 -0.00220
B9 -0.00445 0.00123 0.00032
B10 0.00208 -0.00173 0.00158
B11 0.00317 -0.03179 0.00377
B12 -0.00015 -0.00938 -0.00626
O1 0.00110 0.00076 0.00035
O2 -0.01217 0.00422 -0.00086
O3 -0.00106 -0.00104 -0.00265
O4 -0.01607 -0.00634 0.00126
O5 0.00026 -0.00308 -0.00286
O6 -0.03173 0.01190 -0.01144
O7 -0.00269 0.00176 -0.00051
O8 -0.01645 -0.00100 0.00162
O9 -0.00129 0.00000 -0.00035
O10 0.00058 -0.01019 -0.00123
O11 -0.00344 0.00047 0.00321
O12 -0.00569 -0.00271 -0.00121
O13 0.00309 0.00075 -0.00060
O14 0.01528 -0.00237 -0.00115
O15 0.00095 0.00033 0.00035
O16 -0.00028 0.00654 0.00073
O17 0.00132 -0.00041 0.00076
O18 0.00544 -0.00915 -0.00516
O19 0.00102 0.00164 0.00082
O20 0.01258 0.00204 0.00157
O21 -0.00052 0.00105 0.00118
O22 -0.04316 -0.01177 0.01707
O23 -0.00199 -0.00083 -0.00179
O24 0.00639 -0.00571 0.00083
O25 -0.00186 0.00080 -0.00052
O26 -0.01840 0.00076 -0.00059
O27 0.00512 -0.00298 0.00272
O28 0.00712 -0.00749 -0.00321
O29 -0.00147 -0.00103 0.00152
O30 0.00462 0.01192 -0.00117
O31 0.00144 0.00105 -0.00118
O32 -0.00528 -0.00795 0.00069
O33 -0.00136 0.00144 -0.00282
O34 0.00806 0.00920 0.00460
O35 0.00166 -0.00009 -0.00123
O36 0.00536 0.00297 0.00518
Mg1 0.20268 0.00732 -0.00198
Mg2 0.01285 -0.00051 -0.00073
Mg3 -0.00145 0.02915 0.00733
Mg4 -0.00720 -0.00284 0.00040
Mg5 -0.00270 -0.00211 -0.00080
Mg6 -0.05452 -0.00007 -0.01322
Mg7 -0.00961 0.00128 0.00910
Mg8 -0.00732 0.00281 0.00099
Mg9 -0.00084 -0.02930 0.00345
Ga1 0.00461 0.01397 -0.00770
Ga2 -0.00119 0.00036 0.00300
Ga3 0.00042 -0.00111 0.00028
Ga4 -0.00461 0.00342 -0.00162
Ga5 0.00479 -0.00952 -0.00176
Ga6 0.00040 0.00074 -0.00249

Mg1 moved by 0.00750 0.01299 0.00000
B1 -0.00327 -0.00610 -0.00016
B2 -0.00276 -0.00110 0.00149
B3 0.01169 -0.01489 0.00625
B4 0.01985 -0.00950 -0.00209
B5 -0.00018 0.00121 0.00018
B6 0.00176 -0.00190 0.00068
B7 -0.02667 0.01153 0.00199
B8 -0.00797 0.00539 -0.00562
B9 0.00295 0.00349 0.00012
B10 -0.00021 0.00242 -0.00066
B11 0.01506 0.03671 -0.00930
B12 0.01931 0.02293 0.00704
O1 0.00217 0.00068 -0.00299
O2 0.00486 -0.01229 0.00460
O3 0.00221 0.00237 0.00007
O4 0.00697 0.01484 0.00058
O5 0.00174 0.00109 -0.00044
O6 0.01014 0.01547 -0.00033
O7 0.00303 0.00401 0.00238
O8 0.00019 0.00502 -0.00272
O9 -0.00028 0.00136 0.00093
O10 0.00761 -0.00887 -0.00082
O11 -0.00125 0.00276 -0.00400
O12 0.00182 0.01681 0.00198
O13 0.00051 0.00102 -0.00049
O14 -0.00779 0.00414 -0.00060
O15 0.00052 -0.00243 0.00002
O16 -0.00464 -0.01198 0.00163
O17 0.00000 -0.00065 0.00022
O18 0.00865 0.00720 0.00041
O19 -0.00074 0.00131 -0.00065
O20 -0.00817 -0.00283 0.00062
O21 -0.00252 0.00131 -0.00318
O22 0.03508 0.02158 -0.01770
O23 -0.00077 -0.00118 0.00043
O24 0.00579 -0.00331 0.00053
O25 0.00107 0.00013 0.00082
O26 0.00920 0.03236 0.01040
O27 0.00065 -0.00224 -0.00129
O28 -0.00418 0.00868 0.00082
O29 -0.00108 -0.00326 -0.00053
O30 -0.01048 -0.01435 0.00067
O31 0.00013 -0.00204 -0.00301
O32 0.00010 -0.00622 0.00504
O33 -0.00122 -0.00069 0.00046
O34 -0.00944 -0.00131 -0.00531
O35 -0.00362 -0.00304 0.00294
O36 -0.01030 -0.00283 -0.00397
Mg1 -0.10466 -0.17172 0.00754
Mg2 -0.00689 -0.01155 -0.00083
Mg3 -0.02506 0.01474 0.00337
Mg4 0.00143 0.00784 0.00051
Mg5 0.00008 0.00345 -0.00058
Mg6 0.02705 -0.01417 0.00805
Mg7 0.00569 -0.00623 -0.00510
Mg8 0.00603 0.00520 0.00101
Mg9 0.02620 0.04511 -0.01320
Ga1 -0.01079 0.00039 -0.00266
Ga2 -0.00121 -0.00190 0.00071
Ga3 -0.00124 -0.00013 -0.00196
Ga4 0.00515 0.00271 -0.00111
Ga5 0.00978 0.01164 0.01337
Ga6 0.00291 0.00176 0.00345

Mg1 moved by -0.00750 -0.01299 0.00000
B1 0.00337 0.00632 -0.00003
B2 0.00272 0.00108 -0.00098
B3 -0.01149 0.01450 -0.00612
B4 -0.02025 0.00956 0.00135
B5 -0.00015 -0.00102 0.00022
B6 -0.00180 0.00137 0.00034
B7 0.02697 -0.01169 -0.00180
B8 0.00783 -0.00560 0.00503
B9 -0.00291 -0.00366 0.00036
B10 -0.00005 -0.00247 0.00175
B11 -0.01533 -0.03725 0.00983
B12 -0.01901 -0.02240 -0.00797
O1 0.00008 0.00145 0.00170
O2 -0.00771 0.01278 -0.00549
O3 -0.00008 -0.00321 0.00075
O4 -0.00835 -0.01262 0.00118
O5 -0.00076 -0.00324 -0.00095
O6 -0.00922 -0.01299 -0.00060
O7 -0.00041 -0.00001 -0.00460
O8 -0.00174 -0.00903 0.00340
O9 -0.00239 0.00102 -0.00111
O10 -0.00619 0.00641 -0.00028
O11 -0.00143 -0.00297 0.00366
O12 0.00187 -0.01634 -0.00091
O13 0.00275 -0.00028 0.00058
O14 0.00509 -0.00458 -0.00062
O15 0.00153 0.00052 -0.00070
O16 0.00244 0.01415 0.00035
O17 0.00047 -0.00112 -0.00146
O18 -0.00761 -0.00461 -0.00136
O19 0.00032 0.00100 0.00143
O20 0.00729 -0.00003 0.00113
O21 0.00082 -0.00114 0.00158
O22 -0.03689 -0.02582 0.01865
O23 -0.00304 0.00040 -0.00148
O24 -0.00296 0.00395 0.00122
O25 -0.00010 0.00164 -0.00279
O26 -0.01211 -0.02910 -0.00940
O27 0.00207 -0.00074 0.00018
O28 0.00264 -0.00590 0.00088
O29 -0.00047 -0.00044 0.00114
O30 0.01210 0.01671 -0.00169
O31 0.00060 0.00520 0.00231
O32 -0.00146 0.00345 -0.00343
O33 -0.00116 0.00158 -0.00195
O34 0.01008 -0.00093 0.00457
O35 0.00156 0.00095 -0.00170
O36 0.01338 0.00238 0.00522
Mg1 0.10790 0.17059 -0.00811
Mg2 0.00645 0.01096 -0.00076
Mg3 0.02487 -0.01504 -0.00515
Mg4 -0.00069 -0.00789 0.00067
Mg5 0.00052 -0.00379 -0.00078
Mg6 -0.02741 0.01489 -0.00892
Mg7 -0.00568 0.00689 0.00626
Mg8 -0.00619 -0.00459 0.00092
Mg9 -0.02537 -0.04441 0.01159
Ga1 0.01003 -0.00027 0.00468
Ga2 0.00040 0.00021 0.00021
Ga3 -0.00061 -0.00264 0.00312
Ga4 -0.00519 -0.00201 -0.00162
Ga5 -0.00948 -0.01210 -0.01092
Ga6 -0.00051 0.00196 -0.00260

Mg1 moved by 0.00558 0.00322 0.01354
B1 -0.00249 -0.00102 0.01137
B2 -0.00213 0.00062 0.00345
B3 0.02677 0.00301 0.00063
B4 -0.00692 0.00408 -0.00247
B5 -0.00007 0.00014 0.00218
B6 0.00302 0.00004 0.00373
B7 -0.02107 0.00750 -0.00377
B8 0.00136 -0.02471 -0.00133
B9 0.00246 0.00077 0.00182
B10 -0.00138 -0.00078 0.00280
B11 0.00067 0.00097 -0.00466
B12 0.02163 0.02084 0.00225
O1 0.00107 0.00050 -0.00519
O2 0.00128 0.00198 0.00584
O3 0.00386 -0.00229 -0.00516
O4 0.00649 0.01144 0.01550
O5 0.00300 -0.00103 -0.00549
O6 0.02582 -0.00764 0.02561
O7 0.00389 0.00533 -0.00633
O8 -0.00243 -0.00280 0.01335
O9 -0.00065 0.00068 -0.00306
O10 0.00430 -0.00340 0.00175
O11 -0.00381 0.00002 -0.00771
O12 0.00708 0.00103 0.01637
O13 -0.00009 0.00047 -0.00328
O14 -0.01144 0.00107 0.00255
O15 0.00037 -0.00202 -0.00297
O16 -0.00494 -0.01027 0.00456
O17 -0.00044 -0.00040 -0.00449
O18 0.00746 0.00361 0.00686
O19 -0.00037 0.00127 -0.00252
O20 0.00166 -0.00162 0.00378
O21 -0.00332 -0.00113 -0.00726
O22 0.00310 -0.00157 0.01620
O23 -0.00168 0.00030 -0.00250
O24 -0.00321 0.00655 0.00407
O25 0.00109 0.00299 -0.00601
O26 0.00658 0.02240 0.02399
O27 -0.00131 -0.00141 -0.00476
O28 0.00064 -0.00002 0.00420
O29 -0.00016 -0.00165 -0.00352
O30 -0.00153 -0.00214 0.00183
O31 0.00073 -0.00055 -0.00400
O32 0.00329 0.00549 0.00444
O33 -0.00053 -0.00011 -0.00361
O34 -0.00849 -0.00761 0.00241
O35 -0.00229 -0.00122 -0.00125
O36 -0.00885 -0.00246 0.00118
Mg1 -0.07543 -0.03692 -0.11964
Mg2 -0.00528 -0.00311 0.03247
Mg3 -0.01366 0.00508 -0.01866
Mg4 0.00245 0.00261 -0.00919
Mg5 0.00105 0.00123 0.00334
Mg6 0.03109 -0.00094 -0.01258
Mg7 -0.00307 -0.00093 0.00274
Mg8 0.00301 0.00083 -0.00852
Mg9 0.00270 0.00707 -0.02155
Ga1 -0.00073 -0.01261 0.01092
Ga2 -0.00199 0.00055 0.00942
Ga3 -0.00246 -0.00333 0.00947
Ga4 0.00228 0.00014 0.00548
Ga5 0.00763 0.01247 0.01354
Ga6 0.00435 0.00256 0.01139

Mg1 moved by -0.00558 -0.00322 -0.01354
B1 0.00253 0.00119 -0.01132
B2 0.00210 -0.00065 -0.00294
B3 -0.02629 -0.00328 -0.00056
B4 0.00642 -0.00402 0.00180
B5 -0.00027 0.00008 -0.00181
B6 -0.00309 -0.00054 -0.00271
B7 0.02145 -0.00771 0.00387
B8 -0.00144 0.02471 0.00073
B9 -0.00240 -0.00094 -0.00135
B10 0.00115 0.00073 -0.00169
B11 -0.00048 -0.00112 0.00486
B12 -0.02135 -0.02038 -0.00306
O1 0.00119 0.00164 0.00391
O2 -0.00407 -0.00171 -0.00662
O3 -0.00169 0.00143 0.00594
O4 -0.00904 -0.00824 -0.01524
O5 -0.00204 -0.00112 0.00410
O6 -0.02250 0.00878 -0.02523
O7 -0.00124 -0.00125 0.00411
O8 0.00080 -0.00168 -0.01335
O9 -0.00202 0.00169 0.00286
O10 -0.00287 0.00096 -0.00285
O11 0.00108 -0.00025 0.00731
O12 -0.00408 -0.00082 -0.01470
O13 0.00336 0.00027 0.00334
O14 0.00868 -0.00151 -0.00378
O15 0.00168 0.00010 0.00233
O16 0.00278 0.01251 -0.00262
O17 0.00092 -0.00139 0.00325
O18 -0.00644 -0.00103 -0.00783
O19 -0.00007 0.00102 0.00332
O20 -0.00253 -0.00123 -0.00205
O21 0.00164 0.00130 0.00568
O22 -0.00109 -0.00033 -0.01785
O23 -0.00212 -0.00109 0.00149
O24 0.00609 -0.00599 -0.00232
O25 -0.00014 -0.00123 0.00405
O26 -0.00941 -0.01992 -0.02376
O27 0.00400 -0.00155 0.00366
O28 -0.00218 0.00277 -0.00251
O29 -0.00139 -0.00204 0.00410
O30 0.00309 0.00449 -0.00279
O31 -0.00001 0.00369 0.00332
O32 -0.00475 -0.00829 -0.00290
O33 -0.00186 0.00100 0.00211
O34 0.00920 0.00527 -0.00299
O35 0.00022 -0.00087 0.00251
O36 0.01197 0.00204 0.00001
Mg1 0.07469 0.03637 0.12280
Mg2 0.00498 0.00256 -0.03488
Mg3 0.01314 -0.00524 0.01712
Mg4 -0.00176 -0.00260 0.01044
Mg5 -0.00047 -0.00157 -0.00468
Mg6 -0.03162 0.00150 0.01199
Mg7 0.00306 0.00154 -0.00166
Mg8 -0.00313 -0.00025 0.01047
Mg9 -0.00263 -0.00764 0.02031
Ga1 -0.00009 0.01254 -0.00900
Ga2 0.00117 -0.00219 -0.00850
Ga3 0.00059 0.00055 -0.00832
Ga4 -0.00232 0.00053 -0.00814
Ga5 -0.00726 -0.01275 -0.01123
Ga6 -0.00190 0.00113 -0.01052

Mg2 moved by 0.01500 0.00000 0.00000
B1 0.00454 0.00110 -0.00009
B2 -0.00272 -0.03032 -0.00212
B3 0.00216 -0.00061 0.00318
B4 0.03195 -0.00450 0.00775
B5 -0.00681 -0.00061 0.00041
B6 0.03735 -0.00384 0.00854
B7 -0.00076 -0.00212 -0.00271
B8 0.00154 -0.02446 -0.00179
B9 0.00182 -0.00085 0.00024
B10 -0.00636 0.01733 -0.00536
B11 -0.00021 0.00121 -0.00006
B12 -0.00009 0.01252 -0.00709
O1 0.01050 0.00612 -0.00106
O2 -0.00062 -0.00013 0.00071
O3 -0.00278 0.00125 0.00332
O4 0.01323 0.00639 0.00052
O5 0.03363 -0.01175 -0.01705
O6 0.00114 0.00314 -0.00366
O7 0.00068 0.00151 -0.00029
O8 0.01416 -0.00138 0.00287
O9 -0.00563 0.00969 0.00002
O10 0.00060 0.00032 0.00007
O11 -0.00522 -0.00163 -0.00413
O12 0.01117 0.00205 -0.00084
O13 -0.01427 -0.00242 -0.00009
O14 -0.00326 0.00000 -0.00134
O15 0.00330 -0.00043 -0.00313
O16 -0.00170 -0.00409 0.00070
O17 -0.00726 0.00852 -0.00457
O18 -0.00062 0.00206 0.00235
O19 0.00415 0.00120 -0.00081
O20 -0.01304 -0.00504 0.00074
O21 0.03254 0.01016 0.01379
O22 0.00096 -0.00238 0.00122
O23 0.00068 -0.00131 0.00311
O24 -0.00375 0.00635 0.00131
O25 0.01642 0.00202 -0.00041
O26 0.00145 0.00033 0.00102
O27 0.00076 -0.00192 0.00004
O28 -0.00889 0.00987 -0.00074
O29 -0.00103 -0.00896 0.00029
O30 0.00070 0.00033 -0.00032
O31 -0.00153 0.00193 -0.00025
O32 0.00373 0.00507 -0.00069
O33 -0.00396 -0.00687 0.00377
O34 -0.00043 -0.00279 -0.00420
O35 -0.00165 0.00018 -0.00014
O36 -0.00211 -0.00360 0.00373
Mg1 -0.01317 -0.00030 0.00021
Mg2 -0.15441 0.00153 -0.00008
Mg3 -0.00307 -0.00678 0.00249
Mg4 0.00315 0.00193 0.00066
Mg5 0.00753 -0.00001 -0.00067
Mg6 0.00971 0.00118 -0.00802
Mg7 0.00010 0.00013 -0.00090
Mg8 0.00264 -0.00138 0.00094
Mg9 -0.00275 0.00815 0.00390
Ga1 -0.00084 -0.00029 0.00023
Ga2 0.01698 0.00142 -0.01377
Ga3 -0.00639 -0.01187 0.00521
Ga4 0.01022 -0.00020 -0.00136
Ga5 0.00009 0.00009 0.00387
Ga6 -0.00426 0.01773 0.01052

Mg2 moved by -0.01500 0.00000 0.00000
B1 -0.00443 -0.00090 -0.00005
B2 0.00266 0.03029 0.00256
B3 -0.00188 0.00060 -0.00309
B4 -0.03210 0.00462 -0.00812
B5 0.00647 0.00082 0.00004
B6 -0.03773 0.00307 -0.00786
B7 0.00108 0.00194 0.00285
B8 -0.00156 0.02444 0.00127
B9 -0.00177 0.00070 0.00022
B10 0.00573 -0.01729 0.00641
B11 0.00037 -0.00156 0.00030
B12 0.00063 -0.01184 0.00644
O1 -0.00822 -0.00401 -0.00026
O2 -0.00220 0.00047 -0.00150
O3 0.00492 -0.00209 -0.00252
O4 -0.01530 -0.00360 0.00199
O5 -0.03074 0.00795 0.01380
O6 0.00008 -0.00082 0.00290
O7 0.00196 0.00253 -0.00194
O8 -0.01541 -0.00128 -0.00114
O9 0.00296 -0.00732 -0.00017
O10 0.00086 -0.00277 -0.00115
O11 0.00252 0.00141 0.00378
O12 -0.00704 -0.00151 0.00385
O13 0.01749 0.00322 0.00022
O14 0.00050 -0.00049 0.00011
O15 -0.00128 -0.00149 0.00250
O16 -0.00050 0.00622 0.00121
O17 0.00783 -0.01037 0.00344
O18 0.00167 0.00050 -0.00333
O19 -0.00457 0.00108 0.00160
O20 0.01216 0.00216 0.00091
O21 -0.03700 -0.01148 -0.01767
O22 0.00064 0.00026 -0.00257
O23 -0.00445 0.00052 -0.00415
O24 0.00661 -0.00576 0.00039
O25 -0.01547 -0.00055 -0.00137
O26 -0.00403 0.00013 -0.00170
O27 0.00194 -0.00106 -0.00116
O28 0.00729 -0.00705 0.00241
O29 -0.00046 0.00529 0.00031
O30 0.00088 0.00210 -0.00063
O31 0.00226 0.00123 -0.00042
O32 -0.00518 -0.00782 0.00229
O33 0.00161 0.00761 -0.00515
O34 0.00125 0.00048 0.00358
O35 -0.00043 -0.00229 0.00139
O36 0.00511 0.00320 -0.00258
Mg1 0.01299 0.00000 0.00072
Mg2 0.15434 0.00059 0.00047
Mg3 0.00255 0.00638 -0.00420
Mg4 -0.00249 -0.00192 0.00059
Mg5 -0.00695 -0.00024 -0.00063
Mg6 -0.01000 -0.00069 0.00730
Mg7 -0.00010 0.00052 0.00207
Mg8 -0.00275 0.00194 0.00100
Mg9 0.00297 -0.00848 -0.00512
Ga1 -0.00005 0.00029 0.00178
Ga2 -0.01775 -0.00320 0.01449
Ga3 0.00473 0.00914 -0.00409
Ga4 -0.01022 0.00078 -0.00137
Ga5 0.00030 -0.00062 -0.00158
Ga6 0.00669 -0.01399 -0.00966

Mg2 moved by 0.00750 0.01299 0.00000
B1 0.00102 0.00442 -0.00005
B2 -0.01795 0.00393 0.00604
B3 0.00131 -0.00140 0.00304
B4 0.02136 -0.01091 0.00076
B5 -0.00330 -0.00680 0.00022
B6 0.02524 -0.01772 0.00275
B7 -0.00080 0.00030 0.00022
B8 -0.01088 0.00571 0.00645
B9 0.00160 0.00083 0.00013
B10 0.02128 0.02999 -0.00783
B11 0.00168 0.00187 -0.00278
B12 0.02042 0.02573 -0.00841
O1 0.00585 -0.00485 -0.00490
O2 -0.00048 -0.00128 0.00328
O3 0.00131 -0.00149 -0.00071
O4 0.00660 0.01397 -0.00095
O5 0.00675 0.01336 -0.00090
O6 0.00196 0.00358 -0.00169
O7 0.00076 -0.00213 0.00276
O8 0.00241 0.00706 0.00314
O9 0.00468 -0.00275 -0.00022
O10 0.00139 -0.00172 -0.00072
O11 -0.00426 -0.00186 -0.00327
O12 0.00357 0.01477 0.00096
O13 -0.00805 0.00089 -0.00013
O14 -0.00255 0.00042 -0.00111
O15 0.00302 0.00249 0.00068
O16 -0.00440 -0.01175 0.00110
O17 0.00037 0.00990 -0.00033
O18 0.00102 0.00143 -0.00135
O19 0.00196 0.00352 -0.00373
O20 -0.00821 -0.00296 0.00052
O21 0.02350 0.02309 0.01423
O22 -0.00060 -0.00011 0.00287
O23 -0.00102 0.00218 0.00246
O24 0.00566 -0.00280 0.00114
O25 0.00837 0.03215 -0.01439
O26 -0.00050 -0.00020 -0.00224
O27 0.00010 -0.00294 -0.00050
O28 -0.00401 0.00834 0.00247
O29 -0.00630 -0.01683 0.00043
O30 -0.00049 -0.00057 0.00032
O31 -0.00092 0.00179 0.00026
O32 0.00052 -0.00625 -0.00242
O33 -0.01292 -0.00106 0.00346
O34 -0.00054 -0.00198 -0.00310
O35 -0.00088 -0.00159 -0.00019
O36 -0.00974 -0.00304 0.00234
Mg1 -0.00646 -0.01154 0.00025
Mg2 -0.07581 -0.12943 -0.00338
Mg3 -0.00886 0.00152 -0.00545
Mg4 0.00001 0.00333 0.00058
Mg5 0.00385 0.00607 -0.00062
Mg6 0.00396 -0.00535 -0.00365
Mg7 -0.00009 0.00004 0.00109
Mg8 0.00268 0.00178 0.00091
Mg9 0.00442 0.00897 0.00739
Ga1 -0.00075 0.00000 -0.00180
Ga2 0.00551 -0.01094 -0.00368
Ga3 -0.01720 0.00186 -0.00868
Ga4 0.00560 0.00897 -0.00136
Ga5 0.00049 -0.00031 0.00320
Ga6 0.00766 0.01826 0.01509

Mg2 moved by -0.00750 -0.01299 0.00000
B1 -0.00093 -0.00420 -0.00009
B2 0.01816 -0.00367 -0.00558
B3 -0.00102 0.00138 -0.00296
B4 -0.02175 0.01092 -0.00140
B5 0.00295 0.00700 0.00023
B6 -0.02529 0.01721 -0.00179
B7 0.00112 -0.00049 -0.00008
B8 0.01070 -0.00594 -0.00698
B9 -0.00152 -0.00101 0.00032
B10 -0.02157 -0.02964 0.00859
B11 -0.00153 -0.00222 0.00304
B12 -0.02016 -0.02528 0.00803
O1 -0.00374 0.00703 0.00372
O2 -0.00234 0.00162 -0.00409
O3 0.00084 0.00064 0.00150
O4 -0.00799 -0.01174 0.00257
O5 -0.00606 -0.01533 -0.00029
O6 -0.00076 -0.00128 0.00094
O7 0.00188 0.00616 -0.00499
O8 -0.00395 -0.01110 -0.00015
O9 -0.00733 0.00506 0.00004
O10 0.00007 -0.00073 -0.00037
O11 0.00156 0.00162 0.00293
O12 0.00004 -0.01433 0.00165
O13 0.01130 -0.00014 0.00025
O14 -0.00021 -0.00091 -0.00010
O15 -0.00097 -0.00439 -0.00132
O16 0.00221 0.01393 0.00076
O17 0.00008 -0.01168 -0.00093
O18 0.00003 0.00113 0.00038
O19 -0.00239 -0.00125 0.00452
O20 0.00731 0.00011 0.00115
O21 -0.02764 -0.02377 -0.01773
O22 0.00222 -0.00202 -0.00424
O23 -0.00276 -0.00293 -0.00350
O24 -0.00282 0.00344 0.00058
O25 -0.00730 -0.02760 0.01036
O26 -0.00207 0.00068 0.00157
O27 0.00260 -0.00003 -0.00060
O28 0.00247 -0.00556 -0.00072
O29 0.00481 0.01312 0.00022
O30 0.00207 0.00299 -0.00129
O31 0.00163 0.00138 -0.00095
O32 -0.00188 0.00347 0.00394
O33 0.01043 0.00192 -0.00483
O34 0.00137 -0.00033 0.00249
O35 -0.00122 -0.00050 0.00144
O36 0.01283 0.00259 -0.00119
Mg1 0.00629 0.01131 0.00068
Mg2 0.07771 0.12758 0.00360
Mg3 0.00843 -0.00190 0.00373
Mg4 0.00067 -0.00335 0.00067
Mg5 -0.00320 -0.00644 -0.00068
Mg6 -0.00421 0.00589 0.00281
Mg7 0.00009 0.00061 0.00008
Mg8 -0.00281 -0.00119 0.00103
Mg9 -0.00415 -0.00930 -0.00848
Ga1 -0.00014 0.00000 0.00380
Ga2 -0.00638 0.00908 0.00457
Ga3 0.01536 -0.00466 0.00983
Ga4 -0.00570 -0.00824 -0.00137
Ga5 -0.00011 -0.00022 -0.00090
Ga6 -0.00534 -0.01452 -0.01444

Mg2 moved by 0.00558 0.00322 0.01354
B1 0.00104 0.00179 0.00142
B2 -0.00768 0.01140 -0.00144
B3 0.00318 0.00019 0.00606
B4 0.03372 -0.01260 -0.00271
B5 -0.00267 -0.00294 0.01272
B6 0.03235 -0.01219 0.00040
B7 -0.00135 0.00195 0.00365
B8 -0.00521 0.01750 -0.00327
B9 0.00125 0.00018 0.00213
B10 -0.01084 0.00026 -0.00527
B11 -0.00043 -0.00279 0.00364
B12 -0.01265 -0.00344 -0.00838
O1 0.00303 -0.00566 0.00200
O2 -0.00167 0.00111 -0.00484
O3 0.00132 -0.00163 -0.00286
O4 0.00253 0.00034 0.01441
O5 -0.00538 0.00803 0.01713
O6 -0.00067 0.00351 -0.00787
O7 0.00212 0.00182 -0.00417
O8 0.00950 0.00232 0.01526
O9 0.00232 -0.00082 0.00314
O10 0.00140 -0.00162 -0.00401
O11 -0.00439 -0.00056 -0.00610
O12 0.00040 0.00862 0.01399
O13 -0.00926 -0.00145 0.00314
O14 -0.00227 -0.00021 -0.00399
O15 -0.00092 0.00034 -0.00672
O16 0.00060 0.00314 0.00289
O17 -0.00648 0.00876 0.00225
O18 0.00140 0.00047 -0.00527
O19 0.00196 -0.00005 -0.00679
O20 -0.01256 -0.00375 0.00298
O21 0.02755 0.01758 0.02810
O22 0.00212 0.00104 -0.00522
O23 0.00064 0.00261 -0.00490
O24 0.00553 -0.00446 0.00316
O25 0.00745 -0.00627 0.01656
O26 -0.00061 -0.00209 -0.00668
O27 0.00020 -0.00254 -0.00344
O28 -0.00856 0.01107 0.00512
O29 -0.00097 -0.00271 0.00343
O30 0.00066 0.00153 -0.00383
O31 0.00029 0.00136 -0.00321
O32 -0.00187 -0.00827 0.00359
O33 0.00179 0.00020 0.00487
O34 -0.00088 -0.00297 -0.00780
O35 -0.00167 -0.00054 -0.00233
O36 0.00508 -0.00046 0.00595
Mg1 -0.00504 -0.00305 0.03446
Mg2 -0.05684 -0.03510 -0.15761
Mg3 0.00219 -0.00724 0.00487
Mg4 0.00082 0.00139 0.00485
Mg5 0.00295 0.00142 -0.01192
Mg6 -0.00413 -0.00266 0.00274
Mg7 -0.00133 0.00136 0.00740
Mg8 0.00128 0.00013 0.00436
Mg9 0.00296 0.01177 0.00869
Ga1 -0.00114 -0.00281 0.01115
Ga2 -0.00639 -0.00501 0.00538
Ga3 0.00162 -0.01192 0.00864
Ga4 0.00399 0.00237 -0.01918
Ga5 0.00288 0.00065 0.01336
Ga6 0.00569 0.02158 0.01591

Mg2 moved by -0.00558 -0.00322 -0.01354
B1 -0.00095 -0.00159 -0.00154
B2 0.00774 -0.01127 0.00202
B3 -0.00287 -0.00022 -0.00596
B4 -0.03380 0.01260 0.00208
B5 0.00238 0.00321 -0.01252
B6 -0.03261 0.01156 0.00060
B7 0.00165 -0.00211 -0.00351
B8 0.00512 -0.01759 0.00267
B9 -0.00119 -0.00035 -0.00165
B10 0.01044 -0.00046 0.00638
B11 0.00057 0.00243 -0.00341
B12 0.01303 0.00427 0.00765
O1 -0.00084 0.00780 -0.00332
O2 -0.00115 -0.00077 0.00406
O3 0.00082 0.00078 0.00364
O4 -0.00443 0.00228 -0.01207
O5 0.00669 -0.01032 -0.01858
O6 0.00187 -0.00118 0.00707
O7 0.00053 0.00221 0.00192
O8 -0.01074 -0.00535 -0.01307
O9 -0.00498 0.00316 -0.00331
O10 0.00005 -0.00084 0.00293
O11 0.00171 0.00034 0.00573
O12 0.00458 -0.00768 -0.00987
O13 0.01253 0.00222 -0.00301
O14 -0.00051 -0.00027 0.00278
O15 0.00299 -0.00229 0.00610
O16 -0.00278 -0.00101 -0.00097
O17 0.00700 -0.01060 -0.00351
O18 -0.00035 0.00208 0.00430
O19 -0.00239 0.00237 0.00762
O20 0.01158 0.00087 -0.00129
O21 -0.03313 -0.01922 -0.03216
O22 -0.00050 -0.00315 0.00387
O23 -0.00447 -0.00342 0.00385
O24 -0.00267 0.00504 -0.00143
O25 -0.00645 0.00826 -0.01856
O26 -0.00195 0.00253 0.00598
O27 0.00249 -0.00043 0.00229
O28 0.00692 -0.00820 -0.00336
O29 -0.00054 -0.00093 -0.00282
O30 0.00092 0.00088 0.00289
O31 0.00045 0.00180 0.00249
O32 0.00045 0.00547 -0.00200
O33 -0.00410 0.00070 -0.00635
O34 0.00170 0.00066 0.00719
O35 -0.00041 -0.00155 0.00357
O36 -0.00208 -0.00001 -0.00474
Mg1 0.00473 0.00270 -0.03271
Mg2 0.05845 0.03552 0.15448
Mg3 -0.00266 0.00678 -0.00660
Mg4 -0.00015 -0.00138 -0.00363
Mg5 -0.00237 -0.00174 0.01056
Mg6 0.00389 0.00312 -0.00363
Mg7 0.00135 -0.00073 -0.00624
Mg8 -0.00137 0.00045 -0.00245
Mg9 -0.00266 -0.01196 -0.00982
Ga1 0.00025 0.00282 -0.00912
Ga2 0.00554 0.00330 -0.00434
Ga3 -0.00340 0.00927 -0.00743
Ga4 -0.00398 -0.00171 0.01643
Ga5 -0.00255 -0.00117 -0.01106
Ga6 -0.00343 -0.01806 -0.01510

Mg3 moved by 0.01500 0.00000 0.00000
B1 -0.00027 -0.00241 -0.00026
B2 -0.00733 -0.00017 0.00021
B3 -0.00216 0.00895 0.00572
B4 -0.00328 0.03002 -0.00194
B5 -0.00216 0.00166 -0.00117
B6 0.00459 -0.00099 0.00058
B7 0.00171 -0.02013 0.00077
B8 -0.00503 -0.01847 -0.00564
B9 0.00223 0.00079 0.00157
B10 0.00055 0.00070 0.00061
B11 0.02510 -0.00234 -0.00696
B12 0.04070 0.00352 0.00859
O1 0.00362 0.00092 -0.00433
O2 0.00295 0.00065 0.01154
O3 0.00079 0.00068 0.00083
O4 -0.00050 0.00924 0.00055
O5 0.00353 -0.00074 -0.00016
O6 0.01605 0.00120 -0.00185
O7 0.00159 0.00460 0.00153
O8 0.04580 -0.02382 0.02234
O9 0.00117 0.00257 0.00398
O10 0.01143 0.00825 -0.01004
O11 -0.00145 0.00021 -0.00097
O12 0.01113 -0.00404 -0.00030
O13 -0.00167 -0.00114 0.00265
O14 -0.00377 -0.00421 -0.00476
O15 0.00073 -0.00204 0.00190
O16 -0.01188 -0.01001 -0.00226
O17 -0.00059 -0.00066 -0.00017
O18 0.00455 0.00672 0.00010
O19 0.00025 0.00054 -0.00033
O20 -0.00356 -0.01128 0.00038
O21 -0.00386 0.00135 -0.00324
O22 -0.00669 0.00543 0.00317
O23 0.00131 -0.00060 -0.00040
O24 0.01673 -0.00226 -0.00117
O25 0.00038 0.00140 -0.00008
O26 -0.00571 0.00478 -0.00029
O27 0.00078 -0.00269 -0.00294
O28 0.04196 0.01510 -0.01588
O29 -0.00226 -0.00220 -0.00007
O30 -0.00963 -0.00240 -0.00032
O31 -0.00103 0.00139 -0.00146
O32 -0.00627 0.00716 0.00528
O33 -0.00106 -0.00050 -0.00130
O34 0.00019 -0.00591 -0.00014
O35 -0.00229 -0.00142 0.00120
O36 -0.01766 0.00218 -0.00060
Mg1 0.00114 -0.02952 -0.00772
Mg2 -0.00302 -0.00868 0.00494
Mg3 -0.20295 0.00531 -0.00180
Mg4 0.00057 0.02848 -0.00362
Mg5 -0.00257 0.00630 0.00238
Mg6 0.00746 -0.00288 -0.00039
Mg7 0.00273 -0.00141 0.00045
Mg8 0.04960 0.00025 0.01330
Mg9 0.00736 0.00267 -0.00074
Ga1 -0.02025 0.00029 0.00067
Ga2 -0.00177 -0.00061 -0.00021
Ga3 -0.00017 -0.00303 -0.00228
Ga4 0.01573 -0.00210 -0.01365
Ga5 0.00415 0.00235 0.00093
Ga6 0.00224 0.00297 0.00324

Mg3 moved by -0.01500 0.00000 0.00000
B1 0.00039 0.00262 0.00013
B2 0.00730 0.00015 0.00037
B3 0.00223 -0.00900 -0.00560
B4 0.00293 -0.02999 0.00119
B5 0.00181 -0.00146 0.00155
B6 -0.00463 0.00046 0.00043
B7 -0.00141 0.02001 -0.00060
B8 0.00456 0.01838 0.00505
B9 -0.00219 -0.00096 -0.00109
B10 -0.00081 -0.00076 0.00047
B11 -0.02506 0.00188 0.00745
B12 -0.04079 -0.00252 -0.00958
O1 -0.00139 0.00122 0.00305
O2 -0.00664 -0.00047 -0.01169
O3 0.00134 -0.00152 -0.00002
O4 -0.00089 -0.00707 0.00115
O5 -0.00255 -0.00140 -0.00123
O6 -0.01477 0.00109 0.00109
O7 0.00103 -0.00059 -0.00374
O8 -0.05109 0.02339 -0.02315
O9 -0.00380 -0.00020 -0.00417
O10 -0.00949 -0.01103 0.00943
O11 -0.00125 -0.00043 0.00065
O12 -0.00824 0.00432 0.00210
O13 0.00494 0.00188 -0.00258
O14 0.00106 0.00365 0.00350
O15 0.00132 0.00013 -0.00254
O16 0.00988 0.01230 0.00426
O17 0.00107 -0.00113 -0.00108
O18 -0.00349 -0.00420 -0.00106
O19 -0.00066 0.00175 0.00112
O20 0.00262 0.00845 0.00137
O21 0.00216 -0.00118 0.00165
O22 0.00834 -0.00755 -0.00457
O23 -0.00510 -0.00018 -0.00064
O24 -0.01386 0.00335 0.00316
O25 0.00059 0.00038 -0.00187
O26 0.00315 -0.00433 -0.00042
O27 0.00193 -0.00029 0.00182
O28 -0.04078 -0.01020 0.01553
O29 0.00071 -0.00151 0.00070
O30 0.01118 0.00485 -0.00070
O31 0.00176 0.00177 0.00076
O32 0.00480 -0.00973 -0.00359
O33 -0.00133 0.00140 -0.00018
O34 0.00066 0.00365 -0.00050
O35 0.00022 -0.00067 0.00002
O36 0.02067 -0.00272 0.00186
Mg1 -0.00114 0.02945 0.00887
Mg2 0.00260 0.00804 -0.00672
Mg3 0.20332 -0.01062 0.00315
Mg4 0.00031 -0.02867 0.00491
Mg5 0.00325 -0.00666 -0.00375
Mg6 -0.00773 0.00341 -0.00048
Mg7 -0.00274 0.00207 0.00075
Mg8 -0.04860 0.00035 -0.01101
Mg9 -0.00713 -0.00310 -0.00042
Ga1 0.01942 -0.00023 0.00111
Ga2 0.00096 -0.00109 0.00113
Ga3 -0.00168 0.00026 0.00343
Ga4 -0.01572 0.00287 0.01080
Ga5 -0.00379 -0.00290 0.00139
Ga6 0.00017 0.00077 -0.00239

Mg3 moved by 0.00750 0.01299 0.00000
B1 -0.00213 -0.00088 0.00110
B2 -0.00352 -0.00574 0.00037
B3 0.01433 0.02016 0.00687
B4 0.01772 0.03193 -0.00812
B5 0.00025 0.00258 -0.00125
B6 0.00331 0.00301 0.00062
B7 -0.00881 0.00276 -0.00602
B8 -0.02928 0.01398 0.00298
B9 0.00190 -0.00165 0.00029
B10 -0.00071 0.00102 0.00055
B11 0.01844 -0.00879 -0.00082
B12 0.01453 -0.01429 0.00549
O1 0.00162 0.00323 -0.00396
O2 -0.00438 0.01404 0.00939
O3 0.00177 -0.00029 0.00133
O4 0.00674 -0.00756 0.00102
O5 0.00174 0.00060 0.00295
O6 0.00301 0.00749 -0.00989
O7 0.00296 0.00468 -0.00098
O8 0.00900 0.01069 0.00288
O9 0.00047 0.00476 0.00030
O10 0.00865 0.01175 0.00184
O11 -0.00061 -0.00088 -0.00214
O12 0.00435 -0.01456 0.00438
O13 -0.00149 -0.00210 0.00342
O14 -0.01057 -0.00324 -0.00403
O15 0.00044 -0.00229 0.00096
O16 -0.01265 0.00128 -0.00307
O17 -0.00036 -0.00375 -0.00247
O18 0.00255 -0.00289 0.00382
O19 -0.00059 -0.00025 -0.00005
O20 -0.01129 -0.01471 0.00032
O21 -0.00172 -0.00036 -0.00130
O22 -0.00203 0.00512 -0.00124
O23 -0.00114 -0.00162 0.00211
O24 0.01290 0.05303 0.02264
O25 0.00140 0.00063 -0.00057
O26 0.00280 -0.00235 -0.00042
O27 -0.00067 0.00004 -0.00297
O28 0.03511 0.03040 -0.01624
O29 -0.00108 -0.00156 -0.00079
O30 -0.00538 -0.00031 -0.00033
O31 0.00002 0.00164 0.00066
O32 0.00844 0.00597 0.00046
O33 -0.00131 -0.00083 -0.00022
O34 -0.00158 -0.01182 -0.00048
O35 -0.00200 -0.00073 0.00046
O36 -0.00674 0.00424 0.00007
Mg1 -0.02515 0.01469 0.00487
Mg2 -0.00736 0.00047 -0.00355
Mg3 -0.09696 -0.17642 -0.00804
Mg4 0.02490 0.04348 -0.01140
Mg5 0.00622 0.00806 0.00779
Mg6 0.00624 0.00523 -0.00045
Mg7 0.00281 0.00183 0.00045
Mg8 0.02436 -0.01299 0.00875
Mg9 0.00133 0.00783 -0.00046
Ga1 -0.01059 -0.01706 0.00055
Ga2 -0.00106 0.00063 -0.00277
Ga3 -0.00147 -0.00267 0.00072
Ga4 0.00972 -0.01098 -0.01019
Ga5 -0.00010 0.00448 0.00101
Ga6 0.00270 0.00183 0.00279

Mg3 moved by -0.00750 -0.01299 0.00000
B1 0.00224 0.00109 -0.00123
B2 0.00348 0.00571 0.00021
B3 -0.01409 -0.02007 -0.00654
B4 -0.01762 -0.03174 0.00713
B5 -0.00060 -0.00236 0.00163
B6 -0.00334 -0.00356 0.00040
B7 0.00923 -0.00272 0.00619
B8 0.02917 -0.01399 -0.00362
B9 -0.00184 0.00147 0.00018
B10 0.00043 -0.00104 0.00052
B11 -0.01825 0.00842 0.00110
B12 -0.01413 0.01541 -0.00622
O1 0.00063 -0.00112 0.00267
O2 0.00102 -0.01396 -0.00970
O3 0.00036 -0.00055 -0.00052
O4 -0.00816 0.00975 0.00072
O5 -0.00075 -0.00272 -0.00432
O6 -0.00151 -0.00427 0.00990
O7 -0.00031 -0.00065 -0.00124
O8 -0.00979 -0.01366 -0.00084
O9 -0.00313 -0.00239 -0.00049
O10 -0.00726 -0.01428 -0.00291
O11 -0.00209 0.00065 0.00181
O12 -0.00148 0.01459 -0.00244
O13 0.00474 0.00285 -0.00335
O14 0.00778 0.00274 0.00277
O15 0.00161 0.00037 -0.00159
O16 0.01071 0.00080 0.00509
O17 0.00083 0.00198 0.00123
O18 -0.00159 0.00543 -0.00486
O19 0.00018 0.00253 0.00083
O20 0.01032 0.01191 0.00144
O21 0.00001 0.00055 -0.00031
O22 0.00362 -0.00722 -0.00008
O23 -0.00266 0.00083 -0.00313
O24 -0.00919 -0.05646 -0.02322
O25 -0.00042 0.00113 -0.00137
O26 -0.00534 0.00275 -0.00028
O27 0.00337 -0.00300 0.00184
O28 -0.03339 -0.02580 0.01573
O29 -0.00045 -0.00216 0.00140
O30 0.00695 0.00271 -0.00066
O31 0.00071 0.00151 -0.00135
O32 -0.00986 -0.00878 0.00107
O33 -0.00106 0.00172 -0.00123
O34 0.00244 0.00953 -0.00021
O35 -0.00007 -0.00135 0.00077
O36 0.00973 -0.00476 0.00114
Mg1 0.02472 -0.01506 -0.00367
Mg2 0.00686 -0.00117 0.00175
Mg3 0.09231 0.17892 0.00915
Mg4 -0.02477 -0.04449 0.01301
Mg5 -0.00560 -0.00842 -0.00925
Mg6 -0.00644 -0.00479 -0.00041
Mg7 -0.00279 -0.00120 0.00075
Mg8 -0.02439 0.01334 -0.00682
Mg9 -0.00117 -0.00811 -0.00070
Ga1 0.00974 0.01701 0.00123
Ga2 0.00026 -0.00233 0.00367
Ga3 -0.00037 -0.00010 0.00043
Ga4 -0.00973 0.01165 0.00750
Ga5 0.00044 -0.00498 0.00131
Ga6 -0.00029 0.00190 -0.00192

Mg3 moved by 0.00558 0.00322 0.01354
B1 -0.00253 0.00222 0.00300
B2 -0.00258 -0.00176 0.01180
B3 0.01912 0.02006 0.00175
B4 0.00084 -0.00055 -0.00543
B5 -0.00208 -0.00204 0.00240
B6 0.00136 0.00006 0.00216
B7 0.00083 -0.02453 -0.00298
B8 -0.02093 0.00966 -0.00227
B9 0.00445 -0.00007 0.00346
B10 0.00000 0.00093 0.00268
B11 -0.00814 0.00497 -0.00382
B12 0.02887 0.00329 0.00191
O1 -0.00160 0.00128 -0.00893
O2 0.00756 0.00157 0.01078
O3 0.00263 -0.00140 -0.00252
O4 0.00338 -0.00277 0.00327
O5 0.00303 0.00261 -0.00608
O6 -0.00055 -0.00175 0.00420
O7 0.00459 0.00113 -0.00641
O8 0.03249 -0.01559 0.03280
O9 0.00155 -0.00016 -0.00508
O10 0.00318 0.01284 0.00376
O11 -0.00127 -0.00093 -0.00450
O12 0.00301 0.00174 0.00726
O13 0.00092 0.00084 -0.00176
O14 -0.01123 -0.00307 0.00156
O15 0.00149 -0.00129 -0.00309
O16 -0.01104 -0.00653 0.00453
O17 0.00046 -0.00200 -0.00392
O18 0.00450 0.00776 0.00497
O19 0.00017 0.00252 -0.00314
O20 -0.00198 -0.00372 0.00333
O21 -0.00254 0.00028 -0.00449
O22 0.00234 -0.00314 0.00473
O23 -0.00049 0.00278 -0.00579
O24 0.00864 0.03752 0.03271
O25 0.00058 0.00105 -0.00341
O26 -0.00536 0.00546 0.00269
O27 -0.00254 -0.00279 -0.00779
O28 0.00058 0.00245 0.01640
O29 -0.00056 -0.00237 -0.00287
O30 0.00259 0.00106 0.00271
O31 -0.00058 0.00199 -0.00399
O32 0.00612 0.00084 0.00626
O33 -0.00130 -0.00037 -0.00350
O34 -0.00214 -0.01083 0.00274
O35 -0.00326 -0.00166 -0.00248
O36 -0.00830 0.00135 0.00176
Mg1 -0.01336 0.00484 -0.01745
Mg2 0.00033 -0.00869 0.00597
Mg3 -0.07573 -0.04968 -0.11465
Mg4 0.00302 0.00781 -0.02034
Mg5 0.00506 0.00931 0.00820
Mg6 0.00358 0.00074 -0.00979
Mg7 0.00146 0.00028 0.00409
Mg8 0.02937 -0.00125 -0.01060
Mg9 0.00224 0.00256 -0.00962
Ga1 -0.00784 -0.00435 0.04389
Ga2 -0.00169 -0.00329 0.00936
Ga3 -0.00274 0.00012 0.00967
Ga4 -0.00361 -0.00153 0.00266
Ga5 0.00102 0.00159 0.00567
Ga6 0.00464 0.00257 0.01159

Mg3 moved by -0.00558 -0.00322 -0.01354
B1 0.00264 -0.00200 -0.00312
B2 0.00264 0.00178 -0.01147
B3 -0.01882 -0.01988 -0.00156
B4 -0.00126 0.00038 0.00476
B5 0.00171 0.00227 -0.00203
B6 -0.00142 -0.00060 -0.00113
B7 -0.00050 0.02433 0.00312
B8 0.02075 -0.00962 0.00175
B9 -0.00436 -0.00015 -0.00299
B10 -0.00026 -0.00097 -0.00157
B11 0.00843 -0.00534 0.00405
B12 -0.02875 -0.00233 -0.00256
O1 0.00389 0.00084 0.00775
O2 -0.01055 -0.00123 -0.01130
O3 -0.00050 0.00056 0.00335
O4 -0.00481 0.00494 -0.00155
O5 -0.00210 -0.00482 0.00473
O6 0.00211 0.00536 -0.00352
O7 -0.00194 0.00290 0.00420
O8 -0.03618 0.01423 -0.03197
O9 -0.00429 0.00255 0.00490
O10 -0.00097 -0.01586 -0.00377
O11 -0.00143 0.00070 0.00417
O12 -0.00016 -0.00143 -0.00543
O13 0.00234 -0.00009 0.00180
O14 0.00840 0.00253 -0.00275
O15 0.00057 -0.00064 0.00247
O16 0.00900 0.00874 -0.00267
O17 0.00002 0.00024 0.00267
O18 -0.00342 -0.00518 -0.00592
O19 -0.00058 -0.00025 0.00395
O20 0.00109 0.00092 -0.00161
O21 0.00086 -0.00012 0.00287
O22 -0.00075 0.00105 -0.00607
O23 -0.00328 -0.00356 0.00476
O24 -0.00526 -0.03945 -0.03175
O25 0.00039 0.00072 0.00143
O26 0.00277 -0.00498 -0.00336
O27 0.00522 -0.00018 0.00664
O28 -0.00250 0.00014 -0.01442
O29 -0.00096 -0.00134 0.00345
O30 -0.00104 0.00134 -0.00367
O31 0.00130 0.00118 0.00330
O32 -0.00751 -0.00365 -0.00472
O33 -0.00108 0.00126 0.00200
O34 0.00296 0.00847 -0.00336
O35 0.00117 -0.00042 0.00373
O36 0.01134 -0.00186 -0.00054
Mg1 0.01327 -0.00533 0.01837
Mg2 -0.00080 0.00812 -0.00769
Mg3 0.07649 0.04986 0.11119
Mg4 -0.00218 -0.00759 0.02158
Mg5 -0.00450 -0.00982 -0.00956
Mg6 -0.00383 -0.00027 0.00889
Mg7 -0.00144 0.00037 -0.00294
Mg8 -0.02922 0.00175 0.01228
Mg9 -0.00203 -0.00292 0.00838
Ga1 0.00679 0.00425 -0.04122
Ga2 0.00093 0.00162 -0.00844
Ga3 0.00091 -0.00294 -0.00852
Ga4 0.00360 0.00227 -0.00518
Ga5 -0.00065 -0.00209 -0.00339
Ga6 -0.00230 0.00120 -0.01075

Mg4 moved by 0.01500 0.00000 0.00000
B1 0.00465 -0.00066 0.00006
B2 -0.00216 0.00161 -0.00104
B3 -0.00326 0.02917 -0.00169
B4 -0.00121 0.01004 0.00534
B5 -0.00742 -0.00012 0.00022
B6 -0.00034 -0.00272 0.00029
B7 0.04028 0.00533 0.00970
B8 0.02943 -0.00387 -0.00821
B9 0.00092 0.00050 0.00027
B10 0.00193 0.00111 0.00186
B11 -0.00640 -0.01758 -0.00610
B12 0.00179 -0.02271 0.00142
O1 0.00363 0.00100 -0.00068
O2 0.01579 -0.00127 -0.00059
O3 -0.00200 0.00088 -0.00197
O4 -0.00907 0.00906 0.00448
O5 0.00095 -0.00172 -0.00139
O6 -0.00237 -0.00862 -0.00018
O7 0.00031 0.00228 -0.00034
O8 0.00441 0.00531 0.00159
O9 -0.00160 0.00007 0.00223
O10 -0.00711 -0.01302 -0.00554
O11 -0.00464 -0.00171 0.00253
O12 -0.00133 -0.00383 -0.00304
O13 0.00145 0.00070 -0.00089
O14 0.00778 -0.00443 -0.00156
O15 0.00359 0.00043 0.00352
O16 0.01276 0.01024 -0.00149
O17 0.00053 0.00117 0.00166
O18 0.04022 -0.01858 0.01886
O19 0.00293 0.00155 0.00076
O20 0.01578 -0.00131 0.00114
O21 -0.00106 0.00120 -0.00048
O22 0.00124 0.00680 -0.00074
O23 0.00079 -0.00093 -0.00404
O24 0.00797 0.00262 0.00417
O25 -0.00072 0.00052 -0.00028
O26 -0.02032 0.00212 -0.00140
O27 0.00127 -0.00280 -0.00145
O28 -0.00148 -0.00403 0.00104
O29 -0.00217 -0.00220 -0.00083
O30 -0.00428 0.00943 0.00443
O31 -0.00110 0.00127 -0.00073
O32 -0.01317 -0.00561 0.00089
O33 -0.00153 -0.00043 -0.00267
O34 0.03019 0.00352 -0.00884
O35 -0.00119 -0.00054 0.00158
O36 -0.00389 0.00517 0.00035
Mg1 0.00745 -0.00329 0.00055
Mg2 0.00261 -0.00233 -0.00105
Mg3 -0.00020 0.02849 -0.00486
Mg4 -0.19810 0.00883 -0.00891
Mg5 -0.01292 -0.00001 -0.00063
Mg6 0.00087 -0.03055 -0.00866
Mg7 -0.00283 -0.00790 0.00625
Mg8 0.00719 0.00304 0.00100
Mg9 0.05047 0.00016 0.01109
Ga1 -0.00545 0.00914 0.00454
Ga2 0.00059 0.00010 0.00309
Ga3 -0.00014 -0.00295 -0.00247
Ga4 0.00451 0.00338 -0.00149
Ga5 0.01530 -0.00272 -0.01081
Ga6 -0.00015 0.00215 0.00016

Mg4 moved by -0.01500 0.00000 0.00000
B1 -0.00454 0.00085 -0.00018
B2 0.00212 -0.00163 0.00155
B3 0.00357 -0.02921 0.00182
B4 0.00112 -0.00999 -0.00606
B5 0.00707 0.00032 0.00009
B6 0.00029 0.00217 0.00073
B7 -0.03961 -0.00576 -0.00926
B8 -0.02936 0.00399 0.00741
B9 -0.00087 -0.00065 0.00022
B10 -0.00216 -0.00115 -0.00077
B11 0.00691 0.01732 0.00639
B12 -0.00152 0.02332 -0.00216
O1 -0.00137 0.00113 -0.00061
O2 -0.01862 0.00129 -0.00038
O3 0.00413 -0.00171 0.00279
O4 0.00756 -0.00685 -0.00274
O5 0.00002 -0.00042 0.00001
O6 0.00359 0.01091 -0.00060
O7 0.00232 0.00177 -0.00185
O8 -0.00560 -0.00801 0.00018
O9 -0.00106 0.00231 -0.00241
O10 0.00846 0.01046 0.00437
O11 0.00194 0.00149 -0.00286
O12 0.00413 0.00413 0.00494
O13 0.00181 0.00005 0.00095
O14 -0.01056 0.00390 0.00039
O15 -0.00156 -0.00234 -0.00416
O16 -0.01558 -0.00746 0.00263
O17 -0.00004 -0.00294 -0.00289
O18 -0.03567 0.01927 -0.01751
O19 -0.00336 0.00074 0.00004
O20 -0.01676 -0.00149 0.00064
O21 -0.00064 -0.00101 -0.00111
O22 0.00031 -0.00889 -0.00062
O23 -0.00455 0.00014 0.00300
O24 -0.00385 -0.00172 -0.00350
O25 0.00168 0.00124 -0.00167
O26 0.01778 -0.00160 0.00066
O27 0.00143 -0.00019 0.00030
O28 -0.00013 0.00675 0.00069
O29 0.00062 -0.00151 0.00142
O30 0.00590 -0.00720 -0.00550
O31 0.00183 0.00189 -0.00001
O32 0.01176 0.00280 0.00074
O33 -0.00086 0.00132 0.00118
O34 -0.03156 -0.00747 0.00988
O35 -0.00089 -0.00156 -0.00036
O36 0.00691 -0.00561 0.00089
Mg1 -0.00760 0.00296 0.00060
Mg2 -0.00303 0.00168 -0.00076
Mg3 -0.00045 -0.02871 0.00309
Mg4 0.19786 -0.00556 0.00836
Mg5 0.01348 -0.00035 -0.00053
Mg6 -0.00131 0.03079 0.00779
Mg7 0.00281 0.00855 -0.00508
Mg8 -0.00730 -0.00237 0.00085
Mg9 -0.05140 -0.00050 -0.01268
Ga1 0.00442 -0.00910 -0.00251
Ga2 -0.00141 -0.00180 -0.00215
Ga3 -0.00169 0.00018 0.00362
Ga4 -0.00451 -0.00267 -0.00121
Ga5 -0.01494 0.00212 0.01326
Ga6 0.00255 0.00159 0.00070

Mg4 moved by 0.00750 0.01299 0.00000
B1 0.00350 0.00394 -0.00002
B2 0.00006 0.00245 -0.00113
B3 0.01656 0.03167 -0.00807
B4 0.01777 0.02310 0.00711
B5 -0.00429 -0.00589 0.00026
B6 -0.00241 -0.00139 0.00171
B7 0.01404 -0.01327 0.00618
B8 0.02115 -0.01020 -0.00196
B9 -0.00020 0.00070 0.00020
B10 0.00170 -0.00140 0.00077
B11 -0.02749 0.01128 0.00193
B12 -0.00918 0.00421 -0.00590
O1 0.00176 0.00027 0.00138
O2 0.00865 0.03433 0.01202
O3 0.00023 -0.00104 -0.00008
O4 -0.00415 0.00862 0.00017
O5 0.00016 -0.00238 -0.00131
O6 -0.01023 -0.01314 0.00045
O7 0.00088 -0.00181 -0.00369
O8 0.00155 -0.00563 0.00483
O9 -0.00180 -0.00026 0.00114
O10 -0.00889 -0.00157 -0.00520
O11 -0.00456 -0.00293 0.00339
O12 -0.00956 -0.00297 -0.00224
O13 0.00245 -0.00042 -0.00215
O14 0.00138 -0.01368 0.00301
O15 0.00306 0.00263 0.00013
O16 0.00709 0.01515 0.00098
O17 0.00153 0.00132 -0.00046
O18 0.00919 0.01428 0.00076
O19 0.00126 0.00310 0.00385
O20 0.00090 0.00619 -0.00137
O21 -0.00008 0.00020 0.00009
O22 0.00792 -0.00862 -0.00013
O23 -0.00152 0.00256 -0.00460
O24 -0.00004 0.01692 0.00369
O25 -0.00043 0.00123 -0.00116
O26 -0.00923 0.00429 -0.00081
O27 0.00085 -0.00293 -0.00028
O28 -0.00347 -0.01130 0.00062
O29 -0.00113 -0.00194 0.00125
O30 0.00862 0.00807 -0.00040
O31 -0.00009 0.00198 -0.00133
O32 -0.00824 -0.00340 0.00095
O33 -0.00275 0.00160 -0.00292
O34 0.02197 0.01873 -0.00854
O35 -0.00020 -0.00127 0.00114
O36 0.00589 -0.00340 0.00037
Mg1 0.00614 0.00475 0.00050
Mg2 0.00285 0.00107 -0.00090
Mg3 0.02487 0.04430 -0.01292
Mg4 -0.09106 -0.16303 -0.00592
Mg5 -0.00646 -0.01151 -0.00062
Mg6 -0.02589 0.01524 0.00336
Mg7 -0.00671 0.00095 -0.00210
Mg8 0.00121 0.00808 0.00117
Mg9 0.02586 -0.01372 0.00745
Ga1 0.00925 0.01180 0.01338
Ga2 0.00142 -0.00101 0.00329
Ga3 -0.00161 -0.00277 0.00049
Ga4 -0.00031 0.00575 -0.00131
Ga5 0.00967 -0.01132 -0.00808
Ga6 0.00055 0.00343 -0.00239

Mg4 moved by -0.00750 -0.01299 0.00000
B1 -0.00340 -0.00373 -0.00010
B2 -0.00010 -0.00248 0.00164
B3 -0.01666 -0.03186 0.00845
B4 -0.01805 -0.02323 -0.00805
B5 0.00394 0.00611 0.00005
B6 0.00237 0.00086 -0.00068
B7 -0.01384 0.01271 -0.00600
B8 -0.02125 0.01022 0.00134
B9 0.00028 -0.00089 0.00030
B10 -0.00195 0.00137 0.00033
B11 0.02761 -0.01164 -0.00163
B12 0.00935 -0.00376 0.00518
O1 0.00050 0.00187 -0.00267
O2 -0.01185 -0.03115 -0.01103
O3 0.00191 0.00019 0.00090
O4 0.00271 -0.00643 0.00149
O5 0.00082 0.00024 -0.00006
O6 0.01148 0.01540 -0.00126
O7 0.00177 0.00584 0.00148
O8 -0.00263 0.00293 -0.00299
O9 -0.00087 0.00265 -0.00133
O10 0.01017 -0.00079 0.00400
O11 0.00187 0.00269 -0.00372
O12 0.01244 0.00322 0.00414
O13 0.00080 0.00116 0.00223
O14 -0.00415 0.01337 -0.00430
O15 -0.00101 -0.00454 -0.00077
O16 -0.00916 -0.01292 0.00100
O17 -0.00105 -0.00310 -0.00078
O18 -0.00845 -0.01151 -0.00196
O19 -0.00169 -0.00083 -0.00306
O20 -0.00217 -0.01038 0.00189
O21 -0.00162 -0.00002 -0.00168
O22 -0.00633 0.00650 -0.00127
O23 -0.00225 -0.00332 0.00357
O24 0.00372 -0.01605 -0.00270
O25 0.00139 0.00053 -0.00079
O26 0.00672 -0.00379 0.00012
O27 0.00184 -0.00004 -0.00089
O28 0.00186 0.01407 0.00117
O29 -0.00042 -0.00178 -0.00067
O30 -0.00706 -0.00562 -0.00051
O31 0.00081 0.00119 0.00062
O32 0.00681 0.00064 0.00065
O33 0.00037 -0.00072 0.00143
O34 -0.02374 -0.02259 0.00974
O35 -0.00189 -0.00081 0.00009
O36 -0.00289 0.00300 0.00084
Mg1 -0.00637 -0.00498 0.00064
Mg2 -0.00330 -0.00168 -0.00091
Mg3 -0.02476 -0.04369 0.01082
Mg4 0.09440 0.16155 0.00590
Mg5 0.00704 0.01120 -0.00053
Mg6 0.02588 -0.01467 -0.00428
Mg7 0.00677 -0.00023 0.00328
Mg8 -0.00125 -0.00755 0.00068
Mg9 -0.02572 0.01364 -0.00870
Ga1 -0.01019 -0.01175 -0.01121
Ga2 -0.00223 -0.00068 -0.00238
Ga3 -0.00022 -0.00001 0.00066
Ga4 0.00033 -0.00509 -0.00140
Ga5 -0.00930 0.01083 0.01039
Ga6 0.00185 0.00031 0.00326

Mg4 moved by 0.00558 0.00322 0.01354
B1 0.00150 0.00123 0.00151
B2 -0.00097 -0.00155 0.00254
B3 0.00163 -0.00069 -0.00535
B4 0.02063 0.02113 0.00263
B5 -0.00332 -0.00168 0.01212
B6 -0.00274 0.00065 0.00365
B7 0.02908 0.00399 0.00223
B8 -0.00690 0.00480 -0.00314
B9 0.00066 0.00042 0.00226
B10 0.00325 0.00077 0.00378
B11 -0.02119 0.00843 -0.00410
B12 0.00095 -0.02488 -0.00122
O1 0.00167 0.00327 -0.00555
O2 0.00624 0.02464 0.02493
O3 -0.00042 -0.00048 -0.00325
O4 0.00074 -0.00071 0.00580
O5 0.00073 -0.00018 -0.00428
O6 -0.00152 -0.00211 0.00229
O7 0.00182 -0.00015 -0.00477
O8 0.00385 0.00611 0.00567
O9 -0.00128 0.00065 -0.00300
O10 -0.00797 -0.00867 0.00208
O11 -0.00214 0.00008 -0.00185
O12 -0.00938 -0.00270 0.00318
O13 0.00178 -0.00004 -0.00455
O14 -0.00009 0.00142 0.00617
O15 0.00414 -0.00219 -0.00501
O16 0.00483 0.01274 0.01418
O17 0.00280 -0.00092 -0.00540
O18 0.02981 -0.01158 0.03054
O19 0.00235 0.00489 -0.00494
O20 -0.00139 -0.00206 0.01429
O21 0.00047 -0.00059 -0.00383
O22 0.00500 -0.00461 0.00271
O23 -0.00419 -0.00018 -0.00839
O24 0.00827 0.00155 0.01611
O25 -0.00131 0.00037 -0.00413
O26 -0.01149 0.00151 0.00139
O27 0.00056 -0.00261 -0.00327
O28 -0.00385 -0.00939 0.00314
O29 -0.00139 -0.00185 -0.00353
O30 0.00699 0.00304 0.00602
O31 0.00045 0.00127 -0.00326
O32 0.00101 -0.00179 0.00313
O33 -0.00361 -0.00080 -0.00714
O34 0.00193 -0.00020 0.01589
O35 -0.00116 -0.00086 -0.00157
O36 -0.00309 0.00553 0.00262
Mg1 0.00350 0.00012 -0.00929
Mg2 0.00127 -0.00054 0.00332
Mg3 0.00203 0.00720 -0.02167
Mg4 -0.07998 -0.04020 -0.12412
Mg5 -0.00449 -0.00304 0.03276
Mg6 -0.01370 0.00490 -0.01896
Mg7 0.00046 -0.00792 0.00694
Mg8 0.00214 0.00292 -0.00859
Mg9 0.03027 -0.00149 -0.01242
Ga1 0.00706 0.01302 0.01359
Ga2 0.00300 -0.00054 0.01141
Ga3 -0.00267 0.00003 0.00937
Ga4 0.00098 0.00252 0.00460
Ga5 -0.00331 -0.00184 0.00439
Ga6 -0.00034 -0.00021 0.00932

Mg4 moved by -0.00558 -0.00322 -0.01354
B1 -0.00139 -0.00102 -0.00165
B2 0.00096 0.00151 -0.00202
B3 -0.00128 0.00085 0.00541
B4 -0.02095 -0.02133 -0.00343
B5 0.00289 0.00186 -0.01156
B6 0.00269 -0.00120 -0.00263
B7 -0.02857 -0.00442 -0.00211
B8 0.00668 -0.00477 0.00260
B9 -0.00059 -0.00059 -0.00179
B10 -0.00354 -0.00078 -0.00268
B11 0.02139 -0.00882 0.00431
B12 -0.00070 0.02557 0.00050
O1 0.00057 -0.00114 0.00426
O2 -0.00934 -0.02213 -0.02473
O3 0.00254 -0.00035 0.00408
O4 -0.00218 0.00287 -0.00412
O5 0.00024 -0.00195 0.00289
O6 0.00271 0.00436 -0.00305
O7 0.00081 0.00417 0.00259
O8 -0.00506 -0.00886 -0.00390
O9 -0.00140 0.00174 0.00280
O10 0.00932 0.00619 -0.00313
O11 -0.00055 -0.00032 0.00155
O12 0.01230 0.00298 -0.00135
O13 0.00148 0.00079 0.00462
O14 -0.00267 -0.00199 -0.00738
O15 -0.00203 0.00026 0.00436
O16 -0.00803 -0.00965 -0.01362
O17 -0.00233 -0.00086 0.00417
O18 -0.02635 0.01289 -0.03041
O19 -0.00273 -0.00255 0.00570
O20 0.00005 -0.00260 -0.01442
O21 -0.00216 0.00078 0.00222
O22 -0.00340 0.00251 -0.00410
O23 0.00037 -0.00062 0.00729
O24 -0.00525 -0.00099 -0.01458
O25 0.00228 0.00138 0.00216
O26 0.00892 -0.00100 -0.00209
O27 0.00213 -0.00038 0.00215
O28 0.00228 0.01223 -0.00140
O29 -0.00015 -0.00188 0.00411
O30 -0.00544 -0.00059 -0.00695
O31 0.00026 0.00189 0.00257
O32 -0.00241 -0.00097 -0.00155
O33 0.00124 0.00168 0.00568
O34 -0.00086 -0.00197 -0.01671
O35 -0.00092 -0.00123 0.00283
O36 0.00614 -0.00600 -0.00142
Mg1 -0.00368 -0.00039 0.01045
Mg2 -0.00172 -0.00009 -0.00509
Mg3 -0.00264 -0.00781 0.01994
Mg4 0.07987 0.04009 0.12722
Mg5 0.00520 0.00278 -0.03474
Mg6 0.01334 -0.00420 0.01829
Mg7 -0.00043 0.00850 -0.00583
Mg8 -0.00222 -0.00232 0.01051
Mg9 -0.03029 0.00124 0.01143
Ga1 -0.00793 -0.01278 -0.01156
Ga2 -0.00375 -0.00119 -0.01048
Ga3 0.00082 -0.00276 -0.00822
Ga4 -0.00099 -0.00185 -0.00727
Ga5 0.00368 0.00127 -0.00223
Ga6 0.00270 0.00392 -0.00846

Mg5 moved by 0.01500 0.00000 0.00000
B1 0.00112 -0.00085 0.00003
B2 -0.00360 0.01634 -0.00576
B3 -0.00012 0.00107 -0.00023
B4 -0.00143 0.01267 -0.00690
B5 0.00383 0.00164 0.00017
B6 -0.00208 -0.02952 -0.00131
B7 0.00272 -0.00044 0.00305
B8 0.03274 -0.00399 0.00806
B9 -0.00748 -0.00085 0.00019
B10 0.03547 -0.00522 0.00840
B11 -0.00060 -0.00200 -0.00281
B12 0.00137 -0.02468 -0.00155
O1 0.01632 0.00323 -0.00075
O2 0.00129 0.00020 0.00076
O3 0.00079 -0.00080 0.00089
O4 -0.00849 0.00894 -0.00243
O5 -0.00008 -0.00859 -0.00027
O6 0.00055 0.00024 -0.00006
O7 -0.00019 0.00255 -0.00122
O8 0.00455 0.00524 0.00004
O9 -0.00597 -0.00478 0.00289
O10 -0.00013 -0.00277 -0.00431
O11 -0.00145 0.00095 -0.00036
O12 -0.00091 -0.00370 0.00481
O13 0.00910 0.00537 -0.00089
O14 -0.00097 -0.00062 0.00017
O15 -0.00176 0.00039 0.00244
O16 0.01157 0.00719 0.00184
O17 0.03297 -0.01182 -0.01655
O18 0.00070 0.00282 -0.00393
O19 -0.00104 0.00027 0.00162
O20 0.01446 -0.00127 0.00258
O21 -0.00515 0.00940 -0.00025
O22 0.00073 0.00036 -0.00027
O23 -0.00556 -0.00200 -0.00430
O24 0.01105 0.00158 -0.00063
O25 -0.01622 -0.00137 -0.00169
O26 -0.00359 0.00033 -0.00120
O27 0.00395 -0.00068 -0.00343
O28 -0.00112 -0.00390 0.00005
O29 -0.00865 0.00791 -0.00183
O30 -0.00044 0.00170 0.00249
O31 0.00454 0.00163 -0.00133
O32 -0.01302 -0.00547 0.00148
O33 0.02721 0.00811 0.01047
O34 0.00046 -0.00208 0.00169
O35 0.00194 -0.00183 0.00471
O36 -0.00377 0.00534 0.00056
Mg1 0.00291 -0.00213 0.00065
Mg2 0.00703 -0.00046 -0.00092
Mg3 -0.00314 0.00831 0.00361
Mg4 -0.01288 -0.00019 0.00064
Mg5 -0.14758 0.00301 0.00373
Mg6 -0.00308 -0.00608 0.00292
Mg7 -0.00021 0.00025 0.00016
Mg8 0.00265 0.00193 0.00100
Mg9 0.01017 0.00085 -0.00841
Ga1 -0.00069 0.00028 0.00376
Ga2 -0.00516 0.01460 0.00997
Ga3 0.01667 0.00126 -0.01355
Ga4 0.01108 0.00026 -0.00135
Ga5 0.00042 -0.00034 -0.00097
Ga6 -0.00383 -0.00783 0.00365

Mg5 moved by -0.01500 0.00000 0.00000
B1 -0.00101 0.00108 -0.00017
B2 0.00322 -0.01629 0.00622
B3 0.00045 -0.00109 0.00031
B4 0.00136 -0.01264 0.00625
B5 -0.00418 -0.00145 0.00020
B6 0.00204 0.02897 0.00226
B7 -0.00241 0.00029 -0.00290
B8 -0.03260 0.00411 -0.00831
B9 0.00754 0.00068 0.00036
B10 -0.03602 0.00498 -0.00763
B11 0.00073 0.00162 0.00305
B12 -0.00105 0.02532 0.00090
O1 -0.01410 -0.00139 -0.00035
O2 -0.00411 0.00015 -0.00156
O3 0.00134 -0.00005 -0.00008
O4 0.00698 -0.00671 0.00407
O5 0.00112 0.00650 -0.00111
O6 0.00064 0.00207 -0.00070
O7 0.00283 0.00148 -0.00096
O8 -0.00574 -0.00794 0.00179
O9 0.00331 0.00702 -0.00299
O10 0.00158 0.00031 0.00323
O11 -0.00125 -0.00119 0.00003
O12 0.00371 0.00400 -0.00301
O13 -0.00583 -0.00466 0.00095
O14 -0.00179 0.00012 -0.00137
O15 0.00382 -0.00229 -0.00309
O16 -0.01434 -0.00444 0.00088
O17 -0.03069 0.00839 0.01353
O18 0.00038 -0.00026 0.00293
O19 0.00062 0.00204 -0.00085
O20 -0.01544 -0.00153 -0.00095
O21 0.00344 -0.00924 -0.00132
O22 0.00089 -0.00247 -0.00110
O23 0.00176 0.00122 0.00325
O24 -0.00690 -0.00064 0.00352
O25 0.01715 0.00317 -0.00021
O26 0.00101 0.00013 0.00050
O27 -0.00128 -0.00230 0.00229
O28 -0.00048 0.00662 0.00166
O29 0.00718 -0.01171 0.00250
O30 0.00201 0.00072 -0.00343
O31 -0.00381 0.00152 0.00063
O32 0.01161 0.00267 0.00003
O33 -0.03216 -0.00847 -0.01405
O34 0.00034 -0.00023 -0.00230
O35 -0.00399 -0.00026 -0.00347
O36 0.00680 -0.00579 0.00060
Mg1 -0.00307 0.00183 0.00050
Mg2 -0.00745 -0.00024 -0.00090
Mg3 0.00267 -0.00870 -0.00533
Mg4 0.01352 0.00016 0.00040
Mg5 0.14840 -0.00091 -0.00311
Mg6 0.00274 0.00653 -0.00375
Mg7 0.00019 0.00039 0.00102
Mg8 -0.00276 -0.00132 0.00093
Mg9 -0.00995 -0.00116 0.00732
Ga1 -0.00017 -0.00029 -0.00176
Ga2 0.00436 -0.01629 -0.00906
Ga3 -0.01847 -0.00411 0.01449
Ga4 -0.01109 0.00054 -0.00126
Ga5 -0.00004 -0.00017 0.00327
Ga6 0.00640 0.01158 -0.00281

Mg5 moved by 0.00750 0.01299 0.00000
B1 0.00123 0.00067 0.00002
B2 0.02270 0.02891 -0.00772
B3 0.00223 0.00124 -0.00292
B4 0.01950 0.02652 -0.00849
B5 0.00070 0.00472 0.00016
B6 -0.01596 0.00491 0.00663
B7 0.00169 -0.00151 0.00278
B8 0.02238 -0.01166 0.00126
B9 -0.00345 -0.00622 0.00042
B10 0.02352 -0.01651 0.00235
B11 -0.00114 0.00005 0.00033
B12 -0.01170 0.00531 0.00646
O1 0.00923 0.03619 -0.01631
O2 -0.00054 -0.00027 -0.00242
O3 -0.00008 -0.00155 0.00054
O4 -0.00396 0.00880 0.00150
O5 -0.00594 -0.01682 0.00017
O6 -0.00074 -0.00072 0.00046
O7 0.00040 0.00233 -0.00094
O8 0.00159 -0.00542 -0.00307
O9 -0.01386 -0.00074 0.00188
O10 -0.00026 -0.00191 -0.00330
O11 -0.00115 -0.00063 -0.00036
O12 -0.00934 -0.00270 0.00411
O13 0.00458 -0.00664 -0.00281
O14 -0.00117 -0.00206 0.00321
O15 0.00137 -0.00196 -0.00131
O16 0.00645 0.01408 -0.00107
O17 0.00570 0.01344 -0.00028
O18 0.00173 0.00370 -0.00195
O19 -0.00043 -0.00354 0.00425
O20 0.00313 0.00763 0.00243
O21 0.00536 -0.00408 -0.00109
O22 0.00165 -0.00145 -0.00104
O23 -0.00470 -0.00227 -0.00334
O24 0.00344 0.01453 0.00124
O25 -0.00947 0.00194 -0.00143
O26 -0.00273 0.00078 -0.00091
O27 0.00357 0.00194 0.00019
O28 -0.00338 -0.01122 0.00018
O29 -0.00104 0.00691 0.00119
O30 0.00143 0.00172 -0.00145
O31 0.00270 0.00314 -0.00410
O32 -0.00834 -0.00314 0.00069
O33 0.01812 0.02087 0.01076
O34 -0.00091 0.00018 0.00285
O35 -0.00046 0.00208 0.00345
O36 0.00586 -0.00312 0.00134
Mg1 0.00310 0.00152 0.00063
Mg2 0.00347 0.00584 -0.00091
Mg3 0.00395 0.00906 0.00711
Mg4 -0.00613 -0.01151 0.00045
Mg5 -0.07115 -0.13136 0.00335
Mg6 -0.00888 0.00194 -0.00480
Mg7 -0.00021 0.00040 -0.00138
Mg8 -0.00013 0.00353 0.00104
Mg9 0.00433 -0.00590 -0.00408
Ga1 -0.00030 0.00021 0.00311
Ga2 0.00594 0.01533 0.01358
Ga3 0.00542 -0.01086 -0.00317
Ga4 0.00559 0.00996 -0.00136
Ga5 0.00014 -0.00065 0.00170
Ga6 -0.01468 0.00602 -0.00978

Mg5 moved by -0.00750 -0.01299 0.00000
B1 -0.00110 -0.00047 -0.00017
B2 -0.02275 -0.02856 0.00791
B3 -0.00192 -0.00126 0.00302
B4 -0.01983 -0.02672 0.00812
B5 -0.00106 -0.00450 0.00021
B6 0.01615 -0.00518 -0.00566
B7 -0.00137 0.00135 -0.00264
B8 -0.02247 0.01164 -0.00178
B9 0.00351 0.00604 0.00013
B10 -0.02378 0.01649 -0.00131
B11 0.00126 -0.00043 -0.00008
B12 0.01184 -0.00487 -0.00711
O1 -0.00674 -0.03092 0.01278
O2 -0.00227 0.00064 0.00163
O3 0.00221 0.00072 0.00030
O4 0.00251 -0.00660 0.00022
O5 0.00697 0.01468 -0.00150
O6 0.00194 0.00304 -0.00123
O7 0.00223 0.00171 -0.00126
O8 -0.00268 0.00271 0.00482
O9 0.01108 0.00309 -0.00199
O10 0.00172 -0.00054 0.00223
O11 -0.00156 0.00040 0.00004
O12 0.01223 0.00293 -0.00232
O13 -0.00146 0.00745 0.00297
O14 -0.00160 0.00157 -0.00442
O15 0.00069 0.00004 0.00065
O16 -0.00853 -0.01185 0.00293
O17 -0.00547 -0.01502 -0.00076
O18 -0.00067 -0.00115 0.00096
O19 0.00002 0.00583 -0.00346
O20 -0.00437 -0.01182 0.00049
O21 -0.00705 0.00417 -0.00050
O22 -0.00002 -0.00066 -0.00033
O23 0.00090 0.00147 0.00229
O24 0.00026 -0.01369 0.00132
O25 0.01043 -0.00016 -0.00049
O26 0.00015 -0.00033 0.00022
O27 -0.00088 -0.00491 -0.00132
O28 0.00178 0.01400 0.00148
O29 -0.00054 -0.01061 -0.00062
O30 0.00015 0.00071 0.00051
O31 -0.00199 -0.00001 0.00339
O32 0.00691 0.00037 0.00084
O33 -0.02257 -0.02066 -0.01389
O34 0.00173 -0.00251 -0.00347
O35 -0.00161 -0.00414 -0.00221
O36 -0.00286 0.00272 -0.00016
Mg1 -0.00328 -0.00178 0.00052
Mg2 -0.00396 -0.00644 -0.00090
Mg3 -0.00436 -0.00944 -0.00870
Mg4 0.00678 0.01154 0.00059
Mg5 0.07340 0.12925 -0.00286
Mg6 0.00862 -0.00146 0.00396
Mg7 0.00019 0.00023 0.00255
Mg8 0.00003 -0.00295 0.00088
Mg9 -0.00406 0.00563 0.00287
Ga1 -0.00056 -0.00022 -0.00109
Ga2 -0.00683 -0.01701 -0.01286
Ga3 -0.00733 0.00793 0.00430
Ga4 -0.00548 -0.00933 -0.00126
Ga5 0.00024 0.00016 0.00060
Ga6 0.01708 -0.00230 0.01063

Mg5 moved by 0.00558 0.00322 0.01354
B1 0.00022 0.00023 0.00153
B2 -0.00988 0.00170 -0.00581
B3 -0.00083 -0.00155 0.00338
B4 -0.01286 -0.00508 -0.00791
B5 0.00090 0.00115 0.00193
B6 -0.00542 0.01120 -0.00107
B7 0.00456 0.00061 0.00571
B8 0.03502 -0.01162 -0.00188
B9 -0.00165 -0.00126 0.01338
B10 0.03021 -0.01346 0.00062
B11 -0.00220 0.00087 0.00382
B12 -0.00655 0.01773 -0.00332
O1 0.00768 -0.00680 0.01718
O2 -0.00067 -0.00202 -0.00688
O3 0.00084 -0.00147 -0.00191
O4 -0.00839 0.01017 0.00264
O5 0.00096 -0.00308 0.00137
O6 0.00040 0.00131 -0.00373
O7 0.00154 0.00209 -0.00404
O8 -0.00089 -0.00776 0.00229
O9 0.00097 0.00068 0.00644
O10 -0.00063 -0.00312 -0.00775
O11 -0.00149 0.00070 -0.00318
O12 0.00535 0.00020 0.00488
O13 0.00212 -0.00656 0.00438
O14 -0.00087 0.00071 -0.00466
O15 0.00075 -0.00223 -0.00410
O16 0.00325 -0.00021 0.01311
O17 -0.00601 0.00818 0.01780
O18 -0.00179 0.00250 -0.00759
O19 0.00016 0.00138 -0.00213
O20 0.00939 0.00214 0.01546
O21 0.00188 -0.00257 0.00092
O22 0.00137 -0.00066 -0.00378
O23 -0.00484 -0.00077 -0.00643
O24 0.00045 0.00800 0.01410
O25 -0.01071 0.00063 0.00023
O26 -0.00314 -0.00008 -0.00431
O27 -0.00065 -0.00022 -0.00714
O28 0.00001 0.00396 0.00414
O29 -0.00739 0.00778 0.00506
O30 0.00218 0.00134 -0.00573
O31 0.00319 -0.00091 -0.00750
O32 -0.01262 -0.00500 0.00452
O33 0.02180 0.01523 0.02483
O34 0.00204 -0.00010 -0.00516
O35 0.00126 0.00096 -0.00352
O36 0.00667 -0.00449 0.00457
Mg1 0.00157 -0.00018 0.00455
Mg2 0.00249 0.00121 -0.01216
Mg3 0.00288 0.01157 0.00825
Mg4 -0.00466 -0.00296 0.03472
Mg5 -0.05051 -0.03016 -0.15361
Mg6 0.00187 -0.00687 0.00521
Mg7 -0.00051 -0.00143 0.00706
Mg8 0.00060 0.00136 0.00479
Mg9 -0.00410 -0.00257 0.00267
Ga1 0.00225 0.00095 0.01325
Ga2 0.00284 0.01795 0.01498
Ga3 -0.00683 -0.00576 0.00514
Ga4 0.00413 0.00267 -0.01919
Ga5 -0.00177 0.00161 0.01178
Ga6 0.00404 -0.00779 0.00779

Mg5 moved by -0.00558 -0.00322 -0.01354
B1 -0.00012 -0.00002 -0.00165
B2 0.00969 -0.00186 0.00633
B3 0.00114 0.00154 -0.00331
B4 0.01262 0.00526 0.00718
B5 -0.00127 -0.00096 -0.00154
B6 0.00546 -0.01159 0.00215
B7 -0.00421 -0.00077 -0.00556
B8 -0.03481 0.01161 0.00137
B9 0.00177 0.00113 -0.01311
B10 -0.03069 0.01336 0.00044
B11 0.00231 -0.00123 -0.00358
B12 0.00679 -0.01715 0.00258
O1 -0.00537 0.00908 -0.01843
O2 -0.00213 0.00235 0.00606
O3 0.00129 0.00064 0.00270
O4 0.00685 -0.00789 -0.00092
O5 0.00005 0.00101 -0.00275
O6 0.00080 0.00099 0.00299
O7 0.00110 0.00194 0.00181
O8 -0.00025 0.00503 -0.00047
O9 -0.00357 0.00171 -0.00660
O10 0.00208 0.00066 0.00667
O11 -0.00121 -0.00093 0.00284
O12 -0.00254 0.00002 -0.00301
O13 0.00108 0.00731 -0.00433
O14 -0.00189 -0.00120 0.00347
O15 0.00131 0.00031 0.00343
O16 -0.00580 0.00279 -0.01057
O17 0.00684 -0.01011 -0.01910
O18 0.00284 0.00007 0.00656
O19 -0.00056 0.00093 0.00289
O20 -0.01036 -0.00535 -0.01333
O21 -0.00357 0.00271 -0.00251
O22 0.00026 -0.00145 0.00242
O23 0.00106 0.00000 0.00537
O24 0.00457 -0.00664 -0.01012
O25 0.01170 0.00115 -0.00215
O26 0.00054 0.00055 0.00364
O27 0.00336 -0.00278 0.00604
O28 -0.00159 -0.00122 -0.00242
O29 0.00588 -0.01156 -0.00450
O30 -0.00060 0.00108 0.00480
O31 -0.00249 0.00409 0.00683
O32 0.01111 0.00220 -0.00298
O33 -0.02774 -0.01590 -0.02868
O34 -0.00121 -0.00221 0.00455
O35 -0.00339 -0.00307 0.00474
O36 -0.00363 0.00402 -0.00338
Mg1 -0.00171 -0.00010 -0.00343
Mg2 -0.00292 -0.00185 0.01034
Mg3 -0.00327 -0.01182 -0.00989
Mg4 0.00518 0.00287 -0.03285
Mg5 0.05271 0.03070 0.15081
Mg6 -0.00216 0.00726 -0.00607
Mg7 0.00050 0.00208 -0.00588
Mg8 -0.00070 -0.00075 -0.00289
Mg9 0.00437 0.00223 -0.00393
Ga1 -0.00315 -0.00096 -0.01125
Ga2 -0.00378 -0.01983 -0.01412
Ga3 0.00495 0.00295 -0.00387
Ga4 -0.00415 -0.00197 0.01649
Ga5 0.00219 -0.00214 -0.00948
Ga6 -0.00157 0.01164 -0.00685

Mg6 moved by 0.01500 0.00000 0.00000
B1 0.00217 0.00128 0.00129
B2 0.00091 0.00096 0.00019
B3 0.02886 -0.00553 -0.00723
B4 0.03944 0.00551 0.00857
B5 -0.00072 -0.00230 0.00011
B6 -0.00660 -0.00084 0.00068
B7 0.00036 0.00939 0.00599
B8 -0.00277 0.03154 -0.00351
B9 -0.00216 0.00170 -0.00103
B10 0.00385 -0.00091 0.00058
B11 0.00177 -0.02227 0.00216
B12 -0.00845 -0.01823 -0.00675
O1 0.00100 0.00145 0.00046
O2 -0.00667 0.00541 -0.00092
O3 0.00068 -0.00130 -0.00153
O4 0.04488 0.01301 -0.01729
O5 -0.00072 -0.00158 -0.00119
O6 -0.01184 -0.00294 -0.00046
O7 -0.00018 0.00158 -0.00222
O8 -0.00593 0.00909 0.00556
O9 -0.00137 -0.00020 -0.00081
O10 -0.00009 -0.00649 -0.00041
O11 -0.00277 -0.00056 0.00059
O12 -0.01689 0.00223 0.00141
O13 0.00390 -0.00012 -0.00355
O14 0.00034 0.00134 0.00624
O15 0.00095 0.00033 0.00008
O16 -0.00024 0.00945 0.00101
O17 0.00325 -0.00027 -0.00032
O18 0.01594 0.00041 -0.00149
O19 0.00008 0.00324 0.00256
O20 0.04268 -0.02229 0.02137
O21 0.00118 0.00097 0.00228
O22 0.01386 0.00849 -0.00351
O23 -0.00195 -0.00001 -0.00161
O24 0.01144 -0.00462 0.00022
O25 -0.00192 -0.00008 0.00094
O26 -0.00508 -0.00293 -0.00492
O27 0.00119 -0.00275 0.00166
O28 -0.00859 -0.01055 -0.00404
O29 -0.00168 -0.00155 0.00107
O30 0.00536 0.00784 -0.00039
O31 0.00108 0.00076 -0.00147
O32 -0.00452 -0.01200 0.00138
O33 -0.00385 0.00168 -0.00302
O34 -0.00770 0.00772 0.00412
O35 0.00136 -0.00105 0.00041
O36 0.01880 -0.00133 0.00064
Mg1 0.05430 0.00030 0.01324
Mg2 0.00965 -0.00126 -0.00922
Mg3 0.00737 0.00270 -0.00055
Mg4 0.00151 -0.03041 -0.00753
Mg5 -0.00261 -0.00860 0.00476
Mg6 -0.21297 -0.00077 -0.00672
Mg7 -0.01288 0.00051 0.00037
Mg8 0.00061 0.02928 -0.00308
Mg9 0.00777 -0.00311 -0.00067
Ga1 0.00400 0.00308 0.00107
Ga2 0.00051 -0.00009 0.00337
Ga3 -0.00200 -0.00124 0.00027
Ga4 -0.00466 0.00977 0.00189
Ga5 0.00490 -0.00354 0.00117
Ga6 0.00184 0.00067 -0.00224

Mg6 moved by -0.01500 0.00000 0.00000
B1 -0.00208 -0.00108 -0.00141
B2 -0.00094 -0.00101 0.00030
B3 -0.02869 0.00541 0.00754
B4 -0.04014 -0.00522 -0.00956
B5 0.00038 0.00252 0.00026
B6 0.00657 0.00031 0.00041
B7 -0.00026 -0.00959 -0.00582
B8 0.00275 -0.03155 0.00289
B9 0.00222 -0.00187 0.00150
B10 -0.00411 0.00089 0.00051
B11 -0.00164 0.02198 -0.00186
B12 0.00832 0.01879 0.00601
O1 0.00126 0.00070 -0.00172
O2 0.00388 -0.00508 0.00007
O3 0.00147 0.00046 0.00236
O4 -0.04364 -0.00851 0.01701
O5 0.00169 -0.00057 -0.00016
O6 0.01301 0.00528 -0.00036
O7 0.00283 0.00244 0.00002
O8 0.00471 -0.01157 -0.00365
O9 -0.00130 0.00259 0.00064
O10 0.00157 0.00411 -0.00069
O11 0.00009 0.00034 -0.00093
O12 0.01970 -0.00208 0.00049
O13 -0.00068 0.00087 0.00363
O14 -0.00424 -0.00207 -0.00654
O15 0.00110 -0.00225 -0.00073
O16 -0.00185 -0.00726 0.00091
O17 -0.00277 -0.00150 -0.00092
O18 -0.01479 0.00210 0.00045
O19 -0.00050 -0.00095 -0.00177
O20 -0.04742 0.02154 -0.02218
O21 -0.00286 -0.00079 -0.00388
O22 -0.01166 -0.01112 0.00284
O23 -0.00184 -0.00078 0.00059
O24 -0.00855 0.00524 0.00147
O25 0.00288 0.00184 -0.00290
O26 0.00256 0.00332 0.00420
O27 0.00151 -0.00022 -0.00280
O28 0.00713 0.01345 0.00586
O29 0.00014 -0.00218 -0.00050
O30 -0.00377 -0.00545 -0.00053
O31 -0.00035 0.00240 0.00076
O32 0.00305 0.00926 0.00022
O33 0.00147 -0.00080 0.00154
O34 0.00855 -0.01006 -0.00479
O35 -0.00344 -0.00103 0.00083
O36 -0.01574 0.00120 0.00072
Mg1 -0.05322 -0.00054 -0.01172
Mg2 -0.01006 0.00069 0.00732
Mg3 -0.00781 -0.00318 -0.00110
Mg4 -0.00067 0.03062 0.00879
Mg5 0.00321 0.00825 -0.00611
Mg6 0.21330 -0.00318 0.00837
Mg7 0.01290 0.00015 0.00061
Mg8 -0.00052 -0.02889 0.00505
Mg9 -0.00754 0.00283 -0.00057
Ga1 -0.00487 -0.00311 0.00096
Ga2 -0.00131 -0.00160 -0.00247
Ga3 0.00016 -0.00154 0.00088
Ga4 0.00481 -0.00912 -0.00459
Ga5 -0.00453 0.00306 0.00117
Ga6 0.00055 0.00305 0.00310

Mg6 moved by 0.00750 0.01299 0.00000
B1 0.00182 -0.00151 0.00012
B2 -0.00031 0.00100 0.00017
B3 0.02050 -0.00992 -0.00163
B4 0.01338 -0.01314 0.00556
B5 -0.00289 -0.00099 0.00155
B6 -0.00343 -0.00662 0.00060
B7 0.01925 0.02238 0.00797
B8 0.01725 0.03648 -0.00979
B9 0.00007 0.00241 -0.00107
B10 0.00272 0.00353 0.00047
B11 -0.00767 0.00515 -0.00511
B12 -0.02706 0.01212 0.00107
O1 0.00208 0.00066 -0.00005
O2 0.00289 -0.00329 -0.00074
O3 -0.00060 0.00081 -0.00188
O4 0.03845 0.02718 -0.01886
O5 0.00000 -0.00089 -0.00161
O6 -0.00682 -0.00091 -0.00025
O7 0.00100 0.00210 -0.00013
O8 0.00761 0.00461 0.00187
O9 -0.00179 -0.00030 0.00033
O10 -0.00205 -0.01392 -0.00078
O11 -0.00247 0.00049 -0.00071
O12 -0.00556 0.00437 0.00107
O13 0.00168 0.00323 -0.00402
O14 -0.00610 0.01503 0.00476
O15 0.00207 -0.00073 0.00076
O16 0.00589 -0.00658 0.00163
O17 0.00163 0.00126 0.00299
O18 0.00063 0.00575 -0.00552
O19 0.00112 0.00336 0.00050
O20 0.00942 0.01105 0.00277
O21 0.00035 0.00289 -0.00126
O22 0.00877 0.01193 -0.00045
O23 -0.00080 -0.00118 -0.00287
O24 0.00563 -0.01430 0.00446
O25 -0.00195 -0.00103 0.00142
O26 -0.01316 -0.00245 -0.00495
O27 0.00097 -0.00304 0.00051
O28 -0.01039 0.00071 -0.00361
O29 -0.00105 -0.00536 -0.00234
O30 0.00157 -0.00348 0.00365
O31 0.00010 0.00011 -0.00123
O32 -0.01251 -0.01686 0.00206
O33 -0.00176 -0.00016 -0.00121
O34 -0.00316 0.00608 -0.00025
O35 -0.00050 -0.00186 0.00247
O36 0.01187 0.03324 0.01183
Mg1 0.02709 -0.01473 0.00903
Mg2 0.00551 -0.00689 -0.00669
Mg3 0.00081 0.00788 -0.00065
Mg4 -0.02582 0.01498 0.00468
Mg5 -0.00666 0.00044 -0.00364
Mg6 -0.10757 -0.16885 0.00261
Mg7 -0.00659 -0.01081 0.00048
Mg8 0.02487 0.04421 -0.01091
Mg9 0.00663 0.00469 -0.00064
Ga1 -0.00092 0.00546 0.00122
Ga2 0.00132 -0.00108 0.00345
Ga3 -0.00119 -0.00004 -0.00219
Ga4 0.00994 0.01238 0.01066
Ga5 0.00544 0.00200 0.00143
Ga6 0.00039 0.00089 0.00091

Mg6 moved by -0.00750 -0.01299 0.00000
B1 -0.00171 0.00170 -0.00026
B2 0.00025 -0.00101 0.00032
B3 -0.02017 0.00987 0.00175
B4 -0.01361 0.01356 -0.00627
B5 0.00254 0.00119 -0.00117
B6 0.00339 0.00608 0.00048
B7 -0.01895 -0.02240 -0.00759
B8 -0.01686 -0.03630 0.00893
B9 0.00000 -0.00257 0.00155
B10 -0.00296 -0.00357 0.00062
B11 0.00789 -0.00531 0.00538
B12 0.02736 -0.01144 -0.00182
O1 0.00020 0.00147 -0.00122
O2 -0.00566 0.00357 -0.00008
O3 0.00272 -0.00164 0.00270
O4 -0.03635 -0.02282 0.01824
O5 0.00098 -0.00127 0.00024
O6 0.00799 0.00321 -0.00054
O7 0.00164 0.00193 -0.00206
O8 -0.00876 -0.00738 -0.00011
O9 -0.00088 0.00268 -0.00047
O10 0.00354 0.01148 -0.00037
O11 -0.00023 -0.00072 0.00037
O12 0.00835 -0.00419 0.00078
O13 0.00156 -0.00250 0.00410
O14 0.00264 -0.01579 -0.00535
O15 -0.00002 -0.00118 -0.00140
O16 -0.00802 0.00878 0.00032
O17 -0.00114 -0.00301 -0.00421
O18 0.00077 -0.00208 0.00548
O19 -0.00153 -0.00106 0.00029
O20 -0.00993 -0.01416 -0.00082
O21 -0.00205 -0.00272 -0.00034
O22 -0.00723 -0.01410 -0.00096
O23 -0.00299 0.00040 0.00183
O24 -0.00275 0.01469 -0.00265
O25 0.00291 0.00280 -0.00337
O26 0.01054 0.00289 0.00422
O27 0.00173 0.00006 -0.00164
O28 0.00900 0.00200 0.00544
O29 -0.00050 0.00164 0.00293
O30 -0.00008 0.00588 -0.00464
O31 0.00062 0.00304 0.00051
O32 0.01101 0.01414 -0.00043
O33 -0.00063 0.00105 -0.00029
O34 0.00396 -0.00838 -0.00033
O35 -0.00159 -0.00024 -0.00122
O36 -0.00845 -0.03674 -0.01247
Mg1 -0.02715 0.01421 -0.00789
Mg2 -0.00596 0.00625 0.00490
Mg3 -0.00133 -0.00822 -0.00101
Mg4 0.02621 -0.01508 -0.00338
Mg5 0.00717 -0.00084 0.00228
Mg6 0.10343 0.17065 -0.00133
Mg7 0.00659 0.01142 0.00050
Mg8 -0.02554 -0.04465 0.01320
Mg9 -0.00633 -0.00506 -0.00060
Ga1 0.00002 -0.00544 0.00080
Ga2 -0.00212 -0.00060 -0.00253
Ga3 -0.00065 -0.00275 0.00331
Ga4 -0.00988 -0.01174 -0.01350
Ga5 -0.00504 -0.00253 0.00091
Ga6 0.00200 0.00284 -0.00005

Mg6 moved by 0.00558 0.00322 0.01354
B1 0.00319 0.00076 0.00319
B2 0.00050 0.00016 0.00220
B3 -0.00636 0.00445 -0.00266
B4 0.02844 0.00394 0.00148
B5 -0.00279 0.00068 0.00348
B6 -0.00282 -0.00187 0.01170
B7 0.02184 0.02052 0.00286
B8 0.00127 0.00083 -0.00501
B9 -0.00085 -0.00114 0.00253
B10 0.00161 0.00133 0.00214
B11 0.00126 -0.02489 -0.00072
B12 -0.02136 0.00844 -0.00467
O1 0.00112 0.00131 -0.00279
O2 -0.00611 0.00589 0.00184
O3 -0.00139 -0.00165 -0.00597
O4 0.00183 0.00089 0.01762
O5 0.00026 -0.00108 -0.00362
O6 0.00247 0.00072 0.00209
O7 0.00061 0.00212 -0.00484
O8 0.00614 0.00085 0.00821
O9 -0.00216 0.00013 -0.00279
O10 -0.00255 -0.01216 0.00202
O11 -0.00313 -0.00018 -0.00336
O12 -0.00933 0.00144 0.00365
O13 -0.00075 0.00063 -0.00774
O14 0.00609 0.00105 0.01358
O15 0.00194 -0.00151 -0.00320
O16 0.00307 -0.00209 0.00401
O17 0.00272 0.00275 -0.00602
O18 -0.00185 -0.00204 0.01064
O19 0.00240 0.00125 -0.00436
O20 0.03114 -0.01521 0.03291
O21 0.00189 -0.00171 -0.00635
O22 0.00647 0.01082 0.01224
O23 -0.00169 -0.00084 -0.00510
O24 0.00303 0.00173 0.00719
O25 -0.00034 0.00077 -0.00283
O26 -0.01191 -0.00198 0.00054
O27 0.00150 -0.00213 -0.00342
O28 -0.00953 -0.00587 0.00326
O29 -0.00027 -0.00417 -0.00345
O30 0.00488 0.00826 0.00316
O31 0.00090 0.00191 -0.00405
O32 -0.00324 -0.00499 0.00287
O33 -0.00268 0.00036 -0.00437
O34 0.00147 -0.00245 0.00366
O35 -0.00055 0.00108 -0.00430
O36 0.00959 0.02304 0.02536
Mg1 0.03148 -0.00138 -0.01189
Mg2 -0.00326 -0.00154 0.00155
Mg3 0.00195 0.00248 -0.01010
Mg4 -0.01324 0.00430 -0.01804
Mg5 0.00085 -0.00838 0.00587
Mg6 -0.08543 -0.03542 -0.11965
Mg7 -0.00503 -0.00259 0.03384
Mg8 0.00260 0.00795 -0.01997
Mg9 0.00353 0.00005 -0.00988
Ga1 0.00061 0.00223 0.00648
Ga2 0.00299 -0.00056 0.01137
Ga3 -0.00256 -0.00340 0.00931
Ga4 0.00747 0.01320 0.01149
Ga5 0.00262 -0.00065 0.00742
Ga6 -0.00059 0.00349 0.00939

Mg6 moved by -0.00558 -0.00322 -0.01354
B1 -0.00305 -0.00059 -0.00332
B2 -0.00055 -0.00019 -0.00168
B3 0.00682 -0.00451 0.00273
B4 -0.02895 -0.00364 -0.00213
B5 0.00244 -0.00046 -0.00310
B6 0.00284 0.00136 -0.01086
B7 -0.02150 -0.02048 -0.00261
B8 -0.00139 -0.00103 0.00449
B9 0.00088 0.00098 -0.00207
B10 -0.00187 -0.00136 -0.00104
B11 -0.00110 0.02452 0.00100
B12 0.02157 -0.00772 0.00401
O1 0.00114 0.00083 0.00149
O2 0.00328 -0.00554 -0.00264
O3 0.00350 0.00082 0.00676
O4 -0.00371 0.00109 -0.01564
O5 0.00074 -0.00107 0.00222
O6 -0.00132 0.00157 -0.00285
O7 0.00203 0.00193 0.00264
O8 -0.00729 -0.00361 -0.00643
O9 -0.00051 0.00226 0.00259
O10 0.00399 0.00965 -0.00312
O11 0.00042 -0.00005 0.00304
O12 0.01217 -0.00127 -0.00178
O13 0.00404 0.00012 0.00790
O14 -0.00899 -0.00152 -0.01458
O15 0.00011 -0.00040 0.00258
O16 -0.00522 0.00427 -0.00206
O17 -0.00227 -0.00458 0.00482
O18 0.00332 0.00611 -0.00999
O19 -0.00280 0.00105 0.00515
O20 -0.03457 0.01370 -0.03228
O21 -0.00364 0.00192 0.00478
O22 -0.00390 -0.01378 -0.01230
O23 -0.00211 0.00005 0.00407
O24 -0.00017 -0.00107 -0.00547
O25 0.00129 0.00100 0.00085
O26 0.00926 0.00239 -0.00121
O27 0.00121 -0.00085 0.00230
O28 0.00808 0.00868 -0.00158
O29 -0.00127 0.00046 0.00401
O30 -0.00329 -0.00582 -0.00408
O31 -0.00017 0.00123 0.00336
O32 0.00181 0.00227 -0.00130
O33 0.00031 0.00051 0.00286
O34 -0.00068 0.00018 -0.00425
O35 -0.00151 -0.00317 0.00555
O36 -0.00628 -0.02569 -0.02511
Mg1 -0.03138 0.00102 0.01275
Mg2 0.00284 0.00095 -0.00325
Mg3 -0.00243 -0.00288 0.00837
Mg4 0.01398 -0.00455 0.01909
Mg5 -0.00031 0.00810 -0.00716
Mg6 0.08631 0.03623 0.11702
Mg7 0.00489 0.00315 -0.03206
Mg8 -0.00254 -0.00714 0.02190
Mg9 -0.00327 -0.00038 0.00862
Ga1 -0.00148 -0.00221 -0.00449
Ga2 -0.00386 -0.00109 -0.01047
Ga3 0.00076 0.00064 -0.00817
Ga4 -0.00747 -0.01275 -0.01418
Ga5 -0.00221 0.00013 -0.00515
Ga6 0.00299 0.00019 -0.00854

Mg7 moved by 0.01500 0.00000 0.00000
B1 0.03743 -0.00465 0.00797
B2 -0.00733 -0.00116 0.00036
B3 0.03342 -0.00479 0.00786
B4 0.00228 -0.00035 0.00274
B5 -0.00225 -0.02998 -0.00163
B6 0.00429 0.00078 0.00049
B7 -0.00040 0.01281 -0.00668
B8 -0.00020 0.00133 -0.00049
B9 -0.00384 0.01652 -0.00571
B10 0.00115 -0.00078 0.00066
B11 0.00158 -0.02527 -0.00112
B12 -0.00082 -0.00156 -0.00324
O1 0.00409 0.00044 0.00334
O2 -0.00679 0.00576 -0.00030
O3 0.03524 0.01035 0.01615
O4 -0.00057 -0.00019 0.00275
O5 0.00499 -0.00074 -0.00207
O6 -0.01188 -0.00301 0.00038
O7 -0.00724 0.01200 -0.00296
O8 -0.00182 -0.00059 0.00390
O9 0.00103 0.00194 -0.00283
O10 0.00033 -0.00647 -0.00129
O11 -0.01719 -0.00295 -0.00039
O12 -0.00060 0.00029 0.00029
O13 -0.00208 -0.00112 -0.00383
O14 0.00710 0.00142 -0.00234
O15 -0.00377 0.00751 -0.00030
O16 -0.00107 0.00254 0.00137
O17 -0.00055 -0.00152 0.00049
O18 0.01521 0.00135 0.00122
O19 0.03258 -0.00934 -0.01529
O20 -0.00024 0.00027 -0.00259
O21 -0.00445 0.00157 0.00200
O22 0.01544 0.00364 -0.00255
O23 0.00584 0.00520 -0.00153
O24 0.00187 -0.00012 0.00169
O25 0.00017 0.00203 -0.00149
O26 -0.00464 -0.00335 0.00280
O27 -0.00298 -0.00762 0.00219
O28 -0.00160 -0.00022 -0.00295
O29 -0.00240 -0.00154 0.00030
O30 0.00545 0.00794 -0.00209
O31 -0.00031 -0.00541 -0.00007
O32 -0.00083 -0.00233 0.00095
O33 -0.00151 0.00000 -0.00015
O34 -0.00787 0.00735 -0.00190
O35 0.01423 0.00091 0.00068
O36 0.00425 -0.00021 0.00184
Mg1 0.00953 0.00087 -0.00710
Mg2 -0.00011 -0.00048 -0.00238
Mg3 0.00251 0.00145 -0.00078
Mg4 -0.00245 -0.00615 0.00373
Mg5 0.00010 -0.00028 -0.00113
Mg6 -0.01302 0.00008 -0.00047
Mg7 -0.15682 0.00136 0.00246
Mg8 -0.00297 0.00850 0.00545
Mg9 0.00277 -0.00187 -0.00059
Ga1 0.01087 -0.00037 0.00090
Ga2 -0.00538 0.01417 0.01033
Ga3 -0.00598 -0.01058 0.00384
Ga4 -0.00018 0.00064 0.00128
Ga5 0.01062 -0.00073 0.00116
Ga6 0.01777 0.00468 -0.01331

Mg7 moved by -0.01500 0.00000 0.00000
B1 -0.03700 0.00507 -0.00776
B2 0.00729 0.00113 0.00007
B3 -0.03334 0.00467 -0.00810
B4 -0.00261 0.00037 -0.00343
B5 0.00190 0.03020 0.00208
B6 -0.00434 -0.00130 0.00054
B7 0.00046 -0.01298 0.00678
B8 0.00012 -0.00133 -0.00007
B9 0.00426 -0.01676 0.00623
B10 -0.00139 0.00072 0.00045
B11 -0.00148 0.02494 0.00132
B12 0.00110 0.00224 0.00255
O1 -0.00186 0.00170 -0.00462
O2 0.00400 -0.00542 -0.00047
O3 -0.03036 -0.00980 -0.01312
O4 -0.00088 0.00239 -0.00106
O5 -0.00401 -0.00140 0.00068
O6 0.01304 0.00533 -0.00107
O7 0.00978 -0.00789 0.00067
O8 0.00064 -0.00213 -0.00211
O9 -0.00367 0.00045 0.00265
O10 0.00115 0.00410 0.00022
O11 0.01452 0.00267 0.00001
O12 0.00346 -0.00006 0.00158
O13 0.00534 0.00186 0.00392
O14 -0.01120 -0.00227 -0.00007
O15 0.00583 -0.00941 -0.00038
O16 -0.00110 -0.00035 0.00055
O17 0.00103 -0.00027 -0.00170
O18 -0.01409 0.00113 -0.00212
O19 -0.03492 0.01339 0.01796
O20 -0.00070 -0.00314 0.00431
O21 0.00274 -0.00139 -0.00359
O22 -0.01320 -0.00637 0.00034
O23 -0.00964 -0.00595 0.00052
O24 0.00102 0.00070 0.00003
O25 0.00080 -0.00025 -0.00048
O26 0.00212 0.00374 -0.00344
O27 0.00566 0.00479 -0.00340
O28 0.00003 0.00301 0.00467
O29 0.00086 -0.00218 0.00027
O30 -0.00386 -0.00555 0.00111
O31 0.00098 0.00851 -0.00065
O32 -0.00061 -0.00046 0.00062
O33 -0.00087 0.00090 -0.00134
O34 0.00872 -0.00969 0.00132
O35 -0.01628 -0.00270 0.00038
O36 -0.00120 -0.00026 -0.00064
Mg1 -0.00968 -0.00116 0.00810
Mg2 -0.00032 -0.00015 0.00059
Mg3 -0.00296 -0.00186 -0.00095
Mg4 0.00319 0.00615 -0.00250
Mg5 0.00050 -0.00005 -0.00022
Mg6 0.01277 0.00041 -0.00019
Mg7 0.15657 -0.00337 -0.00337
Mg8 0.00288 -0.00792 -0.00354
Mg9 -0.00253 0.00156 -0.00065
Ga1 -0.01174 0.00025 0.00103
Ga2 0.00456 -0.01586 -0.00941
Ga3 0.00398 0.00778 -0.00268
Ga4 0.00016 0.00005 -0.00397
Ga5 -0.01026 0.00032 0.00118
Ga6 -0.01540 -0.00087 0.01436

Mg7 moved by 0.00750 0.01299 0.00000
B1 0.02488 -0.01680 0.00172
B2 -0.00355 -0.00691 0.00042
B3 0.02262 -0.01163 0.00112
B4 0.00117 -0.00130 0.00257
B5 -0.01688 0.00497 0.00622
B6 0.00098 0.00432 0.00050
B7 0.02109 0.02691 -0.00835
B8 0.00203 0.00175 -0.00316
B9 0.02287 0.02907 -0.00742
B10 0.00092 0.00065 0.00059
B11 -0.01126 0.00606 0.00693
B12 -0.00084 0.00077 -0.00020
O1 0.00187 0.00423 0.00223
O2 0.00301 -0.00289 0.00034
O3 0.02585 0.02228 0.01598
O4 -0.00213 0.00211 0.00430
O5 0.00277 0.00114 -0.00478
O6 -0.00711 -0.00079 -0.00036
O7 0.00053 0.01147 -0.00015
O8 -0.00006 -0.00123 0.00006
O9 0.00071 0.00466 0.00083
O10 -0.00195 -0.01412 -0.00110
O11 -0.01102 0.00007 -0.00024
O12 0.00023 0.00077 0.00047
O13 -0.00124 -0.00140 -0.00294
O14 0.00006 0.01420 -0.00022
O15 0.00668 -0.00486 -0.00059
O16 -0.00033 0.00064 0.00075
O17 -0.00006 -0.00564 0.00332
O18 0.00393 0.01224 -0.00148
O19 0.00552 0.01509 0.00041
O20 0.00086 0.00107 -0.00066
O21 -0.00058 -0.00106 -0.00194
O22 0.00792 0.01170 -0.00226
O23 0.00147 -0.00716 -0.00323
O24 0.00174 -0.00147 0.00450
O25 0.00084 0.00049 -0.00151
O26 -0.01288 -0.00275 0.00140
O27 -0.01126 -0.00359 0.00120
O28 -0.00172 0.00062 -0.00191
O29 -0.00177 -0.00163 0.00061
O30 0.00211 -0.00361 -0.00358
O31 -0.00524 -0.01353 -0.00011
O32 -0.00210 -0.00322 0.00151
O33 -0.00220 -0.00092 -0.00065
O34 -0.00306 0.00615 0.00118
O35 0.00650 0.02967 -0.01216
O36 0.00229 -0.00074 -0.00136
Mg1 0.00386 -0.00573 -0.00263
Mg2 -0.00033 -0.00059 -0.00052
Mg3 -0.00037 0.00302 -0.00081
Mg4 -0.00821 0.00162 -0.00388
Mg5 0.00013 -0.00010 -0.00258
Mg6 -0.00642 -0.01107 -0.00055
Mg7 -0.07728 -0.13203 -0.00048
Mg8 0.00393 0.00925 0.00866
Mg9 0.00290 0.00127 -0.00066
Ga1 0.00527 0.00966 0.00095
Ga2 0.00546 0.01483 0.01411
Ga3 -0.01627 0.00226 -0.00931
Ga4 0.00021 0.00042 0.00069
Ga5 0.00592 0.00840 0.00118
Ga6 0.00694 -0.00708 -0.00295

Mg7 moved by -0.00750 -0.01299 0.00000
B1 -0.02476 0.01700 -0.00178
B2 0.00351 0.00689 0.00001
B3 -0.02228 0.01163 -0.00108
B4 -0.00150 0.00131 -0.00325
B5 0.01629 -0.00505 -0.00579
B6 -0.00101 -0.00487 0.00053
B7 -0.02076 -0.02684 0.00817
B8 -0.00210 -0.00175 0.00259
B9 -0.02280 -0.02963 0.00823
B10 -0.00119 -0.00067 0.00052
B11 0.01152 -0.00619 -0.00673
B12 0.00112 -0.00007 -0.00049
O1 0.00038 -0.00213 -0.00351
O2 -0.00578 0.00318 -0.00112
O3 -0.02141 -0.02235 -0.01339
O4 0.00066 0.00012 -0.00259
O5 -0.00178 -0.00327 0.00341
O6 0.00829 0.00308 -0.00035
O7 0.00214 -0.00745 -0.00204
O8 -0.00112 -0.00150 0.00172
O9 -0.00337 -0.00229 -0.00102
O10 0.00343 0.01169 0.00007
O11 0.00833 -0.00031 -0.00013
O12 0.00263 -0.00054 0.00138
O13 0.00450 0.00216 0.00303
O14 -0.00366 -0.01493 -0.00182
O15 -0.00465 0.00303 -0.00006
O16 -0.00183 0.00155 0.00118
O17 0.00053 0.00387 -0.00454
O18 -0.00252 -0.00827 -0.00080
O19 -0.00565 -0.01300 0.00017
O20 -0.00178 -0.00393 0.00237
O21 -0.00114 0.00125 0.00036
O22 -0.00639 -0.01384 0.00098
O23 -0.00513 0.00632 0.00213
O24 0.00114 0.00204 -0.00277
O25 0.00014 0.00127 -0.00046
O26 0.01025 0.00319 -0.00204
O27 0.01407 0.00065 -0.00240
O28 0.00015 0.00217 0.00361
O29 0.00023 -0.00209 -0.00003
O30 -0.00061 0.00602 0.00267
O31 0.00591 0.01668 -0.00064
O32 0.00065 0.00044 0.00007
O33 -0.00018 0.00180 -0.00087
O34 0.00385 -0.00844 -0.00183
O35 -0.00876 -0.03477 0.01556
O36 0.00075 0.00025 0.00255
Mg1 -0.00404 0.00539 0.00375
Mg2 -0.00010 -0.00005 -0.00127
Mg3 -0.00009 -0.00340 -0.00091
Mg4 0.00886 -0.00164 0.00512
Mg5 0.00046 -0.00023 0.00124
Mg6 0.00616 0.01150 -0.00010
Mg7 0.07526 0.13417 -0.00019
Mg8 -0.00407 -0.00867 -0.00688
Mg9 -0.00264 -0.00161 -0.00059
Ga1 -0.00625 -0.00960 0.00098
Ga2 -0.00620 -0.01653 -0.01300
Ga3 0.01444 -0.00503 0.01046
Ga4 -0.00021 0.00028 -0.00338
Ga5 -0.00546 -0.00896 0.00116
Ga6 -0.00448 0.01096 0.00383

Mg7 moved by 0.00558 0.00322 0.01354
B1 0.03210 -0.01301 -0.00055
B2 -0.00178 -0.00267 0.01371
B3 0.03507 -0.01256 -0.00242
B4 0.00379 0.00097 0.00541
B5 -0.00642 0.01179 -0.00188
B6 0.00083 0.00104 0.00193
B7 -0.01274 -0.00461 -0.00792
B8 -0.00093 -0.00238 0.00297
B9 -0.01017 0.00103 -0.00604
B10 0.00045 0.00040 0.00204
B11 -0.00590 0.01789 -0.00305
B12 -0.00148 0.00184 0.00315
O1 0.00375 0.00336 -0.00475
O2 0.00364 -0.00414 0.00347
O3 0.03111 0.01786 0.03053
O4 0.00064 0.00305 -0.00352
O5 0.00251 -0.00276 -0.00779
O6 -0.01140 -0.00241 0.00344
O7 -0.00567 0.01197 0.00386
O8 0.00048 -0.00204 -0.00376
O9 -0.00361 0.00274 -0.00648
O10 0.00166 0.00129 0.00259
O11 -0.01243 -0.00179 0.00272
O12 0.00025 0.00001 -0.00218
O13 -0.00131 -0.00003 -0.00572
O14 -0.00422 0.00768 0.01150
O15 0.00439 -0.00322 0.00270
O16 -0.00069 0.00119 -0.00182
O17 0.00061 -0.00072 -0.00295
O18 0.01059 0.00456 0.01438
O19 -0.00736 0.01055 0.01872
O20 -0.00255 -0.00003 -0.00617
O21 -0.00057 -0.00106 -0.00391
O22 0.00428 -0.00235 0.01249
O23 -0.00119 -0.00714 0.00393
O24 0.00174 0.00137 -0.00300
O25 0.00007 0.00138 -0.00344
O26 0.00236 0.00006 0.00471
O27 0.00374 -0.00205 0.00573
O28 -0.00207 -0.00067 -0.00635
O29 -0.00065 -0.00203 -0.00233
O30 -0.00022 -0.00559 0.00233
O31 0.00020 0.00049 0.00282
O32 -0.00077 -0.00104 -0.00239
O33 -0.00160 -0.00075 -0.00279
O34 -0.00734 0.00834 0.00378
O35 0.00571 -0.00879 0.01814
O36 0.00205 -0.00244 -0.00569
Mg1 -0.00437 -0.00277 0.00361
Mg2 -0.00157 0.00089 0.00589
Mg3 0.00028 0.00093 0.00278
Mg4 0.00264 -0.00685 0.00593
Mg5 -0.00018 -0.00200 0.00580
Mg6 -0.00493 -0.00251 0.03216
Mg7 -0.05614 -0.03429 -0.15382
Mg8 0.00276 0.01194 0.00986
Mg9 0.00155 -0.00033 0.00253
Ga1 0.00378 0.00226 -0.01608
Ga2 0.00363 0.01835 0.01450
Ga3 0.00186 -0.01123 0.00729
Ga4 0.00284 0.00126 0.01084
Ga5 0.00420 0.00183 -0.01589
Ga6 -0.00533 -0.00209 0.00448

Mg7 moved by -0.00558 -0.00322 -0.01354
B1 -0.03178 0.01330 0.00045
B2 0.00168 0.00259 -0.01299
B3 -0.03504 0.01256 0.00246
B4 -0.00415 -0.00095 -0.00610
B5 0.00600 -0.01174 0.00219
B6 -0.00085 -0.00156 -0.00091
B7 0.01295 0.00428 0.00811
B8 0.00087 0.00237 -0.00352
B9 0.01039 -0.00105 0.00650
B10 -0.00070 -0.00043 -0.00095
B11 0.00606 -0.01816 0.00334
B12 0.00178 -0.00117 -0.00383
O1 -0.00144 -0.00120 0.00348
O2 -0.00645 0.00448 -0.00427
O3 -0.02520 -0.01701 -0.02733
O4 -0.00212 -0.00085 0.00520
O5 -0.00151 0.00058 0.00636
O6 0.01266 0.00474 -0.00417
O7 0.00827 -0.00788 -0.00603
O8 -0.00166 -0.00068 0.00553
O9 0.00092 -0.00033 0.00627
O10 -0.00020 -0.00369 -0.00367
O11 0.00972 0.00154 -0.00310
O12 0.00263 0.00020 0.00402
O13 0.00455 0.00077 0.00583
O14 -0.00076 -0.00895 -0.01500
O15 -0.00235 0.00135 -0.00335
O16 -0.00148 0.00101 0.00373
O17 -0.00013 -0.00107 0.00176
O18 -0.00946 -0.00167 -0.01575
O19 0.00662 -0.00812 -0.01790
O20 0.00164 -0.00285 0.00791
O21 -0.00114 0.00124 0.00234
O22 -0.00223 -0.00018 -0.01448
O23 -0.00255 0.00636 -0.00493
O24 0.00114 -0.00079 0.00471
O25 0.00089 0.00039 0.00149
O26 -0.00489 0.00040 -0.00540
O27 -0.00112 -0.00093 -0.00688
O28 0.00050 0.00346 0.00806
O29 -0.00091 -0.00168 0.00294
O30 0.00177 0.00802 -0.00331
O31 0.00049 0.00260 -0.00353
O32 -0.00068 -0.00173 0.00395
O33 -0.00078 0.00162 0.00132
O34 0.00823 -0.01073 -0.00444
O35 -0.00784 0.00653 -0.01692
O36 0.00097 0.00199 0.00691
Mg1 0.00418 0.00251 -0.00244
Mg2 0.00111 -0.00150 -0.00768
Mg3 -0.00074 -0.00133 -0.00448
Mg4 -0.00195 0.00691 -0.00468
Mg5 0.00077 0.00167 -0.00716
Mg6 0.00481 0.00306 -0.03362
Mg7 0.05429 0.03401 0.15646
Mg8 -0.00293 -0.01149 -0.00803
Mg9 -0.00133 0.00000 -0.00374
Ga1 -0.00463 -0.00228 0.01811
Ga2 -0.00429 -0.01984 -0.01353
Ga3 -0.00376 0.00833 -0.00622
Ga4 -0.00281 -0.00057 -0.01353
Ga5 -0.00384 -0.00232 0.01823
Ga6 0.00777 0.00585 -0.00375

Mg8 moved by 0.01500 0.00000 0.00000
B1 0.00063 0.00073 0.00000
B2 0.00224 0.00098 0.00156
B3 -0.00396 -0.01856 -0.00544
B4 0.00162 -0.02028 0.00023
B5 0.00490 -0.00102 0.00015
B6 -0.00211 0.00122 -0.00065
B7 -0.00333 0.02971 -0.00193
B8 -0.00203 0.00929 0.00533
B9 -0.00705 0.00050 0.00005
B10 -0.00046 -0.00244 0.00038
B11 0.03651 0.00050 0.00836
B12 0.02517 -0.00172 -0.00713
O1 -0.00021 0.00072 -0.00012
O2 -0.01911 0.00264 -0.00135
O3 0.00129 -0.00130 -0.00017
O4 -0.00094 -0.00384 0.00115
O5 -0.00051 -0.00133 -0.00207
O6 -0.00465 0.00944 0.00406
O7 -0.00023 0.00172 -0.00142
O8 -0.01140 -0.00443 0.00057
O9 -0.00192 -0.00012 -0.00258
O10 0.03802 0.00871 -0.01412
O11 -0.00124 0.00047 0.00084
O12 -0.00282 0.00531 0.00146
O13 0.00484 0.00031 -0.00015
O14 0.01370 -0.00250 -0.00255
O15 -0.00306 0.00049 -0.00380
O16 -0.00841 0.00770 0.00437
O17 0.00069 -0.00148 -0.00146
O18 -0.00259 -0.00867 -0.00088
O19 -0.00118 0.00160 0.00088
O20 0.00356 0.00400 0.00144
O21 -0.00083 -0.00077 0.00132
O22 -0.01007 -0.01049 -0.00426
O23 -0.00547 -0.00191 0.00201
O24 -0.00116 -0.00364 -0.00319
O25 0.00048 0.00114 -0.00173
O26 0.00889 -0.00320 -0.00046
O27 0.00392 -0.00036 0.00350
O28 0.01180 0.00924 -0.00694
O29 -0.00060 0.00064 0.00298
O30 0.03863 -0.01289 0.01399
O31 0.00433 0.00158 -0.00072
O32 0.01504 -0.00103 -0.00061
O33 -0.00139 0.00146 -0.00045
O34 -0.00008 0.00772 0.00001
O35 0.00129 -0.00131 -0.00285
O36 0.01132 0.00162 0.00782
Mg1 0.00719 0.00277 0.00026
Mg2 0.00248 0.00131 -0.00093
Mg3 0.04832 -0.00039 0.01121
Mg4 0.00757 -0.00280 0.00071
Mg5 0.00300 -0.00183 -0.00069
Mg6 0.00032 0.02910 -0.00469
Mg7 -0.00298 0.00664 0.00345
Mg8 -0.18896 0.00369 0.00447
Mg9 0.00088 -0.02813 -0.00859
Ga1 0.01486 -0.00248 -0.01135
Ga2 -0.00203 -0.00100 0.00037
Ga3 0.00000 0.00011 0.00344
Ga4 -0.02026 0.00063 -0.00122
Ga5 -0.00463 -0.01404 0.01040
Ga6 0.00214 0.00023 -0.00231

Mg8 moved by -0.01500 0.00000 0.00000
B1 -0.00053 -0.00049 -0.00011
B2 -0.00226 -0.00099 -0.00106
B3 0.00467 0.01863 0.00555
B4 -0.00194 0.02024 -0.00096
B5 -0.00525 0.00122 0.00024
B6 0.00207 -0.00176 0.00168
B7 0.00365 -0.02988 0.00214
B8 0.00221 -0.00927 -0.00593
B9 0.00710 -0.00068 0.00035
B10 0.00020 0.00240 0.00072
B11 -0.03603 -0.00115 -0.00782
B12 -0.02482 0.00250 0.00618
O1 0.00246 0.00141 -0.00115
O2 0.01631 -0.00222 0.00049
O3 0.00084 0.00044 0.00097
O4 -0.00057 0.00598 0.00056
O5 0.00147 -0.00082 0.00068
O6 0.00586 -0.00733 -0.00494
O7 0.00287 0.00230 -0.00083
O8 0.01026 0.00169 0.00130
O9 -0.00077 0.00249 0.00238
O10 -0.03908 -0.01316 0.01501
O11 -0.00146 -0.00072 -0.00119
O12 0.00565 -0.00508 0.00043
O13 -0.00158 0.00044 0.00023
O14 -0.01647 0.00157 0.00111
O15 0.00512 -0.00240 0.00317
O16 0.00622 -0.00549 -0.00241
O17 -0.00021 -0.00028 0.00023
O18 0.00366 0.01119 -0.00015
O19 0.00076 0.00070 -0.00007
O20 -0.00448 -0.00683 0.00024
O21 -0.00087 0.00095 -0.00292
O22 0.01153 0.00828 0.00281
O23 0.00167 0.00113 -0.00304
O24 0.00399 0.00430 0.00498
O25 0.00049 0.00062 -0.00024
O26 -0.01149 0.00362 -0.00018
O27 -0.00125 -0.00262 -0.00463
O28 -0.01392 -0.00603 0.00807
O29 -0.00094 -0.00435 -0.00239
O30 -0.03404 0.01357 -0.01285
O31 -0.00360 0.00157 0.00001
O32 -0.01656 -0.00171 0.00219
O33 -0.00099 -0.00057 -0.00103
O34 0.00083 -0.00999 -0.00064
O35 -0.00334 -0.00077 0.00409
O36 -0.00721 -0.00183 -0.00754
Mg1 -0.00734 -0.00295 0.00080
Mg2 -0.00291 -0.00192 -0.00087
Mg3 -0.04988 -0.00001 -0.01331
Mg4 -0.00691 0.00271 0.00054
Mg5 -0.00241 0.00147 -0.00069
Mg6 -0.00081 -0.02845 0.00377
Mg7 0.00287 -0.00598 -0.00226
Mg8 0.18879 0.00082 -0.00467
Mg9 -0.00081 0.02761 0.00735
Ga1 -0.01573 0.00240 0.01352
Ga2 0.00122 -0.00068 0.00056
Ga3 -0.00185 -0.00289 -0.00228
Ga4 0.02022 0.00000 -0.00124
Ga5 0.00498 0.01352 -0.00811
Ga6 0.00027 0.00350 0.00316

Mg8 moved by 0.00750 0.01299 0.00000
B1 -0.00028 0.00123 0.00002
B2 0.00189 -0.00161 0.00030
B3 -0.02860 0.01356 0.00378
B4 -0.00947 0.00278 -0.00674
B5 0.00322 0.00340 0.00028
B6 0.00031 0.00217 -0.00083
B7 0.01519 0.03225 -0.00747
B8 0.01434 0.02048 0.00584
B9 -0.00336 -0.00555 0.00013
B10 -0.00236 -0.00105 0.00162
B11 0.01232 -0.01701 0.00626
B12 0.01809 -0.00817 -0.00124
O1 0.00013 0.00142 -0.00080
O2 -0.00909 0.00484 -0.00093
O3 0.00090 -0.00169 0.00083
O4 -0.00333 -0.00992 0.00158
O5 0.00025 -0.00088 0.00017
O6 0.00965 0.00861 -0.00068
O7 0.00095 0.00230 -0.00235
O8 -0.00701 -0.00223 0.00076
O9 -0.00340 0.00268 -0.00264
O10 0.03065 0.02422 -0.01438
O11 -0.00024 -0.00067 0.00051
O12 0.00551 -0.00250 0.00083
O13 0.00246 -0.00079 0.00261
O14 0.00994 0.04946 0.02026
O15 0.00002 -0.00164 -0.00115
O16 -0.00359 0.00735 0.00018
O17 -0.00017 -0.00227 -0.00104
O18 -0.00955 -0.01206 -0.00107
O19 -0.00077 -0.00179 -0.00147
O20 0.00159 -0.00582 0.00529
O21 -0.00114 -0.00086 0.00061
O22 -0.01132 -0.00004 -0.00538
O23 -0.00519 -0.00294 0.00274
O24 -0.00783 -0.00265 -0.00245
O25 0.00116 0.00051 -0.00298
O26 0.00381 -0.01204 0.00443
O27 0.00311 0.00208 -0.00006
O28 0.00704 0.01522 0.00278
O29 0.00072 0.00080 0.00061
O30 0.00995 0.01532 -0.00046
O31 0.00190 0.00305 0.00310
O32 0.00212 0.00631 -0.00793
O33 -0.00047 0.00053 0.00012
O34 0.00769 -0.00970 -0.00112
O35 -0.00053 0.00111 -0.00243
O36 0.00279 0.01509 0.00681
Mg1 0.00138 0.00745 0.00035
Mg2 -0.00030 0.00280 -0.00103
Mg3 0.02424 -0.01331 0.00696
Mg4 0.00626 0.00510 0.00068
Mg5 0.00304 0.00144 -0.00083
Mg6 0.02562 0.04502 -0.01298
Mg7 0.00562 0.00835 0.00922
Mg8 -0.09138 -0.17681 -0.00262
Mg9 -0.02328 0.01499 0.00361
Ga1 0.00926 -0.01127 -0.00772
Ga2 -0.00114 0.00055 -0.00254
Ga3 0.00055 -0.00123 0.00303
Ga4 -0.01037 -0.01696 -0.00138
Ga5 -0.01025 0.00046 -0.00189
Ga6 0.00069 0.00048 0.00033

Mg8 moved by -0.00750 -0.01299 0.00000
B1 0.00040 -0.00103 -0.00013
B2 -0.00192 0.00160 0.00021
B3 0.02894 -0.01356 -0.00362
B4 0.00903 -0.00296 0.00602
B5 -0.00359 -0.00318 0.00011
B6 -0.00035 -0.00273 0.00185
B7 -0.01526 -0.03258 0.00791
B8 -0.01433 -0.02060 -0.00665
B9 0.00342 0.00539 0.00028
B10 0.00211 0.00101 -0.00052
B11 -0.01229 0.01622 -0.00596
B12 -0.01789 0.00885 0.00050
O1 0.00213 0.00071 -0.00048
O2 0.00631 -0.00444 0.00012
O3 0.00123 0.00085 -0.00005
O4 0.00182 0.01209 0.00018
O5 0.00072 -0.00127 -0.00157
O6 -0.00847 -0.00627 -0.00003
O7 0.00167 0.00174 0.00012
O8 0.00584 -0.00047 0.00109
O9 0.00073 -0.00031 0.00246
O10 -0.03229 -0.02846 0.01550
O11 -0.00248 0.00044 -0.00086
O12 -0.00268 0.00278 0.00104
O13 0.00081 0.00155 -0.00255
O14 -0.01346 -0.04634 -0.01937
O15 0.00205 -0.00028 0.00054
O16 0.00146 -0.00517 0.00170
O17 0.00065 0.00050 -0.00018
O18 0.01064 0.01454 0.00003
O19 0.00036 0.00408 0.00227
O20 -0.00242 0.00297 -0.00353
O21 -0.00056 0.00105 -0.00222
O22 0.01270 -0.00197 0.00390
O23 0.00140 0.00215 -0.00377
O24 0.01074 0.00324 0.00424
O25 -0.00020 0.00126 0.00102
O26 -0.00644 0.01265 -0.00523
O27 -0.00042 -0.00505 -0.00107
O28 -0.00853 -0.01239 -0.00104
O29 -0.00227 -0.00451 -0.00002
O30 -0.00865 -0.01271 -0.00067
O31 -0.00119 0.00007 -0.00381
O32 -0.00388 -0.01014 0.00861
O33 -0.00191 0.00036 -0.00160
O34 -0.00692 0.00739 0.00046
O35 -0.00153 -0.00318 0.00368
O36 0.00091 -0.01531 -0.00624
Mg1 -0.00146 -0.00776 0.00071
Mg2 -0.00012 -0.00344 -0.00077
Mg3 -0.02476 0.01316 -0.00870
Mg4 -0.00567 -0.00508 0.00057
Mg5 -0.00248 -0.00176 -0.00054
Mg6 -0.02533 -0.04353 0.01175
Mg7 -0.00567 -0.00767 -0.00794
Mg8 0.09494 0.17509 0.00215
Mg9 0.02378 -0.01525 -0.00490
Ga1 -0.01012 0.01129 0.00974
Ga2 0.00033 -0.00223 0.00348
Ga3 -0.00240 -0.00156 -0.00189
Ga4 0.01034 0.01771 -0.00107
Ga5 0.01073 -0.00085 0.00421
Ga6 0.00172 0.00324 0.00053

Mg8 moved by 0.00558 0.00322 0.01354
B1 -0.00027 0.00089 0.00213
B2 0.00433 -0.00030 0.00343
B3 -0.02049 0.00916 -0.00158
B4 0.00094 -0.02464 -0.00382
B5 0.00191 0.00000 0.00185
B6 -0.00233 -0.00222 0.00268
B7 0.00041 -0.00044 -0.00481
B8 0.01875 0.01999 0.00115
B9 -0.00227 -0.00140 0.01195
B10 -0.00220 0.00216 0.00352
B11 0.02699 0.00171 0.00120
B12 -0.00846 0.00497 -0.00385
O1 -0.00105 0.00058 -0.00379
O2 -0.01079 0.00177 0.00135
O3 0.00112 -0.00129 -0.00238
O4 -0.00375 -0.00906 0.00489
O5 -0.00044 -0.00034 -0.00451
O6 0.00763 0.00354 0.00517
O7 0.00157 0.00164 -0.00423
O8 0.00153 -0.00119 0.00460
O9 -0.00524 -0.00020 -0.00747
O10 0.00193 -0.00052 0.01507
O11 -0.00104 0.00059 -0.00251
O12 -0.00277 0.00580 0.00495
O13 0.00308 0.00361 -0.00549
O14 0.00553 0.03477 0.03055
O15 -0.00178 -0.00072 -0.00465
O16 0.00085 -0.00106 0.00577
O17 0.00071 0.00041 -0.00423
O18 -0.00073 -0.00074 0.00219
O19 -0.00011 0.00019 -0.00291
O20 0.00336 0.00490 0.00645
O21 0.00006 -0.00014 -0.00364
O22 -0.00956 -0.00783 0.00308
O23 -0.00296 0.00000 -0.00233
O24 -0.00820 -0.00254 0.00287
O25 0.00031 -0.00006 -0.00533
O26 0.00133 0.00225 0.00565
O27 0.00432 -0.00287 -0.00556
O28 0.00352 0.01376 0.00735
O29 0.00241 -0.00276 -0.00512
O30 0.02748 -0.00833 0.02587
O31 0.00299 0.00490 -0.00553
O32 -0.00145 -0.00300 0.00637
O33 0.00015 -0.00045 -0.00371
O34 0.00395 -0.00392 0.00137
O35 -0.00387 -0.00092 -0.00749
O36 0.00897 0.00087 0.01312
Mg1 0.00207 0.00253 -0.00904
Mg2 0.00040 0.00082 0.00250
Mg3 0.02888 -0.00170 -0.01215
Mg4 0.00366 0.00078 -0.00895
Mg5 0.00167 -0.00012 0.00311
Mg6 0.00256 0.00779 -0.02148
Mg7 0.00473 0.00972 0.00934
Mg8 -0.06624 -0.04813 -0.11454
Mg9 -0.01267 0.00552 -0.01780
Ga1 -0.00404 -0.00190 0.00461
Ga2 -0.00156 -0.00326 0.00957
Ga3 0.00228 -0.00017 0.01187
Ga4 -0.00745 -0.00368 0.04218
Ga5 -0.00020 -0.01283 0.01158
Ga6 -0.00048 0.00306 0.00960

Mg8 moved by -0.00558 -0.00322 -0.01354
B1 0.00039 -0.00067 -0.00227
B2 -0.00440 0.00032 -0.00292
B3 0.02090 -0.00921 0.00162
B4 -0.00128 0.02468 0.00313
B5 -0.00225 0.00022 -0.00148
B6 0.00231 0.00166 -0.00165
B7 -0.00002 0.00047 0.00493
B8 -0.01880 -0.02018 -0.00182
B9 0.00224 0.00117 -0.01130
B10 0.00194 -0.00221 -0.00242
B11 -0.02668 -0.00234 -0.00097
B12 0.00858 -0.00429 0.00317
O1 0.00332 0.00154 0.00249
O2 0.00796 -0.00137 -0.00217
O3 0.00101 0.00044 0.00321
O4 0.00228 0.01131 -0.00319
O5 0.00141 -0.00183 0.00312
O6 -0.00647 -0.00120 -0.00590
O7 0.00105 0.00238 0.00203
O8 -0.00269 -0.00152 -0.00279
O9 0.00259 0.00257 0.00731
O10 -0.00016 -0.00175 -0.01640
O11 -0.00166 -0.00083 0.00220
O12 0.00564 -0.00560 -0.00311
O13 0.00016 -0.00286 0.00557
O14 -0.00877 -0.03292 -0.03097
O15 0.00383 -0.00118 0.00405
O16 -0.00299 0.00323 -0.00387
O17 -0.00023 -0.00216 0.00299
O18 0.00176 0.00323 -0.00319
O19 -0.00031 0.00208 0.00373
O20 -0.00429 -0.00779 -0.00477
O21 -0.00177 0.00033 0.00203
O22 0.01104 0.00570 -0.00440
O23 -0.00083 -0.00079 0.00132
O24 0.01114 0.00317 -0.00115
O25 0.00066 0.00183 0.00337
O26 -0.00389 -0.00187 -0.00631
O27 -0.00157 -0.00012 0.00442
O28 -0.00601 -0.01024 -0.00688
O29 -0.00397 -0.00096 0.00571
O30 -0.02377 0.00955 -0.02576
O31 -0.00224 -0.00168 0.00482
O32 -0.00039 -0.00128 -0.00637
O33 -0.00252 0.00134 0.00222
O34 -0.00316 0.00164 -0.00200
O35 0.00176 -0.00116 0.00863
O36 -0.00574 -0.00132 -0.01219
Mg1 -0.00219 -0.00278 0.01018
Mg2 -0.00083 -0.00145 -0.00428
Mg3 -0.02958 0.00140 0.01066
Mg4 -0.00302 -0.00081 0.01023
Mg5 -0.00111 -0.00022 -0.00444
Mg6 -0.00302 -0.00756 0.02063
Mg7 -0.00473 -0.00890 -0.00815
Mg8 0.06547 0.04818 0.11837
Mg9 0.01285 -0.00565 0.01677
Ga1 0.00318 0.00185 -0.00275
Ga2 0.00071 0.00156 -0.00865
Ga3 -0.00405 -0.00265 -0.01071
Ga4 0.00763 0.00446 -0.04554
Ga5 0.00063 0.01224 -0.00939
Ga6 0.00288 0.00071 -0.00874

Mg9 moved by 0.01500 0.00000 0.00000
B1 -0.00209 0.00177 -0.00121
B2 0.00444 -0.00129 0.00014
B3 0.00182 -0.01962 0.00096
B4 -0.00629 -0.01983 -0.00602
B5 0.00212 0.00115 0.00155
B6 0.00064 0.00077 0.00049
B7 0.02457 -0.00378 -0.00604
B8 0.03584 0.00050 0.00717
B9 -0.00047 -0.00246 0.00024
B10 -0.00648 0.00016 0.00050
B11 -0.00067 0.00850 0.00602
B12 -0.00242 0.03238 -0.00390
O1 -0.00159 0.00017 0.00116
O2 -0.00498 -0.00301 -0.00496
O3 0.00124 -0.00142 0.00241
O4 -0.01174 -0.00853 -0.00258
O5 -0.00034 -0.00056 -0.00022
O6 0.00430 0.00657 -0.00036
O7 0.00200 0.00122 -0.00232
O8 -0.00455 -0.01210 0.00088
O9 -0.00502 0.00262 -0.00343
O10 -0.00639 0.00620 0.00353
O11 0.00176 -0.00008 -0.00059
O12 0.01667 -0.00178 -0.00086
O13 0.00175 0.00081 0.00123
O14 -0.00547 0.00489 -0.00037
O15 0.00039 -0.00226 -0.00281
O16 0.05344 0.02024 -0.02280
O17 -0.00101 -0.00143 -0.00110
O18 -0.01027 -0.00160 -0.00096
O19 -0.00128 0.00082 -0.00100
O20 -0.00608 0.00896 0.00499
O21 -0.00062 -0.00089 -0.00126
O22 0.00043 -0.00584 -0.00048
O23 -0.00341 -0.00078 -0.00001
O24 -0.01545 0.00313 0.00139
O25 0.00240 0.00067 -0.00453
O26 0.00493 0.00148 0.00922
O27 0.00125 -0.00033 -0.00025
O28 -0.00090 0.01068 0.00140
O29 0.00303 -0.00163 -0.00011
O30 0.01580 0.00080 -0.00305
O31 0.00053 0.00412 0.00221
O32 0.03964 -0.01639 0.01592
O33 0.00082 0.00105 0.00250
O34 0.01217 0.00723 -0.00841
O35 -0.00095 -0.00074 -0.00030
O36 0.01252 -0.00436 0.00099
Mg1 0.00089 0.02904 -0.00377
Mg2 -0.00302 0.00628 0.00182
Mg3 0.00702 -0.00290 -0.00083
Mg4 0.05184 0.00040 0.01327
Mg5 0.01035 -0.00110 -0.00934
Mg6 0.00752 0.00325 -0.00051
Mg7 0.00265 0.00198 0.00070
Mg8 0.00087 -0.02728 -0.00694
Mg9 -0.20367 -0.00901 0.00843
Ga1 0.00399 -0.00267 0.00129
Ga2 0.00037 -0.00211 -0.00190
Ga3 -0.00007 -0.00009 0.00373
Ga4 -0.00500 -0.01367 0.00746
Ga5 -0.01966 0.00010 0.00126
Ga6 -0.00014 0.00158 0.00038

Mg9 moved by -0.01500 0.00000 0.00000
B1 0.00220 -0.00157 0.00108
B2 -0.00448 0.00128 0.00036
B3 -0.00155 0.01966 -0.00083
B4 0.00550 0.01974 0.00530
B5 -0.00249 -0.00094 -0.00116
B6 -0.00069 -0.00133 0.00051
B7 -0.02431 0.00353 0.00642
B8 -0.03625 -0.00020 -0.00803
B9 0.00054 0.00229 0.00023
B10 0.00623 -0.00019 0.00066
B11 0.00061 -0.00889 -0.00574
B12 0.00275 -0.03174 0.00313
O1 0.00385 0.00196 -0.00244
O2 0.00221 0.00330 0.00412
O3 0.00089 0.00058 -0.00160
O4 0.01044 0.01084 0.00436
O5 0.00132 -0.00160 -0.00117
O6 -0.00310 -0.00430 -0.00036
O7 0.00064 0.00280 0.00010
O8 0.00335 0.00943 0.00096
O9 0.00234 -0.00025 0.00324
O10 0.00787 -0.00868 -0.00466
O11 -0.00446 -0.00014 0.00025
O12 -0.01380 0.00247 0.00294
O13 0.00151 -0.00004 -0.00113
O14 0.00274 -0.00539 -0.00089
O15 0.00168 0.00035 0.00219
O16 -0.05253 -0.01530 0.02244
O17 0.00149 -0.00034 -0.00010
O18 0.01128 0.00416 -0.00010
O19 0.00087 0.00148 0.00180
O20 0.00515 -0.01157 -0.00317
O21 -0.00109 0.00109 -0.00032
O22 0.00122 0.00379 -0.00090
O23 -0.00038 0.00000 -0.00105
O24 0.01830 -0.00264 0.00040
O25 -0.00147 0.00110 0.00257
O26 -0.00851 -0.00122 -0.00908
O27 0.00144 -0.00265 -0.00089
O28 -0.00059 -0.00791 0.00032
O29 -0.00458 -0.00208 0.00070
O30 -0.01412 0.00160 0.00209
O31 0.00018 -0.00098 -0.00291
O32 -0.04433 0.01557 -0.01658
O33 -0.00318 -0.00017 -0.00400
O34 -0.01085 -0.00991 0.00831
O35 -0.00113 -0.00135 0.00155
O36 -0.00946 0.00393 0.00017
Mg1 -0.00084 -0.02951 0.00496
Mg2 0.00270 -0.00693 -0.00362
Mg3 -0.00747 0.00258 -0.00090
Mg4 -0.05002 -0.00037 -0.01165
Mg5 -0.00976 0.00082 0.00788
Mg6 -0.00779 -0.00288 -0.00027
Mg7 -0.00266 -0.00135 0.00048
Mg8 -0.00082 0.02804 0.00887
Mg9 0.20355 0.00358 -0.00695
Ga1 -0.00487 0.00271 0.00076
Ga2 -0.00119 0.00043 0.00282
Ga3 -0.00176 -0.00267 -0.00260
Ga4 0.00501 0.01435 -0.01015
Ga5 0.02007 -0.00057 0.00080
Ga6 0.00254 0.00214 0.00047

Mg9 moved by 0.00750 0.01299 0.00000
B1 0.00029 0.00255 -0.00134
B2 0.00280 0.00304 0.00022
B3 -0.00762 0.00385 -0.00605
B4 -0.02872 0.01371 0.00313
B5 0.00169 -0.00165 0.00021
B6 -0.00038 0.00104 0.00057
B7 0.01747 -0.00839 -0.00085
B8 0.01180 -0.01696 0.00561
B9 -0.00254 -0.00104 0.00148
B10 -0.00286 -0.00581 0.00041
B11 0.01559 0.01975 0.00671
B12 0.01611 0.03732 -0.00923
O1 -0.00138 -0.00067 0.00159
O2 -0.01162 -0.00246 -0.00492
O3 0.00088 -0.00145 0.00168
O4 -0.01293 0.00180 -0.00370
O5 0.00008 -0.00375 -0.00260
O6 0.00142 -0.00366 0.00427
O7 0.00092 0.00052 -0.00170
O8 -0.01171 -0.01591 0.00060
O9 -0.00208 0.00054 -0.00086
O10 -0.00195 0.00478 -0.00071
O11 -0.00059 -0.00126 0.00221
O12 0.01331 0.05011 0.02047
O13 0.00283 -0.00038 0.00084
O14 0.00249 -0.00310 -0.00071
O15 -0.00115 0.00058 -0.00297
O16 0.04882 0.03476 -0.02523
O17 -0.00017 -0.00081 -0.00175
O18 -0.00580 0.00039 -0.00062
O19 -0.00043 0.00149 0.00127
O20 0.00894 0.00502 0.00153
O21 -0.00103 -0.00123 -0.00029
O22 -0.00189 -0.01205 -0.00001
O23 -0.00304 0.00019 -0.00100
O24 -0.00529 0.00521 0.00092
O25 0.00072 0.00297 -0.00400
O26 -0.00240 0.01448 0.00739
O27 0.00237 -0.00134 0.00047
O28 0.00646 -0.00722 0.00008
O29 0.00069 -0.00023 0.00393
O30 0.00257 0.00605 -0.01165
O31 0.00190 0.00422 -0.00007
O32 0.00926 0.01236 0.00120
O33 -0.00027 0.00317 -0.00108
O34 0.00809 0.01180 0.00190
O35 -0.00009 -0.00142 -0.00152
O36 0.00798 -0.01341 0.00548
Mg1 0.02539 0.04413 -0.01197
Mg2 0.00558 0.00795 0.00764
Mg3 0.00592 0.00495 -0.00081
Mg4 0.02612 -0.01378 0.00872
Mg5 0.00618 -0.00692 -0.00615
Mg6 0.00108 0.00814 -0.00070
Mg7 -0.00017 0.00346 0.00055
Mg8 -0.02390 0.01548 0.00543
Mg9 -0.10960 -0.18720 0.00720
Ga1 0.00426 0.00260 0.00103
Ga2 -0.00105 -0.00183 0.00082
Ga3 0.00046 -0.00132 0.00312
Ga4 -0.01073 0.00107 -0.00485
Ga5 -0.00995 -0.01730 0.00116
Ga6 0.00085 0.00307 -0.00249

Mg9 moved by -0.00750 -0.01299 0.00000
B1 -0.00018 -0.00232 0.00122
B2 -0.00282 -0.00307 0.00029
B3 0.00799 -0.00368 0.00616
B4 0.02834 -0.01371 -0.00388
B5 -0.00205 0.00185 0.00017
B6 0.00032 -0.00157 0.00043
B7 -0.01707 0.00821 0.00104
B8 -0.01175 0.01740 -0.00623
B9 0.00259 0.00087 -0.00100
B10 0.00261 0.00576 0.00075
B11 -0.01548 -0.02000 -0.00624
B12 -0.01540 -0.03648 0.00825
O1 0.00363 0.00281 -0.00288
O2 0.00876 0.00279 0.00407
O3 0.00125 0.00061 -0.00086
O4 0.01171 0.00030 0.00551
O5 0.00089 0.00160 0.00122
O6 -0.00029 0.00596 -0.00507
O7 0.00172 0.00349 -0.00053
O8 0.01048 0.01328 0.00125
O9 -0.00061 0.00184 0.00065
O10 0.00338 -0.00722 -0.00034
O11 -0.00211 0.00102 -0.00253
O12 -0.00967 -0.05381 -0.02077
O13 0.00044 0.00112 -0.00074
O14 -0.00521 0.00256 -0.00052
O15 0.00320 -0.00247 0.00233
O16 -0.04678 -0.03007 0.02443
O17 0.00066 -0.00098 0.00053
O18 0.00683 0.00215 -0.00042
O19 0.00002 0.00080 -0.00046
O20 -0.00982 -0.00792 0.00015
O21 -0.00067 0.00142 -0.00127
O22 0.00354 0.00997 -0.00141
O23 -0.00075 -0.00097 -0.00004
O24 0.00813 -0.00471 0.00082
O25 0.00023 -0.00123 0.00204
O26 -0.00076 -0.01424 -0.00753
O27 0.00033 -0.00163 -0.00161
O28 -0.00797 0.01000 0.00167
O29 -0.00222 -0.00345 -0.00333
O30 -0.00067 -0.00274 0.01137
O31 -0.00117 -0.00107 -0.00064
O32 -0.01036 -0.01535 0.00056
O33 -0.00210 -0.00229 -0.00042
O34 -0.00733 -0.01417 -0.00253
O35 -0.00198 -0.00066 0.00276
O36 -0.00489 0.01279 -0.00417
Mg1 -0.02611 -0.04543 0.01348
Mg2 -0.00596 -0.00862 -0.00954
Mg3 -0.00631 -0.00537 -0.00093
Mg4 -0.02537 0.01353 -0.00746
Mg5 -0.00562 0.00658 0.00480
Mg6 -0.00143 -0.00764 -0.00009
Mg7 0.00015 -0.00280 0.00063
Mg8 0.02353 -0.01497 -0.00346
Mg9 0.10486 0.18898 -0.00520
Ga1 -0.00509 -0.00261 0.00101
Ga2 0.00023 0.00015 0.00009
Ga3 -0.00230 -0.00145 -0.00197
Ga4 0.01062 -0.00051 0.00215
Ga5 0.01033 0.01672 0.00090
Ga6 0.00156 0.00064 0.00333

Mg9 moved by 0.00558 0.00322 0.01354
B1 -0.00219 -0.00143 0.00209
B2 0.00235 0.00007 0.00191
B3 0.00153 -0.02432 -0.00332
B4 -0.02098 0.00853 -0.00202
B5 0.00394 -0.00019 0.00339
B6 -0.00043 0.00015 0.00263
B7 -0.00826 0.00430 -0.00321
B8 0.02653 0.00160 0.00054
B9 -0.00201 0.00176 0.00337
B10 -0.00212 -0.00110 0.01130
B11 0.01975 0.01930 0.00127
B12 0.00036 0.00155 -0.00459
O1 -0.00004 0.00115 -0.00258
O2 -0.01088 -0.00212 0.00045
O3 0.00208 -0.00077 -0.00242
O4 -0.01123 -0.00559 0.00448
O5 0.00055 -0.00224 -0.00397
O6 0.00408 0.00699 0.00413
O7 0.00199 0.00275 -0.00468
O8 -0.00230 -0.00378 0.00297
O9 -0.00414 0.00142 -0.00437
O10 0.00232 -0.00300 0.00326
O11 0.00009 0.00308 -0.00570
O12 0.00873 0.03428 0.03149
O13 0.00201 0.00112 -0.00226
O14 -0.00561 0.00546 0.00346
O15 -0.00289 -0.00233 -0.00761
O16 0.00163 0.00113 0.01645
O17 0.00018 -0.00094 -0.00375
O18 0.00285 0.00142 0.00326
O19 -0.00118 0.00195 -0.00340
O20 0.00697 0.00121 0.00728
O21 -0.00087 -0.00069 -0.00352
O22 -0.00240 -0.01125 0.00351
O23 -0.00398 -0.00050 -0.00365
O24 -0.00842 0.00202 0.00352
O25 -0.00236 0.00103 -0.00891
O26 0.00651 0.00124 0.01147
O27 0.00232 -0.00222 -0.00333
O28 0.00272 -0.00096 0.00215
O29 0.00179 0.00132 -0.00496
O30 -0.00127 -0.00297 0.00302
O31 0.00359 0.00079 -0.00568
O32 0.02761 -0.01182 0.02797
O33 0.00144 -0.00149 -0.00652
O34 0.00431 0.01171 0.00575
O35 -0.00120 -0.00199 -0.00376
O36 0.00440 0.00152 0.00622
Mg1 0.00292 0.00756 -0.02051
Mg2 0.00457 0.00921 0.00807
Mg3 0.00295 0.00062 -0.00985
Mg4 0.03020 -0.00111 -0.01128
Mg5 -0.00285 -0.00159 0.00200
Mg6 0.00201 0.00295 -0.00977
Mg7 0.00064 0.00146 0.00373
Mg8 -0.01290 0.00569 -0.01636
Mg9 -0.06955 -0.04558 -0.11040
Ga1 0.00176 0.00008 0.00663
Ga2 -0.00212 0.00061 0.00968
Ga3 0.00229 -0.00019 0.01170
Ga4 -0.00032 -0.01213 0.00932
Ga5 -0.00741 -0.00422 0.04460
Ga6 -0.00007 -0.00052 0.00935

Mg9 moved by -0.00558 -0.00322 -0.01354
B1 0.00227 0.00165 -0.00223
B2 -0.00239 -0.00009 -0.00139
B3 -0.00123 0.02427 0.00341
B4 0.02053 -0.00846 0.00139
B5 -0.00426 0.00036 -0.00301
B6 0.00037 -0.00071 -0.00160
B7 0.00874 -0.00448 0.00334
B8 -0.02674 -0.00132 -0.00108
B9 0.00207 -0.00192 -0.00290
B10 0.00194 0.00111 -0.01036
B11 -0.01959 -0.01948 -0.00093
B12 -0.00015 -0.00109 0.00393
O1 0.00229 0.00099 0.00128
O2 0.00800 0.00242 -0.00124
O3 0.00006 -0.00008 0.00324
O4 0.00990 0.00781 -0.00284
O5 0.00043 0.00011 0.00257
O6 -0.00286 -0.00466 -0.00485
O7 0.00065 0.00126 0.00249
O8 0.00114 0.00113 -0.00116
O9 0.00148 0.00094 0.00416
O10 -0.00090 0.00058 -0.00431
O11 -0.00277 -0.00331 0.00537
O12 -0.00541 -0.03635 -0.03031
O13 0.00125 -0.00036 0.00231
O14 0.00285 -0.00593 -0.00467
O15 0.00492 0.00043 0.00695
O16 -0.00429 0.00078 -0.01419
O17 0.00032 -0.00083 0.00251
O18 -0.00183 0.00111 -0.00426
O19 0.00077 0.00037 0.00420
O20 -0.00783 -0.00411 -0.00558
O21 -0.00083 0.00088 0.00191
O22 0.00401 0.00909 -0.00487
O23 0.00018 -0.00028 0.00263
O24 0.01130 -0.00151 -0.00177
O25 0.00336 0.00072 0.00705
O26 -0.00928 -0.00079 -0.01187
O27 0.00037 -0.00076 0.00221
O28 -0.00425 0.00372 -0.00042
O29 -0.00335 -0.00510 0.00557
O30 0.00323 0.00663 -0.00261
O31 -0.00286 0.00238 0.00497
O32 -0.03127 0.01035 -0.02744
O33 -0.00387 0.00240 0.00506
O34 -0.00265 -0.01469 -0.00520
O35 -0.00087 -0.00011 0.00501
O36 -0.00137 -0.00190 -0.00505
Mg1 -0.00289 -0.00760 0.02164
Mg2 -0.00502 -0.01002 -0.00988
Mg3 -0.00339 -0.00100 0.00808
Mg4 -0.02930 0.00102 0.01227
Mg5 0.00344 0.00128 -0.00325
Mg6 -0.00232 -0.00250 0.00891
Mg7 -0.00065 -0.00081 -0.00257
Mg8 0.01285 -0.00531 0.01808
Mg9 0.07080 0.04594 0.10732
Ga1 -0.00259 -0.00007 -0.00465
Ga2 0.00132 -0.00235 -0.00877
Ga3 -0.00420 -0.00253 -0.01057
Ga4 0.00026 0.01288 -0.01190
Ga5 0.00760 0.00361 -0.04163
Ga6 0.00251 0.00426 -0.00849

Ga1 moved by 0.01500 0.00000 0.00000
B1 -0.00537 -0.04848 -0.00153
B2 0.00713 0.00290 0.00022
B3 -0.00147 0.01885 -0.01033
B4 -0.00046 0.00172 -0.00072
B5 -0.00357 0.02470 -0.00888
B6 0.00128 -0.00147 0.00050
B7 0.00094 -0.04260 0.00035
B8 -0.00089 -0.00293 -0.00429
B9 0.05807 -0.01384 0.01100
B10 -0.01209 -0.00064 0.00006
B11 0.05319 -0.00977 0.01059
B12 0.00407 -0.00136 0.00393
O1 -0.00552 -0.00244 -0.00666
O2 0.00740 0.00165 -0.00770
O3 -0.00622 0.01515 0.00155
O4 -0.00082 0.00330 0.00149
O5 -0.00102 -0.00270 0.00142
O6 0.02415 0.00042 0.00437
O7 0.04857 -0.00841 -0.02032
O8 -0.00025 0.00117 -0.00431
O9 -0.00591 0.00320 0.00398
O10 0.01842 0.01203 0.00256
O11 0.01146 0.00830 -0.00120
O12 0.00201 -0.00047 0.00217
O13 0.00157 0.00182 0.00000
O14 -0.00537 -0.00597 0.00556
O15 -0.00524 -0.00894 0.00358
O16 -0.00342 -0.00053 -0.00498
O17 -0.00199 -0.00021 -0.00092
O18 0.00906 0.01216 -0.00156
O19 -0.00131 -0.01047 0.00075
O20 -0.00048 -0.00289 0.00134
O21 -0.00106 -0.00056 -0.00034
O22 -0.01146 0.01237 -0.00597
O23 0.02400 0.00094 0.00180
O24 0.00582 0.00046 0.00300
O25 0.00506 -0.00058 0.00573
O26 -0.01035 0.00989 -0.00051
O27 0.04819 0.01182 0.01657
O28 -0.00078 -0.00013 0.00404
O29 0.00577 -0.00188 -0.00108
O30 -0.01959 -0.00525 0.00057
O31 -0.01047 0.01807 -0.00321
O32 -0.00251 -0.00053 0.00528
O33 0.00377 0.00232 -0.00543
O34 -0.00024 -0.00944 -0.00133
O35 -0.02839 -0.00439 -0.00073
O36 -0.00221 0.00019 -0.00066
Mg1 -0.00508 -0.00923 0.00445
Mg2 -0.00060 -0.00043 -0.00148
Mg3 -0.02003 -0.00045 -0.00063
Mg4 -0.00459 0.01405 0.00759
Mg5 0.00003 0.00014 0.00235
Mg6 0.00430 -0.00285 -0.00038
Mg7 0.01130 0.00049 0.00058
Mg8 0.01525 0.00264 -0.00999
Mg9 0.00455 0.00266 -0.00071
Ga1 -0.22265 -0.00159 0.00054
Ga2 -0.00881 -0.01428 0.00223
Ga3 0.02455 0.00412 -0.01782
Ga4 0.00048 0.00042 -0.00454
Ga5 0.01614 0.00014 0.00116
Ga6 -0.00631 0.02756 0.01690

Ga1 moved by -0.01500 0.00000 0.00000
B1 0.00542 0.04874 0.00149
B2 -0.00716 -0.00290 0.00029
B3 0.00137 -0.01888 0.01034
B4 0.00008 -0.00171 0.00004
B5 0.00372 -0.02460 0.00933
B6 -0.00132 0.00090 0.00053
B7 -0.00064 0.04239 -0.00025
B8 0.00084 0.00294 0.00374
B9 -0.05745 0.01397 -0.01003
B10 0.01183 0.00058 0.00093
B11 -0.05344 0.00926 -0.01082
B12 -0.00378 0.00203 -0.00464
O1 0.00779 0.00456 0.00540
O2 -0.01220 -0.00191 0.00510
O3 0.00836 -0.01595 -0.00078
O4 -0.00065 -0.00110 0.00020
O5 0.00200 0.00051 -0.00277
O6 -0.02285 0.00174 -0.00500
O7 -0.04891 0.01520 0.02100
O8 -0.00096 -0.00391 0.00613
O9 0.00323 -0.00082 -0.00415
O10 -0.01602 -0.01531 -0.00486
O11 -0.01417 -0.00851 0.00089
O12 0.00086 0.00071 -0.00035
O13 0.00169 -0.00105 0.00007
O14 0.00271 0.00538 -0.00671
O15 0.00725 0.00719 -0.00431
O16 0.00126 0.00273 0.00691
O17 0.00247 -0.00156 -0.00035
O18 -0.00800 -0.00962 0.00052
O19 0.00080 0.01266 0.00005
O20 -0.00043 0.00002 0.00038
O21 -0.00065 0.00076 -0.00126
O22 0.01314 -0.01454 0.00470
O23 -0.02774 -0.00113 -0.00319
O24 -0.00295 0.00010 -0.00126
O25 -0.00413 0.00235 -0.00768
O26 0.00779 -0.00944 -0.00012
O27 -0.04087 -0.01268 -0.01424
O28 -0.00076 0.00291 -0.00233
O29 -0.00731 -0.00182 0.00167
O30 0.02113 0.00770 -0.00145
O31 0.01110 -0.01478 0.00242
O32 0.00107 -0.00226 -0.00373
O33 -0.00611 -0.00142 0.00395
O34 0.00111 0.00725 0.00072
O35 0.02637 0.00224 0.00190
O36 0.00527 -0.00065 0.00188
Mg1 0.00503 0.00898 -0.00334
Mg2 0.00019 -0.00019 -0.00032
Mg3 0.01963 0.00013 -0.00090
Mg4 0.00527 -0.01409 -0.00637
Mg5 0.00054 -0.00046 -0.00370
Mg6 -0.00458 0.00335 -0.00051
Mg7 -0.01131 0.00024 0.00064
Mg8 -0.01534 -0.00208 0.01174
Mg9 -0.00431 -0.00303 -0.00052
Ga1 0.22088 -0.00261 -0.00179
Ga2 0.00777 0.01256 -0.00130
Ga3 -0.02644 -0.00680 0.01920
Ga4 -0.00050 0.00026 0.00184
Ga5 -0.01576 -0.00081 0.00104
Ga6 0.00872 -0.02378 -0.01600

Ga1 moved by 0.00750 0.01299 0.00000
B1 -0.02308 0.00896 0.00921
B2 0.00187 0.00759 0.00023
B3 0.03468 0.04144 -0.01040
B4 0.00323 0.00162 -0.00474
B5 0.04111 0.04430 -0.01029
B6 0.00165 0.00055 0.00063
B7 -0.01701 0.00792 0.01051
B8 -0.00223 0.00073 0.00009
B9 0.03871 -0.02922 0.00184
B10 -0.00473 -0.00956 0.00032
B11 0.03778 -0.02046 0.00048
B12 0.00238 -0.00267 0.00347
O1 -0.00371 -0.00297 -0.00461
O2 -0.00327 0.02251 -0.00262
O3 0.01052 -0.00696 0.00022
O4 0.00064 0.00033 0.00041
O5 0.00006 -0.00833 0.00524
O6 0.00417 0.01152 0.00569
O7 0.01387 0.02473 -0.00381
O8 0.00137 0.00251 -0.00121
O9 -0.00100 -0.00041 -0.00176
O10 0.01332 0.01862 -0.00570
O11 0.00272 -0.00970 -0.00407
O12 0.00161 -0.00290 0.00727
O13 0.00199 -0.00045 -0.00009
O14 -0.01938 -0.00399 0.00444
O15 -0.01893 -0.00242 0.00239
O16 -0.00324 0.00034 -0.00373
O17 -0.00122 -0.00029 -0.00036
O18 0.00344 -0.00515 -0.00667
O19 -0.01099 -0.02454 0.00175
O20 -0.00255 -0.00406 0.00193
O21 -0.00248 -0.00148 -0.00066
O22 -0.00462 0.01183 0.00011
O23 0.00987 0.04881 -0.01842
O24 0.00347 -0.00053 -0.00227
O25 0.00089 0.00552 0.00348
O26 0.00553 -0.00452 0.00069
O27 0.03411 0.03379 0.01909
O28 -0.00287 0.00360 0.00563
O29 0.00263 0.00061 -0.00560
O30 -0.01206 -0.00165 -0.00054
O31 -0.00033 0.01652 0.00085
O32 0.00028 -0.00060 -0.00078
O33 0.00236 0.00679 0.00113
O34 -0.00403 -0.02187 -0.00137
O35 -0.01772 0.00048 -0.00039
O36 -0.00078 0.00082 -0.00026
Mg1 -0.01472 0.00263 -0.00632
Mg2 -0.00066 -0.00022 -0.00382
Mg3 -0.00989 -0.01754 -0.00084
Mg4 0.00575 0.01424 0.01143
Mg5 0.00041 0.00006 0.00163
Mg6 0.00478 0.00258 -0.00031
Mg7 0.00542 0.01015 0.00055
Mg8 0.00546 -0.00864 -0.00302
Mg9 -0.00001 0.00521 -0.00057
Ga1 -0.11230 -0.19686 0.00353
Ga2 -0.02655 0.00540 -0.01687
Ga3 0.00683 -0.01527 -0.00162
Ga4 0.00019 -0.00025 -0.00040
Ga5 0.00786 0.01398 0.00108
Ga6 0.00939 0.02678 0.01879

Ga1 moved by -0.00750 -0.01299 0.00000
B1 0.02285 -0.00913 -0.00927
B2 -0.00188 -0.00763 0.00028
B3 -0.03431 -0.04106 0.01001
B4 -0.00359 -0.00161 0.00405
B5 -0.04147 -0.04475 0.01117
B6 -0.00172 -0.00108 0.00041
B7 0.01752 -0.00774 -0.01044
B8 0.00218 -0.00069 -0.00065
B9 -0.03858 0.02906 -0.00128
B10 0.00447 0.00954 0.00067
B11 -0.03765 0.02013 -0.00028
B12 -0.00210 0.00333 -0.00415
O1 0.00598 0.00512 0.00335
O2 -0.00082 -0.02257 0.00050
O3 -0.00843 0.00625 0.00059
O4 -0.00212 0.00187 0.00130
O5 0.00090 0.00618 -0.00660
O6 -0.00250 -0.00722 -0.00821
O7 -0.01076 -0.02102 0.00126
O8 -0.00256 -0.00522 0.00301
O9 -0.00168 0.00281 0.00161
O10 -0.01203 -0.02110 0.00473
O11 -0.00525 0.00943 0.00364
O12 0.00126 0.00312 -0.00542
O13 0.00129 0.00120 0.00017
O14 0.01654 0.00349 -0.00556
O15 0.02115 0.00052 -0.00312
O16 0.00107 0.00185 0.00564
O17 0.00171 -0.00150 -0.00089
O18 -0.00251 0.00767 0.00574
O19 0.01049 0.02681 -0.00103
O20 0.00164 0.00119 -0.00020
O21 0.00079 0.00166 -0.00096
O22 0.00622 -0.01395 -0.00152
O23 -0.01412 -0.05517 0.02114
O24 -0.00061 0.00108 0.00399
O25 0.00006 -0.00381 -0.00543
O26 -0.00803 0.00487 -0.00136
O27 -0.02774 -0.03560 -0.01748
O28 0.00130 -0.00078 -0.00390
O29 -0.00415 -0.00430 0.00621
O30 0.01363 0.00406 -0.00036
O31 0.00107 -0.01335 -0.00153
O32 -0.00171 -0.00219 0.00232
O33 -0.00473 -0.00591 -0.00262
O34 0.00490 0.01957 0.00082
O35 0.01567 -0.00260 0.00159
O36 0.00383 -0.00127 0.00146
Mg1 0.01452 -0.00290 0.00742
Mg2 0.00024 -0.00040 0.00203
Mg3 0.00948 0.01708 -0.00070
Mg4 -0.00511 -0.01426 -0.01035
Mg5 0.00017 -0.00038 -0.00299
Mg6 -0.00502 -0.00213 -0.00057
Mg7 -0.00534 -0.00954 0.00066
Mg8 -0.00561 0.00912 0.00492
Mg9 0.00022 -0.00553 -0.00067
Ga1 0.10851 0.20035 -0.00485
Ga2 0.02578 -0.00711 0.01783
Ga3 -0.00859 0.01271 0.00278
Ga4 -0.00020 0.00090 -0.00230
Ga5 -0.00764 -0.01443 0.00112
Ga6 -0.00688 -0.02306 -0.01770

Ga1 moved by 0.00558 0.00322 0.01354
B1 -0.00585 0.01897 -0.00181
B2 0.00282 0.00203 0.00285
B3 -0.02084 -0.00675 -0.01254
B4 -0.00110 -0.00176 0.00444
B5 -0.01603 0.00410 -0.00878
B6 0.00016 -0.00068 0.00278
B7 -0.00762 0.02717 -0.00495
B8 -0.00465 0.00227 0.00489
B9 0.04826 -0.02622 -0.00045
B10 -0.00424 -0.00081 0.01871
B11 0.05568 -0.02206 -0.00437
B12 0.00668 -0.00051 0.00756
O1 -0.00415 -0.00098 -0.00887
O2 -0.00744 0.01301 0.01738
O3 0.00549 -0.00566 0.00242
O4 0.00024 0.00128 -0.00364
O5 0.00089 -0.00104 -0.00434
O6 0.01706 0.00588 0.02325
O7 -0.00624 0.01425 0.02468
O8 -0.00391 0.00080 -0.00950
O9 -0.00220 -0.00069 -0.00588
O10 0.00691 -0.00392 0.01766
O11 -0.00067 -0.01036 0.00696
O12 0.00214 0.00149 -0.00519
O13 0.00130 0.00175 -0.00450
O14 0.00432 -0.00017 0.00641
O15 0.00462 -0.00144 0.00991
O16 -0.00450 -0.00035 -0.00937
O17 0.00038 0.00010 -0.00440
O18 -0.00003 -0.00811 0.00228
O19 0.00119 -0.00132 0.00293
O20 -0.00095 -0.00210 -0.00333
O21 -0.00122 -0.00139 -0.00439
O22 -0.01105 0.01364 0.00228
O23 0.01059 -0.01264 0.02677
O24 0.00455 -0.00337 -0.00812
O25 0.00440 0.00378 -0.00703
O26 0.00631 -0.00689 0.00513
O27 0.03981 0.02504 0.03905
O28 0.00160 0.00278 -0.00638
O29 0.00360 -0.00591 -0.01082
O30 -0.01853 -0.00399 0.00488
O31 -0.00932 0.01725 0.00763
O32 0.00153 -0.00109 -0.00705
O33 -0.00231 0.00335 -0.01055
O34 0.00217 0.00277 0.00452
O35 -0.02009 -0.00109 0.00189
O36 -0.00159 -0.00021 -0.00539
Mg1 0.00294 -0.01002 0.00854
Mg2 -0.00111 -0.00284 0.00925
Mg3 -0.00764 -0.00474 0.04149
Mg4 0.00360 0.01790 0.01365
Mg5 0.00277 0.00072 0.01169
Mg6 0.00222 0.00025 0.00505
Mg7 0.00408 0.00283 -0.01649
Mg8 -0.00613 -0.00394 0.00623
Mg9 0.00142 0.00173 0.00496
Ga1 -0.08322 -0.04621 -0.20948
Ga2 0.00335 -0.01388 0.00962
Ga3 -0.00798 -0.00858 0.00814
Ga4 -0.00277 0.00314 0.01531
Ga5 0.00613 0.00338 -0.02584
Ga6 0.00415 0.03008 0.02228

Ga1 moved by -0.00558 -0.00322 -0.01354
B1 0.00584 -0.01896 0.00160
B2 -0.00283 -0.00203 -0.00235
B3 0.02095 0.00650 0.01267
B4 0.00073 0.00178 -0.00511
B5 0.01591 -0.00368 0.00916
B6 -0.00020 0.00014 -0.00177
B7 0.00802 -0.02719 0.00515
B8 0.00464 -0.00227 -0.00545
B9 -0.04782 0.02615 0.00100
B10 0.00386 0.00072 -0.01739
B11 -0.05601 0.02173 0.00454
B12 -0.00644 0.00118 -0.00827
O1 0.00639 0.00310 0.00763
O2 0.00098 -0.01407 -0.02172
O3 -0.00338 0.00489 -0.00161
O4 -0.00172 0.00093 0.00533
O5 0.00007 -0.00112 0.00301
O6 -0.01576 -0.00291 -0.02463
O7 0.00843 -0.01007 -0.02694
O8 0.00275 -0.00355 0.01136
O9 -0.00047 0.00307 0.00574
O10 -0.00477 0.00085 -0.01959
O11 -0.00194 0.01013 -0.00724
O12 0.00073 -0.00125 0.00699
O13 0.00196 -0.00100 0.00459
O14 -0.00700 -0.00032 -0.00764
O15 -0.00266 -0.00047 -0.01060
O16 0.00234 0.00255 0.01128
O17 0.00009 -0.00188 0.00318
O18 0.00101 0.01066 -0.00331
O19 -0.00166 0.00351 -0.00214
O20 0.00004 -0.00075 0.00503
O21 -0.00049 0.00156 0.00282
O22 0.01278 -0.01587 -0.00367
O23 -0.01443 0.01183 -0.02807
O24 -0.00172 0.00397 0.00988
O25 -0.00336 -0.00199 0.00510
O26 -0.00886 0.00733 -0.00580
O27 -0.03132 -0.02552 -0.03683
O28 -0.00317 0.00000 0.00810
O29 -0.00510 0.00216 0.01136
O30 0.02022 0.00644 -0.00580
O31 0.00998 -0.01399 -0.00829
O32 -0.00297 -0.00169 0.00858
O33 -0.00008 -0.00240 0.00900
O34 -0.00133 -0.00498 -0.00514
O35 0.01798 -0.00103 -0.00070
O36 0.00466 -0.00026 0.00658
Mg1 -0.00304 0.00986 -0.00740
Mg2 0.00070 0.00221 -0.01105
Mg3 0.00740 0.00447 -0.04393
Mg4 -0.00301 -0.01812 -0.01253
Mg5 -0.00215 -0.00105 -0.01304
Mg6 -0.00252 0.00023 -0.00588
Mg7 -0.00409 -0.00215 0.01771
Mg8 0.00598 0.00453 -0.00427
Mg9 -0.00120 -0.00209 -0.00616
Ga1 0.07967 0.04473 0.21413
Ga2 -0.00426 0.01202 -0.00883
Ga3 0.00620 0.00586 -0.00715
Ga4 0.00270 -0.00244 -0.01800
Ga5 -0.00574 -0.00394 0.02814
Ga6 -0.00157 -0.02610 -0.02135

Ga2 moved by 0.01500 0.00000 0.00000
B1 0.00028 -0.02340 -0.00994
B2 -0.00148 0.05107 -0.00049
B3 0.00044 0.00043 0.00030
B4 -0.00935 0.00081 -0.00084
B5 0.05218 0.01089 0.00885
B6 0.05269 0.01107 0.00843
B7 -0.00985 0.00144 -0.00021
B8 0.00002 0.00104 -0.00027
B9 -0.00436 0.04598 0.00164
B10 -0.00027 -0.02428 -0.00906
B11 0.00828 -0.00153 0.00005
B12 0.00775 -0.00130 -0.00064
O1 -0.00887 -0.01256 -0.00116
O2 -0.00768 0.00288 -0.00571
O3 0.02392 -0.00089 0.00096
O4 -0.00193 0.00089 0.00060
O5 0.05056 0.00776 -0.02966
O6 0.00123 0.00213 0.00058
O7 -0.00047 0.01335 -0.00106
O8 -0.00514 -0.00228 0.00289
O9 0.01160 -0.00923 -0.00146
O10 0.00715 -0.00195 -0.00267
O11 -0.00697 0.00665 0.00369
O12 0.00377 0.00080 0.00562
O13 0.02444 0.00057 0.00283
O14 -0.00094 -0.00136 -0.00165
O15 -0.02310 0.00373 0.00003
O16 -0.00281 0.00193 0.00214
O17 -0.01260 -0.01490 -0.00202
O18 0.00385 -0.00046 -0.00420
O19 -0.01320 -0.01210 -0.00130
O20 0.00245 -0.00311 -0.00293
O21 -0.02397 0.00593 0.00149
O22 -0.00092 -0.00037 0.00023
O23 0.00737 0.00373 -0.00643
O24 0.00194 -0.00106 0.00016
O25 -0.00560 0.00839 0.00248
O26 0.00189 0.00142 0.00542
O27 0.01269 -0.00966 -0.00246
O28 0.00576 0.00106 -0.00110
O29 -0.00269 0.00992 0.00076
O30 -0.00461 -0.00050 0.00239
O31 0.02115 -0.00496 -0.00402
O32 0.00003 -0.00066 0.00203
O33 0.02198 0.00047 0.00094
O34 -0.00130 -0.00102 -0.00054
O35 -0.00918 -0.01380 -0.00051
O36 -0.00408 0.00248 -0.00456
Mg1 0.00071 -0.00152 -0.00118
Mg2 0.01714 -0.00349 -0.01381
Mg3 -0.00159 -0.00017 -0.00176
Mg4 0.00133 0.00153 0.00357
Mg5 -0.00454 0.00996 0.00255
Mg6 0.00077 0.00169 0.00265
Mg7 -0.00491 0.00991 0.00473
Mg8 -0.00168 0.00038 0.00034
Mg9 0.00090 -0.00135 -0.00256
Ga1 -0.00871 -0.02537 0.01466
Ga2 -0.21302 -0.01537 0.03480
Ga3 0.01590 -0.00001 0.00083
Ga4 -0.00921 -0.02627 0.01217
Ga5 0.02575 -0.00657 -0.01639
Ga6 0.01905 0.00120 -0.00023

Ga2 moved by -0.01500 0.00000 0.00000
B1 -0.00066 0.02357 0.00974
B2 0.00142 -0.05107 0.00111
B3 -0.00016 -0.00048 -0.00023
B4 0.00899 -0.00077 0.00007
B5 -0.05304 -0.01049 -0.00893
B6 -0.05222 -0.01182 -0.00694
B7 0.01019 -0.00163 0.00043
B8 -0.00007 -0.00101 -0.00029
B9 0.00441 -0.04606 -0.00123
B10 0.00052 0.02429 0.01024
B11 -0.00816 0.00120 0.00019
B12 -0.00747 0.00196 -0.00005
O1 0.01108 0.01465 -0.00019
O2 0.00486 -0.00255 0.00491
O3 -0.02177 0.00040 0.00012
O4 0.00046 0.00132 0.00107
O5 -0.05203 -0.01256 0.03139
O6 -0.00001 0.00019 -0.00133
O7 0.00319 -0.00946 -0.00115
O8 0.00394 -0.00044 -0.00109
O9 -0.01428 0.01159 0.00131
O10 -0.00571 -0.00050 0.00160
O11 0.00440 -0.00677 -0.00395
O12 -0.00092 -0.00059 -0.00375
O13 -0.01839 -0.00092 -0.00042
O14 -0.00183 0.00088 0.00046
O15 0.02514 -0.00568 -0.00062
O16 0.00065 0.00029 -0.00020
O17 0.01298 0.01303 0.00072
O18 -0.00281 0.00302 0.00321
O19 0.01288 0.01449 0.00215
O20 -0.00334 0.00024 0.00465
O21 0.02232 -0.00569 -0.00316
O22 0.00254 -0.00177 -0.00161
O23 -0.01334 -0.00371 0.00360
O24 0.00095 0.00161 0.00157
O25 0.00645 -0.00679 -0.00450
O26 -0.00446 -0.00095 -0.00611
O27 -0.00997 0.00669 0.00128
O28 -0.00732 0.00173 0.00282
O29 0.00106 -0.01350 -0.00018
O30 0.00621 0.00292 -0.00335
O31 -0.01886 0.00935 0.00159
O32 -0.00149 -0.00214 -0.00046
O33 -0.02438 -0.00001 -0.00273
O34 0.00213 -0.00129 -0.00004
O35 0.00711 0.01172 0.00180
O36 0.00714 -0.00293 0.00577
Mg1 -0.00087 0.00125 0.00231
Mg2 -0.01760 0.00282 0.01222
Mg3 0.00113 -0.00021 0.00003
Mg4 -0.00067 -0.00153 -0.00235
Mg5 0.00498 -0.01027 -0.00389
Mg6 -0.00104 -0.00123 -0.00349
Mg7 0.00504 -0.00929 -0.00357
Mg8 0.00157 0.00020 0.00156
Mg9 -0.00066 0.00102 0.00133
Ga1 0.00786 0.02547 -0.01269
Ga2 0.21243 0.01545 -0.03577
Ga3 -0.01771 -0.00260 0.00023
Ga4 0.00919 0.02687 -0.01482
Ga5 -0.02534 0.00611 0.01845
Ga6 -0.01668 0.00237 0.00118

Ga2 moved by 0.00750 0.01299 0.00000
B1 -0.04337 0.02274 0.00081
B2 0.01931 0.06240 -0.01128
B3 -0.00029 0.00067 0.00033
B4 -0.00465 -0.00799 -0.00096
B5 0.01621 -0.01576 0.00999
B6 0.01537 -0.01520 0.00966
B7 -0.00535 -0.00720 0.00014
B8 -0.00077 0.00116 -0.00025
B9 0.01593 0.05247 -0.00867
B10 -0.04285 0.02342 0.00063
B11 0.00546 0.00509 0.00022
B12 0.00476 0.00506 -0.00069
O1 -0.01672 -0.01804 -0.00210
O2 -0.00356 -0.00075 -0.00243
O3 0.02121 0.02963 0.01628
O4 -0.00104 0.00174 -0.00011
O5 0.04111 0.02951 -0.02905
O6 0.00203 0.00070 0.00034
O7 0.00882 -0.01300 -0.00100
O8 -0.00465 -0.00365 0.00415
O9 0.00879 -0.01805 0.00258
O10 0.00418 -0.00017 0.00286
O11 0.01371 0.00584 0.00085
O12 0.00316 0.00461 0.00173
O13 0.01512 0.02308 -0.00318
O14 -0.00181 -0.00138 -0.00040
O15 -0.00863 0.00390 -0.00004
O16 -0.00249 -0.00273 -0.00085
O17 -0.00886 -0.00054 -0.00487
O18 0.00117 0.00374 -0.00475
O19 -0.00974 0.00193 -0.00434
O20 -0.00018 0.00102 -0.00326
O21 -0.00885 0.00466 0.00020
O22 -0.00061 -0.00529 -0.00269
O23 0.00895 0.02263 -0.00474
O24 0.00104 -0.00108 0.00134
O25 0.01723 0.00406 0.00184
O26 0.00216 0.00550 0.00183
O27 0.00885 -0.01740 0.00221
O28 0.00284 0.00281 0.00487
O29 0.00605 -0.01643 0.00030
O30 -0.00435 -0.00227 0.00433
O31 0.00841 0.01717 -0.00010
O32 0.00089 -0.00219 0.00187
O33 0.01745 0.04191 0.02130
O34 -0.00006 -0.00009 -0.00162
O35 -0.01648 -0.01828 -0.00151
O36 -0.00006 -0.00114 -0.00124
Mg1 -0.00073 -0.00128 0.00154
Mg2 0.01047 -0.01304 -0.00955
Mg3 -0.00070 0.00118 -0.00407
Mg4 0.00165 0.00012 0.00222
Mg5 0.01128 0.01338 0.01163
Mg6 0.00097 0.00035 0.00124
Mg7 0.01052 0.01326 0.01357
Mg8 -0.00100 0.00181 -0.00196
Mg9 -0.00059 -0.00111 0.00037
Ga1 -0.01627 0.00017 -0.00288
Ga2 -0.11892 -0.23201 0.00428
Ga3 0.00659 0.01372 0.00056
Ga4 -0.01750 0.00050 -0.00588
Ga5 0.01779 -0.02115 -0.01215
Ga6 0.01159 0.01527 0.00054

Ga2 moved by -0.00750 -0.01299 0.00000
B1 0.04347 -0.02257 -0.00101
B2 -0.01983 -0.06276 0.01238
B3 0.00057 -0.00068 -0.00026
B4 0.00432 0.00801 0.00019
B5 -0.01637 0.01639 -0.00969
B6 -0.01558 0.01423 -0.00855
B7 0.00565 0.00704 0.00008
B8 0.00073 -0.00116 -0.00030
B9 -0.01547 -0.05227 0.00866
B10 0.04259 -0.02340 0.00056
B11 -0.00530 -0.00546 0.00002
B12 -0.00451 -0.00438 0.00000
O1 0.01896 0.02008 0.00073
O2 0.00071 0.00112 0.00159
O3 -0.01830 -0.03304 -0.01777
O4 -0.00044 0.00048 0.00179
O5 -0.04425 -0.03460 0.03191
O6 -0.00081 0.00161 -0.00108
O7 -0.00617 0.01700 -0.00117
O8 0.00346 0.00092 -0.00235
O9 -0.01152 0.02052 -0.00285
O10 -0.00270 -0.00227 -0.00394
O11 -0.01640 -0.00607 -0.00122
O12 -0.00031 -0.00439 0.00012
O13 -0.01207 -0.02219 0.00309
O14 -0.00095 0.00089 -0.00078
O15 0.01056 -0.00582 -0.00059
O16 0.00034 0.00493 0.00277
O17 0.00923 -0.00110 0.00357
O18 -0.00011 -0.00121 0.00374
O19 0.00943 0.00022 0.00520
O20 -0.00074 -0.00386 0.00499
O21 0.00728 -0.00446 -0.00181
O22 0.00222 0.00317 0.00134
O23 -0.01263 -0.02355 0.00383
O24 0.00184 0.00165 0.00037
O25 -0.01628 -0.00229 -0.00376
O26 -0.00473 -0.00503 -0.00250
O27 -0.00608 0.01433 -0.00327
O28 -0.00443 -0.00003 -0.00313
O29 -0.00762 0.01275 0.00024
O30 0.00593 0.00469 -0.00529
O31 -0.00562 -0.01238 -0.00271
O32 -0.00235 -0.00060 -0.00031
O33 -0.02072 -0.03780 -0.02017
O34 0.00089 -0.00224 0.00102
O35 0.01439 0.01624 0.00281
O36 0.00313 0.00066 0.00248
Mg1 0.00057 0.00100 -0.00042
Mg2 -0.01089 0.01244 0.00778
Mg3 0.00024 -0.00156 0.00236
Mg4 -0.00099 -0.00013 -0.00098
Mg5 -0.01071 -0.01364 -0.01279
Mg6 -0.00124 0.00011 -0.00209
Mg7 -0.01051 -0.01268 -0.01260
Mg8 0.00090 -0.00123 0.00386
Mg9 0.00083 0.00078 -0.00160
Ga1 0.01526 -0.00034 0.00487
Ga2 0.12041 0.23099 -0.00583
Ga3 -0.00830 -0.01655 0.00051
Ga4 0.01763 0.00036 0.00319
Ga5 -0.01736 0.02057 0.01438
Ga6 -0.00931 -0.01148 0.00041

Ga2 moved by 0.00558 0.00322 0.01354
B1 -0.03885 0.01720 -0.00639
B2 0.00199 -0.00651 -0.00813
B3 -0.00090 0.00079 0.00414
B4 -0.00355 -0.00072 0.01505
B5 0.04371 0.01643 -0.00267
B6 0.04452 0.01522 -0.00252
B7 -0.00315 -0.00132 0.01562
B8 -0.00099 -0.00008 0.00360
B9 0.00234 -0.00771 -0.00949
B10 -0.03924 0.01621 -0.00653
B11 0.00392 -0.00073 0.00315
B12 0.00456 0.00027 0.00272
O1 0.00235 0.00215 0.00371
O2 -0.00619 0.00147 -0.00892
O3 0.01744 0.02493 0.03858
O4 -0.00034 0.00087 -0.00456
O5 -0.00711 -0.00267 0.02675
O6 0.00174 0.00282 -0.00516
O7 0.00601 -0.00798 0.00286
O8 -0.00209 -0.00149 -0.00329
O9 0.00095 0.00551 0.00753
O10 0.00352 0.00228 -0.00935
O11 0.01296 0.00042 0.00790
O12 0.00563 -0.00044 -0.00717
O13 0.01546 -0.00132 0.02210
O14 -0.00173 -0.00126 -0.00586
O15 -0.01499 0.00257 0.00447
O16 -0.00198 -0.00037 -0.00485
O17 -0.01225 -0.01315 0.00604
O18 -0.00171 -0.00058 -0.01161
O19 -0.01244 -0.01128 0.00746
O20 -0.00276 -0.00339 -0.01037
O21 -0.01904 0.00441 0.00566
O22 -0.00014 -0.00231 -0.00643
O23 0.00037 0.00169 0.01412
O24 0.00096 -0.00060 -0.00431
O25 0.01577 0.00201 0.00872
O26 0.00291 0.00005 -0.00767
O27 0.00339 0.00247 0.00770
O28 0.00208 0.00476 -0.00823
O29 0.00350 -0.01046 0.00395
O30 -0.00019 0.00183 -0.00495
O31 -0.00025 0.00535 0.01917
O32 0.00040 0.00041 -0.00396
O33 0.01516 0.03272 0.04003
O34 0.00117 -0.00216 -0.00582
O35 0.00030 -0.00012 0.00590
O36 -0.00329 0.00110 -0.00793
Mg1 -0.00234 0.00081 0.00991
Mg2 -0.00600 -0.00122 0.00307
Mg3 -0.00129 -0.00286 0.00798
Mg4 0.00326 0.00202 0.01134
Mg5 0.01045 0.01465 0.01209
Mg6 0.00302 0.00220 0.01021
Mg7 0.01027 0.01478 0.01303
Mg8 -0.00076 -0.00240 0.00997
Mg9 -0.00199 0.00093 0.00887
Ga1 -0.00482 -0.02517 0.01653
Ga2 -0.05142 -0.07526 -0.19502
Ga3 0.00477 0.00282 -0.02557
Ga4 -0.00337 -0.02590 0.01546
Ga5 -0.00692 -0.00022 0.00741
Ga6 0.00718 0.00550 -0.02599

Ga2 moved by -0.00558 -0.00322 -0.01354
B1 0.03888 -0.01697 0.00628
B2 -0.00193 0.00684 0.00861
B3 0.00117 -0.00082 -0.00404
B4 0.00312 0.00070 -0.01558
B5 -0.04443 -0.01606 0.00299
B6 -0.04422 -0.01592 0.00360
B7 0.00357 0.00120 -0.01563
B8 0.00095 0.00009 -0.00419
B9 -0.00235 0.00724 0.00998
B10 0.03908 -0.01627 0.00761
B11 -0.00381 0.00036 -0.00290
B12 -0.00427 0.00041 -0.00343
O1 -0.00017 -0.00011 -0.00501
O2 0.00338 -0.00113 0.00810
O3 -0.01456 -0.02909 -0.03986
O4 -0.00115 0.00134 0.00627
O5 0.00828 0.00067 -0.02859
O6 -0.00052 -0.00051 0.00438
O7 -0.00334 0.01194 -0.00505
O8 0.00089 -0.00123 0.00512
O9 -0.00355 -0.00322 -0.00769
O10 -0.00209 -0.00478 0.00828
O11 -0.01565 -0.00065 -0.00825
O12 -0.00272 0.00066 0.00901
O13 -0.00930 0.00080 -0.01987
O14 -0.00102 0.00080 0.00463
O15 0.01711 -0.00451 -0.00507
O16 -0.00018 0.00255 0.00679
O17 0.01259 0.01131 -0.00720
O18 0.00277 0.00314 0.01070
O19 0.01217 0.01364 -0.00674
O20 0.00184 0.00052 0.01199
O21 0.01730 -0.00419 -0.00730
O22 0.00175 0.00021 0.00505
O23 -0.00654 -0.00145 -0.01708
O24 0.00191 0.00115 0.00606
O25 -0.01482 -0.00026 -0.01066
O26 -0.00556 0.00041 0.00697
O27 -0.00076 -0.00538 -0.00886
O28 -0.00363 -0.00191 0.00995
O29 -0.00507 0.00681 -0.00338
O30 0.00180 0.00060 0.00396
O31 0.00099 -0.00222 -0.01984
O32 -0.00186 -0.00320 0.00555
O33 -0.01822 -0.02845 -0.03965
O34 -0.00033 -0.00017 0.00518
O35 -0.00231 -0.00189 -0.00464
O36 0.00633 -0.00156 0.00915
Mg1 0.00218 -0.00110 -0.00877
Mg2 0.00561 0.00054 -0.00496
Mg3 0.00082 0.00248 -0.00971
Mg4 -0.00262 -0.00199 -0.01010
Mg5 -0.00983 -0.01472 -0.01338
Mg6 -0.00326 -0.00178 -0.01105
Mg7 -0.01030 -0.01440 -0.01194
Mg8 0.00069 0.00298 -0.00804
Mg9 0.00224 -0.00124 -0.01009
Ga1 0.00392 0.02535 -0.01451
Ga2 0.04982 0.07358 0.19640
Ga3 -0.00658 -0.00552 0.02668
Ga4 0.00340 0.02642 -0.01817
Ga5 0.00720 -0.00020 -0.00496
Ga6 -0.00480 -0.00185 0.02691

Ga3 moved by 0.01500 0.00000 0.00000
B1 -0.00439 0.04370 0.00156
B2 -0.00610 -0.02146 -0.00980
B3 0.00707 -0.00106 0.00035
B4 0.00616 -0.00132 -0.00029
B5 -0.00440 -0.02092 -0.01016
B6 -0.00194 0.04861 -0.00019
B7 0.00097 0.00048 0.00008
B8 -0.00904 -0.00020 0.00001
B9 0.06288 0.01380 0.01193
B10 0.06302 0.01443 0.01080
B11 -0.00970 0.00039 0.00051
B12 0.00063 0.00139 -0.00063
O1 -0.00338 0.00956 0.00381
O2 0.00163 0.00171 0.00493
O3 0.01099 -0.01052 -0.00243
O4 0.00410 0.00173 0.00039
O5 0.00057 0.00795 -0.00160
O6 -0.00446 -0.00047 0.00274
O7 0.01370 -0.01096 0.00374
O8 -0.00012 -0.00071 0.00223
O9 0.02521 0.00114 0.00402
O10 -0.00102 -0.00121 -0.00083
O11 -0.00884 -0.01261 -0.00083
O12 -0.00240 0.00227 -0.00195
O13 -0.00758 -0.01310 0.00015
O14 -0.00578 0.00198 -0.00361
O15 0.02672 -0.00130 0.00273
O16 -0.00233 0.00082 0.00072
O17 0.04363 0.00247 -0.02184
O18 0.00082 0.00209 0.00061
O19 -0.00024 0.00999 -0.00086
O20 -0.00454 -0.00229 0.00310
O21 0.01076 -0.01262 -0.00353
O22 0.00557 -0.00080 -0.00134
O23 -0.00651 0.00670 0.00438
O24 0.00368 0.00142 0.00523
O25 0.05167 -0.01990 0.02879
O26 -0.00119 -0.00127 -0.00148
O27 -0.02535 0.00338 -0.00089
O28 -0.00242 0.00224 0.00295
O29 -0.01239 -0.02022 -0.00212
O30 0.00420 -0.00113 -0.00411
O31 -0.01120 -0.01597 -0.00312
O32 0.00225 -0.00364 -0.00300
O33 -0.02709 0.00651 0.00093
O34 -0.00114 -0.00036 0.00152
O35 0.02919 -0.01580 0.01808
O36 0.00172 -0.00194 -0.00013
Mg1 -0.00141 0.00027 -0.00068
Mg2 -0.00578 -0.01591 0.00790
Mg3 0.00053 -0.00126 -0.00294
Mg4 0.00110 -0.00126 -0.00133
Mg5 0.01783 -0.00297 -0.01368
Mg6 -0.00122 0.00055 -0.00189
Mg7 -0.00498 -0.01452 0.00927
Mg8 0.00087 0.00147 0.00379
Mg9 0.00096 0.00094 0.00237
Ga1 0.02511 -0.00579 -0.01609
Ga2 0.01640 -0.00201 0.00012
Ga3 -0.26322 0.01573 -0.03854
Ga4 -0.00812 0.01552 0.00268
Ga5 -0.00863 0.01383 0.00617
Ga6 0.01696 0.00245 0.00130

Ga3 moved by -0.01500 0.00000 0.00000
B1 0.00449 -0.04333 -0.00173
B2 0.00653 0.02150 0.01038
B3 -0.00678 0.00107 -0.00026
B4 -0.00649 0.00132 -0.00039
B5 0.00362 0.02107 0.01046
B6 0.00186 -0.04917 0.00130
B7 -0.00065 -0.00066 0.00005
B8 0.00898 0.00022 -0.00066
B9 -0.06335 -0.01373 -0.01201
B10 -0.06273 -0.01472 -0.00917
B11 0.00983 -0.00077 -0.00019
B12 -0.00036 -0.00070 -0.00006
O1 0.00558 -0.00759 -0.00515
O2 -0.00442 -0.00135 -0.00575
O3 -0.00883 0.00968 0.00320
O4 -0.00556 0.00047 0.00131
O5 0.00032 -0.00999 0.00020
O6 0.00567 0.00278 -0.00350
O7 -0.00981 0.01581 -0.00714
O8 -0.00107 -0.00202 -0.00044
O9 -0.02790 0.00091 -0.00442
O10 0.00247 -0.00125 -0.00023
O11 0.00611 0.01236 0.00053
O12 0.00526 -0.00205 0.00379
O13 0.01083 0.01382 -0.00012
O14 0.00302 -0.00247 0.00240
O15 -0.02465 -0.00036 -0.00320
O16 0.00017 0.00138 0.00117
O17 -0.04534 -0.00656 0.02325
O18 0.00025 0.00047 -0.00159
O19 -0.00011 -0.00781 0.00168
O20 0.00361 -0.00057 -0.00139
O21 -0.01246 0.01278 0.00197
O22 -0.00395 -0.00131 -0.00001
O23 0.00278 -0.00737 -0.00534
O24 -0.00082 -0.00085 -0.00347
O25 -0.04577 0.01958 -0.02660
O26 -0.00140 0.00174 0.00082
O27 0.02799 -0.00638 -0.00017
O28 0.00085 0.00059 -0.00120
O29 0.01079 0.01642 0.00264
O30 -0.00263 0.00356 0.00314
O31 0.01198 0.01922 0.00249
O32 -0.00368 0.00084 0.00459
O33 0.02480 -0.00559 -0.00249
O34 0.00196 -0.00199 -0.00216
O35 -0.03508 0.01537 -0.02031
O36 0.00134 0.00146 0.00131
Mg1 0.00126 -0.00054 0.00179
Mg2 0.00534 0.01527 -0.00966
Mg3 -0.00097 0.00088 0.00121
Mg4 -0.00045 0.00124 0.00258
Mg5 -0.01731 0.00259 0.01253
Mg6 0.00094 -0.00008 0.00104
Mg7 0.00498 0.01518 -0.00812
Mg8 -0.00098 -0.00088 -0.00189
Mg9 -0.00072 -0.00128 -0.00359
Ga1 -0.02589 0.00585 0.01786
Ga2 -0.01721 0.00020 0.00088
Ga3 0.26115 -0.01654 0.03762
Ga4 0.00790 -0.01481 -0.00536
Ga5 0.00921 -0.01435 -0.00388
Ga6 -0.01456 0.00141 -0.00052

Ga3 moved by 0.00750 0.01299 0.00000
B1 0.01599 0.04987 -0.00717
B2 -0.04225 0.01981 -0.00120
B3 0.00510 0.00652 0.00040
B4 0.00411 0.00599 -0.00044
B5 -0.04214 0.01845 -0.00070
B6 0.01951 0.06076 -0.00988
B7 0.00009 0.00022 0.00008
B8 -0.00529 -0.00878 -0.00036
B9 0.02080 -0.01287 0.01121
B10 0.01983 -0.01128 0.01030
B11 -0.00614 -0.00785 0.00056
B12 -0.00037 0.00111 -0.00063
O1 0.01562 0.00496 0.00251
O2 0.00245 0.00530 0.00140
O3 0.00593 -0.01799 0.00175
O4 0.00241 0.00355 0.00494
O5 0.00701 -0.01451 0.00034
O6 -0.00461 -0.00276 0.00457
O7 -0.00083 0.00923 0.00792
O8 0.00077 -0.00175 0.00189
O9 0.01388 0.02351 0.00812
O10 0.00017 -0.00011 -0.00184
O11 -0.01756 -0.01882 -0.00087
O12 0.00048 -0.00114 -0.00016
O13 -0.01710 -0.02056 0.00036
O14 -0.00282 -0.00145 -0.00186
O15 0.01699 0.01241 0.00246
O16 -0.00142 0.00183 -0.00003
O17 0.03196 0.02297 -0.02091
O18 0.00159 0.00115 0.00024
O19 0.00692 -0.01221 0.00133
O20 -0.00459 -0.00415 0.00417
O21 0.00707 -0.02153 0.00023
O22 0.00380 0.00093 0.00276
O23 0.01072 0.00569 0.00120
O24 0.00373 0.00482 0.00135
O25 0.01575 0.01896 -0.00058
O26 -0.00224 -0.00105 -0.00040
O27 -0.00903 0.00263 -0.00064
O28 -0.00199 -0.00396 -0.00225
O29 -0.00953 -0.00399 -0.00319
O30 0.00123 0.00462 -0.00643
O31 -0.00878 0.00009 -0.00462
O32 -0.00067 0.00202 -0.00522
O33 -0.01014 0.00428 0.00003
O34 -0.00068 -0.00683 -0.00359
O35 0.01003 0.01885 -0.00148
O36 0.00065 -0.00176 0.00099
Mg1 -0.00098 0.00146 -0.00216
Mg2 -0.01205 0.00046 -0.00494
Mg3 -0.00127 -0.00119 0.00027
Mg4 -0.00064 -0.00123 0.00168
Mg5 0.01140 -0.01228 -0.00980
Mg6 -0.00055 0.00167 -0.00345
Mg7 -0.01049 0.00107 -0.00313
Mg8 0.00170 0.00030 0.00317
Mg9 0.00166 -0.00020 0.00167
Ga1 0.01709 -0.01967 -0.01241
Ga2 0.00906 0.01315 0.00042
Ga3 -0.11679 -0.17592 -0.00429
Ga4 0.01965 0.02070 0.01614
Ga5 0.01823 0.01889 0.01967
Ga6 0.00750 0.01756 0.00050

Ga3 moved by -0.00750 -0.01299 0.00000
B1 -0.01549 -0.04930 0.00664
B2 0.04211 -0.01978 0.00179
B3 -0.00478 -0.00655 -0.00032
B4 -0.00447 -0.00597 -0.00025
B5 0.04186 -0.01827 0.00102
B6 -0.02006 -0.06162 0.01144
B7 0.00022 -0.00037 0.00004
B8 0.00526 0.00878 -0.00029
B9 -0.02052 0.01313 -0.01081
B10 -0.02029 0.01081 -0.00913
B11 0.00624 0.00748 -0.00024
B12 0.00066 -0.00045 -0.00005
O1 -0.01336 -0.00279 -0.00375
O2 -0.00526 -0.00494 -0.00219
O3 -0.00377 0.01701 -0.00089
O4 -0.00390 -0.00136 -0.00323
O5 -0.00604 0.01237 -0.00178
O6 0.00580 0.00507 -0.00532
O7 0.00500 -0.00380 -0.01158
O8 -0.00197 -0.00098 -0.00010
O9 -0.01688 -0.01870 -0.00625
O10 0.00129 -0.00236 0.00077
O11 0.01482 0.01861 0.00059
O12 0.00239 0.00135 0.00203
O13 0.02036 0.02124 -0.00036
O14 0.00004 0.00098 0.00063
O15 -0.01463 -0.01614 -0.00479
O16 -0.00074 0.00038 0.00194
O17 -0.03525 -0.02767 0.02342
O18 -0.00052 0.00140 -0.00121
O19 -0.00733 0.01450 -0.00049
O20 0.00368 0.00128 -0.00245
O21 -0.00880 0.02183 -0.00189
O22 -0.00216 -0.00303 -0.00413
O23 -0.01451 -0.00649 -0.00228
O24 -0.00086 -0.00425 0.00039
O25 -0.01529 -0.01699 -0.00175
O26 -0.00034 0.00151 -0.00025
O27 0.01156 -0.00560 -0.00050
O28 0.00043 0.00677 0.00398
O29 0.00794 0.00043 0.00371
O30 0.00036 -0.00222 0.00545
O31 0.00955 0.00290 0.00398
O32 -0.00078 -0.00478 0.00681
O33 0.00792 -0.00340 -0.00153
O34 0.00149 0.00450 0.00296
O35 -0.01173 -0.02120 0.00307
O36 0.00240 0.00130 0.00019
Mg1 0.00083 -0.00173 0.00326
Mg2 0.01170 -0.00097 0.00316
Mg3 0.00083 0.00081 -0.00199
Mg4 0.00130 0.00122 -0.00044
Mg5 -0.01083 0.01197 0.00847
Mg6 0.00027 -0.00120 0.00261
Mg7 0.01039 -0.00054 0.00429
Mg8 -0.00181 0.00029 -0.00125
Mg9 -0.00142 -0.00014 -0.00290
Ga1 -0.01787 0.01959 0.01436
Ga2 -0.00998 -0.01472 0.00060
Ga3 0.11739 0.17413 0.00270
Ga4 -0.01968 -0.01993 -0.01858
Ga5 -0.01784 -0.01947 -0.01762
Ga6 -0.00498 -0.01394 0.00029

Ga3 moved by 0.00558 0.00322 0.01354
B1 0.00480 -0.00738 -0.00841
B2 -0.04034 0.01564 -0.01059
B3 0.00179 0.00208 0.00323
B4 0.00194 0.00276 0.00288
B5 -0.03978 0.01598 -0.01020
B6 0.00440 -0.00692 -0.00660
B7 0.00115 0.00070 0.00402
B8 -0.00401 -0.00250 0.01551
B9 0.05096 0.01615 0.00097
B10 0.05006 0.01505 0.00068
B11 -0.00416 -0.00298 0.01583
B12 0.00114 0.00021 0.00341
O1 0.01469 0.00267 0.01006
O2 0.00315 0.00009 -0.00764
O3 0.00035 0.00293 0.00833
O4 0.00100 0.00549 -0.00770
O5 0.00584 -0.01189 0.00476
O6 -0.00006 0.00145 -0.00502
O7 0.00434 0.00709 0.01663
O8 -0.00028 -0.00049 -0.00356
O9 0.01392 0.01673 0.02608
O10 0.00116 -0.00215 -0.00615
O11 -0.00254 -0.00193 0.00431
O12 -0.00036 0.00049 -0.00556
O13 0.00037 -0.00120 0.00362
O14 -0.00313 0.00015 -0.00714
O15 0.01589 0.00808 0.02209
O16 -0.00097 0.00096 -0.00450
O17 -0.00329 -0.00069 0.02556
O18 0.00079 0.00203 -0.00505
O19 0.00526 -0.01060 0.00637
O20 -0.00146 -0.00195 -0.00340
O21 -0.00132 0.00375 0.00649
O22 0.00260 0.00334 -0.00903
O23 0.01023 0.00034 0.00870
O24 0.00591 -0.00014 -0.00731
O25 0.04194 -0.01894 0.04633
O26 -0.00326 -0.00100 -0.00579
O27 -0.01729 0.00246 0.00320
O28 -0.00058 -0.00273 -0.00616
O29 -0.01422 -0.01521 0.00581
O30 -0.00118 0.00033 -0.01232
O31 -0.01301 -0.01234 0.00557
O32 -0.00290 -0.00234 -0.01114
O33 -0.02152 0.00532 0.00486
O34 0.00051 -0.00505 -0.00711
O35 0.02417 -0.01635 0.04060
O36 -0.00057 -0.00136 -0.00481
Mg1 -0.00035 -0.00244 0.00904
Mg2 -0.00032 -0.01612 0.00944
Mg3 -0.00287 0.00095 0.00868
Mg4 -0.00247 0.00087 0.00997
Mg5 -0.00524 -0.00048 0.00267
Mg6 -0.00079 -0.00204 0.00796
Mg7 -0.00090 -0.01513 0.01023
Mg8 0.00318 0.00168 0.01218
Mg9 0.00358 0.00109 0.01042
Ga1 -0.00652 0.00109 0.00633
Ga2 0.00639 0.00219 -0.02584
Ga3 -0.12979 -0.02480 -0.21578
Ga4 0.01818 0.02117 0.01875
Ga5 0.01804 0.02043 0.02087
Ga6 0.00772 0.00535 -0.02561

Ga3 moved by -0.00558 -0.00322 -0.01354
B1 -0.00476 0.00733 0.00829
B2 0.04026 -0.01567 0.01104
B3 -0.00151 -0.00212 -0.00313
B4 -0.00227 -0.00273 -0.00357
B5 0.03949 -0.01577 0.01064
B6 -0.00436 0.00668 0.00759
B7 -0.00084 -0.00087 -0.00385
B8 0.00390 0.00247 -0.01591
B9 -0.05126 -0.01607 -0.00059
B10 -0.05001 -0.01533 0.00050
B11 0.00438 0.00265 -0.01574
B12 -0.00086 0.00047 -0.00413
O1 -0.01241 -0.00053 -0.01132
O2 -0.00603 0.00025 0.00683
O3 0.00173 -0.00370 -0.00753
O4 -0.00245 -0.00323 0.00937
O5 -0.00486 0.00974 -0.00617
O6 0.00128 0.00087 0.00422
O7 -0.00170 -0.00309 -0.01886
O8 -0.00092 -0.00224 0.00538
O9 -0.01683 -0.01155 -0.02435
O10 0.00031 -0.00032 0.00505
O11 -0.00011 0.00178 -0.00464
O12 0.00320 -0.00026 0.00742
O13 0.00282 0.00186 -0.00355
O14 0.00039 -0.00064 0.00592
O15 -0.01352 -0.01257 -0.02472
O16 -0.00120 0.00124 0.00643
O17 0.00398 -0.00090 -0.02719
O18 0.00027 0.00052 0.00403
O19 -0.00568 0.01290 -0.00556
O20 0.00054 -0.00091 0.00513
O21 -0.00032 -0.00366 -0.00808
O22 -0.00100 -0.00549 0.00769
O23 -0.01405 -0.00114 -0.00976
O24 -0.00298 0.00071 0.00903
O25 -0.03623 0.01863 -0.04543
O26 0.00068 0.00148 0.00510
O27 0.01998 -0.00546 -0.00430
O28 -0.00098 0.00551 0.00791
O29 0.01256 0.01145 -0.00516
O30 0.00277 0.00211 0.01143
O31 0.01386 0.01554 -0.00633
O32 0.00143 -0.00047 0.01265
O33 0.01916 -0.00441 -0.00639
O34 0.00031 0.00275 0.00646
O35 -0.03050 0.01619 -0.04230
O36 0.00361 0.00087 0.00603
Mg1 0.00023 0.00216 -0.00790
Mg2 -0.00007 0.01541 -0.01126
Mg3 0.00243 -0.00131 -0.01039
Mg4 0.00312 -0.00090 -0.00873
Mg5 0.00585 0.00009 -0.00412
Mg6 0.00049 0.00251 -0.00882
Mg7 0.00086 0.01586 -0.00904
Mg8 -0.00332 -0.00105 -0.01027
Mg9 -0.00331 -0.00146 -0.01164
Ga1 0.00559 -0.00099 -0.00417
Ga2 -0.00721 -0.00392 0.02681
Ga3 0.12719 0.02174 0.21756
Ga4 -0.01813 -0.02015 -0.02136
Ga5 -0.01772 -0.02129 -0.01869
Ga6 -0.00529 -0.00158 0.02644

Ga4 moved by 0.01500 0.00000 0.00000
B1 -0.01079 0.00017 -0.00032
B2 0.05788 -0.01211 0.01100
B3 -0.00060 -0.00313 -0.00384
B4 0.00063 -0.04128 -0.00075
B5 0.00174 -0.00109 0.00005
B6 -0.00703 0.02538 -0.00848
B7 -0.00030 0.00173 -0.00023
B8 -0.00128 0.01772 -0.01059
B9 0.00749 0.00257 0.00026
B10 -0.00688 -0.04896 -0.00177
B11 0.00326 -0.00237 0.00446
B12 0.05143 -0.00896 0.01057
O1 -0.02619 -0.00232 -0.00177
O2 -0.00496 0.00071 -0.00176
O3 0.00584 0.00107 -0.00430
O4 -0.00172 -0.00710 0.00057
O5 -0.00887 0.01501 -0.00630
O6 -0.00107 0.00202 0.00382
O7 0.00751 0.00158 -0.00208
O8 -0.02120 -0.00696 0.00058
O9 0.04398 0.01295 0.01484
O10 0.00075 -0.00281 0.00264
O11 0.00263 -0.00207 0.00593
O12 -0.00731 0.01052 0.00154
O13 0.02846 0.00053 0.00316
O14 0.00290 0.00010 0.00174
O15 0.00045 -0.00161 0.00008
O16 -0.01282 0.01457 -0.00433
O17 -0.00014 -0.01249 -0.00069
O18 0.00056 -0.00009 -0.00003
O19 -0.00276 0.00182 0.00026
O20 0.00767 0.00895 0.00008
O21 -0.00502 -0.00967 0.00508
O22 -0.00152 -0.00256 -0.00676
O23 -0.00229 0.00118 -0.00089
O24 -0.00299 -0.00506 0.00702
O25 0.01599 0.00828 -0.00109
O26 -0.00016 -0.00020 0.00128
O27 -0.00367 0.00089 0.00374
O28 0.01643 0.01501 0.00589
O29 0.04518 -0.01155 -0.01813
O30 0.00167 0.00414 -0.00536
O31 -0.00087 0.00026 0.00126
O32 0.02293 -0.00219 0.00591
O33 -0.00774 0.01595 0.00044
O34 0.00012 0.00124 0.00069
O35 -0.00799 -0.00457 -0.00560
O36 0.01271 0.00162 -0.00669
Mg1 0.00453 0.00319 0.00043
Mg2 0.01000 0.00036 -0.00081
Mg3 0.01549 0.00196 -0.01176
Mg4 0.00485 -0.00299 0.00058
Mg5 0.01138 -0.00022 -0.00067
Mg6 -0.00488 0.01442 0.00644
Mg7 -0.00017 0.00066 0.00370
Mg8 -0.02032 -0.00001 0.00092
Mg9 -0.00494 -0.00961 0.00338
Ga1 0.00006 -0.00005 -0.00221
Ga2 -0.00948 -0.01579 0.00405
Ga3 -0.00893 0.02592 0.01746
Ga4 -0.21737 -0.00126 -0.00369
Ga5 -0.00046 -0.00056 0.00013
Ga6 0.02816 0.00710 -0.01906

Ga4 moved by -0.01500 0.00000 0.00000
B1 0.01090 0.00005 0.00029
B2 -0.05848 0.01177 -0.01098
B3 0.00089 0.00310 0.00391
B4 -0.00096 0.04134 0.00011
B5 -0.00209 0.00133 0.00030
B6 0.00647 -0.02580 0.00945
B7 0.00067 -0.00189 0.00037
B8 0.00162 -0.01771 0.01010
B9 -0.00744 -0.00277 0.00021
B10 0.00667 0.04887 0.00278
B11 -0.00314 0.00202 -0.00420
B12 -0.05080 0.00977 -0.01080
O1 0.02840 0.00452 0.00056
O2 0.00213 -0.00037 0.00093
O3 -0.00376 -0.00193 0.00511
O4 0.00018 0.00918 0.00111
O5 0.00992 -0.01728 0.00505
O6 0.00226 0.00029 -0.00457
O7 -0.00487 0.00243 -0.00013
O8 0.02006 0.00420 0.00114
O9 -0.05130 -0.01286 -0.01858
O10 0.00068 0.00036 -0.00371
O11 -0.00530 0.00184 -0.00627
O12 0.01016 -0.01028 0.00027
O13 -0.02525 -0.00038 -0.00273
O14 -0.00566 -0.00059 -0.00296
O15 0.00161 -0.00032 -0.00071
O16 0.01061 -0.01232 0.00616
O17 0.00072 0.01080 -0.00054
O18 0.00049 0.00264 -0.00097
O19 0.00234 0.00046 0.00058
O20 -0.00859 -0.01179 0.00167
O21 0.00339 0.00968 -0.00655
O22 0.00315 0.00044 0.00540
O23 -0.00151 -0.00199 -0.00014
O24 0.00578 0.00573 -0.00536
O25 -0.01501 -0.00652 -0.00090
O26 -0.00242 0.00064 -0.00193
O27 0.00638 -0.00387 -0.00490
O28 -0.01891 -0.01143 -0.00298
O29 -0.04384 0.00534 0.01593
O30 -0.00006 -0.00171 0.00439
O31 0.00160 0.00293 -0.00200
O32 -0.02448 -0.00047 -0.00444
O33 0.00534 -0.01510 -0.00189
O34 0.00071 -0.00355 -0.00131
O35 0.00591 0.00250 0.00682
O36 -0.00778 -0.00152 0.00962
Mg1 -0.00468 -0.00343 0.00071
Mg2 -0.01043 -0.00089 -0.00092
Mg3 -0.01596 -0.00233 0.01021
Mg4 -0.00418 0.00295 0.00069
Mg5 -0.01079 -0.00020 -0.00072
Mg6 0.00459 -0.01392 -0.00727
Mg7 0.00017 -0.00002 -0.00253
Mg8 0.02017 0.00053 0.00080
Mg9 0.00507 0.00926 -0.00459
Ga1 -0.00092 0.00007 0.00422
Ga2 0.00892 0.01414 -0.00315
Ga3 0.00709 -0.02874 -0.01635
Ga4 0.21847 0.00622 0.00431
Ga5 0.00079 0.00004 0.00218
Ga6 -0.02570 -0.00349 0.01966

Ga4 moved by 0.00750 0.01299 0.00000
B1 -0.00392 -0.00938 -0.00041
B2 0.03937 -0.03029 0.00247
B3 -0.00200 0.00063 0.00042
B4 -0.01642 0.00724 0.01001
B5 0.00208 0.00136 0.00020
B6 0.03950 0.04534 -0.01091
B7 0.00270 0.00204 -0.00435
B8 0.03333 0.03873 -0.01017
B9 0.00183 0.00706 0.00021
B10 -0.02490 0.00694 0.00932
B11 0.00197 -0.00342 0.00407
B12 0.03653 -0.01908 0.00017
O1 -0.01558 0.00307 -0.00167
O2 -0.00369 0.00126 -0.00133
O3 0.00453 0.00582 0.00247
O4 -0.00620 -0.01961 0.00096
O5 0.00142 0.01604 -0.00048
O6 0.00155 0.00200 -0.00199
O7 0.00446 0.00464 -0.00692
O8 -0.01369 -0.00361 0.00021
O9 0.03047 0.03673 0.01827
O10 -0.00141 0.00087 0.00436
O11 -0.00056 0.00351 0.00441
O12 0.00793 -0.00462 0.00127
O13 0.01441 0.05375 -0.02028
O14 0.00064 -0.00096 -0.00367
O15 -0.00091 -0.00273 -0.00036
O16 -0.00607 0.01358 0.00188
O17 -0.01034 -0.02635 0.00056
O18 -0.00131 -0.00118 0.00070
O19 -0.00203 0.00165 0.00109
O20 0.00214 -0.00780 -0.00537
O21 -0.01986 -0.00019 0.00506
O22 -0.00137 -0.00179 -0.00544
O23 -0.00179 -0.00140 -0.00103
O24 -0.01600 -0.00307 0.00588
O25 0.00648 -0.00757 -0.00681
O26 -0.00003 -0.00222 0.00586
O27 0.00164 -0.00300 -0.00222
O28 0.01201 0.02153 -0.00443
O29 0.01276 0.02192 -0.00288
O30 0.00289 0.00494 -0.00224
O31 -0.00045 -0.00479 0.00554
O32 0.00233 0.00521 0.01210
O33 0.00876 -0.00598 -0.00064
O34 0.00163 -0.00199 -0.00069
O35 -0.00600 -0.00508 -0.00354
O36 0.00102 0.02245 -0.00210
Mg1 -0.00045 0.00542 0.00049
Mg2 0.00452 0.00882 -0.00081
Mg3 0.00551 -0.00914 -0.00489
Mg4 0.00519 0.00242 0.00070
Mg5 0.00567 0.00956 -0.00072
Mg6 0.00569 0.01466 0.01041
Mg7 0.00017 0.00040 0.00294
Mg8 -0.00992 -0.01730 0.00103
Mg9 -0.01450 0.00291 -0.00746
Ga1 -0.00011 -0.00062 0.00219
Ga2 -0.02804 0.00504 -0.01654
Ga3 0.00814 0.02501 0.02027
Ga4 -0.11048 -0.19546 0.00121
Ga5 -0.00052 -0.00019 -0.00312
Ga6 0.00926 -0.01376 -0.00323

Ga4 moved by -0.00750 -0.01299 0.00000
B1 0.00403 0.00957 0.00038
B2 -0.03948 0.03026 -0.00204
B3 0.00229 -0.00069 -0.00034
B4 0.01589 -0.00756 -0.01063
B5 -0.00241 -0.00116 0.00016
B6 -0.03953 -0.04521 0.01143
B7 -0.00235 -0.00219 0.00451
B8 -0.03345 -0.03911 0.01006
B9 -0.00179 -0.00721 0.00025
B10 0.02500 -0.00659 -0.00828
B11 -0.00184 0.00307 -0.00383
B12 -0.03624 0.01973 -0.00082
O1 0.01781 -0.00090 0.00043
O2 0.00087 -0.00092 0.00052
O3 -0.00241 -0.00665 -0.00165
O4 0.00468 0.02179 0.00066
O5 -0.00046 -0.01821 -0.00094
O6 -0.00036 0.00032 0.00126
O7 -0.00184 -0.00064 0.00471
O8 0.01252 0.00090 0.00154
O9 -0.03703 -0.03566 -0.02138
O10 0.00286 -0.00336 -0.00545
O11 -0.00212 -0.00370 -0.00474
O12 -0.00514 0.00496 0.00057
O13 -0.01085 -0.04766 0.01667
O14 -0.00339 0.00050 0.00247
O15 0.00297 0.00082 -0.00024
O16 0.00392 -0.01138 0.00008
O17 0.01091 0.02460 -0.00172
O18 0.00236 0.00374 -0.00171
O19 0.00160 0.00066 -0.00028
O20 -0.00293 0.00497 0.00702
O21 0.01802 0.00037 -0.00652
O22 0.00300 -0.00031 0.00410
O23 -0.00203 0.00061 0.00000
O24 0.01896 0.00365 -0.00424
O25 -0.00570 0.00936 0.00498
O26 -0.00256 0.00268 -0.00655
O27 0.00108 0.00001 0.00106
O28 -0.01341 -0.01872 0.00605
O29 -0.01474 -0.02536 0.00378
O30 -0.00131 -0.00253 0.00129
O31 0.00119 0.00794 -0.00627
O32 -0.00423 -0.00978 -0.00894
O33 -0.01112 0.00675 -0.00084
O34 -0.00080 -0.00031 0.00007
O35 0.00392 0.00297 0.00476
O36 0.00320 -0.02255 0.00454
Mg1 0.00032 -0.00571 0.00065
Mg2 -0.00485 -0.00950 -0.00092
Mg3 -0.00592 0.00886 0.00317
Mg4 -0.00456 -0.00243 0.00058
Mg5 -0.00517 -0.00986 -0.00067
Mg6 -0.00593 -0.01419 -0.01110
Mg7 -0.00017 0.00022 -0.00176
Mg8 0.00978 0.01795 0.00069
Mg9 0.01478 -0.00324 0.00626
Ga1 -0.00074 0.00066 -0.00017
Ga2 0.02719 -0.00671 0.01743
Ga3 -0.01012 -0.02778 -0.01938
Ga4 0.11386 0.19291 -0.00018
Ga5 0.00087 -0.00033 0.00541
Ga6 -0.00694 0.01724 0.00407

Ga4 moved by 0.00558 0.00322 0.01354
B1 -0.00509 -0.00120 0.01690
B2 0.04845 -0.02432 0.00010
B3 -0.00433 0.00300 0.00546
B4 -0.00688 0.02647 -0.00494
B5 0.00085 -0.00056 0.00307
B6 -0.01619 0.00263 -0.00796
B7 -0.00004 -0.00225 0.00525
B8 -0.02083 -0.00575 -0.01279
B9 0.00313 0.00259 0.00301
B10 -0.00824 0.01800 -0.00065
B11 0.00513 -0.00225 0.00837
B12 0.05417 -0.02157 -0.00447
O1 -0.01752 0.00070 0.00101
O2 -0.00417 0.00036 -0.00674
O3 0.00049 0.00203 -0.00939
O4 0.00213 0.00439 0.00378
O5 -0.00863 0.01437 0.00424
O6 0.00262 0.00135 -0.00842
O7 0.00574 -0.00149 -0.01223
O8 -0.02016 -0.00471 0.00357
O9 0.03489 0.02618 0.03777
O10 0.00305 0.00037 -0.00803
O11 0.00245 0.00393 -0.00683
O12 0.00772 -0.00759 0.00378
O13 0.01413 -0.01239 0.02811
O14 0.00198 -0.00409 -0.00973
O15 -0.00046 -0.00235 -0.00516
O16 -0.01280 0.01613 0.00388
O17 0.00148 -0.00298 0.00178
O18 -0.00018 0.00055 -0.00504
O19 -0.00042 0.00208 -0.00372
O20 -0.00130 -0.01086 0.00350
O21 0.00339 0.00011 0.00833
O22 -0.00254 -0.00192 -0.01153
O23 -0.00241 0.00105 -0.00566
O24 0.00700 0.00026 0.00814
O25 0.00295 -0.00927 0.00326
O26 -0.00145 0.00144 -0.00732
O27 0.00041 -0.00343 -0.00658
O28 0.00462 -0.00012 0.02016
O29 -0.00582 0.00992 0.02479
O30 -0.00122 0.00472 -0.01151
O31 0.00148 0.00096 -0.00509
O32 0.01578 0.00406 0.02336
O33 0.00379 -0.00438 0.00138
O34 0.00179 -0.00177 -0.00594
O35 -0.00661 -0.00324 -0.00792
O36 -0.00087 0.01352 0.02032
Mg1 0.00121 0.00221 0.00718
Mg2 0.00348 0.00213 -0.01867
Mg3 -0.00592 -0.00474 0.00453
Mg4 0.00255 -0.00003 0.00658
Mg5 0.00435 0.00220 -0.01852
Mg6 0.00310 0.01834 0.01304
Mg7 0.00235 0.00118 0.01297
Mg8 -0.00761 -0.00436 0.04527
Mg9 0.00317 -0.01004 0.00797
Ga1 -0.00308 0.00247 0.01771
Ga2 0.00270 -0.01477 0.01179
Ga3 0.00289 0.02781 0.02439
Ga4 -0.08410 -0.04522 -0.21620
Ga5 -0.00113 -0.00412 0.01704
Ga6 -0.00542 -0.00579 0.00929

Ga4 moved by -0.00558 -0.00322 -0.01354
B1 0.00531 0.00146 -0.01723
B2 -0.04889 0.02419 0.00034
B3 0.00459 -0.00302 -0.00538
B4 0.00646 -0.02659 0.00421
B5 -0.00120 0.00077 -0.00268
B6 0.01593 -0.00338 0.00900
B7 0.00038 0.00209 -0.00512
B8 0.02094 0.00596 0.01218
B9 -0.00310 -0.00278 -0.00253
B10 0.00813 -0.01785 0.00183
B11 -0.00497 0.00189 -0.00811
B12 -0.05344 0.02221 0.00387
O1 0.01980 0.00147 -0.00224
O2 0.00133 0.00000 0.00594
O3 0.00164 -0.00293 0.01026
O4 -0.00363 -0.00228 -0.00209
O5 0.00967 -0.01663 -0.00566
O6 -0.00143 0.00097 0.00770
O7 -0.00315 0.00556 0.01008
O8 0.01888 0.00196 -0.00181
O9 -0.04352 -0.02650 -0.04142
O10 -0.00160 -0.00282 0.00696
O11 -0.00520 -0.00419 0.00647
O12 -0.00489 0.00784 -0.00195
O13 -0.01082 0.01326 -0.02783
O14 -0.00469 0.00357 0.00849
O15 0.00251 0.00045 0.00450
O16 0.01053 -0.01381 -0.00193
O17 -0.00095 0.00131 -0.00300
O18 0.00124 0.00199 0.00406
O19 0.00002 0.00021 0.00450
O20 0.00046 0.00799 -0.00175
O21 -0.00499 0.00008 -0.00989
O22 0.00416 -0.00019 0.01018
O23 -0.00138 -0.00184 0.00462
O24 -0.00420 0.00030 -0.00639
O25 -0.00208 0.01105 -0.00527
O26 -0.00114 -0.00099 0.00668
O27 0.00229 0.00045 0.00540
O28 -0.00688 0.00354 -0.01755
O29 0.00472 -0.01381 -0.02421
O30 0.00280 -0.00227 0.01050
O31 -0.00075 0.00220 0.00434
O32 -0.01731 -0.00746 -0.02114
O33 -0.00617 0.00521 -0.00286
O34 -0.00096 -0.00055 0.00533
O35 0.00454 0.00117 0.00912
O36 0.00746 -0.01265 -0.01556
Mg1 -0.00135 -0.00245 -0.00608
Mg2 -0.00392 -0.00273 0.01688
Mg3 0.00552 0.00435 -0.00631
Mg4 -0.00186 0.00001 -0.00535
Mg5 -0.00376 -0.00256 0.01712
Mg6 -0.00329 -0.01767 -0.01376
Mg7 -0.00239 -0.00054 -0.01180
Mg8 0.00730 0.00484 -0.04262
Mg9 -0.00298 0.00960 -0.00920
Ga1 0.00228 -0.00249 -0.01571
Ga2 -0.00341 0.01327 -0.01075
Ga3 -0.00493 -0.03086 -0.02333
Ga4 0.08706 0.04754 0.21096
Ga5 0.00148 0.00361 -0.01472
Ga6 0.00775 0.00946 -0.00828

Ga5 moved by 0.01500 0.00000 0.00000
B1 -0.00688 0.02597 -0.00879
B2 0.00229 -0.00088 0.00016
B3 0.00138 -0.04181 -0.00021
B4 -0.00144 -0.00329 -0.00420
B5 0.06083 -0.01097 0.01151
B6 -0.01048 -0.00080 0.00051
B7 0.05216 -0.01051 0.01003
B8 0.00303 -0.00220 0.00407
B9 -0.00638 -0.05047 -0.00199
B10 0.00792 0.00189 0.00058
B11 -0.00029 0.01794 -0.01061
B12 -0.00019 0.00254 -0.00059
O1 0.00030 0.00275 -0.00153
O2 -0.00734 -0.00500 0.00475
O3 -0.00242 -0.01040 0.00587
O4 -0.00305 -0.00054 -0.00533
O5 -0.00221 -0.00080 -0.00067
O6 0.00804 0.01180 -0.00241
O7 0.00085 -0.00879 -0.00149
O8 -0.00067 -0.00281 0.00116
O9 -0.00203 0.00046 0.00046
O10 -0.01205 0.01325 -0.00328
O11 0.02523 -0.00004 0.00295
O12 0.00588 0.00045 0.00339
O13 0.00552 -0.00129 0.00592
O14 -0.01022 0.01026 0.00011
O15 0.05573 0.01641 0.02223
O16 -0.00086 -0.00105 0.00398
O17 0.00707 -0.00093 -0.00227
O18 -0.02043 -0.00435 -0.00071
O19 -0.01052 0.01737 -0.00506
O20 -0.00214 -0.00014 0.00521
O21 0.00354 0.00149 -0.00526
O22 -0.00028 -0.00912 -0.00089
O23 -0.02774 -0.00484 -0.00070
O24 -0.00165 0.00099 -0.00013
O25 -0.00664 -0.00250 -0.00733
O26 0.00787 0.00280 -0.00795
O27 -0.00596 0.01269 -0.00031
O28 -0.00093 0.00384 0.00186
O29 -0.00199 -0.00286 0.00181
O30 0.02415 0.00036 0.00462
O31 0.04582 -0.00706 -0.01832
O32 0.00015 0.00175 -0.00412
O33 -0.00763 0.00315 0.00372
O34 0.02078 0.01065 0.00020
O35 0.01471 0.00732 0.00045
O36 0.00268 -0.00067 0.00227
Mg1 -0.00476 0.01367 0.00744
Mg2 -0.00032 0.00010 0.00206
Mg3 0.00374 -0.00278 -0.00097
Mg4 0.01546 0.00220 -0.01009
Mg5 0.00051 -0.00036 -0.00292
Mg6 0.00458 0.00354 -0.00049
Mg7 0.01044 0.00081 0.00057
Mg8 -0.00481 -0.00904 0.00469
Mg9 -0.01973 -0.00038 -0.00059
Ga1 0.01551 -0.00019 0.00110
Ga2 0.02511 0.00475 -0.01909
Ga3 -0.00984 0.02461 0.01788
Ga4 -0.00061 -0.00010 -0.00243
Ga5 -0.23082 -0.00636 -0.00509
Ga6 -0.00800 -0.01249 0.00431

Ga5 moved by -0.01500 0.00000 0.00000
B1 0.00751 -0.02588 0.00871
B2 -0.00232 0.00083 0.00037
B3 -0.00110 0.04177 0.00024
B4 0.00111 0.00333 0.00353
B5 -0.06057 0.01153 -0.01061
B6 0.01043 0.00025 0.00041
B7 -0.05221 0.01021 -0.01035
B8 -0.00306 0.00220 -0.00464
B9 0.00641 0.05036 0.00255
B10 -0.00817 -0.00190 0.00052
B11 0.00004 -0.01830 0.01077
B12 0.00043 -0.00188 -0.00009
O1 0.00196 -0.00059 0.00023
O2 0.00460 0.00525 -0.00550
O3 0.00447 0.00974 -0.00517
O4 0.00158 0.00275 0.00703
O5 0.00319 -0.00135 -0.00075
O6 -0.00683 -0.00952 0.00161
O7 0.00171 0.01274 -0.00072
O8 -0.00051 0.00008 0.00064
O9 -0.00065 0.00194 -0.00065
O10 0.01356 -0.01578 0.00227
O11 -0.02790 0.00040 -0.00364
O12 -0.00302 -0.00023 -0.00154
O13 -0.00230 0.00204 -0.00583
O14 0.00748 -0.01076 -0.00128
O15 -0.04880 -0.01579 -0.01911
O16 -0.00127 0.00325 -0.00208
O17 -0.00658 -0.00083 0.00103
O18 0.02144 0.00693 -0.00020
O19 0.01002 -0.01496 0.00573
O20 0.00123 -0.00273 -0.00351
O21 -0.00520 -0.00130 0.00367
O22 0.00196 0.00713 -0.00046
O23 0.02400 0.00398 -0.00041
O24 0.00453 -0.00041 0.00189
O25 0.00762 0.00425 0.00540
O26 -0.01244 -0.00290 0.00547
O27 0.00866 -0.01563 -0.00087
O28 -0.00064 -0.00105 -0.00014
O29 0.00044 -0.00087 -0.00118
O30 -0.02247 0.00193 -0.00546
O31 -0.04819 0.01288 0.02056
O32 -0.00163 -0.00454 0.00570
O33 0.00524 -0.00227 -0.00519
O34 -0.01902 -0.01385 -0.00211
O35 -0.01681 -0.00941 0.00082
O36 0.00037 0.00021 -0.00110
Mg1 0.00462 -0.01398 -0.00634
Mg2 -0.00011 -0.00072 -0.00384
Mg3 -0.00420 0.00242 -0.00078
Mg4 -0.01478 -0.00223 0.01117
Mg5 0.00006 0.00002 0.00156
Mg6 -0.00485 -0.00311 -0.00037
Mg7 -0.01044 -0.00027 0.00054
Mg8 0.00481 0.00964 -0.00279
Mg9 0.02001 0.00010 -0.00044
Ga1 -0.01639 0.00032 0.00097
Ga2 -0.02598 -0.00633 0.02025
Ga3 0.00800 -0.02735 -0.01671
Ga4 0.00064 0.00079 -0.00027
Ga5 0.23014 0.00126 0.00390
Ga6 0.01016 0.01617 -0.00343

Ga5 moved by 0.00750 0.01299 0.00000
B1 0.03996 0.04590 -0.01069
B2 0.00211 0.00141 0.00013
B3 -0.01553 0.00927 0.01057
B4 -0.00196 0.00097 -0.00003
B5 0.04139 -0.03051 0.00251
B6 -0.00407 -0.01090 0.00016
B7 0.03649 -0.01937 -0.00035
B8 0.00163 -0.00306 0.00386
B9 -0.02599 0.00648 0.00881
B10 0.00197 0.00715 0.00058
B11 0.03536 0.03962 -0.01046
B12 0.00263 0.00327 -0.00468
O1 0.00140 0.00019 -0.00165
O2 -0.02027 -0.00377 0.00261
O3 -0.01778 -0.00103 0.00584
O4 -0.00283 0.00019 -0.00395
O5 -0.00140 -0.00079 0.00024
O6 0.00200 -0.00644 -0.00546
O7 -0.00789 -0.02251 -0.00115
O8 -0.00253 -0.00383 0.00196
O9 -0.00309 -0.00090 -0.00022
O10 -0.00470 0.01065 0.00174
O11 0.01058 0.04576 -0.01632
O12 0.00331 -0.00072 -0.00205
O13 0.00260 0.00406 0.00462
O14 0.00524 -0.00533 -0.00031
O15 0.04214 0.03865 0.02516
O16 -0.00333 0.00276 0.00639
O17 0.00341 0.00277 -0.00708
O18 -0.01267 -0.00120 -0.00097
O19 -0.00009 0.01931 0.00059
O20 0.00032 -0.00121 -0.00053
O21 0.00229 0.00633 0.00146
O22 -0.00481 -0.02218 -0.00039
O23 -0.01809 0.00014 -0.00089
O24 -0.00043 0.00154 0.00014
O25 -0.00466 -0.00305 -0.00542
O26 -0.00291 0.02332 -0.00309
O27 0.01055 -0.00754 -0.00040
O28 0.00033 0.00045 0.00065
O29 -0.00174 -0.00843 0.00639
O30 0.00353 0.01087 0.00653
O31 0.01437 0.02445 -0.00409
O32 0.00149 0.00243 -0.00106
O33 -0.00097 -0.00126 -0.00257
O34 0.01251 0.01877 -0.00493
O35 0.00583 -0.00905 -0.00505
O36 0.00290 -0.00254 0.00655
Mg1 0.00560 0.01400 0.01099
Mg2 0.00004 -0.00032 0.00138
Mg3 0.00405 0.00192 -0.00091
Mg4 0.00577 -0.00881 -0.00298
Mg5 0.00033 -0.00063 0.00012
Mg6 -0.00065 0.00582 -0.00059
Mg7 0.00471 0.00956 0.00062
Mg8 -0.01442 0.00317 -0.00608
Mg9 -0.00951 -0.01750 -0.00034
Ga1 0.00801 0.01381 0.00109
Ga2 0.00692 -0.01565 -0.00290
Ga3 0.00688 0.02373 0.02143
Ga4 -0.00057 0.00034 -0.00554
Ga5 -0.12026 -0.19742 -0.00416
Ga6 -0.02551 0.00684 -0.01580

Ga5 moved by -0.00750 -0.01299 0.00000
B1 -0.03987 -0.04638 0.01108
B2 -0.00217 -0.00142 0.00041
B3 0.01601 -0.00895 -0.01056
B4 0.00163 -0.00090 -0.00065
B5 -0.04167 0.03073 -0.00204
B6 0.00402 0.01038 0.00077
B7 -0.03617 0.01923 0.00044
B8 -0.00168 0.00305 -0.00442
B9 0.02569 -0.00705 -0.00828
B10 -0.00220 -0.00721 0.00053
B11 -0.03514 -0.03958 0.01024
B12 -0.00237 -0.00260 0.00398
O1 0.00088 0.00194 0.00036
O2 0.01735 0.00410 -0.00334
O3 0.02005 0.00020 -0.00516
O4 0.00135 0.00201 0.00563
O5 0.00239 -0.00138 -0.00164
O6 -0.00092 0.00872 0.00476
O7 0.01044 0.02652 -0.00113
O8 0.00134 0.00110 -0.00014
O9 0.00042 0.00328 0.00000
O10 0.00613 -0.01310 -0.00286
O11 -0.01353 -0.05115 0.01959
O12 -0.00046 0.00091 0.00388
O13 0.00064 -0.00335 -0.00454
O14 -0.00792 0.00472 -0.00090
O15 -0.03582 -0.03911 -0.02262
O16 0.00117 -0.00053 -0.00446
O17 -0.00290 -0.00452 0.00585
O18 0.01370 0.00375 0.00003
O19 -0.00031 -0.01700 0.00024
O20 -0.00123 -0.00167 0.00221
O21 -0.00399 -0.00616 -0.00305
O22 0.00648 0.02009 -0.00089
O23 0.01433 -0.00094 -0.00019
O24 0.00331 -0.00096 0.00160
O25 0.00563 0.00483 0.00348
O26 -0.00085 -0.02320 0.00119
O27 -0.00788 0.00468 -0.00074
O28 -0.00191 0.00233 0.00108
O29 0.00018 0.00471 -0.00578
O30 -0.00145 -0.00650 -0.00922
O31 -0.01317 -0.02158 0.00305
O32 -0.00294 -0.00521 0.00263
O33 -0.00145 0.00216 0.00112
O34 -0.01186 -0.02109 0.00445
O35 -0.00771 0.00694 0.00617
O36 0.00015 0.00207 -0.00534
Mg1 -0.00579 -0.01427 -0.01003
Mg2 -0.00047 -0.00029 -0.00317
Mg3 -0.00447 -0.00232 -0.00084
Mg4 -0.00515 0.00870 0.00421
Mg5 0.00025 0.00028 -0.00147
Mg6 0.00035 -0.00533 -0.00027
Mg7 -0.00481 -0.00887 0.00049
Mg8 0.01426 -0.00258 0.00797
Mg9 0.00978 0.01709 -0.00069
Ga1 -0.00875 -0.01386 0.00098
Ga2 -0.00764 0.01419 0.00384
Ga3 -0.00860 -0.02651 -0.02004
Ga4 0.00058 0.00035 0.00285
Ga5 0.11675 0.19961 0.00269
Ga6 0.02794 -0.00313 0.01669

Ga5 moved by 0.00558 0.00322 0.01354
B1 -0.01662 0.00206 -0.00871
B2 0.00167 -0.00021 0.00294
B3 -0.00536 0.02773 -0.00517
B4 -0.00361 0.00376 0.00478
B5 0.05158 -0.02365 -0.00060
B6 -0.00529 -0.00389 0.01769
B7 0.05380 -0.02354 -0.00571
B8 0.00437 -0.00167 0.00790
B9 -0.00927 0.01841 -0.00197
B10 0.00264 0.00308 0.00275
B11 -0.02129 -0.00516 -0.01324
B12 -0.00003 -0.00319 0.00473
O1 0.00009 0.00199 -0.00500
O2 0.00386 -0.00018 0.00863
O3 0.00559 -0.00039 0.00913
O4 -0.00396 -0.00010 -0.00998
O5 0.00014 -0.00063 -0.00434
O6 -0.00129 -0.00895 0.00454
O7 0.00179 0.00145 0.00307
O8 -0.00097 -0.00172 -0.00332
O9 -0.00304 -0.00039 -0.00459
O10 -0.01133 0.01442 0.00614
O11 0.01121 -0.01270 0.02734
O12 0.00438 -0.00383 -0.00784
O13 0.00576 0.00477 -0.00652
O14 0.00457 -0.00810 0.00243
O15 0.04848 0.03016 0.04471
O16 0.00082 0.00408 -0.00577
O17 0.00369 -0.00299 -0.01173
O18 -0.01908 -0.00181 0.00246
O19 -0.01007 0.01705 0.00559
O20 0.00107 -0.00257 -0.00619
O21 -0.00192 0.00307 -0.01024
O22 0.00393 0.00215 0.00222
O23 -0.02052 -0.00300 0.00375
O24 -0.00016 0.00089 -0.00406
O25 -0.00503 -0.00140 -0.00920
O26 -0.00742 0.01411 0.01727
O27 0.00724 -0.00573 0.00382
O28 0.00038 0.00037 -0.00435
O29 0.00028 -0.00253 -0.00415
O30 0.01766 0.00617 0.02271
O31 -0.00561 0.01320 0.02366
O32 -0.00252 0.00233 -0.01017
O33 -0.00126 -0.00135 -0.00571
O34 0.00459 -0.00275 0.02065
O35 0.00192 -0.01096 0.00530
O36 0.00109 0.00115 -0.00617
Mg1 0.00277 0.01784 0.01347
Mg2 0.00230 0.00050 0.01142
Mg3 0.00160 -0.00035 0.00374
Mg4 -0.00545 -0.00498 0.00570
Mg5 -0.00158 0.00136 0.00999
Mg6 0.00090 0.00270 0.00576
Mg7 0.00376 0.00274 -0.01645
Mg8 0.00358 -0.00926 0.00910
Mg9 -0.00689 -0.00445 0.04208
Ga1 0.00564 0.00334 -0.02593
Ga2 -0.00796 -0.00789 0.00846
Ga3 0.00343 0.02825 0.02396
Ga4 -0.00122 -0.00368 0.01453
Ga5 -0.09223 -0.05265 -0.21610
Ga6 0.00434 -0.01250 0.01082

Ga5 moved by -0.00558 -0.00322 -0.01354
B1 0.01695 -0.00163 0.00856
B2 -0.00170 0.00020 -0.00244
B3 0.00572 -0.02762 0.00530
B4 0.00331 -0.00374 -0.00546
B5 -0.05153 0.02399 0.00103
B6 0.00514 0.00327 -0.01646
B7 -0.05393 0.02343 0.00577
B8 -0.00446 0.00168 -0.00847
B9 0.00919 -0.01880 0.00235
B10 -0.00286 -0.00310 -0.00167
B11 0.02125 0.00458 0.01353
B12 0.00029 0.00385 -0.00541
O1 0.00216 0.00015 0.00372
O2 -0.00661 0.00053 -0.00944
O3 -0.00356 -0.00046 -0.00834
O4 0.00250 0.00230 0.01166
O5 0.00082 -0.00152 0.00297
O6 0.00243 0.01127 -0.00534
O7 0.00081 0.00248 -0.00529
O8 -0.00021 -0.00099 0.00511
O9 0.00037 0.00275 0.00442
O10 0.01289 -0.01701 -0.00727
O11 -0.01396 0.01231 -0.02785
O12 -0.00157 0.00408 0.00971
O13 -0.00244 -0.00399 0.00663
O14 -0.00730 0.00759 -0.00363
O15 -0.04010 -0.02913 -0.04178
O16 -0.00298 -0.00190 0.00767
O17 -0.00318 0.00118 0.01044
O18 0.02023 0.00438 -0.00342
O19 0.00959 -0.01465 -0.00475
O20 -0.00198 -0.00030 0.00786
O21 0.00021 -0.00283 0.00859
O22 -0.00228 -0.00416 -0.00358
O23 0.01671 0.00218 -0.00484
O24 0.00306 -0.00033 0.00579
O25 0.00598 0.00315 0.00728
O26 0.00122 -0.01494 -0.02151
O27 -0.00456 0.00281 -0.00496
O28 -0.00196 0.00243 0.00606
O29 -0.00184 -0.00119 0.00479
O30 -0.01598 -0.00313 -0.02426
O31 0.00594 -0.00992 -0.02441
O32 0.00108 -0.00515 0.01179
O33 -0.00114 0.00225 0.00428
O34 -0.00300 -0.00024 -0.02217
O35 -0.00390 0.00886 -0.00400
O36 0.00196 -0.00161 0.00733
Mg1 -0.00301 -0.01831 -0.01246
Mg2 -0.00270 -0.00113 -0.01321
Mg3 -0.00207 -0.00003 -0.00545
Mg4 0.00607 0.00497 -0.00441
Mg5 0.00212 -0.00168 -0.01133
Mg6 -0.00119 -0.00226 -0.00658
Mg7 -0.00376 -0.00213 0.01763
Mg8 -0.00364 0.00995 -0.00717
Mg9 0.00734 0.00422 -0.04403
Ga1 -0.00653 -0.00330 0.02802
Ga2 0.00722 0.00626 -0.00770
Ga3 -0.00507 -0.03074 -0.02273
Ga4 0.00123 0.00436 -0.01724
Ga5 0.08922 0.05036 0.22086
Ga6 -0.00203 0.01605 -0.01007

Ga6 moved by 0.01500 0.00000 0.00000
B1 0.05166 0.01343 0.00736
B2 0.06414 0.01188 0.01225
B3 -0.00862 0.00098 -0.00004
B4 0.00049 0.00090 -0.00004
B5 -0.00296 0.04992 -0.00110
B6 0.00126 -0.02362 -0.00954
B7 0.00763 -0.00188 -0.00019
B8 0.00700 -0.00098 -0.00006
B9 -0.00603 -0.02178 -0.00957
B10 -0.00360 0.04490 0.00298
B11 0.00021 0.00053 -0.00015
B12 -0.01010 0.00070 -0.00037
O1 0.04360 -0.01851 0.02470
O2 -0.00099 -0.00129 -0.00103
O3 -0.02217 0.00454 0.00305
O4 -0.00213 0.00148 0.00184
O5 -0.01503 -0.01870 -0.00186
O6 0.00321 -0.00122 -0.00370
O7 -0.00800 -0.01211 -0.00388
O8 0.00316 -0.00292 -0.00322
O9 -0.02798 0.00682 -0.00082
O10 -0.00127 0.00000 0.00157
O11 0.01131 0.00300 -0.00411
O12 0.00172 -0.00123 -0.00013
O13 -0.00468 0.00663 0.00375
O14 0.00099 0.00057 0.00375
O15 0.01412 -0.01090 -0.00172
O16 0.00375 0.00141 0.00038
O17 -0.00082 0.00917 -0.00163
O18 -0.00394 0.00027 0.00170
O19 0.04042 0.00221 -0.02155
O20 -0.00015 -0.00073 0.00170
O21 0.02279 -0.00588 -0.00331
O22 -0.00025 -0.00123 -0.00075
O23 -0.01071 -0.01438 -0.00006
O24 -0.00292 0.00256 -0.00245
O25 -0.00823 -0.01140 -0.00259
O26 -0.00689 0.00293 -0.00507
O27 0.02657 0.00142 0.00478
O28 -0.00267 0.00136 0.00040
O29 0.01925 -0.00867 -0.00106
O30 0.00156 0.00208 0.00099
O31 -0.00043 0.01199 -0.00033
O32 -0.00577 -0.00285 0.00367
O33 0.00879 -0.01025 -0.00367
O34 0.00687 -0.00154 -0.00223
O35 -0.00523 0.00773 0.00512
O36 0.00445 0.00124 0.00640
Mg1 0.00072 0.00139 0.00332
Mg2 -0.00576 0.01036 0.00388
Mg3 0.00081 0.00093 0.00229
Mg4 -0.00102 0.00003 -0.00051
Mg5 -0.00483 -0.01555 0.00821
Mg6 0.00051 -0.00107 -0.00237
Mg7 0.01661 -0.00264 -0.01289
Mg8 0.00088 -0.00084 -0.00102
Mg9 -0.00122 0.00020 -0.00158
Ga1 -0.00784 0.01371 0.00400
Ga2 0.01747 0.00099 -0.00072
Ga3 0.01483 -0.00335 0.00178
Ga4 0.02689 -0.00589 -0.01814
Ga5 -0.00888 -0.02582 0.01448
Ga6 -0.23255 0.00895 -0.00090

Ga6 moved by -0.01500 0.00000 0.00000
B1 -0.05206 -0.01308 -0.00794
B2 -0.06363 -0.01221 -0.01117
B3 0.00894 -0.00102 0.00021
B4 -0.00083 -0.00086 -0.00063
B5 0.00263 -0.04971 0.00139
B6 -0.00082 0.02313 0.01065
B7 -0.00731 0.00174 0.00033
B8 -0.00705 0.00096 -0.00051
B9 0.00564 0.02157 0.00997
B10 0.00334 -0.04506 -0.00182
B11 -0.00007 -0.00091 0.00039
B12 0.01038 0.00000 -0.00041
O1 -0.03705 0.01866 -0.02220
O2 -0.00184 0.00166 0.00024
O3 0.02426 -0.00542 -0.00217
O4 0.00066 0.00074 -0.00013
O5 0.01590 0.01647 0.00041
O6 -0.00204 0.00355 0.00293
O7 0.01069 0.01625 0.00174
O8 -0.00432 0.00019 0.00503
O9 0.02537 -0.00440 0.00057
O10 0.00272 -0.00249 -0.00269
O11 -0.01641 -0.00237 0.00179
O12 0.00115 0.00144 0.00197
O13 0.00783 -0.00600 -0.00374
O14 -0.00374 -0.00105 -0.00498
O15 -0.01207 0.00900 0.00104
O16 -0.00591 0.00078 0.00154
O17 0.00122 -0.01080 0.00038
O18 0.00501 0.00227 -0.00269
O19 -0.03895 0.00209 0.01985
O20 -0.00078 -0.00215 0.00000
O21 -0.02437 0.00554 0.00133
O22 0.00188 -0.00089 -0.00058
O23 0.00694 0.01362 -0.00093
O24 0.00580 -0.00199 0.00419
O25 0.00919 0.01315 0.00059
O26 0.00431 -0.00248 0.00439
O27 -0.02379 -0.00423 -0.00580
O28 0.00110 0.00144 0.00129
O29 -0.02253 0.00362 0.00337
O30 0.00003 0.00036 -0.00194
O31 0.00123 -0.00894 -0.00037
O32 0.00431 0.00007 -0.00209
O33 -0.01121 0.01113 0.00223
O34 -0.00606 -0.00077 0.00162
O35 0.00322 -0.00966 -0.00383
O36 -0.00142 -0.00172 -0.00519
Mg1 -0.00088 -0.00165 -0.00221
Mg2 0.00520 -0.01097 -0.00566
Mg3 -0.00126 -0.00132 -0.00400
Mg4 0.00168 -0.00004 0.00175
Mg5 0.00540 0.01521 -0.00954
Mg6 -0.00078 0.00154 0.00151
Mg7 -0.01657 0.00332 0.01387
Mg8 -0.00099 0.00142 0.00294
Mg9 0.00146 -0.00053 0.00036
Ga1 0.00719 -0.01374 -0.00200
Ga2 -0.01826 -0.00253 0.00156
Ga3 -0.01669 0.00044 -0.00054
Ga4 -0.02697 0.00650 0.01569
Ga5 0.00928 0.02541 -0.01225
Ga6 0.23268 -0.00429 0.00090

Ga6 moved by 0.00750 0.01299 0.00000
B1 0.01524 -0.01273 0.00885
B2 0.02105 -0.01470 0.01118
B3 -0.00518 -0.00846 -0.00049
B4 -0.00074 0.00056 -0.00004
B5 0.01878 0.06246 -0.01235
B6 -0.04375 0.02315 0.00145
B7 0.00478 0.00560 -0.00039
B8 0.00491 0.00553 0.00017
B9 -0.04093 0.01864 -0.00139
B10 0.01606 0.05059 -0.00558
B11 -0.00024 0.00080 -0.00016
B12 -0.00523 -0.00703 0.00006
O1 0.01196 0.02183 -0.00325
O2 -0.00224 -0.00133 0.00013
O3 -0.00681 0.00364 0.00152
O4 -0.00210 -0.00318 -0.00134
O5 -0.00973 -0.00192 -0.00488
O6 0.00074 0.00455 -0.00568
O7 -0.00668 0.00160 -0.00529
O8 0.00000 0.00109 -0.00382
O9 -0.01195 0.00577 -0.00033
O10 -0.00049 -0.00647 -0.00341
O11 0.01151 0.02167 -0.00310
O12 0.00103 -0.00100 0.00094
O13 0.01687 0.00639 0.00109
O14 0.00078 0.00423 0.00021
O15 0.01097 -0.01952 0.00275
O16 0.00168 0.00273 0.00465
O17 0.00695 -0.01656 0.00012
O18 -0.00382 -0.00152 0.00283
O19 0.03005 0.02259 -0.02135
O20 0.00075 -0.00167 0.00128
O21 0.01388 0.04820 0.02893
O22 0.00040 -0.00044 -0.00152
O23 -0.01985 -0.02138 -0.00020
O24 -0.00011 -0.00069 -0.00044
O25 -0.01589 -0.01630 -0.00333
O26 -0.00270 -0.00082 -0.00198
O27 0.01877 0.00634 -0.00257
O28 -0.00119 0.00250 -0.00058
O29 0.00560 0.01349 0.00337
O30 0.00230 0.00049 0.00097
O31 0.00757 -0.01088 -0.00005
O32 -0.00559 -0.00472 0.00563
O33 0.00422 -0.01789 0.00010
O34 0.00427 0.00065 0.00357
O35 0.01293 0.00255 0.00379
O36 0.00499 0.00507 0.00244
Mg1 0.00129 -0.00003 0.00239
Mg2 0.01077 0.01351 0.01292
Mg3 0.00124 -0.00022 0.00111
Mg4 -0.00010 0.00143 -0.00237
Mg5 -0.01063 0.00121 -0.00422
Mg6 -0.00084 -0.00080 0.00070
Mg7 0.01070 -0.01159 -0.00843
Mg8 -0.00101 -0.00084 0.00181
Mg9 -0.00080 0.00137 -0.00360
Ga1 0.01804 0.01891 0.01729
Ga2 0.00808 0.01365 0.00032
Ga3 0.00735 0.01319 0.00064
Ga4 0.01802 -0.02087 -0.01466
Ga5 -0.01683 -0.00101 -0.00363
Ga6 -0.10914 -0.20144 -0.00277

Ga6 moved by -0.00750 -0.01299 0.00000
B1 -0.01496 0.01334 -0.00906
B2 -0.02131 0.01421 -0.01060
B3 0.00546 0.00845 0.00066
B4 0.00042 -0.00055 -0.00063
B5 -0.01869 -0.06192 0.01216
B6 0.04375 -0.02367 -0.00033
B7 -0.00443 -0.00578 0.00053
B8 -0.00498 -0.00552 -0.00073
B9 0.04111 -0.01887 0.00181
B10 -0.01677 -0.05097 0.00712
B11 0.00036 -0.00115 0.00040
B12 0.00554 0.00771 -0.00084
O1 -0.01018 -0.01941 0.00157
O2 -0.00059 0.00168 -0.00091
O3 0.00880 -0.00448 -0.00068
O4 0.00064 0.00539 0.00303
O5 0.01062 -0.00005 0.00344
O6 0.00046 -0.00226 0.00491
O7 0.00939 0.00231 0.00316
O8 -0.00119 -0.00379 0.00564
O9 0.00942 -0.00338 0.00015
O10 0.00194 0.00400 0.00232
O11 -0.01406 -0.02202 0.00289
O12 0.00184 0.00123 0.00088
O13 -0.01363 -0.00564 -0.00098
O14 -0.00354 -0.00472 -0.00142
O15 -0.00886 0.01752 -0.00331
O16 -0.00386 -0.00055 -0.00273
O17 -0.00650 0.01484 -0.00141
O18 0.00487 0.00407 -0.00382
O19 -0.02725 -0.01778 0.01862
O20 -0.00168 -0.00120 0.00042
O21 -0.01670 -0.04492 -0.02768
O22 0.00123 -0.00169 0.00017
O23 0.01607 0.02065 -0.00076
O24 0.00301 0.00125 0.00220
O25 0.01688 0.01799 0.00132
O26 0.00009 0.00129 0.00127
O27 -0.01592 -0.01114 -0.00007
O28 -0.00038 0.00031 0.00230
O29 -0.00944 -0.01902 -0.00067
O30 -0.00071 0.00193 -0.00192
O31 -0.00685 0.01405 -0.00061
O32 0.00414 0.00193 -0.00406
O33 -0.00663 0.01892 -0.00164
O34 -0.00342 -0.00295 -0.00421
O35 -0.01502 -0.00467 -0.00260
O36 -0.00195 -0.00554 -0.00125
Mg1 -0.00145 -0.00023 -0.00126
Mg2 -0.01122 -0.01408 -0.01451
Mg3 -0.00169 -0.00018 -0.00284
Mg4 0.00076 -0.00144 0.00360
Mg5 0.01130 -0.00144 0.00290
Mg6 0.00058 0.00127 -0.00155
Mg7 -0.01070 0.01221 0.00959
Mg8 0.00089 0.00142 0.00010
Mg9 0.00103 -0.00171 0.00240
Ga1 -0.01890 -0.01899 -0.01552
Ga2 -0.00877 -0.01543 0.00050
Ga3 -0.00931 -0.01589 0.00057
Ga4 -0.01809 0.02162 0.01203
Ga5 0.01708 0.00031 0.00593
Ga6 0.11194 0.20312 0.00406

Ga6 moved by 0.00558 0.00322 0.01354
B1 0.04348 0.01545 -0.00312
B2 0.05169 0.01618 0.00091
B3 -0.00359 -0.00102 0.01550
B4 -0.00035 0.00152 0.00373
B5 0.00274 -0.00718 -0.00783
B6 -0.03914 0.01878 -0.00619
B7 0.00396 0.00165 0.00288
B8 0.00209 0.00037 0.00309
B9 -0.03975 0.01356 -0.01032
B10 0.00364 -0.00699 -0.00811
B11 0.00022 -0.00090 0.00396
B12 -0.00351 -0.00235 0.01547
O1 0.03543 -0.01824 0.04472
O2 -0.00317 -0.00071 -0.00563
O3 -0.01749 0.00389 0.00761
O4 -0.00133 -0.00080 -0.00496
O5 -0.01384 -0.01648 0.00649
O6 -0.00173 -0.00013 -0.01145
O7 -0.01033 -0.00864 0.00430
O8 -0.00261 -0.00292 -0.01097
O9 -0.01938 0.00515 0.00297
O10 0.00062 -0.00463 -0.00738
O11 0.00431 0.00119 0.01588
O12 0.00079 -0.00114 -0.00446
O13 0.01584 0.00057 0.00774
O14 0.00304 -0.00094 -0.00856
O15 0.00248 0.00398 0.00732
O16 0.00076 0.00548 -0.00749
O17 0.00561 -0.01416 0.00426
O18 -0.00105 0.00060 -0.00458
O19 -0.00633 -0.00046 0.02902
O20 0.00005 -0.00072 -0.00397
O21 0.01139 0.04390 0.04933
O22 0.00106 -0.00111 -0.00599
O23 -0.00209 -0.00146 0.00348
O24 -0.00088 0.00113 -0.00594
O25 0.00059 0.00142 0.00377
O26 -0.00541 0.00125 -0.00829
O27 0.01803 0.00023 0.01627
O28 -0.00012 0.00024 -0.00496
O29 0.00086 0.00355 0.01860
O30 0.00170 0.00300 -0.00489
O31 0.00477 -0.00593 0.00437
O32 -0.00127 -0.00054 -0.00397
O33 -0.00124 0.00320 0.00716
O34 0.00314 0.00228 -0.00919
O35 0.01253 0.00087 0.01168
O36 0.00576 -0.00014 -0.00689
Mg1 0.00309 0.00192 0.01118
Mg2 0.01028 0.01603 0.01307
Mg3 0.00296 0.00105 0.01029
Mg4 -0.00034 -0.00245 0.00926
Mg5 -0.00076 -0.01602 0.00968
Mg6 -0.00256 0.00156 0.00888
Mg7 -0.00574 0.00034 0.00347
Mg8 -0.00253 0.00103 0.01055
Mg9 -0.00050 -0.00270 0.00805
Ga1 0.01712 0.01839 0.01898
Ga2 0.00549 0.00366 -0.02615
Ga3 0.00586 0.00136 -0.02537
Ga4 -0.00628 -0.00023 0.00556
Ga5 -0.00279 -0.02565 0.01679
Ga6 -0.08530 -0.05022 -0.20958

Ga6 moved by -0.00558 -0.00322 -0.01354
B1 -0.04373 -0.01511 0.00293
B2 -0.05138 -0.01648 -0.00032
B3 0.00396 0.00104 -0.01558
B4 0.00003 -0.00150 -0.00444
B5 -0.00316 0.00704 0.00826
B6 0.03918 -0.01934 0.00720
B7 -0.00366 -0.00182 -0.00273
B8 -0.00212 -0.00035 -0.00367
B9 0.03987 -0.01373 0.01087
B10 -0.00382 0.00723 0.00922
B11 -0.00010 0.00052 -0.00369
B12 0.00368 0.00299 -0.01602
O1 -0.02876 0.01826 -0.04315
O2 0.00035 0.00108 0.00481
O3 0.01967 -0.00476 -0.00676
O4 -0.00013 0.00298 0.00668
O5 0.01466 0.01428 -0.00780
O6 0.00294 0.00247 0.01075
O7 0.01309 0.01273 -0.00656
O8 0.00142 0.00019 0.01269
O9 0.01672 -0.00274 -0.00320
O10 0.00083 0.00218 0.00627
O11 -0.00961 -0.00036 -0.01823
O12 0.00207 0.00134 0.00633
O13 -0.01260 0.00018 -0.00765
O14 -0.00585 0.00045 0.00736
O15 -0.00051 -0.00581 -0.00800
O16 -0.00290 -0.00323 0.00940
O17 -0.00515 0.01244 -0.00553
O18 0.00212 0.00194 0.00356
O19 0.00588 0.00274 -0.02795
O20 -0.00098 -0.00215 0.00571
O21 -0.01411 -0.03970 -0.04857
O22 0.00057 -0.00101 0.00462
O23 -0.00163 0.00078 -0.00451
O24 0.00375 -0.00056 0.00769
O25 0.00031 0.00026 -0.00575
O26 0.00284 -0.00080 0.00760
O27 -0.01523 -0.00533 -0.01902
O28 -0.00146 0.00257 0.00670
O29 -0.00232 -0.00717 -0.01809
O30 -0.00010 -0.00057 0.00391
O31 -0.00404 0.00907 -0.00506
O32 -0.00019 -0.00225 0.00558
O33 -0.00109 -0.00240 -0.00865
O34 -0.00233 -0.00464 0.00858
O35 -0.01463 -0.00296 -0.01047
O36 -0.00264 -0.00032 0.00811
Mg1 -0.00327 -0.00214 -0.01006
Mg2 -0.01067 -0.01638 -0.01478
Mg3 -0.00337 -0.00148 -0.01202
Mg4 0.00103 0.00243 -0.00801
Mg5 0.00138 0.01560 -0.01106
Mg6 0.00230 -0.00107 -0.00973
Mg7 0.00570 0.00037 -0.00219
Mg8 0.00241 -0.00048 -0.00865
Mg9 0.00071 0.00237 -0.00928
Ga1 -0.01803 -0.01871 -0.01706
Ga2 -0.00628 -0.00528 0.02704
Ga3 -0.00773 -0.00419 0.02658
Ga4 0.00636 0.00081 -0.00841
Ga5 0.00313 0.02530 -0.01450
Ga6 0.08663 0.05315 0.20871
```

### The modes' shifts

Each relaxed mode's eigenvector was applied to the two cells' dynamical matrices, which gives its frequency in each to first order and keeps the modes paired. The bulk modulus from the two cells is 4.0449/0.02400 = 168.5 GPa. For the highest mode the slope is (1385.33 − 1365.96)/4.0449 = 4.79 cm⁻¹ per GPa, and its Grüneisen parameter, the modulus times the slope over the frequency, is 168.5 × 4.79/1375.6 = 0.59. An error bar is half the difference between the slopes from squeezing and from stretching, so it holds both the noise and the curvature.

| cm⁻¹ | Symmetry | Squeezed | Stretched | Slope (cm⁻¹ per GPa) | Grüneisen parameter | Kinetic energy and motion |
| --- | --- | --- | --- | --- | --- | --- |
| 127.28 | A | 130.76 | 123.88 | 1.70 ± 0.03 | 2.25 | O 43%, Ga 25%, Mg 23% |
| 127.68 | A | 131.20 | 124.26 | 1.72 ± 0.03 | 2.26 | O 43%, Ga 25%, Mg 23% |
| 141.60 | A | 145.52 | 137.76 | 1.92 ± 0.04 | 2.28 | Ga 60%, O 28% |
| 143.95 | A | 147.57 | 140.41 | 1.77 ± 0.03 | 2.07 | Ga 58%, O 29% |
| 160.45 | A | 163.36 | 157.64 | 1.41 ± 0.02 | 1.48 | Ga 81% |
| 161.63 | A | 164.22 | 159.12 | 1.26 ± 0.02 | 1.31 | Ga 82% |
| 164.97 | A | 167.94 | 162.08 | 1.45 ± 0.03 | 1.48 | Ga 72% |
| 167.52 | A | 170.14 | 164.96 | 1.28 ± 0.02 | 1.29 | Ga 69%, O 20% |
| 171.17 | A | 173.66 | 168.75 | 1.22 ± 0.02 | 1.20 | Ga 69%, O 16% |
| 173.03 | A | 175.55 | 170.58 | 1.23 ± 0.02 | 1.20 | Ga 67%, O 17% |
| 176.57 | A | 179.39 | 173.83 | 1.38 ± 0.02 | 1.31 | Ga 64%, O 20% |
| 182.26 | A | 185.05 | 179.54 | 1.36 ± 0.02 | 1.26 | Ga 55%, Mg 22%, O 21% |
| 186.21 | A | 190.05 | 182.47 | 1.87 ± 0.03 | 1.70 | Mg 54%, O 28% |
| 186.78 | A | 190.84 | 182.83 | 1.98 ± 0.03 | 1.79 | Mg 53%, O 30% |
| 188.87 | A | 192.03 | 185.81 | 1.54 ± 0.02 | 1.37 | Mg 39%, Ga 30%, O 28% |
| 203.83 | A | 208.20 | 199.57 | 2.13 ± 0.03 | 1.76 | O 43%, Mg 30%, Ga 22% |
| 208.04 | A | 212.36 | 203.82 | 2.11 ± 0.04 | 1.71 | O 41%, Mg 29%, Ga 25% |
| 209.79 | A | 214.79 | 204.90 | 2.44 ± 0.04 | 1.96 | O 45%, Ga 36% |
| 213.32 | A | 217.83 | 208.93 | 2.20 ± 0.03 | 1.74 | Ga 51%, O 32% |
| 218.76 | A | 223.58 | 214.06 | 2.35 ± 0.04 | 1.81 | Ga 47%, O 35% |
| 223.34 | A | 227.20 | 219.59 | 1.88 ± 0.03 | 1.42 | Ga 55%, O 26% |
| 226.70 | A | 230.23 | 223.28 | 1.72 ± 0.03 | 1.28 | O 56%, Mg 25% |
| 229.38 | A | 233.10 | 225.76 | 1.82 ± 0.03 | 1.33 | O 45%, Mg 36% |
| 232.32 | A | 236.12 | 228.62 | 1.85 ± 0.03 | 1.34 | O 55%, Mg 34% |
| 232.61 | A | 236.70 | 228.63 | 2.00 ± 0.03 | 1.45 | O 47%, Mg 25%, Ga 21% |
| 235.14 | A | 238.62 | 231.74 | 1.70 ± 0.03 | 1.22 | O 41%, Mg 33%, Ga 21% |
| 237.67 | A | 240.68 | 234.73 | 1.47 ± 0.03 | 1.04 | O 40%, Ga 38% |
| 240.76 | A | 243.80 | 237.79 | 1.49 ± 0.03 | 1.04 | O 62%, Mg 16% |
| 245.41 | A | 249.56 | 241.38 | 2.02 ± 0.03 | 1.39 | O 39%, Ga 32%, Mg 23% |
| 247.50 | A | 250.90 | 244.20 | 1.66 ± 0.03 | 1.13 | O 46%, Ga 25%, Mg 21% |
| 250.95 | A | 255.04 | 246.97 | 2.00 ± 0.03 | 1.34 | O 43%, Mg 32%, Ga 18% |
| 252.82 | A | 256.81 | 248.91 | 1.95 ± 0.04 | 1.30 | O 49%, Ga 23%, Mg 21% |
| 256.65 | A | 260.96 | 252.46 | 2.10 ± 0.03 | 1.38 | O 63%, Mg 16% |
| 257.80 | A | 261.34 | 254.36 | 1.73 ± 0.03 | 1.13 | O 63%, Mg 15% |
| 259.25 | A | 262.88 | 255.71 | 1.77 ± 0.03 | 1.15 | O 62%, Ga 17% |
| 263.75 | A | 267.05 | 260.55 | 1.61 ± 0.02 | 1.03 | O 57%, Ga 24% |
| 265.06 | A | 268.69 | 261.54 | 1.77 ± 0.03 | 1.12 | O 52%, Mg 21%, Ga 20% |
| 272.94 | A | 275.91 | 270.04 | 1.45 ± 0.03 | 0.90 | O 45%, Mg 36% |
| 273.24 | A | 276.72 | 269.85 | 1.70 ± 0.03 | 1.05 | O 49%, Mg 35% |
| 278.16 | A | 282.24 | 274.21 | 1.98 ± 0.03 | 1.20 | O 51%, Mg 34% |
| 279.18 | A | 283.08 | 275.42 | 1.90 ± 0.02 | 1.14 | O 51%, Mg 28% |
| 283.11 | A | 286.57 | 279.75 | 1.69 ± 0.03 | 1.00 | O 46%, Mg 36% |
| 288.65 | A | 292.92 | 284.50 | 2.08 ± 0.03 | 1.22 | O 46%, Mg 35% |
| 290.52 | A | 294.59 | 286.56 | 1.99 ± 0.03 | 1.15 | O 49%, Mg 35% |
| 293.81 | A | 297.98 | 289.77 | 2.03 ± 0.03 | 1.16 | O 61%, Mg 22% |
| 299.64 | A | 303.76 | 295.65 | 2.01 ± 0.03 | 1.13 | O 66%, Mg 19% |
| 301.36 | A | 305.70 | 297.14 | 2.12 ± 0.03 | 1.18 | O 65%, Mg 22% |
| 302.95 | A | 307.06 | 298.95 | 2.01 ± 0.03 | 1.12 | O 67%, Mg 20% |
| 304.55 | A | 309.27 | 299.96 | 2.30 ± 0.04 | 1.27 | O 54%, Mg 32% |
| 305.36 | A | 309.75 | 301.09 | 2.14 ± 0.03 | 1.18 | O 60%, Mg 29% |
| 307.35 | A | 312.01 | 302.81 | 2.28 ± 0.04 | 1.25 | O 52%, Mg 36% |
| 309.15 | A | 313.94 | 304.48 | 2.34 ± 0.04 | 1.27 | O 62%, Mg 25% |
| 318.69 | A | 324.62 | 312.96 | 2.88 ± 0.04 | 1.52 | O 74%, Mg 17% |
| 319.91 | A | 326.67 | 313.35 | 3.29 ± 0.05 | 1.73 | O 68%, Mg 25% |
| 324.58 | A | 329.39 | 319.91 | 2.34 ± 0.03 | 1.22 | O 73% |
| 324.73 | A | 329.69 | 319.92 | 2.41 ± 0.03 | 1.25 | O 68% |
| 330.01 | A | 335.86 | 324.33 | 2.85 ± 0.04 | 1.46 | O 76%, Mg 15% |
| 333.21 | A | 337.55 | 329.00 | 2.12 ± 0.03 | 1.07 | O 72% |
| 333.73 | A | 339.47 | 328.13 | 2.80 ± 0.04 | 1.42 | O 74%, Mg 16% |
| 336.31 | A | 342.00 | 330.78 | 2.77 ± 0.04 | 1.39 | O 72%, Mg 18% |
| 336.92 | A | 342.48 | 331.49 | 2.72 ± 0.04 | 1.36 | O 73% |
| 338.40 | A | 344.10 | 332.85 | 2.78 ± 0.04 | 1.39 | O 77%, Mg 15% |
| 340.62 | A | 345.45 | 335.92 | 2.36 ± 0.04 | 1.17 | O 82%; shifts BO₃ groups |
| 341.88 | A | 347.75 | 336.17 | 2.86 ± 0.05 | 1.41 | O 68%, Mg 21% |
| 346.29 | A | 351.37 | 341.35 | 2.48 ± 0.04 | 1.21 | O 73% |
| 352.88 | A | 357.89 | 348.00 | 2.44 ± 0.04 | 1.17 | O 67%, Mg 16% |
| 354.66 | A | 359.89 | 349.57 | 2.55 ± 0.04 | 1.21 | O 69%, Mg 19% |
| 360.69 | A | 366.38 | 355.16 | 2.77 ± 0.04 | 1.30 | O 77% |
| 361.45 | A | 366.70 | 356.35 | 2.56 ± 0.04 | 1.19 | O 79% |
| 364.56 | A | 371.30 | 358.01 | 3.28 ± 0.05 | 1.52 | O 76%, Mg 16% |
| 366.45 | A | 372.46 | 360.60 | 2.93 ± 0.05 | 1.35 | O 72%, Mg 15% |
| 367.94 | A | 374.30 | 361.75 | 3.10 ± 0.05 | 1.42 | O 69%, Mg 19% |
| 369.86 | A | 376.37 | 363.51 | 3.18 ± 0.05 | 1.45 | O 70%, Mg 17% |
| 371.55 | A | 377.05 | 366.21 | 2.68 ± 0.04 | 1.22 | O 70%, Mg 16% |
| 375.78 | A | 383.16 | 368.58 | 3.60 ± 0.06 | 1.62 | O 71%, Mg 19% |
| 378.65 | A | 385.70 | 371.78 | 3.44 ± 0.05 | 1.53 | O 70% |
| 384.15 | A | 391.91 | 376.57 | 3.79 ± 0.06 | 1.66 | O 67%, Mg 16% |
| 386.97 | A | 394.78 | 379.33 | 3.82 ± 0.07 | 1.66 | O 67%, Mg 18% |
| 387.91 | A | 395.00 | 380.99 | 3.46 ± 0.06 | 1.50 | O 75%; stretches Mg–O |
| 394.04 | A | 402.26 | 386.01 | 4.02 ± 0.07 | 1.72 | O 72%; stretches Ga–O |
| 395.34 | A | 403.23 | 387.61 | 3.86 ± 0.07 | 1.65 | O 74% |
| 398.40 | A | 406.83 | 390.13 | 4.13 ± 0.08 | 1.75 | O 65%, Mg 24% |
| 402.84 | A | 410.28 | 395.59 | 3.63 ± 0.06 | 1.52 | O 62%, Mg 29%; stretches Mg–O |
| 404.80 | A | 413.81 | 395.98 | 4.41 ± 0.08 | 1.84 | O 65%, Mg 25% |
| 406.86 | A | 414.68 | 399.19 | 3.83 ± 0.07 | 1.59 | O 58%, Mg 32%; stretches Mg–O |
| 410.56 | A | 419.32 | 402.00 | 4.28 ± 0.07 | 1.76 | O 63%, Mg 26%; stretches Mg–O and Ga–O |
| 412.16 | A | 419.67 | 404.80 | 3.68 ± 0.07 | 1.50 | O 64%, Mg 22%; stretches Mg–O |
| 415.76 | A | 424.18 | 407.51 | 4.12 ± 0.08 | 1.67 | O 62%, Mg 26%; stretches Mg–O |
| 418.74 | A | 426.55 | 411.08 | 3.82 ± 0.07 | 1.54 | O 64%, Mg 26%; stretches Mg–O |
| 421.75 | A | 429.40 | 414.25 | 3.74 ± 0.07 | 1.50 | O 67%, Mg 22%; stretches Mg–O |
| 422.16 | A | 430.19 | 414.30 | 3.93 ± 0.07 | 1.57 | O 55%, Mg 37%; stretches Mg–O |
| 422.44 | A | 430.77 | 414.27 | 4.08 ± 0.08 | 1.63 | O 65%, Mg 21% |
| 428.16 | A | 436.86 | 419.64 | 4.26 ± 0.08 | 1.68 | O 59%, Mg 35%; stretches Mg–O |
| 431.37 | A | 439.86 | 423.03 | 4.16 ± 0.08 | 1.63 | O 67%, Mg 24%; stretches Mg–O |
| 438.52 | A | 446.99 | 430.21 | 4.15 ± 0.08 | 1.59 | O 49%, Mg 46%; stretches Mg–O |
| 440.93 | A | 449.09 | 432.92 | 4.00 ± 0.07 | 1.53 | Mg 50%, O 41%; stretches Mg–O |
| 446.31 | A | 455.31 | 437.47 | 4.41 ± 0.08 | 1.66 | O 56%, Mg 29% |
| 448.13 | A | 457.52 | 438.93 | 4.59 ± 0.08 | 1.73 | O 68%, Mg 22%; stretches Mg–O |
| 448.73 | A | 457.91 | 439.74 | 4.49 ± 0.08 | 1.69 | O 65%, Mg 25%; stretches Mg–O |
| 450.20 | A | 459.95 | 440.63 | 4.78 ± 0.09 | 1.79 | O 66%, Mg 24%; stretches Mg–O |
| 454.01 | A | 462.97 | 445.23 | 4.39 ± 0.08 | 1.63 | O 61%, Mg 32%; stretches Mg–O |
| 455.50 | A | 465.23 | 445.97 | 4.76 ± 0.09 | 1.76 | O 64%, Mg 26%; stretches Mg–O |
| 457.39 | A | 466.81 | 448.16 | 4.61 ± 0.09 | 1.70 | O 70%, Mg 15%; stretches Mg–O and Ga–O |
| 458.56 | A | 467.90 | 449.41 | 4.57 ± 0.08 | 1.68 | O 67%, Mg 20%; stretches Mg–O |
| 461.65 | A | 471.30 | 452.18 | 4.73 ± 0.09 | 1.73 | O 69%, Mg 15%; stretches Mg–O and Ga–O |
| 463.94 | A | 473.44 | 454.60 | 4.66 ± 0.09 | 1.69 | O 68%, Mg 17%; stretches Mg–O and Ga–O |
| 465.93 | A | 475.31 | 456.74 | 4.59 ± 0.08 | 1.66 | O 66%, Mg 18%; stretches Mg–O |
| 468.04 | A | 478.14 | 458.13 | 4.95 ± 0.09 | 1.78 | O 64%, Mg 19%; stretches Mg–O |
| 471.61 | A | 480.33 | 463.05 | 4.27 ± 0.08 | 1.53 | O 57%, Mg 33%; stretches Mg–O |
| 479.60 | A | 489.04 | 470.37 | 4.62 ± 0.08 | 1.62 | O 65%, B 18%, Mg 16%; stretches Mg–O |
| 501.92 | A | 509.09 | 494.91 | 3.51 ± 0.06 | 1.18 | O 50%, Mg 26%, B 21%; stretches Mg–O |
| 507.41 | A | 515.38 | 499.57 | 3.91 ± 0.08 | 1.30 | Mg 68%, O 28%; stretches Mg–O |
| 508.33 | A | 516.24 | 500.55 | 3.88 ± 0.08 | 1.29 | Mg 71%, O 27%; stretches Mg–O |
| 510.91 | A | 519.60 | 502.41 | 4.25 ± 0.07 | 1.40 | O 62%, B 24% |
| 628.14 | A | 633.35 | 623.06 | 2.54 ± 0.04 | 0.68 | O 92%; bends BO₃ groups |
| 632.28 | A | 637.44 | 627.24 | 2.52 ± 0.04 | 0.67 | O 92%; bends BO₃ groups |
| 637.23 | A | 642.42 | 632.15 | 2.54 ± 0.04 | 0.67 | O 91%; bends BO₃ groups |
| 641.26 | A | 646.41 | 636.23 | 2.52 ± 0.04 | 0.66 | O 92%; bends BO₃ groups |
| 645.37 | A | 651.37 | 639.52 | 2.93 ± 0.05 | 0.76 | O 91%; bends BO₃ groups |
| 647.11 | A | 653.54 | 640.87 | 3.13 ± 0.05 | 0.82 | O 92%; bends BO₃ groups |
| 649.82 | A | 656.19 | 643.63 | 3.10 ± 0.05 | 0.81 | O 91%; bends BO₃ groups |
| 651.44 | A | 657.96 | 645.09 | 3.18 ± 0.05 | 0.82 | O 91%; bends BO₃ groups |
| 654.05 | A | 660.31 | 647.94 | 3.06 ± 0.05 | 0.79 | O 91%; bends BO₃ groups |
| 658.94 | A | 665.28 | 652.75 | 3.10 ± 0.05 | 0.79 | O 90%; bends BO₃ groups |
| 662.39 | A | 667.66 | 657.23 | 2.58 ± 0.05 | 0.66 | O 91%; bends BO₃ groups |
| 663.71 | A | 668.99 | 658.55 | 2.58 ± 0.05 | 0.66 | O 91%; bends BO₃ groups |
| 664.49 | A | 670.31 | 658.79 | 2.85 ± 0.05 | 0.72 | O 90%; bends BO₃ groups |
| 666.65 | A | 673.01 | 660.42 | 3.11 ± 0.05 | 0.79 | O 91%; bends BO₃ groups |
| 668.34 | A | 674.58 | 662.25 | 3.05 ± 0.05 | 0.77 | O 90%; bends BO₃ groups |
| 669.56 | A | 675.75 | 663.53 | 3.02 ± 0.05 | 0.76 | O 91%; bends BO₃ groups |
| 671.72 | A | 678.14 | 665.45 | 3.14 ± 0.05 | 0.79 | O 91%; bends BO₃ groups |
| 672.84 | A | 678.58 | 667.23 | 2.80 ± 0.05 | 0.70 | O 90%; bends BO₃ groups |
| 673.05 | A | 678.70 | 667.52 | 2.76 ± 0.05 | 0.69 | O 91%; bends BO₃ groups |
| 675.59 | A | 681.46 | 669.86 | 2.87 ± 0.05 | 0.72 | O 91%; bends BO₃ groups |
| 677.44 | A | 683.31 | 671.68 | 2.87 ± 0.05 | 0.72 | O 89%; bends BO₃ groups |
| 680.67 | A | 687.23 | 674.25 | 3.21 ± 0.06 | 0.79 | O 91%; bends BO₃ groups |
| 689.05 | A | 695.58 | 682.68 | 3.19 ± 0.05 | 0.78 | O 90%; bends BO₃ groups |
| 692.35 | A | 698.96 | 685.89 | 3.23 ± 0.06 | 0.79 | O 91%; bends BO₃ groups |
| 700.71 | A | 699.61 | 701.78 | -0.54 ± 0.02 | -0.13 | B 72%, O 28%; bends BO₃ groups |
| 706.33 | A | 705.28 | 707.36 | -0.51 ± 0.01 | -0.12 | B 68%, O 31%; bends BO₃ groups |
| 706.56 | A | 705.46 | 707.64 | -0.54 ± 0.01 | -0.13 | B 68%, O 31%; bends BO₃ groups |
| 727.17 | A | 727.05 | 727.32 | -0.07 ± 0.01 | -0.02 | B 67%, O 33%; bends BO₃ groups |
| 728.67 | A | 728.62 | 728.75 | -0.03 ± 0.01 | -0.01 | B 68%, O 31%; bends BO₃ groups |
| 736.49 | A | 736.67 | 736.32 | 0.09 ± 0.01 | 0.02 | B 67%, O 32%; bends BO₃ groups |
| 737.64 | A | 737.89 | 737.42 | 0.11 ± 0.01 | 0.03 | B 69%, O 31%; bends BO₃ groups |
| 756.12 | A | 757.28 | 755.01 | 0.56 ± 0.01 | 0.13 | B 59%, O 40%; bends BO₃ groups |
| 784.22 | A | 786.38 | 782.13 | 1.05 ± 0.02 | 0.23 | B 54%, O 41%; bends BO₃ groups |
| 785.40 | A | 785.32 | 785.47 | -0.04 ± 0.01 | -0.01 | B 74%, O 26%; bends BO₃ groups |
| 785.75 | A | 785.66 | 785.84 | -0.04 ± 0.01 | -0.01 | B 74%, O 26%; bends BO₃ groups |
| 810.82 | A | 812.75 | 808.96 | 0.94 ± 0.01 | 0.19 | B 65%, O 33%; bends BO₃ groups |
| 918.02 | A | 923.51 | 912.55 | 2.71 ± 0.07 | 0.50 | O 97%; stretches B–O symmetrically |
| 919.07 | A | 924.55 | 913.62 | 2.70 ± 0.07 | 0.50 | O 97%; stretches B–O symmetrically |
| 921.24 | A | 926.80 | 915.70 | 2.75 ± 0.07 | 0.50 | O 97%; stretches B–O symmetrically |
| 932.90 | A | 939.35 | 926.47 | 3.18 ± 0.08 | 0.58 | O 99%; stretches B–O symmetrically |
| 934.85 | A | 940.74 | 928.99 | 2.90 ± 0.08 | 0.52 | O 97%; stretches B–O symmetrically |
| 935.70 | A | 941.47 | 929.96 | 2.85 ± 0.08 | 0.51 | O 97%; stretches B–O symmetrically |
| 936.19 | A | 941.97 | 930.43 | 2.85 ± 0.08 | 0.51 | O 96%; stretches B–O symmetrically |
| 941.79 | A | 948.27 | 935.33 | 3.20 ± 0.09 | 0.57 | O 98%; stretches B–O symmetrically |
| 945.15 | A | 951.63 | 938.69 | 3.20 ± 0.09 | 0.57 | O 98%; stretches B–O symmetrically |
| 946.82 | A | 953.43 | 940.24 | 3.26 ± 0.09 | 0.58 | O 99%; stretches B–O symmetrically |
| 947.49 | A | 954.15 | 940.87 | 3.28 ± 0.09 | 0.58 | O 98%; stretches B–O symmetrically |
| 957.56 | A | 963.96 | 951.19 | 3.16 ± 0.08 | 0.56 | O 98%; stretches B–O symmetrically |
| 1167.26 | A | 1175.18 | 1159.33 | 3.92 ± 0.11 | 0.57 | B 76%, O 24%; stretches B–O out of phase |
| 1171.64 | A | 1179.48 | 1163.78 | 3.88 ± 0.11 | 0.56 | B 75%, O 24%; stretches B–O out of phase |
| 1189.83 | A | 1197.61 | 1182.03 | 3.85 ± 0.12 | 0.55 | B 74%, O 26%; stretches B–O out of phase |
| 1194.02 | A | 1201.81 | 1186.21 | 3.86 ± 0.12 | 0.54 | B 74%, O 26%; stretches B–O out of phase |
| 1206.17 | A | 1215.36 | 1196.98 | 4.54 ± 0.13 | 0.63 | B 74%, O 25%; stretches B–O out of phase |
| 1215.15 | A | 1224.29 | 1206.01 | 4.52 ± 0.13 | 0.63 | B 74%, O 26%; stretches B–O out of phase |
| 1216.37 | A | 1224.49 | 1208.23 | 4.02 ± 0.12 | 0.56 | B 73%, O 27%; stretches B–O out of phase |
| 1225.93 | A | 1235.33 | 1216.50 | 4.66 ± 0.14 | 0.64 | B 73%, O 27%; stretches B–O out of phase |
| 1227.93 | A | 1236.98 | 1218.87 | 4.48 ± 0.13 | 0.61 | B 73%, O 27%; stretches B–O out of phase |
| 1234.33 | A | 1243.05 | 1225.58 | 4.32 ± 0.13 | 0.59 | B 73%, O 27%; stretches B–O out of phase |
| 1262.12 | A | 1270.27 | 1253.96 | 4.03 ± 0.12 | 0.54 | B 73%, O 26%; stretches B–O out of phase |
| 1267.39 | A | 1275.57 | 1259.21 | 4.04 ± 0.12 | 0.54 | B 73%, O 27%; stretches B–O out of phase |
| 1272.24 | A | 1280.56 | 1263.91 | 4.11 ± 0.12 | 0.55 | B 73%, O 26%; stretches B–O out of phase |
| 1279.05 | A | 1287.41 | 1270.68 | 4.14 ± 0.12 | 0.54 | B 74%, O 26%; stretches B–O out of phase |
| 1303.06 | A | 1313.05 | 1293.06 | 4.94 ± 0.14 | 0.64 | B 73%, O 27%; stretches B–O out of phase |
| 1306.70 | A | 1315.05 | 1298.33 | 4.14 ± 0.12 | 0.53 | B 72%, O 27%; stretches B–O out of phase |
| 1311.88 | A | 1319.99 | 1303.77 | 4.01 ± 0.12 | 0.52 | B 73%, O 26%; stretches B–O out of phase |
| 1312.23 | A | 1322.25 | 1302.22 | 4.95 ± 0.14 | 0.64 | B 73%, O 26%; stretches B–O out of phase |
| 1320.44 | A | 1329.66 | 1311.22 | 4.56 ± 0.13 | 0.58 | B 73%, O 26%; stretches B–O out of phase |
| 1328.11 | A | 1337.50 | 1318.74 | 4.64 ± 0.13 | 0.59 | B 73%, O 26%; stretches B–O out of phase |
| 1359.98 | A | 1369.44 | 1350.53 | 4.67 ± 0.13 | 0.58 | B 73%, O 27%; stretches B–O out of phase |
| 1363.98 | A | 1373.27 | 1354.70 | 4.59 ± 0.13 | 0.57 | B 73%, O 27%; stretches B–O out of phase |
| 1368.11 | A | 1378.00 | 1358.23 | 4.89 ± 0.14 | 0.60 | B 73%, O 27%; stretches B–O out of phase |
| 1375.64 | A | 1385.33 | 1365.96 | 4.79 ± 0.13 | 0.59 | B 73%, O 27%; stretches B–O out of phase |

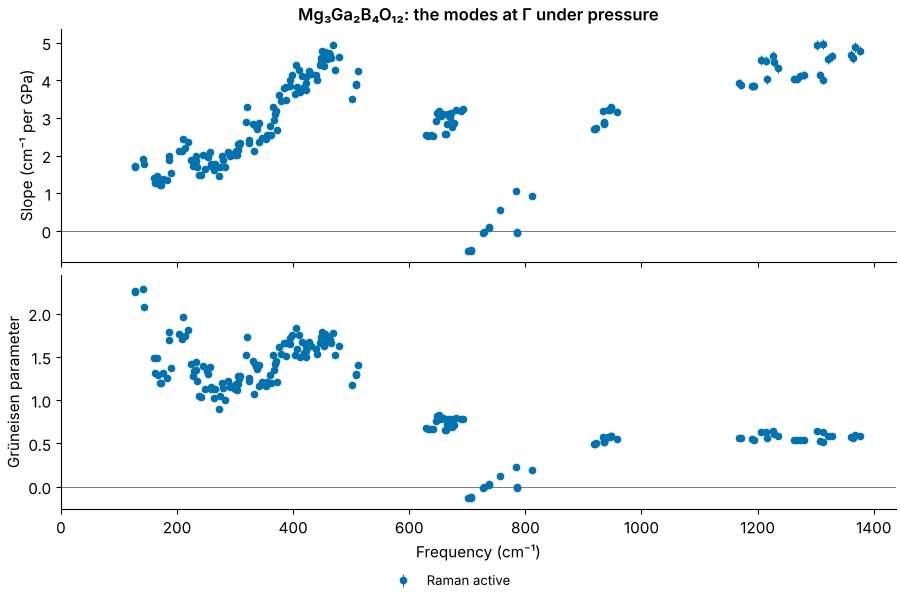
The slope with pressure (top) and the Grüneisen parameter (bottom) of each mode at Γ of polymorph F2 of Mg3Ga2B4O12. An error bar is half the difference between the slopes from squeezing and from stretching.

The error bars are numerical, and rounded up. They leave out the functional's own error, which is usually the larger, and all effects of temperature.

```
Our DFT code, r²SCAN+rVV10, the forces in the squeezed cell: 63 atoms (P1 at rest), 4×4×3 k-points, 500 eV, 4 s (median of 379 runs) on one NVIDIA H100 GPU
Our DFT code, r²SCAN+rVV10, the forces in the stretched cell: 63 atoms (P1 at rest), 4×4×3 k-points, 500 eV, 4 s (median of 379 runs) on one NVIDIA H100 GPU
```

## Thermal expansion and heat capacity of polymorph F2

The phonons here are calculated in the learned interatomic potential that was used for the structure search.

A harmonic crystal doesn't expand. A real one does because its frequencies change with strain, so that straining it can lower the phonons' free energy at the cost of some elastic energy. Two routes are taken. The first expands to first order about the static structure, which gives every direction. The second finds the least of the free energy over several volumes, which also gives the bulk modulus against temperature, but it keeps the static shape of the cell at each volume. Neither includes the change of frequency that the phonons' own amplitudes bring.

Polymorph F2's values are those of ordering F2-1 (P1, 63 atoms) alone. It stands for 100% of the weight at 300 K, which is its own and that of any other orderings that weren't calculated and are assigned to it. It is periodic, so disorder among the sites isn't included.

### Polymorph F2

The ordering (P1, 63 atoms) was taken from DFT and relaxed again in the learned potential, since phonons need a structure at rest in the forces that are used. Its volume went from 8.777 to 8.734 Å³ per atom, a change of −0.5%, and the furthest that an atom moved within the cell was 0.011 Å. The conventional cell is then a = 8.069, b = 8.070 and c = 10.807 Å, with α = 68.1°, β = 68.1° and γ = 60.0°.

The force constants come from moving each of the 63 atoms of the primitive cell by ±0.02 Å along three axes, in a supercell of 3717 atoms whose shortest repeat is 34.4 Å. On a mesh of 8×8×4 wave vectors, which avoids Γ, the frequencies reach 43.57 THz and average 16.76 THz. The lowest is 0.60 THz, so none is imaginary.

The mesh's modes are spread as follows, per atom of the crystal. Each mode is divided among the elements by their shares of its kinetic energy.

| Frequency (THz) | All | B | O | Mg | Ga |
| --- | --- | --- | --- | --- | --- |
| 0.00 to 1.45 | 0.0022 | 0.0002 | 0.0009 | 0.0004 | 0.0007 |
| 1.45 to 2.91 | 0.0162 | 0.0014 | 0.0064 | 0.0023 | 0.0061 |
| 2.91 to 4.36 | 0.0616 | 0.0041 | 0.0199 | 0.0076 | 0.0300 |
| 4.36 to 5.81 | 0.1725 | 0.0079 | 0.0414 | 0.0264 | 0.0968 |
| 5.81 to 7.26 | 0.2065 | 0.0114 | 0.0709 | 0.0598 | 0.0644 |
| 7.26 to 8.72 | 0.2654 | 0.0173 | 0.1499 | 0.0627 | 0.0354 |
| 8.72 to 10.17 | 0.2670 | 0.0181 | 0.1734 | 0.0587 | 0.0167 |
| 10.17 to 11.62 | 0.2713 | 0.0214 | 0.1851 | 0.0540 | 0.0108 |
| 11.62 to 13.07 | 0.2481 | 0.0177 | 0.1649 | 0.0553 | 0.0103 |
| 13.07 to 14.53 | 0.2416 | 0.0263 | 0.1548 | 0.0522 | 0.0083 |
| 14.53 to 15.98 | 0.1037 | 0.0128 | 0.0528 | 0.0362 | 0.0019 |
| 15.98 to 17.43 | 0.0010 | 0.0001 | 0.0004 | 0.0005 | 0.0000 |
| 17.43 to 18.88 | 0.0076 | 0.0003 | 0.0070 | 0.0003 | 0.0000 |
| 18.88 to 20.34 | 0.2121 | 0.0125 | 0.1929 | 0.0055 | 0.0011 |
| 20.34 to 21.79 | 0.1905 | 0.0327 | 0.1531 | 0.0033 | 0.0014 |
| 21.79 to 23.24 | 0.1029 | 0.0655 | 0.0362 | 0.0007 | 0.0004 |
| 23.24 to 24.69 | 0.0527 | 0.0367 | 0.0153 | 0.0005 | 0.0002 |
| 24.69 to 26.15 | 0.0057 | 0.0039 | 0.0017 | 0.0001 | 0.0000 |
| 27.60 to 29.05 | 0.1905 | 0.0032 | 0.1857 | 0.0011 | 0.0004 |
| 34.86 to 36.31 | 0.0490 | 0.0364 | 0.0125 | 0.0001 | 0.0001 |
| 36.31 to 37.77 | 0.0893 | 0.0654 | 0.0235 | 0.0002 | 0.0002 |
| 37.77 to 39.22 | 0.0908 | 0.0663 | 0.0241 | 0.0002 | 0.0001 |
| 39.22 to 40.67 | 0.0796 | 0.0582 | 0.0211 | 0.0002 | 0.0001 |
| 40.67 to 42.12 | 0.0547 | 0.0393 | 0.0152 | 0.0002 | 0.0001 |
| 42.12 to 43.58 | 0.0176 | 0.0124 | 0.0051 | 0.0001 | 0.0000 |

#### Heat capacity and entropy

With x = hν/kT, a mode adds k·x²eˣ/(eˣ − 1)² to the heat capacity, k[x/(eˣ − 1) − ln(1 − e⁻ˣ)] to the entropy, and hν/2 + kT ln(1 − e⁻ˣ) to the free energy. These are averaged over the mesh, and given per atom. The mean square frequency is 392.22 THz², which corresponds to a Debye temperature of (h/k)·√(5⟨ν²⟩/3) = 1227 K.

| T (K) | Free energy (meV) | Energy (meV) | Entropy (k) | Cv (k) | Cv (J/(g K)) |
| --- | --- | --- | --- | --- | --- |
| 0 | 103.99 | 103.99 | 0.0000 | 0.0000 | 0.0000 |
| 30 | 103.99 | 104.00 | 0.0052 | 0.0179 | 0.0070 |
| 40 | 103.98 | 104.03 | 0.0140 | 0.0474 | 0.0185 |
| 50 | 103.96 | 104.09 | 0.0294 | 0.0947 | 0.0370 |
| 75 | 103.83 | 104.47 | 0.0994 | 0.2752 | 0.1073 |
| 100 | 103.50 | 105.31 | 0.2090 | 0.5006 | 0.1953 |
| 125 | 102.91 | 106.63 | 0.3455 | 0.7296 | 0.2846 |
| 150 | 102.00 | 108.44 | 0.4977 | 0.9429 | 0.3678 |
| 200 | 99.17 | 113.31 | 0.8206 | 1.3056 | 0.5093 |
| 250 | 94.93 | 119.58 | 1.1439 | 1.5916 | 0.6209 |
| 300 | 89.33 | 126.94 | 1.4550 | 1.8186 | 0.7094 |
| 350 | 82.42 | 135.19 | 1.7495 | 2.0008 | 0.7805 |
| 400 | 74.28 | 144.13 | 2.0266 | 2.1484 | 0.8381 |
| 450 | 64.98 | 153.66 | 2.2869 | 2.2690 | 0.8851 |
| 500 | 54.59 | 163.66 | 2.5312 | 2.3680 | 0.9238 |
| 600 | 30.82 | 184.75 | 2.9771 | 2.5180 | 0.9823 |
| 700 | 3.43 | 206.93 | 3.3736 | 2.6232 | 1.0233 |
| 800 | −27.20 | 229.87 | 3.7291 | 2.6988 | 1.0528 |
| 900 | −60.74 | 253.38 | 4.0503 | 2.7545 | 1.0745 |
| 1000 | −96.93 | 277.31 | 4.3428 | 2.7966 | 1.0909 |

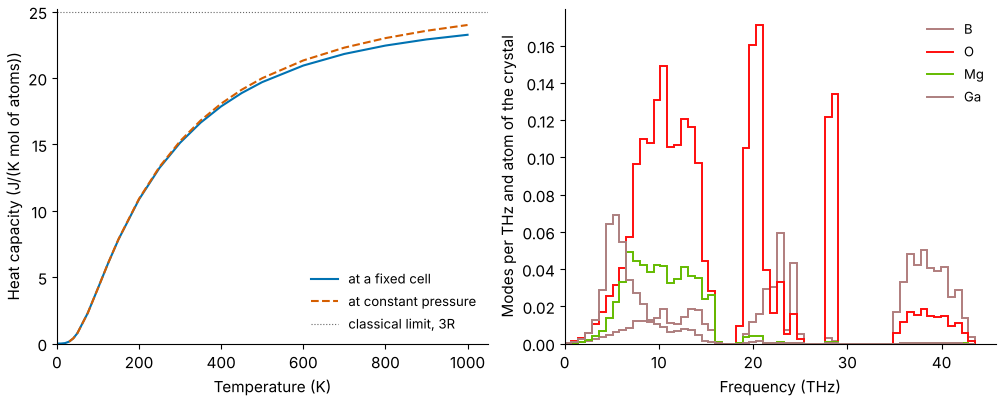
The lattice's heat capacity in F2 (left), and the density of the phonons from which it comes, divided among the elements by their shares of each mode's kinetic energy (right).

#### Stiffness

The cell was strained by ±0.6% in each of the six Voigt directions, with shears as engineering strains, and its atoms were relaxed each time. x, y and z are the Cartesian axes in which the conventional cell's unit vectors are a = (−1.000, 0.000, 0.000), b = (−0.500, 0.866, 0.000), c = (−0.372, 0.215, −0.903). Stresses are in GPa, and positive in tension.

| Strain | xx | yy | zz | yz | xz | xy | Energy (meV/atom) | Largest shift (Å) |
| --- | --- | --- | --- | --- | --- | --- | --- | --- |
| +xx | 2.427 | 0.786 | 0.458 | 0.016 | 0.097 | 0.008 | 0.404 | 0.007 |
| −xx | −2.527 | −0.804 | −0.487 | −0.019 | −0.112 | −0.008 | 0.415 | 0.007 |
| +yy | 0.779 | 2.435 | 0.455 | −0.019 | −0.096 | 0.002 | 0.401 | 0.008 |
| −yy | −0.810 | −2.522 | −0.484 | 0.021 | 0.105 | −0.003 | 0.415 | 0.008 |
| +zz | 0.461 | 0.458 | 1.512 | −0.004 | 0.006 | 0.004 | 0.253 | 0.004 |
| −zz | −0.485 | −0.482 | −1.556 | 0.002 | −0.006 | −0.003 | 0.258 | 0.004 |
| +yz | 0.014 | −0.027 | −0.010 | 0.418 | 0.002 | −0.098 | 0.073 | 0.004 |
| −yz | −0.021 | 0.013 | −0.004 | −0.420 | −0.002 | 0.099 | 0.073 | 0.004 |
| +xz | 0.098 | −0.104 | −0.001 | 0.001 | 0.420 | 0.016 | 0.073 | 0.003 |
| −xz | −0.112 | 0.097 | −0.012 | −0.003 | −0.421 | −0.016 | 0.074 | 0.003 |
| +xy | 0.003 | −0.008 | −0.001 | −0.099 | 0.018 | 0.839 | 0.142 | 0.004 |
| −xy | −0.013 | −0.013 | −0.008 | 0.097 | −0.015 | −0.836 | 0.142 | 0.004 |

Each column of the stiffness is the difference between two such stresses over 0.012. So C₁₁ = (2.427 − (−2.527))/0.012 = 412.8 GPa. Making the matrix symmetric and giving it the relaxed structure's symmetry changes no entry by more than 0.1 GPa.

| C (GPa) | xx | yy | zz | yz | xz | xy |
| --- | --- | --- | --- | --- | --- | --- |
| xx | 412.8 | 132.5 | 78.8 | 2.9 | 17.5 | 1.4 |
| yy | 132.5 | 413.1 | 78.3 | −3.3 | −16.7 | 0.4 |
| zz | 78.8 | 78.3 | 255.7 | −0.5 | 0.9 | 0.6 |
| yz | 2.9 | −3.3 | −0.5 | 69.8 | 0.3 | −16.3 |
| xz | 17.5 | −16.7 | 0.9 | 0.3 | 70.1 | 2.7 |
| xy | 1.4 | 0.4 | 0.6 | −16.3 | 2.7 | 139.6 |

Its least eigenvalue is 66.0 GPa, so it resists every strain. Its inverse is the compliance S, and one over the sum of S's upper left nine entries is the static bulk modulus under even pressure, 171.1 GPa.

#### Grüneisen parameters

The force constants were calculated again in each of the twelve strained cells. A mode with eigenvector e and angular frequency ω then has γᵢ = −⟨e|∂D/∂εᵢ|e⟩/(2ω²) = −∂ln ω/∂εᵢ, where D is the dynamical matrix, and its volume parameter is the mean of γ along x, y and z. The optical modes at Γ are these. Modes within 0.005 THz share their mean. No separate long-range electric term is added to the phonons, so the splitting of longitudinal from transverse optical modes is missing at Γ and rough near it.

| Mode | THz | Mostly | γ xx | γ yy | γ zz | γ volume |
| --- | --- | --- | --- | --- | --- | --- |
| 4 | 3.84 | O 43% | 2.52 | 0.93 | 2.85 | 2.10 |
| 5 | 3.85 | O 43% | 0.87 | 2.62 | 2.85 | 2.11 |
| 6 | 4.28 | Ga 60% | 1.37 | 3.14 | 2.35 | 2.29 |
| 7 | 4.36 | Ga 58% | 2.96 | 1.22 | 2.10 | 2.09 |
| 8 | 4.87 | Ga 82% | 1.90 | 1.03 | 1.64 | 1.52 |
| 9 | 4.91 | Ga 83% | 0.87 | 1.44 | 1.48 | 1.26 |
| 10 | 5.01 | Ga 72% | 1.20 | 1.58 | 1.59 | 1.45 |
| 11 | 5.08 | Ga 69% | 1.18 | 1.10 | 1.47 | 1.25 |
| 12 | 5.21 | Ga 68% | 0.84 | 1.28 | 1.32 | 1.15 |
| 13 | 5.25 | Ga 68% | 0.98 | 1.24 | 1.29 | 1.17 |
| 14 | 5.35 | Ga 64% | 1.61 | 0.61 | 1.54 | 1.26 |
| 15 | 5.54 | Ga 56% | 0.89 | 1.09 | 1.49 | 1.16 |
| 16 | 5.67 | Mg 52% | 2.26 | 1.25 | 1.91 | 1.81 |
| 17 | 5.69 | Mg 54% | 1.87 | 1.66 | 2.15 | 1.89 |
| 18 | 5.75 | Mg 40% | 0.96 | 1.23 | 1.66 | 1.28 |
| 19 | 6.17 | O 43% | 1.05 | 1.74 | 2.40 | 1.73 |
| 20 | 6.30 | O 40% | 1.76 | 1.05 | 1.98 | 1.60 |
| 21 | 6.35 | O 46% | 1.74 | 1.32 | 2.30 | 1.79 |
| 22 | 6.46 | Ga 52% | 1.35 | 1.09 | 2.05 | 1.50 |
| 23 | 6.63 | Ga 50% | 0.82 | 1.97 | 2.05 | 1.61 |
| 24 | 6.78 | Ga 57% | 1.12 | 1.36 | 1.59 | 1.36 |
| 25 | 6.89 | O 57% | 0.38 | 0.66 | 1.88 | 0.97 |
| 26 | 6.97 | O 48% | 0.93 | 1.03 | 1.64 | 1.20 |
| 27 | 7.06 | O 63% | 0.55 | 0.77 | 1.88 | 1.07 |
| 28 | 7.08 | Mg 49% | 1.49 | 1.06 | 1.83 | 1.46 |
| 29 | 7.16 | O 40% | 0.85 | 1.05 | 1.51 | 1.14 |
| 30 | 7.23 | O 40% | 0.77 | 0.86 | 1.24 | 0.96 |
| 31 | 7.32 | O 61% | 0.77 | 0.32 | 1.45 | 0.85 |
| 32 | 7.45 | O 42% | 1.43 | 1.09 | 1.53 | 1.35 |
| 33 | 7.51 | O 51% | 0.88 | 1.16 | 1.31 | 1.11 |
| 34 | 7.63 | O 43% | 0.93 | 1.35 | 1.58 | 1.29 |
| 35 | 7.68 | O 49% | 1.28 | 0.80 | 1.57 | 1.22 |
| 36 | 7.77 | O 65% | 1.00 | 0.93 | 1.79 | 1.24 |
| 37 | 7.81 | O 63% | 0.70 | 0.39 | 1.58 | 0.89 |
| 38 | 7.87 | O 56% | 0.39 | 1.27 | 1.43 | 1.03 |
| 39 | 8.01 | O 56% | 0.86 | 0.30 | 1.32 | 0.83 |
| 40 | 8.05 | O 51% | 0.61 | 1.01 | 1.36 | 0.99 |
| 41 | 8.30 | O 49% | 1.56 | 0.83 | 1.05 | 1.15 |
| 42 | 8.32 | O 45% | 1.16 | 1.11 | 0.75 | 1.01 |
| 43 | 8.43 | O 51% | 1.15 | 0.86 | 1.48 | 1.17 |
| 44 | 8.47 | O 51% | 0.65 | 1.04 | 1.38 | 1.02 |
| 45 | 8.61 | O 45% | 1.08 | 1.00 | 0.98 | 1.02 |
| 46 | 8.77 | O 47% | 1.44 | 1.16 | 1.19 | 1.27 |
| 47 | 8.82 | O 51% | 1.56 | 1.07 | 1.07 | 1.23 |
| 48 | 8.92 | O 60% | 0.46 | 1.13 | 1.44 | 1.01 |
| 49 | 9.08 | O 66% | 0.65 | 0.67 | 1.58 | 0.97 |
| 50 | 9.13 | O 64% | 0.64 | 0.99 | 1.50 | 1.04 |
| 51 | 9.18 | O 67% | 0.90 | 0.96 | 1.51 | 1.12 |
| 52 | 9.22 | O 55% | 0.66 | 1.03 | 1.55 | 1.08 |
| 53 | 9.25 | O 59% | 1.26 | 0.57 | 1.42 | 1.08 |
| 54 | 9.31 | O 53% | 0.61 | 1.21 | 1.54 | 1.12 |
| 55 | 9.36 | O 60% | 1.32 | 0.74 | 1.53 | 1.20 |
| 56 | 9.63 | O 72% | 1.02 | 1.01 | 1.94 | 1.32 |
| 57 | 9.64 | O 67% | 1.40 | 0.83 | 2.24 | 1.49 |
| 58 | 9.85 | O 74% | 0.76 | 0.87 | 1.57 | 1.07 |
| 59 | 9.86 | O 68% | 0.52 | 1.10 | 1.55 | 1.06 |
| 60 | 10.00 | O 77% | 1.25 | 0.58 | 1.84 | 1.22 |
| 61 | 10.10 | O 71% | 0.96 | 0.78 | 1.58 | 1.11 |
| 62 | 10.11 | O 76% | 0.76 | 0.84 | 1.62 | 1.07 |
| 63 | 10.18 | O 72% | 0.72 | 0.97 | 1.76 | 1.15 |
| 64 | 10.22 | O 70% | 1.15 | 1.01 | 1.68 | 1.28 |
| 65 | 10.25 | O 77% | 1.12 | 0.68 | 1.74 | 1.18 |
| 66 | 10.32 | O 82% | 0.59 | 1.10 | 1.33 | 1.00 |
| 67 | 10.37 | O 67% | 0.60 | 1.44 | 1.75 | 1.26 |
| 68 | 10.49 | O 71% | 1.20 | 0.66 | 1.45 | 1.10 |
| 69 | 10.71 | O 62% | 1.10 | 0.87 | 1.28 | 1.09 |
| 70 | 10.75 | O 69% | 0.89 | 0.87 | 1.48 | 1.08 |
| 71 | 10.93 | O 77% | 0.82 | 1.07 | 1.46 | 1.12 |
| 72 | 10.95 | O 79% | 0.81 | 0.88 | 1.42 | 1.04 |
| 73 | 11.05 | O 75% | 1.49 | 1.41 | 1.56 | 1.49 |
| 74 | 11.13 | O 71% | 1.35 | 1.16 | 1.30 | 1.27 |
| 75 | 11.16 | O 71% | 1.27 | 1.35 | 1.45 | 1.36 |
| 76 | 11.23 | O 70% | 1.49 | 1.53 | 1.39 | 1.47 |
| 77 | 11.28 | O 72% | 0.91 | 1.19 | 1.49 | 1.20 |
| 78 | 11.41 | O 71% | 1.49 | 1.73 | 1.67 | 1.63 |
| 79 | 11.53 | O 71% | 1.60 | 1.45 | 1.56 | 1.54 |
| 80 | 11.68 | O 66% | 1.68 | 1.51 | 1.74 | 1.64 |
| 81 | 11.76 | O 68% | 1.66 | 1.51 | 1.60 | 1.59 |
| 82 | 11.78 | O 74% | 1.59 | 1.55 | 1.39 | 1.51 |
| 83 | 12.00 | O 71% | 1.73 | 1.47 | 1.62 | 1.61 |
| 84 | 12.04 | O 74% | 1.67 | 1.78 | 1.60 | 1.68 |
| 85 | 12.10 | O 65% | 2.24 | 1.43 | 1.63 | 1.77 |
| 86 | 12.24 | O 64% | 1.45 | 1.87 | 1.45 | 1.59 |
| 87 | 12.29 | O 65% | 1.31 | 2.45 | 1.81 | 1.85 |
| 88 | 12.36 | O 55% | 1.63 | 1.88 | 1.21 | 1.58 |
| 89 | 12.44 | O 60% | 1.86 | 1.84 | 1.54 | 1.75 |
| 90 | 12.50 | O 67% | 1.77 | 1.74 | 1.39 | 1.63 |
| 91 | 12.60 | O 64% | 1.38 | 2.26 | 1.46 | 1.70 |
| 92 | 12.70 | O 64% | 1.66 | 1.64 | 1.44 | 1.58 |
| 93 | 12.78 | O 54% | 1.54 | 2.02 | 1.36 | 1.64 |
| 94 | 12.79 | O 68% | 1.71 | 1.52 | 1.38 | 1.54 |
| 95 | 12.82 | O 66% | 2.05 | 1.52 | 1.45 | 1.67 |
| 96 | 12.96 | O 60% | 2.01 | 1.64 | 1.53 | 1.73 |
| 97 | 13.09 | O 68% | 1.75 | 1.74 | 1.50 | 1.66 |
| 98 | 13.29 | Mg 49% | 1.86 | 2.01 | 1.26 | 1.71 |
| 99 | 13.38 | Mg 54% | 2.09 | 1.61 | 1.14 | 1.61 |
| 100 | 13.57 | O 62% | 2.18 | 1.66 | 1.57 | 1.80 |
| 101 | 13.60 | O 63% | 1.66 | 2.07 | 1.43 | 1.72 |
| 102 | 13.63 | O 66% | 1.75 | 2.03 | 1.46 | 1.74 |
| 103 | 13.65 | O 68% | 1.94 | 1.98 | 1.55 | 1.82 |
| 104 | 13.76 | O 63% | 2.22 | 1.49 | 1.47 | 1.72 |
| 105 | 13.81 | O 67% | 1.71 | 2.02 | 1.59 | 1.77 |
| 106 | 13.91 | O 68% | 1.38 | 2.31 | 1.48 | 1.72 |
| 107 | 13.94 | O 69% | 2.05 | 1.63 | 1.46 | 1.71 |
| 108 | 14.04 | O 69% | 2.20 | 1.76 | 1.40 | 1.79 |
| 109 | 14.11 | O 69% | 2.16 | 1.57 | 1.42 | 1.72 |
| 110 | 14.15 | O 67% | 2.02 | 1.47 | 1.43 | 1.64 |
| 111 | 14.21 | O 66% | 1.44 | 2.14 | 1.60 | 1.73 |
| 112 | 14.31 | O 58% | 1.85 | 1.94 | 1.18 | 1.66 |
| 113 | 14.58 | O 65% | 1.92 | 1.85 | 1.36 | 1.71 |
| 114 | 15.30 | O 49% | 1.64 | 1.63 | 0.72 | 1.33 |
| 115 | 15.35 | Mg 71% | 1.77 | 1.78 | 0.84 | 1.47 |
| 116 | 15.38 | Mg 70% | 1.77 | 1.77 | 0.82 | 1.45 |
| 117 | 15.63 | O 66% | 1.66 | 1.65 | 1.09 | 1.47 |
| 118 | 19.06 | O 92% | 0.91 | 0.90 | 0.49 | 0.77 |
| 119 | 19.19 | O 92% | 0.86 | 0.89 | 0.49 | 0.75 |
| 120 | 19.35 | O 91% | 0.90 | 0.89 | 0.47 | 0.75 |
| 121 | 19.47 | O 92% | 0.90 | 0.86 | 0.46 | 0.74 |
| 122 | 19.62 | O 91% | 0.90 | 0.99 | 0.57 | 0.82 |
| 123 | 19.67 | O 92% | 0.87 | 1.03 | 0.68 | 0.86 |
| 124 | 19.76 | O 91% | 1.25 | 0.75 | 0.63 | 0.88 |
| 125 | 19.81 | O 92% | 0.79 | 1.23 | 0.65 | 0.89 |
| 126 | 19.91 | O 91% | 1.02 | 0.91 | 0.61 | 0.85 |
| 127 | 19.99 | O 91% | 0.96 | 1.10 | 0.59 | 0.88 |
| 128 | 20.12 | O 91% | 1.03 | 0.77 | 0.41 | 0.74 |
| 129 | 20.16 | O 91% | 0.78 | 1.02 | 0.40 | 0.73 |
| 130 | 20.24 | O 89% | 1.00 | 0.89 | 0.51 | 0.80 |
| 131 | 20.34 | O 91% | 1.09 | 0.89 | 0.61 | 0.86 |
| 132 | 20.37 | O 89% | 0.84 | 1.04 | 0.50 | 0.79 |
| 133 | 20.38 | O 92% | 0.87 | 1.03 | 0.53 | 0.81 |
| 134 | 20.44 | O 91% | 1.04 | 0.76 | 0.44 | 0.75 |
| 135 | 20.46 | O 90% | 0.90 | 1.00 | 0.59 | 0.83 |
| 136 | 20.50 | O 91% | 1.00 | 0.89 | 0.57 | 0.82 |
| 137 | 20.57 | O 90% | 0.96 | 0.94 | 0.60 | 0.83 |
| 138 | 20.62 | O 90% | 1.07 | 0.84 | 0.53 | 0.81 |
| 139 | 20.78 | O 91% | 0.88 | 1.13 | 0.60 | 0.87 |
| 140 | 21.02 | O 91% | 0.85 | 1.01 | 0.62 | 0.83 |
| 141 | 21.13 | O 91% | 1.02 | 0.88 | 0.60 | 0.83 |
| 142 | 21.49 | B 72% | 0.05 | 0.05 | −0.26 | −0.05 |
| 143 | 21.64 | B 68% | 0.07 | 0.05 | −0.27 | −0.05 |
| 144 | 21.64 | B 69% | 0.05 | 0.05 | −0.27 | −0.06 |
| 145 | 22.37 | B 67% | 0.07 | 0.09 | −0.09 | 0.02 |
| 146 | 22.40 | B 68% | 0.10 | 0.09 | −0.09 | 0.03 |
| 147 | 22.63 | B 68% | 0.09 | 0.14 | −0.07 | 0.06 |
| 148 | 22.66 | B 69% | 0.14 | 0.10 | −0.06 | 0.06 |
| 149 | 23.29 | B 59% | 0.26 | 0.26 | 0.02 | 0.18 |
| 150 | 24.09 | B 54% | 0.31 | 0.32 | 0.12 | 0.25 |
| 151 | 24.32 | B 74% | −0.01 | −0.01 | 0.02 | 0.00 |
| 152 | 24.34 | B 74% | −0.01 | −0.01 | 0.02 | 0.00 |
| 153 | 25.04 | B 66% | 0.17 | 0.16 | 0.20 | 0.18 |
| 154 | 27.79 | O 96% | 0.87 | 0.91 | 0.16 | 0.65 |
| 155 | 27.82 | O 96% | 0.91 | 0.87 | 0.16 | 0.65 |
| 156 | 27.90 | O 97% | 0.91 | 0.87 | 0.17 | 0.65 |
| 157 | 28.24 | O 99% | 0.89 | 0.79 | 0.37 | 0.68 |
| 158 | 28.31 | O 97% | 0.91 | 0.82 | 0.23 | 0.65 |
| 159 | 28.35 | O 97% | 0.90 | 0.84 | 0.20 | 0.65 |
| 160 | 28.37 | O 96% | 0.81 | 0.94 | 0.20 | 0.65 |
| 161 | 28.52 | O 98% | 0.76 | 0.88 | 0.36 | 0.67 |
| 162 | 28.62 | O 98% | 0.86 | 0.74 | 0.38 | 0.66 |
| 163 | 28.67 | O 98% | 0.74 | 0.91 | 0.39 | 0.68 |
| 164 | 28.69 | O 98% | 0.85 | 0.75 | 0.40 | 0.67 |
| 165 | 29.01 | O 98% | 0.78 | 0.77 | 0.36 | 0.64 |
| 166 | 35.36 | B 76% | 0.92 | 1.19 | 0.15 | 0.75 |
| 167 | 35.49 | B 75% | 1.17 | 0.92 | 0.14 | 0.74 |
| 168 | 36.08 | B 74% | 1.01 | 0.98 | 0.14 | 0.71 |
| 169 | 36.19 | B 74% | 1.05 | 0.94 | 0.15 | 0.71 |
| 170 | 36.53 | B 74% | 0.99 | 0.93 | 0.39 | 0.77 |
| 171 | 36.83 | B 74% | 0.95 | 0.92 | 0.38 | 0.75 |
| 172 | 36.89 | B 73% | 0.92 | 1.01 | 0.21 | 0.71 |
| 173 | 37.17 | B 73% | 0.86 | 1.03 | 0.39 | 0.76 |
| 174 | 37.24 | B 73% | 1.01 | 0.86 | 0.34 | 0.74 |
| 175 | 37.43 | B 73% | 0.94 | 0.91 | 0.28 | 0.71 |
| 176 | 38.20 | B 74% | 0.82 | 1.05 | 0.20 | 0.69 |
| 177 | 38.40 | B 73% | 0.93 | 0.87 | 0.21 | 0.67 |
| 178 | 38.56 | B 73% | 0.85 | 0.92 | 0.25 | 0.67 |
| 179 | 38.75 | B 74% | 0.94 | 0.84 | 0.24 | 0.67 |
| 180 | 39.46 | B 73% | 0.96 | 0.90 | 0.41 | 0.76 |
| 181 | 39.64 | B 72% | 0.84 | 0.85 | 0.23 | 0.64 |
| 182 | 39.74 | B 73% | 0.92 | 0.89 | 0.41 | 0.74 |
| 183 | 39.76 | B 73% | 0.82 | 0.89 | 0.21 | 0.64 |
| 184 | 40.03 | B 73% | 0.89 | 0.88 | 0.32 | 0.70 |
| 185 | 40.28 | B 73% | 0.88 | 0.89 | 0.33 | 0.70 |
| 186 | 41.24 | B 73% | 0.81 | 0.86 | 0.35 | 0.67 |
| 187 | 41.37 | B 73% | 0.85 | 0.81 | 0.34 | 0.66 |
| 188 | 41.50 | B 73% | 0.80 | 0.83 | 0.41 | 0.68 |
| 189 | 41.73 | B 73% | 0.76 | 0.84 | 0.39 | 0.66 |

Over the whole mesh, with the branches numbered by frequency at each wave vector:

| Branch | Range (THz) | Mean γ | Its standard deviation | Heat capacity at 300 K (k) | Mostly |
| --- | --- | --- | --- | --- | --- |
| 1 | 0.60 to 3.51 | 1.39 | 0.30 | 0.986 | Ga 40% |
| 2 | 0.77 to 3.74 | 1.31 | 0.32 | 0.981 | Ga 45% |
| 3 | 1.10 to 4.12 | 1.43 | 0.23 | 0.973 | Ga 48% |
| 4 | 2.71 to 4.31 | 1.40 | 0.28 | 0.968 | Ga 48% |
| 5 | 2.93 to 4.46 | 1.40 | 0.26 | 0.964 | Ga 51% |
| 6 | 4.12 to 4.72 | 1.43 | 0.22 | 0.959 | Ga 57% |
| 7 | 4.39 to 4.77 | 1.36 | 0.21 | 0.956 | Ga 59% |
| 8 | 4.60 to 4.92 | 1.31 | 0.19 | 0.953 | Ga 60% |
| 9 | 4.75 to 5.03 | 1.29 | 0.16 | 0.951 | Ga 59% |
| 10 | 4.85 to 5.19 | 1.32 | 0.15 | 0.948 | Ga 59% |
| 11 | 5.00 to 5.27 | 1.30 | 0.13 | 0.946 | Ga 57% |
| 12 | 5.11 to 5.43 | 1.29 | 0.11 | 0.943 | Ga 56% |
| 13 | 5.21 to 5.56 | 1.30 | 0.14 | 0.941 | Ga 57% |
| 14 | 5.28 to 5.67 | 1.31 | 0.13 | 0.938 | Ga 55% |
| 15 | 5.40 to 5.82 | 1.35 | 0.14 | 0.936 | Ga 52% |
| 16 | 5.57 to 5.90 | 1.42 | 0.17 | 0.932 | Ga 47% |
| 17 | 5.68 to 6.01 | 1.44 | 0.18 | 0.929 | Ga 44% |
| 18 | 5.78 to 6.13 | 1.55 | 0.18 | 0.927 | Ga 40% |
| 19 | 5.83 to 6.28 | 1.66 | 0.20 | 0.924 | Ga 38% |
| 20 | 6.06 to 6.40 | 1.65 | 0.21 | 0.921 | Ga 39% |
| 21 | 6.17 to 6.49 | 1.65 | 0.21 | 0.918 | Ga 39% |
| 22 | 6.33 to 6.63 | 1.63 | 0.20 | 0.915 | Ga 36% |
| 23 | 6.46 to 6.72 | 1.53 | 0.14 | 0.913 | Ga 36% |
| 24 | 6.54 to 6.87 | 1.47 | 0.14 | 0.909 | Ga 33% |
| 25 | 6.69 to 6.96 | 1.36 | 0.20 | 0.906 | O 40% |
| 26 | 6.86 to 7.08 | 1.44 | 0.18 | 0.902 | O 40% |
| 27 | 6.96 to 7.15 | 1.48 | 0.15 | 0.900 | Mg 41% |
| 28 | 7.04 to 7.27 | 1.42 | 0.17 | 0.898 | O 42% |
| 29 | 7.11 to 7.39 | 1.28 | 0.16 | 0.896 | O 47% |
| 30 | 7.20 to 7.44 | 1.28 | 0.15 | 0.893 | O 49% |
| 31 | 7.33 to 7.55 | 1.23 | 0.16 | 0.891 | O 51% |
| 32 | 7.41 to 7.65 | 1.19 | 0.15 | 0.888 | O 52% |
| 33 | 7.49 to 7.74 | 1.14 | 0.15 | 0.885 | O 53% |
| 34 | 7.57 to 7.81 | 1.14 | 0.16 | 0.883 | O 55% |
| 35 | 7.66 to 7.88 | 1.08 | 0.16 | 0.881 | O 56% |
| 36 | 7.76 to 7.96 | 1.10 | 0.16 | 0.878 | O 56% |
| 37 | 7.85 to 8.06 | 1.05 | 0.14 | 0.876 | O 57% |
| 38 | 7.95 to 8.15 | 1.10 | 0.13 | 0.873 | O 56% |
| 39 | 8.02 to 8.19 | 1.06 | 0.12 | 0.871 | O 59% |
| 40 | 8.09 to 8.28 | 1.09 | 0.15 | 0.869 | O 59% |
| 41 | 8.18 to 8.37 | 1.15 | 0.11 | 0.866 | O 58% |
| 42 | 8.30 to 8.46 | 1.14 | 0.10 | 0.863 | O 58% |
| 43 | 8.36 to 8.51 | 1.14 | 0.10 | 0.861 | O 60% |
| 44 | 8.46 to 8.63 | 1.16 | 0.11 | 0.858 | O 60% |
| 45 | 8.53 to 8.75 | 1.12 | 0.10 | 0.855 | O 61% |
| 46 | 8.57 to 8.82 | 1.14 | 0.10 | 0.853 | O 61% |
| 47 | 8.70 to 8.94 | 1.15 | 0.11 | 0.850 | O 62% |
| 48 | 8.78 to 9.07 | 1.15 | 0.12 | 0.848 | O 63% |
| 49 | 8.85 to 9.14 | 1.15 | 0.11 | 0.845 | O 64% |
| 50 | 8.96 to 9.25 | 1.15 | 0.10 | 0.841 | O 64% |
| 51 | 9.07 to 9.30 | 1.14 | 0.08 | 0.838 | O 63% |
| 52 | 9.18 to 9.38 | 1.15 | 0.09 | 0.836 | O 64% |
| 53 | 9.26 to 9.46 | 1.14 | 0.09 | 0.833 | O 65% |
| 54 | 9.36 to 9.57 | 1.14 | 0.09 | 0.830 | O 64% |
| 55 | 9.42 to 9.64 | 1.13 | 0.10 | 0.827 | O 65% |
| 56 | 9.54 to 9.73 | 1.13 | 0.10 | 0.824 | O 66% |
| 57 | 9.59 to 9.85 | 1.14 | 0.09 | 0.822 | O 68% |
| 58 | 9.65 to 9.90 | 1.14 | 0.08 | 0.819 | O 68% |
| 59 | 9.73 to 9.94 | 1.14 | 0.08 | 0.817 | O 67% |
| 60 | 9.80 to 10.03 | 1.14 | 0.09 | 0.814 | O 66% |
| 61 | 9.90 to 10.12 | 1.12 | 0.08 | 0.811 | O 67% |
| 62 | 9.99 to 10.20 | 1.14 | 0.09 | 0.808 | O 68% |
| 63 | 10.07 to 10.28 | 1.14 | 0.08 | 0.806 | O 68% |
| 64 | 10.13 to 10.34 | 1.15 | 0.08 | 0.803 | O 68% |
| 65 | 10.19 to 10.42 | 1.14 | 0.08 | 0.801 | O 68% |
| 66 | 10.27 to 10.48 | 1.12 | 0.07 | 0.799 | O 69% |
| 67 | 10.37 to 10.54 | 1.13 | 0.10 | 0.797 | O 69% |
| 68 | 10.43 to 10.60 | 1.16 | 0.10 | 0.794 | O 69% |
| 69 | 10.49 to 10.71 | 1.17 | 0.10 | 0.792 | O 68% |
| 70 | 10.56 to 10.75 | 1.18 | 0.09 | 0.789 | O 69% |
| 71 | 10.63 to 10.87 | 1.22 | 0.10 | 0.786 | O 68% |
| 72 | 10.71 to 10.98 | 1.24 | 0.10 | 0.784 | O 67% |
| 73 | 10.79 to 11.01 | 1.29 | 0.10 | 0.781 | O 66% |
| 74 | 10.90 to 11.09 | 1.31 | 0.10 | 0.778 | O 65% |
| 75 | 10.99 to 11.22 | 1.29 | 0.13 | 0.774 | O 67% |
| 76 | 11.07 to 11.33 | 1.41 | 0.11 | 0.770 | O 69% |
| 77 | 11.15 to 11.45 | 1.44 | 0.09 | 0.767 | O 69% |
| 78 | 11.24 to 11.53 | 1.43 | 0.08 | 0.763 | O 70% |
| 79 | 11.37 to 11.63 | 1.45 | 0.09 | 0.759 | O 70% |
| 80 | 11.46 to 11.75 | 1.45 | 0.13 | 0.756 | O 69% |
| 81 | 11.60 to 11.82 | 1.50 | 0.12 | 0.752 | O 69% |
| 82 | 11.69 to 11.96 | 1.56 | 0.12 | 0.749 | O 68% |
| 83 | 11.80 to 12.07 | 1.65 | 0.10 | 0.745 | O 67% |
| 84 | 11.94 to 12.12 | 1.66 | 0.08 | 0.741 | O 68% |
| 85 | 12.01 to 12.20 | 1.65 | 0.08 | 0.738 | O 66% |
| 86 | 12.12 to 12.30 | 1.68 | 0.08 | 0.734 | O 66% |
| 87 | 12.25 to 12.38 | 1.67 | 0.08 | 0.731 | O 65% |
| 88 | 12.30 to 12.46 | 1.66 | 0.09 | 0.728 | O 66% |
| 89 | 12.39 to 12.59 | 1.64 | 0.08 | 0.725 | O 65% |
| 90 | 12.48 to 12.64 | 1.65 | 0.07 | 0.722 | O 65% |
| 91 | 12.58 to 12.75 | 1.65 | 0.08 | 0.718 | O 66% |
| 92 | 12.66 to 12.81 | 1.69 | 0.07 | 0.715 | O 66% |
| 93 | 12.74 to 12.94 | 1.70 | 0.07 | 0.712 | O 66% |
| 94 | 12.83 to 12.99 | 1.70 | 0.07 | 0.709 | O 66% |
| 95 | 12.90 to 13.08 | 1.70 | 0.07 | 0.706 | O 66% |
| 96 | 12.98 to 13.20 | 1.70 | 0.06 | 0.702 | O 66% |
| 97 | 13.10 to 13.32 | 1.68 | 0.07 | 0.698 | O 65% |
| 98 | 13.20 to 13.40 | 1.67 | 0.07 | 0.694 | O 66% |
| 99 | 13.31 to 13.51 | 1.69 | 0.08 | 0.690 | O 66% |
| 100 | 13.44 to 13.57 | 1.72 | 0.06 | 0.687 | O 65% |
| 101 | 13.48 to 13.63 | 1.73 | 0.06 | 0.685 | O 65% |
| 102 | 13.56 to 13.76 | 1.73 | 0.06 | 0.682 | O 64% |
| 103 | 13.65 to 13.80 | 1.71 | 0.07 | 0.679 | O 64% |
| 104 | 13.72 to 13.90 | 1.70 | 0.07 | 0.676 | O 65% |
| 105 | 13.81 to 13.99 | 1.67 | 0.07 | 0.673 | O 64% |
| 106 | 13.88 to 14.18 | 1.64 | 0.07 | 0.669 | O 63% |
| 107 | 13.96 to 14.31 | 1.62 | 0.08 | 0.666 | O 63% |
| 108 | 14.03 to 14.40 | 1.63 | 0.09 | 0.662 | O 62% |
| 109 | 14.14 to 14.52 | 1.60 | 0.07 | 0.658 | O 63% |
| 110 | 14.18 to 14.65 | 1.61 | 0.07 | 0.654 | O 61% |
| 111 | 14.24 to 14.77 | 1.61 | 0.06 | 0.649 | O 60% |
| 112 | 14.32 to 14.93 | 1.63 | 0.07 | 0.643 | O 60% |
| 113 | 14.58 to 15.19 | 1.52 | 0.10 | 0.633 | O 52% |
| 114 | 14.95 to 15.37 | 1.49 | 0.09 | 0.626 | O 51% |
| 115 | 15.10 to 15.48 | 1.49 | 0.06 | 0.620 | O 51% |
| 116 | 15.38 to 15.79 | 1.42 | 0.05 | 0.611 | Mg 48% |
| 117 | 15.58 to 16.04 | 1.36 | 0.07 | 0.602 | O 45% |
| 118 | 18.78 to 19.06 | 0.79 | 0.02 | 0.492 | O 92% |
| 119 | 19.04 to 19.24 | 0.75 | 0.02 | 0.483 | O 92% |
| 120 | 19.25 to 19.41 | 0.80 | 0.02 | 0.477 | O 91% |
| 121 | 19.36 to 19.53 | 0.82 | 0.04 | 0.473 | O 92% |
| 122 | 19.43 to 19.61 | 0.82 | 0.04 | 0.470 | O 92% |
| 123 | 19.50 to 19.70 | 0.83 | 0.04 | 0.467 | O 92% |
| 124 | 19.55 to 19.78 | 0.82 | 0.03 | 0.464 | O 92% |
| 125 | 19.69 to 19.87 | 0.81 | 0.03 | 0.461 | O 91% |
| 126 | 19.77 to 20.01 | 0.79 | 0.03 | 0.457 | O 91% |
| 127 | 19.86 to 20.09 | 0.79 | 0.04 | 0.454 | O 91% |
| 128 | 20.05 to 20.14 | 0.78 | 0.03 | 0.451 | O 90% |
| 129 | 20.10 to 20.22 | 0.76 | 0.02 | 0.448 | O 90% |
| 130 | 20.19 to 20.31 | 0.78 | 0.02 | 0.446 | O 90% |
| 131 | 20.23 to 20.37 | 0.78 | 0.03 | 0.443 | O 89% |
| 132 | 20.32 to 20.47 | 0.78 | 0.04 | 0.441 | O 89% |
| 133 | 20.37 to 20.53 | 0.77 | 0.03 | 0.439 | O 89% |
| 134 | 20.41 to 20.62 | 0.76 | 0.02 | 0.437 | O 89% |
| 135 | 20.46 to 20.68 | 0.79 | 0.03 | 0.435 | O 89% |
| 136 | 20.50 to 20.74 | 0.78 | 0.04 | 0.433 | O 88% |
| 137 | 20.56 to 20.80 | 0.81 | 0.04 | 0.430 | O 89% |
| 138 | 20.64 to 20.88 | 0.83 | 0.02 | 0.428 | O 90% |
| 139 | 20.77 to 20.99 | 0.85 | 0.02 | 0.425 | O 90% |
| 140 | 20.94 to 21.15 | 0.83 | 0.02 | 0.420 | O 89% |
| 141 | 21.07 to 21.25 | 0.82 | 0.02 | 0.416 | O 88% |
| 142 | 21.54 to 21.78 | −0.01 | 0.02 | 0.400 | B 66% |
| 143 | 21.65 to 21.91 | 0.02 | 0.03 | 0.397 | B 64% |
| 144 | 21.67 to 22.45 | 0.09 | 0.06 | 0.386 | B 62% |
| 145 | 22.37 to 22.61 | 0.05 | 0.02 | 0.375 | B 66% |
| 146 | 22.40 to 22.72 | 0.08 | 0.03 | 0.372 | B 65% |
| 147 | 22.63 to 22.79 | 0.08 | 0.02 | 0.368 | B 66% |
| 148 | 22.66 to 23.28 | 0.12 | 0.04 | 0.364 | B 63% |
| 149 | 22.87 to 24.16 | 0.16 | 0.04 | 0.357 | B 60% |
| 150 | 22.95 to 24.33 | 0.18 | 0.05 | 0.349 | B 60% |
| 151 | 24.31 to 24.44 | 0.02 | 0.01 | 0.321 | B 73% |
| 152 | 24.34 to 24.75 | 0.03 | 0.05 | 0.320 | B 73% |
| 153 | 24.48 to 25.19 | 0.09 | 0.04 | 0.313 | B 70% |
| 154 | 27.75 to 27.80 | 0.65 | 0.00 | 0.238 | O 96% |
| 155 | 27.80 to 27.83 | 0.65 | 0.00 | 0.237 | O 96% |
| 156 | 27.86 to 27.95 | 0.65 | 0.00 | 0.235 | O 97% |
| 157 | 28.20 to 28.25 | 0.67 | 0.01 | 0.228 | O 98% |
| 158 | 28.23 to 28.32 | 0.67 | 0.01 | 0.227 | O 98% |
| 159 | 28.27 to 28.36 | 0.65 | 0.00 | 0.226 | O 97% |
| 160 | 28.34 to 28.39 | 0.65 | 0.00 | 0.225 | O 97% |
| 161 | 28.51 to 28.56 | 0.67 | 0.00 | 0.222 | O 98% |
| 162 | 28.57 to 28.62 | 0.66 | 0.00 | 0.220 | O 98% |
| 163 | 28.61 to 28.67 | 0.68 | 0.00 | 0.219 | O 98% |
| 164 | 28.66 to 28.71 | 0.67 | 0.00 | 0.219 | O 98% |
| 165 | 28.98 to 29.02 | 0.64 | 0.00 | 0.212 | O 98% |
| 166 | 35.34 to 35.51 | 0.75 | 0.00 | 0.112 | B 75% |
| 167 | 35.50 to 36.11 | 0.73 | 0.01 | 0.106 | B 74% |
| 168 | 36.10 to 36.28 | 0.72 | 0.01 | 0.103 | B 73% |
| 169 | 36.25 to 36.59 | 0.72 | 0.01 | 0.101 | B 73% |
| 170 | 36.56 to 36.88 | 0.74 | 0.01 | 0.098 | B 73% |
| 171 | 36.77 to 37.08 | 0.73 | 0.01 | 0.096 | B 73% |
| 172 | 36.89 to 37.34 | 0.72 | 0.01 | 0.093 | B 73% |
| 173 | 37.17 to 37.66 | 0.72 | 0.01 | 0.091 | B 73% |
| 174 | 37.30 to 37.93 | 0.72 | 0.01 | 0.088 | B 73% |
| 175 | 37.48 to 38.25 | 0.70 | 0.01 | 0.085 | B 73% |
| 176 | 38.14 to 38.42 | 0.69 | 0.01 | 0.083 | B 73% |
| 177 | 38.28 to 38.60 | 0.69 | 0.01 | 0.081 | B 73% |
| 178 | 38.46 to 38.82 | 0.67 | 0.01 | 0.079 | B 73% |
| 179 | 38.68 to 39.36 | 0.67 | 0.01 | 0.077 | B 73% |
| 180 | 39.06 to 39.50 | 0.69 | 0.02 | 0.074 | B 73% |
| 181 | 39.37 to 39.77 | 0.72 | 0.02 | 0.072 | B 73% |
| 182 | 39.62 to 40.05 | 0.70 | 0.02 | 0.069 | B 73% |
| 183 | 39.78 to 40.32 | 0.70 | 0.02 | 0.068 | B 73% |
| 184 | 40.05 to 40.52 | 0.68 | 0.01 | 0.066 | B 73% |
| 185 | 40.29 to 41.06 | 0.68 | 0.02 | 0.063 | B 72% |
| 186 | 40.85 to 41.47 | 0.66 | 0.01 | 0.060 | B 72% |
| 187 | 41.31 to 42.02 | 0.67 | 0.01 | 0.057 | B 72% |
| 188 | 41.52 to 42.39 | 0.67 | 0.01 | 0.055 | B 71% |
| 189 | 41.79 to 43.57 | 0.66 | 0.01 | 0.051 | B 71% |

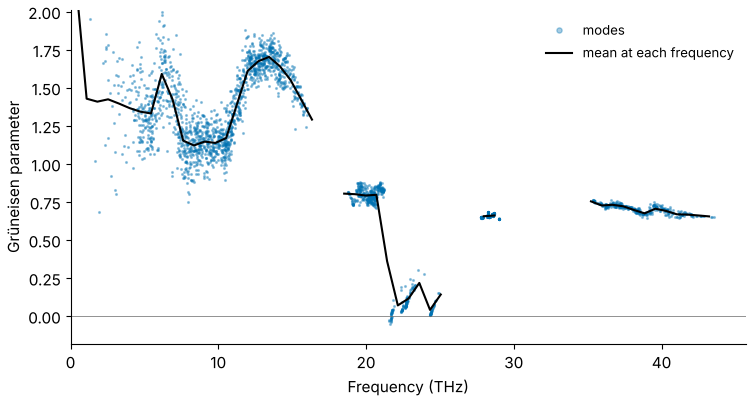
The volume Grüneisen parameters of 2,500 modes of F2 picked at random from the mesh, of which 7 lie outside the plot. A positive one softens as the crystal swells. Modes with a negative one hold 0.3% of the heat capacity at 300 K.

#### Expansion to first order

Warming at a fixed cell builds up a thermal pressure, positive in compression, whose slope with temperature is Σ c·γᵢ/V over the modes, where c is a mode's heat capacity. Letting the cell yield turns that into α = S·Σ c·γ/V. At 300 K, Cv = 1.8186 k per atom and V = 8.734 Å³ per atom, so Cv/V = 2.8746 MPa/K.

| Direction | γ, weighted by heat capacity | Thermal pressure's slope (MPa/K) | α (10⁻⁶/K) |
| --- | --- | --- | --- |
| xx | 1.207 | 3.471 | 4.68 |
| yy | 1.199 | 3.446 | 4.57 |
| zz | 1.312 | 3.772 | 11.91 |
| yz | 0.000 | 0.000 | 0.09 |
| xz | −0.002 | −0.007 | −0.33 |
| xy | 0.000 | 0.001 | −0.08 |

The first three add up to a volume coefficient of 21.2×10⁻⁶/K, and the shears are engineering strains. The tensor's principal values are 4.6, 4.7, 11.9×10⁻⁶/K. Zero-point motion alone swells the static cell by 0.96% in volume. The heat capacity at constant pressure adds T·V·α·C·α, which is 0.0146 k per atom at 300 K.

| T (K) | γ = αBV/Cv | α along a (10⁻⁶/K) | along b | along c | α volume | Volume over the static one (%) | Cp (J/(K mol of atoms)) |
| --- | --- | --- | --- | --- | --- | --- | --- |
| 30 | 1.477 | 0.04 | 0.05 | 0.13 | 0.24 | 0.957 | 0.149 |
| 40 | 1.453 | 0.12 | 0.12 | 0.34 | 0.64 | 0.958 | 0.394 |
| 50 | 1.437 | 0.24 | 0.24 | 0.67 | 1.26 | 0.958 | 0.788 |
| 75 | 1.410 | 0.66 | 0.66 | 1.93 | 3.58 | 0.964 | 2.289 |
| 100 | 1.396 | 1.21 | 1.20 | 3.48 | 6.46 | 0.977 | 4.166 |
| 125 | 1.385 | 1.79 | 1.78 | 4.98 | 9.33 | 0.997 | 6.076 |
| 150 | 1.371 | 2.36 | 2.34 | 6.28 | 11.94 | 1.023 | 7.859 |
| 200 | 1.334 | 3.33 | 3.30 | 8.26 | 16.09 | 1.094 | 10.902 |
| 250 | 1.295 | 4.09 | 4.05 | 9.57 | 19.04 | 1.182 | 13.315 |
| 300 | 1.260 | 4.68 | 4.64 | 10.45 | 21.16 | 1.283 | 15.242 |
| 350 | 1.231 | 5.15 | 5.10 | 11.06 | 22.74 | 1.393 | 16.799 |
| 400 | 1.207 | 5.52 | 5.47 | 11.50 | 23.94 | 1.510 | 18.070 |
| 450 | 1.187 | 5.82 | 5.77 | 11.83 | 24.88 | 1.632 | 19.116 |
| 500 | 1.171 | 6.07 | 6.01 | 12.08 | 25.62 | 1.758 | 19.984 |
| 600 | 1.148 | 6.44 | 6.38 | 12.43 | 26.70 | 2.020 | 21.321 |
| 700 | 1.133 | 6.70 | 6.64 | 12.65 | 27.44 | 2.291 | 22.285 |
| 800 | 1.122 | 6.89 | 6.83 | 12.80 | 27.96 | 2.568 | 23.002 |
| 900 | 1.114 | 7.03 | 6.96 | 12.91 | 28.33 | 2.850 | 23.553 |
| 1000 | 1.108 | 7.13 | 7.07 | 12.99 | 28.61 | 3.135 | 23.990 |

Under 30 K the mesh is too coarse for the few modes that count.

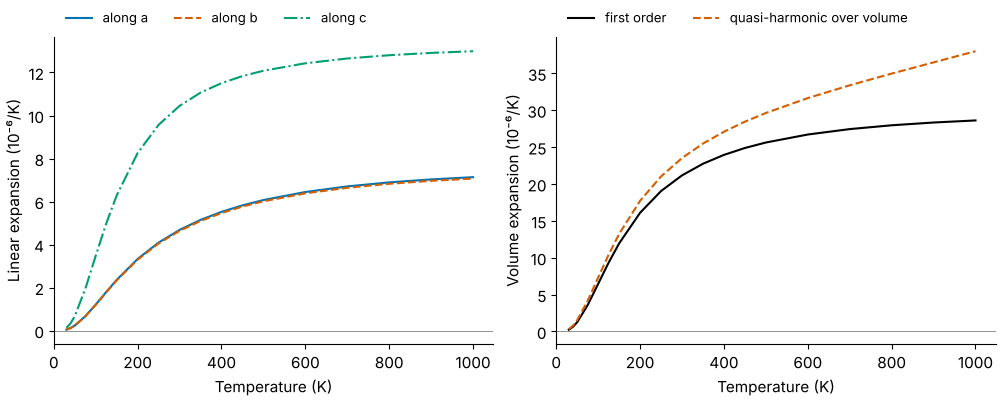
The coefficients of thermal expansion of F2, along the conventional cell's axes to first order (left) and of its volume (right). The quasi-harmonic curve ends where its least free energy leaves the volumes in the fit, or at 1,000 K.

#### The quasi-harmonic approximation over volume

At each of these volumes the cell's shape and the atoms were relaxed in the static potential, and the phonons were calculated again. Energies are in meV per atom, the static one being measured from the static minimum.

| Change (%) | Volume (Å³/atom) | Static energy | Static pressure (GPa) | Lowest mode (THz) | Mean (THz) | Phonons' free energy at 0 K | 300 K | 600 K | 900 K | In the fit |
| --- | --- | --- | --- | --- | --- | --- | --- | --- | --- | --- |
| −3.5 | 8.429 | 6.10 | 6.604 | 0.65 | 17.283 | 107.22 | 93.56 | 37.39 | −51.51 | yes |
| −2.0 | 8.560 | 1.94 | 3.618 | 0.64 | 17.057 | 105.81 | 91.74 | 34.58 | −55.45 | yes |
| −1.0 | 8.647 | 0.48 | 1.759 | 0.62 | 16.908 | 104.89 | 90.53 | 32.70 | −58.09 | yes |
| 0.0 | 8.734 | 0.00 | 0.000 | 0.61 | 16.763 | 103.99 | 89.33 | 30.82 | −60.74 | yes |
| 1.0 | 8.822 | 0.46 | −1.665 | 0.60 | 16.621 | 103.11 | 88.14 | 28.94 | −63.40 | yes |
| 2.0 | 8.909 | 1.80 | −3.240 | 0.59 | 16.481 | 102.24 | 86.95 | 27.04 | −66.09 | yes |
| 3.5 | 9.040 | 5.36 | −5.443 | 0.58 | 16.276 | 100.97 | 85.17 | 24.18 | −70.15 | yes |
| 5.0 | 9.171 | 10.65 | −7.465 | 0.55 | 16.075 | 99.72 | 83.37 | 21.26 | −74.31 | yes |
| 7.0 | 9.346 | 20.14 | −9.895 | 0.51 | 15.814 | 98.10 | 80.96 | 17.27 | −80.03 | yes |
| 9.5 | 9.564 | 35.48 | −12.531 | 0.46 | 15.501 | 96.16 | 77.87 | 12.05 | −87.53 | yes |

The static energy is fitted by a third-order Birch–Murnaghan curve, which gives the calculated pressures within 0.04 GPa, and the phonons' free energy by a parabola, which misses it at 300 K by at most 0.031 meV per atom. Their sum F is least at the equilibrium volume. There B = V·∂²F/∂V², α = (∂s/∂V)/B with s the entropy, and Cp = Cv + T·V·B·α².

| T (K) | Volume (Å³/atom) | B (GPa) | α volume (10⁻⁶/K) | The same to first order | Cp (J/(K mol of atoms)) |
| --- | --- | --- | --- | --- | --- |
| 0 | 8.8185 | 166.3 | 0.0 | 0.0 | 0.000 |
| 50 | 8.8188 | 166.2 | 1.5 | 1.3 | 0.816 |
| 75 | 8.8193 | 166.0 | 4.2 | 3.6 | 2.359 |
| 100 | 8.8207 | 165.6 | 7.3 | 6.5 | 4.273 |
| 125 | 8.8227 | 165.1 | 10.4 | 9.3 | 6.206 |
| 150 | 8.8253 | 164.6 | 13.2 | 11.9 | 8.000 |
| 200 | 8.8321 | 163.3 | 17.7 | 16.1 | 11.050 |
| 250 | 8.8406 | 161.9 | 21.0 | 19.0 | 13.463 |
| 300 | 8.8505 | 160.5 | 23.5 | 21.2 | 15.391 |
| 350 | 8.8613 | 158.9 | 25.5 | 22.7 | 16.951 |
| 400 | 8.8730 | 157.4 | 27.1 | 23.9 | 18.228 |
| 450 | 8.8855 | 155.8 | 28.4 | 24.9 | 19.282 |
| 500 | 8.8982 | 154.1 | 29.6 | 25.6 | 20.160 |
| 600 | 8.9258 | 150.8 | 31.6 | 26.7 | 21.524 |
| 700 | 8.9547 | 147.5 | 33.4 | 27.4 | 22.523 |
| 800 | 8.9854 | 144.0 | 35.0 | 28.0 | 23.287 |
| 900 | 9.0175 | 140.5 | 36.5 | 28.3 | 23.897 |
| 1000 | 9.0512 | 136.9 | 38.0 | 28.6 | 24.405 |

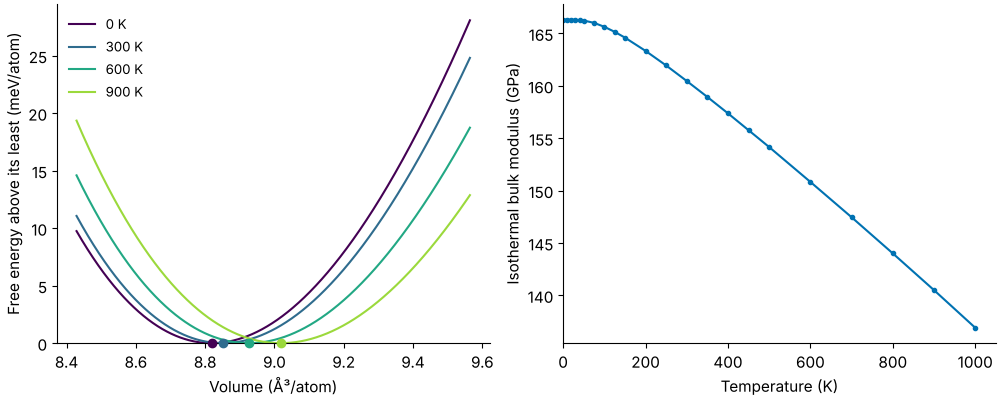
The fitted quasi-harmonic free energy of F2 against volume, each curve measured from its own lowest value, with a dot on each minimum that lies inside the range (left). The bulk modulus is the curvature at the minimum (right).

#### Error bars

The first-order calculation was repeated with a supercell of 1701 atoms, a mesh of 6×6×4 and strains of ±1.0%. Its lowest mode is 0.78 THz. At 300 K the two runs give the following.

| Run | α along a (10⁻⁶/K) | along b | along c | α volume | γ = αBV/Cv | Static B (GPa) | Cp (J/(K mol of atoms)) | Entropy (J/(K mol of atoms)) |
| --- | --- | --- | --- | --- | --- | --- | --- | --- |
| Main | 4.68 | 4.64 | 10.45 | 21.16 | 1.26 | 171.15 | 15.24 | 12.10 |
| Repeated | 4.64 | 4.65 | 10.43 | 21.15 | 1.26 | 171.18 | 15.24 | 12.10 |

The fit over volume was repeated without an outer volume.

| Fit | B (GPa) | α volume (10⁻⁶/K) |
| --- | --- | --- |
| All volumes | 160.45 | 23.51 |
| Without the smallest | 160.44 | 23.33 |
| Without the largest | 161.07 | 23.38 |

The potential was tested against r²SCAN+rVV10 in a cell of 63 atoms of F2, at rest and with every atom moved at random by about 0.06 Å along each axis, one way and then the opposite way. The part of the forces that changes sign is harmonic, and the part that keeps its sign is anharmonic.

| Part | DFT's rms force (eV/Å) | The potential's over DFT's, by least squares | Rms miss |
| --- | --- | --- | --- |
| Harmonic | 2.2900 | 1.04 | 4% |
| Anharmonic | 0.8257 | 1.04 | 4% |

Scaling each set of constants to match DFT gives a further row. The expansion goes as the cubic constants over the square of the harmonic ones, γ as their plain ratio, B as the harmonic ones, and the entropy as −1.5R times their logarithm.

| Value | Source | Arithmetic | Change |
| --- | --- | --- | --- |
| Volume expansion, first order (10⁻⁶/K) | supercell, mesh and strain | 21.15 − 21.16 | −0.01 |
| Volume expansion, first order (10⁻⁶/K) | the two theories | 23.51 − 21.16 | 2.35 |
| Volume expansion, first order (10⁻⁶/K) | the potential against DFT | 21.16 × (1.04²/1.04 − 1) | 0.85 |
| Volume expansion, quasi-harmonic over volume (10⁻⁶/K) | the two theories | 21.16 − 23.51 | −2.35 |
| Volume expansion, quasi-harmonic over volume (10⁻⁶/K) | the fit's range | 23.33 − 23.51 | −0.18 |
| Volume expansion, quasi-harmonic over volume (10⁻⁶/K) | the potential against DFT | 23.51 × (1.04²/1.04 − 1) | 0.94 |
| Grüneisen parameter, αBV/Cv | supercell, mesh and strain | 1.26 − 1.26 | 0.00 |
| Grüneisen parameter, αBV/Cv | the two theories | 2.35 × 0.0595, which is BV/Cv in 10⁶ K | 0.14 |
| Grüneisen parameter, αBV/Cv | the potential against DFT | 1.26 × (1.04/1.04 − 1) | 0.00 |
| Cp (J/(K mol of atoms)) | supercell, mesh and strain | 15.24 − 15.24 | 0.00 |
| Cp (J/(K mol of atoms)) | the expansion's bar | 2 × 2.50/21.16 × 0.12, which is Cp − Cv | 0.03 |
| Vibrational entropy (J/(K mol of atoms)) | supercell, mesh and strain | 12.10 − 12.10 | 0.00 |
| Vibrational entropy (J/(K mol of atoms)) | the potential against DFT | 1.5R × ln 1.04 | 0.49 |
| Static bulk modulus (GPa) | supercell, mesh and strain | 171.18 − 171.15 | 0.03 |
| Static bulk modulus (GPa) | the potential against DFT | 171.15 × (1/1.04 − 1) | −6.58 |
| Bulk modulus, quasi-harmonic over volume (GPa) | the fit's range | 161.07 − 160.45 | 0.62 |
| Bulk modulus, quasi-harmonic over volume (GPa) | the potential against DFT | 160.45 × (1/1.04 − 1) | −6.17 |

A value's bar is the root of the sum of the squares of its changes, and at least one in the last place that is printed.

### The polymorph's values

| At 300 K | Value | Error bar | The bar covers |
| --- | --- | --- | --- |
| Volume expansion, first order (10⁻⁶/K) | 21.2 | ±2.5 | supercell, mesh and strain; the two theories; the potential against DFT |
| Volume expansion, quasi-harmonic over volume (10⁻⁶/K) | 23.5 | ±2.5 | the two theories; the fit's range; the potential against DFT |
| Grüneisen parameter, αBV/Cv | 1.26 | ±0.14 | supercell, mesh and strain; the two theories; the potential against DFT |
| Cp (J/(K mol of atoms)) | 15.24 | ±0.03 | supercell, mesh and strain; the expansion's bar |
| Vibrational entropy (J/(K mol of atoms)) | 12.10 | ±0.49 | supercell, mesh and strain; the potential against DFT |
| Static bulk modulus (GPa) | 171.1 | ±6.6 | supercell, mesh and strain; the potential against DFT |
| Bulk modulus, quasi-harmonic over volume (GPa) | 160.5 | ±6.2 | the fit's range; the potential against DFT |
| Cp (J/(g K)) | 0.715 | ±0.001 | supercell, mesh and strain; the expansion's bar |
| Debye temperature of the hot limit, from the mean square frequency (K) | 1227 | not calculated | nothing |

The linear expansion of F2 at 300 K, to first order and in 10⁻⁶/K, is:

| Run | Along a | Along b | Along c | Least principal value | Middle | Greatest |
| --- | --- | --- | --- | --- | --- | --- |
| Main | 4.7 | 4.6 | 10.4 | 4.6 | 4.7 | 11.9 |
| Repeated with other settings | 4.6 | 4.6 | 10.4 | 4.6 | 4.7 | 11.9 |

No bar covers anharmonicity beyond the quasi-harmonic level or the functional's error. The test against DFT enters only as overall ratios of the forces in a fixed cell, and strains nothing, so the potential's error can be far over these bars, most of all in the bulk modulus. No separate long-range electric term is added to the phonons, so the splitting of longitudinal from transverse optical modes is missing at Γ and rough near it. Values above room temperature assume that the phase survives.

